# Simulated properties of K4TaNbVSbO12, polymorph S14 (part 1 of 3)

The nominal charges in K4TaNbVSbO12 are K +1, Ta +5, Nb +5, V +5, Sb +5 and O -2. A structure search gave the polymorphs and their orderings their names. “The learned potential” is the interatomic potential of that search. PET-MAD and PET-OMat are open learned potentials, and are named wherever they're used. Our DFT code, like VASP, is a plane-wave DFT code. These logs supplement a report on the compound, whose other calculations supply the inputs that aren't derived here.

S39, an ordered state of polymorph S14, as relaxed in r²SCAN+rVV10 with no U, in fractional coordinates:
Cm; a 16.946, b 5.617, c 15.573, α 90.0, β 90.0, γ 90.0
K 2a 0.500 0.000 0.996
K 2a 0.163 0.000 0.742
K 2a 0.162 0.000 0.503
K 2a 0.166 0.000 0.250
K 2a 0.333 0.500 0.995
K 2a 0.495 0.000 0.743
K 2a 0.495 0.000 0.503
K 2a 0.000 0.500 0.251
K 2a 0.167 0.000 0.996
K 2a 0.329 0.500 0.743
K 2a 0.329 0.500 0.503
K 2a 0.333 0.500 0.250
Ta 2a 0.332 0.000 0.378
Ta 2a 0.166 0.500 0.867
Ta 2a 0.500 0.500 0.123
Nb 2a 0.333 0.000 0.868
Nb 2a 0.167 0.500 0.123
Nb 2a 0.499 0.500 0.378
V 2a 0.480 0.500 0.624
V 2a 0.314 0.000 0.623
V 2a 0.147 0.500 0.622
Sb 2a 0.500 0.500 0.868
Sb 2a 0.333 0.000 0.123
Sb 2a 0.166 0.500 0.378
O 2a 0.333 0.000 0.996
O 4b 0.417 0.748 0.868
O 2a 0.004 0.000 0.740
O 4b 0.419 0.734 0.623
O 2a 0.001 0.000 0.506
O 4b 0.250 0.250 0.378
O 2a 0.334 0.000 0.251
O 4b 0.250 0.249 0.123
O 2a 0.167 0.500 0.996
O 4b 0.249 0.250 0.868
O 2a 0.335 0.000 0.741
O 4b 0.253 0.233 0.623
O 2a 0.336 0.000 0.505
O 4b 0.083 0.749 0.378
O 2a 0.166 0.500 0.251
O 4b 0.083 0.750 0.123
O 2a 0.000 0.000 0.995
O 4b 0.083 0.750 0.868
O 2a 0.169 0.500 0.740
O 4b 0.086 0.733 0.623
O 2a 0.171 0.500 0.506
O 4b 0.416 0.749 0.378
O 2a 0.000 0.000 0.250
O 4b 0.417 0.750 0.123
K has 12 O at 2.69–2.97 Å; Ta has 6 O at 1.98–2.01 Å; Nb has 6 O at 1.97–2.00 Å; V has 4 O at 1.67–1.88 Å; Sb has 6 O at 1.98–1.99 Å.
By those neighbours, the K polyhedra share corners and faces with one another and form a three-dimensional network; no two Ta share an anion; no two Nb share an anion; no two V share an anion; no two Sb share an anion. All the bonds between cations and anions together form a three-dimensional network.

A calculation below may use another cell or other axes, or relax the structure again.

## Charges and bonding of K4TaNbVSbO12 in polymorph S14

Values are for ordering S39 (Cm) alone. It stands for 100% of this polymorph's weight at 300 K, which includes any orderings that have no DFT of their own.

Bader's analysis divides space at the surfaces across which the electron density has no gradient, so that each nucleus has a basin. The basins were found in the density of all electrons, rebuilt from the projector-augmented waves, with the weights of Yu and Trinkle in critic2. The smooth valence density was then added up in them, since a grid can't resolve the cusps at the nuclei.

The cell has 60 atoms, and these vectors in Å, which fix the axes x, y and z and all fractional coordinates: a₁ = (0.0000, -5.6171, 0.0000); a₂ = (-8.4731, 2.8085, 0.0001); a₃ = (0.0005, 0.0000, -15.5732). The density is that of r²SCAN+rVV10 in VASP at 600 eV, on a 3×2×1 mesh of k-points, and is tabulated on a grid of 90×128×240 points.

```
       N       E                     dE             d eps       ncg     rms          rms(c)
DAV:   1    -0.813039924467E+03   -0.81304E+03   -0.18686E+01  4408   0.198E+01    0.748E+01
DAV:   2    -0.811244898003E+03    0.17950E+01   -0.40843E+00  4712   0.162E+01    0.405E+01
DAV:   3    -0.811691320506E+03   -0.44642E+00   -0.12365E+00  4528   0.134E+01    0.862E+00
DAV:   4    -0.811600237945E+03    0.91083E-01   -0.85632E-01  4416   0.144E+01    0.591E+00
DAV:   5    -0.811295295079E+03    0.30494E+00   -0.23169E-01  4336   0.888E+00    0.228E+00
DAV:   6    -0.811312502967E+03   -0.17208E-01   -0.60094E-02  4528   0.300E+00    0.147E+00
DAV:   7    -0.811297550134E+03    0.14953E-01   -0.27083E-02  4528   0.220E+00    0.924E-01
DAV:   8    -0.811295490122E+03    0.20600E-02   -0.85532E-03  4696   0.907E-01    0.228E-01
DAV:   9    -0.811295626515E+03   -0.13639E-03   -0.21892E-03  4176   0.403E-01    0.125E-01
DAV:  10    -0.811295636576E+03   -0.10061E-04   -0.66538E-04  3848   0.271E-01    0.709E-02
DAV:  11    -0.811295602256E+03    0.34320E-04   -0.21331E-04  3352   0.160E-01    0.324E-02
DAV:  12    -0.811295601406E+03    0.84956E-06   -0.48899E-05  2256   0.846E-02
   1 F= -.81129560E+03 E0= -.81129560E+03  d E =-.176151E-18
```

This is critic2's table, with the atoms in order of atomic number. Volumes are in bohr³, each of 0.14818 Å³. The last column has the valence electrons in each basin, and the columns cp, ncp and mult, which label the sites, aren't used. Nor are Pop and Lap, the sums of the whole density and its Laplacian, which the cusps spoil.

```
* Integrated atomic properties
# Integrable properties 1 to 4
# Id   cp   ncp   Name  Z   mult     Volume            Pop             Lap          electrons
  1    1    1      O    8   --   8.73759711E+01  9.31894630E+00 -2.15037895E+00  7.27823069E+00
  2    2    2      O    8   --   8.64568568E+01  9.24556170E+00 -1.46873364E-01  7.27245608E+00
  3    3    2      O    8   --   8.68581476E+01  9.25654486E+00  8.43491755E-01  7.27660238E+00
  4    4    3      O    8   --   8.51960154E+01  9.21940759E+00 -8.70263043E-01  7.22743368E+00
  5    5    4      O    8   --   8.30453425E+01  8.96063069E+00  1.08340325E-01  6.99362914E+00
  6    6    4      O    8   --   8.32936019E+01  8.97170043E+00  9.55300640E-01  6.99528383E+00
  7    7    5      O    8   --   8.45406941E+01  9.14037407E+00 -7.08859262E-01  7.17521988E+00
  8    8    6      O    8   --   8.62313574E+01  9.31022167E+00  7.62722826E-02  7.28298589E+00
  9    9    6      O    8   --   8.66364516E+01  9.31423079E+00 -1.30614461E+00  7.28706103E+00
  10   10   7      O    8   --   8.72964617E+01  9.29189627E+00 -5.13136707E-01  7.29385406E+00
  11   11   8      O    8   --   8.68242864E+01  9.28344612E+00  8.09229839E-02  7.27221523E+00
  12   12   8      O    8   --   8.72332999E+01  9.28766086E+00 -8.24854438E-02  7.27643442E+00
  13   13   9      O    8   --   8.68898585E+01  9.26770522E+00 -1.43363570E+00  7.24921524E+00
  14   14   10     O    8   --   8.58592321E+01  9.25467691E+00 -1.37601519E-01  7.24190843E+00
  15   15   10     O    8   --   8.62384369E+01  9.25810041E+00 -3.24411788E-01  7.24549670E+00
  16   16   11     O    8   --   8.44331107E+01  9.21856982E+00 -7.39217041E-01  7.17647745E+00
  17   17   12     O    8   --   8.29758552E+01  8.96793460E+00 -2.26702168E-02  6.98293252E+00
  18   18   12     O    8   --   8.32227772E+01  8.96820083E+00 -8.00010387E-02  6.98450151E+00
  19   19   13     O    8   --   8.46262774E+01  9.26181195E+00 -1.59855906E+00  7.19564237E+00
  20   20   14     O    8   --   8.65438007E+01  9.31065378E+00 -2.67999826E-01  7.27244873E+00
  21   21   14     O    8   --   8.69402908E+01  9.29297471E+00 -4.75590892E-01  7.27632584E+00
  22   22   15     O    8   --   8.74263864E+01  9.26461779E+00 -1.80210291E+00  7.28162403E+00
  23   23   16     O    8   --   8.62614587E+01  9.22456003E+00 -3.00259150E-01  7.24333293E+00
  24   24   16     O    8   --   8.66507690E+01  9.22963916E+00 -9.30976377E-01  7.24702938E+00
  25   25   17     O    8   --   8.73328316E+01  9.43744232E+00 -4.90901457E+00  7.29807181E+00
  26   26   18     O    8   --   8.62490720E+01  9.27617260E+00 -1.64467357E-01  7.28309600E+00
  27   27   18     O    8   --   8.66555028E+01  9.27751980E+00  1.48959857E+00  7.28710615E+00
  28   28   19     O    8   --   8.47872923E+01  9.18916658E+00 -1.05121688E+00  7.19673511E+00
  29   29   20     O    8   --   8.30758162E+01  8.97550035E+00  6.50654853E-02  6.98762835E+00
  30   30   20     O    8   --   8.33229901E+01  8.98006349E+00 -8.75843636E-01  6.98931307E+00
  31   31   21     O    8   --   8.51619778E+01  9.19142127E+00 -1.01585186E+00  7.22829798E+00
  32   32   22     O    8   --   8.58206336E+01  9.21254826E+00 -9.03496383E-02  7.24032815E+00
  33   33   22     O    8   --   8.62005894E+01  9.21764829E+00 -2.54484627E+00  7.24399602E+00
  34   34   23     O    8   --   8.68859292E+01  9.48749738E+00 -2.53726586E+00  7.25114269E+00
  35   35   24     O    8   --   8.67587341E+01  9.26376623E+00 -5.57174934E-02  7.28884839E+00
  36   36   24     O    8   --   8.71732219E+01  9.26628984E+00 -1.39148208E+00  7.29303593E+00
  37   37   25     K    19  --   1.03672631E+02  2.24387607E+01  5.23259932E+00  8.17008081E+00
  38   38   26     K    19  --   1.01615012E+02  1.79265374E+01  9.48105367E-01  8.16742427E+00
  39   39   27     K    19  --   1.01768820E+02  1.76707739E+01  4.13013836E-01  8.16746296E+00
  40   40   28     K    19  --   1.03799066E+02  1.79484966E+01  6.82786710E-01  8.16981447E+00
  41   41   29     K    19  --   1.03822110E+02  1.92132184E+01  2.10511753E+00  8.16979009E+00
  42   42   30     K    19  --   1.01694398E+02  1.79917355E+01  3.44640368E-01  8.16774507E+00
  43   43   31     K    19  --   1.01781949E+02  1.79314327E+01  4.21684489E-01  8.16751413E+00
  44   44   32     K    19  --   1.03719861E+02  2.08368113E+01  4.74030327E+00  8.16967995E+00
  45   45   33     K    19  --   1.03670075E+02  1.85822841E+01  1.58889934E+00  8.16969960E+00
  46   46   34     K    19  --   1.01718341E+02  1.76842264E+01  1.56541749E-01  8.16775197E+00
  47   47   35     K    19  --   1.01406035E+02  1.77062519E+01  2.54558145E-01  8.16777261E+00
  48   48   36     K    19  --   1.03640945E+02  1.87752238E+01  1.57344495E+00  8.17006687E+00
  49   49   37     V    23  --   4.55427485E+01  2.06786629E+01 -6.70840538E-01  1.07287666E+01
  50   50   38     V    23  --   4.54893820E+01  1.98194131E+01  3.23692167E-01  1.07299849E+01
  51   51   39     V    23  --   4.56269140E+01  1.98055238E+01  3.10814857E-02  1.07309783E+01
  52   52   40     Nb   41  --   6.07818914E+01  3.71308850E+01  5.29495859E-01  1.01273046E+01
  53   53   41     Nb   41  --   6.07446542E+01  3.65949200E+01  3.56311567E-01  1.01206713E+01
  54   54   42     Nb   41  --   6.08638142E+01  4.01536621E+01  1.14249026E+00  1.01291590E+01
  55   55   43     Sb   51  --   5.91843969E+01  4.80105526E+01 -9.25274454E-01  1.18993664E+01
  56   56   44     Sb   51  --   5.91833725E+01  4.60144563E+01 -3.28656755E-01  1.18986715E+01
  57   57   45     Sb   51  --   5.92687335E+01  4.61337552E+01  9.63887680E-01  1.19029489E+01
  58   58   46     Ta   73  --   6.14369831E+01  7.10316564E+01  2.92445922E+00  1.00305083E+01
  59   59   47     Ta   73  --   6.15327064E+01  6.71712346E+01 -5.56698948E-01  1.00345835E+01
  60   60   48     Ta   73  --   6.13780939E+01  6.91930911E+01  2.65658787E+00  1.00263152E+01
------------------------------------------------------------------------------------------------
  Sum                            5.00182427E+03  1.07833867E+03 -2.12172502E-11  4.86000002E+02
```

critic2 took 9.8 s, reading the grids included, with 16 threads (Intel(R) Xeon(R) Processor).

The basins hold 486.000 of the cell's 486 valence electrons, and fill 741.19 of its 741.19 Å³. An atom's charge is the valence count that the calculation gives it, less the electrons N in its basin. Its radius is that of a sphere of the basin's volume.

| Site | Atoms | Fractional position | Valence | N | Charge (e) | Volume (Å³) | Radius (Å) |
| --- | --- | --- | --- | --- | --- | --- | --- |
| K1 | 1 | 0.500 0.999 0.996 | 9 | 8.170 | +0.830 | 15.36 | 1.54 |
| K2 | 1 | 0.163 0.325 0.742 | 9 | 8.167 | +0.833 | 15.06 | 1.53 |
| K3 | 1 | 0.162 0.324 0.503 | 9 | 8.168 | +0.832 | 15.08 | 1.53 |
| K4 | 1 | 0.166 0.332 0.250 | 9 | 8.170 | +0.830 | 15.38 | 1.54 |
| K5 | 1 | 0.833 0.666 0.995 | 9 | 8.170 | +0.830 | 15.38 | 1.54 |
| K6 | 1 | 0.495 0.991 0.743 | 9 | 8.168 | +0.832 | 15.07 | 1.53 |
| K7 | 1 | 0.495 0.991 0.503 | 9 | 8.168 | +0.832 | 15.08 | 1.53 |
| K8 | 1 | 0.500 0.000 0.251 | 9 | 8.170 | +0.830 | 15.37 | 1.54 |
| K9 | 1 | 0.167 0.333 0.996 | 9 | 8.170 | +0.830 | 15.36 | 1.54 |
| K10 | 1 | 0.829 0.658 0.743 | 9 | 8.168 | +0.832 | 15.07 | 1.53 |
| K11 | 1 | 0.829 0.659 0.503 | 9 | 8.168 | +0.832 | 15.03 | 1.53 |
| K12 | 1 | 0.833 0.666 0.250 | 9 | 8.170 | +0.830 | 15.36 | 1.54 |
| Ta1 | 1 | 0.332 0.664 0.378 | 13 | 10.030 | +2.970 | 9.10 | 1.30 |
| Ta2 | 1 | 0.666 0.331 0.867 | 13 | 10.035 | +2.965 | 9.12 | 1.30 |
| Ta3 | 1 | 0.000 0.999 0.123 | 13 | 10.026 | +2.974 | 9.10 | 1.29 |
| Nb1 | 1 | 0.333 0.666 0.868 | 13 | 10.127 | +2.873 | 9.01 | 1.29 |
| Nb2 | 1 | 0.667 0.334 0.123 | 13 | 10.121 | +2.879 | 9.00 | 1.29 |
| Nb3 | 1 | 0.999 0.998 0.378 | 13 | 10.129 | +2.871 | 9.02 | 1.29 |
| V1 | 1 | 0.980 0.960 0.624 | 13 | 10.729 | +2.271 | 6.75 | 1.17 |
| V2 | 1 | 0.314 0.628 0.623 | 13 | 10.730 | +2.270 | 6.74 | 1.17 |
| V3 | 1 | 0.647 0.293 0.622 | 13 | 10.731 | +2.269 | 6.76 | 1.17 |
| Sb1 | 1 | 0.000 0.000 0.868 | 15 | 11.899 | +3.101 | 8.77 | 1.28 |
| Sb2 | 1 | 0.333 0.667 0.123 | 15 | 11.899 | +3.101 | 8.77 | 1.28 |
| Sb3 | 1 | 0.666 0.332 0.378 | 15 | 11.903 | +3.097 | 8.78 | 1.28 |
| O1 | 1 | 0.333 0.666 0.996 | 6 | 7.278 | -1.278 | 12.95 | 1.46 |
| O2 | 2 | 0.668 0.833 0.868 | 6 | 7.275 | -1.275 | 12.84 | 1.45 |
| O3 | 1 | 0.004 0.008 0.740 | 6 | 7.227 | -1.227 | 12.62 | 1.44 |
| O4 | 2 | 0.685 0.838 0.623 | 6 | 6.994 | -0.994 | 12.32 | 1.43 |
| O5 | 1 | 0.001 0.003 0.506 | 6 | 7.175 | -1.175 | 12.53 | 1.44 |
| O6 | 2 | 0.000 0.499 0.378 | 6 | 7.285 | -1.285 | 12.81 | 1.45 |
| O7 | 1 | 0.334 0.667 0.251 | 6 | 7.294 | -1.294 | 12.94 | 1.46 |
| O8 | 2 | 0.001 0.500 0.123 | 6 | 7.274 | -1.274 | 12.90 | 1.45 |
| O9 | 1 | 0.667 0.333 0.996 | 6 | 7.249 | -1.249 | 12.88 | 1.45 |
| O10 | 2 | 0.000 0.499 0.868 | 6 | 7.244 | -1.244 | 12.75 | 1.45 |
| O11 | 1 | 0.335 0.670 0.741 | 6 | 7.176 | -1.176 | 12.51 | 1.44 |
| O12 | 2 | 0.020 0.506 0.623 | 6 | 6.984 | -0.984 | 12.31 | 1.43 |
| O13 | 1 | 0.336 0.672 0.505 | 6 | 7.196 | -1.196 | 12.54 | 1.44 |
| O14 | 2 | 0.334 0.166 0.378 | 6 | 7.274 | -1.274 | 12.85 | 1.45 |
| O15 | 1 | 0.666 0.332 0.251 | 6 | 7.282 | -1.282 | 12.96 | 1.46 |
| O16 | 2 | 0.333 0.166 0.123 | 6 | 7.245 | -1.245 | 12.81 | 1.45 |
| O17 | 1 | 0.000 0.001 0.995 | 6 | 7.298 | -1.298 | 12.94 | 1.46 |
| O18 | 2 | 0.333 0.166 0.868 | 6 | 7.285 | -1.285 | 12.81 | 1.45 |
| O19 | 1 | 0.669 0.338 0.740 | 6 | 7.197 | -1.197 | 12.56 | 1.44 |
| O20 | 2 | 0.352 0.172 0.623 | 6 | 6.988 | -0.988 | 12.33 | 1.43 |
| O21 | 1 | 0.671 0.342 0.506 | 6 | 7.228 | -1.228 | 12.62 | 1.44 |
| O22 | 2 | 0.667 0.833 0.378 | 6 | 7.242 | -1.242 | 12.75 | 1.45 |
| O23 | 1 | 0.000 0.000 0.250 | 6 | 7.251 | -1.251 | 12.88 | 1.45 |
| O24 | 2 | 0.666 0.833 0.123 | 6 | 7.291 | -1.291 | 12.89 | 1.45 |

For an error bar the charges were found again in r²SCAN with lighter settings: 500 eV, a 2×2×1 mesh, a grid of 72×108×192 points and no rVV10.

```
* Integrated atomic properties
# Integrable properties 1 to 4
# Id   cp   ncp   Name  Z   mult     Volume            Pop             Lap          electrons
  1    1    1      O    8   --   8.72222344E+01  9.52825637E+00  8.48934142E+00  7.27714530E+00
  2    2    2      O    8   --   8.64022248E+01  9.31571643E+00  1.88131665E-01  7.27217680E+00
  3    3    2      O    8   --   8.68711668E+01  9.32014136E+00 -1.44234528E-01  7.27686740E+00
  4    4    3      O    8   --   8.49758515E+01  9.25641717E+00  7.11888630E-02  7.22383576E+00
  5    5    4      O    8   --   8.29831988E+01  8.91877496E+00 -1.39611699E-01  6.98911143E+00
  6    6    4      O    8   --   8.32688038E+01  8.93458017E+00 -1.47574641E-03  6.99071592E+00
  7    7    5      O    8   --   8.43605042E+01  9.19259569E+00  7.56641937E-01  7.17261617E+00
  8    8    6      O    8   --   8.61742619E+01  9.28424433E+00  8.05832914E-02  7.28205708E+00
  9    9    6      O    8   --   8.66437767E+01  9.28886759E+00 -2.40998372E-01  7.28678289E+00
  10   10   7      O    8   --   8.70954168E+01  9.58923865E+00  1.37782247E+01  7.29102791E+00
  11   11   8      O    8   --   8.67504255E+01  9.32389146E+00  1.04807084E-01  7.27174425E+00
  12   12   8      O    8   --   8.72229211E+01  9.32874981E+00 -4.72997415E-01  7.27659353E+00
  13   13   9      O    8   --   8.67069331E+01  9.45912387E+00  5.95737409E+00  7.24707267E+00
  14   14   10     O    8   --   8.58169219E+01  9.31460495E+00 -3.99888777E-02  7.24193502E+00
  15   15   10     O    8   --   8.62672317E+01  9.31881257E+00  1.05712060E+00  7.24645490E+00
  16   16   11     O    8   --   8.42107259E+01  9.12164704E+00 -1.68036600E-01  7.17198010E+00
  17   17   12     O    8   --   8.29095279E+01  8.89562203E+00 -1.18932919E-01  6.97828079E+00
  18   18   12     O    8   --   8.31868157E+01  8.93631430E+00  1.59839424E-01  6.97991336E+00
  19   19   13     O    8   --   8.44146194E+01  9.17768762E+00  7.65959410E-01  7.19207093E+00
  20   20   14     O    8   --   8.64993728E+01  9.32048653E+00  2.63526834E-01  7.27233040E+00
  21   21   14     O    8   --   8.69610623E+01  9.32457022E+00  3.43529149E-02  7.27698966E+00
  22   22   15     O    8   --   8.72501097E+01  9.48774977E+00  7.57086914E+00  7.27997410E+00
  23   23   16     O    8   --   8.61842248E+01  9.27273650E+00 -2.08848307E-02  7.24326918E+00
  24   24   16     O    8   --   8.66406940E+01  9.27720687E+00  1.22634940E+00  7.24766721E+00
  25   25   17     O    8   --   8.71199282E+01  9.64837072E+00  6.67761440E+00  7.29468758E+00
  26   26   18     O    8   --   8.61846398E+01  9.38139361E+00  9.93688913E-02  7.28224338E+00
  27   27   18     O    8   --   8.66611176E+01  9.38590909E+00 -1.43713702E-01  7.28692850E+00
  28   28   19     O    8   --   8.45637044E+01  9.18456214E+00 -1.32931638E-01  7.19311597E+00
  29   29   20     O    8   --   8.30005181E+01  8.88601062E+00 -1.25786235E-01  6.98304035E+00
  30   30   20     O    8   --   8.32724282E+01  8.90573614E+00  7.08287339E-02  6.98452006E+00
  31   31   21     O    8   --   8.49331477E+01  9.27233538E+00  4.06539682E-01  7.22444194E+00
  32   32   22     O    8   --   8.57746041E+01  9.23928931E+00 -6.42067998E-02  7.24034885E+00
  33   33   22     O    8   --   8.62214444E+01  9.24306703E+00  7.76312015E-01  7.24469292E+00
  34   34   23     O    8   --   8.66908692E+01  9.76773426E+00  1.02448778E+01  7.24819761E+00
  35   35   24     O    8   --   8.66628155E+01  9.33116391E+00  6.18400487E-02  7.28784663E+00
  36   36   24     O    8   --   8.71485303E+01  9.33609155E+00  1.22321027E-01  7.29272790E+00
  37   37   25     K    19  --   1.03782558E+02  2.20942568E+01 -6.68462298E+00  8.16996281E+00
  38   38   26     K    19  --   1.01722483E+02  1.74136886E+01  4.97296512E-02  8.16767055E+00
  39   39   27     K    19  --   1.01870630E+02  1.77469111E+01 -2.46624558E-01  8.16771767E+00
  40   40   28     K    19  --   1.03891442E+02  2.20620133E+01 -6.14172922E+00  8.16943185E+00
  41   41   29     K    19  --   1.03919583E+02  2.28587404E+01 -7.58372354E+00  8.16945523E+00
  42   42   30     K    19  --   1.01808355E+02  1.75676584E+01 -1.46405000E-02  8.16813588E+00
  43   43   31     K    19  --   1.01901595E+02  1.75693025E+01  4.82615730E-02  8.16782219E+00
  44   44   32     K    19  --   1.03831053E+02  2.39855560E+01 -8.16188708E+00  8.16944436E+00
  45   45   33     K    19  --   1.03769414E+02  2.07173074E+01 -4.41610491E+00  8.16929027E+00
  46   46   34     K    19  --   1.01815580E+02  1.78770029E+01 -4.56064536E-02  8.16786670E+00
  47   47   35     K    19  --   1.01514507E+02  1.75404773E+01 -7.39893512E-03  8.16805379E+00
  48   48   36     K    19  --   1.03734350E+02  2.81914948E+01 -1.47665643E+01  8.16973234E+00
  49   49   37     V    23  --   4.57023035E+01  1.97467950E+01  2.66439037E-01  1.07418074E+01
  50   50   38     V    23  --   4.56466717E+01  1.96618892E+01 -2.19297049E-01  1.07427737E+01
  51   51   39     V    23  --   4.57893656E+01  1.94615499E+01  8.22491761E-02  1.07439318E+01
  52   52   40     Nb   41  --   6.08900101E+01  3.76076368E+01 -2.19346263E+00  1.01294368E+01
  53   53   41     Nb   41  --   6.08668520E+01  3.73367008E+01 -1.95841630E+00  1.01233187E+01
  54   54   42     Nb   41  --   6.09682104E+01  3.69411896E+01 -1.79049909E+00  1.01306697E+01
  55   55   43     Sb   51  --   5.93978209E+01  4.74927703E+01  1.39861793E+00  1.19034623E+01
  56   56   44     Sb   51  --   5.93863893E+01  4.72798612E+01  1.62214739E+00  1.19024346E+01
  57   57   45     Sb   51  --   5.94682733E+01  4.68153925E+01  9.90465773E-01  1.19061573E+01
  58   58   46     Ta   73  --   6.16177247E+01  6.51665581E+01 -1.94276636E+00  1.00335711E+01
  59   59   47     Ta   73  --   6.16986683E+01  6.66640266E+01 -2.44364905E+00  1.00363213E+01
  60   60   48     Ta   73  --   6.15776532E+01  6.80272376E+01 -2.99113153E+00  1.00301278E+01
------------------------------------------------------------------------------------------------
  Sum                            5.00182427E+03  1.09159572E+03 -1.16351373E-12  4.86000000E+02
```

critic2 took 5.6 s, reading the grids included, with 16 threads (AMD EPYC).

Then they were found with those settings in the hybrid HSE06.

```
       N       E                     dE             d eps       ncg     rms          rms(c)
DAV:   1    -0.573482830127E+03   -0.57348E+03   -0.10260E+01  2752   0.198E+01    0.947E+01
DAV:   2    -0.573424119311E+03    0.58711E-01   -0.15771E+00  3168   0.869E+00    0.139E+02
DAV:   3    -0.573442315555E+03   -0.18196E-01   -0.40049E-01  3200   0.391E+00    0.136E+02
DAV:   4    -0.573427917003E+03    0.14399E-01   -0.98753E-02  2992   0.175E+00    0.125E+02
DAV:   5    -0.573427481466E+03    0.43554E-03   -0.55290E-02  2832   0.111E+00    0.107E+02
DAV:   6    -0.573430017514E+03   -0.25360E-02   -0.16277E-02  2512   0.682E-01    0.893E+01
DAV:   7    -0.573431079454E+03   -0.10619E-02   -0.57820E-03  1728   0.543E-01    0.729E+01
DAV:   8    -0.573432257467E+03   -0.11780E-02   -0.31743E-03  1360   0.433E-01    0.570E+01
DAV:   9    -0.573432987854E+03   -0.73039E-03   -0.22226E-03  1248   0.453E-01    0.448E+01
DAV:  10    -0.573433545028E+03   -0.55717E-03   -0.17070E-03  1248   0.418E-01    0.349E+01
DAV:  11    -0.573433968439E+03   -0.42341E-03   -0.15907E-03  1264   0.450E-01    0.277E+01
DAV:  12    -0.573434294067E+03   -0.32563E-03   -0.14257E-03  1248   0.394E-01    0.220E+01
DAV:  13    -0.573434509154E+03   -0.21509E-03   -0.86002E-04  1056   0.423E-01    0.170E+01
DAV:  14    -0.573434663450E+03   -0.15430E-03   -0.74816E-04  1008   0.372E-01
   1 F= -.57343466E+03 E0= -.57343466E+03  d E =-.133883E-23
```

```
* Integrated atomic properties
# Integrable properties 1 to 4
# Id   cp   ncp   Name  Z   mult     Volume            Pop             Lap          electrons
  1    1    1      O    8   --   8.73991283E+01  9.54336542E+00  8.58432702E+00  7.29216978E+00
  2    2    2      O    8   --   8.65773747E+01  9.33101126E+00  2.21349989E-01  7.28730039E+00
  3    3    2      O    8   --   8.70228352E+01  9.33531940E+00 -4.10424226E-01  7.29187086E+00
  4    4    3      O    8   --   8.51596131E+01  9.27622182E+00  9.95620018E-02  7.24324493E+00
  5    5    4      O    8   --   8.30893207E+01  8.93694714E+00 -1.50729467E-01  7.00709300E+00
  6    6    4      O    8   --   8.33673039E+01  8.95259486E+00  8.01151840E-02  7.00854593E+00
  7    7    5      O    8   --   8.46582989E+01  9.22172931E+00  7.81865261E-01  7.20141290E+00
  8    8    6      O    8   --   8.63032588E+01  9.29686697E+00  1.18526087E-01  7.29448752E+00
  9    9    6      O    8   --   8.67556138E+01  9.30141871E+00 -2.98429957E-01  7.29914020E+00
  10   10   7      O    8   --   8.72261344E+01  9.60174042E+00  1.39052732E+01  7.30338077E+00
  11   11   8      O    8   --   8.69185355E+01  9.33881574E+00  1.27959795E-01  7.28635250E+00
  12   12   8      O    8   --   8.73722362E+01  9.34359734E+00 -7.51035229E-01  7.29112303E+00
  13   13   9      O    8   --   8.69532580E+01  9.48096896E+00  6.06007364E+00  7.26864999E+00
  14   14   10     O    8   --   8.60541588E+01  9.33627616E+00  2.02228571E-02  7.26347412E+00
  15   15   10     O    8   --   8.64860561E+01  9.34039285E+00  7.65789311E-01  7.26790128E+00
  16   16   11     O    8   --   8.45145961E+01  9.15098056E+00 -1.29042994E-01  7.20098838E+00
  17   17   12     O    8   --   8.30152783E+01  8.91323615E+00 -1.18574736E-01  6.99595460E+00
  18   18   12     O    8   --   8.32855541E+01  8.95386466E+00  1.90523276E-01  6.99753715E+00
  19   19   13     O    8   --   8.46623989E+01  9.20383924E+00  7.56317352E-01  7.21777548E+00
  20   20   14     O    8   --   8.66718486E+01  9.33573556E+00  2.82401417E-01  7.28750282E+00
  21   21   14     O    8   --   8.71145982E+01  9.33972851E+00 -2.52375609E-01  7.29207243E+00
  22   22   15     O    8   --   8.74192727E+01  9.50258801E+00  7.57366883E+00  7.29460701E+00
  23   23   16     O    8   --   8.64183554E+01  9.29410987E+00  7.28093401E-03  7.26422938E+00
  24   24   16     O    8   --   8.68543900E+01  9.29848964E+00  9.33272110E-01  7.26853397E+00
  25   25   17     O    8   --   8.72422712E+01  9.66046781E+00  6.62178510E+00  7.30657020E+00
  26   26   18     O    8   --   8.63166412E+01  9.39418187E+00  1.00440469E-01  7.29487122E+00
  27   27   18     O    8   --   8.67708275E+01  9.39860968E+00 -2.37835528E-01  7.29946548E+00
  28   28   19     O    8   --   8.48186580E+01  9.21057039E+00 -1.24447577E-01  7.21887982E+00
  29   29   20     O    8   --   8.31041619E+01  8.90367550E+00 -1.37932650E-01  7.00073497E+00
  30   30   20     O    8   --   8.33684267E+01  8.92323188E+00  1.14773474E-01  7.00205176E+00
  31   31   21     O    8   --   8.51173946E+01  9.29189322E+00  4.25969907E-01  7.24391706E+00
  32   32   22     O    8   --   8.60118468E+01  9.26090881E+00 -3.74066006E-02  7.26184421E+00
  33   33   22     O    8   --   8.64401947E+01  9.26460719E+00  5.80466425E-01  7.26610723E+00
  34   34   23     O    8   --   8.69334945E+01  9.78900150E+00  1.04583272E+01  7.26946591E+00
  35   35   24     O    8   --   8.67827668E+01  9.34329047E+00  8.49844235E-02  7.29961019E+00
  36   36   24     O    8   --   8.72462600E+01  9.34811532E+00 -3.56593352E-02  7.30438734E+00
  37   37   25     K    19  --   1.03614763E+02  2.20899534E+01 -6.69594304E+00  8.16512880E+00
  38   38   26     K    19  --   1.01502629E+02  1.74095178E+01  3.67955862E-02  8.16384456E+00
  39   39   27     K    19  --   1.01668245E+02  1.77424310E+01 -2.90000512E-01  8.16364110E+00
  40   40   28     K    19  --   1.03720663E+02  2.20577427E+01 -6.18248584E+00  8.16469527E+00
  41   41   29     K    19  --   1.03749921E+02  2.28545399E+01 -7.61424444E+00  8.16469658E+00
  42   42   30     K    19  --   1.01603377E+02  1.75631586E+01 -2.99105275E-02  8.16401416E+00
  43   43   31     K    19  --   1.01680832E+02  1.75652402E+01  4.10214862E-02  8.16417094E+00
  44   44   32     K    19  --   1.03643293E+02  2.39817569E+01 -8.38241249E+00  8.16500273E+00
  45   45   33     K    19  --   1.03577408E+02  2.07132739E+01 -4.49934655E+00  8.16482073E+00
  46   46   34     K    19  --   1.01595153E+02  1.78729759E+01 -4.89491166E-02  8.16416340E+00
  47   47   35     K    19  --   1.01294420E+02  1.75362943E+01 -3.16232355E-02  8.16424278E+00
  48   48   36     K    19  --   1.03566650E+02  2.81876413E+01 -1.47987051E+01  8.16495357E+00
  49   49   37     V    23  --   4.54493008E+01  1.96787208E+01  2.33256407E-01  1.06749489E+01
  50   50   38     V    23  --   4.53998629E+01  1.95950280E+01 -2.59758956E-01  1.06766379E+01
  51   51   39     V    23  --   4.55413703E+01  1.93941070E+01  4.92554003E-02  1.06778369E+01
  52   52   40     Nb   41  --   6.03457291E+01  3.75402559E+01 -1.97275687E+00  1.00620505E+01
  53   53   41     Nb   41  --   6.03279772E+01  3.72699313E+01 -1.70156270E+00  1.00564169E+01
  54   54   42     Nb   41  --   6.04284491E+01  3.68736158E+01 -1.56868857E+00  1.00632735E+01
  55   55   43     Sb   51  --   5.91977813E+01  4.74788672E+01  1.60473873E+00  1.18901601E+01
  56   56   44     Sb   51  --   5.91951917E+01  4.72664189E+01  1.88728674E+00  1.18894603E+01
  57   57   45     Sb   51  --   5.92661345E+01  4.68012719E+01  1.16593653E+00  1.18926311E+01
  58   58   46     Ta   73  --   6.13199869E+01  6.51162655E+01 -1.88151670E+00  9.98372430E+00
  59   59   47     Ta   73  --   6.13964699E+01  6.66130236E+01 -2.35973818E+00  9.98571937E+00
  60   60   48     Ta   73  --   6.12862945E+01  6.79775548E+01 -2.91202933E+00  9.98051219E+00
------------------------------------------------------------------------------------------------
  Sum                            5.00182427E+03  1.09159798E+03 -4.06803480E-11  4.86000000E+02
```

The error bar is the root of the sum of the squares of the two changes in each element's mean. It covers the settings and the choice between these two functionals, and not the choice of how to divide space.

| Element | First run (e) | Lighter settings (e) | HSE06 (e) | ± |
| --- | --- | --- | --- | --- |
| K | +0.831 | +0.831 | +0.836 | 0.004 |
| Ta | +2.970 | +2.967 | +3.017 | 0.050 |
| Nb | +2.874 | +2.872 | +2.939 | 0.067 |
| V | +2.270 | +2.257 | +2.324 | 0.068 |
| Sb | +3.100 | +3.096 | +3.109 | 0.014 |
| O | -1.212 | -1.210 | -1.228 | 0.018 |

Hirshfeld's rule divides space otherwise. It shares the density at each point among the atoms in proportion to their free, neutral densities, and usually gives smaller charges. Here it was applied to the smooth valence density of the first run.

```
* Integrated atomic properties
# Integrable properties 1 to 4
# Id   cp   ncp   Name  Z   mult     Volume            Pop             Lap          electrons
  1    1    1      O    8   --   5.55119158E+01  8.39569238E+00 -2.52879326E+00  6.35124565E+00
  2    2    2      O    8   --   5.54058746E+01  8.32986785E+00 -2.52360719E+00  6.35306576E+00
  3    3    2      O    8   --   5.54059000E+01  8.33670456E+00 -2.52281502E+00  6.35306611E+00
  4    4    3      O    8   --   5.44023657E+01  8.31112345E+00 -2.43004507E+00  6.31718142E+00
  5    5    4      O    8   --   5.64025842E+01  8.23623055E+00 -2.03330414E+00  6.27185463E+00
  6    6    4      O    8   --   5.64026059E+01  8.24564659E+00 -2.03227868E+00  6.27185560E+00
  7    7    5      O    8   --   5.52790717E+01  8.31042204E+00 -2.32442124E+00  6.34658999E+00
  8    8    6      O    8   --   5.42987416E+01  8.35047291E+00 -2.57810282E+00  6.31509328E+00
  9    9    6      O    8   --   5.42988139E+01  8.35042041E+00 -2.57655628E+00  6.31509686E+00
  10   10   7      O    8   --   5.44276482E+01  8.32202891E+00 -2.57406502E+00  6.31563464E+00
  11   11   8      O    8   --   5.56154348E+01  8.36885620E+00 -2.52580762E+00  6.35398701E+00
  12   12   8      O    8   --   5.56154142E+01  8.36885832E+00 -2.52498945E+00  6.35398650E+00
  13   13   9      O    8   --   5.53887249E+01  8.37416307E+00 -2.47935273E+00  6.35107663E+00
  14   14   10     O    8   --   5.52134461E+01  8.36785908E+00 -2.48369325E+00  6.35060736E+00
  15   15   10     O    8   --   5.52133548E+01  8.36769213E+00 -2.48308185E+00  6.35060342E+00
  16   16   11     O    8   --   5.51951086E+01  8.38646481E+00 -2.34307091E+00  6.34556677E+00
  17   17   12     O    8   --   5.65243854E+01  8.25072401E+00 -2.01870817E+00  6.26832590E+00
  18   18   12     O    8   --   5.65243500E+01  8.24941710E+00 -2.01812992E+00  6.26832187E+00
  19   19   13     O    8   --   5.42207857E+01  8.38237601E+00 -2.39333820E+00  6.31288631E+00
  20   20   14     O    8   --   5.54038932E+01  8.39416691E+00 -2.53360883E+00  6.35228981E+00
  21   21   14     O    8   --   5.54038507E+01  8.37262112E+00 -2.53143846E+00  6.35228703E+00
  22   22   15     O    8   --   5.55080924E+01  8.33933982E+00 -2.52462222E+00  6.35252865E+00
  23   23   16     O    8   --   5.54528187E+01  8.33844633E+00 -2.47307709E+00  6.35267674E+00
  24   24   16     O    8   --   5.54527749E+01  8.33982508E+00 -2.47253176E+00  6.35267382E+00
  25   25   17     O    8   --   5.44122985E+01  8.46501557E+00 -2.59306417E+00  6.31728837E+00
  26   26   18     O    8   --   5.42837227E+01  8.31587357E+00 -2.57650165E+00  6.31469301E+00
  27   27   18     O    8   --   5.42837795E+01  8.31322099E+00 -2.57561921E+00  6.31469630E+00
  28   28   19     O    8   --   5.42994834E+01  8.30986482E+00 -2.38461265E+00  6.31425176E+00
  29   29   20     O    8   --   5.65424587E+01  8.25640318E+00 -2.02373310E+00  6.27114572E+00
  30   30   20     O    8   --   5.65423989E+01  8.25927699E+00 -2.02317545E+00  6.27114078E+00
  31   31   21     O    8   --   5.43759842E+01  8.28265596E+00 -2.42778991E+00  6.31752688E+00
  32   32   22     O    8   --   5.52179663E+01  8.32709653E+00 -2.47738056E+00  6.35053860E+00
  33   33   22     O    8   --   5.52179313E+01  8.32852689E+00 -2.47682612E+00  6.35053780E+00
  34   34   23     O    8   --   5.53685864E+01  8.59222517E+00 -2.50087594E+00  6.35104259E+00
  35   35   24     O    8   --   5.45386065E+01  8.30214634E+00 -2.57278463E+00  6.31919111E+00
  36   36   24     O    8   --   5.45386630E+01  8.30048887E+00 -2.57210203E+00  6.31919429E+00
  37   37   25     K    19  --   1.25319709E+02  2.30143714E+01  1.85645048E+00  8.73289246E+00
  38   38   26     K    19  --   1.21840299E+02  1.84789191E+01  1.83377092E+00  8.71295557E+00
  39   39   27     K    19  --   1.22343408E+02  1.82284448E+01  1.85340454E+00  8.71923822E+00
  40   40   28     K    19  --   1.25692103E+02  1.85270934E+01  1.89405685E+00  8.73743461E+00
  41   41   29     K    19  --   1.25711109E+02  1.97919159E+01  1.88291084E+00  8.73753573E+00
  42   42   30     K    19  --   1.22236404E+02  1.85493542E+01  1.85108089E+00  8.71946286E+00
  43   43   31     K    19  --   1.22193044E+02  1.84858464E+01  1.82461241E+00  8.71697195E+00
  44   44   32     K    19  --   1.25265060E+02  2.14104812E+01  1.84844678E+00  8.73170194E+00
  45   45   33     K    19  --   1.25218881E+02  1.91558864E+01  1.87087269E+00  8.73165234E+00
  46   46   34     K    19  --   1.22121406E+02  1.82383830E+01  1.82648711E+00  8.71691405E+00
  47   47   35     K    19  --   1.21632615E+02  1.82589129E+01  1.83850086E+00  8.71362256E+00
  48   48   36     K    19  --   1.25293219E+02  1.93508850E+01  1.89076438E+00  8.73295958E+00
  49   49   37     V    23  --   1.09366927E+02  2.24268537E+01  4.55814161E+00  1.24678122E+01
  50   50   38     V    23  --   1.09184208E+02  2.15654359E+01  4.57967003E+00  1.24666833E+01
  51   51   39     V    23  --   1.09535453E+02  2.15509561E+01  4.57480399E+00  1.24668586E+01
  52   52   40     Nb   41  --   1.30118440E+02  3.91092840E+01  5.60791454E+00  1.21093004E+01
  53   53   41     Nb   41  --   1.30964888E+02  3.85826130E+01  5.62663056E+00  1.21113637E+01
  54   54   42     Nb   41  --   1.30116123E+02  4.21296301E+01  5.60325591E+00  1.21085258E+01
  55   55   43     Sb   51  --   1.30772831E+02  5.03421359E+01  5.65733043E+00  1.42656795E+01
  56   56   44     Sb   51  --   1.31480569E+02  4.83530620E+01  5.67322703E+00  1.42717094E+01
  57   57   45     Sb   51  --   1.30873045E+02  4.84632107E+01  5.64689620E+00  1.42674493E+01
  58   58   46     Ta   73  --   1.38507414E+02  7.32912808E+01  5.76303003E+00  1.23380051E+01
  59   59   47     Ta   73  --   1.38519399E+02  6.94279073E+01  5.76133376E+00  1.23392105E+01
  60   60   48     Ta   73  --   1.39327877E+02  7.14635909E+01  5.81031176E+00  1.23443136E+01
------------------------------------------------------------------------------------------------
  Sum                            5.00182427E+03  1.07833867E+03  1.93651317E-10  4.86000002E+02
```

critic2 took 40.1 s, reading the grids included, with 16 threads (Intel(R) Xeon(R) Processor).

| Element | Valence | Mean N | Hirshfeld charge (e) | Bader charge (e) |
| --- | --- | --- | --- | --- |
| K | 9 | 8.725 | +0.275 | +0.831 |
| Ta | 13 | 12.341 | +0.660 | +2.970 |
| Nb | 13 | 12.110 | +0.890 | +2.874 |
| V | 13 | 12.467 | +0.533 | +2.270 |
| Sb | 15 | 14.268 | +0.732 | +3.100 |
| O | 6 | 6.326 | -0.326 | -1.212 |

The nominal charges are oxidation states that were assumed with the composition, and not calculated, so they need not be this structure's. Against them the mean Bader charges are K +0.83 for +1 (83%), Ta +2.97 for +5 (59%), Nb +2.87 for +5 (57%), V +2.27 for +5 (45%), Sb +3.10 for +5 (62%) and O -1.21 for -2 (61%).

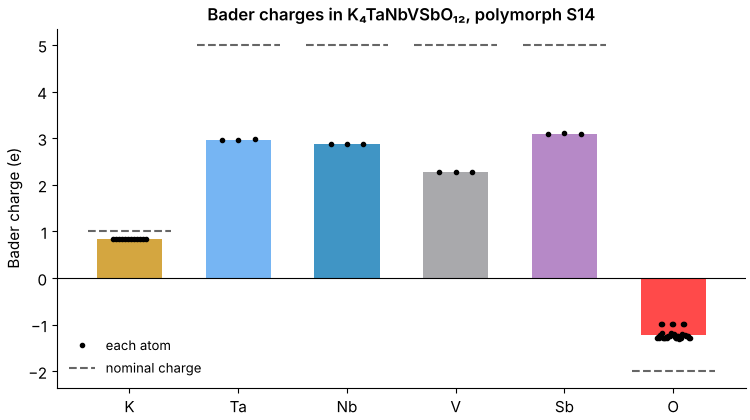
The Bader charge of each atom (dots) and each element's mean (bars), with the assumed nominal charges (dashed).

Neighbours are pairs with no third atom in the sphere that they span, and within 1.2 times either atom's nearest distance, with each distance scaled by the two covalent radii. A contact with under a fifth of the density of the densest one between the same elements is left out, as is one whose line dips twice. Along each pair's straight line the density of all electrons was interpolated, and its least value found. That lies close to the bond critical point of an unbent bond. It is low where closed shells touch, and higher where electrons are shared. Its place divides the distance into two radii.

| Pair | Distance (Å) | In the cell | Least density (e/Å³) | First radius (Å) | Second radius (Å) |
| --- | --- | --- | --- | --- | --- |
| V2–O12 | 1.668 | 2 | 1.521 | 0.85 | 0.82 |
| V3–O20 | 1.670 | 2 | 1.516 | 0.85 | 0.82 |
| V1–O4 | 1.673 | 2 | 1.498 | 0.85 | 0.82 |
| V3–O21 | 1.858 | 1 | 0.868 | 0.95 | 0.91 |
| V1–O3 | 1.859 | 1 | 0.867 | 0.95 | 0.91 |
| V1–O5 | 1.865 | 1 | 0.886 | 0.93 | 0.93 |
| V3–O19 | 1.872 | 1 | 0.867 | 0.94 | 0.94 |
| V2–O13 | 1.874 | 1 | 0.861 | 0.94 | 0.94 |
| V2–O11 | 1.880 | 1 | 0.849 | 0.94 | 0.94 |
| Ta1–O13 | 1.979 | 1 | 0.877 | 1.05 | 0.93 |
| Ta1–O6 | 1.980 | 2 | 0.854 | 1.05 | 0.93 |
| Ta1–O7 | 1.980 | 1 | 0.851 | 1.05 | 0.93 |
| Ta2–O18 | 1.983 | 2 | 0.846 | 1.05 | 0.93 |
| Ta2–O19 | 1.984 | 1 | 0.866 | 1.05 | 0.93 |
| Ta3–O17 | 1.984 | 1 | 0.844 | 1.05 | 0.93 |
| Ta3–O23 | 1.985 | 1 | 0.876 | 1.05 | 0.93 |
| Ta3–O24 | 1.989 | 2 | 0.834 | 1.05 | 0.93 |
| Ta3–O16 | 1.994 | 2 | 0.859 | 1.05 | 0.95 |
| Ta2–O10 | 1.997 | 2 | 0.850 | 1.04 | 0.96 |
| Ta2–O9 | 1.999 | 1 | 0.846 | 1.06 | 0.94 |
| Ta1–O22 | 2.007 | 2 | 0.830 | 1.04 | 0.96 |
| Nb1–O11 | 1.974 | 1 | 0.862 | 1.03 | 0.95 |
| Nb2–O9 | 1.982 | 1 | 0.854 | 1.03 | 0.95 |
| Nb3–O22 | 1.983 | 2 | 0.852 | 1.03 | 0.95 |
| Nb1–O1 | 1.988 | 1 | 0.811 | 1.05 | 0.93 |
| Nb2–O15 | 1.990 | 1 | 0.805 | 1.05 | 0.94 |
| Nb2–O8 | 1.993 | 2 | 0.801 | 1.06 | 0.94 |
| Nb1–O10 | 1.994 | 2 | 0.830 | 1.04 | 0.96 |
| Nb3–O5 | 1.994 | 1 | 0.819 | 1.04 | 0.96 |
| Nb2–O16 | 1.996 | 2 | 0.825 | 1.04 | 0.96 |
| Nb3–O23 | 1.996 | 1 | 0.825 | 1.04 | 0.96 |
| Nb1–O2 | 2.000 | 2 | 0.787 | 1.06 | 0.94 |
| Nb3–O14 | 2.001 | 2 | 0.783 | 1.06 | 0.94 |
| Sb1–O17 | 1.982 | 1 | 0.830 | 1.01 | 0.97 |
| Sb3–O15 | 1.982 | 1 | 0.831 | 1.01 | 0.97 |
| Sb1–O2 | 1.984 | 2 | 0.824 | 1.01 | 0.97 |
| Sb2–O1 | 1.985 | 1 | 0.826 | 1.01 | 0.97 |
| Sb3–O14 | 1.985 | 2 | 0.825 | 1.01 | 0.97 |
| Sb2–O7 | 1.986 | 1 | 0.822 | 1.01 | 0.97 |
| Sb2–O24 | 1.988 | 2 | 0.817 | 1.01 | 0.97 |
| Sb2–O8 | 1.990 | 2 | 0.817 | 1.01 | 0.98 |
| Sb3–O21 | 1.990 | 1 | 0.805 | 1.01 | 0.98 |
| Sb1–O3 | 1.991 | 1 | 0.805 | 1.02 | 0.98 |
| Sb1–O18 | 1.992 | 2 | 0.808 | 1.02 | 0.98 |
| Sb3–O6 | 1.994 | 2 | 0.807 | 1.02 | 0.98 |
| K11–O21 | 2.688 | 1 | 0.129 | 1.37 | 1.32 |
| K2–O3 | 2.692 | 1 | 0.128 | 1.37 | 1.32 |
| K7–O13 | 2.702 | 1 | 0.124 | 1.38 | 1.32 |
| K10–O19 | 2.709 | 1 | 0.122 | 1.38 | 1.33 |
| K3–O20 | 2.711 | 2 | 0.117 | 1.38 | 1.33 |
| K6–O4 | 2.713 | 2 | 0.116 | 1.38 | 1.33 |
| K6–O11 | 2.714 | 1 | 0.121 | 1.38 | 1.33 |
| K3–O5 | 2.718 | 1 | 0.119 | 1.39 | 1.33 |
| K10–O12 | 2.718 | 2 | 0.115 | 1.39 | 1.33 |
| K11–O12 | 2.720 | 2 | 0.114 | 1.39 | 1.33 |
| K7–O4 | 2.723 | 2 | 0.114 | 1.39 | 1.33 |
| K2–O20 | 2.724 | 2 | 0.113 | 1.39 | 1.33 |
| K2–O12 | 2.741 | 2 | 0.114 | 1.40 | 1.34 |
| K11–O4 | 2.744 | 2 | 0.114 | 1.40 | 1.34 |
| K7–O20 | 2.745 | 2 | 0.113 | 1.40 | 1.35 |
| K10–O4 | 2.747 | 2 | 0.113 | 1.40 | 1.35 |
| K3–O14 | 2.750 | 2 | 0.117 | 1.40 | 1.35 |
| K6–O20 | 2.750 | 2 | 0.112 | 1.40 | 1.35 |
| K3–O12 | 2.753 | 2 | 0.111 | 1.40 | 1.35 |
| K10–O10 | 2.753 | 2 | 0.115 | 1.40 | 1.35 |
| K6–O2 | 2.755 | 2 | 0.116 | 1.41 | 1.35 |
| K7–O22 | 2.755 | 2 | 0.114 | 1.41 | 1.35 |
| K11–O6 | 2.762 | 2 | 0.114 | 1.41 | 1.35 |
| K2–O18 | 2.764 | 2 | 0.113 | 1.41 | 1.35 |
| K4–O16 | 2.803 | 2 | 0.103 | 1.43 | 1.37 |
| K12–O8 | 2.806 | 2 | 0.103 | 1.40 | 1.40 |
| K9–O8 | 2.807 | 2 | 0.103 | 1.40 | 1.40 |
| K5–O1 | 2.808 | 2 | 0.103 | 1.40 | 1.40 |
| K9–O9 | 2.808 | 2 | 0.102 | 1.43 | 1.38 |
| K9–O10 | 2.808 | 2 | 0.102 | 1.43 | 1.38 |
| K1–O17 | 2.809 | 2 | 0.103 | 1.40 | 1.40 |
| K1–O18 | 2.809 | 2 | 0.103 | 1.40 | 1.40 |
| K1–O24 | 2.809 | 2 | 0.103 | 1.40 | 1.40 |
| K4–O23 | 2.809 | 1 | 0.102 | 1.43 | 1.38 |
| K4–O15 | 2.809 | 2 | 0.103 | 1.40 | 1.40 |
| K8–O23 | 2.809 | 2 | 0.102 | 1.43 | 1.38 |
| K8–O14 | 2.809 | 2 | 0.103 | 1.40 | 1.40 |
| K9–O16 | 2.809 | 2 | 0.102 | 1.43 | 1.38 |
| K12–O7 | 2.809 | 2 | 0.103 | 1.40 | 1.40 |
| K12–O22 | 2.809 | 2 | 0.102 | 1.43 | 1.38 |
| K5–O10 | 2.810 | 2 | 0.102 | 1.43 | 1.38 |
| K5–O2 | 2.810 | 2 | 0.103 | 1.41 | 1.41 |
| K12–O24 | 2.810 | 2 | 0.103 | 1.41 | 1.41 |
| K1–O16 | 2.811 | 2 | 0.101 | 1.43 | 1.38 |
| K2–O19 | 2.811 | 2 | 0.101 | 1.43 | 1.38 |
| K7–O5 | 2.811 | 2 | 0.100 | 1.43 | 1.38 |
| K10–O11 | 2.811 | 2 | 0.100 | 1.43 | 1.38 |
| K11–O13 | 2.811 | 2 | 0.101 | 1.43 | 1.38 |
| K4–O8 | 2.812 | 2 | 0.102 | 1.41 | 1.41 |
| K6–O3 | 2.812 | 2 | 0.101 | 1.43 | 1.38 |
| K8–O16 | 2.812 | 2 | 0.101 | 1.43 | 1.38 |
| K3–O21 | 2.813 | 2 | 0.101 | 1.43 | 1.38 |
| K5–O8 | 2.813 | 2 | 0.102 | 1.41 | 1.41 |
| K8–O24 | 2.813 | 2 | 0.102 | 1.41 | 1.41 |
| K8–O22 | 2.815 | 2 | 0.100 | 1.44 | 1.38 |
| K8–O15 | 2.815 | 1 | 0.101 | 1.41 | 1.41 |
| K12–O6 | 2.815 | 2 | 0.102 | 1.41 | 1.41 |
| K1–O2 | 2.816 | 2 | 0.101 | 1.41 | 1.41 |
| K4–O6 | 2.816 | 2 | 0.102 | 1.41 | 1.41 |
| K7–O14 | 2.817 | 2 | 0.101 | 1.41 | 1.41 |
| K5–O9 | 2.818 | 1 | 0.100 | 1.44 | 1.38 |
| K9–O18 | 2.818 | 2 | 0.101 | 1.41 | 1.41 |
| K10–O2 | 2.818 | 2 | 0.101 | 1.41 | 1.41 |
| K5–O24 | 2.819 | 2 | 0.101 | 1.41 | 1.41 |
| K9–O1 | 2.819 | 1 | 0.100 | 1.41 | 1.41 |
| K11–O22 | 2.819 | 2 | 0.100 | 1.44 | 1.38 |
| K4–O14 | 2.820 | 2 | 0.101 | 1.41 | 1.41 |
| K8–O7 | 2.820 | 1 | 0.100 | 1.41 | 1.41 |
| K9–O17 | 2.821 | 1 | 0.100 | 1.41 | 1.41 |
| K1–O1 | 2.823 | 1 | 0.100 | 1.41 | 1.41 |
| K2–O10 | 2.823 | 2 | 0.099 | 1.44 | 1.38 |
| K1–O9 | 2.827 | 1 | 0.098 | 1.41 | 1.41 |
| K6–O18 | 2.829 | 2 | 0.099 | 1.41 | 1.41 |
| K12–O15 | 2.829 | 1 | 0.099 | 1.41 | 1.41 |
| K12–O23 | 2.829 | 1 | 0.098 | 1.44 | 1.39 |
| K3–O6 | 2.832 | 2 | 0.098 | 1.42 | 1.42 |
| K5–O17 | 2.837 | 1 | 0.097 | 1.42 | 1.42 |
| K4–O7 | 2.844 | 1 | 0.096 | 1.42 | 1.42 |
| K10–V1 | 3.165 | 1 | 0.082 | 1.52 | 1.65 |
| K11–V1 | 3.166 | 1 | 0.083 | 1.52 | 1.65 |
| K7–V3 | 3.167 | 1 | 0.083 | 1.52 | 1.65 |
| K2–V2 | 3.171 | 1 | 0.083 | 1.52 | 1.65 |
| K6–V3 | 3.177 | 1 | 0.082 | 1.52 | 1.65 |
| K3–V2 | 3.178 | 1 | 0.081 | 1.53 | 1.65 |
| K1–Ta3 | 3.435 | 2 | 0.065 | 1.58 | 1.85 |
| K4–Nb2 | 3.436 | 2 | 0.063 | 1.58 | 1.86 |
| K9–Nb2 | 3.436 | 2 | 0.063 | 1.58 | 1.86 |
| K5–Nb1 | 3.439 | 2 | 0.063 | 1.58 | 1.86 |
| K8–Nb3 | 3.441 | 2 | 0.063 | 1.58 | 1.86 |
| K12–Sb2 | 3.436 | 2 | 0.062 | 1.58 | 1.86 |
| K2–K3 | 3.721 | 1 | 0.024 | 1.86 | 1.86 |
| K6–K7 | 3.731 | 1 | 0.024 | 1.87 | 1.87 |
| K10–K11 | 3.737 | 1 | 0.024 | 1.87 | 1.87 |
| K10–K5 | 3.928 | 1 | 0.023 | 1.96 | 1.96 |
| K7–K8 | 3.933 | 1 | 0.023 | 1.97 | 1.97 |
| K11–K12 | 3.942 | 1 | 0.023 | 1.97 | 1.97 |
| K4–K9 | 3.959 | 1 | 0.023 | 1.98 | 1.98 |
| K12–K5 | 3.968 | 1 | 0.023 | 1.98 | 1.98 |
| K1–K8 | 3.971 | 1 | 0.023 | 1.99 | 1.99 |

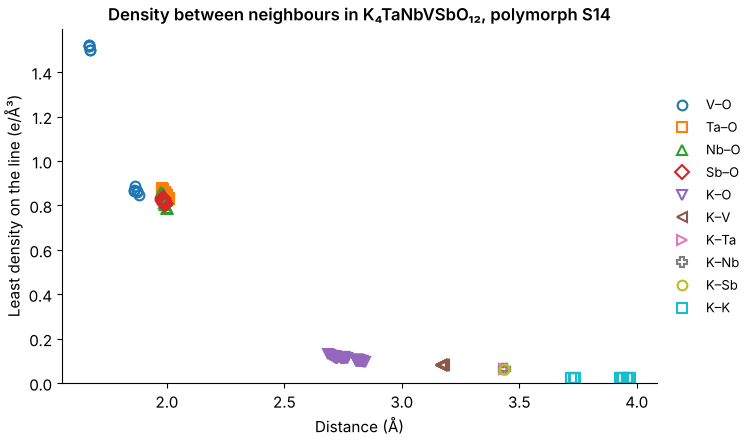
The least electron density on the straight line between each pair of neighbours, against their distance.

This is the density in e/Å³ along the densest contact of each pair of elements, against the share of the way from the first atom to the second.

| Share | V–O, 1.67 Å | Ta–O, 1.98 Å | Nb–O, 1.97 Å | Sb–O, 1.98 Å | K–O, 2.69 Å | K–V, 3.17 Å | K–Ta, 3.44 Å | K–Nb, 3.44 Å | K–Sb, 3.44 Å | K–K, 3.72 Å |
| --- | --- | --- | --- | --- | --- | --- | --- | --- | --- | --- |
| 0.15 | 22.8 | 96.3 | 43 | 37.1 | 4.9 | 4.06 | 3.69 | 3.69 | 3.69 | 3.27 |
| 0.20 | 12.9 | 28.1 | 11.6 | 24.4 | 3.47 | 2.51 | 2.01 | 2.01 | 2.01 | 1.56 |
| 0.25 | 9.7 | 11.7 | 6.42 | 13.1 | 2.14 | 1.24 | 0.891 | 0.89 | 0.892 | 0.618 |
| 0.30 | 6.43 | 6.17 | 4.31 | 6.07 | 1.15 | 0.562 | 0.369 | 0.368 | 0.369 | 0.233 |
| 0.35 | 3.99 | 3.38 | 2.73 | 2.83 | 0.585 | 0.253 | 0.159 | 0.158 | 0.158 | 0.0917 |
| 0.40 | 2.53 | 1.9 | 1.7 | 1.48 | 0.298 | 0.128 | 0.0838 | 0.0829 | 0.0818 | 0.043 |
| 0.45 | 1.8 | 1.19 | 1.12 | 0.973 | 0.17 | 0.0874 | 0.0649 | 0.0636 | 0.0622 | 0.0274 |
| 0.50 | 1.53 | 0.908 | 0.887 | 0.834 | 0.13 | 0.0852 | 0.0704 | 0.0684 | 0.0683 | 0.0239 |
| 0.55 | 1.59 | 0.899 | 0.886 | 0.886 | 0.148 | 0.104 | 0.0895 | 0.0862 | 0.091 | 0.0274 |
| 0.60 | 1.91 | 1.09 | 1.08 | 1.1 | 0.226 | 0.14 | 0.124 | 0.119 | 0.132 | 0.043 |
| 0.65 | 2.47 | 1.5 | 1.5 | 1.49 | 0.389 | 0.205 | 0.197 | 0.191 | 0.205 | 0.0918 |
| 0.70 | 3.31 | 2.18 | 2.18 | 2.12 | 0.715 | 0.371 | 0.413 | 0.393 | 0.366 | 0.233 |
| 0.75 | 4.46 | 3.21 | 3.22 | 3.09 | 1.36 | 0.924 | 1.13 | 1.02 | 0.869 | 0.618 |
| 0.80 | 5.86 | 4.67 | 4.69 | 4.44 | 2.58 | 2.73 | 3.38 | 2.68 | 2.89 | 1.56 |
| 0.85 | 7.95 | 6.5 | 6.53 | 6.13 | 4.65 | 7.51 | 10.1 | 5.87 | 11.2 | 3.27 |

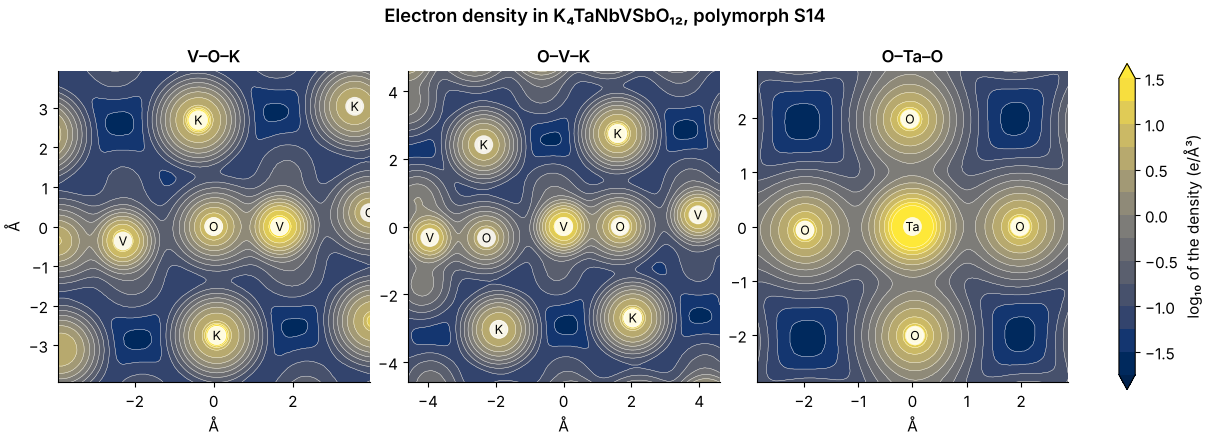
The density of all electrons in planes through V–O–K, O–V–K and O–Ta–O, with contours a quarter of a decade apart. Atoms within 0.35 Å of a plane are labelled.

The electron localisation function, ELF, is near 1 where electrons pair, 0.5 in a uniform gas, and near 0 between closed shells. It was found from the smooth valence orbitals on a grid of 36×54×96 points, so it is only qualitative near a nucleus, and means nothing inside the cores. These are its values along the same lines.

| Share | V–O | Ta–O | Nb–O | Sb–O | K–O | K–V | K–Ta | K–Nb | K–Sb | K–K |
| --- | --- | --- | --- | --- | --- | --- | --- | --- | --- | --- |
| 0.25 | 0.74 | 0.86 | 0.85 | 0.05 | 0.87 | 0.85 | 0.83 | 0.83 | 0.83 | 0.79 |
| 0.30 | 0.71 | 0.83 | 0.84 | 0.12 | 0.85 | 0.74 | 0.61 | 0.61 | 0.62 | 0.51 |
| 0.35 | 0.61 | 0.71 | 0.76 | 0.21 | 0.71 | 0.38 | 0.19 | 0.20 | 0.21 | 0.13 |
| 0.40 | 0.44 | 0.51 | 0.54 | 0.27 | 0.39 | 0.08 | 0.03 | 0.03 | 0.03 | 0.02 |
| 0.45 | 0.31 | 0.28 | 0.31 | 0.30 | 0.08 | 0.03 | 0.02 | 0.02 | 0.02 | 0.01 |
| 0.50 | 0.31 | 0.20 | 0.22 | 0.36 | 0.04 | 0.04 | 0.03 | 0.03 | 0.03 | 0.01 |
| 0.55 | 0.46 | 0.32 | 0.32 | 0.50 | 0.08 | 0.06 | 0.05 | 0.04 | 0.05 | 0.01 |
| 0.60 | 0.65 | 0.55 | 0.54 | 0.67 | 0.36 | 0.06 | 0.05 | 0.05 | 0.09 | 0.02 |
| 0.65 | 0.76 | 0.75 | 0.72 | 0.78 | 0.66 | 0.06 | 0.06 | 0.06 | 0.12 | 0.13 |
| 0.70 | 0.79 | 0.81 | 0.81 | 0.81 | 0.81 | 0.09 | 0.13 | 0.16 | 0.19 | 0.51 |
| 0.75 | 0.74 | 0.81 | 0.81 | 0.79 | 0.85 | 0.28 | 0.46 | 0.51 | 0.26 | 0.79 |

| Pair | Mean ELF where the density is least |
| --- | --- |
| V–O | 0.28 |
| Ta–O | 0.24 |
| Nb–O | 0.23 |
| Sb–O | 0.38 |
| K–O | 0.03 |
| K–V | 0.03 |
| K–Ta | 0.02 |
| K–Nb | 0.02 |
| K–Sb | 0.02 |
| K–K | 0.01 |

Its maxima above 0.6 that lie over 0.45 Å from every nucleus mark bonding pairs, lone pairs, or the closed outer shell of an anion or a cation. One this close to a heavy atom can lie inside its core. In a void with almost no density the function is unreliable. Those over 0.5 Å beyond the nearest atom's covalent radius aren't listed. This is the highest beside each site.

| Nearest site | ELF | Fractional position | Distance (Å) | Next nearest | Its distance (Å) |
| --- | --- | --- | --- | --- | --- |
| K11 | 0.88 | 0.833 0.630 0.542 | 0.66 | O12 | 2.16 |
| K7 | 0.88 | 0.500 0.963 0.542 | 0.65 | O4 | 2.16 |
| K3 | 0.88 | 0.194 0.259 0.500 | 0.66 | O5 | 2.20 |
| K6 | 0.88 | 0.528 0.926 0.740 | 0.66 | O11 | 2.20 |
| K10 | 0.88 | 0.889 0.611 0.760 | 0.67 | O10 | 2.15 |
| K2 | 0.88 | 0.139 0.278 0.708 | 0.67 | O20 | 2.20 |
| K4 | 0.88 | 0.167 0.315 0.208 | 0.67 | O16 | 2.28 |
| K8 | 0.88 | 0.444 0.056 0.250 | 0.66 | O16 | 2.38 |
| K12 | 0.88 | 0.778 0.722 0.250 | 0.67 | O24 | 2.38 |
| K9 | 0.88 | 0.111 0.389 0.000 | 0.67 | O8 | 2.33 |
| K5 | 0.88 | 0.889 0.611 0.000 | 0.66 | O8 | 2.33 |
| K1 | 0.88 | 0.444 0.056 0.000 | 0.67 | O16 | 2.33 |
| O21 | 0.86 | 0.722 0.407 0.510 | 0.57 | V3 | 1.99 |
| O3 | 0.86 | 0.056 0.074 0.740 | 0.57 | V1 | 2.05 |
| O12 | 0.86 | 0.917 0.463 0.625 | 0.59 | V3 | 1.77 |
| O20 | 0.86 | 0.250 0.130 0.625 | 0.58 | V1 | 1.78 |
| O4 | 0.86 | 0.222 0.796 0.625 | 0.62 | V2 | 1.73 |
| Ta3 | 0.86 | 0.028 0.037 0.146 | 0.49 | O23 | 1.65 |
| Ta1 | 0.86 | 0.333 0.704 0.396 | 0.45 | O13 | 1.72 |
| Nb3 | 0.86 | 0.972 0.963 0.406 | 0.53 | O5 | 1.60 |
| Ta2 | 0.86 | 0.694 0.389 0.865 | 0.49 | O10 | 1.69 |
| Nb1 | 0.86 | 0.306 0.630 0.896 | 0.53 | O1 | 1.59 |
| Nb2 | 0.86 | 0.750 0.352 0.104 | 0.53 | O8 | 1.63 |
| O14 | 0.86 | 0.278 0.185 0.406 | 0.59 | Nb3 | 1.94 |
| O2 | 0.86 | 0.250 0.852 0.844 | 0.59 | Nb1 | 1.90 |
| O24 | 0.85 | 0.722 0.815 0.094 | 0.61 | Ta3 | 1.93 |
| O8 | 0.85 | 0.944 0.519 0.094 | 0.61 | Nb2 | 1.94 |
| O18 | 0.85 | 0.750 0.148 0.896 | 0.62 | Ta2 | 1.89 |
| O15 | 0.85 | 0.556 0.315 0.240 | 0.62 | Nb2 | 1.91 |
| O1 | 0.85 | 0.222 0.648 0.990 | 0.60 | Nb1 | 1.98 |
| O6 | 0.85 | 0.444 0.481 0.344 | 0.61 | Ta1 | 2.00 |
| O7 | 0.85 | 0.444 0.685 0.260 | 0.61 | Ta1 | 1.92 |
| O17 | 0.85 | 0.111 0.019 0.000 | 0.60 | Ta3 | 2.00 |
| O11 | 0.85 | 0.361 0.741 0.750 | 0.61 | Nb1 | 1.94 |
| O13 | 0.85 | 0.389 0.741 0.500 | 0.60 | Ta1 | 2.01 |
| O5 | 0.85 | 0.056 0.074 0.500 | 0.62 | Nb3 | 2.00 |

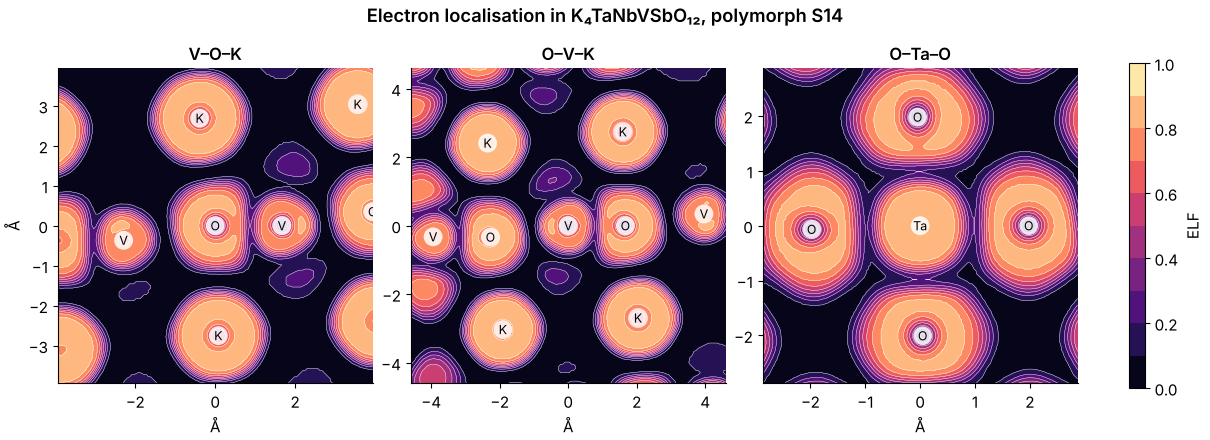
The electron localisation function of the valence electrons in planes through V–O–K, O–V–K and O–Ta–O. Atoms within 0.35 Å of a plane are labelled, and values inside their cores mean nothing. Any specks or ragged edges where the density is low are numerical noise.

VASP averages an electron's electrostatic energy in the smooth density over a small sphere round each nucleus. Between atoms of one element, a lower energy tends to bind the core electrons more tightly. It isn't a core level, which also feels exchange and correlation, and the true shape of the atom's own shells inside its sphere. So calculated core levels can split by more or less. These are VASP's values in eV, with the atoms in order of atomic number.

```
 average (electrostatic) potential at core
       1-117.8087       2-117.7789       3-117.7789       4-117.7918       5-118.3475
       6-118.3475       7-117.7581       8-117.8460       9-117.8460      10-117.8293
      11-117.7764      12-117.7764      13-117.7170      14-117.7202      15-117.7202
      16-117.7859      17-118.3785      18-118.3785      19-117.7780      20-117.7779
      21-117.7779      22-117.7901      23-117.6943      24-117.6943      25-117.7982
      26-117.8385      27-117.8385      28-117.7456      29-118.3493      30-118.3493
      31-117.7905      32-117.7361      33-117.7361      34-117.7087      35-117.7813
      36-117.7813      37 -78.8181      38 -78.7132      39 -78.7245      40 -78.8160
      41 -78.8135      42 -78.7160      43 -78.7196      44 -78.8051      45 -78.8079
      46 -78.7211      47 -78.7048      48 -78.8256      49-102.5857      50-102.5703
      51-102.5604      52-110.5781      53-110.5726      54-110.5463      55 -87.3026
      56 -87.2758      57 -87.2993      58 -95.5047      59 -95.4558      60 -95.4598
```

| Site | Energy at the core (eV) | Below the element's mean (eV) | Madelung potential of the Bader charges (V) | Of the nominal charges (V) |
| --- | --- | --- | --- | --- |
| K1 | -78.818 | +0.05 | -8.86 | -11.96 |
| K2 | -78.713 | -0.05 | -9.26 | -12.46 |
| K3 | -78.725 | -0.04 | -9.18 | -12.29 |
| K4 | -78.816 | +0.05 | -8.87 | -11.96 |
| K5 | -78.814 | +0.05 | -8.87 | -11.95 |
| K6 | -78.716 | -0.05 | -9.18 | -12.23 |
| K7 | -78.720 | -0.05 | -9.22 | -12.32 |
| K8 | -78.805 | +0.04 | -8.93 | -12.08 |
| K9 | -78.808 | +0.04 | -8.94 | -12.11 |
| K10 | -78.721 | -0.04 | -9.22 | -12.35 |
| K11 | -78.705 | -0.06 | -9.26 | -12.45 |
| K12 | -78.826 | +0.06 | -8.86 | -11.98 |
| Ta1 | -95.505 | +0.03 | -31.29 | -52.01 |
| Ta2 | -95.456 | -0.02 | -31.20 | -51.99 |
| Ta3 | -95.460 | -0.01 | -31.42 | -52.07 |
| Nb1 | -110.578 | +0.01 | -30.57 | -51.90 |
| Nb2 | -110.573 | +0.01 | -30.70 | -51.98 |
| Nb3 | -110.546 | -0.02 | -30.49 | -51.87 |
| V1 | -102.586 | +0.01 | -26.99 | -55.24 |
| V2 | -102.570 | 0.00 | -26.89 | -55.34 |
| V3 | -102.560 | -0.01 | -26.98 | -55.30 |
| Sb1 | -87.303 | +0.01 | -32.26 | -51.96 |
| Sb2 | -87.276 | -0.02 | -32.32 | -52.05 |
| Sb3 | -87.299 | +0.01 | -32.20 | -51.95 |
| O1 | -117.809 | -0.06 | +16.00 | +25.36 |
| O2 | -117.779 | -0.09 | +15.97 | +25.36 |
| O3 | -117.792 | -0.08 | +15.03 | +26.19 |
| O4 | -118.347 | +0.48 | +11.93 | +26.08 |
| O5 | -117.758 | -0.11 | +14.14 | +26.00 |
| O6 | -117.846 | -0.02 | +16.25 | +25.37 |
| O7 | -117.829 | -0.04 | +16.33 | +25.37 |
| O8 | -117.776 | -0.09 | +15.93 | +25.25 |
| O9 | -117.717 | -0.15 | +15.45 | +25.16 |
| O10 | -117.720 | -0.15 | +15.39 | +25.12 |
| O11 | -117.786 | -0.08 | +14.20 | +26.00 |
| O12 | -118.379 | +0.51 | +11.77 | +25.87 |
| O13 | -117.778 | -0.09 | +14.53 | +26.01 |
| O14 | -117.778 | -0.09 | +15.95 | +25.32 |
| O15 | -117.790 | -0.08 | +16.03 | +25.35 |
| O16 | -117.694 | -0.18 | +15.37 | +25.07 |
| O17 | -117.798 | -0.07 | +16.37 | +25.40 |
| O18 | -117.838 | -0.03 | +16.23 | +25.33 |
| O19 | -117.746 | -0.13 | +14.50 | +25.96 |
| O20 | -118.349 | +0.48 | +11.83 | +26.01 |
| O21 | -117.790 | -0.08 | +15.04 | +26.15 |
| O22 | -117.736 | -0.13 | +15.39 | +25.14 |
| O23 | -117.709 | -0.16 | +15.48 | +25.19 |
| O24 | -117.781 | -0.09 | +16.26 | +25.30 |

The Madelung potentials are Ewald sums over point charges at the other nuclei. A higher one binds electrons more tightly, but it leaves out the atom's own charge and the shapes of its neighbours, so it need not follow small shifts. Their energy, E = ½ Σ qV, is -14.80 eV per atom with the Bader charges and -42.93 with the nominal ones.

## Elastic constants of K4TaNbVSbO12, polymorph S14

The elastic tensor says how hard the crystal is to deform in each way, and so whether it is mechanically stable, how stiff a polycrystal or a film of it would be, and how fast sound travels in it. It is found here by straining the cell a little, relaxing the atoms and reading the stress.

The values are for this polymorph's structure S39.

### The set-up

The calculations are in VASP, with the projector augmented-wave method, plane waves up to 600 eV and r²SCAN+rVV10. The cell has 60 atoms, and its k-mesh is 3×2×1, centred on Γ. There is no spin polarisation or spin–orbit coupling. Every distorted cell keeps that mesh and the same Fourier grids, of which the finer is 90×128×240, so that the errors of the grids cancel between cells. VASP calculates one fixed geometry at a time, which is called a point, and a quasi-Newton optimiser outside it moves the atoms between points, with a first guess at the curvatures that it corrects as it goes. The first point of a run starts from rough orbitals in PBE.

These settings move the minimum a little, so the cell was relaxed again, from where an earlier relaxation had ended, and then the atoms alone. The points' volumes were 741.19, 741.19, 741.19, 741.19, 741.19, 741.19, 741.19, 741.19, 741.19, 741.19, 741.19, 741.19, 741.19, 741.19, 741.19, 741.19, 741.19, 741.19, 741.19, 741.19 and 741.19 Å³. A soft crystal's stress depends strongly on where its atoms sit, so the limit on forces is 3 meV/Å, or 6 after eight points. A relaxation that never meets its limits ends by calculating its best geometry again. VASP's input for the last of these points was:

```
ENCUT = 600
PREC = Normal
LASPH = True
GGA_COMPAT = False
LMAXMIX = 6
LREAL = False
ISIF = 2
ALGO = Normal
EDIFF = 3e-06
NELM = 100
NELMIN = 14
NBANDS = 297
ISMEAR = 0
SIGMA = 0.03
NGXF = 90
NGYF = 128
NGZF = 240
NGX = 36
NGY = 60
NGZ = 100
AMIX = 0.4
AMIX_MAG = 0.6
BMIX_MAG = 0.3
AMIN = 0.1
METAGGA = R2SCAN
LUSE_VDW = True
IVDW_NL = 2
BPARAM = 11.95
CPARAM = 0.0093
```

At the first point the electrons settled in these cycles, whose columns are the step, the energy in eV, its change, the change of the band energy, the number of evaluations, and the residuals of the orbitals and of the density:

```
DAV:   1    -0.811790597844E+03   -0.81179E+03   -0.14728E+01  4496   0.256E+01    0.660E+01
DAV:   2    -0.811639462796E+03    0.15114E+00   -0.20290E+00  4640   0.195E+01    0.410E+01
DAV:   3    -0.817414560221E+03   -0.57751E+01   -0.80786E+00  4552   0.458E+01    0.166E+01
DAV:   4    -0.811511495436E+03    0.59031E+01   -0.29946E+00  4440   0.209E+01    0.661E+00
DAV:   5    -0.811299214542E+03    0.21228E+00   -0.94043E-01  4640   0.750E+00    0.584E+00
DAV:   6    -0.811301622751E+03   -0.24082E-02   -0.23925E-01  4784   0.302E+00    0.590E+00
DAV:   7    -0.811300785819E+03    0.83693E-03   -0.45464E-02  4800   0.141E+00    0.657E+00
DAV:   8    -0.811318901291E+03   -0.18115E-01   -0.69529E-02  4216   0.322E+00    0.186E+00
DAV:   9    -0.811295452865E+03    0.23448E-01   -0.35820E-02  4432   0.251E+00    0.115E+00
DAV:  10    -0.811296263557E+03   -0.81069E-03   -0.14866E-02  4696   0.716E-01    0.116E+00
DAV:  11    -0.811296656750E+03   -0.39319E-03   -0.21939E-03  4528   0.338E-01    0.121E+00
DAV:  12    -0.811296418023E+03    0.23873E-03   -0.10846E-03  4592   0.224E-01    0.110E+00
DAV:  13    -0.811296032537E+03    0.38549E-03   -0.11405E-03  4360   0.318E-01    0.626E-01
DAV:  14    -0.811295970156E+03    0.62381E-04   -0.84302E-04  4448   0.157E-01    0.437E-01
DAV:  15    -0.811295959280E+03    0.10876E-04   -0.13268E-04  3872   0.915E-02    0.419E-01
DAV:  16    -0.811295962631E+03   -0.33511E-05   -0.22684E-05  3088   0.402E-02    0.430E-01
DAV:  17    -0.811295823600E+03    0.13903E-03   -0.31635E-04  4168   0.138E-01    0.230E-01
DAV:  18    -0.811295752150E+03    0.71450E-04   -0.28719E-04  3864   0.102E-01    0.110E-01
DAV:  19    -0.811295755359E+03   -0.32090E-05   -0.65671E-05  3712   0.545E-02    0.590E-02
DAV:  20    -0.811295756238E+03   -0.87881E-06   -0.97554E-06  2584   0.355E-02
```

For each point the next listing has VASP's last cycle, its energy in eV and its stress, and then the largest force. The stress is in kbar, in the order xx, yy, zz, xy, yz, zx, and is positive in compression. Below, stresses are multiplied by −0.1, to be in GPa and positive in tension, and are put in the order xx, yy, zz, yz, xz, xy.

```
point 1
DAV:  20    -0.811295756238E+03   -0.87881E-06   -0.97554E-06  2584   0.355E-02
   1 F= -.81129576E+03 E0= -.81129576E+03  d E =-.277013E-12
  in kB      -4.10883    -4.09094    -4.00265    -0.00000     0.00000     0.00046
  largest force 4.7 meV/Å
point 2
DAV:   5    -0.811295752875E+03   -0.46501E-07   -0.42170E-06  1784   0.195E-02
   1 F= -.81129575E+03 E0= -.81129575E+03  d E =-.386285E-54
  in kB      -4.34525    -4.32023    -4.26150     0.00000    -0.00000     0.00297
  largest force 4.8 meV/Å
point 3
DAV:   5    -0.811295754795E+03    0.16789E-05   -0.21185E-05  2952   0.445E-02
   1 F= -.81129575E+03 E0= -.81129575E+03  d E =-.313917E-44
  in kB      -4.35124    -4.31966    -4.22820     0.00000    -0.00000     0.00481
  largest force 29.0 meV/Å
point 4
DAV:   6    -0.811295752903E+03    0.25700E-05   -0.80471E-06  2232   0.319E-02
   1 F= -.81129575E+03 E0= -.81129575E+03  d E =-.206169E-34
  in kB      -4.34719    -4.26571    -4.25961     0.00000    -0.00000     0.00801
  largest force 12.9 meV/Å
point 5
DAV:   7    -0.811295748015E+03   -0.17425E-05   -0.18673E-05  2600   0.324E-02
   1 F= -.81129575E+03 E0= -.81129575E+03  d E =-.183985E-25
  in kB      -4.39788    -4.36871    -4.30006     0.00000    -0.00000     0.00674
  largest force 7.7 meV/Å
point 6
DAV:  14    -0.811282511250E+03   -0.10340E-05   -0.14051E-05  2464   0.288E-02
   1 F= -.81128251E+03 E0= -.81128251E+03  d E =-.630321E-22
  in kB      -4.38390    -4.90867    -4.56714     0.00000    -0.00000    -0.02249
  largest force 112.1 meV/Å
point 7
DAV:  14    -0.811295687064E+03    0.54108E-06   -0.52600E-06  1920   0.264E-02
   1 F= -.81129569E+03 E0= -.81129569E+03  d E =-.120987E-20
  in kB      -4.41205    -4.39317    -4.32420     0.00000    -0.00000     0.00808
  largest force 8.2 meV/Å
point 8
DAV:  14    -0.811292667199E+03    0.58084E-07   -0.21782E-06  1592   0.207E-02
   1 F= -.81129267E+03 E0= -.81129267E+03  d E =-.303400E-20
  in kB      -4.33213    -4.50193    -4.36791     0.00000    -0.00000     0.02225
  largest force 34.9 meV/Å
point 9
DAV:  14    -0.811295510120E+03    0.17782E-06   -0.18754E-06  1504   0.178E-02
   1 F= -.81129551E+03 E0= -.81129551E+03  d E =-.111715E-19
  in kB      -4.34866    -4.36651    -4.29218     0.00000    -0.00000     0.00974
  largest force 9.8 meV/Å
point 10
DAV:  14    -0.811295593622E+03   -0.87253E-07   -0.92684E-07  1432   0.135E-02
   1 F= -.81129559E+03 E0= -.81129559E+03  d E =-.202241E-19
  in kB      -4.33080    -4.33309    -4.28478     0.00000    -0.00000     0.00888
  largest force 10.2 meV/Å
point 11
DAV:  14    -0.811295653730E+03   -0.74200E-07   -0.88399E-07  1392   0.127E-02
   1 F= -.81129565E+03 E0= -.81129565E+03  d E =-.317768E-19
  in kB      -4.36109    -4.35313    -4.28448     0.00000    -0.00000     0.00919
  largest force 7.3 meV/Å
point 12
DAV:  14    -0.811295415515E+03   -0.18295E-06   -0.16285E-06  1480   0.179E-02
   1 F= -.81129542E+03 E0= -.81129542E+03  d E =-.545124E-19
  in kB      -4.49067    -4.41957    -4.16803     0.00000    -0.00000     0.01886
  largest force 21.3 meV/Å
point 13
DAV:  14    -0.811295755243E+03   -0.93984E-07   -0.10062E-06  1456   0.137E-02
   1 F= -.81129576E+03 E0= -.81129576E+03  d E =-.643283E-19
  in kB      -4.39831    -4.36608    -4.25988     0.00000    -0.00000     0.00884
  largest force 8.4 meV/Å
point 14
DAV:  14    -0.811295527341E+03   -0.14701E-06   -0.11332E-06  1456   0.139E-02
   1 F= -.81129553E+03 E0= -.81129553E+03  d E =-.105030E-18
  in kB      -4.41786    -4.32560    -4.21055     0.00000    -0.00000     0.00083
  largest force 15.2 meV/Å
point 15
DAV:  14    -0.811295750471E+03   -0.81214E-07   -0.82191E-07  1408   0.105E-02
   1 F= -.81129575E+03 E0= -.81129575E+03  d E =-.115299E-18
  in kB      -4.40707    -4.36050    -4.25512     0.00000    -0.00000     0.00702
  largest force 10.6 meV/Å
point 16
DAV:  14    -0.811295362815E+03   -0.10301E-06   -0.10232E-06  1480   0.133E-02
   1 F= -.81129536E+03 E0= -.81129536E+03  d E =-.184667E-18
  in kB      -4.39427    -4.28143    -4.24698     0.00000    -0.00000    -0.00442
  largest force 17.1 meV/Å
point 17
DAV:  14    -0.811295713902E+03   -0.59677E-07   -0.76792E-07  1432   0.111E-02
   1 F= -.81129571E+03 E0= -.81129571E+03  d E =-.181661E-18
  in kB      -4.40370    -4.34207    -4.25694     0.00000    -0.00000     0.00387
  largest force 7.5 meV/Å
point 18
DAV:  14    -0.811295524491E+03   -0.86759E-07   -0.91016E-07  1392   0.123E-02
   1 F= -.81129552E+03 E0= -.81129552E+03  d E =-.231670E-18
  in kB      -4.38905    -4.29333    -4.25841     0.00000    -0.00000     0.00079
  largest force 16.5 meV/Å
point 19
DAV:  14    -0.811295692424E+03   -0.10278E-06   -0.10365E-06  1344   0.137E-02
   1 F= -.81129569E+03 E0= -.81129569E+03  d E =-.263400E-18
  in kB      -4.39267    -4.32659    -4.25882     0.00000    -0.00000     0.00321
  largest force 9.8 meV/Å
point 20
DAV:  14    -0.811295752951E+03   -0.10764E-06   -0.10775E-06  1424   0.135E-02
   1 F= -.81129575E+03 E0= -.81129575E+03  d E =-.287909E-18
  in kB      -4.35936    -4.33145    -4.28207     0.00000    -0.00000     0.00277
  largest force 12.3 meV/Å
point 21
DAV:  14    -0.811295753576E+03   -0.68729E-07   -0.22924E-07  1320   0.663E-03
   1 F= -.81129575E+03 E0= -.81129575E+03  d E =-.335843E-18
  in kB      -4.34955    -4.32236    -4.27061     0.00000    -0.00000     0.00297
  largest force 8.3 meV/Å
```

The last point's cell, and its atoms' positions in Å and forces in eV/Å, follow. The atoms are in the order 36 O, 12 K, 3 V, 3 Nb, 3 Sb and 3 Ta.

```
  volume of cell :      741.19
      direct lattice vectors                 reciprocal lattice vectors
    -0.000000000 -5.617079000 -0.000000000     0.059010252 -0.178028474  0.000002572
     8.473104000  2.808539500  0.000000000     0.118020503 -0.000000000  0.000005145
    -0.000678900  0.000000000 15.573232000     0.000000000  0.000000000  0.064212747

 POSITION                                       TOTAL-FORCE (eV/Angst)
 -----------------------------------------------------------------------------------
      5.64432     -0.00000     15.50493         0.000512     -0.000000      0.000326
      7.05842     -1.41272     13.51794        -0.002494      0.000958      0.001068
      7.05842      1.41272     13.51794        -0.002494     -0.000958      0.001068
      0.06449     -0.00000     11.52756        -0.002185      0.000000      0.003180
      7.09756     -1.49272      9.70807        -0.001640     -0.000725      0.000428
      7.09756      1.49272      9.70807        -0.001640      0.000725      0.000428
      0.02463     -0.00000      7.88499        -0.000674      0.000000     -0.002401
      4.22962     -4.21363      5.88181        -0.000986      0.000287     -0.001187
      4.22962     -1.40344      5.88181        -0.000986     -0.000287     -0.001187
      5.65442     -0.00000      3.90293         0.001239     -0.000000     -0.001619
      4.23672      1.40067      1.91882         0.001402      0.001842      0.000665
      4.23672     -1.40067      1.91882         0.001402     -0.001842      0.000665
      2.82201     -2.80854     15.50773         0.002479     -0.000000     -0.001874
      4.22613     -4.21445     13.52163        -0.000795     -0.000201      0.000644
      4.22613     -1.40263     13.52163        -0.000795      0.000201      0.000644
      5.68031     -0.00000     11.54377        -0.001304      0.000000      0.004381
      4.28872      1.31007      9.70388        -0.002930     -0.000982      0.000447
      4.28872     -1.31007      9.70388        -0.002930      0.000982      0.000447
      5.69071     -0.00000      7.86099        -0.001544      0.000000     -0.000783
      1.40666     -1.41050      5.89397        -0.002140      0.001443     -0.001811
      1.40666     -4.20658      5.89397        -0.002140     -0.001443     -0.001811
      2.81694     -2.80854      3.90721         0.001584     -0.000000     -0.003429
      1.40828     -1.40312      1.91509         0.003480     -0.000365      0.000206
      1.40828     -4.21396      1.91509         0.003480      0.000365      0.000206
      0.00366      0.00000     15.49974         0.000249     -0.000000     -0.000858
      1.40662     -1.40599     13.52235        -0.001411      0.000159      0.002109
      1.40662     -4.21108     13.52235        -0.001411     -0.000159      0.002109
      2.86207     -2.80854     11.52514        -0.002286      0.000000     -0.002935
      1.45299     -1.49705      9.69675        -0.002736     -0.000519      0.001237
      1.45299     -4.12003      9.69675        -0.002736      0.000519      0.001237
      2.89430     -2.80854      7.87826        -0.002858      0.000000     -0.005110
      7.05420     -1.40979      5.88274        -0.000222     -0.000255     -0.001220
      7.05420      1.40979      5.88274        -0.000222      0.000255     -0.001220
      0.00158      0.00000      3.89511         0.001175     -0.000000      0.000851
      7.05938     -1.40189      1.91685         0.002487      0.000531      0.000230
      7.05938      1.40189      1.91685         0.002487     -0.000531      0.000230
      8.46774     -0.00000     15.50536         0.002506     -0.000000      0.000706
      2.75664     -0.00000     11.56197        -0.001012      0.000000      0.000181
      2.74242     -0.00000      7.84045        -0.002250      0.000000      0.000882
      2.81034     -0.00000      3.89603         0.001243     -0.000000     -0.000606
      5.64013     -2.80854     15.50150         0.002560     -0.000000      0.000293
      8.39436      0.00000     11.56615        -0.001811      0.000000     -0.000297
      8.39275      0.00000      7.83522        -0.000092      0.000000      0.000242
      0.00154     -2.80854      3.90323         0.000946     -0.000000     -0.000971
      2.82496     -0.00000     15.51008         0.002036     -0.000000      0.000194
      5.57115     -2.80854     11.57409        -0.000582      0.000000     -0.001491
      5.58163     -2.80854      7.83743        -0.001277      0.000000      0.000020
      5.64538     -2.80854      3.89594         0.002720     -0.000000      0.000454
      8.13149     -2.80854      9.71380         0.001712     -0.000000     -0.002960
      5.32147     -0.00000      9.69801        -0.002117      0.000000     -0.002239
      2.48620     -2.80854      9.69130        -0.000486      0.000000      0.006460
      5.64321     -0.00000     13.51744         0.000426     -0.000000     -0.003905
      2.82635     -2.80854      1.91689         0.005420     -0.000000      0.006247
      8.45993     -2.80854      5.89120         0.002423     -0.000000     -0.003142
      8.46835     -2.80854     13.51758        -0.000311      0.000000     -0.000899
      5.64955     -0.00000      1.91703         0.004608     -0.000000      0.001063
      2.81520     -2.80854      5.88959         0.001038     -0.000000      0.001450
      5.62591      0.00000      5.88307        -0.000129      0.000000      0.000336
      2.80785     -2.80854     13.50894        -0.000063      0.000000      0.002731
      8.46499     -2.80854      1.91012         0.002080     -0.000000     -0.000111
 -----------------------------------------------------------------------------------
    total drift:                                0.006308     -0.000081     -0.005604
```

This is the unstrained structure of polymorph S14. Reduced by its symmetry, with the conventional cell in Å and degrees and one atom of each site, it is:

```
Cm; a 16.946, b 5.617, c 15.573, α 90.0, β 90.0, γ 90.0
K 2a 0.500 0.000 0.996
K 2a 0.163 0.000 0.742
K 2a 0.162 0.000 0.503
K 2a 0.166 0.000 0.250
K 2a 0.333 0.500 0.995
K 2a 0.495 0.000 0.743
K 2a 0.495 0.000 0.503
K 2a 0.000 0.500 0.251
K 2a 0.167 0.000 0.996
K 2a 0.329 0.500 0.743
K 2a 0.329 0.500 0.503
K 2a 0.333 0.500 0.250
Ta 2a 0.332 0.000 0.378
Ta 2a 0.166 0.500 0.867
Ta 2a 0.500 0.500 0.123
Nb 2a 0.333 0.000 0.868
Nb 2a 0.167 0.500 0.123
Nb 2a 0.499 0.500 0.378
V 2a 0.480 0.500 0.624
V 2a 0.314 0.000 0.623
V 2a 0.147 0.500 0.622
Sb 2a 0.500 0.500 0.868
Sb 2a 0.333 0.000 0.123
Sb 2a 0.166 0.500 0.378
O 2a 0.333 0.000 0.996
O 4b 0.417 0.748 0.868
O 2a 0.004 0.000 0.740
O 4b 0.419 0.734 0.623
O 2a 0.001 0.000 0.506
O 4b 0.250 0.250 0.378
O 2a 0.334 0.000 0.251
O 4b 0.250 0.249 0.123
O 2a 0.167 0.500 0.996
O 4b 0.249 0.250 0.868
O 2a 0.335 0.000 0.741
O 4b 0.253 0.233 0.623
O 2a 0.336 0.000 0.505
O 4b 0.083 0.749 0.378
O 2a 0.166 0.500 0.251
O 4b 0.083 0.750 0.123
O 2a 0.000 0.000 0.995
O 4b 0.083 0.750 0.868
O 2a 0.169 0.500 0.740
O 4b 0.086 0.733 0.623
O 2a 0.171 0.500 0.506
O 4b 0.416 0.749 0.378
O 2a 0.000 0.000 0.250
O 4b 0.417 0.750 0.123
K has 12 O at 2.69–2.97 Å; Ta has 6 O at 1.98–2.01 Å; Nb has 6 O at 1.97–2.00 Å; V has 4 O at 1.67–1.88 Å; Sb has 6 O at 1.98–1.99 Å.
```

Tensors and directions refer to the frame that has x along a, y along b and z along c. In it the conventional cell's vectors, in Å, are:

```
a = 16.9462 0.0000 0.0000
b = 0.0000 5.6171 0.0000
c = -0.0007 0.0000 15.5732
```

### The strained cells

Hooke's law in Voigt's notation is σ = C ε, where the indices 1 to 6 stand for xx, yy, zz, yz, xz and xy, and a shear is the engineering strain, twice the tensor's entry. The symmetry of this cell leaves 13 independent constants. Each strain gives six stresses, and 4 strains fix them all. Each is taken with both signs, and half the difference of the two stresses is used, which cancels the stress at rest and the term of second order. In each run the first point has the atoms carried along by the strain, and the later ones relax them at a fixed cell. The last geometry is calculated again, from its own orbitals, since the stress settles later than the energy. The forces' change between such repeats is their noise, and can take them a little over the limit.

Strain 1 is ε₁ = 1%.

```
point 1
DAV:  19    -0.811216744015E+03   -0.10246E-05   -0.85799E-06  2472   0.315E-02
   1 F= -.81121674E+03 E0= -.81121674E+03  d E =-.954995E-11
  in kB     -37.05413   -17.71923   -12.50778     0.00000     0.00000     0.01158
  largest force 350.8 meV/Å
point 2
DAV:  10    -0.811224021873E+03   -0.13516E-05   -0.13806E-05  2216   0.304E-02
   1 F= -.81122402E+03 E0= -.81122402E+03  d E =-.438425E-33
  in kB     -33.99345   -14.62631   -12.92970     0.00000     0.00000     0.02092
  largest force 27.1 meV/Å
point 3
DAV:   8    -0.811224054252E+03   -0.73358E-06   -0.27389E-05  3352   0.438E-02
   1 F= -.81122405E+03 E0= -.81122405E+03  d E =-.330805E-26
  in kB     -33.90323   -14.27772   -12.74894     0.00000     0.00000     0.01768
  largest force 18.8 meV/Å
point 4
DAV:   8    -0.811224095858E+03    0.63344E-07   -0.71510E-06  1912   0.290E-02
   1 F= -.81122410E+03 E0= -.81122410E+03  d E =-.211774E-22
  in kB     -33.82237   -14.20782   -12.79431     0.00000     0.00000     0.01772
  largest force 8.1 meV/Å
point 5
DAV:  14    -0.811221612193E+03   -0.98786E-07   -0.19438E-06  1672   0.203E-02
   1 F= -.81122161E+03 E0= -.81122161E+03  d E =-.382751E-19
  in kB     -33.42986   -13.90471   -13.27230     0.00000     0.00000     0.03787
  largest force 57.5 meV/Å
point 6
DAV:  14    -0.811224091207E+03    0.24535E-06   -0.14803E-06  1640   0.183E-02
   1 F= -.81122409E+03 E0= -.81122409E+03  d E =-.773973E-18
  in kB     -33.79646   -14.22939   -12.89290     0.00000     0.00000     0.02145
  largest force 6.7 meV/Å
point 7
DAV:  14    -0.811224102673E+03   -0.86635E-07   -0.88825E-07  1432   0.133E-02
   1 F= -.81122410E+03 E0= -.81122410E+03  d E =-.504372E-17
  in kB     -33.81618   -14.29549   -12.89869     0.00000     0.00000     0.02239
  largest force 6.0 meV/Å
point 8
DAV:  14    -0.811224109126E+03   -0.10244E-06   -0.10067E-06  1392   0.137E-02
   1 F= -.81122411E+03 E0= -.81122411E+03  d E =-.204040E-16
  in kB     -33.80916   -14.27316   -12.89665     0.00000     0.00000     0.02137
  largest force 7.2 meV/Å
point 9
DAV:  14    -0.811218361914E+03    0.39124E-06   -0.22197E-06  1704   0.219E-02
   1 F= -.81121836E+03 E0= -.81121836E+03  d E =-.301379E-15
  in kB     -33.54482   -13.61997   -12.79760     0.00000     0.00000    -0.00114
  largest force 123.6 meV/Å
point 10
DAV:  14    -0.811224098625E+03    0.77845E-07   -0.21610E-06  1728   0.212E-02
   1 F= -.81122410E+03 E0= -.81122410E+03  d E =-.184129E-15
  in kB     -33.81856   -14.25121   -12.90544     0.00000     0.00000     0.02067
  largest force 7.3 meV/Å
point 11
DAV:  14    -0.811222949021E+03   -0.14872E-07   -0.15518E-06  1456   0.182E-02
   1 F= -.81122295E+03 E0= -.81122295E+03  d E =-.816919E-15
  in kB     -33.64352   -13.83619   -12.74213     0.00000     0.00000     0.01947
  largest force 45.7 meV/Å
point 12
DAV:  14    -0.811224083390E+03   -0.93234E-07   -0.16269E-06  1472   0.194E-02
   1 F= -.81122408E+03 E0= -.81122408E+03  d E =-.974588E-15
  in kB     -33.78550   -14.21193   -12.87423     0.00000     0.00000     0.02109
  largest force 6.7 meV/Å
point 13
DAV:  14    -0.811223567136E+03   -0.43205E-07   -0.99266E-07  1440   0.139E-02
   1 F= -.81122357E+03 E0= -.81122357E+03  d E =-.268822E-14
  in kB     -33.72475   -14.02887   -12.76032     0.00000     0.00000     0.02539
  largest force 28.1 meV/Å
point 14
DAV:  14    -0.811224038944E+03   -0.11457E-06   -0.91165E-07  1392   0.131E-02
   1 F= -.81122404E+03 E0= -.81122404E+03  d E =-.403870E-14
  in kB     -33.78275   -14.18910   -12.84373     0.00000     0.00000     0.02207
  largest force 8.2 meV/Å
point 15
DAV:  14    -0.811223869990E+03   -0.82706E-07   -0.90147E-07  1400   0.137E-02
   1 F= -.81122387E+03 E0= -.81122387E+03  d E =-.834533E-14
  in kB     -33.77843   -14.20554   -12.80590     0.00000     0.00000     0.02619
  largest force 15.9 meV/Å
point 16
DAV:  14    -0.811224022136E+03   -0.69333E-07   -0.10455E-06  1352   0.150E-02
   1 F= -.81122402E+03 E0= -.81122402E+03  d E =-.138547E-13
  in kB     -33.77303   -14.18629   -12.82028     0.00000     0.00000     0.02469
  largest force 7.5 meV/Å
point 17
DAV:  14    -0.811223598262E+03   -0.13501E-06   -0.12500E-06  1440   0.156E-02
   1 F= -.81122360E+03 E0= -.81122360E+03  d E =-.198900E-13
  in kB     -33.82786   -14.31747   -12.73984     0.00000     0.00000     0.03666
  largest force 29.4 meV/Å
point 18
DAV:  14    -0.811223994961E+03   -0.95599E-07   -0.97540E-07  1400   0.138E-02
   1 F= -.81122399E+03 E0= -.81122399E+03  d E =-.341176E-13
  in kB     -33.79201   -14.22556   -12.82622     0.00000     0.00000     0.02550
  largest force 8.1 meV/Å
point 19
DAV:  14    -0.811224102762E+03   -0.16415E-06   -0.11868E-06  1424   0.140E-02
   1 F= -.81122410E+03 E0= -.81122410E+03  d E =-.379535E-13
  in kB     -33.82287   -14.29656   -12.90483     0.00000     0.00000     0.02308
  largest force 6.5 meV/Å
point 20
DAV:  14    -0.811224103494E+03   -0.17360E-07   -0.24705E-07  1320   0.714E-03
   1 F= -.81122410E+03 E0= -.81122410E+03  d E =-.543316E-13
  in kB     -33.82762   -14.30185   -12.91100     0.00000     0.00000     0.02269
  largest force 5.5 meV/Å
```

The last point's cell, positions and forces are:

```
  volume of cell :      748.61
      direct lattice vectors                 reciprocal lattice vectors
    -0.000000000 -5.617079000 -0.000000000     0.058425992 -0.178028474  0.000002573
     8.557835000  2.808539500  0.000000000     0.116851984 -0.000000000  0.000005145
    -0.000685700  0.000000000 15.573232000     0.000000000  0.000000000  0.064212747

 POSITION                                       TOTAL-FORCE (eV/Angst)
 -----------------------------------------------------------------------------------
      5.70117     -0.00000     15.50448        -0.000999      0.000000      0.000451
      7.12919     -1.41257     13.51701         0.000073      0.000568      0.000108
      7.12919      1.41257     13.51701         0.000073     -0.000568      0.000108
      0.06952      0.00000     11.52570        -0.001333      0.000000     -0.001104
      7.17000     -1.49450      9.71020         0.003218     -0.003922     -0.002222
      7.17000      1.49450      9.71020         0.003218      0.003922     -0.002222
      0.02300      0.00000      7.88711         0.002158      0.000000     -0.000357
      4.27436      1.40276      5.88187        -0.001183     -0.000481      0.001547
      4.27436     -1.40276      5.88187        -0.001183      0.000481      0.001547
      5.71292     -0.00000      3.90314        -0.002459      0.000000      0.000788
      4.27873      1.40093      1.91942        -0.002591      0.000985     -0.001009
      4.27873     -1.40093      1.91942        -0.002591     -0.000985     -0.001009
      2.85038     -2.80854     15.50842        -0.001094      0.000000      0.000058
      4.26817     -4.21405     13.52121        -0.000052      0.000751     -0.001027
      4.26817     -1.40303     13.52121        -0.000052     -0.000751     -0.001027
      5.73672     -0.00000     11.54483         0.001053     -0.000000      0.000275
      4.33583      1.30759      9.70396         0.002984     -0.002801      0.000041
      4.33583     -1.30759      9.70396         0.002984      0.002801      0.000041
      5.74903      0.00000      7.86132        -0.000596      0.000000      0.001197
      1.42037     -1.41007      5.89607        -0.001004     -0.000278     -0.001154
      1.42037     -4.20701      5.89607        -0.001004      0.000278     -0.001154
      2.84519     -2.80854      3.90802        -0.000277      0.000000      0.000483
      1.42231     -1.40285      1.91558        -0.002236      0.001600      0.000848
      1.42231     -4.21422      1.91558        -0.002236     -0.001600      0.000848
      0.00557     -0.00000     15.49890        -0.000526      0.000000      0.000103
      1.42334     -1.40676     13.52146        -0.000159      0.000173     -0.001194
      1.42334     -4.21032     13.52146        -0.000159     -0.000173     -0.001194
      2.89155     -2.80854     11.52330         0.001468     -0.000000      0.000953
      1.47036     -1.49947      9.69501         0.002982     -0.002963      0.001736
      1.47036     -4.11761      9.69501         0.002982      0.002963      0.001736
      2.92862     -2.80854      7.87944        -0.002077      0.000000      0.001487
      7.12519     -1.41002      5.88339        -0.001436     -0.000266      0.001214
      7.12519      1.41002      5.88339        -0.001436      0.000266      0.001214
      0.00215     -0.00000      3.89587        -0.002106      0.000000     -0.000745
      7.13226     -1.40260      1.91658        -0.003097      0.000761      0.000071
      7.13226      1.40260      1.91658        -0.003097     -0.000761      0.000071
      8.55275      0.00000     15.50383        -0.001099     -0.000000     -0.001654
      2.78102     -0.00000     11.56174         0.002509     -0.000000      0.000501
      2.76559     -0.00000      7.83853        -0.001890      0.000000     -0.000260
      2.83763      0.00000      3.89730        -0.003372      0.000000      0.000039
      5.69720     -2.80854     15.50224         0.001055      0.000000      0.000645
      8.47560      0.00000     11.56828         0.002070      0.000000      0.000978
      8.47215     -0.00000      7.83440         0.001903     -0.000000     -0.001182
      0.00205     -2.80854      3.90366        -0.001607      0.000000     -0.000232
      2.85399     -0.00000     15.51020         0.000254      0.000000      0.000445
      5.62267     -2.80854     11.57572         0.002582      0.000000      0.000131
      5.63390     -2.80854      7.83640         0.000364      0.000000      0.001051
      5.70203     -2.80854      3.89411        -0.001643      0.000000     -0.001166
      8.20360     -2.80854      9.71346         0.005295      0.000000      0.000319
      5.36832     -0.00000      9.69713         0.004915     -0.000000     -0.000471
      2.50340     -2.80854      9.69113         0.002519      0.000000      0.001906
      5.69887      0.00000     13.51554         0.002267     -0.000000     -0.002135
      2.85443     -2.80854      1.91659        -0.000824      0.000000     -0.001456
      8.54159     -2.80854      5.89126        -0.001066      0.000000     -0.000095
      8.55362     -2.80854     13.51605        -0.000445      0.000000      0.000776
      5.70696      0.00000      1.91674         0.000998      0.000000     -0.000332
      2.84254     -2.80854      5.89093         0.001379      0.000000     -0.000540
      5.68102      0.00000      5.88347        -0.001222      0.000000      0.000691
      2.83673     -2.80854     13.50798         0.000374      0.000000     -0.000430
      8.55128     -2.80854      1.90985        -0.003530      0.000000      0.000969
 -----------------------------------------------------------------------------------
    total drift:                                0.007993     -0.000007     -0.009190
```

Strain 1 reversed is ε₁ = −1%.

```
point 1
DAV:  16    -0.811216941152E+03   -0.74694E-06   -0.27511E-05  3368   0.457E-02
   1 F= -.81121694E+03 E0= -.81121694E+03  d E =-.536261E-34
  in kB      30.02516    10.17434     4.28215     0.00000     0.00000    -0.00387
  largest force 363.9 meV/Å
point 2
DAV:  10    -0.811224300653E+03   -0.11505E-05   -0.14381E-05  2192   0.308E-02
   1 F= -.81122430E+03 E0= -.81122430E+03  d E =-.486022E-12
  in kB      27.18762     7.20324     4.80647     0.00000     0.00000    -0.00698
  largest force 33.4 meV/Å
point 3
DAV:   8    -0.811224357652E+03    0.30705E-06   -0.25301E-05  3216   0.468E-02
   1 F= -.81122436E+03 E0= -.81122436E+03  d E =-.164299E-14
  in kB      27.05887     6.78071     4.68596     0.00000     0.00000    -0.00078
  largest force 21.0 meV/Å
point 4
DAV:   8    -0.811224401535E+03   -0.48413E-06   -0.96316E-06  2008   0.322E-02
   1 F= -.81122440E+03 E0= -.81122440E+03  d E =-.614832E-58
  in kB      26.93146     6.65069     4.71308     0.00000     0.00000    -0.00874
  largest force 16.5 meV/Å
point 5
DAV:  17    -0.811173336173E+03    0.19651E-05   -0.59465E-06  2208   0.312E-02
   1 F= -.81117334E+03 E0= -.81117334E+03  d E =-.479860E-38
  in kB      23.86921     3.71272     7.01996     0.00000     0.00000    -0.13888
  largest force 480.2 meV/Å
point 6
DAV:  15    -0.811224361628E+03   -0.60559E-06   -0.26133E-05  2792   0.515E-02
   1 F= -.81122436E+03 E0= -.81122436E+03  d E =-.300720E-34
  in kB      26.86678     6.67265     4.85543     0.00000     0.00000    -0.01138
  largest force 9.3 meV/Å
point 7
DAV:  14    -0.811224364589E+03   -0.63104E-07   -0.65780E-07  1440   0.117E-02
   1 F= -.81122436E+03 E0= -.81122436E+03  d E =-.853828E-31
  in kB      26.87093     6.70916     4.86961     0.00000     0.00000    -0.01131
  largest force 26.9 meV/Å
point 8
DAV:  14    -0.811217869673E+03    0.30841E-06   -0.20495E-06  1648   0.202E-02
   1 F= -.81121787E+03 E0= -.81121787E+03  d E =-.572076E-30
  in kB      27.31442     8.16570     5.54730     0.00000     0.00000    -0.00623
  largest force 118.2 meV/Å
point 9
DAV:  14    -0.811224364647E+03    0.26744E-06   -0.31469E-06  1608   0.276E-02
   1 F= -.81122436E+03 E0= -.81122436E+03  d E =-.348966E-28
  in kB      26.88186     6.74389     4.85143     0.00000     0.00000    -0.00987
  largest force 14.4 meV/Å
point 10
DAV:  14    -0.811224377176E+03   -0.87741E-07   -0.73180E-07  1432   0.123E-02
   1 F= -.81122438E+03 E0= -.81122438E+03  d E =-.106099E-27
  in kB      26.94490     6.82468     4.83689     0.00000     0.00000    -0.00586
  largest force 10.8 meV/Å
point 11
DAV:  14    -0.811224395239E+03   -0.82466E-07   -0.81322E-07  1360   0.123E-02
   1 F= -.81122440E+03 E0= -.81122440E+03  d E =-.215314E-27
  in kB      26.91598     6.74087     4.81532     0.00000     0.00000    -0.00725
  largest force 8.9 meV/Å
point 12
DAV:  14    -0.811224378962E+03   -0.55741E-07   -0.65282E-07  1368   0.113E-02
   1 F= -.81122438E+03 E0= -.81122438E+03  d E =-.402385E-27
  in kB      26.87631     6.63590     4.78239     0.00000     0.00000    -0.00766
  largest force 15.9 meV/Å
point 13
DAV:  14    -0.811224399362E+03   -0.67354E-07   -0.86654E-07  1296   0.130E-02
   1 F= -.81122440E+03 E0= -.81122440E+03  d E =-.549315E-27
  in kB      26.90709     6.70100     4.79371     0.00000     0.00000    -0.00552
  largest force 11.6 meV/Å
point 14
DAV:  14    -0.811224366576E+03   -0.87894E-07   -0.87028E-07  1392   0.129E-02
   1 F= -.81122437E+03 E0= -.81122437E+03  d E =-.679312E-27
  in kB      26.97504     6.83672     4.81804     0.00000     0.00000    -0.01033
  largest force 10.3 meV/Å
point 15
DAV:  14    -0.811224406463E+03   -0.56374E-07   -0.69615E-07  1296   0.111E-02
   1 F= -.81122441E+03 E0= -.81122441E+03  d E =-.808659E-27
  in kB      26.93720     6.75912     4.79078     0.00000     0.00000    -0.00708
  largest force 7.6 meV/Å
point 16
DAV:  14    -0.811224399399E+03   -0.10814E-06   -0.82169E-07  1296   0.129E-02
   1 F= -.81122440E+03 E0= -.81122440E+03  d E =-.102378E-26
  in kB      26.93412     6.71986     4.78894     0.00000     0.00000    -0.00485
  largest force 7.6 meV/Å
point 17
DAV:  14    -0.811224406465E+03   -0.91830E-07   -0.96895E-07  1296   0.138E-02
   1 F= -.81122441E+03 E0= -.81122441E+03  d E =-.116337E-26
  in kB      26.93852     6.73875     4.78915     0.00000     0.00000    -0.00850
  largest force 8.8 meV/Å
point 18
DAV:  14    -0.811223549079E+03    0.21435E-07   -0.12495E-06  1512   0.171E-02
   1 F= -.81122355E+03 E0= -.81122355E+03  d E =-.110175E-26
  in kB      27.09909     7.06394     4.86725     0.00000     0.00000    -0.02102
  largest force 33.6 meV/Å
point 19
DAV:  14    -0.811224406049E+03    0.81338E-07   -0.11966E-06  1472   0.165E-02
   1 F= -.81122441E+03 E0= -.81122441E+03  d E =-.138652E-26
  in kB      26.96289     6.78253     4.81980     0.00000     0.00000    -0.00816
  largest force 6.9 meV/Å
point 20
DAV:  14    -0.811224406808E+03   -0.29031E-07   -0.28777E-07  1344   0.839E-03
   1 F= -.81122441E+03 E0= -.81122441E+03  d E =-.153032E-26
  in kB      26.94691     6.76717     4.80341     0.00000     0.00000    -0.00812
  largest force 7.8 meV/Å
```

The last point's cell, positions and forces are:

```
  volume of cell :      733.78
      direct lattice vectors                 reciprocal lattice vectors
    -0.000000000 -5.617079000  0.000000000     0.059606315 -0.178028474  0.000002572
     8.388373000  2.808539500 -0.000000000     0.119212629  0.000000000  0.000005145
    -0.000672100 -0.000000000 15.573232000     0.000000000  0.000000000  0.064212747

 POSITION                                       TOTAL-FORCE (eV/Angst)
 -----------------------------------------------------------------------------------
      5.58676      0.00000     15.50564         0.000704      0.000000     -0.000759
      6.98724     -1.41291     13.51914        -0.000574      0.000363      0.001577
      6.98724      1.41291     13.51914        -0.000574     -0.000363      0.001577
      0.05939     -0.00000     11.52940        -0.000714      0.000000     -0.000086
      7.02523     -1.49067      9.70640        -0.001008      0.003009     -0.000547
      7.02523      1.49067      9.70640        -0.001008     -0.003009     -0.000547
      0.02586     -0.00000      7.88314        -0.000346      0.000000      0.000096
      4.18519     -4.21293      5.88144         0.000780     -0.000492     -0.001632
      4.18519     -1.40415      5.88144         0.000780      0.000492     -0.001632
      5.59576     -0.00000      3.90234         0.001078      0.000000     -0.000306
      4.19409      1.40057      1.91871         0.001315     -0.000660      0.000199
      4.19409     -1.40057      1.91871         0.001315      0.000660      0.000199
      2.79338     -2.80854     15.50697         0.000272      0.000000     -0.000523
      4.18369     -4.21483     13.52200        -0.000626      0.000382      0.001096
      4.18369     -1.40225     13.52200        -0.000626     -0.000382      0.001096
      5.62378      0.00000     11.54354        -0.001022     -0.000000     -0.000689
      4.24284      1.31240      9.70373        -0.001539      0.002578      0.000030
      4.24284     -1.31240      9.70373        -0.001539     -0.002578      0.000030
      5.63286      0.00000      7.86010         0.000352      0.000000      0.000775
      1.39280     -1.41081      5.89228         0.000944     -0.000141     -0.001093
      1.39280     -4.20627      5.89228         0.000944      0.000141     -0.001093
      2.78811     -2.80854      3.90671         0.000429      0.000000     -0.000193
      1.39412     -1.40341      1.91466         0.000268     -0.001408      0.000082
      1.39412     -4.21367      1.91466         0.000268      0.001408      0.000082
      0.00205      0.00000     15.50031        -0.000421      0.000000      0.000218
      1.38991     -1.40531     13.52287        -0.000637     -0.000199      0.001882
      1.38991     -4.21177     13.52287        -0.000637      0.000199      0.001882
      2.83288     -2.80854     11.52628        -0.000257      0.000000     -0.000381
      1.43599     -1.49451      9.69839        -0.001282      0.003010      0.000910
      1.43599     -4.12256      9.69839        -0.001282     -0.003010      0.000910
      2.86067     -2.80854      7.87692         0.000546      0.000000      0.000448
      6.98348     -1.40967      5.88154         0.001059     -0.000271     -0.000316
      6.98348      1.40967      5.88154         0.001059      0.000271     -0.000316
      0.00144      0.00000      3.89435         0.000359      0.000000      0.000074
      6.98653     -1.40121      1.91722         0.000936     -0.001146     -0.000663
      6.98653      1.40121      1.91722         0.000936      0.001146     -0.000663
      8.38240     -0.00000     15.50683         0.000573      0.000000     -0.000096
      2.73273      0.00000     11.56198        -0.002905      0.000000     -0.000175
      2.71954      0.00000      7.84300        -0.001606      0.000000     -0.000049
      2.78228      0.00000      3.89490         0.003344      0.000000      0.000417
      5.58282     -2.80854     15.50084        -0.000046      0.000000     -0.000560
      8.31332     -0.00000     11.56383        -0.002429     -0.000000     -0.000233
      8.31380      0.00000      7.83620        -0.000444      0.000000      0.001469
      0.00007     -2.80854      3.90268         0.002693     -0.000000      0.000402
      2.79589      0.00000     15.50996         0.000404      0.000000     -0.000806
      5.51988     -2.80854     11.57220        -0.002906      0.000000     -0.000268
      5.52965     -2.80854      7.83836        -0.000218      0.000000     -0.000613
      5.58859     -2.80854      3.89775         0.002950      0.000000      0.000320
      8.05958     -2.80854      9.71346        -0.002596      0.000000      0.001497
      5.27600      0.00000      9.69826        -0.007739     -0.000000     -0.000479
      2.46944     -2.80854      9.69266        -0.002042     -0.000000     -0.003023
      5.58749      0.00000     13.51867        -0.001116      0.000000     -0.000059
      2.79785     -2.80854      1.91836         0.002633      0.000000      0.000372
      8.37795     -2.80854      5.89033         0.001502      0.000000      0.000702
      8.38286     -2.80854     13.51854         0.001944      0.000000      0.000739
      5.59164      0.00000      1.91710         0.004146     -0.000000     -0.000226
      2.78743     -2.80854      5.88907         0.003214     -0.000000     -0.000501
      5.57029      0.00000      5.88231         0.001854      0.000000     -0.001817
      2.77898     -2.80854     13.51100        -0.001105     -0.000000      0.000936
      8.37857     -2.80854      1.90988        -0.000358      0.000000      0.000323
 -----------------------------------------------------------------------------------
    total drift:                                0.008474     -0.000077     -0.007641
```

Strain 2 is ε₂ = 1%.

```
point 1
DAV:  23    -0.811211104700E+03   -0.10572E-07   -0.55342E-06  2168   0.249E-02
   1 F= -.81121110E+03 E0= -.81121110E+03  d E =-.364142E-51
  in kB     -18.38601   -40.14359   -13.32268     0.00000     0.00000     0.01167
  largest force 351.1 meV/Å
point 2
DAV:  10    -0.811223326094E+03   -0.14770E-05   -0.27800E-05  3464   0.452E-02
   1 F= -.81122333E+03 E0= -.81122333E+03  d E =-.719117E-33
  in kB     -14.53939   -34.45018   -12.32957     0.00000     0.00000     0.01650
  largest force 35.9 meV/Å
point 3
DAV:   8    -0.811223428793E+03    0.75421E-06   -0.10847E-05  2576   0.355E-02
   1 F= -.81122343E+03 E0= -.81122343E+03  d E =-.859206E-26
  in kB     -14.35162   -34.24579   -12.31065     0.00000     0.00000     0.01022
  largest force 13.6 meV/Å
point 4
DAV:   7    -0.811223453061E+03   -0.87482E-06   -0.25658E-05  3056   0.400E-02
   1 F= -.81122345E+03 E0= -.81122345E+03  d E =-.570878E-22
  in kB     -14.26692   -34.16566   -12.37399     0.00000     0.00000     0.01731
  largest force 11.9 meV/Å
point 5
DAV:  15    -0.811179420348E+03   -0.17016E-06   -0.91709E-06  2304   0.419E-02
   1 F= -.81117942E+03 E0= -.81117942E+03  d E =-.296838E-16
  in kB     -11.48828   -31.71904   -15.15362     0.00000     0.00000     0.19500
  largest force 524.6 meV/Å
point 6
DAV:  16    -0.811223426919E+03   -0.55784E-06   -0.84274E-06  2208   0.311E-02
   1 F= -.81122343E+03 E0= -.81122343E+03  d E =-.503526E-15
  in kB     -14.17236   -34.08294   -12.40345     0.00000     0.00000     0.02141
  largest force 9.0 meV/Å
point 7
DAV:  14    -0.811215334650E+03   -0.46251E-06   -0.49239E-06  2016   0.294E-02
   1 F= -.81121533E+03 E0= -.81121533E+03  d E =-.346482E-13
  in kB     -13.83125   -33.87606   -13.51555     0.00000     0.00000     0.09405
  largest force 118.7 meV/Å
point 8
DAV:  14    -0.811223094938E+03   -0.59234E-07   -0.51162E-06  1992   0.289E-02
   1 F= -.81122309E+03 E0= -.81122309E+03  d E =-.908999E-13
  in kB     -14.13218   -34.04306   -12.56093     0.00000     0.00000     0.02869
  largest force 22.1 meV/Å
point 9
DAV:  14    -0.811223332264E+03   -0.10359E-06   -0.96570E-07  1440   0.137E-02
   1 F= -.81122333E+03 E0= -.81122333E+03  d E =-.340370E-12
  in kB     -14.21337   -34.14098   -12.49099     0.00000     0.00000     0.02418
  largest force 9.5 meV/Å
point 10
DAV:  14    -0.811223189352E+03   -0.97054E-07   -0.96103E-07  1368   0.139E-02
   1 F= -.81122319E+03 E0= -.81122319E+03  d E =-.110390E-11
  in kB     -14.20384   -34.08865   -12.48633     0.00000     0.00000     0.02723
  largest force 23.8 meV/Å
point 11
DAV:  14    -0.811223311677E+03   -0.98174E-07   -0.10249E-06  1344   0.144E-02
   1 F= -.81122331E+03 E0= -.81122331E+03  d E =-.261732E-11
  in kB     -14.20477   -34.10401   -12.46514     0.00000     0.00000     0.02386
  largest force 8.1 meV/Å
point 12
DAV:  14    -0.811223275812E+03   -0.98305E-07   -0.10174E-06  1344   0.134E-02
   1 F= -.81122328E+03 E0= -.81122328E+03  d E =-.562791E-11
  in kB     -14.21847   -34.07341   -12.42489     0.00000     0.00000     0.02534
  largest force 15.8 meV/Å
point 13
DAV:  14    -0.811223324330E+03   -0.11892E-06   -0.10280E-06  1320   0.140E-02
   1 F= -.81122332E+03 E0= -.81122332E+03  d E =-.103326E-10
  in kB     -14.21783   -34.10526   -12.44042     0.00000     0.00000     0.02206
  largest force 16.5 meV/Å
point 14
DAV:  14    -0.811223290451E+03   -0.98866E-07   -0.86821E-07  1440   0.125E-02
   1 F= -.81122329E+03 E0= -.81122329E+03  d E =-.153291E-74
  in kB     -14.25810   -34.23388   -12.49372     0.00000     0.00000     0.01317
  largest force 12.9 meV/Å
point 15
DAV:  14    -0.811223383421E+03   -0.11261E-06   -0.10757E-06  1400   0.131E-02
   1 F= -.81122338E+03 E0= -.81122338E+03  d E =-.101998E-73
  in kB     -14.24304   -34.14490   -12.43984     0.00000     0.00000     0.01970
  largest force 12.6 meV/Å
point 16
DAV:  14    -0.811223393753E+03   -0.93387E-07   -0.97698E-07  1320   0.138E-02
   1 F= -.81122339E+03 E0= -.81122339E+03  d E =-.330281E-73
  in kB     -14.23418   -34.13345   -12.42221     0.00000     0.00000     0.01806
  largest force 8.8 meV/Å
point 17
DAV:  14    -0.811223409736E+03   -0.85485E-07   -0.84956E-07  1320   0.132E-02
   1 F= -.81122341E+03 E0= -.81122341E+03  d E =-.108465E-72
  in kB     -14.25297   -34.14905   -12.42935     0.00000     0.00000     0.01870
  largest force 11.9 meV/Å
point 18
DAV:  14    -0.811211521865E+03    0.35507E-08   -0.42840E-06  1984   0.304E-02
   1 F= -.81121152E+03 E0= -.81121152E+03  d E =-.205122E-71
  in kB     -14.86594   -34.74208   -12.30992     0.00000     0.00000     0.03109
  largest force 114.2 meV/Å
point 19
DAV:  14    -0.811223312225E+03    0.47185E-06   -0.54785E-06  2032   0.323E-02
   1 F= -.81122331E+03 E0= -.81122331E+03  d E =-.115514E-71
  in kB     -14.21444   -34.11061   -12.47581     0.00000     0.00000     0.02773
  largest force 12.7 meV/Å
point 20
DAV:  14    -0.811223312620E+03   -0.41837E-07   -0.44317E-07  1432   0.103E-02
   1 F= -.81122331E+03 E0= -.81122331E+03  d E =-.264094E-71
  in kB     -14.20767   -34.10246   -12.46925     0.00000     0.00000     0.02564
  largest force 12.3 meV/Å
```

The last point's cell, positions and forces are:

```
  volume of cell :      748.61
      direct lattice vectors                 reciprocal lattice vectors
    -0.000000000 -5.673249800  0.000000000     0.059010252 -0.176265815  0.000002572
     8.473104000  2.836624900  0.000000000     0.118020503  0.000000000  0.000005145
    -0.000678900 -0.000000000 15.573232000    -0.000000000  0.000000000  0.064212747

 POSITION                                       TOTAL-FORCE (eV/Angst)
 -----------------------------------------------------------------------------------
      5.64621      0.00000     15.50470        -0.001065      0.000000     -0.002221
      7.05863     -1.42655     13.51686         0.000695      0.001364      0.002211
      7.05863      1.42655     13.51686         0.000695     -0.001364      0.002211
      0.06730     -0.00000     11.52640         0.002537      0.000000     -0.000423
      7.09412     -1.51835      9.70883         0.003139      0.000380     -0.001040
      7.09412      1.51835      9.70883         0.003139     -0.000380     -0.001040
      0.02424     -0.00000      7.88631         0.003593     -0.000000     -0.000620
      4.23084      1.41581      5.88263        -0.002185      0.000233      0.000037
      4.23084     -1.41581      5.88263        -0.002185     -0.000233      0.000037
      5.65665      0.00000      3.90328        -0.002961      0.000000     -0.000380
      4.23924      1.41574      1.91901        -0.001980     -0.002879     -0.000990
      4.23924     -1.41574      1.91901        -0.001980      0.002879     -0.000990
      2.82344     -2.83662     15.50853        -0.001931      0.000000     -0.000547
      4.22604     -4.25626     13.52141         0.001307      0.000670      0.001005
      4.22604     -1.41699     13.52141         0.001307     -0.000670      0.001005
      5.68007     -0.00000     11.54494         0.002175      0.000000     -0.002489
      4.28704      1.31175      9.70365        -0.001845      0.002206      0.000144
      4.28704     -1.31175      9.70365        -0.001845     -0.002206      0.000144
      5.69213      0.00000      7.86082        -0.001441      0.000000      0.001633
      1.40636     -1.42421      5.89513        -0.001286      0.000632     -0.003047
      1.40636     -4.24904      5.89513        -0.001286     -0.000632     -0.003047
      2.81970     -2.83662      3.90777        -0.002434      0.000000     -0.000445
      1.41091     -1.41612      1.91584        -0.002964     -0.002149     -0.000557
      1.41091     -4.25713      1.91584        -0.002964      0.002149     -0.000557
      0.00670      0.00000     15.49903        -0.002523     -0.000000     -0.000093
      1.40817     -1.42169     13.52137         0.000264      0.001016      0.001319
      1.40817     -4.25156     13.52137         0.000264     -0.001016      0.001319
      2.86414     -2.83662     11.52446         0.001869      0.000000      0.001018
      1.45076     -1.52338      9.69666         0.002350      0.001976      0.000735
      1.45076     -4.14987      9.69666         0.002350     -0.001976      0.000735
      2.89765     -2.83662      7.87899        -0.001449      0.000000      0.000205
      7.05416     -1.42460      5.88358        -0.001987      0.000951      0.000258
      7.05416      1.42460      5.88358        -0.001987     -0.000951      0.000258
      0.00277      0.00000      3.89583        -0.003711     -0.000000     -0.001008
      7.06322     -1.41697      1.91705        -0.002772     -0.001508     -0.001730
      7.06322      1.41697      1.91705        -0.002772      0.001508     -0.001730
      8.46915      0.00000     15.50595        -0.001230      0.000000      0.000659
      2.75323      0.00000     11.56353         0.003447     -0.000000     -0.000431
      2.73595     -0.00000      7.84009         0.005100     -0.000000     -0.001715
      2.81170      0.00000      3.89558        -0.003413     -0.000000     -0.000046
      5.64361     -2.83662     15.50014        -0.003423     -0.000000      0.002659
      8.39001      0.00000     11.56625         0.005061     -0.000000      0.003818
      8.38913     -0.00000      7.83359         0.003921      0.000000     -0.003663
      0.00385     -2.83662      3.90330        -0.004518      0.000000     -0.000863
      2.82779      0.00000     15.51007        -0.004632      0.000000      0.000606
      5.56810     -2.83662     11.57608         0.001499      0.000000     -0.001278
      5.57762     -2.83662      7.83577         0.001390      0.000000     -0.001803
      5.64702     -2.83662      3.89592        -0.004579      0.000000      0.000157
      8.12402     -2.83662      9.71314         0.010114     -0.000000     -0.000350
      5.31575     -0.00000      9.69663         0.011483      0.000000      0.004471
      2.48018     -2.83662      9.69163         0.006016      0.000000      0.000796
      5.64163      0.00000     13.51540         0.004568      0.000000      0.006515
      2.82967     -2.83662      1.91643        -0.010458     -0.000000      0.000165
      8.45620     -2.83662      5.89074         0.005110     -0.000000     -0.000704
      8.46806     -2.83662     13.51636         0.000656      0.000000      0.001053
      5.65305     -0.00000      1.91672         0.002020     -0.000000      0.000561
      2.81361     -2.83662      5.89062        -0.000252      0.000000     -0.001291
      5.62361      0.00000      5.88342         0.000744      0.000000     -0.000481
      2.80750     -2.83662     13.50814         0.001327     -0.000000      0.000756
      8.46923     -2.83662      1.90995        -0.008080      0.000000     -0.000912
 -----------------------------------------------------------------------------------
    total drift:                                0.010468      0.000139     -0.008770
```

Strain 2 reversed is ε₂ = −1%.

```
point 1
DAV:  14    -0.811212080320E+03   -0.10513E-05   -0.13166E-05  2640   0.390E-02
   1 F= -.81121208E+03 E0= -.81121208E+03  d E =-.202338E-20
  in kB      10.33158    32.99279     4.18874     0.00000     0.00000    -0.00464
  largest force 372.4 meV/Å
point 2
DAV:  10    -0.811224466076E+03   -0.62335E-06   -0.19863E-05  3224   0.446E-02
   1 F= -.81122447E+03 E0= -.81122447E+03  d E =-.861202E-16
  in kB       7.19590    28.06324     4.24803     0.00000     0.00000    -0.00252
  largest force 62.7 meV/Å
point 3
DAV:   8    -0.811224681358E+03    0.32155E-06   -0.81772E-06  2336   0.356E-02
   1 F= -.81122468E+03 E0= -.81122468E+03  d E =-.376949E-60
  in kB       6.77955    27.61541     4.22197     0.00000     0.00000    -0.00027
  largest force 7.8 meV/Å
point 4
DAV:   8    -0.811224694795E+03    0.61610E-06   -0.13566E-05  2576   0.348E-02
   1 F= -.81122469E+03 E0= -.81122469E+03  d E =-.337756E-49
  in kB       6.55590    27.38794     4.21527     0.00000     0.00000    -0.00537
  largest force 16.9 meV/Å
point 5
DAV:  14    -0.811224706722E+03   -0.10341E-06   -0.83977E-07  1464   0.114E-02
   1 F= -.81122471E+03 E0= -.81122471E+03  d E =-.444105E-40
  in kB       6.70286    27.50913     4.26474     0.00000     0.00000    -0.00468
  largest force 6.3 meV/Å
point 6
DAV:  14    -0.811224043046E+03   -0.86897E-07   -0.10321E-06  1472   0.125E-02
   1 F= -.81122404E+03 E0= -.81122404E+03  d E =-.125223E-37
  in kB       7.27221    28.00728     4.51514     0.00000     0.00000    -0.00884
  largest force 85.1 meV/Å
point 7
DAV:  14    -0.811224702415E+03   -0.10335E-06   -0.83289E-07  1456   0.115E-02
   1 F= -.81122470E+03 E0= -.81122470E+03  d E =-.373025E-35
  in kB       6.74102    27.54888     4.29080     0.00000     0.00000    -0.00569
  largest force 5.4 meV/Å
point 8
DAV:  14    -0.811224089408E+03   -0.13197E-06   -0.13194E-06  1456   0.189E-02
   1 F= -.81122409E+03 E0= -.81122409E+03  d E =-.101286E-34
  in kB       7.05036    27.86084     4.52792     0.00000     0.00000    -0.00594
  largest force 53.1 meV/Å
point 9
DAV:  14    -0.811224683321E+03   -0.14000E-06   -0.98793E-07  1448   0.154E-02
   1 F= -.81122468E+03 E0= -.81122468E+03  d E =-.299398E-33
  in kB       6.72608    27.53008     4.30133     0.00000     0.00000    -0.00524
  largest force 7.1 meV/Å
point 10
DAV:  14    -0.811224020587E+03   -0.15031E-06   -0.14625E-06  1496   0.199E-02
   1 F= -.81122402E+03 E0= -.81122402E+03  d E =-.587895E-33
  in kB       6.77230    27.61120     4.52180     0.00000     0.00000    -0.00587
  largest force 22.3 meV/Å
point 11
DAV:  14    -0.811224646081E+03   -0.11531E-06   -0.12242E-06  1456   0.177E-02
   1 F= -.81122465E+03 E0= -.81122465E+03  d E =-.598854E-32
  in kB       6.72199    27.53442     4.34683     0.00000     0.00000    -0.00540
  largest force 6.1 meV/Å
point 12
DAV:  14    -0.811224520020E+03   -0.11048E-06   -0.94485E-07  1368   0.133E-02
   1 F= -.81122452E+03 E0= -.81122452E+03  d E =-.196968E-31
  in kB       6.70257    27.53016     4.33680     0.00000     0.00000    -0.00311
  largest force 15.9 meV/Å
point 13
DAV:  14    -0.811224643155E+03   -0.10188E-06   -0.10243E-06  1360   0.135E-02
   1 F= -.81122464E+03 E0= -.81122464E+03  d E =-.644187E-31
  in kB       6.70170    27.51150     4.32275     0.00000     0.00000    -0.00549
  largest force 7.5 meV/Å
point 14
DAV:  14    -0.811224494382E+03   -0.89887E-07   -0.84039E-07  1448   0.113E-02
   1 F= -.81122449E+03 E0= -.81122449E+03  d E =-.344451E-30
  in kB       6.63571    27.45801     4.16412     0.00000     0.00000    -0.00553
  largest force 19.4 meV/Å
point 15
DAV:  14    -0.811224646815E+03   -0.10018E-06   -0.86852E-07  1432   0.118E-02
   1 F= -.81122465E+03 E0= -.81122465E+03  d E =-.477481E-30
  in kB       6.67692    27.49727     4.27372     0.00000     0.00000    -0.00458
  largest force 7.5 meV/Å
point 16
DAV:  14    -0.811224317641E+03   -0.17933E-06   -0.10766E-06  1480   0.154E-02
   1 F= -.81122432E+03 E0= -.81122432E+03  d E =-.277822E-29
  in kB       6.57746    27.45508     4.03678     0.00000     0.00000     0.00002
  largest force 23.6 meV/Å
point 17
DAV:  14    -0.811224637928E+03   -0.10263E-06   -0.10295E-06  1384   0.149E-02
   1 F= -.81122464E+03 E0= -.81122464E+03  d E =-.320758E-29
  in kB       6.66077    27.49560     4.20383     0.00000     0.00000    -0.00401
  largest force 10.0 meV/Å
point 18
DAV:  14    -0.811224185362E+03   -0.14546E-06   -0.11968E-06  1448   0.153E-02
   1 F= -.81122419E+03 E0= -.81122419E+03  d E =-.107392E-28
  in kB       6.61358    27.49596     3.95444     0.00000     0.00000     0.00618
  largest force 25.7 meV/Å
point 19
DAV:  14    -0.811224701630E+03    0.50772E-07   -0.15195E-06  1536   0.191E-02
   1 F= -.81122470E+03 E0= -.81122470E+03  d E =-.923441E-29
  in kB       6.72707    27.53751     4.28055     0.00000     0.00000    -0.00474
  largest force 8.9 meV/Å
point 20
DAV:  14    -0.811224702591E+03   -0.20089E-07   -0.29566E-07  1360   0.804E-03
   1 F= -.81122470E+03 E0= -.81122470E+03  d E =-.170585E-28
  in kB       6.73578    27.54554     4.28732     0.00000     0.00000    -0.00493
  largest force 7.1 meV/Å
```

The last point's cell, positions and forces are:

```
  volume of cell :      733.78
      direct lattice vectors                 reciprocal lattice vectors
    -0.000000000 -5.560908200 -0.000000000     0.059010252 -0.179826741  0.000002572
     8.473104000  2.780454100  0.000000000     0.118020503 -0.000000000  0.000005145
    -0.000678900  0.000000000 15.573232000     0.000000000  0.000000000  0.064212747

 POSITION                                       TOTAL-FORCE (eV/Angst)
 -----------------------------------------------------------------------------------
      5.64332     -0.00000     15.50540         0.001307     -0.000000      0.000403
      7.05826     -1.39883     13.51898         0.000314     -0.000242     -0.001207
      7.05826      1.39883     13.51898         0.000314      0.000242     -0.001207
      0.06034     -0.00000     11.52858        -0.000599     -0.000000     -0.000742
      7.09834     -1.46741      9.70781        -0.006081      0.001528     -0.000770
      7.09834      1.46741      9.70781        -0.006081     -0.001528     -0.000770
      0.02277     -0.00000      7.88425         0.000569     -0.000000      0.000807
      4.22829     -4.17016      5.88082         0.000137      0.000627      0.000944
      4.22829     -1.39075      5.88082         0.000137     -0.000627      0.000944
      5.65319      0.00000      3.90236         0.001419      0.000000      0.000524
      4.23625      1.38617      1.91919         0.002098     -0.000679     -0.000451
      4.23625     -1.38617      1.91919         0.002098      0.000679     -0.000451
      2.82196     -2.78045     15.50704         0.001053     -0.000000      0.000097
      4.22615     -4.17263     13.52187         0.001166      0.000487     -0.000619
      4.22615     -1.38828     13.52187         0.001166     -0.000487     -0.000619
      5.67866     -0.00000     11.54333         0.001028     -0.000000     -0.000844
      4.28869      1.30776      9.70380        -0.006871      0.001469      0.001123
      4.28869     -1.30776      9.70380        -0.006871     -0.001469      0.001123
      5.68816      0.00000      7.86086        -0.000912     -0.000000      0.001528
      1.40659     -1.39676      5.89326        -0.000185      0.000191      0.000387
      1.40659     -4.16414      5.89326        -0.000185     -0.000191      0.000387
      2.81530     -2.78045      3.90694         0.001282     -0.000000     -0.000034
      1.40796     -1.38968      1.91463         0.001988     -0.000214      0.000949
      1.40796     -4.17122      1.91463         0.001988      0.000214      0.000949
      0.00227      0.00000     15.50012         0.000936      0.000000     -0.000050
      1.40523     -1.39059     13.52308         0.000841      0.000097     -0.001231
      1.40523     -4.17031     13.52308         0.000841     -0.000097     -0.001231
      2.85953     -2.78045     11.52522        -0.000312     -0.000000     -0.001134
      1.45335     -1.47129      9.69711        -0.006645      0.001326     -0.000202
      1.45335     -4.08962      9.69711        -0.006645     -0.001326     -0.000202
      2.89013     -2.78045      7.87739        -0.000084     -0.000000      0.001252
      7.05402     -1.39533      5.88176         0.000196      0.000338      0.001602
      7.05402      1.39533      5.88176         0.000196     -0.000338      0.001602
      0.00153      0.00000      3.89478         0.000182     -0.000000      0.000472
      7.05785     -1.38679      1.91693         0.002029     -0.000568     -0.000958
      7.05785      1.38679      1.91693         0.002029      0.000568     -0.000958
      8.46847     -0.00000     15.50478         0.000322     -0.000000      0.000496
      2.75879     -0.00000     11.56058         0.000446     -0.000000     -0.000726
      2.74565     -0.00000      7.84133        -0.000243     -0.000000      0.001113
      2.81027     -0.00000      3.89681        -0.000298     -0.000000     -0.001053
      5.63939     -2.78045     15.50251        -0.000180     -0.000000     -0.001051
      8.39687     -0.00000     11.56539        -0.000625     -0.000000     -0.001206
      8.39447     -0.00000      7.83743         0.000083     -0.000000      0.000442
      0.00066     -2.78045      3.90297         0.001333     -0.000000      0.000127
      2.82479     -0.00000     15.50983         0.000882     -0.000000      0.000607
      5.57281     -2.78045     11.57195         0.000371     -0.000000     -0.000348
      5.58384     -2.78045      7.83888         0.000115     -0.000000      0.000975
      5.64628     -2.78045      3.89586        -0.000730     -0.000000      0.000612
      8.13653     -2.78045      9.71376         0.002412      0.000000     -0.000507
      5.32542      0.00000      9.69818         0.002891     -0.000000      0.001526
      2.49063     -2.78045      9.69187         0.002492      0.000000      0.000866
      5.64477     -0.00000     13.51816         0.000468     -0.000000     -0.000129
      2.82615     -2.78045      1.91819         0.001991      0.000000     -0.000412
      8.46253     -2.78045      5.89068         0.000517     -0.000000     -0.000630
      8.46853     -2.78045     13.51813         0.001029      0.000000     -0.000368
      5.64845      0.00000      1.91698         0.000149     -0.000000     -0.001387
      2.81603     -2.78045      5.88926         0.000866      0.000000     -0.000081
      5.62713     -0.00000      5.88228         0.000821     -0.000000     -0.000543
      2.80826     -2.78045     13.51040         0.000287     -0.000000      0.000419
      8.46374     -2.78045      1.90965         0.000757     -0.000000     -0.000153
 -----------------------------------------------------------------------------------
    total drift:                                0.009970      0.000010     -0.009464
```

Strain 3 is ε₃ = 1%, ε₄ = 1.5%.

```
point 1
DAV:  19    -0.811147055643E+03    0.87832E-06   -0.20357E-05  2952   0.576E-02
   1 F= -.81114706E+03 E0= -.81114706E+03  d E =-.177841E-69
  in kB     -12.46012   -12.21808   -43.61121     0.00976   -15.91935     0.01725
  largest force 131.3 meV/Å
point 2
DAV:  12    -0.811152783641E+03    0.26070E-06   -0.11021E-05  2360   0.326E-02
   1 F= -.81115278E+03 E0= -.81115278E+03  d E =-.380948E-36
  in kB     -12.79840   -12.22922   -41.40196     0.00298   -15.62858     0.02493
  largest force 19.0 meV/Å
point 3
DAV:  10    -0.811152787446E+03    0.14926E-05   -0.65180E-06  2064   0.292E-02
   1 F= -.81115279E+03 E0= -.81115279E+03  d E =-.831240E-24
  in kB     -12.67392   -12.13052   -41.65074     0.00338   -15.68285     0.02749
  largest force 18.4 meV/Å
point 4
DAV:   9    -0.811152856202E+03    0.20417E-05   -0.86587E-06  2256   0.320E-02
   1 F= -.81115286E+03 E0= -.81115286E+03  d E =-.878434E-20
  in kB     -12.68943   -12.15112   -41.60386     0.00423   -15.68867     0.02317
  largest force 17.4 meV/Å
point 5
DAV:  14    -0.811152861027E+03   -0.88687E-07   -0.96535E-07  1448   0.133E-02
   1 F= -.81115286E+03 E0= -.81115286E+03  d E =-.312259E-17
  in kB     -12.71890   -12.17004   -41.50136     0.00412   -15.66406     0.02839
  largest force 11.0 meV/Å
point 6
DAV:  14    -0.811152866899E+03   -0.76478E-07   -0.78848E-07  1432   0.119E-02
   1 F= -.81115287E+03 E0= -.81115287E+03  d E =-.616770E-16
  in kB     -12.70041   -12.15404   -41.57359     0.00042   -15.66770     0.02903
  largest force 8.3 meV/Å
point 7
DAV:  14    -0.811152866546E+03   -0.63905E-07   -0.72277E-07  1388   0.114E-02
   1 F= -.81115287E+03 E0= -.81115287E+03  d E =-.373258E-15
  in kB     -12.69561   -12.15360   -41.58787     0.00478   -15.68406     0.02701
  largest force 10.1 meV/Å
point 8
DAV:  14    -0.811152880450E+03   -0.11213E-06   -0.10126E-06  1360   0.129E-02
   1 F= -.81115288E+03 E0= -.81115288E+03  d E =-.171473E-14
  in kB     -12.71342   -12.16237   -41.53313     0.00333   -15.66955     0.02880
  largest force 10.0 meV/Å
point 9
DAV:  14    -0.811152878156E+03   -0.74964E-07   -0.75325E-07  1344   0.123E-02
   1 F= -.81115288E+03 E0= -.81115288E+03  d E =-.609699E-14
  in kB     -12.71797   -12.17181   -41.54438     0.00484   -15.66834     0.02915
  largest force 8.7 meV/Å
point 10
DAV:  14    -0.811152880971E+03   -0.84721E-07   -0.86897E-07  1312   0.130E-02
   1 F= -.81115288E+03 E0= -.81115288E+03  d E =-.215062E-13
  in kB     -12.71771   -12.17007   -41.56336     0.00297   -15.67706     0.02828
  largest force 10.6 meV/Å
point 11
DAV:  14    -0.811152883880E+03   -0.73524E-07   -0.73613E-07  1320   0.111E-02
   1 F= -.81115288E+03 E0= -.81115288E+03  d E =-.661222E-13
  in kB     -12.71558   -12.16737   -41.55579     0.00603   -15.67366     0.03002
  largest force 10.8 meV/Å
point 12
DAV:  14    -0.811152881813E+03   -0.94726E-07   -0.79632E-07  1320   0.121E-02
   1 F= -.81115288E+03 E0= -.81115288E+03  d E =-.189518E-12
  in kB     -12.70832   -12.15955   -41.51743     0.00558   -15.66742     0.03230
  largest force 9.7 meV/Å
point 13
DAV:  14    -0.811152884113E+03   -0.85769E-07   -0.80621E-07  1312   0.124E-02
   1 F= -.81115288E+03 E0= -.81115288E+03  d E =-.518728E-12
  in kB     -12.71763   -12.16780   -41.51631     0.00484   -15.66965     0.02777
  largest force 8.4 meV/Å
point 14
DAV:  14    -0.811152690048E+03   -0.55188E-07   -0.80659E-07  1432   0.128E-02
   1 F= -.81115269E+03 E0= -.81115269E+03  d E =-.134339E-11
  in kB     -12.70802   -12.16207   -41.52446    -0.00382   -15.68312     0.01660
  largest force 15.3 meV/Å
point 15
DAV:  14    -0.811152882717E+03   -0.85238E-07   -0.82684E-07  1400   0.133E-02
   1 F= -.81115288E+03 E0= -.81115288E+03  d E =-.323642E-11
  in kB     -12.70793   -12.15885   -41.52605     0.00313   -15.67354     0.02697
  largest force 7.3 meV/Å
point 16
DAV:  14    -0.811152434546E+03   -0.88956E-07   -0.91108E-07  1424   0.130E-02
   1 F= -.81115243E+03 E0= -.81115243E+03  d E =-.799161E-11
  in kB     -12.67686   -12.14645   -41.61992    -0.00871   -15.69756     0.02069
  largest force 19.3 meV/Å
point 17
DAV:  14    -0.811152861776E+03   -0.88359E-07   -0.85899E-07  1432   0.129E-02
   1 F= -.81115286E+03 E0= -.81115286E+03  d E =-.119187E-74
  in kB     -12.70481   -12.16247   -41.54367     0.00172   -15.67600     0.02732
  largest force 7.0 meV/Å
point 18
DAV:  14    -0.811152856230E+03   -0.88432E-07   -0.89839E-07  1344   0.140E-02
   1 F= -.81115286E+03 E0= -.81115286E+03  d E =-.782936E-74
  in kB     -12.70493   -12.16007   -41.55520     0.00004   -15.67734     0.03071
  largest force 9.2 meV/Å
point 19
DAV:  14    -0.811152861849E+03   -0.79570E-07   -0.89040E-07  1320   0.140E-02
   1 F= -.81115286E+03 E0= -.81115286E+03  d E =-.375400E-73
  in kB     -12.70287   -12.16131   -41.54190     0.00277   -15.67543     0.02652
  largest force 9.7 meV/Å
point 20
DAV:  14    -0.811152862484E+03   -0.25888E-07   -0.23043E-07  1320   0.735E-03
   1 F= -.81115286E+03 E0= -.81115286E+03  d E =-.121048E-72
  in kB     -12.70639   -12.16347   -41.54391     0.00165   -15.67578     0.02692
  largest force 6.7 meV/Å
```

The last point's cell, positions and forces are:

```
  volume of cell :      748.56
      direct lattice vectors                 reciprocal lattice vectors
     0.000000000 -5.617079000 -0.042128100     0.059010252 -0.178038408  0.001324614
     8.473104000  2.808539500  0.021064000     0.118020503 -0.000000038  0.000005094
    -0.000678900  0.116799200 15.728964300     0.000000000 -0.000476854  0.063580518

 POSITION                                       TOTAL-FORCE (eV/Angst)
 -----------------------------------------------------------------------------------
      5.64195      0.11553     15.66005         0.000200      0.000611      0.000769
      7.05760     -1.31072     13.64676        -0.000545      0.000012      0.000657
      7.05781      1.51330     13.66557        -0.001149      0.001350      0.001394
      0.05429      0.08418     11.64633         0.000337      0.000621      0.000170
      7.10601     -1.42078      9.78682         0.000417      0.002107      0.001063
      7.10642      1.56340      9.82027        -0.000988      0.001205      0.001738
      0.01869      0.05835      7.95801        -0.000380     -0.000091      0.000789
      4.22895     -4.16857      5.90877        -0.000312     -0.001254      0.001299
      4.22884     -1.35988      5.92764        -0.000897     -0.000960      0.000908
      5.65154      0.03082      3.94372        -0.000555     -0.000117     -0.000451
      4.23484      1.41562      1.94931         0.000214     -0.000108     -0.000955
      4.23439     -1.38583      1.92756         0.000249     -0.000200     -0.000928
      2.81983     -2.69216     15.64290         0.000060      0.000327      0.000702
      4.22468     -4.11265     13.62914         0.000570      0.000639      0.000177
      4.22589     -1.30285     13.64792        -0.001523      0.001354      0.000158
      5.67347      0.08743     11.66529        -0.000173      0.002097      0.000064
      4.29789      1.38255      9.80402        -0.000168      0.001935     -0.000427
      4.29796     -1.23804      9.79674        -0.000598      0.001469      0.000518
      5.68366      0.05731      7.93350        -0.000107      0.000541      0.000207
      1.40599     -1.36473      5.94021        -0.000028     -0.000608     -0.000120
      1.40513     -4.16279      5.91723        -0.001084      0.000591     -0.000547
      2.81496     -2.77983      3.92217        -0.000633     -0.000272     -0.000492
      1.40651     -1.38864      1.92417         0.000360      0.000620     -0.000170
      1.40630     -4.19903      1.90243         0.001111     -0.001178     -0.000485
      0.00132     -5.49972     15.61787        -0.000550     -0.000326      0.000809
      1.40543     -1.30425     13.65103        -0.001274      0.000456     -0.000342
      1.40599     -4.11102     13.62751        -0.000140      0.001075      0.000363
      2.85607     -2.72066     11.62717         0.000038     -0.000747     -0.000313
      1.46221     -1.42275      9.77902        -0.000720     -0.002255     -0.001031
      1.46215     -4.04660      9.77060         0.000025     -0.002317      0.000260
      2.88372     -2.74691      7.93243        -0.000705     -0.001511      0.000069
      7.05420     -1.36437      5.92961        -0.001189     -0.001285      0.000251
      7.05311      1.45377      5.94891         0.000473     -0.000624     -0.000766
      8.47222      2.83705      3.95215         0.000909     -0.000643      0.000054
      7.05705     -1.38736      1.92662         0.000430      0.000032      0.000283
      7.05728      1.41615      1.94785         0.000814     -0.001057     -0.000308
      8.46594      0.11762     15.66136        -0.000617      0.000343      0.003900
      2.75981      0.08852     11.67940         0.001673      0.003904      0.001272
      2.74499      0.05879      7.91670         0.001166      0.003270     -0.001228
      2.80944      0.02826      3.93332        -0.000816     -0.001098     -0.004220
      5.63871     -2.69389     15.63683         0.002182     -0.000318      0.001394
      8.39748      0.08608     11.68356         0.000975      0.000480      0.001858
      8.39706      0.05663      7.91164        -0.000277     -0.001190      0.000818
      8.47274      0.02953      3.94088         0.002045     -0.002225     -0.002750
      2.82385      0.11580     15.66546         0.000300      0.000800      0.002806
      5.57582     -2.72023     11.67043        -0.000893     -0.002193      0.000357
      5.58401     -2.75102      7.89275         0.000847     -0.003062     -0.002083
      5.64285     -2.77719      3.91264         0.000037     -0.000519     -0.002593
      8.13973     -2.73700      9.79055         0.001315     -0.004776      0.000178
      5.33039      0.07237      9.79244        -0.000267     -0.001213     -0.001409
      2.49489     -2.73485      9.76616         0.001958      0.006359      0.001036
      5.64275      0.10090     13.65369         0.002909     -0.002667     -0.000074
      2.82369     -2.79439      1.91118        -0.003661     -0.000115      0.000417
      8.45951     -2.76451      5.92714         0.000394      0.004134      0.000010
      8.46797     -2.70735     13.63775        -0.000078     -0.000415     -0.000273
      5.64751      0.01457      1.93567        -0.001243     -0.000292     -0.002456
      2.81477     -2.76411      5.92105        -0.000814     -0.000764     -0.001940
      5.62602      0.04442      5.93804         0.000385      0.002474      0.000509
      2.80837     -2.70728     13.62370         0.000479     -0.002286     -0.000281
      8.46316     -2.79402      1.91087        -0.000487     -0.000121     -0.000615
 -----------------------------------------------------------------------------------
    total drift:                                0.006211      0.001300     -0.016521
```

Strain 3 reversed is ε₃ = −1%, ε₄ = −1.5%.

```
point 1
DAV:  15    -0.811140173857E+03   -0.23383E-06   -0.43730E-06  2000   0.281E-02
   1 F= -.81114017E+03 E0= -.81114017E+03  d E =-.118489E-15
  in kB       4.26317     4.09903    39.38801    -0.00470    16.39323    -0.01658
  largest force 150.1 meV/Å
point 2
DAV:  12    -0.811146873745E+03   -0.92448E-07   -0.16046E-05  2488   0.358E-02
   1 F= -.81114687E+03 E0= -.81114687E+03  d E =-.534304E-12
  in kB       5.04595     4.56655    36.52740    -0.00550    16.13090    -0.01036
  largest force 18.1 meV/Å
point 3
DAV:   9    -0.811146957707E+03    0.17707E-05   -0.10584E-05  2352   0.369E-02
   1 F= -.81114696E+03 E0= -.81114696E+03  d E =-.233854E-52
  in kB       4.88340     4.42673    36.88303    -0.00447    16.17619    -0.00927
  largest force 11.5 meV/Å
point 4
DAV:   8    -0.811146989272E+03   -0.38090E-07   -0.15774E-05  2696   0.390E-02
   1 F= -.81114699E+03 E0= -.81114699E+03  d E =-.140070E-44
  in kB       4.94039     4.46939    36.84661    -0.00485    16.18063    -0.00688
  largest force 14.5 meV/Å
point 5
DAV:  14    -0.811146998797E+03   -0.70053E-07   -0.72557E-07  1456   0.115E-02
   1 F= -.81114700E+03 E0= -.81114700E+03  d E =-.721522E-36
  in kB       4.91964     4.45863    36.77302    -0.00621    16.16659    -0.00677
  largest force 11.0 meV/Å
point 6
DAV:  14    -0.811146999815E+03   -0.71879E-07   -0.70194E-07  1440   0.109E-02
   1 F= -.81114700E+03 E0= -.81114700E+03  d E =-.332303E-31
  in kB       4.89809     4.44463    36.77214    -0.00440    16.16669    -0.00868
  largest force 9.7 meV/Å
point 7
DAV:  14    -0.811147002500E+03   -0.66553E-07   -0.64058E-07  1392   0.114E-02
   1 F= -.81114700E+03 E0= -.81114700E+03  d E =-.642225E-29
  in kB       4.92444     4.45532    36.79927    -0.00555    16.17418    -0.00570
  largest force 9.4 meV/Å
point 8
DAV:  14    -0.811146998340E+03   -0.87763E-07   -0.83619E-07  1384   0.123E-02
   1 F= -.81114700E+03 E0= -.81114700E+03  d E =-.118041E-27
  in kB       4.93520     4.46369    36.77508    -0.00211    16.16595    -0.00795
  largest force 9.2 meV/Å
point 9
DAV:  14    -0.811146998247E+03   -0.66226E-07   -0.66447E-07  1368   0.113E-02
   1 F= -.81114700E+03 E0= -.81114700E+03  d E =-.854984E-27
  in kB       4.92661     4.46923    36.75945    -0.00546    16.16620    -0.01054
  largest force 10.4 meV/Å
point 10
DAV:  14    -0.811147002663E+03   -0.60587E-07   -0.62041E-07  1344   0.104E-02
   1 F= -.81114700E+03 E0= -.81114700E+03  d E =-.294751E-26
  in kB       4.91929     4.45603    36.78394    -0.00476    16.16851    -0.00621
  largest force 7.2 meV/Å
point 11
DAV:  14    -0.811146999808E+03   -0.97738E-07   -0.95254E-07  1320   0.135E-02
   1 F= -.81114700E+03 E0= -.81114700E+03  d E =-.873651E-26
  in kB       4.92660     4.45654    36.78087    -0.00571    16.16737    -0.00764
  largest force 10.7 meV/Å
point 12
DAV:  14    -0.811146986047E+03   -0.75706E-07   -0.74125E-07  1320   0.113E-02
   1 F= -.81114699E+03 E0= -.81114699E+03  d E =-.191212E-25
  in kB       4.93306     4.46079    36.76626    -0.00100    16.16723    -0.00544
  largest force 15.7 meV/Å
point 13
DAV:  14    -0.811146999393E+03   -0.92987E-07   -0.98197E-07  1320   0.139E-02
   1 F= -.81114700E+03 E0= -.81114700E+03  d E =-.361656E-25
  in kB       4.93077     4.46699    36.78295    -0.00450    16.16801    -0.00418
  largest force 5.6 meV/Å
point 14
DAV:  14    -0.811142631668E+03    0.29831E-06   -0.20666E-06  1760   0.209E-02
   1 F= -.81114263E+03 E0= -.81114263E+03  d E =-.885017E-25
  in kB       4.70894     4.38991    36.96638    -0.04915    16.15284    -0.03443
  largest force 90.2 meV/Å
point 15
DAV:  14    -0.811146984999E+03    0.13865E-06   -0.23057E-06  1776   0.200E-02
   1 F= -.81114698E+03 E0= -.81114698E+03  d E =-.929643E-25
  in kB       4.92052     4.45689    36.79746    -0.00806    16.16701    -0.00817
  largest force 10.0 meV/Å
point 16
DAV:  14    -0.811146998906E+03   -0.92776E-07   -0.95652E-07  1416   0.136E-02
   1 F= -.81114700E+03 E0= -.81114700E+03  d E =-.125245E-24
  in kB       4.91496     4.45555    36.79346    -0.00258    16.16773    -0.00682
  largest force 6.6 meV/Å
point 17
DAV:  14    -0.811146948292E+03   -0.79788E-07   -0.93079E-07  1416   0.145E-02
   1 F= -.81114695E+03 E0= -.81114695E+03  d E =-.148837E-24
  in kB       4.92961     4.46904    36.78891    -0.00742    16.16908    -0.00479
  largest force 12.7 meV/Å
point 18
DAV:  14    -0.811147000733E+03   -0.96181E-07   -0.96026E-07  1296   0.141E-02
   1 F= -.81114700E+03 E0= -.81114700E+03  d E =-.205500E-24
  in kB       4.92004     4.45960    36.78435    -0.00926    16.16861    -0.00434
  largest force 6.4 meV/Å
point 19
DAV:  14    -0.811146999640E+03   -0.65913E-07   -0.64772E-07  1296   0.117E-02
   1 F= -.81114700E+03 E0= -.81114700E+03  d E =-.261563E-24
  in kB       4.92249     4.45777    36.77905    -0.00475    16.16748    -0.00534
  largest force 8.1 meV/Å
point 20
DAV:  14    -0.811147000096E+03   -0.20569E-07   -0.19232E-07  1296   0.652E-03
   1 F= -.81114700E+03 E0= -.81114700E+03  d E =-.310386E-24
  in kB       4.92741     4.46349    36.78301    -0.00393    16.16779    -0.00531
  largest force 5.1 meV/Å
```

The last point's cell, positions and forces are:

```
  volume of cell :      733.74
      direct lattice vectors                 reciprocal lattice vectors
    -0.000000000 -5.617079000  0.042128100     0.059010252 -0.178038570 -0.001346178
     8.473104000  2.808539500 -0.021064000     0.118020503  0.000000039  0.000005197
    -0.000678900 -0.116799200 15.417499700    -0.000000000  0.000486488  0.064865046

 POSITION                                       TOTAL-FORCE (eV/Angst)
 -----------------------------------------------------------------------------------
      5.64665     -0.11587     15.34952         0.000945      0.000348     -0.000157
      7.05989     -1.51415     13.38856         0.000023      0.000293      0.000388
      7.05851      1.31291     13.37021         0.000142     -0.000587     -0.000895
      0.07669     -0.08437     11.40775         0.000110      0.000729     -0.000263
      7.08830     -1.56563      9.62898        -0.000588     -0.000428     -0.000385
      7.08839      1.42161      9.59670        -0.000046     -0.000102     -0.000158
      0.03185     -0.05891      7.81195        -0.000627      0.000465      0.000031
      4.22982      1.35770      5.81269        -0.000294     -0.000319      0.000977
      4.23094     -1.44729      5.83677        -0.000570      0.000294     -0.000050
      5.65774     -0.03031      3.86290         0.000179      0.000125     -0.000357
      4.23889      1.38666      1.88916         0.000706      0.000585      0.000086
      4.23790     -1.41421      1.91094         0.001222     -0.000712     -0.000718
      2.82436     -2.92507     15.37308         0.001192     -0.000248      0.000164
      4.22719     -4.31677     13.41415         0.000174      0.000172     -0.001455
      4.22628     -1.50292     13.39581         0.000671     -0.000509     -0.000085
      5.68829     -0.08748     11.42298        -0.000221     -0.000576      0.000244
      4.27867      1.23670      9.60349         0.000363     -0.001256     -0.001087
      4.27951     -1.38227      9.61136        -0.000991     -0.001168     -0.000343
      5.69945     -0.05725      7.78927        -0.000974     -0.000818     -0.000330
      1.40770     -1.45519      5.84789        -0.000163     -0.000345      0.000669
      1.40748     -4.24936      5.87159        -0.000211      0.000220      0.000458
      2.81899     -2.83701      3.89279        -0.000282     -0.000255      0.000023
      1.40972     -1.41759      1.90628         0.000548      0.000231     -0.000862
      1.40973     -4.22835      1.92834         0.000657      0.000045     -0.000472
      0.00644     -0.11704     15.33949        -0.000599     -0.000540     -0.000328
      1.40703     -1.50893     13.39339         0.000353      0.000679      0.000232
      1.40784     -4.31205     13.41714        -0.000051     -0.000440      0.000245
      2.86963     -2.89578     11.42323         0.000043      0.000339     -0.000074
      1.44392     -1.57144      9.61385        -0.000346      0.001120     -0.000776
      1.44297     -4.19278      9.62340         0.000334      0.000767     -0.000155
      2.90670     -2.87018      7.82448        -0.000615     -0.000233      0.000296
      7.05419     -1.45486      5.83608        -0.000093     -0.000289     -0.000205
      7.05506      1.36630      5.81703        -0.000692      0.000020      0.000594
      0.00402     -0.02829      3.85917         0.000049      0.000245     -0.000363
      7.06049     -1.41753      1.90734         0.000724      0.000536      0.000143
      7.06168      1.38703      1.88622         0.000571      0.000014      0.000668
      8.46987     -0.11822     15.34867        -0.000272      0.000428      0.000246
      2.75399     -0.08951     11.44444         0.001573     -0.000463     -0.001020
      2.73943     -0.05924      7.76427        -0.000529      0.001751     -0.000411
      2.81073     -0.02758      3.85888        -0.002466      0.000748      0.001554
      5.64119     -2.92326     15.36570         0.001568     -0.001016      0.000333
      8.39120     -0.08666     11.44840         0.001316      0.001075     -0.001508
      8.38839     -0.05670      7.75868        -0.001773      0.003060     -0.000324
      0.00293     -2.83764      3.88695        -0.002175      0.001539     -0.000469
      2.82613     -0.11606     15.35394         0.001212     -0.001123     -0.000428
      5.56686     -2.89643     11.47786         0.000004     -0.001549     -0.001470
      5.57923     -2.86524      7.78208        -0.000620     -0.002043      0.000211
      5.64748     -2.83923      3.87970         0.000646     -0.000396      0.001016
      8.12246     -2.88049      9.63760         0.000039      0.001435     -0.000979
      5.31197     -0.07256      9.60189         0.000064      0.004610      0.000365
      2.47697     -2.88240      9.61537         0.000313     -0.004866      0.001624
      5.64360     -0.10089     13.37974         0.001480     -0.000157     -0.000090
      2.82891     -2.82262      1.92170        -0.000493     -0.000126      0.000677
      8.46014     -2.85255      5.85605        -0.000843     -0.001723     -0.001283
      8.46861     -2.90979     13.39742         0.000921      0.000177      0.000669
      5.65151     -0.01451      1.89785         0.001405      0.001137      0.001625
      2.81544     -2.85273      5.85749        -0.002535     -0.000121      0.003572
      5.62554     -0.04419      5.82724        -0.000663     -0.000281      0.000769
      2.80735     -2.90975     13.39282         0.000950     -0.000511     -0.000054
      8.46676     -2.82295      1.90985        -0.000764      0.000012     -0.000323
 -----------------------------------------------------------------------------------
    total drift:                                0.009183     -0.001328     -0.000662
```

Strain 4 is ε₅ = 1.5%, ε₆ = 1.5%.

```
point 1
DAV:  15    -0.811153806128E+03   -0.12075E-05   -0.93468E-06  2480   0.335E-02
   1 F= -.81115381E+03 E0= -.81115381E+03  d E =-.106102E-14
  in kB      -3.40432    -3.35251    -4.01901   -24.61798     0.06538   -16.32801
  largest force 502.4 meV/Å
point 2
DAV:  10    -0.811170786536E+03   -0.21055E-05   -0.29983E-05  3088   0.512E-02
   1 F= -.81117079E+03 E0= -.81117079E+03  d E =-.389059E-47
  in kB      -3.18444    -3.18143    -3.88172   -20.79603     0.12320   -15.85441
  largest force 81.5 meV/Å
point 3
DAV:  10    -0.811171301956E+03    0.41175E-06   -0.77820E-06  2136   0.278E-02
   1 F= -.81117130E+03 E0= -.81117130E+03  d E =-.181377E-33
  in kB      -3.34501    -3.32480    -3.88328   -20.03837     0.13502   -15.94713
  largest force 24.1 meV/Å
point 4
DAV:   9    -0.811171313948E+03    0.20065E-05   -0.14300E-05  2456   0.433E-02
   1 F= -.81117131E+03 E0= -.81117131E+03  d E =-.137727E-26
  in kB      -3.36924    -3.37583    -3.87090   -19.78203     0.14079   -15.91557
  largest force 37.2 meV/Å
point 5
DAV:  14    -0.811171408277E+03   -0.10487E-06   -0.10907E-06  1416   0.147E-02
   1 F= -.81117141E+03 E0= -.81117141E+03  d E =-.206212E-22
  in kB      -3.39853    -3.41806    -3.88031   -20.03675     0.13589   -15.87502
  largest force 20.0 meV/Å
point 6
DAV:  14    -0.811171399090E+03   -0.10936E-06   -0.10683E-06  1408   0.139E-02
   1 F= -.81117140E+03 E0= -.81117140E+03  d E =-.583152E-21
  in kB      -3.38163    -3.38851    -3.86032   -20.00691     0.13942   -15.89563
  largest force 9.9 meV/Å
point 7
DAV:  14    -0.811171414033E+03   -0.81061E-07   -0.81439E-07  1392   0.134E-02
   1 F= -.81117141E+03 E0= -.81117141E+03  d E =-.320061E-20
  in kB      -3.37020    -3.37733    -3.85932   -19.94390     0.13921   -15.89115
  largest force 10.6 meV/Å
point 8
DAV:  14    -0.811171419135E+03   -0.78886E-07   -0.78227E-07  1392   0.127E-02
   1 F= -.81117142E+03 E0= -.81117142E+03  d E =-.955362E-20
  in kB      -3.37121    -3.38126    -3.84349   -19.95645     0.13852   -15.88288
  largest force 13.9 meV/Å
point 9
DAV:  14    -0.811171417739E+03   -0.81447E-07   -0.79736E-07  1344   0.124E-02
   1 F= -.81117142E+03 E0= -.81117142E+03  d E =-.228163E-19
  in kB      -3.38091    -3.38965    -3.85773   -19.99097     0.13909   -15.88608
  largest force 9.5 meV/Å
point 10
DAV:  14    -0.811171420123E+03   -0.99484E-07   -0.94459E-07  1312   0.129E-02
   1 F= -.81117142E+03 E0= -.81117142E+03  d E =-.437982E-19
  in kB      -3.37392    -3.38131    -3.84539   -19.98004     0.13950   -15.89187
  largest force 11.0 meV/Å
point 11
DAV:  14    -0.811171347151E+03   -0.10047E-06   -0.10121E-06  1392   0.150E-02
   1 F= -.81117135E+03 E0= -.81117135E+03  d E =-.713396E-19
  in kB      -3.37166    -3.38154    -3.84214   -19.93705     0.13954   -15.90406
  largest force 11.1 meV/Å
point 12
DAV:  14    -0.811171420551E+03   -0.87362E-07   -0.86268E-07  1320   0.126E-02
   1 F= -.81117142E+03 E0= -.81117142E+03  d E =-.138085E-18
  in kB      -3.37456    -3.38228    -3.84431   -19.95811     0.13811   -15.89098
  largest force 9.6 meV/Å
point 13
DAV:  14    -0.811171406209E+03   -0.10450E-06   -0.10178E-06  1320   0.141E-02
   1 F= -.81117141E+03 E0= -.81117141E+03  d E =-.236697E-18
  in kB      -3.36672    -3.37968    -3.84631   -19.97449     0.14057   -15.88771
  largest force 10.7 meV/Å
point 14
DAV:  14    -0.811171413488E+03   -0.92230E-07   -0.88874E-07  1296   0.136E-02
   1 F= -.81117141E+03 E0= -.81117141E+03  d E =-.388583E-18
  in kB      -3.38181    -3.39348    -3.85240   -19.97563     0.13884   -15.88971
  largest force 11.1 meV/Å
point 15
DAV:  14    -0.811171233482E+03   -0.13578E-06   -0.12424E-06  1432   0.158E-02
   1 F= -.81117123E+03 E0= -.81117123E+03  d E =-.548205E-18
  in kB      -3.35359    -3.36783    -3.80631   -19.91324     0.13421   -15.90204
  largest force 19.0 meV/Å
point 16
DAV:  14    -0.811171420603E+03   -0.12774E-06   -0.11341E-06  1408   0.156E-02
   1 F= -.81117142E+03 E0= -.81117142E+03  d E =-.108586E-17
  in kB      -3.36758    -3.37791    -3.83850   -19.96119     0.13855   -15.89037
  largest force 8.9 meV/Å
point 17
DAV:  14    -0.811171117850E+03   -0.14442E-06   -0.13024E-06  1456   0.156E-02
   1 F= -.81117112E+03 E0= -.81117112E+03  d E =-.177091E-17
  in kB      -3.37251    -3.39282    -3.84397   -19.87932     0.13181   -15.89794
  largest force 43.8 meV/Å
point 18
DAV:  14    -0.811171397660E+03   -0.12013E-06   -0.10855E-06  1416   0.146E-02
   1 F= -.81117140E+03 E0= -.81117140E+03  d E =-.299665E-17
  in kB      -3.35723    -3.37543    -3.83904   -19.93729     0.13302   -15.89240
  largest force 15.5 meV/Å
point 19
DAV:  14    -0.811171420884E+03   -0.82793E-07   -0.84162E-07  1392   0.127E-02
   1 F= -.81117142E+03 E0= -.81117142E+03  d E =-.534609E-17
  in kB      -3.37230    -3.38319    -3.84226   -19.95978     0.13971   -15.89095
  largest force 7.2 meV/Å
point 20
DAV:  14    -0.811171421489E+03   -0.21340E-07   -0.20597E-07  1296   0.698E-03
   1 F= -.81117142E+03 E0= -.81117142E+03  d E =-.916733E-17
  in kB      -3.37818    -3.38908    -3.84822   -19.96037     0.13920   -15.89058
  largest force 5.4 meV/Å
```

The last point's cell, positions and forces are:

```
  volume of cell :      741.11
      direct lattice vectors                 reciprocal lattice vectors
    -0.042128100 -5.617079000 -0.000000000     0.060352236 -0.178481115 -0.000450069
     8.494168000  2.872087800  0.063548300     0.118033744 -0.000885253 -0.000880108
     0.116120300 -0.000005100 15.573226900    -0.000481650  0.000003612  0.064216359

 POSITION                                       TOTAL-FORCE (eV/Angst)
 -----------------------------------------------------------------------------------
      5.75998      0.04147     15.54727         0.000317      0.000373     -0.000067
      7.15016     -1.35970     13.57181         0.000642     -0.000542     -0.000192
      7.16868      1.46648     13.57073        -0.000473     -0.000316      0.000072
      0.15023      0.00215     11.52592        -0.000371     -0.001895     -0.000538
      7.15481     -1.42817      9.76650         0.000919     -0.000035      0.000892
      7.18572      1.55570      9.76764        -0.000692     -0.000269      0.000592
      0.08312     -0.00016      7.88526        -0.000097     -0.001402      0.000738
      4.24185     -4.18039      5.91344        -0.000139      0.001064     -0.000197
      4.26455     -1.37048      5.91366         0.000098      0.000025     -0.000051
      5.68411      0.04189      3.94436        -0.000060     -0.000507      0.000040
      4.26208      1.43163      1.95168        -0.000071     -0.000320     -0.000390
      4.23917     -1.36960      1.95002         0.000069      0.000053      0.000247
      2.91711     -2.78925     15.52996         0.000434      0.000730     -0.000199
      4.33743      1.43163     13.55369         0.001812     -0.000899      0.000513
      4.31554     -1.37359     13.55389        -0.000348     -0.000798     -0.000598
      5.76761      0.04100     11.58707         0.000665      0.000772     -0.000154
      4.36939      1.35173      9.74295        -0.000116      0.000499      0.000273
      4.35580     -1.26844      9.74232        -0.000559      0.000285      0.000386
      5.74797      0.04148      7.90223        -0.000337      0.000754      0.000143
      1.44223     -1.39959      5.90637        -0.000038      0.001003      0.000051
      1.41777     -4.19677      5.90398         0.000121      0.000416      0.000294
      2.82386     -2.78715      3.92780         0.000282      0.000794     -0.000212
      1.41184     -1.39592      1.92494         0.000142     -0.000413      0.000728
      1.38906     -4.20791      1.92554        -0.000588     -0.000212      0.000151
      0.11964      0.00005     15.49879         0.000252     -0.000260     -0.000435
      1.49568     -1.39389     13.53466         0.000279     -0.001072     -0.001288
      1.47744     -4.19826     13.53393         0.000171     -0.000541      0.000045
      2.92822     -2.78667     11.54585        -0.000083     -0.000386     -0.000250
      1.51186     -1.47534      9.71276        -0.000711     -0.000895      0.001135
      1.50061     -4.09741      9.71317        -0.000134     -0.000875     -0.000409
      2.93488     -2.78685      7.89753        -0.000619      0.000063      0.000357
      7.08791     -1.35766      5.93494        -0.000885      0.001460      0.000121
      7.10937      1.46109      5.93574         0.000235      0.000827     -0.000302
      0.03020     -0.00265      3.89607        -0.000356      0.000553     -0.000003
      7.06116     -1.34893      1.97170         0.000067     -0.000158     -0.000313
      7.08601      1.45567      1.97047        -0.000395     -0.000338     -0.000761
      8.58195      0.06398     15.56735         0.001297     -0.000851     -0.000467
      2.84294      0.02009     11.58454         0.000481     -0.002021      0.000168
      2.79912      0.01901      7.86199        -0.000739     -0.000107      0.000410
      2.84028      0.02085      3.91510        -0.001889      0.000080     -0.001366
      5.73578     -2.76664     15.54179         0.001826     -0.001960     -0.000834
      8.48250      0.06193     11.63015        -0.000141      0.000029     -0.000100
      8.45033      0.05918      7.89948        -0.000209      0.001967      0.000641
      0.01055     -2.81063      3.90100        -0.001205      0.001044     -0.000618
      2.94215      0.02094     15.52937         0.001026     -0.000377     -0.001103
      5.63861     -2.76887     11.61734         0.001727     -0.000061      0.000818
      5.62000     -2.77033      7.88095        -0.001199      0.001707      0.000267
      5.65180     -2.76778      3.93660        -0.000810      0.000875      0.000104
      8.18303     -2.75387      9.77309         0.000748      0.005280      0.000751
      5.39532      0.03217      9.73731         0.000614      0.002402      0.001029
      2.53944     -2.79493      9.71001        -0.000044     -0.003379     -0.001566
      5.74444      0.04093     13.55616        -0.001388     -0.000605      0.001014
      2.82066     -2.78636      1.93457        -0.000604     -0.001142      0.000741
      8.52457      2.86691      5.94845         0.002068      0.002157      0.000355
      8.54831     -2.74536     13.57817        -0.000320     -0.002533     -0.000001
      5.66431      0.04296      1.95734         0.000520     -0.001609     -0.000245
      2.83779     -2.79015      5.90862        -0.000443      0.001762      0.000284
      5.66939      0.03829      5.92227         0.000443      0.000831     -0.000267
      2.88808     -2.78784     13.52660        -0.001072     -0.000831     -0.000609
      8.45919     -2.74360      1.96924        -0.000120     -0.000197      0.000175
 -----------------------------------------------------------------------------------
    total drift:                                0.007050     -0.001165     -0.002470
```

Strain 4 reversed is ε₅ = −1.5%, ε₆ = −1.5%.

```
point 1
DAV:  14    -0.811152881414E+03    0.91604E-06   -0.87157E-06  2288   0.329E-02
   1 F= -.81115288E+03 E0= -.81115288E+03  d E =-.465638E-18
  in kB      -3.36329    -3.32328    -3.98147    24.61884     0.04928    16.33496
  largest force 502.2 meV/Å
point 2
DAV:  11    -0.811169840711E+03    0.10107E-05   -0.99848E-06  2352   0.401E-02
   1 F= -.81116984E+03 E0= -.81116984E+03  d E =-.140366E-52
  in kB      -3.24310    -3.22865    -3.90321    20.79493     0.11232    15.86577
  largest force 89.1 meV/Å
point 3
DAV:   9    -0.811170383653E+03    0.75248E-06   -0.57282E-06  2216   0.331E-02
   1 F= -.81117038E+03 E0= -.81117038E+03  d E =-.208206E-42
  in kB      -3.34732    -3.32138    -3.91175    19.99205     0.13040    15.94521
  largest force 17.1 meV/Å
point 4
DAV:   9    -0.811170456129E+03    0.25956E-05   -0.71174E-06  2040   0.322E-02
   1 F= -.81117046E+03 E0= -.81117046E+03  d E =-.165630E-36
  in kB      -3.42601    -3.42012    -3.87858    19.90348     0.12967    15.91378
  largest force 24.6 meV/Å
point 5
DAV:  14    -0.811170462447E+03   -0.99521E-07   -0.99279E-07  1424   0.140E-02
   1 F= -.81117046E+03 E0= -.81117046E+03  d E =-.231238E-31
  in kB      -3.42720    -3.44015    -3.88890    19.99426     0.12679    15.89516
  largest force 12.0 meV/Å
point 6
DAV:  14    -0.811170472566E+03   -0.83601E-07   -0.83608E-07  1432   0.120E-02
   1 F= -.81117047E+03 E0= -.81117047E+03  d E =-.236686E-28
  in kB      -3.41240    -3.41460    -3.89590    20.00126     0.12943    15.91146
  largest force 7.2 meV/Å
point 7
DAV:  14    -0.811170475207E+03   -0.75925E-07   -0.75231E-07  1376   0.120E-02
   1 F= -.81117048E+03 E0= -.81117048E+03  d E =-.245588E-26
  in kB      -3.42278    -3.42485    -3.88442    19.96626     0.12836    15.90137
  largest force 8.4 meV/Å
point 8
DAV:  14    -0.811170476424E+03   -0.80167E-07   -0.79529E-07  1392   0.123E-02
   1 F= -.81117048E+03 E0= -.81117048E+03  d E =-.526238E-25
  in kB      -3.41335    -3.41634    -3.89647    19.97182     0.12912    15.90110
  largest force 10.8 meV/Å
point 9
DAV:  14    -0.811170476620E+03   -0.10360E-06   -0.10493E-06  1352   0.138E-02
   1 F= -.81117048E+03 E0= -.81117048E+03  d E =-.449383E-24
  in kB      -3.43132    -3.43746    -3.90246    19.99117     0.12906    15.90272
  largest force 12.6 meV/Å
point 10
DAV:  14    -0.811170437264E+03   -0.10833E-06   -0.10386E-06  1392   0.147E-02
   1 F= -.81117044E+03 E0= -.81117044E+03  d E =-.230766E-23
  in kB      -3.39797    -3.41063    -3.88074    20.00915     0.12971    15.90641
  largest force 7.8 meV/Å
point 11
DAV:  14    -0.811170476193E+03   -0.93729E-07   -0.94671E-07  1328   0.137E-02
   1 F= -.81117048E+03 E0= -.81117048E+03  d E =-.793146E-23
  in kB      -3.41527    -3.41992    -3.89971    19.98417     0.12927    15.90607
  largest force 8.7 meV/Å
point 12
DAV:  14    -0.811170473827E+03   -0.91110E-07   -0.85352E-07  1320   0.133E-02
   1 F= -.81117047E+03 E0= -.81117047E+03  d E =-.203104E-22
  in kB      -3.42391    -3.42796    -3.88247    19.97325     0.12954    15.90405
  largest force 12.2 meV/Å
point 13
DAV:  14    -0.811170455159E+03   -0.93169E-07   -0.10901E-06  1352   0.141E-02
   1 F= -.81117046E+03 E0= -.81117046E+03  d E =-.450828E-22
  in kB      -3.43080    -3.43578    -3.86751    19.98254     0.12995    15.90411
  largest force 5.7 meV/Å
point 14
DAV:  14    -0.811170455802E+03   -0.20693E-07   -0.22927E-07  1296   0.694E-03
   1 F= -.81117046E+03 E0= -.81117046E+03  d E =-.940447E-22
  in kB      -3.43472    -3.43767    -3.86921    19.98342     0.12949    15.90404
  largest force 4.9 meV/Å
```

The last point's cell, positions and forces are:

```
  volume of cell :      741.11
      direct lattice vectors                 reciprocal lattice vectors
     0.042128100 -5.617079000  0.000000000     0.057681546 -0.177595862  0.000435184
     8.452040000  2.744991200 -0.063548300     0.118033820  0.000885254  0.000890398
    -0.117478100  0.000005100 15.573237100     0.000481650  0.000003612  0.064216359

 POSITION                                       TOTAL-FORCE (eV/Angst)
 -----------------------------------------------------------------------------------
      5.52752     -0.04151     15.46326        -0.000150      0.000061     -0.001157
      6.96639     -1.46414     13.46527         0.000471     -0.000262      0.000710
      6.94679      1.36035     13.46515         0.000564      0.000527      0.001189
     -0.02143     -0.00078     11.52966         0.000696      0.000151      0.000933
      7.04114     -1.55688      9.64959         0.000669      0.000689     -0.002551
      7.01176      1.42943      9.64821        -0.000492      0.000363      0.001816
     -0.03333      0.00099      7.88470         0.000475     -0.002113      0.000225
      4.17516      1.36891      5.84907         0.000271     -0.000296      0.001679
      4.19626     -1.43818      5.84818        -0.001495      0.000416      0.002710
      5.62467     -0.04204      3.86145        -0.000970     -0.000058     -0.000032
      4.21069      1.37008      1.88758         0.000344      0.000723     -0.000485
      4.23285     -1.43142      1.88820        -0.000747      0.000895     -0.001080
      2.72728     -2.82804     15.48587        -0.000297      0.000754     -0.001201
      4.15579     -4.24322     13.48971         0.000364     -0.000239      0.001667
      4.13594     -1.43158     13.48957         0.000527      0.000015      0.000253
      5.59304     -0.04098     11.50158         0.000505      0.000410     -0.000470
      4.21096      1.26798      9.66481        -0.000968     -0.000096     -0.002179
      4.22289     -1.35224      9.66615         0.001272     -0.000951     -0.002074
      5.63330     -0.04319      7.81887         0.000398      0.001724      0.000515
      1.37237     -1.42029      5.88200         0.000123     -0.000545      0.000621
      1.39509     -4.21589      5.88244         0.000002     -0.001410      0.002238
      2.80916     -2.83017      3.88640         0.000632     -0.000195     -0.000755
      1.40366     -1.41113      1.90529         0.000925      0.000189      0.001055
      1.42620     -4.22107      1.90406         0.000447      0.000221     -0.000348
     -0.11354      0.00025     15.50070        -0.000095     -0.000169      0.000143
      1.31667     -1.41805     13.51140        -0.000855     -0.001215     -0.001102
      1.33578     -4.22369     13.51165         0.000487      0.000738     -0.001639
      2.79583     -2.82852     11.50444         0.000477     -0.002915      0.000137
      1.39607     -1.51773      9.67935         0.000989     -0.001909      0.003642
      1.40759     -4.14205      9.68090        -0.001469     -0.000020     -0.000008
      2.85503     -2.83067      7.85811        -0.000671     -0.001373      0.000656
      7.02108     -1.46322      5.82969         0.001097      0.000598      0.000631
      7.00005      1.35735      5.82935        -0.002119      0.000754      0.000021
      0.01566     -5.61571      3.89422        -0.000188      0.002359     -0.000488
      7.05594     -1.45659      1.86342         0.000218      0.000494     -0.002116
      7.03298      1.34685      1.86370         0.000279      0.001390     -0.001848
      8.35244     -0.06329     15.44369         0.000741     -0.000432      0.000547
      2.67021     -0.01865     11.53950        -0.000082     -0.000161     -0.000257
      2.68520     -0.01911      7.81877         0.000169      0.000003     -0.000837
      2.77979     -0.02097      3.87706        -0.000325     -0.000251      0.000070
      5.54383     -2.84998     15.46144         0.000580     -0.000126      0.000656
      8.30620     -0.06086     11.50210        -0.000193     -0.000161      0.000107
      8.33546     -0.05996      7.77056         0.000082     -0.000716     -0.000066
     -0.00800     -2.80695      3.90512        -0.000005      0.000456      0.000013
      2.70715     -0.02043     15.49101        -0.000364     -0.000282      0.000496
      5.50372     -2.84796     11.53073        -0.000566      0.000979      0.000395
      5.54358     -2.84819      7.79372        -0.000125      0.001034     -0.000604
      5.63896     -2.84986      3.85497         0.001033     -0.000352      0.000303
      8.08159     -2.86284      9.65333        -0.001661     -0.003681      0.000363
      5.24957     -0.03330      9.65837        -0.001289      0.003079      0.000889
      2.43497     -2.82117      9.67324        -0.003874     -0.000809      0.000165
      5.54137     -0.04043     13.47840         0.001556     -0.000359      0.002163
      2.83245     -2.83027      1.90008         0.002513      0.001518     -0.000265
      8.43586     -2.86716      5.83233        -0.001285     -0.000445      0.001375
      8.38747     -2.87091     13.45688         0.000489      0.001868     -0.002286
      5.63475     -0.04297      1.87706        -0.001516      0.002230     -0.004145
      2.79130     -2.82703      5.87057         0.002959     -0.002924      0.001227
      5.58070     -0.03866      5.84335        -0.001903      0.000718     -0.000105
      2.72695     -2.82833     13.49241         0.000423     -0.000864     -0.000620
      8.47101     -2.87311      1.85038         0.000926     -0.000026     -0.000891
 -----------------------------------------------------------------------------------
    total drift:                                0.009281     -0.004945     -0.009370
```

### From the stresses to their changes

With a finite basis, VASP's normal stresses carry an offset, which its energies don't, and which falls as one over the volume. It can be read from any strain that changes the volume, provided that both its cells settled and stayed in the same state. Between the two signs, Simpson's rule gives the work per volume as (σ₊ + 4σ₀ + σ₋)·ε/3, and the excess of that over the rise in energy per volume, divided by the change in relative volume, is the offset.

| strain | work (MPa) | rise in energy (MPa) | change in relative volume | offset (GPa) |
| --- | --- | --- | --- | --- |
| 1 | 8.09 | 0.07 | 0.020 | 0.401 |
| 2 | 7.95 | 0.30 | 0.020 | 0.382 |
| 3 | 7.04 | -1.27 | 0.020 | 0.415 |

Their median, 0.401 GPa, times the unstrained volume over the cell's own, is taken off every normal stress from here on. The values span 0.033 GPa. That leaves the unstrained cell with a stress of 0.034 0.031 0.026 0.000 0.000 0.000 GPa.

Strain 1. Less the offset, the relaxed stress is 2.985 1.033 0.894 0.000 -0.002 0.000 GPa, and the opposite strain's -3.100 -1.082 -0.886 0.000 0.001 0.000. Half their difference is 3.043 1.057 0.890 0.000 -0.002 0.000 GPa. From the first points, with the atoms clamped, it is 3.358 1.399 0.844 0.000 -0.001 0.000 GPa. The atoms relaxed away from where the strain put them. Taking half the difference between the two signs, the root mean square and the largest shift of each element are, in mÅ: O 2.4 and 5.2; K 3.1 and 4.9; V 8.2 and 9.3; Nb 2.0 and 2.8; Sb 1.2 and 1.4; Ta 1.5 and 1.7.

Strain 2. Less the offset, the relaxed stress is 1.023 3.013 0.850 0.000 -0.003 0.000 GPa, and the opposite strain's -1.079 -3.160 -0.834 0.000 0.000 0.000. Half their difference is 1.051 3.086 0.842 0.000 -0.002 0.000 GPa. From the first points, with the atoms clamped, it is 1.440 3.661 0.880 0.000 -0.001 0.000 GPa. The atoms relaxed away from where the strain put them. Taking half the difference between the two signs, the root mean square and the largest shift of each element are, in mÅ: O 4.8 and 11.2; K 2.7 and 4.9; V 5.5 and 6.3; Nb 2.5 and 3.2; Sb 1.6 and 2.3; Ta 2.0 and 2.8.

Strain 3. Less the offset, the relaxed stress is 0.873 0.819 3.757 1.568 -0.003 0.000 GPa, and the opposite strain's -0.898 -0.852 -4.084 -1.617 0.001 0.000. Half their difference is 0.886 0.835 3.920 1.592 -0.002 0.000 GPa. From the first points, with the atoms clamped, it is 0.840 0.820 4.154 1.616 -0.002 -0.001 GPa. The atoms relaxed away from where the strain put them. Taking half the difference between the two signs, the root mean square and the largest shift of each element are, in mÅ: O 6.8 and 12.4; K 3.5 and 5.2; V 9.0 and 9.4; Nb 3.0 and 4.3; Sb 5.1 and 6.1; Ta 2.8 and 3.4.

Strain 4. Less the offset, the relaxed stress is -0.064 -0.063 -0.017 -0.014 1.589 1.996 GPa, and the opposite strain's -0.058 -0.058 -0.014 -0.013 -1.590 -1.998. Half their difference is -0.003 -0.002 -0.001 0.000 1.590 1.997 GPa. From the first points, with the atoms clamped, it is 0.002 0.001 0.002 -0.001 1.633 2.462 GPa. The atoms relaxed away from where the strain put them. Taking half the difference between the two signs, the root mean square and the largest shift of each element are, in mÅ: O 5.5 and 13.4; K 2.8 and 3.9; V 6.5 and 7.2; Nb 5.3 and 7.3; Sb 2.9 and 3.4; Ta 4.3 and 4.6.

### Checks

The energies give a second estimate of each strain's stiffness, ε·Cε/|ε|², which owes nothing to the stresses. It can be much noisier, since the number of plane waves changes in steps with the cell, and so is only a check against gross errors. The sag is the work done on a cell, by the trapezoid rule, less its rise in energy, as a mean over the two signs. It is near zero if the response is linear, and large if the atoms or electrons fell into another state.

| strain | stiffness from the stresses (GPa) | from the energies (GPa) | mean sag (meV/atom) | largest shift of an atom (mÅ) | largest stress that the fit misses (GPa) |
| --- | --- | --- | --- | --- | --- |
| 1 | 304.3 | 309.1 | -0.019 | 9.4 | 0.003 |
| 2 | 308.6 | 310.2 | -0.006 | 11.6 | 0.003 |
| 3 | 194.1 | 194.0 | 0.002 | 13.3 | 0.003 |
| 4 | 119.6 | 119.9 | -0.006 | 14.2 | 0.000 |

To test the k-mesh, strain 1's relaxed cells were calculated again on a 5×3×2 mesh, without relaxing further. Less the offset, the stress came out, in GPa, as:

```
strain 1          2.9628 1.0292 0.9069 0.0000 -0.0020 0.0000
strain 1 reversed -3.1184 -1.0838 -0.8656 0.0000 0.0011 0.0000
```

Divided by the strain's smallest component, 1%, the change in half their difference moves a constant by at most 0.35 GPa.

To test the strain's size, strain 4 was repeated at half of it.

For ε₅ = 0.75%, ε₆ = 0.75%, the points were:

```
point 1
DAV:  14    -0.811260145353E+03   -0.12096E-05   -0.12277E-05  2440   0.342E-02
   1 F= -.81126015E+03 E0= -.81126015E+03  d E =-.775313E-16
  in kB      -4.09384    -4.05992    -4.18940   -12.29777     0.01836    -8.16105
  largest force 251.3 meV/Å
point 2
DAV:   9    -0.811264400367E+03   -0.47334E-06   -0.22367E-05  2800   0.417E-02
   1 F= -.81126440E+03 E0= -.81126440E+03  d E =-.937300E-17
  in kB      -4.09993    -4.06294    -4.18105   -10.38584     0.03309    -7.92358
  largest force 36.5 meV/Å
point 3
DAV:   8    -0.811264501295E+03   -0.21057E-06   -0.16390E-05  2784   0.390E-02
   1 F= -.81126450E+03 E0= -.81126450E+03  d E =-.173758E-59
  in kB      -4.11651    -4.08492    -4.16929   -10.00661     0.03519    -7.96776
  largest force 26.7 meV/Å
point 4
DAV:   8    -0.811264526311E+03   -0.56277E-06   -0.12685E-05  2376   0.339E-02
   1 F= -.81126453E+03 E0= -.81126453E+03  d E =-.171154E-46
  in kB      -4.13455    -4.10587    -4.16216    -9.86476     0.03475    -7.96492
  largest force 32.5 meV/Å
point 5
DAV:  14    -0.811264526495E+03   -0.10832E-06   -0.95674E-07  1464   0.147E-02
   1 F= -.81126453E+03 E0= -.81126453E+03  d E =-.193022E-32
  in kB      -4.13187    -4.10790    -4.14721    -9.92366     0.03725    -7.94127
  largest force 16.8 meV/Å
point 6
DAV:  14    -0.811264548320E+03   -0.97985E-07   -0.95320E-07  1392   0.138E-02
   1 F= -.81126455E+03 E0= -.81126455E+03  d E =-.227913E-25
  in kB      -4.11960    -4.09254    -4.14755   -10.03393     0.03455    -7.93711
  largest force 17.0 meV/Å
point 7
DAV:  14    -0.811264554854E+03   -0.82058E-07   -0.81953E-07  1392   0.129E-02
   1 F= -.81126455E+03 E0= -.81126455E+03  d E =-.597146E-22
  in kB      -4.12181    -4.09224    -4.15592    -9.97970     0.03767    -7.94845
  largest force 8.2 meV/Å
point 8
DAV:  14    -0.811264549838E+03   -0.97105E-07   -0.95836E-07  1392   0.141E-02
   1 F= -.81126455E+03 E0= -.81126455E+03  d E =-.221152E-20
  in kB      -4.11568    -4.08585    -4.15255    -9.97190     0.03656    -7.93931
  largest force 10.6 meV/Å
point 9
DAV:  14    -0.811264547663E+03   -0.99142E-07   -0.96825E-07  1368   0.131E-02
   1 F= -.81126455E+03 E0= -.81126455E+03  d E =-.141740E-19
  in kB      -4.11845    -4.08926    -4.14599    -9.98011     0.03580    -7.93696
  largest force 10.1 meV/Å
point 10
DAV:  14    -0.811263884796E+03   -0.17560E-06   -0.19261E-06  1488   0.185E-02
   1 F= -.81126388E+03 E0= -.81126388E+03  d E =-.372023E-19
  in kB      -4.15616    -4.13406    -4.11360   -10.00662     0.02934    -7.91540
  largest force 25.2 meV/Å
point 11
DAV:  14    -0.811264536807E+03   -0.15888E-06   -0.15072E-06  1496   0.174E-02
   1 F= -.81126454E+03 E0= -.81126454E+03  d E =-.114580E-18
  in kB      -4.11842    -4.08895    -4.14293    -9.98506     0.03480    -7.93813
  largest force 6.3 meV/Å
point 12
DAV:  14    -0.811264170081E+03   -0.97105E-07   -0.98640E-07  1424   0.133E-02
   1 F= -.81126417E+03 E0= -.81126417E+03  d E =-.241126E-18
  in kB      -4.12002    -4.10152    -4.12430    -9.99576     0.03145    -7.94025
  largest force 26.5 meV/Å
point 13
DAV:  14    -0.811264522070E+03   -0.11701E-06   -0.98364E-07  1400   0.138E-02
   1 F= -.81126452E+03 E0= -.81126452E+03  d E =-.459259E-18
  in kB      -4.12388    -4.09707    -4.15186    -9.97696     0.03632    -7.93940
  largest force 7.0 meV/Å
point 14
DAV:  14    -0.811264100320E+03   -0.11826E-06   -0.88995E-07  1440   0.126E-02
   1 F= -.81126410E+03 E0= -.81126410E+03  d E =-.101051E-17
  in kB      -4.10226    -4.09191    -4.14338    -9.92227     0.03825    -7.94596
  largest force 38.7 meV/Å
point 15
DAV:  14    -0.811264495865E+03   -0.13403E-06   -0.10737E-06  1392   0.146E-02
   1 F= -.81126450E+03 E0= -.81126450E+03  d E =-.128629E-17
  in kB      -4.12785    -4.10210    -4.15175    -9.97535     0.03545    -7.93815
  largest force 12.1 meV/Å
point 16
DAV:  14    -0.811263947770E+03   -0.84605E-07   -0.11884E-06  1472   0.156E-02
   1 F= -.81126395E+03 E0= -.81126395E+03  d E =-.249968E-17
  in kB      -4.08170    -4.07165    -4.10788    -9.94552     0.03698    -7.94228
  largest force 26.8 meV/Å
point 17
DAV:  14    -0.811264464940E+03   -0.10024E-06   -0.10969E-06  1408   0.133E-02
   1 F= -.81126446E+03 E0= -.81126446E+03  d E =-.291136E-17
  in kB      -4.12493    -4.10271    -4.14714    -9.96434     0.03561    -7.94000
  largest force 6.9 meV/Å
point 18
DAV:  14    -0.811264145489E+03   -0.86424E-07   -0.11847E-06  1448   0.137E-02
   1 F= -.81126415E+03 E0= -.81126415E+03  d E =-.483135E-17
  in kB      -4.11846    -4.10113    -4.13729    -9.95794     0.03834    -7.93748
  largest force 21.8 meV/Å
point 19
DAV:  14    -0.811264536593E+03   -0.90484E-07   -0.13274E-06  1464   0.168E-02
   1 F= -.81126454E+03 E0= -.81126454E+03  d E =-.473436E-17
  in kB      -4.10923    -4.08098    -4.13066    -9.98521     0.03476    -7.93832
  largest force 8.6 meV/Å
point 20
DAV:  14    -0.811264537516E+03    0.94202E-07   -0.35343E-07  1336   0.104E-02
   1 F= -.81126454E+03 E0= -.81126454E+03  d E =-.609468E-17
  in kB      -4.11542    -4.08686    -4.13748    -9.98468     0.03447    -7.93853
  largest force 6.9 meV/Å
```

For ε₅ = −0.75%, ε₆ = −0.75%, the points were:

```
point 1
DAV:  14    -0.811259843564E+03   -0.19162E-05   -0.23300E-05  2912   0.425E-02
   1 F= -.81125984E+03 E0= -.81125984E+03  d E =-.520927E-14
  in kB      -4.14518    -4.11691    -4.23131    12.29869     0.00993     8.16782
  largest force 251.2 meV/Å
point 2
DAV:   9    -0.811264084610E+03    0.20512E-06   -0.22919E-05  2800   0.432E-02
   1 F= -.81126408E+03 E0= -.81126408E+03  d E =-.510321E-51
  in kB      -4.12429    -4.09050    -4.19885    10.38499     0.02690     7.93682
  largest force 39.1 meV/Å
point 3
DAV:   8    -0.811264194822E+03   -0.10727E-05   -0.24611E-05  3248   0.451E-02
   1 F= -.81126419E+03 E0= -.81126419E+03  d E =-.630493E-39
  in kB      -4.08821    -4.05803    -4.14521     9.98899     0.03222     7.98106
  largest force 29.0 meV/Å
point 4
DAV:   8    -0.811264217972E+03   -0.97658E-06   -0.16633E-05  2528   0.340E-02
   1 F= -.81126422E+03 E0= -.81126422E+03  d E =-.527415E-30
  in kB      -4.15203    -4.12274    -4.20074     9.87233     0.03386     7.97691
  largest force 38.8 meV/Å
point 5
DAV:  14    -0.811264240424E+03   -0.68809E-07   -0.78043E-07  1440   0.122E-02
   1 F= -.81126424E+03 E0= -.81126424E+03  d E =-.589729E-25
  in kB      -4.13260    -4.10873    -4.17970     9.96386     0.03045     7.95736
  largest force 9.7 meV/Å
point 6
DAV:  14    -0.811264237795E+03   -0.80312E-07   -0.80213E-07  1408   0.125E-02
   1 F= -.81126424E+03 E0= -.81126424E+03  d E =-.367475E-24
  in kB      -4.13938    -4.11663    -4.18111    10.03539     0.03140     7.95546
  largest force 15.5 meV/Å
point 7
DAV:  14    -0.811264245439E+03   -0.93045E-07   -0.82481E-07  1392   0.123E-02
   1 F= -.81126425E+03 E0= -.81126425E+03  d E =-.143934E-23
  in kB      -4.13862    -4.11173    -4.16228     9.99398     0.03074     7.95783
  largest force 8.0 meV/Å
point 8
DAV:  14    -0.811264218936E+03   -0.75946E-07   -0.81564E-07  1384   0.127E-02
   1 F= -.81126422E+03 E0= -.81126422E+03  d E =-.387843E-23
  in kB      -4.14004    -4.10580    -4.12279     9.96561     0.03242     7.95457
  largest force 10.1 meV/Å
point 9
DAV:  14    -0.811264244339E+03   -0.48494E-07   -0.74470E-07  1344   0.117E-02
   1 F= -.81126424E+03 E0= -.81126424E+03  d E =-.846555E-23
  in kB      -4.14717    -4.11916    -4.15883     9.97604     0.03040     7.95519
  largest force 10.1 meV/Å
point 10
DAV:  14    -0.811264207193E+03   -0.65207E-07   -0.55192E-07  1424   0.105E-02
   1 F= -.81126421E+03 E0= -.81126421E+03  d E =-.143446E-22
  in kB      -4.15012    -4.13031    -4.22373     9.98012     0.03303     7.95641
  largest force 15.8 meV/Å
point 11
DAV:  14    -0.811264248415E+03   -0.91859E-07   -0.92597E-07  1328   0.127E-02
   1 F= -.81126425E+03 E0= -.81126425E+03  d E =-.244888E-22
  in kB      -4.13778    -4.10961    -4.15443     9.98853     0.03072     7.95514
  largest force 5.9 meV/Å
point 12
DAV:  14    -0.811264249026E+03   -0.29075E-07   -0.23159E-07  1320   0.726E-03
   1 F= -.81126425E+03 E0= -.81126425E+03  d E =-.381315E-22
  in kB      -4.14050    -4.11285    -4.15833     9.98799     0.03089     7.95525
  largest force 3.6 meV/Å
```

Less the offset, the relaxed stress is 0.010 0.007 0.012 -0.003 0.794 0.998 GPa, and the opposite strain's 0.013 0.010 0.014 -0.003 -0.796 -0.999. Half their difference is -0.001 -0.001 -0.001 0.000 0.795 0.999 GPa. Doubled, that is -0.003 -0.003 -0.002 0.000 1.589 1.997 GPa, against the whole strain's -0.003 -0.002 -0.001 0.000 1.590 1.997. The difference has a part of 0.0003 GPa that is common to the three normal stresses, and at most 0.0007 GPa besides. The first is read as noise in the pressure, which any strain would have, and over a normal strain of 1% it is 0.03 GPa in a constant. The second holds noise as well as any curvature, and over the whole strain's smallest component, 1.5%, it is 0.05 GPa.

### The tensor

A least-squares fit of a tensor with the crystal's symmetry to all these stresses has 7 to spare. It leaves at most 0.32 GPa unexplained in a constant, and a standard deviation of 0.27 GPa. With the atoms relaxed it is, in GPa:

```
   304.3    105.4     88.8      0.0     -0.2      0.0
   105.4    308.6     83.9      0.0     -0.2      0.0
    88.8     83.9    392.0      0.0     -0.1      0.0
     0.0      0.0      0.0    106.1      0.0      0.0
    -0.2     -0.2     -0.1      0.0    106.0      0.0
     0.0      0.0      0.0      0.0      0.0    133.1
```

With the atoms clamped it is:

```
   335.8    141.9     84.2      0.0      0.1      0.0
   141.9    366.1     85.0      0.0      0.0      0.0
    84.2     85.0    415.4      0.0      0.0      0.0
     0.0      0.0      0.0    107.7      0.0     -0.1
     0.1      0.0      0.0      0.0    108.9      0.0
     0.0      0.0      0.0     -0.1      0.0    164.1
```

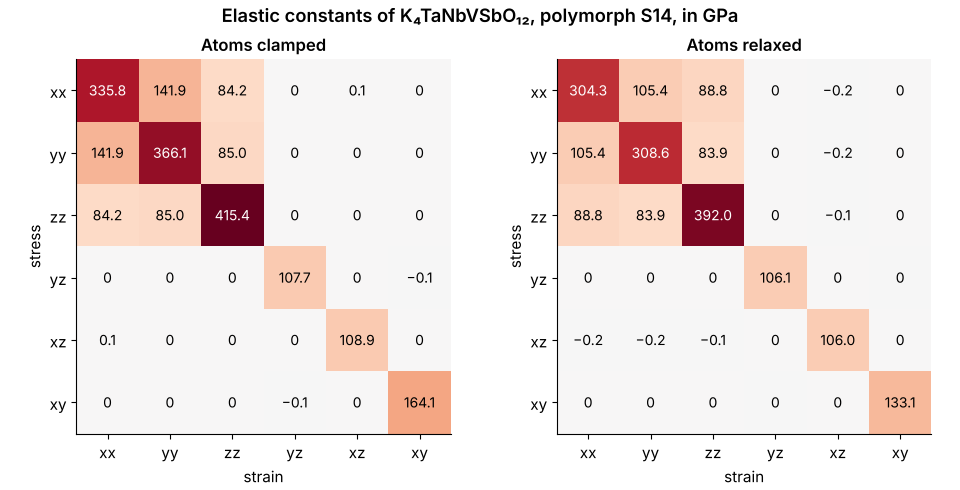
The elastic constants of polymorph S14 in GPa, with the atoms carried along by the strain (left) and after they relax (right). The atoms' own relaxation lowers the six diagonal constants by 1 to 19%.

The error bar of a constant is taken as the root of the summed squares of the fit's scatter, the change with the mesh and the change with the size of the strain, which is √(0.27² + 0.35² + 0.05²) = 0.44 GPa. A constant with an index of 1, 2 or 3 also has the noise in the pressure, which makes √(0.44² + 0.03²) = 0.44 GPa. It covers those alone, as far as the runs here test them. It leaves out the cutoff, the Fourier grids, the limit on forces, the stress left in the unstrained cell, the functional's error and the effect of temperature.

A crystal is mechanically stable if every strain costs energy, which needs all six eigenvalues to be positive in Kelvin's form, where each shear's row and column is multiplied by √2. They are 200.8, 212.0, 212.3, 266.3, 279.7 and 524.4 GPa. It is mechanically stable, since the tensor's least eigenvalue is 200.8 GPa, for a strain in the proportions ε₁ = 1, ε₂ = −0.94, ε₃ = −0.05. This tests uniform strains only. The atoms relax within each strained cell's own size and symmetry, so an unstable vibration need not show.

In 6 of the 11 cells, the unstrained one among them, the relaxation stopped above the limit on forces, at up to 12 meV/Å.

### A polycrystal's moduli

The compliance is the tensor's inverse. In 1/TPa it is:

```
    3.87    -1.15    -0.63     0.00     0.00     0.00
   -1.15     3.78    -0.55     0.00     0.00     0.00
   -0.63    -0.55     2.81     0.00     0.00     0.00
    0.00     0.00     0.00     9.42     0.00     0.00
    0.00     0.00     0.00     0.00     9.44     0.00
    0.00     0.00     0.00     0.00     0.00     7.51
```

Voigt's bound gives every grain the same strain. With A = C₁₁ + C₂₂ + C₃₃ = 1005.0, B = C₁₂ + C₁₃ + C₂₃ = 278.1 and D = C₄₄ + C₅₅ + C₆₆ = 345.3 GPa, the bulk modulus is (A + 2B)/9 = 173.5 GPa and the shear modulus (A − B + 3D)/15 = 117.5 GPa. Reuss's bound gives every grain the same stress. The same sums of the compliance are A′ = 10.46, B′ = -2.33 and D′ = 26.37 per TPa, so the bulk modulus is 1/(A′ + 2B′) = 172.3 GPa and the shear modulus 15/(4A′ − 4B′ + 3D′) = 115.2 GPa.

Hill's means of the two bounds are K = 172.9 GPa and G = 116.3 GPa. Young's modulus is then 9KG/(3K + G) = 285.1 GPa, and Poisson's ratio (3K − 2G)/(6K + 2G) = 0.225. The universal index of anisotropy comes from the ratios of the bounds, as 5 × 117.514/115.150 + 173.453/172.299 − 6 = 0.11, where an isotropic solid has 0.

Pugh's ratio K/G is 1.49. The larger it is, the more easily the crystal shears for its resistance to compression.

### How it depends on direction

Written with four indices, C_ijkl is the entry of Voigt's matrix, and S_ijkl is that of the compliance above, halved for each of its two pairs of indices that is a shear. Along a unit vector n, Young's modulus is 1/(S_ijkl n_i n_j n_k n_l), and the linear compressibility, by which a pressure shortens that direction, is S_ijkk n_i n_j. The shear modulus and Poisson's ratio also depend on a second direction at right angles, so the table has their ranges. The squares of the three sound speeds are the eigenvalues of C_ijkl n_j n_l over the density. The directions are those of the conventional cell.

| direction | Young's modulus (GPa) | linear compressibility (1/TPa) | shear modulus (GPa) | Poisson's ratio | sound speeds (km/s) |
| --- | --- | --- | --- | --- | --- |
| [1 0 0] | 258.5 | 2.09 | 106.0 to 133.1 | 0.16 to 0.30 | 4.45, 4.99, 7.55 |
| [0 1 0] | 264.4 | 2.08 | 106.1 to 133.1 | 0.15 to 0.30 | 4.46, 4.99, 7.60 |
| [0 0 1] | 355.8 | 1.63 | 106.0 to 106.1 | 0.20 to 0.22 | 4.45, 4.46, 8.57 |
| [1 1 0] | 274.5 | 2.09 | 106.0 to 119.3 | 0.17 to 0.26 | 4.45, 4.74, 7.71 |
| [1 0 1] | 266.1 | 1.88 | 119.2 to 125.8 | 0.23 to 0.27 | 4.75, 4.88, 7.77 |
| [1 0 −1] | 266.4 | 1.88 | 119.3 to 125.8 | 0.23 to 0.27 | 4.76, 4.88, 7.78 |
| [0 1 1] | 322.7 | 1.68 | 108.5 to 114.7 | 0.22 to 0.23 | 4.52, 4.63, 8.37 |
| [1 1 1] | 269.4 | 1.89 | 110.9 to 132.6 | 0.20 to 0.29 | 4.58, 5.01, 7.78 |
| [1 1 −1] | 269.8 | 1.89 | 110.9 to 132.6 | 0.20 to 0.29 | 4.58, 5.01, 7.79 |

Over all directions, given as Cartesian unit vectors, Young's modulus runs from 256.2 GPa along (0.92, 0.00, 0.38) to 355.8 GPa along (0.00, 0.00, 1.00), and the linear compressibility runs from 1.63 per TPa along (-0.01, 0.00, 1.00) to 2.09 per TPa along (1.00, 0.00, 0.01). The shear modulus runs from 100.5 to 138.9 GPa, and Poisson's ratio from 0.15 to 0.32.

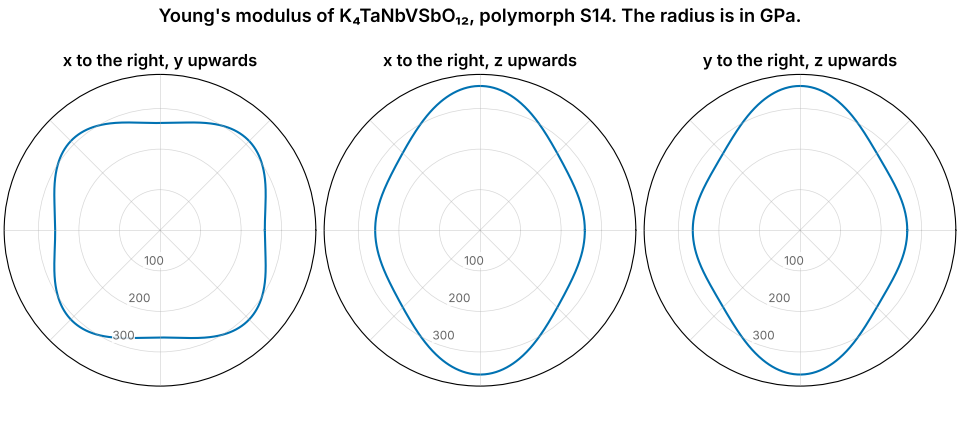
Young's modulus of polymorph S14 along each direction in the three Cartesian planes. An isotropic solid would give three equal circles. Over all directions, in these planes or not, it runs from 256.2 to 355.8 GPa.

### Sound and the Debye temperature

With the standard atomic masses, the cell's 2384.81 u in 741.19 Å³ make a density ρ of 5.343 g/cm³. In a polycrystal the longitudinal speed is √((K + 4G/3)/ρ) = 7.835 km/s and the transverse √(G/ρ) = 4.666 km/s. With these as v_l and v_t, Debye's mean speed is v = [(2/v_t³ + 1/v_l³)/3]^(−1/3) = 5.166 km/s. Averaging the single crystal's own 1/v³ over directions gives 5.154 km/s instead. With 60 atoms in the cell, Debye's wave number is k_D = (6π² N/V)^(1/3) = 1.6861 per Å, and the Debye temperature is ħ k_D v/k_B = 665 K. It governs the lattice's heat capacity at low temperatures, and ignores the optical branches.

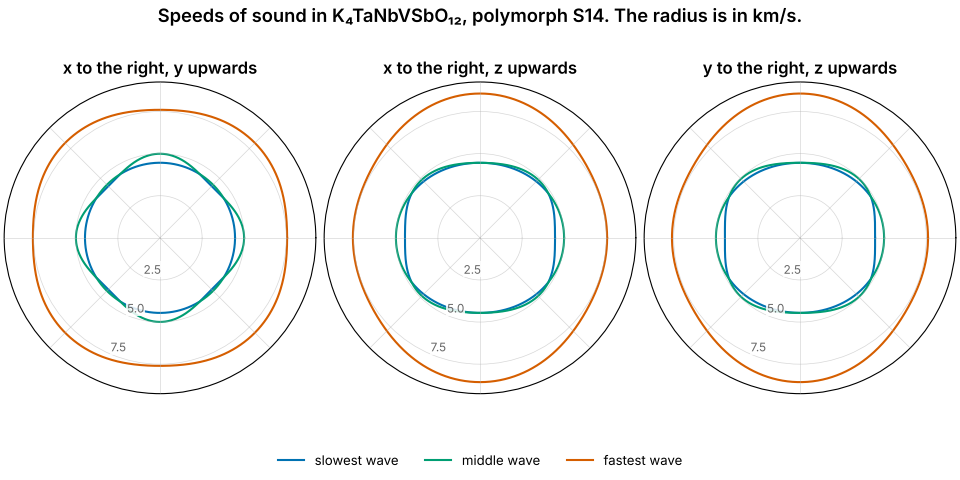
The phase speeds of the three sound waves of polymorph S14 along each direction in the three Cartesian planes. In these planes the slowest falls to 4.34 km/s, and the fastest reaches 8.57 km/s.

For error bars, the working above was repeated on 1,000 tensors. In each, every independent constant was shifted by a Gaussian draw with a standard deviation of 0.44 GPa. The noise in the pressure, 0.03 GPa, was drawn once for all the constants whose indices are both at most 3, and separately for each that has one such index. Half the range that holds the middle 68% of the results gives K = 172.9 ± 0.2 GPa, G = 116.3 ± 0.2 GPa, a Young's modulus of 285.1 ± 0.3 GPa, a Poisson's ratio of 0.2252 ± 0.0004, a longitudinal speed of 7.835 ± 0.003 km/s, a transverse speed of 4.666 ± 0.004 km/s and a Debye temperature of 665.3 ± 0.5 K. These leave out the uncertainty of Hill's mean itself, which the bounds put within ±0.6 GPa for K and ±1.2 GPa for G.

### Films

A film that is held to a substrate has an equal strain e in its plane and no stress on its faces. Its energy per volume is M e², where M is the plane's biaxial modulus, and its strain along the normal is proportional to e. The tensor gives these for the low-index planes:

| plane | biaxial modulus (GPa) | normal strain over e | energy at a misfit of 2% (meV/atom) |
| --- | --- | --- | --- |
| (1 0 0) | 372.2 | -0.64 | 11.5 |
| (0 1 0) | 378.9 | -0.61 | 11.7 |
| (0 0 1) | 373.9 | -0.44 | 11.5 |
| (1 1 0) | 390.7 | -0.57 | 12.0 |
| (1 0 1) | 345.9 | -0.63 | 10.7 |
| (1 0 −1) | 345.2 | -0.63 | 10.6 |
| (0 1 1) | 362.5 | -0.65 | 11.2 |
| (1 1 1) | 373.0 | -0.61 | 11.5 |
| (1 1 −1) | 373.0 | -0.61 | 11.5 |

### How far to trust it

These are the constants of a perfect crystal at 0 K without vibrations. Warming usually softens a crystal, and pores soften a polycrystal much more. No error bar here covers the functional's own error. The cell has no centre of inversion, so a strain may polarise it. These constants are at zero electric field, and the sound speeds leave out the stiffening that such a polarisation would bring.

## Compression and biaxial strain of K4TaNbVSbO12, polymorph S14

The elastic constants hold for small strains. These calculations go further, to see how the crystal stiffens under pressure, which of its bonds give way, and what it would cost to hold it to a substrate. They also follow its gap.

The values are for this polymorph's structure S39.

### The set-up

The settings and the unstrained structure are those of the elastic constants: VASP with plane waves up to 600 eV and r²SCAN+rVV10, in a cell of 60 atoms with a 3×2×1 k-mesh. There is no spin polarisation or spin–orbit coupling. Normal stresses first have the finite basis's offset taken off, which the strained cells put at 0.401 GPa, with tension positive, times the unstrained volume over the cell's own. The unstrained cell keeps a stress of 0.034 0.031 0.026 0.000 0.000 0.000 GPa, with tension positive and in the order xx, yy, zz, yz, xz, xy. All pressures, stresses and energies here are counted from the unstrained cell's. A gap is the least over the k-mesh and the two k-points at which an earlier k-mesh had its band edges, so an edge that moved elsewhere, or to another k-point that was equivalent before the strain, would be missed. The k-points are in the calculated cell's reciprocal vectors. A relaxation starts from a guess in the open learned potential PET-OMat, as far as that stays near the start, and DFT takes it to forces under 10 meV/Å, or 20 after eight points. One that doesn't get there may end by repeating its best geometry. For each point the listings have VASP's last cycle, its energy in eV and its stress, and then the largest force. The stress is in kbar, in the order xx, yy, zz, xy, yz, zx, and is positive in compression, so a tenth of the mean of the first three is a pressure in GPa. The unstrained cell's last point was:

```
DAV:  14    -0.811295753576E+03   -0.68729E-07   -0.22924E-07  1320   0.663E-03
   1 F= -.81129575E+03 E0= -.81129575E+03  d E =-.335843E-18
  in kB      -4.34955    -4.32236    -4.27061     0.00000    -0.00000     0.00297
```

The levels, in eV, are:

```
on the mesh  k = 0.0000 0.5000 0.0000  highest filled 4.6034  lowest empty 7.2461
on the mesh  k = 0.0000 0.0000 0.0000  highest filled 4.3877  lowest empty 7.1656
at an edge   k = -0.2000 0.3333 0.0000  highest filled 4.5795  lowest empty 7.1756
at an edge   k = 0.0000 0.0000 0.0000  highest filled 4.3877  lowest empty 7.1656
```

The gap is 7.1656 − 4.6034 = 2.5622 eV.

### Under pressure

At each pressure the cell and the atoms relax to the least enthalpy, E + PV. The cell keeps its atoms and whatever symmetry it has, so a transition that needs a larger or less symmetric one would not show. Space groups are those found within 0.01 Å.

At a target of 2.00 GPa the points were:

```
point 1
DAV:  15    -0.811251665316E+03   -0.19993E-05   -0.13429E-05  2720   0.306E-02
   1 F= -.81125167E+03 E0= -.81125167E+03  d E =-.650971E-29
  in kB      14.48440    14.61127    14.48234    -0.00000     0.00000     0.00088
  largest force 20.1 meV/Å
point 2
DAV:   8    -0.811246278293E+03   -0.94590E-06   -0.52574E-06  2080   0.320E-02
   1 F= -.81124628E+03 E0= -.81124628E+03  d E =-.947557E-13
  in kB      15.41742    15.46506    15.51481    -0.00000    -0.00000    -0.00062
  largest force 6.6 meV/Å
```

The last point's cell, positions and forces are:

```
  volume of cell :      732.88
      direct lattice vectors                 reciprocal lattice vectors
     0.000000017 -5.594451340  0.000000000     0.059250267 -0.178748538  0.000002740
     8.438780626  2.797225695 -0.000022715     0.118500533  0.000000000  0.000005480
    -0.000717903  0.000000000 15.523710056     0.000000173  0.000000000  0.064417591

 POSITION                                       TOTAL-FORCE (eV/Angst)
 -----------------------------------------------------------------------------------
      5.62172      0.00000     15.45598         0.001152      0.000000     -0.000695
      7.02998     -1.40746     13.47469         0.000134      0.000600      0.001192
      7.02998      1.40746     13.47469         0.000134     -0.000600      0.001192
      0.06434      0.00000     11.49073        -0.000935     -0.000000     -0.001173
      7.06525     -1.48199      9.67706        -0.001981      0.000803     -0.000261
      7.06525      1.48199      9.67706        -0.001981     -0.000803     -0.000261
      0.02607      0.00000      7.86061        -0.000459     -0.000000      0.002859
      4.21133     -4.19614      5.86297         0.001256     -0.000480      0.000973
      4.21133     -1.39831      5.86297         0.001256      0.000480      0.000973
      5.63139      0.00000      3.88968         0.001225      0.000000      0.001121
      4.22023      1.39466      1.91292         0.000133      0.000426     -0.000577
      4.22023     -1.39466      1.91292         0.000133     -0.000426     -0.000577
      2.81133     -2.79723     15.45791        -0.000281     -0.000000     -0.001086
      4.20929     -4.19796     13.47825         0.000131     -0.000036     -0.000411
      4.20929     -1.39649     13.47825         0.000131      0.000036     -0.000411
      5.65871      0.00000     11.50519         0.000503      0.000000     -0.002384
      4.26642      1.30993      9.67313        -0.001809      0.001346     -0.000071
      4.26642     -1.30993      9.67313        -0.001809     -0.001346     -0.000071
      5.66840      0.00000      7.83777        -0.000013     -0.000000      0.002750
      1.40133     -1.40545      5.87545        -0.000094      0.000786     -0.000387
      1.40133     -4.18900      5.87545        -0.000094     -0.000786     -0.000387
      2.80530     -2.79723      3.89565         0.001740      0.000000     -0.002027
      1.40312     -1.39779      1.90874         0.000716     -0.000022      0.000372
      1.40312     -4.19666      1.90874         0.000716      0.000022      0.000372
      0.00312      0.00000     15.44921         0.002201      0.000000      0.001026
      1.39969     -1.39979     13.47923         0.001597      0.000107      0.000045
      1.39969     -4.19466     13.47923         0.001597     -0.000107      0.000045
      2.85110     -2.79723     11.48678        -0.000295     -0.000000     -0.002723
      1.44289     -1.48590      9.66588        -0.001621      0.000220      0.000633
      1.44289     -4.10855      9.66588        -0.001621     -0.000220      0.000633
      2.88255     -2.79723      7.85350        -0.000973     -0.000000      0.000832
      7.02558     -1.40409      5.86401        -0.000116     -0.000268      0.001233
      7.02558      1.40409      5.86401        -0.000116      0.000268      0.001233
      0.00228      0.00000      3.88329        -0.000148     -0.000000      0.001194
      7.03015     -1.39564      1.91072         0.000950      0.000116      0.000277
      7.03015      1.39564      1.91072         0.000950     -0.000116      0.000277
      8.43434      0.00000     15.45587        -0.001047     -0.000000      0.001056
      2.74659      0.00000     11.52422         0.002208      0.000000     -0.001351
      2.73303      0.00000      7.81726         0.001077      0.000000     -0.000871
      2.79925      0.00000      3.88389         0.001445      0.000000      0.000438
      5.61706     -2.79723     15.45165         0.000476      0.000000      0.000132
      8.36132      0.00000     11.52724         0.002578      0.000000      0.004171
      8.35963      0.00000      7.81226         0.000699      0.000000     -0.004106
      0.00143     -2.79723      3.89100         0.002143      0.000000      0.000774
      2.81372      0.00000     15.46034         0.001243      0.000000     -0.000598
      5.54953     -2.79723     11.53511        -0.000611     -0.000000      0.004416
      5.56053     -2.79723      7.81416        -0.000612     -0.000000     -0.002935
      5.62347     -2.79723      3.88473        -0.000309     -0.000000     -0.001243
      8.10122     -2.79723      9.68266        -0.004337     -0.000000      0.003917
      5.30095      0.00000      9.66755         0.001301      0.000000     -0.001218
      2.47799     -2.79723      9.66096        -0.001661     -0.000000     -0.002405
      5.62168      0.00000     13.47444        -0.001581     -0.000000      0.003048
      2.81592     -2.79723      1.91259        -0.001184     -0.000000     -0.006544
      8.42801     -2.79723      5.87257        -0.002963     -0.000000      0.000611
      8.43419     -2.79723     13.47342        -0.000769     -0.000000     -0.000781
      5.62674      0.00000      1.91093        -0.000084     -0.000000     -0.000043
      2.80462     -2.79723      5.87223        -0.001924     -0.000000     -0.003291
      5.60398      0.00000      5.86453        -0.000171     -0.000000     -0.001133
      2.79641     -2.79723     13.46656         0.000368      0.000000      0.001077
      8.43032     -2.79723      1.90295         0.001399      0.000000      0.001146
 -----------------------------------------------------------------------------------
    total drift:                                0.001976     -0.002275     -0.010081
```

The levels, in eV, are:

```
on the mesh  k = 0.0000 0.5000 0.0000  highest filled 4.7224  lowest empty 7.3910
on the mesh  k = 0.0000 0.0000 0.0000  highest filled 4.5019  lowest empty 7.2957
at an edge   k = -0.2000 0.3333 0.0000  highest filled 4.6981  lowest empty 7.3119
at an edge   k = 0.0000 0.0000 0.0000  highest filled 4.5020  lowest empty 7.2958
```

The gap is 7.2957 − 4.7224 = 2.5733 eV.

At a target of 5.00 GPa the points were:

```
point 1
DAV:  15    -0.811030796039E+03   -0.76781E-06   -0.64712E-06  2272   0.299E-02
   1 F= -.81103080E+03 E0= -.81103080E+03  d E =-.240343E-31
  in kB      42.81068    43.08873    42.66988     0.00000    -0.00000    -0.00434
  largest force 43.7 meV/Å
point 2
DAV:  12    -0.810999066145E+03   -0.17288E-06   -0.85869E-06  2120   0.281E-02
   1 F= -.81099907E+03 E0= -.81099907E+03  d E =-.655405E-16
  in kB      45.38973    45.45325    45.44161     0.00000    -0.00000    -0.00211
  largest force 11.1 meV/Å
point 3
DAV:   9    -0.810993082430E+03   -0.32617E-06   -0.24174E-06  1648   0.256E-02
   1 F= -.81099308E+03 E0= -.81099308E+03  d E =-.292764E-11
  in kB      45.93363    45.92118    45.99126     0.00000     0.00000     0.00086
  largest force 8.7 meV/Å
point 4
DAV:   8    -0.810996920603E+03    0.33604E-06   -0.57993E-06  1776   0.347E-02
   1 F= -.81099692E+03 E0= -.81099692E+03  d E =-.557269E-70
  in kB      45.68595    45.72075    45.78110     0.00000     0.00000     0.00228
  largest force 7.2 meV/Å
```

The last point's cell, positions and forces are:

```
  volume of cell :      721.27
      direct lattice vectors                 reciprocal lattice vectors
    -0.000000000 -5.562746665 -0.000000000     0.059588567 -0.179767309  0.000003203
     8.390871328  2.781373332 -0.000085959     0.119177134 -0.000000000  0.000006405
    -0.000830500  0.000000000 15.452613793     0.000000663 -0.000000000  0.064713971

 POSITION                                       TOTAL-FORCE (eV/Angst)
 -----------------------------------------------------------------------------------
      5.59035      0.00000     15.38532         0.000412      0.000000      0.003222
      6.99020     -1.40000     13.41123         0.002018     -0.001755      0.004217
      6.99020      1.40000     13.41123         0.002018      0.001755      0.004217
      0.06469      0.00000     11.43688        -0.000359     -0.000000      0.006857
      7.01985     -1.46670      9.63219        -0.000379     -0.002576     -0.000370
      7.01985      1.46670      9.63219        -0.000379      0.002576     -0.000370
      0.02863      0.00000      7.82622        -0.001548     -0.000000     -0.002071
      4.18579     -4.17165      5.83711         0.000827     -0.000139     -0.002648
      4.18579     -1.39110      5.83711         0.000827      0.000139     -0.002648
      5.59921      0.00000      3.87144         0.000914      0.000000     -0.002917
      4.19725      1.38632      1.90446         0.001951     -0.002134     -0.001310
      4.19725     -1.38632      1.90446         0.001951      0.002134     -0.001310
      2.79657     -2.78137     15.38608         0.000261      0.000000      0.000511
      4.18598      1.38777     13.41511        -0.001377      0.001074      0.003792
      4.18598     -1.38777     13.41511        -0.001377     -0.001074      0.003792
      5.62892      0.00000     11.44911        -0.001237     -0.000000      0.002866
      4.23524      1.30998      9.62893         0.000436     -0.002457     -0.000951
      4.23524     -1.30998      9.62893         0.000436      0.002457     -0.000951
      5.63769     -0.00000      7.80489        -0.000421     -0.000000     -0.005053
      1.39380     -1.39820      5.84969         0.001521     -0.002489     -0.003027
      1.39380     -4.16455      5.84969         0.001521      0.002489     -0.003027
      2.78930     -2.78137      3.87917        -0.000503     -0.000000     -0.000910
      1.39613     -1.39028      1.89962        -0.001905      0.000868     -0.000529
      1.39613     -4.17246      1.89962        -0.001905     -0.000868     -0.000529
      0.00232      0.00000     15.37631         0.000853      0.000000      0.002456
      1.39020     -1.39110     13.41615         0.000960     -0.000193      0.003829
      1.39020     -4.17164     13.41615         0.000960      0.000193      0.003829
      2.83636     -2.78137     11.43152        -0.001128     -0.000000      0.004176
      1.42871     -1.47023      9.62179         0.000088     -0.002703     -0.000562
      1.42871     -4.09252      9.62179         0.000088      0.002703     -0.000562
      2.86633     -2.78137      7.81856        -0.001072     -0.000000     -0.006979
      6.98572     -1.39629      5.83802        -0.000841      0.000826     -0.002811
      6.98572      1.39629      5.83802        -0.000841     -0.000826     -0.002811
      0.00336      0.00000      3.86654         0.000170      0.000000     -0.002900
      6.98942     -1.38689      1.90188         0.000535      0.000248      0.000202
      6.98942      1.38689      1.90188         0.000535     -0.000248      0.000202
      8.38756      0.00000     15.38425         0.000353      0.000000     -0.000800
      2.73261      0.00000     11.46881         0.000855      0.000000      0.001307
      2.71974      0.00000      7.78493         0.000074      0.000000     -0.000857
      2.78379      0.00000      3.86745        -0.000164     -0.000000      0.000284
      5.58505     -2.78137     15.37971         0.000713      0.000000     -0.000607
      8.31500     -0.00000     11.47101         0.000700      0.000000      0.001225
      8.31349     -0.00000      7.77938         0.000207      0.000000     -0.001025
      0.00125     -2.78137      3.87407         0.000057      0.000000     -0.000082
      2.79758      0.00000     15.38846         0.000096      0.000000     -0.000310
      5.51921     -2.78137     11.47886        -0.000020      0.000000      0.000722
      5.53059     -2.78137      7.78121         0.000578      0.000000     -0.000943
      5.59250     -2.78137      3.86926         0.000041      0.000000      0.000171
      8.05840     -2.78137      9.63808         0.000085      0.000000     -0.001027
      5.27236      0.00000      9.62420        -0.004322     -0.000000      0.000156
      2.46644     -2.78137      9.61695        -0.005742     -0.000000      0.004362
      5.59119      0.00000     13.41270        -0.000179     -0.000000     -0.000927
      2.80131     -2.78137      1.90581         0.000185     -0.000000      0.001518
      8.38268     -2.78137      5.84671        -0.000564     -0.000000      0.000657
      8.38619     -2.78137     13.40919         0.000433      0.000000      0.004367
      5.59473      0.00000      1.90245         0.002194      0.000000     -0.002132
      2.78908     -2.78137      5.84740         0.000100     -0.000000     -0.003927
      5.57276      0.00000      5.83886        -0.000061     -0.000000     -0.002753
      2.78028     -2.78137     13.40455        -0.000131     -0.000000      0.003479
      8.38202     -2.78137      1.89305         0.000500      0.000000     -0.001781
 -----------------------------------------------------------------------------------
    total drift:                               -0.004185     -0.000095     -0.003304
```

The levels, in eV, are:

```
on the mesh  k = 0.0000 0.5000 0.0000  highest filled 4.8942  lowest empty 7.6023
on the mesh  k = 0.0000 0.0000 0.0000  highest filled 4.6666  lowest empty 7.4819
at an edge   k = -0.2000 0.3333 0.0000  highest filled 4.8693  lowest empty 7.5097
at an edge   k = 0.0000 0.0000 0.0000  highest filled 4.6667  lowest empty 7.4822
```

The gap is 7.4819 − 4.8942 = 2.5877 eV.

At a target of 10.00 GPa the points were:

```
point 1
DAV:  15    -0.810314769887E+03   -0.31272E-07   -0.90068E-06  2416   0.308E-02
   1 F= -.81031477E+03 E0= -.81031477E+03  d E =-.148850E-19
  in kB      90.05114    90.62459    89.78822     0.00000     0.00000    -0.00912
  largest force 79.1 meV/Å
point 2
DAV:  11    -0.810203611588E+03    0.36973E-06   -0.18976E-05  2512   0.346E-02
   1 F= -.81020361E+03 E0= -.81020361E+03  d E =-.460547E-12
  in kB      95.32289    95.41979    95.31406    -0.00000     0.00000    -0.00608
  largest force 14.7 meV/Å
point 3
DAV:   9    -0.810196018872E+03    0.16984E-06   -0.24848E-06  1592   0.253E-02
   1 F= -.81019602E+03 E0= -.81019602E+03  d E =-.135989E-45
  in kB      95.82725    95.83884    95.89720    -0.00000     0.00000     0.00379
  largest force 12.5 meV/Å
point 4
DAV:   8    -0.810200464293E+03   -0.47258E-06   -0.10931E-05  2072   0.372E-02
   1 F= -.81020046E+03 E0= -.81020046E+03  d E =-.351413E-36
  in kB      95.62915    95.65113    95.75144    -0.00000     0.00000     0.00322
  largest force 9.7 meV/Å
point 5
DAV:   5    -0.810264847366E+03    0.46728E-06   -0.41196E-06  1768   0.261E-02
   1 F= -.81026485E+03 E0= -.81026485E+03  d E =-.103141E-17
  in kB      92.04356    92.10182    92.25419     0.00000     0.00000    -0.00514
  largest force 67.3 meV/Å
point 6
DAV:  14    -0.810206198933E+03    0.17267E-05   -0.61232E-06  2072   0.305E-02
   1 F= -.81020620E+03 E0= -.81020620E+03  d E =-.870730E-37
  in kB      95.21834    95.25808    95.24257    -0.00000     0.00000     0.00254
  largest force 5.5 meV/Å
```

The last point's cell, positions and forces are:

```
  volume of cell :      704.18
      direct lattice vectors                 reciprocal lattice vectors
     0.000000000 -5.515790087 -0.000000000     0.060099908 -0.181297690  0.000003657
     8.319480282  2.757895044 -0.000145139     0.120199816  0.000000000  0.000007313
    -0.000933644  0.000000000 15.345408378     0.000001137  0.000000000  0.065166073

 POSITION                                       TOTAL-FORCE (eV/Angst)
 -----------------------------------------------------------------------------------
      5.54293     -0.00000     15.27958        -0.000640      0.000000     -0.002971
      6.93102     -1.38910     13.31919        -0.000097      0.000392     -0.001216
      6.93102      1.38910     13.31919        -0.000097     -0.000392     -0.001216
      0.06500      0.00000     11.35766         0.000441      0.000000     -0.001561
      6.95298     -1.44456      9.56497        -0.000142      0.001300     -0.000209
      6.95298      1.44456      9.56497        -0.000142     -0.001300     -0.000209
      0.03186      0.00000      7.77324         0.001740      0.000000      0.003548
      4.14843     -4.13549      5.79515        -0.000415      0.000483      0.001131
      4.14843     -1.38030      5.79515        -0.000415     -0.000483      0.001131
      5.55181      0.00000      3.84308        -0.000472      0.000000      0.001665
      4.16215      1.37367      1.89147         0.000431     -0.000717      0.000186
      4.16215     -1.37367      1.89147         0.000431      0.000717      0.000186
      2.77387     -2.75790     15.27936         0.000237     -0.000000     -0.002614
      4.15075      1.37501     13.32248         0.001101     -0.000763     -0.001061
      4.15075     -1.37501     13.32248         0.001101      0.000763     -0.001061
      5.58438      0.00000     11.36673         0.001415      0.000000     -0.003166
      4.18999      1.30949      9.56235        -0.000551      0.001421     -0.000101
      4.18999     -1.30949      9.56235        -0.000551     -0.001421     -0.000101
      5.59188      0.00000      7.75368         0.000673      0.000000      0.002682
      1.38280     -1.38763      5.80839         0.000019      0.000735      0.001101
      1.38280     -4.12816      5.80839         0.000019     -0.000735      0.001101
      2.76496     -2.75790      3.85344         0.000419     -0.000000      0.000519
      1.38446     -1.37922      1.88573         0.001069     -0.001233      0.000134
      1.38446     -4.13657      1.88573         0.001069      0.001233      0.000134
      0.00126      0.00000     15.26767        -0.000084      0.000000     -0.000971
      1.37628     -1.37839     13.32449        -0.000120      0.000202     -0.001520
      1.37628     -4.13740     13.32449        -0.000120     -0.000202     -0.001520
      2.81385     -2.75790     11.35007         0.000862      0.000000     -0.003942
      1.40872     -1.44757      9.55485        -0.000808      0.001666      0.000173
      1.40872     -4.06822      9.55485        -0.000808     -0.001666      0.000173
      2.84281     -2.75790      7.76425         0.000264      0.000000      0.000797
      6.92645     -1.38488      5.79664         0.000872     -0.000343      0.000861
      6.92645      1.38488      5.79664         0.000872      0.000343      0.000861
      0.00434     -0.00000      3.84027         0.000024      0.000000      0.004250
      6.92808     -1.37410      1.88849        -0.000047     -0.000671     -0.000254
      6.92808      1.37410      1.88849        -0.000047      0.000671     -0.000254
      8.31700     -0.00000     15.27818        -0.000424      0.000000     -0.001255
      2.71217     -0.00000     11.38862        -0.000512     -0.000000     -0.001643
      2.70051     -0.00000      7.73235         0.000216      0.000000      0.001435
      2.76012     -0.00000      3.83999        -0.000083      0.000000      0.001187
      5.53644     -2.75790     15.27274         0.000095      0.000000     -0.000970
      8.24733     -0.00000     11.38958         0.000750      0.000000     -0.001550
      8.24547      0.00000      7.72675         0.000258      0.000000      0.001513
      0.00115     -2.75790      3.84670        -0.000570      0.000000      0.001081
      2.77356     -0.00000     15.28163        -0.000272     -0.000000     -0.001145
      5.47498     -2.75790     11.39753         0.001099      0.000000     -0.001333
      5.48719     -2.75790      7.72847         0.000881      0.000000      0.000615
      5.54603     -2.75790      3.84316        -0.000064      0.000000      0.001112
      7.99528     -2.75790      9.57081         0.000779      0.000000     -0.000390
      5.23067     -0.00000      9.55852         0.000715      0.000000      0.001170
      2.45018     -2.75790      9.55022        -0.000394      0.000000      0.000630
      5.54559      0.00000     13.32084        -0.000934     -0.000000      0.001057
      2.77863     -2.75790      1.89490        -0.002863     -0.000000      0.001455
      8.31462     -2.75790      5.80589         0.000225      0.000000      0.000854
      8.31475     -2.75790     13.31478        -0.000118      0.000000      0.000569
      5.54653     -0.00000      1.88937        -0.005441     -0.000000      0.000287
      2.76611     -2.75790      5.80781         0.000365      0.000000     -0.000030
      5.52600      0.00000      5.79833         0.000426     -0.000000     -0.000785
      2.75603     -2.75790     13.31227         0.000007      0.000000      0.000054
      8.30935     -2.75790      1.87795        -0.001648     -0.000000     -0.000599
 -----------------------------------------------------------------------------------
    total drift:                                0.004435      0.000113      0.000960
```

The levels, in eV, are:

```
on the mesh  k = 0.0000 0.5000 0.0000  highest filled 5.1572  lowest empty 7.9151
on the mesh  k = 0.0000 0.0000 0.0000  highest filled 4.9199  lowest empty 7.7615
at an edge   k = -0.2000 0.3333 0.0000  highest filled 5.1313  lowest empty 7.8024
at an edge   k = 0.0000 0.0000 0.0000  highest filled 4.9198  lowest empty 7.7614
```

The gap is 7.7614 − 5.1572 = 2.6042 eV.

Together, the points are:

| pressure (GPa) | volume (Å³/atom) | energy (meV/atom) | a, b, c (Å) | space group | gap (eV) | K–O (Å) | Nb–O (Å) | Sb–O (Å) | Ta–O (Å) | V–O (Å) |
| --- | --- | --- | --- | --- | --- | --- | --- | --- | --- | --- |
| 0.000 | 12.353 | 0.00 | 16.9462, 5.6171, 15.5732 | Cm | 2.562 | 2.7966 | 1.9922 | 1.9879 | 1.9894 | 1.8479 |
| 1.983 | 12.215 | 0.82 | 16.8776, 5.5945, 15.5237 | Cm | 2.573 | 2.7861 | 1.9850 | 1.9797 | 1.9827 | 1.8429 |
| 5.015 | 12.021 | 4.98 | 16.7817, 5.5627, 15.4526 | Cm | 2.588 | 2.7712 | 1.9748 | 1.9683 | 1.9734 | 1.8356 |
| 9.976 | 11.736 | 18.16 | 16.6390, 5.5158, 15.3454 | Cm | 2.604 | 2.7489 | 1.9596 | 1.9513 | 1.9591 | 1.8251 |

By 9.98 GPa the crystal's lengths have changed by -1.69% on average, and its mean bond lengths by -1.71% for K–O, -1.64% for Nb–O, -1.84% for Sb–O, -1.52% for Ta–O and -1.24% for V–O. The columns of bonds follow the same pairs of atoms at every pressure, those that at rest are within 1.2 times an atom's nearest distance and under 1 Å longer than the sum of the covalent radii, or else under 1.1 times that sum, counting only a cation's distances to anions, and leaving out any over 1.4 times the shortest of its kind.

The Birch–Murnaghan equation of third order is P = (3K/2)(x⁷ − x⁵)[1 + (3/4)(K′ − 4)(x² − 1)], with x = (V₀/V)^(1/3). With V₀ held at 12.353 Å³/atom, a fit to 4 points gives K = 172.1 ± 0.9 GPa and K′ = 4.83 ± 0.23, where the error bars are the standard errors of the fit. It returns the pressures 0.000 1.995 5.007 9.978 GPa, and misses none by more than 0.012. A single crystal under pressure has the same stress everywhere, so K should equal Reuss's bound from the elastic tensor, which is 172.3 GPa.

The parabola through the three points nearest to zero pressure gives the gap a slope of +5.94 ± 0.03 meV/GPa. Against the logarithm of the volume the slope, which is the gap's deformation potential, is -1.02 ± 0.04 eV. The error bar is the largest change as further points join the fit.

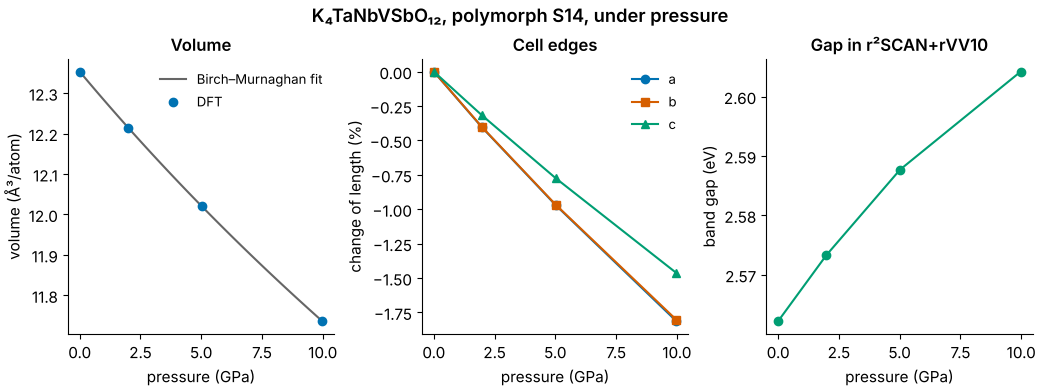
The volume of polymorph S14 against pressure (left), and the change in its cell's edges (middle) and its gap in DFT (right). That is the conventional Cm cell of these runs, whose a, b and c at rest are 16.95, 5.62 and 15.57 Å. At 9.98 GPa the volume is 5.0% smaller than at rest.

### As a strained film

The (0 0 1) planes are the lattice's most widely spaced, with the normal (0.00, 0.00, 1.00), and are the one orientation tried for a film. That plane is stretched or squeezed equally in all directions, as a substrate would hold it, with a positive misfit for a stretch, while the atoms, the thickness and the tilt of the cell's third axis relax. The cell is bulk crystal, with no surface or interface.

At a misfit of -2.0% the points were:

```
point 1
DAV:  16    -0.810550014436E+03   -0.25866E-07   -0.11804E-05  2528   0.385E-02
   1 F= -.81055001E+03 E0= -.81055001E+03  d E =-.103188E-50
  in kB      79.71664    81.60356    -6.24157     0.00000     0.00000     0.03615
  largest force 69.7 meV/Å
point 2
DAV:   9    -0.810552025078E+03   -0.23603E-05   -0.17142E-05  2640   0.381E-02
   1 F= -.81055203E+03 E0= -.81055203E+03  d E =-.250002E-28
  in kB      80.16994    81.88608    -4.34195     0.00000     0.00000    -0.03270
  largest force 22.4 meV/Å
point 3
DAV:   9    -0.810552075344E+03    0.13117E-05   -0.55447E-06  2136   0.326E-02
   1 F= -.81055208E+03 E0= -.81055208E+03  d E =-.131936E-18
  in kB      79.85196    81.56726    -4.33730     0.00000     0.00000    -0.02182
  largest force 17.4 meV/Å
point 4
DAV:   8    -0.810552147947E+03   -0.12238E-07   -0.80387E-06  2168   0.350E-02
   1 F= -.81055215E+03 E0= -.81055215E+03  d E =-.233650E-14
  in kB      79.81316    81.52801    -4.37489     0.00000     0.00000    -0.00953
  largest force 12.7 meV/Å
point 5
DAV:  15    -0.810528583538E+03    0.75369E-06   -0.87368E-06  2352   0.363E-02
   1 F= -.81052858E+03 E0= -.81052858E+03  d E =-.336115E-14
  in kB      79.37543    80.93164    -2.03283     0.00000     0.00000     0.16968
  largest force 141.3 meV/Å
point 6
DAV:  14    -0.810552117706E+03    0.62981E-07   -0.11530E-05  2432   0.358E-02
   1 F= -.81055212E+03 E0= -.81055212E+03  d E =-.886876E-69
  in kB      79.78248    81.49259    -4.49213     0.00000     0.00000    -0.00308
  largest force 16.0 meV/Å
point 7
DAV:  10    -0.810551672067E+03    0.31690E-06   -0.18898E-05  2520   0.390E-02
   1 F= -.81055167E+03 E0= -.81055167E+03  d E =-.215938E-18
  in kB      79.84445    81.50140    -4.34660     0.00000     0.00000    -0.00241
  largest force 62.0 meV/Å
point 8
DAV:   9    -0.810552127601E+03    0.27413E-05   -0.25408E-05  2712   0.477E-02
   1 F= -.81055213E+03 E0= -.81055213E+03  d E =-.922167E-17
  in kB      79.85958    81.54411    -4.34847     0.00000     0.00000    -0.00207
  largest force 10.7 meV/Å
point 9
DAV:   9    -0.810552101878E+03    0.23027E-06   -0.92530E-06  2192   0.315E-02
   1 F= -.81055210E+03 E0= -.81055210E+03  d E =-.438234E-16
  in kB      79.92556    81.58960    -4.17602     0.00000     0.00000     0.00631
  largest force 50.6 meV/Å
point 10
DAV:   7    -0.810552200384E+03   -0.27718E-05   -0.23724E-05  2600   0.412E-02
   1 F= -.81055220E+03 E0= -.81055220E+03  d E =-.277500E-15
  in kB      79.91297    81.59469    -4.22531     0.00000     0.00000     0.01969
  largest force 16.9 meV/Å
```

The last point's cell, positions and forces are:

```
  volume of cell :      718.30
      direct lattice vectors                 reciprocal lattice vectors
     0.000000000 -5.504737400  0.000000000     0.060214543 -0.181661708  0.000006925
     8.303641898  2.752368700 -0.000602843     0.120429086  0.000000000  0.000013849
    -0.001807128 -0.000000000 15.714524014     0.000004620  0.000000000  0.063635399

 POSITION                                       TOTAL-FORCE (eV/Angst)
 -----------------------------------------------------------------------------------
      5.52721      0.00000     15.64563        -0.001378      0.000000      0.004409
      6.91472     -1.38430     13.64337        -0.001639      0.000038     -0.001349
      6.91472      1.38430     13.64337        -0.001639     -0.000038     -0.001349
      0.03566     -0.00000     11.64041         0.002684      0.000000     -0.001148
      6.95881     -1.43854      9.79006        -0.002848      0.001173     -0.001792
      6.95881      1.43854      9.79006        -0.002848     -0.001173     -0.001792
      0.01650     -0.00000      7.94376         0.002638      0.000000      0.006069
      4.13841     -4.12450      5.93111        -0.001685      0.000698     -0.000348
      4.13841     -1.38024      5.93111        -0.001685     -0.000698     -0.000348
      5.53380     -0.00000      3.93747        -0.000623     -0.000000      0.002482
      4.15223      1.37145      1.93214         0.000102     -0.000291      0.001016
      4.15223     -1.37145      1.93214         0.000102      0.000291      0.001016
      2.76427     -2.75237     15.64178         0.000567      0.000000      0.001644
      4.14157      1.37329     13.64464         0.000553     -0.001397     -0.003041
      4.14157     -1.37329     13.64464         0.000553      0.001397     -0.003041
      5.55622     -0.00000     11.64444         0.005207     -0.000000      0.004748
      4.19851      1.31071      9.78973        -0.002156      0.000698     -0.003611
      4.19851     -1.31071      9.78973        -0.002156     -0.000698     -0.003611
      5.56289     -0.00000      7.92325         0.003646     -0.000000      0.004670
      1.37904     -1.38310      5.93680        -0.002259      0.001750     -0.001490
      1.37904     -4.12164      5.93680        -0.002259     -0.001750     -0.001490
      2.75954     -2.75237      3.93636        -0.001889      0.000000      0.002631
      1.38168     -1.37717      1.92834         0.002068     -0.002125     -0.001483
      1.38168     -4.12757      1.92834         0.002068      0.002125     -0.001483
      8.30057     -2.75237     15.64516        -0.000453     -0.000000      0.002782
      1.37029     -1.37329     13.64641        -0.002689      0.000953     -0.000274
      1.37029     -4.13145     13.64641        -0.002689     -0.000953     -0.000274
      2.79097     -2.75237     11.63678         0.001725      0.000000     -0.000408
      1.42224     -1.43966      9.78984        -0.001374      0.000482     -0.001184
      1.42224     -4.06508      9.78984        -0.001374     -0.000482     -0.001184
      2.80706     -2.75237      7.94340         0.002591      0.000000      0.001712
      6.91312     -1.38076      5.92785         0.001340     -0.001592     -0.002504
      6.91312      1.38076      5.92785         0.001340      0.001592     -0.002504
      0.00060     -0.00000      3.92164         0.001170     -0.000000      0.001927
      6.91189     -1.36988      1.93180        -0.000061      0.000654      0.001253
      6.91189      1.36988      1.93180        -0.000061     -0.000654      0.001253
      8.29837     -0.00000     15.65040        -0.000271      0.000000      0.006536
      2.71114     -0.00000     11.66564        -0.000929     -0.000000     -0.000819
      2.70234      0.00000      7.91718        -0.003258      0.000000      0.005695
      2.75441      0.00000      3.93029         0.003662      0.000000      0.004373
      5.52422     -2.75237     15.64443         0.001142     -0.000000      0.004890
      8.23614      0.00000     11.66658        -0.000936     -0.000000      0.003330
      8.23833     -0.00000      7.91146         0.001639      0.000000      0.002623
      8.30072      0.00000      3.93788         0.002561     -0.000000      0.004521
      2.76340      0.00000     15.65188         0.001901     -0.000000      0.007667
      5.46942     -2.75237     11.67283        -0.004227     -0.000000     -0.001264
      5.47989     -2.75237      7.91417        -0.001311     -0.000000      0.001840
      5.53370     -2.75237      3.93448         0.000762      0.000000      0.003112
      8.00163     -2.75237      9.80865         0.009933     -0.000000     -0.002806
      5.23973      0.00000      9.79447         0.013783     -0.000000     -0.009831
      2.46425     -2.75237      9.78237         0.009460     -0.000000     -0.001620
      5.53157     -0.00000     13.65310        -0.001611     -0.000000     -0.005832
      2.76985     -2.75237      1.93879        -0.015069     -0.000000     -0.001787
      8.29715     -2.75237      5.95045        -0.002881      0.000000     -0.007722
      8.29574     -2.75237     13.65126        -0.001136      0.000000      0.000681
      5.53304     -0.00000      1.93735         0.001572      0.000000     -0.006812
      2.75927     -2.75237      5.93651        -0.002385     -0.000000     -0.010457
      5.51462     -0.00000      5.93672        -0.000883     -0.000000     -0.001992
      2.74839     -2.75237     13.64053        -0.000864     -0.000000      0.003197
      8.29091     -2.75237      1.93510        -0.005243     -0.000000      0.000574
 -----------------------------------------------------------------------------------
    total drift:                               -0.007353      0.000114      0.034517
```

The levels, in eV, are:

```
on the mesh  k = 0.0000 0.5000 0.0000  highest filled 4.9651  lowest empty 7.4777
on the mesh  k = 0.0000 0.0000 0.0000  highest filled 4.7569  lowest empty 7.3588
at an edge   k = -0.2000 0.3333 0.0000  highest filled 4.9406  lowest empty 7.3922
at an edge   k = 0.0000 0.0000 0.0000  highest filled 4.7568  lowest empty 7.3590
```

The gap is 7.3588 − 4.9651 = 2.3937 eV.

At a misfit of +2.0% the points were:

```
point 1
DAV:  15    -0.810650176083E+03   -0.28230E-06   -0.79052E-06  2416   0.321E-02
   1 F= -.81065018E+03 E0= -.81065018E+03  d E =-.197768E-21
  in kB     -68.96870   -70.17559    -2.84750     0.00000     0.00000    -0.02834
  largest force 70.1 meV/Å
point 2
DAV:   9    -0.810651982607E+03   -0.86623E-06   -0.20397E-05  2904   0.440E-02
   1 F= -.81065198E+03 E0= -.81065198E+03  d E =-.888273E-17
  in kB     -68.92384   -69.98665    -3.96232     0.00000     0.00000     0.02567
  largest force 24.7 meV/Å
point 3
DAV:   8    -0.810651962596E+03   -0.81363E-06   -0.21696E-05  3104   0.491E-02
   1 F= -.81065196E+03 E0= -.81065196E+03  d E =-.941385E-13
  in kB     -68.70649   -69.73638    -4.25649     0.00000     0.00000     0.00307
  largest force 14.9 meV/Å
point 4
DAV:   7    -0.810651996902E+03    0.32371E-07   -0.78551E-06  2200   0.347E-02
   1 F= -.81065200E+03 E0= -.81065200E+03  d E =-.143849E-11
  in kB     -68.68260   -69.69747    -4.28840     0.00000     0.00000    -0.00138
  largest force 11.9 meV/Å
point 5
DAV:  15    -0.810603438728E+03   -0.13382E-06   -0.15223E-05  2840   0.368E-02
   1 F= -.81060344E+03 E0= -.81060344E+03  d E =-.458143E-60
  in kB     -63.63403   -64.49281    -3.64314     0.00000     0.00000    -0.04803
  largest force 452.5 meV/Å
point 6
DAV:  14    -0.810652090243E+03   -0.29694E-05   -0.29054E-05  3408   0.496E-02
   1 F= -.81065209E+03 E0= -.81065209E+03  d E =-.389479E-57
  in kB     -68.54578   -69.55624    -4.05698     0.00000     0.00000    -0.00271
  largest force 14.4 meV/Å
point 7
DAV:  13    -0.810641451444E+03   -0.14305E-05   -0.17261E-05  2832   0.416E-02
   1 F= -.81064145E+03 E0= -.81064145E+03  d E =-.296147E-55
  in kB     -67.68392   -68.65508    -3.39686     0.00000     0.00000    -0.00486
  largest force 197.1 meV/Å
point 8
DAV:  13    -0.810651817105E+03   -0.62159E-06   -0.85233E-06  2368   0.290E-02
   1 F= -.81065182E+03 E0= -.81065182E+03  d E =-.103843E-52
  in kB     -68.46027   -69.47696    -4.13100     0.00000     0.00000    -0.00563
  largest force 23.8 meV/Å
point 9
DAV:   7    -0.810651952102E+03    0.74298E-06   -0.14315E-05  2656   0.402E-02
   1 F= -.81065195E+03 E0= -.81065195E+03  d E =-.840526E-52
  in kB     -68.52631   -69.52959    -4.12046     0.00000     0.00000    -0.00213
  largest force 20.4 meV/Å
point 10
DAV:  13    -0.810649244876E+03   -0.41019E-06   -0.67220E-06  2128   0.315E-02
   1 F= -.81064924E+03 E0= -.81064924E+03  d E =-.148226E-50
  in kB     -69.18745   -70.18000    -4.60915     0.00000     0.00000     0.03986
  largest force 42.6 meV/Å
point 11
DAV:  11    -0.810652019177E+03    0.89603E-07   -0.16885E-05  2776   0.452E-02
   1 F= -.81065202E+03 E0= -.81065202E+03  d E =-.193175E-49
  in kB     -68.79360   -69.79691    -4.20110     0.00000     0.00000     0.00718
  largest force 14.7 meV/Å
```

The last point's cell, positions and forces are:

```
  volume of cell :      764.50
      direct lattice vectors                 reciprocal lattice vectors
    -0.000000000 -5.729420600  0.000000000     0.057853188 -0.174537719  0.000002562
     8.642566099  2.864710300  0.000005487     0.115706376  0.000000000  0.000005124
    -0.000683734 -0.000000000 15.439156706    -0.000000041  0.000000000  0.064770377

 POSITION                                       TOTAL-FORCE (eV/Angst)
 -----------------------------------------------------------------------------------
      5.76416      0.00000     15.36989         0.000461      0.000000     -0.000084
      7.20310     -1.44110     13.39361        -0.000578     -0.001307     -0.000200
      7.20310      1.44110     13.39361        -0.000578      0.001307     -0.000200
      0.09936     -0.00000     11.41814        -0.001552      0.000000      0.000224
      7.23488     -1.54905      9.63124        -0.002810      0.001066     -0.001284
      7.23488      1.54905      9.63124        -0.002810     -0.001066     -0.001284
      0.03535      0.00000      7.82956        -0.003132      0.000000      0.002682
      4.32552      1.42499      5.83543        -0.000065     -0.000021     -0.000334
      4.32552     -1.42499      5.83543        -0.000065      0.000021     -0.000334
      5.78054     -0.00000      3.87192         0.001313      0.000000      0.001213
      4.32390      1.43005      1.90324         0.000474      0.000903     -0.000399
      4.32390     -1.43005      1.90324         0.000474     -0.000903     -0.000399
      2.88442     -2.86471     15.37369         0.001951      0.000000      0.000609
      4.31374      1.42763     13.40020         0.002247     -0.001368      0.000887
      4.31374     -1.42763     13.40020         0.002247      0.001368      0.000887
      5.80492     -0.00000     11.43884         0.002843      0.000000     -0.001093
      4.37605      1.30803      9.61945         0.004487      0.003230      0.000267
      4.37605     -1.30803      9.61945         0.004487     -0.003230      0.000267
      5.82336     -0.00000      7.79772         0.005087      0.000000      0.000227
      1.43829     -1.43914      5.85149         0.000008     -0.000897     -0.000794
      1.43829     -4.29028      5.85149         0.000008      0.000897     -0.000794
      2.88471     -2.86471      3.87910         0.000986      0.000000     -0.000701
      1.43966     -1.43080      1.89962         0.000746     -0.000187      0.000629
      1.43966     -4.29862      1.89962         0.000746      0.000187      0.000629
      0.01736     -0.00000     15.35886         0.000332      0.000000      0.000547
      1.44666     -1.44064     13.39935        -0.000511     -0.000035      0.000712
      1.44666     -4.28878     13.39935        -0.000511      0.000035      0.000712
      2.93630     -2.86471     11.41603         0.003093     -0.000000      0.000975
      1.48186     -1.55574      9.60767        -0.000118      0.001487     -0.001796
      1.48186     -4.17368      9.60767        -0.000118     -0.001487     -0.001796
      2.98684     -2.86471      7.81812         0.003902      0.000000      0.001710
      7.20076     -1.44545      5.83753         0.001433     -0.004380      0.001441
      7.20076      1.44545      5.83753         0.001433      0.004380      0.001441
      0.00783     -0.00000      3.86364        -0.000474      0.000000      0.001373
      7.21071     -1.43436      1.89861         0.000005     -0.000477     -0.000681
      7.21071      1.43436      1.89861         0.000005      0.000477     -0.000681
      8.63458      0.00000     15.36817        -0.001209     -0.000000     -0.000010
      2.79827     -0.00000     11.46214        -0.001431      0.000000      0.001915
      2.77425     -0.00000      7.76986        -0.000778      0.000000     -0.001475
      2.85972     -0.00000      3.86568         0.000463      0.000000     -0.000279
      5.75581     -2.86471     15.36586         0.001474      0.000000     -0.001177
      8.54621     -0.00000     11.47059        -0.005154      0.000000      0.000711
      8.54334      0.00000      7.76233        -0.000999      0.000000     -0.000360
      0.00291     -2.86471      3.87470         0.002339     -0.000000     -0.000724
      2.88293      0.00000     15.37836         0.000876      0.000000      0.000179
      5.66536     -2.86471     11.48145        -0.000916      0.000000     -0.001526
      5.67794     -2.86471      7.76902        -0.000120      0.000000      0.001203
      5.75692     -2.86471      3.85833         0.001163      0.000000     -0.000721
      8.26071     -2.86471      9.63014        -0.001544      0.000000      0.001290
      5.40156      0.00000      9.61632        -0.014098      0.000000     -0.004293
      2.50785     -2.86471      9.60619        -0.006510      0.000000      0.002342
      5.74014      0.00000     13.39534         0.000233      0.000000     -0.001647
      2.88206     -2.86471      1.90091         0.003674     -0.000000      0.000643
      8.60146     -2.86471      5.84594        -0.000258      0.000000      0.000422
      8.63130     -2.86471     13.39145        -0.002487      0.000000     -0.000704
      5.76670     -0.00000      1.90107         0.001443      0.000000     -0.000033
      2.85630     -2.86471      5.84796        -0.008082      0.000000     -0.000654
      5.71631      0.00000      5.83996         0.004115      0.000000      0.000311
      2.85367     -2.86471     13.38625         0.000756      0.000000      0.001043
      8.63896     -2.86471      1.89369         0.001602     -0.000000     -0.001036
 -----------------------------------------------------------------------------------
    total drift:                               -0.003596     -0.000289     -0.002046
```

The levels, in eV, are:

```
on the mesh  k = 0.0000 0.5000 0.0000  highest filled 4.2920  lowest empty 7.0248
on the mesh  k = 0.0000 0.0000 0.0000  highest filled 4.0505  lowest empty 6.9202
at an edge   k = -0.2000 0.3333 0.0000  highest filled 4.2345  lowest empty 6.9579
at an edge   k = 0.0000 0.0000 0.0000  highest filled 4.0504  lowest empty 6.9204
```

The gap is 6.9202 − 4.2920 = 2.6282 eV.

The stress that the unstrained cell keeps does work on any strain, which would favour one sign. So the strain energy is the energy less V₀ σ₀:ε, where ε is the whole strain of the relaxed cell. Together, the points are:

| misfit (%) | energy (meV/atom) | strain energy (meV/atom) | from the elastic tensor (meV/atom) | mean tension in the plane (GPa) | strain along the normal (%) | space group | gap (eV) |
| --- | --- | --- | --- | --- | --- | --- | --- |
| -2.0 | 12.39 | 12.47 | 11.53 | -8.522 | 0.91 | Cm | 2.394 |
| 0.0 | 0.00 | 0.00 | 0.00 | 0.000 | 0.00 | Cm | 2.562 |
| 2.0 | 10.73 | 10.65 | 11.53 | 6.508 | -0.86 | Cm | 2.628 |

The elastic tensor gives this plane a biaxial modulus M of 373.9 GPa, an energy of M e² per volume, and a strain along the normal of -0.44 e. The strain energies depart from that as the response stops being linear.

A strain can split a band edge or change which band it is, so the gap's slope is given for each side, from the unstrained point and the nearest other. For each 1% by which the misfit rises it is +84 meV when squeezed and +33 meV when stretched.

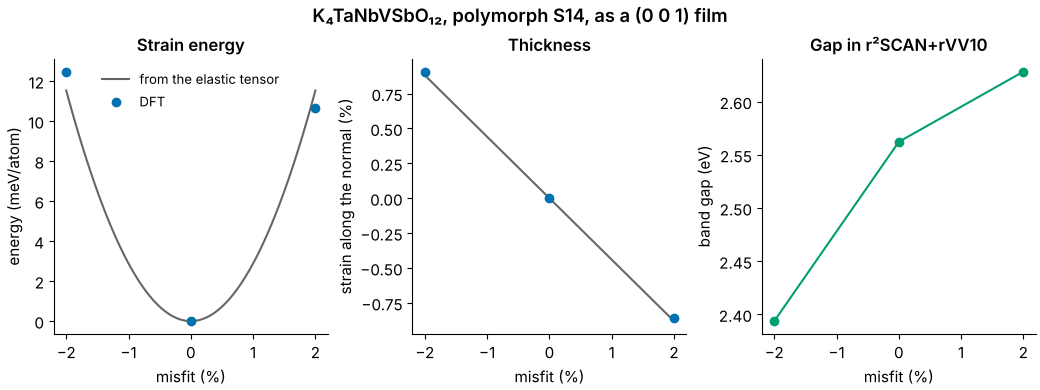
The strain energy of polymorph S14 when its (0 0 1) plane is stretched or squeezed equally in all directions (left), and its strain along the normal (middle) and its gap in DFT (right). The grey lines are what the elastic tensor predicts.

### How far to trust it

The error bars are those of the fits, and leave out the functional's error and the effect of temperature. These runs follow this polymorph alone, in its own cell and symmetry, so they would miss most transitions. These gaps are those of r²SCAN+rVV10, which are usually too small, so their changes mean more than their sizes.

## Vibrations at the zone centre, in DFT: polymorph S14 of K4TaNbVSbO12

The state of this polymorph that was run is S39.

### The relaxed cell

Frequencies are curvatures of the energy at its minimum, and a low one moves a lot with a small error in the structure. So the cell and the atoms were relaxed again with the settings that give the forces: r²SCAN+rVV10 in our DFT code, with projector-augmented waves up to 500 eV and a mesh of 5×3×2 k-points through Γ. All the runs here are without spin polarisation or spin–orbit coupling. Our DFT code's steps follow, between which the energy can also shift slightly as the basis follows the cell. The aim was forces under 0.004 eV/Å and stresses under 0.01 GPa.

| Step | Energy above the lowest (meV/atom) | Largest force component (eV/Å) | Pressure (GPa) |
| --- | --- | --- | --- |
| 1 | 0.023 | 0.0568 | -0.257 |
| 2 | 0.006 | 0.0221 | -0.110 |
| 3 | 0.001 | 0.0138 | 0.011 |
| 4 | 0.000 | 0.0044 | 0.002 |
| 5 | 0.000 | 0.0034 | 0.000 |

The volume went from 12.353 to 12.335 Å³ per atom. The total energy at rest is -1846.1271 eV per atom, which compares only with runs of the same build and settings. The space group is Cm and the point group m. The gap on this mesh is 2.60 eV. The primitive cell that it returned, averaged over that symmetry, has these vectors, as rows in Å. They fix the Cartesian axes x, y and z of every tensor below:

```
  0.0000   -5.6141    0.0000
 -8.4691    2.8071    0.0000
  0.0007    0.0000  -15.5664
```

The conventional cell, to whose axes a, b and c the modes' labels refer, is:

```
-16.9382    0.0000    0.0000
  0.0000    5.6141    0.0000
  0.0007    0.0000  -15.5664
```

| Atom | Fractional coordinates in the primitive cell |
| --- | --- |
| O1 | 0.66680 0.33361 0.00429 |
| O2 | 0.83505 0.16681 0.13191 |
| O3 | 0.33175 0.16681 0.13191 |
| O4 | 0.99627 0.99254 0.25962 |
| O5 | 0.84684 0.16224 0.37664 |
| O6 | 0.31540 0.16224 0.37664 |
| O7 | 0.99845 0.99690 0.49371 |
| O8 | 0.50050 0.50090 0.62237 |
| O9 | 0.00040 0.50090 0.62237 |
| O10 | 0.66631 0.33261 0.74946 |
| O11 | 0.50071 0.49988 0.87678 |
| O12 | 0.99917 0.49988 0.87678 |
| O13 | 0.33341 0.66683 0.00420 |
| O14 | 0.50091 0.50116 0.13169 |
| O15 | 0.00025 0.50116 0.13169 |
| O16 | 0.66476 0.32951 0.25874 |
| O17 | 0.51362 0.49384 0.37691 |
| O18 | 0.98022 0.49384 0.37691 |
| O19 | 0.66422 0.32844 0.49529 |
| O20 | 0.16820 0.83387 0.62162 |
| O21 | 0.66567 0.83387 0.62162 |
| O22 | 0.33368 0.66736 0.74904 |
| O23 | 0.16670 0.83379 0.87702 |
| O24 | 0.66709 0.83379 0.87702 |
| O25 | 0.99968 0.99937 0.00476 |
| O26 | 0.16720 0.83401 0.13167 |
| O27 | 0.66681 0.83401 0.13167 |
| O28 | 0.33105 0.66209 0.25990 |
| O29 | 0.18068 0.82843 0.37730 |
| O30 | 0.64775 0.82843 0.37730 |
| O31 | 0.32932 0.65865 0.49428 |
| O32 | 0.83473 0.16747 0.62230 |
| O33 | 0.33274 0.16747 0.62230 |
| O34 | 0.99989 0.99978 0.74993 |
| O35 | 0.83293 0.16693 0.87694 |
| O36 | 0.33400 0.16693 0.87694 |
| K1 | 0.50024 0.00047 0.00433 |
| K2 | 0.83730 0.67461 0.25751 |
| K3 | 0.83817 0.67634 0.49659 |
| K4 | 0.83417 0.66833 0.74987 |
| K5 | 0.16720 0.33441 0.00460 |
| K6 | 0.50461 0.00922 0.25726 |
| K7 | 0.50468 0.00937 0.49694 |
| K8 | 0.49993 0.99985 0.74938 |
| K9 | 0.83321 0.66641 0.00403 |
| K10 | 0.17116 0.34233 0.25674 |
| K11 | 0.17060 0.34120 0.49679 |
| K12 | 0.16688 0.33376 0.74983 |
| V1 | 0.02009 0.04019 0.37620 |
| V2 | 0.68596 0.37193 0.37727 |
| V3 | 0.35323 0.70645 0.37770 |
| Nb1 | 0.66692 0.33385 0.13194 |
| Nb2 | 0.33319 0.66638 0.87683 |
| Nb3 | 0.00073 0.00146 0.62173 |
| Sb1 | 0.00025 0.00051 0.13193 |
| Sb2 | 0.66662 0.33324 0.87690 |
| Sb3 | 0.33388 0.66775 0.62185 |
| Ta1 | 0.66808 0.33616 0.62229 |
| Ta2 | 0.33434 0.66868 0.13251 |
| Ta3 | 0.00055 0.00109 0.87737 |

### Displaced cells and force constants

Each atom that symmetry doesn't relate to an earlier one was moved by 0.015 Å, in as many directions as its site's symmetry needs, and in both senses unless symmetry turns one into the other. That takes 216 cells, where there would be 360 without symmetry. Our DFT code returned these energies in eV (at zero smearing) and forces along x, y and z in eV/Å, with the shifts in Å:

```
at rest; energy -110767.628816
O1 0.00022 -0.00001 -0.00005
O2 0.00040 -0.00011 0.00024
O3 0.00043 0.00008 0.00024
O4 0.00026 0.00000 0.00066
O5 0.00014 -0.00028 0.00014
O6 0.00014 0.00028 0.00014
O7 0.00013 0.00000 -0.00100
O8 0.00025 -0.00009 -0.00057
O9 0.00023 0.00012 -0.00057
O10 0.00016 -0.00001 -0.00108
O11 0.00038 -0.00018 -0.00027
O12 0.00040 0.00014 -0.00026
O13 0.00023 0.00000 -0.00098
O14 0.00056 -0.00041 0.00003
O15 0.00056 0.00041 0.00003
O16 0.00028 0.00000 -0.00033
O17 0.00012 -0.00027 0.00009
O18 0.00012 0.00028 0.00009
O19 0.00024 0.00000 -0.00108
O20 0.00034 -0.00014 -0.00067
O21 0.00036 0.00010 -0.00067
O22 0.00021 0.00000 -0.00163
O23 0.00068 -0.00045 -0.00025
O24 0.00067 0.00045 -0.00025
O25 0.00019 0.00000 0.00030
O26 0.00048 -0.00031 0.00015
O27 0.00046 0.00033 0.00015
O28 0.00000 0.00001 -0.00028
O29 -0.00019 -0.00030 0.00018
O30 -0.00019 0.00030 0.00019
O31 0.00019 0.00000 -0.00025
O32 0.00025 -0.00016 -0.00039
O33 0.00025 0.00015 -0.00039
O34 0.00018 0.00000 -0.00208
O35 0.00049 -0.00027 -0.00021
O36 0.00047 0.00029 -0.00021
K1 -0.00008 0.00000 -0.00010
K2 0.00003 0.00000 -0.00033
K3 -0.00004 0.00000 0.00015
K4 0.00002 0.00000 0.00037
K5 -0.00005 0.00000 -0.00007
K6 -0.00010 0.00000 -0.00027
K7 -0.00009 0.00000 0.00009
K8 -0.00007 0.00000 0.00046
K9 -0.00008 0.00000 0.00003
K10 -0.00024 0.00000 -0.00019
K11 -0.00014 0.00000 0.00016
K12 -0.00007 0.00000 0.00036
V1 0.00006 0.00000 -0.00062
V2 -0.00071 0.00000 0.00048
V3 0.00047 0.00000 -0.00036
Nb1 -0.00134 0.00004 -0.00054
Nb2 -0.00152 0.00004 0.00240
Nb3 -0.00087 0.00004 0.00340
Sb1 -0.00107 0.00000 -0.00177
Sb2 -0.00100 0.00001 0.00083
Sb3 -0.00053 0.00000 0.00240
Ta1 -0.00043 -0.00003 0.00258
Ta2 -0.00091 -0.00004 0.00036
Ta3 -0.00132 -0.00004 0.00107

O1 moved by -0.01424 0.00472 0.00000; energy -110767.628114
O1 0.08888 -0.02848 -0.00001
O2 -0.00617 0.00914 0.01600
O3 -0.00035 -0.00514 0.00853
O4 -0.00129 0.00041 0.00381
O5 0.00037 -0.00048 0.00041
O6 0.00040 0.00052 0.00035
O7 -0.00018 0.00001 -0.00075
O8 0.00085 -0.00053 -0.00031
O9 0.00081 0.00055 -0.00032
O10 0.00174 -0.00022 -0.00114
O11 -0.00970 0.01272 0.01644
O12 -0.00200 -0.00686 0.00830
O13 -0.00291 0.00054 -0.00148
O14 -0.00704 0.01030 -0.01681
O15 -0.00018 -0.00554 -0.00870
O16 0.00020 0.00026 0.00000
O17 0.00053 -0.00061 -0.00003
O18 0.00051 0.00055 0.00000
O19 0.00055 -0.00001 -0.00120
O20 -0.00077 0.00066 -0.00060
O21 -0.00065 -0.00062 -0.00059
O22 -0.00174 0.00050 0.00264
O23 -0.00720 0.00435 -0.00024
O24 -0.00709 -0.00343 -0.00028
O25 -0.00343 0.00057 0.00093
O26 -0.00395 0.00138 0.00005
O27 -0.00456 -0.00123 0.00010
O28 -0.00164 0.00046 -0.00502
O29 -0.00100 0.00035 -0.00003
O30 -0.00091 -0.00029 0.00003
O31 0.00025 0.00001 -0.00085
O32 0.00084 -0.00061 -0.00058
O33 0.00079 0.00055 -0.00057
O34 -0.00196 0.00052 -0.00680
O35 -0.00969 0.01247 -0.01620
O36 -0.00251 -0.00696 -0.00865
K1 -0.00113 0.00075 0.00017
K2 0.00057 0.00014 0.00042
K3 0.00000 0.00000 0.00018
K4 0.00074 0.00017 -0.00055
K5 -0.00577 0.00204 0.00006
K6 0.00073 0.00016 -0.00114
K7 0.00004 0.00000 0.00010
K8 0.00071 0.00017 0.00130
K9 -0.00244 0.00068 -0.00017
K10 -0.00172 -0.00027 -0.00019
K11 -0.00032 0.00000 0.00009
K12 -0.00186 -0.00025 0.00037
V1 0.00022 -0.00002 -0.00271
V2 -0.00208 0.00021 0.00020
V3 0.00107 0.00000 0.00252
Nb1 -0.03305 0.00777 -0.00001
Nb2 0.01734 -0.00452 -0.00086
Nb3 -0.00018 0.00002 0.00609
Sb1 0.01033 -0.00257 -0.00342
Sb2 -0.03178 0.00775 0.00041
Sb3 0.00008 -0.00001 0.00014
Ta1 -0.00198 0.00000 0.00264
Ta2 0.01240 -0.00355 0.00377
Ta3 0.01830 -0.00441 0.00420

O1 moved by 0.01424 -0.00472 0.00000; energy -110767.628120
O1 -0.08844 0.02849 0.00028
O2 0.00690 -0.00934 -0.01570
O3 0.00106 0.00522 -0.00804
O4 0.00180 -0.00042 -0.00247
O5 -0.00010 -0.00006 -0.00011
O6 -0.00012 0.00003 -0.00006
O7 0.00043 -0.00001 -0.00118
O8 -0.00035 0.00036 -0.00082
O9 -0.00035 -0.00031 -0.00081
O10 -0.00142 0.00021 -0.00102
O11 0.01028 -0.01280 -0.01659
O12 0.00283 0.00709 -0.00878
O13 0.00341 -0.00053 -0.00061
O14 0.00825 -0.01114 0.01667
O15 0.00146 0.00646 0.00878
O16 0.00038 -0.00026 -0.00046
O17 -0.00028 0.00006 0.00023
O18 -0.00025 0.00000 0.00020
O19 -0.00008 0.00001 -0.00088
O20 0.00145 -0.00093 -0.00073
O21 0.00137 0.00081 -0.00074
O22 0.00216 -0.00048 -0.00583
O23 0.00855 -0.00525 -0.00023
O24 0.00843 0.00434 -0.00020
O25 0.00378 -0.00056 -0.00041
O26 0.00492 -0.00200 0.00020
O27 0.00549 0.00191 0.00017
O28 0.00165 -0.00044 0.00446
O29 0.00061 -0.00095 0.00040
O30 0.00052 0.00088 0.00035
O31 0.00013 -0.00001 0.00038
O32 -0.00034 0.00029 -0.00019
O33 -0.00030 -0.00025 -0.00021
O34 0.00232 -0.00053 0.00272
O35 0.01085 -0.01327 0.01615
O36 0.00343 0.00760 0.00828
K1 0.00163 -0.00073 -0.00033
K2 -0.00052 -0.00013 -0.00107
K3 -0.00009 0.00000 0.00011
K4 -0.00069 -0.00017 0.00128
K5 0.00568 -0.00204 -0.00015
K6 -0.00092 -0.00016 0.00060
K7 -0.00022 -0.00001 0.00008
K8 -0.00086 -0.00017 -0.00040
K9 0.00162 -0.00069 0.00027
K10 0.00124 0.00027 -0.00019
K11 0.00003 0.00000 0.00022
K12 0.00171 0.00025 0.00033
V1 -0.00009 0.00002 0.00140
V2 0.00066 -0.00021 0.00060
V3 -0.00013 0.00000 -0.00329
Nb1 0.03036 -0.00769 -0.00060
Nb2 -0.02036 0.00449 0.00560
Nb3 -0.00155 0.00006 0.00062
Sb1 -0.01231 0.00259 -0.00001
Sb2 0.02979 -0.00774 -0.00025
Sb3 -0.00114 0.00002 0.00459
Ta1 0.00113 -0.00007 0.00244
Ta2 -0.01441 0.00345 -0.00289
Ta3 -0.02095 0.00445 -0.00214

O1 moved by 0.00000 0.00000 -0.01500; energy -110767.625770
O1 0.00006 0.00000 0.40565
O2 0.02913 -0.02654 -0.00748
O3 0.02915 0.02652 -0.00748
O4 0.00253 0.00000 -0.01145
O5 0.00260 -0.00249 -0.00426
O6 0.00261 0.00250 -0.00426
O7 0.00147 0.00000 -0.02328
O8 0.00009 0.00019 -0.00743
O9 0.00007 -0.00016 -0.00743
O10 0.00047 -0.00001 -0.02932
O11 0.02939 -0.02673 -0.01610
O12 0.02941 0.02670 -0.01609
O13 -0.00049 0.00000 0.04415
O14 -0.03317 0.03071 -0.00830
O15 -0.03317 -0.03070 -0.00830
O16 -0.00076 0.00000 -0.07447
O17 -0.00235 0.00235 -0.00473
O18 -0.00235 -0.00235 -0.00472
O19 0.00327 0.00000 -0.02989
O20 0.00037 -0.00024 -0.00720
O21 0.00039 0.00021 -0.00720
O22 0.00360 0.00000 -0.01706
O23 0.00057 -0.00041 0.00233
O24 0.00057 0.00041 0.00233
O25 0.00096 0.00000 0.03576
O26 -0.00151 0.00201 0.00670
O27 -0.00153 -0.00198 0.00670
O28 -0.00559 0.00001 -0.00783
O29 -0.00038 -0.00038 -0.00297
O30 -0.00038 0.00038 -0.00296
O31 0.00076 0.00000 -0.01554
O32 0.00037 -0.00040 -0.00701
O33 0.00036 0.00039 -0.00702
O34 -0.00314 0.00000 -0.02377
O35 -0.02754 0.02561 -0.01637
O36 -0.02756 -0.02559 -0.01637
K1 0.00114 0.00000 -0.01264
K2 0.00248 0.00000 0.00104
K3 0.00062 0.00000 0.00417
K4 -0.00122 0.00000 0.00520
K5 -0.00007 0.00000 -0.01808
K6 -0.00272 0.00000 0.00173
K7 -0.00024 0.00000 0.00373
K8 0.00095 0.00000 0.00534
K9 -0.00133 0.00000 -0.01218
K10 -0.00042 0.00000 0.00282
K11 -0.00053 0.00000 0.00434
K12 0.00019 0.00000 0.00694
V1 -0.00263 0.00000 0.02105
V2 -0.00094 0.00000 0.04083
V3 0.00288 0.00000 0.01634
Nb1 0.00224 0.00004 -0.08952
Nb2 -0.03681 0.00004 -0.01959
Nb3 -0.00091 0.00004 0.03656
Sb1 -0.02705 0.00000 -0.02505
Sb2 -0.00220 0.00001 -0.10356
Sb3 -0.00026 0.00000 0.02666
Ta1 -0.00004 -0.00003 0.04083
Ta2 0.03558 -0.00004 -0.03112
Ta3 0.03299 -0.00004 -0.01316

O1 moved by 0.00000 0.00000 0.01500; energy -110767.625746
O1 0.00037 -0.00001 -0.41015
O2 -0.02788 0.02588 0.00815
O3 -0.02785 -0.02591 0.00815
O4 -0.00200 0.00000 0.01281
O5 -0.00229 0.00191 0.00451
O6 -0.00229 -0.00191 0.00451
O7 -0.00121 0.00000 0.02116
O8 0.00040 -0.00035 0.00624
O9 0.00038 0.00038 0.00624
O10 -0.00015 -0.00001 0.02689
O11 -0.02901 0.02677 0.01566
O12 -0.02899 -0.02680 0.01566
O13 0.00096 0.00000 -0.04597
O14 0.03379 -0.03103 0.00855
O15 0.03379 0.03104 0.00855
O16 0.00139 0.00000 0.07211
O17 0.00252 -0.00281 0.00486
O18 0.00252 0.00281 0.00486
O19 -0.00275 0.00000 0.02747
O20 0.00031 -0.00003 0.00581
O21 0.00034 0.00000 0.00581
O22 -0.00315 0.00000 0.01372
O23 0.00077 -0.00048 -0.00286
O24 0.00077 0.00049 -0.00286
O25 -0.00059 0.00001 -0.03505
O26 0.00245 -0.00260 -0.00630
O27 0.00243 0.00263 -0.00630
O28 0.00554 0.00001 0.00733
O29 -0.00002 -0.00021 0.00332
O30 -0.00002 0.00021 0.00333
O31 -0.00040 0.00000 0.01495
O32 0.00015 0.00007 0.00618
O33 0.00014 -0.00008 0.00618
O34 0.00347 0.00000 0.01947
O35 0.02889 -0.02653 0.01605
O36 0.02887 0.02655 0.01605
K1 -0.00118 0.00000 0.01242
K2 -0.00239 0.00000 -0.00172
K3 -0.00069 0.00000 -0.00385
K4 0.00127 0.00000 -0.00442
K5 -0.00002 0.00000 0.01792
K6 0.00249 0.00000 -0.00229
K7 0.00005 0.00000 -0.00352
K8 -0.00110 0.00000 -0.00440
K9 0.00106 0.00000 0.01222
K10 -0.00006 0.00000 -0.00322
K11 0.00023 0.00000 -0.00399
K12 -0.00033 0.00000 -0.00619
V1 0.00271 0.00000 -0.02223
V2 -0.00046 0.00000 -0.03945
V3 -0.00187 0.00000 -0.01703
Nb1 -0.00494 0.00004 0.07341
Nb2 0.03371 0.00004 0.02443
Nb3 -0.00084 0.00004 -0.02954
Sb1 0.02477 0.00000 0.02118
Sb2 0.00026 0.00001 0.12539
Sb3 -0.00078 0.00000 -0.02170
Ta1 -0.00080 -0.00003 -0.03540
Ta2 -0.03719 -0.00004 0.03149
Ta3 -0.03554 -0.00004 0.01540

O2 moved by 0.00000 -0.01500 0.00000; energy -110767.627135
O1 0.00781 -0.00652 -0.02607
O2 -0.13685 0.22443 -0.00314
O3 -0.02500 -0.09657 0.00065
O4 0.00737 -0.00755 -0.02595
O5 -0.00343 0.00441 -0.00014
O6 -0.00257 -0.00325 -0.00033
O7 0.00087 0.00003 -0.00423
O8 0.00035 -0.00019 -0.00037
O9 0.00032 0.00022 -0.00038
O10 -0.00029 0.00002 -0.00087
O11 0.00230 -0.00271 -0.00203
O12 0.00193 0.00203 -0.00141
O13 0.00207 -0.00016 -0.00402
O14 0.03096 -0.03273 0.00018
O15 0.01120 0.01141 0.00034
O16 0.00840 -0.00630 0.03147
O17 0.00196 -0.00311 0.00236
O18 0.00131 0.00226 0.00098
O19 -0.00127 -0.00003 0.00311
O20 0.00100 -0.00063 -0.00070
O21 0.00099 0.00056 -0.00070
O22 0.00092 -0.00010 -0.00216
O23 0.00393 -0.00368 0.00079
O24 0.00316 0.00281 0.00037
O25 0.01084 -0.00902 0.02646
O26 0.00824 -0.00850 -0.00007
O27 0.01614 0.01256 -0.00010
O28 0.00187 -0.00013 0.00289
O29 0.00181 -0.00251 -0.00029
O30 0.00137 0.00179 -0.00003
O31 0.00075 -0.00009 0.00031
O32 -0.00076 0.00068 -0.00032
O33 -0.00075 -0.00068 -0.00029
O34 0.00028 -0.00017 0.00135
O35 -0.00303 0.00339 -0.00061
O36 -0.00284 -0.00303 -0.00034
K1 0.00034 -0.00315 -0.00155
K2 -0.00263 -0.00002 -0.00078
K3 -0.00066 -0.00004 -0.00020
K4 -0.00031 -0.00003 0.00047
K5 0.00184 -0.00179 0.00117
K6 -0.00055 -0.00412 0.00216
K7 -0.00015 -0.00002 0.00022
K8 0.00000 0.00001 0.00045
K9 -0.00284 -0.00004 0.00079
K10 0.00175 -0.00154 -0.00138
K11 0.00051 0.00006 0.00015
K12 0.00020 0.00001 0.00044
V1 0.00476 -0.00129 0.01544
V2 0.00033 -0.00075 -0.01638
V3 -0.00277 0.00046 -0.00248
Nb1 0.02770 -0.01227 -0.00454
Nb2 -0.00688 0.00076 0.00495
Nb3 -0.00046 0.00005 0.00413
Sb1 0.05377 -0.05437 0.00007
Sb2 0.00158 -0.00040 0.01328
Sb3 -0.00152 0.00001 0.00216
Ta1 0.00076 -0.00008 0.00044
Ta2 -0.02592 -0.00021 0.00031
Ta3 -0.00023 -0.00017 -0.01599

O2 moved by 0.00000 0.01500 0.00000; energy -110767.627140
O1 -0.00738 0.00638 0.02635
O2 0.13533 -0.22313 0.00362
O3 0.02609 0.09637 -0.00016
O4 -0.00675 0.00760 0.02698
O5 0.00370 -0.00494 0.00043
O6 0.00287 0.00380 0.00062
O7 -0.00061 -0.00003 0.00222
O8 0.00014 0.00002 -0.00078
O9 0.00013 0.00002 -0.00077
O10 0.00062 -0.00003 -0.00129
O11 -0.00156 0.00237 0.00150
O12 -0.00116 -0.00177 0.00089
O13 -0.00164 0.00018 0.00207
O14 -0.03049 0.03273 -0.00011
O15 -0.00967 -0.01080 -0.00027
O16 -0.00785 0.00615 -0.03254
O17 -0.00172 0.00258 -0.00219
O18 -0.00107 -0.00173 -0.00080
O19 0.00176 0.00003 -0.00530
O20 -0.00032 0.00035 -0.00065
O21 -0.00026 -0.00036 -0.00065
O22 -0.00050 0.00010 -0.00110
O23 -0.00259 0.00279 -0.00131
O24 -0.00182 -0.00190 -0.00087
O25 -0.01033 0.00908 -0.02555
O26 -0.00735 0.00796 0.00037
O27 -0.01540 -0.01184 0.00040
O28 -0.00191 0.00016 -0.00346
O29 -0.00223 0.00193 0.00067
O30 -0.00177 -0.00120 0.00041
O31 -0.00038 0.00009 -0.00081
O32 0.00127 -0.00101 -0.00047
O33 0.00124 0.00098 -0.00050
O34 0.00008 0.00018 -0.00551
O35 0.00403 -0.00394 0.00019
O36 0.00380 0.00362 -0.00009
K1 -0.00040 0.00326 0.00154
K2 0.00271 0.00003 0.00012
K3 0.00057 0.00004 0.00049
K4 0.00036 0.00003 0.00028
K5 -0.00204 0.00164 -0.00116
K6 0.00046 0.00424 -0.00293
K7 -0.00003 0.00001 -0.00004
K8 -0.00015 -0.00001 0.00046
K9 0.00270 0.00005 -0.00072
K10 -0.00234 0.00139 0.00086
K11 -0.00080 -0.00006 0.00018
K12 -0.00035 -0.00001 0.00028
V1 -0.00464 0.00128 -0.01674
V2 -0.00175 0.00075 0.01743
V3 0.00374 -0.00048 0.00175
Nb1 -0.03538 0.01663 0.00348
Nb2 0.00388 -0.00069 -0.00015
Nb3 -0.00128 0.00004 0.00268
Sb1 -0.04871 0.04859 -0.00361
Sb2 -0.00360 0.00042 -0.01169
Sb3 0.00046 0.00000 0.00264
Ta1 -0.00162 0.00001 0.00474
Ta2 0.02434 -0.00004 0.00041
Ta3 -0.00242 0.00010 0.01818

O2 moved by -0.01424 0.00472 0.00000; energy -110767.626474
O1 -0.00571 0.01082 0.03555
O2 0.26228 -0.19803 0.00149
O3 0.03622 0.05457 -0.00001
O4 -0.00564 0.01188 0.03661
O5 0.00618 -0.00618 0.00057
O6 0.00523 0.00459 0.00082
O7 -0.00090 -0.00003 0.00361
O8 0.00000 0.00013 -0.00085
O9 -0.00002 -0.00010 -0.00085
O10 0.00089 -0.00004 -0.00125
O11 -0.00345 0.00309 0.00296
O12 -0.00266 -0.00244 0.00181
O13 -0.00530 -0.00091 0.00243
O14 -0.04757 0.04031 -0.00017
O15 -0.05122 -0.01798 -0.00051
O16 -0.00625 0.01088 -0.04387
O17 -0.00295 0.00269 -0.00368
O18 -0.00213 -0.00216 -0.00168
O19 0.00251 0.00004 -0.00734
O20 -0.00058 0.00051 -0.00059
O21 -0.00050 -0.00050 -0.00060
O22 -0.00097 0.00015 -0.00089
O23 -0.00466 0.00352 -0.00249
O24 -0.00337 -0.00250 -0.00156
O25 -0.00966 0.01417 -0.03461
O26 -0.01551 0.00974 0.00042
O27 -0.05695 -0.01856 0.00063
O28 -0.00557 -0.00088 -0.00435
O29 -0.00414 0.00272 0.00157
O30 -0.00299 -0.00162 0.00084
O31 -0.00088 0.00014 -0.00056
O32 0.00180 -0.00143 -0.00051
O33 0.00177 0.00139 -0.00056
O34 0.00020 0.00026 -0.00693
O35 0.00656 -0.00481 0.00035
O36 0.00657 0.00452 0.00000
K1 -0.00369 0.00180 0.00121
K2 0.00508 -0.00078 0.00020
K3 0.00097 0.00005 0.00066
K4 0.00058 0.00005 0.00024
K5 -0.00611 0.00002 -0.00044
K6 -0.00421 0.00123 -0.00039
K7 -0.00011 0.00002 -0.00038
K8 -0.00022 -0.00001 0.00063
K9 0.00507 -0.00074 -0.00096
K10 -0.00643 -0.00001 0.00038
K11 -0.00112 -0.00008 0.00046
K12 -0.00051 -0.00002 0.00006
V1 -0.00715 0.00204 -0.02308
V2 -0.00294 0.00126 0.02460
V3 0.00725 -0.00100 0.00210
Nb1 -0.05834 0.01303 0.00482
Nb2 0.00923 -0.00124 -0.00064
Nb3 -0.00163 0.00004 0.00235
Sb1 -0.08085 0.04307 -0.00437
Sb2 -0.00567 0.00071 -0.01731
Sb3 0.00100 -0.00001 0.00246
Ta1 -0.00214 0.00003 0.00584
Ta2 0.06559 0.02221 0.00053
Ta3 -0.00429 0.00036 0.02526

O2 moved by 0.01424 -0.00472 0.00000; energy -110767.626466
O1 0.00631 -0.01081 -0.03505
O2 -0.26450 0.20136 -0.00107
O3 -0.03518 -0.05461 0.00050
O4 0.00616 -0.01198 -0.03575
O5 -0.00593 0.00566 -0.00026
O6 -0.00496 -0.00405 -0.00052
O7 0.00116 0.00002 -0.00561
O8 0.00050 -0.00030 -0.00030
O9 0.00048 0.00034 -0.00030
O10 -0.00055 0.00003 -0.00092
O11 0.00422 -0.00342 -0.00349
O12 0.00347 0.00271 -0.00233
O13 0.00574 0.00093 -0.00420
O14 0.04769 -0.04029 0.00024
O15 0.05143 0.01835 0.00057
O16 0.00698 -0.01087 0.04256
O17 0.00318 -0.00320 0.00385
O18 0.00237 0.00269 0.00186
O19 -0.00202 -0.00004 0.00516
O20 0.00125 -0.00078 -0.00076
O21 0.00122 0.00070 -0.00075
O22 0.00139 -0.00015 -0.00235
O23 0.00597 -0.00441 0.00197
O24 0.00468 0.00339 0.00106
O25 0.01003 -0.01430 0.03569
O26 0.01612 -0.01014 -0.00012
O27 0.05878 0.01945 -0.00032
O28 0.00554 0.00090 0.00360
O29 0.00369 -0.00329 -0.00120
O30 0.00256 0.00219 -0.00047
O31 0.00126 -0.00014 0.00004
O32 -0.00129 0.00110 -0.00028
O33 -0.00128 -0.00109 -0.00023
O34 0.00015 -0.00026 0.00278
O35 -0.00557 0.00426 -0.00080
O36 -0.00561 -0.00393 -0.00043
K1 0.00368 -0.00174 -0.00128
K2 -0.00500 0.00079 -0.00082
K3 -0.00106 -0.00005 -0.00035
K4 -0.00053 -0.00005 0.00051
K5 0.00590 -0.00011 0.00043
K6 0.00413 -0.00116 -0.00029
K7 -0.00007 -0.00002 0.00057
K8 0.00008 0.00002 0.00029
K9 -0.00520 0.00074 0.00098
K10 0.00581 -0.00008 -0.00088
K11 0.00083 0.00008 -0.00014
K12 0.00037 0.00002 0.00066
V1 0.00732 -0.00206 0.02174
V2 0.00155 -0.00126 -0.02353
V3 -0.00625 0.00098 -0.00273
Nb1 0.04809 -0.00508 -0.00586
Nb2 -0.01224 0.00131 0.00534
Nb3 -0.00011 0.00004 0.00446
Sb1 0.08974 -0.05487 0.00085
Sb2 0.00362 -0.00068 0.01890
Sb3 -0.00205 0.00002 0.00235
Ta1 0.00128 -0.00009 -0.00066
Ta2 -0.06701 -0.02235 0.00020
Ta3 0.00169 -0.00042 -0.02304

O2 moved by 0.00000 0.00000 -0.01500; energy -110767.628094
O1 0.01285 -0.01195 -0.00792
O2 0.00079 -0.00374 0.09599
O3 0.00025 -0.00039 0.01121
O4 0.01049 -0.01082 -0.01361
O5 -0.00029 0.00018 -0.00210
O6 -0.00019 -0.00013 -0.00161
O7 0.00099 0.00003 -0.01033
O8 -0.00003 0.00014 -0.00255
O9 -0.00003 -0.00009 -0.00251
O10 0.00045 -0.00001 -0.00759
O11 0.00229 -0.00110 -0.00274
O12 0.00142 0.00060 -0.00169
O13 0.00031 -0.00006 0.00457
O14 0.00108 -0.00094 0.00244
O15 0.00116 0.00071 0.00673
O16 -0.01354 0.01281 -0.01026
O17 -0.00154 0.00044 -0.00217
O18 -0.00086 -0.00017 -0.00063
O19 0.00043 0.00019 -0.00880
O20 0.00050 -0.00028 -0.00285
O21 0.00052 0.00024 -0.00276
O22 0.00011 0.00002 -0.00682
O23 -0.00231 0.00151 -0.00298
O24 -0.00124 -0.00082 -0.00186
O25 -0.01268 0.01219 -0.01536
O26 0.00035 -0.00016 0.00416
O27 0.00018 0.00021 0.00665
O28 -0.00035 0.00010 0.00638
O29 0.00230 -0.00214 -0.00133
O30 0.00124 0.00136 -0.00052
O31 0.00032 0.00001 -0.00406
O32 0.00033 -0.00021 -0.00251
O33 0.00037 0.00024 -0.00247
O34 -0.00022 0.00024 -0.01228
O35 0.00101 -0.00072 -0.00344
O36 0.00079 0.00055 -0.00292
K1 0.00028 -0.00083 -0.00389
K2 -0.00015 0.00006 -0.00171
K3 0.00004 0.00002 0.00123
K4 0.00012 0.00001 0.00177
K5 -0.00009 0.00066 -0.00399
K6 0.00116 0.00243 -0.00635
K7 -0.00032 -0.00001 0.00146
K8 -0.00012 0.00000 0.00209
K9 0.00003 0.00000 -0.00117
K10 -0.00063 -0.00090 -0.00466
K11 0.00005 0.00000 0.00161
K12 -0.00014 0.00000 0.00196
V1 0.00011 -0.00018 0.01532
V2 0.00116 0.00040 0.01157
V3 -0.00110 0.00041 -0.00042
Nb1 -0.00176 0.00029 -0.04037
Nb2 -0.00045 -0.00007 0.00425
Nb3 -0.00118 0.00004 0.01612
Sb1 -0.00094 0.00031 -0.03788
Sb2 -0.00301 -0.00023 0.01154
Sb3 -0.00042 0.00001 0.00940
Ta1 -0.00014 -0.00004 0.01293
Ta2 -0.00123 0.00000 -0.01234
Ta3 0.00147 -0.00038 0.02009

O2 moved by 0.00000 0.00000 0.01500; energy -110767.628101
O1 -0.01258 0.01209 0.00771
O2 0.00035 0.00301 -0.09551
O3 0.00052 0.00042 -0.01073
O4 -0.00969 0.01054 0.01459
O5 0.00051 -0.00068 0.00238
O6 0.00045 0.00066 0.00189
O7 -0.00074 -0.00003 0.00829
O8 0.00052 -0.00031 0.00141
O9 0.00048 0.00033 0.00137
O10 -0.00013 0.00000 0.00543
O11 -0.00153 0.00074 0.00220
O12 -0.00062 -0.00030 0.00114
O13 0.00016 0.00005 -0.00662
O14 0.00014 0.00002 -0.00237
O15 0.00017 0.00017 -0.00666
O16 0.01394 -0.01264 0.00975
O17 0.00179 -0.00100 0.00236
O18 0.00112 0.00074 0.00083
O19 0.00003 -0.00019 0.00668
O20 0.00019 0.00001 0.00149
O21 0.00021 -0.00003 0.00141
O22 0.00032 -0.00002 0.00356
O23 0.00371 -0.00244 0.00250
O24 0.00261 0.00174 0.00136
O25 0.01340 -0.01251 0.01632
O26 0.00061 -0.00043 -0.00386
O27 0.00071 0.00049 -0.00635
O28 0.00036 -0.00009 -0.00685
O29 -0.00265 0.00152 0.00167
O30 -0.00160 -0.00076 0.00090
O31 0.00005 -0.00001 0.00357
O32 0.00017 -0.00010 0.00173
O33 0.00012 0.00005 0.00168
O34 0.00058 -0.00025 0.00813
O35 -0.00007 0.00022 0.00301
O36 0.00012 0.00001 0.00249
K1 -0.00022 0.00101 0.00394
K2 0.00020 -0.00006 0.00104
K3 -0.00013 -0.00002 -0.00094
K4 -0.00007 -0.00001 -0.00102
K5 -0.00019 -0.00086 0.00412
K6 -0.00109 -0.00217 0.00548
K7 0.00014 0.00001 -0.00126
K8 -0.00003 0.00001 -0.00118
K9 -0.00021 0.00000 0.00125
K10 -0.00002 0.00072 0.00404
K11 -0.00033 0.00000 -0.00128
K12 0.00000 0.00000 -0.00125
V1 0.00005 0.00016 -0.01643
V2 -0.00255 -0.00042 -0.01075
V3 0.00199 -0.00040 -0.00035
Nb1 -0.00073 -0.00048 0.03926
Nb2 -0.00264 0.00017 0.00060
Nb3 -0.00056 0.00004 -0.00930
Sb1 -0.00219 0.00081 0.03434
Sb2 0.00105 0.00024 -0.00977
Sb3 -0.00065 0.00000 -0.00460
Ta1 -0.00070 -0.00003 -0.00778
Ta2 -0.00073 -0.00002 0.01306
Ta3 -0.00412 0.00032 -0.01809

O4 moved by -0.01424 0.00472 0.00000; energy -110767.628050
O1 -0.00133 0.00041 0.00213
O2 -0.00653 0.00909 0.01333
O3 -0.00010 -0.00427 0.00648
O4 0.09783 -0.02815 0.04530
O5 -0.00877 0.01096 -0.02654
O6 -0.00318 -0.01019 -0.01366
O7 0.00342 -0.00021 -0.01437
O8 -0.00083 0.00067 -0.00063
O9 -0.00084 -0.00064 -0.00061
O10 -0.00012 -0.00001 -0.00252
O11 -0.00052 0.00046 -0.00074
O12 -0.00042 -0.00042 -0.00073
O13 -0.00163 0.00045 -0.00728
O14 -0.00640 0.00362 -0.00033
O15 -0.00635 -0.00286 -0.00033
O16 -0.00278 0.00036 0.00113
O17 -0.00359 0.00138 0.00078
O18 -0.00350 -0.00105 0.00081
O19 -0.00166 0.00028 -0.00275
O20 0.00200 -0.00140 -0.00093
O21 0.00202 0.00137 -0.00100
O22 0.00027 0.00001 -0.00344
O23 0.00131 -0.00094 -0.00099
O24 0.00127 0.00090 -0.00097
O25 0.00161 -0.00018 -0.00137
O26 -0.00952 0.01238 -0.01667
O27 -0.00300 -0.00732 -0.00908
O28 -0.00297 0.00033 0.00001
O29 -0.00753 0.01121 0.01278
O30 -0.00101 -0.00494 0.00706
O31 -0.00170 0.00026 0.00589
O32 -0.00032 0.00035 -0.00113
O33 -0.00037 -0.00041 -0.00117
O34 0.00054 -0.00002 -0.00576
O35 0.00085 -0.00052 -0.00056
O36 0.00081 0.00053 -0.00056
K1 -0.00157 -0.00022 0.00038
K2 -0.00965 0.00054 -0.00143
K3 0.00009 0.00005 -0.00090
K4 -0.00002 0.00000 0.00069
K5 0.00054 0.00014 -0.00047
K6 -0.00623 0.00162 -0.00161
K7 -0.00179 -0.00020 0.00038
K8 -0.00020 0.00000 0.00084
K9 0.00060 0.00015 0.00121
K10 0.00315 0.00059 -0.00161
K11 0.00153 0.00013 0.00129
K12 0.00010 0.00000 0.00068
V1 -0.03908 0.01155 -0.01480
V2 0.00845 -0.00099 -0.00025
V3 0.00877 -0.00357 -0.00583
Nb1 0.01374 -0.00374 -0.00327
Nb2 -0.00118 0.00002 0.00766
Nb3 -0.00229 0.00013 0.01105
Sb1 -0.02681 0.00649 0.00856
Sb2 -0.00038 -0.00001 0.00074
Sb3 -0.00115 -0.00007 0.00002
Ta1 0.00184 -0.00001 0.00541
Ta2 0.01721 -0.00411 0.00516
Ta3 -0.00262 0.00000 0.00455

O4 moved by 0.01424 -0.00472 0.00000; energy -110767.628051
O1 0.00176 -0.00041 -0.00218
O2 0.00717 -0.00908 -0.01255
O3 0.00093 0.00436 -0.00595
O4 -0.09852 0.02812 -0.04269
O5 0.00905 -0.01137 0.02635
O6 0.00359 0.01067 0.01394
O7 -0.00316 0.00019 0.01260
O8 0.00133 -0.00084 -0.00051
O9 0.00130 0.00087 -0.00053
O10 0.00045 -0.00001 0.00038
O11 0.00127 -0.00081 0.00022
O12 0.00121 0.00070 0.00021
O13 0.00208 -0.00046 0.00536
O14 0.00750 -0.00441 0.00042
O15 0.00744 0.00367 0.00042
O16 0.00339 -0.00037 -0.00186
O17 0.00384 -0.00193 -0.00063
O18 0.00375 0.00159 -0.00065
O19 0.00214 -0.00028 0.00055
O20 -0.00134 0.00114 -0.00041
O21 -0.00130 -0.00118 -0.00033
O22 0.00015 -0.00001 0.00021
O23 0.00003 0.00005 0.00050
O24 0.00007 0.00000 0.00048
O25 -0.00122 0.00019 0.00194
O26 0.01061 -0.01321 0.01727
O27 0.00390 0.00804 0.00938
O28 0.00292 -0.00032 -0.00064
O29 0.00709 -0.01181 -0.01257
O30 0.00048 0.00543 -0.00665
O31 0.00207 -0.00027 -0.00641
O32 0.00085 -0.00069 0.00035
O33 0.00088 0.00072 0.00038
O34 -0.00018 0.00002 0.00166
O35 0.00013 -0.00002 0.00015
O36 0.00014 0.00006 0.00015
K1 0.00142 0.00022 -0.00059
K2 0.01092 -0.00050 0.00082
K3 -0.00016 -0.00005 0.00120
K4 0.00007 0.00000 0.00005
K5 -0.00063 -0.00014 0.00032
K6 0.00605 -0.00156 0.00111
K7 0.00161 0.00019 -0.00020
K8 0.00005 0.00000 0.00006
K9 -0.00076 -0.00015 -0.00116
K10 -0.00396 -0.00059 0.00125
K11 -0.00183 -0.00013 -0.00097
K12 -0.00025 0.00000 0.00003
V1 0.03952 -0.01153 0.01311
V2 -0.00993 0.00098 0.00128
V3 -0.00773 0.00360 0.00521
Nb1 -0.01637 0.00375 0.00214
Nb2 -0.00185 0.00005 -0.00290
Nb3 0.00054 -0.00005 -0.00437
Sb1 0.02470 -0.00650 -0.01318
Sb2 -0.00162 0.00002 0.00087
Sb3 0.00011 0.00008 0.00477
Ta1 -0.00272 -0.00006 -0.00025
Ta2 -0.01895 0.00411 -0.00451
Ta3 -0.00002 -0.00007 -0.00246

O4 moved by 0.00000 0.00000 -0.01500; energy -110767.625879
O1 0.00354 -0.00001 -0.01221
O2 0.02961 -0.02643 -0.01382
O3 0.02963 0.02641 -0.01383
O4 0.04899 0.00000 0.39033
O5 -0.03152 0.03518 -0.01304
O6 -0.03151 -0.03517 -0.01304
O7 0.01581 0.00000 -0.06800
O8 -0.00122 0.00098 -0.00437
O9 -0.00124 -0.00094 -0.00437
O10 -0.00061 -0.00001 -0.01618
O11 -0.00001 0.00015 -0.00594
O12 0.00001 -0.00018 -0.00594
O13 -0.00339 0.00000 -0.01986
O14 -0.00002 -0.00036 0.00348
O15 -0.00003 0.00037 0.00348
O16 -0.00076 0.00000 0.04424
O17 -0.00152 -0.00055 0.00540
O18 -0.00151 0.00055 0.00540
O19 -0.00673 0.00000 -0.00468
O20 0.00503 -0.00395 -0.00696
O21 0.00505 0.00392 -0.00696
O22 0.00091 0.00000 -0.01853
O23 0.00111 -0.00094 -0.00608
O24 0.00111 0.00094 -0.00608
O25 0.00043 0.00000 -0.02536
O26 -0.02904 0.02750 -0.01661
O27 -0.02906 -0.02747 -0.01661
O28 0.00096 0.00001 0.04138
O29 0.01923 -0.02008 -0.00505
O30 0.01923 0.02008 -0.00505
O31 0.00127 0.00000 -0.00048
O32 -0.00397 0.00356 -0.00639
O33 -0.00398 -0.00357 -0.00639
O34 0.00062 0.00000 -0.03100
O35 0.00053 -0.00019 -0.00643
O36 0.00052 0.00022 -0.00643
K1 0.00004 0.00000 0.00589
K2 0.00323 0.00000 -0.01066
K3 -0.00265 0.00000 0.00005
K4 -0.00026 0.00000 0.00427
K5 -0.00130 0.00000 0.00410
K6 -0.00367 0.00000 -0.01881
K7 -0.00247 0.00000 0.00332
K8 -0.00042 0.00000 0.00474
K9 0.00105 0.00000 0.00434
K10 -0.00052 0.00000 -0.01269
K11 0.00483 0.00000 0.00326
K12 0.00053 0.00000 0.00431
V1 -0.04162 0.00000 -0.09792
V2 0.02123 0.00000 -0.02810
V3 -0.01475 0.00000 -0.02829
Nb1 -0.03577 0.00004 -0.02753
Nb2 -0.00169 0.00004 0.03024
Nb3 -0.00124 0.00004 0.05582
Sb1 0.00208 0.00000 -0.09810
Sb2 -0.00064 0.00001 0.02219
Sb3 -0.00502 0.00000 0.01557
Ta1 0.00737 -0.00003 0.02039
Ta2 0.03601 -0.00003 -0.02026
Ta3 -0.00183 -0.00004 0.03588

O4 moved by 0.00000 0.00000 0.01500; energy -110767.625877
O1 -0.00308 0.00000 0.01205
O2 -0.02908 0.02650 0.01437
O3 -0.02906 -0.02653 0.01437
O4 -0.04379 0.00000 -0.39346
O5 0.03095 -0.03466 0.01355
O6 0.03096 0.03467 0.01355
O7 -0.01521 0.00000 0.06474
O8 0.00168 -0.00112 0.00321
O9 0.00166 0.00115 0.00321
O10 0.00092 -0.00001 0.01392
O11 0.00077 -0.00050 0.00537
O12 0.00079 0.00047 0.00537
O13 0.00383 0.00000 0.01776
O14 0.00111 -0.00043 -0.00344
O15 0.00111 0.00044 -0.00344
O16 0.00129 0.00000 -0.04458
O17 0.00164 0.00009 -0.00514
O18 0.00164 -0.00008 -0.00513
O19 0.00711 0.00000 0.00251
O20 -0.00426 0.00360 0.00558
O21 -0.00424 -0.00364 0.00558
O22 -0.00048 0.00000 0.01515
O23 0.00025 0.00004 0.00554
O24 0.00024 -0.00004 0.00554
O25 -0.00004 0.00000 0.02568
O26 0.03040 -0.02854 0.01706
O27 0.03038 0.02857 0.01706
O28 -0.00102 0.00001 -0.04194
O29 -0.01955 0.01941 0.00551
O30 -0.01955 -0.01942 0.00551
O31 -0.00096 0.00000 0.00019
O32 0.00442 -0.00382 0.00555
O33 0.00441 0.00381 0.00555
O34 -0.00026 0.00000 0.02657
O35 0.00044 -0.00034 0.00597
O36 0.00042 0.00036 0.00597
K1 -0.00019 0.00000 -0.00605
K2 -0.00310 0.00000 0.01001
K3 0.00254 0.00000 0.00021
K4 0.00030 0.00000 -0.00349
K5 0.00121 0.00000 -0.00421
K6 0.00338 0.00000 0.01819
K7 0.00223 0.00000 -0.00313
K8 0.00026 0.00000 -0.00380
K9 -0.00121 0.00000 -0.00425
K10 -0.00007 0.00000 0.01225
K11 -0.00503 0.00000 -0.00290
K12 -0.00067 0.00000 -0.00357
V1 0.03842 0.00000 0.08178
V2 -0.02212 0.00000 0.02872
V3 0.01603 0.00000 0.02731
Nb1 0.03301 0.00004 0.02630
Nb2 -0.00135 0.00004 -0.02525
Nb3 -0.00056 0.00004 -0.04845
Sb1 -0.00485 0.00000 0.11419
Sb2 -0.00134 0.00001 -0.02038
Sb3 0.00391 0.00000 -0.01081
Ta1 -0.00809 -0.00003 -0.01511
Ta2 -0.03770 -0.00004 0.02111
Ta3 -0.00080 -0.00004 -0.03350

O5 moved by 0.00000 -0.01500 0.00000; energy -110767.626296
O1 -0.00002 -0.00006 -0.00224
O2 -0.00428 0.00456 0.00067
O3 -0.00295 -0.00343 0.00064
O4 0.01156 -0.00098 0.03569
O5 -0.19073 0.33889 -0.00083
O6 -0.01785 -0.08347 -0.00061
O7 0.01035 -0.00039 -0.04169
O8 0.00204 -0.00168 0.00099
O9 0.00133 0.00103 0.00025
O10 -0.00028 0.00001 0.00075
O11 0.00081 -0.00054 -0.00040
O12 0.00080 0.00049 -0.00037
O13 0.00092 -0.00010 -0.00121
O14 0.00314 -0.00275 -0.00134
O15 0.00211 0.00176 -0.00065
O16 0.00990 -0.01063 -0.02353
O17 0.00768 -0.01923 -0.00026
O18 0.00748 -0.00094 0.00008
O19 0.00977 -0.01060 0.02146
O20 0.00266 -0.00310 -0.00173
O21 0.00239 0.00218 -0.00140
O22 0.00098 -0.00014 -0.00209
O23 0.00098 -0.00069 -0.00046
O24 0.00097 0.00068 -0.00044
O25 -0.00013 0.00007 -0.00005
O26 0.00258 -0.00319 0.00135
O27 0.00282 0.00288 0.00132
O28 0.00159 -0.00046 -0.00013
O29 0.01905 -0.01871 -0.00010
O30 -0.00828 -0.00059 0.00007
O31 0.00178 -0.00050 -0.00019
O32 -0.00519 0.00531 -0.00062
O33 -0.00369 -0.00378 -0.00033
O34 -0.00015 0.00013 -0.00595
O35 -0.00013 0.00022 -0.00041
O36 -0.00015 -0.00020 -0.00041
K1 0.00009 0.00001 -0.00009
K2 -0.00277 -0.00035 0.00031
K3 -0.00287 -0.00038 -0.00063
K4 -0.00037 -0.00005 0.00044
K5 0.00007 0.00001 0.00009
K6 0.00010 0.00069 -0.00242
K7 0.00026 0.00090 0.00165
K8 0.00006 0.00002 0.00060
K9 -0.00036 -0.00002 0.00005
K10 -0.00132 -0.00631 0.00396
K11 -0.00111 -0.00638 -0.00415
K12 0.00016 0.00003 0.00029
V1 0.18404 -0.25046 0.00403
V2 -0.02944 0.05579 0.00145
V3 -0.00839 0.01381 -0.00047
Nb1 0.00066 0.00011 0.01421
Nb2 -0.00244 0.00006 0.00293
Nb3 0.00236 -0.00042 0.02473
Sb1 0.00092 0.00016 -0.01776
Sb2 -0.00073 -0.00003 0.00123
Sb3 -0.00463 0.00072 0.00153
Ta1 0.00301 -0.00053 -0.01199
Ta2 -0.00621 0.00060 0.00128
Ta3 -0.00095 -0.00001 0.00293

O5 moved by 0.00000 0.01500 0.00000; energy -110767.626368
O1 0.00046 0.00005 0.00217
O2 0.00509 -0.00479 -0.00019
O3 0.00381 0.00362 -0.00016
O4 -0.01120 0.00135 -0.03414
O5 0.17553 -0.32338 0.00105
O6 0.01803 0.08277 0.00090
O7 -0.01029 0.00077 0.03951
O8 -0.00155 0.00154 -0.00213
O9 -0.00087 -0.00081 -0.00140
O10 0.00061 -0.00002 -0.00292
O11 -0.00006 0.00020 -0.00013
O12 -0.00002 -0.00021 -0.00016
O13 -0.00046 0.00011 -0.00074
O14 -0.00203 0.00197 0.00140
O15 -0.00100 -0.00096 0.00071
O16 -0.00945 0.01061 0.02322
O17 -0.00768 0.01912 0.00045
O18 -0.00722 0.00127 0.00011
O19 -0.00940 0.01058 -0.02399
O20 -0.00201 0.00286 0.00040
O21 -0.00168 -0.00199 0.00006
O22 -0.00056 0.00015 -0.00116
O23 0.00037 -0.00021 -0.00004
O24 0.00038 0.00022 -0.00005
O25 0.00052 -0.00006 0.00065
O26 -0.00164 0.00260 -0.00106
O27 -0.00190 -0.00221 -0.00101
O28 -0.00160 0.00047 -0.00042
O29 -0.01916 0.01784 0.00046
O30 0.00748 0.00103 0.00030
O31 -0.00140 0.00049 -0.00035
O32 0.00572 -0.00567 -0.00015
O33 0.00419 0.00411 -0.00045
O34 0.00051 -0.00012 0.00179
O35 0.00111 -0.00076 -0.00001
O36 0.00110 0.00079 -0.00001
K1 -0.00024 -0.00001 -0.00011
K2 0.00284 0.00035 -0.00097
K3 0.00279 0.00038 0.00094
K4 0.00042 0.00004 0.00031
K5 -0.00016 -0.00001 -0.00022
K6 -0.00012 -0.00043 0.00217
K7 -0.00027 -0.00066 -0.00173
K8 -0.00021 -0.00002 0.00031
K9 0.00020 0.00002 0.00001
K10 0.00065 0.00620 -0.00412
K11 0.00063 0.00627 0.00426
K12 -0.00031 -0.00003 0.00042
V1 -0.16765 0.23440 -0.00522
V2 0.02818 -0.05560 -0.00050
V3 0.00945 -0.01359 -0.00024
Nb1 -0.00333 -0.00002 -0.01539
Nb2 -0.00060 0.00002 0.00185
Nb3 -0.00409 0.00049 -0.01806
Sb1 -0.00306 -0.00014 0.01429
Sb2 -0.00126 0.00004 0.00042
Sb3 0.00358 -0.00072 0.00327
Ta1 -0.00387 0.00047 0.01725
Ta2 0.00440 -0.00068 -0.00058
Ta3 -0.00169 -0.00006 -0.00080

O5 moved by -0.01424 0.00472 0.00000; energy -110767.626087
O1 0.00054 0.00005 0.00299
O2 0.00684 -0.00498 -0.00028
O3 0.00576 0.00379 -0.00019
O4 -0.00957 0.00876 -0.03976
O5 0.29116 -0.26791 0.00206
O6 0.04814 0.04340 0.00102
O7 -0.00926 0.00850 0.04593
O8 -0.00264 0.00138 -0.00311
O9 -0.00177 -0.00088 -0.00197
O10 0.00081 -0.00003 -0.00360
O11 -0.00027 0.00035 -0.00011
O12 -0.00022 -0.00036 -0.00014
O13 -0.00082 0.00016 -0.00104
O14 -0.00363 0.00231 0.00231
O15 -0.00236 -0.00145 0.00125
O16 -0.00777 0.01388 0.02947
O17 -0.01202 0.02506 0.00054
O18 -0.02496 0.00863 0.00007
O19 -0.00751 0.01382 -0.02990
O20 -0.00304 0.00265 0.00156
O21 -0.00227 -0.00173 0.00076
O22 -0.00092 0.00019 -0.00101
O23 0.00031 -0.00017 0.00001
O24 0.00032 0.00018 -0.00001
O25 0.00076 -0.00009 0.00062
O26 -0.00314 0.00296 -0.00232
O27 -0.00274 -0.00238 -0.00180
O28 -0.00413 0.00030 -0.00242
O29 -0.01562 0.01268 0.00047
O30 -0.01925 -0.00642 0.00041
O31 -0.00403 0.00028 0.00150
O32 0.00811 -0.00636 -0.00025
O33 0.00646 0.00461 -0.00047
O34 0.00066 -0.00007 0.00263
O35 0.00135 -0.00094 0.00004
O36 0.00134 0.00097 0.00004
K1 -0.00039 -0.00003 0.00005
K2 0.00449 0.00014 -0.00115
K3 0.00436 0.00017 0.00112
K4 0.00063 0.00006 0.00027
K5 -0.00019 -0.00001 -0.00042
K6 -0.00599 -0.00403 -0.00346
K7 -0.00586 -0.00400 0.00356
K8 -0.00032 -0.00003 0.00009
K9 0.00036 0.00004 0.00003
K10 -0.00352 0.00236 -0.00150
K11 -0.00350 0.00236 0.00162
K12 -0.00040 -0.00003 0.00057
V1 -0.25305 0.22056 -0.00605
V2 0.01815 -0.07710 -0.00065
V3 0.02174 -0.00133 -0.00020
Nb1 -0.00471 0.00016 -0.01965
Nb2 -0.00024 0.00000 0.00185
Nb3 -0.00681 0.00068 -0.02259
Sb1 -0.00555 0.00035 0.01762
Sb2 -0.00129 0.00005 0.00027
Sb3 0.00687 -0.00101 0.00245
Ta1 -0.00615 0.00074 0.02160
Ta2 0.00870 -0.00114 0.00052
Ta3 -0.00194 -0.00006 -0.00123

O5 moved by 0.01424 -0.00472 0.00000; energy -110767.626003
O1 -0.00010 -0.00006 -0.00304
O2 -0.00598 0.00473 0.00075
O3 -0.00486 -0.00360 0.00066
O4 0.00988 -0.00865 0.04150
O5 -0.30296 0.28821 -0.00190
O6 -0.04919 -0.04295 -0.00075
O7 0.00931 -0.00839 -0.04827
O8 0.00311 -0.00152 0.00195
O9 0.00221 0.00110 0.00081
O10 -0.00048 0.00002 0.00140
O11 0.00102 -0.00070 -0.00042
O12 0.00100 0.00064 -0.00039
O13 0.00127 -0.00015 -0.00091
O14 0.00471 -0.00308 -0.00223
O15 0.00345 0.00224 -0.00118
O16 0.00832 -0.01373 -0.02953
O17 0.01177 -0.02491 -0.00035
O18 0.02424 -0.00816 0.00011
O19 0.00798 -0.01367 0.02713
O20 0.00369 -0.00291 -0.00288
O21 0.00297 0.00194 -0.00210
O22 0.00133 -0.00019 -0.00223
O23 0.00104 -0.00073 -0.00051
O24 0.00102 0.00071 -0.00048
O25 -0.00037 0.00010 -0.00002
O26 0.00407 -0.00356 0.00260
O27 0.00364 0.00306 0.00210
O28 0.00407 -0.00029 0.00186
O29 0.01518 -0.01328 -0.00011
O30 0.01890 0.00696 -0.00004
O31 0.00435 -0.00028 -0.00203
O32 -0.00754 0.00600 -0.00052
O33 -0.00591 -0.00427 -0.00031
O34 -0.00030 0.00007 -0.00676
O35 -0.00037 0.00039 -0.00046
O36 -0.00039 -0.00038 -0.00046
K1 0.00024 0.00003 -0.00025
K2 -0.00438 -0.00014 0.00047
K3 -0.00440 -0.00017 -0.00080
K4 -0.00057 -0.00006 0.00047
K5 0.00010 0.00001 0.00028
K6 0.00579 0.00419 0.00306
K7 0.00569 0.00415 -0.00351
K8 0.00017 0.00003 0.00081
K9 -0.00052 -0.00004 0.00003
K10 0.00286 -0.00245 0.00126
K11 0.00302 -0.00244 -0.00142
K12 0.00025 0.00003 0.00014
V1 0.26914 -0.24265 0.00490
V2 -0.02025 0.07710 0.00160
V3 -0.02038 0.00144 -0.00051
Nb1 0.00198 -0.00007 0.01836
Nb2 -0.00279 0.00007 0.00292
Nb3 0.00504 -0.00061 0.02923
Sb1 0.00341 -0.00035 -0.02107
Sb2 -0.00070 -0.00003 0.00137
Sb3 -0.00785 0.00101 0.00234
Ta1 0.00522 -0.00080 -0.01624
Ta2 -0.01044 0.00105 0.00020
Ta3 -0.00070 -0.00001 0.00334

O5 moved by 0.00000 0.00000 -0.01500; energy -110767.627946
O1 0.00047 -0.00009 -0.00442
O2 0.00077 -0.00041 -0.00200
O3 0.00099 0.00057 -0.00151
O4 -0.02073 0.01989 -0.01260
O5 0.00270 -0.00246 0.11585
O6 0.00088 0.00119 0.00817
O7 0.02053 -0.01990 -0.01914
O8 -0.00153 0.00087 -0.00192
O9 -0.00071 -0.00039 -0.00113
O10 -0.00010 0.00010 -0.00493
O11 0.00043 -0.00022 -0.00176
O12 0.00044 0.00018 -0.00167
O13 0.00026 -0.00003 -0.00578
O14 0.00249 -0.00150 -0.00162
O15 0.00162 0.00098 -0.00074
O16 0.01090 -0.00937 -0.00782
O17 -0.00005 0.00008 0.00214
O18 0.00002 0.00017 0.00396
O19 -0.01050 0.00964 -0.00744
O20 0.00341 -0.00228 -0.00293
O21 0.00180 0.00088 -0.00142
O22 0.00041 -0.00009 -0.00583
O23 0.00088 -0.00063 -0.00163
O24 0.00083 0.00059 -0.00156
O25 0.00008 0.00000 -0.00413
O26 -0.00147 0.00079 -0.00218
O27 -0.00071 -0.00029 -0.00107
O28 0.00065 -0.00003 0.00389
O29 -0.00093 0.00047 0.00253
O30 -0.00037 0.00010 0.00397
O31 -0.00068 -0.00001 0.00501
O32 -0.00076 0.00075 -0.00169
O33 -0.00032 -0.00024 -0.00169
O34 0.00028 -0.00004 -0.00810
O35 0.00030 -0.00011 -0.00173
O36 0.00031 0.00016 -0.00170
K1 0.00007 0.00000 0.00104
K2 0.00068 0.00004 -0.00126
K3 -0.00051 -0.00007 -0.00105
K4 -0.00003 -0.00003 0.00130
K5 -0.00010 0.00001 0.00104
K6 -0.00303 -0.00317 -0.00684
K7 0.00299 0.00335 -0.00693
K8 -0.00017 0.00002 0.00154
K9 -0.00016 0.00000 0.00099
K10 0.00127 0.00285 -0.00463
K11 -0.00210 -0.00313 -0.00485
K12 0.00008 0.00001 0.00138
V1 -0.00202 0.00105 -0.05872
V2 -0.00091 -0.00025 -0.02275
V3 0.00121 -0.00031 -0.00909
Nb1 -0.00414 0.00039 0.00793
Nb2 -0.00184 0.00008 0.00911
Nb3 -0.00182 -0.00024 0.01821
Sb1 0.00006 0.00009 0.00923
Sb2 -0.00082 -0.00001 0.00649
Sb3 -0.00151 0.00046 0.00254
Ta1 0.00222 -0.00043 0.00949
Ta2 -0.00067 0.00003 0.00191
Ta3 -0.00132 -0.00003 0.00858

O5 moved by 0.00000 0.00000 0.01500; energy -110767.627950
O1 -0.00003 0.00008 0.00434
O2 0.00008 0.00016 0.00248
O3 -0.00011 -0.00038 0.00199
O4 0.02167 -0.02029 0.01400
O5 -0.00081 -0.00060 -0.11556
O6 -0.00048 -0.00031 -0.00789
O7 -0.01987 0.01947 0.01703
O8 0.00199 -0.00102 0.00076
O9 0.00115 0.00063 -0.00002
O10 0.00043 -0.00011 0.00275
O11 0.00032 -0.00013 0.00122
O12 0.00035 0.00010 0.00114
O13 0.00019 0.00003 0.00381
O14 -0.00141 0.00071 0.00171
O15 -0.00052 -0.00017 0.00081
O16 -0.01057 0.00964 0.00734
O17 0.00030 -0.00064 -0.00196
O18 0.00028 0.00037 -0.00378
O19 0.01073 -0.00937 0.00512
O20 -0.00270 0.00199 0.00158
O21 -0.00109 -0.00069 0.00009
O22 0.00001 0.00009 0.00257
O23 0.00047 -0.00027 0.00113
O24 0.00051 0.00031 0.00106
O25 0.00031 0.00001 0.00472
O26 0.00244 -0.00140 0.00249
O27 0.00161 0.00094 0.00136
O28 -0.00067 0.00004 -0.00454
O29 0.00038 -0.00091 -0.00217
O30 -0.00016 0.00045 -0.00360
O31 0.00103 0.00000 -0.00544
O32 0.00129 -0.00110 0.00093
O33 0.00083 0.00056 0.00090
O34 0.00008 0.00004 0.00395
O35 0.00068 -0.00043 0.00131
O36 0.00063 0.00043 0.00128
K1 -0.00022 0.00001 -0.00124
K2 -0.00060 -0.00003 0.00062
K3 0.00043 0.00007 0.00133
K4 0.00008 0.00003 -0.00055
K5 0.00001 -0.00001 -0.00118
K6 0.00309 0.00347 0.00662
K7 -0.00292 -0.00306 0.00680
K8 0.00002 -0.00002 -0.00063
K9 0.00000 0.00000 -0.00093
K10 -0.00201 -0.00306 0.00449
K11 0.00155 0.00292 0.00493
K12 -0.00023 -0.00001 -0.00067
V1 0.00019 0.00135 0.05744
V2 -0.00051 0.00014 0.02370
V3 -0.00019 0.00029 0.00837
Nb1 0.00148 -0.00032 -0.00914
Nb2 -0.00119 0.00000 -0.00431
Nb3 0.00006 0.00032 -0.01146
Sb1 -0.00221 -0.00011 -0.01269
Sb2 -0.00117 0.00003 -0.00483
Sb3 0.00047 -0.00045 0.00222
Ta1 -0.00307 0.00035 -0.00422
Ta2 -0.00110 -0.00010 -0.00114
Ta3 -0.00132 -0.00004 -0.00644

O7 moved by -0.01424 0.00472 0.00000; energy -110767.627959
O1 -0.00008 0.00000 0.00124
O2 -0.00038 0.00058 0.00106
O3 -0.00037 -0.00062 0.00107
O4 0.00352 -0.00020 0.01533
O5 -0.00871 0.00983 0.02584
O6 -0.00311 -0.00938 0.01315
O7 0.10933 -0.03214 -0.04500
O8 -0.00394 0.00147 -0.00031
O9 -0.00460 -0.00136 -0.00031
O10 -0.00125 0.00044 -0.00345
O11 -0.00048 0.00042 0.00008
O12 -0.00039 -0.00040 0.00009
O13 0.00024 0.00003 0.00033
O14 -0.00051 0.00036 0.00002
O15 -0.00045 -0.00029 0.00003
O16 -0.00121 0.00016 0.00100
O17 -0.00342 0.00137 -0.00044
O18 -0.00331 -0.00106 -0.00044
O19 -0.00213 0.00022 -0.00152
O20 -0.00644 0.00915 0.01571
O21 -0.00082 -0.00552 0.00821
O22 -0.00172 0.00046 0.00288
O23 0.00103 -0.00066 0.00042
O24 0.00107 0.00068 0.00036
O25 0.00039 0.00000 0.00165
O26 0.00245 -0.00202 0.00088
O27 0.00247 0.00208 0.00095
O28 -0.00162 0.00017 -0.00765
O29 -0.00899 0.01259 -0.01314
O30 -0.00193 -0.00585 -0.00719
O31 -0.00301 0.00035 0.00088
O32 -0.00663 0.00963 -0.01536
O33 0.00018 -0.00483 -0.00778
O34 -0.00063 0.00048 -0.00038
O35 0.00086 -0.00049 -0.00011
O36 0.00088 0.00053 -0.00004
K1 -0.00021 -0.00001 -0.00049
K2 0.00016 0.00006 0.00079
K3 -0.00682 0.00053 0.00139
K4 0.00078 0.00015 -0.00072
K5 0.00009 0.00000 -0.00037
K6 -0.00172 -0.00018 -0.00030
K7 -0.00560 0.00133 0.00103
K8 -0.00147 -0.00026 -0.00001
K9 -0.00008 0.00000 -0.00028
K10 0.00139 0.00009 -0.00115
K11 0.00229 0.00053 0.00096
K12 0.00050 0.00015 0.00079
V1 -0.04542 0.01348 0.01345
V2 0.00738 -0.00078 0.00037
V3 0.00939 -0.00372 0.00501
Nb1 0.00114 0.00001 -0.00289
Nb2 -0.00074 -0.00005 -0.00176
Nb3 -0.03268 0.00813 -0.00353
Sb1 -0.00103 0.00011 -0.00816
Sb2 -0.00046 -0.00002 0.00107
Sb3 0.01074 -0.00245 -0.00035
Ta1 0.01122 -0.00332 0.00407
Ta2 -0.00215 -0.00011 0.00401
Ta3 -0.00298 0.00015 -0.00097

O7 moved by 0.01424 -0.00472 0.00000; energy -110767.627958
O1 0.00052 -0.00001 -0.00130
O2 0.00120 -0.00081 -0.00056
O3 0.00124 0.00080 -0.00058
O4 -0.00305 0.00020 -0.01411
O5 0.00885 -0.01013 -0.02490
O6 0.00349 0.00985 -0.01280
O7 -0.11012 0.03207 0.04215
O8 0.00444 -0.00164 -0.00088
O9 0.00508 0.00161 -0.00088
O10 0.00159 -0.00044 0.00125
O11 0.00123 -0.00077 -0.00061
O12 0.00118 0.00068 -0.00062
O13 0.00021 -0.00002 -0.00225
O14 0.00163 -0.00118 0.00006
O15 0.00156 0.00112 0.00005
O16 0.00178 -0.00015 -0.00159
O17 0.00369 -0.00194 0.00063
O18 0.00358 0.00163 0.00063
O19 0.00266 -0.00023 -0.00070
O20 0.00710 -0.00948 -0.01733
O21 0.00139 0.00564 -0.00955
O22 0.00212 -0.00047 -0.00614
O23 0.00030 -0.00022 -0.00090
O24 0.00025 0.00020 -0.00085
O25 -0.00001 0.00001 -0.00099
O26 -0.00151 0.00143 -0.00057
O27 -0.00156 -0.00143 -0.00064
O28 0.00162 -0.00016 0.00720
O29 0.00871 -0.01341 0.01377
O30 0.00144 0.00641 0.00756
O31 0.00335 -0.00036 -0.00147
O32 0.00714 -0.00988 0.01429
O33 0.00045 0.00520 0.00697
O34 0.00101 -0.00049 -0.00348
O35 0.00014 -0.00007 -0.00029
O36 0.00009 0.00007 -0.00037
K1 0.00006 0.00001 0.00028
K2 -0.00010 -0.00006 -0.00146
K3 0.00773 -0.00050 -0.00109
K4 -0.00072 -0.00015 0.00147
K5 -0.00019 0.00000 0.00022
K6 0.00153 0.00017 -0.00025
K7 0.00545 -0.00128 -0.00082
K8 0.00132 0.00027 0.00092
K9 -0.00007 0.00000 0.00033
K10 -0.00187 -0.00008 0.00076
K11 -0.00296 -0.00053 -0.00061
K12 -0.00066 -0.00014 -0.00007
V1 0.04606 -0.01346 -0.01534
V2 -0.00883 0.00074 0.00057
V3 -0.00849 0.00380 -0.00581
Nb1 -0.00383 0.00007 0.00173
Nb2 -0.00226 0.00013 0.00653
Nb3 0.03087 -0.00803 0.01122
Sb1 -0.00112 -0.00010 0.00464
Sb2 -0.00155 0.00004 0.00058
Sb3 -0.01169 0.00250 0.00526
Ta1 -0.01218 0.00319 0.00122
Ta2 0.00036 0.00003 -0.00339
Ta3 0.00035 -0.00022 0.00294

O7 moved by 0.00000 0.00000 -0.01500; energy -110767.626276
O1 0.00044 0.00000 -0.02226
O2 0.00416 -0.00330 -0.00905
O3 0.00419 0.00328 -0.00905
O4 -0.01383 0.00000 -0.06523
O5 0.03583 -0.04029 -0.01806
O6 0.03584 0.04029 -0.01806
O7 -0.04380 0.00000 0.33990
O8 -0.00218 0.00309 0.00632
O9 -0.00220 -0.00305 0.00632
O10 -0.00501 -0.00001 -0.00850
O11 0.00133 -0.00109 -0.00688
O12 0.00135 0.00106 -0.00688
O13 0.00044 0.00000 -0.03005
O14 0.00176 -0.00112 -0.00581
O15 0.00176 0.00112 -0.00581
O16 0.00797 0.00000 -0.01091
O17 0.00145 0.00054 0.00492
O18 0.00145 -0.00054 0.00492
O19 0.00059 0.00000 0.05040
O20 0.03478 -0.03153 -0.01124
O21 0.03480 0.03149 -0.01124
O22 0.00568 0.00000 -0.02021
O23 0.00488 -0.00395 -0.00812
O24 0.00488 0.00395 -0.00812
O25 0.00024 0.00001 -0.02865
O26 -0.00461 0.00409 -0.00975
O27 -0.00463 -0.00406 -0.00975
O28 -0.00097 0.00001 -0.01022
O29 -0.02328 0.02272 -0.00673
O30 -0.02328 -0.02273 -0.00672
O31 -0.00147 0.00000 0.04415
O32 -0.03858 0.03534 -0.01079
O33 -0.03858 -0.03535 -0.01079
O34 0.00075 0.00000 -0.08479
O35 -0.00343 0.00293 -0.00827
O36 -0.00345 -0.00290 -0.00827
K1 0.00028 0.00000 0.00592
K2 0.00313 0.00000 0.00068
K3 -0.00242 0.00000 -0.01281
K4 -0.00306 0.00000 0.00364
K5 0.00013 0.00000 0.00535
K6 0.00267 0.00000 0.00495
K7 0.00345 0.00000 -0.02275
K8 -0.00022 0.00000 0.00548
K9 -0.00059 0.00000 0.00533
K10 -0.00621 0.00000 0.00443
K11 -0.00135 0.00000 -0.01493
K12 0.00299 0.00000 0.00344
V1 0.03146 0.00000 -0.04628
V2 -0.02561 0.00000 -0.02724
V3 0.02187 0.00000 -0.02510
Nb1 -0.00884 0.00004 0.02820
Nb2 -0.00831 0.00004 0.03641
Nb3 0.00146 0.00004 -0.04279
Sb1 -0.00211 0.00000 0.04964
Sb2 0.00275 0.00001 0.02473
Sb3 -0.03263 0.00000 -0.02333
Ta1 0.04332 -0.00003 -0.03484
Ta2 0.00420 -0.00004 0.02909
Ta3 -0.00163 -0.00004 0.05608

O7 moved by 0.00000 0.00000 0.01500; energy -110767.626248
O1 -0.00001 0.00000 0.02218
O2 -0.00342 0.00315 0.00957
O3 -0.00340 -0.00317 0.00956
O4 0.01458 0.00000 0.06750
O5 -0.03649 0.04092 0.01809
O6 -0.03649 -0.04091 0.01810
O7 0.04814 0.00000 -0.34141
O8 0.00263 -0.00322 -0.00738
O9 0.00261 0.00325 -0.00738
O10 0.00531 -0.00001 0.00641
O11 -0.00057 0.00073 0.00637
O12 -0.00055 -0.00077 0.00637
O13 0.00003 0.00000 0.02808
O14 -0.00069 0.00033 0.00586
O15 -0.00069 -0.00033 0.00586
O16 -0.00750 0.00000 0.01023
O17 -0.00135 -0.00097 -0.00484
O18 -0.00135 0.00097 -0.00483
O19 -0.00014 0.00000 -0.05273
O20 -0.03365 0.03080 0.01012
O21 -0.03363 -0.03084 0.01012
O22 -0.00525 0.00000 0.01707
O23 -0.00348 0.00300 0.00762
O24 -0.00348 -0.00300 0.00762
O25 0.00015 0.00000 0.02922
O26 0.00567 -0.00479 0.01007
O27 0.00565 0.00482 0.01007
O28 0.00089 0.00001 0.00932
O29 0.02287 -0.02329 0.00693
O30 0.02287 0.02329 0.00694
O31 0.00178 0.00000 -0.04457
O32 0.03865 -0.03523 0.01025
O33 0.03864 0.03522 0.01024
O34 -0.00034 0.00000 0.07926
O35 0.00436 -0.00342 0.00785
O36 0.00435 0.00345 0.00785
K1 -0.00044 0.00000 -0.00613
K2 -0.00308 0.00000 -0.00128
K3 0.00255 0.00000 0.01310
K4 0.00309 0.00000 -0.00293
K5 -0.00021 0.00000 -0.00549
K6 -0.00294 0.00000 -0.00547
K7 -0.00374 0.00000 0.02299
K8 0.00007 0.00000 -0.00461
K9 0.00043 0.00000 -0.00527
K10 0.00581 0.00000 -0.00482
K11 0.00085 0.00000 0.01532
K12 -0.00311 0.00000 -0.00277
V1 -0.03401 0.00000 0.06008
V2 0.02478 0.00000 0.02856
V3 -0.02046 0.00000 0.02471
Nb1 0.00630 0.00004 -0.02932
Nb2 0.00520 0.00004 -0.03171
Nb3 -0.00351 0.00004 0.03437
Sb1 -0.00006 0.00000 -0.05340
Sb2 -0.00470 0.00001 -0.02314
Sb3 0.03156 0.00000 0.02773
Ta1 -0.04400 -0.00003 0.03983
Ta2 -0.00605 -0.00004 -0.02817
Ta3 -0.00102 -0.00004 -0.05376

O8 moved by 0.00000 -0.01500 0.00000; energy -110767.627013
O1 -0.00024 0.00002 0.00022
O2 0.00060 -0.00021 0.00047
O3 0.00062 0.00018 0.00045
O4 0.00106 -0.00001 0.00171
O5 0.00113 -0.00189 0.00108
O6 0.00089 0.00121 0.00065
O7 0.00174 -0.00012 0.00215
O8 -0.15143 0.24044 0.00340
O9 -0.02435 -0.09517 -0.00068
O10 0.00845 -0.00633 -0.02856
O11 -0.00331 0.00360 -0.00073
O12 -0.00303 -0.00325 -0.00051
O13 0.00023 -0.00018 0.00226
O14 -0.00047 0.00046 0.00016
O15 -0.00049 -0.00047 0.00013
O16 0.00075 0.00011 0.00362
O17 -0.00321 0.00383 0.00125
O18 -0.00253 -0.00304 0.00056
O19 0.00806 -0.00655 0.03033
O20 0.00801 -0.00838 -0.00080
O21 0.01621 0.01211 -0.00075
O22 0.01098 -0.00922 0.02438
O23 0.00397 -0.00371 0.00064
O24 0.00320 0.00283 0.00023
O25 0.00091 -0.00008 -0.00021
O26 0.00103 -0.00078 0.00018
O27 0.00101 0.00082 0.00016
O28 -0.00178 -0.00004 -0.00412
O29 0.00226 -0.00316 -0.00084
O30 0.00182 0.00283 -0.00032
O31 0.01080 -0.00815 -0.02765
O32 0.03624 -0.03805 0.00000
O33 0.00964 0.01076 -0.00016
O34 0.00193 -0.00020 -0.00561
O35 0.00227 -0.00268 -0.00198
O36 0.00194 0.00213 -0.00142
K1 -0.00043 -0.00003 -0.00002
K2 0.00054 0.00003 -0.00043
K3 0.00033 -0.00308 0.00135
K4 0.00041 -0.00318 -0.00091
K5 0.00024 0.00001 -0.00002
K6 -0.00073 0.00000 -0.00020
K7 -0.00250 -0.00007 -0.00082
K8 -0.00277 -0.00007 0.00123
K9 0.00000 0.00001 -0.00002
K10 -0.00011 -0.00002 -0.00047
K11 0.00080 -0.00240 -0.00172
K12 0.00176 -0.00159 0.00159
V1 -0.00256 0.00026 -0.00319
V2 0.00322 -0.00043 -0.01588
V3 0.00074 -0.00110 0.01482
Nb1 -0.00025 0.00006 -0.00290
Nb2 -0.00042 -0.00002 -0.01447
Nb3 -0.02638 0.00155 0.00320
Sb1 -0.00202 0.00001 -0.00209
Sb2 0.00188 -0.00039 0.01340
Sb3 0.04221 -0.04441 0.00357
Ta1 0.04803 -0.03535 -0.00056
Ta2 -0.00028 -0.00008 0.00093
Ta3 -0.00661 0.00063 0.00393

O8 moved by 0.00000 0.01500 0.00000; energy -110767.627010
O1 0.00068 -0.00003 -0.00032
O2 0.00021 0.00000 0.00002
O3 0.00023 -0.00002 0.00003
O4 -0.00054 0.00001 -0.00039
O5 -0.00086 0.00134 -0.00081
O6 -0.00059 -0.00064 -0.00037
O7 -0.00147 0.00011 -0.00415
O8 0.15249 -0.24076 -0.00459
O9 0.02458 0.09563 -0.00047
O10 -0.00812 0.00647 0.02608
O11 0.00405 -0.00395 0.00020
O12 0.00381 0.00353 -0.00002
O13 0.00023 0.00018 -0.00423
O14 0.00159 -0.00128 -0.00009
O15 0.00160 0.00129 -0.00007
O16 -0.00019 -0.00011 -0.00427
O17 0.00343 -0.00436 -0.00107
O18 0.00276 0.00358 -0.00038
O19 -0.00757 0.00669 -0.03215
O20 -0.00728 0.00804 -0.00054
O21 -0.01534 -0.01198 -0.00060
O22 -0.01070 0.00919 -0.02800
O23 -0.00261 0.00282 -0.00113
O24 -0.00185 -0.00194 -0.00073
O25 -0.00052 0.00009 0.00081
O26 -0.00007 0.00017 0.00013
O27 -0.00009 -0.00015 0.00015
O28 0.00178 0.00006 0.00357
O29 -0.00265 0.00258 0.00118
O30 -0.00221 -0.00225 0.00069
O31 -0.01053 0.00811 0.02751
O32 -0.03508 0.03688 -0.00078
O33 -0.00963 -0.01030 -0.00064
O34 -0.00155 0.00019 0.00145
O35 -0.00128 0.00214 0.00156
O36 -0.00099 -0.00154 0.00100
K1 0.00028 0.00003 -0.00018
K2 -0.00047 -0.00002 -0.00023
K3 -0.00052 0.00297 -0.00088
K4 -0.00045 0.00308 0.00148
K5 -0.00033 -0.00001 -0.00012
K6 0.00053 0.00000 -0.00034
K7 0.00231 0.00006 0.00101
K8 0.00261 0.00007 -0.00032
K9 -0.00016 -0.00001 0.00008
K10 -0.00038 0.00002 0.00009
K11 -0.00098 0.00257 0.00223
K12 -0.00181 0.00174 -0.00103
V1 0.00268 -0.00027 0.00195
V2 -0.00462 0.00042 0.01678
V3 0.00020 0.00108 -0.01551
Nb1 -0.00242 0.00001 0.00181
Nb2 -0.00260 0.00009 0.01924
Nb3 0.02449 -0.00127 0.00361
Sb1 -0.00011 0.00000 -0.00146
Sb2 -0.00386 0.00040 -0.01171
Sb3 -0.05003 0.04994 0.00125
Ta1 -0.04249 0.03003 0.00570
Ta2 -0.00154 0.00001 -0.00022
Ta3 0.00395 -0.00070 -0.00180

O8 moved by -0.01424 0.00472 0.00000; energy -110767.626285
O1 0.00095 -0.00005 -0.00028
O2 0.00012 0.00003 -0.00009
O3 0.00014 -0.00004 -0.00007
O4 -0.00107 0.00002 -0.00104
O5 -0.00250 0.00194 -0.00183
O6 -0.00175 -0.00106 -0.00090
O7 -0.00489 -0.00095 -0.00418
O8 0.28240 -0.22059 -0.00263
O9 0.03469 0.05347 -0.00061
O10 -0.00673 0.01107 0.03494
O11 0.00658 -0.00480 0.00039
O12 0.00655 0.00440 0.00010
O13 0.00038 0.00026 -0.00563
O14 0.00210 -0.00166 -0.00015
O15 0.00212 0.00168 -0.00011
O16 -0.00037 -0.00013 -0.00580
O17 0.00573 -0.00528 -0.00152
O18 0.00505 0.00433 -0.00063
O19 -0.00624 0.01131 -0.04270
O20 -0.01524 0.00979 -0.00053
O21 -0.05763 -0.01858 -0.00042
O22 -0.00996 0.01424 -0.03692
O23 -0.00456 0.00345 -0.00225
O24 -0.00335 -0.00249 -0.00137
O25 -0.00098 0.00014 0.00095
O26 -0.00034 0.00039 0.00012
O27 -0.00037 -0.00037 0.00015
O28 0.00250 0.00007 0.00512
O29 -0.00387 0.00259 0.00222
O30 -0.00327 -0.00275 0.00132
O31 -0.00972 0.01259 0.03630
O32 -0.05237 0.04442 -0.00088
O33 -0.05221 -0.01839 -0.00092
O34 -0.00507 -0.00088 0.00205
O35 -0.00306 0.00273 0.00300
O36 -0.00237 -0.00209 0.00190
K1 0.00052 0.00005 -0.00021
K2 -0.00074 -0.00003 -0.00043
K3 -0.00360 0.00178 -0.00094
K4 -0.00370 0.00150 0.00100
K5 -0.00051 -0.00002 -0.00031
K6 0.00089 0.00001 -0.00040
K7 0.00446 -0.00074 0.00130
K8 0.00481 -0.00070 -0.00049
K9 -0.00024 -0.00002 0.00028
K10 -0.00048 0.00003 0.00049
K11 -0.00612 -0.00037 -0.00042
K12 -0.00572 0.00022 -0.00038
V1 0.00601 -0.00065 0.00246
V2 -0.00697 0.00068 0.02306
V3 -0.00058 0.00194 -0.02129
Nb1 -0.00296 0.00000 0.00269
Nb2 -0.00455 0.00032 0.02597
Nb3 0.06582 0.02155 0.00362
Sb1 0.00038 -0.00001 -0.00118
Sb2 -0.00612 0.00071 -0.01702
Sb3 -0.08345 0.04971 0.00094
Ta1 -0.06585 0.02643 0.00705
Ta2 -0.00185 0.00002 -0.00051
Ta3 0.00913 -0.00121 -0.00235

O8 moved by 0.01424 -0.00472 0.00000; energy -110767.626298
O1 -0.00052 0.00004 0.00019
O2 0.00068 -0.00023 0.00058
O3 0.00070 0.00021 0.00055
O4 0.00159 -0.00002 0.00238
O5 0.00274 -0.00248 0.00211
O6 0.00200 0.00161 0.00118
O7 0.00516 0.00093 0.00237
O8 -0.28118 0.21953 0.00145
O9 -0.03445 -0.05298 -0.00054
O10 0.00689 -0.01108 -0.03764
O11 -0.00583 0.00445 -0.00091
O12 -0.00576 -0.00412 -0.00061
O13 0.00008 -0.00026 0.00365
O14 -0.00098 0.00085 0.00021
O15 -0.00100 -0.00086 0.00018
O16 0.00094 0.00013 0.00514
O17 -0.00554 0.00478 0.00170
O18 -0.00483 -0.00381 0.00080
O19 0.00658 -0.01133 0.04111
O20 0.01625 -0.01028 -0.00081
O21 0.05741 0.01855 -0.00092
O22 0.01038 -0.01409 0.03315
O23 0.00594 -0.00435 0.00177
O24 0.00472 0.00340 0.00088
O25 0.00137 -0.00013 -0.00037
O26 0.00131 -0.00100 0.00019
O27 0.00129 0.00104 0.00015
O28 -0.00250 -0.00005 -0.00568
O29 0.00350 -0.00318 -0.00189
O30 0.00289 0.00332 -0.00095
O31 0.01015 -0.01246 -0.03632
O32 0.05391 -0.04562 0.00010
O33 0.05354 0.01907 0.00013
O34 0.00544 0.00086 -0.00640
O35 0.00402 -0.00328 -0.00342
O36 0.00329 0.00268 -0.00233
K1 -0.00067 -0.00005 0.00001
K2 0.00080 0.00004 -0.00022
K3 0.00337 -0.00184 0.00137
K4 0.00361 -0.00157 -0.00038
K5 0.00042 0.00002 0.00016
K6 -0.00109 -0.00001 -0.00015
K7 -0.00465 0.00073 -0.00115
K8 -0.00497 0.00069 0.00144
K9 0.00008 0.00002 -0.00022
K10 0.00000 -0.00003 -0.00086
K11 0.00592 0.00045 0.00086
K12 0.00568 -0.00013 0.00097
V1 -0.00585 0.00065 -0.00380
V2 0.00563 -0.00070 -0.02217
V3 0.00152 -0.00196 0.02064
Nb1 0.00030 0.00007 -0.00378
Nb2 0.00148 -0.00026 -0.02123
Nb3 -0.06787 -0.02135 0.00318
Sb1 -0.00252 0.00002 -0.00238
Sb2 0.00417 -0.00070 0.01872
Sb3 0.07200 -0.03854 0.00392
Ta1 0.07424 -0.03641 -0.00191
Ta2 0.00003 -0.00010 0.00122
Ta3 -0.01177 0.00115 0.00459

O8 moved by 0.00000 0.00000 -0.01500; energy -110767.628089
O1 0.00049 -0.00002 -0.00688
O2 0.00018 0.00010 -0.00173
O3 0.00020 -0.00011 -0.00170
O4 0.00020 0.00004 -0.00314
O5 -0.00201 0.00129 -0.00120
O6 -0.00105 -0.00055 -0.00042
O7 0.00042 0.00000 0.00580
O8 -0.00067 0.00393 0.09742
O9 0.00020 0.00030 0.01057
O10 0.01350 -0.01254 -0.00955
O11 0.00102 -0.00074 -0.00347
O12 0.00074 0.00041 -0.00295
O13 -0.00020 0.00024 -0.01125
O14 0.00076 -0.00058 -0.00216
O15 0.00071 0.00054 -0.00213
O16 -0.00036 -0.00007 -0.00873
O17 -0.00037 0.00007 -0.00159
O18 -0.00037 -0.00018 -0.00156
O19 -0.01184 0.01208 -0.01140
O20 0.00032 -0.00009 0.00332
O21 0.00030 -0.00002 0.00579
O22 -0.01316 0.01267 -0.01794
O23 -0.00238 0.00155 -0.00284
O24 -0.00133 -0.00089 -0.00173
O25 0.00005 0.00003 -0.00467
O26 0.00057 -0.00037 -0.00203
O27 0.00058 0.00043 -0.00199
O28 -0.00076 -0.00009 -0.00957
O29 0.00191 -0.00145 -0.00204
O30 0.00141 0.00142 -0.00092
O31 0.01372 -0.01217 -0.01667
O32 0.00062 -0.00045 0.00169
O33 0.00069 0.00048 0.00652
O34 0.00014 -0.00002 0.00402
O35 0.00239 -0.00118 -0.00271
O36 0.00152 0.00077 -0.00167
K1 0.00010 0.00001 0.00133
K2 -0.00004 -0.00002 0.00118
K3 -0.00016 0.00076 -0.00376
K4 0.00017 -0.00109 -0.00378
K5 -0.00018 0.00000 0.00156
K6 -0.00032 0.00000 0.00088
K7 -0.00020 -0.00001 -0.00127
K8 0.00000 0.00001 -0.00086
K9 -0.00014 -0.00001 0.00170
K10 -0.00001 0.00001 0.00111
K11 -0.00117 -0.00182 -0.00538
K12 -0.00001 0.00078 -0.00378
V1 0.00086 -0.00052 -0.00088
V2 0.00022 0.00045 0.01294
V3 -0.00109 -0.00090 0.01481
Nb1 -0.00132 0.00003 0.01032
Nb2 0.00133 -0.00033 0.02134
Nb3 -0.00135 -0.00005 -0.00948
Sb1 -0.00089 -0.00002 0.00515
Sb2 -0.00297 -0.00029 0.01216
Sb3 0.00103 -0.00138 -0.03352
Ta1 -0.00046 -0.00027 -0.03782
Ta2 -0.00143 0.00001 0.01326
Ta3 -0.00010 -0.00017 0.00234

O8 moved by 0.00000 0.00000 0.01500; energy -110767.628072
O1 -0.00004 0.00001 0.00678
O2 0.00063 -0.00031 0.00222
O3 0.00065 0.00028 0.00218
O4 0.00031 -0.00004 0.00444
O5 0.00229 -0.00183 0.00148
O6 0.00134 0.00110 0.00069
O7 -0.00018 0.00000 -0.00790
O8 0.00099 -0.00409 -0.09860
O9 0.00034 0.00009 -0.01172
O10 -0.01300 0.01236 0.00750
O11 -0.00022 0.00035 0.00294
O12 0.00008 -0.00011 0.00243
O13 0.00065 -0.00023 0.00928
O14 0.00036 -0.00024 0.00222
O15 0.00041 0.00029 0.00219
O16 0.00093 0.00007 0.00805
O17 0.00065 -0.00065 0.00174
O18 0.00064 0.00075 0.00174
O19 0.01247 -0.01222 0.00912
O20 0.00036 -0.00020 -0.00467
O21 0.00045 0.00019 -0.00714
O22 0.01325 -0.01234 0.01432
O23 0.00368 -0.00241 0.00232
O24 0.00265 0.00177 0.00123
O25 0.00033 -0.00002 0.00528
O26 0.00039 -0.00024 0.00234
O27 0.00034 0.00024 0.00230
O28 0.00077 0.00011 0.00904
O29 -0.00235 0.00088 0.00242
O30 -0.00183 -0.00085 0.00129
O31 -0.01367 0.01253 0.01656
O32 -0.00027 0.00028 -0.00248
O33 -0.00044 -0.00025 -0.00731
O34 0.00020 0.00003 -0.00808
O35 -0.00142 0.00066 0.00230
O36 -0.00058 -0.00020 0.00126
K1 -0.00025 -0.00001 -0.00153
K2 0.00010 0.00002 -0.00184
K3 -0.00013 -0.00093 0.00429
K4 -0.00033 0.00091 0.00427
K5 0.00008 0.00000 -0.00170
K6 0.00013 0.00000 -0.00143
K7 0.00004 0.00001 0.00148
K8 -0.00013 0.00000 0.00175
K9 -0.00002 0.00001 -0.00163
K10 -0.00048 -0.00001 -0.00148
K11 0.00111 0.00209 0.00602
K12 0.00004 -0.00059 0.00423
V1 -0.00073 0.00051 -0.00031
V2 -0.00167 -0.00046 -0.01185
V3 0.00204 0.00089 -0.01566
Nb1 -0.00136 0.00004 -0.01139
Nb2 -0.00435 0.00040 -0.01641
Nb3 -0.00023 0.00009 0.01629
Sb1 -0.00124 0.00003 -0.00869
Sb2 0.00095 0.00030 -0.01062
Sb3 -0.00119 0.00036 0.03830
Ta1 -0.00068 0.00059 0.04302
Ta2 -0.00039 -0.00008 -0.01255
Ta3 -0.00247 0.00008 -0.00027

O10 moved by -0.01424 0.00472 0.00000; energy -110767.628121
O1 0.00180 -0.00022 0.00025
O2 0.00098 -0.00054 0.00051
O3 0.00099 0.00051 0.00051
O4 -0.00003 0.00000 -0.00009
O5 0.00064 -0.00069 -0.00016
O6 0.00063 0.00069 -0.00009
O7 -0.00130 0.00043 -0.00590
O8 -0.00692 0.00979 0.01603
O9 -0.00090 -0.00569 0.00808
O10 0.08795 -0.02847 -0.00582
O11 -0.00981 0.01266 -0.01644
O12 -0.00224 -0.00689 -0.00862
O13 -0.00174 0.00050 -0.00571
O14 0.00116 -0.00084 -0.00016
O15 0.00111 0.00080 -0.00014
O16 0.00069 -0.00002 0.00020
O17 0.00033 -0.00044 0.00026
O18 0.00032 0.00039 0.00024
O19 -0.00013 0.00037 0.00067
O20 -0.00433 0.00168 -0.00082
O21 -0.00494 -0.00162 -0.00078
O22 -0.00339 0.00056 -0.00090
O23 -0.00720 0.00436 -0.00022
O24 -0.00709 -0.00344 -0.00025
O25 -0.00185 0.00049 0.00438
O26 -0.00059 0.00046 0.00018
O27 -0.00052 -0.00036 0.00019
O28 0.00009 0.00002 -0.00020
O29 -0.00100 0.00032 0.00018
O30 -0.00092 -0.00027 0.00019
O31 -0.00170 0.00046 0.00325
O32 -0.00819 0.01158 -0.01741
O33 -0.00071 -0.00610 -0.00927
O34 -0.00302 0.00051 -0.00216
O35 -0.00924 0.01217 0.01626
O36 -0.00216 -0.00674 0.00844
K1 0.00073 0.00018 -0.00103
K2 0.00010 0.00000 -0.00037
K3 0.00086 0.00016 -0.00063
K4 -0.00068 0.00073 0.00072
K5 -0.00182 -0.00025 -0.00013
K6 0.00003 0.00000 -0.00026
K7 0.00041 0.00014 0.00090
K8 -0.00176 0.00069 0.00032
K9 0.00061 0.00016 0.00088
K10 -0.00043 0.00000 -0.00016
K11 -0.00165 -0.00026 -0.00009
K12 -0.00589 0.00203 0.00063
V1 -0.00008 0.00000 0.00253
V2 -0.00199 0.00019 -0.00036
V3 0.00117 0.00000 -0.00229
Nb1 -0.00289 0.00008 -0.00100
Nb2 0.01752 -0.00446 0.00557
Nb3 0.01321 -0.00373 0.00685
Sb1 -0.00055 -0.00001 -0.00380
Sb2 -0.03161 0.00767 0.00089
Sb3 0.01173 -0.00263 0.00065
Ta1 -0.03143 0.00733 0.00438
Ta2 -0.00032 -0.00004 0.00324
Ta3 0.01796 -0.00440 -0.00216

O10 moved by 0.01424 -0.00472 0.00000; energy -110767.628126
O1 -0.00136 0.00021 -0.00034
O2 -0.00018 0.00034 -0.00004
O3 -0.00014 -0.00035 -0.00004
O4 0.00054 0.00000 0.00136
O5 -0.00038 0.00016 0.00042
O6 -0.00036 -0.00014 0.00035
O7 0.00154 -0.00044 0.00390
O8 0.00749 -0.00997 -0.01697
O9 0.00150 0.00601 -0.00924
O10 -0.08768 0.02846 0.00343
O11 0.01038 -0.01274 0.01554
O12 0.00305 0.00711 0.00804
O13 0.00220 -0.00049 0.00367
O14 -0.00004 0.00002 0.00021
O15 0.00001 0.00003 0.00019
O16 -0.00013 0.00001 -0.00094
O17 -0.00007 -0.00012 -0.00011
O18 -0.00006 0.00016 -0.00008
O19 0.00062 -0.00037 -0.00309
O20 0.00501 -0.00195 -0.00048
O21 0.00565 0.00180 -0.00053
O22 0.00386 -0.00055 -0.00227
O23 0.00855 -0.00525 -0.00031
O24 0.00843 0.00434 -0.00027
O25 0.00224 -0.00049 -0.00384
O26 0.00154 -0.00107 0.00010
O27 0.00144 0.00103 0.00010
O28 -0.00010 0.00000 -0.00043
O29 0.00061 -0.00092 0.00017
O30 0.00054 0.00087 0.00017
O31 0.00210 -0.00045 -0.00379
O32 0.00860 -0.01188 0.01681
O33 0.00101 0.00629 0.00845
O34 0.00333 -0.00051 -0.00188
O35 0.01038 -0.01297 -0.01705
O36 0.00307 0.00738 -0.00890
K1 -0.00087 -0.00018 0.00084
K2 -0.00004 0.00000 -0.00027
K3 -0.00096 -0.00015 0.00093
K4 0.00014 -0.00074 -0.00001
K5 0.00173 0.00025 0.00000
K6 -0.00023 0.00000 -0.00028
K7 -0.00057 -0.00014 -0.00071
K8 0.00228 -0.00068 0.00055
K9 -0.00077 -0.00016 -0.00081
K10 -0.00005 0.00000 -0.00020
K11 0.00137 0.00026 0.00043
K12 0.00574 -0.00202 0.00003
V1 0.00021 -0.00001 -0.00374
V2 0.00056 -0.00020 0.00148
V3 -0.00024 0.00000 0.00163
Nb1 0.00022 0.00000 0.00000
Nb2 -0.02053 0.00444 -0.00071
Nb3 -0.01476 0.00383 -0.00020
Sb1 -0.00158 0.00002 0.00031
Sb2 0.02961 -0.00767 0.00220
Sb3 -0.01295 0.00263 0.00404
Ta1 0.03062 -0.00739 0.00027
Ta2 -0.00150 -0.00003 -0.00243
Ta3 -0.02060 0.00443 0.00434

O10 moved by 0.00000 0.00000 -0.01500; energy -110767.625555
O1 0.00016 0.00000 -0.02802
O2 0.00031 0.00010 -0.00624
O3 0.00033 -0.00012 -0.00624
O4 -0.00127 0.00000 -0.01436
O5 -0.00187 0.00154 -0.00369
O6 -0.00187 -0.00154 -0.00369
O7 -0.00234 0.00000 -0.00850
O8 0.02919 -0.02718 -0.00918
O9 0.02917 0.02721 -0.00918
O10 -0.00450 0.00000 0.43633
O11 -0.02821 0.02598 -0.01654
O12 -0.02819 -0.02602 -0.01654
O13 -0.00301 0.00000 -0.02178
O14 0.00082 -0.00075 -0.00634
O15 0.00082 0.00076 -0.00634
O16 -0.00260 0.00000 -0.02913
O17 0.00247 -0.00290 -0.00482
O18 0.00247 0.00290 -0.00482
O19 -0.00089 0.00000 -0.07954
O20 -0.00150 0.00227 0.00540
O21 -0.00148 -0.00230 0.00540
O22 0.00095 0.00000 0.03410
O23 0.00053 -0.00020 0.00255
O24 0.00053 0.00020 0.00255
O25 0.00343 0.00001 -0.01381
O26 0.00047 -0.00025 -0.00612
O27 0.00045 0.00028 -0.00612
O28 -0.00048 0.00001 -0.02067
O29 -0.00012 -0.00007 -0.00290
O30 -0.00012 0.00007 -0.00290
O31 0.00541 0.00000 -0.01256
O32 -0.03301 0.03064 -0.01052
O33 -0.03302 -0.03065 -0.01053
O34 -0.00045 0.00000 0.04121
O35 0.02835 -0.02615 -0.01572
O36 0.02833 0.02617 -0.01572
K1 -0.00117 0.00000 0.00464
K2 -0.00039 0.00000 0.00351
K3 -0.00269 0.00000 0.00171
K4 0.00076 0.00000 -0.01175
K5 0.00013 0.00000 0.00627
K6 0.00008 0.00000 0.00324
K7 0.00209 0.00000 0.00168
K8 -0.00103 0.00000 -0.01126
K9 0.00082 0.00000 0.00467
K10 -0.00013 0.00000 0.00381
K11 0.00046 0.00000 0.00301
K12 -0.00001 0.00000 -0.01711
V1 0.00266 0.00000 0.01600
V2 -0.00135 0.00000 0.04093
V3 -0.00176 0.00000 0.01896
Nb1 -0.00178 0.00004 0.03703
Nb2 0.03279 0.00004 -0.01214
Nb3 0.03417 0.00004 -0.02532
Sb1 -0.00084 0.00000 0.02118
Sb2 -0.00049 0.00001 -0.12524
Sb3 -0.02555 0.00000 -0.02080
Ta1 0.01015 -0.00003 -0.08852
Ta2 -0.00153 -0.00004 0.03207
Ta3 -0.03464 -0.00004 -0.02159

O10 moved by 0.00000 0.00000 0.01500; energy -110767.625532
O1 0.00029 0.00000 0.02819
O2 0.00051 -0.00033 0.00677
O3 0.00054 0.00030 0.00677
O4 0.00179 0.00000 0.01574
O5 0.00218 -0.00212 0.00399
O6 0.00219 0.00213 0.00399
O7 0.00260 0.00000 0.00641
O8 -0.02916 0.02747 0.00786
O9 -0.02918 -0.02744 0.00786
O10 0.00525 0.00000 -0.43658
O11 0.02859 -0.02595 0.01590
O12 0.02861 0.02592 0.01590
O13 0.00349 0.00000 0.01994
O14 0.00028 -0.00005 0.00644
O15 0.00028 0.00005 0.00644
O16 0.00321 0.00000 0.02872
O17 -0.00229 0.00244 0.00504
O18 -0.00229 -0.00244 0.00504
O19 0.00147 0.00000 0.07922
O20 0.00218 -0.00255 -0.00684
O21 0.00220 0.00252 -0.00683
O22 -0.00052 0.00000 -0.03745
O23 0.00081 -0.00069 -0.00302
O24 0.00081 0.00070 -0.00302
O25 -0.00306 0.00000 0.01449
O26 0.00048 -0.00036 0.00646
O27 0.00046 0.00039 0.00646
O28 0.00045 0.00001 0.02022
O29 -0.00028 -0.00052 0.00327
O30 -0.00028 0.00052 0.00327
O31 -0.00507 0.00000 0.01201
O32 0.03394 -0.03139 0.00957
O33 0.03393 0.03137 0.00957
O34 0.00078 0.00000 -0.04551
O35 -0.02699 0.02522 0.01519
O36 -0.02701 -0.02519 0.01519
K1 0.00101 0.00000 -0.00487
K2 0.00047 0.00000 -0.00419
K3 0.00264 0.00000 -0.00139
K4 -0.00082 0.00000 0.01251
K5 -0.00022 0.00000 -0.00644
K6 -0.00028 0.00000 -0.00380
K7 -0.00229 0.00000 -0.00147
K8 0.00099 0.00000 0.01218
K9 -0.00098 0.00000 -0.00464
K10 -0.00036 0.00000 -0.00421
K11 -0.00077 0.00000 -0.00266
K12 -0.00014 0.00000 0.01784
V1 -0.00258 0.00000 -0.01726
V2 -0.00005 0.00000 -0.04038
V3 0.00277 0.00000 -0.01972
Nb1 -0.00089 0.00004 -0.03838
Nb2 -0.03588 0.00004 0.01685
Nb3 -0.03603 0.00004 0.03247
Sb1 -0.00131 0.00000 -0.02486
Sb2 -0.00156 0.00001 0.10687
Sb3 0.02464 0.00000 0.02590
Ta1 -0.01140 -0.00003 0.11087
Ta2 -0.00026 -0.00004 -0.03155
Ta3 0.03207 -0.00004 0.02366

O11 moved by 0.00000 -0.01500 0.00000; energy -110767.627137
O1 0.01068 -0.00917 -0.02696
O2 0.00298 -0.00265 -0.00067
O3 0.00251 0.00199 -0.00021
O4 0.00089 -0.00011 0.00099
O5 0.00057 -0.00065 0.00009
O6 0.00055 0.00063 0.00010
O7 0.00072 -0.00009 -0.00191
O8 -0.00337 0.00368 -0.00112
O9 -0.00313 -0.00327 -0.00083
O10 0.01060 -0.00904 0.02505
O11 -0.13734 0.22415 0.00057
O12 -0.02547 -0.09698 -0.00025
O13 0.00810 -0.00644 0.03001
O14 -0.00424 0.00444 0.00053
O15 -0.00338 -0.00341 0.00008
O16 0.00036 -0.00011 -0.00362
O17 -0.00044 0.00033 0.00012
O18 -0.00043 -0.00031 0.00012
O19 0.00057 -0.00015 0.00205
O20 0.00227 -0.00267 -0.00257
O21 0.00191 0.00201 -0.00196
O22 0.00782 -0.00624 -0.02842
O23 0.03187 -0.03345 -0.00010
O24 0.01121 0.01168 -0.00008
O25 0.00212 -0.00015 0.00307
O26 0.00210 -0.00254 0.00189
O27 0.00138 0.00153 0.00116
O28 -0.00052 0.00002 0.00279
O29 -0.00007 -0.00048 0.00025
O30 -0.00007 0.00048 0.00023
O31 -0.00029 0.00002 -0.00036
O32 0.00349 -0.00339 0.00056
O33 0.00271 0.00248 0.00012
O34 0.00211 -0.00019 -0.00553
O35 0.00845 -0.00872 -0.00033
O36 0.01658 0.01264 -0.00031
K1 -0.00290 -0.00008 -0.00091
K2 0.00034 0.00002 -0.00050
K3 0.00028 0.00001 0.00031
K4 0.00195 -0.00164 0.00166
K5 0.00025 -0.00325 0.00137
K6 -0.00052 -0.00004 -0.00033
K7 -0.00040 -0.00003 0.00020
K8 -0.00288 -0.00004 0.00124
K9 0.00179 -0.00164 -0.00127
K10 -0.00015 0.00002 -0.00020
K11 -0.00013 0.00000 0.00024
K12 0.00023 -0.00339 -0.00124
V1 -0.00055 0.00000 -0.00035
V2 -0.00044 -0.00007 0.00059
V3 0.00087 -0.00003 -0.00122
Nb1 0.00113 -0.00045 0.01663
Nb2 0.02974 -0.01571 0.00010
Nb3 -0.00617 0.00075 0.00645
Sb1 -0.00494 0.00065 -0.00373
Sb2 0.05022 -0.04990 0.00117
Sb3 0.00207 -0.00041 0.01540
Ta1 0.00073 -0.00023 -0.01410
Ta2 0.00303 -0.00041 -0.01748
Ta3 -0.02734 0.00001 0.00139

O11 moved by 0.00000 0.01500 0.00000; energy -110767.627138
O1 -0.01011 0.00921 0.02653
O2 -0.00219 0.00243 0.00117
O3 -0.00166 -0.00181 0.00070
O4 -0.00037 0.00011 0.00033
O5 -0.00029 0.00010 0.00019
O6 -0.00027 -0.00007 0.00018
O7 -0.00047 0.00008 -0.00009
O8 0.00388 -0.00386 -0.00003
O9 0.00360 0.00351 -0.00031
O10 -0.01015 0.00907 -0.02688
O11 0.13620 -0.22330 -0.00110
O12 0.02650 0.09697 -0.00028
O13 -0.00765 0.00629 -0.03234
O14 0.00537 -0.00527 -0.00046
O15 0.00451 0.00424 -0.00001
O16 0.00022 0.00011 0.00295
O17 0.00069 -0.00088 0.00006
O18 0.00068 0.00086 0.00007
O19 -0.00008 0.00015 -0.00419
O20 -0.00160 0.00241 0.00123
O21 -0.00120 -0.00183 0.00062
O22 -0.00739 0.00610 0.02550
O23 -0.03116 0.03337 -0.00040
O24 -0.00944 -0.01098 -0.00042
O25 -0.00176 0.00017 -0.00249
O26 -0.00115 0.00194 -0.00159
O27 -0.00047 -0.00087 -0.00086
O28 0.00051 -0.00001 -0.00338
O29 -0.00032 -0.00012 0.00011
O30 -0.00031 0.00012 0.00014
O31 0.00066 -0.00002 -0.00015
O32 -0.00300 0.00307 -0.00136
O33 -0.00222 -0.00217 -0.00092
O34 -0.00179 0.00020 0.00138
O35 -0.00754 0.00826 -0.00009
O36 -0.01581 -0.01199 -0.00011
K1 0.00277 0.00009 0.00071
K2 -0.00028 -0.00002 -0.00016
K3 -0.00036 -0.00001 -0.00002
K4 -0.00201 0.00148 -0.00076
K5 -0.00024 0.00336 -0.00170
K6 0.00032 0.00004 -0.00021
K7 0.00022 0.00002 -0.00002
K8 0.00275 0.00005 -0.00033
K9 -0.00205 0.00149 0.00118
K10 -0.00034 -0.00002 -0.00018
K11 -0.00016 0.00000 0.00009
K12 -0.00028 0.00350 0.00215
V1 0.00067 0.00000 -0.00090
V2 -0.00098 0.00007 0.00037
V3 0.00006 0.00002 0.00050
Nb1 -0.00383 0.00054 -0.01775
Nb2 -0.03804 0.02022 0.00471
Nb3 0.00447 -0.00067 0.00036
Sb1 0.00283 -0.00064 0.00017
Sb2 -0.04525 0.04426 0.00049
Sb3 -0.00316 0.00043 -0.01066
Ta1 -0.00160 0.00017 0.01930
Ta2 -0.00488 0.00034 0.01827
Ta3 0.02494 -0.00028 0.00074

O11 moved by -0.01424 0.00472 0.00000; energy -110767.626470
O1 -0.00926 0.01425 0.03584
O2 -0.00365 0.00253 0.00235
O3 -0.00282 -0.00198 0.00136
O4 -0.00079 0.00016 0.00019
O5 -0.00051 0.00026 0.00021
O6 -0.00047 -0.00022 0.00020
O7 -0.00088 0.00013 0.00020
O8 0.00644 -0.00477 0.00018
O9 0.00638 0.00443 -0.00019
O10 -0.00947 0.01402 -0.03596
O11 0.26266 -0.19904 -0.00094
O12 0.03702 0.05519 -0.00034
O13 -0.00577 0.01105 -0.04344
O14 0.00854 -0.00667 -0.00064
O15 0.00768 0.00551 -0.00005
O16 0.00036 0.00016 0.00441
O17 0.00100 -0.00117 0.00004
O18 0.00098 0.00113 0.00005
O19 -0.00009 0.00021 -0.00555
O20 -0.00347 0.00313 0.00273
O21 -0.00269 -0.00250 0.00158
O22 -0.00568 0.01065 0.03498
O23 -0.04835 0.04094 -0.00048
O24 -0.05164 -0.01831 -0.00056
O25 -0.00552 -0.00090 -0.00294
O26 -0.00239 0.00198 -0.00301
O27 -0.00144 -0.00095 -0.00173
O28 0.00086 0.00001 -0.00490
O29 -0.00042 -0.00002 0.00007
O30 -0.00040 0.00001 0.00010
O31 0.00093 -0.00003 -0.00003
O32 -0.00509 0.00382 -0.00253
O33 -0.00379 -0.00277 -0.00159
O34 -0.00552 -0.00091 0.00196
O35 -0.01593 0.01025 -0.00004
O36 -0.05735 -0.01858 0.00001
K1 0.00518 -0.00071 0.00096
K2 -0.00046 -0.00003 0.00010
K3 -0.00054 -0.00002 -0.00026
K4 -0.00610 -0.00006 -0.00012
K5 -0.00364 0.00181 -0.00127
K6 0.00061 0.00006 -0.00020
K7 0.00044 0.00004 -0.00005
K8 0.00514 -0.00075 -0.00058
K9 -0.00634 -0.00018 0.00033
K10 -0.00043 -0.00003 -0.00036
K11 -0.00021 0.00000 0.00024
K12 -0.00373 0.00182 0.00156
V1 0.00098 -0.00001 -0.00098
V2 -0.00111 0.00011 0.00030
V3 -0.00009 0.00003 0.00095
Nb1 -0.00669 0.00091 -0.02485
Nb2 -0.06261 0.01682 0.00562
Nb3 0.00980 -0.00122 -0.00030
Sb1 0.00693 -0.00104 0.00061
Sb2 -0.07636 0.03747 0.00028
Sb3 -0.00523 0.00073 -0.01643
Ta1 -0.00344 0.00045 0.02628
Ta2 -0.00825 0.00055 0.02596
Ta3 0.06671 0.02226 0.00067

O11 moved by 0.01424 -0.00472 0.00000; energy -110767.626466
O1 0.00968 -0.01439 -0.03643
O2 0.00443 -0.00274 -0.00185
O3 0.00365 0.00214 -0.00087
O4 0.00131 -0.00016 0.00113
O5 0.00078 -0.00081 0.00007
O6 0.00075 0.00078 0.00009
O7 0.00113 -0.00014 -0.00218
O8 -0.00593 0.00459 -0.00134
O9 -0.00591 -0.00418 -0.00097
O10 0.00979 -0.01416 0.03430
O11 -0.26435 0.20161 0.00040
O12 -0.03602 -0.05513 -0.00020
O13 0.00641 -0.01104 0.04088
O14 -0.00740 0.00583 0.00073
O15 -0.00656 -0.00467 0.00013
O16 0.00021 -0.00017 -0.00509
O17 -0.00075 0.00062 0.00013
O18 -0.00073 -0.00058 0.00013
O19 0.00057 -0.00022 0.00341
O20 0.00417 -0.00339 -0.00407
O21 0.00343 0.00269 -0.00292
O22 0.00627 -0.01064 -0.03767
O23 0.04870 -0.04101 -0.00003
O24 0.05209 0.01877 0.00006
O25 0.00589 0.00092 0.00337
O26 0.00336 -0.00257 0.00331
O27 0.00238 0.00162 0.00203
O28 -0.00086 0.00000 0.00431
O29 0.00003 -0.00059 0.00029
O30 0.00002 0.00058 0.00027
O31 -0.00055 0.00003 -0.00048
O32 0.00556 -0.00413 0.00173
O33 0.00425 0.00306 0.00080
O34 0.00585 0.00092 -0.00593
O35 0.01656 -0.01056 -0.00038
O36 0.05920 0.01937 -0.00043
K1 -0.00531 0.00072 -0.00112
K2 0.00052 0.00003 -0.00076
K3 0.00045 0.00002 0.00056
K4 0.00603 -0.00004 0.00100
K5 0.00368 -0.00175 0.00100
K6 -0.00081 -0.00006 -0.00034
K7 -0.00062 -0.00005 0.00023
K8 -0.00527 0.00076 0.00144
K9 0.00606 0.00009 -0.00040
K10 -0.00005 0.00003 -0.00001
K11 -0.00008 0.00001 0.00008
K12 0.00372 -0.00176 -0.00071
V1 -0.00086 0.00001 -0.00028
V2 -0.00031 -0.00011 0.00066
V3 0.00103 -0.00004 -0.00167
Nb1 0.00403 -0.00081 0.02369
Nb2 0.05169 -0.00851 -0.00080
Nb3 -0.01151 0.00130 0.00699
Sb1 -0.00905 0.00104 -0.00409
Sb2 0.08509 -0.04891 0.00137
Sb3 0.00412 -0.00071 0.02117
Ta1 0.00263 -0.00051 -0.02105
Ta2 0.00637 -0.00061 -0.02515
Ta3 -0.06895 -0.02241 0.00146

O11 moved by 0.00000 0.00000 -0.01500; energy -110767.628098
O1 0.01359 -0.01285 -0.01611
O2 0.00324 -0.00188 -0.00223
O3 0.00224 0.00124 -0.00117
O4 -0.00024 0.00002 -0.00500
O5 0.00026 -0.00041 -0.00135
O6 0.00024 0.00038 -0.00127
O7 0.00050 0.00001 -0.00763
O8 0.00076 -0.00053 -0.00378
O9 0.00051 0.00035 -0.00326
O10 -0.01248 0.01199 -0.01711
O11 0.00008 0.00051 0.09593
O12 0.00029 0.00006 0.01090
O13 -0.01328 0.01283 -0.01098
O14 0.00009 0.00000 -0.00290
O15 -0.00008 -0.00015 -0.00225
O16 0.00021 -0.00027 -0.00958
O17 0.00016 -0.00031 -0.00152
O18 0.00017 0.00031 -0.00145
O19 0.00032 0.00019 -0.01047
O20 0.00239 -0.00121 -0.00327
O21 0.00154 0.00070 -0.00221
O22 0.01297 -0.01200 -0.00997
O23 0.00091 -0.00065 0.00197
O24 0.00098 0.00064 0.00646
O25 0.00013 0.00007 0.00621
O26 -0.00192 0.00114 -0.00211
O27 -0.00084 -0.00039 -0.00097
O28 -0.00074 0.00008 -0.00773
O29 -0.00034 -0.00016 -0.00118
O30 -0.00033 0.00016 -0.00112
O31 0.00099 -0.00001 -0.00626
O32 -0.00288 0.00193 -0.00320
O33 -0.00182 -0.00124 -0.00208
O34 0.00026 -0.00007 0.00317
O35 0.00050 -0.00030 0.00367
O36 0.00038 0.00025 0.00623
K1 -0.00026 0.00003 -0.00152
K2 0.00018 0.00000 0.00101
K3 -0.00017 0.00000 0.00160
K4 -0.00003 0.00063 -0.00348
K5 0.00014 0.00115 -0.00437
K6 -0.00017 0.00000 0.00093
K7 0.00003 0.00001 0.00132
K8 0.00001 0.00000 -0.00068
K9 -0.00048 -0.00101 -0.00447
K10 -0.00036 -0.00001 0.00123
K11 -0.00011 0.00000 0.00163
K12 0.00012 -0.00102 -0.00364
V1 0.00008 0.00001 0.00734
V2 -0.00091 0.00001 0.01083
V3 0.00051 0.00002 0.00780
Nb1 -0.00405 0.00066 0.01783
Nb2 -0.00127 -0.00037 -0.03828
Nb3 0.00029 -0.00007 0.00638
Sb1 -0.00170 -0.00004 -0.00022
Sb2 -0.00106 0.00027 -0.03582
Sb3 -0.00260 -0.00024 0.01348
Ta1 0.00259 -0.00032 0.02156
Ta2 0.00203 -0.00013 0.01400
Ta3 -0.00157 -0.00001 -0.01080

O11 moved by 0.00000 0.00000 0.01500; energy -110767.628090
O1 -0.01281 0.01250 0.01565
O2 -0.00239 0.00165 0.00270
O3 -0.00136 -0.00106 0.00166
O4 0.00076 -0.00002 0.00632
O5 0.00002 -0.00015 0.00163
O6 0.00005 0.00018 0.00155
O7 -0.00024 -0.00002 0.00562
O8 -0.00030 0.00040 0.00263
O9 -0.00008 -0.00014 0.00211
O10 0.01314 -0.01234 0.01532
O11 0.00097 -0.00118 -0.09649
O12 0.00043 0.00010 -0.01143
O13 0.01356 -0.01266 0.00916
O14 0.00098 -0.00077 0.00297
O15 0.00116 0.00095 0.00232
O16 0.00036 0.00026 0.00890
O17 0.00008 -0.00023 0.00169
O18 0.00008 0.00024 0.00164
O19 0.00016 -0.00020 0.00834
O20 -0.00171 0.00092 0.00191
O21 -0.00080 -0.00049 0.00085
O22 -0.01271 0.01216 0.00660
O23 0.00055 -0.00036 -0.00248
O24 0.00058 0.00031 -0.00696
O25 0.00027 -0.00007 -0.00553
O26 0.00288 -0.00176 0.00243
O27 0.00176 0.00107 0.00129
O28 0.00073 -0.00007 0.00718
O29 -0.00005 -0.00045 0.00154
O30 -0.00006 0.00043 0.00149
O31 -0.00062 0.00001 0.00575
O32 0.00344 -0.00229 0.00243
O33 0.00233 0.00156 0.00128
O34 0.00011 0.00006 -0.00743
O35 0.00048 -0.00022 -0.00409
O36 0.00053 0.00036 -0.00665
K1 0.00009 -0.00003 0.00129
K2 -0.00012 0.00001 -0.00167
K3 0.00009 0.00000 -0.00130
K4 -0.00010 -0.00082 0.00449
K5 -0.00001 -0.00096 0.00397
K6 -0.00003 0.00000 -0.00147
K7 -0.00021 -0.00001 -0.00113
K8 -0.00018 0.00000 0.00162
K9 0.00014 0.00081 0.00426
K10 -0.00011 0.00001 -0.00160
K11 -0.00018 0.00000 -0.00131
K12 -0.00005 0.00121 0.00461
V1 0.00004 -0.00002 -0.00858
V2 -0.00051 -0.00001 -0.00987
V3 0.00043 -0.00003 -0.00853
Nb1 0.00136 -0.00056 -0.01877
Nb2 -0.00155 0.00014 0.04307
Nb3 -0.00209 0.00016 0.00049
Sb1 -0.00047 0.00006 -0.00337
Sb2 -0.00190 0.00083 0.03749
Sb3 0.00157 0.00025 -0.00856
Ta1 -0.00346 0.00027 -0.01654
Ta2 -0.00379 0.00004 -0.01342
Ta3 -0.00121 -0.00001 0.01294

O13 moved by -0.01424 0.00472 0.00000; energy -110767.628078
O1 -0.00296 0.00053 -0.00074
O2 -0.00420 0.00170 0.00031
O3 -0.00483 -0.00163 0.00028
O4 -0.00160 0.00046 -0.00281
O5 -0.00073 0.00041 0.00018
O6 -0.00065 -0.00034 0.00016
O7 0.00015 0.00002 -0.00081
O8 0.00031 -0.00001 -0.00105
O9 0.00043 0.00016 -0.00091
O10 -0.00181 0.00048 -0.00414
O11 -0.00620 0.00923 -0.01685
O12 -0.00028 -0.00535 -0.00898
O13 0.09336 -0.03010 0.00362
O14 -0.00824 0.01161 0.01717
O15 -0.00063 -0.00613 0.00898
O16 -0.00126 0.00046 0.00450
O17 0.00060 -0.00065 0.00047
O18 0.00061 0.00066 0.00038
O19 -0.00020 0.00002 -0.00063
O20 0.00062 -0.00020 -0.00018
O21 0.00075 0.00025 -0.00037
O22 0.00004 0.00031 -0.00229
O23 -0.00754 0.01095 0.01696
O24 -0.00022 -0.00582 0.00863
O25 -0.00294 0.00052 -0.00043
O26 -0.00682 0.00978 -0.01686
O27 -0.00058 -0.00553 -0.00866
O28 -0.00126 0.00065 -0.00157
O29 0.00001 -0.00051 0.00005
O30 0.00002 0.00044 0.00009
O31 0.00060 -0.00002 -0.00066
O32 -0.00103 0.00081 -0.00028
O33 -0.00090 -0.00069 -0.00032
O34 -0.00165 0.00053 0.00255
O35 -0.00401 0.00149 -0.00013
O36 -0.00462 -0.00132 -0.00016
K1 -0.00088 0.00070 -0.00016
K2 -0.00149 -0.00025 -0.00008
K3 -0.00029 -0.00001 0.00009
K4 -0.00150 -0.00028 0.00048
K5 -0.00088 0.00069 -0.00020
K6 0.00077 0.00016 0.00050
K7 0.00000 0.00000 0.00009
K8 0.00049 0.00015 -0.00028
K9 -0.00555 0.00141 -0.00028
K10 0.00027 0.00014 -0.00096
K11 0.00001 0.00001 0.00012
K12 0.00080 0.00016 0.00119
V1 0.00082 -0.00001 0.00110
V2 -0.00077 -0.00001 -0.00265
V3 -0.00118 0.00030 0.00019
Nb1 0.01314 -0.00378 -0.00354
Nb2 -0.03623 0.00871 0.00072
Nb3 0.00029 -0.00012 0.00024
Sb1 0.01104 -0.00268 0.00012
Sb2 0.01060 -0.00263 0.00256
Sb3 -0.00251 0.00033 0.00289
Ta1 0.00110 -0.00023 0.00441
Ta2 -0.03316 0.00786 -0.00044
Ta3 0.01281 -0.00383 -0.00156

O13 moved by 0.01424 -0.00472 0.00000; energy -110767.628085
O1 0.00336 -0.00055 0.00065
O2 0.00502 -0.00193 0.00014
O3 0.00568 0.00179 0.00017
O4 0.00212 -0.00045 0.00405
O5 0.00101 -0.00097 0.00009
O6 0.00093 0.00090 0.00011
O7 0.00012 -0.00003 -0.00121
O8 0.00015 -0.00013 -0.00010
O9 -0.00001 0.00005 -0.00025
O10 0.00213 -0.00051 0.00204
O11 0.00701 -0.00973 0.01666
O12 0.00095 0.00560 0.00848
O13 -0.09293 0.03009 -0.00561
O14 0.00944 -0.01261 -0.01746
O15 0.00161 0.00692 -0.00894
O16 0.00183 -0.00048 -0.00527
O17 -0.00038 0.00012 -0.00029
O18 -0.00038 -0.00013 -0.00020
O19 0.00067 -0.00003 -0.00154
O20 0.00010 -0.00011 -0.00117
O21 0.00001 -0.00001 -0.00098
O22 0.00038 -0.00031 -0.00138
O23 0.00883 -0.01169 -0.01711
O24 0.00170 0.00676 -0.00909
O25 0.00338 -0.00051 0.00106
O26 0.00771 -0.01022 0.01681
O27 0.00162 0.00623 0.00894
O28 0.00126 -0.00064 0.00151
O29 -0.00038 -0.00012 0.00031
O30 -0.00038 0.00018 0.00029
O31 -0.00024 0.00002 0.00018
O32 0.00154 -0.00113 -0.00050
O33 0.00139 0.00099 -0.00047
O34 0.00201 -0.00051 -0.00662
O35 0.00497 -0.00202 -0.00024
O36 0.00557 0.00191 -0.00022
K1 0.00014 -0.00070 -0.00004
K2 0.00156 0.00025 -0.00056
K3 0.00021 0.00001 0.00021
K4 0.00155 0.00028 0.00025
K5 0.00141 -0.00069 0.00006
K6 -0.00098 -0.00015 -0.00102
K7 -0.00019 0.00000 0.00010
K8 -0.00065 -0.00014 0.00118
K9 0.00539 -0.00141 0.00034
K10 -0.00074 -0.00015 0.00061
K11 -0.00029 -0.00001 0.00021
K12 -0.00093 -0.00017 -0.00049
V1 -0.00073 0.00001 -0.00230
V2 -0.00062 0.00000 0.00368
V3 0.00210 -0.00031 -0.00105
Nb1 -0.01581 0.00397 0.00259
Nb2 0.03316 -0.00864 0.00274
Nb3 -0.00207 0.00020 0.00651
Sb1 -0.01321 0.00262 -0.00361
Sb2 -0.01254 0.00270 -0.00098
Sb3 0.00144 -0.00032 0.00203
Ta1 -0.00190 0.00016 0.00072
Ta2 0.03139 -0.00792 0.00246
Ta3 -0.01548 0.00365 0.00356

O13 moved by 0.00000 0.00000 -0.01500; energy -110767.626021
O1 -0.00025 0.00000 0.04506
O2 0.00288 -0.00316 0.00590
O3 0.00291 0.00314 0.00590
O4 -0.00641 0.00000 -0.01809
O5 -0.00001 -0.00050 -0.00465
O6 -0.00001 0.00050 -0.00465
O7 0.00147 0.00000 -0.03008
O8 -0.00352 0.00312 -0.01083
O9 -0.00354 -0.00309 -0.01083
O10 -0.00477 -0.00001 -0.02200
O11 -0.03349 0.03078 -0.01047
O12 -0.03347 -0.03082 -0.01047
O13 0.00517 0.00000 0.37390
O14 0.03900 -0.03566 -0.01362
O15 0.03899 0.03566 -0.01362
O16 0.00313 0.00000 -0.01357
O17 0.00312 -0.00306 -0.00543
O18 0.00312 0.00306 -0.00542
O19 0.00115 0.00000 -0.02928
O20 0.00451 -0.00369 -0.01095
O21 0.00453 0.00365 -0.01095
O22 0.00094 0.00000 -0.07513
O23 0.03924 -0.03568 -0.01205
O24 0.03924 0.03568 -0.01205
O25 0.00030 0.00001 0.04327
O26 -0.03272 0.03045 -0.01158
O27 -0.03274 -0.03042 -0.01158
O28 0.00020 0.00001 -0.09040
O29 -0.00358 0.00341 -0.00580
O30 -0.00357 -0.00342 -0.00579
O31 0.00425 0.00000 -0.02903
O32 -0.00017 0.00011 -0.00749
O33 -0.00018 -0.00012 -0.00749
O34 0.00542 0.00000 -0.01984
O35 0.00359 -0.00378 0.00542
O36 0.00357 0.00381 0.00542
K1 0.00045 0.00000 -0.01474
K2 -0.00067 0.00000 0.00403
K3 -0.00036 0.00000 0.00601
K4 -0.00024 0.00000 0.00607
K5 -0.00021 0.00000 -0.01451
K6 0.00306 0.00000 0.00245
K7 0.00079 0.00000 0.00542
K8 -0.00307 0.00000 0.00412
K9 -0.00005 0.00000 -0.02168
K10 -0.00288 0.00000 0.00277
K11 -0.00049 0.00000 0.00505
K12 0.00334 0.00000 0.00419
V1 0.00336 0.00000 0.02856
V2 -0.00432 0.00000 0.02807
V3 0.00102 0.00000 0.04727
Nb1 -0.04338 0.00004 -0.02670
Nb2 -0.00643 0.00004 -0.04743
Nb3 -0.00492 0.00004 0.04021
Sb1 0.02831 0.00000 -0.02483
Sb2 0.03037 0.00001 -0.02313
Sb3 -0.00058 0.00000 0.05255
Ta1 0.00485 -0.00003 0.03904
Ta2 -0.01036 -0.00004 -0.05141
Ta3 -0.04590 -0.00004 -0.02308

O13 moved by 0.00000 0.00000 0.01500; energy -110767.625994
O1 0.00067 0.00000 -0.04506
O2 -0.00208 0.00293 -0.00530
O3 -0.00206 -0.00296 -0.00530
O4 0.00691 0.00000 0.01953
O5 0.00027 -0.00003 0.00494
O6 0.00027 0.00004 0.00494
O7 -0.00125 0.00000 0.02805
O8 0.00410 -0.00338 0.00970
O9 0.00408 0.00341 0.00970
O10 0.00511 -0.00001 0.01971
O11 0.03467 -0.03157 0.00966
O12 0.03469 0.03154 0.00966
O13 -0.00454 0.00000 -0.37535
O14 -0.03744 0.03440 0.01389
O15 -0.03744 -0.03439 0.01389
O16 -0.00254 0.00000 0.01307
O17 -0.00285 0.00250 0.00561
O18 -0.00285 -0.00249 0.00561
O19 -0.00068 0.00000 0.02712
O20 -0.00392 0.00350 0.00961
O21 -0.00390 -0.00353 0.00962
O22 -0.00052 0.00000 0.07311
O23 -0.03833 0.03523 0.01128
O24 -0.03833 -0.03522 0.01128
O25 0.00011 0.00000 -0.04270
O26 0.03321 -0.03058 0.01211
O27 0.03319 0.03061 0.01211
O28 -0.00013 0.00001 0.08828
O29 0.00311 -0.00391 0.00614
O30 0.00311 0.00391 0.00615
O31 -0.00385 0.00000 0.02842
O32 0.00068 -0.00043 0.00668
O33 0.00067 0.00042 0.00668
O34 -0.00508 0.00000 0.01550
O35 -0.00262 0.00326 -0.00594
O36 -0.00263 -0.00324 -0.00594
K1 -0.00083 0.00000 0.01452
K2 0.00071 0.00000 -0.00474
K3 0.00027 0.00000 -0.00571
K4 0.00029 0.00000 -0.00526
K5 0.00034 0.00000 0.01436
K6 -0.00323 0.00000 -0.00304
K7 -0.00095 0.00000 -0.00522
K8 0.00295 0.00000 -0.00316
K9 -0.00011 0.00000 0.02172
K10 0.00238 0.00000 -0.00318
K11 0.00019 0.00000 -0.00473
K12 -0.00351 0.00000 -0.00342
V1 -0.00314 0.00000 -0.02988
V2 0.00289 0.00000 -0.02720
V3 -0.00004 0.00000 -0.04777
Nb1 0.04060 0.00004 0.02517
Nb2 0.00344 0.00004 0.06851
Nb3 0.00327 0.00004 -0.03325
Sb1 -0.03036 0.00000 0.02089
Sb2 -0.03240 0.00001 0.02513
Sb3 -0.00047 0.00000 -0.04783
Ta1 -0.00577 -0.00003 -0.03377
Ta2 0.00834 -0.00004 0.03580
Ta3 0.04336 -0.00004 0.02562

O14 moved by 0.00000 -0.01500 0.00000; energy -110767.627328
O1 0.00901 -0.00741 0.03098
O2 0.03220 -0.03308 -0.00023
O3 0.01572 0.01127 -0.00003
O4 0.00409 -0.00119 0.00065
O5 0.00219 -0.00263 -0.00096
O6 0.00163 0.00164 -0.00044
O7 0.00091 -0.00010 -0.00173
O8 -0.00079 0.00078 -0.00074
O9 -0.00082 -0.00076 -0.00070
O10 -0.00027 0.00007 -0.00144
O11 -0.00459 0.00468 0.00011
O12 -0.00370 -0.00368 0.00028
O13 0.01005 -0.00895 -0.03584
O14 -0.11015 0.19879 -0.00397
O15 -0.03747 -0.11209 -0.00002
O16 0.00870 -0.00797 -0.03699
O17 -0.00443 0.00501 -0.00111
O18 -0.00314 -0.00351 -0.00061
O19 0.00101 0.00012 -0.00594
O20 0.00104 -0.00076 -0.00066
O21 0.00101 0.00068 -0.00065
O22 0.00000 -0.00004 -0.00425
O23 0.00417 -0.00403 -0.00179
O24 0.00297 0.00261 -0.00091
O25 0.00466 -0.00145 0.00087
O26 0.03551 -0.03757 -0.00011
O27 0.01600 0.01045 0.00015
O28 0.00962 -0.00825 0.03594
O29 0.00259 -0.00376 0.00250
O30 0.00173 0.00279 0.00104
O31 -0.00129 0.00001 0.00375
O32 0.00075 -0.00053 -0.00067
O33 0.00073 0.00051 -0.00065
O34 0.00116 -0.00022 -0.00192
O35 0.00346 -0.00349 0.00180
O36 0.00276 0.00265 0.00120
K1 -0.00397 -0.00035 -0.00024
K2 0.00214 -0.00271 -0.00218
K3 0.00065 0.00007 0.00022
K4 0.00015 0.00001 0.00045
K5 0.00227 -0.00219 -0.00162
K6 -0.00393 -0.00034 0.00015
K7 -0.00082 -0.00005 -0.00007
K8 -0.00042 -0.00004 0.00038
K9 0.00201 -0.00289 0.00183
K10 0.00145 -0.00296 0.00189
K11 -0.00012 -0.00002 0.00056
K12 0.00017 0.00003 0.00023
V1 -0.00355 0.00054 0.00029
V2 0.00349 -0.00062 0.02082
V3 0.00095 -0.00084 -0.01934
Nb1 0.01927 -0.00043 0.00356
Nb2 0.00092 -0.00016 0.02196
Nb3 -0.00238 0.00007 0.00371
Sb1 -0.03550 0.00608 -0.00209
Sb2 0.00191 -0.00070 -0.01474
Sb3 -0.00019 -0.00006 0.00166
Ta1 0.00028 0.00000 0.00550
Ta2 0.01639 0.00578 -0.00015
Ta3 -0.00815 0.00120 0.00033

O14 moved by 0.00000 0.01500 0.00000; energy -110767.627314
O1 -0.00861 0.00757 -0.03076
O2 -0.03102 0.03238 0.00072
O3 -0.01518 -0.01094 0.00051
O4 -0.00357 0.00120 0.00057
O5 -0.00193 0.00209 0.00124
O6 -0.00135 -0.00108 0.00072
O7 -0.00065 0.00010 -0.00028
O8 0.00128 -0.00095 -0.00041
O9 0.00127 0.00100 -0.00045
O10 0.00059 -0.00008 -0.00073
O11 0.00535 -0.00504 -0.00066
O12 0.00449 0.00397 -0.00082
O13 -0.00958 0.00880 0.03421
O14 0.11173 -0.19992 0.00411
O15 0.03854 0.11293 0.00008
O16 -0.00817 0.00813 0.03599
O17 0.00465 -0.00552 0.00128
O18 0.00338 0.00404 0.00080
O19 -0.00054 -0.00012 0.00378
O20 -0.00036 0.00049 -0.00069
O21 -0.00029 -0.00048 -0.00070
O22 0.00042 0.00004 0.00099
O23 -0.00281 0.00315 0.00128
O24 -0.00161 -0.00171 0.00041
O25 -0.00427 0.00146 -0.00017
O26 -0.03496 0.03751 0.00042
O27 -0.01481 -0.00999 0.00015
O28 -0.00961 0.00810 -0.03684
O29 -0.00298 0.00319 -0.00213
O30 -0.00211 -0.00221 -0.00067
O31 0.00167 -0.00001 -0.00427
O32 -0.00024 0.00021 -0.00011
O33 -0.00024 -0.00021 -0.00015
O34 -0.00080 0.00022 -0.00223
O35 -0.00249 0.00294 -0.00223
O36 -0.00182 -0.00206 -0.00161
K1 0.00382 0.00035 0.00002
K2 -0.00224 0.00255 0.00131
K3 -0.00074 -0.00007 0.00007
K4 -0.00010 -0.00001 0.00030
K5 -0.00222 0.00236 0.00169
K6 0.00374 0.00034 -0.00067
K7 0.00064 0.00005 0.00026
K8 0.00028 0.00004 0.00053
K9 -0.00232 0.00273 -0.00155
K10 -0.00177 0.00314 -0.00252
K11 -0.00017 0.00003 -0.00024
K12 -0.00032 -0.00002 0.00049
V1 0.00368 -0.00055 -0.00151
V2 -0.00486 0.00060 -0.01981
V3 -0.00001 0.00082 0.01865
Nb1 -0.01679 -0.00391 -0.00464
Nb2 -0.00399 0.00025 -0.01720
Nb3 0.00065 0.00001 0.00310
Sb1 0.03337 -0.00606 -0.00145
Sb2 -0.00387 0.00070 0.01640
Sb3 -0.00087 0.00007 0.00315
Ta1 -0.00113 -0.00007 -0.00033
Ta2 -0.02368 -0.00121 0.00083
Ta3 0.00551 -0.00128 0.00178

O14 moved by -0.01424 0.00472 0.00000; energy -110767.626688
O1 -0.00690 0.01267 -0.04125
O2 -0.04717 0.03904 0.00084
O3 -0.05211 -0.01310 0.00079
O4 -0.00787 0.00046 -0.00005
O5 -0.00389 0.00293 0.00234
O6 -0.00276 -0.00164 0.00134
O7 -0.00115 0.00013 0.00037
O8 0.00179 -0.00134 -0.00033
O9 0.00179 0.00139 -0.00039
O10 0.00087 -0.00010 -0.00072
O11 0.00841 -0.00627 -0.00082
O12 0.00756 0.00509 -0.00104
O13 -0.00774 0.01443 0.04659
O14 0.24251 -0.16894 0.00219
O15 0.05194 0.07189 0.00032
O16 -0.00659 0.01327 0.04879
O17 0.00744 -0.00683 0.00174
O18 0.00594 0.00500 0.00120
O19 -0.00083 -0.00014 0.00571
O20 -0.00074 0.00081 -0.00070
O21 -0.00065 -0.00079 -0.00071
O22 0.00061 0.00006 0.00226
O23 -0.00490 0.00393 0.00257
O24 -0.00324 -0.00237 0.00116
O25 -0.00891 0.00064 -0.00018
O26 -0.05286 0.04549 0.00048
O27 -0.05437 -0.01196 0.00006
O28 -0.00776 0.01359 -0.04939
O29 -0.00445 0.00350 -0.00356
O30 -0.00337 -0.00283 -0.00146
O31 0.00244 -0.00002 -0.00603
O32 -0.00044 0.00034 0.00002
O33 -0.00044 -0.00034 -0.00003
O34 -0.00138 0.00029 -0.00225
O35 -0.00461 0.00381 -0.00375
O36 -0.00347 -0.00282 -0.00261
K1 0.00674 -0.00035 0.00002
K2 -0.00585 0.00181 0.00193
K3 -0.00108 -0.00009 0.00029
K4 -0.00019 -0.00002 0.00009
K5 -0.00602 0.00126 0.00185
K6 0.00668 -0.00039 -0.00085
K7 0.00106 0.00006 0.00035
K8 0.00052 0.00007 0.00056
K9 -0.00607 0.00164 -0.00166
K10 -0.00688 0.00061 -0.00057
K11 -0.00024 0.00003 -0.00069
K12 -0.00049 -0.00004 0.00070
V1 0.00736 -0.00106 -0.00182
V2 -0.00738 0.00091 -0.02772
V3 -0.00095 0.00138 0.02624
Nb1 -0.04148 -0.01881 -0.00627
Nb2 -0.00643 0.00039 -0.02536
Nb3 0.00142 -0.00001 0.00275
Sb1 0.06514 0.00625 -0.00117
Sb2 -0.00619 0.00106 0.02295
Sb3 -0.00103 0.00009 0.00351
Ta1 -0.00154 -0.00009 -0.00146
Ta2 -0.05111 -0.01212 0.00097
Ta3 0.01131 -0.00188 0.00190

O14 moved by 0.01424 -0.00472 0.00000; energy -110767.626712
O1 0.00711 -0.01264 0.04172
O2 0.04863 -0.03988 -0.00035
O3 0.05369 0.01371 -0.00031
O4 0.00839 -0.00046 0.00105
O5 0.00411 -0.00346 -0.00205
O6 0.00300 0.00217 -0.00106
O7 0.00141 -0.00014 -0.00241
O8 -0.00129 0.00117 -0.00081
O9 -0.00133 -0.00115 -0.00076
O10 -0.00055 0.00009 -0.00145
O11 -0.00764 0.00591 0.00026
O12 -0.00677 -0.00480 0.00049
O13 0.00839 -0.01443 -0.04800
O14 -0.24068 0.16733 -0.00204
O15 -0.05085 -0.07103 -0.00025
O16 0.00696 -0.01326 -0.05006
O17 -0.00727 0.00636 -0.00156
O18 -0.00573 -0.00449 -0.00099
O19 0.00130 0.00014 -0.00786
O20 0.00143 -0.00108 -0.00066
O21 0.00138 0.00099 -0.00064
O22 -0.00018 -0.00006 -0.00552
O23 0.00628 -0.00482 -0.00307
O24 0.00462 0.00328 -0.00166
O25 0.00929 -0.00063 0.00109
O26 0.05302 -0.04537 -0.00017
O27 0.05446 0.01218 0.00025
O28 0.00797 -0.01361 0.04825
O29 0.00406 -0.00406 0.00392
O30 0.00299 0.00341 0.00183
O31 -0.00206 0.00002 0.00552
O32 0.00094 -0.00066 -0.00080
O33 0.00092 0.00063 -0.00077
O34 0.00173 -0.00029 -0.00188
O35 0.00555 -0.00435 0.00333
O36 0.00438 0.00341 0.00219
K1 -0.00689 0.00036 -0.00030
K2 0.00570 -0.00192 -0.00278
K3 0.00099 0.00009 0.00000
K4 0.00023 0.00001 0.00067
K5 0.00612 -0.00113 -0.00179
K6 -0.00687 0.00039 0.00037
K7 -0.00123 -0.00006 -0.00016
K8 -0.00067 -0.00007 0.00036
K9 0.00571 -0.00176 0.00192
K10 0.00658 -0.00048 -0.00001
K11 -0.00004 -0.00003 0.00100
K12 0.00035 0.00004 0.00002
V1 -0.00717 0.00105 0.00069
V2 0.00609 -0.00094 0.02874
V3 0.00191 -0.00139 -0.02694
Nb1 0.04703 0.01031 0.00519
Nb2 0.00329 -0.00030 0.03013
Nb3 -0.00315 0.00009 0.00408
Sb1 -0.06725 -0.00625 -0.00236
Sb2 0.00427 -0.00107 -0.02128
Sb3 -0.00003 -0.00008 0.00130
Ta1 0.00069 0.00002 0.00663
Ta2 0.04062 0.02122 -0.00033
Ta3 -0.01395 0.00180 0.00010

O14 moved by 0.00000 0.00000 -0.01500; energy -110767.628048
O1 -0.01305 0.01257 -0.00841
O2 0.00010 0.00018 0.00265
O3 -0.00011 -0.00023 0.00694
O4 -0.00013 0.00000 0.00421
O5 0.00209 -0.00166 -0.00153
O6 0.00121 0.00096 -0.00063
O7 0.00011 0.00002 -0.00682
O8 0.00010 0.00004 -0.00276
O9 0.00011 0.00002 -0.00274
O10 -0.00002 0.00003 -0.00747
O11 -0.00017 0.00031 -0.00321
O12 0.00032 0.00010 -0.00255
O13 0.01391 -0.01313 -0.01464
O14 0.00136 -0.00446 0.10230
O15 0.00083 0.00045 0.01152
O16 0.01257 -0.01225 -0.01006
O17 0.00041 -0.00043 -0.00127
O18 0.00049 0.00065 -0.00126
O19 0.00078 0.00013 -0.00884
O20 0.00031 -0.00014 -0.00285
O21 0.00033 0.00011 -0.00276
O22 0.00046 -0.00008 -0.00831
O23 0.00349 -0.00228 -0.00289
O24 0.00227 0.00141 -0.00160
O25 0.00031 -0.00008 0.00301
O26 0.00034 -0.00022 0.00199
O27 0.00062 0.00033 0.00694
O28 -0.01437 0.01332 -0.01342
O29 -0.00217 0.00084 -0.00222
O30 -0.00148 -0.00050 -0.00069
O31 0.00066 0.00012 -0.00644
O32 0.00048 -0.00038 -0.00229
O33 0.00047 0.00035 -0.00223
O34 0.00033 -0.00006 -0.00916
O35 -0.00127 0.00056 -0.00285
O36 -0.00052 -0.00016 -0.00178
K1 -0.00001 -0.00002 -0.00132
K2 -0.00020 -0.00065 -0.00411
K3 0.00009 -0.00001 0.00160
K4 -0.00001 0.00000 0.00197
K5 0.00009 -0.00046 -0.00348
K6 0.00002 0.00006 -0.00161
K7 0.00011 0.00002 0.00121
K8 -0.00024 -0.00001 0.00183
K9 -0.00029 0.00058 -0.00349
K10 0.00095 0.00200 -0.00567
K11 -0.00044 -0.00002 0.00143
K12 0.00014 0.00001 0.00192
V1 -0.00070 0.00049 0.00194
V2 -0.00143 -0.00055 0.01189
V3 0.00207 0.00046 0.01176
Nb1 -0.00121 0.00016 -0.04394
Nb2 -0.00400 0.00021 0.01760
Nb3 -0.00102 0.00004 0.01299
Sb1 -0.00069 0.00003 -0.01249
Sb2 0.00085 0.00010 0.01160
Sb3 -0.00019 0.00001 0.01115
Ta1 -0.00052 -0.00002 0.01285
Ta2 -0.00224 0.00084 -0.03885
Ta3 -0.00231 0.00032 0.00535

O14 moved by 0.00000 0.00000 0.01500; energy -110767.628049
O1 0.01379 -0.01287 0.00844
O2 0.00043 -0.00010 -0.00216
O3 0.00083 0.00039 -0.00646
O4 0.00066 0.00000 -0.00271
O5 -0.00178 0.00108 0.00180
O6 -0.00091 -0.00039 0.00092
O7 0.00014 -0.00002 0.00485
O8 0.00040 -0.00021 0.00162
O9 0.00035 0.00022 0.00159
O10 0.00035 -0.00004 0.00531
O11 0.00094 -0.00068 0.00267
O12 0.00048 0.00019 0.00202
O13 -0.01377 0.01344 0.01288
O14 -0.00039 0.00361 -0.10227
O15 0.00027 0.00036 -0.01145
O16 -0.01172 0.01198 0.00927
O17 -0.00019 -0.00011 0.00146
O18 -0.00024 -0.00009 0.00144
O19 -0.00030 -0.00013 0.00668
O20 0.00036 -0.00012 0.00150
O21 0.00039 0.00009 0.00141
O22 -0.00005 0.00009 0.00506
O23 -0.00219 0.00142 0.00240
O24 -0.00095 -0.00052 0.00109
O25 0.00007 0.00009 -0.00259
O26 0.00096 -0.00074 -0.00168
O27 0.00044 0.00035 -0.00664
O28 0.01405 -0.01300 0.01265
O29 0.00174 -0.00141 0.00256
O30 0.00107 0.00108 0.00107
O31 -0.00029 -0.00011 0.00592
O32 0.00002 0.00005 0.00151
O33 0.00003 -0.00004 0.00144
O34 0.00003 0.00006 0.00498
O35 0.00227 -0.00111 0.00244
O36 0.00147 0.00074 0.00135
K1 -0.00014 0.00002 0.00117
K2 0.00008 0.00049 0.00320
K3 -0.00018 0.00001 -0.00130
K4 0.00005 -0.00001 -0.00122
K5 0.00000 0.00064 0.00361
K6 -0.00021 -0.00006 0.00103
K7 -0.00029 -0.00002 -0.00102
K8 0.00010 0.00001 -0.00091
K9 -0.00005 -0.00077 0.00383
K10 -0.00119 -0.00175 0.00497
K11 0.00014 0.00002 -0.00111
K12 -0.00029 0.00000 -0.00121
V1 0.00081 -0.00048 -0.00329
V2 0.00002 0.00052 -0.01087
V3 -0.00109 -0.00046 -0.01242
Nb1 -0.00226 0.00075 0.04286
Nb2 0.00101 -0.00014 -0.01290
Nb3 -0.00072 0.00004 -0.00620
Sb1 -0.00145 -0.00001 0.00893
Sb2 -0.00286 -0.00011 -0.00996
Sb3 -0.00086 0.00001 -0.00635
Ta1 -0.00035 -0.00005 -0.00768
Ta2 0.00125 -0.00177 0.03961
Ta3 -0.00030 -0.00040 -0.00309

O16 moved by -0.01424 0.00472 0.00000; energy -110767.627962
O1 0.00014 0.00025 -0.00123
O2 -0.00663 0.00954 -0.01666
O3 -0.00076 -0.00572 -0.00880
O4 -0.00284 0.00036 -0.00027
O5 -0.00828 0.01214 0.01319
O6 -0.00144 -0.00557 0.00734
O7 -0.00136 0.00015 0.00629
O8 -0.00022 0.00032 -0.00117
O9 -0.00031 -0.00036 -0.00121
O10 0.00057 -0.00002 -0.00385
O11 0.00044 -0.00008 -0.00026
O12 0.00055 0.00012 -0.00043
O13 -0.00131 0.00047 0.00173
O14 -0.00712 0.01017 0.01552
O15 0.00007 -0.00502 0.00776
O16 0.10883 -0.03209 0.04230
O17 -0.00772 0.00865 -0.02498
O18 -0.00255 -0.00850 -0.01264
O19 0.00486 -0.00015 -0.01593
O20 -0.00056 0.00043 -0.00061
O21 -0.00046 -0.00040 -0.00063
O22 -0.00015 0.00002 -0.00210
O23 -0.00042 0.00037 -0.00053
O24 -0.00030 -0.00024 -0.00057
O25 -0.00178 0.00049 -0.00411
O26 -0.00377 0.00131 -0.00008
O27 -0.00444 -0.00119 -0.00009
O28 -0.00244 0.00023 -0.00043
O29 -0.00363 0.00129 0.00071
O30 -0.00352 -0.00100 0.00072
O31 -0.00122 0.00015 -0.00094
O32 0.00218 -0.00177 -0.00069
O33 0.00221 0.00179 -0.00080
O34 0.00015 0.00004 -0.00299
O35 0.00074 -0.00037 -0.00109
O36 0.00083 0.00047 -0.00098
K1 0.00074 0.00015 0.00102
K2 0.00262 0.00051 -0.00097
K3 0.00150 0.00007 0.00110
K4 0.00023 0.00000 0.00056
K5 -0.00148 -0.00027 0.00040
K6 -0.00712 0.00053 -0.00151
K7 -0.00001 0.00006 -0.00089
K8 -0.00013 0.00001 0.00065
K9 0.00047 0.00014 -0.00038
K10 -0.00566 0.00133 -0.00105
K11 -0.00169 -0.00015 0.00021
K12 -0.00023 -0.00001 0.00065
V1 0.00881 -0.00368 -0.00602
V2 -0.04574 0.01316 -0.01253
V3 0.00795 -0.00065 -0.00011
Nb1 -0.03424 0.00850 0.00535
Nb2 -0.00028 -0.00010 0.00124
Nb3 -0.00222 -0.00002 -0.00043
Sb1 0.01035 -0.00253 0.00070
Sb2 -0.00264 0.00028 0.00278
Sb3 0.00122 0.00001 0.00371
Ta1 -0.00192 0.00007 0.00997
Ta2 0.01138 -0.00349 -0.00088
Ta3 -0.00028 -0.00020 0.00499

O16 moved by 0.01424 -0.00472 0.00000; energy -110767.627965
O1 0.00032 -0.00027 0.00081
O2 0.00740 -0.00980 0.01742
O3 0.00144 0.00579 0.00927
O4 0.00333 -0.00037 0.00168
O5 0.00866 -0.01291 -0.01317
O6 0.00163 0.00611 -0.00706
O7 0.00162 -0.00016 -0.00840
O8 0.00073 -0.00050 0.00001
O9 0.00077 0.00060 0.00006
O10 -0.00025 0.00001 0.00166
O11 0.00034 -0.00028 -0.00029
O12 0.00026 0.00018 -0.00012
O13 0.00178 -0.00046 -0.00365
O14 0.00824 -0.01091 -0.01516
O15 0.00120 0.00593 -0.00768
O16 -0.10927 0.03200 -0.04202
O17 0.00784 -0.00897 0.02453
O18 0.00288 0.00896 0.01276
O19 -0.00443 0.00015 0.01387
O20 0.00124 -0.00070 -0.00076
O21 0.00118 0.00060 -0.00073
O22 0.00057 -0.00002 -0.00119
O23 0.00177 -0.00127 0.00003
O24 0.00164 0.00115 0.00006
O25 0.00215 -0.00049 0.00471
O26 0.00473 -0.00192 0.00043
O27 0.00538 0.00187 0.00043
O28 0.00249 -0.00022 -0.00005
O29 0.00326 -0.00191 -0.00037
O30 0.00315 0.00161 -0.00036
O31 0.00160 -0.00014 0.00039
O32 -0.00170 0.00147 -0.00010
O33 -0.00173 -0.00151 0.00000
O34 0.00020 -0.00003 -0.00122
O35 0.00022 -0.00015 0.00065
O36 0.00010 0.00009 0.00054
K1 -0.00087 -0.00015 -0.00122
K2 -0.00292 -0.00051 0.00028
K3 -0.00159 -0.00007 -0.00079
K4 -0.00019 0.00000 0.00019
K5 0.00138 0.00027 -0.00054
K6 0.00794 -0.00050 0.00097
K7 -0.00016 -0.00006 0.00110
K8 -0.00002 -0.00001 0.00027
K9 -0.00064 -0.00014 0.00044
K10 0.00520 -0.00128 0.00065
K11 0.00140 0.00015 0.00013
K12 0.00008 0.00001 0.00008
V1 -0.00873 0.00377 0.00484
V2 0.04480 -0.01312 0.01408
V3 -0.00705 0.00062 -0.00061
Nb1 0.03150 -0.00841 -0.00738
Nb2 -0.00278 0.00018 0.00356
Nb3 0.00051 0.00010 0.00734
Sb1 -0.01237 0.00258 -0.00437
Sb2 0.00064 -0.00027 -0.00097
Sb3 -0.00229 0.00000 0.00115
Ta1 0.00106 -0.00014 -0.00483
Ta2 -0.01332 0.00335 0.00146
Ta3 -0.00233 0.00013 -0.00281

O16 moved by 0.00000 0.00000 -0.01500; energy -110767.626226
O1 0.00048 0.00000 -0.07272
O2 -0.03431 0.03169 -0.00990
O3 -0.03428 -0.03171 -0.00990
O4 0.00181 0.00000 0.04505
O5 0.02346 -0.02365 -0.00737
O6 0.02347 0.02365 -0.00737
O7 0.00146 0.00000 -0.01142
O8 -0.00423 0.00388 -0.00898
O9 -0.00425 -0.00385 -0.00898
O10 0.00077 -0.00001 -0.03005
O11 0.00425 -0.00343 -0.00950
O12 0.00427 0.00339 -0.00950
O13 0.00537 0.00000 -0.01437
O14 0.04036 -0.03672 -0.00977
O15 0.04036 0.03672 -0.00977
O16 0.04666 0.00000 0.34536
O17 -0.03446 0.03849 -0.01917
O18 -0.03445 -0.03849 -0.01917
O19 0.01651 0.00000 -0.07700
O20 0.00035 -0.00066 -0.00683
O21 0.00037 0.00062 -0.00683
O22 -0.00002 0.00000 -0.02395
O23 0.00087 -0.00067 -0.00656
O24 0.00086 0.00068 -0.00656
O25 -0.00507 0.00000 -0.01777
O26 0.00232 -0.00302 0.00694
O27 0.00230 0.00305 0.00695
O28 -0.00027 0.00001 0.05103
O29 -0.00186 -0.00068 0.00529
O30 -0.00186 0.00068 0.00530
O31 -0.00712 0.00000 -0.00422
O32 0.00643 -0.00539 -0.00858
O33 0.00642 0.00538 -0.00858
O34 0.00042 0.00000 -0.03130
O35 -0.00340 0.00307 -0.00996
O36 -0.00341 -0.00305 -0.00996
K1 0.00339 0.00000 0.00309
K2 0.00148 0.00000 -0.01529
K3 0.00581 0.00000 0.00479
K4 0.00047 0.00000 0.00583
K5 -0.00039 0.00000 0.00495
K6 0.00219 0.00000 -0.01325
K7 -0.00282 0.00000 0.00123
K8 -0.00067 0.00000 0.00574
K9 -0.00305 0.00000 0.00290
K10 -0.00389 0.00000 -0.02296
K11 -0.00330 0.00000 0.00521
K12 0.00012 0.00000 0.00644
V1 -0.02135 0.00000 -0.02447
V2 -0.03538 0.00000 -0.04376
V3 0.02462 0.00000 -0.03098
Nb1 -0.00576 0.00004 -0.05266
Nb2 -0.00648 0.00004 0.03200
Nb3 -0.00863 0.00004 0.03194
Sb1 0.03210 0.00000 -0.02850
Sb2 -0.00093 0.00001 0.04739
Sb3 0.00521 0.00000 0.02503
Ta1 -0.00168 -0.00003 0.06448
Ta2 -0.04489 -0.00004 -0.03456
Ta3 0.00325 -0.00004 0.03550

O16 moved by 0.00000 0.00000 0.01500; energy -110767.626201
O1 -0.00001 0.00000 0.07386
O2 0.03553 -0.03232 0.01011
O3 0.03555 0.03230 0.01011
O4 -0.00134 0.00000 -0.04377
O5 -0.02318 0.02310 0.00779
O6 -0.02318 -0.02309 0.00779
O7 -0.00127 0.00000 0.00973
O8 0.00468 -0.00401 0.00780
O9 0.00466 0.00404 0.00780
O10 -0.00043 -0.00001 0.02780
O11 -0.00357 0.00315 0.00898
O12 -0.00356 -0.00318 0.00898
O13 -0.00492 0.00000 0.01227
O14 -0.03959 0.03627 0.00955
O15 -0.03959 -0.03626 0.00955
O16 -0.04226 0.00000 -0.34888
O17 0.03372 -0.03783 0.01952
O18 0.03373 0.03783 0.01952
O19 -0.01576 0.00000 0.07377
O20 0.00030 0.00040 0.00549
O21 0.00032 -0.00044 0.00549
O22 0.00043 0.00000 0.02065
O23 0.00048 -0.00022 0.00604
O24 0.00047 0.00022 0.00604
O25 0.00546 0.00000 0.01823
O26 -0.00141 0.00244 -0.00673
O27 -0.00143 -0.00241 -0.00673
O28 0.00023 0.00001 -0.05133
O29 0.00133 0.00019 -0.00483
O30 0.00133 -0.00020 -0.00482
O31 0.00738 0.00000 0.00373
O32 -0.00584 0.00499 0.00779
O33 -0.00584 -0.00500 0.00778
O34 -0.00005 0.00000 0.02714
O35 0.00446 -0.00369 0.00955
O36 0.00444 0.00371 0.00955
K1 -0.00356 0.00000 -0.00325
K2 -0.00163 0.00000 0.01454
K3 -0.00581 0.00000 -0.00446
K4 -0.00041 0.00000 -0.00508
K5 0.00030 0.00000 -0.00503
K6 -0.00217 0.00000 0.01270
K7 0.00263 0.00000 -0.00109
K8 0.00052 0.00000 -0.00483
K9 0.00291 0.00000 -0.00279
K10 0.00330 0.00000 0.02249
K11 0.00293 0.00000 -0.00489
K12 -0.00028 0.00000 -0.00572
V1 0.02190 0.00000 0.02286
V2 0.03161 0.00000 0.03082
V3 -0.02309 0.00000 0.02984
Nb1 0.00274 0.00004 0.06848
Nb2 0.00352 0.00004 -0.02707
Nb3 0.00683 0.00004 -0.02532
Sb1 -0.03421 0.00000 0.02532
Sb2 -0.00106 0.00001 -0.04581
Sb3 -0.00618 0.00000 -0.02019
Ta1 0.00075 -0.00003 -0.05899
Ta2 0.04314 -0.00003 0.03542
Ta3 -0.00595 -0.00004 -0.03326

O17 moved by 0.00000 -0.01500 0.00000; energy -110767.626229
O1 -0.00010 0.00010 0.00253
O2 0.00254 -0.00294 0.00096
O3 0.00232 0.00207 0.00070
O4 0.00183 -0.00053 0.00036
O5 0.02025 -0.01960 0.00050
O6 -0.00855 -0.00090 0.00024
O7 0.00171 -0.00051 -0.00027
O8 -0.00369 0.00400 -0.00021
O9 -0.00296 -0.00319 -0.00011
O10 0.00002 0.00006 -0.00376
O11 -0.00037 0.00043 -0.00031
O12 -0.00031 -0.00044 -0.00030
O13 -0.00018 -0.00002 -0.00375
O14 -0.00464 0.00484 -0.00013
O15 -0.00319 -0.00335 -0.00034
O16 0.00943 0.00006 0.03791
O17 -0.19693 0.34791 0.00009
O18 -0.01717 -0.08294 0.00040
O19 0.00973 0.00010 -0.03819
O20 0.00275 -0.00231 0.00131
O21 0.00187 0.00157 0.00057
O22 -0.00021 0.00007 -0.00133
O23 0.00084 -0.00057 -0.00029
O24 0.00083 0.00057 -0.00028
O25 0.00092 -0.00012 0.00008
O26 0.00227 -0.00188 -0.00160
O27 0.00156 0.00122 -0.00088
O28 0.00980 -0.01067 -0.02281
O29 0.00721 -0.01823 -0.00032
O30 0.00708 -0.00062 0.00006
O31 0.00884 -0.00990 0.01952
O32 0.00296 -0.00353 -0.00125
O33 0.00260 0.00257 -0.00097
O34 0.00085 -0.00011 -0.00139
O35 0.00105 -0.00075 -0.00018
O36 0.00106 0.00079 -0.00019
K1 -0.00045 -0.00004 0.00002
K2 -0.00117 -0.00637 0.00409
K3 -0.00118 -0.00624 -0.00417
K4 0.00025 0.00002 0.00013
K5 0.00011 0.00002 0.00001
K6 -0.00279 -0.00038 0.00057
K7 -0.00280 -0.00035 -0.00070
K8 -0.00033 -0.00003 0.00028
K9 0.00011 0.00002 0.00030
K10 -0.00003 0.00080 -0.00183
K11 0.00027 0.00077 0.00181
K12 -0.00002 0.00000 0.00023
V1 -0.00866 0.01436 -0.00088
V2 0.19094 -0.25890 -0.00163
V3 -0.02819 0.05299 0.00082
Nb1 0.00187 -0.00040 -0.01961
Nb2 -0.00081 0.00001 0.00321
Nb3 -0.00620 0.00086 0.00119
Sb1 -0.00495 0.00067 -0.00017
Sb2 -0.00086 0.00006 0.00075
Sb3 0.00146 -0.00056 -0.00861
Ta1 0.00144 -0.00013 0.02133
Ta2 0.00216 -0.00041 0.01568
Ta3 -0.00222 -0.00006 0.00083

O17 moved by 0.00000 0.01500 0.00000; energy -110767.626303
O1 0.00054 -0.00010 -0.00262
O2 -0.00177 0.00276 -0.00048
O3 -0.00147 -0.00192 -0.00021
O4 -0.00130 0.00053 0.00099
O5 -0.01967 0.01875 -0.00022
O6 0.00841 0.00131 0.00004
O7 -0.00145 0.00049 -0.00177
O8 0.00419 -0.00419 -0.00093
O9 0.00342 0.00344 -0.00104
O10 0.00031 -0.00007 0.00159
O11 0.00112 -0.00078 -0.00023
O12 0.00111 0.00072 -0.00023
O13 0.00064 0.00002 0.00181
O14 0.00577 -0.00569 0.00019
O15 0.00431 0.00420 0.00040
O16 -0.00905 0.00031 -0.03840
O17 0.18128 -0.33209 0.00017
O18 0.01729 0.08215 -0.00022
O19 -0.00943 0.00027 0.03584
O20 -0.00208 0.00207 -0.00267
O21 -0.00115 -0.00139 -0.00192
O22 0.00063 -0.00006 -0.00193
O23 0.00051 -0.00033 -0.00021
O24 0.00051 0.00033 -0.00022
O25 -0.00054 0.00013 0.00051
O26 -0.00131 0.00130 0.00190
O27 -0.00064 -0.00057 0.00118
O28 -0.00993 0.01066 0.02260
O29 -0.00782 0.01804 0.00069
O30 -0.00745 0.00100 0.00031
O31 -0.00855 0.00986 -0.02038
O32 -0.00248 0.00324 0.00048
O33 -0.00212 -0.00228 0.00018
O34 -0.00050 0.00011 -0.00278
O35 -0.00008 0.00021 -0.00024
O36 -0.00011 -0.00020 -0.00023
K1 0.00030 0.00004 -0.00022
K2 0.00104 0.00627 -0.00454
K3 0.00091 0.00613 0.00426
K4 -0.00020 -0.00002 0.00061
K5 -0.00020 -0.00003 -0.00015
K6 0.00261 0.00038 -0.00113
K7 0.00263 0.00034 0.00090
K8 0.00019 0.00003 0.00063
K9 -0.00028 -0.00002 -0.00023
K10 -0.00028 -0.00056 0.00173
K11 -0.00040 -0.00053 -0.00175
K12 -0.00013 0.00000 0.00048
V1 0.00888 -0.01414 -0.00037
V2 -0.17568 0.24270 0.00253
V3 0.02929 -0.05281 -0.00153
Nb1 -0.00452 0.00047 0.01864
Nb2 -0.00223 0.00007 0.00158
Nb3 0.00447 -0.00079 0.00565
Sb1 0.00282 -0.00068 -0.00340
Sb2 -0.00114 -0.00004 0.00091
Sb3 -0.00254 0.00058 0.01346
Ta1 -0.00227 0.00005 -0.01626
Ta2 -0.00399 0.00035 -0.01506
Ta3 -0.00041 -0.00001 0.00131

O17 moved by -0.01424 0.00472 0.00000; energy -110767.626036
O1 0.00072 -0.00007 -0.00317
O2 -0.00278 0.00254 -0.00158
O3 -0.00206 -0.00167 -0.00085
O4 -0.00393 0.00031 -0.00073
O5 -0.01563 0.01303 -0.00014
O6 -0.01944 -0.00637 -0.00002
O7 -0.00390 0.00032 0.00008
O8 0.00609 -0.00453 -0.00117
O9 0.00536 0.00369 -0.00120
O10 0.00040 -0.00004 0.00202
O11 0.00131 -0.00090 -0.00022
O12 0.00131 0.00086 -0.00021
O13 0.00085 0.00001 0.00275
O14 0.00815 -0.00640 0.00036
O15 0.00657 0.00471 0.00049
O16 -0.00797 0.00774 -0.04453
O17 0.29549 -0.27606 -0.00033
O18 0.04842 0.04253 -0.00035
O19 -0.00844 0.00779 0.04168
O20 -0.00374 0.00250 -0.00383
O21 -0.00244 -0.00188 -0.00259
O22 0.00075 -0.00007 -0.00207
O23 0.00038 -0.00023 -0.00019
O24 0.00038 0.00024 -0.00019
O25 -0.00089 0.00018 0.00052
O26 -0.00241 0.00114 0.00295
O27 -0.00154 -0.00064 0.00182
O28 -0.00818 0.01406 0.02876
O29 -0.01210 0.02377 0.00080
O30 -0.02406 0.00790 0.00029
O31 -0.00664 0.01303 -0.02558
O32 -0.00391 0.00350 0.00153
O33 -0.00300 -0.00238 0.00081
O34 -0.00084 0.00017 -0.00263
O35 -0.00020 0.00030 -0.00024
O36 -0.00021 -0.00028 -0.00024
K1 0.00051 0.00006 -0.00022
K2 -0.00320 0.00228 -0.00183
K3 -0.00304 0.00246 0.00199
K4 -0.00027 -0.00003 0.00079
K5 -0.00032 -0.00004 0.00002
K6 0.00416 0.00017 -0.00132
K7 0.00417 0.00013 0.00110
K8 0.00033 0.00005 0.00065
K9 -0.00036 -0.00002 -0.00043
K10 -0.00602 -0.00415 -0.00385
K11 -0.00605 -0.00410 0.00377
K12 -0.00021 -0.00001 0.00033
V1 0.02115 -0.00137 -0.00045
V2 -0.26264 0.22993 0.00303
V3 0.02047 -0.07417 -0.00187
Nb1 -0.00725 0.00068 0.02284
Nb2 -0.00231 0.00006 0.00129
Nb3 0.00863 -0.00130 0.00485
Sb1 0.00609 -0.00097 -0.00278
Sb2 -0.00130 -0.00001 0.00100
Sb3 -0.00372 0.00079 0.01711
Ta1 -0.00435 0.00020 -0.02027
Ta2 -0.00627 0.00061 -0.01977
Ta3 -0.00009 -0.00003 0.00125

O17 moved by 0.01424 -0.00472 0.00000; energy -110767.625949
O1 -0.00027 0.00006 0.00307
O2 0.00355 -0.00274 0.00204
O3 0.00289 0.00184 0.00132
O4 0.00439 -0.00031 0.00207
O5 0.01589 -0.01361 0.00042
O6 0.01979 0.00689 0.00030
O7 0.00410 -0.00033 -0.00210
O8 -0.00557 0.00435 0.00002
O9 -0.00486 -0.00343 0.00005
O10 -0.00008 0.00002 -0.00418
O11 -0.00055 0.00055 -0.00031
O12 -0.00051 -0.00057 -0.00032
O13 -0.00039 -0.00001 -0.00466
O14 -0.00697 0.00554 -0.00030
O15 -0.00540 -0.00386 -0.00043
O16 0.00834 -0.00762 0.04420
O17 -0.30782 0.29698 0.00064
O18 -0.04955 -0.04211 0.00053
O19 0.00872 -0.00766 -0.04421
O20 0.00438 -0.00273 0.00245
O21 0.00314 0.00205 0.00122
O22 -0.00032 0.00007 -0.00119
O23 0.00097 -0.00067 -0.00031
O24 0.00096 0.00066 -0.00031
O25 0.00127 -0.00017 0.00008
O26 0.00334 -0.00173 -0.00263
O27 0.00243 0.00129 -0.00150
O28 0.00816 -0.01390 -0.02874
O29 0.01125 -0.02370 -0.00043
O30 0.02278 -0.00737 0.00008
O31 0.00705 -0.01291 0.02451
O32 0.00437 -0.00380 -0.00229
O33 0.00347 0.00267 -0.00160
O34 0.00118 -0.00017 -0.00154
O35 0.00117 -0.00084 -0.00018
O36 0.00115 0.00086 -0.00018
K1 -0.00065 -0.00006 0.00002
K2 0.00307 -0.00237 0.00130
K3 0.00277 -0.00255 -0.00181
K4 0.00032 0.00003 -0.00004
K5 0.00022 0.00004 -0.00016
K6 -0.00432 -0.00017 0.00075
K7 -0.00431 -0.00014 -0.00088
K8 -0.00047 -0.00004 0.00027
K9 0.00019 0.00002 0.00049
K10 0.00554 0.00430 0.00361
K11 0.00576 0.00425 -0.00358
K12 0.00006 0.00001 0.00037
V1 -0.02063 0.00149 -0.00080
V2 0.27751 -0.25252 -0.00215
V3 -0.02015 0.07412 0.00114
Nb1 0.00455 -0.00061 -0.02379
Nb2 -0.00073 0.00002 0.00349
Nb3 -0.01027 0.00136 0.00198
Sb1 -0.00815 0.00097 -0.00077
Sb2 -0.00069 0.00003 0.00066
Sb3 0.00260 -0.00076 -0.01218
Ta1 0.00350 -0.00029 0.02533
Ta2 0.00437 -0.00067 0.02028
Ta3 -0.00254 -0.00004 0.00089

O17 moved by 0.00000 0.00000 -0.01500; energy -110767.627955
O1 0.00010 0.00005 -0.00485
O2 -0.00279 0.00216 -0.00202
O3 -0.00114 -0.00081 -0.00050
O4 0.00100 0.00004 0.00589
O5 0.00041 -0.00054 0.00219
O6 0.00004 0.00027 0.00401
O7 -0.00044 -0.00001 0.00392
O8 -0.00106 0.00107 -0.00222
O9 -0.00036 -0.00035 -0.00222
O10 0.00035 -0.00005 -0.00600
O11 0.00034 -0.00015 -0.00187
O12 0.00036 0.00012 -0.00181
O13 0.00058 -0.00015 -0.00648
O14 0.00192 -0.00161 -0.00134
O15 0.00149 0.00112 -0.00132
O16 -0.01925 0.01895 -0.01962
O17 0.00051 -0.00168 0.11464
O18 -0.00018 0.00013 0.00811
O19 0.02042 -0.01949 -0.02055
O20 -0.00102 0.00038 -0.00236
O21 -0.00031 -0.00016 -0.00155
O22 0.00000 0.00002 -0.00609
O23 0.00082 -0.00058 -0.00164
O24 0.00078 0.00055 -0.00156
O25 0.00001 0.00009 -0.00395
O26 0.00212 -0.00116 -0.00124
O27 0.00126 0.00074 -0.00047
O28 0.01083 -0.00950 -0.00614
O29 -0.00027 -0.00033 0.00258
O30 -0.00026 0.00021 0.00400
O31 -0.01037 0.00937 -0.00573
O32 0.00372 -0.00272 -0.00288
O33 0.00199 0.00125 -0.00136
O34 0.00038 -0.00008 -0.00704
O35 0.00042 -0.00021 -0.00183
O36 0.00042 0.00025 -0.00176
K1 0.00009 0.00003 0.00087
K2 0.00172 0.00297 -0.00506
K3 -0.00163 -0.00287 -0.00429
K4 0.00019 0.00000 0.00147
K5 -0.00003 -0.00002 0.00108
K6 0.00044 0.00007 -0.00148
K7 -0.00061 -0.00007 -0.00091
K8 -0.00024 -0.00002 0.00143
K9 -0.00026 0.00000 0.00107
K10 -0.00318 -0.00321 -0.00701
K11 0.00281 0.00341 -0.00669
K12 -0.00006 0.00002 0.00154
V1 -0.00009 0.00012 -0.00963
V2 -0.00117 0.00115 -0.05275
V3 0.00054 0.00039 -0.02509
Nb1 -0.00065 0.00028 0.01453
Nb2 -0.00163 0.00005 0.00954
Nb3 -0.00278 0.00070 0.00435
Sb1 0.00025 -0.00045 -0.00167
Sb2 -0.00088 0.00000 0.00735
Sb3 0.00125 0.00019 0.00819
Ta1 -0.00158 -0.00027 0.01830
Ta2 -0.00391 0.00040 0.00791
Ta3 -0.00140 -0.00003 0.00805

O17 moved by 0.00000 0.00000 0.01500; energy -110767.627958
O1 0.00034 -0.00006 0.00474
O2 0.00363 -0.00239 0.00252
O3 0.00199 0.00097 0.00097
O4 -0.00051 -0.00004 -0.00465
O5 -0.00030 0.00017 -0.00191
O6 0.00009 0.00024 -0.00373
O7 0.00068 0.00000 -0.00583
O8 0.00157 -0.00125 0.00111
O9 0.00084 0.00060 0.00107
O10 -0.00002 0.00003 0.00386
O11 0.00042 -0.00021 0.00134
O12 0.00043 0.00017 0.00128
O13 -0.00012 0.00015 0.00455
O14 -0.00077 0.00077 0.00138
O15 -0.00035 -0.00028 0.00138
O16 0.02022 -0.01936 0.01909
O17 0.00157 -0.00162 -0.11445
O18 0.00055 0.00075 -0.00793
O19 -0.01953 0.01907 0.01825
O20 0.00167 -0.00064 0.00100
O21 0.00102 0.00035 0.00021
O22 0.00042 -0.00002 0.00283
O23 0.00053 -0.00032 0.00114
O24 0.00056 0.00035 0.00106
O25 0.00038 -0.00008 0.00455
O26 -0.00120 0.00057 0.00157
O27 -0.00035 -0.00008 0.00077
O28 -0.01108 0.00979 0.00574
O29 -0.00012 -0.00027 -0.00222
O30 -0.00008 0.00037 -0.00363
O31 0.01050 -0.00909 0.00506
O32 -0.00319 0.00238 0.00209
O33 -0.00151 -0.00096 0.00058
O34 -0.00002 0.00008 0.00289
O35 0.00055 -0.00033 0.00141
O36 0.00052 0.00034 0.00134
K1 -0.00024 -0.00003 -0.00107
K2 -0.00192 -0.00317 0.00465
K3 0.00129 0.00268 0.00436
K4 -0.00014 0.00000 -0.00072
K5 -0.00007 0.00002 -0.00122
K6 -0.00062 -0.00007 0.00096
K7 0.00044 0.00007 0.00108
K8 0.00009 0.00002 -0.00051
K9 0.00010 0.00000 -0.00101
K10 0.00295 0.00350 0.00695
K11 -0.00286 -0.00312 0.00670
K12 -0.00009 -0.00002 -0.00083
V1 0.00030 -0.00014 0.00837
V2 -0.00231 0.00137 0.05373
V3 0.00037 -0.00045 0.02436
Nb1 -0.00205 -0.00021 -0.01557
Nb2 -0.00141 0.00003 -0.00477
Nb3 0.00107 -0.00061 0.00240
Sb1 -0.00237 0.00046 -0.00184
Sb2 -0.00112 0.00001 -0.00570
Sb3 -0.00232 -0.00016 -0.00333
Ta1 0.00071 0.00019 -0.01320
Ta2 0.00210 -0.00048 -0.00730
Ta3 -0.00123 -0.00004 -0.00592

O19 moved by -0.01424 0.00472 0.00000; energy -110767.627956
O1 0.00054 -0.00002 0.00282
O2 0.00218 -0.00153 0.00037
O3 0.00222 0.00153 0.00049
O4 -0.00164 0.00028 -0.00587
O5 -0.00800 0.01206 -0.01280
O6 -0.00119 -0.00550 -0.00695
O7 -0.00228 0.00022 -0.00071
O8 -0.00677 0.00946 -0.01608
O9 -0.00059 -0.00519 -0.00830
O10 -0.00021 0.00036 -0.00201
O11 0.00011 0.00017 -0.00024
O12 0.00024 -0.00011 -0.00012
O13 -0.00020 0.00003 -0.00009
O14 -0.00023 0.00029 0.00051
O15 -0.00030 -0.00036 0.00059
O16 0.00491 -0.00015 0.01494
O17 -0.00805 0.00896 0.02543
O18 -0.00285 -0.00884 0.01302
O19 0.10963 -0.03227 -0.03931
O20 -0.00429 0.00169 -0.00018
O21 -0.00486 -0.00161 -0.00025
O22 -0.00177 0.00050 -0.00312
O23 -0.00048 0.00043 0.00028
O24 -0.00036 -0.00030 0.00025
O25 0.00025 0.00003 0.00189
O26 -0.00051 0.00041 0.00001
O27 -0.00054 -0.00039 0.00000
O28 -0.00157 0.00016 0.00040
O29 -0.00371 0.00128 -0.00039
O30 -0.00363 -0.00101 -0.00037
O31 -0.00269 0.00031 -0.00088
O32 -0.00876 0.01209 0.01743
O33 -0.00122 -0.00669 0.00914
O34 -0.00150 0.00046 0.00457
O35 0.00113 -0.00068 0.00070
O36 0.00118 0.00076 0.00057
K1 -0.00016 0.00001 -0.00034
K2 0.00165 0.00008 -0.00124
K3 0.00356 0.00054 0.00079
K4 0.00093 0.00015 0.00077
K5 -0.00018 -0.00001 -0.00036
K6 -0.00002 0.00006 0.00089
K7 -0.00836 0.00049 0.00115
K8 0.00042 0.00013 -0.00067
K9 0.00012 0.00000 -0.00017
K10 -0.00177 -0.00016 -0.00021
K11 -0.00568 0.00134 0.00074
K12 -0.00155 -0.00025 0.00008
V1 0.00882 -0.00372 0.00415
V2 -0.04647 0.01339 0.01306
V3 0.00849 -0.00070 -0.00016
Nb1 -0.00235 0.00014 -0.00808
Nb2 0.00029 -0.00014 0.00255
Nb3 0.01339 -0.00368 -0.00091
Sb1 -0.00195 -0.00008 0.00120
Sb2 -0.00263 0.00027 -0.00040
Sb3 0.01093 -0.00255 0.00291
Ta1 -0.03229 0.00800 -0.00574
Ta2 0.00144 0.00003 -0.00125
Ta3 -0.00080 -0.00015 -0.00450

O19 moved by 0.01424 -0.00472 0.00000; energy -110767.627958
O1 -0.00010 0.00001 -0.00289
O2 -0.00139 0.00133 0.00012
O3 -0.00138 -0.00137 0.00000
O4 0.00217 -0.00028 0.00726
O5 0.00836 -0.01280 0.01333
O6 0.00137 0.00603 0.00722
O7 0.00250 -0.00023 -0.00141
O8 0.00726 -0.00955 0.01465
O9 0.00119 0.00549 0.00714
O10 0.00054 -0.00038 0.00022
O11 0.00067 -0.00054 -0.00027
O12 0.00057 0.00041 -0.00040
O13 0.00067 -0.00002 -0.00183
O14 0.00135 -0.00111 -0.00044
O15 0.00142 0.00119 -0.00052
O16 -0.00438 0.00015 -0.01569
O17 0.00819 -0.00929 -0.02463
O18 0.00318 0.00930 -0.01277
O19 -0.11023 0.03219 0.03610
O20 0.00498 -0.00196 -0.00121
O21 0.00558 0.00180 -0.00114
O22 0.00220 -0.00048 -0.00014
O23 0.00183 -0.00133 -0.00077
O24 0.00170 0.00120 -0.00074
O25 0.00013 -0.00002 -0.00126
O26 0.00148 -0.00102 0.00031
O27 0.00146 0.00106 0.00032
O28 0.00156 -0.00014 -0.00091
O29 0.00335 -0.00190 0.00077
O30 0.00325 0.00162 0.00076
O31 0.00312 -0.00032 0.00031
O32 0.00923 -0.01247 -0.01848
O33 0.00151 0.00687 -0.00990
O34 0.00184 -0.00047 -0.00877
O35 -0.00018 0.00016 -0.00110
O36 -0.00026 -0.00019 -0.00097
K1 0.00001 -0.00001 0.00012
K2 -0.00159 -0.00008 0.00057
K3 -0.00397 -0.00054 -0.00047
K4 -0.00089 -0.00015 -0.00002
K5 0.00008 0.00001 0.00021
K6 -0.00018 -0.00006 -0.00145
K7 0.00925 -0.00046 -0.00096
K8 -0.00055 -0.00014 0.00159
K9 -0.00028 0.00000 0.00022
K10 0.00129 0.00015 -0.00018
K11 0.00542 -0.00130 -0.00040
K12 0.00140 0.00025 0.00063
V1 -0.00873 0.00380 -0.00545
V2 0.04549 -0.01336 -0.01260
V3 -0.00758 0.00067 -0.00059
Nb1 -0.00033 -0.00006 0.00701
Nb2 -0.00335 0.00022 0.00221
Nb3 -0.01499 0.00383 0.00789
Sb1 -0.00018 0.00009 -0.00482
Sb2 0.00063 -0.00026 0.00191
Sb3 -0.01210 0.00252 0.00197
Ta1 0.03146 -0.00805 0.01180
Ta2 -0.00328 -0.00010 0.00189
Ta3 -0.00180 0.00008 0.00662

O19 moved by 0.00000 0.00000 -0.01500; energy -110767.626029
O1 0.00005 0.00000 -0.02869
O2 -0.00474 0.00407 -0.00750
O3 -0.00472 -0.00409 -0.00751
O4 -0.00152 0.00000 -0.00307
O5 -0.02238 0.02246 -0.00622
O6 -0.02237 -0.02245 -0.00622
O7 -0.00035 0.00000 0.05063
O8 -0.03372 0.03134 -0.01070
O9 -0.03375 -0.03131 -0.01070
O10 0.00217 -0.00001 -0.08115
O11 -0.00335 0.00299 -0.00968
O12 -0.00333 -0.00302 -0.00968
O13 0.00070 0.00000 -0.02917
O14 0.00607 -0.00524 -0.00772
O15 0.00607 0.00525 -0.00772
O16 -0.01529 0.00000 -0.07521
O17 0.03265 -0.03672 -0.01940
O18 0.03265 0.03672 -0.01939
O19 -0.03733 0.00000 0.37342
O20 0.00311 -0.00312 0.00584
O21 0.00314 0.00309 0.00584
O22 -0.00479 0.00000 -0.01913
O23 0.00087 -0.00067 -0.00626
O24 0.00086 0.00067 -0.00626
O25 -0.00011 0.00000 -0.02061
O26 0.00156 -0.00101 -0.00563
O27 0.00154 0.00103 -0.00563
O28 0.00791 0.00001 -0.00893
O29 0.00168 -0.00023 0.00443
O30 0.00168 0.00023 0.00443
O31 -0.00043 0.00000 0.04121
O32 0.04109 -0.03790 -0.01286
O33 0.04108 0.03789 -0.01286
O34 0.00500 0.00000 -0.01552
O35 0.00408 -0.00333 -0.00953
O36 0.00407 0.00336 -0.00953
K1 0.00055 0.00000 0.00510
K2 -0.00529 0.00000 0.00403
K3 -0.00098 0.00000 -0.01447
K4 0.00336 0.00000 0.00343
K5 0.00001 0.00000 0.00583
K6 0.00260 0.00000 0.00057
K7 -0.00246 0.00000 -0.01171
K8 -0.00294 0.00000 0.00307
K9 -0.00075 0.00000 0.00523
K10 0.00236 0.00000 0.00443
K11 0.00329 0.00000 -0.02158
K12 -0.00033 0.00000 0.00508
V1 0.02028 0.00000 -0.03166
V2 0.03338 0.00000 -0.03948
V3 -0.02258 0.00000 -0.02346
Nb1 -0.00229 0.00004 0.05981
Nb2 0.00284 0.00004 0.03528
Nb3 -0.04599 0.00004 -0.02905
Sb1 0.00459 0.00000 0.01712
Sb2 -0.00045 0.00001 0.04743
Sb3 0.02978 0.00000 -0.02373
Ta1 -0.01310 -0.00003 -0.07423
Ta2 -0.00993 -0.00004 0.03023
Ta3 -0.00578 -0.00004 0.02941

O19 moved by 0.00000 0.00000 0.01500; energy -110767.626016
O1 0.00039 -0.00001 0.02867
O2 0.00563 -0.00435 0.00798
O3 0.00566 0.00432 0.00798
O4 0.00195 0.00000 0.00412
O5 0.02263 -0.02298 0.00635
O6 0.02263 0.02299 0.00635
O7 0.00051 0.00000 -0.05249
O8 0.03386 -0.03114 0.00981
O9 0.03384 0.03117 0.00981
O10 -0.00180 -0.00001 0.07760
O11 0.00402 -0.00326 0.00913
O12 0.00404 0.00323 0.00913
O13 -0.00026 0.00000 0.02723
O14 -0.00501 0.00448 0.00780
O15 -0.00501 -0.00448 0.00780
O16 0.01612 0.00000 0.07557
O17 -0.03331 0.03732 0.01939
O18 -0.03331 -0.03732 0.01939
O19 0.04221 0.00000 -0.37168
O20 -0.00249 0.00287 -0.00710
O21 -0.00246 -0.00290 -0.00710
O22 0.00520 0.00000 0.01601
O23 0.00047 -0.00022 0.00578
O24 0.00047 0.00022 0.00578
O25 0.00050 0.00001 0.02124
O26 -0.00064 0.00042 0.00592
O27 -0.00066 -0.00039 0.00592
O28 -0.00802 0.00001 0.00833
O29 -0.00221 -0.00026 -0.00416
O30 -0.00221 0.00026 -0.00416
O31 0.00081 0.00000 -0.04194
O32 -0.04020 0.03718 0.01233
O33 -0.04021 -0.03719 0.01232
O34 -0.00465 0.00000 0.01154
O35 -0.00302 0.00271 0.00909
O36 -0.00304 -0.00269 0.00909
K1 -0.00071 0.00000 -0.00530
K2 0.00544 0.00000 -0.00471
K3 0.00070 0.00000 0.01484
K4 -0.00328 0.00000 -0.00272
K5 -0.00010 0.00000 -0.00597
K6 -0.00280 0.00000 -0.00106
K7 0.00249 0.00000 0.01190
K8 0.00277 0.00000 -0.00221
K9 0.00060 0.00000 -0.00517
K10 -0.00291 0.00000 -0.00479
K11 -0.00370 0.00000 0.02198
K12 0.00018 0.00000 -0.00442
V1 -0.01966 0.00000 0.03065
V2 -0.03740 0.00000 0.05500
V3 0.02405 0.00000 0.02313
Nb1 -0.00046 0.00004 -0.06118
Nb2 -0.00579 0.00004 -0.03059
Nb3 0.04431 0.00004 0.03543
Sb1 -0.00677 0.00000 -0.02052
Sb2 -0.00154 0.00001 -0.04567
Sb3 -0.03079 0.00000 0.02833
Ta1 0.01159 -0.00003 0.06117
Ta2 0.00823 -0.00004 -0.02953
Ta3 0.00307 -0.00004 -0.02743

O20 moved by 0.00000 -0.01500 0.00000; energy -110767.627145
O1 0.00101 -0.00013 -0.00015
O2 0.00092 -0.00059 0.00010
O3 0.00091 0.00054 0.00010
O4 -0.00108 0.00000 -0.00311
O5 0.00207 -0.00325 -0.00200
O6 0.00138 0.00236 -0.00065
O7 0.00797 -0.00601 -0.03198
O8 0.00806 -0.00826 -0.00052
O9 0.01570 0.01219 -0.00047
O10 0.00200 -0.00017 0.00133
O11 0.00296 -0.00272 -0.00132
O12 0.00249 0.00207 -0.00086
O13 0.00014 -0.00013 -0.00457
O14 0.00135 -0.00103 0.00002
O15 0.00130 0.00100 0.00002
O16 0.00084 -0.00010 -0.00087
O17 0.00214 -0.00246 0.00059
O18 0.00170 0.00176 0.00034
O19 0.00208 -0.00019 -0.00407
O20 -0.13577 0.22310 0.00326
O21 -0.02443 -0.09554 -0.00108
O22 0.01084 -0.00909 -0.02866
O23 -0.00408 0.00436 0.00005
O24 -0.00325 -0.00335 -0.00038
O25 -0.00025 0.00000 0.00262
O26 -0.00058 0.00059 0.00012
O27 -0.00061 -0.00056 0.00007
O28 0.00076 0.00003 0.00297
O29 -0.00368 0.00429 0.00052
O30 -0.00285 -0.00317 0.00072
O31 0.00741 -0.00757 0.02631
O32 0.03063 -0.03283 -0.00033
O33 0.01064 0.01094 -0.00051
O34 0.00775 -0.00657 0.02722
O35 0.00209 -0.00248 0.00135
O36 0.00137 0.00146 0.00061
K1 0.00020 0.00002 -0.00014
K2 -0.00004 -0.00001 -0.00051
K3 -0.00068 -0.00421 -0.00243
K4 0.00033 -0.00307 0.00178
K5 -0.00048 -0.00004 -0.00007
K6 0.00055 0.00006 -0.00031
K7 0.00191 -0.00157 0.00129
K8 0.00180 -0.00175 -0.00071
K9 0.00006 0.00002 0.00015
K10 -0.00085 -0.00004 0.00011
K11 -0.00278 -0.00003 0.00061
K12 -0.00282 -0.00009 -0.00041
V1 0.00087 -0.00074 0.01583
V2 -0.00396 0.00048 0.00242
V3 0.00513 -0.00129 -0.01646
Nb1 -0.00301 0.00010 0.00003
Nb2 0.00089 -0.00041 0.02007
Nb3 0.02761 -0.01135 0.00531
Sb1 -0.00046 -0.00005 -0.00078
Sb2 -0.00486 0.00065 -0.00059
Sb3 0.05372 -0.05469 0.00098
Ta1 -0.02512 0.00000 0.00283
Ta2 -0.00054 -0.00002 -0.00024
Ta3 0.00259 -0.00041 -0.01554

O20 moved by 0.00000 0.01500 0.00000; energy -110767.627149
O1 -0.00058 0.00012 0.00006
O2 -0.00012 0.00039 0.00039
O3 -0.00006 -0.00038 0.00038
O4 0.00160 0.00000 0.00445
O5 -0.00180 0.00272 0.00228
O6 -0.00110 -0.00181 0.00093
O7 -0.00772 0.00586 0.03035
O8 -0.00764 0.00816 -0.00063
O9 -0.01543 -0.01190 -0.00068
O10 -0.00171 0.00017 -0.00350
O11 -0.00221 0.00237 0.00081
O12 -0.00170 -0.00178 0.00034
O13 0.00033 0.00014 0.00261
O14 -0.00023 0.00021 0.00004
O15 -0.00019 -0.00017 0.00004
O16 -0.00028 0.00010 0.00020
O17 -0.00192 0.00193 -0.00042
O18 -0.00146 -0.00121 -0.00016
O19 -0.00164 0.00019 0.00193
O20 0.13410 -0.22180 -0.00459
O21 0.02539 0.09539 -0.00027
O22 -0.01030 0.00915 0.02509
O23 0.00545 -0.00527 -0.00054
O24 0.00461 0.00426 -0.00011
O25 0.00064 0.00000 -0.00204
O26 0.00155 -0.00121 0.00018
O27 0.00153 0.00124 0.00023
O28 -0.00077 -0.00002 -0.00353
O29 0.00329 -0.00487 -0.00017
O30 0.00247 0.00375 -0.00036
O31 -0.00693 0.00761 -0.02651
O32 -0.03078 0.03334 -0.00046
O33 -0.00974 -0.01086 -0.00029
O34 -0.00741 0.00643 -0.03175
O35 -0.00113 0.00196 -0.00178
O36 -0.00044 -0.00089 -0.00103
K1 -0.00035 -0.00001 -0.00006
K2 0.00009 0.00002 -0.00014
K3 0.00071 0.00434 0.00296
K4 -0.00019 0.00318 -0.00122
K5 0.00039 0.00004 -0.00007
K6 -0.00075 -0.00006 -0.00023
K7 -0.00220 0.00142 -0.00095
K8 -0.00205 0.00160 0.00147
K9 -0.00022 -0.00002 -0.00009
K10 0.00037 0.00004 -0.00049
K11 0.00251 0.00004 -0.00028
K12 0.00269 0.00010 0.00112
V1 -0.00076 0.00073 -0.01715
V2 0.00258 -0.00049 -0.00145
V3 -0.00418 0.00128 0.01579
Nb1 0.00035 -0.00002 -0.00112
Nb2 -0.00395 0.00050 -0.01532
Nb3 -0.03430 0.01564 0.00148
Sb1 -0.00168 0.00006 -0.00278
Sb2 0.00290 -0.00064 0.00223
Sb3 -0.04760 0.04890 0.00381
Ta1 0.02451 -0.00025 0.00233
Ta2 -0.00128 -0.00005 0.00095
Ta3 -0.00525 0.00035 0.01776

O20 moved by -0.01424 0.00472 0.00000; energy -110767.626486
O1 -0.00109 0.00018 0.00002
O2 -0.00047 0.00068 0.00044
O3 -0.00039 -0.00066 0.00043
O4 0.00235 -0.00001 0.00626
O5 -0.00311 0.00290 0.00371
O6 -0.00223 -0.00232 0.00176
O7 -0.00620 0.01042 0.04158
O8 -0.01575 0.00986 -0.00061
O9 -0.05677 -0.01854 -0.00068
O10 -0.00541 -0.00088 -0.00367
O11 -0.00366 0.00246 0.00202
O12 -0.00284 -0.00194 0.00103
O13 0.00058 0.00021 0.00414
O14 -0.00056 0.00045 0.00001
O15 -0.00049 -0.00039 0.00001
O16 -0.00075 0.00015 -0.00013
O17 -0.00385 0.00272 -0.00135
O18 -0.00270 -0.00163 -0.00062
O19 -0.00529 -0.00083 0.00262
O20 0.26117 -0.19654 -0.00230
O21 0.03539 0.05366 -0.00046
O22 -0.00949 0.01430 0.03445
O23 0.00863 -0.00668 -0.00065
O24 0.00781 0.00555 -0.00008
O25 0.00096 0.00002 -0.00327
O26 0.00210 -0.00164 0.00020
O27 0.00209 0.00166 0.00027
O28 -0.00107 -0.00001 -0.00495
O29 0.00575 -0.00609 -0.00034
O30 0.00483 0.00453 -0.00060
O31 -0.00591 0.01193 -0.03626
O32 -0.04797 0.04110 -0.00051
O33 -0.05125 -0.01742 -0.00030
O34 -0.00553 0.01096 -0.04239
O35 -0.00239 0.00201 -0.00313
O36 -0.00143 -0.00099 -0.00186
K1 -0.00052 -0.00002 0.00014
K2 0.00002 0.00002 0.00024
K3 -0.00412 0.00117 0.00023
K4 -0.00351 0.00177 -0.00095
K5 0.00069 0.00006 -0.00006
K6 -0.00108 -0.00008 -0.00049
K7 -0.00635 -0.00003 -0.00042
K8 -0.00626 -0.00009 0.00064
K9 -0.00034 -0.00004 -0.00031
K10 0.00077 0.00005 -0.00063
K11 0.00490 -0.00077 -0.00036
K12 0.00507 -0.00068 0.00137
V1 -0.00186 0.00126 -0.02421
V2 0.00614 -0.00100 -0.00165
V3 -0.00667 0.00204 0.02222
Nb1 0.00124 -0.00005 -0.00097
Nb2 -0.00685 0.00084 -0.02258
Nb3 -0.05730 0.01192 0.00103
Sb1 -0.00195 0.00008 -0.00330
Sb2 0.00703 -0.00103 0.00245
Sb3 -0.07929 0.04318 0.00433
Ta1 0.06546 0.02174 0.00223
Ta2 -0.00159 -0.00005 0.00119
Ta3 -0.00863 0.00055 0.02508

O20 moved by 0.01424 -0.00472 0.00000; energy -110767.626477
O1 0.00153 -0.00019 -0.00011
O2 0.00127 -0.00089 0.00005
O3 0.00124 0.00082 0.00005
O4 -0.00182 0.00002 -0.00493
O5 0.00337 -0.00341 -0.00343
O6 0.00251 0.00286 -0.00148
O7 0.00662 -0.01042 -0.04299
O8 0.01588 -0.00981 -0.00054
O9 0.05812 0.01899 -0.00047
O10 0.00572 0.00088 0.00134
O11 0.00439 -0.00281 -0.00254
O12 0.00361 0.00222 -0.00156
O13 -0.00011 -0.00021 -0.00612
O14 0.00167 -0.00126 0.00005
O15 0.00161 0.00121 0.00006
O16 0.00132 -0.00015 -0.00051
O17 0.00404 -0.00324 0.00151
O18 0.00291 0.00217 0.00080
O19 0.00574 0.00084 -0.00458
O20 -0.26338 0.19983 0.00104
O21 -0.03449 -0.05367 -0.00089
O22 0.00989 -0.01442 -0.03819
O23 -0.00726 0.00576 0.00017
O24 -0.00646 -0.00464 -0.00040
O25 -0.00056 -0.00001 0.00385
O26 -0.00114 0.00102 0.00011
O27 -0.00116 -0.00099 0.00004
O28 0.00106 0.00003 0.00438
O29 -0.00617 0.00553 0.00068
O30 -0.00523 -0.00396 0.00095
O31 0.00628 -0.01203 0.03623
O32 0.04746 -0.04055 -0.00028
O33 0.05081 0.01727 -0.00050
O34 0.00605 -0.01094 0.03765
O35 0.00337 -0.00253 0.00271
O36 0.00239 0.00157 0.00143
K1 0.00037 0.00002 -0.00035
K2 0.00004 -0.00002 -0.00089
K3 0.00416 -0.00111 0.00021
K4 0.00370 -0.00171 0.00156
K5 -0.00078 -0.00007 -0.00008
K6 0.00087 0.00008 -0.00004
K7 0.00604 -0.00007 0.00074
K8 0.00600 0.00000 0.00015
K9 0.00018 0.00004 0.00036
K10 -0.00125 -0.00005 0.00026
K11 -0.00517 0.00078 0.00064
K12 -0.00519 0.00069 -0.00061
V1 0.00200 -0.00126 0.02288
V2 -0.00750 0.00099 0.00251
V3 0.00767 -0.00207 -0.02286
Nb1 -0.00390 0.00013 -0.00013
Nb2 0.00384 -0.00074 0.02729
Nb3 0.04802 -0.00402 0.00576
Sb1 -0.00019 -0.00007 -0.00026
Sb2 -0.00901 0.00103 -0.00073
Sb3 0.08921 -0.05494 0.00043
Ta1 -0.06588 -0.02189 0.00290
Ta2 -0.00023 -0.00002 -0.00048
Ta3 0.00594 -0.00061 -0.02285

O20 moved by 0.00000 0.00000 -0.01500; energy -110767.628111
O1 0.00030 0.00001 -0.00655
O2 0.00048 -0.00014 -0.00193
O3 0.00050 0.00011 -0.00185
O4 -0.00006 -0.00012 -0.00562
O5 0.00213 -0.00135 -0.00212
O6 0.00141 0.00102 -0.00062
O7 0.01342 -0.01206 -0.01175
O8 0.00035 -0.00021 0.00342
O9 0.00045 0.00021 0.00589
O10 0.00002 0.00006 0.00507
O11 0.00335 -0.00209 -0.00286
O12 0.00235 0.00144 -0.00179
O13 0.00066 -0.00030 -0.01127
O14 0.00055 -0.00040 -0.00214
O15 0.00053 0.00039 -0.00205
O16 0.00035 -0.00005 -0.00650
O17 -0.00251 0.00171 -0.00159
O18 -0.00146 -0.00096 -0.00079
O19 0.00075 -0.00012 0.00534
O20 0.00004 0.00356 0.09456
O21 0.00042 0.00044 0.01031
O22 0.01386 -0.01303 -0.01774
O23 0.00036 -0.00020 -0.00319
O24 0.00015 0.00002 -0.00255
O25 -0.00009 0.00008 -0.00611
O26 0.00046 -0.00030 -0.00230
O27 0.00038 0.00028 -0.00228
O28 -0.00087 -0.00002 -0.00967
O29 0.00011 -0.00065 -0.00206
O30 0.00007 0.00065 -0.00156
O31 -0.00990 0.01058 -0.01429
O32 0.00006 0.00008 0.00178
O33 0.00002 0.00007 0.00623
O34 -0.01286 0.01240 -0.01232
O35 -0.00211 0.00133 -0.00252
O36 -0.00104 -0.00060 -0.00138
K1 0.00013 0.00000 0.00154
K2 0.00040 0.00002 0.00111
K3 -0.00113 -0.00230 -0.00572
K4 0.00006 0.00100 -0.00375
K5 -0.00007 0.00000 0.00137
K6 -0.00037 0.00000 0.00130
K7 0.00012 0.00072 -0.00413
K8 -0.00039 -0.00098 -0.00395
K9 -0.00027 0.00000 0.00169
K10 -0.00038 -0.00002 0.00096
K11 0.00000 -0.00005 -0.00117
K12 -0.00027 0.00002 -0.00105
V1 -0.00216 -0.00040 0.01060
V2 0.00065 -0.00035 0.00177
V3 0.00068 0.00015 0.01545
Nb1 -0.00155 0.00006 0.00903
Nb2 -0.00455 0.00071 0.02119
Nb3 -0.00024 -0.00064 -0.03440
Sb1 -0.00121 -0.00002 0.00699
Sb2 -0.00149 -0.00003 0.00267
Sb3 -0.00115 0.00044 -0.03418
Ta1 -0.00041 -0.00003 -0.01029
Ta2 -0.00084 -0.00003 0.01355
Ta3 0.00182 -0.00011 0.01428

O20 moved by 0.00000 0.00000 0.01500; energy -110767.628091
O1 0.00015 -0.00002 0.00645
O2 0.00032 -0.00008 0.00241
O3 0.00035 0.00006 0.00233
O4 0.00056 0.00013 0.00691
O5 -0.00185 0.00078 0.00238
O6 -0.00112 -0.00045 0.00089
O7 -0.01334 0.01223 0.00961
O8 0.00014 0.00005 -0.00457
O9 -0.00003 0.00006 -0.00704
O10 0.00033 -0.00008 -0.00716
O11 -0.00255 0.00171 0.00231
O12 -0.00153 -0.00114 0.00126
O13 -0.00019 0.00030 0.00930
O14 0.00058 -0.00043 0.00221
O15 0.00059 0.00044 0.00211
O16 0.00022 0.00004 0.00583
O17 0.00279 -0.00228 0.00177
O18 0.00173 0.00152 0.00097
O19 -0.00026 0.00011 -0.00759
O20 0.00096 -0.00431 -0.09593
O21 0.00023 -0.00036 -0.01166
O22 -0.01309 0.01269 0.01412
O23 0.00094 -0.00066 0.00270
O24 0.00116 0.00085 0.00205
O25 0.00048 -0.00007 0.00673
O26 0.00049 -0.00030 0.00260
O27 0.00053 0.00038 0.00258
O28 0.00086 0.00004 0.00914
O29 -0.00055 0.00010 0.00242
O30 -0.00048 -0.00008 0.00194
O31 0.01056 -0.01086 0.01412
O32 0.00055 -0.00051 -0.00257
O33 0.00067 0.00028 -0.00703
O34 0.01305 -0.01224 0.00829
O35 0.00308 -0.00188 0.00211
O36 0.00198 0.00119 0.00098
K1 -0.00028 0.00000 -0.00174
K2 -0.00034 -0.00001 -0.00176
K3 0.00132 0.00256 0.00635
K4 0.00020 -0.00083 0.00424
K5 -0.00003 0.00000 -0.00151
K6 0.00018 0.00000 -0.00184
K7 -0.00047 -0.00091 0.00456
K8 0.00006 0.00078 0.00460
K9 0.00011 0.00000 -0.00162
K10 -0.00010 0.00001 -0.00132
K11 -0.00031 0.00005 0.00152
K12 0.00010 -0.00002 0.00174
V1 0.00230 0.00038 -0.01170
V2 -0.00211 0.00035 -0.00076
V3 0.00029 -0.00017 -0.01631
Nb1 -0.00113 0.00001 -0.01010
Nb2 0.00150 -0.00061 -0.01625
Nb3 -0.00130 0.00045 0.04122
Sb1 -0.00092 0.00003 -0.01053
Sb2 -0.00054 0.00005 -0.00105
Sb3 -0.00090 0.00067 0.03899
Ta1 -0.00058 0.00001 0.01546
Ta2 -0.00098 -0.00004 -0.01285
Ta3 -0.00439 0.00003 -0.01228

O22 moved by -0.01424 0.00472 0.00000; energy -110767.628111
O1 -0.00174 0.00048 0.00317
O2 -0.00059 0.00060 0.00015
O3 -0.00049 -0.00056 0.00016
O4 0.00032 0.00001 0.00135
O5 -0.00079 0.00050 0.00037
O6 -0.00069 -0.00041 0.00031
O7 -0.00180 0.00047 0.00423
O8 -0.01016 0.01296 -0.01685
O9 -0.00281 -0.00725 -0.00915
O10 -0.00348 0.00055 -0.00043
O11 -0.00613 0.00900 0.01562
O12 -0.00037 -0.00518 0.00813
O13 0.00006 0.00031 -0.00020
O14 0.00086 -0.00059 0.00032
O15 0.00090 0.00062 0.00026
O16 -0.00008 0.00002 -0.00051
O17 0.00054 -0.00069 -0.00011
O18 0.00051 0.00066 -0.00010
O19 -0.00174 0.00048 -0.00578
O20 -0.00993 0.01290 0.01635
O21 -0.00218 -0.00709 0.00809
O22 0.08923 -0.02862 -0.00338
O23 -0.00653 0.00996 -0.01679
O24 0.00028 -0.00520 -0.00877
O25 -0.00143 0.00047 -0.00356
O26 0.00104 -0.00068 -0.00010
O27 0.00104 0.00072 -0.00006
O28 0.00020 0.00001 -0.00013
O29 0.00029 -0.00062 0.00031
O30 0.00024 0.00057 0.00032
O31 0.00159 -0.00018 -0.00037
O32 -0.00750 0.00455 -0.00037
O33 -0.00738 -0.00364 -0.00040
O34 -0.00291 0.00055 -0.00230
O35 -0.00401 0.00143 -0.00029
O36 -0.00461 -0.00128 -0.00024
K1 0.00050 0.00015 0.00070
K2 -0.00016 0.00000 -0.00029
K3 -0.00179 -0.00025 0.00004
K4 -0.00571 0.00202 0.00050
K5 0.00082 0.00016 -0.00089
K6 -0.00006 0.00000 -0.00033
K7 0.00058 0.00016 -0.00073
K8 -0.00259 0.00068 0.00029
K9 -0.00159 -0.00028 -0.00009
K10 -0.00009 0.00000 -0.00020
K11 0.00066 0.00018 0.00107
K12 -0.00089 0.00075 0.00067
V1 0.00083 -0.00001 -0.00391
V2 -0.00065 0.00003 0.00318
V3 -0.00039 0.00001 -0.00036
Nb1 -0.00034 -0.00005 -0.00254
Nb2 -0.03379 0.00786 0.00309
Nb3 0.01785 -0.00448 -0.00057
Sb1 -0.00062 0.00000 0.00007
Sb2 0.01063 -0.00258 -0.00078
Sb3 -0.03121 0.00777 0.00235
Ta1 0.01896 -0.00443 0.00591
Ta2 -0.00261 0.00011 -0.00017
Ta3 0.01193 -0.00359 0.00376

O22 moved by 0.01424 -0.00472 0.00000; energy -110767.628118
O1 0.00216 -0.00049 -0.00324
O2 0.00140 -0.00081 0.00035
O3 0.00134 0.00073 0.00034
O4 0.00020 -0.00001 0.00002
O5 0.00107 -0.00105 -0.00008
O6 0.00098 0.00097 -0.00002
O7 0.00204 -0.00046 -0.00615
O8 0.01084 -0.01341 0.01609
O9 0.00324 0.00754 0.00805
O10 0.00377 -0.00057 -0.00182
O11 0.00681 -0.00932 -0.01635
O12 0.00102 0.00538 -0.00864
O13 0.00040 -0.00031 -0.00158
O14 0.00024 -0.00021 -0.00023
O15 0.00020 0.00019 -0.00017
O16 0.00064 -0.00002 -0.00009
O17 -0.00030 0.00015 0.00030
O18 -0.00026 -0.00010 0.00029
O19 0.00222 -0.00050 0.00371
O20 0.01043 -0.01291 -0.01732
O21 0.00294 0.00724 -0.00939
O22 -0.08879 0.02863 0.00054
O23 0.00798 -0.01089 0.01610
O24 0.00123 0.00620 0.00828
O25 0.00183 -0.00046 0.00416
O26 -0.00007 0.00006 0.00043
O27 -0.00011 -0.00004 0.00038
O28 -0.00020 0.00001 -0.00036
O29 -0.00067 0.00002 0.00006
O30 -0.00062 0.00002 0.00006
O31 -0.00123 0.00018 -0.00015
O32 0.00801 -0.00487 -0.00038
O33 0.00787 0.00394 -0.00037
O34 0.00331 -0.00054 -0.00199
O35 0.00499 -0.00198 -0.00018
O36 0.00557 0.00188 -0.00022
K1 -0.00067 -0.00015 -0.00090
K2 0.00022 0.00001 -0.00038
K3 0.00171 0.00025 0.00025
K4 0.00575 -0.00202 0.00030
K5 -0.00090 -0.00016 0.00075
K6 -0.00014 0.00000 -0.00022
K7 -0.00076 -0.00016 0.00091
K8 0.00178 -0.00069 0.00066
K9 0.00143 0.00028 0.00014
K10 -0.00039 -0.00001 -0.00019
K11 -0.00095 -0.00018 -0.00076
K12 0.00138 -0.00073 0.00008
V1 -0.00072 0.00001 0.00258
V2 -0.00076 -0.00003 -0.00231
V3 0.00133 -0.00002 -0.00043
Nb1 -0.00231 0.00013 0.00137
Nb2 0.03074 -0.00779 0.00218
Nb3 -0.01956 0.00445 0.00732
Sb1 -0.00153 0.00001 -0.00367
Sb2 -0.01247 0.00260 0.00255
Sb3 0.03018 -0.00776 0.00091
Ta1 -0.01984 0.00447 -0.00082
Ta2 0.00079 -0.00018 0.00071
Ta3 -0.01476 0.00350 -0.00146

O22 moved by 0.00000 0.00000 -0.01500; energy -110767.625774
O1 0.00469 0.00000 -0.01544
O2 0.00100 -0.00064 -0.00495
O3 0.00102 0.00062 -0.00496
O4 -0.00167 0.00000 -0.01623
O5 0.00062 -0.00074 -0.00407
O6 0.00063 0.00074 -0.00407
O7 0.00489 0.00000 -0.01970
O8 -0.02780 0.02592 -0.01665
O9 -0.02782 -0.02588 -0.01665
O10 0.00088 -0.00001 0.03475
O11 0.02995 -0.02737 -0.00846
O12 0.02997 0.02734 -0.00846
O13 -0.00025 0.00000 -0.07596
O14 0.00382 -0.00306 -0.00667
O15 0.00382 0.00306 -0.00667
O16 -0.00020 0.00000 -0.02268
O17 -0.00024 0.00003 -0.00438
O18 -0.00024 -0.00003 -0.00438
O19 -0.00134 0.00000 -0.01871
O20 0.02951 -0.02683 -0.01655
O21 0.02953 0.02679 -0.01655
O22 -0.00189 0.00000 0.40652
O23 -0.03310 0.03069 -0.00891
O24 -0.03310 -0.03069 -0.00891
O25 -0.00416 0.00000 -0.00613
O26 -0.00246 0.00206 -0.00660
O27 -0.00248 -0.00203 -0.00660
O28 -0.00134 0.00001 -0.02902
O29 -0.00046 0.00007 -0.00413
O30 -0.00046 -0.00008 -0.00412
O31 0.00191 0.00000 -0.02606
O32 -0.00038 0.00035 0.00229
O33 -0.00039 -0.00036 0.00229
O34 -0.00086 0.00000 0.04250
O35 -0.00175 0.00232 0.00597
O36 -0.00177 -0.00229 0.00597
K1 0.00254 0.00000 0.00225
K2 0.00022 0.00000 0.00368
K3 0.00012 0.00000 0.00597
K4 -0.00006 0.00000 -0.01763
K5 -0.00271 0.00000 0.00251
K6 -0.00001 0.00000 0.00356
K7 -0.00117 0.00000 0.00402
K8 -0.00124 0.00000 -0.01166
K9 -0.00018 0.00000 0.00403
K10 -0.00065 0.00000 0.00357
K11 0.00107 0.00000 0.00437
K12 0.00099 0.00000 -0.01217
V1 -0.00030 0.00000 0.02349
V2 -0.00105 0.00000 0.02656
V3 0.00073 0.00000 0.02862
Nb1 -0.00667 0.00004 0.02691
Nb2 0.00368 0.00004 -0.08470
Nb3 -0.03497 0.00004 -0.01632
Sb1 0.00167 0.00000 0.01732
Sb2 -0.02765 0.00001 -0.02083
Sb3 -0.00091 0.00000 -0.10658
Ta1 0.03412 -0.00003 -0.01340
Ta2 -0.00177 -0.00004 0.04947
Ta3 0.03613 -0.00004 -0.03061

O22 moved by 0.00000 0.00000 0.01500; energy -110767.625701
O1 -0.00423 0.00000 0.01534
O2 -0.00018 0.00042 0.00543
O3 -0.00016 -0.00045 0.00542
O4 0.00217 0.00000 0.01745
O5 -0.00036 0.00020 0.00432
O6 -0.00035 -0.00019 0.00432
O7 -0.00461 0.00000 0.01758
O8 0.02866 -0.02647 0.01561
O9 0.02864 0.02650 0.01561
O10 -0.00056 -0.00001 -0.03680
O11 -0.02872 0.02655 0.00810
O12 -0.02870 -0.02658 0.00810
O13 0.00071 0.00000 0.07229
O14 -0.00264 0.00219 0.00669
O15 -0.00264 -0.00218 0.00669
O16 0.00077 0.00000 0.02191
O17 0.00048 -0.00057 0.00453
O18 0.00048 0.00057 0.00454
O19 0.00180 0.00000 0.01644
O20 -0.02920 0.02693 0.01530
O21 -0.02917 -0.02697 0.01530
O22 0.00225 0.00000 -0.41461
O23 0.03395 -0.03110 0.00859
O24 0.03394 0.03110 0.00859
O25 0.00451 0.00000 0.00677
O26 0.00336 -0.00262 0.00687
O27 0.00334 0.00265 0.00687
O28 0.00133 0.00001 0.02824
O29 0.00005 -0.00064 0.00446
O30 0.00006 0.00064 0.00447
O31 -0.00152 0.00000 0.02529
O32 0.00087 -0.00066 -0.00311
O33 0.00086 0.00065 -0.00311
O34 0.00123 0.00000 -0.04651
O35 0.00272 -0.00283 -0.00630
O36 0.00270 0.00285 -0.00630
K1 -0.00266 0.00000 -0.00247
K2 -0.00016 0.00000 -0.00431
K3 -0.00021 0.00000 -0.00563
K4 0.00011 0.00000 0.01835
K5 0.00259 0.00000 -0.00266
K6 -0.00019 0.00000 -0.00408
K7 0.00100 0.00000 -0.00380
K8 0.00098 0.00000 0.01256
K9 0.00003 0.00000 -0.00398
K10 0.00017 0.00000 -0.00392
K11 -0.00136 0.00000 -0.00402
K12 -0.00103 0.00000 0.01287
V1 0.00044 0.00000 -0.02460
V2 -0.00035 0.00000 -0.02544
V3 0.00023 0.00000 -0.02917
Nb1 0.00391 0.00004 -0.02792
Nb2 -0.00660 0.00004 0.07463
Nb3 0.03317 0.00004 0.02318
Sb1 -0.00375 0.00000 -0.02082
Sb2 0.02549 0.00001 0.02220
Sb3 -0.00018 0.00000 0.13188
Ta1 -0.03489 -0.00003 0.01866
Ta2 -0.00006 -0.00004 -0.04828
Ta3 -0.03854 -0.00004 0.03241

O23 moved by 0.00000 -0.01500 0.00000; energy -110767.627323
O1 0.00479 -0.00146 -0.00006
O2 0.00351 -0.00334 0.00222
O3 0.00275 0.00243 0.00152
O4 -0.00024 0.00006 0.00017
O5 0.00036 -0.00052 -0.00004
O6 0.00035 0.00051 0.00000
O7 -0.00012 -0.00004 -0.00447
O8 0.00326 -0.00336 0.00140
O9 0.00254 0.00251 0.00076
O10 0.00475 -0.00146 -0.00078
O11 0.03266 -0.03384 -0.00041
O12 0.01602 0.01156 -0.00043
O13 0.00949 -0.00791 -0.03660
O14 0.00397 -0.00400 -0.00182
O15 0.00281 0.00257 -0.00093
O16 0.00108 -0.00020 -0.00057
O17 0.00031 -0.00040 -0.00004
O18 0.00031 0.00040 -0.00001
O19 0.00110 -0.00020 -0.00130
O20 -0.00461 0.00467 -0.00045
O21 -0.00374 -0.00370 -0.00026
O22 0.00869 -0.00742 0.02943
O23 -0.11203 0.19939 -0.00169
O24 -0.03827 -0.11309 -0.00085
O25 0.00944 -0.00843 0.03151
O26 -0.00429 0.00440 0.00028
O27 -0.00351 -0.00342 0.00050
O28 -0.00007 -0.00004 -0.00388
O29 -0.00059 0.00007 -0.00004
O30 -0.00058 -0.00006 0.00000
O31 -0.00003 0.00006 -0.00063
O32 0.00381 -0.00378 -0.00211
O33 0.00258 0.00234 -0.00122
O34 0.01018 -0.00898 -0.03856
O35 0.03595 -0.03765 -0.00062
O36 0.01641 0.01076 -0.00050
K1 0.00194 -0.00288 -0.00222
K2 0.00013 0.00000 -0.00021
K3 0.00016 0.00003 0.00011
K4 0.00243 -0.00229 -0.00119
K5 -0.00410 -0.00035 -0.00007
K6 0.00015 0.00003 -0.00035
K7 0.00008 0.00001 0.00027
K8 0.00209 -0.00277 0.00231
K9 0.00252 -0.00214 0.00132
K10 -0.00057 -0.00004 -0.00014
K11 -0.00050 -0.00005 0.00013
K12 -0.00411 -0.00036 0.00026
V1 0.00022 -0.00002 0.00084
V2 -0.00102 -0.00004 0.00087
V3 0.00072 0.00001 0.00105
Nb1 -0.00819 0.00129 -0.00052
Nb2 0.01895 0.00138 0.00483
Nb3 0.00149 -0.00013 0.02416
Sb1 0.00154 -0.00077 -0.01682
Sb2 -0.03671 0.00627 0.00070
Sb3 0.00242 -0.00072 -0.01290
Ta1 -0.00729 0.00120 0.00231
Ta2 0.00135 -0.00025 0.02116
Ta3 0.01726 0.00417 0.00462

O23 moved by 0.00000 0.01500 0.00000; energy -110767.627308
O1 -0.00435 0.00145 -0.00014
O2 -0.00270 0.00313 -0.00173
O3 -0.00189 -0.00227 -0.00104
O4 0.00076 -0.00006 0.00115
O5 -0.00008 -0.00004 0.00032
O6 -0.00006 0.00005 0.00028
O7 0.00037 0.00003 0.00248
O8 -0.00278 0.00318 -0.00255
O9 -0.00208 -0.00226 -0.00190
O10 -0.00442 0.00145 -0.00127
O11 -0.03151 0.03298 -0.00012
O12 -0.01552 -0.01110 -0.00010
O13 -0.00906 0.00808 0.03430
O14 -0.00287 0.00318 0.00189
O15 -0.00171 -0.00175 0.00099
O16 -0.00051 0.00019 -0.00011
O17 -0.00007 -0.00015 0.00022
O18 -0.00006 0.00015 0.00019
O19 -0.00062 0.00019 -0.00085
O20 0.00530 -0.00495 -0.00091
O21 0.00447 0.00391 -0.00109
O22 -0.00830 0.00759 -0.03236
O23 0.11404 -0.20072 0.00120
O24 0.03958 0.11404 0.00035
O25 -0.00902 0.00828 -0.03124
O26 0.00524 -0.00500 0.00004
O27 0.00443 0.00409 -0.00019
O28 0.00005 0.00006 0.00330
O29 0.00020 -0.00066 0.00040
O30 0.00020 0.00065 0.00037
O31 0.00040 -0.00006 0.00011
O32 -0.00329 0.00347 0.00132
O33 -0.00207 -0.00204 0.00043
O34 -0.00982 0.00882 0.03473
O35 -0.03537 0.03764 0.00020
O36 -0.01520 -0.01038 0.00008
K1 -0.00225 0.00272 0.00179
K2 -0.00006 0.00000 -0.00045
K3 -0.00025 -0.00003 0.00019
K4 -0.00224 0.00246 0.00216
K5 0.00401 0.00035 -0.00004
K6 -0.00035 -0.00003 -0.00020
K7 -0.00026 -0.00001 -0.00008
K8 -0.00239 0.00261 -0.00118
K9 -0.00253 0.00231 -0.00147
K10 0.00009 0.00004 -0.00024
K11 0.00021 0.00005 0.00019
K12 0.00396 0.00036 0.00043
V1 -0.00010 0.00002 -0.00209
V2 -0.00039 0.00004 0.00010
V3 0.00022 -0.00001 -0.00177
Nb1 0.00552 -0.00122 -0.00053
Nb2 -0.01693 -0.00568 -0.00002
Nb3 -0.00326 0.00022 -0.01738
Sb1 -0.00371 0.00079 0.01328
Sb2 0.03471 -0.00624 0.00096
Sb3 -0.00345 0.00073 0.01770
Ta1 0.00643 -0.00127 0.00282
Ta2 -0.00314 0.00017 -0.02041
Ta3 -0.02551 0.00048 -0.00251

O23 moved by -0.01424 0.00472 0.00000; energy -110767.626670
O1 -0.00904 0.00062 -0.00032
O2 -0.00484 0.00401 -0.00323
O3 -0.00353 -0.00302 -0.00199
O4 0.00104 -0.00008 0.00123
O5 -0.00020 0.00009 0.00039
O6 -0.00017 -0.00007 0.00034
O7 0.00059 0.00007 0.00406
O8 -0.00494 0.00406 -0.00407
O9 -0.00375 -0.00303 -0.00288
O10 -0.00910 0.00063 -0.00113
O11 -0.04798 0.03993 -0.00005
O12 -0.05280 -0.01300 -0.00003
O13 -0.00737 0.01343 0.04669
O14 -0.00503 0.00404 0.00331
O15 -0.00339 -0.00244 0.00186
O16 -0.00100 0.00025 -0.00009
O17 -0.00019 -0.00008 0.00026
O18 -0.00018 0.00008 0.00023
O19 -0.00113 0.00025 -0.00080
O20 0.00835 -0.00618 -0.00104
O21 0.00755 0.00503 -0.00129
O22 -0.00644 0.01261 -0.04289
O23 0.24418 -0.17131 0.00187
O24 0.05341 0.07312 0.00049
O25 -0.00701 0.01374 -0.04205
O26 0.00818 -0.00617 -0.00002
O27 0.00742 0.00517 -0.00035
O28 0.00017 0.00009 0.00493
O29 0.00044 -0.00086 0.00050
O30 0.00043 0.00085 0.00046
O31 0.00058 -0.00009 0.00012
O32 -0.00535 0.00424 0.00267
O33 -0.00369 -0.00269 0.00124
O34 -0.00795 0.01464 0.04772
O35 -0.05331 0.04563 0.00036
O36 -0.05501 -0.01269 0.00025
K1 -0.00595 0.00182 0.00221
K2 -0.00014 0.00000 -0.00066
K3 -0.00039 -0.00004 0.00038
K4 -0.00617 0.00126 0.00215
K5 0.00700 -0.00036 -0.00002
K6 -0.00051 -0.00004 0.00000
K7 -0.00037 -0.00002 -0.00033
K8 -0.00608 0.00167 -0.00151
K9 -0.00628 0.00119 -0.00159
K10 0.00031 0.00006 -0.00026
K11 0.00045 0.00007 0.00021
K12 0.00696 -0.00035 0.00043
V1 -0.00016 0.00003 -0.00272
V2 -0.00020 0.00004 0.00002
V3 0.00007 -0.00001 -0.00235
Nb1 0.01132 -0.00184 -0.00043
Nb2 -0.04147 -0.02136 -0.00096
Nb3 -0.00570 0.00034 -0.02600
Sb1 -0.00580 0.00120 0.01963
Sb2 0.06713 0.00622 0.00098
Sb3 -0.00575 0.00110 0.02421
Ta1 0.01220 -0.00188 0.00281
Ta2 -0.00535 0.00029 -0.02908
Ta3 -0.05406 -0.01021 -0.00388

O23 moved by 0.01424 -0.00472 0.00000; energy -110767.626699
O1 0.00947 -0.00063 -0.00010
O2 0.00568 -0.00421 0.00372
O3 0.00441 0.00319 0.00247
O4 -0.00051 0.00008 0.00010
O5 0.00048 -0.00064 -0.00011
O6 0.00047 0.00063 -0.00006
O7 -0.00033 -0.00008 -0.00605
O8 0.00539 -0.00424 0.00292
O9 0.00417 0.00327 0.00174
O10 0.00942 -0.00064 -0.00071
O11 0.04942 -0.04092 -0.00048
O12 0.05436 0.01374 -0.00050
O13 0.00761 -0.01340 -0.04924
O14 0.00610 -0.00485 -0.00324
O15 0.00446 0.00326 -0.00180
O16 0.00157 -0.00026 -0.00061
O17 0.00043 -0.00046 -0.00009
O18 0.00042 0.00047 -0.00005
O19 0.00161 -0.00026 -0.00132
O20 -0.00765 0.00589 -0.00034
O21 -0.00682 -0.00483 -0.00008
O22 0.00663 -0.01257 0.04019
O23 -0.24190 0.16936 -0.00234
O24 -0.05208 -0.07220 -0.00099
O25 0.00762 -0.01376 0.04207
O26 -0.00724 0.00557 0.00036
O27 -0.00650 -0.00450 0.00068
O28 -0.00018 -0.00007 -0.00551
O29 -0.00083 0.00026 -0.00014
O30 -0.00082 -0.00025 -0.00009
O31 -0.00021 0.00009 -0.00064
O32 0.00589 -0.00456 -0.00345
O33 0.00422 0.00300 -0.00203
O34 0.00851 -0.01464 -0.05131
O35 0.05352 -0.04545 -0.00078
O36 0.05514 0.01283 -0.00067
K1 0.00560 -0.00194 -0.00261
K2 0.00020 0.00000 0.00000
K3 0.00031 0.00004 -0.00008
K4 0.00641 -0.00113 -0.00120
K5 -0.00709 0.00036 -0.00005
K6 0.00031 0.00005 -0.00055
K7 0.00018 0.00002 0.00053
K8 0.00573 -0.00179 0.00261
K9 0.00631 -0.00106 0.00145
K10 -0.00079 -0.00007 -0.00011
K11 -0.00074 -0.00007 0.00011
K12 -0.00710 0.00036 0.00021
V1 0.00027 -0.00003 0.00147
V2 -0.00122 -0.00005 0.00094
V3 0.00087 0.00001 0.00164
Nb1 -0.01398 0.00192 -0.00051
Nb2 0.04653 0.01297 0.00578
Nb3 0.00388 -0.00025 0.03277
Sb1 0.00359 -0.00117 -0.02318
Sb2 -0.06912 -0.00620 0.00068
Sb3 0.00477 -0.00110 -0.01940
Ta1 -0.01305 0.00180 0.00220
Ta2 0.00363 -0.00037 0.02983
Ta3 0.04258 0.01951 0.00597

O23 moved by 0.00000 0.00000 -0.01500; energy -110767.628052
O1 0.00020 -0.00005 0.00264
O2 -0.00162 0.00095 -0.00250
O3 -0.00075 -0.00054 -0.00137
O4 -0.00052 0.00003 -0.00515
O5 0.00034 -0.00048 -0.00124
O6 0.00032 0.00047 -0.00117
O7 0.00079 -0.00009 -0.00886
O8 -0.00156 0.00080 -0.00315
O9 -0.00079 -0.00036 -0.00206
O10 0.00019 -0.00007 0.00162
O11 0.00006 0.00012 0.00196
O12 0.00006 -0.00003 0.00644
O13 0.01403 -0.01314 -0.01272
O14 0.00305 -0.00196 -0.00262
O15 0.00184 0.00108 -0.00131
O16 -0.00003 -0.00006 -0.00662
O17 0.00017 -0.00031 -0.00130
O18 0.00018 0.00031 -0.00122
O19 0.00077 -0.00005 -0.00710
O20 0.00001 0.00015 -0.00362
O21 0.00048 0.00024 -0.00297
O22 -0.01279 0.01245 -0.01032
O23 0.00236 -0.00185 0.10213
O24 0.00125 0.00104 0.01134
O25 -0.01355 0.01320 -0.01011
O26 0.00029 -0.00010 -0.00277
O27 0.00080 0.00061 -0.00226
O28 -0.00015 -0.00009 -0.00769
O29 -0.00042 -0.00008 -0.00115
O30 -0.00041 0.00010 -0.00109
O31 0.00053 0.00003 -0.00584
O32 0.00278 -0.00177 -0.00301
O33 0.00158 0.00090 -0.00172
O34 0.01416 -0.01337 -0.01536
O35 0.00026 -0.00010 0.00167
O36 0.00028 0.00010 0.00665
K1 -0.00012 -0.00062 -0.00368
K2 0.00000 0.00000 0.00100
K3 0.00010 0.00001 0.00151
K4 0.00002 -0.00057 -0.00320
K5 0.00011 -0.00002 -0.00124
K6 -0.00001 0.00000 0.00110
K7 -0.00008 0.00001 0.00143
K8 -0.00036 0.00049 -0.00299
K9 -0.00020 0.00070 -0.00365
K10 -0.00034 -0.00001 0.00099
K11 -0.00025 -0.00001 0.00131
K12 0.00002 -0.00002 -0.00086
V1 0.00012 -0.00004 0.00769
V2 -0.00097 0.00000 0.00839
V3 0.00063 -0.00001 0.00753
Nb1 -0.00170 0.00035 0.00348
Nb2 -0.00275 0.00081 -0.04046
Nb3 -0.00321 0.00021 0.01896
Sb1 0.00038 0.00021 0.00992
Sb2 -0.00043 0.00001 -0.00923
Sb3 0.00110 0.00011 0.01316
Ta1 -0.00097 0.00028 0.00638
Ta2 -0.00351 0.00007 0.01507
Ta3 -0.00177 -0.00002 -0.04073

O23 moved by 0.00000 0.00000 0.01500; energy -110767.628044
O1 0.00024 0.00004 -0.00256
O2 0.00238 -0.00114 0.00297
O3 0.00159 0.00070 0.00185
O4 0.00103 -0.00003 0.00647
O5 -0.00007 -0.00007 0.00152
O6 -0.00004 0.00008 0.00145
O7 -0.00054 0.00009 0.00688
O8 0.00209 -0.00098 0.00201
O9 0.00126 0.00060 0.00090
O10 0.00013 0.00005 -0.00395
O11 0.00043 -0.00018 -0.00249
O12 0.00060 0.00031 -0.00698
O13 -0.01325 0.01284 0.01061
O14 -0.00188 0.00111 0.00267
O15 -0.00070 -0.00024 0.00138
O16 0.00059 0.00005 0.00598
O17 0.00008 -0.00024 0.00148
O18 0.00007 0.00024 0.00140
O19 -0.00030 0.00005 0.00493
O20 0.00068 -0.00044 0.00227
O21 0.00024 -0.00003 0.00163
O22 0.01352 -0.01273 0.00720
O23 -0.00112 0.00103 -0.10264
O24 0.00009 -0.00016 -0.01184
O25 0.01362 -0.01289 0.01052
O26 0.00066 -0.00050 0.00308
O27 0.00013 0.00007 0.00256
O28 0.00014 0.00010 0.00712
O29 0.00003 -0.00052 0.00151
O30 0.00002 0.00050 0.00146
O31 -0.00015 -0.00002 0.00533
O32 -0.00233 0.00148 0.00224
O33 -0.00112 -0.00062 0.00092
O34 -0.01413 0.01369 0.01140
O35 0.00105 -0.00079 -0.00209
O36 0.00080 0.00049 -0.00707
K1 -0.00020 0.00044 0.00322
K2 0.00006 0.00000 -0.00166
K3 -0.00019 0.00000 -0.00121
K4 0.00021 0.00076 0.00422
K5 -0.00020 0.00001 0.00106
K6 -0.00019 0.00000 -0.00164
K7 -0.00010 -0.00001 -0.00124
K8 0.00003 -0.00068 0.00417
K9 0.00022 -0.00051 0.00345
K10 -0.00014 0.00001 -0.00136
K11 -0.00004 0.00001 -0.00098
K12 -0.00016 0.00002 0.00162
V1 0.00000 0.00004 -0.00895
V2 -0.00045 0.00000 -0.00743
V3 0.00031 0.00000 -0.00825
Nb1 -0.00098 -0.00026 -0.00468
Nb2 -0.00110 0.00011 0.04525
Nb3 0.00152 -0.00014 -0.01226
Sb1 -0.00251 -0.00018 -0.01343
Sb2 -0.00157 0.00001 0.01089
Sb3 -0.00217 -0.00012 -0.00837
Ta1 0.00014 -0.00036 -0.00111
Ta2 0.00165 -0.00013 -0.01428
Ta3 0.00001 -0.00093 0.04287

O25 moved by -0.01424 0.00472 0.00000; energy -110767.628118
O1 -0.00336 0.00056 0.00073
O2 -0.00998 0.01293 -0.01621
O3 -0.00230 -0.00715 -0.00828
O4 0.00167 -0.00018 0.00089
O5 0.00063 -0.00061 0.00002
O6 0.00059 0.00057 0.00002
O7 0.00033 -0.00001 -0.00100
O8 -0.00074 0.00062 -0.00072
O9 -0.00068 -0.00053 -0.00071
O10 -0.00187 0.00049 0.00199
O11 -0.00440 0.00172 -0.00033
O12 -0.00502 -0.00165 -0.00029
O13 -0.00295 0.00052 -0.00082
O14 -0.00720 0.00429 0.00016
O15 -0.00708 -0.00337 0.00011
O16 -0.00169 0.00049 -0.00537
O17 -0.00077 0.00046 -0.00012
O18 -0.00068 -0.00038 -0.00006
O19 0.00030 0.00002 -0.00140
O20 0.00095 -0.00055 -0.00098
O21 0.00098 0.00052 -0.00093
O22 -0.00143 0.00047 -0.00574
O23 -0.00748 0.01096 -0.01716
O24 -0.00015 -0.00574 -0.00905
O25 0.08827 -0.02854 -0.00126
O26 -0.00953 0.01249 0.01699
O27 -0.00229 -0.00686 0.00899
O28 -0.00188 0.00047 0.00453
O29 0.00021 -0.00070 0.00040
O30 0.00018 0.00066 0.00039
O31 -0.00010 0.00000 0.00033
O32 0.00057 -0.00036 -0.00017
O33 0.00059 0.00036 -0.00021
O34 -0.00034 0.00044 -0.00120
O35 -0.00638 0.00935 0.01607
O36 -0.00042 -0.00523 0.00827
K1 -0.00590 0.00202 0.00010
K2 0.00083 0.00018 -0.00127
K3 0.00011 0.00000 0.00018
K4 0.00058 0.00015 0.00122
K5 -0.00100 0.00074 0.00016
K6 -0.00186 -0.00025 -0.00018
K7 -0.00027 -0.00001 0.00006
K8 -0.00163 -0.00027 0.00033
K9 -0.00165 0.00070 -0.00023
K10 0.00044 0.00016 0.00061
K11 -0.00012 0.00000 0.00024
K12 0.00085 0.00016 -0.00047
V1 -0.00081 0.00001 -0.00072
V2 -0.00006 0.00000 0.00353
V3 0.00055 0.00002 -0.00325
Nb1 0.01756 -0.00446 0.00273
Nb2 0.01270 -0.00370 0.00497
Nb3 -0.00256 0.00017 0.00299
Sb1 -0.03163 0.00771 -0.00195
Sb2 0.01135 -0.00266 -0.00071
Sb3 -0.00018 -0.00001 0.00455
Ta1 0.00049 -0.00010 0.00081
Ta2 0.01821 -0.00440 -0.00366
Ta3 -0.03254 0.00733 0.00211

O25 moved by 0.01424 -0.00472 0.00000; energy -110767.628124
O1 0.00385 -0.00056 -0.00074
O2 0.01059 -0.01287 0.01632
O3 0.00317 0.00726 0.00871
O4 -0.00116 0.00018 0.00044
O5 -0.00035 0.00005 0.00024
O6 -0.00030 0.00000 0.00025
O7 -0.00007 0.00000 -0.00109
O8 0.00123 -0.00079 -0.00044
O9 0.00114 0.00077 -0.00045
O10 0.00221 -0.00050 -0.00418
O11 0.00515 -0.00206 -0.00016
O12 0.00580 0.00193 -0.00020
O13 0.00337 -0.00052 -0.00101
O14 0.00831 -0.00510 -0.00013
O15 0.00819 0.00419 -0.00006
O16 0.00225 -0.00049 0.00463
O17 0.00102 -0.00101 0.00028
O18 0.00093 0.00093 0.00024
O19 0.00018 -0.00002 -0.00082
O20 -0.00028 0.00029 -0.00039
O21 -0.00027 -0.00033 -0.00043
O22 0.00183 -0.00047 0.00249
O23 0.00872 -0.01182 0.01685
O24 0.00131 0.00653 0.00853
O25 -0.08794 0.02853 0.00160
O26 0.01067 -0.01338 -0.01707
O27 0.00318 0.00759 -0.00873
O28 0.00187 -0.00047 -0.00516
O29 -0.00060 0.00010 -0.00005
O30 -0.00057 -0.00007 -0.00003
O31 0.00048 0.00000 -0.00088
O32 -0.00005 0.00002 -0.00064
O33 -0.00009 -0.00005 -0.00060
O34 0.00069 -0.00044 -0.00321
O35 0.00743 -0.00990 -0.01629
O36 0.00151 0.00590 -0.00870
K1 0.00575 -0.00201 -0.00036
K2 -0.00077 -0.00018 0.00063
K3 -0.00019 0.00000 0.00013
K4 -0.00052 -0.00015 -0.00047
K5 0.00030 -0.00075 -0.00034
K6 0.00166 0.00025 -0.00036
K7 0.00009 0.00000 0.00014
K8 0.00149 0.00027 0.00060
K9 0.00215 -0.00069 0.00026
K10 -0.00092 -0.00015 -0.00097
K11 -0.00018 0.00000 0.00009
K12 -0.00101 -0.00016 0.00119
V1 0.00093 -0.00001 -0.00046
V2 -0.00137 0.00000 -0.00248
V3 0.00039 -0.00002 0.00260
Nb1 -0.02020 0.00443 -0.00374
Nb2 -0.01554 0.00381 -0.00034
Nb3 0.00082 -0.00009 0.00400
Sb1 0.02950 -0.00771 -0.00010
Sb2 -0.01349 0.00266 0.00226
Sb3 -0.00086 0.00001 0.00029
Ta1 -0.00136 0.00003 0.00442
Ta2 -0.02004 0.00443 0.00443
Ta3 0.02995 -0.00740 -0.00050

O25 moved by 0.00000 0.00000 -0.01500; energy -110767.625511
O1 0.00093 0.00000 0.03531
O2 -0.02819 0.02610 -0.01565
O3 -0.02817 -0.02612 -0.01565
O4 -0.00148 0.00000 -0.02473
O5 0.00035 -0.00061 -0.00427
O6 0.00035 0.00061 -0.00427
O7 0.00151 0.00000 -0.02983
O8 0.00077 -0.00059 -0.00554
O9 0.00075 0.00062 -0.00555
O10 0.00448 -0.00001 -0.01523
O11 -0.00202 0.00259 0.00556
O12 -0.00200 -0.00263 0.00556
O13 -0.00056 0.00000 0.04193
O14 0.00007 0.00011 0.00285
O15 0.00007 -0.00011 0.00285
O16 -0.00435 0.00000 -0.01827
O17 0.00028 -0.00048 -0.00415
O18 0.00028 0.00048 -0.00415
O19 0.00189 0.00000 -0.02196
O20 -0.00260 0.00217 -0.00708
O21 -0.00258 -0.00220 -0.00708
O22 -0.00384 0.00000 -0.00810
O23 -0.03300 0.03070 -0.01064
O24 -0.03301 -0.03069 -0.01064
O25 -0.00118 0.00000 0.44091
O26 0.02876 -0.02664 -0.01561
O27 0.02874 0.02667 -0.01560
O28 0.00158 0.00001 -0.01695
O29 -0.00031 -0.00009 -0.00378
O30 -0.00031 0.00008 -0.00377
O31 0.00128 0.00000 -0.01621
O32 0.00341 -0.00277 -0.00670
O33 0.00340 0.00276 -0.00670
O34 -0.00085 0.00000 -0.08273
O35 0.02918 -0.02697 -0.00931
O36 0.02917 0.02700 -0.00931
K1 -0.00020 0.00000 -0.01755
K2 -0.00117 0.00000 0.00369
K3 0.00025 0.00000 0.00384
K4 0.00236 0.00000 0.00253
K5 0.00072 0.00000 -0.01211
K6 -0.00024 0.00000 0.00535
K7 0.00011 0.00000 0.00400
K8 -0.00006 0.00000 0.00415
K9 -0.00079 0.00000 -0.01168
K10 0.00081 0.00000 0.00372
K11 -0.00048 0.00000 0.00377
K12 -0.00256 0.00000 0.00275
V1 0.00033 0.00000 0.02871
V2 -0.00097 0.00000 0.02558
V3 0.00054 0.00000 0.02194
Nb1 0.03290 0.00004 -0.01602
Nb2 0.03483 0.00004 -0.02687
Nb3 -0.00064 0.00004 0.05219
Sb1 -0.00218 0.00000 -0.13453
Sb2 -0.02574 0.00001 -0.02141
Sb3 0.00253 0.00000 0.02051
Ta1 -0.00503 -0.00003 0.02823
Ta2 -0.03378 -0.00004 -0.01996
Ta3 0.00569 -0.00004 -0.08630

O25 moved by 0.00000 0.00000 0.01500; energy -110767.625533
O1 -0.00048 -0.00001 -0.03549
O2 0.02862 -0.02593 0.01603
O3 0.02865 0.02590 0.01603
O4 0.00201 0.00000 0.02631
O5 -0.00009 0.00009 0.00458
O6 -0.00008 -0.00008 0.00458
O7 -0.00126 0.00000 0.02804
O8 -0.00028 0.00043 0.00441
O9 -0.00030 -0.00039 0.00441
O10 -0.00418 -0.00001 0.01306
O11 0.00278 -0.00297 -0.00618
O12 0.00280 0.00293 -0.00617
O13 0.00101 0.00000 -0.04405
O14 0.00105 -0.00093 -0.00275
O15 0.00105 0.00093 -0.00275
O16 0.00494 0.00000 0.01773
O17 -0.00004 -0.00006 0.00435
O18 -0.00004 0.00006 0.00436
O19 -0.00143 0.00000 0.01990
O20 0.00335 -0.00249 0.00576
O21 0.00337 0.00246 0.00576
O22 0.00429 0.00000 0.00479
O23 0.03483 -0.03206 0.00998
O24 0.03482 0.03206 0.00999
O25 0.00183 0.00000 -0.43776
O26 -0.02742 0.02564 0.01581
O27 -0.02744 -0.02561 0.01581
O28 -0.00160 0.00001 0.01649
O29 -0.00008 -0.00051 0.00416
O30 -0.00008 0.00050 0.00417
O31 -0.00091 0.00000 0.01579
O32 -0.00297 0.00251 0.00595
O33 -0.00298 -0.00252 0.00595
O34 0.00122 0.00000 0.08043
O35 -0.02867 0.02689 0.00873
O36 -0.02868 -0.02687 0.00873
K1 0.00005 0.00000 0.01737
K2 0.00123 0.00000 -0.00437
K3 -0.00034 0.00000 -0.00356
K4 -0.00234 0.00000 -0.00176
K5 -0.00092 0.00000 0.01198
K6 0.00004 0.00000 -0.00593
K7 -0.00029 0.00000 -0.00383
K8 -0.00009 0.00000 -0.00321
K9 0.00073 0.00000 0.01176
K10 -0.00129 0.00000 -0.00412
K11 0.00020 0.00000 -0.00347
K12 0.00245 0.00000 -0.00202
V1 -0.00020 0.00000 -0.03013
V2 -0.00041 0.00000 -0.02476
V3 0.00041 0.00000 -0.02280
Nb1 -0.03563 0.00004 0.01484
Nb2 -0.03805 0.00004 0.03199
Nb3 -0.00110 0.00004 -0.04586
Sb1 -0.00006 0.00000 0.11054
Sb2 0.02389 0.00001 0.02335
Sb3 -0.00365 0.00000 -0.01575
Ta1 0.00428 -0.00003 -0.02313
Ta2 0.03203 -0.00003 0.02062
Ta3 -0.00851 -0.00004 0.10537

O26 moved by 0.00000 -0.01500 0.00000; energy -110767.627022
O1 0.00195 -0.00020 0.00226
O2 0.00817 -0.00837 0.00038
O3 0.01647 0.01225 0.00038
O4 0.01099 -0.00815 0.02849
O5 0.00261 -0.00316 0.00125
O6 0.00216 0.00282 0.00076
O7 -0.00170 -0.00006 0.00343
O8 0.00082 -0.00056 -0.00064
O9 0.00081 0.00061 -0.00067
O10 0.00094 -0.00012 -0.00103
O11 0.00203 -0.00242 0.00119
O12 0.00136 0.00134 0.00047
O13 0.00860 -0.00646 0.02969
O14 0.03630 -0.03838 0.00030
O15 0.00964 0.01072 0.00004
O16 0.00195 -0.00014 -0.00306
O17 0.00111 -0.00186 -0.00078
O18 0.00085 0.00118 -0.00032
O19 0.00100 0.00001 -0.00179
O20 -0.00076 0.00077 -0.00067
O21 -0.00074 -0.00080 -0.00063
O22 -0.00018 -0.00001 0.00071
O23 -0.00396 0.00426 -0.00006
O24 -0.00318 -0.00330 -0.00052
O25 0.01074 -0.00909 -0.02566
O26 -0.15061 0.23940 -0.00210
O27 -0.02369 -0.09436 0.00079
O28 0.00756 -0.00650 -0.03058
O29 -0.00354 0.00385 -0.00082
O30 -0.00287 -0.00308 -0.00013
O31 0.00056 0.00005 -0.00339
O32 0.00094 -0.00076 -0.00035
O33 0.00094 0.00077 -0.00033
O34 -0.00006 -0.00011 -0.00552
O35 0.00290 -0.00270 -0.00133
O36 0.00240 0.00212 -0.00087
K1 0.00002 -0.00327 0.00152
K2 0.00103 -0.00238 0.00140
K3 0.00010 -0.00002 0.00036
K4 0.00027 0.00001 0.00029
K5 -0.00267 -0.00011 -0.00070
K6 0.00018 -0.00311 -0.00166
K7 0.00041 0.00003 0.00014
K8 0.00009 0.00003 0.00050
K9 0.00185 -0.00148 -0.00083
K10 -0.00264 -0.00007 0.00065
K11 -0.00078 -0.00001 0.00002
K12 -0.00050 -0.00004 0.00031
V1 0.00039 -0.00105 -0.01659
V2 -0.00328 0.00026 0.00262
V3 0.00446 -0.00039 0.01511
Nb1 -0.02661 0.00158 -0.00006
Nb2 0.00205 -0.00023 -0.01407
Nb3 -0.00028 -0.00001 0.00237
Sb1 0.04202 -0.04581 -0.00360
Sb2 -0.00471 0.00063 -0.00059
Sb3 0.00026 0.00004 0.00313
Ta1 -0.00208 -0.00004 0.00275
Ta2 0.04659 -0.03349 -0.00039
Ta3 0.00134 -0.00060 0.01845

O26 moved by 0.00000 0.01500 0.00000; energy -110767.627011
O1 -0.00148 0.00018 -0.00235
O2 -0.00732 0.00809 0.00011
O3 -0.01547 -0.01215 0.00010
O4 -0.01058 0.00812 -0.02754
O5 -0.00233 0.00262 -0.00095
O6 -0.00188 -0.00227 -0.00047
O7 0.00196 0.00005 -0.00545
O8 -0.00033 0.00039 -0.00051
O9 -0.00036 -0.00037 -0.00048
O10 -0.00061 0.00011 -0.00114
O11 -0.00127 0.00206 -0.00172
O12 -0.00056 -0.00105 -0.00099
O13 -0.00813 0.00662 -0.03135
O14 -0.03453 0.03671 -0.00022
O15 -0.00900 -0.00973 0.00003
O16 -0.00136 0.00012 0.00240
O17 -0.00086 0.00131 0.00096
O18 -0.00059 -0.00062 0.00050
O19 -0.00052 -0.00002 -0.00036
O20 0.00144 -0.00104 -0.00068
O21 0.00146 0.00100 -0.00072
O22 0.00060 0.00002 -0.00396
O23 0.00529 -0.00515 -0.00045
O24 0.00451 0.00420 0.00002
O25 -0.01049 0.00907 0.02662
O26 0.15231 -0.24033 0.00248
O27 0.02439 0.09525 -0.00048
O28 -0.00756 0.00665 0.02970
O29 0.00313 -0.00443 0.00118
O30 0.00247 0.00366 0.00050
O31 -0.00018 -0.00005 0.00287
O32 -0.00043 0.00044 -0.00044
O33 -0.00045 -0.00046 -0.00046
O34 0.00041 0.00012 0.00137
O35 -0.00192 0.00217 0.00089
O36 -0.00146 -0.00155 0.00045
K1 -0.00026 0.00316 -0.00154
K2 -0.00086 0.00254 -0.00224
K3 -0.00019 0.00002 -0.00006
K4 -0.00023 -0.00001 0.00046
K5 0.00257 0.00011 0.00056
K6 -0.00048 0.00301 0.00095
K7 -0.00059 -0.00003 0.00005
K8 -0.00024 -0.00003 0.00042
K9 -0.00191 0.00162 0.00104
K10 0.00215 0.00006 -0.00103
K11 0.00049 0.00001 0.00030
K12 0.00035 0.00004 0.00041
V1 -0.00027 0.00102 0.01531
V2 0.00186 -0.00026 -0.00167
V3 -0.00349 0.00038 -0.01578
Nb1 0.02378 -0.00130 -0.00103
Nb2 -0.00507 0.00030 0.01882
Nb3 -0.00145 0.00009 0.00444
Sb1 -0.05098 0.05140 0.00004
Sb2 0.00269 -0.00062 0.00226
Sb3 -0.00132 -0.00003 0.00168
Ta1 0.00123 -0.00003 0.00241
Ta2 -0.04213 0.02828 0.00105
Ta3 -0.00395 0.00052 -0.01629

O26 moved by -0.01424 0.00472 0.00000; energy -110767.626283
O1 -0.00504 -0.00085 -0.00256
O2 -0.01523 0.00977 0.00008
O3 -0.05798 -0.01884 -0.00006
O4 -0.00987 0.01260 -0.03661
O5 -0.00357 0.00264 -0.00205
O6 -0.00294 -0.00277 -0.00115
O7 0.00271 0.00007 -0.00728
O8 -0.00059 0.00059 -0.00047
O9 -0.00061 -0.00056 -0.00043
O10 -0.00110 0.00016 -0.00111
O11 -0.00251 0.00207 -0.00300
O12 -0.00154 -0.00111 -0.00173
O13 -0.00667 0.01135 -0.04162
O14 -0.05191 0.04440 -0.00034
O15 -0.05151 -0.01724 0.00012
O16 -0.00481 -0.00096 0.00220
O17 -0.00251 0.00193 0.00194
O18 -0.00176 -0.00106 0.00098
O19 -0.00100 -0.00002 0.00018
O20 0.00197 -0.00143 -0.00070
O21 0.00200 0.00140 -0.00076
O22 0.00090 0.00004 -0.00512
O23 0.00833 -0.00644 -0.00050
O24 0.00759 0.00540 0.00014
O25 -0.00956 0.01404 0.03545
O26 0.28249 -0.22021 -0.00006
O27 0.03431 0.05310 -0.00040
O28 -0.00616 0.01118 0.04000
O29 0.00545 -0.00537 0.00155
O30 0.00480 0.00444 0.00069
O31 -0.00032 -0.00006 0.00407
O32 -0.00079 0.00073 -0.00046
O33 -0.00081 -0.00076 -0.00050
O34 0.00070 0.00018 0.00285
O35 -0.00328 0.00220 0.00214
O36 -0.00251 -0.00165 0.00119
K1 -0.00372 0.00148 -0.00098
K2 -0.00596 -0.00035 0.00040
K3 -0.00029 0.00003 -0.00044
K4 -0.00038 -0.00001 0.00068
K5 0.00477 -0.00066 0.00070
K6 -0.00367 0.00174 0.00095
K7 -0.00086 -0.00004 0.00028
K8 -0.00037 -0.00004 0.00022
K9 -0.00582 0.00013 0.00039
K10 0.00431 -0.00074 -0.00129
K11 0.00085 0.00001 0.00039
K12 0.00065 0.00006 0.00042
V1 -0.00109 0.00187 0.02146
V2 0.00516 -0.00063 -0.00196
V3 -0.00588 0.00062 -0.02175
Nb1 0.06492 0.02139 -0.00102
Nb2 -0.00822 0.00045 0.02565
Nb3 -0.00173 0.00010 0.00493
Sb1 -0.08429 0.05130 0.00059
Sb2 0.00670 -0.00101 0.00237
Sb3 -0.00171 -0.00004 0.00149
Ta1 0.00206 -0.00003 0.00213
Ta2 -0.06520 0.02451 0.00097
Ta3 -0.00690 0.00092 -0.02320

O26 moved by 0.01424 -0.00472 0.00000; energy -110767.626305
O1 0.00550 0.00082 0.00264
O2 0.01637 -0.01021 0.00041
O3 0.05788 0.01877 0.00054
O4 0.01044 -0.01247 0.03744
O5 0.00386 -0.00318 0.00235
O6 0.00323 0.00331 0.00144
O7 -0.00244 -0.00007 0.00526
O8 0.00108 -0.00076 -0.00068
O9 0.00107 0.00080 -0.00072
O10 0.00143 -0.00017 -0.00106
O11 0.00325 -0.00243 0.00247
O12 0.00231 0.00140 0.00120
O13 0.00696 -0.01135 0.04016
O14 0.05409 -0.04612 0.00042
O15 0.05349 0.01845 -0.00005
O16 0.00539 0.00094 -0.00306
O17 0.00272 -0.00247 -0.00176
O18 0.00197 0.00160 -0.00080
O19 0.00148 0.00001 -0.00235
O20 -0.00129 0.00116 -0.00066
O21 -0.00127 -0.00120 -0.00059
O22 -0.00048 -0.00004 0.00187
O23 -0.00700 0.00556 -0.00002
O24 -0.00625 -0.00450 -0.00066
O25 0.00995 -0.01389 -0.03433
O26 -0.28072 0.21849 0.00047
O27 -0.03359 -0.05217 0.00071
O28 0.00601 -0.01119 -0.04111
O29 -0.00590 0.00483 -0.00120
O30 -0.00521 -0.00388 -0.00030
O31 0.00069 0.00006 -0.00458
O32 0.00130 -0.00106 -0.00033
O33 0.00130 0.00106 -0.00030
O34 -0.00035 -0.00017 -0.00699
O35 0.00429 -0.00274 -0.00258
O36 0.00347 0.00224 -0.00161
K1 0.00344 -0.00154 0.00091
K2 0.00611 0.00044 -0.00117
K3 0.00021 -0.00003 0.00073
K4 0.00043 0.00001 0.00008
K5 -0.00488 0.00066 -0.00088
K6 0.00333 -0.00180 -0.00162
K7 0.00068 0.00004 -0.00009
K8 0.00022 0.00004 0.00070
K9 0.00577 -0.00004 -0.00021
K10 -0.00481 0.00073 0.00096
K11 -0.00114 -0.00001 -0.00006
K12 -0.00080 -0.00006 0.00030
V1 0.00121 -0.00189 -0.02278
V2 -0.00654 0.00062 0.00303
V3 0.00690 -0.00064 0.02109
Nb1 -0.06792 -0.02119 -0.00005
Nb2 0.00524 -0.00038 -0.02090
Nb3 -0.00001 -0.00002 0.00189
Sb1 0.07173 -0.04004 -0.00417
Sb2 -0.00870 0.00102 -0.00079
Sb3 0.00065 0.00005 0.00332
Ta1 -0.00291 -0.00004 0.00305
Ta2 0.07251 -0.03435 -0.00035
Ta3 0.00424 -0.00101 0.02539

O26 moved by 0.00000 0.00000 -0.01500; energy -110767.628082
O1 0.00015 0.00006 0.00641
O2 0.00062 -0.00033 0.00425
O3 0.00086 0.00032 0.00674
O4 -0.01371 0.01247 -0.01638
O5 -0.00207 0.00094 -0.00220
O6 -0.00154 -0.00090 -0.00108
O7 0.00093 0.00011 -0.01093
O8 0.00022 -0.00006 -0.00276
O9 0.00023 0.00011 -0.00272
O10 0.00021 0.00001 -0.00737
O11 -0.00237 0.00157 -0.00254
O12 -0.00125 -0.00087 -0.00140
O13 -0.01319 0.01269 -0.01289
O14 0.00074 -0.00060 0.00187
O15 0.00034 0.00038 0.00682
O16 0.00000 0.00000 0.00656
O17 0.00248 -0.00202 -0.00131
O18 0.00153 0.00131 -0.00052
O19 0.00007 -0.00001 -0.00684
O20 0.00038 -0.00017 -0.00313
O21 0.00046 0.00018 -0.00311
O22 -0.00004 0.00008 -0.00837
O23 0.00053 -0.00035 -0.00318
O24 0.00026 0.00012 -0.00266
O25 0.01366 -0.01281 -0.01523
O26 -0.00064 -0.00258 0.09767
O27 0.00012 -0.00024 0.01129
O28 0.01199 -0.01196 -0.01080
O29 0.00012 -0.00047 -0.00140
O30 0.00012 0.00056 -0.00138
O31 0.00113 0.00002 -0.00670
O32 0.00014 -0.00009 -0.00249
O33 0.00010 0.00005 -0.00246
O34 0.00064 -0.00028 -0.01252
O35 0.00334 -0.00208 -0.00283
O36 0.00232 0.00152 -0.00177
K1 -0.00009 0.00101 -0.00421
K2 0.00121 0.00204 -0.00609
K3 -0.00034 -0.00001 0.00154
K4 0.00014 0.00000 0.00202
K5 -0.00024 0.00002 -0.00150
K6 -0.00018 -0.00100 -0.00449
K7 0.00012 0.00002 0.00166
K8 -0.00027 0.00000 0.00211
K9 0.00005 -0.00061 -0.00389
K10 -0.00016 0.00001 -0.00152
K11 0.00000 0.00000 0.00133
K12 0.00000 0.00000 0.00180
V1 0.00191 0.00083 0.01537
V2 -0.00160 0.00047 0.00109
V3 -0.00064 -0.00041 0.01131
Nb1 -0.00151 0.00008 -0.01355
Nb2 0.00156 -0.00004 0.01662
Nb3 -0.00065 0.00001 0.01655
Sb1 -0.00151 0.00046 -0.03876
Sb2 -0.00118 -0.00006 0.00217
Sb3 -0.00069 0.00006 0.01153
Ta1 -0.00019 -0.00002 0.01189
Ta2 -0.00039 -0.00003 -0.03756
Ta3 -0.00426 0.00050 0.01993

O26 moved by 0.00000 0.00000 0.01500; energy -110767.628087
O1 0.00027 -0.00006 -0.00659
O2 0.00019 0.00011 -0.00377
O3 0.00002 -0.00018 -0.00626
O4 0.01390 -0.01212 0.01730
O5 0.00231 -0.00146 0.00246
O6 0.00180 0.00144 0.00136
O7 -0.00067 -0.00012 0.00889
O8 0.00028 -0.00011 0.00161
O9 0.00023 0.00012 0.00157
O10 0.00012 -0.00002 0.00521
O11 0.00313 -0.00191 0.00200
O12 0.00204 0.00115 0.00086
O13 0.01382 -0.01286 0.01081
O14 0.00022 -0.00006 -0.00180
O15 0.00054 0.00038 -0.00676
O16 0.00055 0.00001 -0.00712
O17 -0.00223 0.00148 0.00150
O18 -0.00128 -0.00076 0.00071
O19 0.00040 0.00001 0.00470
O20 0.00030 -0.00011 0.00178
O21 0.00027 0.00002 0.00176
O22 0.00047 -0.00008 0.00510
O23 0.00086 -0.00059 0.00267
O24 0.00112 0.00081 0.00216
O25 -0.01362 0.01316 0.01618
O26 0.00146 0.00198 -0.09732
O27 0.00087 0.00104 -0.01099
O28 -0.01185 0.01184 0.01036
O29 -0.00048 -0.00017 0.00179
O30 -0.00048 0.00005 0.00176
O31 -0.00076 -0.00002 0.00621
O32 0.00036 -0.00023 0.00170
O33 0.00039 0.00025 0.00167
O34 -0.00029 0.00029 0.00837
O35 -0.00240 0.00157 0.00242
O36 -0.00140 -0.00094 0.00135
K1 -0.00028 -0.00120 0.00428
K2 -0.00093 -0.00177 0.00512
K3 0.00025 0.00001 -0.00125
K4 -0.00010 0.00000 -0.00127
K5 0.00017 -0.00002 0.00138
K6 -0.00022 0.00083 0.00372
K7 -0.00031 -0.00002 -0.00147
K8 0.00013 0.00000 -0.00120
K9 -0.00003 0.00080 0.00421
K10 -0.00030 -0.00001 0.00112
K11 -0.00029 0.00000 -0.00101
K12 -0.00014 0.00000 -0.00108
V1 -0.00178 -0.00083 -0.01649
V2 0.00021 -0.00047 -0.00019
V3 0.00155 0.00040 -0.01215
Nb1 -0.00102 -0.00005 0.01245
Nb2 -0.00465 0.00013 -0.01171
Nb3 -0.00109 0.00007 -0.00973
Sb1 0.00029 -0.00149 0.03523
Sb2 -0.00078 0.00006 -0.00047
Sb3 -0.00038 -0.00005 -0.00673
Ta1 -0.00065 -0.00005 -0.00674
Ta2 -0.00172 0.00036 0.03826
Ta3 0.00164 -0.00058 -0.01793

O28 moved by -0.01424 0.00472 0.00000; energy -110767.627957
O1 -0.00143 0.00044 -0.00531
O2 -0.00424 0.00173 -0.00011
O3 -0.00485 -0.00167 -0.00005
O4 -0.00266 0.00032 0.00163
O5 -0.00350 0.00138 0.00077
O6 -0.00340 -0.00108 0.00075
O7 -0.00149 0.00016 -0.00191
O8 0.00216 -0.00175 -0.00127
O9 0.00218 0.00182 -0.00133
O10 0.00026 0.00000 -0.00154
O11 0.00107 -0.00066 -0.00099
O12 0.00109 0.00062 -0.00095
O13 -0.00103 0.00064 -0.00101
O14 -0.00795 0.01127 -0.01747
O15 -0.00072 -0.00620 -0.00933
O16 -0.00220 0.00023 -0.00052
O17 -0.00841 0.01234 0.01339
O18 -0.00147 -0.00574 0.00746
O19 -0.00132 0.00015 0.00643
O20 -0.00047 0.00058 -0.00149
O21 -0.00046 -0.00063 -0.00151
O22 0.00041 0.00000 -0.00293
O23 0.00082 -0.00050 -0.00037
O24 0.00086 0.00053 -0.00042
O25 -0.00167 0.00048 0.00182
O26 -0.00626 0.00898 0.01535
O27 -0.00016 -0.00474 0.00773
O28 0.10974 -0.03231 0.04034
O29 -0.00901 0.00952 -0.02551
O30 -0.00354 -0.00931 -0.01290
O31 0.00365 -0.00026 -0.01470
O32 -0.00071 0.00051 -0.00034
O33 -0.00066 -0.00047 -0.00035
O34 -0.00018 0.00003 -0.00344
O35 -0.00044 0.00040 -0.00079
O36 -0.00039 -0.00032 -0.00078
K1 0.00084 0.00016 -0.00054
K2 -0.00556 0.00135 -0.00101
K3 -0.00165 -0.00017 0.00022
K4 -0.00006 -0.00001 0.00077
K5 0.00046 0.00014 0.00106
K6 0.00340 0.00056 -0.00105
K7 0.00158 0.00009 0.00105
K8 0.00003 0.00000 0.00078
K9 -0.00159 -0.00026 0.00029
K10 -0.00797 0.00050 -0.00135
K11 -0.00003 0.00006 -0.00100
K12 -0.00008 0.00000 0.00069
V1 0.00844 -0.00075 -0.00094
V2 0.00799 -0.00361 -0.00526
V3 -0.04542 0.01368 -0.01318
Nb1 0.01280 -0.00355 0.00296
Nb2 -0.00317 0.00019 0.00361
Nb3 0.00150 0.00001 0.00561
Sb1 0.01029 -0.00255 -0.00262
Sb2 -0.00077 -0.00001 0.00472
Sb3 -0.00038 0.00010 0.00887
Ta1 -0.00173 -0.00010 -0.00153
Ta2 -0.03231 0.00783 0.00824
Ta3 -0.00024 -0.00012 0.00128

O28 moved by 0.01424 -0.00472 0.00000; energy -110767.627952
O1 0.00186 -0.00046 0.00525
O2 0.00505 -0.00194 0.00064
O3 0.00569 0.00182 0.00057
O4 0.00323 -0.00032 -0.00025
O5 0.00380 -0.00194 -0.00051
O6 0.00370 0.00165 -0.00049
O7 0.00175 -0.00016 -0.00015
O8 -0.00169 0.00160 0.00012
O9 -0.00174 -0.00160 0.00018
O10 0.00006 -0.00001 -0.00066
O11 -0.00033 0.00033 0.00045
O12 -0.00032 -0.00035 0.00040
O13 0.00150 -0.00065 -0.00132
O14 0.00903 -0.01213 0.01779
O15 0.00164 0.00691 0.00937
O16 0.00273 -0.00023 -0.00004
O17 0.00876 -0.01310 -0.01348
O18 0.00161 0.00627 -0.00728
O19 0.00181 -0.00015 -0.00869
O20 0.00116 -0.00086 0.00013
O21 0.00119 0.00084 0.00016
O22 0.00001 0.00000 -0.00039
O23 0.00055 -0.00042 -0.00015
O24 0.00050 0.00039 -0.00009
O25 0.00207 -0.00046 -0.00121
O26 0.00720 -0.00951 -0.01477
O27 0.00121 0.00547 -0.00741
O28 -0.11080 0.03222 -0.03985
O29 0.00849 -0.00988 0.02522
O30 0.00324 0.00981 0.01320
O31 -0.00331 0.00026 0.01426
O32 0.00122 -0.00084 -0.00046
O33 0.00115 0.00077 -0.00045
O34 0.00054 -0.00002 -0.00077
O35 0.00142 -0.00094 0.00036
O36 0.00134 0.00091 0.00035
K1 -0.00100 -0.00015 0.00034
K2 0.00564 -0.00130 0.00034
K3 0.00156 0.00017 0.00009
K4 0.00011 0.00000 -0.00002
K5 -0.00054 -0.00015 -0.00121
K6 -0.00393 -0.00055 0.00048
K7 -0.00176 -0.00009 -0.00085
K8 -0.00018 0.00000 0.00014
K9 0.00143 0.00026 -0.00023
K10 0.00853 -0.00046 0.00099
K11 -0.00026 -0.00006 0.00135
K12 -0.00006 0.00000 0.00003
V1 -0.00836 0.00072 -0.00026
V2 -0.00944 0.00369 0.00629
V3 0.04682 -0.01366 0.01299
Nb1 -0.01534 0.00370 -0.00422
Nb2 0.00013 -0.00011 0.00135
Nb3 -0.00325 0.00007 0.00128
Sb1 -0.01253 0.00252 -0.00100
Sb2 -0.00120 0.00002 -0.00306
Sb3 -0.00069 -0.00009 -0.00408
Ta1 0.00091 0.00003 0.00678
Ta2 0.03049 -0.00787 -0.00843
Ta3 -0.00243 0.00005 0.00088

O28 moved by 0.00000 0.00000 -0.01500; energy -110767.626061
O1 -0.00477 -0.00001 -0.00769
O2 -0.00275 0.00308 0.00682
O3 -0.00273 -0.00310 0.00681
O4 0.00061 0.00000 0.04244
O5 -0.00214 -0.00008 0.00440
O6 -0.00213 0.00008 0.00440
O7 -0.00774 0.00000 -0.01076
O8 0.00471 -0.00397 -0.00989
O9 0.00469 0.00400 -0.00989
O10 0.00029 -0.00001 -0.02151
O11 -0.00342 0.00289 -0.00772
O12 -0.00340 -0.00292 -0.00772
O13 -0.00137 0.00000 -0.08956
O14 -0.03860 0.03576 -0.01312
O15 -0.03860 -0.03576 -0.01312
O16 0.00005 0.00000 0.05075
O17 0.02286 -0.02296 -0.00577
O18 0.02286 0.02296 -0.00577
O19 0.00090 0.00000 -0.00955
O20 -0.00353 0.00314 -0.01010
O21 -0.00351 -0.00318 -0.01010
O22 0.00034 0.00000 -0.03025
O23 0.00495 -0.00401 -0.00766
O24 0.00495 0.00402 -0.00765
O25 0.00529 0.00000 -0.01648
O26 0.03303 -0.03026 -0.01054
O27 0.03301 0.03029 -0.01054
O28 0.04446 0.00000 0.36713
O29 -0.03498 0.03866 -0.01802
O30 -0.03498 -0.03866 -0.01802
O31 0.01424 0.00000 -0.06522
O32 0.00004 -0.00033 -0.00589
O33 0.00003 0.00032 -0.00589
O34 0.00024 0.00000 -0.03002
O35 0.00105 -0.00081 -0.00653
O36 0.00103 0.00083 -0.00653
K1 -0.00295 0.00000 0.00291
K2 -0.00391 0.00000 -0.02224
K3 -0.00289 0.00000 0.00520
K4 0.00015 0.00000 0.00617
K5 0.00267 0.00000 0.00270
K6 0.00083 0.00000 -0.01513
K7 0.00579 0.00000 0.00474
K8 -0.00059 0.00000 0.00560
K9 -0.00011 0.00000 0.00462
K10 0.00245 0.00000 -0.01211
K11 -0.00305 0.00000 0.00103
K12 0.00034 0.00000 0.00552
V1 0.02511 0.00000 -0.02362
V2 -0.01969 0.00000 -0.02828
V3 -0.03552 0.00000 -0.06192
Nb1 0.04311 0.00004 -0.03465
Nb2 -0.00212 0.00004 0.05657
Nb3 0.00542 0.00004 0.03393
Sb1 -0.02998 0.00000 -0.02822
Sb2 0.00302 0.00001 0.02289
Sb3 0.00158 0.00000 0.05329
Ta1 -0.00601 -0.00003 0.02592
Ta2 0.00904 -0.00004 -0.04960
Ta3 -0.00766 -0.00004 0.03348

O28 moved by 0.00000 0.00000 0.01500; energy -110767.626036
O1 0.00522 0.00000 0.00747
O2 0.00351 -0.00327 -0.00641
O3 0.00354 0.00325 -0.00641
O4 -0.00007 0.00000 -0.04088
O5 0.00228 -0.00037 -0.00403
O6 0.00228 0.00037 -0.00403
O7 0.00790 0.00000 0.00879
O8 -0.00412 0.00371 0.00872
O9 -0.00414 -0.00368 0.00872
O10 0.00005 -0.00001 0.01937
O11 0.00423 -0.00329 0.00718
O12 0.00425 0.00326 0.00718
O13 0.00188 0.00000 0.08912
O14 0.04014 -0.03702 0.01295
O15 0.04014 0.03702 0.01295
O16 0.00044 0.00000 -0.05160
O17 -0.02266 0.02245 0.00610
O18 -0.02266 -0.02245 0.00611
O19 -0.00049 0.00000 0.00771
O20 0.00414 -0.00336 0.00872
O21 0.00417 0.00332 0.00872
O22 0.00009 0.00000 0.02701
O23 -0.00366 0.00317 0.00715
O24 -0.00366 -0.00317 0.00715
O25 -0.00492 0.00000 0.01696
O26 -0.03244 0.03003 0.01061
O27 -0.03246 -0.03000 0.01061
O28 -0.04011 0.00000 -0.37107
O29 0.03368 -0.03811 0.01860
O30 0.03369 0.03811 0.01861
O31 -0.01363 0.00000 0.06377
O32 0.00043 0.00004 0.00511
O33 0.00042 -0.00005 0.00511
O34 0.00010 0.00000 0.02581
O35 -0.00009 0.00029 0.00608
O36 -0.00011 -0.00026 0.00608
K1 0.00282 0.00000 -0.00308
K2 0.00385 0.00000 0.02152
K3 0.00273 0.00000 -0.00492
K4 -0.00010 0.00000 -0.00541
K5 -0.00278 0.00000 -0.00279
K6 -0.00123 0.00000 0.01452
K7 -0.00589 0.00000 -0.00452
K8 0.00045 0.00000 -0.00468
K9 -0.00005 0.00000 -0.00451
K10 -0.00272 0.00000 0.01174
K11 0.00275 0.00000 -0.00077
K12 -0.00049 0.00000 -0.00480
V1 -0.02446 0.00000 0.02198
V2 0.01877 0.00000 0.02900
V3 0.03375 0.00000 0.04649
Nb1 -0.04579 0.00004 0.03399
Nb2 -0.00092 0.00004 -0.05197
Nb3 -0.00704 0.00004 -0.02707
Sb1 0.02790 0.00000 0.02485
Sb2 -0.00506 0.00001 -0.02114
Sb3 -0.00266 0.00000 -0.04826
Ta1 0.00511 -0.00003 -0.02096
Ta2 -0.01144 -0.00004 0.06799
Ta3 0.00512 -0.00004 -0.03122

O29 moved by 0.00000 -0.01500 0.00000; energy -110767.626247
O1 0.00087 -0.00011 -0.00014
O2 0.00283 -0.00231 -0.00159
O3 0.00194 0.00157 -0.00082
O4 0.00901 -0.01007 -0.01891
O5 0.00764 -0.01834 0.00082
O6 0.00747 -0.00064 0.00032
O7 0.01014 -0.01093 0.02184
O8 0.00233 -0.00295 -0.00173
O9 0.00259 0.00266 -0.00171
O10 0.00079 -0.00009 -0.00086
O11 0.00062 -0.00035 -0.00012
O12 0.00063 0.00032 -0.00013
O13 0.00005 0.00010 0.00268
O14 0.00338 -0.00387 0.00115
O15 0.00301 0.00291 0.00082
O16 0.00182 -0.00046 -0.00075
O17 0.01925 -0.01854 0.00006
O18 -0.00785 -0.00061 0.00017
O19 0.00177 -0.00044 -0.00107
O20 -0.00426 0.00443 -0.00104
O21 -0.00296 -0.00335 -0.00104
O22 -0.00010 0.00007 -0.00127
O23 0.00020 -0.00008 -0.00003
O24 0.00021 0.00009 -0.00005
O25 -0.00021 0.00006 0.00050
O26 -0.00352 0.00383 0.00000
O27 -0.00280 -0.00302 -0.00010
O28 0.01005 -0.00002 0.03819
O29 -0.19600 0.34551 0.00191
O30 -0.01787 -0.08319 0.00082
O31 0.01121 -0.00067 -0.03521
O32 0.00276 -0.00243 0.00105
O33 0.00172 0.00143 0.00033
O34 -0.00004 -0.00011 0.00037
O35 0.00061 -0.00035 -0.00007
O36 0.00058 0.00036 -0.00010
K1 0.00015 0.00002 0.00001
K2 0.00049 0.00088 -0.00199
K3 0.00007 0.00068 0.00238
K4 0.00018 0.00001 0.00035
K5 -0.00033 -0.00003 -0.00003
K6 -0.00113 -0.00635 0.00395
K7 -0.00121 -0.00631 -0.00404
K8 0.00006 0.00001 0.00027
K9 -0.00001 0.00001 0.00000
K10 -0.00299 -0.00034 0.00054
K11 -0.00294 -0.00035 -0.00049
K12 -0.00035 -0.00002 0.00032
V1 -0.02875 0.05377 -0.00254
V2 -0.00958 0.01371 0.00071
V3 0.18984 -0.25709 -0.00340
Nb1 -0.00685 0.00090 0.00093
Nb2 -0.00124 0.00005 0.00080
Nb3 0.00110 0.00019 -0.01114
Sb1 0.00107 -0.00059 0.00865
Sb2 -0.00140 -0.00001 0.00067
Sb3 0.00150 0.00015 0.01813
Ta1 -0.00565 0.00059 0.00149
Ta2 0.00097 -0.00021 -0.01976
Ta3 -0.00086 -0.00004 -0.00008

O29 moved by 0.00000 0.01500 0.00000; energy -110767.626319
O1 -0.00043 0.00011 0.00004
O2 -0.00203 0.00213 0.00208
O3 -0.00109 -0.00142 0.00131
O4 -0.00857 0.01004 0.02059
O5 -0.00759 0.01820 -0.00055
O6 -0.00716 0.00098 -0.00004
O7 -0.01001 0.01091 -0.02418
O8 -0.00185 0.00279 0.00059
O9 -0.00212 -0.00242 0.00056
O10 -0.00046 0.00008 -0.00131
O11 0.00014 0.00000 -0.00041
O12 0.00016 -0.00004 -0.00040
O13 0.00040 -0.00009 -0.00464
O14 -0.00229 0.00308 -0.00110
O15 -0.00191 -0.00209 -0.00076
O16 -0.00124 0.00045 0.00012
O17 -0.01873 0.01773 0.00012
O18 0.00770 0.00102 0.00001
O19 -0.00129 0.00043 -0.00110
O20 0.00495 -0.00473 -0.00030
O21 0.00369 0.00357 -0.00031
O22 0.00052 -0.00007 -0.00199
O23 0.00115 -0.00081 -0.00047
O24 0.00113 0.00081 -0.00045
O25 0.00060 -0.00006 0.00008
O26 0.00448 -0.00446 0.00030
O27 0.00373 0.00371 0.00041
O28 -0.01024 0.00042 -0.03857
O29 0.17984 -0.32984 -0.00148
O30 0.01736 0.08246 -0.00046
O31 -0.01100 0.00103 0.03445
O32 -0.00226 0.00214 -0.00183
O33 -0.00124 -0.00115 -0.00112
O34 0.00040 0.00012 -0.00456
O35 0.00036 -0.00018 -0.00035
O36 0.00037 0.00022 -0.00032
K1 -0.00030 -0.00002 -0.00021
K2 -0.00026 -0.00063 0.00160
K3 0.00002 -0.00042 -0.00237
K4 -0.00013 -0.00001 0.00040
K5 0.00024 0.00003 -0.00011
K6 0.00074 0.00625 -0.00428
K7 0.00084 0.00620 0.00402
K8 -0.00020 -0.00001 0.00064
K9 -0.00015 0.00000 0.00006
K10 0.00252 0.00034 -0.00092
K11 0.00266 0.00035 0.00082
K12 0.00021 0.00002 0.00040
V1 0.02902 -0.05358 0.00129
V2 0.00827 -0.01350 0.00024
V3 -0.17237 0.24091 0.00263
Nb1 0.00419 -0.00084 -0.00203
Nb2 -0.00180 0.00003 0.00400
Nb3 -0.00283 -0.00010 0.01804
Sb1 -0.00323 0.00061 -0.01225
Sb2 -0.00059 0.00002 0.00099
Sb3 -0.00256 -0.00013 -0.01339
Ta1 0.00480 -0.00067 0.00368
Ta2 -0.00276 0.00012 0.02058
Ta3 -0.00178 -0.00003 0.00224

O29 moved by -0.01424 0.00472 0.00000; energy -110767.626051
O1 -0.00075 0.00016 -0.00019
O2 -0.00366 0.00253 0.00318
O3 -0.00235 -0.00189 0.00193
O4 -0.00652 0.01313 0.02556
O5 -0.01188 0.02394 -0.00071
O6 -0.02418 0.00798 -0.00002
O7 -0.00832 0.01432 -0.03044
O8 -0.00334 0.00315 0.00182
O9 -0.00296 -0.00259 0.00132
O10 -0.00080 0.00013 -0.00108
O11 0.00012 0.00000 -0.00045
O12 0.00015 -0.00003 -0.00044
O13 0.00048 -0.00002 -0.00531
O14 -0.00373 0.00334 -0.00219
O15 -0.00281 -0.00220 -0.00143
O16 -0.00361 0.00031 -0.00169
O17 -0.01519 0.01256 0.00003
O18 -0.01855 -0.00639 -0.00002
O19 -0.00375 0.00027 0.00077
O20 0.00668 -0.00490 -0.00023
O21 0.00562 0.00372 -0.00029
O22 0.00076 -0.00010 -0.00199
O23 0.00134 -0.00094 -0.00054
O24 0.00132 0.00094 -0.00052
O25 0.00071 -0.00006 0.00011
O26 0.00638 -0.00478 0.00049
O27 0.00567 0.00394 0.00052
O28 -0.00936 0.00822 -0.04476
O29 0.29426 -0.27432 -0.00234
O30 0.04853 0.04301 -0.00050
O31 -0.00937 0.00851 0.04004
O32 -0.00381 0.00245 -0.00277
O33 -0.00255 -0.00160 -0.00170
O34 0.00050 0.00013 -0.00554
O35 0.00023 -0.00009 -0.00039
O36 0.00024 0.00013 -0.00037
K1 -0.00037 -0.00003 -0.00037
K2 -0.00578 -0.00403 -0.00371
K3 -0.00590 -0.00412 0.00339
K4 -0.00028 -0.00003 0.00026
K5 0.00038 0.00005 -0.00009
K6 -0.00325 0.00249 -0.00190
K7 -0.00335 0.00233 0.00138
K8 -0.00024 -0.00001 0.00085
K9 -0.00024 -0.00001 0.00024
K10 0.00405 0.00013 -0.00111
K11 0.00429 0.00014 0.00101
K12 0.00037 0.00004 0.00040
V1 0.01986 -0.07509 0.00170
V2 0.02043 -0.00140 0.00023
V3 -0.26002 0.22752 0.00331
Nb1 0.00833 -0.00134 -0.00115
Nb2 -0.00204 0.00003 0.00433
Nb3 -0.00424 0.00007 0.02237
Sb1 -0.00444 0.00082 -0.01566
Sb2 -0.00042 0.00002 0.00103
Sb3 -0.00507 0.00036 -0.01665
Ta1 0.00904 -0.00111 0.00273
Ta2 -0.00478 0.00024 0.02491
Ta3 -0.00186 -0.00003 0.00270

O29 moved by 0.01424 -0.00472 0.00000; energy -110767.625956
O1 0.00118 -0.00017 0.00009
O2 0.00442 -0.00270 -0.00267
O3 0.00317 0.00203 -0.00144
O4 0.00707 -0.01301 -0.02368
O5 0.01170 -0.02383 0.00097
O6 0.02355 -0.00749 0.00030
O7 0.00855 -0.01418 0.02785
O8 0.00380 -0.00332 -0.00295
O9 0.00341 0.00284 -0.00247
O10 0.00112 -0.00014 -0.00109
O11 0.00063 -0.00035 -0.00008
O12 0.00064 0.00031 -0.00010
O13 -0.00002 0.00003 0.00334
O14 0.00481 -0.00413 0.00223
O15 0.00390 0.00302 0.00148
O16 0.00413 -0.00031 0.00105
O17 0.01538 -0.01311 0.00015
O18 0.01882 0.00689 0.00021
O19 0.00418 -0.00028 -0.00292
O20 -0.00595 0.00460 -0.00110
O21 -0.00485 -0.00350 -0.00104
O22 -0.00034 0.00010 -0.00127
O23 0.00002 0.00004 0.00003
O24 0.00003 -0.00003 0.00001
O25 -0.00032 0.00007 0.00047
O26 -0.00539 0.00415 -0.00018
O27 -0.00470 -0.00325 -0.00021
O28 0.00916 -0.00809 0.04457
O29 -0.30710 0.29502 0.00280
O30 -0.05028 -0.04254 0.00089
O31 0.00955 -0.00840 -0.04099
O32 0.00427 -0.00273 0.00197
O33 0.00301 0.00188 0.00089
O34 -0.00014 -0.00012 0.00133
O35 0.00074 -0.00044 -0.00003
O36 0.00070 0.00045 -0.00006
K1 0.00022 0.00003 0.00017
K2 0.00585 0.00419 0.00319
K3 0.00581 0.00427 -0.00323
K4 0.00032 0.00003 0.00049
K5 -0.00047 -0.00005 -0.00004
K6 0.00286 -0.00258 0.00148
K7 0.00299 -0.00243 -0.00132
K8 0.00009 0.00001 0.00006
K9 0.00008 0.00001 -0.00017
K10 -0.00449 -0.00014 0.00071
K11 -0.00454 -0.00015 -0.00066
K12 -0.00052 -0.00004 0.00032
V1 -0.02040 0.07507 -0.00294
V2 -0.02144 0.00151 0.00071
V3 0.27717 -0.24997 -0.00413
Nb1 -0.01090 0.00139 0.00006
Nb2 -0.00100 0.00005 0.00048
Nb3 0.00246 0.00002 -0.01537
Sb1 0.00224 -0.00079 0.01200
Sb2 -0.00157 -0.00001 0.00064
Sb3 0.00401 -0.00036 0.02138
Ta1 -0.00981 0.00103 0.00243
Ta2 0.00295 -0.00033 -0.02406
Ta3 -0.00078 -0.00004 -0.00053

O29 moved by 0.00000 0.00000 -0.01500; energy -110767.627938
O1 0.00002 0.00008 -0.00319
O2 0.00168 -0.00058 -0.00125
O3 0.00104 0.00030 -0.00047
O4 0.01042 -0.00910 -0.00454
O5 0.00035 -0.00056 0.00248
O6 0.00036 0.00039 0.00392
O7 -0.01096 0.00979 -0.00792
O8 0.00209 -0.00109 -0.00281
O9 0.00124 0.00062 -0.00167
O10 0.00017 0.00001 -0.00416
O11 0.00029 -0.00011 -0.00162
O12 0.00033 0.00009 -0.00157
O13 0.00011 0.00005 -0.00695
O14 -0.00260 0.00190 -0.00235
O15 -0.00090 -0.00045 -0.00085
O16 0.00085 -0.00001 0.00469
O17 0.00053 -0.00070 0.00249
O18 0.00012 0.00038 0.00391
O19 -0.00037 0.00002 0.00325
O20 -0.00006 0.00019 -0.00291
O21 -0.00027 -0.00043 -0.00242
O22 0.00035 0.00001 -0.00592
O23 0.00094 -0.00067 -0.00158
O24 0.00090 0.00064 -0.00152
O25 0.00043 -0.00002 -0.00367
O26 0.00161 -0.00131 -0.00146
O27 0.00089 0.00066 -0.00142
O28 -0.02003 0.01936 -0.01853
O29 -0.00149 0.00008 0.11681
O30 -0.00066 -0.00018 0.00834
O31 0.02175 -0.02038 -0.01354
O32 -0.00143 0.00072 -0.00199
O33 -0.00056 -0.00020 -0.00109
O34 -0.00009 0.00013 -0.00754
O35 0.00037 -0.00017 -0.00157
O36 0.00038 0.00021 -0.00152
K1 -0.00014 0.00000 0.00091
K2 -0.00266 -0.00303 -0.00688
K3 0.00326 0.00357 -0.00687
K4 -0.00002 0.00001 0.00145
K5 0.00005 0.00003 0.00083
K6 0.00139 0.00276 -0.00468
K7 -0.00191 -0.00310 -0.00460
K8 -0.00009 -0.00001 0.00149
K9 -0.00013 -0.00002 0.00109
K10 0.00022 0.00007 -0.00122
K11 -0.00078 -0.00003 -0.00081
K12 -0.00002 0.00001 0.00128
V1 0.00017 -0.00009 -0.02479
V2 -0.00115 0.00025 -0.00815
V3 0.00067 0.00110 -0.05887
Nb1 0.00028 -0.00063 -0.00062
Nb2 -0.00173 0.00005 0.00954
Nb3 0.00173 -0.00035 0.01196
Sb1 -0.00257 -0.00014 0.00343
Sb2 -0.00077 0.00000 0.00563
Sb3 -0.00137 -0.00013 0.01322
Ta1 -0.00083 -0.00008 0.00311
Ta2 0.00014 0.00014 0.01586
Ta3 -0.00152 -0.00001 0.00787

O29 moved by 0.00000 0.00000 0.01500; energy -110767.627943
O1 0.00042 -0.00009 0.00309
O2 -0.00091 0.00038 0.00175
O3 -0.00020 -0.00014 0.00095
O4 -0.01015 0.00938 0.00602
O5 -0.00007 0.00001 -0.00221
O6 -0.00003 0.00016 -0.00364
O7 0.01098 -0.00952 0.00574
O8 -0.00158 0.00093 0.00165
O9 -0.00081 -0.00040 0.00054
O10 0.00015 -0.00002 0.00201
O11 0.00047 -0.00025 0.00109
O12 0.00047 0.00019 0.00104
O13 0.00036 -0.00005 0.00499
O14 0.00374 -0.00273 0.00243
O15 0.00200 0.00126 0.00090
O16 -0.00029 0.00000 -0.00543
O17 -0.00043 0.00031 -0.00231
O18 -0.00002 0.00013 -0.00372
O19 0.00083 -0.00002 -0.00534
O20 0.00078 -0.00050 0.00157
O21 0.00101 0.00065 0.00108
O22 0.00008 0.00000 0.00267
O23 0.00042 -0.00023 0.00108
O24 0.00045 0.00026 0.00102
O25 -0.00004 0.00003 0.00427
O26 -0.00063 0.00069 0.00173
O27 0.00005 0.00002 0.00172
O28 0.02044 -0.01977 0.01810
O29 0.00282 -0.00332 -0.11650
O30 0.00039 0.00110 -0.00797
O31 -0.02094 0.01998 0.01294
O32 0.00190 -0.00102 0.00118
O33 0.00103 0.00049 0.00030
O34 0.00044 -0.00013 0.00336
O35 0.00060 -0.00036 0.00115
O36 0.00056 0.00037 0.00110
K1 -0.00001 0.00000 -0.00111
K2 0.00296 0.00331 0.00653
K3 -0.00309 -0.00328 0.00685
K4 0.00006 -0.00001 -0.00070
K5 -0.00014 -0.00003 -0.00097
K6 -0.00185 -0.00295 0.00438
K7 0.00147 0.00289 0.00455
K8 -0.00006 0.00001 -0.00057
K9 -0.00003 0.00002 -0.00103
K10 -0.00069 -0.00007 0.00086
K11 0.00050 0.00003 0.00112
K12 -0.00013 -0.00001 -0.00057
V1 -0.00008 0.00000 0.02357
V2 -0.00019 -0.00027 0.00912
V3 -0.00175 0.00137 0.05818
Nb1 -0.00293 0.00071 -0.00042
Nb2 -0.00131 0.00003 -0.00475
Nb3 -0.00346 0.00043 -0.00503
Sb1 0.00042 0.00017 -0.00703
Sb2 -0.00122 0.00002 -0.00397
Sb3 0.00030 0.00011 -0.00850
Ta1 0.00003 0.00001 0.00200
Ta2 -0.00197 -0.00023 -0.01509
Ta3 -0.00111 -0.00006 -0.00572

O31 moved by -0.01424 0.00472 0.00000; energy -110767.628046
O1 0.00028 0.00000 0.00049
O2 -0.00053 0.00046 0.00037
O3 -0.00043 -0.00043 0.00037
O4 -0.00162 0.00027 0.00174
O5 -0.00359 0.00139 -0.00066
O6 -0.00351 -0.00107 -0.00066
O7 -0.00303 0.00035 -0.00251
O8 -0.00957 0.01249 0.01616
O9 -0.00306 -0.00742 0.00854
O10 -0.00174 0.00045 0.00388
O11 0.00098 -0.00063 0.00050
O12 0.00098 0.00059 0.00050
O13 0.00065 -0.00002 0.00283
O14 0.00234 -0.00181 0.00044
O15 0.00233 0.00181 0.00051
O16 -0.00113 0.00014 -0.00721
O17 -0.00728 0.01109 -0.01265
O18 -0.00079 -0.00493 -0.00693
O19 -0.00269 0.00031 -0.00164
O20 -0.00677 0.00917 -0.01391
O21 -0.00031 -0.00435 -0.00703
O22 0.00162 -0.00018 0.00001
O23 0.00103 -0.00068 0.00006
O24 0.00098 0.00064 0.00007
O25 -0.00009 0.00001 0.00133
O26 0.00011 0.00002 0.00104
O27 0.00006 -0.00002 0.00105
O28 0.00348 -0.00026 0.01283
O29 -0.00888 0.01058 0.02703
O30 -0.00338 -0.01002 0.01410
O31 0.09835 -0.02806 -0.04520
O32 -0.00680 0.00396 -0.00017
O33 -0.00674 -0.00321 -0.00016
O34 -0.00135 0.00041 -0.00442
O35 -0.00039 0.00035 0.00029
O36 -0.00033 -0.00027 0.00030
K1 0.00007 0.00000 -0.00044
K2 -0.00173 -0.00019 -0.00067
K3 -0.00617 0.00159 0.00155
K4 -0.00151 -0.00022 -0.00009
K5 -0.00009 0.00000 -0.00038
K6 0.00159 0.00013 -0.00146
K7 0.00354 0.00058 0.00155
K8 0.00052 0.00014 0.00086
K9 -0.00017 0.00000 -0.00037
K10 -0.00012 0.00005 0.00076
K11 -0.01016 0.00054 0.00134
K12 0.00064 0.00016 -0.00085
V1 0.00913 -0.00091 0.00035
V2 0.00735 -0.00344 0.00669
V3 -0.03921 0.01176 0.01411
Nb1 -0.00238 -0.00001 0.00290
Nb2 -0.00277 0.00008 -0.00106
Nb3 0.01450 -0.00374 0.00637
Sb1 0.00061 0.00001 -0.00397
Sb2 -0.00071 -0.00001 -0.00286
Sb3 -0.02640 0.00647 -0.00812
Ta1 0.01762 -0.00413 -0.00136
Ta2 -0.00268 0.00007 -0.00756
Ta3 -0.00063 -0.00004 0.00142

O31 moved by 0.01424 -0.00472 0.00000; energy -110767.628046
O1 0.00016 -0.00001 -0.00061
O2 0.00133 -0.00067 0.00012
O3 0.00128 0.00059 0.00011
O4 0.00215 -0.00026 -0.00038
O5 0.00387 -0.00193 0.00097
O6 0.00380 0.00163 0.00097
O7 0.00333 -0.00036 0.00058
O8 0.01020 -0.01287 -0.01760
O9 0.00350 0.00771 -0.00969
O10 0.00206 -0.00047 -0.00607
O11 -0.00023 0.00028 -0.00104
O12 -0.00019 -0.00030 -0.00103
O13 -0.00019 0.00002 -0.00486
O14 -0.00124 0.00101 -0.00039
O15 -0.00123 -0.00100 -0.00046
O16 0.00169 -0.00014 0.00656
O17 0.00747 -0.01164 0.01297
O18 0.00089 0.00537 0.00707
O19 0.00312 -0.00032 -0.00046
O20 0.00728 -0.00922 0.01226
O21 0.00102 0.00448 0.00564
O22 -0.00120 0.00018 -0.00324
O23 0.00033 -0.00023 -0.00057
O24 0.00037 0.00027 -0.00058
O25 0.00048 0.00000 -0.00075
O26 0.00087 -0.00064 -0.00074
O27 0.00087 0.00071 -0.00075
O28 -0.00349 0.00026 -0.01362
O29 0.00849 -0.01104 -0.02620
O30 0.00312 0.01053 -0.01372
O31 -0.09928 0.02803 0.04337
O32 0.00729 -0.00427 -0.00065
O33 0.00722 0.00349 -0.00065
O34 0.00170 -0.00040 0.00020
O35 0.00136 -0.00088 -0.00073
O36 0.00126 0.00085 -0.00073
K1 -0.00023 0.00000 0.00024
K2 0.00179 0.00019 0.00002
K3 0.00610 -0.00153 -0.00130
K4 0.00155 0.00022 0.00085
K5 0.00000 0.00000 0.00024
K6 -0.00180 -0.00013 0.00091
K7 -0.00403 -0.00059 -0.00137
K8 -0.00067 -0.00013 0.00006
K9 0.00001 0.00000 0.00044
K10 -0.00035 -0.00005 -0.00113
K11 0.01110 -0.00049 -0.00106
K12 -0.00078 -0.00016 0.00157
V1 -0.00907 0.00090 -0.00167
V2 -0.00866 0.00346 -0.00583
V3 0.04049 -0.01174 -0.01437
Nb1 -0.00026 0.00008 -0.00397
Nb2 -0.00028 0.00000 0.00590
Nb3 -0.01621 0.00375 0.00049
Sb1 -0.00276 0.00001 0.00042
Sb2 -0.00128 0.00002 0.00454
Sb3 0.02540 -0.00649 0.01399
Ta1 -0.01840 0.00414 0.00658
Ta2 0.00084 -0.00014 0.00841
Ta3 -0.00201 -0.00003 0.00078

O31 moved by 0.00000 0.00000 -0.01500; energy -110767.625849
O1 -0.00042 0.00000 -0.01526
O2 0.00026 0.00046 -0.00356
O3 0.00028 -0.00048 -0.00357
O4 0.00669 0.00000 0.00032
O5 0.00197 -0.00016 0.00532
O6 0.00197 0.00016 0.00532
O7 0.00135 0.00000 0.04318
O8 0.02956 -0.02788 -0.01726
O9 0.02954 0.02792 -0.01726
O10 0.00386 -0.00001 -0.01333
O11 0.00059 -0.00028 -0.00626
O12 0.00061 0.00025 -0.00626
O13 -0.00021 0.00000 -0.02958
O14 -0.00415 0.00356 -0.00612
O15 -0.00415 -0.00356 -0.00612
O16 -0.00044 0.00000 -0.00441
O17 -0.01961 0.01964 -0.00536
O18 -0.01961 -0.01964 -0.00536
O19 -0.00042 0.00000 0.04050
O20 -0.02922 0.02641 -0.01491
O21 -0.02920 -0.02645 -0.01491
O22 0.00010 0.00000 -0.02717
O23 0.00094 -0.00082 -0.00582
O24 0.00094 0.00082 -0.00582
O25 0.00082 0.00000 -0.01565
O26 0.00398 -0.00341 -0.00627
O27 0.00396 0.00344 -0.00627
O28 -0.01509 0.00001 -0.06417
O29 0.03052 -0.03460 -0.01317
O30 0.03052 0.03459 -0.01316
O31 -0.04412 -0.00001 0.39675
O32 0.00177 -0.00101 0.00331
O33 0.00177 0.00100 0.00331
O34 -0.00299 0.00000 -0.01922
O35 0.00010 0.00011 -0.00585
O36 0.00009 -0.00008 -0.00585
K1 -0.00020 0.00000 0.00381
K2 0.00279 0.00000 0.00312
K3 0.00374 0.00000 -0.01838
K4 0.00036 0.00000 0.00621
K5 0.00031 0.00000 0.00371
K6 -0.00523 0.00000 0.00304
K7 -0.00014 0.00000 -0.01237
K8 0.00088 0.00000 0.00444
K9 -0.00036 0.00000 0.00421
K10 0.00217 0.00000 -0.00009
K11 -0.00333 0.00000 -0.01021
K12 -0.00134 0.00000 0.00467
V1 -0.02157 0.00000 -0.03003
V2 0.01478 0.00000 -0.02513
V3 0.03892 0.00000 -0.08503
Nb1 0.00478 0.00004 0.01513
Nb2 -0.00212 0.00004 0.03627
Nb3 0.03208 0.00004 -0.02106
Sb1 -0.00537 0.00000 0.01277
Sb2 -0.00072 0.00001 0.02225
Sb3 -0.00380 0.00000 -0.11562
Ta1 -0.03782 -0.00003 -0.02166
Ta2 -0.00013 -0.00004 0.05240
Ta3 -0.00124 -0.00004 0.02750

O31 moved by 0.00000 0.00000 0.01500; energy -110767.625864
O1 0.00087 0.00000 0.01523
O2 0.00052 -0.00065 0.00407
O3 0.00055 0.00063 0.00406
O4 -0.00626 0.00000 0.00100
O5 -0.00181 -0.00031 -0.00513
O6 -0.00181 0.00031 -0.00513
O7 -0.00113 0.00000 -0.04555
O8 -0.02866 0.02729 0.01597
O9 -0.02868 -0.02725 0.01597
O10 -0.00356 -0.00001 0.01125
O11 0.00018 -0.00008 0.00576
O12 0.00020 0.00005 0.00577
O13 0.00068 0.00000 0.02788
O14 0.00536 -0.00446 0.00623
O15 0.00536 0.00446 0.00623
O16 0.00096 0.00000 0.00353
O17 0.01993 -0.02026 0.00544
O18 0.01993 0.02026 0.00544
O19 0.00083 0.00000 -0.04266
O20 0.02963 -0.02641 0.01350
O21 0.02965 0.02638 0.01350
O22 0.00033 0.00000 0.02418
O23 0.00040 -0.00007 0.00535
O24 0.00039 0.00008 0.00535
O25 -0.00045 0.00000 0.01636
O26 -0.00307 0.00285 0.00664
O27 -0.00309 -0.00282 0.00664
O28 0.01543 0.00001 0.06483
O29 -0.03176 0.03508 0.01330
O30 -0.03176 -0.03508 0.01330
O31 0.04930 0.00000 -0.39270
O32 -0.00131 0.00071 -0.00409
O33 -0.00132 -0.00072 -0.00409
O34 0.00337 0.00000 0.01515
O35 0.00087 -0.00064 0.00547
O36 0.00085 0.00066 0.00547
K1 0.00005 0.00000 -0.00404
K2 -0.00280 0.00000 -0.00378
K3 -0.00393 0.00000 0.01875
K4 -0.00031 0.00000 -0.00550
K5 -0.00040 0.00000 -0.00388
K6 0.00512 0.00000 -0.00363
K7 -0.00014 0.00000 0.01264
K8 -0.00103 0.00000 -0.00356
K9 0.00020 0.00000 -0.00417
K10 -0.00267 0.00000 -0.00025
K11 0.00310 0.00000 0.01053
K12 0.00119 0.00000 -0.00398
V1 0.02221 0.00000 0.02915
V2 -0.01587 0.00000 0.02636
V3 -0.04128 0.00000 0.09923
Nb1 -0.00753 0.00004 -0.01615
Nb2 -0.00093 0.00004 -0.03171
Nb3 -0.03390 0.00004 0.02803
Sb1 0.00332 0.00000 -0.01642
Sb2 -0.00128 0.00001 -0.02073
Sb3 0.00200 0.00000 0.10066
Ta1 0.03710 -0.00003 0.02672
Ta2 -0.00176 -0.00004 -0.05224
Ta3 -0.00137 -0.00004 -0.02554

O32 moved by 0.00000 -0.01500 0.00000; energy -110767.627316
O1 -0.00023 0.00007 -0.00028
O2 -0.00065 0.00074 0.00019
O3 -0.00060 -0.00075 0.00014
O4 0.00083 0.00007 0.00435
O5 -0.00456 0.00522 0.00107
O6 -0.00323 -0.00367 0.00054
O7 0.00788 -0.00744 0.03441
O8 0.03505 -0.03727 -0.00094
O9 0.01657 0.01054 -0.00093
O10 0.00960 -0.00886 0.02973
O11 0.00350 -0.00339 0.00184
O12 0.00270 0.00246 0.00113
O13 0.00118 -0.00021 -0.00071
O14 0.00096 -0.00077 -0.00018
O15 0.00095 0.00077 -0.00016
O16 -0.00143 -0.00005 -0.00551
O17 0.00284 -0.00364 -0.00246
O18 0.00198 0.00269 -0.00102
O19 0.01028 -0.00882 -0.03841
O20 0.03257 -0.03346 -0.00038
O21 0.01485 0.01108 -0.00057
O22 0.00469 -0.00146 -0.00118
O23 0.00410 -0.00407 -0.00187
O24 0.00294 0.00264 -0.00101
O25 -0.00001 -0.00002 -0.00234
O26 0.00122 -0.00091 0.00022
O27 0.00122 0.00095 0.00025
O28 0.00068 -0.00008 -0.00046
O29 0.00176 -0.00258 0.00104
O30 0.00121 0.00158 0.00053
O31 0.00412 -0.00121 -0.00106
O32 -0.11166 0.20016 0.00163
O33 -0.03770 -0.11223 -0.00109
O34 0.00928 -0.00732 -0.03646
O35 -0.00420 0.00436 0.00006
O36 -0.00345 -0.00341 0.00028
K1 0.00005 0.00000 -0.00009
K2 -0.00069 -0.00004 0.00000
K3 -0.00381 -0.00034 -0.00007
K4 -0.00390 -0.00034 0.00024
K5 0.00018 0.00003 -0.00023
K6 -0.00007 -0.00002 -0.00049
K7 0.00173 -0.00272 -0.00163
K8 0.00257 -0.00185 0.00144
K9 -0.00041 -0.00004 -0.00006
K10 0.00045 0.00006 -0.00010
K11 0.00177 -0.00294 0.00239
K12 0.00175 -0.00316 -0.00197
V1 0.00464 -0.00061 -0.01974
V2 -0.00006 -0.00078 0.02073
V3 -0.00294 0.00051 -0.00013
Nb1 -0.00045 0.00000 0.00202
Nb2 -0.00840 0.00134 0.00160
Nb3 0.02582 -0.00688 0.00190
Sb1 -0.00056 0.00005 -0.00280
Sb2 0.00156 -0.00077 -0.01450
Sb3 -0.03505 0.00617 0.00274
Ta1 0.01200 0.01093 0.00710
Ta2 -0.00238 -0.00005 0.00057
Ta3 0.00098 -0.00024 0.02070

O32 moved by 0.00000 0.01500 0.00000; energy -110767.627313
O1 0.00067 -0.00008 0.00019
O2 0.00145 -0.00095 0.00030
O3 0.00146 0.00091 0.00034
O4 -0.00031 -0.00007 -0.00303
O5 0.00482 -0.00575 -0.00079
O6 0.00351 0.00422 -0.00027
O7 -0.00768 0.00760 -0.03616
O8 -0.03498 0.03765 -0.00021
O9 -0.01589 -0.01052 -0.00021
O10 -0.00928 0.00872 -0.03229
O11 -0.00274 0.00306 -0.00238
O12 -0.00191 -0.00219 -0.00167
O13 -0.00072 0.00021 -0.00125
O14 0.00016 -0.00004 0.00024
O15 0.00017 0.00005 0.00023
O16 0.00201 0.00005 0.00487
O17 -0.00260 0.00312 0.00263
O18 -0.00173 -0.00215 0.00120
O19 -0.00980 0.00867 0.03667
O20 -0.03151 0.03270 -0.00097
O21 -0.01446 -0.01072 -0.00078
O22 -0.00427 0.00146 -0.00218
O23 -0.00277 0.00318 0.00137
O24 -0.00161 -0.00174 0.00051
O25 0.00040 0.00003 0.00294
O26 -0.00027 0.00030 0.00009
O27 -0.00030 -0.00028 0.00005
O28 -0.00069 0.00009 -0.00009
O29 -0.00218 0.00199 -0.00069
O30 -0.00161 -0.00099 -0.00016
O31 -0.00374 0.00121 0.00066
O32 0.11190 -0.20014 -0.00246
O33 0.03814 0.11252 0.00030
O34 -0.00897 0.00750 0.03205
O35 0.00518 -0.00490 -0.00047
O36 0.00440 0.00400 -0.00070
K1 -0.00020 0.00000 -0.00012
K2 0.00075 0.00005 -0.00065
K3 0.00373 0.00034 0.00035
K4 0.00396 0.00034 0.00053
K5 -0.00028 -0.00003 0.00008
K6 -0.00012 0.00002 -0.00005
K7 -0.00176 0.00290 0.00207
K8 -0.00259 0.00202 -0.00074
K9 0.00025 0.00004 0.00012
K10 -0.00093 -0.00006 -0.00027
K11 -0.00222 0.00279 -0.00185
K12 -0.00205 0.00299 0.00246
V1 -0.00449 0.00060 0.01849
V2 -0.00136 0.00076 -0.01984
V3 0.00390 -0.00053 -0.00061
Nb1 -0.00223 0.00008 -0.00312
Nb2 0.00539 -0.00126 0.00323
Nb3 -0.02195 0.00219 0.00494
Sb1 -0.00157 -0.00004 -0.00075
Sb2 -0.00360 0.00079 0.01619
Sb3 0.03403 -0.00613 0.00205
Ta1 -0.01787 -0.00671 -0.00195
Ta2 0.00056 -0.00002 0.00015
Ta3 -0.00358 0.00015 -0.01858

O32 moved by -0.01424 0.00472 0.00000; energy -110767.626688
O1 0.00093 -0.00010 0.00014
O2 0.00196 -0.00133 0.00034
O3 0.00197 0.00129 0.00039
O4 -0.00053 -0.00008 -0.00449
O5 0.00770 -0.00715 -0.00112
O6 0.00614 0.00525 -0.00054
O7 -0.00593 0.01256 -0.04852
O8 -0.05309 0.04592 -0.00004
O9 -0.05517 -0.01258 0.00007
O10 -0.00734 0.01413 -0.04294
O11 -0.00490 0.00393 -0.00393
O12 -0.00356 -0.00294 -0.00268
O13 -0.00129 0.00028 -0.00148
O14 -0.00010 0.00017 0.00032
O15 -0.00009 -0.00016 0.00030
O16 0.00279 0.00006 0.00714
O17 -0.00402 0.00340 0.00417
O18 -0.00295 -0.00274 0.00210
O19 -0.00801 0.01427 0.04965
O20 -0.04746 0.03911 -0.00100
O21 -0.05172 -0.01279 -0.00102
O22 -0.00890 0.00065 -0.00254
O23 -0.00494 0.00407 0.00269
O24 -0.00329 -0.00245 0.00127
O25 0.00058 0.00005 0.00416
O26 -0.00059 0.00054 0.00003
O27 -0.00062 -0.00052 -0.00002
O28 -0.00115 0.00012 -0.00039
O29 -0.00410 0.00282 -0.00168
O30 -0.00298 -0.00153 -0.00068
O31 -0.00807 0.00048 0.00164
O32 0.24253 -0.16919 -0.00002
O33 0.05159 0.07153 0.00023
O34 -0.00737 0.01282 0.04397
O35 0.00810 -0.00603 -0.00059
O36 0.00735 0.00504 -0.00092
K1 -0.00029 -0.00001 -0.00029
K2 0.00117 0.00006 -0.00081
K3 0.00664 -0.00039 0.00046
K4 0.00688 -0.00036 0.00060
K5 -0.00042 -0.00004 0.00031
K6 -0.00020 0.00003 0.00034
K7 -0.00684 0.00043 0.00006
K8 -0.00629 0.00098 -0.00085
K9 0.00047 0.00006 0.00016
K10 -0.00127 -0.00009 -0.00054
K11 -0.00587 0.00195 -0.00250
K12 -0.00572 0.00198 0.00284
V1 -0.00721 0.00092 0.02590
V2 -0.00236 0.00129 -0.02799
V3 0.00747 -0.00102 -0.00080
Nb1 -0.00260 0.00009 -0.00429
Nb2 0.01122 -0.00190 0.00370
Nb3 -0.04846 -0.01188 0.00566
Sb1 -0.00186 -0.00004 -0.00037
Sb2 -0.00568 0.00119 0.02266
Sb3 0.06578 0.00616 0.00172
Ta1 -0.04357 -0.01855 -0.00362
Ta2 0.00132 -0.00002 0.00039
Ta3 -0.00580 0.00027 -0.02674

O32 moved by 0.01424 -0.00472 0.00000; energy -110767.626695
O1 -0.00048 0.00009 -0.00022
O2 -0.00116 0.00112 0.00015
O3 -0.00111 -0.00112 0.00009
O4 0.00104 0.00008 0.00579
O5 -0.00747 0.00665 0.00140
O6 -0.00587 -0.00471 0.00080
O7 0.00597 -0.01252 0.04698
O8 0.05278 -0.04535 -0.00111
O9 0.05474 0.01235 -0.00122
O10 0.00785 -0.01413 0.04011
O11 0.00567 -0.00426 0.00339
O12 0.00437 0.00321 0.00214
O13 0.00174 -0.00028 -0.00050
O14 0.00123 -0.00099 -0.00025
O15 0.00121 0.00099 -0.00023
O16 -0.00221 -0.00006 -0.00777
O17 0.00426 -0.00390 -0.00399
O18 0.00320 0.00327 -0.00192
O19 0.00867 -0.01426 -0.05113
O20 0.04880 -0.04001 -0.00034
O21 0.05315 0.01342 -0.00033
O22 0.00930 -0.00065 -0.00104
O23 0.00623 -0.00495 -0.00318
O24 0.00458 0.00334 -0.00177
O25 -0.00020 -0.00004 -0.00355
O26 0.00154 -0.00114 0.00028
O27 0.00153 0.00119 0.00032
O28 0.00115 -0.00011 -0.00014
O29 0.00364 -0.00339 0.00202
O30 0.00254 0.00209 0.00104
O31 0.00843 -0.00048 -0.00182
O32 -0.24221 0.16918 -0.00079
O33 -0.05114 -0.07113 -0.00103
O34 0.00748 -0.01276 -0.04859
O35 -0.00712 0.00550 0.00020
O36 -0.00640 -0.00444 0.00052
K1 0.00015 0.00001 0.00008
K2 -0.00110 -0.00005 0.00014
K3 -0.00671 0.00039 -0.00023
K4 -0.00681 0.00035 0.00022
K5 0.00033 0.00004 -0.00046
K6 0.00001 -0.00003 -0.00087
K7 0.00682 -0.00029 0.00033
K8 0.00633 -0.00084 0.00156
K9 -0.00063 -0.00006 -0.00010
K10 0.00078 0.00008 0.00018
K11 0.00536 -0.00206 0.00301
K12 0.00536 -0.00210 -0.00231
V1 0.00743 -0.00095 -0.02713
V2 0.00096 -0.00131 0.02887
V3 -0.00645 0.00101 -0.00004
Nb1 -0.00008 -0.00001 0.00318
Nb2 -0.01422 0.00197 0.00124
Nb3 0.05547 0.00271 0.00121
Sb1 -0.00027 0.00005 -0.00317
Sb2 0.00359 -0.00115 -0.02097
Sb3 -0.06676 -0.00612 0.00307
Ta1 0.03459 0.02701 0.00876
Ta2 -0.00314 -0.00005 0.00032
Ta3 0.00326 -0.00036 0.02883

O32 moved by 0.00000 0.00000 -0.01500; energy -110767.628053
O1 0.00002 0.00001 -0.00664
O2 0.00030 -0.00003 -0.00187
O3 0.00029 -0.00002 -0.00184
O4 -0.00054 -0.00005 -0.00530
O5 0.00019 -0.00050 -0.00118
O6 0.00008 0.00022 -0.00116
O7 -0.01143 0.01171 -0.01146
O8 0.00003 0.00012 0.00152
O9 -0.00017 -0.00012 0.00634
O10 -0.01368 0.01326 -0.01123
O11 -0.00157 0.00079 -0.00309
O12 -0.00070 -0.00038 -0.00194
O13 0.00033 -0.00005 -0.00806
O14 0.00090 -0.00069 -0.00187
O15 0.00086 0.00066 -0.00180
O16 -0.00008 -0.00016 -0.00850
O17 0.00183 -0.00113 -0.00239
O18 0.00119 0.00085 -0.00088
O19 0.01455 -0.01324 -0.01357
O20 0.00010 0.00007 0.00150
O21 0.00037 0.00021 0.00596
O22 0.00021 -0.00003 0.00116
O23 0.00335 -0.00218 -0.00288
O24 0.00213 0.00129 -0.00157
O25 0.00042 -0.00006 -0.00603
O26 0.00043 -0.00026 -0.00194
O27 0.00038 0.00027 -0.00191
O28 0.00005 -0.00002 -0.00580
O29 -0.00220 0.00113 -0.00141
O30 -0.00131 -0.00042 -0.00051
O31 0.00044 0.00001 0.00336
O32 0.00134 0.00181 0.10210
O33 0.00068 0.00084 0.01111
O34 0.01394 -0.01303 -0.01417
O35 0.00010 0.00011 -0.00315
O36 0.00059 0.00037 -0.00263
K1 -0.00005 0.00001 0.00148
K2 -0.00004 -0.00002 0.00075
K3 -0.00005 -0.00006 -0.00116
K4 0.00014 -0.00002 -0.00082
K5 0.00010 0.00000 0.00151
K6 0.00012 0.00002 0.00103
K7 -0.00102 -0.00169 -0.00505
K8 -0.00027 0.00060 -0.00311
K9 -0.00023 -0.00001 0.00139
K10 -0.00044 0.00000 0.00120
K11 -0.00011 0.00058 -0.00350
K12 -0.00014 -0.00068 -0.00325
V1 0.00046 0.00058 0.01044
V2 -0.00238 -0.00041 0.01312
V3 0.00151 -0.00049 0.00186
Nb1 -0.00168 0.00006 0.00991
Nb2 -0.00210 0.00034 0.00660
Nb3 -0.00263 0.00102 -0.03770
Sb1 -0.00075 -0.00006 0.00662
Sb2 0.00068 0.00022 0.01264
Sb3 -0.00017 -0.00003 -0.00836
Ta1 0.00078 -0.00135 -0.03909
Ta2 -0.00130 0.00001 0.00985
Ta3 -0.00383 0.00007 0.01540

O32 moved by 0.00000 0.00000 0.01500; energy -110767.628041
O1 0.00042 -0.00002 0.00655
O2 0.00050 -0.00018 0.00237
O3 0.00057 0.00019 0.00232
O4 0.00106 0.00006 0.00664
O5 0.00006 -0.00003 0.00144
O6 0.00021 0.00034 0.00144
O7 0.01195 -0.01197 0.00958
O8 0.00080 -0.00065 -0.00266
O9 0.00077 0.00036 -0.00749
O10 0.01368 -0.01296 0.00888
O11 0.00229 -0.00112 0.00254
O12 0.00148 0.00066 0.00142
O13 0.00013 0.00005 0.00612
O14 0.00022 -0.00013 0.00193
O15 0.00025 0.00016 0.00187
O16 0.00065 0.00017 0.00787
O17 -0.00162 0.00060 0.00258
O18 -0.00097 -0.00031 0.00106
O19 -0.01440 0.01357 0.01163
O20 0.00030 -0.00006 -0.00285
O21 0.00022 -0.00002 -0.00730
O22 0.00022 0.00003 -0.00424
O23 -0.00196 0.00125 0.00236
O24 -0.00076 -0.00037 0.00108
O25 -0.00003 0.00007 0.00662
O26 0.00053 -0.00035 0.00225
O27 0.00055 0.00041 0.00221
O28 -0.00007 0.00003 0.00521
O29 0.00185 -0.00175 0.00177
O30 0.00094 0.00102 0.00087
O31 -0.00007 -0.00001 -0.00404
O32 -0.00081 -0.00230 -0.10287
O33 -0.00019 -0.00054 -0.01190
O34 -0.01328 0.01274 0.00987
O35 0.00088 -0.00065 0.00273
O36 0.00036 0.00022 0.00220
K1 -0.00010 0.00000 -0.00168
K2 0.00010 0.00002 -0.00140
K3 -0.00004 0.00006 0.00151
K4 -0.00009 0.00001 0.00153
K5 -0.00019 0.00000 -0.00164
K6 -0.00032 -0.00002 -0.00157
K7 0.00107 0.00194 0.00556
K8 0.00029 -0.00042 0.00376
K9 0.00007 0.00001 -0.00133
K10 -0.00004 -0.00001 -0.00158
K11 -0.00036 -0.00075 0.00407
K12 -0.00019 0.00050 0.00370
V1 -0.00033 -0.00060 -0.01175
V2 0.00100 0.00041 -0.01223
V3 -0.00058 0.00050 -0.00247
Nb1 -0.00098 0.00002 -0.01101
Nb2 -0.00094 -0.00026 -0.00192
Nb3 0.00004 -0.00006 0.04449
Sb1 -0.00139 0.00007 -0.01017
Sb2 -0.00267 -0.00019 -0.01094
Sb3 -0.00089 0.00005 0.01317
Ta1 -0.00083 0.00045 0.04422
Ta2 -0.00052 -0.00008 -0.00912
Ta3 0.00116 -0.00014 -0.01321

O34 moved by -0.01424 0.00472 0.00000; energy -110767.628078
O1 -0.00192 0.00053 -0.00322
O2 0.00041 0.00003 -0.00021
O3 0.00057 0.00006 -0.00006
O4 0.00061 -0.00002 0.00106
O5 0.00054 -0.00064 0.00025
O6 0.00052 0.00057 0.00022
O7 -0.00069 0.00048 -0.00069
O8 -0.00416 0.00163 -0.00057
O9 -0.00479 -0.00147 -0.00059
O10 -0.00299 0.00051 -0.00166
O11 -0.00436 0.00173 -0.00019
O12 -0.00500 -0.00165 -0.00023
O13 -0.00160 0.00052 0.00395
O14 -0.00076 0.00059 0.00019
O15 -0.00062 -0.00045 0.00015
O16 0.00027 0.00003 -0.00010
O17 -0.00072 0.00040 0.00031
O18 -0.00063 -0.00033 0.00026
O19 -0.00144 0.00047 0.00355
O20 -0.00599 0.00903 -0.01669
O21 -0.00015 -0.00506 -0.00908
O22 -0.00292 0.00054 -0.00262
O23 -0.00830 0.01175 0.01725
O24 -0.00056 -0.00627 0.00891
O25 -0.00032 0.00045 -0.00044
O26 0.00086 -0.00048 0.00069
O27 0.00093 0.00058 0.00051
O28 -0.00037 0.00003 -0.00022
O29 0.00002 -0.00046 -0.00011
O30 0.00008 0.00053 -0.00003
O31 -0.00134 0.00040 -0.00324
O32 -0.00780 0.01091 0.01676
O33 -0.00078 -0.00616 0.00848
O34 0.09351 -0.03008 -0.00063
O35 -0.00696 0.01004 -0.01748
O36 -0.00056 -0.00563 -0.00911
K1 -0.00165 -0.00027 0.00003
K2 0.00018 0.00001 -0.00036
K3 0.00076 0.00016 0.00100
K4 -0.00122 0.00070 0.00039
K5 0.00088 0.00017 0.00072
K6 -0.00033 -0.00001 -0.00022
K7 -0.00159 -0.00027 0.00006
K8 -0.00554 0.00141 0.00019
K9 0.00046 0.00014 -0.00076
K10 -0.00017 0.00000 -0.00024
K11 0.00042 0.00014 -0.00056
K12 -0.00068 0.00070 0.00034
V1 -0.00164 0.00029 -0.00055
V2 -0.00012 0.00001 -0.00229
V3 0.00067 -0.00005 0.00147
Nb1 0.00029 -0.00016 0.00144
Nb2 0.01334 -0.00388 -0.00026
Nb3 -0.03419 0.00837 0.00217
Sb1 -0.00303 0.00032 -0.00159
Sb2 0.01150 -0.00277 0.00240
Sb3 0.01060 -0.00259 0.00442
Ta1 0.01341 -0.00361 -0.00020
Ta2 0.00016 -0.00018 -0.00296
Ta3 -0.03512 0.00826 0.00004

O34 moved by 0.01424 -0.00472 0.00000; energy -110767.628082
O1 0.00236 -0.00052 0.00305
O2 0.00043 -0.00028 0.00071
O3 0.00032 0.00014 0.00055
O4 -0.00010 0.00002 0.00023
O5 -0.00024 0.00006 0.00003
O6 -0.00021 0.00002 0.00006
O7 0.00096 -0.00049 -0.00173
O8 0.00464 -0.00179 -0.00053
O9 0.00525 0.00171 -0.00052
O10 0.00336 -0.00051 -0.00048
O11 0.00513 -0.00209 -0.00038
O12 0.00579 0.00193 -0.00034
O13 0.00206 -0.00053 -0.00602
O14 0.00188 -0.00141 -0.00013
O15 0.00173 0.00128 -0.00010
O16 0.00031 -0.00004 -0.00055
O17 0.00096 -0.00095 -0.00012
O18 0.00088 0.00088 -0.00007
O19 0.00191 -0.00046 -0.00561
O20 0.00672 -0.00945 0.01567
O21 0.00076 0.00523 0.00776
O22 0.00330 -0.00054 -0.00064
O23 0.00972 -0.01284 -0.01812
O24 0.00175 0.00712 -0.00943
O25 0.00071 -0.00044 0.00153
O26 0.00006 -0.00010 -0.00038
O27 -0.00006 0.00006 -0.00020
O28 0.00035 -0.00002 -0.00035
O29 -0.00043 -0.00012 0.00047
O30 -0.00049 0.00004 0.00040
O31 0.00170 -0.00041 0.00280
O32 0.00825 -0.01108 -0.01718
O33 0.00140 0.00650 -0.00924
O34 -0.09325 0.03008 -0.00370
O35 0.00787 -0.01041 0.01670
O36 0.00163 0.00625 0.00866
K1 0.00150 0.00027 -0.00021
K2 -0.00012 -0.00001 -0.00029
K3 -0.00084 -0.00016 -0.00072
K4 0.00192 -0.00069 0.00035
K5 -0.00099 -0.00016 -0.00084
K6 0.00013 0.00001 -0.00033
K7 0.00141 0.00026 0.00011
K8 0.00540 -0.00141 0.00073
K9 -0.00061 -0.00015 0.00084
K10 -0.00032 0.00000 -0.00014
K11 -0.00072 -0.00013 0.00087
K12 -0.00005 -0.00071 0.00037
V1 0.00173 -0.00029 -0.00057
V2 -0.00131 -0.00001 0.00318
V3 0.00030 0.00004 -0.00223
Nb1 -0.00301 0.00024 -0.00248
Nb2 -0.01637 0.00408 0.00519
Nb3 0.03245 -0.00830 0.00338
Sb1 0.00089 -0.00031 -0.00208
Sb2 -0.01354 0.00272 -0.00067
Sb3 -0.01161 0.00266 0.00031
Ta1 -0.01428 0.00343 0.00522
Ta2 -0.00193 0.00010 0.00375
Ta3 0.03253 -0.00832 0.00348

O34 moved by 0.00000 0.00000 -0.01500; energy -110767.626015
O1 -0.00480 0.00000 -0.02160
O2 -0.00362 0.00337 -0.00997
O3 -0.00360 -0.00339 -0.00997
O4 -0.00364 0.00000 -0.02808
O5 0.00377 -0.00410 -0.00588
O6 0.00377 0.00410 -0.00588
O7 0.00179 0.00000 -0.08234
O8 0.00352 -0.00360 0.00542
O9 0.00350 0.00364 0.00542
O10 0.00002 -0.00001 0.04224
O11 0.00339 -0.00363 0.00508
O12 0.00340 0.00360 0.00508
O13 0.00507 0.00000 -0.01857
O14 0.00041 -0.00025 -0.00703
O15 0.00041 0.00025 -0.00703
O16 -0.00066 0.00000 -0.02955
O17 -0.00023 0.00043 -0.00488
O18 -0.00023 -0.00043 -0.00488
O19 0.00726 0.00000 -0.01468
O20 -0.03184 0.02913 -0.01110
O21 -0.03182 -0.02917 -0.01110
O22 0.00004 0.00000 0.04290
O23 0.04091 -0.03732 -0.01351
O24 0.04091 0.03732 -0.01350
O25 0.00125 0.00000 -0.08198
O26 0.00457 -0.00380 -0.01030
O27 0.00455 0.00383 -0.01030
O28 -0.00141 0.00001 -0.02820
O29 -0.00298 0.00216 -0.00527
O30 -0.00298 -0.00216 -0.00527
O31 -0.00224 0.00000 -0.01751
O32 0.03741 -0.03417 -0.01253
O33 0.03740 0.03416 -0.01253
O34 0.00193 0.00000 0.37611
O35 -0.03388 0.03147 -0.01177
O36 -0.03390 -0.03145 -0.01177
K1 -0.00024 0.00000 0.00547
K2 0.00054 0.00000 0.00458
K3 0.00296 0.00000 0.00336
K4 -0.00023 0.00000 -0.01406
K5 0.00328 0.00000 0.00379
K6 -0.00004 0.00000 0.00563
K7 0.00021 0.00000 0.00455
K8 0.00013 0.00000 -0.02126
K9 -0.00307 0.00000 0.00354
K10 -0.00103 0.00000 0.00510
K11 -0.00306 0.00000 0.00279
K12 0.00023 0.00000 -0.01435
V1 -0.00093 0.00000 0.04703
V2 -0.00382 0.00000 0.02879
V3 0.00403 0.00000 0.02784
Nb1 0.00322 0.00004 0.03675
Nb2 -0.04598 0.00004 -0.02235
Nb3 -0.00269 0.00004 -0.03155
Sb1 -0.00138 0.00000 0.04872
Sb2 0.02949 0.00001 -0.02137
Sb3 0.02898 0.00000 -0.02229
Ta1 -0.04329 -0.00003 -0.02344
Ta2 -0.00568 -0.00004 0.03630
Ta3 -0.00906 -0.00004 -0.06884

O34 moved by 0.00000 0.00000 0.01500; energy -110767.625966
O1 0.00523 -0.00001 0.02164
O2 0.00433 -0.00349 0.01044
O3 0.00435 0.00347 0.01043
O4 0.00418 0.00000 0.02949
O5 -0.00356 0.00365 0.00617
O6 -0.00356 -0.00364 0.00617
O7 -0.00147 0.00000 0.08171
O8 -0.00304 0.00345 -0.00668
O9 -0.00306 -0.00342 -0.00668
O10 0.00032 -0.00001 -0.04448
O11 -0.00263 0.00327 -0.00551
O12 -0.00261 -0.00330 -0.00551
O13 -0.00460 0.00000 0.01677
O14 0.00070 -0.00056 0.00711
O15 0.00070 0.00056 0.00711
O16 0.00120 0.00000 0.02889
O17 0.00046 -0.00096 0.00505
O18 0.00046 0.00096 0.00505
O19 -0.00680 0.00000 0.01238
O20 0.03295 -0.02983 0.00950
O21 0.03297 0.02980 0.00951
O22 0.00036 0.00000 -0.04610
O23 -0.03913 0.03598 0.01324
O24 -0.03913 -0.03598 0.01324
O25 -0.00086 0.00000 0.08118
O26 -0.00351 0.00310 0.01059
O27 -0.00353 -0.00307 0.01059
O28 0.00140 0.00001 0.02763
O29 0.00261 -0.00277 0.00563
O30 0.00262 0.00277 0.00563
O31 0.00263 0.00000 0.01686
O32 -0.03740 0.03435 0.01150
O33 -0.03741 -0.03436 0.01150
O34 -0.00129 0.00000 -0.37769
O35 0.03442 -0.03156 0.01160
O36 0.03440 0.03159 0.01160
K1 0.00008 0.00000 -0.00573
K2 -0.00048 0.00000 -0.00523
K3 -0.00307 0.00000 -0.00302
K4 0.00051 0.00000 0.01481
K5 -0.00334 0.00000 -0.00397
K6 -0.00017 0.00000 -0.00618
K7 -0.00040 0.00000 -0.00431
K8 -0.00028 0.00000 0.02217
K9 0.00288 0.00000 -0.00353
K10 0.00057 0.00000 -0.00548
K11 0.00279 0.00000 -0.00242
K12 -0.00060 0.00000 0.01506
V1 0.00109 0.00000 -0.04847
V2 0.00250 0.00000 -0.02774
V3 -0.00310 0.00000 -0.02846
Nb1 -0.00579 0.00004 -0.03794
Nb2 0.04285 0.00004 0.02673
Nb3 0.00083 0.00004 0.05352
Sb1 -0.00076 0.00000 -0.05216
Sb2 -0.03144 0.00001 0.02268
Sb3 -0.03008 0.00000 0.02747
Ta1 0.04261 -0.00003 0.02904
Ta2 0.00378 -0.00004 -0.03570
Ta3 0.00632 -0.00004 0.05334

O35 moved by 0.00000 -0.01500 0.00000; energy -110767.627027
O1 0.01077 -0.00890 0.02585
O2 -0.00317 0.00356 -0.00023
O3 -0.00293 -0.00324 -0.00003
O4 0.00001 0.00002 0.00073
O5 -0.00040 0.00021 0.00030
O6 -0.00040 -0.00022 0.00027
O7 -0.00011 -0.00004 0.00218
O8 0.00261 -0.00249 -0.00150
O9 0.00213 0.00195 -0.00106
O10 0.01044 -0.00879 -0.02659
O11 0.00855 -0.00870 -0.00030
O12 0.01638 0.01243 -0.00021
O13 0.00202 -0.00023 -0.00450
O14 0.00379 -0.00362 0.00087
O15 0.00306 0.00277 0.00048
O16 0.00013 -0.00014 0.00304
O17 0.00056 -0.00075 0.00015
O18 0.00056 0.00077 0.00014
O19 -0.00023 -0.00008 -0.00409
O20 0.00200 -0.00237 0.00093
O21 0.00132 0.00128 0.00022
O22 0.00195 -0.00020 0.00095
O23 0.03650 -0.03853 0.00010
O24 0.01038 0.01111 -0.00005
O25 0.00820 -0.00636 -0.02679
O26 0.00227 -0.00275 -0.00167
O27 0.00191 0.00217 -0.00108
O28 0.00067 -0.00008 -0.00083
O29 -0.00004 -0.00038 0.00028
O30 -0.00005 0.00037 0.00027
O31 0.00081 -0.00010 0.00012
O32 -0.00430 0.00448 -0.00001
O33 -0.00353 -0.00356 -0.00047
O34 0.00870 -0.00673 0.02961
O35 -0.15124 0.23873 0.00063
O36 -0.02384 -0.09488 0.00021
K1 0.00173 -0.00174 0.00120
K2 -0.00032 -0.00002 -0.00018
K3 -0.00047 -0.00004 -0.00004
K4 -0.00262 -0.00012 -0.00036
K5 0.00037 -0.00306 -0.00131
K6 0.00015 0.00001 -0.00024
K7 0.00011 0.00000 -0.00006
K8 0.00178 -0.00162 -0.00057
K9 -0.00276 -0.00008 0.00084
K10 -0.00011 0.00000 -0.00021
K11 0.00007 0.00003 0.00010
K12 0.00010 -0.00320 0.00186
V1 0.00055 0.00002 -0.00190
V2 -0.00050 -0.00010 0.00013
V3 -0.00007 0.00000 -0.00049
Nb1 -0.00025 -0.00004 -0.01728
Nb2 -0.02747 0.00168 0.00285
Nb3 0.00257 -0.00022 -0.01400
Sb1 0.00178 -0.00042 0.01069
Sb2 0.04476 -0.04864 0.00045
Sb3 -0.00414 0.00060 0.00050
Ta1 0.00226 -0.00063 0.01906
Ta2 -0.00607 0.00062 0.00330
Ta3 0.04307 -0.02973 -0.00219

O35 moved by 0.00000 0.01500 0.00000; energy -110767.627015
O1 -0.01046 0.00885 -0.02629
O2 0.00396 -0.00376 0.00072
O3 0.00377 0.00341 0.00051
O4 0.00051 -0.00002 0.00059
O5 0.00068 -0.00076 -0.00002
O6 0.00069 0.00078 0.00001
O7 0.00036 0.00003 -0.00417
O8 -0.00211 0.00233 0.00034
O9 -0.00168 -0.00172 -0.00009
O10 -0.01024 0.00873 0.02477
O11 -0.00774 0.00828 -0.00023
O12 -0.01543 -0.01220 -0.00032
O13 -0.00153 0.00022 0.00254
O14 -0.00267 0.00281 -0.00079
O15 -0.00194 -0.00195 -0.00042
O16 0.00044 0.00013 -0.00372
O17 -0.00032 0.00021 0.00003
O18 -0.00031 -0.00022 0.00005
O19 0.00071 0.00008 0.00196
O20 -0.00131 0.00208 -0.00228
O21 -0.00059 -0.00107 -0.00156
O22 -0.00150 0.00020 -0.00420
O23 -0.03448 0.03677 -0.00060
O24 -0.00949 -0.01003 -0.00044
O25 -0.00780 0.00652 0.02707
O26 -0.00131 0.00213 0.00197
O27 -0.00098 -0.00149 0.00138
O28 -0.00068 0.00009 0.00026
O29 -0.00035 -0.00022 0.00008
O30 -0.00033 0.00023 0.00010
O31 -0.00043 0.00010 -0.00063
O32 0.00478 -0.00479 -0.00078
O33 0.00401 0.00385 -0.00032
O34 -0.00833 0.00688 -0.03343
O35 0.15332 -0.23987 -0.00102
O36 0.02457 0.09573 -0.00063
K1 -0.00178 0.00190 -0.00156
K2 0.00038 0.00003 -0.00047
K3 0.00038 0.00004 0.00034
K4 0.00265 0.00011 0.00111
K5 -0.00056 0.00295 0.00100
K6 -0.00035 -0.00001 -0.00030
K7 -0.00029 0.00000 0.00025
K8 -0.00183 0.00176 0.00164
K9 0.00259 0.00008 -0.00078
K10 -0.00037 -0.00001 -0.00016
K11 -0.00036 -0.00002 0.00022
K12 -0.00035 0.00309 -0.00097
V1 -0.00044 -0.00002 0.00065
V2 -0.00092 0.00009 0.00084
V3 0.00100 0.00000 -0.00023
Nb1 -0.00240 0.00011 0.01617
Nb2 0.02425 -0.00141 0.00194
Nb3 -0.00429 0.00029 0.02074
Sb1 -0.00390 0.00043 -0.01419
Sb2 -0.05374 0.05434 0.00121
Sb3 0.00306 -0.00059 0.00431
Ta1 -0.00309 0.00055 -0.01388
Ta2 0.00422 -0.00068 -0.00259
Ta3 -0.03967 0.02467 0.00427

O35 moved by -0.01424 0.00472 0.00000; energy -110767.626281
O1 -0.00973 0.01387 -0.03528
O2 0.00647 -0.00460 0.00092
O3 0.00652 0.00428 0.00065
O4 0.00068 -0.00004 0.00068
O5 0.00097 -0.00101 -0.00009
O6 0.00098 0.00103 -0.00006
O7 0.00057 0.00006 -0.00569
O8 -0.00346 0.00236 0.00152
O9 -0.00273 -0.00185 0.00057
O10 -0.00929 0.01366 0.03351
O11 -0.01574 0.00997 -0.00025
O12 -0.05825 -0.01922 -0.00035
O13 -0.00511 -0.00086 0.00297
O14 -0.00459 0.00342 -0.00190
O15 -0.00342 -0.00250 -0.00105
O16 0.00065 0.00020 -0.00513
O17 -0.00052 0.00041 0.00001
O18 -0.00051 -0.00044 0.00003
O19 0.00108 0.00013 0.00326
O20 -0.00256 0.00208 -0.00364
O21 -0.00157 -0.00113 -0.00239
O22 -0.00511 -0.00084 -0.00447
O23 -0.05215 0.04480 -0.00074
O24 -0.05211 -0.01769 -0.00056
O25 -0.00634 0.01098 0.03595
O26 -0.00312 0.00274 0.00345
O27 -0.00239 -0.00207 0.00230
O28 -0.00111 0.00014 0.00042
O29 -0.00046 -0.00015 0.00004
O30 -0.00044 0.00017 0.00007
O31 -0.00084 0.00015 -0.00073
O32 0.00781 -0.00606 -0.00089
O33 0.00707 0.00503 -0.00027
O34 -0.00683 0.01167 -0.04413
O35 0.28263 -0.22106 -0.00170
O36 0.03462 0.05335 -0.00066
K1 -0.00580 0.00025 -0.00081
K2 0.00062 0.00005 -0.00053
K3 0.00067 0.00006 0.00041
K4 0.00488 -0.00066 0.00130
K5 -0.00377 0.00149 0.00066
K6 -0.00050 -0.00002 -0.00050
K7 -0.00041 -0.00001 0.00050
K8 -0.00581 0.00017 0.00093
K9 0.00482 -0.00070 -0.00098
K10 -0.00046 -0.00001 0.00004
K11 -0.00052 -0.00004 0.00005
K12 -0.00382 0.00147 -0.00045
V1 -0.00069 -0.00002 0.00122
V2 -0.00098 0.00014 0.00095
V3 0.00129 0.00000 -0.00019
Nb1 -0.00436 0.00035 0.02292
Nb2 0.06600 0.02143 0.00192
Nb3 -0.00740 0.00045 0.02801
Sb1 -0.00610 0.00075 -0.01958
Sb2 -0.08804 0.05495 0.00137
Sb3 0.00704 -0.00097 0.00463
Ta1 -0.00602 0.00098 -0.02052
Ta2 0.00938 -0.00119 -0.00312
Ta3 -0.06167 0.02010 0.00543

O35 moved by 0.01424 -0.00472 0.00000; energy -110767.626306
O1 0.01018 -0.01374 0.03469
O2 -0.00568 0.00440 -0.00041
O3 -0.00567 -0.00412 -0.00016
O4 -0.00017 0.00004 0.00064
O5 -0.00070 0.00046 0.00037
O6 -0.00070 -0.00047 0.00034
O7 -0.00032 -0.00007 0.00370
O8 0.00398 -0.00253 -0.00268
O9 0.00321 0.00209 -0.00172
O10 0.00964 -0.01355 -0.03517
O11 0.01684 -0.01055 -0.00028
O12 0.05813 0.01928 -0.00017
O13 0.00559 0.00085 -0.00513
O14 0.00574 -0.00425 0.00198
O15 0.00456 0.00333 0.00112
O16 -0.00008 -0.00020 0.00445
O17 0.00077 -0.00096 0.00017
O18 0.00076 0.00099 0.00015
O19 -0.00060 -0.00012 -0.00539
O20 0.00323 -0.00237 0.00230
O21 0.00228 0.00133 0.00104
O22 0.00556 0.00083 0.00139
O23 0.05457 -0.04660 0.00024
O24 0.05434 0.01898 0.00006
O25 0.00656 -0.01099 -0.03590
O26 0.00406 -0.00337 -0.00315
O27 0.00329 0.00274 -0.00201
O28 0.00111 -0.00013 -0.00101
O29 0.00007 -0.00044 0.00032
O30 0.00005 0.00042 0.00030
O31 0.00121 -0.00015 0.00022
O32 -0.00733 0.00576 0.00009
O33 -0.00659 -0.00474 -0.00054
O34 0.00703 -0.01168 0.04053
O35 -0.28032 0.21885 0.00132
O36 -0.03387 -0.05254 0.00024
K1 0.00576 -0.00017 0.00049
K2 -0.00056 -0.00004 -0.00012
K3 -0.00076 -0.00006 -0.00011
K4 -0.00485 0.00065 -0.00060
K5 0.00355 -0.00155 -0.00092
K6 0.00031 0.00002 -0.00005
K7 0.00024 0.00001 -0.00031
K8 0.00577 -0.00008 0.00011
K9 -0.00500 0.00069 0.00108
K10 -0.00002 0.00001 -0.00041
K11 0.00023 0.00004 0.00027
K12 0.00354 -0.00153 0.00129
V1 0.00081 0.00002 -0.00247
V2 -0.00045 -0.00014 0.00001
V3 -0.00035 0.00000 -0.00052
Nb1 0.00166 -0.00028 -0.02406
Nb2 -0.06940 -0.02124 0.00288
Nb3 0.00573 -0.00038 -0.02128
Sb1 0.00401 -0.00075 0.01608
Sb2 0.07536 -0.04343 0.00029
Sb3 -0.00811 0.00098 0.00010
Ta1 0.00515 -0.00107 0.02575
Ta2 -0.01122 0.00113 0.00395
Ta3 0.06789 -0.02960 -0.00337

O35 moved by 0.00000 0.00000 -0.01500; energy -110767.628099
O1 -0.01293 0.01241 -0.01644
O2 0.00089 -0.00052 -0.00298
O3 0.00062 0.00021 -0.00246
O4 -0.00011 -0.00001 -0.00554
O5 0.00033 -0.00048 -0.00138
O6 0.00034 0.00048 -0.00135
O7 0.00026 0.00011 -0.00907
O8 0.00302 -0.00184 -0.00307
O9 0.00204 0.00132 -0.00204
O10 0.01334 -0.01253 -0.01635
O11 0.00052 -0.00030 0.00361
O12 0.00061 0.00023 0.00617
O13 0.00027 -0.00003 0.00475
O14 -0.00253 0.00163 -0.00262
O15 -0.00152 -0.00100 -0.00153
O16 -0.00057 0.00017 -0.01010
O17 0.00010 -0.00025 -0.00154
O18 0.00010 0.00025 -0.00146
O19 0.00112 -0.00021 -0.01038
O20 -0.00221 0.00143 -0.00299
O21 -0.00110 -0.00072 -0.00186
O22 0.00017 0.00007 0.00447
O23 0.00107 -0.00078 0.00163
O24 0.00094 0.00071 0.00661
O25 0.01327 -0.01230 -0.00867
O26 0.00260 -0.00141 -0.00247
O27 0.00171 0.00099 -0.00140
O28 -0.00061 0.00003 -0.00658
O29 -0.00034 -0.00016 -0.00118
O30 -0.00032 0.00018 -0.00113
O31 0.00072 0.00001 -0.00591
O32 -0.00005 0.00008 -0.00334
O33 -0.00033 -0.00033 -0.00281
O34 -0.01342 0.01295 -0.01383
O35 -0.00094 0.00067 0.09570
O36 0.00018 -0.00005 0.01103
K1 0.00010 0.00086 -0.00434
K2 0.00015 0.00001 0.00092
K3 -0.00003 0.00000 0.00138
K4 -0.00015 0.00003 -0.00102
K5 0.00020 -0.00099 -0.00411
K6 -0.00029 0.00000 0.00122
K7 0.00007 0.00000 0.00148
K8 -0.00006 -0.00069 -0.00360
K9 -0.00004 0.00000 -0.00121
K10 -0.00023 -0.00001 0.00132
K11 -0.00028 -0.00001 0.00158
K12 -0.00009 0.00097 -0.00375
V1 0.00001 0.00000 0.00819
V2 -0.00090 0.00000 0.01094
V3 0.00064 -0.00002 0.00734
Nb1 0.00164 -0.00027 0.01856
Nb2 -0.00207 0.00001 -0.00973
Nb3 0.00225 -0.00005 0.01835
Sb1 -0.00316 -0.00029 0.00979
Sb2 -0.00040 -0.00039 -0.03589
Sb3 -0.00078 -0.00008 0.00381
Ta1 -0.00297 0.00042 0.02087
Ta2 0.00004 -0.00014 0.00277
Ta3 -0.00084 -0.00039 -0.03834

O35 moved by 0.00000 0.00000 0.01500; energy -110767.628093
O1 0.01304 -0.01209 0.01598
O2 -0.00005 0.00028 0.00347
O3 0.00025 -0.00003 0.00295
O4 0.00064 0.00001 0.00686
O5 -0.00005 -0.00008 0.00166
O6 -0.00005 0.00008 0.00163
O7 -0.00001 -0.00012 0.00705
O8 -0.00257 0.00170 0.00194
O9 -0.00161 -0.00110 0.00089
O10 -0.01335 0.01285 0.01455
O11 0.00023 -0.00006 -0.00415
O12 0.00021 0.00002 -0.00670
O13 0.00018 0.00004 -0.00661
O14 0.00359 -0.00240 0.00267
O15 0.00260 0.00181 0.00160
O16 0.00114 -0.00017 0.00941
O17 0.00015 -0.00030 0.00171
O18 0.00014 0.00030 0.00164
O19 -0.00064 0.00021 0.00824
O20 0.00290 -0.00170 0.00164
O21 0.00182 0.00092 0.00050
O22 0.00024 -0.00006 -0.00781
O23 0.00013 0.00005 -0.00213
O24 0.00017 0.00012 -0.00711
O25 -0.01271 0.01215 0.00937
O26 -0.00164 0.00081 0.00278
O27 -0.00080 -0.00033 0.00172
O28 0.00059 -0.00001 0.00603
O29 -0.00005 -0.00044 0.00154
O30 -0.00007 0.00041 0.00150
O31 -0.00036 -0.00001 0.00540
O32 0.00060 -0.00044 0.00254
O33 0.00086 0.00065 0.00202
O34 0.01395 -0.01312 0.00954
O35 0.00171 -0.00099 -0.09613
O36 0.00085 0.00079 -0.01145
K1 -0.00006 -0.00066 0.00387
K2 -0.00009 0.00000 -0.00158
K3 -0.00006 0.00000 -0.00108
K4 0.00022 -0.00002 0.00179
K5 -0.00050 0.00081 0.00371
K6 0.00009 0.00000 -0.00176
K7 -0.00025 -0.00001 -0.00129
K8 0.00010 0.00089 0.00478
K9 -0.00010 0.00000 0.00124
K10 -0.00025 0.00000 -0.00169
K11 -0.00001 0.00001 -0.00126
K12 -0.00027 -0.00116 0.00472
V1 0.00011 0.00000 -0.00944
V2 -0.00052 0.00000 -0.00997
V3 0.00031 0.00001 -0.00806
Nb1 -0.00428 0.00032 -0.01952
Nb2 -0.00081 0.00002 0.01451
Nb3 -0.00404 0.00015 -0.01141
Sb1 0.00099 0.00029 -0.01345
Sb2 -0.00065 -0.00067 0.03755
Sb3 -0.00024 0.00008 0.00104
Ta1 0.00214 -0.00051 -0.01585
Ta2 -0.00180 0.00006 -0.00212
Ta3 -0.00203 0.00065 0.04049

K1 moved by -0.01424 0.00472 0.00000; energy -110767.628268
O1 -0.00150 0.00074 0.00104
O2 -0.00346 0.00126 0.00076
O3 -0.00299 0.00079 0.00009
O4 -0.00124 -0.00022 0.00077
O5 -0.00012 -0.00012 0.00028
O6 -0.00013 0.00012 0.00027
O7 -0.00001 -0.00001 -0.00065
O8 0.00071 -0.00041 -0.00041
O9 0.00072 0.00046 -0.00041
O10 0.00096 0.00017 -0.00212
O11 0.00498 -0.00285 -0.00045
O12 0.00450 0.00287 -0.00043
O13 0.00003 0.00069 -0.00038
O14 0.00630 -0.00400 0.00011
O15 0.00599 0.00422 0.00010
O16 0.00109 0.00015 0.00297
O17 0.00057 -0.00062 0.00023
O18 0.00060 0.00065 0.00025
O19 0.00015 0.00001 -0.00048
O20 -0.00001 0.00012 -0.00048
O21 0.00000 -0.00017 -0.00048
O22 0.00080 0.00015 0.00083
O23 -0.00473 0.00241 -0.00003
O24 -0.00402 -0.00071 -0.00028
O25 -0.00564 0.00201 0.00019
O26 -0.00319 0.00083 -0.00012
O27 -0.00281 0.00116 0.00048
O28 0.00092 0.00016 -0.00302
O29 -0.00041 -0.00010 0.00012
O30 -0.00043 0.00008 0.00012
O31 0.00034 0.00000 -0.00037
O32 0.00007 -0.00004 -0.00037
O33 0.00006 0.00003 -0.00037
O34 -0.00140 -0.00027 -0.00222
O35 -0.00465 0.00197 -0.00036
O36 -0.00496 -0.00073 0.00021
K1 0.06912 -0.02367 -0.00112
K2 -0.00042 0.00007 0.00014
K3 -0.00013 0.00000 0.00008
K4 -0.00027 0.00006 -0.00010
K5 -0.00398 0.00102 0.00016
K6 0.00105 -0.00020 -0.00042
K7 0.00001 0.00000 0.00006
K8 0.00088 -0.00021 0.00048
K9 -0.00386 0.00096 0.00015
K10 -0.00060 0.00006 -0.00070
K11 -0.00016 0.00000 0.00006
K12 -0.00052 0.00007 0.00078
V1 0.00046 -0.00001 -0.00103
V2 -0.00103 0.00000 -0.00151
V3 0.00035 0.00001 0.00085
Nb1 -0.02188 -0.00240 -0.01937
Nb2 -0.01915 -0.00224 -0.01483
Nb3 -0.00015 0.00005 0.00318
Sb1 0.01494 0.00896 -0.00168
Sb2 -0.01763 -0.00184 0.01597
Sb3 -0.00068 0.00001 0.00110
Ta1 -0.00084 -0.00004 0.00287
Ta2 -0.02202 -0.00242 0.01796
Ta3 0.01937 0.01097 0.00154

K1 moved by 0.01424 -0.00472 0.00000; energy -110767.628266
O1 0.00126 -0.00074 -0.00116
O2 0.00418 -0.00146 -0.00031
O3 0.00364 -0.00052 0.00019
O4 0.00175 0.00022 0.00055
O5 0.00039 -0.00043 0.00000
O6 0.00041 0.00044 0.00001
O7 0.00026 0.00000 -0.00134
O8 -0.00022 0.00024 -0.00073
O9 -0.00027 -0.00022 -0.00074
O10 -0.00064 -0.00018 -0.00005
O11 -0.00421 0.00248 -0.00010
O12 -0.00371 -0.00257 -0.00012
O13 0.00105 -0.00070 -0.00159
O14 -0.00519 0.00319 -0.00002
O15 -0.00488 -0.00340 -0.00001
O16 -0.00052 -0.00016 -0.00363
O17 -0.00032 0.00007 -0.00006
O18 -0.00035 -0.00009 -0.00007
O19 0.00032 -0.00001 -0.00167
O20 0.00070 -0.00040 -0.00087
O21 0.00073 0.00037 -0.00087
O22 -0.00037 -0.00015 -0.00410
O23 0.00617 -0.00333 -0.00044
O24 0.00556 0.00151 -0.00002
O25 0.00602 -0.00201 0.00044
O26 0.00422 -0.00145 0.00039
O27 0.00394 -0.00060 -0.00039
O28 -0.00092 -0.00015 0.00246
O29 0.00003 -0.00051 0.00024
O30 0.00004 0.00052 0.00025
O31 0.00004 0.00000 -0.00013
O32 0.00043 -0.00028 -0.00041
O33 0.00043 0.00027 -0.00042
O34 0.00176 0.00027 -0.00192
O35 0.00556 -0.00251 -0.00002
O36 0.00572 0.00146 -0.00042
K1 -0.06927 0.02367 0.00097
K2 0.00048 -0.00006 -0.00079
K3 0.00004 0.00000 0.00021
K4 0.00032 -0.00006 0.00085
K5 0.00386 -0.00098 -0.00030
K6 -0.00125 0.00020 -0.00010
K7 -0.00018 0.00000 0.00013
K8 -0.00103 0.00021 0.00041
K9 0.00372 -0.00100 -0.00008
K10 0.00012 -0.00006 0.00033
K11 -0.00013 0.00000 0.00027
K12 0.00037 -0.00007 -0.00006
V1 -0.00035 0.00000 -0.00023
V2 -0.00039 0.00000 0.00246
V3 0.00058 -0.00001 -0.00157
Nb1 0.01903 0.00242 0.01798
Nb2 0.01628 0.00238 0.01994
Nb3 -0.00158 0.00003 0.00362
Sb1 -0.01707 -0.00895 -0.00176
Sb2 0.01548 0.00180 -0.01404
Sb3 -0.00038 0.00000 0.00371
Ta1 -0.00001 -0.00002 0.00229
Ta2 0.02038 0.00241 -0.01756
Ta3 -0.02203 -0.01104 0.00046

K1 moved by 0.00000 0.00000 -0.01500; energy -110767.628241
O1 0.00050 -0.00001 -0.01259
O2 0.00110 -0.00174 -0.00381
O3 0.00112 0.00172 -0.00382
O4 0.00077 0.00000 0.00664
O5 0.00030 -0.00027 0.00128
O6 0.00031 0.00027 0.00128
O7 -0.00028 0.00000 0.00503
O8 0.00016 0.00000 0.00086
O9 0.00014 0.00004 0.00086
O10 -0.00082 -0.00001 0.00368
O11 0.00120 -0.00099 -0.00166
O12 0.00122 0.00095 -0.00166
O13 0.00015 0.00000 -0.01561
O14 0.00068 -0.00054 -0.00122
O15 0.00068 0.00054 -0.00122
O16 0.00147 0.00000 0.00283
O17 0.00004 -0.00015 0.00106
O18 0.00004 0.00016 0.00106
O19 0.00000 0.00000 0.00412
O20 0.00058 -0.00017 0.00096
O21 0.00060 0.00014 0.00096
O22 0.00105 0.00000 0.00075
O23 0.00263 -0.00237 -0.00356
O24 0.00263 0.00237 -0.00356
O25 0.00044 0.00000 -0.01714
O26 0.00010 0.00131 -0.00424
O27 0.00008 -0.00128 -0.00424
O28 -0.00047 0.00001 0.00270
O29 -0.00044 -0.00018 0.00119
O30 -0.00044 0.00018 0.00119
O31 -0.00017 0.00000 0.00367
O32 0.00007 -0.00015 0.00119
O33 0.00006 0.00013 0.00118
O34 0.00031 0.00000 0.00353
O35 0.00018 0.00101 -0.00417
O36 0.00016 -0.00099 -0.00417
K1 -0.00119 0.00000 0.07677
K2 0.00049 0.00000 -0.00121
K3 -0.00004 0.00000 -0.00077
K4 -0.00039 0.00000 -0.00064
K5 0.00009 0.00000 0.00316
K6 -0.00020 0.00000 -0.00488
K7 -0.00013 0.00000 -0.00093
K8 -0.00009 0.00000 -0.00405
K9 -0.00028 0.00000 0.00320
K10 -0.00066 0.00000 -0.00102
K11 -0.00014 0.00000 -0.00076
K12 0.00040 0.00000 -0.00067
V1 -0.00002 0.00000 -0.00796
V2 -0.00082 0.00000 -0.00512
V3 0.00093 0.00000 -0.00539
Nb1 -0.02012 0.00004 0.00014
Nb2 -0.02093 0.00004 0.00477
Nb3 -0.00098 0.00004 -0.00555
Sb1 -0.00120 0.00000 -0.00497
Sb2 0.01472 0.00001 0.00134
Sb3 -0.00085 0.00000 -0.00287
Ta1 -0.00003 -0.00003 -0.00480
Ta2 0.01812 -0.00004 0.00193
Ta3 -0.00279 -0.00004 -0.00305

K1 moved by 0.00000 0.00000 0.01500; energy -110767.628238
O1 -0.00003 0.00000 0.01247
O2 -0.00049 0.00136 0.00401
O3 -0.00047 -0.00138 0.00401
O4 -0.00025 0.00000 -0.00531
O5 -0.00002 -0.00028 -0.00100
O6 -0.00002 0.00029 -0.00100
O7 0.00054 0.00000 -0.00702
O8 0.00034 -0.00017 -0.00200
O9 0.00032 0.00020 -0.00200
O10 0.00115 -0.00001 -0.00583
O11 -0.00045 0.00063 0.00114
O12 -0.00043 -0.00067 0.00114
O13 0.00028 0.00000 0.01366
O14 0.00043 -0.00028 0.00127
O15 0.00043 0.00028 0.00127
O16 -0.00089 0.00000 -0.00351
O17 0.00021 -0.00040 -0.00088
O18 0.00021 0.00040 -0.00088
O19 0.00048 0.00000 -0.00628
O20 0.00009 -0.00010 -0.00231
O21 0.00012 0.00006 -0.00231
O22 -0.00064 0.00000 -0.00398
O23 -0.00111 0.00164 0.00333
O24 -0.00111 -0.00164 0.00334
O25 -0.00005 0.00001 0.01777
O26 0.00107 -0.00175 0.00425
O27 0.00105 0.00178 0.00425
O28 0.00045 0.00001 -0.00329
O29 0.00005 -0.00041 -0.00083
O30 0.00005 0.00041 -0.00082
O31 0.00055 0.00000 -0.00418
O32 0.00044 -0.00018 -0.00197
O33 0.00043 0.00016 -0.00198
O34 0.00005 0.00000 -0.00767
O35 0.00062 -0.00175 0.00405
O36 0.00060 0.00177 0.00404
K1 0.00101 0.00000 -0.07697
K2 -0.00042 0.00000 0.00056
K3 -0.00005 0.00000 0.00106
K4 0.00044 0.00000 0.00138
K5 -0.00016 0.00000 -0.00330
K6 0.00000 0.00000 0.00425
K7 -0.00005 0.00000 0.00112
K8 -0.00005 0.00000 0.00505
K9 0.00009 0.00000 -0.00313
K10 0.00018 0.00000 0.00065
K11 -0.00015 0.00000 0.00108
K12 -0.00055 0.00000 0.00138
V1 0.00013 0.00000 0.00670
V2 -0.00061 0.00000 0.00609
V3 0.00002 0.00000 0.00468
Nb1 0.01728 0.00004 -0.00117
Nb2 0.01806 0.00004 -0.00001
Nb3 -0.00076 0.00004 0.01235
Sb1 -0.00094 0.00000 0.00149
Sb2 -0.01685 0.00001 0.00028
Sb3 -0.00020 0.00000 0.00766
Ta1 -0.00083 -0.00003 0.00996
Ta2 -0.01975 -0.00004 -0.00119
Ta3 0.00014 -0.00004 0.00511

K2 moved by -0.01424 0.00472 0.00000; energy -110767.628198
O1 0.00077 0.00013 0.00226
O2 0.00487 -0.00264 0.00005
O3 0.00437 0.00263 0.00008
O4 -0.01062 0.00051 0.00365
O5 0.00368 -0.00283 0.00074
O6 0.00371 0.00305 0.00077
O7 0.00025 0.00006 0.00196
O8 -0.00035 0.00038 -0.00063
O9 -0.00039 -0.00037 -0.00065
O10 0.00023 -0.00001 -0.00149
O11 -0.00001 0.00011 -0.00012
O12 -0.00001 -0.00016 -0.00012
O13 -0.00129 -0.00025 -0.00163
O14 -0.00483 0.00249 0.00010
O15 -0.00408 -0.00089 -0.00018
O16 0.00323 0.00050 0.00115
O17 -0.00343 0.00066 0.00081
O18 -0.00312 0.00323 0.00263
O19 0.00186 0.00008 -0.00616
O20 0.00031 -0.00019 -0.00033
O21 0.00034 0.00016 -0.00032
O22 0.00002 0.00000 -0.00145
O23 0.00053 -0.00036 -0.00028
O24 0.00053 0.00036 -0.00028
O25 0.00099 0.00018 -0.00084
O26 -0.00490 0.00136 0.00058
O27 -0.00576 0.00030 0.00189
O28 -0.00561 0.00130 -0.00397
O29 -0.00462 -0.00019 -0.00150
O30 -0.00727 -0.00021 -0.00361
O31 -0.00157 -0.00019 0.00240
O32 0.00115 -0.00083 -0.00045
O33 0.00117 0.00085 -0.00046
O34 0.00033 0.00001 -0.00159
O35 0.00095 -0.00060 -0.00010
O36 0.00096 0.00063 -0.00010
K1 -0.00052 0.00007 0.00033
K2 0.07896 -0.02378 -0.01092
K3 0.00141 -0.00021 0.00026
K4 0.00012 0.00000 0.00031
K5 -0.00032 0.00005 -0.00050
K6 -0.00388 0.00095 0.00002
K7 -0.00060 0.00003 -0.00053
K8 -0.00013 0.00000 0.00038
K9 0.00086 -0.00021 -0.00002
K10 -0.00385 0.00092 -0.00008
K11 -0.00065 0.00003 0.00056
K12 -0.00011 0.00000 0.00032
V1 -0.01094 -0.00063 -0.01360
V2 -0.02240 -0.00318 0.02056
V3 0.01350 0.00951 -0.00071
Nb1 -0.01806 -0.00206 -0.01670
Nb2 -0.00081 0.00005 0.00253
Nb3 -0.00200 0.00002 0.00123
Sb1 -0.01920 -0.00197 0.01389
Sb2 -0.00112 0.00001 -0.00031
Sb3 0.00037 0.00003 0.00084
Ta1 -0.00081 -0.00005 0.00576
Ta2 0.01958 0.01122 0.00200
Ta3 -0.00177 -0.00005 0.00158

K2 moved by 0.01424 -0.00472 0.00000; energy -110767.628201
O1 -0.00033 -0.00014 -0.00237
O2 -0.00405 0.00241 0.00042
O3 -0.00351 -0.00246 0.00038
O4 0.00994 -0.00053 -0.00236
O5 -0.00340 0.00228 -0.00045
O6 -0.00342 -0.00250 -0.00047
O7 -0.00001 -0.00006 -0.00394
O8 0.00086 -0.00056 -0.00051
O9 0.00085 0.00061 -0.00050
O10 0.00010 -0.00001 -0.00067
O11 0.00077 -0.00046 -0.00041
O12 0.00080 0.00044 -0.00041
O13 0.00175 0.00025 -0.00031
O14 0.00603 -0.00332 0.00001
O15 0.00540 0.00161 0.00044
O16 -0.00231 -0.00052 -0.00181
O17 0.00376 -0.00122 -0.00071
O18 0.00362 -0.00285 -0.00276
O19 -0.00138 -0.00008 0.00403
O20 0.00037 -0.00008 -0.00102
O21 0.00038 0.00003 -0.00103
O22 0.00040 0.00001 -0.00181
O23 0.00082 -0.00054 -0.00022
O24 0.00081 0.00054 -0.00022
O25 -0.00061 -0.00017 0.00143
O26 0.00580 -0.00198 -0.00025
O27 0.00648 0.00054 -0.00133
O28 0.00559 -0.00135 0.00339
O29 0.00421 -0.00043 0.00184
O30 0.00670 0.00098 0.00372
O31 0.00195 0.00019 -0.00291
O32 -0.00064 0.00051 -0.00034
O33 -0.00068 -0.00055 -0.00032
O34 0.00003 -0.00001 -0.00256
O35 0.00002 0.00006 -0.00032
O36 -0.00002 -0.00005 -0.00032
K1 0.00037 -0.00007 -0.00053
K2 -0.07836 0.02375 0.01044
K3 -0.00150 0.00021 0.00007
K4 -0.00007 0.00000 0.00044
K5 0.00022 -0.00005 0.00036
K6 0.00366 -0.00090 -0.00056
K7 0.00042 -0.00003 0.00071
K8 -0.00001 0.00000 0.00053
K9 -0.00102 0.00021 0.00006
K10 0.00340 -0.00096 -0.00029
K11 0.00035 -0.00003 -0.00024
K12 -0.00004 0.00000 0.00039
V1 0.01094 0.00060 0.01219
V2 0.02127 0.00326 -0.02002
V3 -0.01254 -0.00942 0.00007
Nb1 0.01554 0.00220 0.01591
Nb2 -0.00223 0.00003 0.00225
Nb3 0.00028 0.00006 0.00557
Sb1 0.01689 0.00192 -0.01712
Sb2 -0.00088 0.00001 0.00197
Sb3 -0.00143 -0.00002 0.00397
Ta1 -0.00004 -0.00002 -0.00062
Ta2 -0.02143 -0.01130 -0.00140
Ta3 -0.00086 -0.00002 0.00055

K2 moved by 0.00000 0.00000 -0.01500; energy -110767.628186
O1 0.00100 0.00000 0.00134
O2 0.00079 -0.00056 -0.00113
O3 0.00081 0.00053 -0.00113
O4 -0.00090 0.00000 -0.00968
O5 -0.00050 0.00037 -0.00081
O6 -0.00050 -0.00037 -0.00081
O7 0.00132 0.00000 -0.00003
O8 0.00010 -0.00019 0.00094
O9 0.00008 0.00022 0.00094
O10 0.00011 -0.00001 0.00276
O11 0.00077 -0.00035 0.00108
O12 0.00079 0.00031 0.00108
O13 0.00048 0.00000 0.00342
O14 0.00254 -0.00207 -0.00350
O15 0.00254 0.00208 -0.00350
O16 -0.00039 0.00000 -0.01524
O17 0.00003 0.00412 -0.00490
O18 0.00003 -0.00412 -0.00490
O19 -0.00072 0.00000 0.00328
O20 0.00088 -0.00032 0.00076
O21 0.00090 0.00028 0.00076
O22 0.00026 0.00000 0.00236
O23 0.00036 -0.00033 0.00108
O24 0.00036 0.00033 0.00108
O25 -0.00080 0.00000 0.00433
O26 0.00180 0.00138 -0.00529
O27 0.00178 -0.00135 -0.00528
O28 -0.00073 0.00001 -0.02216
O29 -0.00454 -0.00225 -0.00668
O30 -0.00454 0.00225 -0.00668
O31 -0.00017 0.00000 0.00318
O32 -0.00014 0.00016 0.00068
O33 -0.00015 -0.00017 0.00068
O34 0.00014 0.00000 0.00282
O35 0.00032 -0.00012 0.00104
O36 0.00031 0.00015 0.00104
K1 0.00041 0.00000 -0.00099
K2 -0.01126 0.00000 0.08423
K3 -0.00026 0.00000 -0.00555
K4 -0.00003 0.00000 -0.00064
K5 -0.00041 0.00000 -0.00089
K6 -0.00009 0.00000 0.00254
K7 -0.00057 0.00000 -0.00053
K8 0.00001 0.00000 -0.00043
K9 -0.00020 0.00000 -0.00437
K10 -0.00019 0.00000 0.00256
K11 0.00051 0.00000 -0.00044
K12 -0.00011 0.00000 -0.00056
V1 -0.00667 0.00000 0.00333
V2 0.02202 0.00000 -0.00112
V3 0.00483 0.00000 0.00173
Nb1 -0.01890 0.00004 0.00361
Nb2 -0.00162 0.00004 -0.00453
Nb3 -0.00130 0.00004 -0.00146
Sb1 0.01590 0.00000 -0.00254
Sb2 -0.00141 0.00001 -0.00351
Sb3 -0.00089 0.00000 -0.00360
Ta1 0.00046 -0.00003 -0.00381
Ta2 -0.00403 -0.00004 -0.00044
Ta3 -0.00061 -0.00004 -0.00547

K2 moved by 0.00000 0.00000 0.01500; energy -110767.628177
O1 -0.00057 0.00000 -0.00142
O2 0.00001 0.00035 0.00162
O3 0.00004 -0.00037 0.00162
O4 0.00147 0.00000 0.01099
O5 0.00077 -0.00091 0.00108
O6 0.00078 0.00092 0.00108
O7 -0.00105 0.00000 -0.00200
O8 0.00039 0.00001 -0.00209
O9 0.00037 0.00002 -0.00209
O10 0.00021 -0.00001 -0.00493
O11 -0.00002 -0.00001 -0.00161
O12 0.00000 -0.00003 -0.00161
O13 -0.00002 0.00000 -0.00536
O14 -0.00126 0.00141 0.00381
O15 -0.00126 -0.00141 0.00381
O16 0.00093 0.00000 0.01459
O17 0.00046 -0.00451 0.00481
O18 0.00047 0.00451 0.00482
O19 0.00119 0.00000 -0.00546
O20 -0.00019 0.00005 -0.00211
O21 -0.00017 -0.00009 -0.00211
O22 0.00017 0.00000 -0.00563
O23 0.00099 -0.00056 -0.00158
O24 0.00099 0.00057 -0.00158
O25 0.00120 0.00000 -0.00373
O26 -0.00106 -0.00225 0.00593
O27 -0.00108 0.00228 0.00593
O28 0.00070 0.00001 0.02161
O29 0.00391 0.00134 0.00672
O30 0.00391 -0.00134 0.00673
O31 0.00056 0.00000 -0.00372
O32 0.00065 -0.00049 -0.00147
O33 0.00064 0.00048 -0.00147
O34 0.00021 0.00000 -0.00698
O35 0.00065 -0.00041 -0.00146
O36 0.00064 0.00043 -0.00146
K1 -0.00057 0.00000 0.00078
K2 0.01125 0.00000 -0.08482
K3 0.00017 0.00000 0.00573
K4 0.00008 0.00000 0.00139
K5 0.00033 0.00000 0.00075
K6 -0.00009 0.00000 -0.00308
K7 0.00039 0.00000 0.00073
K8 -0.00016 0.00000 0.00135
K9 0.00004 0.00000 0.00452
K10 -0.00031 0.00000 -0.00294
K11 -0.00079 0.00000 0.00077
K12 -0.00004 0.00000 0.00127
V1 0.00674 0.00000 -0.00449
V2 -0.02315 0.00000 0.00206
V3 -0.00394 0.00000 -0.00240
Nb1 0.01639 0.00004 -0.00473
Nb2 -0.00142 0.00004 0.00933
Nb3 -0.00045 0.00004 0.00828
Sb1 -0.01822 0.00000 -0.00106
Sb2 -0.00058 0.00001 0.00517
Sb3 -0.00017 0.00000 0.00841
Ta1 -0.00130 -0.00003 0.00899
Ta2 0.00219 -0.00004 0.00110
Ta3 -0.00203 -0.00004 0.00762

K3 moved by -0.01424 0.00472 0.00000; energy -110767.628208
O1 0.00027 -0.00001 0.00057
O2 0.00121 -0.00067 0.00032
O3 0.00126 0.00068 0.00033
O4 0.00038 0.00005 -0.00182
O5 0.00362 -0.00284 -0.00029
O6 0.00365 0.00308 -0.00033
O7 -0.00767 0.00051 -0.00336
O8 -0.00335 0.00127 -0.00087
O9 -0.00274 0.00061 -0.00042
O10 0.00107 0.00015 -0.00360
O11 -0.00001 0.00012 -0.00039
O12 -0.00001 -0.00016 -0.00039
O13 -0.00002 -0.00001 -0.00128
O14 -0.00023 0.00023 0.00017
O15 -0.00028 -0.00027 0.00016
O16 0.00182 0.00007 0.00518
O17 -0.00326 0.00068 -0.00039
O18 -0.00280 0.00313 -0.00202
O19 0.00416 0.00053 -0.00187
O20 -0.00399 0.00055 -0.00109
O21 -0.00419 0.00217 -0.00274
O22 -0.00154 -0.00025 -0.00147
O23 0.00040 -0.00026 -0.00012
O24 0.00038 0.00025 -0.00011
O25 0.00034 0.00001 0.00058
O26 0.00026 -0.00016 -0.00012
O27 0.00026 0.00021 -0.00013
O28 -0.00161 -0.00017 -0.00294
O29 -0.00472 -0.00046 0.00212
O30 -0.00747 0.00019 0.00442
O31 -0.00595 0.00153 0.00341
O32 0.00591 -0.00364 -0.00037
O33 0.00557 0.00384 -0.00041
O34 0.00097 0.00016 0.00078
O35 0.00106 -0.00066 -0.00020
O36 0.00107 0.00071 -0.00019
K1 -0.00016 0.00000 -0.00010
K2 0.00148 -0.00021 -0.00055
K3 0.07769 -0.02356 0.01039
K4 0.00116 -0.00020 0.00047
K5 -0.00006 0.00000 -0.00009
K6 -0.00060 0.00003 0.00034
K7 -0.00384 0.00097 0.00004
K8 -0.00046 0.00007 -0.00009
K9 0.00001 0.00000 0.00005
K10 -0.00074 0.00003 -0.00060
K11 -0.00388 0.00090 0.00010
K12 -0.00049 0.00006 0.00082
V1 -0.01034 -0.00062 0.01159
V2 -0.02209 -0.00315 -0.01991
V3 0.01368 0.00999 -0.00027
Nb1 -0.00143 0.00004 -0.00410
Nb2 -0.00057 0.00006 0.00244
Nb3 -0.02369 -0.00261 -0.01521
Sb1 -0.00191 -0.00001 -0.00039
Sb2 -0.00125 0.00000 0.00183
Sb3 0.01563 0.00943 0.00180
Ta1 -0.02070 -0.00232 0.01910
Ta2 0.00043 -0.00002 0.00194
Ta3 -0.00172 -0.00004 -0.00069

K3 moved by 0.01424 -0.00472 0.00000; energy -110767.628209
O1 0.00018 0.00000 -0.00068
O2 -0.00041 0.00046 0.00017
O3 -0.00041 -0.00051 0.00015
O4 0.00013 -0.00005 0.00311
O5 -0.00333 0.00229 0.00056
O6 -0.00337 -0.00253 0.00060
O7 0.00688 -0.00052 0.00136
O8 0.00393 -0.00144 -0.00032
O9 0.00340 -0.00049 -0.00093
O10 -0.00074 -0.00016 0.00146
O11 0.00077 -0.00048 -0.00014
O12 0.00080 0.00045 -0.00014
O13 0.00048 0.00001 -0.00068
O14 0.00136 -0.00105 -0.00010
O15 0.00140 0.00109 -0.00010
O16 -0.00126 -0.00007 -0.00586
O17 0.00359 -0.00124 0.00063
O18 0.00330 -0.00274 0.00250
O19 -0.00337 -0.00055 -0.00029
O20 0.00459 -0.00082 -0.00029
O21 0.00467 -0.00183 0.00112
O22 0.00196 0.00026 -0.00179
O23 0.00095 -0.00063 -0.00038
O24 0.00097 0.00065 -0.00038
O25 0.00004 0.00000 0.00002
O26 0.00069 -0.00045 0.00043
O27 0.00066 0.00046 0.00044
O28 0.00160 0.00018 0.00240
O29 0.00431 -0.00016 -0.00175
O30 0.00689 0.00059 -0.00377
O31 0.00631 -0.00160 -0.00387
O32 -0.00540 0.00331 -0.00040
O33 -0.00508 -0.00354 -0.00036
O34 -0.00062 -0.00016 -0.00494
O35 -0.00008 0.00012 -0.00023
O36 -0.00013 -0.00012 -0.00023
K1 0.00001 0.00000 -0.00011
K2 -0.00142 0.00021 -0.00014
K3 -0.07729 0.02351 -0.01017
K4 -0.00112 0.00019 0.00030
K5 -0.00003 0.00000 -0.00005
K6 0.00041 -0.00003 -0.00089
K7 0.00364 -0.00093 0.00015
K8 0.00031 -0.00006 0.00100
K9 -0.00017 0.00000 0.00001
K10 0.00026 -0.00003 0.00024
K11 0.00362 -0.00094 0.00022
K12 0.00034 -0.00006 -0.00011
V1 0.01035 0.00060 -0.01268
V2 0.02095 0.00323 0.02129
V3 -0.01273 -0.00991 -0.00054
Nb1 -0.00125 0.00003 0.00303
Nb2 -0.00247 0.00002 0.00236
Nb3 0.02175 0.00264 0.02166
Sb1 -0.00022 0.00002 -0.00314
Sb2 -0.00074 0.00001 -0.00017
Sb3 -0.01670 -0.00944 0.00310
Ta1 0.02002 0.00231 -0.01424
Ta2 -0.00225 -0.00005 -0.00124
Ta3 -0.00091 -0.00003 0.00282

K3 moved by 0.00000 0.00000 -0.01500; energy -110767.628174
O1 0.00026 0.00000 0.00396
O2 0.00082 -0.00045 0.00133
O3 0.00084 0.00043 0.00133
O4 -0.00084 0.00000 0.00059
O5 0.00088 -0.00106 -0.00105
O6 0.00089 0.00106 -0.00105
O7 0.00146 0.00000 -0.01396
O8 -0.00051 0.00110 -0.00472
O9 -0.00053 -0.00107 -0.00472
O10 -0.00067 -0.00001 0.00047
O11 0.00000 -0.00001 0.00119
O12 0.00001 -0.00002 0.00119
O13 0.00017 0.00000 0.00489
O14 0.00074 -0.00033 0.00148
O15 0.00074 0.00034 0.00148
O16 0.00127 0.00000 0.00431
O17 0.00084 -0.00442 -0.00412
O18 0.00084 0.00442 -0.00411
O19 0.00089 0.00000 -0.01573
O20 -0.00067 -0.00295 -0.00689
O21 -0.00065 0.00292 -0.00689
O22 0.00011 0.00000 0.00418
O23 0.00091 -0.00049 0.00111
O24 0.00090 0.00049 0.00111
O25 0.00022 0.00000 0.00400
O26 -0.00007 -0.00009 0.00155
O27 -0.00009 0.00012 0.00155
O28 0.00007 0.00001 0.00479
O29 0.00395 0.00191 -0.00651
O30 0.00395 -0.00191 -0.00651
O31 0.00168 0.00000 -0.01881
O32 0.00055 -0.00037 -0.00173
O33 0.00054 0.00036 -0.00173
O34 0.00109 0.00000 0.00110
O35 0.00070 -0.00046 0.00102
O36 0.00068 0.00048 0.00102
K1 -0.00015 0.00000 -0.00102
K2 0.00013 0.00000 -0.00591
K3 0.01081 0.00000 0.08544
K4 0.00008 0.00000 -0.00419
K5 -0.00007 0.00000 -0.00100
K6 0.00042 0.00000 -0.00090
K7 0.00004 0.00000 0.00292
K8 -0.00050 0.00000 -0.00042
K9 0.00002 0.00000 -0.00099
K10 -0.00084 0.00000 -0.00077
K11 -0.00041 0.00000 0.00295
K12 0.00035 0.00000 -0.00048
V1 0.00687 0.00000 0.00510
V2 -0.02307 0.00000 -0.00137
V3 -0.00397 0.00000 -0.00060
Nb1 -0.00219 0.00004 -0.00706
Nb2 -0.00133 0.00004 -0.00576
Nb3 -0.02184 0.00004 0.00364
Sb1 -0.00077 0.00000 -0.00522
Sb2 -0.00067 0.00001 -0.00381
Sb3 0.00049 0.00000 0.00061
Ta1 0.01703 -0.00003 0.00638
Ta2 -0.00042 -0.00004 -0.00791
Ta3 -0.00196 -0.00004 -0.00469

K3 moved by 0.00000 0.00000 0.01500; energy -110767.628178
O1 0.00018 0.00000 -0.00405
O2 -0.00002 0.00024 -0.00084
O3 0.00001 -0.00026 -0.00084
O4 0.00137 0.00000 0.00075
O5 -0.00061 0.00051 0.00133
O6 -0.00061 -0.00051 0.00133
O7 -0.00115 0.00000 0.01195
O8 0.00119 -0.00113 0.00333
O9 0.00117 0.00116 0.00333
O10 0.00098 -0.00001 -0.00264
O11 0.00076 -0.00034 -0.00172
O12 0.00077 0.00031 -0.00172
O13 0.00029 0.00000 -0.00683
O14 0.00037 -0.00048 -0.00142
O15 0.00037 0.00049 -0.00142
O16 -0.00071 0.00000 -0.00494
O17 -0.00036 0.00402 0.00454
O18 -0.00036 -0.00401 0.00454
O19 -0.00043 0.00000 0.01358
O20 0.00109 0.00244 0.00518
O21 0.00111 -0.00248 0.00518
O22 0.00032 0.00000 -0.00742
O23 0.00045 -0.00041 -0.00161
O24 0.00045 0.00041 -0.00161
O25 0.00017 0.00001 -0.00339
O26 0.00103 -0.00052 -0.00124
O27 0.00101 0.00054 -0.00124
O28 -0.00007 0.00001 -0.00533
O29 -0.00460 -0.00284 0.00721
O30 -0.00460 0.00284 0.00722
O31 -0.00133 0.00000 0.01832
O32 -0.00004 0.00005 0.00094
O33 -0.00005 -0.00006 0.00094
O34 -0.00072 0.00000 -0.00528
O35 0.00028 -0.00008 -0.00144
O36 0.00026 0.00010 -0.00144
K1 -0.00001 0.00000 0.00081
K2 -0.00007 0.00000 0.00537
K3 -0.01083 0.00000 -0.08519
K4 -0.00003 0.00000 0.00486
K5 -0.00002 0.00000 0.00086
K6 -0.00062 0.00000 0.00035
K7 -0.00019 0.00000 -0.00273
K8 0.00035 0.00000 0.00134
K9 -0.00018 0.00000 0.00105
K10 0.00036 0.00000 0.00040
K11 0.00009 0.00000 -0.00263
K12 -0.00049 0.00000 0.00120
V1 -0.00680 0.00000 -0.00641
V2 0.02193 0.00000 0.00234
V3 0.00486 0.00000 -0.00020
Nb1 -0.00046 0.00004 0.00596
Nb2 -0.00171 0.00004 0.01053
Nb3 0.01990 0.00004 0.00322
Sb1 -0.00137 0.00000 0.00166
Sb2 -0.00131 0.00001 0.00547
Sb3 -0.00155 0.00000 0.00426
Ta1 -0.01772 -0.00003 -0.00119
Ta2 -0.00140 -0.00004 0.00862
Ta3 -0.00069 -0.00004 0.00683

K4 moved by -0.01424 0.00472 0.00000; energy -110767.628264
O1 0.00094 0.00016 -0.00123
O2 0.00084 -0.00041 0.00033
O3 0.00090 0.00040 0.00033
O4 0.00021 0.00000 0.00039
O5 0.00060 -0.00064 0.00009
O6 0.00064 0.00067 0.00008
O7 0.00087 0.00014 -0.00393
O8 -0.00342 0.00130 0.00000
O9 -0.00301 0.00065 -0.00055
O10 0.00006 0.00072 -0.00031
O11 -0.00486 0.00220 -0.00049
O12 -0.00512 -0.00132 -0.00011
O13 -0.00130 -0.00028 -0.00124
O14 0.00039 -0.00029 0.00000
O15 0.00038 0.00029 0.00000
O16 0.00049 0.00000 0.00009
O17 -0.00009 -0.00007 0.00024
O18 -0.00011 0.00006 0.00025
O19 0.00115 0.00015 0.00207
O20 -0.00347 0.00110 -0.00101
O21 -0.00301 0.00089 -0.00035
O22 -0.00552 0.00202 -0.00173
O23 -0.00507 0.00253 -0.00015
O24 -0.00484 -0.00097 -0.00065
O25 0.00074 0.00016 0.00254
O26 0.00016 -0.00007 0.00027
O27 0.00013 0.00010 0.00027
O28 -0.00009 0.00000 -0.00017
O29 -0.00044 -0.00016 0.00014
O30 -0.00045 0.00015 0.00015
O31 -0.00135 -0.00022 0.00006
O32 0.00602 -0.00379 -0.00029
O33 0.00570 0.00399 -0.00030
O34 -0.00174 0.00070 -0.00243
O35 0.00475 -0.00272 -0.00038
O36 0.00428 0.00282 -0.00037
K1 -0.00037 0.00006 -0.00050
K2 0.00013 0.00000 -0.00038
K3 0.00110 -0.00019 0.00019
K4 0.06976 -0.02323 0.00204
K5 -0.00044 0.00006 0.00036
K6 -0.00011 0.00000 -0.00026
K7 -0.00044 0.00006 0.00053
K8 -0.00386 0.00104 0.00042
K9 0.00082 -0.00022 0.00013
K10 -0.00032 0.00000 -0.00022
K11 -0.00060 0.00007 -0.00038
K12 -0.00398 0.00097 0.00049
V1 -0.00032 -0.00001 0.00084
V2 -0.00084 0.00001 -0.00124
V3 0.00086 -0.00001 -0.00053
Nb1 -0.00174 0.00003 -0.00001
Nb2 0.01938 0.01102 0.00321
Nb3 -0.02107 -0.00236 0.02125
Sb1 -0.00126 0.00001 -0.00271
Sb2 -0.01649 -0.00168 0.01564
Sb3 0.01541 0.00886 0.00199
Ta1 -0.02180 -0.00243 -0.01635
Ta2 -0.00026 -0.00002 0.00041
Ta3 -0.01891 -0.00227 -0.01649

K4 moved by 0.01424 -0.00472 0.00000; energy -110767.628265
O1 -0.00049 -0.00017 0.00113
O2 -0.00004 0.00020 0.00015
O3 -0.00004 -0.00024 0.00015
O4 0.00031 0.00000 0.00092
O5 -0.00032 0.00009 0.00019
O6 -0.00035 -0.00011 0.00020
O7 -0.00063 -0.00015 0.00192
O8 0.00399 -0.00148 -0.00110
O9 0.00367 -0.00051 -0.00039
O10 0.00088 -0.00075 -0.00182
O11 0.00568 -0.00254 -0.00009
O12 0.00609 0.00146 -0.00063
O13 0.00175 0.00028 -0.00074
O14 0.00073 -0.00053 0.00006
O15 0.00073 0.00054 0.00006
O16 0.00007 0.00000 -0.00075
O17 0.00034 -0.00048 -0.00006
O18 0.00036 0.00050 -0.00006
O19 -0.00067 -0.00015 -0.00423
O20 0.00408 -0.00136 -0.00030
O21 0.00354 -0.00059 -0.00079
O22 0.00594 -0.00202 -0.00156
O23 0.00633 -0.00340 -0.00038
O24 0.00597 0.00197 -0.00005
O25 -0.00036 -0.00014 -0.00192
O26 0.00080 -0.00054 0.00004
O27 0.00079 0.00057 0.00004
O28 0.00008 0.00001 -0.00041
O29 0.00005 -0.00044 0.00022
O30 0.00006 0.00045 0.00022
O31 0.00172 0.00022 -0.00058
O32 -0.00551 0.00346 -0.00051
O33 -0.00521 -0.00369 -0.00050
O34 0.00140 -0.00069 -0.00173
O35 -0.00378 0.00220 -0.00002
O36 -0.00334 -0.00225 -0.00003
K1 0.00022 -0.00006 0.00029
K2 -0.00007 0.00000 -0.00028
K3 -0.00118 0.00019 0.00008
K4 -0.06959 0.02325 -0.00131
K5 0.00035 -0.00006 -0.00050
K6 -0.00008 0.00000 -0.00028
K7 0.00026 -0.00006 -0.00034
K8 0.00369 -0.00099 0.00049
K9 -0.00098 0.00022 -0.00004
K10 -0.00016 0.00000 -0.00015
K11 0.00031 -0.00007 0.00070
K12 0.00385 -0.00101 0.00022
V1 0.00043 0.00000 -0.00209
V2 -0.00058 -0.00001 0.00221
V3 0.00008 0.00000 -0.00019
Nb1 -0.00094 0.00005 -0.00107
Nb2 -0.02240 -0.01094 0.00172
Nb3 0.01916 0.00239 -0.01414
Sb1 -0.00088 0.00000 -0.00084
Sb2 0.01464 0.00175 -0.01425
Sb3 -0.01647 -0.00885 0.00270
Ta1 0.02114 0.00242 0.02183
Ta2 -0.00156 -0.00005 0.00032
Ta3 0.01611 0.00214 0.01830

K4 moved by 0.00000 0.00000 -0.01500; energy -110767.628237
O1 -0.00075 0.00000 0.00476
O2 0.00029 -0.00001 0.00164
O3 0.00031 -0.00001 0.00164
O4 0.00060 0.00000 0.00454
O5 0.00005 -0.00021 0.00107
O6 0.00006 0.00022 0.00107
O7 -0.00102 0.00000 0.00230
O8 0.00068 -0.00120 -0.00446
O9 0.00066 0.00123 -0.00446
O10 0.00054 -0.00001 -0.01320
O11 0.00028 0.00114 -0.00439
O12 0.00030 -0.00117 -0.00439
O13 0.00035 0.00000 0.00468
O14 0.00028 -0.00033 0.00163
O15 0.00028 0.00034 0.00163
O16 0.00048 0.00000 0.00513
O17 0.00048 -0.00052 0.00119
O18 0.00048 0.00052 0.00119
O19 0.00065 0.00000 0.00201
O20 -0.00058 0.00128 -0.00453
O21 -0.00056 -0.00132 -0.00453
O22 0.00032 0.00000 -0.01964
O23 0.00179 -0.00221 -0.00411
O24 0.00179 0.00222 -0.00411
O25 0.00109 0.00000 0.00244
O26 0.00077 -0.00039 0.00179
O27 0.00075 0.00042 0.00179
O28 0.00041 0.00001 0.00551
O29 -0.00032 -0.00033 0.00126
O30 -0.00032 0.00032 0.00126
O31 -0.00031 0.00000 0.00560
O32 0.00041 -0.00031 -0.00156
O33 0.00040 0.00030 -0.00156
O34 0.00021 0.00000 -0.01651
O35 0.00124 -0.00100 -0.00162
O36 0.00123 0.00103 -0.00162
K1 -0.00057 0.00000 -0.00111
K2 -0.00003 0.00000 -0.00134
K3 0.00004 0.00000 -0.00433
K4 0.00179 0.00000 0.07677
K5 0.00048 0.00000 -0.00107
K6 -0.00004 0.00000 -0.00121
K7 0.00032 0.00000 -0.00071
K8 -0.00029 0.00000 0.00362
K9 -0.00005 0.00000 -0.00463
K10 -0.00020 0.00000 -0.00109
K11 -0.00058 0.00000 -0.00074
K12 0.00014 0.00000 0.00357
V1 0.00032 0.00000 -0.00577
V2 -0.00107 0.00000 -0.00529
V3 0.00039 0.00000 -0.00736
Nb1 -0.00067 0.00004 -0.00802
Nb2 -0.00228 0.00004 -0.00099
Nb3 0.01731 0.00004 0.00483
Sb1 -0.00139 0.00000 -0.00692
Sb2 0.01448 0.00001 0.00119
Sb3 -0.00012 0.00000 -0.00033
Ta1 -0.01936 -0.00003 0.00269
Ta2 -0.00087 -0.00004 -0.00860
Ta3 -0.02106 -0.00004 0.00342

K4 moved by 0.00000 0.00000 0.01500; energy -110767.628248
O1 0.00118 0.00000 -0.00486
O2 0.00051 -0.00020 -0.00116
O3 0.00054 0.00017 -0.00116
O4 -0.00008 0.00000 -0.00322
O5 0.00022 -0.00034 -0.00079
O6 0.00023 0.00034 -0.00079
O7 0.00129 0.00000 -0.00428
O8 0.00001 0.00119 0.00360
O9 -0.00001 -0.00116 0.00360
O10 -0.00023 -0.00001 0.01106
O11 0.00065 -0.00129 0.00357
O12 0.00066 0.00126 0.00357
O13 0.00011 0.00000 -0.00666
O14 0.00083 -0.00048 -0.00156
O15 0.00083 0.00049 -0.00156
O16 0.00009 0.00000 -0.00579
O17 -0.00024 -0.00003 -0.00101
O18 -0.00024 0.00003 -0.00101
O19 -0.00018 0.00000 -0.00414
O20 0.00107 -0.00172 0.00346
O21 0.00109 0.00168 0.00346
O22 0.00010 0.00000 0.01635
O23 -0.00063 0.00114 0.00332
O24 -0.00063 -0.00114 0.00332
O25 -0.00069 0.00000 -0.00186
O26 0.00020 -0.00022 -0.00149
O27 0.00018 0.00025 -0.00149
O28 -0.00042 0.00001 -0.00608
O29 -0.00006 -0.00027 -0.00090
O30 -0.00006 0.00027 -0.00089
O31 0.00068 0.00000 -0.00612
O32 0.00010 -0.00002 0.00079
O33 0.00009 0.00000 0.00078
O34 0.00017 0.00000 0.01235
O35 -0.00027 0.00047 0.00119
O36 -0.00029 -0.00044 0.00119
K1 0.00042 0.00000 0.00091
K2 0.00009 0.00000 0.00069
K3 -0.00014 0.00000 0.00472
K4 -0.00173 0.00000 -0.07600
K5 -0.00056 0.00000 0.00094
K6 -0.00016 0.00000 0.00067
K7 -0.00051 0.00000 0.00090
K8 0.00017 0.00000 -0.00271
K9 -0.00011 0.00000 0.00461
K10 -0.00028 0.00000 0.00071
K11 0.00030 0.00000 0.00106
K12 -0.00032 0.00000 -0.00286
V1 -0.00021 0.00000 0.00451
V2 -0.00034 0.00000 0.00625
V3 0.00055 0.00000 0.00665
Nb1 -0.00199 0.00004 0.00693
Nb2 -0.00074 0.00004 0.00585
Nb3 -0.01922 0.00004 0.00194
Sb1 -0.00075 0.00000 0.00338
Sb2 -0.01634 0.00001 0.00051
Sb3 -0.00093 0.00000 0.00507
Ta1 0.01869 -0.00003 0.00242
Ta2 -0.00095 -0.00004 0.00933
Ta3 0.01826 -0.00004 -0.00126

K5 moved by -0.01424 0.00472 0.00000; energy -110767.628267
O1 -0.00550 0.00203 -0.00009
O2 -0.00480 0.00228 0.00003
O3 -0.00503 -0.00129 0.00042
O4 0.00085 0.00014 -0.00053
O5 0.00004 -0.00017 0.00009
O6 0.00004 0.00017 0.00009
O7 0.00026 0.00000 -0.00084
O8 -0.00012 0.00019 -0.00070
O9 -0.00015 -0.00016 -0.00070
O10 -0.00161 -0.00025 -0.00092
O11 -0.00349 0.00110 -0.00051
O12 -0.00305 0.00100 0.00024
O13 -0.00124 0.00070 -0.00124
O14 -0.00500 0.00245 0.00023
O15 -0.00475 -0.00095 -0.00020
O16 -0.00115 -0.00027 -0.00067
O17 -0.00009 -0.00014 0.00011
O18 -0.00011 0.00012 0.00010
O19 0.00011 -0.00001 -0.00103
O20 0.00093 -0.00053 -0.00070
O21 0.00098 0.00052 -0.00069
O22 0.00107 0.00016 -0.00415
O23 0.00660 -0.00419 -0.00011
O24 0.00628 0.00441 -0.00011
O25 -0.00014 0.00074 0.00110
O26 0.00471 -0.00275 -0.00004
O27 0.00423 0.00285 -0.00002
O28 0.00049 0.00015 0.00231
O29 0.00013 -0.00056 0.00026
O30 0.00016 0.00057 0.00029
O31 0.00014 0.00000 0.00008
O32 -0.00004 0.00005 -0.00026
O33 -0.00007 -0.00008 -0.00026
O34 0.00111 0.00016 0.00105
O35 -0.00318 0.00112 0.00043
O36 -0.00275 0.00075 -0.00006
K1 -0.00398 0.00098 0.00002
K2 -0.00024 0.00006 -0.00068
K3 -0.00006 0.00000 0.00013
K4 -0.00037 0.00006 0.00087
K5 0.06940 -0.02323 0.00030
K6 -0.00051 0.00007 0.00020
K7 -0.00016 0.00000 0.00007
K8 -0.00051 0.00006 -0.00007
K9 -0.00388 0.00103 -0.00003
K10 0.00066 -0.00022 -0.00020
K11 -0.00007 0.00000 0.00018
K12 0.00108 -0.00019 0.00029
V1 -0.00003 0.00001 0.00007
V2 -0.00039 0.00000 0.00063
V3 0.00026 0.00000 -0.00165
Nb1 0.01916 0.01085 0.00010
Nb2 -0.02237 -0.00244 0.02023
Nb3 -0.00130 0.00003 0.00168
Sb1 -0.01656 -0.00170 0.01325
Sb2 0.01524 0.00896 0.00048
Sb3 -0.00085 0.00000 0.00352
Ta1 0.00050 -0.00002 0.00243
Ta2 -0.01809 -0.00221 -0.01705
Ta3 -0.02279 -0.00242 -0.01777

K5 moved by 0.01424 -0.00472 0.00000; energy -110767.628266
O1 0.00594 -0.00204 -0.00004
O2 0.00567 -0.00249 0.00042
O3 0.00607 0.00132 -0.00015
O4 -0.00033 -0.00014 0.00185
O5 0.00024 -0.00038 0.00019
O6 0.00025 0.00039 0.00019
O7 -0.00001 -0.00001 -0.00116
O8 0.00061 -0.00036 -0.00045
O9 0.00060 0.00040 -0.00045
O10 0.00194 0.00024 -0.00125
O11 0.00417 -0.00144 0.00001
O12 0.00363 -0.00061 -0.00057
O13 0.00105 -0.00068 -0.00072
O14 0.00604 -0.00324 -0.00020
O15 0.00566 0.00188 0.00007
O16 0.00171 0.00026 -0.00001
O17 0.00033 -0.00041 0.00006
O18 0.00035 0.00043 0.00008
O19 0.00037 0.00001 -0.00113
O20 -0.00024 0.00026 -0.00066
O21 -0.00026 -0.00032 -0.00065
O22 -0.00065 -0.00015 0.00088
O23 -0.00525 0.00329 -0.00041
O24 -0.00494 -0.00351 -0.00040
O25 0.00116 -0.00074 -0.00047
O26 -0.00376 0.00215 0.00036
O27 -0.00332 -0.00219 0.00035
O28 -0.00051 -0.00014 -0.00286
O29 -0.00052 -0.00005 0.00009
O30 -0.00054 0.00002 0.00008
O31 0.00023 0.00000 -0.00059
O32 0.00055 -0.00037 -0.00053
O33 0.00056 0.00038 -0.00053
O34 -0.00075 -0.00016 -0.00523
O35 0.00423 -0.00166 -0.00081
O36 0.00390 -0.00027 -0.00016
K1 0.00386 -0.00102 -0.00022
K2 0.00030 -0.00005 0.00002
K3 -0.00003 0.00000 0.00017
K4 0.00042 -0.00006 -0.00012
K5 -0.06943 0.02324 -0.00049
K6 0.00031 -0.00007 -0.00074
K7 -0.00002 0.00000 0.00012
K8 0.00036 -0.00006 0.00098
K9 0.00370 -0.00098 0.00009
K10 -0.00114 0.00022 -0.00015
K11 -0.00022 0.00000 0.00015
K12 -0.00123 0.00019 0.00040
V1 0.00014 -0.00001 -0.00132
V2 -0.00103 0.00000 0.00034
V3 0.00068 0.00000 0.00093
Nb1 -0.02182 -0.01078 -0.00105
Nb2 0.01916 0.00246 -0.01512
Nb3 -0.00043 0.00005 0.00513
Sb1 0.01457 0.00176 -0.01707
Sb2 -0.01724 -0.00895 0.00107
Sb3 -0.00021 0.00001 0.00128
Ta1 -0.00135 -0.00005 0.00273
Ta2 0.01610 0.00208 0.01745
Ta3 0.02034 0.00241 0.02022

K5 moved by 0.00000 0.00000 -0.01500; energy -110767.628244
O1 0.00033 -0.00001 -0.01806
O2 0.00042 0.00116 -0.00396
O3 0.00045 -0.00118 -0.00396
O4 -0.00016 0.00000 0.00482
O5 -0.00018 -0.00012 0.00125
O6 -0.00018 0.00012 0.00125
O7 -0.00019 0.00000 0.00442
O8 0.00002 -0.00004 0.00106
O9 0.00000 0.00007 0.00106
O10 0.00010 -0.00001 0.00527
O11 -0.00040 0.00128 -0.00430
O12 -0.00038 -0.00131 -0.00430
O13 0.00011 0.00000 -0.01542
O14 0.00184 -0.00215 -0.00365
O15 0.00183 0.00215 -0.00365
O16 0.00078 0.00000 0.00464
O17 0.00025 -0.00020 0.00124
O18 0.00025 0.00020 0.00124
O19 -0.00006 0.00000 0.00482
O20 0.00035 -0.00014 0.00077
O21 0.00037 0.00010 0.00077
O22 -0.00065 0.00000 0.00096
O23 0.00068 -0.00046 -0.00139
O24 0.00068 0.00047 -0.00139
O25 0.00045 0.00001 -0.01174
O26 0.00110 -0.00094 -0.00129
O27 0.00108 0.00097 -0.00129
O28 0.00120 0.00001 0.00245
O29 -0.00021 -0.00026 0.00107
O30 -0.00021 0.00026 0.00108
O31 -0.00014 0.00000 0.00354
O32 0.00060 -0.00032 0.00118
O33 0.00059 0.00031 0.00118
O34 0.00100 0.00000 0.00181
O35 0.00103 -0.00134 -0.00398
O36 0.00102 0.00136 -0.00398
K1 0.00016 0.00000 0.00313
K2 -0.00042 0.00000 -0.00114
K3 -0.00007 0.00000 -0.00078
K4 0.00048 0.00000 -0.00063
K5 0.00038 0.00000 0.07625
K6 0.00047 0.00000 -0.00116
K7 -0.00012 0.00000 -0.00081
K8 -0.00047 0.00000 -0.00057
K9 -0.00028 0.00000 0.00320
K10 -0.00040 0.00000 -0.00486
K11 -0.00012 0.00000 -0.00086
K12 -0.00014 0.00000 -0.00418
V1 0.00043 0.00000 -0.00664
V2 -0.00062 0.00000 -0.00664
V3 0.00035 0.00000 -0.00517
Nb1 -0.00235 0.00004 -0.00387
Nb2 0.01727 0.00004 0.00411
Nb3 -0.00144 0.00004 -0.00391
Sb1 0.01464 0.00000 -0.00139
Sb2 -0.00069 0.00001 -0.00185
Sb3 -0.00017 0.00000 -0.00292
Ta1 -0.00063 -0.00003 -0.00633
Ta2 -0.02004 -0.00004 0.00253
Ta3 -0.01996 -0.00004 0.00100

K5 moved by 0.00000 0.00000 0.01500; energy -110767.628242
O1 0.00011 0.00000 0.01793
O2 0.00056 -0.00117 0.00416
O3 0.00059 0.00115 0.00415
O4 0.00067 0.00000 -0.00350
O5 0.00046 -0.00043 -0.00097
O6 0.00046 0.00043 -0.00097
O7 0.00044 0.00000 -0.00642
O8 0.00048 -0.00013 -0.00220
O9 0.00046 0.00017 -0.00220
O10 0.00023 -0.00001 -0.00744
O11 0.00096 -0.00180 0.00405
O12 0.00098 0.00177 0.00405
O13 0.00038 0.00000 0.01346
O14 -0.00090 0.00116 0.00344
O15 -0.00090 -0.00116 0.00344
O16 -0.00021 0.00000 -0.00533
O17 0.00000 -0.00035 -0.00106
O18 0.00000 0.00035 -0.00106
O19 0.00053 0.00000 -0.00698
O20 0.00033 -0.00014 -0.00211
O21 0.00035 0.00010 -0.00211
O22 0.00108 0.00000 -0.00420
O23 0.00067 -0.00043 0.00090
O24 0.00066 0.00044 0.00090
O25 -0.00008 0.00000 0.01235
O26 -0.00014 0.00033 0.00159
O27 -0.00016 -0.00030 0.00159
O28 -0.00120 0.00001 -0.00304
O29 -0.00018 -0.00034 -0.00072
O30 -0.00018 0.00033 -0.00071
O31 0.00051 0.00000 -0.00405
O32 -0.00010 0.00000 -0.00197
O33 -0.00011 -0.00001 -0.00197
O34 -0.00065 0.00000 -0.00595
O35 0.00014 0.00097 0.00384
O36 0.00012 -0.00094 0.00384
K1 -0.00034 0.00000 -0.00333
K2 0.00048 0.00000 0.00049
K3 -0.00002 0.00000 0.00108
K4 -0.00043 0.00000 0.00138
K5 -0.00046 0.00000 -0.07638
K6 -0.00066 0.00000 0.00062
K7 -0.00005 0.00000 0.00100
K8 0.00033 0.00000 0.00148
K9 0.00015 0.00000 -0.00314
K10 -0.00009 0.00000 0.00440
K11 -0.00017 0.00000 0.00118
K12 -0.00001 0.00000 0.00497
V1 -0.00030 0.00000 0.00539
V2 -0.00080 0.00000 0.00760
V3 0.00059 0.00000 0.00446
Nb1 -0.00031 0.00004 0.00286
Nb2 -0.02049 0.00004 0.00065
Nb3 -0.00029 0.00004 0.01071
Sb1 -0.01664 0.00000 -0.00212
Sb2 -0.00130 0.00001 0.00345
Sb3 -0.00090 0.00000 0.00772
Ta1 -0.00022 -0.00003 0.01151
Ta2 0.01805 -0.00004 -0.00178
Ta3 0.01750 -0.00004 0.00109

K6 moved by -0.01424 0.00472 0.00000; energy -110767.628204
O1 0.00104 0.00015 -0.00252
O2 -0.00392 0.00074 0.00060
O3 -0.00406 0.00194 0.00216
O4 -0.00589 0.00155 -0.00271
O5 -0.00442 -0.00036 -0.00173
O6 -0.00711 0.00009 -0.00395
O7 -0.00149 -0.00018 0.00165
O8 0.00104 -0.00068 -0.00079
O9 0.00102 0.00072 -0.00079
O10 0.00029 0.00000 -0.00091
O11 0.00094 -0.00056 -0.00033
O12 0.00099 0.00055 -0.00033
O13 0.00111 0.00015 0.00200
O14 0.00629 -0.00394 0.00011
O15 0.00596 0.00416 0.00015
O16 -0.00777 0.00051 0.00174
O17 0.00350 -0.00272 0.00058
O18 0.00353 0.00296 0.00062
O19 0.00031 0.00006 0.00150
O20 -0.00041 0.00046 -0.00094
O21 -0.00042 -0.00053 -0.00094
O22 0.00025 0.00000 -0.00154
O23 0.00036 -0.00022 -0.00017
O24 0.00033 0.00020 -0.00016
O25 -0.00156 -0.00025 0.00016
O26 -0.00314 0.00097 0.00048
O27 -0.00256 0.00093 -0.00001
O28 0.00382 0.00055 0.00070
O29 -0.00369 0.00079 0.00079
O30 -0.00324 0.00309 0.00247
O31 0.00188 0.00013 -0.00516
O32 0.00015 -0.00013 -0.00019
O33 0.00015 0.00013 -0.00018
O34 -0.00005 -0.00001 -0.00202
O35 0.00016 -0.00003 -0.00039
O36 0.00014 0.00005 -0.00039
K1 0.00107 -0.00020 -0.00021
K2 -0.00373 0.00091 -0.00033
K3 -0.00055 0.00003 0.00064
K4 0.00001 0.00000 0.00043
K5 -0.00045 0.00007 0.00047
K6 0.07828 -0.02350 -0.01022
K7 0.00134 -0.00021 0.00032
K8 0.00000 0.00000 0.00049
K9 -0.00048 0.00006 -0.00044
K10 -0.00401 0.00097 -0.00019
K11 -0.00065 0.00003 -0.00042
K12 -0.00014 0.00000 0.00040
V1 0.01342 0.00995 -0.00102
V2 -0.01110 -0.00065 -0.01169
V3 -0.02076 -0.00322 0.01978
Nb1 -0.02425 -0.00262 0.01807
Nb2 -0.00188 0.00003 0.00087
Nb3 0.00035 0.00006 0.00206
Sb1 0.01516 0.00942 -0.00137
Sb2 -0.00133 0.00000 0.00217
Sb3 -0.00056 -0.00001 0.00524
Ta1 -0.00140 -0.00004 0.00094
Ta2 -0.02147 -0.00233 -0.01672
Ta3 -0.00041 -0.00001 0.00119

K6 moved by 0.01424 -0.00472 0.00000; energy -110767.628204
O1 -0.00061 -0.00016 0.00242
O2 0.00465 -0.00094 -0.00008
O3 0.00468 -0.00164 -0.00142
O4 0.00639 -0.00163 0.00398
O5 0.00468 -0.00021 0.00199
O6 0.00721 0.00065 0.00395
O7 0.00175 0.00017 -0.00367
O8 -0.00055 0.00051 -0.00036
O9 -0.00057 -0.00048 -0.00036
O10 0.00004 -0.00001 -0.00125
O11 -0.00019 0.00021 -0.00020
O12 -0.00020 -0.00027 -0.00020
O13 -0.00064 -0.00015 -0.00397
O14 -0.00518 0.00313 -0.00007
O15 -0.00485 -0.00334 -0.00010
O16 0.00729 -0.00052 -0.00240
O17 -0.00325 0.00217 -0.00039
O18 -0.00328 -0.00241 -0.00043
O19 0.00015 -0.00006 -0.00363
O20 0.00109 -0.00074 -0.00041
O21 0.00115 0.00074 -0.00041
O22 0.00017 0.00000 -0.00171
O23 0.00100 -0.00068 -0.00034
O24 0.00102 0.00070 -0.00034
O25 0.00195 0.00026 0.00043
O26 0.00418 -0.00158 -0.00013
O27 0.00369 -0.00037 0.00053
O28 -0.00351 -0.00056 -0.00126
O29 0.00338 -0.00140 -0.00049
O30 0.00310 -0.00266 -0.00240
O31 -0.00150 -0.00013 0.00467
O32 0.00035 -0.00019 -0.00060
O33 0.00033 0.00017 -0.00061
O34 0.00041 0.00001 -0.00214
O35 0.00081 -0.00050 -0.00003
O36 0.00080 0.00053 -0.00003
K1 -0.00123 0.00020 -0.00001
K2 0.00381 -0.00095 -0.00033
K3 0.00046 -0.00003 -0.00035
K4 0.00004 0.00000 0.00032
K5 0.00036 -0.00007 -0.00061
K6 -0.07798 0.02346 0.00976
K7 -0.00152 0.00021 -0.00010
K8 -0.00015 0.00000 0.00042
K9 0.00032 -0.00006 0.00050
K10 0.00350 -0.00093 -0.00018
K11 0.00037 -0.00003 0.00074
K12 -0.00001 0.00000 0.00031
V1 -0.01329 -0.00986 -0.00013
V2 0.00957 0.00062 0.01249
V3 0.02197 0.00330 -0.02092
Nb1 0.02137 0.00263 -0.01879
Nb2 -0.00116 0.00004 0.00393
Nb3 -0.00208 0.00002 0.00476
Sb1 -0.01730 -0.00942 -0.00228
Sb2 -0.00066 0.00001 -0.00052
Sb3 -0.00050 0.00002 -0.00045
Ta1 0.00055 -0.00002 0.00420
Ta2 0.01982 0.00231 0.01773
Ta3 -0.00222 -0.00006 0.00095

K6 moved by 0.00000 0.00000 -0.01500; energy -110767.628178
O1 -0.00069 -0.00001 0.00197
O2 0.00107 0.00232 -0.00549
O3 0.00109 -0.00234 -0.00550
O4 -0.00119 0.00000 -0.01785
O5 -0.00418 -0.00273 -0.00676
O6 -0.00418 0.00274 -0.00676
O7 0.00010 0.00000 0.00419
O8 0.00014 -0.00002 0.00058
O9 0.00012 0.00005 0.00058
O10 0.00017 -0.00001 0.00244
O11 0.00043 -0.00023 0.00093
O12 0.00045 0.00020 0.00093
O13 0.00102 0.00000 0.00177
O14 0.00005 0.00000 -0.00128
O15 0.00005 0.00000 -0.00128
O16 -0.00100 0.00000 -0.01330
O17 -0.00069 0.00058 -0.00113
O18 -0.00069 -0.00058 -0.00113
O19 0.00147 0.00000 -0.00027
O20 0.00009 -0.00018 0.00090
O21 0.00011 0.00014 0.00090
O22 0.00015 0.00000 0.00219
O23 0.00094 -0.00052 0.00112
O24 0.00094 0.00052 0.00112
O25 0.00029 0.00000 0.00593
O26 0.00149 -0.00154 -0.00383
O27 0.00147 0.00157 -0.00383
O28 -0.00082 0.00001 -0.01511
O29 -0.00049 0.00389 -0.00448
O30 -0.00049 -0.00390 -0.00447
O31 -0.00107 0.00000 0.00307
O32 0.00082 -0.00038 0.00091
O33 0.00081 0.00037 0.00090
O34 0.00024 0.00000 0.00382
O35 0.00026 -0.00024 0.00128
O36 0.00025 0.00026 0.00128
K1 -0.00025 0.00000 -0.00462
K2 0.00032 0.00000 0.00248
K3 0.00061 0.00000 -0.00048
K4 0.00003 0.00000 -0.00056
K5 0.00045 0.00000 -0.00096
K6 -0.01061 0.00000 0.08525
K7 -0.00032 0.00000 -0.00554
K8 -0.00002 0.00000 -0.00058
K9 -0.00046 0.00000 -0.00079
K10 -0.00030 0.00000 0.00264
K11 -0.00061 0.00000 -0.00045
K12 -0.00013 0.00000 -0.00057
V1 0.00414 0.00000 -0.00104
V2 -0.00762 0.00000 0.00594
V3 0.02333 0.00000 -0.00180
Nb1 0.01976 0.00004 0.00007
Nb2 -0.00199 0.00004 -0.00319
Nb3 -0.00131 0.00004 -0.00481
Sb1 -0.00234 0.00000 -0.00346
Sb2 -0.00066 0.00001 -0.00377
Sb3 0.00016 0.00000 -0.00293
Ta1 -0.00116 -0.00003 -0.00168
Ta2 -0.01816 -0.00004 0.00371
Ta3 -0.00138 -0.00004 -0.00716

K6 moved by 0.00000 0.00000 0.01500; energy -110767.628171
O1 0.00114 0.00000 -0.00205
O2 -0.00052 -0.00277 0.00634
O3 -0.00049 0.00275 0.00633
O4 0.00168 0.00000 0.01915
O5 0.00420 0.00186 0.00670
O6 0.00421 -0.00185 0.00670
O7 0.00016 0.00000 -0.00623
O8 0.00036 -0.00016 -0.00173
O9 0.00034 0.00019 -0.00173
O10 0.00015 -0.00001 -0.00461
O11 0.00032 -0.00012 -0.00146
O12 0.00034 0.00008 -0.00146
O13 -0.00057 0.00000 -0.00371
O14 0.00106 -0.00081 0.00135
O15 0.00106 0.00082 0.00135
O16 0.00162 0.00000 0.01265
O17 0.00093 -0.00112 0.00130
O18 0.00093 0.00113 0.00130
O19 -0.00098 0.00000 -0.00190
O20 0.00059 -0.00010 -0.00224
O21 0.00061 0.00006 -0.00224
O22 0.00027 0.00000 -0.00545
O23 0.00040 -0.00038 -0.00162
O24 0.00040 0.00038 -0.00162
O25 0.00010 0.00000 -0.00535
O26 -0.00034 0.00107 0.00438
O27 -0.00036 -0.00104 0.00438
O28 0.00080 0.00001 0.01454
O29 0.00033 -0.00434 0.00458
O30 0.00034 0.00433 0.00459
O31 0.00143 0.00000 -0.00360
O32 -0.00031 0.00006 -0.00169
O33 -0.00032 -0.00007 -0.00169
O34 0.00012 0.00000 -0.00799
O35 0.00072 -0.00030 -0.00170
O36 0.00070 0.00032 -0.00170
K1 0.00010 0.00000 0.00450
K2 -0.00029 0.00000 -0.00314
K3 -0.00069 0.00000 0.00078
K4 0.00002 0.00000 0.00131
K5 -0.00054 0.00000 0.00082
K6 0.01044 0.00000 -0.08573
K7 0.00013 0.00000 0.00562
K8 -0.00013 0.00000 0.00149
K9 0.00031 0.00000 0.00085
K10 -0.00016 0.00000 -0.00301
K11 0.00032 0.00000 0.00078
K12 -0.00002 0.00000 0.00128
V1 -0.00407 0.00000 -0.00014
V2 0.00615 0.00000 -0.00492
V3 -0.02210 0.00000 0.00106
Nb1 -0.02264 0.00004 -0.00120
Nb2 -0.00104 0.00004 0.00798
Nb3 -0.00043 0.00004 0.01163
Sb1 0.00021 0.00000 -0.00016
Sb2 -0.00134 0.00001 0.00543
Sb3 -0.00121 0.00000 0.00775
Ta1 0.00030 -0.00003 0.00685
Ta2 0.01650 -0.00003 -0.00302
Ta3 -0.00125 -0.00004 0.00932

K7 moved by -0.01424 0.00472 0.00000; energy -110767.628207
O1 0.00035 0.00000 -0.00019
O2 0.00036 -0.00015 0.00003
O3 0.00039 0.00014 0.00002
O4 -0.00144 -0.00020 -0.00156
O5 -0.00429 -0.00028 0.00194
O6 -0.00691 -0.00013 0.00408
O7 -0.00540 0.00127 0.00242
O8 0.00429 -0.00235 -0.00067
O9 0.00378 0.00242 -0.00068
O10 0.00065 0.00013 0.00101
O11 0.00080 -0.00046 -0.00015
O12 0.00084 0.00045 -0.00015
O13 0.00032 0.00000 -0.00015
O14 0.00146 -0.00108 0.00021
O15 0.00149 0.00112 0.00023
O16 0.00035 0.00006 -0.00293
O17 0.00350 -0.00274 -0.00039
O18 0.00352 0.00296 -0.00044
O19 -0.00912 0.00047 -0.00343
O20 -0.00503 0.00229 -0.00068
O21 -0.00524 -0.00146 -0.00025
O22 0.00089 0.00016 -0.00266
O23 0.00046 -0.00029 -0.00024
O24 0.00045 0.00029 -0.00023
O25 0.00001 0.00000 0.00049
O26 -0.00012 0.00016 0.00035
O27 -0.00016 -0.00015 0.00036
O28 0.00167 0.00009 0.00525
O29 -0.00378 0.00069 -0.00045
O30 -0.00342 0.00315 -0.00221
O31 0.00412 0.00057 -0.00025
O32 -0.00589 0.00239 -0.00083
O33 -0.00633 -0.00056 -0.00208
O34 -0.00132 -0.00026 -0.00180
O35 0.00023 -0.00008 -0.00006
O36 0.00020 0.00010 -0.00006
K1 0.00002 0.00000 -0.00014
K2 -0.00048 0.00003 -0.00078
K3 -0.00377 0.00093 0.00025
K4 -0.00033 0.00006 0.00077
K5 -0.00011 0.00000 -0.00010
K6 0.00133 -0.00021 -0.00050
K7 0.07796 -0.02340 0.01114
K8 0.00081 -0.00022 0.00063
K9 -0.00010 0.00000 -0.00004
K10 -0.00073 0.00003 0.00037
K11 -0.00381 0.00097 0.00010
K12 -0.00037 0.00006 -0.00005
V1 0.01300 0.00943 -0.00066
V2 -0.01118 -0.00064 0.01282
V3 -0.02115 -0.00322 -0.02144
Nb1 -0.00248 0.00001 0.00107
Nb2 -0.00182 0.00003 0.00270
Nb3 0.02005 0.01135 0.00298
Sb1 -0.00016 0.00003 -0.00078
Sb2 -0.00122 0.00000 -0.00020
Sb3 -0.01552 -0.00158 0.01625
Ta1 -0.01960 -0.00230 -0.01557
Ta2 -0.00131 -0.00005 -0.00345
Ta3 -0.00069 -0.00002 0.00080

K7 moved by 0.01424 -0.00472 0.00000; energy -110767.628207
O1 0.00009 -0.00001 0.00009
O2 0.00044 -0.00006 0.00046
O3 0.00046 0.00002 0.00046
O4 0.00197 0.00019 0.00290
O5 0.00456 -0.00029 -0.00164
O6 0.00702 0.00086 -0.00354
O7 0.00565 -0.00134 -0.00441
O8 -0.00381 0.00219 -0.00046
O9 -0.00332 -0.00219 -0.00045
O10 -0.00033 -0.00014 -0.00315
O11 -0.00004 0.00011 -0.00038
O12 -0.00005 -0.00016 -0.00039
O13 0.00014 0.00000 -0.00181
O14 -0.00034 0.00027 -0.00015
O15 -0.00037 -0.00029 -0.00016
O16 0.00020 -0.00006 0.00224
O17 -0.00325 0.00219 0.00056
O18 -0.00327 -0.00241 0.00061
O19 0.00849 -0.00049 0.00127
O20 0.00578 -0.00255 -0.00072
O21 0.00616 0.00151 -0.00132
O22 -0.00046 -0.00015 -0.00060
O23 0.00089 -0.00061 -0.00026
O24 0.00090 0.00062 -0.00027
O25 0.00038 0.00001 0.00011
O26 0.00108 -0.00078 -0.00005
O27 0.00108 0.00082 -0.00006
O28 -0.00168 -0.00008 -0.00584
O29 0.00348 -0.00130 0.00088
O30 0.00329 -0.00273 0.00289
O31 -0.00345 -0.00059 -0.00025
O32 0.00633 -0.00270 0.00002
O33 0.00659 0.00099 0.00105
O34 0.00167 0.00027 -0.00238
O35 0.00075 -0.00045 -0.00036
O36 0.00073 0.00048 -0.00037
K1 -0.00017 0.00000 -0.00006
K2 0.00054 -0.00003 0.00013
K3 0.00371 -0.00097 0.00004
K4 0.00038 -0.00006 -0.00002
K5 0.00002 0.00000 -0.00004
K6 -0.00153 0.00021 -0.00007
K7 -0.07752 0.02338 -0.01107
K8 -0.00096 0.00022 0.00031
K9 -0.00006 0.00000 0.00011
K10 0.00026 -0.00003 -0.00073
K11 0.00350 -0.00092 0.00022
K12 0.00023 -0.00006 0.00076
V1 -0.01288 -0.00935 -0.00067
V2 0.00965 0.00061 -0.01170
V3 0.02237 0.00330 0.02114
Nb1 -0.00018 0.00006 -0.00214
Nb2 -0.00122 0.00005 0.00209
Nb3 -0.02178 -0.01129 0.00393
Sb1 -0.00198 -0.00002 -0.00278
Sb2 -0.00077 0.00001 0.00186
Sb3 0.01460 0.00164 -0.01170
Ta1 0.01854 0.00217 0.02036
Ta2 -0.00052 -0.00002 0.00419
Ta3 -0.00194 -0.00005 0.00135

K7 moved by 0.00000 0.00000 -0.01500; energy -110767.628177
O1 0.00023 0.00000 0.00358
O2 -0.00005 0.00002 0.00160
O3 -0.00003 -0.00005 0.00160
O4 0.00057 0.00000 0.00390
O5 0.00430 0.00126 -0.00656
O6 0.00431 -0.00126 -0.00656
O7 0.00109 0.00000 -0.02387
O8 0.00123 -0.00100 -0.00195
O9 0.00121 0.00104 -0.00195
O10 0.00102 -0.00001 0.00049
O11 0.00027 -0.00007 0.00096
O12 0.00028 0.00003 0.00096
O13 0.00022 0.00000 0.00434
O14 0.00077 -0.00057 0.00115
O15 0.00077 0.00058 0.00115
O16 -0.00076 0.00000 0.00085
O17 0.00090 -0.00108 -0.00090
O18 0.00089 0.00108 -0.00090
O19 0.00137 0.00000 -0.01288
O20 0.00019 0.00108 -0.00515
O21 0.00021 -0.00111 -0.00515
O22 -0.00066 0.00000 0.00228
O23 0.00028 -0.00027 0.00108
O24 0.00028 0.00028 0.00109
O25 0.00015 0.00000 0.00421
O26 0.00069 -0.00026 0.00172
O27 0.00067 0.00029 0.00171
O28 0.00099 0.00001 0.00436
O29 0.00001 -0.00425 -0.00426
O30 0.00001 0.00425 -0.00426
O31 0.00172 0.00000 -0.01275
O32 -0.00061 -0.00213 -0.00586
O33 -0.00062 0.00212 -0.00587
O34 0.00015 0.00000 0.00234
O35 0.00086 -0.00042 0.00117
O36 0.00085 0.00045 0.00117
K1 -0.00011 0.00000 -0.00112
K2 -0.00062 0.00000 -0.00096
K3 -0.00011 0.00000 0.00298
K4 0.00049 0.00000 -0.00043
K5 -0.00008 0.00000 -0.00097
K6 0.00012 0.00000 -0.00580
K7 0.01160 0.00000 0.08509
K8 0.00003 0.00000 -0.00413
K9 -0.00001 0.00000 -0.00088
K10 0.00021 0.00000 -0.00080
K11 -0.00022 0.00000 0.00292
K12 -0.00055 0.00000 -0.00051
V1 -0.00426 0.00000 0.00224
V2 0.00594 0.00000 0.00473
V3 -0.02223 0.00000 -0.00340
Nb1 -0.00078 0.00004 -0.00497
Nb2 -0.00077 0.00004 -0.00409
Nb3 0.00047 0.00004 0.00357
Sb1 -0.00090 0.00000 -0.00756
Sb2 -0.00147 0.00001 -0.00361
Sb3 0.01336 0.00000 0.00444
Ta1 -0.02096 -0.00003 0.00328
Ta2 -0.00163 -0.00004 -0.00689
Ta3 -0.00128 -0.00004 -0.00593

K7 moved by 0.00000 0.00000 0.01500; energy -110767.628179
O1 0.00021 -0.00001 -0.00367
O2 0.00086 -0.00023 -0.00112
O3 0.00089 0.00021 -0.00112
O4 -0.00004 0.00000 -0.00255
O5 -0.00427 -0.00213 0.00717
O6 -0.00426 0.00213 0.00717
O7 -0.00086 0.00000 0.02187
O8 -0.00074 0.00083 0.00080
O9 -0.00076 -0.00080 0.00079
O10 -0.00069 -0.00001 -0.00266
O11 0.00049 -0.00029 -0.00149
O12 0.00051 0.00025 -0.00149
O13 0.00023 0.00000 -0.00629
O14 0.00034 -0.00024 -0.00108
O15 0.00034 0.00025 -0.00108
O16 0.00134 0.00000 -0.00148
O17 -0.00065 0.00053 0.00109
O18 -0.00065 -0.00053 0.00109
O19 -0.00084 0.00000 0.01072
O20 0.00066 -0.00116 0.00354
O21 0.00068 0.00113 0.00354
O22 0.00107 0.00000 -0.00553
O23 0.00107 -0.00063 -0.00158
O24 0.00106 0.00063 -0.00158
O25 0.00023 0.00001 -0.00362
O26 0.00026 -0.00035 -0.00141
O27 0.00025 0.00038 -0.00141
O28 -0.00101 0.00001 -0.00490
O29 -0.00016 0.00381 0.00488
O30 -0.00016 -0.00381 0.00489
O31 -0.00135 0.00000 0.01226
O32 0.00090 0.00157 0.00474
O33 0.00089 -0.00159 0.00474
O34 0.00020 0.00000 -0.00652
O35 0.00012 -0.00011 -0.00159
O36 0.00010 0.00013 -0.00159
K1 -0.00004 0.00000 0.00092
K2 0.00069 0.00000 0.00030
K3 0.00000 0.00000 -0.00268
K4 -0.00044 0.00000 0.00118
K5 -0.00002 0.00000 0.00083
K6 -0.00032 0.00000 0.00536
K7 -0.01180 0.00000 -0.08495
K8 -0.00018 0.00000 0.00495
K9 -0.00015 0.00000 0.00095
K10 -0.00070 0.00000 0.00042
K11 -0.00005 0.00000 -0.00259
K12 0.00040 0.00000 0.00123
V1 0.00432 0.00000 -0.00354
V2 -0.00742 0.00000 -0.00384
V3 0.02346 0.00000 0.00269
Nb1 -0.00190 0.00004 0.00387
Nb2 -0.00226 0.00004 0.00888
Nb3 -0.00219 0.00004 0.00329
Sb1 -0.00124 0.00000 0.00401
Sb2 -0.00053 0.00001 0.00526
Sb3 -0.01429 0.00000 0.00039
Ta1 0.01990 -0.00003 0.00192
Ta2 -0.00018 -0.00004 0.00759
Ta3 -0.00135 -0.00004 0.00806

K8 moved by -0.01424 0.00472 0.00000; energy -110767.628267
O1 0.00100 0.00016 0.00092
O2 0.00028 -0.00004 0.00020
O3 0.00029 0.00001 0.00020
O4 0.00013 0.00000 0.00034
O5 -0.00005 -0.00016 0.00005
O6 -0.00007 0.00015 0.00006
O7 -0.00127 -0.00027 -0.00113
O8 0.00453 -0.00261 -0.00052
O9 0.00403 0.00269 -0.00052
O10 -0.00220 0.00068 -0.00203
O11 0.00496 -0.00284 -0.00017
O12 0.00447 0.00283 -0.00017
O13 0.00081 0.00015 -0.00383
O14 0.00102 -0.00073 -0.00012
O15 0.00106 0.00076 -0.00013
O16 0.00023 0.00001 -0.00089
O17 0.00043 -0.00051 -0.00006
O18 0.00045 0.00053 -0.00007
O19 0.00072 0.00013 -0.00379
O20 -0.00497 0.00222 -0.00059
O21 -0.00527 -0.00127 -0.00105
O22 -0.00162 0.00069 -0.00269
O23 -0.00478 0.00252 -0.00064
O24 -0.00414 -0.00088 -0.00034
O25 -0.00136 -0.00027 0.00031
O26 0.00025 -0.00016 -0.00004
O27 0.00021 0.00017 -0.00004
O28 0.00010 0.00001 -0.00078
O29 -0.00031 -0.00018 0.00017
O30 -0.00032 0.00017 0.00017
O31 0.00078 0.00013 0.00065
O32 -0.00539 0.00290 -0.00081
O33 -0.00526 -0.00164 -0.00041
O34 -0.00529 0.00141 -0.00188
O35 -0.00463 0.00198 -0.00006
O36 -0.00497 -0.00082 -0.00064
K1 0.00088 -0.00021 -0.00011
K2 -0.00003 0.00000 -0.00024
K3 -0.00043 0.00006 -0.00026
K4 -0.00374 0.00099 0.00015
K5 -0.00048 0.00006 -0.00045
K6 -0.00002 0.00000 -0.00022
K7 0.00079 -0.00022 0.00019
K8 0.06932 -0.02343 0.00063
K9 -0.00039 0.00006 0.00051
K10 -0.00026 0.00000 -0.00010
K11 -0.00043 0.00005 0.00056
K12 -0.00389 0.00100 0.00018
V1 0.00038 0.00000 -0.00031
V2 -0.00091 0.00000 0.00207
V3 0.00041 0.00001 -0.00068
Nb1 -0.00183 0.00002 -0.00079
Nb2 -0.01928 -0.00219 0.02043
Nb3 0.01977 0.01079 0.00325
Sb1 -0.00061 0.00001 -0.00151
Sb2 -0.01747 -0.00179 -0.01428
Sb3 -0.01603 -0.00168 -0.01246
Ta1 -0.01760 -0.00209 0.02084
Ta2 -0.00124 -0.00004 0.00230
Ta3 0.01925 0.01068 0.00063

K8 moved by 0.01424 -0.00472 0.00000; energy -110767.628265
O1 -0.00057 -0.00017 -0.00101
O2 0.00052 -0.00017 0.00028
O3 0.00056 0.00015 0.00028
O4 0.00039 0.00000 0.00098
O5 0.00033 -0.00039 0.00023
O6 0.00035 0.00041 0.00022
O7 0.00152 0.00026 -0.00086
O8 -0.00404 0.00245 -0.00065
O9 -0.00358 -0.00246 -0.00065
O10 0.00184 -0.00069 -0.00011
O11 -0.00420 0.00247 -0.00034
O12 -0.00367 -0.00254 -0.00034
O13 -0.00034 -0.00014 0.00188
O14 0.00009 -0.00009 0.00019
O15 0.00006 0.00006 0.00020
O16 0.00033 -0.00001 0.00023
O17 -0.00018 -0.00004 0.00023
O18 -0.00020 0.00002 0.00025
O19 -0.00025 -0.00014 0.00162
O20 0.00570 -0.00248 -0.00072
O21 0.00617 0.00133 -0.00008
O22 0.00275 -0.00069 -0.00059
O23 0.00621 -0.00344 0.00011
O24 0.00568 0.00168 -0.00034
O25 0.00175 0.00028 0.00028
O26 0.00071 -0.00046 0.00034
O27 0.00072 0.00050 0.00034
O28 -0.00011 0.00000 0.00021
O29 -0.00007 -0.00042 0.00019
O30 -0.00007 0.00042 0.00021
O31 -0.00040 -0.00014 -0.00117
O32 0.00581 -0.00321 0.00005
O33 0.00555 0.00204 -0.00020
O34 0.00565 -0.00141 -0.00227
O35 0.00555 -0.00252 -0.00040
O36 0.00574 0.00154 0.00001
K1 -0.00103 0.00021 -0.00007
K2 0.00009 0.00000 -0.00041
K3 0.00034 -0.00007 0.00056
K4 0.00381 -0.00104 0.00060
K5 0.00039 -0.00006 0.00031
K6 -0.00017 0.00000 -0.00032
K7 -0.00097 0.00022 -0.00002
K8 -0.06947 0.02343 0.00028
K9 0.00023 -0.00006 -0.00045
K10 -0.00022 0.00000 -0.00028
K11 0.00014 -0.00005 -0.00023
K12 0.00372 -0.00096 0.00053
V1 -0.00026 0.00000 -0.00094
V2 -0.00051 0.00000 -0.00111
V3 0.00052 -0.00001 -0.00004
Nb1 -0.00084 0.00006 -0.00030
Nb2 0.01641 0.00233 -0.01595
Nb3 -0.02148 -0.01071 0.00344
Sb1 -0.00153 0.00000 -0.00203
Sb2 0.01533 0.00175 0.01566
Sb3 0.01513 0.00174 0.01753
Ta1 0.01658 0.00196 -0.01538
Ta2 -0.00058 -0.00003 -0.00159
Ta3 -0.02191 -0.01075 0.00161

K8 moved by 0.00000 0.00000 -0.01500; energy -110767.628237
O1 0.00112 0.00000 0.00482
O2 0.00058 -0.00011 0.00188
O3 0.00060 0.00009 0.00188
O4 0.00067 0.00000 0.00493
O5 -0.00019 -0.00012 0.00122
O6 -0.00019 0.00013 0.00122
O7 -0.00036 0.00000 0.00406
O8 -0.00051 0.00069 -0.00187
O9 -0.00053 -0.00066 -0.00187
O10 0.00006 -0.00001 -0.01279
O11 -0.00042 0.00061 -0.00142
O12 -0.00041 -0.00064 -0.00142
O13 -0.00054 0.00000 0.00265
O14 0.00064 -0.00048 0.00140
O15 0.00064 0.00049 0.00140
O16 0.00048 0.00000 0.00496
O17 0.00026 -0.00045 0.00106
O18 0.00026 0.00045 0.00106
O19 -0.00095 0.00000 0.00157
O20 0.00032 -0.00112 -0.00480
O21 0.00035 0.00109 -0.00480
O22 0.00000 0.00000 -0.01375
O23 -0.00083 0.00138 -0.00396
O24 -0.00083 -0.00138 -0.00396
O25 0.00005 0.00000 0.00397
O26 0.00024 -0.00026 0.00181
O27 0.00022 0.00029 0.00181
O28 0.00033 0.00001 0.00485
O29 0.00016 -0.00048 0.00121
O30 0.00016 0.00048 0.00121
O31 0.00061 0.00000 0.00375
O32 -0.00073 0.00084 -0.00370
O33 -0.00074 -0.00086 -0.00370
O34 -0.00011 0.00000 -0.02380
O35 0.00047 -0.00147 -0.00454
O36 0.00045 0.00150 -0.00454
K1 -0.00004 0.00000 -0.00469
K2 -0.00005 0.00000 -0.00122
K3 -0.00061 0.00000 -0.00073
K4 -0.00003 0.00000 0.00354
K5 -0.00060 0.00000 -0.00109
K6 -0.00006 0.00000 -0.00131
K7 0.00008 0.00000 -0.00440
K8 0.00010 0.00000 0.07673
K9 0.00039 0.00000 -0.00098
K10 -0.00016 0.00000 -0.00110
K11 0.00032 0.00000 -0.00065
K12 0.00002 0.00000 0.00353
V1 0.00017 0.00000 -0.00714
V2 -0.00048 0.00000 -0.00496
V3 -0.00006 0.00000 -0.00601
Nb1 -0.00171 0.00004 -0.00799
Nb2 0.01772 0.00004 0.00288
Nb3 -0.00019 0.00004 0.00163
Sb1 -0.00098 0.00000 -0.00830
Sb2 -0.01645 0.00001 0.00065
Sb3 -0.01596 0.00000 0.00282
Ta1 0.01777 -0.00003 0.00346
Ta2 -0.00053 -0.00004 -0.00670
Ta3 0.00002 -0.00004 0.00025

K8 moved by 0.00000 0.00000 0.01500; energy -110767.628250
O1 -0.00067 0.00000 -0.00492
O2 0.00023 -0.00010 -0.00139
O3 0.00025 0.00008 -0.00139
O4 -0.00015 0.00000 -0.00361
O5 0.00047 -0.00042 -0.00095
O6 0.00047 0.00043 -0.00094
O7 0.00061 0.00000 -0.00604
O8 0.00101 -0.00086 0.00074
O9 0.00099 0.00089 0.00073
O10 0.00030 -0.00001 0.01065
O11 0.00118 -0.00096 0.00088
O12 0.00120 0.00093 0.00088
O13 0.00099 0.00000 -0.00463
O14 0.00048 -0.00033 -0.00134
O15 0.00048 0.00034 -0.00134
O16 0.00008 0.00000 -0.00562
O17 -0.00002 -0.00010 -0.00088
O18 -0.00002 0.00010 -0.00088
O19 0.00143 0.00000 -0.00370
O20 0.00053 0.00106 0.00375
O21 0.00056 -0.00109 0.00375
O22 0.00039 0.00000 0.01047
O23 0.00235 -0.00211 0.00319
O24 0.00235 0.00211 0.00319
O25 0.00034 0.00000 -0.00339
O26 0.00072 -0.00035 -0.00150
O27 0.00070 0.00038 -0.00150
O28 -0.00034 0.00001 -0.00542
O29 -0.00055 -0.00012 -0.00085
O30 -0.00055 0.00011 -0.00084
O31 -0.00024 0.00000 -0.00425
O32 0.00107 -0.00134 0.00318
O33 0.00107 0.00133 0.00318
O34 0.00046 0.00000 0.01964
O35 0.00034 0.00074 0.00383
O36 0.00032 -0.00071 0.00383
K1 -0.00011 0.00000 0.00441
K2 0.00011 0.00000 0.00056
K3 0.00053 0.00000 0.00103
K4 0.00005 0.00000 -0.00279
K5 0.00050 0.00000 0.00096
K6 -0.00013 0.00000 0.00077
K7 -0.00026 0.00000 0.00468
K8 -0.00026 0.00000 -0.07582
K9 -0.00055 0.00000 0.00105
K10 -0.00032 0.00000 0.00072
K11 -0.00061 0.00000 0.00098
K12 -0.00014 0.00000 -0.00281
V1 -0.00005 0.00000 0.00588
V2 -0.00094 0.00000 0.00591
V3 0.00100 0.00000 0.00529
Nb1 -0.00097 0.00004 0.00690
Nb2 -0.02059 0.00004 0.00196
Nb3 -0.00154 0.00004 0.00513
Sb1 -0.00116 0.00000 0.00475
Sb2 0.01431 0.00001 0.00104
Sb3 0.01504 0.00000 0.00195
Ta1 -0.01878 -0.00003 0.00164
Ta2 -0.00129 -0.00004 0.00742
Ta3 -0.00267 -0.00004 0.00193

K9 moved by -0.01424 0.00472 0.00000; energy -110767.628268
O1 -0.00147 0.00068 -0.00119
O2 0.00492 -0.00273 0.00037
O3 0.00444 0.00273 0.00037
O4 0.00094 0.00015 0.00174
O5 0.00048 -0.00053 0.00006
O6 0.00051 0.00055 0.00006
O7 0.00012 0.00000 -0.00148
O8 0.00012 -0.00001 -0.00063
O9 0.00009 0.00004 -0.00063
O10 0.00086 0.00015 -0.00023
O11 -0.00498 0.00214 -0.00025
O12 -0.00532 -0.00126 -0.00074
O13 -0.00524 0.00141 -0.00095
O14 -0.00488 0.00252 -0.00031
O15 -0.00428 -0.00081 0.00003
O16 0.00085 0.00013 -0.00316
O17 -0.00008 -0.00010 -0.00008
O18 -0.00009 0.00009 -0.00008
O19 0.00044 0.00000 -0.00171
O20 0.00013 -0.00001 -0.00085
O21 0.00013 -0.00004 -0.00085
O22 -0.00130 -0.00028 -0.00172
O23 -0.00501 0.00266 -0.00063
O24 -0.00479 -0.00120 -0.00017
O25 -0.00205 0.00070 -0.00041
O26 -0.00462 0.00196 0.00039
O27 -0.00497 -0.00089 -0.00013
O28 -0.00151 -0.00026 -0.00032
O29 -0.00033 -0.00023 0.00014
O30 -0.00033 0.00022 0.00013
O31 0.00010 0.00000 -0.00052
O32 0.00069 -0.00046 -0.00054
O33 0.00071 0.00048 -0.00055
O34 0.00071 0.00015 -0.00491
O35 0.00479 -0.00278 -0.00019
O36 0.00430 0.00285 -0.00019
K1 -0.00388 0.00100 -0.00028
K2 0.00097 -0.00021 -0.00043
K3 0.00005 0.00000 0.00024
K4 0.00092 -0.00022 0.00039
K5 -0.00382 0.00098 -0.00027
K6 -0.00050 0.00006 -0.00064
K7 -0.00011 0.00000 0.00016
K8 -0.00039 0.00006 0.00091
K9 0.06930 -0.02346 -0.00067
K10 -0.00055 0.00006 0.00028
K11 -0.00021 0.00000 0.00025
K12 -0.00046 0.00006 -0.00001
V1 -0.00026 0.00000 -0.00095
V2 -0.00077 0.00001 0.00223
V3 0.00077 -0.00001 -0.00013
Nb1 -0.01905 -0.00218 0.01765
Nb2 0.01937 0.01092 0.00219
Nb3 -0.00115 0.00003 0.00521
Sb1 -0.01711 -0.00174 -0.01692
Sb2 -0.01655 -0.00168 -0.01379
Sb3 -0.00010 0.00001 0.00271
Ta1 -0.00086 -0.00005 0.00245
Ta2 0.01940 0.01053 -0.00008
Ta3 -0.01911 -0.00221 0.01965

K9 moved by 0.01424 -0.00472 0.00000; energy -110767.628265
O1 0.00260 -0.00069 0.00107
O2 -0.00410 0.00250 0.00014
O3 -0.00358 -0.00256 0.00013
O4 -0.00043 -0.00015 -0.00042
O5 -0.00020 -0.00002 0.00022
O6 -0.00022 0.00001 0.00022
O7 0.00013 -0.00001 -0.00052
O8 0.00038 -0.00016 -0.00052
O9 0.00037 0.00020 -0.00051
O10 -0.00052 -0.00017 -0.00194
O11 0.00580 -0.00248 -0.00024
O12 0.00629 0.00140 0.00042
O13 0.00570 -0.00140 -0.00100
O14 0.00608 -0.00336 0.00034
O15 0.00559 0.00153 -0.00016
O16 -0.00027 -0.00014 0.00251
O17 0.00033 -0.00046 0.00026
O18 0.00035 0.00047 0.00026
O19 0.00004 0.00000 -0.00043
O20 0.00055 -0.00026 -0.00049
O21 0.00059 0.00024 -0.00049
O22 0.00172 0.00028 -0.00152
O23 0.00627 -0.00354 0.00016
O24 0.00593 0.00220 -0.00015
O25 0.00175 -0.00068 0.00103
O26 0.00552 -0.00259 -0.00013
O27 0.00572 0.00170 0.00024
O28 0.00150 0.00027 -0.00026
O29 -0.00006 -0.00037 0.00022
O30 -0.00006 0.00037 0.00024
O31 0.00028 0.00000 0.00001
O32 -0.00018 0.00014 -0.00025
O33 -0.00022 -0.00017 -0.00025
O34 -0.00036 -0.00014 0.00073
O35 -0.00383 0.00226 -0.00025
O36 -0.00336 -0.00228 -0.00025
K1 0.00370 -0.00096 0.00008
K2 -0.00091 0.00021 -0.00020
K3 -0.00014 0.00000 0.00006
K4 -0.00087 0.00022 0.00033
K5 0.00375 -0.00103 0.00014
K6 0.00030 -0.00006 0.00010
K7 -0.00007 0.00000 0.00003
K8 0.00024 -0.00006 0.00001
K9 -0.06946 0.02346 0.00070
K10 0.00007 -0.00006 -0.00066
K11 -0.00008 0.00000 0.00007
K12 0.00031 -0.00006 0.00073
V1 0.00038 0.00000 -0.00030
V2 -0.00065 -0.00001 -0.00128
V3 0.00016 0.00000 -0.00059
Nb1 0.01655 0.00232 -0.01905
Nb2 -0.02238 -0.01084 0.00249
Nb3 -0.00058 0.00005 0.00160
Sb1 0.01482 0.00169 0.01310
Sb2 0.01471 0.00174 0.01572
Sb3 -0.00096 0.00000 0.00209
Ta1 0.00001 -0.00002 0.00271
Ta2 -0.02125 -0.01059 0.00090
Ta3 0.01629 0.00208 -0.01720

K9 moved by 0.00000 0.00000 -0.01500; energy -110767.628240
O1 -0.00003 -0.00001 -0.01226
O2 -0.00037 0.00065 -0.00097
O3 -0.00035 -0.00067 -0.00097
O4 0.00151 0.00000 0.00495
O5 0.00014 -0.00026 0.00110
O6 0.00015 0.00026 0.00110
O7 -0.00019 0.00000 0.00430
O8 0.00049 -0.00014 0.00109
O9 0.00047 0.00017 0.00109
O10 0.00105 -0.00001 0.00358
O11 0.00044 -0.00130 -0.00448
O12 0.00046 0.00127 -0.00448
O13 -0.00010 0.00000 -0.02268
O14 -0.00068 0.00137 -0.00377
O15 -0.00068 -0.00137 -0.00377
O16 -0.00015 0.00000 0.00251
O17 -0.00027 -0.00001 0.00113
O18 -0.00027 0.00001 0.00113
O19 0.00003 0.00000 0.00412
O20 0.00003 -0.00002 0.00098
O21 0.00005 -0.00002 0.00098
O22 0.00009 0.00000 0.00239
O23 -0.00055 0.00086 -0.00366
O24 -0.00055 -0.00085 -0.00366
O25 -0.00005 0.00001 -0.01141
O26 0.00040 -0.00134 -0.00404
O27 0.00038 0.00137 -0.00404
O28 0.00027 0.00001 0.00427
O29 0.00001 -0.00033 0.00124
O30 0.00001 0.00033 0.00124
O31 -0.00024 0.00000 0.00394
O32 0.00036 -0.00025 0.00097
O33 0.00035 0.00024 0.00097
O34 -0.00066 0.00000 0.00146
O35 -0.00033 0.00054 -0.00143
O36 -0.00035 -0.00052 -0.00143
K1 0.00006 0.00000 0.00306
K2 -0.00001 0.00000 -0.00481
K3 -0.00002 0.00000 -0.00087
K4 0.00011 0.00000 -0.00421
K5 -0.00012 0.00000 0.00310
K6 -0.00060 0.00000 -0.00109
K7 -0.00017 0.00000 -0.00082
K8 0.00043 0.00000 -0.00056
K9 -0.00081 0.00000 0.07666
K10 0.00019 0.00000 -0.00107
K11 -0.00012 0.00000 -0.00073
K12 -0.00068 0.00000 -0.00065
V1 -0.00020 0.00000 -0.00658
V2 -0.00017 0.00000 -0.00492
V3 0.00056 0.00000 -0.00659
Nb1 0.01778 0.00004 0.00007
Nb2 -0.00064 0.00004 0.00135
Nb3 -0.00054 0.00004 -0.00362
Sb1 -0.01604 0.00000 -0.00165
Sb2 -0.01643 0.00001 0.00125
Sb3 -0.00046 0.00000 -0.00425
Ta1 -0.00105 -0.00003 -0.00473
Ta2 0.00027 -0.00004 -0.00110
Ta3 0.01779 -0.00004 0.00131

K9 moved by 0.00000 0.00000 0.01500; energy -110767.628241
O1 0.00044 0.00000 0.01214
O2 0.00118 -0.00086 0.00145
O3 0.00120 0.00084 0.00145
O4 -0.00098 0.00000 -0.00364
O5 0.00013 -0.00030 -0.00082
O6 0.00014 0.00030 -0.00082
O7 0.00045 0.00000 -0.00630
O8 0.00000 -0.00004 -0.00224
O9 -0.00002 0.00007 -0.00224
O10 -0.00073 -0.00001 -0.00573
O11 0.00049 0.00115 0.00424
O12 0.00051 -0.00119 0.00425
O13 0.00056 0.00000 0.02073
O14 0.00197 -0.00201 0.00355
O15 0.00197 0.00201 0.00355
O16 0.00071 0.00000 -0.00319
O17 0.00052 -0.00054 -0.00095
O18 0.00052 0.00054 -0.00095
O19 0.00045 0.00000 -0.00627
O20 0.00066 -0.00025 -0.00233
O21 0.00068 0.00022 -0.00233
O22 0.00033 0.00000 -0.00562
O23 0.00173 -0.00193 0.00343
O24 0.00172 0.00193 0.00343
O25 0.00046 0.00000 0.01203
O26 0.00039 0.00053 0.00406
O27 0.00037 -0.00050 0.00406
O28 -0.00028 0.00001 -0.00485
O29 -0.00040 -0.00027 -0.00088
O30 -0.00039 0.00026 -0.00087
O31 0.00062 0.00000 -0.00444
O32 0.00014 -0.00007 -0.00175
O33 0.00013 0.00006 -0.00176
O34 0.00102 0.00000 -0.00560
O35 0.00130 -0.00108 0.00102
O36 0.00129 0.00110 0.00102
K1 -0.00018 0.00000 -0.00327
K2 0.00007 0.00000 0.00408
K3 -0.00006 0.00000 0.00117
K4 -0.00006 0.00000 0.00504
K5 0.00001 0.00000 -0.00324
K6 0.00040 0.00000 0.00055
K7 -0.00001 0.00000 0.00101
K8 -0.00058 0.00000 0.00147
K9 0.00063 0.00000 -0.07660
K10 -0.00067 0.00000 0.00070
K11 -0.00017 0.00000 0.00105
K12 0.00054 0.00000 0.00136
V1 0.00031 0.00000 0.00533
V2 -0.00124 0.00000 0.00589
V3 0.00038 0.00000 0.00587
Nb1 -0.02027 0.00004 -0.00111
Nb2 -0.00239 0.00004 0.00339
Nb3 -0.00121 0.00004 0.01042
Sb1 0.01376 0.00000 -0.00186
Sb2 0.01458 0.00001 0.00037
Sb3 -0.00060 0.00000 0.00904
Ta1 0.00021 -0.00003 0.00988
Ta2 -0.00211 -0.00004 0.00186
Ta3 -0.02059 -0.00004 0.00077

K10 moved by -0.01424 0.00472 0.00000; energy -110767.628210
O1 -0.00126 -0.00028 -0.00021
O2 -0.00490 0.00230 0.00024
O3 -0.00510 -0.00147 -0.00019
O4 0.00397 0.00058 0.00044
O5 -0.00346 0.00076 0.00073
O6 -0.00309 0.00310 0.00247
O7 0.00176 0.00008 -0.00670
O8 0.00004 0.00005 -0.00035
O9 0.00003 0.00000 -0.00035
O10 -0.00003 -0.00001 -0.00097
O11 0.00022 -0.00009 -0.00038
O12 0.00022 0.00005 -0.00039
O13 0.00073 0.00015 -0.00348
O14 -0.00557 0.00209 0.00047
O15 -0.00592 -0.00009 0.00176
O16 -0.00515 0.00128 -0.00375
O17 -0.00429 -0.00038 -0.00177
O18 -0.00704 0.00004 -0.00401
O19 -0.00129 -0.00016 0.00142
O20 0.00115 -0.00070 -0.00080
O21 0.00119 0.00069 -0.00081
O22 0.00036 0.00001 -0.00202
O23 0.00110 -0.00074 -0.00034
O24 0.00114 0.00077 -0.00035
O25 0.00087 0.00016 0.00130
O26 0.00453 -0.00256 0.00021
O27 0.00401 0.00263 0.00022
O28 -0.00879 0.00048 0.00216
O29 0.00320 -0.00281 0.00060
O30 0.00322 0.00302 0.00065
O31 0.00030 0.00005 0.00205
O32 -0.00053 0.00047 -0.00058
O33 -0.00058 -0.00052 -0.00058
O34 0.00025 0.00000 -0.00283
O35 0.00031 -0.00015 -0.00020
O36 0.00029 0.00017 -0.00021
K1 -0.00044 0.00006 -0.00050
K2 -0.00361 0.00096 -0.00027
K3 -0.00054 0.00003 -0.00042
K4 -0.00006 0.00000 0.00041
K5 0.00086 -0.00022 -0.00023
K6 -0.00384 0.00093 -0.00034
K7 -0.00059 0.00003 0.00052
K8 -0.00009 0.00000 0.00053
K9 -0.00039 0.00006 0.00044
K10 0.07766 -0.02353 -0.01175
K11 0.00127 -0.00020 0.00039
K12 0.00002 0.00000 0.00038
V1 -0.02157 -0.00323 0.02086
V2 0.01213 0.00946 0.00036
V3 -0.00968 -0.00059 -0.01240
Nb1 0.01942 0.01129 -0.00013
Nb2 -0.00188 0.00003 0.00391
Nb3 -0.00097 0.00005 0.00717
Sb1 -0.01613 -0.00158 -0.01546
Sb2 -0.00058 0.00002 0.00089
Sb3 -0.00139 -0.00001 0.00124
Ta1 0.00091 -0.00002 0.00125
Ta2 -0.02070 -0.00241 0.01900
Ta3 -0.00170 -0.00006 0.00074

K10 moved by 0.01424 -0.00472 0.00000; energy -110767.628206
O1 0.00170 0.00027 0.00013
O2 0.00577 -0.00250 0.00030
O3 0.00614 0.00149 0.00089
O4 -0.00313 -0.00060 0.00087
O5 0.00382 -0.00131 -0.00052
O6 0.00362 -0.00271 -0.00251
O7 -0.00150 -0.00009 0.00472
O8 0.00045 -0.00022 -0.00079
O9 0.00042 0.00024 -0.00080
O10 0.00035 0.00000 -0.00118
O11 0.00053 -0.00026 -0.00015
O12 0.00056 0.00024 -0.00014
O13 -0.00028 -0.00014 0.00151
O14 0.00661 -0.00289 -0.00038
O15 0.00680 0.00105 -0.00145
O16 0.00571 -0.00134 0.00308
O17 0.00453 -0.00019 0.00194
O18 0.00711 0.00069 0.00392
O19 0.00177 0.00015 -0.00358
O20 -0.00046 0.00043 -0.00054
O21 -0.00047 -0.00049 -0.00053
O22 0.00006 0.00000 -0.00124
O23 0.00025 -0.00015 -0.00016
O24 0.00021 0.00013 -0.00015
O25 -0.00048 -0.00015 -0.00070
O26 -0.00358 0.00195 0.00008
O27 -0.00309 -0.00196 0.00007
O28 0.00771 -0.00048 -0.00273
O29 -0.00359 0.00221 -0.00023
O30 -0.00360 -0.00243 -0.00026
O31 0.00007 -0.00005 -0.00254
O32 0.00105 -0.00080 -0.00020
O33 0.00108 0.00083 -0.00021
O34 0.00010 0.00000 -0.00132
O35 0.00067 -0.00039 -0.00022
O36 0.00066 0.00041 -0.00021
K1 0.00029 -0.00006 0.00030
K2 0.00365 -0.00092 -0.00038
K3 0.00046 -0.00003 0.00072
K4 0.00011 0.00000 0.00034
K5 -0.00095 0.00022 0.00007
K6 0.00367 -0.00097 -0.00020
K7 0.00040 -0.00003 -0.00034
K8 -0.00006 0.00000 0.00038
K9 0.00023 -0.00006 -0.00037
K10 -0.07756 0.02350 0.01149
K11 -0.00156 0.00021 -0.00004
K12 -0.00017 0.00000 0.00033
V1 0.02196 0.00331 -0.02254
V2 -0.01354 -0.00938 0.00067
V3 0.01051 0.00056 0.01153
Nb1 -0.02208 -0.01123 -0.00106
Nb2 -0.00115 0.00005 0.00088
Nb3 -0.00077 0.00003 -0.00039
Sb1 0.01414 0.00165 0.01216
Sb2 -0.00142 -0.00001 0.00075
Sb3 0.00033 0.00002 0.00355
Ta1 -0.00176 -0.00005 0.00392
Ta2 0.01866 0.00227 -0.01790
Ta3 -0.00094 -0.00002 0.00139

K10 moved by 0.00000 0.00000 -0.01500; energy -110767.628177
O1 0.00022 0.00000 0.00298
O2 0.00078 -0.00113 -0.00398
O3 0.00080 0.00111 -0.00398
O4 -0.00125 0.00000 -0.01182
O5 0.00014 0.00385 -0.00455
O6 0.00014 -0.00384 -0.00455
O7 -0.00088 0.00000 0.00361
O8 0.00087 -0.00036 0.00072
O9 0.00085 0.00040 0.00072
O10 0.00018 -0.00001 0.00293
O11 0.00019 -0.00018 0.00115
O12 0.00021 0.00015 0.00115
O13 -0.00060 0.00000 0.00201
O14 0.00088 0.00168 -0.00512
O15 0.00088 -0.00168 -0.00512
O16 -0.00062 0.00000 -0.02305
O17 -0.00452 -0.00222 -0.00706
O18 -0.00452 0.00222 -0.00705
O19 0.00023 0.00000 0.00352
O20 -0.00003 0.00016 0.00046
O21 -0.00001 -0.00020 0.00047
O22 0.00021 0.00000 0.00212
O23 0.00062 -0.00040 0.00092
O24 0.00061 0.00040 0.00092
O25 0.00102 0.00000 0.00422
O26 -0.00043 0.00053 -0.00116
O27 -0.00045 -0.00051 -0.00116
O28 -0.00121 0.00001 -0.01221
O29 -0.00092 0.00043 -0.00087
O30 -0.00092 -0.00043 -0.00086
O31 0.00119 0.00000 -0.00018
O32 -0.00010 -0.00008 0.00100
O33 -0.00011 0.00007 0.00099
O34 0.00012 0.00000 0.00321
O35 0.00071 -0.00029 0.00129
O36 0.00070 0.00032 0.00129
K1 -0.00062 0.00000 -0.00094
K2 0.00015 0.00000 0.00242
K3 -0.00049 0.00000 -0.00043
K4 -0.00001 0.00000 -0.00053
K5 -0.00007 0.00000 -0.00466
K6 -0.00012 0.00000 0.00255
K7 0.00049 0.00000 -0.00051
K8 0.00002 0.00000 -0.00045
K9 0.00041 0.00000 -0.00086
K10 -0.01249 0.00000 0.08541
K11 -0.00029 0.00000 -0.00536
K12 -0.00014 0.00000 -0.00066
V1 0.02307 0.00000 -0.00389
V2 0.00363 0.00000 0.00275
V3 -0.00599 0.00000 0.00454
Nb1 -0.00224 0.00004 0.00004
Nb2 -0.00106 0.00004 -0.00321
Nb3 0.00017 0.00004 -0.00358
Sb1 -0.01501 0.00000 0.00027
Sb2 -0.00105 0.00001 -0.00489
Sb3 -0.00098 0.00000 -0.00115
Ta1 -0.00079 -0.00003 -0.00453
Ta2 0.02007 -0.00004 0.00030
Ta3 -0.00167 -0.00004 -0.00557

K10 moved by 0.00000 0.00000 0.01500; energy -110767.628171
O1 0.00022 0.00000 -0.00306
O2 0.00019 0.00111 0.00473
O3 0.00022 -0.00113 0.00472
O4 0.00176 0.00000 0.01312
O5 0.00037 -0.00424 0.00457
O6 0.00038 0.00424 0.00457
O7 0.00113 0.00000 -0.00564
O8 -0.00037 0.00020 -0.00187
O9 -0.00039 -0.00016 -0.00187
O10 0.00014 -0.00001 -0.00509
O11 0.00057 -0.00017 -0.00168
O12 0.00059 0.00013 -0.00168
O13 0.00106 0.00000 -0.00395
O14 0.00000 -0.00273 0.00552
O15 0.00000 0.00274 0.00552
O16 0.00117 0.00000 0.02240
O17 0.00452 0.00135 0.00690
O18 0.00452 -0.00135 0.00690
O19 0.00026 0.00000 -0.00570
O20 0.00071 -0.00044 -0.00182
O21 0.00073 0.00040 -0.00181
O22 0.00022 0.00000 -0.00538
O23 0.00073 -0.00050 -0.00142
O24 0.00073 0.00050 -0.00142
O25 -0.00065 0.00000 -0.00362
O26 0.00139 -0.00115 0.00147
O27 0.00137 0.00118 0.00147
O28 0.00125 0.00001 0.01164
O29 0.00052 -0.00103 0.00121
O30 0.00052 0.00102 0.00122
O31 -0.00080 0.00000 -0.00034
O32 0.00060 -0.00025 -0.00178
O33 0.00059 0.00024 -0.00178
O34 0.00023 0.00000 -0.00737
O35 0.00026 -0.00024 -0.00171
O36 0.00024 0.00027 -0.00171
K1 0.00047 0.00000 0.00073
K2 -0.00006 0.00000 -0.00308
K3 0.00040 0.00000 0.00074
K4 0.00006 0.00000 0.00127
K5 -0.00002 0.00000 0.00461
K6 -0.00010 0.00000 -0.00310
K7 -0.00067 0.00000 0.00070
K8 -0.00017 0.00000 0.00137
K9 -0.00057 0.00000 0.00092
K10 0.01200 0.00000 -0.08572
K11 0.00000 0.00000 0.00558
K12 -0.00001 0.00000 0.00137
V1 -0.02266 0.00000 0.00263
V2 -0.00509 0.00000 -0.00174
V3 0.00687 0.00000 -0.00519
Nb1 -0.00041 0.00004 -0.00119
Nb2 -0.00198 0.00004 0.00800
Nb3 -0.00189 0.00004 0.01040
Sb1 0.01300 0.00000 -0.00385
Sb2 -0.00095 0.00001 0.00655
Sb3 -0.00009 0.00000 0.00596
Ta1 -0.00006 -0.00003 0.00969
Ta2 -0.02209 -0.00004 0.00037
Ta3 -0.00095 -0.00004 0.00772

K11 moved by -0.01424 0.00472 0.00000; energy -110767.628194
O1 0.00005 -0.00001 -0.00041
O2 -0.00034 0.00049 0.00042
O3 -0.00036 -0.00055 0.00042
O4 0.00194 0.00013 0.00533
O5 -0.00349 0.00089 -0.00061
O6 -0.00313 0.00301 -0.00239
O7 0.00293 0.00052 -0.00204
O8 -0.00513 0.00153 -0.00106
O9 -0.00601 0.00014 -0.00240
O10 -0.00135 -0.00027 -0.00050
O11 0.00032 -0.00016 -0.00023
O12 0.00033 0.00013 -0.00023
O13 0.00038 0.00001 -0.00131
O14 0.00045 -0.00038 -0.00024
O15 0.00047 0.00040 -0.00025
O16 -0.00126 -0.00015 -0.00328
O17 -0.00436 -0.00017 0.00176
O18 -0.00708 -0.00016 0.00394
O19 -0.00532 0.00129 0.00225
O20 0.00481 -0.00264 -0.00050
O21 0.00431 0.00262 -0.00053
O22 0.00101 0.00018 -0.00048
O23 0.00114 -0.00077 -0.00035
O24 0.00117 0.00080 -0.00035
O25 0.00023 0.00001 -0.00002
O26 0.00127 -0.00091 0.00029
O27 0.00126 0.00094 0.00029
O28 0.00011 0.00007 -0.00305
O29 0.00333 -0.00284 -0.00042
O30 0.00335 0.00306 -0.00044
O31 -0.01105 0.00050 -0.00329
O32 -0.00505 0.00263 -0.00051
O33 -0.00427 -0.00090 -0.00017
O34 0.00075 0.00014 -0.00485
O35 0.00020 -0.00007 -0.00034
O36 0.00016 0.00008 -0.00034
K1 -0.00009 0.00000 -0.00010
K2 -0.00047 0.00003 0.00029
K3 -0.00381 0.00094 -0.00009
K4 -0.00043 0.00007 -0.00004
K5 0.00003 0.00000 -0.00004
K6 -0.00061 0.00003 -0.00071
K7 -0.00373 0.00092 0.00001
K8 -0.00036 0.00005 0.00090
K9 -0.00014 0.00000 0.00006
K10 0.00118 -0.00021 -0.00034
K11 0.07970 -0.02387 0.01038
K12 0.00089 -0.00021 0.00042
V1 -0.02152 -0.00324 -0.02091
V2 0.01241 0.00960 0.00116
V3 -0.01044 -0.00062 0.01255
Nb1 -0.00012 0.00006 0.00125
Nb2 -0.00209 0.00001 0.00177
Nb3 -0.01813 -0.00214 0.01981
Sb1 -0.00112 -0.00001 -0.00429
Sb2 -0.00055 0.00002 0.00076
Sb3 -0.01878 -0.00198 -0.01319
Ta1 0.01987 0.01107 0.00118
Ta2 -0.00188 -0.00005 0.00231
Ta3 -0.00156 -0.00004 0.00279

K11 moved by 0.01424 -0.00472 0.00000; energy -110767.628192
O1 0.00039 0.00000 0.00031
O2 0.00115 -0.00071 0.00007
O3 0.00122 0.00072 0.00006
O4 -0.00142 -0.00013 -0.00403
O5 0.00384 -0.00145 0.00095
O6 0.00366 -0.00262 0.00298
O7 -0.00231 -0.00054 0.00004
O8 0.00557 -0.00172 -0.00012
O9 0.00627 0.00026 0.00100
O10 0.00168 0.00025 -0.00167
O11 0.00044 -0.00019 -0.00031
O12 0.00046 0.00015 -0.00030
O13 0.00008 -0.00001 -0.00066
O14 0.00066 -0.00044 0.00030
O15 0.00064 0.00043 0.00032
O16 0.00183 0.00014 0.00264
O17 0.00460 -0.00040 -0.00157
O18 0.00714 0.00089 -0.00349
O19 0.00578 -0.00135 -0.00439
O20 -0.00412 0.00235 -0.00083
O21 -0.00358 -0.00242 -0.00080
O22 -0.00059 -0.00017 -0.00278
O23 0.00021 -0.00013 -0.00016
O24 0.00017 0.00010 -0.00015
O25 0.00016 0.00000 0.00062
O26 -0.00032 0.00029 0.00001
O27 -0.00034 -0.00027 0.00001
O28 -0.00013 -0.00005 0.00246
O29 -0.00371 0.00225 0.00077
O30 -0.00373 -0.00247 0.00080
O31 0.01021 -0.00053 0.00282
O32 0.00565 -0.00297 -0.00032
O33 0.00497 0.00109 -0.00082
O34 -0.00039 -0.00014 0.00070
O35 0.00078 -0.00047 -0.00008
O36 0.00079 0.00051 -0.00008
K1 -0.00006 0.00000 -0.00010
K2 0.00053 -0.00003 -0.00094
K3 0.00370 -0.00090 0.00038
K4 0.00048 -0.00007 0.00079
K5 -0.00013 0.00000 -0.00009
K6 0.00041 -0.00003 0.00017
K7 0.00358 -0.00097 0.00017
K8 0.00021 -0.00005 0.00001
K9 -0.00002 0.00000 0.00001
K10 -0.00166 0.00020 -0.00007
K11 -0.07945 0.02383 -0.01021
K12 -0.00104 0.00022 0.00032
V1 0.02191 0.00332 0.02009
V2 -0.01382 -0.00951 -0.00027
V3 0.01126 0.00059 -0.01312
Nb1 -0.00255 0.00002 -0.00234
Nb2 -0.00094 0.00007 0.00303
Nb3 0.01654 0.00229 -0.01330
Sb1 -0.00102 0.00002 0.00076
Sb2 -0.00145 -0.00001 0.00091
Sb3 0.01754 0.00192 0.01767
Ta1 -0.02074 -0.01114 0.00408
Ta2 0.00007 -0.00002 -0.00158
Ta3 -0.00107 -0.00003 -0.00065

K11 moved by 0.00000 0.00000 -0.01500; energy -110767.628174
O1 0.00015 0.00000 0.00412
O2 0.00071 -0.00012 0.00169
O3 0.00073 0.00010 0.00168
O4 0.00145 0.00000 0.00375
O5 0.00046 -0.00440 -0.00462
O6 0.00047 0.00441 -0.00462
O7 0.00094 0.00000 -0.01613
O8 -0.00119 -0.00220 -0.00645
O9 -0.00121 0.00223 -0.00645
O10 -0.00011 -0.00001 0.00175
O11 0.00049 -0.00010 0.00121
O12 0.00050 0.00007 0.00121
O13 0.00019 0.00000 0.00391
O14 -0.00020 -0.00001 0.00130
O15 -0.00020 0.00001 0.00130
O16 0.00033 0.00000 0.00473
O17 0.00446 0.00135 -0.00644
O18 0.00446 -0.00134 -0.00644
O19 0.00083 0.00000 -0.02286
O20 -0.00004 0.00031 -0.00203
O21 -0.00002 -0.00035 -0.00202
O22 0.00118 0.00000 0.00257
O23 0.00072 -0.00048 0.00089
O24 0.00072 0.00048 0.00089
O25 0.00027 0.00000 0.00392
O26 0.00067 -0.00044 0.00133
O27 0.00065 0.00047 0.00133
O28 -0.00124 0.00001 0.00063
O29 0.00046 -0.00095 -0.00078
O30 0.00046 0.00095 -0.00077
O31 0.00149 0.00000 -0.01062
O32 -0.00186 0.00204 -0.00430
O33 -0.00187 -0.00205 -0.00430
O34 -0.00058 0.00000 0.00052
O35 0.00035 -0.00033 0.00121
O36 0.00033 0.00035 0.00121
K1 -0.00019 0.00000 -0.00102
K2 0.00045 0.00000 -0.00094
K3 -0.00009 0.00000 0.00294
K4 -0.00054 0.00000 -0.00052
K5 -0.00003 0.00000 -0.00109
K6 -0.00071 0.00000 -0.00089
K7 -0.00016 0.00000 0.00285
K8 0.00034 0.00000 -0.00036
K9 0.00001 0.00000 -0.00086
K10 -0.00002 0.00000 -0.00560
K11 0.01066 0.00000 0.08542
K12 0.00008 0.00000 -0.00422
V1 -0.02266 0.00000 -0.00179
V2 -0.00508 0.00000 0.00166
V3 0.00696 0.00000 0.00359
Nb1 -0.00071 0.00004 -0.00791
Nb2 -0.00186 0.00004 -0.00417
Nb3 0.01751 0.00004 0.00709
Sb1 -0.00193 0.00000 -0.00680
Sb2 -0.00098 0.00001 -0.00493
Sb3 -0.01787 0.00000 0.00158
Ta1 0.00295 -0.00003 0.00255
Ta2 -0.00003 -0.00004 -0.00456
Ta3 -0.00106 -0.00004 -0.00432

K11 moved by 0.00000 0.00000 0.01500; energy -110767.628178
O1 0.00029 0.00000 -0.00421
O2 0.00009 -0.00009 -0.00120
O3 0.00011 0.00007 -0.00120
O4 -0.00093 0.00000 -0.00241
O5 0.00005 0.00402 0.00517
O6 0.00006 -0.00401 0.00517
O7 -0.00071 0.00000 0.01413
O8 0.00147 0.00176 0.00496
O9 0.00145 -0.00173 0.00496
O10 0.00044 -0.00001 -0.00393
O11 0.00027 -0.00025 -0.00173
O12 0.00029 0.00021 -0.00173
O13 0.00028 0.00000 -0.00586
O14 0.00132 -0.00081 -0.00124
O15 0.00132 0.00081 -0.00124
O16 0.00025 0.00000 -0.00536
O17 -0.00446 -0.00222 0.00695
O18 -0.00446 0.00222 0.00695
O19 -0.00038 0.00000 0.02070
O20 0.00072 -0.00058 0.00067
O21 0.00074 0.00054 0.00067
O22 -0.00075 0.00000 -0.00583
O23 0.00063 -0.00042 -0.00140
O24 0.00063 0.00042 -0.00139
O25 0.00012 0.00000 -0.00332
O26 0.00029 -0.00017 -0.00102
O27 0.00027 0.00020 -0.00102
O28 0.00124 0.00001 -0.00117
O29 -0.00086 0.00036 0.00115
O30 -0.00086 -0.00037 0.00115
O31 -0.00105 0.00000 0.01012
O32 0.00253 -0.00221 0.00327
O33 0.00252 0.00220 0.00326
O34 0.00093 0.00000 -0.00469
O35 0.00062 -0.00021 -0.00163
O36 0.00061 0.00023 -0.00163
K1 0.00004 0.00000 0.00082
K2 -0.00039 0.00000 0.00028
K3 0.00003 0.00000 -0.00264
K4 0.00059 0.00000 0.00127
K5 -0.00006 0.00000 0.00095
K6 0.00051 0.00000 0.00034
K7 -0.00004 0.00000 -0.00266
K8 -0.00049 0.00000 0.00127
K9 -0.00017 0.00000 0.00092
K10 -0.00047 0.00000 0.00534
K11 -0.01103 0.00000 -0.08518
K12 -0.00022 0.00000 0.00485
V1 0.02308 0.00000 0.00056
V2 0.00362 0.00000 -0.00076
V3 -0.00607 0.00000 -0.00440
Nb1 -0.00196 0.00004 0.00681
Nb2 -0.00119 0.00004 0.00895
Nb3 -0.01909 0.00004 -0.00025
Sb1 -0.00019 0.00000 0.00324
Sb2 -0.00101 0.00001 0.00658
Sb3 0.01664 0.00000 0.00327
Ta1 -0.00382 -0.00003 0.00267
Ta2 -0.00180 -0.00004 0.00526
Ta3 -0.00157 -0.00004 0.00646

K12 moved by -0.01424 0.00472 0.00000; energy -110767.628269
O1 -0.00157 -0.00025 0.00020
O2 0.00006 0.00015 0.00018
O3 0.00007 -0.00018 0.00018
O4 0.00044 0.00000 0.00123
O5 -0.00010 -0.00006 0.00028
O6 -0.00011 0.00005 0.00029
O7 0.00070 0.00014 0.00189
O8 -0.00480 0.00213 -0.00079
O9 -0.00511 -0.00098 -0.00028
O10 -0.00565 0.00202 -0.00100
O11 -0.00354 0.00116 0.00015
O12 -0.00313 0.00104 -0.00064
O13 0.00109 0.00017 0.00228
O14 0.00023 -0.00018 0.00023
O15 0.00021 0.00017 0.00023
O16 0.00013 -0.00001 -0.00014
O17 0.00001 -0.00022 0.00010
O18 0.00000 0.00022 0.00011
O19 -0.00124 -0.00025 -0.00131
O20 0.00485 -0.00273 -0.00087
O21 0.00439 0.00275 -0.00085
O22 -0.00126 0.00075 -0.00068
O23 0.00659 -0.00417 -0.00015
O24 0.00627 0.00440 -0.00016
O25 0.00113 0.00016 -0.00208
O26 0.00105 -0.00070 0.00022
O27 0.00106 0.00075 0.00022
O28 -0.00002 0.00001 0.00011
O29 0.00015 -0.00056 0.00023
O30 0.00017 0.00057 0.00024
O31 0.00089 0.00016 -0.00145
O32 -0.00500 0.00260 -0.00016
O33 -0.00424 -0.00073 -0.00046
O34 0.00017 0.00070 -0.00169
O35 -0.00325 0.00093 -0.00048
O36 -0.00287 0.00101 0.00010
K1 -0.00052 0.00007 0.00035
K2 0.00000 0.00000 -0.00036
K3 -0.00046 0.00006 0.00055
K4 -0.00390 0.00101 0.00059
K5 0.00111 -0.00019 -0.00012
K6 -0.00016 0.00000 -0.00032
K7 -0.00039 0.00006 -0.00036
K8 -0.00386 0.00096 0.00053
K9 -0.00046 0.00006 -0.00055
K10 -0.00014 0.00000 -0.00025
K11 0.00082 -0.00021 0.00029
K12 0.06898 -0.02370 0.00058
V1 0.00006 0.00001 -0.00230
V2 -0.00041 0.00000 0.00046
V3 0.00013 0.00000 0.00013
Nb1 -0.00037 0.00006 -0.00087
Nb2 -0.02276 -0.00248 -0.01657
Nb3 -0.01867 -0.00229 -0.01417
Sb1 -0.00136 0.00000 -0.00099
Sb2 0.01537 0.00911 0.00078
Sb3 -0.01665 -0.00178 0.01744
Ta1 0.01979 0.01074 0.00313
Ta2 -0.00125 -0.00004 -0.00174
Ta3 -0.02264 -0.00243 0.01852

K12 moved by 0.01424 -0.00472 0.00000; energy -110767.628267
O1 0.00200 0.00025 -0.00029
O2 0.00075 -0.00036 0.00031
O3 0.00078 0.00035 0.00031
O4 0.00008 0.00000 0.00009
O5 0.00038 -0.00049 0.00000
O6 0.00040 0.00051 -0.00001
O7 -0.00045 -0.00015 -0.00390
O8 0.00524 -0.00231 -0.00031
O9 0.00539 0.00136 -0.00066
O10 0.00598 -0.00204 -0.00112
O11 0.00422 -0.00150 -0.00072
O12 0.00370 -0.00064 -0.00010
O13 -0.00064 -0.00016 -0.00422
O14 0.00089 -0.00063 -0.00017
O15 0.00091 0.00065 -0.00017
O16 0.00044 0.00001 -0.00052
O17 0.00024 -0.00033 0.00008
O18 0.00025 0.00033 0.00007
O19 0.00172 0.00025 -0.00083
O20 -0.00416 0.00244 -0.00050
O21 -0.00366 -0.00254 -0.00051
O22 0.00102 -0.00073 -0.00260
O23 -0.00524 0.00327 -0.00034
O24 -0.00493 -0.00350 -0.00032
O25 -0.00073 -0.00016 0.00269
O26 -0.00009 0.00009 0.00009
O27 -0.00015 -0.00008 0.00008
O28 0.00001 0.00000 -0.00068
O29 -0.00054 -0.00004 0.00013
O30 -0.00056 0.00002 0.00013
O31 -0.00053 -0.00016 0.00094
O32 0.00560 -0.00294 -0.00059
O33 0.00494 0.00094 -0.00014
O34 0.00080 -0.00071 -0.00248
O35 0.00430 -0.00147 0.00002
O36 0.00402 -0.00054 -0.00074
K1 0.00037 -0.00007 -0.00055
K2 0.00006 0.00000 -0.00029
K3 0.00037 -0.00006 -0.00025
K4 0.00393 -0.00097 0.00016
K5 -0.00120 0.00019 0.00000
K6 -0.00004 0.00000 -0.00022
K7 0.00021 -0.00006 0.00055
K8 0.00374 -0.00100 0.00039
K9 0.00030 -0.00006 0.00061
K10 -0.00034 0.00000 -0.00013
K11 -0.00111 0.00022 0.00001
K12 -0.06913 0.02369 0.00022
V1 0.00006 -0.00001 0.00105
V2 -0.00101 0.00000 0.00049
V3 0.00080 0.00000 -0.00086
Nb1 -0.00230 0.00002 -0.00022
Nb2 0.01955 0.00250 0.02105
Nb3 0.01710 0.00243 0.02130
Sb1 -0.00078 0.00001 -0.00256
Sb2 -0.01735 -0.00910 0.00099
Sb3 0.01544 0.00174 -0.01237
Ta1 -0.02066 -0.01080 0.00189
Ta2 -0.00057 -0.00003 0.00245
Ta3 0.02019 0.00242 -0.01670

K12 moved by 0.00000 0.00000 -0.01500; energy -110767.628231
O1 0.00024 0.00000 0.00652
O2 0.00011 -0.00002 0.00185
O3 0.00014 0.00000 0.00185
O4 0.00060 0.00000 0.00460
O5 0.00034 -0.00034 0.00117
O6 0.00035 0.00034 0.00117
O7 0.00058 0.00000 0.00211
O8 -0.00012 0.00112 -0.00443
O9 -0.00014 -0.00109 -0.00443
O10 0.00048 -0.00001 -0.01854
O11 0.00091 -0.00196 -0.00454
O12 0.00093 0.00193 -0.00454
O13 0.00112 0.00000 0.00282
O14 0.00088 -0.00054 0.00160
O15 0.00087 0.00054 0.00160
O16 0.00058 0.00000 0.00576
O17 0.00006 -0.00040 0.00127
O18 0.00006 0.00040 0.00127
O19 -0.00006 0.00000 0.00368
O20 0.00113 -0.00090 -0.00206
O21 0.00115 0.00086 -0.00206
O22 0.00053 0.00000 -0.01416
O23 0.00076 -0.00053 -0.00149
O24 0.00076 0.00054 -0.00149
O25 -0.00069 0.00000 0.00268
O26 0.00052 -0.00036 0.00159
O27 0.00050 0.00039 0.00159
O28 0.00035 0.00001 0.00488
O29 -0.00017 -0.00034 0.00110
O30 -0.00017 0.00034 0.00111
O31 -0.00108 0.00000 0.00407
O32 0.00232 -0.00229 -0.00373
O33 0.00231 0.00228 -0.00373
O34 0.00015 0.00000 -0.01679
O35 0.00014 0.00123 -0.00459
O36 0.00013 -0.00121 -0.00459
K1 0.00037 0.00000 -0.00112
K2 -0.00001 0.00000 -0.00125
K3 0.00045 0.00000 -0.00069
K4 0.00018 0.00000 0.00359
K5 -0.00010 0.00000 -0.00469
K6 -0.00005 0.00000 -0.00119
K7 -0.00052 0.00000 -0.00078
K8 -0.00027 0.00000 0.00363
K9 -0.00047 0.00000 -0.00097
K10 -0.00021 0.00000 -0.00120
K11 -0.00010 0.00000 -0.00433
K12 0.00010 0.00000 0.07755
V1 -0.00029 0.00000 -0.00569
V2 -0.00072 0.00000 -0.00669
V3 0.00055 0.00000 -0.00615
Nb1 -0.00131 0.00004 -0.00961
Nb2 -0.02068 0.00004 0.00280
Nb3 -0.02064 0.00004 0.00505
Sb1 -0.00065 0.00000 -0.00709
Sb2 -0.00127 0.00001 -0.00244
Sb3 0.01479 0.00000 0.00303
Ta1 -0.00205 -0.00003 -0.00127
Ta2 -0.00139 -0.00004 -0.00681
Ta3 0.01770 -0.00004 0.00325

K12 moved by 0.00000 0.00000 0.01500; energy -110767.628242
O1 0.00020 0.00000 -0.00661
O2 0.00069 -0.00019 -0.00136
O3 0.00071 0.00016 -0.00137
O4 -0.00009 0.00000 -0.00328
O5 -0.00007 -0.00021 -0.00089
O6 -0.00006 0.00022 -0.00089
O7 -0.00033 0.00000 -0.00409
O8 0.00044 -0.00149 0.00357
O9 0.00042 0.00153 0.00357
O10 -0.00015 -0.00001 0.01641
O11 -0.00036 0.00143 0.00371
O12 -0.00034 -0.00147 0.00371
O13 -0.00065 0.00000 -0.00479
O14 0.00025 -0.00028 -0.00153
O15 0.00025 0.00029 -0.00153
O16 -0.00002 0.00000 -0.00641
O17 0.00019 -0.00015 -0.00110
O18 0.00019 0.00015 -0.00109
O19 0.00053 0.00000 -0.00581
O20 -0.00045 0.00063 0.00072
O21 -0.00043 -0.00067 0.00073
O22 -0.00009 0.00000 0.01088
O23 0.00059 -0.00036 0.00098
O24 0.00059 0.00036 0.00099
O25 0.00106 0.00000 -0.00210
O26 0.00044 -0.00026 -0.00129
O27 0.00042 0.00029 -0.00129
O28 -0.00036 0.00001 -0.00545
O29 -0.00022 -0.00026 -0.00075
O30 -0.00022 0.00026 -0.00074
O31 0.00146 0.00000 -0.00458
O32 -0.00164 0.00214 0.00322
O33 -0.00164 -0.00215 0.00322
O34 0.00018 0.00000 0.01263
O35 0.00103 -0.00160 0.00388
O36 0.00102 0.00162 0.00388
K1 -0.00052 0.00000 0.00092
K2 0.00007 0.00000 0.00059
K3 -0.00054 0.00000 0.00099
K4 -0.00010 0.00000 -0.00284
K5 0.00001 0.00000 0.00446
K6 -0.00014 0.00000 0.00065
K7 0.00034 0.00000 0.00096
K8 0.00010 0.00000 -0.00271
K9 0.00031 0.00000 0.00104
K10 -0.00027 0.00000 0.00083
K11 -0.00020 0.00000 0.00474
K12 -0.00027 0.00000 -0.07683
V1 0.00041 0.00000 0.00443
V2 -0.00070 0.00000 0.00765
V3 0.00039 0.00000 0.00543
Nb1 -0.00136 0.00004 0.00851
Nb2 0.01747 0.00004 0.00204
Nb3 0.01908 0.00004 0.00173
Sb1 -0.00148 0.00000 0.00355
Sb2 -0.00073 0.00001 0.00416
Sb3 -0.01599 0.00000 0.00174
Ta1 0.00117 -0.00003 0.00636
Ta2 -0.00044 -0.00004 0.00754
Ta3 -0.02015 -0.00004 -0.00108

V1 moved by -0.01424 0.00472 0.00000; energy -110767.624306
O1 0.00036 -0.00002 -0.00257
O2 -0.00597 0.00481 0.00036
O3 -0.00483 -0.00401 0.00024
O4 -0.03934 0.01172 -0.03733
O5 -0.26584 0.25540 -0.00098
O6 -0.15526 -0.09236 -0.00099
O7 -0.04599 0.01372 0.03015
O8 0.00551 -0.00262 0.00037
O9 0.00512 0.00249 0.00004
O10 0.00001 0.00000 0.00140
O11 0.00110 -0.00075 -0.00025
O12 0.00112 0.00071 -0.00024
O13 0.00100 0.00000 0.00207
O14 0.00693 -0.00396 -0.00086
O15 0.00635 0.00364 -0.00055
O16 0.00901 -0.00376 -0.02080
O17 0.01705 -0.01298 -0.00013
O18 0.01912 0.00392 -0.00005
O19 0.00896 -0.00380 0.01780
O20 -0.00162 0.00084 -0.00263
O21 -0.00090 -0.00040 -0.00290
O22 0.00099 -0.00001 -0.00198
O23 0.00051 -0.00030 -0.00018
O24 0.00053 0.00031 -0.00021
O25 -0.00067 0.00002 0.00054
O26 -0.00104 0.00031 0.00161
O27 0.00001 0.00040 0.00217
O28 0.00835 -0.00071 0.02301
O29 0.03019 -0.04442 0.00030
O30 -0.00844 0.01090 0.00029
O31 0.00924 -0.00088 -0.02084
O32 -0.00592 0.00439 -0.00021
O33 -0.00543 -0.00402 0.00016
O34 -0.00151 0.00030 -0.00312
O35 -0.00010 0.00020 -0.00026
O36 -0.00013 -0.00019 -0.00026
K1 0.00032 -0.00001 -0.00017
K2 -0.01083 -0.00060 -0.00661
K3 -0.01031 -0.00060 0.00655
K4 -0.00035 0.00000 0.00062
K5 -0.00013 0.00001 0.00028
K6 0.01320 0.00992 0.00362
K7 0.01280 0.00940 -0.00397
K8 0.00024 0.00000 0.00056
K9 -0.00040 0.00000 -0.00021
K10 -0.02211 -0.00332 0.02167
K11 -0.02196 -0.00332 -0.02170
K12 -0.00007 0.00001 0.00002
V1 0.56937 -0.20706 0.00677
V2 -0.05564 0.02900 0.00182
V3 -0.05280 0.02717 -0.00100
Nb1 -0.00346 0.00017 0.01965
Nb2 -0.00224 0.00003 0.00156
Nb3 0.00971 -0.00054 0.01854
Sb1 0.00240 0.00079 -0.01492
Sb2 -0.00112 -0.00001 0.00101
Sb3 -0.00577 0.00015 0.01376
Ta1 -0.00068 -0.00009 -0.01673
Ta2 -0.00817 0.00002 -0.01544
Ta3 -0.00047 -0.00001 0.00118

V1 moved by 0.01424 -0.00472 0.00000; energy -110767.624439
O1 0.00005 0.00002 0.00250
O2 0.00663 -0.00491 0.00020
O3 0.00559 0.00410 0.00029
O4 0.03924 -0.01136 0.03851
O5 0.24867 -0.23111 0.00105
O6 0.15336 0.08869 0.00121
O7 0.04548 -0.01322 -0.03188
O8 -0.00508 0.00252 -0.00146
O9 -0.00473 -0.00232 -0.00115
O10 0.00029 -0.00001 -0.00357
O11 -0.00036 0.00041 -0.00028
O12 -0.00034 -0.00044 -0.00029
O13 -0.00054 0.00001 -0.00411
O14 -0.00591 0.00325 0.00088
O15 -0.00533 -0.00289 0.00058
O16 -0.00853 0.00369 0.02026
O17 -0.01719 0.01265 0.00031
O18 -0.01917 -0.00376 0.00023
O19 -0.00858 0.00373 -0.02011
O20 0.00241 -0.00118 0.00136
O21 0.00176 0.00069 0.00157
O22 -0.00056 0.00002 -0.00127
O23 0.00086 -0.00061 -0.00032
O24 0.00084 0.00060 -0.00030
O25 0.00107 -0.00001 0.00004
O26 0.00208 -0.00096 -0.00138
O27 0.00107 0.00037 -0.00186
O28 -0.00845 0.00076 -0.02404
O29 -0.03047 0.04419 0.00003
O30 0.00804 -0.01018 0.00008
O31 -0.00897 0.00093 0.02071
O32 0.00634 -0.00466 -0.00059
O33 0.00584 0.00427 -0.00097
O34 0.00187 -0.00029 -0.00120
O35 0.00107 -0.00073 -0.00016
O36 0.00107 0.00077 -0.00016
K1 -0.00049 0.00001 -0.00003
K2 0.01106 0.00063 0.00612
K3 0.01038 0.00062 -0.00642
K4 0.00039 0.00000 0.00012
K5 0.00005 -0.00001 -0.00042
K6 -0.01350 -0.00989 -0.00417
K7 -0.01308 -0.00938 0.00417
K8 -0.00039 0.00000 0.00035
K9 0.00024 0.00000 0.00028
K10 0.02142 0.00322 -0.02173
K11 0.02147 0.00323 0.02171
K12 -0.00007 -0.00001 0.00068
V1 -0.54893 0.18534 -0.00799
V2 0.05505 -0.02840 -0.00088
V3 0.05510 -0.02799 0.00032
Nb1 0.00106 -0.00014 -0.02082
Nb2 -0.00081 0.00005 0.00326
Nb3 -0.01161 0.00067 -0.01140
Sb1 -0.00474 -0.00065 0.01125
Sb2 -0.00086 0.00003 0.00064
Sb3 0.00466 -0.00017 -0.00928
Ta1 0.00002 0.00003 0.02196
Ta2 0.00634 -0.00016 0.01659
Ta3 -0.00218 -0.00006 0.00101

V1 moved by 0.00000 0.00000 -0.01500; energy -110767.625527
O1 -0.00194 0.00000 0.02164
O2 -0.01784 0.01597 0.01610
O3 -0.01782 -0.01599 0.01609
O4 -0.01282 0.00000 -0.08085
O5 -0.00280 0.00324 -0.05789
O6 -0.00280 -0.00323 -0.05789
O7 0.01682 0.00000 -0.06196
O8 0.00267 -0.00264 -0.00087
O9 0.00265 0.00268 -0.00088
O10 0.00347 -0.00001 0.01552
O11 0.00010 0.00010 0.00770
O12 0.00011 -0.00013 0.00770
O13 0.00201 0.00000 0.02826
O14 -0.00050 0.00052 0.00267
O15 -0.00050 -0.00051 0.00267
O16 -0.00552 0.00000 -0.02381
O17 0.00013 -0.00046 -0.00892
O18 0.00013 0.00046 -0.00892
O19 0.00522 0.00000 -0.03245
O20 -0.01901 0.01637 0.01054
O21 -0.01899 -0.01640 0.01054
O22 -0.00323 0.00000 0.02244
O23 -0.00105 0.00102 0.00807
O24 -0.00105 -0.00102 0.00807
O25 0.00006 0.00001 0.02970
O26 0.01852 -0.01628 0.01607
O27 0.01850 0.01631 0.01608
O28 -0.00040 0.00001 -0.02311
O29 0.00128 -0.00181 -0.02399
O30 0.00128 0.00180 -0.02398
O31 0.00121 0.00000 -0.02986
O32 0.02190 -0.01931 0.01075
O33 0.02190 0.01930 0.01075
O34 0.00021 0.00000 0.04566
O35 0.00202 -0.00155 0.00861
O36 0.00200 0.00157 0.00861
K1 -0.00050 0.00000 -0.00743
K2 -0.01347 0.00000 0.00358
K3 0.01284 0.00000 0.00592
K4 0.00157 0.00000 -0.00477
K5 0.00068 0.00000 -0.00609
K6 -0.00063 0.00000 -0.00077
K7 -0.00014 0.00000 0.00304
K8 0.00026 0.00000 -0.00606
K9 -0.00042 0.00000 -0.00592
K10 0.02251 0.00000 -0.00349
K11 -0.02187 0.00000 -0.00097
K12 -0.00184 0.00000 -0.00471
V1 0.00263 0.00000 0.43905
V2 0.00159 0.00000 0.04601
V3 -0.00236 0.00000 0.04443
Nb1 0.02424 0.00004 -0.00698
Nb2 0.00130 0.00004 -0.03708
Nb3 -0.00398 0.00004 -0.15331
Sb1 -0.00074 0.00000 -0.12185
Sb2 -0.00252 0.00001 -0.02887
Sb3 0.02055 0.00000 0.00568
Ta1 -0.03089 -0.00003 0.00912
Ta2 -0.02363 -0.00004 -0.00805
Ta3 -0.00109 -0.00004 -0.04933

V1 moved by 0.00000 0.00000 0.01500; energy -110767.625500
O1 0.00239 -0.00001 -0.02164
O2 0.01870 -0.01622 -0.01565
O3 0.01872 0.01619 -0.01565
O4 0.01673 0.00000 0.09891
O5 0.00564 -0.00600 0.05828
O6 0.00565 0.00600 0.05829
O7 -0.01365 0.00000 0.04445
O8 -0.00222 0.00250 -0.00030
O9 -0.00224 -0.00247 -0.00030
O10 -0.00313 -0.00001 -0.01774
O11 0.00065 -0.00044 -0.00822
O12 0.00067 0.00041 -0.00822
O13 -0.00158 0.00000 -0.03018
O14 0.00155 -0.00129 -0.00256
O15 0.00155 0.00129 -0.00256
O16 0.00593 0.00000 0.02353
O17 -0.00007 0.00005 0.00908
O18 -0.00007 -0.00005 0.00908
O19 -0.00489 0.00000 0.02987
O20 0.01966 -0.01662 -0.01176
O21 0.01969 0.01658 -0.01176
O22 0.00362 0.00000 -0.02565
O23 0.00239 -0.00191 -0.00856
O24 0.00239 0.00191 -0.00856
O25 0.00034 0.00000 -0.02913
O26 -0.01752 0.01562 -0.01579
O27 -0.01754 -0.01559 -0.01579
O28 0.00032 0.00001 0.02250
O29 -0.00234 0.00201 0.02438
O30 -0.00233 -0.00201 0.02438
O31 -0.00091 0.00000 0.02931
O32 -0.02130 0.01891 -0.01143
O33 -0.02131 -0.01893 -0.01144
O34 0.00019 0.00000 -0.04983
O35 -0.00103 0.00100 -0.00902
O36 -0.00104 -0.00098 -0.00902
K1 0.00034 0.00000 0.00723
K2 0.01370 0.00000 -0.00424
K3 -0.01273 0.00000 -0.00559
K4 -0.00151 0.00000 0.00550
K5 -0.00078 0.00000 0.00594
K6 0.00032 0.00000 0.00013
K7 -0.00015 0.00000 -0.00273
K8 -0.00041 0.00000 0.00696
K9 0.00027 0.00000 0.00598
K10 -0.02321 0.00000 0.00303
K11 0.02132 0.00000 0.00138
K12 0.00169 0.00000 0.00542
V1 -0.01289 0.00000 -0.44190
V2 -0.00216 0.00000 -0.04500
V3 0.00372 0.00000 -0.04506
Nb1 -0.02701 0.00004 0.00548
Nb2 -0.00431 0.00004 0.04181
Nb3 0.00208 0.00004 0.15847
Sb1 -0.00135 0.00000 0.11972
Sb2 0.00051 0.00001 0.03049
Sb3 -0.02142 0.00000 -0.00091
Ta1 0.02995 -0.00003 -0.00358
Ta2 0.02200 -0.00004 0.00874
Ta3 -0.00154 -0.00004 0.05142

V2 moved by -0.01424 0.00472 0.00000; energy -110767.624197
O1 -0.00115 0.00021 -0.00019
O2 -0.00180 0.00108 0.00184
O3 -0.00108 -0.00062 0.00213
O4 0.00939 -0.00096 0.02104
O5 0.03011 -0.04498 0.00002
O6 -0.00948 0.01018 -0.00010
O7 0.00818 -0.00074 -0.02467
O8 -0.00504 0.00379 0.00017
O9 -0.00469 -0.00349 0.00046
O10 -0.00110 0.00019 -0.00178
O11 0.00001 0.00012 -0.00046
O12 0.00009 -0.00011 -0.00045
O13 0.00014 0.00000 -0.00440
O14 -0.00516 0.00378 -0.00049
O15 -0.00467 -0.00339 -0.00082
O16 -0.04534 0.01339 -0.03212
O17 -0.27502 0.26539 0.00073
O18 -0.15963 -0.09686 0.00061
O19 -0.04609 0.01362 0.03251
O20 0.00638 -0.00337 0.00077
O21 0.00585 0.00303 0.00055
O22 0.00026 0.00003 -0.00194
O23 0.00107 -0.00073 -0.00049
O24 0.00109 0.00076 -0.00049
O25 0.00085 0.00000 0.00003
O26 0.00567 -0.00279 -0.00088
O27 0.00529 0.00266 -0.00058
O28 0.00866 -0.00368 -0.01848
O29 0.01681 -0.01295 -0.00036
O30 0.01873 0.00430 -0.00019
O31 0.00816 -0.00349 0.01424
O32 -0.00150 0.00066 -0.00184
O33 -0.00078 -0.00017 -0.00213
O34 0.00078 0.00001 -0.00503
O35 0.00027 -0.00006 -0.00038
O36 0.00033 0.00014 -0.00039
K1 -0.00040 0.00000 -0.00019
K2 -0.02190 -0.00327 0.02126
K3 -0.02166 -0.00324 -0.02136
K4 -0.00010 0.00001 0.00003
K5 0.00027 0.00000 0.00002
K6 -0.01036 -0.00062 -0.00672
K7 -0.01043 -0.00061 0.00635
K8 -0.00028 0.00000 0.00067
K9 -0.00013 0.00001 0.00054
K10 0.01254 0.00943 0.00395
K11 0.01292 0.00957 -0.00396
K12 0.00023 0.00000 0.00035
V1 -0.05459 0.02827 0.00112
V2 0.58432 -0.21105 -0.00361
V3 -0.05220 0.02732 0.00103
Nb1 0.00867 -0.00051 -0.01261
Nb2 -0.00162 0.00000 0.00394
Nb3 -0.00696 0.00008 0.01849
Sb1 -0.00593 0.00015 -0.01261
Sb2 -0.00101 0.00012 0.00122
Sb3 -0.00224 -0.00005 -0.01230
Ta1 0.00852 -0.00041 0.01553
Ta2 -0.00171 -0.00004 0.01993
Ta3 -0.00155 -0.00010 0.00253

V2 moved by 0.01424 -0.00472 0.00000; energy -110767.624310
O1 0.00159 -0.00021 0.00027
O2 0.00272 -0.00137 -0.00143
O3 0.00208 0.00088 -0.00166
O4 -0.00898 0.00101 -0.02011
O5 -0.02967 0.04475 0.00028
O6 0.00973 -0.00947 0.00040
O7 -0.00803 0.00077 0.02316
O8 0.00546 -0.00392 -0.00133
O9 0.00508 0.00368 -0.00162
O10 0.00144 -0.00020 -0.00054
O11 0.00071 -0.00043 -0.00007
O12 0.00067 0.00036 -0.00008
O13 0.00029 0.00001 0.00244
O14 0.00618 -0.00454 0.00055
O15 0.00569 0.00415 0.00089
O16 0.04519 -0.01290 0.03136
O17 0.25738 -0.24056 -0.00041
O18 0.15761 0.09310 -0.00040
O19 0.04586 -0.01313 -0.03456
O20 -0.00576 0.00315 -0.00206
O21 -0.00517 -0.00287 -0.00185
O22 0.00014 -0.00003 -0.00128
O23 0.00027 -0.00016 0.00000
O24 0.00025 0.00014 0.00000
O25 -0.00046 0.00001 0.00056
O26 -0.00477 0.00225 0.00113
O27 -0.00444 -0.00205 0.00084
O28 -0.00876 0.00361 0.01803
O29 -0.01757 0.01256 0.00072
O30 -0.01941 -0.00408 0.00057
O31 -0.00786 0.00341 -0.01487
O32 0.00212 -0.00105 0.00112
O33 0.00143 0.00058 0.00134
O34 -0.00041 -0.00001 0.00097
O35 0.00074 -0.00051 -0.00003
O36 0.00065 0.00048 -0.00003
K1 0.00024 0.00001 0.00000
K2 0.02177 0.00318 -0.02161
K3 0.02138 0.00314 0.02136
K4 0.00016 -0.00001 0.00071
K5 -0.00037 0.00000 -0.00016
K6 0.01031 0.00065 0.00635
K7 0.01040 0.00063 -0.00633
K8 0.00012 0.00000 0.00023
K9 -0.00002 -0.00001 -0.00047
K10 -0.01313 -0.00941 -0.00433
K11 -0.01331 -0.00954 0.00430
K12 -0.00038 0.00000 0.00036
V1 0.05612 -0.02912 -0.00244
V2 -0.56494 0.18891 0.00442
V3 0.05391 -0.02670 -0.00174
Nb1 -0.01149 0.00064 0.01117
Nb2 -0.00136 0.00008 0.00083
Nb3 0.00513 -0.00004 -0.01212
Sb1 0.00373 -0.00016 0.00939
Sb2 -0.00100 -0.00011 0.00042
Sb3 0.00131 0.00007 0.01710
Ta1 -0.00956 0.00040 -0.01002
Ta2 0.00009 -0.00002 -0.01925
Ta3 -0.00111 0.00003 -0.00045

V2 moved by 0.00000 0.00000 -0.01500; energy -110767.625810
O1 0.00003 0.00000 0.04008
O2 0.02013 -0.01699 0.01134
O3 0.02015 0.01696 0.01133
O4 -0.00059 0.00000 -0.02772
O5 -0.00102 0.00106 -0.02309
O6 -0.00102 -0.00105 -0.02309
O7 -0.00002 0.00000 -0.02890
O8 0.01870 -0.01646 0.01186
O9 0.01868 0.01649 0.01186
O10 -0.00080 -0.00001 0.03957
O11 0.00022 -0.00006 0.01008
O12 0.00024 0.00003 0.01008
O13 -0.00309 0.00000 0.02669
O14 -0.02238 0.01986 0.01136
O15 -0.02238 -0.01985 0.01136
O16 -0.01249 0.00000 -0.03045
O17 0.00349 -0.00350 -0.05320
O18 0.00349 0.00350 -0.05320
O19 0.01524 0.00000 -0.05601
O20 -0.00125 0.00182 0.00056
O21 -0.00123 -0.00186 0.00056
O22 0.00311 0.00000 0.02437
O23 0.00031 -0.00006 0.00766
O24 0.00031 0.00006 0.00766
O25 0.00334 0.00001 0.02545
O26 -0.00147 0.00186 0.00081
O27 -0.00149 -0.00183 0.00081
O28 -0.00617 0.00001 -0.02869
O29 -0.00048 0.00001 -0.00845
O30 -0.00048 -0.00001 -0.00844
O31 0.00670 0.00000 -0.02618
O32 -0.02301 0.02016 0.01235
O33 -0.02302 -0.02017 0.01234
O34 -0.00272 0.00000 0.02616
O35 0.00087 -0.00063 0.01024
O36 0.00085 0.00066 0.01024
K1 -0.00216 0.00000 -0.00570
K2 0.02128 0.00000 -0.00198
K3 -0.02185 0.00000 -0.00165
K4 -0.00179 0.00000 -0.00539
K5 0.00010 0.00000 -0.00718
K6 -0.01273 0.00000 0.00514
K7 0.01292 0.00000 0.00439
K8 0.00161 0.00000 -0.00498
K9 0.00177 0.00000 -0.00537
K10 -0.00047 0.00000 0.00198
K11 0.00053 0.00000 0.00145
K12 -0.00010 0.00000 -0.00682
V1 0.00165 0.00000 0.04485
V2 -0.00970 0.00000 0.40060
V3 0.00000 0.00000 0.04542
Nb1 0.00293 0.00004 -0.15522
Nb2 -0.00093 0.00004 -0.03830
Nb3 0.02989 0.00004 0.00177
Sb1 -0.02311 0.00000 0.00027
Sb2 -0.00134 0.00001 -0.04515
Sb3 -0.02124 0.00000 0.00031
Ta1 0.00287 -0.00003 -0.15491
Ta2 0.03051 -0.00004 -0.00128
Ta3 -0.00145 -0.00004 -0.03964

V2 moved by 0.00000 0.00000 0.01500; energy -110767.625830
O1 0.00045 0.00000 -0.04018
O2 -0.01937 0.01682 -0.01099
O3 -0.01935 -0.01684 -0.01099
O4 0.00103 0.00000 0.02909
O5 0.00071 -0.00089 0.02337
O6 0.00071 0.00089 0.02337
O7 0.00019 0.00000 0.02690
O8 -0.01812 0.01621 -0.01294
O9 -0.01814 -0.01618 -0.01294
O10 0.00114 -0.00001 -0.04173
O11 0.00053 -0.00029 -0.01062
O12 0.00055 0.00025 -0.01062
O13 0.00357 0.00000 -0.02858
O14 0.02363 -0.02078 -0.01140
O15 0.02363 0.02078 -0.01140
O16 0.01566 0.00000 0.04420
O17 -0.00060 0.00067 0.05330
O18 -0.00060 -0.00066 0.05331
O19 -0.01193 0.00000 0.03854
O20 0.00186 -0.00205 -0.00196
O21 0.00188 0.00202 -0.00196
O22 -0.00267 0.00000 -0.02763
O23 0.00103 -0.00083 -0.00817
O24 0.00102 0.00083 -0.00816
O25 -0.00299 0.00000 -0.02489
O26 0.00237 -0.00243 -0.00046
O27 0.00235 0.00246 -0.00046
O28 0.00599 0.00001 0.02859
O29 -0.00012 -0.00046 0.00882
O30 -0.00012 0.00046 0.00883
O31 -0.00649 0.00000 0.02531
O32 0.02344 -0.02042 -0.01300
O33 0.02343 0.02041 -0.01300
O34 0.00304 0.00000 -0.03036
O35 0.00012 0.00008 -0.01067
O36 0.00010 -0.00006 -0.01067
K1 0.00202 0.00000 0.00551
K2 -0.02146 0.00000 0.00120
K3 0.02155 0.00000 0.00206
K4 0.00184 0.00000 0.00615
K5 -0.00020 0.00000 0.00706
K6 0.01273 0.00000 -0.00572
K7 -0.01290 0.00000 -0.00417
K8 -0.00175 0.00000 0.00589
K9 -0.00193 0.00000 0.00543
K10 -0.00015 0.00000 -0.00251
K11 -0.00097 0.00000 -0.00098
K12 -0.00006 0.00000 0.00752
V1 -0.00120 0.00000 -0.04616
V2 -0.00119 0.00000 -0.39867
V3 0.00182 0.00000 -0.04622
Nb1 -0.00579 0.00004 0.15592
Nb2 -0.00211 0.00004 0.04308
Nb3 -0.03140 0.00004 0.00508
Sb1 0.02120 0.00000 -0.00383
Sb2 -0.00065 0.00001 0.04682
Sb3 0.02008 0.00000 0.00481
Ta1 -0.00382 -0.00003 0.15849
Ta2 -0.03246 -0.00004 0.00155
Ta3 -0.00117 -0.00004 0.04182

V3 moved by -0.01424 0.00472 0.00000; energy -110767.624212
O1 0.00082 0.00000 0.00217
O2 0.00638 -0.00332 -0.00137
O3 0.00585 0.00301 -0.00112
O4 0.00847 -0.00363 -0.01387
O5 0.01724 -0.01295 0.00089
O6 0.01922 0.00425 0.00071
O7 0.00902 -0.00380 0.01903
O8 -0.00121 0.00049 -0.00175
O9 -0.00012 0.00026 -0.00235
O10 0.00087 0.00000 -0.00320
O11 -0.00005 0.00021 -0.00023
O12 -0.00001 -0.00023 -0.00022
O13 -0.00141 0.00031 -0.00039
O14 -0.00104 0.00028 0.00136
O15 -0.00027 0.00027 0.00168
O16 0.00774 -0.00062 0.02209
O17 0.03050 -0.04401 0.00004
O18 -0.00767 0.01097 0.00030
O19 0.00823 -0.00067 -0.02299
O20 -0.00599 0.00474 -0.00058
O21 -0.00484 -0.00395 -0.00046
O22 -0.00064 0.00001 -0.00139
O23 0.00035 -0.00022 -0.00010
O24 0.00034 0.00021 -0.00010
O25 0.00026 0.00002 0.00035
O26 -0.00487 0.00361 -0.00074
O27 -0.00455 -0.00334 -0.00100
O28 -0.04647 0.01392 -0.03320
O29 -0.27385 0.26263 0.00145
O30 -0.15978 -0.09531 0.00131
O31 -0.03995 0.01193 0.03779
O32 0.00637 -0.00353 0.00078
O33 0.00581 0.00320 0.00046
O34 0.00035 -0.00004 0.00128
O35 0.00113 -0.00077 -0.00005
O36 0.00111 0.00079 -0.00006
K1 -0.00018 0.00001 0.00034
K2 0.01300 0.00948 0.00383
K3 0.01311 0.00997 -0.00404
K4 0.00041 -0.00001 0.00030
K5 -0.00026 0.00000 -0.00018
K6 -0.02156 -0.00331 0.02144
K7 -0.02195 -0.00331 -0.02174
K8 -0.00012 0.00001 -0.00005
K9 0.00022 0.00000 0.00012
K10 -0.01026 -0.00056 -0.00621
K11 -0.01092 -0.00059 0.00626
K12 -0.00041 0.00000 0.00043
V1 -0.05348 0.02789 -0.00350
V2 -0.05311 0.02662 -0.00038
V3 0.58086 -0.21136 -0.00589
Nb1 -0.00761 0.00007 -0.01442
Nb2 -0.00061 0.00004 0.00231
Nb3 -0.00285 0.00020 -0.01717
Sb1 -0.00255 -0.00007 0.01325
Sb2 -0.00123 0.00000 0.00057
Sb3 0.00284 0.00082 0.01460
Ta1 -0.00748 -0.00001 0.01679
Ta2 0.00847 -0.00055 -0.01278
Ta3 -0.00166 -0.00004 -0.00037

V3 moved by 0.01424 -0.00472 0.00000; energy -110767.624358
O1 -0.00038 0.00000 -0.00233
O2 -0.00563 0.00316 0.00182
O3 -0.00505 -0.00288 0.00157
O4 -0.00804 0.00355 0.01534
O5 -0.01733 0.01261 -0.00062
O6 -0.01923 -0.00407 -0.00044
O7 -0.00886 0.00372 -0.02116
O8 0.00178 -0.00071 0.00066
O9 0.00074 0.00009 0.00118
O10 -0.00054 0.00000 0.00110
O11 0.00083 -0.00058 -0.00030
O12 0.00083 0.00053 -0.00031
O13 0.00188 -0.00030 -0.00140
O14 0.00226 -0.00115 -0.00135
O15 0.00154 0.00066 -0.00161
O16 -0.00725 0.00065 -0.02320
O17 -0.03016 0.04384 0.00014
O18 0.00789 -0.01031 -0.00012
O19 -0.00784 0.00070 0.02127
O20 0.00652 -0.00490 -0.00085
O21 0.00548 0.00408 -0.00093
O22 0.00108 -0.00001 -0.00187
O23 0.00099 -0.00068 -0.00041
O24 0.00099 0.00068 -0.00040
O25 0.00010 -0.00002 0.00023
O26 0.00575 -0.00418 0.00108
O27 0.00540 0.00397 0.00133
O28 0.04577 -0.01342 0.03244
O29 0.25571 -0.23801 -0.00092
O30 0.15716 0.09160 -0.00089
O31 0.03973 -0.01157 -0.03821
O32 -0.00597 0.00330 -0.00152
O33 -0.00540 -0.00297 -0.00121
O34 -0.00003 0.00005 -0.00549
O35 -0.00017 0.00025 -0.00038
O36 -0.00018 -0.00022 -0.00037
K1 0.00005 -0.00001 -0.00053
K2 -0.01304 -0.00945 -0.00449
K3 -0.01329 -0.00994 0.00435
K4 -0.00037 0.00000 0.00045
K5 0.00016 0.00000 0.00005
K6 0.02116 0.00321 -0.02168
K7 0.02157 0.00321 0.02162
K8 -0.00001 -0.00001 0.00096
K9 -0.00039 0.00000 -0.00006
K10 0.00993 0.00059 0.00600
K11 0.01079 0.00062 -0.00610
K12 0.00026 0.00000 0.00028
V1 0.05439 -0.02727 0.00227
V2 0.05301 -0.02740 0.00136
V3 -0.55929 0.18938 0.00512
Nb1 0.00485 -0.00002 0.01371
Nb2 -0.00245 0.00004 0.00244
Nb3 0.00138 -0.00015 0.02409
Sb1 0.00054 0.00009 -0.01683
Sb2 -0.00077 0.00001 0.00111
Sb3 -0.00408 -0.00069 -0.00964
Ta1 0.00661 -0.00012 -0.01202
Ta2 -0.01047 0.00053 0.01315
Ta3 -0.00095 -0.00004 0.00255

V3 moved by 0.00000 0.00000 -0.01500; energy -110767.625509
O1 0.00327 0.00000 0.01664
O2 0.00222 -0.00220 0.00023
O3 0.00224 0.00218 0.00022
O4 -0.00562 0.00000 -0.02696
O5 0.00017 -0.00032 -0.00858
O6 0.00017 0.00032 -0.00858
O7 0.00574 0.00000 -0.02610
O8 -0.01680 0.01506 0.01467
O9 -0.01682 -0.01503 0.01467
O10 -0.00191 -0.00001 0.01824
O11 0.00147 -0.00104 0.00789
O12 0.00149 0.00101 0.00789
O13 0.00090 0.00000 0.04652
O14 0.02224 -0.01937 0.01205
O15 0.02224 0.01938 0.01205
O16 0.00051 0.00000 -0.03074
O17 -0.00140 0.00129 -0.02466
O18 -0.00140 -0.00129 -0.02466
O19 0.00043 0.00000 -0.02435
O20 0.01877 -0.01629 0.01522
O21 0.01879 0.01625 0.01522
O22 0.00025 0.00000 0.02727
O23 -0.00095 0.00096 0.00763
O24 -0.00096 -0.00096 0.00763
O25 -0.00288 0.00000 0.02265
O26 -0.01692 0.01510 0.01184
O27 -0.01694 -0.01507 0.01184
O28 -0.01238 0.00001 -0.04685
O29 0.00406 -0.00446 -0.05841
O30 0.00406 0.00445 -0.05840
O31 0.01695 0.00000 -0.10081
O32 -0.00010 0.00010 0.00175
O33 -0.00011 -0.00011 0.00174
O34 0.00214 0.00000 0.02601
O35 0.00061 -0.00040 0.00748
O36 0.00060 0.00042 0.00748
K1 0.00119 0.00000 -0.00513
K2 -0.00044 0.00000 0.00168
K3 0.00004 0.00000 0.00000
K4 -0.00016 0.00000 -0.00663
K5 -0.00140 0.00000 -0.00488
K6 0.02121 0.00000 -0.00175
K7 -0.02262 0.00000 -0.00291
K8 -0.00042 0.00000 -0.00519
K9 0.00016 0.00000 -0.00619
K10 -0.01275 0.00000 0.00466
K11 0.01346 0.00000 0.00416
K12 0.00045 0.00000 -0.00543
V1 -0.00023 0.00000 0.04410
V2 0.00096 0.00000 0.04628
V3 -0.01063 0.00000 0.44171
Nb1 -0.03045 0.00004 0.00560
Nb2 -0.00091 0.00004 -0.04567
Nb3 -0.02481 0.00004 -0.00439
Sb1 0.01805 0.00000 0.00028
Sb2 -0.00251 0.00001 -0.02712
Sb3 -0.00257 0.00000 -0.11777
Ta1 0.02314 -0.00003 -0.00020
Ta2 -0.00369 -0.00004 -0.15413
Ta3 0.00081 -0.00004 -0.03683

V3 moved by 0.00000 0.00000 0.01500; energy -110767.625508
O1 -0.00285 0.00000 -0.01673
O2 -0.00148 0.00203 0.00030
O3 -0.00145 -0.00205 0.00030
O4 0.00601 0.00000 0.02864
O5 -0.00008 -0.00009 0.00887
O6 -0.00008 0.00010 0.00887
O7 -0.00565 0.00000 0.02372
O8 0.01733 -0.01527 -0.01580
O9 0.01731 0.01531 -0.01580
O10 0.00222 -0.00001 -0.02044
O11 -0.00071 0.00068 -0.00844
O12 -0.00070 -0.00072 -0.00843
O13 -0.00041 0.00000 -0.04852
O14 -0.02120 0.01861 -0.01213
O15 -0.02120 -0.01861 -0.01213
O16 -0.00002 0.00000 0.03009
O17 0.00099 -0.00105 0.02480
O18 0.00099 0.00106 0.02480
O19 -0.00002 0.00000 0.02223
O20 -0.01803 0.01597 -0.01654
O21 -0.01801 -0.01601 -0.01653
O22 0.00018 0.00000 -0.03051
O23 0.00231 -0.00186 -0.00815
O24 0.00231 0.00187 -0.00815
O25 0.00328 0.00000 -0.02209
O26 0.01798 -0.01579 -0.01162
O27 0.01796 0.01582 -0.01162
O28 0.01531 0.00001 0.06160
O29 -0.00179 0.00158 0.05866
O30 -0.00179 -0.00158 0.05867
O31 -0.01319 0.00000 0.08351
O32 0.00054 -0.00038 -0.00258
O33 0.00053 0.00037 -0.00258
O34 -0.00177 0.00000 -0.03029
O35 0.00036 -0.00013 -0.00792
O36 0.00034 0.00016 -0.00792
K1 -0.00135 0.00000 0.00493
K2 0.00038 0.00000 -0.00246
K3 -0.00024 0.00000 0.00040
K4 0.00020 0.00000 0.00738
K5 0.00132 0.00000 0.00475
K6 -0.02165 0.00000 0.00111
K7 0.02223 0.00000 0.00318
K8 0.00026 0.00000 0.00611
K9 -0.00032 0.00000 0.00627
K10 0.01246 0.00000 -0.00506
K11 -0.01358 0.00000 -0.00383
K12 -0.00059 0.00000 0.00615
V1 0.00116 0.00000 -0.04538
V2 -0.00196 0.00000 -0.04537
V3 0.00104 0.00000 -0.44060
Nb1 0.02800 0.00004 -0.00669
Nb2 -0.00214 0.00004 0.05052
Nb3 0.02298 0.00004 0.01163
Sb1 -0.02030 0.00000 -0.00409
Sb2 0.00053 0.00001 0.02881
Sb3 0.00155 0.00000 0.12115
Ta1 -0.02380 -0.00003 0.00538
Ta2 0.00178 -0.00004 0.15650
Ta3 -0.00345 -0.00004 0.03905

Nb1 moved by -0.01424 0.00472 0.00000; energy -110767.625727
O1 -0.03147 0.00772 0.00243
O2 -0.04024 0.03023 -0.00037
O3 -0.04092 -0.02461 -0.00012
O4 0.01532 -0.00372 -0.03197
O5 -0.00260 0.00158 -0.00263
O6 -0.00251 -0.00163 -0.00241
O7 0.00261 -0.00003 -0.00821
O8 -0.00104 0.00094 -0.00056
O9 -0.00108 -0.00092 -0.00056
O10 -0.00139 0.00003 -0.00153
O11 -0.00447 0.00235 -0.00302
O12 -0.00398 -0.00207 -0.00264
O13 0.01472 -0.00392 -0.04088
O14 -0.03760 0.02055 0.00063
O15 -0.04317 -0.01815 0.00044
O16 -0.03256 0.00842 -0.00353
O17 -0.00501 0.00296 0.00063
O18 -0.00467 -0.00268 0.00081
O19 -0.00077 0.00009 -0.00200
O20 0.00241 -0.00175 -0.00089
O21 0.00238 0.00168 -0.00087
O22 0.00119 -0.00009 -0.00666
O23 0.01166 -0.00735 -0.00071
O24 0.01067 0.00656 -0.00052
O25 0.01907 -0.00441 0.03284
O26 0.05172 -0.02463 -0.00009
O27 0.06623 0.02382 -0.00005
O28 0.01409 -0.00366 0.04196
O29 0.00802 -0.00579 0.00194
O30 0.00731 0.00525 0.00152
O31 -0.00089 -0.00004 0.00559
O32 -0.00073 0.00070 -0.00074
O33 -0.00072 -0.00068 -0.00073
O34 0.00184 -0.00020 0.00217
O35 -0.00225 0.00075 0.00270
O36 -0.00208 -0.00069 0.00251
K1 -0.02042 -0.00237 -0.01770
K2 -0.01688 -0.00217 -0.01723
K3 -0.00012 0.00001 -0.00067
K4 -0.00037 -0.00001 0.00101
K5 0.02045 0.01082 -0.00103
K6 -0.02278 -0.00258 0.01967
K7 -0.00124 -0.00003 0.00062
K8 -0.00057 -0.00002 0.00011
K9 -0.01799 -0.00229 0.01825
K10 0.02051 0.01127 -0.00107
K11 0.00106 0.00002 0.00077
K12 0.00089 0.00002 0.00039
V1 -0.00222 0.00015 0.02359
V2 0.00941 -0.00055 0.00490
V3 -0.00569 0.00003 -0.02817
Nb1 0.40097 -0.10350 -0.00330
Nb2 -0.00996 0.00060 0.03320
Nb3 -0.00238 0.00005 0.00621
Sb1 -0.14389 0.03483 -0.00039
Sb2 0.01120 -0.00063 -0.00147
Sb3 -0.00168 -0.00001 0.00177
Ta1 0.00257 -0.00005 0.00336
Ta2 -0.17673 0.04898 -0.00298
Ta3 -0.01322 0.00085 -0.02431

Nb1 moved by 0.01424 -0.00472 0.00000; energy -110767.625689
O1 0.03195 -0.00775 -0.00439
O2 0.04933 -0.03886 0.00085
O3 0.04264 0.02610 0.00062
O4 -0.01478 0.00378 0.03332
O5 0.00293 -0.00217 0.00292
O6 0.00284 0.00220 0.00270
O7 -0.00236 0.00003 0.00617
O8 0.00152 -0.00110 -0.00060
O9 0.00152 0.00115 -0.00060
O10 0.00172 -0.00005 -0.00068
O11 0.00516 -0.00266 0.00250
O12 0.00472 0.00232 0.00212
O13 -0.01422 0.00383 0.03884
O14 0.03026 -0.01271 -0.00054
O15 0.04323 0.01711 -0.00037
O16 0.03318 -0.00850 0.00454
O17 0.00512 -0.00339 -0.00054
O18 0.00479 0.00312 -0.00067
O19 0.00125 -0.00010 -0.00026
O20 -0.00172 0.00148 -0.00047
O21 -0.00165 -0.00148 -0.00049
O22 -0.00078 0.00009 0.00338
O23 -0.01031 0.00646 0.00015
O24 -0.00933 -0.00567 -0.00003
O25 -0.01868 0.00448 -0.03222
O26 -0.05084 0.02410 0.00041
O27 -0.06517 -0.02311 0.00037
O28 -0.01406 0.00359 -0.04242
O29 -0.00846 0.00524 -0.00153
O30 -0.00773 -0.00469 -0.00111
O31 0.00123 0.00005 -0.00609
O32 0.00125 -0.00102 -0.00006
O33 0.00122 0.00099 -0.00008
O34 -0.00147 0.00020 -0.00638
O35 0.00329 -0.00134 -0.00311
O36 0.00307 0.00131 -0.00293
K1 0.02048 0.00245 0.01780
K2 0.01672 0.00210 0.01626
K3 0.00005 -0.00001 0.00097
K4 0.00042 0.00001 -0.00025
K5 -0.02053 -0.01081 0.00091
K6 0.02284 0.00267 -0.02057
K7 0.00105 0.00002 -0.00044
K8 0.00042 0.00002 0.00082
K9 0.01761 0.00221 -0.01786
K10 -0.02098 -0.01125 0.00066
K11 -0.00136 -0.00002 -0.00043
K12 -0.00104 -0.00002 0.00033
V1 0.00230 -0.00016 -0.02506
V2 -0.01073 0.00060 -0.00338
V3 0.00678 -0.00006 0.02731
Nb1 -0.40356 0.10387 0.00229
Nb2 0.00702 -0.00053 -0.02824
Nb3 0.00063 0.00003 0.00066
Sb1 0.14237 -0.03582 -0.00320
Sb2 -0.01320 0.00064 0.00284
Sb3 0.00063 0.00002 0.00305
Ta1 -0.00343 -0.00002 0.00189
Ta2 0.17436 -0.04805 0.00367
Ta3 0.01050 -0.00092 0.02666

Nb1 moved by 0.00000 0.00000 -0.01500; energy -110767.625495
O1 0.00054 0.00000 -0.07333
O2 0.00402 -0.00344 -0.03955
O3 0.00404 0.00342 -0.03956
O4 -0.00258 0.00000 -0.02634
O5 -0.01509 0.01464 0.00873
O6 -0.01508 -0.01463 0.00873
O7 -0.00233 0.00000 0.02774
O8 0.00288 -0.00244 0.01027
O9 0.00286 0.00247 0.01027
O10 -0.00036 -0.00001 0.03657
O11 -0.01949 0.01702 0.01799
O12 -0.01947 -0.01706 0.01799
O13 -0.00303 0.00000 -0.02678
O14 -0.00352 0.00309 -0.04336
O15 -0.00352 -0.00308 -0.04336
O16 0.00724 0.00000 -0.06950
O17 0.01825 -0.01926 0.01522
O18 0.01825 0.01927 0.01522
O19 -0.00771 0.00000 0.05933
O20 0.00009 0.00044 0.00888
O21 0.00011 -0.00047 0.00888
O22 -0.00184 0.00000 0.02579
O23 0.00071 -0.00043 0.00384
O24 0.00071 0.00044 0.00385
O25 0.00362 0.00000 -0.01506
O26 0.00012 0.00019 -0.01284
O27 0.00010 -0.00016 -0.01284
O28 0.00374 0.00001 -0.03469
O29 -0.00037 0.00121 0.00008
O30 -0.00037 -0.00121 0.00008
O31 0.00381 0.00000 0.01534
O32 -0.00283 0.00241 0.01006
O33 -0.00284 -0.00242 0.01005
O34 0.00223 0.00000 0.03525
O35 0.01970 -0.01701 0.01880
O36 0.01968 0.01703 0.01880
K1 -0.01963 0.00000 0.00054
K2 -0.01726 0.00000 0.00384
K3 -0.00379 0.00000 -0.00635
K4 0.00058 0.00000 -0.00709
K5 0.00056 0.00000 -0.00344
K6 0.01947 0.00000 0.00037
K7 0.00161 0.00000 -0.00433
K8 -0.00032 0.00000 -0.00698
K9 0.01913 0.00000 0.00061
K10 0.00023 0.00000 0.00043
K11 0.00174 0.00000 -0.00720
K12 -0.00042 0.00000 -0.00869
V1 0.02154 0.00000 -0.00679
V2 -0.01308 0.00000 -0.15577
V3 -0.01428 0.00000 0.00584
Nb1 -0.00445 0.00004 0.44363
Nb2 0.02489 0.00004 -0.00836
Nb3 0.00314 0.00004 -0.04470
Sb1 -0.00598 0.00000 0.04270
Sb2 -0.00032 0.00001 -0.13378
Sb3 -0.00364 0.00000 -0.03234
Ta1 -0.00007 -0.00003 -0.06375
Ta2 0.00541 -0.00004 0.06135
Ta3 -0.02731 -0.00004 -0.02029

Nb1 moved by 0.00000 0.00000 0.01500; energy -110767.625479
O1 -0.00008 -0.00001 0.08965
O2 -0.00458 0.00457 0.04010
O3 -0.00455 -0.00459 0.04009
O4 0.00313 0.00000 0.02749
O5 0.01515 -0.01496 -0.00834
O6 0.01515 0.01497 -0.00834
O7 0.00255 0.00000 -0.02978
O8 -0.00238 0.00227 -0.01144
O9 -0.00240 -0.00224 -0.01144
O10 0.00069 -0.00001 -0.03884
O11 0.02025 -0.01736 -0.01860
O12 0.02027 0.01733 -0.01859
O13 0.00342 0.00000 0.02510
O14 0.00584 -0.00511 0.04345
O15 0.00584 0.00511 0.04345
O16 -0.00620 0.00000 0.05168
O17 -0.01819 0.01899 -0.01488
O18 -0.01819 -0.01898 -0.01488
O19 0.00819 0.00000 -0.06165
O20 0.00060 -0.00071 -0.01025
O21 0.00062 0.00067 -0.01025
O22 0.00228 0.00000 -0.02905
O23 0.00062 -0.00045 -0.00431
O24 0.00062 0.00045 -0.00431
O25 -0.00320 0.00000 0.01580
O26 0.00082 -0.00078 0.01315
O27 0.00080 0.00081 0.01315
O28 -0.00382 0.00001 0.03395
O29 -0.00008 -0.00176 0.00027
O30 -0.00007 0.00175 0.00028
O31 -0.00343 0.00000 -0.01594
O32 0.00333 -0.00273 -0.01086
O33 0.00332 0.00272 -0.01086
O34 -0.00191 0.00000 -0.03944
O35 -0.01871 0.01644 -0.01928
O36 -0.01873 -0.01642 -0.01928
K1 0.01972 0.00000 -0.00077
K2 0.01709 0.00000 -0.00450
K3 0.00371 0.00000 0.00667
K4 -0.00054 0.00000 0.00786
K5 -0.00065 0.00000 0.00328
K6 -0.01936 0.00000 -0.00090
K7 -0.00177 0.00000 0.00451
K8 0.00019 0.00000 0.00790
K9 -0.01953 0.00000 -0.00057
K10 -0.00074 0.00000 -0.00080
K11 -0.00204 0.00000 0.00752
K12 0.00027 0.00000 0.00942
V1 -0.02110 0.00000 0.00567
V2 0.01198 0.00000 0.15538
V3 0.01535 0.00000 -0.00645
Nb1 0.00148 0.00004 -0.44448
Nb2 -0.02810 0.00004 0.01296
Nb3 -0.00486 0.00004 0.05157
Sb1 0.00356 0.00000 -0.04628
Sb2 -0.00166 0.00001 0.13711
Sb3 0.00257 0.00000 0.03723
Ta1 -0.00077 -0.00003 0.06902
Ta2 -0.00663 -0.00004 -0.06068
Ta3 0.02487 -0.00004 0.02233

Nb2 moved by -0.01424 0.00472 0.00000; energy -110767.625688
O1 0.01907 -0.00448 -0.03353
O2 0.00980 -0.00545 0.00134
O3 0.00913 0.00497 0.00126
O4 0.00059 -0.00001 0.00049
O5 0.00113 -0.00116 -0.00019
O6 0.00112 0.00115 -0.00016
O7 0.00088 -0.00009 -0.00741
O8 -0.00248 0.00094 0.00225
O9 -0.00233 -0.00088 0.00202
O10 0.01920 -0.00443 0.03155
O11 -0.04411 0.03331 -0.00005
O12 -0.04329 -0.02564 -0.00022
O13 -0.03444 0.00866 -0.00484
O14 -0.00356 0.00194 -0.00242
O15 -0.00339 -0.00182 -0.00230
O16 0.00155 -0.00015 -0.00508
O17 -0.00045 0.00041 -0.00002
O18 -0.00044 -0.00039 -0.00001
O19 0.00206 -0.00018 0.00302
O20 -0.00448 0.00232 -0.00375
O21 -0.00403 -0.00207 -0.00333
O22 -0.03203 0.00781 0.00230
O23 -0.03653 0.01982 -0.00115
O24 -0.04348 -0.01858 -0.00093
O25 0.01432 -0.00379 0.03490
O26 -0.00530 0.00319 0.00311
O27 -0.00509 -0.00299 0.00307
O28 -0.00165 0.00016 -0.00084
O29 -0.00062 -0.00003 -0.00003
O30 -0.00063 0.00003 -0.00002
O31 -0.00106 0.00004 -0.00083
O32 0.01130 -0.00711 -0.00106
O33 0.01029 0.00628 -0.00087
O34 0.01505 -0.00403 -0.04427
O35 0.05278 -0.02526 -0.00081
O36 0.06734 0.02438 -0.00081
K1 -0.01790 -0.00234 -0.01877
K2 0.00074 0.00002 -0.00042
K3 0.00091 0.00002 0.00033
K4 0.02091 0.01098 -0.00035
K5 -0.02070 -0.00241 0.01770
K6 -0.00045 0.00000 -0.00072
K7 -0.00039 -0.00001 0.00081
K8 -0.01803 -0.00230 0.01880
K9 0.02080 0.01088 0.00086
K10 -0.00061 -0.00001 0.00025
K11 -0.00072 -0.00003 -0.00015
K12 -0.02112 -0.00245 -0.01760
V1 -0.00066 -0.00001 0.00204
V2 -0.00083 -0.00004 0.00105
V3 0.00139 0.00000 0.00023
Nb1 -0.00992 0.00062 0.02452
Nb2 0.40627 -0.10455 0.00186
Nb3 -0.00936 0.00064 0.03612
Sb1 -0.00580 0.00004 -0.02459
Sb2 -0.14675 0.03549 0.00145
Sb3 0.01188 -0.00071 0.00057
Ta1 -0.01236 0.00086 -0.02248
Ta2 0.01544 -0.00111 0.00310
Ta3 -0.17894 0.04960 0.00501

Nb2 moved by 0.01424 -0.00472 0.00000; energy -110767.625641
O1 -0.01862 0.00453 0.03339
O2 -0.00898 0.00522 -0.00081
O3 -0.00826 -0.00479 -0.00074
O4 -0.00009 0.00002 0.00082
O5 -0.00086 0.00061 0.00046
O6 -0.00083 -0.00059 0.00044
O7 -0.00064 0.00009 0.00540
O8 0.00304 -0.00116 -0.00337
O9 0.00283 0.00115 -0.00315
O10 -0.01885 0.00447 -0.03364
O11 0.05351 -0.04246 -0.00048
O12 0.04500 0.02732 -0.00032
O13 0.03495 -0.00869 0.00452
O14 0.00479 -0.00285 0.00244
O15 0.00460 0.00271 0.00234
O16 -0.00096 0.00014 0.00440
O17 0.00069 -0.00096 0.00020
O18 0.00069 0.00094 0.00019
O19 -0.00157 0.00018 -0.00518
O20 0.00511 -0.00256 0.00242
O21 0.00471 0.00224 0.00200
O22 0.03251 -0.00784 -0.00745
O23 0.02951 -0.01213 0.00064
O24 0.04381 0.01763 0.00042
O25 -0.01391 0.00372 -0.03428
O26 0.00615 -0.00372 -0.00284
O27 0.00592 0.00360 -0.00278
O28 0.00165 -0.00015 0.00029
O29 0.00023 -0.00057 0.00038
O30 0.00024 0.00057 0.00038
O31 0.00143 -0.00004 0.00030
O32 -0.01081 0.00680 0.00023
O33 -0.00980 -0.00599 0.00004
O34 -0.01466 0.00394 0.04005
O35 -0.05188 0.02480 0.00038
O36 -0.06624 -0.02374 0.00038
K1 0.01753 0.00227 0.01825
K2 -0.00068 -0.00001 -0.00023
K3 -0.00100 -0.00002 -0.00003
K4 -0.02086 -0.01098 0.00111
K5 0.02082 0.00248 -0.01814
K6 0.00026 0.00001 0.00018
K7 0.00021 0.00001 -0.00061
K8 0.01766 0.00222 -0.01757
K9 -0.02095 -0.01087 -0.00081
K10 0.00012 0.00001 -0.00062
K11 0.00042 0.00003 0.00048
K12 0.02118 0.00252 0.01861
V1 0.00078 0.00001 -0.00328
V2 -0.00058 0.00004 -0.00007
V3 -0.00045 -0.00001 -0.00094
Nb1 0.00707 -0.00051 -0.02577
Nb2 -0.40974 0.10529 0.00303
Nb3 0.00772 -0.00056 -0.02919
Sb1 0.00376 -0.00004 0.02089
Sb2 0.14527 -0.03642 0.00020
Sb3 -0.01293 0.00071 0.00391
Ta1 0.01142 -0.00092 0.02780
Ta2 -0.01725 0.00103 -0.00184
Ta3 0.17579 -0.04869 -0.00284

Nb2 moved by 0.00000 0.00000 -0.01500; energy -110767.625423
O1 -0.00316 0.00000 -0.02215
O2 -0.00191 0.00245 0.00206
O3 -0.00188 -0.00247 0.00206
O4 0.00584 0.00000 0.02844
O5 -0.00026 0.00028 0.00685
O6 -0.00025 -0.00028 0.00685
O7 -0.00423 0.00000 0.03307
O8 0.01953 -0.01696 0.01827
O9 0.01951 0.01699 0.01827
O10 0.00350 -0.00001 -0.01550
O11 0.00233 -0.00182 -0.04093
O12 0.00235 0.00179 -0.04093
O13 -0.00083 0.00000 -0.06731
O14 -0.02222 0.01920 0.01536
O15 -0.02222 -0.01920 0.01536
O16 -0.00095 0.00000 0.02920
O17 -0.00079 0.00056 0.00725
O18 -0.00078 -0.00056 0.00725
O19 0.00040 0.00000 0.03186
O20 -0.02007 0.01757 0.01801
O21 -0.02005 -0.01761 0.01801
O22 0.00066 0.00000 -0.07315
O23 -0.00147 0.00138 -0.04310
O24 -0.00147 -0.00138 -0.04310
O25 0.00296 0.00000 -0.02927
O26 0.01956 -0.01676 0.01439
O27 0.01954 0.01679 0.01439
O28 0.00119 0.00001 0.05398
O29 0.00128 -0.00187 0.00733
O30 0.00129 0.00187 0.00733
O31 -0.00348 0.00000 0.03368
O32 0.00127 -0.00097 0.00389
O33 0.00126 0.00096 0.00389
O34 -0.00273 0.00000 -0.02649
O35 0.00012 0.00019 -0.01233
O36 0.00011 -0.00017 -0.01233
K1 -0.01852 0.00000 0.00230
K2 0.00017 0.00000 -0.00727
K3 0.00000 0.00000 -0.00798
K4 0.00081 0.00000 -0.00306
K5 0.01871 0.00000 0.00168
K6 -0.00171 0.00000 -0.00586
K7 0.00023 0.00000 -0.00639
K8 0.01897 0.00000 0.00091
K9 -0.00024 0.00000 -0.00097
K10 0.00136 0.00000 -0.00580
K11 -0.00080 0.00000 -0.00639
K12 -0.01977 0.00000 0.00072
V1 -0.00081 0.00000 -0.04009
V2 0.00098 0.00000 -0.04022
V3 0.00043 0.00000 -0.04846
Nb1 0.03111 0.00004 -0.01115
Nb2 -0.00206 0.00004 0.45016
Nb3 0.02425 0.00004 -0.01220
Sb1 -0.02194 0.00000 -0.00530
Sb2 -0.00353 0.00001 0.04238
Sb3 0.00058 0.00000 -0.13272
Ta1 -0.02768 -0.00003 -0.01774
Ta2 0.00332 -0.00004 -0.17386
Ta3 0.00221 -0.00004 0.05687

Nb2 moved by 0.00000 0.00000 0.01500; energy -110767.625495
O1 0.00365 0.00000 0.02188
O2 0.00271 -0.00266 -0.00159
O3 0.00273 0.00263 -0.00159
O4 -0.00529 0.00000 -0.02706
O5 0.00051 -0.00080 -0.00657
O6 0.00051 0.00080 -0.00656
O7 0.00450 0.00000 -0.03505
O8 -0.01902 0.01675 -0.01948
O9 -0.01904 -0.01672 -0.01948
O10 -0.00312 -0.00001 0.01350
O11 -0.00291 0.00280 0.04043
O12 -0.00289 -0.00283 0.04043
O13 0.00130 0.00000 0.04866
O14 0.02326 -0.01996 -0.01514
O15 0.02326 0.01997 -0.01514
O16 0.00149 0.00000 -0.02987
O17 0.00099 -0.00106 -0.00706
O18 0.00099 0.00107 -0.00706
O19 0.00004 0.00000 -0.03400
O20 0.02074 -0.01782 -0.01942
O21 0.02076 0.01778 -0.01942
O22 -0.00030 0.00000 0.08623
O23 0.00401 -0.00347 0.04262
O24 0.00400 0.00348 0.04262
O25 -0.00263 0.00000 0.02959
O26 -0.01857 0.01613 -0.01394
O27 -0.01859 -0.01610 -0.01394
O28 -0.00119 0.00001 -0.05456
O29 -0.00170 0.00132 -0.00697
O30 -0.00170 -0.00133 -0.00696
O31 0.00386 0.00000 -0.03430
O32 -0.00077 0.00067 -0.00463
O33 -0.00078 -0.00068 -0.00464
O34 0.00301 0.00000 0.02259
O35 0.00084 -0.00071 0.01190
O36 0.00082 0.00073 0.01190
K1 0.01811 0.00000 -0.00248
K2 -0.00011 0.00000 0.00659
K3 -0.00008 0.00000 0.00830
K4 -0.00076 0.00000 0.00378
K5 -0.01854 0.00000 -0.00178
K6 0.00151 0.00000 0.00531
K7 -0.00041 0.00000 0.00659
K8 -0.01935 0.00000 -0.00001
K9 0.00008 0.00000 0.00108
K10 -0.00183 0.00000 0.00541
K11 0.00052 0.00000 0.00673
K12 0.01986 0.00000 -0.00003
V1 0.00099 0.00000 0.03879
V2 -0.00230 0.00000 0.04117
V3 0.00056 0.00000 0.04773
Nb1 -0.03362 0.00004 0.01017
Nb2 -0.00079 0.00004 -0.44541
Nb3 -0.02614 0.00004 0.01878
Sb1 0.01964 0.00000 0.00184
Sb2 0.00118 0.00001 -0.04068
Sb3 -0.00164 0.00000 0.13916
Ta1 0.02701 -0.00003 0.02277
Ta2 -0.00509 -0.00004 0.17301
Ta3 -0.00423 -0.00004 -0.05468

Nb3 moved by -0.01424 0.00472 0.00000; energy -110767.625652
O1 0.00090 -0.00002 -0.00007
O2 -0.00023 0.00028 -0.00005
O3 -0.00021 -0.00031 -0.00005
O4 -0.00116 0.00009 0.00037
O5 -0.00500 0.00299 -0.00062
O6 -0.00465 -0.00269 -0.00082
O7 -0.03163 0.00805 0.00049
O8 0.05177 -0.02463 -0.00108
O9 0.06638 0.02383 -0.00113
O10 0.01415 -0.00382 0.03223
O11 0.00971 -0.00545 0.00093
O12 0.00904 0.00497 0.00086
O13 0.00142 -0.00016 -0.00485
O14 0.00238 -0.00186 -0.00011
O15 0.00235 0.00184 -0.00011
O16 -0.00109 -0.00006 -0.00767
O17 0.00822 -0.00557 -0.00197
O18 0.00752 0.00506 -0.00155
O19 0.01445 -0.00380 -0.04396
O20 -0.03969 0.02938 0.00000
O21 -0.04089 -0.02435 -0.00036
O22 0.01891 -0.00444 -0.03396
O23 -0.00340 0.00182 -0.00256
O24 -0.00325 -0.00172 -0.00244
O25 -0.00149 0.00013 0.00056
O26 -0.00021 0.00026 0.00038
O27 -0.00020 -0.00021 0.00036
O28 0.00237 -0.00002 0.00565
O29 -0.00293 0.00150 0.00276
O30 -0.00289 -0.00161 0.00251
O31 0.01555 -0.00371 0.03104
O32 -0.04579 0.02866 -0.00185
O33 -0.04760 -0.02203 -0.00150
O34 -0.03314 0.00834 -0.00289
O35 -0.00515 0.00311 0.00279
O36 -0.00494 -0.00291 0.00274
K1 0.00064 0.00001 -0.00021
K2 -0.00111 -0.00002 -0.00073
K3 -0.02263 -0.00258 -0.01948
K4 -0.01998 -0.00234 0.01756
K5 -0.00048 -0.00001 -0.00062
K6 0.00111 0.00002 -0.00070
K7 0.02082 0.01133 0.00137
K8 0.02054 0.01075 0.00109
K9 -0.00037 -0.00001 0.00034
K10 -0.00033 0.00001 0.00079
K11 -0.01759 -0.00225 0.01769
K12 -0.01807 -0.00240 -0.01865
V1 0.01076 -0.00058 -0.00375
V2 -0.00668 0.00004 0.02963
V3 -0.00166 0.00017 -0.02293
Nb1 -0.00284 0.00005 0.00325
Nb2 -0.01014 0.00065 0.02621
Nb3 0.41029 -0.10621 0.00572
Sb1 0.00068 0.00002 -0.00166
Sb2 -0.00581 0.00005 -0.02186
Sb3 -0.14357 0.03467 0.00212
Ta1 -0.17578 0.04886 0.00923
Ta2 -0.00237 -0.00004 -0.00159
Ta3 0.01500 -0.00111 0.00317

Nb3 moved by 0.01424 -0.00472 0.00000; energy -110767.625631
O1 -0.00047 0.00001 0.00000
O2 0.00103 -0.00049 0.00055
O3 0.00105 0.00047 0.00054
O4 0.00168 -0.00009 0.00101
O5 0.00515 -0.00342 0.00099
O6 0.00483 0.00315 0.00114
O7 0.03193 -0.00812 -0.00424
O8 -0.05139 0.02455 -0.00007
O9 -0.06582 -0.02357 -0.00003
O10 -0.01381 0.00373 -0.03441
O11 -0.00894 0.00509 -0.00140
O12 -0.00824 -0.00468 -0.00133
O13 -0.00094 0.00016 0.00292
O14 -0.00126 0.00104 0.00018
O15 -0.00124 -0.00101 0.00018
O16 0.00163 0.00006 0.00701
O17 -0.00803 0.00508 0.00210
O18 -0.00732 -0.00455 0.00169
O19 -0.01394 0.00372 0.04175
O20 0.04862 -0.03800 -0.00134
O21 0.04244 0.02585 -0.00102
O22 -0.01849 0.00450 0.03071
O23 0.00485 -0.00280 0.00203
O24 0.00468 0.00268 0.00194
O25 0.00188 -0.00012 0.00012
O26 0.00117 -0.00088 -0.00006
O27 0.00112 0.00088 -0.00004
O28 -0.00238 0.00004 -0.00618
O29 0.00258 -0.00213 -0.00241
O30 0.00253 0.00221 -0.00216
O31 -0.01516 0.00377 -0.03159
O32 0.03731 -0.01966 0.00102
O33 0.04703 0.02038 0.00070
O34 0.03351 -0.00834 0.00046
O35 0.00604 -0.00357 -0.00324
O36 0.00581 0.00344 -0.00316
K1 -0.00079 -0.00001 0.00000
K2 0.00117 0.00003 0.00008
K3 0.02281 0.00267 0.02014
K4 0.02025 0.00241 -0.01711
K5 0.00039 0.00001 0.00047
K6 -0.00132 -0.00002 0.00014
K7 -0.02100 -0.01131 -0.00115
K8 -0.02070 -0.01075 -0.00020
K9 0.00021 0.00001 -0.00029
K10 -0.00013 -0.00001 -0.00117
K11 0.01708 0.00218 -0.01705
K12 0.01770 0.00232 0.01905
V1 -0.01055 0.00063 0.00200
V2 0.00542 -0.00008 -0.02855
V3 0.00257 -0.00018 0.02243
Nb1 0.00018 0.00003 -0.00435
Nb2 0.00694 -0.00055 -0.02163
Nb3 -0.41136 0.10601 0.00110
Sb1 -0.00282 -0.00001 -0.00195
Sb2 0.00390 -0.00005 0.02335
Sb3 0.14316 -0.03563 0.00271
Ta1 0.17455 -0.04805 -0.00401
Ta2 0.00055 -0.00003 0.00227
Ta3 -0.01765 0.00104 -0.00059

Nb3 moved by 0.00000 0.00000 -0.01500; energy -110767.625723
O1 0.00311 0.00000 0.03304
O2 -0.00048 0.00062 0.01297
O3 -0.00045 -0.00065 0.01296
O4 0.00838 0.00000 0.05282
O5 -0.02014 0.02124 0.01488
O6 -0.02014 -0.02124 0.01488
O7 -0.00744 0.00000 -0.03190
O8 0.00039 -0.00027 -0.01346
O9 0.00037 0.00031 -0.01347
O10 0.00384 -0.00001 -0.03015
O11 -0.00246 0.00288 0.00266
O12 -0.00244 -0.00291 0.00266
O13 -0.00309 0.00000 0.03575
O14 -0.00005 -0.00010 0.00964
O15 -0.00005 0.00011 0.00964
O16 -0.00380 0.00000 0.02837
O17 0.00087 -0.00248 0.00108
O18 0.00087 0.00248 0.00108
O19 -0.00445 0.00000 -0.03319
O20 -0.00216 0.00241 -0.03851
O21 -0.00213 -0.00245 -0.03851
O22 -0.00392 0.00000 -0.02148
O23 -0.02345 0.02036 0.01544
O24 -0.02345 -0.02036 0.01544
O25 -0.00034 0.00000 0.04934
O26 0.00174 -0.00135 0.01330
O27 0.00173 0.00138 0.01330
O28 0.00226 0.00001 0.03024
O29 0.01474 -0.01477 0.00862
O30 0.01474 0.01476 0.00863
O31 0.00330 0.00000 -0.02469
O32 0.00268 -0.00227 -0.04149
O33 0.00267 0.00226 -0.04149
O34 -0.00038 0.00000 -0.05235
O35 0.02073 -0.01766 0.01474
O36 0.02071 0.01769 0.01474
K1 -0.00031 0.00000 -0.00907
K2 -0.00225 0.00000 -0.00520
K3 -0.01931 0.00000 0.00035
K4 0.01880 0.00000 0.00184
K5 -0.00186 0.00000 -0.00739
K6 -0.00153 0.00000 -0.00849
K7 -0.00061 0.00000 0.00021
K8 -0.00018 0.00000 -0.00126
K9 0.00183 0.00000 -0.00700
K10 0.00375 0.00000 -0.00719
K11 0.01718 0.00000 0.00382
K12 -0.01888 0.00000 0.00204
V1 0.01597 0.00000 -0.15574
V2 0.01547 0.00000 -0.00127
V3 -0.02110 0.00000 -0.00845
Nb1 0.00158 0.00004 -0.04876
Nb2 0.03298 0.00004 -0.01303
Nb3 0.00133 0.00004 0.40918
Sb1 -0.00092 0.00000 -0.06171
Sb2 -0.02314 0.00001 -0.00629
Sb3 0.00167 0.00000 0.04819
Ta1 -0.00335 -0.00003 0.06340
Ta2 -0.00171 -0.00004 -0.05008
Ta3 0.00226 -0.00004 -0.17360

Nb3 moved by 0.00000 0.00000 0.01500; energy -110767.625826
O1 -0.00264 0.00000 -0.03306
O2 0.00127 -0.00082 -0.01245
O3 0.00130 0.00080 -0.01246
O4 -0.00787 0.00000 -0.05144
O5 0.02026 -0.02154 -0.01478
O6 0.02026 0.02155 -0.01478
O7 0.00813 0.00000 0.04530
O8 0.00006 0.00013 0.01231
O9 0.00004 -0.00010 0.01231
O10 -0.00359 -0.00001 0.02764
O11 0.00320 -0.00322 -0.00322
O12 0.00322 0.00319 -0.00322
O13 0.00352 0.00000 -0.03771
O14 0.00116 -0.00071 -0.00955
O15 0.00116 0.00071 -0.00955
O16 0.00439 0.00000 -0.02889
O17 -0.00067 0.00199 -0.00087
O18 -0.00067 -0.00198 -0.00087
O19 0.00482 0.00000 0.03129
O20 0.00156 -0.00142 0.03713
O21 0.00158 0.00138 0.03714
O22 0.00438 0.00000 0.01803
O23 0.02469 -0.02118 -0.01578
O24 0.02469 0.02118 -0.01578
O25 0.00072 0.00000 -0.04870
O26 -0.00077 0.00072 -0.01298
O27 -0.00079 -0.00069 -0.01298
O28 -0.00230 0.00001 -0.03076
O29 -0.01536 0.01441 -0.00837
O30 -0.01535 -0.01441 -0.00837
O31 -0.00289 0.00000 0.02440
O32 -0.00101 0.00077 0.04071
O33 -0.00102 -0.00078 0.04070
O34 0.00089 0.00000 0.03276
O35 -0.01969 0.01708 -0.01502
O36 -0.01970 -0.01705 -0.01502
K1 0.00015 0.00000 0.00883
K2 0.00232 0.00000 0.00454
K3 0.01953 0.00000 -0.00008
K4 -0.01849 0.00000 -0.00105
K5 0.00177 0.00000 0.00723
K6 0.00132 0.00000 0.00795
K7 0.00039 0.00000 -0.00006
K8 0.00002 0.00000 0.00224
K9 -0.00198 0.00000 0.00704
K10 -0.00422 0.00000 0.00680
K11 -0.01771 0.00000 -0.00351
K12 0.01848 0.00000 -0.00128
V1 -0.01557 0.00000 0.15604
V2 -0.01676 0.00000 0.00204
V3 0.02237 0.00000 0.00757
Nb1 -0.00426 0.00004 0.04751
Nb2 -0.03583 0.00004 0.01794
Nb3 -0.00350 0.00004 -0.40227
Sb1 -0.00122 0.00000 0.05809
Sb2 0.02095 0.00001 0.00810
Sb3 -0.00309 0.00000 -0.04332
Ta1 0.00328 -0.00003 -0.05815
Ta2 -0.00008 -0.00004 0.05073
Ta3 -0.00484 -0.00004 0.17399

Sb1 moved by -0.01424 0.00472 0.00000; energy -110767.625001
O1 0.01155 -0.00262 -0.02460
O2 -0.08478 0.07031 0.00092
O3 -0.05861 -0.03357 0.00076
O4 -0.02553 0.00650 0.00455
O5 -0.00389 0.00161 0.00119
O6 -0.00363 -0.00170 0.00124
O7 0.00019 0.00010 -0.00202
O8 0.00140 -0.00099 -0.00040
O9 0.00137 0.00102 -0.00042
O10 0.00067 -0.00002 -0.00087
O11 0.00743 -0.00407 -0.00086
O12 0.00689 0.00363 -0.00088
O13 0.01233 -0.00261 0.02687
O14 0.05320 -0.03499 0.00039
O15 0.05860 0.03118 0.00041
O16 0.01166 -0.00259 0.03112
O17 0.00625 -0.00415 0.00150
O18 0.00575 0.00373 0.00121
O19 -0.00066 -0.00009 0.00432
O20 -0.00037 0.00046 -0.00081
O21 -0.00030 -0.00046 -0.00082
O22 0.00068 -0.00001 0.00093
O23 -0.00348 0.00227 0.00105
O24 -0.00285 -0.00177 0.00118
O25 -0.03039 0.00772 -0.00139
O26 -0.06802 0.05392 -0.00100
O27 -0.05206 -0.02727 -0.00040
O28 0.01139 -0.00249 -0.02775
O29 -0.00306 0.00194 -0.00118
O30 -0.00264 -0.00155 -0.00127
O31 0.00187 0.00000 -0.00437
O32 -0.00038 0.00031 -0.00007
O33 -0.00041 -0.00034 -0.00012
O34 -0.00178 0.00032 -0.00235
O35 -0.00391 0.00258 -0.00209
O36 -0.00352 -0.00229 -0.00227
K1 0.01593 0.00896 -0.00024
K2 -0.01789 -0.00191 0.01571
K3 -0.00089 -0.00002 0.00043
K4 -0.00017 0.00000 0.00008
K5 -0.01571 -0.00176 0.01491
K6 0.01613 0.00943 -0.00147
K7 0.00082 0.00002 0.00026
K8 0.00038 0.00001 0.00054
K9 -0.01594 -0.00168 -0.01398
K10 -0.01548 -0.00165 -0.01361
K11 -0.00019 -0.00001 -0.00066
K12 -0.00036 0.00000 0.00075
V1 0.00366 0.00071 -0.00023
V2 -0.00548 0.00015 -0.02058
V3 -0.00106 -0.00010 0.01779
Nb1 -0.14460 0.03563 -0.00510
Nb2 -0.00634 0.00007 -0.01728
Nb3 0.00088 0.00005 0.00357
Sb1 0.48886 -0.14575 -0.00510
Sb2 -0.00494 0.00006 0.01734
Sb3 -0.00107 -0.00001 0.00341
Ta1 -0.00112 -0.00002 -0.00050
Ta2 -0.14695 0.03444 0.00142
Ta3 0.01061 -0.00063 0.00086

Sb1 moved by 0.01424 -0.00472 0.00000; energy -110767.624974
O1 -0.01109 0.00254 0.02459
O2 0.07525 -0.05949 -0.00043
O3 0.05792 0.03122 -0.00028
O4 0.02598 -0.00648 -0.00200
O5 0.00409 -0.00207 -0.00090
O6 0.00382 0.00217 -0.00097
O7 0.00010 -0.00011 -0.00008
O8 -0.00091 0.00083 -0.00075
O9 -0.00092 -0.00079 -0.00073
O10 -0.00036 0.00001 -0.00131
O11 -0.00666 0.00371 0.00028
O12 -0.00609 -0.00334 0.00032
O13 -0.01191 0.00269 -0.02882
O14 -0.05212 0.03421 -0.00032
O15 -0.05753 -0.03038 -0.00033
O16 -0.01106 0.00252 -0.03184
O17 -0.00605 0.00365 -0.00128
O18 -0.00554 -0.00322 -0.00100
O19 0.00111 0.00008 -0.00647
O20 0.00106 -0.00074 -0.00055
O21 0.00104 0.00067 -0.00054
O22 -0.00024 0.00001 -0.00421
O23 0.00489 -0.00321 -0.00157
O24 0.00427 0.00273 -0.00168
O25 0.03075 -0.00770 0.00062
O26 0.07883 -0.06507 0.00133
O27 0.05447 0.03033 0.00070
O28 -0.01144 0.00258 0.02719
O29 0.00267 -0.00252 0.00157
O30 0.00228 0.00215 0.00166
O31 -0.00150 0.00000 0.00387
O32 0.00087 -0.00062 -0.00072
O33 0.00089 0.00064 -0.00068
O34 0.00214 -0.00032 -0.00176
O35 0.00483 -0.00308 0.00166
O36 0.00440 0.00283 0.00185
K1 -0.01608 -0.00895 0.00001
K2 0.01820 0.00198 -0.01668
K3 0.00080 0.00002 -0.00014
K4 0.00021 0.00000 0.00068
K5 0.01542 0.00170 -0.01478
K6 -0.01633 -0.00941 0.00095
K7 -0.00100 -0.00003 -0.00007
K8 -0.00053 -0.00001 0.00038
K9 0.01598 0.00175 0.01431
K10 0.01480 0.00158 0.01298
K11 -0.00009 0.00001 0.00099
K12 0.00022 0.00000 -0.00003
V1 -0.00347 -0.00073 -0.00081
V2 0.00419 -0.00016 0.02149
V3 0.00203 0.00006 -0.01861
Nb1 0.14166 -0.03501 0.00397
Nb2 0.00321 -0.00001 0.02218
Nb3 -0.00262 0.00003 0.00329
Sb1 -0.49041 0.14539 0.00168
Sb2 0.00301 -0.00004 -0.01559
Sb3 0.00000 0.00002 0.00140
Ta1 0.00029 -0.00005 0.00568
Ta2 0.14555 -0.03512 -0.00072
Ta3 -0.01325 0.00056 0.00103

Sb1 moved by 0.00000 0.00000 -0.01500; energy -110767.625002
O1 -0.00156 -0.00001 -0.02306
O2 -0.00123 0.00122 -0.03587
O3 -0.00120 -0.00125 -0.03587
O4 0.01205 0.00000 -0.11479
O5 0.01516 -0.01623 0.01118
O6 0.01517 0.01623 0.01118
O7 -0.00660 0.00000 0.05048
O8 0.00077 -0.00040 0.00635
O9 0.00075 0.00043 0.00634
O10 -0.00200 -0.00001 0.02192
O11 0.00220 -0.00213 0.00132
O12 0.00222 0.00209 0.00132
O13 0.00219 0.00000 -0.02375
O14 0.00107 -0.00072 -0.01068
O15 0.00107 0.00072 -0.01068
O16 0.00296 0.00000 -0.02732
O17 -0.00042 0.00135 0.00017
O18 -0.00042 -0.00135 0.00017
O19 0.00341 0.00000 0.01771
O20 -0.00092 0.00085 0.00808
O21 -0.00089 -0.00089 0.00808
O22 0.00217 0.00000 0.01744
O23 0.01822 -0.01548 0.01136
O24 0.01821 0.01549 0.01136
O25 -0.00073 0.00000 -0.11244
O26 0.00190 -0.00164 -0.03685
O27 0.00188 0.00167 -0.03684
O28 -0.00087 0.00001 -0.02692
O29 -0.01137 0.01022 0.00545
O30 -0.01137 -0.01022 0.00546
O31 -0.00213 0.00000 0.01434
O32 0.00138 -0.00117 0.00800
O33 0.00137 0.00116 0.00799
O34 0.00043 0.00000 0.04844
O35 -0.01416 0.01217 0.01136
O36 -0.01418 -0.01215 0.01135
K1 -0.00004 0.00000 -0.00335
K2 0.01647 0.00000 -0.00105
K3 0.00141 0.00000 -0.00330
K4 -0.00096 0.00000 -0.00477
K5 0.01583 0.00000 0.00027
K6 0.00037 0.00000 -0.00190
K7 0.00096 0.00000 -0.00569
K8 0.00020 0.00000 -0.00606
K9 -0.01580 0.00000 0.00011
K10 -0.01488 0.00000 0.00189
K11 -0.00280 0.00000 -0.00486
K12 0.00076 0.00000 -0.00496
V1 -0.01364 0.00000 -0.12191
V2 -0.01225 0.00000 0.00256
V3 0.01642 0.00000 0.00187
Nb1 0.00031 0.00004 0.04394
Nb2 -0.02542 0.00004 -0.00121
Nb3 -0.00072 0.00004 -0.05649
Sb1 -0.00509 0.00000 0.51029
Sb2 0.01507 0.00001 -0.00325
Sb3 0.00064 0.00000 -0.02342
Ta1 -0.00286 -0.00003 -0.03065
Ta2 -0.00463 -0.00004 0.04496
Ta3 -0.00384 -0.00004 -0.13480

Sb1 moved by 0.00000 0.00000 0.01500; energy -110767.624943
O1 0.00202 0.00000 0.02317
O2 0.00304 -0.00245 0.03636
O3 0.00306 0.00242 0.03635
O4 -0.01089 0.00000 0.09752
O5 -0.01497 0.01583 -0.01074
O6 -0.01497 -0.01582 -0.01074
O7 0.00689 0.00000 -0.05257
O8 -0.00028 0.00023 -0.00750
O9 -0.00030 -0.00020 -0.00750
O10 0.00234 -0.00001 -0.02412
O11 -0.00145 0.00177 -0.00184
O12 -0.00143 -0.00181 -0.00184
O13 -0.00174 0.00000 0.02197
O14 0.00004 -0.00009 0.01074
O15 0.00004 0.00009 0.01074
O16 -0.00238 0.00000 0.02650
O17 0.00063 -0.00187 0.00000
O18 0.00063 0.00187 0.00000
O19 -0.00293 0.00000 -0.01993
O20 0.00162 -0.00115 -0.00944
O21 0.00164 0.00111 -0.00944
O22 -0.00176 0.00000 -0.02070
O23 -0.01691 0.01462 -0.01198
O24 -0.01692 -0.01462 -0.01198
O25 0.00122 0.00000 0.13263
O26 -0.00191 0.00200 0.03715
O27 -0.00193 -0.00197 0.03715
O28 0.00084 0.00001 0.02615
O29 0.01084 -0.01068 -0.00501
O30 0.01085 0.01068 -0.00500
O31 0.00249 0.00000 -0.01485
O32 -0.00089 0.00087 -0.00879
O33 -0.00090 -0.00088 -0.00879
O34 -0.00008 0.00000 -0.05244
O35 0.01516 -0.01272 -0.01188
O36 0.01514 0.01274 -0.01188
K1 -0.00011 0.00000 0.00311
K2 -0.01619 0.00000 0.00043
K3 -0.00149 0.00000 0.00359
K4 0.00101 0.00000 0.00553
K5 -0.01611 0.00000 -0.00046
K6 -0.00058 0.00000 0.00139
K7 -0.00115 0.00000 0.00588
K8 -0.00035 0.00000 0.00699
K9 0.01583 0.00000 -0.00010
K10 0.01422 0.00000 -0.00223
K11 0.00252 0.00000 0.00519
K12 -0.00090 0.00000 0.00569
V1 0.01393 0.00000 0.11965
V2 0.01092 0.00000 -0.00154
V3 -0.01527 0.00000 -0.00250
Nb1 -0.00266 0.00004 -0.04505
Nb2 0.02249 0.00004 0.00593
Nb3 -0.00102 0.00004 0.06332
Sb1 0.00212 0.00000 -0.51494
Sb2 -0.01717 0.00001 0.00485
Sb3 -0.00171 0.00000 0.02824
Ta1 0.00204 -0.00003 0.03588
Ta2 0.00254 -0.00004 -0.04423
Ta3 0.00124 -0.00004 0.13789

Sb2 moved by -0.01424 0.00472 0.00000; energy -110767.625000
O1 -0.03056 0.00774 -0.00057
O2 -0.00359 0.00246 -0.00160
O3 -0.00318 -0.00222 -0.00176
O4 0.00089 -0.00002 0.00100
O5 -0.00008 -0.00001 0.00031
O6 -0.00006 0.00004 0.00030
O7 0.00067 -0.00003 0.00253
O8 -0.00421 0.00278 -0.00235
O9 -0.00385 -0.00251 -0.00252
O10 -0.03045 0.00767 -0.00123
O11 -0.07973 0.06536 0.00022
O12 -0.05662 -0.03153 0.00004
O13 0.01181 -0.00270 0.02878
O14 -0.00408 0.00258 0.00176
O15 -0.00353 -0.00214 0.00182
O16 -0.00135 0.00028 -0.00030
O17 -0.00014 -0.00015 0.00020
O18 -0.00014 0.00012 0.00020
O19 -0.00139 0.00026 -0.00053
O20 0.00742 -0.00403 -0.00113
O21 0.00689 0.00359 -0.00115
O22 0.01177 -0.00262 -0.02681
O23 0.05484 -0.03630 0.00029
O24 0.06026 0.03237 0.00029
O25 0.01261 -0.00262 -0.02328
O26 0.00728 -0.00401 0.00000
O27 0.00672 0.00364 -0.00004
O28 0.00021 -0.00001 0.00356
O29 0.00025 -0.00068 0.00040
O30 0.00026 0.00068 0.00040
O31 0.00047 -0.00002 0.00001
O32 -0.00385 0.00252 0.00113
O33 -0.00323 -0.00203 0.00126
O34 0.01268 -0.00271 0.02685
O35 -0.07157 0.05734 -0.00014
O36 -0.05398 -0.02898 -0.00006
K1 -0.01653 -0.00179 0.01475
K2 -0.00009 0.00000 -0.00073
K3 -0.00029 -0.00001 0.00045
K4 -0.01564 -0.00175 0.01514
K5 0.01619 0.00896 0.00024
K6 -0.00043 0.00000 0.00005
K7 -0.00031 0.00000 -0.00035
K8 -0.01637 -0.00174 -0.01401
K9 -0.01582 -0.00174 -0.01482
K10 0.00018 0.00001 -0.00023
K11 0.00031 0.00001 0.00018
K12 0.01629 0.00911 0.00008
V1 -0.00007 -0.00002 -0.00206
V2 -0.00072 0.00011 0.00016
V3 0.00024 -0.00001 -0.00181
Nb1 0.01087 -0.00060 0.00023
Nb2 -0.14767 0.03627 0.00015
Nb3 -0.00577 0.00008 -0.01748
Sb1 -0.00508 0.00005 0.01348
Sb2 0.48898 -0.14526 0.00185
Sb3 -0.00448 0.00007 0.01883
Ta1 0.01126 -0.00054 0.00133
Ta2 -0.00460 0.00000 -0.02168
Ta3 -0.14988 0.03469 -0.00162

Sb2 moved by 0.01424 -0.00472 0.00000; energy -110767.624971
O1 0.03101 -0.00775 0.00176
O2 0.00445 -0.00271 0.00211
O3 0.00411 0.00243 0.00224
O4 -0.00036 0.00002 0.00033
O5 0.00036 -0.00054 -0.00003
O6 0.00035 0.00052 -0.00002
O7 -0.00041 0.00003 -0.00454
O8 0.00465 -0.00292 0.00119
O9 0.00424 0.00270 0.00138
O10 0.03077 -0.00768 -0.00224
O11 0.07046 -0.05502 -0.00075
O12 0.05590 0.02938 -0.00057
O13 -0.01133 0.00263 -0.03081
O14 0.00513 -0.00335 -0.00168
O15 0.00456 0.00291 -0.00176
O16 0.00193 -0.00028 -0.00043
O17 0.00038 -0.00039 -0.00003
O18 0.00038 0.00042 -0.00002
O19 0.00188 -0.00026 -0.00156
O20 -0.00672 0.00374 -0.00026
O21 -0.00615 -0.00338 -0.00023
O22 -0.01133 0.00256 0.02364
O23 -0.05352 0.03543 -0.00079
O24 -0.05895 -0.03149 -0.00079
O25 -0.01224 0.00270 0.02382
O26 -0.00634 0.00341 0.00035
O27 -0.00582 -0.00299 0.00038
O28 -0.00023 0.00002 -0.00411
O29 -0.00064 0.00008 -0.00004
O30 -0.00065 -0.00009 -0.00003
O31 -0.00010 0.00001 -0.00052
O32 0.00441 -0.00288 -0.00193
O33 0.00379 0.00238 -0.00205
O34 -0.01236 0.00278 -0.03098
O35 0.08266 -0.06869 -0.00028
O36 0.05646 0.03202 -0.00037
K1 0.01658 0.00185 -0.01522
K2 0.00015 0.00000 0.00007
K3 0.00021 0.00001 -0.00015
K4 0.01549 0.00169 -0.01412
K5 -0.01628 -0.00896 -0.00035
K6 0.00023 0.00001 -0.00060
K7 0.00013 0.00000 0.00055
K8 0.01643 0.00180 0.01519
K9 0.01545 0.00168 0.01462
K10 -0.00066 -0.00001 -0.00014
K11 -0.00060 -0.00001 0.00015
K12 -0.01643 -0.00910 0.00059
V1 0.00018 0.00002 0.00081
V2 -0.00071 -0.00012 0.00081
V3 0.00071 0.00000 0.00109
Nb1 -0.01354 0.00068 -0.00104
Nb2 0.14434 -0.03563 0.00463
Nb3 0.00394 -0.00001 0.02437
Sb1 0.00287 -0.00005 -0.01712
Sb2 -0.49103 0.14538 -0.00020
Sb3 0.00349 -0.00005 -0.01395
Ta1 -0.01212 0.00047 0.00356
Ta2 0.00288 -0.00006 0.02232
Ta3 0.14756 -0.03533 0.00378

Sb2 moved by 0.00000 0.00000 -0.01500; energy -110767.624883
O1 0.00055 0.00000 -0.12412
O2 -0.01453 0.01238 0.01096
O3 -0.01451 -0.01241 0.01096
O4 0.00019 0.00000 0.02196
O5 -0.00031 0.00014 0.00580
O6 -0.00030 -0.00014 0.00580
O7 0.00037 0.00000 0.02293
O8 -0.01441 0.01246 0.01076
O9 -0.01443 -0.01243 0.01076
O10 -0.00049 -0.00001 -0.10754
O11 0.00040 -0.00032 -0.03693
O12 0.00042 0.00029 -0.03693
O13 0.00211 0.00000 -0.02521
O14 0.01871 -0.01598 0.01088
O15 0.01870 0.01598 0.01088
O16 0.00227 0.00000 0.04619
O17 0.00025 -0.00032 0.00661
O18 0.00025 0.00032 0.00661
O19 -0.00097 0.00000 0.04553
O20 0.00155 -0.00155 0.00119
O21 0.00157 0.00151 0.00119
O22 -0.00154 0.00000 -0.02304
O23 0.00079 -0.00057 -0.01031
O24 0.00078 0.00057 -0.01031
O25 -0.00138 0.00000 -0.02217
O26 0.00167 -0.00173 0.00147
O27 0.00165 0.00176 0.00147
O28 0.00410 0.00001 0.02174
O29 -0.00005 -0.00045 0.00498
O30 -0.00005 0.00045 0.00498
O31 -0.00370 0.00000 0.02121
O32 0.01812 -0.01549 0.01133
O33 0.01811 0.01547 0.01133
O34 0.00179 0.00000 -0.02402
O35 0.00044 -0.00015 -0.03693
O36 0.00043 0.00018 -0.03693
K1 0.01583 0.00000 0.00045
K2 -0.00117 0.00000 -0.00467
K3 0.00101 0.00000 -0.00449
K4 0.01568 0.00000 0.00069
K5 -0.00036 0.00000 -0.00270
K6 0.00132 0.00000 -0.00488
K7 -0.00118 0.00000 -0.00433
K8 -0.01575 0.00000 0.00024
K9 -0.01572 0.00000 0.00049
K10 -0.00017 0.00000 -0.00592
K11 -0.00023 0.00000 -0.00558
K12 -0.00018 0.00000 -0.00296
V1 0.00027 0.00000 -0.03031
V2 -0.00027 0.00000 -0.04550
V3 0.00021 0.00000 -0.02831
Nb1 -0.00362 0.00004 -0.13649
Nb2 -0.00070 0.00004 0.04394
Nb3 -0.02462 0.00004 -0.00382
Sb1 0.01633 0.00000 -0.00581
Sb2 0.00006 0.00001 0.52377
Sb3 0.01578 0.00000 -0.00250
Ta1 -0.00387 -0.00003 -0.13247
Ta2 -0.02479 -0.00004 -0.00333
Ta3 -0.00239 -0.00004 0.04143

Sb2 moved by 0.00000 0.00000 0.01500; energy -110767.624908
O1 -0.00014 0.00000 0.10485
O2 0.01533 -0.01259 -0.01035
O3 0.01535 0.01257 -0.01035
O4 0.00032 0.00000 -0.02060
O5 0.00058 -0.00068 -0.00552
O6 0.00058 0.00068 -0.00552
O7 -0.00014 0.00000 -0.02495
O8 0.01493 -0.01265 -0.01202
O9 0.01491 0.01268 -0.01202
O10 0.00089 -0.00001 0.12457
O11 0.00132 -0.00100 0.03639
O12 0.00133 0.00097 0.03639
O13 -0.00163 0.00000 0.02306
O14 -0.01757 0.01516 -0.01068
O15 -0.01757 -0.01515 -0.01068
O16 -0.00168 0.00000 -0.04701
O17 -0.00005 -0.00016 -0.00643
O18 -0.00005 0.00016 -0.00643
O19 0.00147 0.00000 -0.04757
O20 -0.00087 0.00127 -0.00253
O21 -0.00085 -0.00131 -0.00253
O22 0.00198 0.00000 0.01998
O23 0.00056 -0.00032 0.00981
O24 0.00055 0.00032 0.00981
O25 0.00175 0.00000 0.02259
O26 -0.00071 0.00112 -0.00117
O27 -0.00073 -0.00109 -0.00117
O28 -0.00410 0.00001 -0.02229
O29 -0.00035 -0.00013 -0.00462
O30 -0.00035 0.00013 -0.00461
O31 0.00409 0.00000 -0.02177
O32 -0.01767 0.01520 -0.01225
O33 -0.01768 -0.01521 -0.01225
O34 -0.00145 0.00000 0.02004
O35 -0.00045 0.00061 0.03651
O36 -0.00046 -0.00058 0.03651
K1 -0.01578 0.00000 -0.00061
K2 0.00124 0.00000 0.00400
K3 -0.00110 0.00000 0.00480
K4 -0.01582 0.00000 0.00002
K5 0.00027 0.00000 0.00260
K6 -0.00152 0.00000 0.00432
K7 0.00100 0.00000 0.00453
K8 0.01579 0.00000 0.00063
K9 0.01536 0.00000 -0.00039
K10 -0.00031 0.00000 0.00552
K11 -0.00007 0.00000 0.00593
K12 0.00004 0.00000 0.00363
V1 -0.00012 0.00000 0.02905
V2 -0.00110 0.00000 0.04647
V3 0.00078 0.00000 0.02761
Nb1 0.00092 0.00004 0.13438
Nb2 -0.00203 0.00004 -0.03914
Nb3 0.02301 0.00004 0.01057
Sb1 -0.01837 0.00000 0.00230
Sb2 -0.00206 0.00001 -0.52211
Sb3 -0.01695 0.00000 0.00726
Ta1 0.00304 -0.00003 0.13867
Ta2 0.02288 -0.00004 0.00411
Ta3 -0.00052 -0.00004 -0.03929

Sb3 moved by -0.01424 0.00472 0.00000; energy -110767.625010
O1 0.00084 -0.00002 0.00021
O2 0.00162 -0.00105 0.00035
O3 0.00164 0.00102 0.00036
O4 -0.00038 -0.00007 -0.00359
O5 0.00644 -0.00438 -0.00096
O6 0.00593 0.00394 -0.00067
O7 0.01135 -0.00252 -0.03145
O8 -0.06775 0.05338 0.00073
O9 -0.05249 -0.02758 0.00020
O10 0.01249 -0.00260 -0.02493
O11 -0.00364 0.00242 -0.00216
O12 -0.00322 -0.00218 -0.00232
O13 -0.00174 0.00033 -0.00105
O14 0.00015 -0.00007 0.00036
O15 0.00020 0.00012 0.00036
O16 0.00204 0.00001 0.00508
O17 -0.00260 0.00182 0.00171
O18 -0.00219 -0.00144 0.00183
O19 0.01173 -0.00250 0.02767
O20 -0.08395 0.06982 -0.00075
O21 -0.05781 -0.03289 -0.00083
O22 -0.03050 0.00778 -0.00131
O23 -0.00398 0.00259 0.00127
O24 -0.00341 -0.00214 0.00134
O25 0.00053 -0.00001 0.00324
O26 -0.00045 0.00044 -0.00001
O27 -0.00049 -0.00043 0.00003
O28 0.00017 0.00010 0.00178
O29 -0.00427 0.00163 -0.00058
O30 -0.00401 -0.00172 -0.00064
O31 -0.02575 0.00649 -0.00361
O32 0.05295 -0.03486 -0.00004
O33 0.05829 0.03098 -0.00007
O34 0.01129 -0.00266 0.02592
O35 0.00718 -0.00386 -0.00042
O36 0.00665 0.00351 -0.00047
K1 -0.00022 0.00000 -0.00042
K2 0.00093 0.00003 -0.00067
K3 0.01612 0.00945 0.00111
K4 0.01596 0.00886 0.00077
K5 -0.00037 0.00000 0.00027
K6 -0.00012 -0.00001 0.00038
K7 -0.01525 -0.00164 0.01335
K8 -0.01576 -0.00174 -0.01440
K9 0.00035 0.00001 0.00009
K10 -0.00110 -0.00002 -0.00061
K11 -0.01818 -0.00192 -0.01607
K12 -0.01602 -0.00173 0.01483
V1 -0.00509 0.00015 0.01933
V2 -0.00247 -0.00008 -0.01908
V3 0.00396 0.00075 -0.00242
Nb1 -0.00250 0.00002 -0.00350
Nb2 0.01089 -0.00067 0.00358
Nb3 -0.14436 0.03546 0.00567
Sb1 -0.00160 -0.00001 -0.00067
Sb2 -0.00502 0.00006 0.01631
Sb3 0.48736 -0.14494 0.00663
Ta1 -0.14627 0.03465 -0.00107
Ta2 0.00080 -0.00001 -0.00030
Ta3 -0.00490 -0.00003 -0.01967

Sb3 moved by 0.01424 -0.00472 0.00000; energy -110767.624998
O1 -0.00039 0.00001 -0.00028
O2 -0.00082 0.00083 0.00014
O3 -0.00079 -0.00085 0.00013
O4 0.00088 0.00007 0.00489
O5 -0.00621 0.00387 0.00120
O6 -0.00568 -0.00341 0.00092
O7 -0.01107 0.00244 0.02949
O8 0.07803 -0.06399 -0.00192
O9 0.05443 0.03020 -0.00135
O10 -0.01219 0.00266 0.02272
O11 0.00446 -0.00281 0.00165
O12 0.00409 0.00252 0.00179
O13 0.00220 -0.00033 -0.00095
O14 0.00098 -0.00075 -0.00028
O15 0.00094 0.00072 -0.00028
O16 -0.00148 -0.00001 -0.00574
O17 0.00285 -0.00235 -0.00156
O18 0.00247 0.00200 -0.00166
O19 -0.01130 0.00257 -0.02983
O20 0.07435 -0.05908 -0.00058
O21 0.05700 0.03060 -0.00052
O22 0.03090 -0.00776 -0.00061
O23 0.00527 -0.00344 -0.00176
O24 0.00468 0.00298 -0.00184
O25 -0.00015 0.00001 -0.00263
O26 0.00140 -0.00104 0.00032
O27 0.00140 0.00109 0.00029
O28 -0.00015 -0.00009 -0.00225
O29 0.00380 -0.00214 0.00092
O30 0.00352 0.00222 0.00102
O31 0.02605 -0.00647 0.00187
O32 -0.05250 0.03459 -0.00075
O33 -0.05787 -0.03073 -0.00073
O34 -0.01091 0.00259 -0.03015
O35 -0.00622 0.00334 0.00004
O36 -0.00572 -0.00294 0.00009
K1 0.00008 0.00000 0.00020
K2 -0.00088 -0.00002 0.00001
K3 -0.01621 -0.00943 -0.00083
K4 -0.01592 -0.00886 0.00000
K5 0.00027 0.00000 -0.00042
K6 -0.00007 0.00001 -0.00092
K7 0.01487 0.00158 -0.01290
K8 0.01540 0.00168 0.01503
K9 -0.00051 -0.00001 -0.00003
K10 0.00062 0.00002 0.00024
K11 0.01814 0.00199 0.01670
K12 0.01607 0.00179 -0.01438
V1 0.00534 -0.00017 -0.02051
V2 0.00108 0.00004 0.02014
V3 -0.00295 -0.00077 0.00149
Nb1 -0.00019 0.00005 0.00240
Nb2 -0.01392 0.00075 0.00147
Nb3 0.14237 -0.03483 0.00117
Sb1 -0.00053 0.00002 -0.00289
Sb2 0.00295 -0.00006 -0.01476
Sb3 -0.48785 0.14449 -0.00194
Ta1 0.14587 -0.03532 0.00626
Ta2 -0.00263 -0.00006 0.00097
Ta3 0.00237 -0.00003 0.02172

Sb3 moved by 0.00000 0.00000 -0.01500; energy -110767.624941
O1 -0.00213 0.00000 0.02415
O2 0.00038 -0.00034 0.00725
O3 0.00040 0.00032 0.00725
O4 -0.00224 0.00000 0.01387
O5 -0.00011 -0.00113 0.00030
O6 -0.00010 0.00113 0.00030
O7 -0.00282 0.00000 -0.02646
O8 -0.00141 0.00155 -0.03648
O9 -0.00143 -0.00152 -0.03648
O10 -0.00163 -0.00001 -0.02453
O11 -0.01511 0.01286 0.01081
O12 -0.01509 -0.01289 0.01081
O13 0.00069 0.00000 0.04911
O14 0.00149 -0.00116 0.00879
O15 0.00148 0.00116 0.00878
O16 0.00163 0.00000 0.02228
O17 0.01182 -0.01124 0.00581
O18 0.01182 0.01124 0.00581
O19 0.00072 0.00000 -0.02701
O20 0.00243 -0.00206 -0.03727
O21 0.00245 0.00202 -0.03727
O22 0.00099 0.00000 -0.13061
O23 0.01859 -0.01576 0.01057
O24 0.01858 0.01576 0.01057
O25 0.00244 0.00000 0.01843
O26 -0.00025 0.00043 0.00929
O27 -0.00027 -0.00040 0.00929
O28 0.00684 0.00001 0.05054
O29 -0.01504 0.01553 0.01096
O30 -0.01504 -0.01554 0.01096
O31 -0.01111 0.00000 -0.09904
O32 -0.00035 0.00019 -0.01116
O33 -0.00036 -0.00020 -0.01116
O34 0.00235 0.00000 -0.02706
O35 0.00224 -0.00217 0.00117
O36 0.00223 0.00220 0.00117
K1 -0.00145 0.00000 -0.00537
K2 -0.00162 0.00000 -0.00633
K3 -0.00074 0.00000 -0.00169
K4 -0.00035 0.00000 -0.00231
K5 0.00113 0.00000 -0.00539
K6 0.00290 0.00000 -0.00561
K7 0.01455 0.00000 0.00210
K8 -0.01597 0.00000 0.00091
K9 0.00024 0.00000 -0.00662
K10 -0.00145 0.00000 -0.00374
K11 -0.01629 0.00000 -0.00070
K12 0.01572 0.00000 0.00102
V1 0.01223 0.00000 0.00264
V2 -0.01609 0.00000 -0.00182
V3 0.01333 0.00000 -0.11931
Nb1 -0.00201 0.00004 -0.03534
Nb2 -0.00329 0.00004 -0.13401
Nb3 -0.00102 0.00004 0.04918
Sb1 -0.00001 0.00000 -0.02763
Sb2 0.01632 0.00001 -0.00402
Sb3 0.00355 0.00000 0.51464
Ta1 0.00229 -0.00003 0.04645
Ta2 -0.00097 -0.00004 -0.06089
Ta3 -0.02605 -0.00004 0.00012

Sb3 moved by 0.00000 0.00000 0.01500; energy -110767.625017
O1 0.00256 0.00000 -0.02421
O2 0.00042 0.00013 -0.00675
O3 0.00045 -0.00016 -0.00676
O4 0.00277 0.00000 -0.01251
O5 0.00035 0.00061 -0.00002
O6 0.00036 -0.00061 -0.00002
O7 0.00309 0.00000 0.02460
O8 0.00096 -0.00076 0.03534
O9 0.00094 0.00079 0.03534
O10 0.00194 -0.00001 0.02218
O11 0.01586 -0.01321 -0.01123
O12 0.01588 0.01318 -0.01123
O13 -0.00022 0.00000 -0.05127
O14 -0.00035 0.00033 -0.00871
O15 -0.00035 -0.00032 -0.00871
O16 -0.00108 0.00000 -0.02295
O17 -0.01172 0.01083 -0.00571
O18 -0.01172 -0.01083 -0.00571
O19 -0.00026 0.00000 0.02505
O20 -0.00074 0.00077 0.03591
O21 -0.00072 -0.00081 0.03591
O22 -0.00053 0.00000 0.10787
O23 -0.01721 0.01485 -0.01095
O24 -0.01722 -0.01485 -0.01095
O25 -0.00204 0.00000 -0.01783
O26 0.00120 -0.00102 -0.00898
O27 0.00118 0.00105 -0.00898
O28 -0.00681 0.00001 -0.05101
O29 0.01457 -0.01598 -0.01076
O30 0.01457 0.01597 -0.01075
O31 0.01221 0.00000 0.11726
O32 0.00084 -0.00050 0.01037
O33 0.00084 0.00049 0.01037
O34 -0.00197 0.00000 0.02270
O35 -0.00127 0.00164 -0.00160
O36 -0.00128 -0.00162 -0.00160
K1 0.00130 0.00000 0.00516
K2 0.00167 0.00000 0.00568
K3 0.00063 0.00000 0.00196
K4 0.00040 0.00000 0.00309
K5 -0.00122 0.00000 0.00524
K6 -0.00309 0.00000 0.00507
K7 -0.01490 0.00000 -0.00194
K8 0.01562 0.00000 0.00005
K9 -0.00041 0.00000 0.00667
K10 0.00098 0.00000 0.00337
K11 0.01622 0.00000 0.00099
K12 -0.01568 0.00000 -0.00027
V1 -0.01204 0.00000 -0.00395
V2 0.01488 0.00000 0.00268
V3 -0.01220 0.00000 0.11960
Nb1 -0.00067 0.00004 0.03422
Nb2 0.00023 0.00004 0.13786
Nb3 -0.00041 0.00004 -0.04235
Sb1 -0.00212 0.00000 0.02403
Sb2 -0.01822 0.00001 0.00573
Sb3 -0.00547 0.00001 -0.50897
Ta1 -0.00343 -0.00003 -0.04129
Ta2 -0.00085 -0.00004 0.06161
Ta3 0.02333 -0.00004 0.00209

Ta1 moved by -0.01424 0.00472 0.00000; energy -110767.625538
O1 -0.00133 0.00003 0.00034
O2 -0.00095 0.00103 0.00052
O3 -0.00089 -0.00103 0.00051
O4 0.00254 0.00003 0.00800
O5 -0.00465 0.00314 0.00277
O6 -0.00423 -0.00282 0.00252
O7 0.01179 -0.00320 0.04037
O8 -0.06755 0.05836 -0.00034
O9 -0.04911 -0.03331 -0.00061
O10 -0.03094 0.00739 0.01016
O11 -0.00247 0.00102 0.00268
O12 -0.00217 -0.00092 0.00250
O13 0.00172 -0.00019 0.00407
O14 -0.00033 0.00025 -0.00005
O15 -0.00035 -0.00027 -0.00004
O16 -0.00120 0.00010 -0.00143
O17 -0.00335 0.00157 -0.00089
O18 -0.00320 -0.00151 -0.00105
O19 -0.03173 0.00805 -0.01368
O20 0.05099 -0.02378 -0.00059
O21 0.06536 0.02359 -0.00060
O22 0.01960 -0.00447 0.03110
O23 0.01161 -0.00734 -0.00084
O24 0.01065 0.00657 -0.00065
O25 0.00112 -0.00006 -0.00410
O26 0.00244 -0.00188 0.00037
O27 0.00242 0.00191 0.00038
O28 -0.00133 -0.00006 -0.00555
O29 0.00785 -0.00543 -0.00024
O30 0.00727 0.00504 -0.00026
O31 0.01822 -0.00416 -0.03578
O32 -0.02335 0.00713 0.00066
O33 -0.04025 -0.01588 0.00009
O34 0.01399 -0.00346 -0.04282
O35 -0.00451 0.00243 -0.00278
O36 -0.00397 -0.00204 -0.00249
K1 -0.00049 -0.00001 0.00027
K2 -0.00035 -0.00001 0.00050
K3 -0.02051 -0.00235 0.01679
K4 -0.02155 -0.00246 -0.01783
K5 0.00088 0.00002 -0.00027
K6 -0.00108 -0.00001 -0.00096
K7 -0.01902 -0.00219 -0.01910
K8 -0.01705 -0.00198 0.01764
K9 -0.00051 -0.00002 -0.00057
K10 0.00109 0.00002 -0.00053
K11 0.02015 0.01111 0.00339
K12 0.02014 0.01077 -0.00118
V1 -0.00029 -0.00007 -0.02940
V2 0.00836 -0.00039 0.00339
V3 -0.00651 0.00005 0.02199
Nb1 0.00166 0.00002 -0.00026
Nb2 -0.01334 0.00092 -0.02364
Nb3 -0.17560 0.04793 0.00028
Sb1 -0.00178 0.00002 -0.00411
Sb2 0.01066 -0.00049 -0.00229
Sb3 -0.14684 0.03547 0.00512
Ta1 0.42405 -0.11254 0.00571
Ta2 -0.00226 -0.00004 0.00099
Ta3 -0.00957 0.00042 0.03189

Ta1 moved by 0.01424 -0.00472 0.00000; energy -110767.625540
O1 0.00177 -0.00004 -0.00038
O2 0.00176 -0.00125 -0.00002
O3 0.00176 0.00120 -0.00002
O4 -0.00202 -0.00003 -0.00668
O5 0.00496 -0.00371 -0.00250
O6 0.00456 0.00340 -0.00226
O7 -0.01161 0.00330 -0.04251
O8 0.05807 -0.04827 -0.00081
O9 0.04845 0.03196 -0.00054
O10 0.03112 -0.00734 -0.01027
O11 0.00315 -0.00131 -0.00324
O12 0.00290 0.00116 -0.00305
O13 -0.00128 0.00020 -0.00601
O14 0.00143 -0.00106 0.00012
O15 0.00146 0.00109 0.00011
O16 0.00178 -0.00011 0.00088
O17 0.00348 -0.00200 0.00114
O18 0.00334 0.00195 0.00127
O19 0.03202 -0.00801 0.00972
O20 -0.05023 0.02341 -0.00077
O21 -0.06483 -0.02344 -0.00076
O22 -0.01920 0.00442 -0.03441
O23 -0.01028 0.00646 0.00040
O24 -0.00932 -0.00568 0.00020
O25 -0.00073 0.00007 0.00473
O26 -0.00149 0.00127 -0.00006
O27 -0.00151 -0.00124 -0.00006
O28 0.00131 0.00007 0.00500
O29 -0.00829 0.00488 0.00054
O30 -0.00771 -0.00449 0.00059
O31 -0.01780 0.00411 0.03533
O32 0.03213 -0.01580 -0.00143
O33 0.04171 0.01795 -0.00088
O34 -0.01370 0.00357 0.03872
O35 0.00554 -0.00301 0.00236
O36 0.00497 0.00266 0.00207
K1 0.00034 0.00001 -0.00049
K2 0.00042 0.00002 -0.00116
K3 0.02022 0.00228 -0.01620
K4 0.02139 0.00238 0.01828
K5 -0.00097 -0.00002 0.00012
K6 0.00087 0.00001 0.00043
K7 0.01912 0.00229 0.01968
K8 0.01713 0.00207 -0.01706
K9 0.00036 0.00002 0.00062
K10 -0.00158 -0.00002 0.00015
K11 -0.02046 -0.01110 -0.00304
K12 -0.02031 -0.01077 0.00188
V1 0.00041 0.00005 0.02835
V2 -0.00971 0.00042 -0.00296
V3 0.00757 -0.00007 -0.02256
Nb1 -0.00434 0.00005 -0.00092
Nb2 0.01044 -0.00086 0.02827
Nb3 0.17473 -0.04898 0.00658
Sb1 -0.00037 -0.00001 0.00054
Sb2 -0.01271 0.00052 0.00426
Sb3 0.14529 -0.03450 -0.00029
Ta1 -0.42286 0.11041 -0.00074
Ta2 0.00046 -0.00003 -0.00031
Ta3 0.00687 -0.00050 -0.02995

Ta1 moved by 0.00000 0.00000 -0.01500; energy -110767.625262
O1 0.00033 0.00000 0.03811
O2 0.00312 -0.00226 0.01060
O3 0.00314 0.00224 0.01060
O4 0.00323 0.00000 0.01841
O5 0.01512 -0.01478 0.00694
O6 0.01512 0.01479 0.00694
O7 0.00164 0.00000 -0.03822
O8 0.00471 -0.00399 -0.04103
O9 0.00469 0.00402 -0.04103
O10 0.00248 -0.00001 -0.11006
O11 0.01977 -0.01686 0.01881
O12 0.01979 0.01683 0.01882
O13 0.00218 0.00000 0.03542
O14 -0.00274 0.00251 0.01030
O15 -0.00274 -0.00250 0.01030
O16 0.00809 0.00000 0.06148
O17 -0.01775 0.01865 0.01576
O18 -0.01775 -0.01865 0.01576
O19 -0.00866 0.00000 -0.05964
O20 0.00006 0.00011 -0.01355
O21 0.00009 -0.00015 -0.01355
O22 0.00373 0.00000 -0.01774
O23 0.00091 -0.00070 0.00347
O24 0.00090 0.00070 0.00347
O25 -0.00172 0.00001 0.02598
O26 0.00005 -0.00013 0.00947
O27 0.00003 0.00016 0.00947
O28 -0.00438 0.00001 0.02320
O29 -0.00043 -0.00138 0.00074
O30 -0.00043 0.00137 0.00074
O31 -0.00401 0.00000 -0.02439
O32 -0.00545 0.00505 -0.04207
O33 -0.00546 -0.00506 -0.04207
O34 -0.00266 0.00000 -0.02844
O35 -0.01841 0.01619 0.01818
O36 -0.01843 -0.01616 0.01818
K1 0.00024 0.00000 -0.00749
K2 0.00339 0.00000 -0.00673
K3 0.01741 0.00000 0.00393
K4 -0.02020 0.00000 0.00052
K5 -0.00020 0.00000 -0.00900
K6 -0.00181 0.00000 -0.00454
K7 -0.01886 0.00000 0.00077
K8 0.01912 0.00000 0.00138
K9 -0.00022 0.00000 -0.00728
K10 -0.00165 0.00000 -0.00730
K11 -0.00170 0.00000 0.00009
K12 0.00058 0.00000 -0.00345
V1 -0.02016 0.00000 0.00564
V2 0.01289 0.00000 -0.15552
V3 0.01571 0.00000 -0.00318
Nb1 -0.00057 0.00004 -0.06697
Nb2 -0.02808 0.00004 -0.01779
Nb3 0.00589 0.00004 0.06417
Sb1 -0.00432 0.00000 -0.03505
Sb2 -0.00217 0.00001 -0.13553
Sb3 -0.00419 0.00000 0.04627
Ta1 0.00240 -0.00003 0.47163
Ta2 0.00448 -0.00004 -0.04635
Ta3 0.02388 -0.00004 -0.00759

Ta1 moved by 0.00000 0.00000 0.01500; energy -110767.625343
O1 0.00012 0.00000 -0.03811
O2 -0.00230 0.00204 -0.01010
O3 -0.00227 -0.00206 -0.01011
O4 -0.00273 0.00000 -0.01708
O5 -0.01505 0.01445 -0.00678
O6 -0.01505 -0.01445 -0.00677
O7 -0.00136 0.00000 0.03646
O8 -0.00267 0.00228 0.03983
O9 -0.00269 -0.00224 0.03983
O10 -0.00187 -0.00001 0.08939
O11 -0.01903 0.01654 -0.01929
O12 -0.01901 -0.01657 -0.01928
O13 -0.00170 0.00000 -0.03739
O14 0.00386 -0.00332 -0.01022
O15 0.00386 0.00333 -0.01022
O16 -0.00751 0.00000 -0.06199
O17 0.01782 -0.01893 -0.01574
O18 0.01783 0.01893 -0.01574
O19 0.00985 0.00000 0.07582
O20 0.00060 -0.00039 0.01220
O21 0.00063 0.00036 0.01220
O22 -0.00336 0.00000 0.01432
O23 0.00043 -0.00019 -0.00401
O24 0.00043 0.00019 -0.00401
O25 0.00209 0.00000 -0.02538
O26 0.00090 -0.00047 -0.00915
O27 0.00088 0.00050 -0.00915
O28 0.00437 0.00001 -0.02368
O29 -0.00002 0.00082 -0.00037
O30 -0.00001 -0.00082 -0.00037
O31 0.00435 0.00000 0.02400
O32 0.00459 -0.00400 0.04125
O33 0.00458 0.00399 0.04125
O34 0.00305 0.00000 0.02404
O35 0.01941 -0.01676 -0.01854
O36 0.01940 0.01678 -0.01854
K1 -0.00038 0.00000 0.00727
K2 -0.00332 0.00000 0.00606
K3 -0.01772 0.00000 -0.00364
K4 0.02002 0.00000 0.00026
K5 0.00011 0.00000 0.00884
K6 0.00163 0.00000 0.00400
K7 0.01899 0.00000 -0.00059
K8 -0.01903 0.00000 -0.00045
K9 0.00005 0.00000 0.00733
K10 0.00116 0.00000 0.00692
K11 0.00136 0.00000 0.00022
K12 -0.00073 0.00000 0.00418
V1 0.02060 0.00000 -0.00706
V2 -0.01403 0.00000 0.15788
V3 -0.01464 0.00000 0.00240
Nb1 -0.00213 0.00004 0.06579
Nb2 0.02489 0.00004 0.02272
Nb3 -0.00808 0.00004 -0.05738
Sb1 0.00219 0.00000 0.03147
Sb2 0.00017 0.00001 0.13561
Sb3 0.00351 0.00000 -0.04145
Ta1 -0.00436 -0.00003 -0.46583
Ta2 -0.00629 -0.00004 0.04699
Ta3 -0.02634 -0.00004 0.00987

Ta2 moved by -0.01424 0.00472 0.00000; energy -110767.625501
O1 0.01361 -0.00346 0.03450
O2 0.05147 -0.02399 0.00001
O3 0.06611 0.02394 0.00002
O4 0.01837 -0.00414 0.03562
O5 0.00831 -0.00549 0.00035
O6 0.00772 0.00509 0.00039
O7 -0.00114 -0.00007 0.00386
O8 -0.00051 0.00052 -0.00108
O9 -0.00050 -0.00046 -0.00105
O10 0.00076 -0.00001 -0.00169
O11 -0.00580 0.00366 0.00253
O12 -0.00548 -0.00346 0.00247
O13 -0.03211 0.00792 -0.01080
O14 -0.02942 0.01307 -0.00201
O15 -0.04364 -0.01874 -0.00120
O16 0.01260 -0.00337 -0.04208
O17 -0.00439 0.00276 -0.00290
O18 -0.00404 -0.00252 -0.00261
O19 0.00260 0.00007 -0.00971
O20 -0.00023 0.00021 -0.00062
O21 -0.00021 -0.00026 -0.00061
O22 -0.00149 0.00015 -0.00247
O23 -0.00325 0.00179 -0.00272
O24 -0.00307 -0.00165 -0.00266
O25 0.01931 -0.00443 -0.03091
O26 -0.06587 0.05664 0.00089
O27 -0.04841 -0.03279 0.00074
O28 -0.03147 0.00787 0.01040
O29 -0.00361 0.00158 0.00108
O30 -0.00345 -0.00147 0.00123
O31 -0.00157 0.00010 0.00048
O32 0.00202 -0.00156 -0.00077
O33 0.00201 0.00155 -0.00075
O34 0.00121 -0.00014 -0.00658
O35 0.00947 -0.00535 0.00066
O36 0.00883 0.00497 0.00060
K1 -0.02139 -0.00245 0.01802
K2 0.02053 0.01127 -0.00329
K3 0.00129 0.00002 0.00062
K4 0.00067 0.00001 0.00042
K5 -0.01702 -0.00211 -0.01798
K6 -0.02085 -0.00235 -0.01687
K7 -0.00048 -0.00001 -0.00059
K8 -0.00040 0.00000 0.00082
K9 0.02024 0.01056 0.00118
K10 -0.01977 -0.00229 0.01963
K11 -0.00112 -0.00001 0.00100
K12 -0.00042 0.00000 -0.00009
V1 -0.00714 0.00008 -0.02236
V2 -0.00160 -0.00002 0.03029
V3 0.00997 -0.00052 -0.00270
Nb1 -0.17654 0.04805 0.00513
Nb2 0.01482 -0.00103 0.00617
Nb3 -0.00232 0.00003 0.00264
Sb1 -0.14758 0.03525 -0.00520
Sb2 -0.00478 0.00004 -0.02171
Sb3 0.00118 0.00003 0.00238
Ta1 -0.00179 -0.00004 0.00771
Ta2 0.42927 -0.11345 -0.00318
Ta3 -0.00953 0.00044 0.02539

Ta2 moved by 0.01424 -0.00472 0.00000; energy -110767.625484
O1 -0.01321 0.00354 -0.03457
O2 -0.05055 0.02366 0.00049
O3 -0.06542 -0.02382 0.00048
O4 -0.01779 0.00408 -0.03434
O5 -0.00808 0.00498 -0.00001
O6 -0.00749 -0.00457 -0.00006
O7 0.00138 0.00007 -0.00587
O8 0.00101 -0.00070 -0.00007
O9 0.00096 0.00071 -0.00010
O10 -0.00042 0.00000 -0.00049
O11 0.00665 -0.00408 -0.00305
O12 0.00635 0.00380 -0.00300
O13 0.03245 -0.00787 0.00693
O14 0.03936 -0.02289 0.00213
O15 0.04576 0.02141 0.00129
O16 -0.01209 0.00346 0.04148
O17 0.00466 -0.00332 0.00309
O18 0.00432 0.00308 0.00281
O19 -0.00212 -0.00007 0.00754
O20 0.00090 -0.00048 -0.00075
O21 0.00093 0.00045 -0.00075
O22 0.00192 -0.00014 -0.00085
O23 0.00449 -0.00260 0.00224
O24 0.00433 0.00248 0.00217
O25 -0.01894 0.00440 0.03155
O26 0.05700 -0.04715 -0.00049
O27 0.04828 0.03191 -0.00040
O28 0.03133 -0.00784 -0.00901
O29 0.00310 -0.00207 -0.00081
O30 0.00296 0.00196 -0.00090
O31 0.00195 -0.00011 -0.00106
O32 -0.00151 0.00123 -0.00002
O33 -0.00153 -0.00125 -0.00004
O34 -0.00088 0.00014 0.00239
O35 -0.00852 0.00483 -0.00114
O36 -0.00790 -0.00440 -0.00108
K1 0.02101 0.00238 -0.01792
K2 -0.02048 -0.01126 0.00261
K3 -0.00139 -0.00002 -0.00031
K4 -0.00063 -0.00001 0.00033
K5 0.01717 0.00219 0.01818
K6 0.02044 0.00229 0.01603
K7 0.00031 0.00001 0.00078
K8 0.00026 0.00001 0.00010
K9 -0.02041 -0.01056 -0.00109
K10 0.01958 0.00238 -0.02039
K11 0.00083 0.00001 -0.00068
K12 0.00027 0.00000 0.00082
V1 0.00737 -0.00010 0.02095
V2 0.00020 0.00000 -0.02948
V3 -0.00896 0.00056 0.00248
Nb1 0.17455 -0.04898 -0.00628
Nb2 -0.01788 0.00112 -0.00181
Nb3 0.00060 0.00005 0.00420
Sb1 0.14491 -0.03431 0.00162
Sb2 0.00269 -0.00002 0.02354
Sb3 -0.00224 -0.00002 0.00249
Ta1 0.00093 -0.00003 -0.00252
Ta2 -0.42983 0.11198 0.00369
Ta3 0.00707 -0.00053 -0.02305

Ta2 moved by 0.00000 0.00000 -0.01500; energy -110767.625596
O1 0.00375 0.00000 -0.03119
O2 0.00056 -0.00017 -0.01245
O3 0.00058 0.00014 -0.01245
O4 0.00532 0.00000 -0.02011
O5 0.00059 0.00068 0.00165
O6 0.00059 -0.00067 0.00165
O7 0.00403 0.00000 0.02756
O8 -0.00046 0.00047 0.01232
O9 -0.00048 -0.00044 0.01232
O10 0.00313 -0.00001 0.03069
O11 0.02136 -0.01803 0.01336
O12 0.02138 0.01800 0.01337
O13 -0.00124 0.00000 -0.03647
O14 0.00044 -0.00026 -0.03924
O15 0.00044 0.00026 -0.03924
O16 -0.00092 0.00000 -0.03546
O17 -0.01600 0.01521 0.00774
O18 -0.01600 -0.01521 0.00774
O19 -0.00143 0.00000 0.02877
O20 0.00102 -0.00073 0.01251
O21 0.00104 0.00069 0.01251
O22 -0.00025 0.00000 0.04725
O23 -0.02343 0.02032 0.01434
O24 -0.02343 -0.02032 0.01434
O25 -0.00409 0.00001 -0.01989
O26 0.00167 -0.00176 -0.03778
O27 0.00165 0.00179 -0.03778
O28 0.00910 0.00001 -0.06800
O29 0.01882 -0.02033 0.01574
O30 0.01882 0.02033 0.01574
O31 -0.00822 0.00000 0.05200
O32 0.00035 0.00006 0.00908
O33 0.00034 -0.00007 0.00908
O34 -0.00334 0.00000 0.03389
O35 -0.00226 0.00267 0.00224
O36 -0.00227 -0.00265 0.00224
K1 0.01851 0.00000 0.00143
K2 0.00180 0.00000 -0.00108
K3 0.00162 0.00000 -0.00811
K4 0.00007 0.00000 -0.00857
K5 -0.01809 0.00000 0.00206
K6 -0.01835 0.00000 0.00310
K7 -0.00411 0.00000 -0.00714
K8 0.00197 0.00000 -0.00659
K9 -0.00060 0.00000 -0.00148
K10 0.01935 0.00000 -0.00021
K11 0.00191 0.00000 -0.00474
K12 -0.00228 0.00000 -0.00680
V1 -0.01674 0.00000 -0.00895
V2 0.02010 0.00000 -0.00082
V3 -0.01304 0.00000 -0.15636
Nb1 -0.00515 0.00004 0.06043
Nb2 0.00106 0.00004 -0.17012
Nb3 -0.00289 0.00004 -0.04692
Sb1 0.00029 0.00000 0.04275
Sb2 -0.02408 0.00001 -0.00295
Sb3 -0.00121 0.00000 -0.05879
Ta1 0.00027 -0.00003 -0.04403
Ta2 -0.00497 -0.00004 0.42940
Ta3 0.03341 -0.00004 -0.01355

Ta2 moved by 0.00000 0.00000 0.01500; energy -110767.625615
O1 -0.00326 0.00000 0.03142
O2 0.00025 -0.00007 0.01295
O3 0.00028 0.00004 0.01295
O4 -0.00486 0.00000 0.02127
O5 -0.00036 -0.00119 -0.00139
O6 -0.00036 0.00119 -0.00139
O7 -0.00377 0.00000 -0.02970
O8 0.00098 -0.00068 -0.01349
O9 0.00096 0.00071 -0.01349
O10 -0.00284 -0.00001 -0.03293
O11 -0.02064 0.01772 -0.01406
O12 -0.02063 -0.01775 -0.01406
O13 0.00182 0.00000 0.05079
O14 -0.00061 0.00074 0.03924
O15 -0.00061 -0.00073 0.03924
O16 0.00154 0.00000 0.03451
O17 0.01601 -0.01552 -0.00746
O18 0.01601 0.01553 -0.00746
O19 0.00188 0.00000 -0.03098
O20 -0.00035 0.00047 -0.01389
O21 -0.00033 -0.00050 -0.01389
O22 0.00068 0.00000 -0.05049
O23 0.02485 -0.02126 -0.01501
O24 0.02484 0.02126 -0.01501
O25 0.00444 0.00000 0.02070
O26 0.00075 -0.00032 0.03806
O27 0.00073 0.00035 0.03806
O28 -0.00849 0.00001 0.04964
O29 -0.01939 0.02001 -0.01521
O30 -0.01939 -0.02001 -0.01521
O31 0.00860 0.00000 -0.05263
O32 0.00013 -0.00036 -0.00989
O33 0.00013 0.00035 -0.00989
O34 0.00373 0.00000 -0.03811
O35 0.00324 -0.00322 -0.00264
O36 0.00322 0.00324 -0.00264
K1 -0.01892 0.00000 -0.00169
K2 -0.00178 0.00000 0.00046
K3 -0.00172 0.00000 0.00842
K4 -0.00002 0.00000 0.00935
K5 0.01826 0.00000 -0.00225
K6 0.01794 0.00000 -0.00362
K7 0.00394 0.00000 0.00735
K8 -0.00212 0.00000 0.00753
K9 0.00043 0.00000 0.00148
K10 -0.01952 0.00000 -0.00014
K11 -0.00219 0.00000 0.00507
K12 0.00214 0.00000 0.00754
V1 0.01699 0.00000 0.00784
V2 -0.02118 0.00000 0.00202
V3 0.01427 0.00000 0.15425
Nb1 0.00184 0.00004 -0.06160
Nb2 -0.00415 0.00004 0.17673
Nb3 0.00117 0.00004 0.05389
Sb1 -0.00197 0.00000 -0.04642
Sb2 0.02227 0.00001 0.00450
Sb3 0.00013 0.00000 0.06370
Ta1 -0.00109 -0.00003 0.04931
Ta2 0.00233 -0.00003 -0.42715
Ta3 -0.03622 -0.00004 0.01559

Ta3 moved by -0.01424 0.00472 0.00000; energy -110767.625521
O1 0.01983 -0.00446 0.03244
O2 -0.00239 0.00100 0.00299
O3 -0.00213 -0.00093 0.00277
O4 -0.00104 0.00004 0.00018
O5 -0.00036 0.00007 0.00014
O6 -0.00037 -0.00008 0.00014
O7 -0.00153 0.00018 -0.00130
O8 0.00935 -0.00530 0.00056
O9 0.00869 0.00492 0.00049
O10 0.01943 -0.00444 -0.03270
O11 0.05262 -0.02510 -0.00043
O12 0.06735 0.02490 -0.00043
O13 0.01435 -0.00369 -0.04335
O14 0.01152 -0.00728 -0.00101
O15 0.01055 0.00651 -0.00079
O16 0.00130 -0.00017 0.00403
O17 0.00106 -0.00112 0.00001
O18 0.00106 0.00114 0.00001
O19 0.00073 -0.00011 -0.00527
O20 -0.00582 0.00367 0.00230
O21 -0.00550 -0.00347 0.00226
O22 0.01355 -0.00349 0.03383
O23 -0.03166 0.01473 -0.00122
O24 -0.04509 -0.01944 -0.00094
O25 -0.03110 0.00739 0.00809
O26 -0.00450 0.00237 -0.00283
O27 -0.00399 -0.00199 -0.00249
O28 0.00110 -0.00008 -0.00634
O29 -0.00059 0.00014 -0.00003
O30 -0.00059 -0.00014 0.00000
O31 0.00088 -0.00001 -0.00019
O32 -0.00370 0.00211 -0.00277
O33 -0.00353 -0.00199 -0.00272
O34 -0.03370 0.00832 -0.01030
O35 -0.06145 0.05252 0.00055
O36 -0.04638 -0.03113 0.00020
K1 0.02062 0.01100 -0.00149
K2 -0.00043 -0.00001 0.00035
K3 -0.00046 0.00000 -0.00045
K4 -0.01737 -0.00217 -0.01812
K5 -0.02172 -0.00245 -0.01799
K6 0.00081 0.00002 -0.00033
K7 0.00054 0.00001 0.00012
K8 0.02050 0.01071 0.00174
K9 -0.01766 -0.00210 0.01809
K10 -0.00062 -0.00002 -0.00053
K11 -0.00039 -0.00001 0.00041
K12 -0.02160 -0.00246 0.01847
V1 0.00092 0.00003 -0.00041
V2 -0.00093 -0.00006 0.00034
V3 0.00012 0.00000 0.00165
Nb1 -0.01314 0.00092 -0.02538
Nb2 -0.17859 0.04869 0.00544
Nb3 0.01545 -0.00103 0.00651
Sb1 0.01085 -0.00058 -0.00402
Sb2 -0.14997 0.03549 -0.00007
Sb3 -0.00421 0.00001 -0.02096
Ta1 -0.00856 0.00042 0.02649
Ta2 -0.00925 0.00045 0.03335
Ta3 0.42712 -0.11237 0.00096

Ta3 moved by 0.01424 -0.00472 0.00000; energy -110767.625489
O1 -0.01941 0.00440 -0.03262
O2 0.00314 -0.00117 -0.00253
O3 0.00293 0.00107 -0.00231
O4 0.00156 -0.00004 0.00115
O5 0.00064 -0.00062 0.00014
O6 0.00066 0.00064 0.00014
O7 0.00179 -0.00019 -0.00072
O8 -0.00887 0.00514 -0.00176
O9 -0.00825 -0.00469 -0.00168
O10 -0.01912 0.00438 0.03062
O11 -0.05174 0.02462 -0.00009
O12 -0.06669 -0.02464 -0.00010
O13 -0.01393 0.00379 0.04137
O14 -0.01041 0.00647 0.00112
O15 -0.00944 -0.00568 0.00089
O16 -0.00075 0.00017 -0.00470
O17 -0.00082 0.00058 0.00017
O18 -0.00082 -0.00059 0.00017
O19 -0.00027 0.00011 0.00313
O20 0.00660 -0.00402 -0.00363
O21 0.00631 0.00373 -0.00359
O22 -0.01315 0.00359 -0.03705
O23 0.04205 -0.02483 0.00076
O24 0.04750 0.02223 0.00046
O25 0.03140 -0.00734 -0.00537
O26 0.00551 -0.00301 0.00312
O27 0.00496 0.00268 0.00278
O28 -0.00110 0.00010 0.00578
O29 0.00020 -0.00074 0.00038
O30 0.00020 0.00073 0.00037
O31 -0.00050 0.00001 -0.00031
O32 0.00409 -0.00234 0.00202
O33 0.00392 0.00222 0.00195
O34 0.03395 -0.00827 0.00429
O35 0.05287 -0.04327 -0.00091
O36 0.04630 0.03021 -0.00060
K1 -0.02078 -0.01101 0.00129
K2 0.00049 0.00001 -0.00101
K3 0.00036 0.00000 0.00075
K4 0.01766 0.00225 0.01920
K5 0.02141 0.00238 0.01756
K6 -0.00101 -0.00002 -0.00021
K7 -0.00072 -0.00001 0.00006
K8 -0.02065 -0.01071 -0.00081
K9 0.01774 0.00219 -0.01835
K10 0.00014 0.00002 0.00016
K11 0.00010 0.00001 -0.00008
K12 0.02123 0.00239 -0.01745
V1 -0.00080 -0.00003 -0.00085
V2 -0.00049 0.00006 0.00061
V3 0.00083 0.00000 -0.00238
Nb1 0.01058 -0.00085 0.02416
Nb2 0.17613 -0.04960 -0.00066
Nb3 -0.01719 0.00112 -0.00023
Sb1 -0.01301 0.00060 0.00080
Sb2 0.14746 -0.03454 0.00172
Sb3 0.00306 0.00001 0.02591
Ta1 0.00788 -0.00051 -0.02118
Ta2 0.00736 -0.00052 -0.03275
Ta3 -0.42909 0.11135 0.00089

Ta3 moved by 0.00000 0.00000 -0.01500; energy -110767.625287
O1 0.00353 0.00000 -0.01441
O2 0.02017 -0.01717 0.01936
O3 0.02019 0.01715 0.01936
O4 0.00395 0.00000 0.03540
O5 -0.00167 0.00162 0.00764
O6 -0.00166 -0.00161 0.00764
O7 -0.00192 0.00000 0.05395
O8 -0.00246 0.00278 0.00074
O9 -0.00247 -0.00274 0.00074
O10 -0.00327 -0.00001 -0.02362
O11 0.00008 0.00014 -0.01213
O12 0.00010 -0.00017 -0.01213
O13 -0.00243 0.00000 -0.02546
O14 0.00127 -0.00113 0.00423
O15 0.00127 0.00114 0.00423
O16 0.00439 0.00000 0.03403
O17 0.00022 -0.00049 0.00707
O18 0.00022 0.00049 0.00707
O19 -0.00561 0.00000 0.02733
O20 0.02006 -0.01678 0.01253
O21 0.02008 0.01675 0.01253
O22 0.00298 0.00000 -0.03299
O23 -0.00400 0.00379 -0.04209
O24 -0.00401 -0.00379 -0.04208
O25 0.00165 0.00000 -0.10471
O26 -0.01935 0.01704 0.01911
O27 -0.01937 -0.01701 0.01911
O28 0.00019 0.00001 0.03205
O29 0.00110 -0.00144 0.00697
O30 0.00110 0.00144 0.00697
O31 0.00051 0.00000 0.02623
O32 -0.02250 0.01948 0.01383
O33 -0.02251 -0.01949 0.01383
O34 -0.00159 0.00000 -0.05433
O35 0.00480 -0.00424 -0.03966
O36 0.00478 0.00427 -0.03966
K1 0.00049 0.00000 -0.00416
K2 0.00058 0.00000 -0.00688
K3 -0.00189 0.00000 -0.00561
K4 -0.01817 0.00000 0.00270
K5 -0.02017 0.00000 -0.00010
K6 0.00003 0.00000 -0.00851
K7 -0.00038 0.00000 -0.00689
K8 -0.00059 0.00000 -0.00041
K9 0.01945 0.00000 0.00031
K10 -0.00058 0.00000 -0.00683
K11 0.00166 0.00000 -0.00522
K12 0.01835 0.00000 0.00250
V1 0.00017 0.00000 -0.05100
V2 0.00090 0.00000 -0.04023
V3 -0.00103 0.00000 -0.03827
Nb1 -0.02825 0.00004 -0.02178
Nb2 0.00232 0.00004 0.05814
Nb3 0.00109 0.00004 -0.16959
Sb1 -0.00117 0.00000 -0.13890
Sb2 -0.00366 0.00001 0.04115
Sb3 -0.02225 0.00000 0.00137
Ta1 0.03209 -0.00003 -0.00619
Ta2 0.02469 -0.00003 -0.01410
Ta3 -0.00149 -0.00004 0.46983

Ta3 moved by 0.00000 0.00000 0.01500; energy -110767.625324
O1 -0.00314 0.00000 0.01416
O2 -0.01939 0.01700 -0.01882
O3 -0.01936 -0.01703 -0.01882
O4 -0.00343 0.00000 -0.03398
O5 0.00191 -0.00211 -0.00737
O6 0.00192 0.00212 -0.00737
O7 0.00219 0.00000 -0.05587
O8 0.00295 -0.00295 -0.00187
O9 0.00293 0.00299 -0.00187
O10 0.00356 -0.00001 0.02164
O11 0.00070 -0.00051 0.01161
O12 0.00072 0.00048 0.01161
O13 0.00296 0.00000 0.02323
O14 -0.00016 0.00032 -0.00421
O15 -0.00016 -0.00031 -0.00421
O16 -0.00382 0.00000 -0.03473
O17 -0.00001 -0.00002 -0.00690
O18 -0.00001 0.00002 -0.00689
O19 0.00610 0.00000 -0.02951
O20 -0.01940 0.01652 -0.01404
O21 -0.01937 -0.01656 -0.01403
O22 -0.00251 0.00000 0.03002
O23 0.00400 -0.00333 0.04153
O24 0.00400 0.00333 0.04153
O25 -0.00111 0.00000 0.08701
O26 0.02033 -0.01769 -0.01876
O27 0.02031 0.01772 -0.01876
O28 -0.00024 0.00001 -0.03265
O29 -0.00152 0.00088 -0.00662
O30 -0.00152 -0.00089 -0.00661
O31 -0.00016 0.00000 -0.02681
O32 0.02302 -0.01980 -0.01477
O33 0.02302 0.01979 -0.01477
O34 0.00204 0.00000 0.06790
O35 -0.00233 0.00221 0.03919
O36 -0.00234 -0.00219 0.03919
K1 -0.00065 0.00000 0.00399
K2 -0.00051 0.00000 0.00621
K3 0.00181 0.00000 0.00592
K4 0.01848 0.00000 -0.00198
K5 0.01985 0.00000 -0.00001
K6 -0.00023 0.00000 0.00796
K7 0.00020 0.00000 0.00710
K8 0.00044 0.00000 0.00127
K9 -0.01937 0.00000 -0.00023
K10 0.00010 0.00000 0.00645
K11 -0.00196 0.00000 0.00556
K12 -0.01876 0.00000 -0.00183
V1 0.00000 0.00000 0.04975
V2 -0.00224 0.00000 0.04123
V3 0.00205 0.00000 0.03761
Nb1 0.02544 0.00004 0.02084
Nb2 -0.00597 0.00004 -0.05342
Nb3 -0.00287 0.00004 0.17800
Sb1 -0.00098 0.00000 0.13380
Sb2 0.00202 0.00001 -0.03956
Sb3 0.02135 0.00000 0.00335
Ta1 -0.03306 -0.00003 0.01127
Ta2 -0.02634 -0.00004 0.01503
Ta3 -0.00153 -0.00004 -0.46672
```

The force constants are Φ(iα, jβ) = −ΔF(jβ)/Δu(iα), with the forces at rest taken off. In the first cell the force on O1 changes by -0.09311 eV/Å along its shift, so its spring that way is 0.09311/0.015 = 6.207 eV/Å² from this one sense. The two senses are averaged, and symmetry supplies the other atoms.

An exact Φ is symmetric, and each row sums to zero over the atoms, since moving the whole crystal costs nothing. The raw one is asymmetric by 0.00073 eV/Å² in root mean square and 0.02 at most, and its sums miss zero by up to 0.00075. Both faults were taken out. That repair, weighted by the masses and applied to a mode's eigenvector, measures the mode's noise, which is taken as no less than the root-mean-square asymmetry divided by the mode's mean mass, weighted by the squared displacements. For the lowest mode its size is 0.000351 eV/Å²/amu, which is worth 521.47 × √0.000351 = 9.8 cm⁻¹. A mode whose frequency is under its own noise can't be told from zero.

Each site's own block of Φ gives the springs that hold it when all other atoms stand still, and the frequencies at which it would rattle alone:

| Site | Atoms | Principal springs (eV/Å²) | Lone frequencies (cm⁻¹) |
| --- | --- | --- | --- |
| O1 | 1 | 6.04 6.23 27.19 | 320 325 680 |
| O2 | 2 | 6.05 6.45 24.29 | 321 331 643 |
| O4 | 1 | 5.96 6.41 26.61 | 318 330 673 |
| O5 | 2 | 6.95 7.72 31.94 | 344 362 737 |
| O7 | 1 | 6.80 7.11 23.31 | 340 348 629 |
| O8 | 2 | 6.05 6.58 26.38 | 321 334 670 |
| O10 | 1 | 6.03 6.16 29.10 | 320 324 703 |
| O11 | 2 | 6.07 6.42 24.33 | 321 330 643 |
| O13 | 1 | 6.38 6.54 24.98 | 329 333 652 |
| O14 | 2 | 6.42 6.88 21.33 | 330 342 602 |
| O16 | 1 | 6.79 7.11 23.69 | 340 348 635 |
| O17 | 2 | 6.91 7.64 32.76 | 343 360 746 |
| O19 | 1 | 6.83 7.32 25.24 | 341 353 655 |
| O20 | 2 | 6.04 6.44 24.14 | 320 331 641 |
| O22 | 1 | 6.07 6.25 27.37 | 321 326 682 |
| O23 | 2 | 6.39 6.82 21.52 | 330 341 605 |
| O25 | 1 | 6.05 6.19 29.29 | 321 324 706 |
| O26 | 2 | 6.05 6.55 26.32 | 321 334 669 |
| O28 | 1 | 6.84 7.29 25.07 | 341 352 653 |
| O29 | 2 | 6.90 7.78 32.57 | 343 364 744 |
| O31 | 1 | 5.94 6.45 26.80 | 318 331 675 |
| O32 | 2 | 6.41 6.89 21.43 | 330 342 604 |
| O34 | 1 | 6.37 6.56 25.13 | 329 334 654 |
| O35 | 2 | 6.02 6.39 26.34 | 320 330 669 |
| K1 | 1 | 4.84 5.02 5.14 | 183 187 189 |
| K2 | 1 | 4.83 5.04 6.33 | 183 187 210 |
| K3 | 1 | 4.83 4.99 6.30 | 183 186 209 |
| K4 | 1 | 4.84 4.92 5.15 | 183 185 189 |
| K5 | 1 | 4.87 4.92 5.09 | 184 185 188 |
| K6 | 1 | 4.88 4.98 6.30 | 184 186 209 |
| K7 | 1 | 4.78 4.96 6.35 | 182 186 210 |
| K8 | 1 | 4.87 4.97 5.09 | 184 186 188 |
| K9 | 1 | 4.86 4.97 5.12 | 184 186 189 |
| K10 | 1 | 4.75 4.98 6.40 | 182 186 211 |
| K11 | 1 | 4.91 5.05 6.36 | 185 187 210 |
| K12 | 1 | 4.85 5.02 5.15 | 184 187 189 |
| V1 | 1 | 29.34 39.30 41.57 | 396 458 471 |
| V2 | 1 | 26.64 40.36 42.37 | 377 464 476 |
| V3 | 1 | 29.40 40.05 42.46 | 396 462 476 |
| Nb1 | 1 | 21.97 28.22 29.63 | 254 287 294 |
| Nb2 | 1 | 22.23 28.65 29.85 | 255 290 296 |
| Nb3 | 1 | 22.48 27.03 28.87 | 257 281 291 |
| Sb1 | 1 | 30.85 34.02 34.54 | 262 276 278 |
| Sb2 | 1 | 30.79 34.40 34.87 | 262 277 279 |
| Sb3 | 1 | 30.66 33.88 34.49 | 262 275 278 |
| Ta1 | 1 | 23.62 29.71 31.28 | 188 211 217 |
| Ta2 | 1 | 23.88 28.52 30.20 | 189 207 213 |
| Ta3 | 1 | 23.70 30.07 31.22 | 189 213 217 |

### The modes

Dividing Φ by the square roots of the two masses gives the dynamical matrix, whose eigenvalues are the squared frequencies. Three are the crystal's rigid translations, which leaves 177 optical modes. The matrix was first split by the point group's representations, so that each mode has a label however close two frequencies lie. By symmetry the optical modes are 106A′ + 71A″, allowed in both Raman and infrared spectra.

For the highest mode the eigenvalue is 3.1977 eV/Å²/amu, and 521.47 × √3.1977 = 932.5 cm⁻¹. These are transverse frequencies, without the field of a long polar wave. The number of atoms that take part is the inverse of the sum of the squares of their shares of the kinetic energy.

| Mode | cm⁻¹ | THz | Symmetry | Allowed in | Atoms taking part | Kinetic energy and motion |
| --- | --- | --- | --- | --- | --- | --- |
| 1 | 73.5 | 2.20 | A″ | Raman and infrared | 8.2 | Ta 41%, Nb 19%, Sb 18% |
| 2 | 75.4 | 2.26 | A′ | Raman and infrared | 9.1 | Ta 38%, Sb 19%, Nb 18% |
| 3 | 81.5 | 2.44 | A″ | Raman and infrared | 6.8 | Ta 39%, Nb 17% |
| 4 | 83.5 | 2.50 | A′ | Raman and infrared | 7.8 | Ta 36%, Sb 16%, Nb 16% |
| 5 | 98.2 | 2.94 | A′ | Raman and infrared | 8.4 | Ta 46%, Nb 19% |
| 6 | 102.6 | 3.08 | A″ | Raman and infrared | 12.0 | V 39%, O 32%, K 24%; shifts VO₄ groups |
| 7 | 103.2 | 3.09 | A′ | Raman and infrared | 6.3 | Ta 50%, Nb 20% |
| 8 | 103.5 | 3.10 | A″ | Raman and infrared | 9.4 | V 39%, O 33%, K 25%; shifts VO₄ groups |
| 9 | 117.9 | 3.53 | A″ | Raman and infrared | 13.2 | Ta 28%, V 22%, O 21% |
| 10 | 122.6 | 3.68 | A′ | Raman and infrared | 15.8 | Ta 30%, V 19%, O 19% |
| 11 | 134.5 | 4.03 | A′ | Raman and infrared | 20.7 | O 36%, Ta 28%, K 24% |
| 12 | 149.3 | 4.47 | A″ | Raman and infrared | 9.8 | K 49%, O 22%, Ta 16% |
| 13 | 150.9 | 4.52 | A″ | Raman and infrared | 11.1 | K 53%, O 21% |
| 14 | 151.7 | 4.55 | A′ | Raman and infrared | 20.1 | K 41%, O 22%, Sb 15% |
| 15 | 154.3 | 4.62 | A′ | Raman and infrared | 23.3 | K 46%, O 33% |
| 16 | 156.6 | 4.69 | A′ | Raman and infrared | 16.1 | K 56%, O 32% |
| 17 | 157.9 | 4.73 | A′ | Raman and infrared | 14.6 | K 51%, O 25% |
| 18 | 158.8 | 4.76 | A″ | Raman and infrared | 20.7 | K 55%, O 22% |
| 19 | 159.9 | 4.79 | A′ | Raman and infrared | 13.8 | K 58%, O 25% |
| 20 | 160.7 | 4.82 | A″ | Raman and infrared | 15.3 | K 55%, O 24% |
| 21 | 163.3 | 4.89 | A′ | Raman and infrared | 11.6 | K 67% |
| 22 | 164.7 | 4.94 | A′ | Raman and infrared | 17.6 | K 61%, O 19% |
| 23 | 166.3 | 4.98 | A′ | Raman and infrared | 9.8 | K 71% |
| 24 | 168.0 | 5.04 | A′ | Raman and infrared | 13.6 | K 71% |
| 25 | 169.9 | 5.09 | A′ | Raman and infrared | 9.4 | K 82% |
| 26 | 170.5 | 5.11 | A′ | Raman and infrared | 10.4 | K 79% |
| 27 | 171.6 | 5.14 | A′ | Raman and infrared | 11.9 | K 70% |
| 28 | 172.3 | 5.17 | A′ | Raman and infrared | 12.9 | K 77% |
| 29 | 173.5 | 5.20 | A″ | Raman and infrared | 18.4 | K 44%, O 31% |
| 30 | 174.0 | 5.21 | A′ | Raman and infrared | 12.4 | K 77% |
| 31 | 175.7 | 5.27 | A″ | Raman and infrared | 10.1 | K 95% |
| 32 | 175.8 | 5.27 | A′ | Raman and infrared | 9.0 | K 87% |
| 33 | 176.1 | 5.28 | A′ | Raman and infrared | 5.6 | K 83% |
| 34 | 177.8 | 5.33 | A″ | Raman and infrared | 15.0 | K 59%, O 23% |
| 35 | 179.4 | 5.38 | A′ | Raman and infrared | 12.2 | K 82% |
| 36 | 180.2 | 5.40 | A′ | Raman and infrared | 9.8 | K 82% |
| 37 | 182.2 | 5.46 | A′ | Raman and infrared | 7.4 | K 84% |
| 38 | 182.9 | 5.48 | A″ | Raman and infrared | 26.1 | O 61%, K 37% |
| 39 | 184.4 | 5.53 | A″ | Raman and infrared | 26.2 | O 57%, K 41% |
| 40 | 185.3 | 5.56 | A′ | Raman and infrared | 9.5 | K 82% |
| 41 | 186.4 | 5.59 | A″ | Raman and infrared | 11.9 | K 74%, O 24% |
| 42 | 187.6 | 5.63 | A″ | Raman and infrared | 15.3 | K 59%, O 39% |
| 43 | 188.2 | 5.64 | A′ | Raman and infrared | 11.1 | K 79% |
| 44 | 189.6 | 5.68 | A″ | Raman and infrared | 28.9 | O 52%, K 36% |
| 45 | 190.4 | 5.71 | A″ | Raman and infrared | 25.9 | K 44%, O 41% |
| 46 | 196.9 | 5.90 | A′ | Raman and infrared | 24.9 | O 55%, K 40% |
| 47 | 198.4 | 5.95 | A′ | Raman and infrared | 24.4 | O 50%, K 42% |
| 48 | 199.2 | 5.97 | A′ | Raman and infrared | 13.5 | K 81% |
| 49 | 200.6 | 6.01 | A″ | Raman and infrared | 19.5 | O 56%, K 39% |
| 50 | 202.3 | 6.06 | A″ | Raman and infrared | 24.2 | O 62%, K 32% |
| 51 | 205.1 | 6.15 | A′ | Raman and infrared | 13.3 | K 67% |
| 52 | 205.5 | 6.16 | A″ | Raman and infrared | 18.5 | K 46%, O 46% |
| 53 | 206.5 | 6.19 | A″ | Raman and infrared | 25.4 | O 53%, K 39% |
| 54 | 207.4 | 6.22 | A′ | Raman and infrared | 13.6 | K 65% |
| 55 | 209.2 | 6.27 | A″ | Raman and infrared | 16.1 | O 73%, K 23% |
| 56 | 210.0 | 6.29 | A″ | Raman and infrared | 22.6 | O 76%, K 20% |
| 57 | 210.3 | 6.30 | A′ | Raman and infrared | 20.1 | K 42%, O 31% |
| 58 | 211.2 | 6.33 | A″ | Raman and infrared | 18.4 | O 61%, K 32% |
| 59 | 211.2 | 6.33 | A′ | Raman and infrared | 23.3 | K 47%, O 42% |
| 60 | 213.3 | 6.39 | A″ | Raman and infrared | 13.9 | O 69%, K 25% |
| 61 | 217.6 | 6.52 | A″ | Raman and infrared | 21.0 | O 81% |
| 62 | 219.2 | 6.57 | A″ | Raman and infrared | 31.2 | O 83% |
| 63 | 220.1 | 6.60 | A′ | Raman and infrared | 30.0 | O 37%, K 35% |
| 64 | 221.2 | 6.63 | A′ | Raman and infrared | 17.5 | K 43%, O 41% |
| 65 | 221.3 | 6.64 | A″ | Raman and infrared | 19.4 | O 84% |
| 66 | 222.0 | 6.66 | A″ | Raman and infrared | 15.4 | O 87% |
| 67 | 224.7 | 6.74 | A′ | Raman and infrared | 20.5 | K 46%, O 36% |
| 68 | 225.3 | 6.75 | A″ | Raman and infrared | 31.6 | O 73%, K 21% |
| 69 | 227.9 | 6.83 | A′ | Raman and infrared | 10.5 | K 61%, O 21% |
| 70 | 229.3 | 6.87 | A′ | Raman and infrared | 29.8 | O 53%, K 23% |
| 71 | 230.4 | 6.91 | A′ | Raman and infrared | 19.7 | K 33%, O 23%, Sb 20% |
| 72 | 231.3 | 6.93 | A″ | Raman and infrared | 34.4 | O 74% |
| 73 | 232.9 | 6.98 | A′ | Raman and infrared | 30.3 | O 57%, K 25% |
| 74 | 241.6 | 7.24 | A″ | Raman and infrared | 24.1 | O 69% |
| 75 | 242.8 | 7.28 | A′ | Raman and infrared | 21.8 | O 33%, K 18%, Ta 17% |
| 76 | 246.7 | 7.40 | A″ | Raman and infrared | 28.8 | O 81% |
| 77 | 248.5 | 7.45 | A′ | Raman and infrared | 35.0 | O 50%, K 18% |
| 78 | 254.7 | 7.64 | A′ | Raman and infrared | 31.2 | O 59% |
| 79 | 260.3 | 7.80 | A′ | Raman and infrared | 29.3 | O 44%, K 17% |
| 80 | 267.8 | 8.03 | A′ | Raman and infrared | 23.8 | O 43% |
| 81 | 270.6 | 8.11 | A′ | Raman and infrared | 24.7 | O 41%, Nb 18% |
| 82 | 275.4 | 8.26 | A″ | Raman and infrared | 16.7 | O 41%, Ta 18%, Nb 18% |
| 83 | 277.8 | 8.33 | A′ | Raman and infrared | 15.9 | O 26%, Sb 24%, Nb 20% |
| 84 | 279.7 | 8.38 | A′ | Raman and infrared | 26.7 | O 34%, Nb 15%, K 15% |
| 85 | 280.7 | 8.42 | A″ | Raman and infrared | 14.1 | O 43%, Nb 18%, Ta 16% |
| 86 | 283.2 | 8.49 | A″ | Raman and infrared | 31.0 | O 75% |
| 87 | 284.5 | 8.53 | A″ | Raman and infrared | 19.6 | O 65% |
| 88 | 285.6 | 8.56 | A′ | Raman and infrared | 28.7 | O 49% |
| 89 | 287.2 | 8.61 | A″ | Raman and infrared | 32.2 | O 97% |
| 90 | 291.9 | 8.75 | A′ | Raman and infrared | 12.6 | Nb 29%, O 27%, Sb 25% |
| 91 | 292.8 | 8.78 | A′ | Raman and infrared | 18.0 | O 96% |
| 92 | 294.2 | 8.82 | A′ | Raman and infrared | 19.6 | O 48%, Sb 24%, Nb 16% |
| 93 | 296.0 | 8.87 | A″ | Raman and infrared | 18.8 | O 99% |
| 94 | 298.7 | 8.95 | A″ | Raman and infrared | 26.2 | O 97% |
| 95 | 299.3 | 8.97 | A′ | Raman and infrared | 18.0 | O 39%, Nb 25%, Sb 23% |
| 96 | 300.9 | 9.02 | A″ | Raman and infrared | 15.3 | O 54%, Sb 21%, Nb 17% |
| 97 | 302.2 | 9.06 | A″ | Raman and infrared | 21.0 | O 79% |
| 98 | 305.0 | 9.14 | A″ | Raman and infrared | 13.9 | O 46%, Sb 25%, Nb 20% |
| 99 | 305.8 | 9.17 | A′ | Raman and infrared | 19.6 | O 44%, Nb 27%, Sb 22% |
| 100 | 306.3 | 9.18 | A′ | Raman and infrared | 23.0 | O 66%, Sb 18% |
| 101 | 308.0 | 9.23 | A″ | Raman and infrared | 21.0 | O 99% |
| 102 | 310.8 | 9.32 | A′ | Raman and infrared | 22.5 | O 70%, Sb 15% |
| 103 | 313.6 | 9.40 | A″ | Raman and infrared | 12.3 | Sb 33%, Nb 33%, O 30% |
| 104 | 314.1 | 9.42 | A′ | Raman and infrared | 15.2 | O 90% |
| 105 | 320.6 | 9.61 | A″ | Raman and infrared | 12.2 | O 98% |
| 106 | 329.9 | 9.89 | A″ | Raman and infrared | 17.1 | O 99% |
| 107 | 331.1 | 9.93 | A″ | Raman and infrared | 17.2 | O 97% |
| 108 | 335.5 | 10.06 | A′ | Raman and infrared | 12.8 | O 96%; bends VO₄ groups |
| 109 | 344.9 | 10.34 | A′ | Raman and infrared | 11.5 | O 92% |
| 110 | 358.2 | 10.74 | A″ | Raman and infrared | 16.7 | O 69% |
| 111 | 359.2 | 10.77 | A″ | Raman and infrared | 16.2 | O 69% |
| 112 | 361.3 | 10.83 | A′ | Raman and infrared | 20.2 | O 80% |
| 113 | 362.2 | 10.86 | A′ | Raman and infrared | 18.0 | O 81% |
| 114 | 368.7 | 11.05 | A″ | Raman and infrared | 12.3 | O 100%; bends VO₄ groups |
| 115 | 377.3 | 11.31 | A′ | Raman and infrared | 9.8 | O 42%, V 38% |
| 116 | 386.3 | 11.58 | A′ | Raman and infrared | 11.5 | O 53%, V 31% |
| 117 | 392.2 | 11.76 | A″ | Raman and infrared | 15.4 | O 76%, V 24%; bends VO₄ groups |
| 118 | 394.8 | 11.84 | A″ | Raman and infrared | 21.6 | O 96% |
| 119 | 395.4 | 11.85 | A′ | Raman and infrared | 19.7 | O 97% |
| 120 | 400.0 | 11.99 | A″ | Raman and infrared | 14.0 | O 96% |
| 121 | 400.9 | 12.02 | A′ | Raman and infrared | 20.5 | O 97% |
| 122 | 401.3 | 12.03 | A″ | Raman and infrared | 15.8 | O 97% |
| 123 | 402.5 | 12.07 | A′ | Raman and infrared | 21.2 | O 88% |
| 124 | 406.3 | 12.18 | A′ | Raman and infrared | 19.8 | O 96% |
| 125 | 406.5 | 12.19 | A″ | Raman and infrared | 14.1 | O 97% |
| 126 | 418.0 | 12.53 | A′ | Raman and infrared | 20.4 | O 94% |
| 127 | 419.0 | 12.56 | A′ | Raman and infrared | 18.4 | O 94% |
| 128 | 427.8 | 12.83 | A′ | Raman and infrared | 15.9 | O 75%, V 22%; bends VO₄ groups |
| 129 | 429.5 | 12.88 | A″ | Raman and infrared | 12.7 | O 99%; bends VO₄ groups |
| 130 | 431.0 | 12.92 | A″ | Raman and infrared | 12.4 | O 99%; bends VO₄ groups |
| 131 | 435.2 | 13.05 | A′ | Raman and infrared | 23.0 | O 91% |
| 132 | 439.8 | 13.18 | A′ | Raman and infrared | 25.2 | O 85% |
| 133 | 442.5 | 13.27 | A′ | Raman and infrared | 23.6 | O 85% |
| 134 | 443.5 | 13.30 | A′ | Raman and infrared | 21.6 | O 87% |
| 135 | 446.5 | 13.39 | A′ | Raman and infrared | 16.0 | O 90% |
| 136 | 448.4 | 13.44 | A′ | Raman and infrared | 18.8 | O 83% |
| 137 | 450.1 | 13.49 | A′ | Raman and infrared | 13.6 | O 88%; bends VO₄ groups |
| 138 | 453.6 | 13.60 | A′ | Raman and infrared | 17.0 | O 74% |
| 139 | 456.3 | 13.68 | A′ | Raman and infrared | 20.7 | O 77% |
| 140 | 464.9 | 13.94 | A′ | Raman and infrared | 19.0 | O 71%, V 19% |
| 141 | 501.2 | 15.03 | A′ | Raman and infrared | 15.7 | O 76%, V 20%; bends VO₄ groups |
| 142 | 511.3 | 15.33 | A″ | Raman and infrared | 6.3 | O 99%; stretches Ta–O and Nb–O |
| 143 | 512.1 | 15.35 | A′ | Raman and infrared | 13.5 | O 75%, V 20% |
| 144 | 514.4 | 15.42 | A″ | Raman and infrared | 6.7 | O 100%; stretches Ta–O and Nb–O |
| 145 | 517.1 | 15.50 | A″ | Raman and infrared | 7.3 | O 100%; stretches Ta–O and Nb–O |
| 146 | 519.4 | 15.57 | A′ | Raman and infrared | 8.7 | O 100%; stretches Ta–O and Nb–O |
| 147 | 522.8 | 15.67 | A′ | Raman and infrared | 12.4 | O 98% |
| 148 | 525.8 | 15.76 | A′ | Raman and infrared | 11.3 | O 99%; stretches Ta–O and Nb–O |
| 149 | 545.7 | 16.36 | A″ | Raman and infrared | 10.4 | O 100%; stretches Nb–O |
| 150 | 547.5 | 16.41 | A″ | Raman and infrared | 7.7 | O 100%; stretches Nb–O |
| 151 | 548.8 | 16.45 | A″ | Raman and infrared | 9.9 | O 100%; stretches Nb–O |
| 152 | 564.0 | 16.91 | A′ | Raman and infrared | 12.8 | O 97%; stretches Nb–O and Ta–O |
| 153 | 572.9 | 17.18 | A′ | Raman and infrared | 13.0 | O 98%; stretches Ta–O and Nb–O |
| 154 | 577.7 | 17.32 | A′ | Raman and infrared | 18.4 | O 97% |
| 155 | 598.5 | 17.94 | A′ | Raman and infrared | 21.1 | O 98% |
| 156 | 612.4 | 18.36 | A′ | Raman and infrared | 15.9 | O 96% |
| 157 | 628.2 | 18.83 | A′ | Raman and infrared | 9.2 | O 97%; stretches Ta–O and Nb–O |
| 158 | 637.6 | 19.12 | A″ | Raman and infrared | 4.2 | O 98%; stretches Ta–O |
| 159 | 638.2 | 19.13 | A″ | Raman and infrared | 7.3 | O 98%; stretches Ta–O |
| 160 | 638.5 | 19.14 | A″ | Raman and infrared | 7.4 | O 98%; stretches Ta–O |
| 161 | 642.1 | 19.25 | A′ | Raman and infrared | 9.4 | O 86%; stretches V–O |
| 162 | 666.3 | 19.98 | A′ | Raman and infrared | 7.9 | O 89%; stretches V–O out of phase |
| 163 | 716.6 | 21.48 | A″ | Raman and infrared | 8.5 | O 79%, V 21%; stretches V–O out of phase |
| 164 | 785.0 | 23.53 | A′ | Raman and infrared | 13.8 | O 88%; stretches V–O out of phase |
| 165 | 817.7 | 24.52 | A′ | Raman and infrared | 8.8 | O 97%; stretches Ta–O and Nb–O |
| 166 | 823.2 | 24.68 | A′ | Raman and infrared | 15.6 | O 91% |
| 167 | 828.5 | 24.84 | A′ | Raman and infrared | 13.9 | O 92%; stretches V–O symmetrically |
| 168 | 836.3 | 25.07 | A″ | Raman and infrared | 6.4 | O 67%, V 33%; stretches V–O out of phase |
| 169 | 842.6 | 25.26 | A″ | Raman and infrared | 6.0 | O 67%, V 33%; stretches V–O out of phase |
| 170 | 847.9 | 25.42 | A′ | Raman and infrared | 14.6 | O 97%; stretches Nb–O and Ta–O |
| 171 | 848.6 | 25.44 | A′ | Raman and infrared | 13.6 | O 97%; stretches Nb–O and Ta–O |
| 172 | 852.8 | 25.57 | A′ | Raman and infrared | 18.5 | O 97%; stretches Nb–O and Ta–O |
| 173 | 883.6 | 26.49 | A′ | Raman and infrared | 19.4 | O 97%; stretches Ta–O and Nb–O |
| 174 | 888.4 | 26.63 | A′ | Raman and infrared | 15.3 | O 97%; stretches Ta–O and Nb–O |
| 175 | 895.2 | 26.84 | A′ | Raman and infrared | 16.5 | O 98%; stretches Ta–O and Nb–O |
| 176 | 928.4 | 27.83 | A′ | Raman and infrared | 6.7 | O 86%; stretches V–O |
| 177 | 932.5 | 27.96 | A′ | Raman and infrared | 6.3 | O 86%; stretches V–O |

The eigenvectors of the lowest and highest modes follow, weighted by mass and of unit length, with one partner of any degenerate set:

| Atom | 74 cm⁻¹ (A″) | 75 cm⁻¹ (A′) | 81 cm⁻¹ (A″) | 928 cm⁻¹ (A′) | 932 cm⁻¹ (A′) |
| --- | --- | --- | --- | --- | --- |
| O1 | 0.000 -0.040 0.000 | 0.044 0.000 0.002 | 0.000 0.019 0.000 | 0.000 0.000 -0.003 | 0.001 0.000 0.004 |
| O2 | 0.003 -0.078 -0.001 | 0.086 0.002 0.007 | 0.001 -0.029 0.003 | 0.011 -0.008 -0.002 | 0.003 -0.002 -0.002 |
| O3 | -0.003 -0.078 0.001 | 0.086 -0.002 0.007 | -0.001 -0.029 -0.003 | 0.011 0.008 -0.002 | 0.003 0.002 -0.002 |
| O4 | 0.000 -0.025 0.000 | 0.035 0.000 0.000 | 0.000 -0.053 0.000 | -0.009 0.000 -0.168 | -0.001 0.000 -0.043 |
| O5 | -0.002 0.014 0.008 | -0.009 0.004 0.015 | -0.007 -0.076 0.001 | 0.308 -0.354 0.002 | -0.085 0.106 -0.001 |
| O6 | 0.002 0.014 -0.008 | -0.009 -0.004 0.015 | 0.007 -0.076 -0.001 | 0.308 0.354 0.002 | -0.085 -0.106 -0.001 |
| O7 | 0.000 0.044 0.000 | -0.047 0.000 0.014 | 0.000 -0.051 0.000 | -0.006 0.000 0.175 | 0.000 0.000 0.042 |
| O8 | -0.002 0.086 -0.003 | -0.091 -0.002 0.004 | 0.000 -0.034 0.001 | 0.006 -0.008 -0.002 | 0.007 -0.005 0.000 |
| O9 | 0.002 0.086 0.003 | -0.091 0.002 0.004 | 0.000 -0.034 -0.001 | 0.006 0.008 -0.002 | 0.007 0.005 0.000 |
| O10 | 0.000 0.043 0.000 | -0.044 0.000 0.007 | 0.000 0.016 0.000 | 0.000 0.000 0.013 | 0.001 0.000 -0.009 |
| O11 | -0.001 -0.001 0.002 | 0.003 -0.001 0.009 | -0.006 0.083 0.001 | -0.001 0.001 0.000 | -0.001 0.001 0.000 |
| O12 | 0.001 -0.001 -0.002 | 0.003 0.001 0.009 | 0.006 0.083 -0.001 | -0.001 -0.001 0.000 | -0.001 -0.001 0.000 |
| O13 | 0.000 -0.040 0.000 | 0.044 0.000 0.014 | 0.000 0.026 0.000 | -0.001 0.000 -0.001 | 0.000 0.000 -0.011 |
| O14 | -0.018 -0.077 0.001 | 0.087 0.010 0.008 | -0.007 -0.029 0.000 | -0.001 -0.001 0.002 | 0.001 0.001 0.000 |
| O15 | 0.018 -0.077 -0.001 | 0.087 -0.010 0.008 | 0.007 -0.029 0.000 | -0.001 0.001 0.002 | 0.001 -0.001 0.000 |
| O16 | 0.000 -0.038 0.000 | 0.038 0.000 0.012 | 0.000 -0.060 0.000 | 0.004 0.000 0.130 | -0.005 0.000 -0.132 |
| O17 | -0.002 -0.004 0.008 | 0.003 -0.002 0.015 | -0.004 -0.086 0.000 | -0.088 0.096 0.001 | 0.320 -0.376 -0.001 |
| O18 | 0.002 -0.004 -0.008 | 0.003 0.002 0.015 | 0.004 -0.086 0.000 | -0.088 -0.096 0.001 | 0.320 0.376 -0.001 |
| O19 | 0.000 0.042 0.000 | -0.050 0.000 -0.004 | 0.000 -0.062 0.000 | 0.004 0.000 -0.139 | -0.005 0.000 0.138 |
| O20 | -0.003 0.078 0.001 | -0.089 -0.002 0.010 | 0.002 -0.025 -0.003 | -0.004 0.003 0.001 | -0.011 0.008 -0.002 |
| O21 | 0.003 0.078 -0.001 | -0.089 0.002 0.010 | -0.002 -0.025 0.003 | -0.004 -0.003 0.001 | -0.011 -0.008 -0.002 |
| O22 | 0.000 0.036 0.000 | -0.042 0.000 0.005 | 0.000 0.030 0.000 | -0.001 0.000 -0.005 | 0.000 0.000 -0.009 |
| O23 | 0.000 0.000 0.000 | -0.001 0.002 0.003 | 0.027 0.081 -0.001 | 0.005 -0.005 0.000 | 0.002 -0.002 0.000 |
| O24 | 0.000 0.000 0.000 | -0.001 -0.002 0.003 | -0.027 0.081 0.001 | 0.005 0.005 0.000 | 0.002 0.002 0.000 |
| O25 | 0.000 -0.034 0.000 | 0.036 0.000 0.000 | 0.000 0.034 0.000 | 0.000 0.000 -0.015 | -0.001 0.000 -0.005 |
| O26 | 0.002 -0.085 -0.003 | 0.089 0.001 0.007 | 0.002 -0.027 0.001 | -0.009 0.008 -0.001 | -0.001 -0.002 0.001 |
| O27 | -0.002 -0.085 0.003 | 0.089 -0.001 0.007 | -0.002 -0.027 -0.001 | -0.009 -0.008 -0.001 | -0.001 0.002 0.001 |
| O28 | 0.000 -0.047 0.000 | 0.046 0.000 -0.001 | 0.000 -0.052 0.000 | 0.004 0.000 0.056 | 0.005 0.000 0.178 |
| O29 | 0.004 -0.010 0.007 | -0.001 -0.002 0.013 | -0.006 -0.072 -0.001 | -0.242 0.288 0.002 | -0.226 0.257 0.001 |
| O30 | -0.004 -0.010 -0.007 | -0.001 0.002 0.013 | 0.006 -0.072 0.001 | -0.242 -0.288 0.002 | -0.226 -0.257 0.001 |
| O31 | 0.000 0.024 0.000 | -0.034 0.000 0.001 | 0.000 -0.054 0.000 | 0.005 0.000 -0.051 | 0.008 0.000 -0.165 |
| O32 | 0.017 0.077 -0.001 | -0.090 -0.009 0.005 | -0.007 -0.029 -0.003 | 0.000 0.003 0.001 | 0.002 -0.001 0.002 |
| O33 | -0.017 0.077 0.001 | -0.090 0.009 0.005 | 0.007 -0.029 0.003 | 0.000 -0.003 0.001 | 0.002 0.001 0.002 |
| O34 | 0.000 0.038 0.000 | -0.042 0.000 0.004 | 0.000 0.032 0.000 | 0.001 0.000 -0.001 | 0.000 0.000 0.002 |
| O35 | 0.001 0.003 -0.001 | 0.001 0.000 0.004 | -0.005 0.091 0.000 | -0.005 0.005 0.000 | 0.000 0.001 0.000 |
| O36 | -0.001 0.003 0.001 | 0.001 0.000 0.004 | 0.005 0.091 0.000 | -0.005 -0.005 0.000 | 0.000 -0.001 0.000 |
| K1 | 0.000 -0.073 0.000 | 0.119 0.000 -0.004 | 0.000 0.118 0.000 | 0.000 0.000 0.001 | 0.000 0.000 0.000 |
| K2 | 0.000 -0.124 0.000 | 0.085 0.000 0.019 | 0.000 -0.113 0.000 | 0.011 0.000 0.001 | 0.002 0.000 -0.006 |
| K3 | 0.000 0.070 0.000 | -0.122 0.000 0.020 | 0.000 -0.104 0.000 | 0.010 0.000 -0.001 | 0.003 0.000 0.006 |
| K4 | 0.000 0.074 0.000 | -0.116 0.000 -0.001 | 0.000 0.107 0.000 | 0.000 0.000 0.000 | 0.000 0.000 0.000 |
| K5 | 0.000 -0.107 0.000 | 0.095 0.000 0.012 | 0.000 0.043 0.000 | 0.000 0.000 0.000 | 0.000 0.000 0.000 |
| K6 | 0.000 -0.068 0.000 | 0.109 0.000 0.012 | 0.000 -0.105 0.000 | -0.007 0.000 0.005 | 0.007 0.000 0.004 |
| K7 | 0.000 0.119 0.000 | -0.103 0.000 0.006 | 0.000 -0.112 0.000 | -0.007 0.000 -0.005 | 0.007 0.000 -0.005 |
| K8 | 0.000 0.104 0.000 | -0.091 0.000 0.006 | 0.000 0.103 0.000 | 0.000 0.000 0.000 | 0.000 0.000 0.000 |
| K9 | 0.000 -0.111 0.000 | 0.098 0.000 -0.010 | 0.000 0.089 0.000 | 0.000 0.000 0.000 | 0.000 0.000 0.000 |
| K10 | 0.000 -0.111 0.000 | 0.101 0.000 0.009 | 0.000 -0.125 0.000 | -0.003 0.000 -0.006 | -0.009 0.000 0.002 |
| K11 | 0.000 0.112 0.000 | -0.092 0.000 0.017 | 0.000 -0.128 0.000 | -0.003 0.000 0.006 | -0.010 0.000 -0.002 |
| K12 | 0.000 0.113 0.000 | -0.093 0.000 -0.009 | 0.000 0.039 0.000 | 0.000 0.000 0.000 | 0.000 0.000 0.000 |
| V1 | 0.000 0.026 0.000 | -0.016 0.000 -0.014 | 0.000 -0.128 0.000 | -0.278 0.000 -0.003 | 0.091 0.000 0.001 |
| V2 | 0.000 -0.005 0.000 | 0.005 0.000 0.003 | 0.000 -0.149 0.000 | 0.067 0.000 0.001 | -0.302 0.000 0.001 |
| V3 | 0.000 -0.020 0.000 | -0.003 0.000 0.003 | 0.000 -0.122 0.000 | 0.235 0.000 -0.002 | 0.200 0.000 -0.001 |
| Nb1 | 0.000 -0.309 0.000 | 0.295 0.000 -0.002 | 0.000 -0.122 0.000 | -0.004 0.000 -0.024 | -0.003 0.000 0.026 |
| Nb2 | 0.000 -0.004 0.000 | 0.013 0.000 -0.016 | 0.000 0.382 0.000 | -0.001 0.000 0.001 | 0.000 0.000 0.003 |
| Nb3 | 0.000 0.306 0.000 | -0.296 0.000 -0.035 | 0.000 -0.108 0.000 | 0.000 0.000 -0.033 | 0.005 0.000 -0.007 |
| Sb1 | 0.000 -0.297 0.000 | 0.306 0.000 -0.015 | 0.000 -0.106 0.000 | -0.002 0.000 0.030 | 0.001 0.000 0.007 |
| Sb2 | 0.000 0.003 0.000 | 0.010 0.000 0.004 | 0.000 0.352 0.000 | 0.002 0.000 -0.001 | 0.001 0.000 0.000 |
| Sb3 | 0.000 0.296 0.000 | -0.314 0.000 0.000 | 0.000 -0.110 0.000 | 0.001 0.000 0.011 | 0.001 0.000 0.028 |
| Ta1 | 0.000 0.453 0.000 | -0.441 0.000 -0.003 | 0.000 -0.182 0.000 | -0.002 0.000 0.017 | -0.004 0.000 -0.018 |
| Ta2 | 0.000 -0.457 0.000 | 0.433 0.000 -0.026 | 0.000 -0.168 0.000 | 0.004 0.000 -0.008 | 0.001 0.000 -0.022 |
| Ta3 | 0.000 0.005 0.000 | 0.022 0.000 -0.032 | 0.000 0.569 0.000 | 0.000 0.000 0.002 | 0.000 0.000 0.000 |

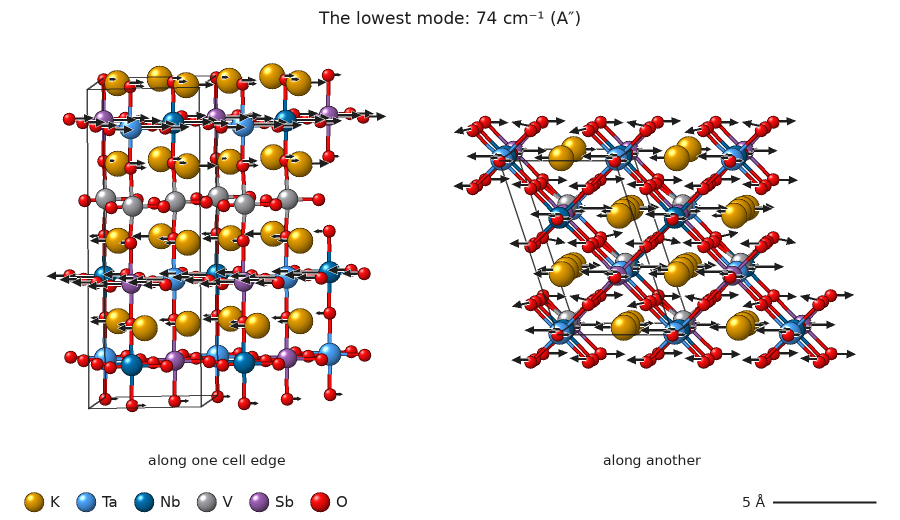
The lowest mode of polymorph S14 of K4TaNbVSbO12, at 74 cm⁻¹ (A″). Its kinetic energy and motion: Ta 41%, Nb 19%, Sb 18%. The arrows give the atoms' displacements, much enlarged and seen along two edges of the cell. Those under 15% of the largest are left out.

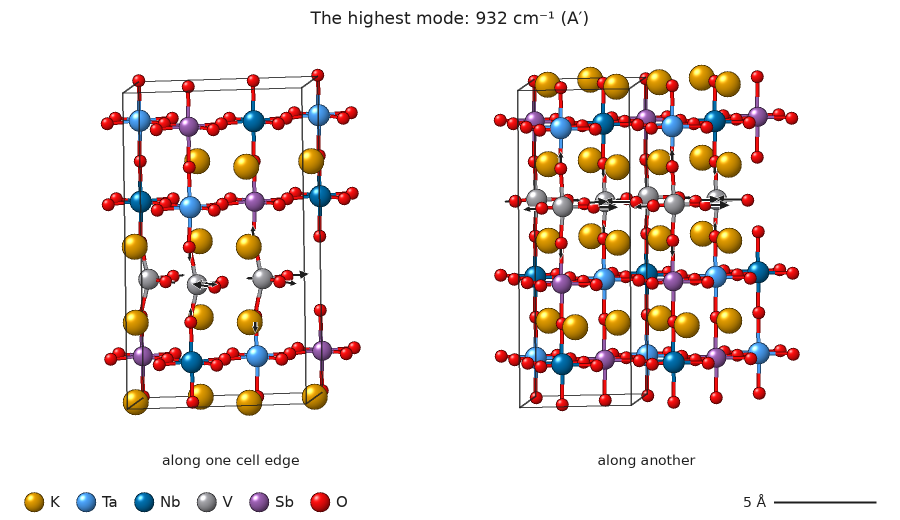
The highest mode of polymorph S14 of K4TaNbVSbO12, at 932 cm⁻¹ (A′). Its kinetic energy and motion: O 86%; stretches V–O. The arrows give the atoms' displacements, much enlarged and seen along two edges of the cell. Those under 15% of the largest are left out.

### Convergence and error bars

To test the settings, a mode was frozen in, by 0.03 Å for the atom that moves most, in both senses. The table has its normal coordinate Q in Å √amu, and the returned forces projected on it, in eV/(Å √amu). The frequency is 521.47 times the root of (F₋ − F₊)/2Q.

| Mode | k-mesh | Cutoff (eV) | Q | F₊ | F₋ | cm⁻¹ |
| --- | --- | --- | --- | --- | --- | --- |
| 135 cm⁻¹ (A′) | 5×3×2 | 500 | 0.67801 | -0.047329 | 0.045882 | 136.72 |
| 135 cm⁻¹ (A′) | 7×4×3 | 500 | 0.67801 | -0.047330 | 0.045884 | 136.72 |
| 135 cm⁻¹ (A′) | 5×3×2 | 650 | 0.67801 | -0.047330 | 0.045806 | 136.66 |
| 932 cm⁻¹ (A′) | 5×3×2 | 500 | 0.24306 | -0.754385 | 0.804020 | 933.68 |
| 932 cm⁻¹ (A′) | 7×4×3 | 500 | 0.24306 | -0.754386 | 0.804020 | 933.68 |
| 932 cm⁻¹ (A′) | 5×3×2 | 650 | 0.24306 | -0.754306 | 0.803783 | 933.58 |

So the mode at 135 cm⁻¹ (A′) moves by 0.00 for the finer mesh, 0.06 for the higher cutoff, 2.18 for freezing the mode in place of single atoms and 0.09 for the noise in the force constants, which add in quadrature to ±2.2 cm⁻¹.

So the mode at 932 cm⁻¹ (A′) moves by 0.00 for the finer mesh, 0.09 for the higher cutoff, 1.18 for freezing the mode in place of single atoms and 0.01 for the noise in the force constants, which add in quadrature to ±1.2 cm⁻¹.

The error bars are numerical, and rounded up. They leave out the functional's own error, which is usually the larger, and all effects of temperature.

### Against the learned potential

The search for structures calculated the same modes in its learned interatomic potential, which is neither PET-MAD nor PET-OMat, and returned the frequencies in the last column.

| Place | DFT (cm⁻¹) | Potential (cm⁻¹) |
| --- | --- | --- |
| 1 | 74 | 47 |
| 2 | 75 | 66 |
| 3 | 81 | 71 |
| 4 | 83 | 73 |
| 5 | 98 | 83 |
| 6 | 103 | 84 |
| 7 | 103 | 93 |
| 8 | 103 | 101 |
| 9 | 118 | 108 |
| 10 | 123 | 111 |
| 11 | 135 | 120 |
| 12 | 149 | 136 |
| 13 | 151 | 149 |
| 14 | 152 | 151 |
| 15 | 154 | 152 |
| 16 | 157 | 155 |
| 17 | 158 | 158 |
| 18 | 159 | 158 |
| 19 | 160 | 159 |
| 20 | 161 | 160 |
| 21 | 163 | 162 |
| 22 | 165 | 164 |
| 23 | 166 | 166 |
| 24 | 168 | 166 |
| 25 | 170 | 168 |
| 26 | 171 | 170 |
| 27 | 172 | 171 |
| 28 | 172 | 172 |
| 29 | 174 | 173 |
| 30 | 174 | 174 |
| 31 | 176 | 176 |
| 32 | 176 | 177 |
| 33 | 176 | 177 |
| 34 | 178 | 178 |
| 35 | 179 | 180 |
| 36 | 180 | 182 |
| 37 | 182 | 183 |
| 38 | 183 | 185 |
| 39 | 184 | 186 |
| 40 | 185 | 187 |
| 41 | 186 | 188 |
| 42 | 188 | 188 |
| 43 | 188 | 190 |
| 44 | 190 | 190 |
| 45 | 190 | 191 |
| 46 | 197 | 199 |
| 47 | 198 | 200 |
| 48 | 199 | 201 |
| 49 | 201 | 202 |
| 50 | 202 | 204 |
| 51 | 205 | 205 |
| 52 | 205 | 205 |
| 53 | 207 | 206 |
| 54 | 207 | 208 |
| 55 | 209 | 209 |
| 56 | 210 | 210 |
| 57 | 210 | 210 |
| 58 | 211 | 211 |
| 59 | 211 | 211 |
| 60 | 213 | 213 |
| 61 | 218 | 215 |
| 62 | 219 | 215 |
| 63 | 220 | 216 |
| 64 | 221 | 220 |
| 65 | 221 | 220 |
| 66 | 222 | 221 |
| 67 | 225 | 224 |
| 68 | 225 | 225 |
| 69 | 228 | 227 |
| 70 | 229 | 227 |
| 71 | 230 | 228 |
| 72 | 231 | 230 |
| 73 | 233 | 232 |
| 74 | 242 | 242 |
| 75 | 243 | 243 |
| 76 | 247 | 244 |
| 77 | 248 | 248 |
| 78 | 255 | 249 |
| 79 | 260 | 260 |
| 80 | 268 | 267 |
| 81 | 271 | 271 |
| 82 | 275 | 277 |
| 83 | 278 | 279 |
| 84 | 280 | 280 |
| 85 | 281 | 283 |
| 86 | 283 | 285 |
| 87 | 284 | 286 |
| 88 | 286 | 287 |
| 89 | 287 | 291 |
| 90 | 292 | 294 |
| 91 | 293 | 295 |
| 92 | 294 | 298 |
| 93 | 296 | 300 |
| 94 | 299 | 300 |
| 95 | 299 | 302 |
| 96 | 301 | 304 |
| 97 | 302 | 306 |
| 98 | 305 | 307 |
| 99 | 306 | 308 |
| 100 | 306 | 308 |
| 101 | 308 | 313 |
| 102 | 311 | 314 |
| 103 | 314 | 317 |
| 104 | 314 | 318 |
| 105 | 321 | 325 |
| 106 | 330 | 334 |
| 107 | 331 | 335 |
| 108 | 335 | 339 |
| 109 | 345 | 348 |
| 110 | 358 | 359 |
| 111 | 359 | 359 |
| 112 | 361 | 366 |
| 113 | 362 | 366 |
| 114 | 369 | 367 |
| 115 | 377 | 376 |
| 116 | 386 | 387 |
| 117 | 392 | 392 |
| 118 | 395 | 399 |
| 119 | 395 | 400 |
| 120 | 400 | 403 |
| 121 | 401 | 404 |
| 122 | 401 | 404 |
| 123 | 403 | 405 |
| 124 | 406 | 408 |
| 125 | 407 | 408 |
| 126 | 418 | 424 |
| 127 | 419 | 425 |
| 128 | 428 | 429 |
| 129 | 429 | 430 |
| 130 | 431 | 431 |
| 131 | 435 | 441 |
| 132 | 440 | 441 |
| 133 | 442 | 443 |
| 134 | 443 | 446 |
| 135 | 446 | 449 |
| 136 | 448 | 450 |
| 137 | 450 | 454 |
| 138 | 454 | 457 |
| 139 | 456 | 462 |
| 140 | 465 | 467 |
| 141 | 501 | 497 |
| 142 | 511 | 498 |
| 143 | 512 | 502 |
| 144 | 514 | 504 |
| 145 | 517 | 510 |
| 146 | 519 | 511 |
| 147 | 523 | 515 |
| 148 | 526 | 520 |
| 149 | 546 | 541 |
| 150 | 548 | 545 |
| 151 | 549 | 546 |
| 152 | 564 | 567 |
| 153 | 573 | 577 |
| 154 | 578 | 584 |
| 155 | 598 | 606 |
| 156 | 612 | 616 |
| 157 | 628 | 635 |
| 158 | 638 | 641 |
| 159 | 638 | 642 |
| 160 | 639 | 643 |
| 161 | 642 | 643 |
| 162 | 666 | 672 |
| 163 | 717 | 740 |
| 164 | 785 | 801 |
| 165 | 818 | 836 |
| 166 | 823 | 839 |
| 167 | 829 | 841 |
| 168 | 836 | 855 |
| 169 | 843 | 860 |
| 170 | 848 | 864 |
| 171 | 849 | 865 |
| 172 | 853 | 871 |
| 173 | 884 | 896 |
| 174 | 888 | 901 |
| 175 | 895 | 908 |
| 176 | 928 | 930 |
| 177 | 932 | 933 |

Paired in order of frequency, the learned potential's 177 optical modes differ from DFT's by 6 cm⁻¹ in root mean square, and by 26 at most. Above 100 cm⁻¹ the potential is 0.3% higher at the median. Its lowest is 47 cm⁻¹ and its highest 933. Each method is on its own relaxed cell.

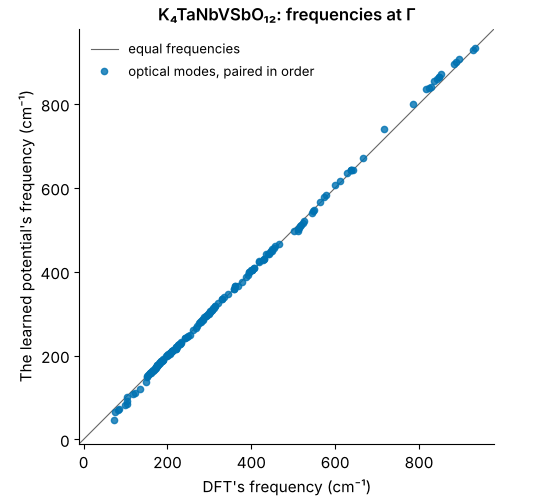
The optical frequencies at Γ of polymorph S14 of K4TaNbVSbO12, in the learned potential against DFT, paired in order of frequency and not by symmetry. An imaginary frequency is drawn as negative.

```
Our DFT code, r²SCAN+rVV10, a relaxation of the cell and the atoms: 60 atoms (Cm at rest), 5×3×2 k-points, 500 eV, 9 s on one NVIDIA H100 GPU
Our DFT code, r²SCAN+rVV10, the forces and stress at rest: 60 atoms (Cm at rest), 5×3×2 k-points, 500 eV, 5 s on one NVIDIA H100 GPU
Our DFT code, r²SCAN+rVV10, the forces of a displaced cell: 60 atoms (Cm at rest), 5×3×2 k-points, 500 eV, 5 s (median of 216 runs) on one NVIDIA H100 GPU
Our DFT code, r²SCAN+rVV10, the forces of a frozen mode: 60 atoms (Cm at rest), 5×3×2 k-points, 500 eV, 5 s (median of 4 runs) on one NVIDIA H100 GPU
Our DFT code, r²SCAN+rVV10, the forces of a frozen mode: 60 atoms (Cm at rest), 7×4×3 k-points, 500 eV, 7 s (median of 4 runs) on one NVIDIA H100 GPU
Our DFT code, r²SCAN+rVV10, the forces of a frozen mode: 60 atoms (Cm at rest), 5×3×2 k-points, 650 eV, 5 s (median of 4 runs) on one NVIDIA H100 GPU
```

### Limits

Only Γ was calculated, so these modes say nothing of distortions that enlarge the cell. They are harmonic, at 0 K.

## Raman spectrum: polymorph S14 of K4TaNbVSbO12

The state of this polymorph that was run is S39.

### The Raman tensors

A vibration scatters light if it changes the polarisability. The modes are from r²SCAN+rVV10. Third-order perturbation theory in r²SCAN, in our DFT code, gives how a shift of each atom changes the cell's polarisability. It bounds its own error by the change between its k-meshes and by a sum rule.

It returned these slopes of the polarisability in Å², for a shift of each atom along each axis, and 0.793 Å² as the bound on any one's error. They were then made to sum to zero over the atoms, and averaged over the symmetry.

| Atom | Shift | xx | yy | zz | yz | xz | xy |
| --- | --- | --- | --- | --- | --- | --- | --- |
| O1 | x | -0.1565 | -0.6419 | 0.8296 | 0.0000 | 0.4589 | 0.0000 |
| O1 | y | 0.0000 | 0.0000 | 0.0000 | 0.3644 | 0.0000 | -0.6380 |
| O1 | z | 2.9126 | 2.7735 | -1.9723 | 0.0000 | -2.7931 | 0.0000 |
| O2 | x | -1.7270 | -1.5734 | 1.7646 | 0.6079 | -0.3080 | 2.4881 |
| O2 | y | 1.9083 | 0.7644 | -1.6332 | -0.4373 | 0.4685 | -3.3314 |
| O2 | z | 0.7354 | 0.6778 | 1.8889 | 0.0833 | -0.6141 | 0.0244 |
| O3 | x | -1.7270 | -1.5734 | 1.7646 | -0.6079 | -0.3080 | -2.4881 |
| O3 | y | -1.9083 | -0.7644 | 1.6332 | -0.4373 | -0.4685 | -3.3314 |
| O3 | z | 0.7354 | 0.6778 | 1.8889 | -0.0833 | -0.6141 | -0.0244 |
| O4 | x | 2.9276 | 0.3062 | -0.5912 | 0.0000 | 1.4186 | 0.0000 |
| O4 | y | 0.0000 | 0.0000 | 0.0000 | 1.5615 | 0.0000 | -0.1545 |
| O4 | z | -0.3492 | 0.5491 | 6.3233 | 0.0000 | -1.8160 | 0.0000 |
| O5 | x | -13.2586 | -11.5394 | -9.4992 | -1.1595 | 1.1351 | 9.2605 |
| O5 | y | 11.0834 | 18.6975 | 13.7832 | 1.5662 | -1.2527 | -10.6514 |
| O5 | z | 0.2962 | 0.2916 | -0.9179 | 4.2636 | -1.0451 | -0.1737 |
| O6 | x | -13.2586 | -11.5394 | -9.4992 | 1.1595 | 1.1351 | -9.2605 |
| O6 | y | -11.0834 | -18.6975 | -13.7832 | 1.5662 | 1.2527 | -10.6514 |
| O6 | z | 0.2962 | 0.2916 | -0.9179 | -4.2636 | -1.0451 | 0.1737 |
| O7 | x | 1.1384 | -1.1891 | -1.2612 | 0.0000 | 0.6046 | 0.0000 |
| O7 | y | 0.0000 | 0.0000 | 0.0000 | -0.7802 | 0.0000 | -0.7646 |
| O7 | z | 1.4605 | 1.1927 | -12.3556 | 0.0000 | -3.9334 | 0.0000 |
| O8 | x | 1.4113 | 1.5369 | -0.9202 | -0.3062 | 0.2260 | -1.7021 |
| O8 | y | -1.6763 | -1.3861 | 0.8865 | 0.1076 | -0.3610 | 2.4136 |
| O8 | z | -0.7728 | -0.7175 | -1.9662 | 0.1330 | -1.0161 | 0.1984 |
| O9 | x | 1.4113 | 1.5369 | -0.9202 | 0.3062 | 0.2260 | 1.7021 |
| O9 | y | 1.6763 | 1.3861 | -0.8865 | 0.1076 | 0.3610 | 2.4136 |
| O9 | z | -0.7728 | -0.7175 | -1.9662 | -0.1330 | -1.0161 | -0.1984 |
| O10 | x | 0.4053 | 0.7408 | -0.4646 | 0.0000 | -0.0955 | 0.0000 |
| O10 | y | 0.0000 | 0.0000 | 0.0000 | -0.0559 | 0.0000 | 0.3332 |
| O10 | z | -1.3135 | -1.3468 | 2.6934 | 0.0000 | -2.4606 | 0.0000 |
| O11 | x | -1.0024 | -1.1233 | 2.3060 | 0.2191 | 0.0307 | 2.0593 |
| O11 | y | 1.3565 | 0.3367 | -2.1246 | -0.0963 | 0.1992 | -2.9210 |
| O11 | z | 0.3854 | 0.3038 | -0.9651 | -0.2857 | -0.3942 | -0.1937 |
| O12 | x | -1.0024 | -1.1233 | 2.3060 | -0.2191 | 0.0307 | -2.0593 |
| O12 | y | -1.3565 | -0.3367 | 2.1246 | -0.0963 | -0.1992 | -2.9210 |
| O12 | z | 0.3854 | 0.3038 | -0.9651 | 0.2857 | -0.3942 | 0.1937 |
| O13 | x | -0.0311 | -0.0209 | -0.2351 | 0.0000 | -0.7599 | 0.0000 |
| O13 | y | 0.0000 | 0.0000 | 0.0000 | -0.7806 | 0.0000 | 0.1182 |
| O13 | z | -2.2586 | -2.1821 | -1.7090 | 0.0000 | -2.8413 | 0.0000 |
| O14 | x | -2.8255 | -1.9026 | -1.5390 | 0.4078 | -0.2403 | 0.5905 |
| O14 | y | 1.8887 | 2.4293 | 1.3354 | -0.3231 | 0.2992 | -0.2514 |
| O14 | z | 0.5668 | 0.5415 | 1.8744 | 0.6386 | -1.3916 | 0.0198 |
| O15 | x | -2.8255 | -1.9026 | -1.5390 | -0.4078 | -0.2403 | -0.5905 |
| O15 | y | -1.8887 | -2.4293 | -1.3354 | -0.3231 | -0.2992 | -0.2514 |
| O15 | z | 0.5668 | 0.5415 | 1.8744 | -0.6386 | -1.3916 | -0.0198 |
| O16 | x | 1.0437 | -1.0605 | -1.4773 | 0.0000 | -0.2022 | 0.0000 |
| O16 | y | 0.0000 | 0.0000 | 0.0000 | 0.9673 | 0.0000 | -0.7453 |
| O16 | z | -2.0977 | -1.9786 | 9.4617 | 0.0000 | -4.1878 | 0.0000 |
| O17 | x | -13.7167 | -11.6939 | -10.2744 | -0.2863 | 0.5744 | 9.2650 |
| O17 | y | 11.4630 | 18.8617 | 14.8206 | 0.4056 | -0.6187 | -10.5871 |
| O17 | z | -0.0708 | -0.1009 | 0.7373 | 4.1103 | -0.9317 | -0.0681 |
| O18 | x | -13.7167 | -11.6939 | -10.2744 | 0.2863 | 0.5744 | -9.2650 |
| O18 | y | -11.4630 | -18.8617 | -14.8206 | 0.4056 | 0.6187 | -10.5871 |
| O18 | z | -0.0708 | -0.1009 | 0.7373 | -4.1103 | -0.9317 | 0.0681 |
| O19 | x | 1.8083 | 0.3428 | -2.1723 | 0.0000 | -0.1761 | 0.0000 |
| O19 | y | 0.0000 | 0.0000 | 0.0000 | -0.9124 | 0.0000 | 0.4874 |
| O19 | z | 0.7221 | -0.4418 | -12.4324 | 0.0000 | -2.4580 | 0.0000 |
| O20 | x | -2.2661 | -2.0410 | 2.7618 | -0.3370 | 0.1371 | 2.3267 |
| O20 | y | 2.0898 | 1.1101 | -2.5854 | 0.2743 | -0.1153 | -3.1798 |
| O20 | z | -0.3224 | -0.3502 | -2.9291 | 0.2015 | -0.6876 | -0.2462 |
| O21 | x | -2.2661 | -2.0410 | 2.7618 | 0.3370 | 0.1371 | -2.3267 |
| O21 | y | -2.0898 | -1.1101 | 2.5854 | 0.2743 | 0.1153 | -3.1798 |
| O21 | z | -0.3224 | -0.3502 | -2.9291 | -0.2015 | -0.6876 | 0.2462 |
| O22 | x | -0.3470 | -0.7665 | 0.8381 | 0.0000 | 0.6373 | 0.0000 |
| O22 | y | 0.0000 | 0.0000 | 0.0000 | 0.5288 | 0.0000 | -0.6041 |
| O22 | z | 2.1255 | 2.0666 | -8.0876 | 0.0000 | -2.8915 | 0.0000 |
| O23 | x | -2.1363 | -1.6188 | -1.8599 | -0.0338 | 0.1874 | 0.2592 |
| O23 | y | 1.3739 | 2.2877 | 1.6575 | 0.0273 | -0.1762 | 0.0257 |
| O23 | z | -0.1292 | -0.1371 | 0.0735 | 0.3432 | -1.1530 | 0.0564 |
| O24 | x | -2.1363 | -1.6188 | -1.8599 | 0.0338 | 0.1874 | -0.2592 |
| O24 | y | -1.3739 | -2.2877 | -1.6575 | 0.0273 | 0.1762 | 0.0257 |
| O24 | z | -0.1292 | -0.1371 | 0.0735 | -0.3432 | -1.1530 | -0.0564 |
| O25 | x | 0.2388 | 0.6622 | -0.5214 | 0.0000 | -0.3521 | 0.0000 |
| O25 | y | 0.0000 | 0.0000 | 0.0000 | -0.2850 | 0.0000 | 0.4150 |
| O25 | z | -0.4791 | -0.3792 | 8.6874 | 0.0000 | -2.2392 | 0.0000 |
| O26 | x | 1.4080 | 1.5191 | -1.0867 | 0.1557 | -0.3183 | -1.5857 |
| O26 | y | -1.3750 | -1.2822 | 1.1053 | -0.0844 | 0.2469 | 2.3482 |
| O26 | z | 0.5444 | 0.5525 | 2.6980 | -0.1241 | -0.8250 | 0.0434 |
| O27 | x | 1.4080 | 1.5191 | -1.0867 | -0.1557 | -0.3183 | 1.5857 |
| O27 | y | 1.3750 | 1.2822 | -1.1053 | -0.0844 | -0.2469 | 2.3482 |
| O27 | z | 0.5444 | 0.5525 | 2.6980 | 0.1241 | -0.8250 | -0.0434 |
| O28 | x | 1.6990 | 0.1619 | -2.0175 | 0.0000 | -0.5610 | 0.0000 |
| O28 | y | 0.0000 | 0.0000 | 0.0000 | 0.5589 | 0.0000 | 0.4820 |
| O28 | z | -0.8399 | -0.0956 | 12.0886 | 0.0000 | -2.3263 | 0.0000 |
| O29 | x | -13.9671 | -11.5623 | -9.1900 | 1.3362 | -1.4331 | 9.5869 |
| O29 | y | 11.6148 | 18.7034 | 13.1958 | -1.7906 | 1.5611 | -10.9434 |
| O29 | z | -0.1608 | -0.1765 | 0.0944 | 3.9682 | -0.8220 | 0.1577 |
| O30 | x | -13.9671 | -11.5623 | -9.1900 | -1.3362 | -1.4331 | -9.5869 |
| O30 | y | -11.6148 | -18.7034 | -13.1958 | -1.7906 | -1.5611 | -10.9434 |
| O30 | z | -0.1608 | -0.1765 | 0.0944 | -3.9682 | -0.8220 | -0.1577 |
| O31 | x | 2.8624 | 0.3122 | -0.5875 | 0.0000 | -1.0732 | 0.0000 |
| O31 | y | 0.0000 | 0.0000 | 0.0000 | -1.4975 | 0.0000 | -0.1296 |
| O31 | z | 0.1892 | -0.4519 | -7.0645 | 0.0000 | -2.2794 | 0.0000 |
| O32 | x | -3.9052 | -2.9032 | -3.0524 | -0.4952 | 0.5325 | 1.7590 |
| O32 | y | 2.8423 | 3.5743 | 3.0707 | 0.4234 | -0.5620 | -1.6651 |
| O32 | z | -0.7242 | -0.7250 | -1.7787 | 0.4467 | -1.0144 | 0.0608 |
| O33 | x | -3.9052 | -2.9032 | -3.0524 | 0.4952 | 0.5325 | -1.7590 |
| O33 | y | -2.8423 | -3.5743 | -3.0707 | 0.4234 | 0.5620 | -1.6651 |
| O33 | z | -0.7242 | -0.7250 | -1.7787 | -0.4467 | -1.0144 | -0.0608 |
| O34 | x | 0.0139 | 0.0175 | -0.1186 | 0.0000 | -0.2712 | 0.0000 |
| O34 | y | 0.0000 | 0.0000 | 0.0000 | -0.2462 | 0.0000 | 0.0996 |
| O34 | z | -2.1427 | -2.2403 | -6.2863 | 0.0000 | -3.1689 | 0.0000 |
| O35 | x | 2.1372 | 1.9813 | -0.7270 | -0.2272 | -0.1536 | -1.9197 |
| O35 | y | -2.0029 | -1.5892 | 0.7414 | 0.0853 | -0.0916 | 2.6330 |
| O35 | z | -0.2023 | -0.1451 | 0.8430 | -0.0148 | -1.0700 | 0.2069 |
| O36 | x | 2.1372 | 1.9813 | -0.7270 | 0.2272 | -0.1536 | 1.9197 |
| O36 | y | 2.0029 | 1.5892 | -0.7414 | 0.0853 | 0.0916 | 2.6330 |
| O36 | z | -0.2023 | -0.1451 | 0.8430 | 0.0148 | -1.0700 | -0.2069 |
| K1 | x | -0.2128 | -0.4775 | -0.7658 | 0.0000 | 0.1753 | 0.0000 |
| K1 | y | 0.0000 | 0.0000 | 0.0000 | 0.0204 | 0.0000 | 0.3236 |
| K1 | z | -0.6191 | -0.6140 | -0.6431 | 0.0000 | 0.7088 | 0.0000 |
| K2 | x | -0.2008 | -1.1481 | -0.2675 | 0.0000 | -0.1698 | 0.0000 |
| K2 | y | 0.0000 | 0.0000 | 0.0000 | -0.1969 | 0.0000 | -0.1828 |
| K2 | z | -1.8372 | -1.1851 | -2.2935 | 0.0000 | -0.3659 | 0.0000 |
| K3 | x | -0.0973 | -0.4972 | 0.6514 | 0.0000 | 0.0507 | 0.0000 |
| K3 | y | 0.0000 | 0.0000 | 0.0000 | 0.3450 | 0.0000 | -0.7531 |
| K3 | z | 1.3348 | 0.7568 | 2.3054 | 0.0000 | -0.5302 | 0.0000 |
| K4 | x | 0.1663 | 0.5249 | 0.9283 | 0.0000 | -0.1152 | 0.0000 |
| K4 | y | 0.0000 | 0.0000 | 0.0000 | -0.1118 | 0.0000 | -0.4870 |
| K4 | z | 0.6673 | 0.6210 | 0.5231 | 0.0000 | 0.4017 | 0.0000 |
| K5 | x | 0.0382 | 0.4190 | 0.9159 | 0.0000 | -0.0526 | 0.0000 |
| K5 | y | 0.0000 | 0.0000 | 0.0000 | -0.2339 | 0.0000 | -0.4680 |
| K5 | z | 0.4672 | 0.4365 | -0.7947 | 0.0000 | 0.4262 | 0.0000 |
| K6 | x | -0.1394 | -0.5930 | 0.6877 | 0.0000 | -0.1638 | 0.0000 |
| K6 | y | 0.0000 | 0.0000 | 0.0000 | -0.3302 | 0.0000 | -0.7726 |
| K6 | z | -1.3035 | -0.6856 | -2.2531 | 0.0000 | -0.6266 | 0.0000 |
| K7 | x | 0.0044 | -0.3018 | 1.1015 | 0.0000 | 0.1977 | 0.0000 |
| K7 | y | 0.0000 | 0.0000 | 0.0000 | 0.0826 | 0.0000 | -0.9816 |
| K7 | z | 1.9471 | 1.2641 | 1.9697 | 0.0000 | -0.4833 | 0.0000 |
| K8 | x | 0.0191 | -0.0963 | -0.0741 | 0.0000 | 0.1228 | 0.0000 |
| K8 | y | 0.0000 | 0.0000 | 0.0000 | -0.0436 | 0.0000 | 0.0710 |
| K8 | z | 0.0293 | 0.1030 | 0.8134 | 0.0000 | 0.5368 | 0.0000 |
| K9 | x | 0.0781 | 0.0022 | -0.0664 | 0.0000 | -0.1823 | 0.0000 |
| K9 | y | 0.0000 | 0.0000 | 0.0000 | 0.1520 | 0.0000 | 0.0764 |
| K9 | z | -0.1889 | -0.1200 | -0.5813 | 0.0000 | 0.6461 | 0.0000 |
| K10 | x | -0.0452 | -0.2895 | 0.8055 | 0.0000 | -0.3056 | 0.0000 |
| K10 | y | 0.0000 | 0.0000 | 0.0000 | 0.1153 | 0.0000 | -0.9025 |
| K10 | z | -1.9278 | -1.3590 | -2.2145 | 0.0000 | -0.3841 | 0.0000 |
| K11 | x | -0.3210 | -1.2799 | -0.4643 | 0.0000 | 0.3913 | 0.0000 |
| K11 | y | 0.0000 | 0.0000 | 0.0000 | 0.0085 | 0.0000 | -0.1582 |
| K11 | z | 1.7844 | 1.2065 | 2.1677 | 0.0000 | -0.5233 | 0.0000 |
| K12 | x | -0.2871 | -0.5374 | -0.7429 | 0.0000 | 0.0436 | 0.0000 |
| K12 | y | 0.0000 | 0.0000 | 0.0000 | 0.2156 | 0.0000 | 0.2988 |
| K12 | z | -0.3395 | -0.3899 | 0.7805 | 0.0000 | 0.6455 | 0.0000 |
| V1 | x | 23.7091 | 24.9489 | 20.3648 | 0.0000 | -0.8098 | 0.0000 |
| V1 | y | 0.0000 | 0.0000 | 0.0000 | -0.8792 | 0.0000 | 22.7574 |
| V1 | z | -2.8788 | -3.0171 | 4.6801 | 0.0000 | 5.7252 | 0.0000 |
| V2 | x | 24.5750 | 25.4235 | 22.9105 | 0.0000 | -1.9414 | 0.0000 |
| V2 | y | 0.0000 | 0.0000 | 0.0000 | -2.0557 | 0.0000 | 22.2738 |
| V2 | z | -0.2631 | 0.5696 | -0.7370 | 0.0000 | 7.0093 | 0.0000 |
| V3 | x | 24.1105 | 24.8039 | 19.2626 | 0.0000 | 1.9763 | 0.0000 |
| V3 | y | 0.0000 | 0.0000 | 0.0000 | 2.4941 | 0.0000 | 22.6812 |
| V3 | z | 3.2671 | 2.8649 | -2.0475 | 0.0000 | 4.8114 | 0.0000 |
| Nb1 | x | 3.5494 | 3.5834 | -2.3644 | 0.0000 | 0.5468 | 0.0000 |
| Nb1 | y | 0.0000 | 0.0000 | 0.0000 | 0.8700 | 0.0000 | 5.6919 |
| Nb1 | z | -3.6640 | -3.0914 | -6.5723 | 0.0000 | 4.5343 | 0.0000 |
| Nb2 | x | 2.4704 | 3.2567 | -3.3526 | 0.0000 | -0.7957 | 0.0000 |
| Nb2 | y | 0.0000 | 0.0000 | 0.0000 | -0.2085 | 0.0000 | 4.7692 |
| Nb2 | z | -1.6049 | -1.3385 | 8.2068 | 0.0000 | 3.6699 | 0.0000 |
| Nb3 | x | 5.5707 | 5.5268 | -2.9287 | 0.0000 | -1.2325 | 0.0000 |
| Nb3 | y | 0.0000 | 0.0000 | 0.0000 | -1.0489 | 0.0000 | 7.2508 |
| Nb3 | z | 1.8782 | 1.8281 | 14.9438 | 0.0000 | 4.6040 | 0.0000 |
| Sb1 | x | 0.3628 | 1.4285 | -2.0029 | 0.0000 | 0.3113 | 0.0000 |
| Sb1 | y | 0.0000 | 0.0000 | 0.0000 | 0.3606 | 0.0000 | 2.4126 |
| Sb1 | z | -1.0978 | -1.3109 | -10.5923 | 0.0000 | 2.4974 | 0.0000 |
| Sb2 | x | -0.8490 | 0.4662 | -1.7830 | 0.0000 | -0.3797 | 0.0000 |
| Sb2 | y | 0.0000 | 0.0000 | 0.0000 | -0.4385 | 0.0000 | 1.5562 |
| Sb2 | z | -1.2180 | -1.0948 | 1.4736 | 0.0000 | 2.7764 | 0.0000 |
| Sb3 | x | 0.2199 | 1.4776 | -1.2105 | 0.0000 | -0.7690 | 0.0000 |
| Sb3 | y | 0.0000 | 0.0000 | 0.0000 | -0.8145 | 0.0000 | 1.8081 |
| Sb3 | z | 0.0001 | 0.0936 | 13.0825 | 0.0000 | 3.2689 | 0.0000 |
| Ta1 | x | 3.1138 | -0.0999 | 6.8084 | 0.0000 | -0.6101 | 0.0000 |
| Ta1 | y | 0.0000 | 0.0000 | 0.0000 | -0.5161 | 0.0000 | -3.2676 |
| Ta1 | z | 4.1536 | 4.3859 | 7.8333 | 0.0000 | 5.2932 | 0.0000 |
| Ta2 | x | 1.9733 | -1.3031 | 5.9975 | 0.0000 | 2.0672 | 0.0000 |
| Ta2 | y | 0.0000 | 0.0000 | 0.0000 | 1.5853 | 0.0000 | -4.8911 |
| Ta2 | z | -0.2303 | -0.5178 | -12.7035 | 0.0000 | 5.2252 | 0.0000 |
| Ta3 | x | 0.2857 | -2.2616 | 6.0007 | 0.0000 | 1.2763 | 0.0000 |
| Ta3 | y | 0.0000 | 0.0000 | 0.0000 | 0.8895 | 0.0000 | -5.7855 |
| Ta3 | z | 3.4227 | 3.0988 | -5.9989 | 0.0000 | 5.4580 | 0.0000 |

Summing over the atoms with a mode's eigenvector, over the roots of the masses, gives its Raman tensor, in Å²/√amu. A degenerate mode has one for each partner.

| cm⁻¹ | Symmetry | xx | yy | zz | yz | xz | xy |
| --- | --- | --- | --- | --- | --- | --- | --- |
| 73.5 | A″ | 0.000 | 0.000 | 0.000 | -0.073 | 0.000 | 0.055 |
| 75.4 | A′ | -0.024 | -0.040 | -0.076 | 0.000 | -0.086 | 0.000 |
| 81.5 | A″ | 0.000 | 0.000 | 0.000 | 0.009 | 0.000 | -0.064 |
| 83.5 | A′ | 0.002 | 0.068 | 0.094 | 0.000 | 0.132 | 0.000 |
| 98.2 | A′ | 0.101 | -0.016 | 0.139 | 0.000 | 0.276 | 0.000 |
| 102.6 | A″ | 0.000 | 0.000 | 0.000 | -0.096 | 0.000 | 0.090 |
| 103.2 | A′ | -0.083 | -0.085 | 0.052 | 0.000 | 0.221 | 0.000 |
| 103.5 | A″ | 0.000 | 0.000 | 0.000 | -0.302 | 0.000 | -0.014 |
| 117.9 | A″ | 0.000 | 0.000 | 0.000 | -0.061 | 0.000 | -0.122 |
| 122.6 | A′ | -0.447 | -0.054 | 0.128 | 0.000 | 0.285 | 0.000 |
| 134.5 | A′ | -0.024 | -0.037 | -0.345 | 0.000 | -1.928 | 0.000 |
| 149.3 | A″ | 0.000 | 0.000 | 0.000 | 0.010 | 0.000 | -0.127 |
| 150.9 | A″ | 0.000 | 0.000 | 0.000 | -0.142 | 0.000 | 0.071 |
| 151.7 | A′ | 0.471 | 0.206 | 0.011 | 0.000 | -0.074 | 0.000 |
| 154.3 | A′ | 0.051 | -0.054 | -0.072 | 0.000 | 0.119 | 0.000 |
| 156.6 | A′ | -0.093 | 0.012 | -0.135 | 0.000 | -0.349 | 0.000 |
| 157.9 | A′ | -0.025 | -0.046 | -0.183 | 0.000 | 0.018 | 0.000 |
| 158.8 | A″ | 0.000 | 0.000 | 0.000 | 0.028 | 0.000 | -0.113 |
| 159.9 | A′ | 0.020 | -0.023 | -0.044 | 0.000 | -0.015 | 0.000 |
| 160.7 | A″ | 0.000 | 0.000 | 0.000 | -0.053 | 0.000 | -0.123 |
| 163.3 | A′ | 0.327 | 0.256 | 0.155 | 0.000 | 0.123 | 0.000 |
| 164.7 | A′ | 0.277 | 0.224 | 0.166 | 0.000 | -0.391 | 0.000 |
| 166.3 | A′ | -0.029 | -0.082 | -0.008 | 0.000 | -0.054 | 0.000 |
| 168.0 | A′ | -0.045 | -0.077 | -0.021 | 0.000 | 0.375 | 0.000 |
| 169.9 | A′ | -0.104 | -0.117 | -0.138 | 0.000 | 0.112 | 0.000 |
| 170.5 | A′ | -0.151 | -0.192 | -0.082 | 0.000 | -0.019 | 0.000 |
| 171.6 | A′ | -0.002 | -0.052 | 0.037 | 0.000 | -0.180 | 0.000 |
| 172.3 | A′ | 0.077 | 0.024 | 0.078 | 0.000 | 0.198 | 0.000 |
| 173.5 | A″ | 0.000 | 0.000 | 0.000 | -0.041 | 0.000 | -0.087 |
| 174.0 | A′ | -0.058 | -0.109 | -0.044 | 0.000 | 0.219 | 0.000 |
| 175.7 | A″ | 0.000 | 0.000 | 0.000 | 0.043 | 0.000 | -0.013 |
| 175.8 | A′ | -0.044 | -0.009 | -0.108 | 0.000 | -0.013 | 0.000 |
| 176.1 | A′ | -0.056 | 0.013 | -0.249 | 0.000 | -0.275 | 0.000 |
| 177.8 | A″ | 0.000 | 0.000 | 0.000 | -0.199 | 0.000 | 0.037 |
| 179.4 | A′ | -0.041 | -0.122 | 0.016 | 0.000 | -0.099 | 0.000 |
| 180.2 | A′ | -0.052 | -0.050 | -0.015 | 0.000 | 0.061 | 0.000 |
| 182.2 | A′ | 0.023 | 0.016 | -0.069 | 0.000 | 0.614 | 0.000 |
| 182.9 | A″ | 0.000 | 0.000 | 0.000 | 0.001 | 0.000 | 0.004 |
| 184.4 | A″ | 0.000 | 0.000 | 0.000 | -0.126 | 0.000 | 0.006 |
| 185.3 | A′ | -0.018 | 0.030 | 0.100 | 0.000 | 0.101 | 0.000 |
| 186.4 | A″ | 0.000 | 0.000 | 0.000 | 0.002 | 0.000 | 0.034 |
| 187.6 | A″ | 0.000 | 0.000 | 0.000 | -0.071 | 0.000 | 0.026 |
| 188.2 | A′ | 0.014 | -0.039 | 0.037 | 0.000 | 0.655 | 0.000 |
| 189.6 | A″ | 0.000 | 0.000 | 0.000 | 0.103 | 0.000 | 0.104 |
| 190.4 | A″ | 0.000 | 0.000 | 0.000 | -0.050 | 0.000 | -0.004 |
| 196.9 | A′ | -0.109 | -0.080 | 0.195 | 0.000 | -0.112 | 0.000 |
| 198.4 | A′ | -0.336 | -0.285 | -0.157 | 0.000 | -0.187 | 0.000 |
| 199.2 | A′ | 0.501 | 0.511 | 0.209 | 0.000 | -0.065 | 0.000 |
| 200.6 | A″ | 0.000 | 0.000 | 0.000 | 0.168 | 0.000 | -0.163 |
| 202.3 | A″ | 0.000 | 0.000 | 0.000 | -0.074 | 0.000 | 0.030 |
| 205.1 | A′ | -0.136 | -0.064 | 0.115 | 0.000 | 0.669 | 0.000 |
| 205.5 | A″ | 0.000 | 0.000 | 0.000 | 0.024 | 0.000 | -0.217 |
| 206.5 | A″ | 0.000 | 0.000 | 0.000 | -0.015 | 0.000 | -0.034 |
| 207.4 | A′ | 0.052 | -0.181 | -0.031 | 0.000 | 0.414 | 0.000 |
| 209.2 | A″ | 0.000 | 0.000 | 0.000 | -0.020 | 0.000 | 0.125 |
| 210.0 | A″ | 0.000 | 0.000 | 0.000 | 0.020 | 0.000 | 0.106 |
| 210.3 | A′ | 0.131 | 0.231 | 0.035 | 0.000 | -0.368 | 0.000 |
| 211.2 | A″ | 0.000 | 0.000 | 0.000 | 0.022 | 0.000 | 0.130 |
| 211.2 | A′ | 0.092 | -0.064 | -0.105 | 0.000 | -0.590 | 0.000 |
| 213.3 | A″ | 0.000 | 0.000 | 0.000 | 0.019 | 0.000 | 0.263 |
| 217.6 | A″ | 0.000 | 0.000 | 0.000 | -0.088 | 0.000 | 0.134 |
| 219.2 | A″ | 0.000 | 0.000 | 0.000 | -0.024 | 0.000 | -0.061 |
| 220.1 | A′ | -0.127 | -0.154 | -0.380 | 0.000 | -0.231 | 0.000 |
| 221.2 | A′ | -0.014 | 0.092 | -0.078 | 0.000 | 0.025 | 0.000 |
| 221.3 | A″ | 0.000 | 0.000 | 0.000 | -0.009 | 0.000 | 0.149 |
| 222.0 | A″ | 0.000 | 0.000 | 0.000 | -0.126 | 0.000 | 0.064 |
| 224.7 | A′ | -0.136 | 0.019 | -0.256 | 0.000 | -0.058 | 0.000 |
| 225.3 | A″ | 0.000 | 0.000 | 0.000 | 0.091 | 0.000 | -0.127 |
| 227.9 | A′ | -0.525 | -0.282 | -0.213 | 0.000 | -0.005 | 0.000 |
| 229.3 | A′ | 0.345 | 0.315 | 0.350 | 0.000 | -0.190 | 0.000 |
| 230.4 | A′ | -0.209 | -0.185 | -0.071 | 0.000 | -0.034 | 0.000 |
| 231.3 | A″ | 0.000 | 0.000 | 0.000 | 0.043 | 0.000 | -0.311 |
| 232.9 | A′ | -0.297 | -0.348 | -0.209 | 0.000 | -0.358 | 0.000 |
| 241.6 | A″ | 0.000 | 0.000 | 0.000 | 0.191 | 0.000 | -0.042 |
| 242.8 | A′ | 0.019 | 0.007 | -1.043 | 0.000 | -0.561 | 0.000 |
| 246.7 | A″ | 0.000 | 0.000 | 0.000 | 0.020 | 0.000 | 0.093 |
| 248.5 | A′ | 0.193 | 0.208 | -0.026 | 0.000 | 0.283 | 0.000 |
| 254.7 | A′ | -0.191 | -0.094 | -0.445 | 0.000 | 0.357 | 0.000 |
| 260.3 | A′ | 0.375 | 0.371 | 0.029 | 0.000 | -0.013 | 0.000 |
| 267.8 | A′ | 0.378 | 0.300 | -0.640 | 0.000 | 0.033 | 0.000 |
| 270.6 | A′ | 0.126 | 0.244 | 0.367 | 0.000 | 0.556 | 0.000 |
| 275.4 | A″ | 0.000 | 0.000 | 0.000 | -0.063 | 0.000 | -0.222 |
| 277.8 | A′ | 0.609 | 0.940 | -1.003 | 0.000 | -0.130 | 0.000 |
| 279.7 | A′ | 0.272 | 0.261 | -0.244 | 0.000 | -0.104 | 0.000 |
| 280.7 | A″ | 0.000 | 0.000 | 0.000 | -0.272 | 0.000 | 0.846 |
| 283.2 | A″ | 0.000 | 0.000 | 0.000 | 0.028 | 0.000 | -0.875 |
| 284.5 | A″ | 0.000 | 0.000 | 0.000 | -0.047 | 0.000 | -0.469 |
| 285.6 | A′ | -0.199 | -0.142 | 0.705 | 0.000 | 0.271 | 0.000 |
| 287.2 | A″ | 0.000 | 0.000 | 0.000 | 0.787 | 0.000 | 0.221 |
| 291.9 | A′ | -0.359 | -0.063 | 0.099 | 0.000 | -0.197 | 0.000 |
| 292.8 | A′ | 0.311 | -0.273 | -0.299 | 0.000 | -0.018 | 0.000 |
| 294.2 | A′ | -0.074 | -0.220 | 0.303 | 0.000 | 0.106 | 0.000 |
| 296.0 | A″ | 0.000 | 0.000 | 0.000 | 0.446 | 0.000 | 0.034 |
| 298.7 | A″ | 0.000 | 0.000 | 0.000 | 0.027 | 0.000 | -0.035 |
| 299.3 | A′ | -0.088 | -0.133 | 0.303 | 0.000 | 0.266 | 0.000 |
| 300.9 | A″ | 0.000 | 0.000 | 0.000 | 0.081 | 0.000 | -0.255 |
| 302.2 | A″ | 0.000 | 0.000 | 0.000 | -0.084 | 0.000 | 0.257 |
| 305.0 | A″ | 0.000 | 0.000 | 0.000 | 0.046 | 0.000 | -0.080 |
| 305.8 | A′ | 0.269 | 0.110 | -0.724 | 0.000 | 0.006 | 0.000 |
| 306.3 | A′ | 0.187 | 0.021 | -0.507 | 0.000 | 0.106 | 0.000 |
| 308.0 | A″ | 0.000 | 0.000 | 0.000 | 0.052 | 0.000 | -0.044 |
| 310.8 | A′ | 0.064 | -0.111 | 0.141 | 0.000 | -0.050 | 0.000 |
| 313.6 | A″ | 0.000 | 0.000 | 0.000 | 0.065 | 0.000 | -0.588 |
| 314.1 | A′ | 0.127 | -0.018 | -0.072 | 0.000 | -0.117 | 0.000 |
| 320.6 | A″ | 0.000 | 0.000 | 0.000 | 0.615 | 0.000 | 0.015 |
| 329.9 | A″ | 0.000 | 0.000 | 0.000 | 0.025 | 0.000 | -0.037 |
| 331.1 | A″ | 0.000 | 0.000 | 0.000 | -0.208 | 0.000 | -0.153 |
| 335.5 | A′ | -1.234 | 1.573 | 2.000 | 0.000 | -0.004 | 0.000 |
| 344.9 | A′ | 0.003 | -0.009 | 0.076 | 0.000 | 0.238 | 0.000 |
| 358.2 | A″ | 0.000 | 0.000 | 0.000 | -0.031 | 0.000 | 0.069 |
| 359.2 | A″ | 0.000 | 0.000 | 0.000 | -0.031 | 0.000 | 0.196 |
| 361.3 | A′ | -0.191 | 0.036 | 0.017 | 0.000 | 0.206 | 0.000 |
| 362.2 | A′ | 0.046 | -0.150 | -0.302 | 0.000 | 0.082 | 0.000 |
| 368.7 | A″ | 0.000 | 0.000 | 0.000 | 2.310 | 0.000 | -0.042 |
| 377.3 | A′ | 0.312 | 0.401 | 0.894 | 0.000 | 0.075 | 0.000 |
| 386.3 | A′ | 0.288 | 0.187 | -0.512 | 0.000 | 0.118 | 0.000 |
| 392.2 | A″ | 0.000 | 0.000 | 0.000 | 0.020 | 0.000 | 1.307 |
| 394.8 | A″ | 0.000 | 0.000 | 0.000 | 0.053 | 0.000 | 0.148 |
| 395.4 | A′ | 0.159 | 0.335 | -0.589 | 0.000 | 0.191 | 0.000 |
| 400.0 | A″ | 0.000 | 0.000 | 0.000 | 0.059 | 0.000 | 0.460 |
| 400.9 | A′ | 0.094 | 0.092 | -0.173 | 0.000 | -0.050 | 0.000 |
| 401.3 | A″ | 0.000 | 0.000 | 0.000 | -0.166 | 0.000 | 0.307 |
| 402.5 | A′ | -0.290 | -0.504 | 0.558 | 0.000 | -0.147 | 0.000 |
| 406.3 | A′ | 0.546 | -0.015 | -0.171 | 0.000 | -0.233 | 0.000 |
| 406.5 | A″ | 0.000 | 0.000 | 0.000 | 0.222 | 0.000 | 0.092 |
| 418.0 | A′ | 0.028 | 0.337 | -0.168 | 0.000 | -0.215 | 0.000 |
| 419.0 | A′ | 0.152 | -0.262 | -0.054 | 0.000 | 0.107 | 0.000 |
| 427.8 | A′ | -1.876 | 0.680 | -0.088 | 0.000 | 0.029 | 0.000 |
| 429.5 | A″ | 0.000 | 0.000 | 0.000 | -0.085 | 0.000 | 0.086 |
| 431.0 | A″ | 0.000 | 0.000 | 0.000 | 0.150 | 0.000 | 0.322 |
| 435.2 | A′ | 0.390 | -0.244 | 0.279 | 0.000 | 0.179 | 0.000 |
| 439.8 | A′ | -0.997 | -0.443 | -1.238 | 0.000 | -0.052 | 0.000 |
| 442.5 | A′ | 0.869 | 0.282 | 1.179 | 0.000 | -0.013 | 0.000 |
| 443.5 | A′ | 0.418 | 0.500 | 0.674 | 0.000 | -0.204 | 0.000 |
| 446.5 | A′ | 0.113 | 0.061 | 0.106 | 0.000 | -0.029 | 0.000 |
| 448.4 | A′ | 0.843 | 0.338 | 0.919 | 0.000 | 0.010 | 0.000 |
| 450.1 | A′ | 0.374 | 0.161 | -0.052 | 0.000 | -0.219 | 0.000 |
| 453.6 | A′ | -0.200 | -0.060 | -0.271 | 0.000 | -0.194 | 0.000 |
| 456.3 | A′ | 0.554 | 0.258 | 0.293 | 0.000 | 0.153 | 0.000 |
| 464.9 | A′ | -0.184 | 0.056 | -1.715 | 0.000 | -0.021 | 0.000 |
| 501.2 | A′ | 0.074 | -0.064 | 0.272 | 0.000 | -0.562 | 0.000 |
| 511.3 | A″ | 0.000 | 0.000 | 0.000 | 0.072 | 0.000 | 0.048 |
| 512.1 | A′ | -0.091 | 0.065 | -0.383 | 0.000 | -0.349 | 0.000 |
| 514.4 | A″ | 0.000 | 0.000 | 0.000 | 0.398 | 0.000 | -0.732 |
| 517.1 | A″ | 0.000 | 0.000 | 0.000 | -0.157 | 0.000 | 0.145 |
| 519.4 | A′ | -0.173 | -0.026 | 0.804 | 0.000 | -0.332 | 0.000 |
| 522.8 | A′ | 1.031 | 0.840 | -1.930 | 0.000 | -0.068 | 0.000 |
| 525.8 | A′ | -0.534 | -0.472 | 1.269 | 0.000 | 0.790 | 0.000 |
| 545.7 | A″ | 0.000 | 0.000 | 0.000 | 0.202 | 0.000 | 2.722 |
| 547.5 | A″ | 0.000 | 0.000 | 0.000 | 0.219 | 0.000 | 0.060 |
| 548.8 | A″ | 0.000 | 0.000 | 0.000 | 0.085 | 0.000 | -0.522 |
| 564.0 | A′ | -0.959 | -0.818 | 1.500 | 0.000 | 0.696 | 0.000 |
| 572.9 | A′ | 0.396 | 0.418 | -0.317 | 0.000 | 0.357 | 0.000 |
| 577.7 | A′ | 1.496 | 1.106 | -0.404 | 0.000 | 0.891 | 0.000 |
| 598.5 | A′ | -0.478 | -0.330 | 0.845 | 0.000 | -0.002 | 0.000 |
| 612.4 | A′ | -0.077 | -0.133 | -0.302 | 0.000 | -0.001 | 0.000 |
| 628.2 | A′ | -0.211 | -0.051 | -0.267 | 0.000 | 0.776 | 0.000 |
| 637.6 | A″ | 0.000 | 0.000 | 0.000 | -0.178 | 0.000 | -0.406 |
| 638.2 | A″ | 0.000 | 0.000 | 0.000 | 0.179 | 0.000 | -0.285 |
| 638.5 | A″ | 0.000 | 0.000 | 0.000 | 0.114 | 0.000 | 0.010 |
| 642.1 | A′ | 0.242 | 0.093 | -0.464 | 0.000 | 0.217 | 0.000 |
| 666.3 | A′ | -0.170 | -0.218 | -0.118 | 0.000 | -0.293 | 0.000 |
| 716.6 | A″ | 0.000 | 0.000 | 0.000 | 0.087 | 0.000 | -10.209 |
| 785.0 | A′ | 8.141 | 9.551 | 2.385 | 0.000 | -0.094 | 0.000 |
| 817.7 | A′ | -0.136 | -0.214 | 1.206 | 0.000 | 0.074 | 0.000 |
| 823.2 | A′ | -0.232 | -0.223 | -0.219 | 0.000 | 0.136 | 0.000 |
| 828.5 | A′ | -8.806 | -11.038 | -12.725 | 0.000 | 0.060 | 0.000 |
| 836.3 | A″ | 0.000 | 0.000 | 0.000 | 0.911 | 0.000 | 0.507 |
| 842.6 | A″ | 0.000 | 0.000 | 0.000 | 0.552 | 0.000 | -0.073 |
| 847.9 | A′ | 0.474 | 0.507 | -0.275 | 0.000 | 0.273 | 0.000 |
| 848.6 | A′ | 0.250 | 0.387 | 0.164 | 0.000 | -0.178 | 0.000 |
| 852.8 | A′ | -1.419 | -1.363 | -1.336 | 0.000 | -0.077 | 0.000 |
| 883.6 | A′ | -0.633 | -0.695 | -0.362 | 0.000 | 0.006 | 0.000 |
| 888.4 | A′ | 0.038 | 0.049 | -0.593 | 0.000 | 0.063 | 0.000 |
| 895.2 | A′ | -2.109 | -2.219 | -2.705 | 0.000 | 0.120 | 0.000 |
| 928.4 | A′ | 0.559 | 0.467 | 0.475 | 0.000 | 0.652 | 0.000 |
| 932.5 | A′ | -0.119 | -0.217 | -0.870 | 0.000 | 0.628 | 0.000 |

### The lines of a powder

A powder sees only a tensor's mean a and its anisotropy γ, summed in squares over any partners. The activity, here for each primitive cell, is 45a² + 7γ², and the depolarisation ratio is 3γ²/(45a² + 4γ²), which is 0.75 unless the mode keeps the whole symmetry. For the strongest line, at 785 cm⁻¹ (A′), a² = 44.7884 and γ² = 43.2706 Å⁴/amu, so 45a² + 7γ² = 2318.37. A line's area is the activity times (ν₀ − ν)⁴ (n + 1)/ν, where ν₀ is the laser's 18,797 cm⁻¹ and n is the mode's occupation, here 0.024 at 300 K. These modes include polar ones. Light that is sent straight back makes a wave along its own path, whose field mixes those modes and moves some of their scattering to other frequencies. So the waves were found for 300 directions, and each one's scattering was shared among the modes that it is made of, with a weight of 1/(1 + (Δ/15 cm⁻¹)⁴) for its distance Δ from each. That usually lowers a polar line's activity, and mixing can raise it. The depolarisation ratios are those of the plain tensors. For this line the activity that is seen becomes 1596.57. As the share of the light that is sent straight back, this line's is 173 × 10⁻⁹ per cm and steradian.

| cm⁻¹ | Symmetry | a² | γ² | Activity (Å⁴/amu) | Activity seen | Depolarisation | Area (strongest = 100) | Kinetic energy and motion |
| --- | --- | --- | --- | --- | --- | --- | --- | --- |
| 73.5 | A″ | 0 | 0.0251 | 0.176 | 0.175 | 0.75 | 0.4 | Ta 41%, Nb 19%, Sb 18% |
| 75.4 | A′ | 0.0022 | 0.0244 | 0.269 | 0.149 | 0.37 | 0.4 | Ta 38%, Sb 19%, Nb 18% |
| 81.5 | A″ | 0 | 0.0127 | 0.0889 | 0.107 | 0.75 | 0.2 | Ta 39%, Nb 17% |
| 83.5 | A′ | 0.0030 | 0.0594 | 0.550 | 0.354 | 0.48 | 0.7 | Ta 36%, Sb 16%, Nb 16% |
| 98.2 | A′ | 0.0056 | 0.247 | 1.98 | 1.27 | 0.60 | 1.9 | Ta 46%, Nb 19% |
| 102.6 | A″ | 0 | 0.0519 | 0.363 | 0.736 | 0.75 | 1.0 | V 39%, O 32%, K 24%; shifts VO₄ groups |
| 103.2 | A′ | 0.0015 | 0.166 | 1.23 | 0.719 | 0.68 | 1.0 | Ta 50%, Nb 20% |
| 103.5 | A″ | 0 | 0.274 | 1.92 | 1.89 | 0.75 | 2.6 | V 39%, O 33%, K 25%; shifts VO₄ groups |
| 117.9 | A″ | 0 | 0.0562 | 0.393 | 3.19 | 0.75 | 3.5 | Ta 28%, V 22%, O 21% |
| 122.6 | A′ | 0.0155 | 0.503 | 4.22 | 5.53 | 0.56 | 5.6 | Ta 30%, V 19%, O 19% |
| 134.5 | A′ | 0.0183 | 11.3 | 79.6 | 35.1 | 0.74 | 30.4 | O 36%, Ta 28%, K 24% |
| 149.3 | A″ | 0 | 0.0489 | 0.343 | 5.99 | 0.75 | 4.3 | K 49%, O 22%, Ta 16% |
| 150.9 | A″ | 0 | 0.0757 | 0.530 | 0.873 | 0.75 | 0.6 | K 53%, O 21% |
| 151.7 | A′ | 0.0526 | 0.176 | 3.60 | 3.85 | 0.17 | 2.7 | K 41%, O 22%, Sb 15% |
| 154.3 | A′ | 0.0006 | 0.0555 | 0.417 | 0.845 | 0.67 | 0.6 | K 46%, O 33% |
| 156.6 | A′ | 0.0052 | 0.383 | 2.91 | 3.70 | 0.65 | 2.5 | K 56%, O 32% |
| 157.9 | A′ | 0.0072 | 0.0229 | 0.484 | 0.892 | 0.17 | 0.6 | K 51%, O 25% |
| 158.8 | A″ | 0 | 0.0404 | 0.283 | 0.267 | 0.75 | 0.2 | K 55%, O 22% |
| 159.9 | A′ | 0.0002 | 0.0038 | 0.0378 | 0.645 | 0.43 | 0.4 | K 58%, O 25% |
| 160.7 | A″ | 0 | 0.0537 | 0.376 | 0.958 | 0.75 | 0.6 | K 55%, O 24% |
| 163.3 | A′ | 0.0606 | 0.0679 | 3.20 | 3.26 | 0.07 | 2.0 | K 67% |
| 164.7 | A′ | 0.0496 | 0.468 | 5.50 | 3.35 | 0.34 | 2.0 | K 61%, O 19% |
| 166.3 | A′ | 0.0016 | 0.0131 | 0.163 | 0.636 | 0.32 | 0.4 | K 71% |
| 168.0 | A′ | 0.0023 | 0.425 | 3.08 | 2.30 | 0.71 | 1.4 | K 71% |
| 169.9 | A′ | 0.0144 | 0.0382 | 0.916 | 1.12 | 0.14 | 0.6 | K 82% |
| 170.5 | A′ | 0.0200 | 0.0103 | 0.972 | 1.05 | 0.03 | 0.6 | K 79% |
| 171.6 | A′ | 0 | 0.103 | 0.724 | 0.788 | 0.75 | 0.4 | K 70% |
| 172.3 | A′ | 0.0036 | 0.121 | 1.01 | 0.973 | 0.56 | 0.6 | K 77% |
| 173.5 | A″ | 0 | 0.0276 | 0.193 | 1.12 | 0.75 | 0.6 | K 44%, O 31% |
| 174.0 | A′ | 0.0049 | 0.147 | 1.25 | 1.16 | 0.54 | 0.6 | K 77% |
| 175.7 | A″ | 0 | 0.0062 | 0.0432 | 0.0622 | 0.75 | 0.0 | K 95% |
| 175.8 | A′ | 0.0029 | 0.0081 | 0.186 | 0.221 | 0.15 | 0.1 | K 87% |
| 176.1 | A′ | 0.0094 | 0.282 | 2.40 | 2.03 | 0.54 | 1.1 | K 83% |
| 177.8 | A″ | 0 | 0.123 | 0.863 | 0.791 | 0.75 | 0.4 | K 59%, O 23% |
| 179.4 | A′ | 0.0024 | 0.0435 | 0.412 | 0.434 | 0.46 | 0.2 | K 82% |
| 180.2 | A′ | 0.0015 | 0.0124 | 0.156 | 0.295 | 0.31 | 0.2 | K 82% |
| 182.2 | A′ | 0.0001 | 1.14 | 7.99 | 3.18 | 0.75 | 1.6 | K 84% |
| 182.9 | A″ | 0 | 0 | 0.0003 | 0.181 | 0.75 | 0.1 | O 61%, K 37% |
| 184.4 | A″ | 0 | 0.0475 | 0.332 | 0.892 | 0.75 | 0.5 | O 57%, K 41% |
| 185.3 | A′ | 0.0014 | 0.0409 | 0.349 | 0.530 | 0.54 | 0.3 | K 82% |
| 186.4 | A″ | 0 | 0.0035 | 0.0248 | 0.0943 | 0.75 | 0.0 | K 74%, O 24% |
| 187.6 | A″ | 0 | 0.0172 | 0.120 | 0.988 | 0.75 | 0.5 | K 59%, O 39% |
| 188.2 | A′ | 0 | 1.29 | 9.05 | 4.30 | 0.75 | 2.1 | K 79% |
| 189.6 | A″ | 0 | 0.0646 | 0.452 | 1.71 | 0.75 | 0.8 | O 52%, K 36% |
| 190.4 | A″ | 0 | 0.0074 | 0.0520 | 0.887 | 0.75 | 0.4 | K 44%, O 41% |
| 196.9 | A′ | 0 | 0.122 | 0.852 | 0.929 | 0.75 | 0.4 | O 55%, K 40% |
| 198.4 | A′ | 0.0674 | 0.131 | 3.95 | 3.64 | 0.11 | 1.6 | O 50%, K 42% |
| 199.2 | A′ | 0.166 | 0.101 | 8.17 | 9.08 | 0.04 | 4.0 | K 81% |
| 200.6 | A″ | 0 | 0.164 | 1.15 | 1.06 | 0.75 | 0.5 | O 56%, K 39% |
| 202.3 | A″ | 0 | 0.0193 | 0.135 | 0.156 | 0.75 | 0.1 | O 62%, K 32% |
| 205.1 | A′ | 0.0008 | 1.39 | 9.79 | 5.50 | 0.75 | 2.3 | K 67% |
| 205.5 | A″ | 0 | 0.143 | 1.00 | 2.12 | 0.75 | 0.9 | K 46%, O 46% |
| 206.5 | A″ | 0 | 0.0041 | 0.0288 | 0.962 | 0.75 | 0.4 | O 53%, K 39% |
| 207.4 | A′ | 0.0029 | 0.556 | 4.02 | 3.80 | 0.71 | 1.6 | K 65% |
| 209.2 | A″ | 0 | 0.0484 | 0.339 | 0.348 | 0.75 | 0.1 | O 73%, K 23% |
| 210.0 | A″ | 0 | 0.0350 | 0.245 | 0.245 | 0.75 | 0.1 | O 76%, K 20% |
| 210.3 | A′ | 0.0176 | 0.434 | 3.83 | 3.65 | 0.52 | 1.5 | K 42%, O 31% |
| 211.2 | A″ | 0 | 0.0525 | 0.367 | 2.49 | 0.75 | 1.0 | O 61%, K 32% |
| 211.2 | A′ | 0.0007 | 1.08 | 7.56 | 5.64 | 0.74 | 2.3 | K 47%, O 42% |
| 213.3 | A″ | 0 | 0.209 | 1.46 | 3.89 | 0.75 | 1.5 | O 69%, K 25% |
| 217.6 | A″ | 0 | 0.0771 | 0.540 | 1.23 | 0.75 | 0.5 | O 81% |
| 219.2 | A″ | 0 | 0.0131 | 0.0915 | 1.34 | 0.75 | 0.5 | O 83% |
| 220.1 | A′ | 0.0485 | 0.218 | 3.71 | 4.51 | 0.21 | 1.7 | O 37%, K 35% |
| 221.2 | A′ | 0 | 0.0240 | 0.168 | 1.03 | 0.75 | 0.4 | K 43%, O 41% |
| 221.3 | A″ | 0 | 0.0664 | 0.465 | 0.654 | 0.75 | 0.2 | O 84% |
| 222.0 | A″ | 0 | 0.0595 | 0.416 | 0.631 | 0.75 | 0.2 | O 87% |
| 224.7 | A′ | 0.0155 | 0.0671 | 1.17 | 3.12 | 0.21 | 1.1 | K 46%, O 36% |
| 225.3 | A″ | 0 | 0.0730 | 0.511 | 0.635 | 0.75 | 0.2 | O 73%, K 21% |
| 227.9 | A′ | 0.116 | 0.0807 | 5.77 | 3.94 | 0.04 | 1.4 | K 61%, O 21% |
| 229.3 | A′ | 0.113 | 0.109 | 5.86 | 4.31 | 0.06 | 1.5 | O 53%, K 23% |
| 230.4 | A′ | 0.0240 | 0.0197 | 1.22 | 1.96 | 0.05 | 0.7 | K 33%, O 23%, Sb 20% |
| 231.3 | A″ | 0 | 0.295 | 2.07 | 3.26 | 0.75 | 1.1 | O 74% |
| 232.9 | A′ | 0.0811 | 0.400 | 6.45 | 4.69 | 0.23 | 1.6 | O 57%, K 25% |
| 241.6 | A″ | 0 | 0.115 | 0.803 | 2.49 | 0.75 | 0.8 | O 69% |
| 242.8 | A′ | 0.115 | 2.06 | 19.6 | 14.0 | 0.46 | 4.5 | O 33%, K 18%, Ta 17% |
| 246.7 | A″ | 0 | 0.0274 | 0.192 | 0.383 | 0.75 | 0.1 | O 81% |
| 248.5 | A′ | 0.0156 | 0.291 | 2.74 | 2.03 | 0.47 | 0.6 | O 50%, K 18% |
| 254.7 | A′ | 0.0594 | 0.482 | 6.04 | 5.15 | 0.31 | 1.5 | O 59% |
| 260.3 | A′ | 0.0665 | 0.119 | 3.83 | 4.06 | 0.10 | 1.2 | O 44%, K 17% |
| 267.8 | A′ | 0.0002 | 0.966 | 6.77 | 7.41 | 0.75 | 2.1 | O 43% |
| 270.6 | A′ | 0.0603 | 0.970 | 9.51 | 8.67 | 0.44 | 2.4 | O 41%, Nb 18% |
| 275.4 | A″ | 0 | 0.159 | 1.11 | 1.32 | 0.75 | 0.4 | O 41%, Ta 18%, Nb 18% |
| 277.8 | A′ | 0.0331 | 3.29 | 24.5 | 16.6 | 0.67 | 4.4 | O 26%, Sb 24%, Nb 20% |
| 279.7 | A′ | 0.0093 | 0.293 | 2.47 | 4.91 | 0.55 | 1.3 | O 34%, Nb 15%, K 15% |
| 280.7 | A″ | 0 | 2.37 | 16.6 | 23.4 | 0.75 | 6.1 | O 43%, Nb 18%, Ta 16% |
| 283.2 | A″ | 0 | 2.30 | 16.1 | 14.1 | 0.75 | 3.6 | O 75% |
| 284.5 | A″ | 0 | 0.665 | 4.66 | 3.34 | 0.75 | 0.8 | O 65% |
| 285.6 | A′ | 0.0148 | 0.989 | 7.59 | 8.80 | 0.64 | 2.2 | O 49% |
| 287.2 | A″ | 0 | 2.00 | 14.0 | 14.4 | 0.75 | 3.6 | O 97% |
| 291.9 | A′ | 0.0117 | 0.279 | 2.48 | 2.13 | 0.51 | 0.5 | Nb 29%, O 27%, Sb 25% |
| 292.8 | A′ | 0.0075 | 0.358 | 2.85 | 2.86 | 0.61 | 0.7 | O 96% |
| 294.2 | A′ | 0 | 0.252 | 1.77 | 1.56 | 0.75 | 0.4 | O 48%, Sb 24%, Nb 16% |
| 296.0 | A″ | 0 | 0.601 | 4.21 | 4.23 | 0.75 | 1.0 | O 99% |
| 298.7 | A″ | 0 | 0.0058 | 0.0405 | 0.188 | 0.75 | 0.0 | O 97% |
| 299.3 | A′ | 0.0008 | 0.386 | 2.73 | 1.60 | 0.73 | 0.4 | O 39%, Nb 25%, Sb 23% |
| 300.9 | A″ | 0 | 0.215 | 1.51 | 1.56 | 0.75 | 0.4 | O 54%, Sb 21%, Nb 17% |
| 302.2 | A″ | 0 | 0.219 | 1.54 | 1.70 | 0.75 | 0.4 | O 79% |
| 305.0 | A″ | 0 | 0.0256 | 0.179 | 0.621 | 0.75 | 0.1 | O 46%, Sb 25%, Nb 20% |
| 305.8 | A′ | 0.0133 | 0.855 | 6.58 | 8.03 | 0.64 | 1.8 | O 44%, Nb 27%, Sb 22% |
| 306.3 | A′ | 0.0100 | 0.427 | 3.44 | 2.78 | 0.59 | 0.6 | O 66%, Sb 18% |
| 308.0 | A″ | 0 | 0.0141 | 0.0985 | 0.105 | 0.75 | 0.0 | O 99% |
| 310.8 | A′ | 0.0010 | 0.0575 | 0.447 | 0.682 | 0.63 | 0.2 | O 70%, Sb 15% |
| 313.6 | A″ | 0 | 1.05 | 7.34 | 6.66 | 0.75 | 1.5 | Sb 33%, Nb 33%, O 30% |
| 314.1 | A′ | 0.0002 | 0.0724 | 0.514 | 0.493 | 0.73 | 0.1 | O 90% |
| 320.6 | A″ | 0 | 1.14 | 7.96 | 7.97 | 0.75 | 1.7 | O 98% |
| 329.9 | A″ | 0 | 0.0060 | 0.0421 | 0.0551 | 0.75 | 0.0 | O 99% |
| 331.1 | A″ | 0 | 0.200 | 1.40 | 1.46 | 0.75 | 0.3 | O 97% |
| 335.5 | A′ | 0.608 | 9.26 | 92.2 | 90.3 | 0.43 | 17.8 | O 96%; bends VO₄ groups |
| 344.9 | A′ | 0.0006 | 0.176 | 1.26 | 0.778 | 0.72 | 0.1 | O 92% |
| 358.2 | A″ | 0 | 0.0172 | 0.120 | 0.109 | 0.75 | 0.0 | O 69% |
| 359.2 | A″ | 0 | 0.118 | 0.827 | 0.963 | 0.75 | 0.2 | O 69% |
| 361.3 | A′ | 0.0021 | 0.175 | 1.32 | 0.880 | 0.66 | 0.2 | O 80% |
| 362.2 | A′ | 0.0184 | 0.112 | 1.61 | 1.69 | 0.26 | 0.3 | O 81% |
| 368.7 | A″ | 0 | 16.0 | 112 | 112 | 0.75 | 19.2 | O 100%; bends VO₄ groups |
| 377.3 | A′ | 0.287 | 0.312 | 15.1 | 18.1 | 0.07 | 3.0 | O 42%, V 38% |
| 386.3 | A′ | 0.0001 | 0.611 | 4.28 | 8.89 | 0.75 | 1.4 | O 53%, V 31% |
| 392.2 | A″ | 0 | 5.13 | 35.9 | 24.7 | 0.75 | 3.9 | O 76%, V 24%; bends VO₄ groups |
| 394.8 | A″ | 0 | 0.0743 | 0.520 | 2.70 | 0.75 | 0.4 | O 96% |
| 395.4 | A′ | 0.0010 | 0.831 | 5.87 | 5.89 | 0.74 | 0.9 | O 97% |
| 400.0 | A″ | 0 | 0.644 | 4.51 | 3.26 | 0.75 | 0.5 | O 96% |
| 400.9 | A′ | 0 | 0.0782 | 0.548 | 0.759 | 0.75 | 0.1 | O 97% |
| 401.3 | A″ | 0 | 0.366 | 2.56 | 2.40 | 0.75 | 0.4 | O 97% |
| 402.5 | A′ | 0.0062 | 1.01 | 7.36 | 7.73 | 0.70 | 1.2 | O 88% |
| 406.3 | A′ | 0.0143 | 0.590 | 4.78 | 8.35 | 0.59 | 1.3 | O 96% |
| 406.5 | A″ | 0 | 0.174 | 1.22 | 1.59 | 0.75 | 0.2 | O 97% |
| 418.0 | A′ | 0.0043 | 0.333 | 2.53 | 7.10 | 0.66 | 1.0 | O 94% |
| 419.0 | A′ | 0.0030 | 0.163 | 1.28 | 3.87 | 0.62 | 0.6 | O 94% |
| 427.8 | A′ | 0.183 | 5.16 | 44.4 | 38.9 | 0.54 | 5.4 | O 75%, V 22%; bends VO₄ groups |
| 429.5 | A″ | 0 | 0.0439 | 0.307 | 4.70 | 0.75 | 0.7 | O 99%; bends VO₄ groups |
| 431.0 | A″ | 0 | 0.379 | 2.66 | 2.75 | 0.75 | 0.4 | O 99%; bends VO₄ groups |
| 435.2 | A′ | 0.0200 | 0.440 | 3.98 | 15.4 | 0.50 | 2.1 | O 91% |
| 439.8 | A′ | 0.797 | 0.507 | 39.4 | 17.0 | 0.04 | 2.3 | O 85% |
| 442.5 | A′ | 0.604 | 0.623 | 31.5 | 13.8 | 0.06 | 1.8 | O 85% |
| 443.5 | A′ | 0.282 | 0.175 | 13.9 | 9.57 | 0.04 | 1.3 | O 87% |
| 446.5 | A′ | 0.0087 | 0.0049 | 0.426 | 0.505 | 0.04 | 0.1 | O 90% |
| 448.4 | A′ | 0.490 | 0.299 | 24.1 | 19.4 | 0.04 | 2.5 | O 83% |
| 450.1 | A′ | 0.0259 | 0.280 | 3.13 | 8.26 | 0.37 | 1.1 | O 88%; bends VO₄ groups |
| 453.6 | A′ | 0.0313 | 0.147 | 2.44 | 3.34 | 0.22 | 0.4 | O 74% |
| 456.3 | A′ | 0.135 | 0.149 | 7.14 | 8.28 | 0.07 | 1.1 | O 77% |
| 464.9 | A′ | 0.377 | 2.77 | 36.4 | 38.3 | 0.30 | 4.8 | O 71%, V 19% |
| 501.2 | A′ | 0.0089 | 1.03 | 7.64 | 7.59 | 0.68 | 0.9 | O 76%, V 20%; bends VO₄ groups |
| 511.3 | A″ | 0 | 0.0227 | 0.159 | 0.191 | 0.75 | 0.0 | O 99%; stretches Ta–O and Nb–O |
| 512.1 | A′ | 0.0186 | 0.520 | 4.48 | 4.48 | 0.54 | 0.5 | O 75%, V 20% |
| 514.4 | A″ | 0 | 2.08 | 14.6 | 15.0 | 0.75 | 1.6 | O 100%; stretches Ta–O and Nb–O |
| 517.1 | A″ | 0 | 0.137 | 0.962 | 6.10 | 0.75 | 0.7 | O 100%; stretches Ta–O and Nb–O |
| 519.4 | A′ | 0.0406 | 1.16 | 9.97 | 9.55 | 0.54 | 1.0 | O 100%; stretches Ta–O and Nb–O |
| 522.8 | A′ | 0.0004 | 8.25 | 57.8 | 59.6 | 0.75 | 6.3 | O 98% |
| 525.8 | A′ | 0.0077 | 5.02 | 35.5 | 23.0 | 0.74 | 2.4 | O 99%; stretches Ta–O and Nb–O |
| 545.7 | A″ | 0 | 22.3 | 156 | 127 | 0.75 | 12.7 | O 100%; stretches Nb–O |
| 547.5 | A″ | 0 | 0.155 | 1.08 | 12.4 | 0.75 | 1.2 | O 100%; stretches Nb–O |
| 548.8 | A″ | 0 | 0.840 | 5.88 | 8.66 | 0.75 | 0.9 | O 100%; stretches Nb–O |
| 564.0 | A′ | 0.0085 | 7.17 | 50.6 | 53.5 | 0.74 | 5.1 | O 97%; stretches Nb–O and Ta–O |
| 572.9 | A′ | 0.0274 | 0.908 | 7.59 | 11.5 | 0.56 | 1.1 | O 98%; stretches Ta–O and Nb–O |
| 577.7 | A′ | 0.537 | 5.40 | 61.9 | 23.6 | 0.35 | 2.2 | O 97% |
| 598.5 | A′ | 0.0001 | 1.58 | 11.0 | 21.4 | 0.75 | 1.9 | O 98% |
| 612.4 | A′ | 0.0291 | 0.0409 | 1.60 | 7.20 | 0.08 | 0.6 | O 96% |
| 628.2 | A′ | 0.0311 | 1.84 | 14.3 | 11.9 | 0.63 | 1.0 | O 97%; stretches Ta–O and Nb–O |
| 637.6 | A″ | 0 | 0.590 | 4.13 | 3.79 | 0.75 | 0.3 | O 98%; stretches Ta–O |
| 638.2 | A″ | 0 | 0.340 | 2.38 | 3.56 | 0.75 | 0.3 | O 98%; stretches Ta–O |
| 638.5 | A″ | 0 | 0.0391 | 0.273 | 0.503 | 0.75 | 0.0 | O 98%; stretches Ta–O |
| 642.1 | A′ | 0.0018 | 0.557 | 3.98 | 5.17 | 0.72 | 0.4 | O 86%; stretches V–O |
| 666.3 | A′ | 0.0285 | 0.264 | 3.13 | 50.5 | 0.34 | 3.9 | O 89%; stretches V–O out of phase |
| 716.6 | A″ | 0 | 313 | 2189 | 837 | 0.75 | 58.8 | O 79%, V 21%; stretches V–O out of phase |
| 785.0 | A′ | 44.8 | 43.3 | 2318 | 1597 | 0.06 | 100.0 | O 88%; stretches V–O out of phase |
| 817.7 | A′ | 0.0813 | 1.93 | 17.2 | 132 | 0.51 | 7.9 | O 97%; stretches Ta–O and Nb–O |
| 823.2 | A′ | 0.0505 | 0.0558 | 2.66 | 176 | 0.07 | 10.4 | O 91% |
| 828.5 | A′ | 118 | 11.6 | 5385 | 1560 | 0.01 | 91.3 | O 92%; stretches V–O symmetrically |
| 836.3 | A″ | 0 | 3.26 | 22.8 | 124 | 0.75 | 7.2 | O 67%, V 33%; stretches V–O out of phase |
| 842.6 | A″ | 0 | 0.931 | 6.52 | 45.8 | 0.75 | 2.6 | O 67%, V 33%; stretches V–O out of phase |
| 847.9 | A′ | 0.0554 | 0.812 | 8.18 | 48.1 | 0.42 | 2.7 | O 97%; stretches Nb–O and Ta–O |
| 848.6 | A′ | 0.0713 | 0.132 | 4.14 | 44.2 | 0.11 | 2.5 | O 97%; stretches Nb–O and Ta–O |
| 852.8 | A′ | 1.88 | 0.0232 | 85.0 | 189 | 0.00 | 10.6 | O 97%; stretches Nb–O and Ta–O |
| 883.6 | A′ | 0.317 | 0.0942 | 14.9 | 13.6 | 0.02 | 0.7 | O 97%; stretches Ta–O and Nb–O |
| 888.4 | A′ | 0.0285 | 0.418 | 4.21 | 3.51 | 0.42 | 0.2 | O 97%; stretches Ta–O and Nb–O |
| 895.2 | A′ | 5.50 | 0.345 | 250 | 253 | 0.00 | 13.4 | O 98%; stretches Ta–O and Nb–O |
| 928.4 | A′ | 0.250 | 1.28 | 20.2 | 22.7 | 0.23 | 1.2 | O 86%; stretches V–O |
| 932.5 | A′ | 0.162 | 1.68 | 19.0 | 20.0 | 0.36 | 1.0 | O 86%; stretches V–O |

The Raman tensors are static ones, which hold for a laser well below the crystal's electronic transitions. On its k-mesh, r²SCAN+rVV10 gives a gap of 2.60 eV and a smallest direct gap of 2.61 eV. The r²SCAN run for the field gives a gap of 2.60 eV on its own mesh. The laser's 2.33 eV is 0.27 eV below the smallest calculated gap, where the approach to resonance can already strengthen some lines more than others.

These gaps are only a guide to where absorption starts, since semilocal functionals tend to make gaps too small, a k-mesh can miss the band edges, and excitons are left out. The modes' frequencies and symmetries don't depend on the laser, but the strengths are those of scattering far from resonance, and a spectrum measured with this laser may have different ones.

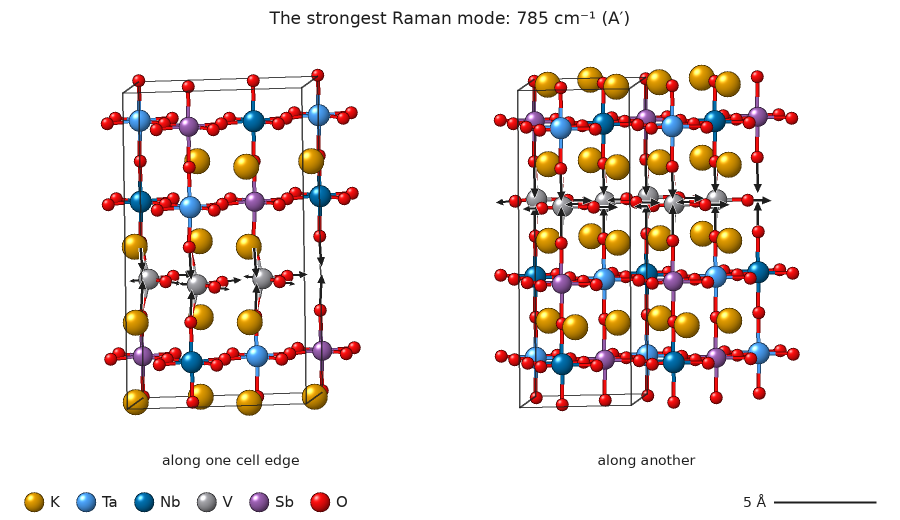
The strongest Raman mode of polymorph S14 of K4TaNbVSbO12, at 785 cm⁻¹ (A′). Its kinetic energy and motion: O 88%; stretches V–O out of phase. The arrows give the atoms' displacements, much enlarged and seen along two edges of the cell. Those under 15% of the largest are left out.

With each line a Lorentzian of 6 cm⁻¹, an assumed width, the spectrum's peaks are as follows, in % of the tallest.

| cm⁻¹ | Height |
| --- | --- |
| 75 | 1.1 |
| 83 | 1.4 |
| 103 | 5.7 |
| 122 | 8.8 |
| 134 | 31.2 |
| 150 | 9.1 |
| 156 | 7.0 |
| 164 | 7.1 |
| 183 | 4.7 |
| 188 | 5.7 |
| 199 | 8.4 |
| 206 | 8.2 |
| 211 | 8.7 |
| 220 | 5.6 |
| 230 | 6.4 |
| 243 | 6.5 |
| 255 | 3.1 |
| 260 | 2.9 |
| 270 | 5.8 |
| 281 | 13.9 |
| 306 | 4.1 |
| 314 | 3.1 |
| 320 | 3.2 |
| 336 | 18.3 |
| 369 | 19.9 |
| 376 | 5.9 |
| 392 | 5.8 |
| 402 | 3.5 |
| 419 | 2.8 |
| 428 | 7.2 |
| 436 | 4.7 |
| 442 | 5.8 |
| 448 | 5.1 |
| 465 | 5.3 |
| 502 | 1.4 |
| 523 | 8.7 |
| 546 | 14.4 |
| 564 | 5.9 |
| 574 | 2.6 |
| 578 | 3.0 |
| 598 | 2.2 |
| 612 | 1.0 |
| 628 | 1.3 |
| 638 | 1.1 |
| 666 | 4.2 |
| 717 | 58.6 |
| 785 | 100.0 |
| 828 | 95.5 |
| 852 | 14.5 |
| 895 | 13.8 |
| 929 | 1.8 |

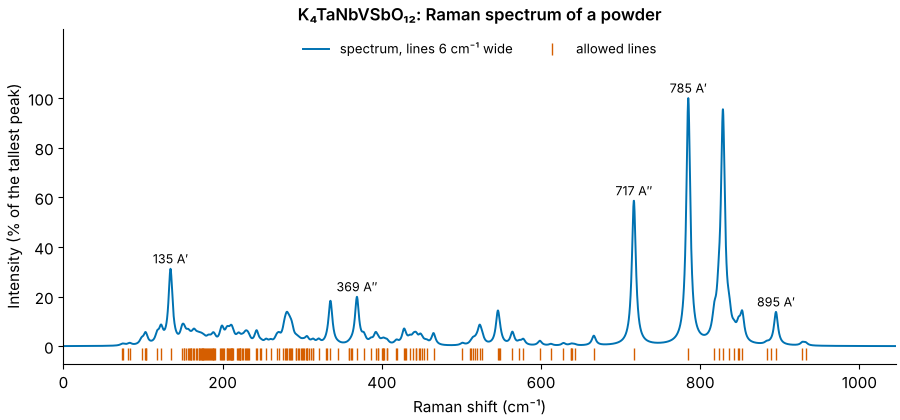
The Stokes Raman spectrum of a powder of polymorph S14 of K4TaNbVSbO12, for a laser at 532 nm and 300 K, with resonance left out, with an assumed width of 6 cm⁻¹. The ticks mark every real line that symmetry allows.

### Error bars

The program's bound of 0.793 Å² is 3% of the largest slope, 25.4 Å². An area goes as a slope's square, so the strongest lines' areas are within about 7%, and weak lines' less well.

The error bars are numerical, and rounded up. They leave out the functional's own error, which is usually the larger, and all effects of temperature.

```
Our DFT code, r²SCAN, the Raman tensors by third-order perturbation theory: 60 atoms (Cm at rest), 5×3×2 k-points, 500 eV, 15.4 min on one NVIDIA H100 GPU
```

### Limits

The polarisability is the static one. Widths are assumed, and overtones and longitudinal lines are left out.

## The vibrations under pressure: polymorph S14 of K4TaNbVSbO12

The state of this polymorph that was run is S39.

The modes are from r²SCAN+rVV10, in our DFT code.

Pressure shortens bonds and usually raises their frequencies, and a mode that falls instead may point to a coming distortion. The elastic constants and the atoms' shifts under strain, from strained cells, gave the cell and the atoms for a small pressure of each sign. Each of those cells then had its force constants calculated as the relaxed one had, by displacements of 0.015 Å in r²SCAN+rVV10, in our DFT code.

### The squeezed cell

Its vectors, as rows in Å, are:

```
  0.0000   -5.5899    0.0000
 -8.4325    2.7950    0.0001
  0.0008    0.0000  -15.5139
```

It returned this stress in GPa, positive in tension:

```
-2.1378   0.0001  -0.0001
 0.0001  -2.1372   0.0000
-0.0001   0.0000  -2.1277
```

So its pressure is +2.1341 GPa from the relaxed cell's 0.0001, at a volume -1.20% from it. The largest force left on an atom is 4.6 meV/Å. Its displaced cells returned these forces in eV/Å, with the shifts in Å:

```
at rest
O1 0.00020 0.00000 -0.00066
O2 0.00017 0.00003 0.00015
O3 0.00018 -0.00005 0.00014
O4 0.00011 0.00000 0.00044
O5 0.00050 -0.00121 0.00013
O6 0.00052 0.00122 0.00013
O7 -0.00012 0.00000 -0.00176
O8 0.00206 -0.00203 -0.00061
O9 0.00204 0.00206 -0.00061
O10 0.00011 0.00000 0.00040
O11 -0.00026 0.00044 -0.00041
O12 -0.00024 -0.00048 -0.00040
O13 0.00026 0.00000 0.00042
O14 0.00031 -0.00025 -0.00018
O15 0.00031 0.00024 -0.00018
O16 0.00028 0.00000 0.00210
O17 0.00078 -0.00125 0.00005
O18 0.00079 0.00126 0.00006
O19 0.00008 0.00000 -0.00249
O20 0.00035 -0.00034 -0.00069
O21 0.00037 0.00032 -0.00069
O22 0.00015 0.00000 -0.00141
O23 0.00031 -0.00006 -0.00037
O24 0.00031 0.00006 -0.00037
O25 0.00018 0.00000 0.00095
O26 0.00184 -0.00168 0.00013
O27 0.00182 0.00171 0.00013
O28 -0.00007 -0.00001 0.00185
O29 0.00033 -0.00118 0.00022
O30 0.00035 0.00119 0.00023
O31 0.00000 0.00000 0.00007
O32 0.00121 -0.00139 -0.00039
O33 0.00121 0.00139 -0.00040
O34 0.00013 0.00000 -0.00284
O35 0.00139 -0.00113 -0.00018
O36 0.00138 0.00115 -0.00018
K1 -0.00014 0.00000 -0.00007
K2 -0.00010 0.00000 0.00016
K3 -0.00015 0.00000 -0.00041
K4 0.00001 0.00000 0.00033
K5 0.00001 0.00000 -0.00001
K6 -0.00007 0.00000 0.00022
K7 -0.00008 0.00000 -0.00042
K8 -0.00006 0.00000 0.00039
K9 -0.00008 0.00000 0.00008
K10 -0.00019 0.00000 0.00030
K11 -0.00021 0.00000 -0.00031
K12 -0.00014 0.00000 0.00024
V1 -0.00083 -0.00001 -0.00068
V2 -0.00140 -0.00001 -0.00027
V3 -0.00016 -0.00001 -0.00099
Nb1 -0.00171 0.00004 -0.00125
Nb2 -0.00133 0.00004 0.00161
Nb3 -0.00254 0.00004 0.00388
Sb1 -0.00197 0.00000 -0.00177
Sb2 -0.00113 0.00000 0.00055
Sb3 -0.00203 0.00000 0.00217
Ta1 -0.00243 -0.00003 0.00293
Ta2 -0.00137 -0.00004 -0.00097
Ta3 -0.00118 -0.00004 0.00148

O1 moved by -0.01424 0.00472 0.00000
O1 0.08971 -0.02875 -0.00065
O2 -0.00649 0.00942 0.01629
O3 -0.00062 -0.00535 0.00863
O4 -0.00146 0.00041 0.00363
O5 0.00072 -0.00140 0.00040
O6 0.00077 0.00145 0.00035
O7 -0.00043 0.00001 -0.00151
O8 0.00267 -0.00248 -0.00034
O9 0.00263 0.00249 -0.00035
O10 0.00172 -0.00022 0.00034
O11 -0.01057 0.01363 0.01677
O12 -0.00271 -0.00767 0.00841
O13 -0.00294 0.00054 -0.00010
O14 -0.00741 0.01062 -0.01739
O15 -0.00044 -0.00580 -0.00911
O16 0.00014 0.00029 0.00250
O17 0.00121 -0.00161 -0.00006
O18 0.00118 0.00155 -0.00003
O19 0.00040 -0.00001 -0.00261
O20 -0.00077 0.00046 -0.00061
O21 -0.00065 -0.00040 -0.00060
O22 -0.00184 0.00050 0.00291
O23 -0.00770 0.00480 -0.00036
O24 -0.00757 -0.00387 -0.00040
O25 -0.00352 0.00057 0.00158
O26 -0.00266 0.00001 0.00003
O27 -0.00327 0.00014 0.00007
O28 -0.00173 0.00045 -0.00298
O29 -0.00049 -0.00052 0.00001
O30 -0.00039 0.00060 0.00007
O31 0.00006 0.00000 -0.00053
O32 0.00181 -0.00184 -0.00058
O33 0.00176 0.00179 -0.00058
O34 -0.00203 0.00052 -0.00762
O35 -0.00901 0.01190 -0.01664
O36 -0.00166 -0.00629 -0.00886
K1 -0.00163 0.00075 0.00021
K2 0.00045 0.00014 0.00092
K3 -0.00010 0.00000 -0.00038
K4 0.00073 0.00017 -0.00061
K5 -0.00575 0.00239 0.00014
K6 0.00077 0.00016 -0.00067
K7 0.00005 0.00001 -0.00041
K8 0.00074 0.00017 0.00125
K9 -0.00293 0.00068 -0.00014
K10 -0.00168 -0.00027 0.00030
K11 -0.00039 0.00000 -0.00038
K12 -0.00195 -0.00025 0.00026
V1 -0.00065 -0.00003 -0.00280
V2 -0.00281 0.00021 -0.00059
V3 0.00045 0.00000 0.00195
Nb1 -0.03311 0.00761 -0.00070
Nb2 0.01781 -0.00458 -0.00172
Nb3 -0.00185 0.00002 0.00659
Sb1 0.00962 -0.00261 -0.00347
Sb2 -0.03160 0.00760 0.00009
Sb3 -0.00141 -0.00001 -0.00013
Ta1 -0.00400 0.00001 0.00298
Ta2 0.01215 -0.00361 0.00251
Ta3 0.01869 -0.00447 0.00470

O1 moved by 0.01424 -0.00472 0.00000
O1 -0.08931 0.02876 -0.00030
O2 0.00675 -0.00934 -0.01619
O3 0.00083 0.00518 -0.00834
O4 0.00167 -0.00042 -0.00274
O5 0.00026 -0.00100 -0.00013
O6 0.00025 0.00097 -0.00008
O7 0.00019 -0.00001 -0.00194
O8 0.00145 -0.00159 -0.00087
O9 0.00146 0.00163 -0.00086
O10 -0.00150 0.00022 0.00044
O11 0.00987 -0.01249 -0.01720
O12 0.00226 0.00667 -0.00916
O13 0.00351 -0.00054 0.00080
O14 0.00812 -0.01113 0.01682
O15 0.00122 0.00638 0.00876
O16 0.00044 -0.00028 0.00192
O17 0.00037 -0.00091 0.00019
O18 0.00039 0.00098 0.00016
O19 -0.00024 0.00001 -0.00230
O20 0.00147 -0.00114 -0.00075
O21 0.00139 0.00104 -0.00076
O22 0.00213 -0.00049 -0.00566
O23 0.00831 -0.00493 -0.00033
O24 0.00819 0.00400 -0.00031
O25 0.00384 -0.00057 0.00025
O26 0.00634 -0.00339 0.00018
O27 0.00692 0.00328 0.00014
O28 0.00161 -0.00046 0.00668
O29 0.00115 -0.00184 0.00045
O30 0.00108 0.00178 0.00040
O31 -0.00007 -0.00001 0.00070
O32 0.00061 -0.00094 -0.00019
O33 0.00066 0.00098 -0.00021
O34 0.00231 -0.00054 0.00201
O35 0.01197 -0.01444 0.01666
O36 0.00438 0.00865 0.00855
K1 0.00204 -0.00073 -0.00032
K2 -0.00066 -0.00013 -0.00060
K3 -0.00020 0.00000 -0.00045
K4 -0.00072 -0.00017 0.00126
K5 0.00576 -0.00238 -0.00009
K6 -0.00090 -0.00015 0.00111
K7 -0.00021 0.00000 -0.00043
K8 -0.00086 -0.00017 -0.00048
K9 0.00207 -0.00069 0.00032
K10 0.00130 0.00028 0.00029
K11 -0.00004 0.00000 -0.00025
K12 0.00167 0.00026 0.00022
V1 -0.00100 0.00002 0.00139
V2 0.00001 -0.00022 -0.00011
V3 -0.00077 -0.00001 -0.00397
Nb1 0.02966 -0.00754 -0.00125
Nb2 -0.02045 0.00454 0.00488
Nb3 -0.00323 0.00005 0.00106
Sb1 -0.01340 0.00262 0.00004
Sb2 0.02934 -0.00759 -0.00056
Sb3 -0.00265 0.00002 0.00439
Ta1 -0.00085 -0.00007 0.00281
Ta2 -0.01508 0.00351 -0.00429
Ta3 -0.02106 0.00450 -0.00180

O1 moved by 0.00000 0.00000 -0.01500
O1 0.00001 0.00000 0.42558
O2 0.02921 -0.02672 -0.00776
O3 0.02922 0.02670 -0.00777
O4 0.00242 0.00000 -0.01168
O5 0.00299 -0.00344 -0.00432
O6 0.00301 0.00345 -0.00432
O7 0.00123 0.00000 -0.02425
O8 0.00190 -0.00176 -0.00759
O9 0.00188 0.00178 -0.00759
O10 0.00042 0.00000 -0.02818
O11 0.02921 -0.02656 -0.01672
O12 0.02923 0.02652 -0.01671
O13 -0.00047 0.00000 0.04582
O14 -0.03386 0.03126 -0.00869
O15 -0.03386 -0.03127 -0.00869
O16 -0.00075 0.00000 -0.07312
O17 -0.00173 0.00140 -0.00479
O18 -0.00173 -0.00139 -0.00478
O19 0.00316 0.00000 -0.03156
O20 0.00038 -0.00045 -0.00732
O21 0.00040 0.00043 -0.00732
O22 0.00357 0.00000 -0.01690
O23 0.00020 -0.00001 0.00223
O24 0.00020 0.00001 0.00223
O25 0.00096 0.00000 0.03652
O26 -0.00016 0.00066 0.00677
O27 -0.00018 -0.00064 0.00676
O28 -0.00570 -0.00001 -0.00575
O29 0.00013 -0.00124 -0.00296
O30 0.00014 0.00124 -0.00296
O31 0.00056 0.00000 -0.01535
O32 0.00132 -0.00163 -0.00712
O33 0.00132 0.00162 -0.00713
O34 -0.00323 0.00000 -0.02471
O35 -0.02712 0.02521 -0.01684
O36 -0.02713 -0.02518 -0.01684
K1 0.00110 0.00000 -0.01272
K2 0.00237 0.00000 0.00153
K3 0.00052 0.00000 0.00366
K4 -0.00126 0.00000 0.00521
K5 -0.00003 0.00000 -0.01817
K6 -0.00270 0.00000 0.00223
K7 -0.00023 0.00000 0.00326
K8 0.00098 0.00000 0.00534
K9 -0.00133 0.00000 -0.01224
K10 -0.00038 0.00000 0.00334
K11 -0.00060 0.00000 0.00391
K12 0.00012 0.00000 0.00690
V1 -0.00357 -0.00001 0.02117
V2 -0.00164 -0.00001 0.04051
V3 0.00236 -0.00001 0.01585
Nb1 0.00205 0.00004 -0.09866
Nb2 -0.03687 0.00004 -0.02039
Nb3 -0.00256 0.00004 0.03742
Sb1 -0.02816 0.00000 -0.02525
Sb2 -0.00232 0.00000 -0.11214
Sb3 -0.00178 0.00000 0.02670
Ta1 -0.00204 -0.00003 0.04161
Ta2 0.03546 -0.00004 -0.03273
Ta3 0.03340 -0.00004 -0.01260

O1 moved by 0.00000 0.00000 0.01500
O1 0.00038 0.00000 -0.43146
O2 -0.02842 0.02632 0.00824
O3 -0.02840 -0.02634 0.00823
O4 -0.00218 0.00000 0.01260
O5 -0.00196 0.00100 0.00454
O6 -0.00195 -0.00099 0.00454
O7 -0.00146 0.00000 0.02061
O8 0.00220 -0.00230 0.00631
O9 0.00218 0.00232 0.00631
O10 -0.00020 0.00000 0.02870
O11 -0.03011 0.02782 0.01601
O12 -0.03010 -0.02786 0.01601
O13 0.00100 0.00000 -0.04484
O14 0.03397 -0.03125 0.00852
O15 0.03396 0.03125 0.00852
O16 0.00138 0.00000 0.07560
O17 0.00322 -0.00382 0.00485
O18 0.00323 0.00383 0.00486
O19 -0.00295 0.00000 0.02631
O20 0.00032 -0.00024 0.00590
O21 0.00034 0.00022 0.00590
O22 -0.00325 0.00000 0.01400
O23 0.00041 -0.00010 -0.00299
O24 0.00041 0.00010 -0.00299
O25 -0.00061 0.00000 -0.03450
O26 0.00382 -0.00400 -0.00641
O27 0.00380 0.00402 -0.00641
O28 0.00553 -0.00001 0.00952
O29 0.00053 -0.00112 0.00340
O30 0.00054 0.00113 0.00341
O31 -0.00058 0.00000 0.01540
O32 0.00111 -0.00117 0.00629
O33 0.00111 0.00116 0.00628
O34 0.00347 0.00000 0.01888
O35 0.03028 -0.02786 0.01659
O36 0.03027 0.02789 0.01659
K1 -0.00127 0.00000 0.01255
K2 -0.00254 0.00000 -0.00124
K3 -0.00080 0.00000 -0.00444
K4 0.00128 0.00000 -0.00452
K5 0.00004 0.00000 0.01814
K6 0.00253 0.00000 -0.00181
K7 0.00006 0.00000 -0.00407
K8 -0.00110 0.00000 -0.00452
K9 0.00106 0.00000 0.01238
K10 -0.00001 0.00000 -0.00277
K11 0.00017 0.00000 -0.00450
K12 -0.00040 0.00000 -0.00638
V1 0.00187 -0.00001 -0.02246
V2 -0.00113 -0.00001 -0.04063
V3 -0.00260 -0.00001 -0.01781
Nb1 -0.00549 0.00004 0.08061
Nb2 0.03415 0.00004 0.02365
Nb3 -0.00254 0.00004 -0.02945
Sb1 0.02409 0.00000 0.02139
Sb2 0.00010 0.00000 0.13411
Sb3 -0.00227 0.00000 -0.02221
Ta1 -0.00282 -0.00003 -0.03547
Ta2 -0.03798 -0.00004 0.03043
Ta3 -0.03568 -0.00004 0.01567

O2 moved by 0.00000 -0.01500 0.00000
O1 0.00791 -0.00660 -0.02699
O2 -0.14942 0.23744 -0.00323
O3 -0.02533 -0.09870 0.00058
O4 0.00744 -0.00770 -0.02672
O5 -0.00312 0.00350 -0.00015
O6 -0.00222 -0.00232 -0.00034
O7 0.00064 0.00003 -0.00498
O8 0.00216 -0.00213 -0.00041
O9 0.00213 0.00216 -0.00042
O10 -0.00035 0.00002 0.00060
O11 0.00166 -0.00211 -0.00219
O12 0.00129 0.00142 -0.00156
O13 0.00211 -0.00018 -0.00269
O14 0.03142 -0.03339 -0.00001
O15 0.01094 0.01139 0.00014
O16 0.00849 -0.00637 0.03434
O17 0.00264 -0.00412 0.00232
O18 0.00197 0.00325 0.00094
O19 -0.00144 -0.00004 0.00171
O20 0.00101 -0.00083 -0.00071
O21 0.00099 0.00078 -0.00071
O22 0.00086 -0.00010 -0.00193
O23 0.00358 -0.00332 0.00067
O24 0.00281 0.00243 0.00026
O25 0.01112 -0.00923 0.02757
O26 0.00973 -0.01003 -0.00010
O27 0.01764 0.01406 -0.00013
O28 0.00181 -0.00017 0.00507
O29 0.00237 -0.00343 -0.00026
O30 0.00194 0.00270 0.00001
O31 0.00057 -0.00010 0.00063
O32 0.00020 -0.00055 -0.00032
O33 0.00022 0.00056 -0.00029
O34 0.00025 -0.00018 0.00063
O35 -0.00215 0.00255 -0.00059
O36 -0.00194 -0.00218 -0.00031
K1 0.00018 -0.00326 -0.00170
K2 -0.00277 -0.00003 -0.00031
K3 -0.00076 -0.00004 -0.00075
K4 -0.00033 -0.00003 0.00042
K5 0.00181 -0.00190 0.00142
K6 -0.00065 -0.00424 0.00286
K7 -0.00014 -0.00001 -0.00029
K8 0.00001 0.00001 0.00039
K9 -0.00288 -0.00005 0.00085
K10 0.00170 -0.00162 -0.00106
K11 0.00044 0.00006 -0.00032
K12 0.00014 0.00001 0.00032
V1 0.00386 -0.00128 0.01558
V2 -0.00036 -0.00074 -0.01733
V3 -0.00346 0.00047 -0.00314
Nb1 0.03262 -0.01660 -0.00545
Nb2 -0.00670 0.00076 0.00420
Nb3 -0.00214 0.00004 0.00458
Sb1 0.05903 -0.05949 0.00011
Sb2 0.00145 -0.00040 0.01311
Sb3 -0.00301 0.00001 0.00191
Ta1 -0.00124 -0.00008 0.00080
Ta2 -0.02656 0.00000 -0.00101
Ta3 -0.00014 -0.00015 -0.01566

O2 moved by 0.00000 0.01500 0.00000
O1 -0.00752 0.00647 0.02605
O2 0.14736 -0.23584 0.00352
O3 0.02592 0.09823 -0.00029
O4 -0.00710 0.00774 0.02730
O5 0.00411 -0.00590 0.00041
O6 0.00326 0.00474 0.00061
O7 -0.00087 -0.00003 0.00146
O8 0.00195 -0.00193 -0.00082
O9 0.00194 0.00196 -0.00081
O10 0.00057 -0.00002 0.00018
O11 -0.00219 0.00300 0.00138
O12 -0.00179 -0.00239 0.00077
O13 -0.00162 0.00019 0.00352
O14 -0.03146 0.03374 -0.00036
O15 -0.00991 -0.01113 -0.00050
O16 -0.00794 0.00622 -0.03055
O17 -0.00108 0.00163 -0.00222
O18 -0.00041 -0.00074 -0.00082
O19 0.00161 0.00004 -0.00672
O20 -0.00031 0.00014 -0.00066
O21 -0.00025 -0.00013 -0.00066
O22 -0.00057 0.00010 -0.00088
O23 -0.00298 0.00320 -0.00142
O24 -0.00221 -0.00230 -0.00099
O25 -0.01063 0.00927 -0.02535
O26 -0.00612 0.00674 0.00035
O27 -0.01419 -0.01060 0.00038
O28 -0.00198 0.00016 -0.00138
O29 -0.00173 0.00108 0.00073
O30 -0.00125 -0.00032 0.00046
O31 -0.00058 0.00009 -0.00049
O32 0.00222 -0.00224 -0.00047
O33 0.00221 0.00222 -0.00051
O34 0.00002 0.00018 -0.00631
O35 0.00495 -0.00483 0.00022
O36 0.00472 0.00450 -0.00006
K1 -0.00036 0.00338 0.00175
K2 0.00260 0.00004 0.00062
K3 0.00046 0.00005 -0.00006
K4 0.00034 0.00003 0.00024
K5 -0.00191 0.00174 -0.00127
K6 0.00062 0.00438 -0.00266
K7 -0.00002 0.00002 -0.00054
K8 -0.00014 -0.00001 0.00040
K9 0.00273 0.00006 -0.00070
K10 -0.00219 0.00147 0.00150
K11 -0.00086 -0.00006 -0.00030
K12 -0.00042 -0.00001 0.00016
V1 -0.00552 0.00126 -0.01698
V2 -0.00243 0.00072 0.01688
V3 0.00319 -0.00049 0.00115
Nb1 -0.04132 0.02110 0.00297
Nb2 0.00408 -0.00069 -0.00098
Nb3 -0.00295 0.00003 0.00318
Sb1 -0.05542 0.05351 -0.00364
Sb2 -0.00375 0.00042 -0.01207
Sb3 -0.00104 0.00000 0.00242
Ta1 -0.00362 0.00001 0.00509
Ta2 0.02406 -0.00026 -0.00092
Ta3 -0.00223 0.00008 0.01869

O2 moved by -0.01424 0.00472 0.00000
O1 -0.00582 0.01097 0.03533
O2 0.27828 -0.21357 0.00129
O3 0.03635 0.05514 -0.00013
O4 -0.00599 0.01213 0.03711
O5 0.00663 -0.00714 0.00054
O6 0.00566 0.00554 0.00081
O7 -0.00116 -0.00003 0.00285
O8 0.00181 -0.00182 -0.00090
O9 0.00179 0.00185 -0.00089
O10 0.00084 -0.00004 0.00023
O11 -0.00411 0.00371 0.00288
O12 -0.00332 -0.00307 0.00170
O13 -0.00535 -0.00091 0.00388
O14 -0.04895 0.04135 -0.00043
O15 -0.05232 -0.01834 -0.00074
O16 -0.00632 0.01098 -0.04204
O17 -0.00234 0.00173 -0.00373
O18 -0.00150 -0.00119 -0.00171
O19 0.00237 0.00005 -0.00877
O20 -0.00057 0.00030 -0.00061
O21 -0.00049 -0.00028 -0.00062
O22 -0.00104 0.00015 -0.00069
O23 -0.00508 0.00393 -0.00263
O24 -0.00378 -0.00290 -0.00169
O25 -0.00992 0.01450 -0.03453
O26 -0.01441 0.00855 0.00041
O27 -0.05688 -0.01733 0.00061
O28 -0.00568 -0.00088 -0.00227
O29 -0.00368 0.00187 0.00166
O30 -0.00249 -0.00074 0.00090
O31 -0.00109 0.00014 -0.00025
O32 0.00276 -0.00265 -0.00052
O33 0.00274 0.00262 -0.00057
O34 0.00015 0.00027 -0.00775
O35 0.00751 -0.00570 0.00040
O36 0.00751 0.00540 0.00003
K1 -0.00383 0.00175 0.00117
K2 0.00500 -0.00078 0.00070
K3 0.00087 0.00006 0.00011
K4 0.00057 0.00005 0.00020
K5 -0.00620 -0.00006 -0.00027
K6 -0.00425 0.00116 0.00016
K7 -0.00010 0.00002 -0.00089
K8 -0.00021 -0.00002 0.00057
K9 0.00514 -0.00074 -0.00094
K10 -0.00650 -0.00010 0.00076
K11 -0.00119 -0.00008 -0.00001
K12 -0.00058 -0.00002 -0.00005
V1 -0.00806 0.00201 -0.02340
V2 -0.00364 0.00124 0.02415
V3 0.00678 -0.00103 0.00150
Nb1 -0.06485 0.01980 0.00441
Nb2 0.00952 -0.00125 -0.00148
Nb3 -0.00330 0.00003 0.00286
Sb1 -0.08856 0.05001 -0.00444
Sb2 -0.00585 0.00071 -0.01773
Sb3 -0.00050 -0.00001 0.00224
Ta1 -0.00415 0.00003 0.00618
Ta2 0.06595 0.02233 -0.00081
Ta3 -0.00413 0.00033 0.02581

O2 moved by 0.01424 -0.00472 0.00000
O1 0.00638 -0.01094 -0.03606
O2 -0.28108 0.21727 -0.00107
O3 -0.03581 -0.05545 0.00042
O4 0.00621 -0.01223 -0.03671
O5 -0.00566 0.00476 -0.00027
O6 -0.00464 -0.00311 -0.00053
O7 0.00093 0.00002 -0.00636
O8 0.00231 -0.00225 -0.00034
O9 0.00229 0.00228 -0.00034
O10 -0.00061 0.00004 0.00055
O11 0.00360 -0.00282 -0.00368
O12 0.00284 0.00210 -0.00250
O13 0.00584 0.00092 -0.00287
O14 0.04854 -0.04098 0.00007
O15 0.05200 0.01837 0.00037
O16 0.00705 -0.01097 0.04559
O17 0.00389 -0.00419 0.00383
O18 0.00306 0.00369 0.00183
O19 -0.00220 -0.00004 0.00376
O20 0.00126 -0.00099 -0.00077
O21 0.00122 0.00092 -0.00076
O22 0.00134 -0.00016 -0.00212
O23 0.00565 -0.00404 0.00188
O24 0.00435 0.00302 0.00095
O25 0.01027 -0.01463 0.03693
O26 0.01773 -0.01169 -0.00016
O27 0.06146 0.02096 -0.00035
O28 0.00552 0.00088 0.00578
O29 0.00429 -0.00420 -0.00119
O30 0.00315 0.00310 -0.00044
O31 0.00108 -0.00015 0.00037
O32 -0.00034 -0.00013 -0.00027
O33 -0.00032 0.00015 -0.00023
O34 0.00012 -0.00027 0.00207
O35 -0.00472 0.00342 -0.00078
O36 -0.00474 -0.00307 -0.00041
K1 0.00370 -0.00169 -0.00118
K2 -0.00517 0.00079 -0.00034
K3 -0.00116 -0.00005 -0.00091
K4 -0.00056 -0.00005 0.00046
K5 0.00609 -0.00003 0.00039
K6 0.00423 -0.00109 0.00013
K7 -0.00006 -0.00001 0.00006
K8 0.00009 0.00002 0.00022
K9 -0.00528 0.00075 0.00105
K10 0.00598 0.00001 -0.00030
K11 0.00076 0.00008 -0.00061
K12 0.00030 0.00002 0.00054
V1 0.00645 -0.00205 0.02195
V2 0.00087 -0.00125 -0.02459
V3 -0.00703 0.00100 -0.00339
Nb1 0.05356 -0.01142 -0.00686
Nb2 -0.01215 0.00132 0.00459
Nb3 -0.00178 0.00004 0.00490
Sb1 0.09610 -0.06235 0.00092
Sb2 0.00353 -0.00069 0.01877
Sb3 -0.00355 0.00002 0.00209
Ta1 -0.00071 -0.00009 -0.00030
Ta2 -0.06829 -0.02247 -0.00112
Ta3 0.00181 -0.00040 -0.02276

O2 moved by 0.00000 0.00000 -0.01500
O1 0.01314 -0.01223 -0.00872
O2 0.00045 -0.00361 0.09657
O3 -0.00001 -0.00055 0.01138
O4 0.01061 -0.01111 -0.01432
O5 0.00006 -0.00074 -0.00214
O6 0.00018 0.00080 -0.00165
O7 0.00076 0.00003 -0.01124
O8 0.00177 -0.00181 -0.00265
O9 0.00178 0.00185 -0.00261
O10 0.00040 0.00000 -0.00623
O11 0.00168 -0.00049 -0.00295
O12 0.00080 -0.00001 -0.00186
O13 0.00035 -0.00006 0.00606
O14 0.00088 -0.00082 0.00216
O15 0.00093 0.00056 0.00666
O16 -0.01382 0.01310 -0.00816
O17 -0.00094 -0.00052 -0.00225
O18 -0.00023 0.00080 -0.00067
O19 0.00027 0.00021 -0.01036
O20 0.00051 -0.00049 -0.00292
O21 0.00053 0.00046 -0.00283
O22 0.00005 0.00001 -0.00670
O23 -0.00273 0.00193 -0.00316
O24 -0.00164 -0.00123 -0.00201
O25 -0.01307 0.01254 -0.01520
O26 0.00171 -0.00154 0.00423
O27 0.00154 0.00158 0.00682
O28 -0.00042 0.00009 0.00867
O29 0.00289 -0.00305 -0.00134
O30 0.00180 0.00226 -0.00049
O31 0.00013 0.00001 -0.00382
O32 0.00129 -0.00145 -0.00256
O33 0.00134 0.00148 -0.00253
O34 -0.00028 0.00025 -0.01323
O35 0.00192 -0.00160 -0.00347
O36 0.00171 0.00142 -0.00295
K1 0.00010 -0.00099 -0.00409
K2 -0.00028 0.00006 -0.00127
K3 -0.00006 0.00002 0.00070
K4 0.00010 0.00001 0.00176
K5 0.00012 0.00083 -0.00419
K6 0.00136 0.00264 -0.00614
K7 -0.00031 -0.00001 0.00097
K8 -0.00011 -0.00001 0.00206
K9 0.00003 0.00000 -0.00114
K10 -0.00076 -0.00107 -0.00443
K11 -0.00002 0.00000 0.00116
K12 -0.00021 0.00000 0.00189
V1 -0.00078 -0.00019 0.01559
V2 0.00057 0.00037 0.01109
V3 -0.00174 0.00042 -0.00109
Nb1 -0.00209 0.00024 -0.04057
Nb2 -0.00024 -0.00008 0.00355
Nb3 -0.00286 0.00003 0.01684
Sb1 -0.00182 0.00032 -0.03746
Sb2 -0.00318 -0.00023 0.01151
Sb3 -0.00191 0.00001 0.00933
Ta1 -0.00214 -0.00004 0.01348
Ta2 -0.00171 0.00000 -0.01400
Ta3 0.00166 -0.00039 0.02086

O2 moved by 0.00000 0.00000 0.01500
O1 -0.01291 0.01240 0.00729
O2 0.00022 0.00313 -0.09628
O3 0.00029 0.00033 -0.01109
O4 -0.01010 0.01082 0.01485
O5 0.00089 -0.00163 0.00239
O6 0.00083 0.00162 0.00190
O7 -0.00099 -0.00003 0.00769
O8 0.00234 -0.00226 0.00142
O9 0.00230 0.00227 0.00138
O10 -0.00019 0.00000 0.00702
O11 -0.00220 0.00135 0.00213
O12 -0.00128 -0.00093 0.00104
O13 0.00019 0.00005 -0.00532
O14 -0.00015 0.00021 -0.00252
O15 -0.00010 -0.00002 -0.00701
O16 0.01420 -0.01291 0.01250
O17 0.00251 -0.00200 0.00237
O18 0.00181 0.00174 0.00081
O19 -0.00012 -0.00021 0.00541
O20 0.00020 -0.00020 0.00154
O21 0.00022 0.00019 0.00145
O22 0.00026 -0.00002 0.00387
O23 0.00340 -0.00209 0.00245
O24 0.00227 0.00137 0.00128
O25 0.01378 -0.01288 0.01747
O26 0.00197 -0.00181 -0.00397
O27 0.00207 0.00186 -0.00657
O28 0.00030 -0.00011 -0.00487
O29 -0.00219 0.00066 0.00177
O30 -0.00108 0.00013 0.00096
O31 -0.00013 -0.00001 0.00396
O32 0.00112 -0.00133 0.00178
O33 0.00107 0.00128 0.00172
O34 0.00056 -0.00025 0.00756
O35 0.00082 -0.00063 0.00310
O36 0.00103 0.00087 0.00259
K1 -0.00015 0.00118 0.00421
K2 0.00007 -0.00006 0.00155
K3 -0.00024 -0.00001 -0.00152
K4 -0.00009 -0.00001 -0.00110
K5 -0.00030 -0.00104 0.00446
K6 -0.00122 -0.00237 0.00623
K7 0.00015 0.00002 -0.00180
K8 -0.00002 0.00001 -0.00128
K9 -0.00022 -0.00001 0.00132
K10 0.00020 0.00088 0.00477
K11 -0.00040 0.00000 -0.00178
K12 -0.00007 0.00000 -0.00140
V1 -0.00085 0.00016 -0.01680
V2 -0.00333 -0.00040 -0.01177
V3 0.00139 -0.00042 -0.00095
Nb1 -0.00108 -0.00051 0.03804
Nb2 -0.00248 0.00017 -0.00027
Nb3 -0.00223 0.00004 -0.00907
Sb1 -0.00318 0.00088 0.03394
Sb2 0.00095 0.00025 -0.01029
Sb3 -0.00215 -0.00001 -0.00501
Ta1 -0.00270 -0.00003 -0.00763
Ta2 -0.00116 -0.00002 0.01206
Ta3 -0.00404 0.00033 -0.01803

O4 moved by -0.01424 0.00472 0.00000
O1 -0.00137 0.00043 0.00155
O2 -0.00697 0.00948 0.01358
O3 -0.00041 -0.00456 0.00654
O4 0.09901 -0.02851 0.04625
O5 -0.00862 0.01023 -0.02681
O6 -0.00291 -0.00933 -0.01381
O7 0.00325 -0.00019 -0.01534
O8 0.00096 -0.00127 -0.00067
O9 0.00096 0.00130 -0.00065
O10 -0.00018 0.00000 -0.00105
O11 -0.00116 0.00107 -0.00089
O12 -0.00106 -0.00104 -0.00087
O13 -0.00163 0.00046 -0.00593
O14 -0.00675 0.00383 -0.00055
O15 -0.00668 -0.00307 -0.00055
O16 -0.00283 0.00037 0.00353
O17 -0.00303 0.00045 0.00076
O18 -0.00293 -0.00010 0.00079
O19 -0.00186 0.00029 -0.00418
O20 0.00202 -0.00162 -0.00093
O21 0.00203 0.00160 -0.00102
O22 0.00021 0.00001 -0.00322
O23 0.00095 -0.00056 -0.00111
O24 0.00091 0.00052 -0.00110
O25 0.00162 -0.00019 -0.00073
O26 -0.00835 0.01127 -0.01716
O27 -0.00166 -0.00608 -0.00932
O28 -0.00308 0.00032 0.00212
O29 -0.00729 0.01070 0.01340
O30 -0.00054 -0.00425 0.00741
O31 -0.00194 0.00027 0.00631
O32 0.00064 -0.00088 -0.00113
O33 0.00059 0.00083 -0.00118
O34 0.00050 -0.00002 -0.00656
O35 0.00175 -0.00138 -0.00053
O36 0.00172 0.00139 -0.00054
K1 -0.00166 -0.00022 0.00042
K2 -0.01052 0.00053 -0.00097
K3 -0.00001 0.00006 -0.00147
K4 -0.00004 0.00000 0.00065
K5 0.00061 0.00014 -0.00042
K6 -0.00622 0.00195 -0.00115
K7 -0.00181 -0.00020 -0.00013
K8 -0.00019 0.00000 0.00078
K9 0.00061 0.00015 0.00127
K10 0.00295 0.00059 -0.00114
K11 0.00148 0.00013 0.00083
K12 0.00004 0.00000 0.00057
V1 -0.04002 0.01135 -0.01648
V2 0.00804 -0.00103 -0.00100
V3 0.00841 -0.00366 -0.00651
Nb1 0.01358 -0.00380 -0.00400
Nb2 -0.00099 0.00002 0.00690
Nb3 -0.00399 0.00013 0.01153
Sb1 -0.02726 0.00633 0.00901
Sb2 -0.00050 -0.00001 0.00046
Sb3 -0.00264 -0.00007 -0.00027
Ta1 -0.00014 0.00000 0.00580
Ta2 0.01696 -0.00418 0.00391
Ta3 -0.00250 0.00000 0.00498

O4 moved by 0.01424 -0.00472 0.00000
O1 0.00177 -0.00041 -0.00282
O2 0.00713 -0.00919 -0.01298
O3 0.00075 0.00439 -0.00621
O4 -0.10003 0.02847 -0.04404
O5 0.00961 -0.01250 0.02658
O6 0.00406 0.01169 0.01406
O7 -0.00348 0.00017 0.01206
O8 0.00315 -0.00280 -0.00056
O9 0.00312 0.00282 -0.00058
O10 0.00040 0.00000 0.00186
O11 0.00064 -0.00020 0.00008
O12 0.00057 0.00009 0.00008
O13 0.00215 -0.00047 0.00680
O14 0.00735 -0.00430 0.00022
O15 0.00728 0.00353 0.00021
O16 0.00344 -0.00037 0.00060
O17 0.00461 -0.00295 -0.00069
O18 0.00451 0.00262 -0.00070
O19 0.00203 -0.00029 -0.00084
O20 -0.00134 0.00094 -0.00043
O21 -0.00131 -0.00096 -0.00035
O22 0.00009 -0.00001 0.00043
O23 -0.00034 0.00044 0.00039
O24 -0.00030 -0.00040 0.00037
O25 -0.00126 0.00019 0.00261
O26 0.01216 -0.01485 0.01772
O27 0.00527 0.00954 0.00958
O28 0.00290 -0.00033 0.00152
O29 0.00790 -0.01308 -0.01311
O30 0.00108 0.00653 -0.00690
O31 0.00193 -0.00028 -0.00619
O32 0.00180 -0.00192 0.00035
O33 0.00184 0.00196 0.00038
O34 -0.00023 0.00002 0.00094
O35 0.00103 -0.00089 0.00018
O36 0.00104 0.00093 0.00018
K1 0.00138 0.00023 -0.00057
K2 0.01158 -0.00048 0.00132
K3 -0.00027 -0.00005 0.00066
K4 0.00006 0.00000 0.00000
K5 -0.00059 -0.00014 0.00040
K6 0.00610 -0.00188 0.00163
K7 0.00165 0.00020 -0.00070
K8 0.00007 0.00000 0.00000
K9 -0.00077 -0.00016 -0.00113
K10 -0.00367 -0.00059 0.00175
K11 -0.00192 -0.00013 -0.00145
K12 -0.00032 0.00000 -0.00009
V1 0.03871 -0.01135 0.01475
V2 -0.01089 0.00101 0.00054
V3 -0.00862 0.00367 0.00462
Nb1 -0.01696 0.00380 0.00145
Nb2 -0.00166 0.00006 -0.00373
Nb3 -0.00111 -0.00006 -0.00390
Sb1 0.02336 -0.00635 -0.01369
Sb2 -0.00177 0.00002 0.00060
Sb3 -0.00139 0.00008 0.00458
Ta1 -0.00473 -0.00006 0.00008
Ta2 -0.01961 0.00418 -0.00591
Ta3 0.00014 -0.00008 -0.00206

O4 moved by 0.00000 0.00000 -0.01500
O1 0.00357 0.00000 -0.01283
O2 0.02995 -0.02684 -0.01440
O3 0.02997 0.02682 -0.01441
O4 0.05015 0.00000 0.41050
O5 -0.03144 0.03443 -0.01310
O6 -0.03142 -0.03442 -0.01310
O7 0.01591 0.00000 -0.06958
O8 0.00057 -0.00096 -0.00449
O9 0.00055 0.00099 -0.00449
O10 -0.00067 0.00000 -0.01483
O11 -0.00065 0.00077 -0.00618
O12 -0.00064 -0.00081 -0.00617
O13 -0.00343 0.00000 -0.01850
O14 -0.00028 -0.00020 0.00334
O15 -0.00028 0.00020 0.00334
O16 -0.00074 0.00000 0.04726
O17 -0.00090 -0.00147 0.00545
O18 -0.00090 0.00147 0.00545
O19 -0.00699 0.00000 -0.00616
O20 0.00504 -0.00416 -0.00707
O21 0.00506 0.00414 -0.00707
O22 0.00085 0.00000 -0.01842
O23 0.00073 -0.00054 -0.00628
O24 0.00072 0.00054 -0.00628
O25 0.00044 0.00000 -0.02505
O26 -0.02828 0.02670 -0.01720
O27 -0.02830 -0.02668 -0.01720
O28 0.00093 -0.00001 0.04407
O29 0.02029 -0.02142 -0.00537
O30 0.02031 0.02143 -0.00536
O31 0.00111 0.00000 -0.00019
O32 -0.00303 0.00233 -0.00646
O33 -0.00303 -0.00234 -0.00647
O34 0.00057 0.00000 -0.03203
O35 0.00145 -0.00107 -0.00650
O36 0.00144 0.00109 -0.00650
K1 -0.00003 0.00000 0.00600
K2 0.00323 0.00000 -0.01027
K3 -0.00276 0.00000 -0.00051
K4 -0.00028 0.00000 0.00428
K5 -0.00128 0.00000 0.00421
K6 -0.00372 0.00000 -0.01849
K7 -0.00247 0.00000 0.00280
K8 -0.00041 0.00000 0.00474
K9 0.00108 0.00000 0.00444
K10 -0.00054 0.00000 -0.01234
K11 0.00478 0.00000 0.00280
K12 0.00047 0.00000 0.00425
V1 -0.04486 -0.00001 -0.10594
V2 0.02099 -0.00001 -0.02931
V3 -0.01573 -0.00001 -0.02941
Nb1 -0.03657 0.00004 -0.02854
Nb2 -0.00148 0.00004 0.02969
Nb3 -0.00292 0.00004 0.05667
Sb1 0.00148 0.00000 -0.10635
Sb2 -0.00080 0.00000 0.02214
Sb3 -0.00652 0.00000 0.01553
Ta1 0.00541 -0.00003 0.02100
Ta2 0.03601 -0.00004 -0.02183
Ta3 -0.00169 -0.00004 0.03670

O4 moved by 0.00000 0.00000 0.01500
O1 -0.00314 0.00000 0.01144
O2 -0.02991 0.02718 0.01476
O3 -0.02990 -0.02720 0.01475
O4 -0.04508 0.00000 -0.41425
O5 0.03158 -0.03577 0.01359
O6 0.03160 0.03578 0.01359
O7 -0.01579 0.00000 0.06476
O8 0.00350 -0.00308 0.00325
O9 0.00348 0.00310 0.00325
O10 0.00088 0.00000 0.01552
O11 0.00014 0.00011 0.00532
O12 0.00015 -0.00015 0.00533
O13 0.00392 0.00000 0.01919
O14 0.00086 -0.00027 -0.00372
O15 0.00086 0.00026 -0.00372
O16 0.00128 0.00000 -0.04272
O17 0.00234 -0.00095 -0.00525
O18 0.00234 0.00096 -0.00525
O19 0.00705 0.00000 0.00116
O20 -0.00425 0.00340 0.00566
O21 -0.00423 -0.00342 0.00566
O22 -0.00055 -0.00001 0.01548
O23 -0.00010 0.00041 0.00551
O24 -0.00011 -0.00041 0.00551
O25 -0.00007 0.00000 0.02668
O26 0.03236 -0.03050 0.01760
O27 0.03235 0.03052 0.01760
O28 -0.00113 -0.00001 -0.04036
O29 -0.01955 0.01899 0.00591
O30 -0.01953 -0.01898 0.00592
O31 -0.00119 0.00000 0.00055
O32 0.00538 -0.00506 0.00562
O33 0.00538 0.00505 0.00561
O34 -0.00029 0.00000 0.02606
O35 0.00132 -0.00119 0.00610
O36 0.00131 0.00121 0.00610
K1 -0.00025 0.00000 -0.00610
K2 -0.00336 0.00000 0.01058
K3 0.00244 0.00000 -0.00034
K4 0.00028 0.00000 -0.00359
K5 0.00129 0.00000 -0.00419
K6 0.00348 0.00000 0.01885
K7 0.00225 0.00000 -0.00363
K8 0.00028 0.00000 -0.00392
K9 -0.00125 0.00000 -0.00425
K10 0.00005 0.00000 0.01287
K11 -0.00512 0.00000 -0.00338
K12 -0.00074 0.00000 -0.00374
V1 0.03974 -0.00001 0.08916
V2 -0.02323 -0.00001 0.02842
V3 0.01578 -0.00001 0.02716
Nb1 0.03306 0.00004 0.02589
Nb2 -0.00119 0.00004 -0.02628
Nb3 -0.00223 0.00004 -0.04833
Sb1 -0.00607 0.00000 0.12319
Sb2 -0.00146 0.00000 -0.02089
Sb3 0.00241 0.00000 -0.01124
Ta1 -0.01013 -0.00003 -0.01501
Ta2 -0.03862 -0.00004 0.02002
Ta3 -0.00067 -0.00004 -0.03348

O5 moved by 0.00000 -0.01500 0.00000
O1 -0.00003 -0.00006 -0.00287
O2 -0.00454 0.00472 0.00059
O3 -0.00320 -0.00357 0.00055
O4 0.01155 -0.00119 0.03565
O5 -0.19024 0.33901 -0.00091
O6 -0.01779 -0.08388 -0.00064
O7 0.01028 -0.00059 -0.04271
O8 0.00387 -0.00367 0.00096
O9 0.00315 0.00298 0.00020
O10 -0.00033 0.00001 0.00223
O11 0.00018 0.00007 -0.00054
O12 0.00016 -0.00013 -0.00050
O13 0.00096 -0.00011 0.00019
O14 0.00293 -0.00263 -0.00156
O15 0.00187 0.00161 -0.00085
O16 0.01020 -0.01093 -0.02154
O17 0.00878 -0.02080 -0.00028
O18 0.00828 0.00018 0.00004
O19 0.00991 -0.01088 0.02050
O20 0.00267 -0.00333 -0.00176
O21 0.00239 0.00240 -0.00144
O22 0.00093 -0.00015 -0.00187
O23 0.00061 -0.00030 -0.00057
O24 0.00060 0.00029 -0.00056
O25 -0.00015 0.00007 0.00061
O26 0.00393 -0.00458 0.00134
O27 0.00417 0.00424 0.00132
O28 0.00157 -0.00048 0.00213
O29 0.02042 -0.02030 -0.00007
O30 -0.00765 0.00044 0.00011
O31 0.00163 -0.00051 0.00004
O32 -0.00428 0.00412 -0.00062
O33 -0.00275 -0.00257 -0.00034
O34 -0.00021 0.00013 -0.00674
O35 0.00077 -0.00065 -0.00038
O36 0.00076 0.00066 -0.00038
K1 0.00003 0.00001 -0.00006
K2 -0.00293 -0.00035 0.00079
K3 -0.00301 -0.00038 -0.00118
K4 -0.00039 -0.00005 0.00039
K5 0.00012 0.00000 0.00015
K6 -0.00006 0.00046 -0.00231
K7 0.00007 0.00068 0.00152
K8 0.00007 0.00002 0.00054
K9 -0.00036 -0.00002 0.00010
K10 -0.00141 -0.00651 0.00467
K11 -0.00132 -0.00658 -0.00485
K12 0.00009 0.00003 0.00018
V1 0.18181 -0.24780 0.00414
V2 -0.02978 0.05616 0.00067
V3 -0.00959 0.01404 -0.00112
Nb1 0.00024 0.00011 0.01362
Nb2 -0.00225 0.00006 0.00215
Nb3 0.00075 -0.00044 0.02532
Sb1 0.00004 0.00015 -0.01783
Sb2 -0.00087 -0.00003 0.00097
Sb3 -0.00614 0.00072 0.00135
Ta1 0.00100 -0.00053 -0.01178
Ta2 -0.00668 0.00062 -0.00012
Ta3 -0.00081 -0.00001 0.00334

O5 moved by 0.00000 0.01500 0.00000
O1 0.00043 0.00006 0.00157
O2 0.00488 -0.00469 -0.00030
O3 0.00357 0.00349 -0.00027
O4 -0.01149 0.00155 -0.03454
O5 0.17589 -0.32550 0.00108
O6 0.01870 0.08508 0.00089
O7 -0.01070 0.00098 0.03902
O8 0.00023 -0.00037 -0.00219
O9 0.00093 0.00112 -0.00143
O10 0.00055 -0.00001 -0.00145
O11 -0.00070 0.00081 -0.00027
O12 -0.00066 -0.00083 -0.00030
O13 -0.00044 0.00011 0.00065
O14 -0.00233 0.00218 0.00120
O15 -0.00127 -0.00115 0.00048
O16 -0.00976 0.01092 0.02612
O17 -0.00747 0.01874 0.00039
O18 -0.00671 0.00212 0.00008
O19 -0.00986 0.01087 -0.02588
O20 -0.00200 0.00267 0.00041
O21 -0.00167 -0.00176 0.00006
O22 -0.00063 0.00014 -0.00094
O23 0.00000 0.00018 -0.00015
O24 0.00001 -0.00017 -0.00017
O25 0.00051 -0.00007 0.00130
O26 -0.00027 0.00123 -0.00109
O27 -0.00053 -0.00084 -0.00106
O28 -0.00170 0.00046 0.00159
O29 -0.01947 0.01766 0.00052
O30 0.00792 0.00179 0.00035
O31 -0.00163 0.00050 0.00006
O32 0.00672 -0.00695 -0.00016
O33 0.00518 0.00537 -0.00046
O34 0.00048 -0.00012 0.00105
O35 0.00201 -0.00162 0.00002
O36 0.00200 0.00165 0.00002
K1 -0.00031 -0.00001 -0.00009
K2 0.00275 0.00036 -0.00049
K3 0.00273 0.00039 0.00038
K4 0.00041 0.00005 0.00026
K5 -0.00011 -0.00001 -0.00016
K6 0.00011 -0.00019 0.00304
K7 -0.00006 -0.00042 -0.00263
K8 -0.00020 -0.00002 0.00024
K9 0.00020 0.00002 0.00005
K10 0.00083 0.00640 -0.00385
K11 0.00070 0.00647 0.00401
K12 -0.00037 -0.00002 0.00030
V1 -0.16726 0.23181 -0.00542
V2 0.02711 -0.05596 -0.00122
V3 0.00941 -0.01383 -0.00085
Nb1 -0.00366 -0.00003 -0.01622
Nb2 -0.00040 0.00002 0.00105
Nb3 -0.00582 0.00050 -0.01769
Sb1 -0.00397 -0.00013 0.01437
Sb2 -0.00140 0.00004 0.00013
Sb3 0.00209 -0.00073 0.00299
Ta1 -0.00588 0.00048 0.01775
Ta2 0.00394 -0.00070 -0.00183
Ta3 -0.00155 -0.00007 -0.00038

O5 moved by -0.01424 0.00472 0.00000
O1 0.00052 0.00007 0.00241
O2 0.00668 -0.00490 -0.00039
O3 0.00556 0.00367 -0.00030
O4 -0.00992 0.00897 -0.04029
O5 0.29415 -0.26922 0.00212
O6 0.04836 0.04506 0.00102
O7 -0.00975 0.00871 0.04563
O8 -0.00089 -0.00054 -0.00320
O9 0.00001 0.00105 -0.00202
O10 0.00076 -0.00002 -0.00215
O11 -0.00091 0.00097 -0.00024
O12 -0.00086 -0.00098 -0.00027
O13 -0.00081 0.00016 0.00036
O14 -0.00397 0.00253 0.00214
O15 -0.00265 -0.00165 0.00105
O16 -0.00804 0.01436 0.03259
O17 -0.01215 0.02498 0.00047
O18 -0.02520 0.00943 0.00005
O19 -0.00793 0.01428 -0.03200
O20 -0.00307 0.00245 0.00161
O21 -0.00228 -0.00151 0.00079
O22 -0.00100 0.00019 -0.00079
O23 -0.00007 0.00022 -0.00010
O24 -0.00005 -0.00021 -0.00013
O25 0.00076 -0.00010 0.00126
O26 -0.00181 0.00159 -0.00240
O27 -0.00140 -0.00102 -0.00187
O28 -0.00430 0.00029 -0.00044
O29 -0.01603 0.01248 0.00053
O30 -0.01965 -0.00573 0.00046
O31 -0.00433 0.00029 0.00192
O32 0.00919 -0.00768 -0.00026
O33 0.00750 0.00589 -0.00048
O34 0.00064 -0.00007 0.00192
O35 0.00226 -0.00180 0.00007
O36 0.00225 0.00183 0.00008
K1 -0.00046 -0.00003 0.00008
K2 0.00444 0.00014 -0.00067
K3 0.00434 0.00018 0.00058
K4 0.00062 0.00006 0.00022
K5 -0.00014 -0.00001 -0.00037
K6 -0.00611 -0.00411 -0.00309
K7 -0.00600 -0.00409 0.00317
K8 -0.00031 -0.00003 0.00002
K9 0.00037 0.00004 0.00007
K10 -0.00368 0.00226 -0.00083
K11 -0.00377 0.00225 0.00096
K12 -0.00047 -0.00003 0.00046
V1 -0.25153 0.21856 -0.00628
V2 0.01681 -0.07761 -0.00138
V3 0.02219 -0.00137 -0.00080
Nb1 -0.00509 0.00016 -0.02061
Nb2 -0.00004 0.00000 0.00105
Nb3 -0.00860 0.00069 -0.02239
Sb1 -0.00652 0.00036 0.01781
Sb2 -0.00144 0.00004 -0.00002
Sb3 0.00549 -0.00104 0.00217
Ta1 -0.00823 0.00077 0.02223
Ta2 0.00838 -0.00117 -0.00073
Ta3 -0.00181 -0.00006 -0.00083

O5 moved by 0.01424 -0.00472 0.00000
O1 -0.00012 -0.00006 -0.00369
O2 -0.00630 0.00492 0.00067
O3 -0.00515 -0.00375 0.00057
O4 0.00993 -0.00887 0.04160
O5 -0.30511 0.28749 -0.00199
O6 -0.04864 -0.04273 -0.00078
O7 0.00932 -0.00860 -0.04949
O8 0.00497 -0.00349 0.00195
O9 0.00405 0.00305 0.00078
O10 -0.00053 0.00002 0.00290
O11 0.00038 -0.00009 -0.00057
O12 0.00036 0.00002 -0.00053
O13 0.00132 -0.00016 0.00048
O14 0.00454 -0.00297 -0.00248
O15 0.00324 0.00210 -0.00140
O16 0.00859 -0.01418 -0.02776
O17 0.01320 -0.02676 -0.00036
O18 0.02575 -0.00700 0.00007
O19 0.00809 -0.01411 0.02639
O20 0.00373 -0.00313 -0.00296
O21 0.00300 0.00216 -0.00214
O22 0.00129 -0.00020 -0.00201
O23 0.00068 -0.00034 -0.00063
O24 0.00066 0.00033 -0.00060
O25 -0.00040 0.00010 0.00065
O26 0.00545 -0.00496 0.00263
O27 0.00503 0.00443 0.00211
O28 0.00411 -0.00031 0.00414
O29 0.01664 -0.01484 -0.00008
O30 0.02040 0.00806 0.00000
O31 0.00427 -0.00030 -0.00180
O32 -0.00670 0.00485 -0.00052
O33 -0.00503 -0.00308 -0.00031
O34 -0.00037 0.00007 -0.00758
O35 0.00053 -0.00047 -0.00043
O36 0.00051 0.00049 -0.00043
K1 0.00018 0.00003 -0.00022
K2 -0.00460 -0.00014 0.00095
K3 -0.00459 -0.00017 -0.00136
K4 -0.00060 -0.00006 0.00043
K5 0.00015 0.00001 0.00035
K6 0.00597 0.00428 0.00367
K7 0.00585 0.00425 -0.00414
K8 0.00018 0.00003 0.00075
K9 -0.00053 -0.00004 0.00008
K10 0.00310 -0.00235 0.00156
K11 0.00315 -0.00234 -0.00171
K12 0.00018 0.00003 0.00002
V1 0.26583 -0.24061 0.00504
V2 -0.02036 0.07767 0.00083
V3 -0.02206 0.00147 -0.00117
Nb1 0.00161 -0.00008 0.01790
Nb2 -0.00261 0.00007 0.00215
Nb3 0.00349 -0.00063 0.02998
Sb1 0.00258 -0.00036 -0.02125
Sb2 -0.00083 -0.00003 0.00111
Sb3 -0.00946 0.00103 0.00215
Ta1 0.00329 -0.00082 -0.01616
Ta2 -0.01103 0.00108 -0.00120
Ta3 -0.00055 -0.00001 0.00377

O5 moved by 0.00000 0.00000 -0.01500
O1 0.00045 -0.00008 -0.00509
O2 0.00052 -0.00026 -0.00212
O3 0.00073 0.00043 -0.00163
O4 -0.02108 0.02008 -0.01287
O5 0.00312 -0.00344 0.11825
O6 0.00126 0.00214 0.00826
O7 0.02048 -0.02003 -0.01995
O8 0.00023 -0.00107 -0.00201
O9 0.00109 0.00154 -0.00118
O10 -0.00016 0.00011 -0.00350
O11 -0.00021 0.00039 -0.00193
O12 -0.00020 -0.00044 -0.00184
O13 0.00029 -0.00004 -0.00444
O14 0.00229 -0.00136 -0.00188
O15 0.00139 0.00082 -0.00097
O16 0.01138 -0.00984 -0.00575
O17 0.00061 -0.00090 0.00214
O18 0.00068 0.00116 0.00401
O19 -0.01114 0.01011 -0.00922
O20 0.00344 -0.00250 -0.00300
O21 0.00182 0.00111 -0.00144
O22 0.00035 -0.00009 -0.00566
O23 0.00051 -0.00024 -0.00177
O24 0.00047 0.00020 -0.00170
O25 0.00006 -0.00001 -0.00353
O26 -0.00013 -0.00059 -0.00225
O27 0.00064 0.00108 -0.00112
O28 0.00060 -0.00005 0.00612
O29 -0.00042 -0.00040 0.00260
O30 0.00017 0.00100 0.00411
O31 -0.00089 0.00000 0.00543
O32 0.00021 -0.00049 -0.00171
O33 0.00066 0.00100 -0.00172
O34 0.00023 -0.00004 -0.00893
O35 0.00120 -0.00097 -0.00173
O36 0.00122 0.00102 -0.00170
K1 0.00000 0.00000 0.00109
K2 0.00055 0.00004 -0.00080
K3 -0.00061 -0.00007 -0.00163
K4 -0.00005 -0.00003 0.00127
K5 -0.00004 0.00000 0.00112
K6 -0.00328 -0.00345 -0.00675
K7 0.00328 0.00365 -0.00784
K8 -0.00016 0.00002 0.00150
K9 -0.00017 0.00000 0.00106
K10 0.00159 0.00312 -0.00448
K11 -0.00245 -0.00342 -0.00569
K12 0.00001 0.00001 0.00129
V1 -0.00294 0.00105 -0.05883
V2 -0.00161 -0.00026 -0.02405
V3 0.00060 -0.00032 -0.00992
Nb1 -0.00456 0.00039 0.00740
Nb2 -0.00166 0.00008 0.00842
Nb3 -0.00352 -0.00025 0.01883
Sb1 -0.00081 0.00008 0.00936
Sb2 -0.00096 -0.00001 0.00631
Sb3 -0.00300 0.00046 0.00231
Ta1 0.00024 -0.00043 0.01001
Ta2 -0.00115 0.00004 0.00060
Ta3 -0.00118 -0.00003 0.00909

O5 moved by 0.00000 0.00000 0.01500
O1 -0.00005 0.00009 0.00377
O2 -0.00015 0.00029 0.00241
O3 -0.00036 -0.00051 0.00191
O4 0.02173 -0.02049 0.01383
O5 -0.00051 -0.00147 -0.11796
O6 -0.00012 0.00061 -0.00800
O7 -0.02030 0.01960 0.01634
O8 0.00385 -0.00299 0.00076
O9 0.00298 0.00257 -0.00005
O10 0.00039 -0.00011 0.00428
O11 -0.00031 0.00049 0.00112
O12 -0.00029 -0.00052 0.00104
O13 0.00022 0.00004 0.00526
O14 -0.00172 0.00090 0.00154
O15 -0.00079 -0.00035 0.00060
O16 -0.01106 0.01013 0.01015
O17 0.00096 -0.00162 -0.00204
O18 0.00094 0.00135 -0.00389
O19 0.01104 -0.00982 0.00406
O20 -0.00272 0.00179 0.00161
O21 -0.00109 -0.00047 0.00008
O22 -0.00006 0.00009 0.00283
O23 0.00010 0.00012 0.00104
O24 0.00014 -0.00008 0.00097
O25 0.00030 0.00001 0.00543
O26 0.00381 -0.00277 0.00251
O27 0.00299 0.00231 0.00135
O28 -0.00076 0.00003 -0.00250
O29 0.00093 -0.00181 -0.00216
O30 0.00037 0.00134 -0.00365
O31 0.00087 0.00000 -0.00522
O32 0.00223 -0.00232 0.00095
O33 0.00178 0.00179 0.00091
O34 0.00004 0.00003 0.00325
O35 0.00158 -0.00129 0.00137
O36 0.00154 0.00129 0.00134
K1 -0.00028 0.00001 -0.00123
K2 -0.00073 -0.00003 0.00113
K3 0.00033 0.00007 0.00080
K4 0.00007 0.00003 -0.00062
K5 0.00006 -0.00001 -0.00113
K6 0.00340 0.00377 0.00751
K7 -0.00318 -0.00334 0.00669
K8 0.00003 -0.00002 -0.00071
K9 0.00000 0.00000 -0.00090
K10 -0.00224 -0.00334 0.00533
K11 0.00175 0.00319 0.00481
K12 -0.00029 -0.00001 -0.00081
V1 -0.00065 0.00132 0.05745
V2 -0.00117 0.00013 0.02349
V3 -0.00082 0.00029 0.00794
Nb1 0.00114 -0.00033 -0.01003
Nb2 -0.00100 0.00000 -0.00520
Nb3 -0.00160 0.00032 -0.01114
Sb1 -0.00313 -0.00010 -0.01281
Sb2 -0.00131 0.00002 -0.00520
Sb3 -0.00104 -0.00044 0.00198
Ta1 -0.00510 0.00035 -0.00404
Ta2 -0.00154 -0.00012 -0.00249
Ta3 -0.00118 -0.00004 -0.00612

O7 moved by -0.01424 0.00472 0.00000
O1 -0.00010 0.00001 0.00063
O2 -0.00063 0.00073 0.00098
O3 -0.00063 -0.00077 0.00099
O4 0.00345 -0.00018 0.01543
O5 -0.00859 0.00913 0.02605
O6 -0.00288 -0.00854 0.01328
O7 0.11011 -0.03230 -0.04701
O8 -0.00217 -0.00047 -0.00035
O9 -0.00283 0.00058 -0.00034
O10 -0.00132 0.00045 -0.00200
O11 -0.00113 0.00103 -0.00005
O12 -0.00104 -0.00102 -0.00004
O13 0.00027 0.00003 0.00172
O14 -0.00078 0.00054 -0.00020
O15 -0.00071 -0.00047 -0.00018
O16 -0.00125 0.00017 0.00346
O17 -0.00285 0.00043 -0.00049
O18 -0.00274 -0.00011 -0.00049
O19 -0.00233 0.00022 -0.00295
O20 -0.00653 0.00908 0.01608
O21 -0.00083 -0.00538 0.00839
O22 -0.00181 0.00047 0.00312
O23 0.00067 -0.00027 0.00031
O24 0.00071 0.00030 0.00025
O25 0.00038 0.00000 0.00231
O26 0.00383 -0.00341 0.00087
O27 0.00385 0.00348 0.00095
O28 -0.00173 0.00017 -0.00564
O29 -0.00875 0.01209 -0.01369
O30 -0.00144 -0.00515 -0.00744
O31 -0.00324 0.00035 0.00119
O32 -0.00575 0.00849 -0.01556
O33 0.00114 -0.00363 -0.00789
O34 -0.00078 0.00052 -0.00115
O35 0.00176 -0.00135 -0.00008
O36 0.00179 0.00139 -0.00001
K1 -0.00027 0.00000 -0.00047
K2 0.00003 0.00006 0.00128
K3 -0.00765 0.00052 0.00088
K4 0.00077 0.00015 -0.00078
K5 0.00015 0.00000 -0.00031
K6 -0.00172 -0.00018 0.00018
K7 -0.00560 0.00165 0.00056
K8 -0.00147 -0.00027 -0.00008
K9 -0.00009 0.00000 -0.00024
K10 0.00146 0.00009 -0.00068
K11 0.00195 0.00053 0.00050
K12 0.00044 0.00015 0.00068
V1 -0.04629 0.01320 0.01497
V2 0.00695 -0.00081 -0.00037
V3 0.00899 -0.00380 0.00445
Nb1 0.00080 0.00000 -0.00364
Nb2 -0.00054 -0.00005 -0.00258
Nb3 -0.03371 0.00788 -0.00345
Sb1 -0.00194 0.00012 -0.00818
Sb2 -0.00059 -0.00002 0.00079
Sb3 0.00939 -0.00249 -0.00061
Ta1 0.00933 -0.00337 0.00444
Ta2 -0.00262 -0.00011 0.00273
Ta3 -0.00285 0.00015 -0.00057

O7 moved by 0.01424 -0.00472 0.00000
O1 0.00051 -0.00001 -0.00192
O2 0.00098 -0.00068 -0.00067
O3 0.00100 0.00068 -0.00070
O4 -0.00328 0.00018 -0.01465
O5 0.00944 -0.01129 -0.02513
O6 0.00401 0.01088 -0.01296
O7 -0.11145 0.03224 0.04263
O8 0.00629 -0.00360 -0.00093
O9 0.00693 0.00355 -0.00092
O10 0.00155 -0.00044 0.00275
O11 0.00060 -0.00016 -0.00076
O12 0.00055 0.00006 -0.00076
O13 0.00024 -0.00003 -0.00085
O14 0.00140 -0.00103 -0.00015
O15 0.00133 0.00096 -0.00016
O16 0.00181 -0.00016 0.00081
O17 0.00445 -0.00296 0.00062
O18 0.00433 0.00265 0.00062
O19 0.00255 -0.00022 -0.00211
O20 0.00720 -0.00982 -0.01773
O21 0.00141 0.00594 -0.00975
O22 0.00209 -0.00048 -0.00594
O23 -0.00008 0.00017 -0.00103
O24 -0.00012 -0.00019 -0.00097
O25 -0.00002 0.00000 -0.00034
O26 -0.00018 0.00007 -0.00061
O27 -0.00023 -0.00008 -0.00069
O28 0.00160 -0.00018 0.00945
O29 0.00953 -0.01468 0.01443
O30 0.00202 0.00750 0.00791
O31 0.00321 -0.00036 -0.00114
O32 0.00817 -0.01120 0.01448
O33 0.00142 0.00648 0.00707
O34 0.00107 -0.00053 -0.00423
O35 0.00104 -0.00093 -0.00027
O36 0.00099 0.00093 -0.00034
K1 -0.00001 0.00001 0.00032
K2 -0.00023 -0.00006 -0.00098
K3 0.00841 -0.00048 -0.00170
K4 -0.00075 -0.00015 0.00144
K5 -0.00013 -0.00001 0.00029
K6 0.00158 0.00018 0.00024
K7 0.00547 -0.00159 -0.00137
K8 0.00135 0.00027 0.00086
K9 -0.00007 0.00000 0.00038
K10 -0.00185 -0.00008 0.00126
K11 -0.00278 -0.00053 -0.00109
K12 -0.00073 -0.00014 -0.00019
V1 0.04520 -0.01320 -0.01703
V2 -0.00978 0.00076 -0.00019
V3 -0.00934 0.00388 -0.00652
Nb1 -0.00424 0.00007 0.00107
Nb2 -0.00208 0.00013 0.00577
Nb3 0.02856 -0.00779 0.01217
Sb1 -0.00200 -0.00010 0.00467
Sb2 -0.00169 0.00003 0.00030
Sb3 -0.01333 0.00254 0.00505
Ta1 -0.01430 0.00323 0.00156
Ta2 -0.00009 0.00004 -0.00477
Ta3 0.00049 -0.00022 0.00337

O7 moved by 0.00000 0.00000 -0.01500
O1 0.00042 0.00000 -0.02308
O2 0.00392 -0.00316 -0.00930
O3 0.00393 0.00314 -0.00931
O4 -0.01421 0.00000 -0.06623
O5 0.03658 -0.04148 -0.01814
O6 0.03660 0.04149 -0.01814
O7 -0.04529 0.00000 0.35692
O8 -0.00038 0.00118 0.00644
O9 -0.00040 -0.00116 0.00644
O10 -0.00514 0.00000 -0.00706
O11 0.00069 -0.00048 -0.00715
O12 0.00071 0.00044 -0.00714
O13 0.00048 0.00000 -0.02895
O14 0.00152 -0.00096 -0.00614
O15 0.00152 0.00096 -0.00614
O16 0.00811 0.00000 -0.00864
O17 0.00215 -0.00050 0.00497
O18 0.00215 0.00051 0.00498
O19 0.00042 0.00000 0.04980
O20 0.03530 -0.03223 -0.01153
O21 0.03532 0.03221 -0.01153
O22 0.00572 0.00000 -0.02010
O23 0.00458 -0.00361 -0.00836
O24 0.00458 0.00361 -0.00836
O25 0.00024 0.00000 -0.02833
O26 -0.00325 0.00271 -0.00995
O27 -0.00327 -0.00269 -0.00995
O28 -0.00108 -0.00001 -0.00836
O29 -0.02338 0.02237 -0.00712
O30 -0.02336 -0.02236 -0.00711
O31 -0.00165 0.00000 0.04508
O32 -0.03824 0.03462 -0.01094
O33 -0.03824 -0.03462 -0.01095
O34 0.00062 0.00000 -0.08698
O35 -0.00257 0.00209 -0.00838
O36 -0.00258 -0.00206 -0.00837
K1 0.00022 0.00000 0.00604
K2 0.00300 0.00000 0.00119
K3 -0.00264 0.00000 -0.01353
K4 -0.00314 0.00000 0.00365
K5 0.00020 0.00000 0.00549
K6 0.00271 0.00000 0.00546
K7 0.00354 0.00000 -0.02351
K8 -0.00020 0.00000 0.00549
K9 -0.00061 0.00000 0.00545
K10 -0.00618 0.00000 0.00495
K11 -0.00136 0.00000 -0.01561
K12 0.00297 0.00000 0.00336
V1 0.03250 -0.00001 -0.05281
V2 -0.02686 -0.00001 -0.02856
V3 0.02170 -0.00001 -0.02608
Nb1 -0.00924 0.00004 0.02799
Nb2 -0.00822 0.00004 0.03602
Nb3 -0.00003 0.00004 -0.04892
Sb1 -0.00300 0.00000 0.05009
Sb2 0.00267 0.00000 0.02479
Sb3 -0.03465 0.00000 -0.02404
Ta1 0.04195 -0.00003 -0.03517
Ta2 0.00370 -0.00004 0.02829
Ta3 -0.00152 -0.00004 0.05706

O7 moved by 0.00000 0.00000 0.01500
O1 -0.00003 0.00000 0.02177
O2 -0.00365 0.00328 0.00963
O3 -0.00364 -0.00330 0.00962
O4 0.01467 0.00000 0.06810
O5 -0.03654 0.04025 0.01814
O6 -0.03652 -0.04024 0.01814
O7 0.04926 0.00000 -0.35991
O8 0.00444 -0.00521 -0.00757
O9 0.00442 0.00524 -0.00757
O10 0.00534 0.00000 0.00792
O11 -0.00121 0.00135 0.00635
O12 -0.00119 -0.00139 0.00636
O13 0.00005 0.00000 0.02977
O14 -0.00096 0.00051 0.00577
O15 -0.00096 -0.00051 0.00577
O16 -0.00764 0.00000 0.01283
O17 -0.00074 -0.00188 -0.00497
O18 -0.00073 0.00189 -0.00496
O19 -0.00029 0.00000 -0.05498
O20 -0.03415 0.03108 0.01039
O21 -0.03413 -0.03110 0.01039
O22 -0.00542 0.00000 0.01740
O23 -0.00391 0.00343 0.00762
O24 -0.00391 -0.00343 0.00762
O25 0.00013 0.00000 0.03021
O26 0.00703 -0.00617 0.01023
O27 0.00701 0.00619 0.01023
O28 0.00087 -0.00001 0.01172
O29 0.02403 -0.02471 0.00740
O30 0.02404 0.02472 0.00741
O31 0.00159 0.00000 -0.04485
O32 0.04023 -0.03696 0.01040
O33 0.04023 0.03696 0.01039
O34 -0.00029 0.00000 0.07989
O35 0.00530 -0.00431 0.00802
O36 0.00529 0.00433 0.00802
K1 -0.00050 0.00000 -0.00619
K2 -0.00321 0.00000 -0.00082
K3 0.00256 0.00000 0.01271
K4 0.00313 0.00000 -0.00303
K5 -0.00017 0.00000 -0.00551
K6 -0.00293 0.00000 -0.00500
K7 -0.00381 0.00000 0.02274
K8 0.00008 0.00000 -0.00475
K9 0.00044 0.00000 -0.00531
K10 0.00589 0.00000 -0.00437
K11 0.00073 0.00000 0.01505
K12 -0.00323 0.00000 -0.00291
V1 -0.03696 -0.00001 0.06701
V2 0.02468 -0.00001 0.02840
V3 -0.02152 -0.00001 0.02444
Nb1 0.00595 0.00004 -0.03052
Nb2 0.00549 0.00004 -0.03289
Nb3 -0.00537 0.00004 0.04094
Sb1 -0.00097 0.00000 -0.05385
Sb2 -0.00489 0.00000 -0.02375
Sb3 0.03057 0.00000 0.02796
Ta1 -0.04664 -0.00003 0.04087
Ta2 -0.00647 -0.00004 -0.03001
Ta3 -0.00085 -0.00004 -0.05391

O8 moved by 0.00000 -0.01500 0.00000
O1 -0.00026 0.00003 -0.00039
O2 0.00036 -0.00007 0.00038
O3 0.00037 0.00005 0.00035
O4 0.00092 -0.00001 0.00150
O5 0.00150 -0.00286 0.00108
O6 0.00127 0.00215 0.00064
O7 0.00150 -0.00013 0.00144
O8 -0.16220 0.25156 0.00354
O9 -0.02256 -0.09504 -0.00073
O10 0.00849 -0.00641 -0.02724
O11 -0.00396 0.00423 -0.00088
O12 -0.00366 -0.00387 -0.00065
O13 0.00026 -0.00018 0.00369
O14 -0.00072 0.00062 -0.00005
O15 -0.00074 -0.00063 -0.00008
O16 0.00075 0.00012 0.00606
O17 -0.00258 0.00287 0.00121
O18 -0.00189 -0.00207 0.00052
O19 0.00793 -0.00657 0.02918
O20 0.00816 -0.00873 -0.00082
O21 0.01632 0.01247 -0.00077
O22 0.01118 -0.00941 0.02505
O23 0.00362 -0.00335 0.00052
O24 0.00285 0.00246 0.00012
O25 0.00090 -0.00009 0.00046
O26 0.00238 -0.00216 0.00016
O27 0.00237 0.00219 0.00014
O28 -0.00187 -0.00006 -0.00199
O29 0.00281 -0.00406 -0.00078
O30 0.00238 0.00372 -0.00028
O31 0.01081 -0.00834 -0.02789
O32 0.03783 -0.04013 -0.00001
O33 0.01061 0.01210 -0.00015
O34 0.00189 -0.00021 -0.00642
O35 0.00315 -0.00356 -0.00197
O36 0.00284 0.00300 -0.00140
K1 -0.00049 -0.00002 0.00001
K2 0.00040 0.00003 0.00005
K3 0.00010 -0.00318 0.00097
K4 0.00027 -0.00331 -0.00114
K5 0.00030 0.00001 0.00004
K6 -0.00070 0.00000 0.00028
K7 -0.00251 -0.00007 -0.00135
K8 -0.00278 -0.00008 0.00119
K9 0.00000 0.00001 0.00002
K10 -0.00006 -0.00002 0.00002
K11 0.00063 -0.00251 -0.00238
K12 0.00161 -0.00170 0.00166
V1 -0.00350 0.00026 -0.00329
V2 0.00258 -0.00045 -0.01677
V3 0.00016 -0.00106 0.01433
Nb1 -0.00063 0.00006 -0.00361
Nb2 -0.00028 0.00001 -0.01533
Nb3 -0.02821 0.00176 0.00367
Sb1 -0.00292 0.00001 -0.00210
Sb2 0.00175 -0.00039 0.01317
Sb3 0.04736 -0.05041 0.00329
Ta1 0.05114 -0.03909 -0.00028
Ta2 -0.00073 -0.00008 -0.00042
Ta3 -0.00646 0.00063 0.00438

O8 moved by 0.00000 0.01500 0.00000
O1 0.00066 -0.00002 -0.00093
O2 -0.00003 0.00013 -0.00008
O3 -0.00002 -0.00015 -0.00007
O4 -0.00069 0.00000 -0.00062
O5 -0.00051 0.00044 -0.00083
O6 -0.00023 0.00029 -0.00039
O7 -0.00171 0.00012 -0.00496
O8 0.16703 -0.25591 -0.00482
O9 0.02641 0.09938 -0.00049
O10 -0.00826 0.00657 0.02771
O11 0.00342 -0.00335 0.00007
O12 0.00317 0.00292 -0.00015
O13 0.00025 0.00018 -0.00287
O14 0.00133 -0.00111 -0.00031
O15 0.00135 0.00112 -0.00028
O16 -0.00019 -0.00012 -0.00184
O17 0.00412 -0.00535 -0.00110
O18 0.00344 0.00458 -0.00040
O19 -0.00775 0.00672 -0.03383
O20 -0.00741 0.00798 -0.00055
O21 -0.01543 -0.01189 -0.00061
O22 -0.01103 0.00937 -0.02823
O23 -0.00299 0.00323 -0.00124
O24 -0.00224 -0.00234 -0.00084
O25 -0.00053 0.00009 0.00146
O26 0.00129 -0.00121 0.00010
O27 0.00127 0.00122 0.00012
O28 0.00174 0.00005 0.00571
O29 -0.00214 0.00171 0.00121
O30 -0.00168 -0.00135 0.00073
O31 -0.01091 0.00830 0.02839
O32 -0.03475 0.03648 -0.00078
O33 -0.00867 -0.00917 -0.00065
O34 -0.00159 0.00020 0.00073
O35 -0.00037 0.00128 0.00160
O36 -0.00007 -0.00068 0.00104
K1 0.00022 0.00003 -0.00015
K2 -0.00060 -0.00003 0.00026
K3 -0.00050 0.00308 -0.00161
K4 -0.00035 0.00320 0.00162
K5 -0.00028 -0.00001 -0.00005
K6 0.00056 0.00001 0.00015
K7 0.00234 0.00007 0.00052
K8 0.00265 0.00007 -0.00040
K9 -0.00016 -0.00001 0.00013
K10 -0.00032 0.00002 0.00058
K11 -0.00094 0.00267 0.00195
K12 -0.00179 0.00185 -0.00133
V1 0.00183 -0.00028 0.00194
V2 -0.00534 0.00043 0.01617
V3 -0.00046 0.00103 -0.01629
Nb1 -0.00279 0.00001 0.00110
Nb2 -0.00235 0.00007 0.01852
Nb3 0.02296 -0.00149 0.00409
Sb1 -0.00101 -0.00001 -0.00144
Sb2 -0.00400 0.00039 -0.01202
Sb3 -0.05857 0.05619 0.00107
Ta1 -0.04939 0.03367 0.00613
Ta2 -0.00201 0.00001 -0.00152
Ta3 0.00408 -0.00070 -0.00142

O8 moved by -0.01424 0.00472 0.00000
O1 0.00094 -0.00004 -0.00088
O2 -0.00012 0.00016 -0.00019
O3 -0.00010 -0.00017 -0.00017
O4 -0.00123 0.00002 -0.00127
O5 -0.00220 0.00104 -0.00189
O6 -0.00140 -0.00014 -0.00093
O7 -0.00517 -0.00095 -0.00495
O8 0.30087 -0.23881 -0.00285
O9 0.03677 0.05600 -0.00064
O10 -0.00687 0.01121 0.03665
O11 0.00598 -0.00421 0.00026
O12 0.00594 0.00379 -0.00003
O13 0.00041 0.00027 -0.00428
O14 0.00184 -0.00150 -0.00037
O15 0.00186 0.00151 -0.00033
O16 -0.00038 -0.00014 -0.00337
O17 0.00646 -0.00627 -0.00155
O18 0.00577 0.00533 -0.00064
O19 -0.00641 0.01136 -0.04454
O20 -0.01548 0.00973 -0.00053
O21 -0.05894 -0.01856 -0.00042
O22 -0.01026 0.01456 -0.03730
O23 -0.00497 0.00385 -0.00239
O24 -0.00375 -0.00289 -0.00150
O25 -0.00100 0.00014 0.00159
O26 0.00102 -0.00100 0.00008
O27 0.00100 0.00101 0.00012
O28 0.00247 0.00007 0.00727
O29 -0.00339 0.00171 0.00228
O30 -0.00276 -0.00185 0.00137
O31 -0.01007 0.01289 0.03736
O32 -0.05250 0.04415 -0.00089
O33 -0.05204 -0.01723 -0.00094
O34 -0.00518 -0.00087 0.00132
O35 -0.00217 0.00187 0.00308
O36 -0.00147 -0.00124 0.00196
K1 0.00046 0.00005 -0.00018
K2 -0.00087 -0.00003 0.00005
K3 -0.00380 0.00171 -0.00142
K4 -0.00382 0.00143 0.00085
K5 -0.00045 -0.00002 -0.00024
K6 0.00092 0.00001 0.00009
K7 0.00452 -0.00074 0.00081
K8 0.00489 -0.00070 -0.00058
K9 -0.00024 -0.00002 0.00033
K10 -0.00043 0.00003 0.00098
K11 -0.00630 -0.00045 -0.00097
K12 -0.00591 0.00015 -0.00042
V1 0.00524 -0.00067 0.00244
V2 -0.00774 0.00068 0.02255
V3 -0.00128 0.00189 -0.02215
Nb1 -0.00334 0.00000 0.00198
Nb2 -0.00434 0.00029 0.02530
Nb3 0.06500 0.02166 0.00409
Sb1 -0.00052 -0.00001 -0.00115
Sb2 -0.00630 0.00071 -0.01740
Sb3 -0.09315 0.05841 0.00074
Ta1 -0.07303 0.03205 0.00755
Ta2 -0.00232 0.00002 -0.00180
Ta3 0.00935 -0.00123 -0.00197

O8 moved by 0.01424 -0.00472 0.00000
O1 -0.00054 0.00005 -0.00044
O2 0.00044 -0.00010 0.00049
O3 0.00046 0.00007 0.00046
O4 0.00145 -0.00002 0.00217
O5 0.00315 -0.00345 0.00214
O6 0.00240 0.00256 0.00119
O7 0.00495 0.00093 0.00164
O8 -0.29583 0.23361 0.00158
O9 -0.03291 -0.05162 -0.00059
O10 0.00692 -0.01121 -0.03641
O11 -0.00651 0.00509 -0.00106
O12 -0.00643 -0.00475 -0.00075
O13 0.00011 -0.00026 0.00509
O14 -0.00123 0.00101 0.00001
O15 -0.00125 -0.00102 -0.00003
O16 0.00094 0.00014 0.00758
O17 -0.00495 0.00382 0.00166
O18 -0.00423 -0.00283 0.00075
O19 0.00643 -0.01138 0.04013
O20 0.01651 -0.01064 -0.00084
O21 0.05871 0.01897 -0.00096
O22 0.01055 -0.01442 0.03396
O23 0.00562 -0.00398 0.00167
O24 0.00439 0.00303 0.00077
O25 0.00136 -0.00014 0.00030
O26 0.00266 -0.00237 0.00017
O27 0.00265 0.00241 0.00013
O28 -0.00260 -0.00007 -0.00356
O29 0.00407 -0.00406 -0.00185
O30 0.00346 0.00421 -0.00092
O31 0.01012 -0.01277 -0.03674
O32 0.05599 -0.04784 0.00010
O33 0.05532 0.02039 0.00014
O34 0.00547 0.00086 -0.00720
O35 0.00493 -0.00415 -0.00344
O36 0.00421 0.00355 -0.00232
K1 -0.00073 -0.00005 0.00003
K2 0.00067 0.00004 0.00027
K3 0.00336 -0.00176 0.00074
K4 0.00370 -0.00149 -0.00032
K5 0.00048 0.00002 0.00023
K6 -0.00107 0.00000 0.00034
K7 -0.00469 0.00074 -0.00168
K8 -0.00504 0.00070 0.00140
K9 0.00008 0.00002 -0.00018
K10 0.00005 -0.00003 -0.00038
K11 0.00596 0.00053 0.00047
K12 0.00574 -0.00006 0.00079
V1 -0.00687 0.00066 -0.00390
V2 0.00504 -0.00071 -0.02316
V3 0.00097 -0.00192 0.02024
Nb1 -0.00008 0.00007 -0.00449
Nb2 0.00164 -0.00023 -0.02214
Nb3 -0.07041 -0.02147 0.00365
Sb1 -0.00341 0.00002 -0.00239
Sb2 0.00408 -0.00071 0.01854
Sb3 0.07821 -0.04662 0.00365
Ta1 0.07767 -0.04239 -0.00169
Ta2 -0.00042 -0.00010 -0.00014
Ta3 -0.01172 0.00116 0.00504

O8 moved by 0.00000 0.00000 -0.01500
O1 0.00047 -0.00001 -0.00761
O2 -0.00006 0.00023 -0.00188
O3 -0.00005 -0.00024 -0.00185
O4 0.00006 0.00003 -0.00344
O5 -0.00169 0.00037 -0.00126
O6 -0.00069 0.00040 -0.00044
O7 0.00018 0.00000 0.00520
O8 0.00100 0.00216 0.09791
O9 0.00201 0.00225 0.01079
O10 0.01373 -0.01278 -0.00821
O11 0.00040 -0.00014 -0.00367
O12 0.00011 -0.00020 -0.00315
O13 -0.00018 0.00024 -0.01005
O14 0.00051 -0.00042 -0.00242
O15 0.00046 0.00037 -0.00239
O16 -0.00038 -0.00007 -0.00643
O17 0.00028 -0.00090 -0.00165
O18 0.00027 0.00079 -0.00162
O19 -0.01215 0.01224 -0.01299
O20 0.00032 -0.00029 0.00339
O21 0.00031 0.00021 0.00597
O22 -0.01362 0.01307 -0.01825
O23 -0.00281 0.00197 -0.00303
O24 -0.00174 -0.00130 -0.00188
O25 0.00003 0.00002 -0.00411
O26 0.00192 -0.00175 -0.00211
O27 0.00194 0.00180 -0.00207
O28 -0.00085 -0.00011 -0.00761
O29 0.00249 -0.00234 -0.00204
O30 0.00199 0.00234 -0.00089
O31 0.01388 -0.01256 -0.01691
O32 0.00159 -0.00168 0.00162
O33 0.00166 0.00172 0.00665
O34 0.00010 -0.00002 0.00336
O35 0.00332 -0.00205 -0.00275
O36 0.00243 0.00164 -0.00167
K1 0.00004 0.00001 0.00139
K2 -0.00017 -0.00002 0.00169
K3 -0.00009 0.00094 -0.00455
K4 -0.00002 -0.00129 -0.00411
K5 -0.00012 0.00000 0.00166
K6 -0.00030 0.00001 0.00140
K7 -0.00020 0.00000 -0.00181
K8 0.00002 0.00001 -0.00095
K9 -0.00015 -0.00001 0.00178
K10 0.00004 0.00002 0.00162
K11 -0.00140 -0.00200 -0.00610
K12 0.00008 0.00095 -0.00416
V1 -0.00004 -0.00054 -0.00095
V2 -0.00044 0.00046 0.01242
V3 -0.00174 -0.00089 0.01450
Nb1 -0.00170 0.00003 0.00981
Nb2 0.00158 -0.00034 0.02094
Nb3 -0.00304 -0.00006 -0.00934
Sb1 -0.00179 -0.00003 0.00532
Sb2 -0.00315 -0.00029 0.01209
Sb3 -0.00031 -0.00153 -0.03337
Ta1 -0.00254 -0.00022 -0.03679
Ta2 -0.00189 0.00001 0.01217
Ta3 0.00007 -0.00018 0.00282

O8 moved by 0.00000 0.00000 0.01500
O1 -0.00007 0.00002 0.00628
O2 0.00039 -0.00017 0.00218
O3 0.00040 0.00015 0.00213
O4 0.00016 -0.00004 0.00430
O5 0.00270 -0.00278 0.00151
O6 0.00172 0.00203 0.00069
O7 -0.00043 0.00000 -0.00882
O8 0.00293 -0.00621 -0.09918
O9 0.00215 0.00201 -0.01201
O10 -0.01332 0.01261 0.00910
O11 -0.00088 0.00098 0.00286
O12 -0.00057 -0.00073 0.00235
O13 0.00070 -0.00023 0.01087
O14 0.00011 -0.00008 0.00206
O15 0.00015 0.00012 0.00203
O16 0.00094 0.00008 0.01061
O17 0.00132 -0.00165 0.00173
O18 0.00132 0.00176 0.00173
O19 0.01248 -0.01239 0.00789
O20 0.00037 -0.00041 -0.00477
O21 0.00046 0.00042 -0.00735
O22 0.01358 -0.01273 0.01508
O23 0.00338 -0.00206 0.00228
O24 0.00232 0.00141 0.00115
O25 0.00032 -0.00002 0.00602
O26 0.00174 -0.00162 0.00237
O27 0.00170 0.00161 0.00233
O28 0.00072 0.00011 0.01135
O29 -0.00187 0.00000 0.00250
O30 -0.00132 0.00002 0.00135
O31 -0.01422 0.01292 0.01745
O32 0.00067 -0.00094 -0.00242
O33 0.00051 0.00098 -0.00745
O34 0.00016 0.00003 -0.00895
O35 -0.00055 -0.00020 0.00240
O36 0.00032 0.00066 0.00133
K1 -0.00031 -0.00001 -0.00154
K2 -0.00003 0.00002 -0.00139
K3 -0.00041 -0.00110 0.00399
K4 -0.00019 0.00109 0.00450
K5 0.00014 0.00000 -0.00167
K6 0.00016 0.00000 -0.00096
K7 0.00005 0.00002 0.00100
K8 -0.00013 0.00000 0.00171
K9 -0.00002 0.00001 -0.00163
K10 -0.00043 -0.00001 -0.00102
K11 0.00121 0.00226 0.00581
K12 -0.00017 -0.00074 0.00437
V1 -0.00161 0.00052 -0.00034
V2 -0.00238 -0.00048 -0.01284
V3 0.00144 0.00087 -0.01661
Nb1 -0.00173 0.00004 -0.01230
Nb2 -0.00421 0.00041 -0.01760
Nb3 -0.00189 0.00008 0.01710
Sb1 -0.00214 0.00003 -0.00885
Sb2 0.00085 0.00030 -0.01110
Sb3 -0.00277 0.00043 0.03768
Ta1 -0.00267 0.00061 0.04269
Ta2 -0.00085 -0.00008 -0.01412
Ta3 -0.00237 0.00009 0.00008

O10 moved by -0.01424 0.00472 0.00000
O1 0.00181 -0.00021 -0.00036
O2 0.00075 -0.00041 0.00042
O3 0.00075 0.00038 0.00041
O4 -0.00018 0.00000 -0.00031
O5 0.00101 -0.00163 -0.00018
O6 0.00101 0.00163 -0.00010
O7 -0.00156 0.00044 -0.00673
O8 -0.00520 0.00796 0.01632
O9 0.00089 -0.00381 0.00822
O10 0.08871 -0.02873 -0.00433
O11 -0.01069 0.01360 -0.01706
O12 -0.00295 -0.00771 -0.00901
O13 -0.00174 0.00051 -0.00439
O14 0.00092 -0.00069 -0.00038
O15 0.00087 0.00064 -0.00036
O16 0.00070 -0.00001 0.00264
O17 0.00099 -0.00142 0.00023
O18 0.00099 0.00138 0.00021
O19 -0.00035 0.00039 -0.00073
O20 -0.00439 0.00149 -0.00084
O21 -0.00500 -0.00140 -0.00079
O22 -0.00353 0.00056 -0.00066
O23 -0.00771 0.00482 -0.00034
O24 -0.00758 -0.00389 -0.00037
O25 -0.00189 0.00049 0.00508
O26 0.00076 -0.00091 0.00016
O27 0.00083 0.00100 0.00016
O28 0.00003 0.00000 0.00192
O29 -0.00049 -0.00055 0.00022
O30 -0.00040 0.00062 0.00024
O31 -0.00192 0.00047 0.00363
O32 -0.00735 0.01052 -0.01780
O33 0.00024 -0.00496 -0.00948
O34 -0.00314 0.00052 -0.00293
O35 -0.00856 0.01162 0.01676
O36 -0.00131 -0.00607 0.00871
K1 0.00068 0.00018 -0.00102
K2 -0.00003 0.00000 0.00011
K3 0.00076 0.00016 -0.00120
K4 -0.00116 0.00073 0.00069
K5 -0.00179 -0.00025 -0.00006
K6 0.00006 0.00001 0.00023
K7 0.00042 0.00014 0.00041
K8 -0.00222 0.00069 0.00025
K9 0.00062 0.00016 0.00095
K10 -0.00038 0.00000 0.00033
K11 -0.00174 -0.00026 -0.00057
K12 -0.00598 0.00238 0.00051
V1 -0.00096 0.00000 0.00254
V2 -0.00271 0.00019 -0.00110
V3 0.00056 -0.00001 -0.00295
Nb1 -0.00329 0.00008 -0.00170
Nb2 0.01801 -0.00452 0.00487
Nb3 0.01176 -0.00378 0.00739
Sb1 -0.00144 -0.00001 -0.00381
Sb2 -0.03142 0.00752 0.00066
Sb3 0.01041 -0.00267 0.00036
Ta1 -0.03302 0.00714 0.00474
Ta2 -0.00078 -0.00004 0.00197
Ta3 0.01837 -0.00445 -0.00181

O10 moved by 0.01424 -0.00472 0.00000
O1 -0.00141 0.00022 -0.00095
O2 -0.00043 0.00048 -0.00014
O3 -0.00040 -0.00048 -0.00015
O4 0.00040 0.00000 0.00115
O5 -0.00002 -0.00078 0.00041
O6 0.00001 0.00080 0.00035
O7 0.00131 -0.00045 0.00322
O8 0.00939 -0.01203 -0.01734
O9 0.00334 0.00801 -0.00946
O10 -0.08854 0.02872 0.00489
O11 0.00999 -0.01245 0.01587
O12 0.00249 0.00670 0.00815
O13 0.00226 -0.00050 0.00514
O14 -0.00030 0.00019 0.00000
O15 -0.00025 -0.00015 -0.00002
O16 -0.00014 0.00002 0.00149
O17 0.00059 -0.00110 -0.00014
O18 0.00059 0.00115 -0.00011
O19 0.00053 -0.00039 -0.00453
O20 0.00509 -0.00217 -0.00049
O21 0.00573 0.00203 -0.00054
O22 0.00387 -0.00057 -0.00207
O23 0.00832 -0.00493 -0.00042
O24 0.00819 0.00400 -0.00038
O25 0.00226 -0.00051 -0.00323
O26 0.00291 -0.00245 0.00008
O27 0.00281 0.00241 0.00007
O28 -0.00017 -0.00002 0.00172
O29 0.00115 -0.00181 0.00022
O30 0.00109 0.00176 0.00022
O31 0.00193 -0.00047 -0.00352
O32 0.00967 -0.01328 0.01721
O33 0.00200 0.00763 0.00865
O34 0.00336 -0.00052 -0.00264
O35 0.01150 -0.01414 -0.01751
O36 0.00403 0.00843 -0.00912
K1 -0.00095 -0.00018 0.00088
K2 -0.00017 0.00000 0.00021
K3 -0.00107 -0.00015 0.00039
K4 0.00055 -0.00074 -0.00007
K5 0.00181 0.00025 0.00006
K6 -0.00020 0.00000 0.00021
K7 -0.00057 -0.00014 -0.00124
K8 0.00280 -0.00068 0.00050
K9 -0.00079 -0.00016 -0.00078
K10 0.00000 0.00001 0.00029
K11 0.00132 0.00026 -0.00004
K12 0.00571 -0.00237 -0.00008
V1 -0.00069 -0.00001 -0.00385
V2 -0.00009 -0.00021 0.00073
V3 -0.00088 0.00000 0.00102
Nb1 -0.00013 0.00000 -0.00072
Nb2 -0.02064 0.00450 -0.00158
Nb3 -0.01666 0.00388 0.00020
Sb1 -0.00249 0.00002 0.00034
Sb2 0.02914 -0.00752 0.00197
Sb3 -0.01462 0.00266 0.00386
Ta1 0.02821 -0.00721 0.00054
Ta2 -0.00197 -0.00003 -0.00381
Ta3 -0.02073 0.00448 0.00482

O10 moved by 0.00000 0.00000 -0.01500
O1 0.00015 0.00000 -0.02897
O2 0.00007 0.00023 -0.00645
O3 0.00009 -0.00025 -0.00646
O4 -0.00142 0.00000 -0.01470
O5 -0.00154 0.00062 -0.00375
O6 -0.00152 -0.00061 -0.00375
O7 -0.00261 0.00000 -0.00929
O8 0.03120 -0.02928 -0.00935
O9 0.03118 0.02930 -0.00935
O10 -0.00455 0.00000 0.45900
O11 -0.02933 0.02706 -0.01717
O12 -0.02931 -0.02710 -0.01716
O13 -0.00301 0.00000 -0.02057
O14 0.00056 -0.00059 -0.00665
O15 0.00056 0.00059 -0.00665
O16 -0.00267 0.00000 -0.02696
O17 0.00317 -0.00390 -0.00488
O18 0.00317 0.00391 -0.00488
O19 -0.00110 0.00000 -0.08205
O20 -0.00152 0.00209 0.00547
O21 -0.00150 -0.00211 0.00547
O22 0.00087 0.00000 0.03441
O23 0.00015 0.00019 0.00242
O24 0.00015 -0.00019 0.00242
O25 0.00345 0.00000 -0.01319
O26 0.00182 -0.00162 -0.00624
O27 0.00181 0.00164 -0.00624
O28 -0.00054 -0.00001 -0.01872
O29 0.00039 -0.00094 -0.00289
O30 0.00041 0.00095 -0.00288
O31 0.00525 0.00000 -0.01224
O32 -0.03244 0.02977 -0.01075
O33 -0.03244 -0.02978 -0.01076
O34 -0.00049 0.00000 0.04067
O35 0.02973 -0.02747 -0.01617
O36 0.02972 0.02749 -0.01617
K1 -0.00126 0.00000 0.00471
K2 -0.00053 0.00000 0.00403
K3 -0.00281 0.00000 0.00117
K4 0.00074 0.00000 -0.01190
K5 0.00019 0.00000 0.00640
K6 0.00011 0.00000 0.00377
K7 0.00212 0.00000 0.00119
K8 -0.00101 0.00000 -0.01143
K9 0.00084 0.00000 0.00477
K10 -0.00008 0.00000 0.00433
K11 0.00038 0.00000 0.00258
K12 -0.00010 0.00000 -0.01738
V1 0.00181 -0.00001 0.01610
V2 -0.00197 -0.00001 0.04060
V3 -0.00241 -0.00001 0.01846
Nb1 -0.00217 0.00004 0.03677
Nb2 0.03325 0.00004 -0.01275
Nb3 0.03286 0.00004 -0.02510
Sb1 -0.00175 0.00000 0.02144
Sb2 -0.00067 0.00000 -0.13550
Sb3 -0.02716 0.00000 -0.02124
Ta1 0.00842 -0.00003 -0.09553
Ta2 -0.00198 -0.00004 0.03109
Ta3 -0.03473 -0.00004 -0.02117

O10 moved by 0.00000 0.00000 0.01500
O1 0.00025 0.00000 0.02791
O2 0.00027 -0.00019 0.00679
O3 0.00028 0.00017 0.00678
O4 0.00165 0.00000 0.01565
O5 0.00257 -0.00307 0.00402
O6 0.00258 0.00308 0.00402
O7 0.00239 0.00000 0.00569
O8 -0.02756 0.02568 0.00795
O9 -0.02758 -0.02565 0.00795
O10 0.00518 0.00000 -0.45604
O11 0.02843 -0.02580 0.01625
O12 0.02844 0.02576 0.01625
O13 0.00355 0.00000 0.02153
O14 0.00004 0.00012 0.00633
O15 0.00003 -0.00012 0.00633
O16 0.00328 0.00000 0.03142
O17 -0.00167 0.00148 0.00503
O18 -0.00167 -0.00147 0.00504
O19 0.00137 0.00000 0.07894
O20 0.00222 -0.00280 -0.00694
O21 0.00224 0.00278 -0.00694
O22 -0.00056 0.00000 -0.03733
O23 0.00046 -0.00031 -0.00312
O24 0.00045 0.00031 -0.00312
O25 -0.00310 0.00000 0.01519
O26 0.00184 -0.00174 0.00654
O27 0.00183 0.00176 0.00654
O28 0.00038 -0.00001 0.02254
O29 0.00026 -0.00142 0.00334
O30 0.00028 0.00142 0.00335
O31 -0.00529 0.00000 0.01234
O32 0.03530 -0.03300 0.00980
O33 0.03530 0.03299 0.00979
O34 0.00074 0.00000 -0.04651
O35 -0.02656 0.02480 0.01570
O36 -0.02657 -0.02478 0.01570
K1 0.00098 0.00000 -0.00489
K2 0.00034 0.00000 -0.00374
K3 0.00255 0.00000 -0.00196
K4 -0.00084 0.00000 0.01258
K5 -0.00017 0.00000 -0.00645
K6 -0.00026 0.00000 -0.00335
K7 -0.00231 0.00000 -0.00200
K8 0.00099 0.00000 0.01223
K9 -0.00100 0.00000 -0.00465
K10 -0.00030 0.00000 -0.00376
K11 -0.00082 0.00000 -0.00317
K12 -0.00018 0.00000 0.01788
V1 -0.00352 -0.00001 -0.01747
V2 -0.00080 -0.00001 -0.04157
V3 0.00218 -0.00001 -0.02049
Nb1 -0.00125 0.00004 -0.03954
Nb2 -0.03596 0.00004 0.01588
Nb3 -0.03808 0.00004 0.03320
Sb1 -0.00220 0.00000 -0.02511
Sb2 -0.00165 0.00000 0.11582
Sb3 0.02326 0.00000 0.02588
Ta1 -0.01368 -0.00003 0.11907
Ta2 -0.00073 -0.00004 -0.03323
Ta3 0.03244 -0.00004 0.02407

O11 moved by 0.00000 -0.01500 0.00000
O1 0.01092 -0.00934 -0.02802
O2 0.00275 -0.00253 -0.00077
O3 0.00227 0.00186 -0.00031
O4 0.00074 -0.00011 0.00077
O5 0.00093 -0.00158 0.00008
O6 0.00093 0.00157 0.00009
O7 0.00048 -0.00009 -0.00267
O8 -0.00157 0.00175 -0.00118
O9 -0.00133 -0.00133 -0.00088
O10 0.01083 -0.00923 0.02699
O11 -0.15053 0.23777 0.00048
O12 -0.02618 -0.09956 -0.00034
O13 0.00822 -0.00651 0.03173
O14 -0.00453 0.00465 0.00032
O15 -0.00365 -0.00360 -0.00014
O16 0.00036 -0.00011 -0.00121
O17 0.00021 -0.00065 0.00009
O18 0.00022 0.00068 0.00008
O19 0.00042 -0.00015 0.00068
O20 0.00227 -0.00290 -0.00260
O21 0.00191 0.00225 -0.00199
O22 0.00787 -0.00633 -0.02850
O23 0.03217 -0.03387 -0.00014
O24 0.01085 0.01145 -0.00018
O25 0.00212 -0.00017 0.00376
O26 0.00346 -0.00394 0.00188
O27 0.00274 0.00290 0.00114
O28 -0.00059 0.00001 0.00495
O29 0.00046 -0.00136 0.00029
O30 0.00047 0.00137 0.00028
O31 -0.00048 0.00002 -0.00005
O32 0.00447 -0.00464 0.00056
O33 0.00369 0.00373 0.00012
O34 0.00208 -0.00020 -0.00635
O35 0.00950 -0.00976 -0.00031
O36 0.01761 0.01363 -0.00029
K1 -0.00300 -0.00009 -0.00090
K2 0.00021 0.00002 -0.00001
K3 0.00017 0.00002 -0.00024
K4 0.00185 -0.00173 0.00180
K5 0.00019 -0.00338 0.00162
K6 -0.00049 -0.00004 0.00016
K7 -0.00039 -0.00002 -0.00031
K8 -0.00291 -0.00005 0.00120
K9 0.00170 -0.00173 -0.00140
K10 -0.00010 0.00002 0.00029
K11 -0.00020 0.00000 -0.00024
K12 0.00007 -0.00350 -0.00153
V1 -0.00145 0.00000 -0.00041
V2 -0.00114 -0.00007 -0.00017
V3 0.00026 -0.00003 -0.00186
Nb1 0.00074 -0.00044 0.01600
Nb2 0.03514 -0.01987 -0.00091
Nb3 -0.00785 0.00074 0.00698
Sb1 -0.00584 0.00065 -0.00375
Sb2 0.05649 -0.05535 0.00091
Sb3 0.00058 -0.00040 0.01528
Ta1 -0.00132 -0.00021 -0.01383
Ta2 0.00259 -0.00041 -0.01892
Ta3 -0.02739 0.00023 0.00183

O11 moved by 0.00000 0.01500 0.00000
O1 -0.01039 0.00939 0.02636
O2 -0.00243 0.00258 0.00108
O3 -0.00191 -0.00195 0.00060
O4 -0.00052 0.00011 0.00011
O5 0.00007 -0.00084 0.00017
O6 0.00010 0.00087 0.00017
O7 -0.00072 0.00008 -0.00084
O8 0.00571 -0.00583 -0.00006
O9 0.00542 0.00546 -0.00035
O10 -0.01048 0.00927 -0.02586
O11 0.14803 -0.23562 -0.00129
O12 0.02594 0.09831 -0.00046
O13 -0.00770 0.00635 -0.03128
O14 0.00516 -0.00515 -0.00068
O15 0.00427 0.00409 -0.00022
O16 0.00021 0.00011 0.00540
O17 0.00135 -0.00186 0.00002
O18 0.00135 0.00184 0.00003
O19 -0.00025 0.00015 -0.00565
O20 -0.00158 0.00222 0.00123
O21 -0.00119 -0.00161 0.00062
O22 -0.00758 0.00617 0.02603
O23 -0.03221 0.03459 -0.00059
O24 -0.00981 -0.01153 -0.00055
O25 -0.00179 0.00018 -0.00187
O26 0.00021 0.00058 -0.00162
O27 0.00089 0.00050 -0.00089
O28 0.00045 -0.00002 -0.00127
O29 0.00020 -0.00100 0.00015
O30 0.00023 0.00101 0.00018
O31 0.00048 -0.00002 0.00018
O32 -0.00207 0.00186 -0.00137
O33 -0.00128 -0.00095 -0.00093
O34 -0.00184 0.00022 0.00066
O35 -0.00680 0.00757 -0.00006
O36 -0.01503 -0.01126 -0.00007
K1 0.00274 0.00010 0.00075
K2 -0.00041 -0.00002 0.00032
K3 -0.00047 -0.00001 -0.00057
K4 -0.00195 0.00158 -0.00098
K5 -0.00007 0.00348 -0.00183
K6 0.00035 0.00005 0.00028
K7 0.00023 0.00003 -0.00052
K8 0.00280 0.00006 -0.00041
K9 -0.00197 0.00158 0.00140
K10 -0.00028 -0.00002 0.00031
K11 -0.00023 0.00000 -0.00038
K12 -0.00025 0.00361 0.00221
V1 -0.00022 -0.00001 -0.00095
V2 -0.00166 0.00006 -0.00037
V3 -0.00057 0.00002 -0.00012
Nb1 -0.00419 0.00052 -0.01854
Nb2 -0.04331 0.02451 0.00415
Nb3 0.00281 -0.00068 0.00078
Sb1 0.00193 -0.00064 0.00020
Sb2 -0.05144 0.04949 0.00020
Sb3 -0.00466 0.00042 -0.01101
Ta1 -0.00355 0.00015 0.01974
Ta2 -0.00535 0.00035 0.01706
Ta3 0.02526 -0.00049 0.00114

O11 moved by -0.01424 0.00472 0.00000
O1 -0.00951 0.01455 0.03579
O2 -0.00391 0.00266 0.00229
O3 -0.00309 -0.00211 0.00127
O4 -0.00095 0.00016 -0.00004
O5 -0.00015 -0.00068 0.00019
O6 -0.00010 0.00072 0.00018
O7 -0.00113 0.00013 -0.00056
O8 0.00829 -0.00674 0.00016
O9 0.00822 0.00637 -0.00021
O10 -0.00977 0.01434 -0.03508
O11 0.27841 -0.21431 -0.00118
O12 0.03676 0.05526 -0.00051
O13 -0.00579 0.01115 -0.04249
O14 0.00837 -0.00656 -0.00086
O15 0.00749 0.00536 -0.00026
O16 0.00035 0.00017 0.00687
O17 0.00167 -0.00215 0.00001
O18 0.00165 0.00212 0.00002
O19 -0.00025 0.00022 -0.00702
O20 -0.00349 0.00294 0.00277
O21 -0.00270 -0.00229 0.00159
O22 -0.00584 0.01079 0.03561
O23 -0.04982 0.04221 -0.00069
O24 -0.05287 -0.01889 -0.00071
O25 -0.00561 -0.00090 -0.00231
O26 -0.00105 0.00060 -0.00306
O27 -0.00009 0.00042 -0.00177
O28 0.00081 0.00000 -0.00280
O29 0.00011 -0.00090 0.00012
O30 0.00013 0.00091 0.00015
O31 0.00075 -0.00004 0.00031
O32 -0.00419 0.00260 -0.00257
O33 -0.00286 -0.00155 -0.00161
O34 -0.00563 -0.00090 0.00125
O35 -0.01531 0.00958 0.00000
O36 -0.05772 -0.01786 0.00005
K1 0.00519 -0.00072 0.00101
K2 -0.00059 -0.00003 0.00059
K3 -0.00065 -0.00002 -0.00082
K4 -0.00625 -0.00013 -0.00007
K5 -0.00368 0.00175 -0.00113
K6 0.00064 0.00007 0.00029
K7 0.00045 0.00005 -0.00055
K8 0.00524 -0.00076 -0.00066
K9 -0.00647 -0.00026 0.00028
K10 -0.00038 -0.00003 0.00012
K11 -0.00028 -0.00001 -0.00022
K12 -0.00388 0.00176 0.00137
V1 0.00010 -0.00002 -0.00103
V2 -0.00179 0.00010 -0.00044
V3 -0.00073 0.00003 0.00032
Nb1 -0.00710 0.00090 -0.02569
Nb2 -0.06843 0.02340 0.00513
Nb3 0.00822 -0.00124 0.00012
Sb1 0.00610 -0.00105 0.00064
Sb2 -0.08357 0.04472 -0.00001
Sb3 -0.00676 0.00073 -0.01684
Ta1 -0.00543 0.00044 0.02677
Ta2 -0.00878 0.00056 0.02482
Ta3 0.06771 0.02238 0.00107

O11 moved by 0.01424 -0.00472 0.00000
O1 0.00989 -0.01467 -0.03762
O2 0.00421 -0.00260 -0.00197
O3 0.00342 0.00201 -0.00098
O4 0.00117 -0.00016 0.00092
O5 0.00114 -0.00174 0.00006
O6 0.00113 0.00172 0.00007
O7 0.00090 -0.00014 -0.00294
O8 -0.00417 0.00265 -0.00141
O9 -0.00413 -0.00224 -0.00103
O10 0.00999 -0.01448 0.03637
O11 -0.28151 0.21826 0.00037
O12 -0.03704 -0.05643 -0.00029
O13 0.00649 -0.01114 0.04270
O14 -0.00774 0.00605 0.00052
O15 -0.00687 -0.00487 -0.00009
O16 0.00022 -0.00017 -0.00269
O17 -0.00010 -0.00036 0.00010
O18 -0.00008 0.00041 0.00010
O19 0.00042 -0.00022 0.00206
O20 0.00420 -0.00361 -0.00414
O21 0.00345 0.00292 -0.00296
O22 0.00631 -0.01079 -0.03785
O23 0.04941 -0.04147 -0.00004
O24 0.05257 0.01856 -0.00002
O25 0.00595 0.00091 0.00405
O26 0.00474 -0.00395 0.00332
O27 0.00375 0.00299 0.00202
O28 -0.00094 -0.00001 0.00648
O29 0.00056 -0.00147 0.00033
O30 0.00056 0.00147 0.00031
O31 -0.00075 0.00003 -0.00018
O32 0.00657 -0.00538 0.00177
O33 0.00525 0.00431 0.00081
O34 0.00587 0.00092 -0.00674
O35 0.01774 -0.01163 -0.00037
O36 0.06141 0.02039 -0.00042
K1 -0.00544 0.00073 -0.00110
K2 0.00039 0.00003 -0.00028
K3 0.00035 0.00003 0.00001
K4 0.00614 0.00004 0.00086
K5 0.00383 -0.00169 0.00098
K6 -0.00079 -0.00006 0.00014
K7 -0.00061 -0.00004 -0.00028
K8 -0.00535 0.00076 0.00140
K9 0.00619 0.00016 -0.00026
K10 0.00000 0.00003 0.00048
K11 -0.00014 0.00001 -0.00039
K12 0.00374 -0.00170 -0.00076
V1 -0.00176 0.00000 -0.00034
V2 -0.00100 -0.00011 -0.00010
V3 0.00042 -0.00004 -0.00230
Nb1 0.00370 -0.00080 0.02311
Nb2 0.05761 -0.01469 -0.00187
Nb3 -0.01328 0.00131 0.00752
Sb1 -0.01002 0.00105 -0.00410
Sb2 0.09248 -0.05673 0.00111
Sb3 0.00265 -0.00070 0.02111
Ta1 0.00060 -0.00050 -0.02084
Ta2 0.00599 -0.00062 -0.02667
Ta3 -0.06967 -0.02253 0.00189

O11 moved by 0.00000 0.00000 -0.01500
O1 0.01395 -0.01320 -0.01721
O2 0.00305 -0.00177 -0.00240
O3 0.00202 0.00112 -0.00131
O4 -0.00039 0.00002 -0.00531
O5 0.00063 -0.00134 -0.00140
O6 0.00062 0.00132 -0.00131
O7 0.00026 0.00001 -0.00851
O8 0.00258 -0.00249 -0.00388
O9 0.00232 0.00230 -0.00336
O10 -0.01291 0.01236 -0.01613
O11 -0.00063 0.00117 0.09641
O12 -0.00037 -0.00060 0.01103
O13 -0.01351 0.01308 -0.00984
O14 -0.00017 0.00016 -0.00317
O15 -0.00035 -0.00033 -0.00251
O16 0.00020 -0.00027 -0.00733
O17 0.00082 -0.00129 -0.00158
O18 0.00083 0.00130 -0.00151
O19 0.00017 0.00020 -0.01206
O20 0.00243 -0.00142 -0.00335
O21 0.00155 0.00093 -0.00226
O22 0.01320 -0.01229 -0.00989
O23 0.00060 -0.00033 0.00179
O24 0.00063 0.00027 0.00648
O25 0.00012 0.00007 0.00696
O26 -0.00060 -0.00022 -0.00220
O27 0.00050 0.00097 -0.00102
O28 -0.00082 0.00007 -0.00573
O29 0.00018 -0.00103 -0.00116
O30 0.00021 0.00104 -0.00110
O31 0.00081 -0.00001 -0.00605
O32 -0.00198 0.00073 -0.00328
O33 -0.00088 -0.00002 -0.00212
O34 0.00023 -0.00007 0.00245
O35 0.00141 -0.00117 0.00378
O36 0.00131 0.00112 0.00645
K1 -0.00033 0.00003 -0.00152
K2 0.00006 0.00000 0.00153
K3 -0.00028 0.00001 0.00108
K4 0.00010 0.00078 -0.00377
K5 0.00035 0.00133 -0.00457
K6 -0.00014 0.00001 0.00144
K7 0.00005 0.00001 0.00084
K8 0.00002 0.00000 -0.00076
K9 -0.00064 -0.00118 -0.00469
K10 -0.00032 -0.00001 0.00174
K11 -0.00018 0.00000 0.00119
K12 -0.00007 -0.00118 -0.00398
V1 -0.00081 0.00001 0.00744
V2 -0.00159 0.00001 0.01029
V3 -0.00009 0.00002 0.00733
Nb1 -0.00446 0.00066 0.01747
Nb2 -0.00102 -0.00042 -0.03855
Nb3 -0.00135 -0.00008 0.00698
Sb1 -0.00261 -0.00005 -0.00015
Sb2 -0.00126 0.00036 -0.03574
Sb3 -0.00413 -0.00024 0.01348
Ta1 0.00063 -0.00032 0.02227
Ta2 0.00161 -0.00012 0.01297
Ta3 -0.00148 -0.00001 -0.01064

O11 moved by 0.00000 0.00000 0.01500
O1 -0.01320 0.01286 0.01552
O2 -0.00268 0.00180 0.00268
O3 -0.00164 -0.00121 0.00160
O4 0.00062 -0.00002 0.00619
O5 0.00037 -0.00107 0.00165
O6 0.00042 0.00112 0.00157
O7 -0.00049 -0.00002 0.00499
O8 0.00150 -0.00155 0.00265
O9 0.00173 0.00180 0.00214
O10 0.01348 -0.01270 0.01729
O11 0.00043 -0.00061 -0.09723
O12 -0.00018 -0.00047 -0.01183
O13 0.01385 -0.01291 0.01080
O14 0.00073 -0.00061 0.00281
O15 0.00092 0.00078 0.00215
O16 0.00037 0.00027 0.01151
O17 0.00074 -0.00121 0.00169
O18 0.00074 0.00122 0.00163
O19 0.00000 -0.00020 0.00710
O20 -0.00173 0.00072 0.00197
O21 -0.00081 -0.00027 0.00087
O22 -0.01308 0.01245 0.00696
O23 0.00013 0.00008 -0.00252
O24 0.00019 -0.00009 -0.00721
O25 0.00026 -0.00008 -0.00496
O26 0.00427 -0.00316 0.00247
O27 0.00314 0.00245 0.00129
O28 0.00067 -0.00008 0.00945
O29 0.00049 -0.00134 0.00161
O30 0.00049 0.00133 0.00157
O31 -0.00082 0.00001 0.00618
O32 0.00446 -0.00355 0.00251
O33 0.00333 0.00281 0.00132
O34 0.00006 0.00006 -0.00824
O35 0.00137 -0.00108 -0.00415
O36 0.00141 0.00121 -0.00681
K1 0.00004 -0.00003 0.00134
K2 -0.00025 0.00001 -0.00121
K3 -0.00002 0.00000 -0.00189
K4 -0.00028 -0.00099 0.00470
K5 -0.00011 -0.00114 0.00429
K6 0.00000 0.00000 -0.00101
K7 -0.00021 0.00000 -0.00166
K8 -0.00017 0.00000 0.00157
K9 0.00028 0.00097 0.00456
K10 -0.00006 0.00001 -0.00114
K11 -0.00025 0.00000 -0.00181
K12 0.00002 0.00138 0.00474
V1 -0.00085 -0.00002 -0.00878
V2 -0.00119 -0.00002 -0.01082
V3 -0.00021 -0.00003 -0.00932
Nb1 0.00103 -0.00057 -0.01983
Nb2 -0.00135 0.00011 0.04175
Nb3 -0.00379 0.00016 0.00085
Sb1 -0.00136 0.00006 -0.00343
Sb2 -0.00206 0.00083 0.03686
Sb3 0.00011 0.00025 -0.00903
Ta1 -0.00551 0.00027 -0.01654
Ta2 -0.00429 0.00003 -0.01504
Ta3 -0.00102 -0.00001 0.01362

O13 moved by -0.01424 0.00472 0.00000
O1 -0.00304 0.00054 -0.00136
O2 -0.00451 0.00186 0.00022
O3 -0.00515 -0.00177 0.00018
O4 -0.00178 0.00047 -0.00309
O5 -0.00039 -0.00051 0.00016
O6 -0.00029 0.00059 0.00015
O7 -0.00009 0.00002 -0.00156
O8 0.00212 -0.00196 -0.00111
O9 0.00224 0.00210 -0.00096
O10 -0.00189 0.00050 -0.00269
O11 -0.00690 0.00994 -0.01731
O12 -0.00093 -0.00602 -0.00929
O13 0.09360 -0.03013 0.00519
O14 -0.00864 0.01197 0.01734
O15 -0.00090 -0.00641 0.00896
O16 -0.00127 0.00046 0.00702
O17 0.00127 -0.00163 0.00044
O18 0.00128 0.00165 0.00035
O19 -0.00036 0.00002 -0.00204
O20 0.00063 -0.00040 -0.00018
O21 0.00076 0.00047 -0.00038
O22 -0.00012 0.00034 -0.00211
O23 -0.00801 0.01147 0.01715
O24 -0.00059 -0.00627 0.00867
O25 -0.00303 0.00052 0.00023
O26 -0.00559 0.00855 -0.01728
O27 0.00074 -0.00426 -0.00889
O28 -0.00143 0.00068 0.00048
O29 0.00055 -0.00139 0.00009
O30 0.00056 0.00134 0.00013
O31 0.00042 -0.00003 -0.00036
O32 -0.00009 -0.00041 -0.00028
O33 0.00005 0.00054 -0.00032
O34 -0.00172 0.00054 0.00184
O35 -0.00317 0.00064 -0.00010
O36 -0.00378 -0.00046 -0.00013
K1 -0.00139 0.00070 -0.00015
K2 -0.00164 -0.00025 0.00041
K3 -0.00040 0.00000 -0.00046
K4 -0.00154 -0.00028 0.00044
K5 -0.00132 0.00069 -0.00014
K6 0.00081 0.00016 0.00100
K7 0.00001 0.00001 -0.00042
K8 0.00051 0.00015 -0.00035
K9 -0.00558 0.00173 -0.00025
K10 0.00033 0.00015 -0.00049
K11 -0.00006 0.00001 -0.00035
K12 0.00074 0.00016 0.00108
V1 -0.00006 -0.00002 0.00109
V2 -0.00146 -0.00001 -0.00346
V3 -0.00185 0.00030 -0.00043
Nb1 0.01300 -0.00385 -0.00432
Nb2 -0.03535 0.00844 -0.00007
Nb3 -0.00137 -0.00012 0.00067
Sb1 0.01034 -0.00272 0.00017
Sb2 0.01062 -0.00266 0.00233
Sb3 -0.00403 0.00034 0.00267
Ta1 -0.00089 -0.00023 0.00478
Ta2 -0.03310 0.00763 -0.00180
Ta3 0.01314 -0.00388 -0.00119

O13 moved by 0.01424 -0.00472 0.00000
O1 0.00340 -0.00054 0.00004
O2 0.00486 -0.00181 0.00003
O3 0.00551 0.00166 0.00006
O4 0.00200 -0.00046 0.00389
O5 0.00139 -0.00190 0.00007
O6 0.00132 0.00185 0.00010
O7 -0.00013 -0.00003 -0.00197
O8 0.00196 -0.00208 -0.00013
O9 0.00180 0.00199 -0.00028
O10 0.00211 -0.00051 0.00354
O11 0.00643 -0.00922 0.01685
O12 0.00031 0.00504 0.00851
O13 -0.09311 0.03013 -0.00441
O14 0.00934 -0.01266 -0.01808
O15 0.00137 0.00685 -0.00935
O16 0.00183 -0.00048 -0.00294
O17 0.00027 -0.00085 -0.00033
O18 0.00027 0.00085 -0.00023
O19 0.00052 -0.00002 -0.00296
O20 0.00011 -0.00032 -0.00120
O21 0.00001 0.00021 -0.00100
O22 0.00041 -0.00035 -0.00113
O23 0.00856 -0.01143 -0.01752
O24 0.00135 0.00645 -0.00937
O25 0.00344 -0.00052 0.00170
O26 0.00919 -0.01174 0.01717
O27 0.00303 0.00769 0.00912
O28 0.00130 -0.00069 0.00375
O29 0.00015 -0.00100 0.00036
O30 0.00016 0.00107 0.00034
O31 -0.00044 0.00002 0.00052
O32 0.00251 -0.00237 -0.00050
O33 0.00237 0.00223 -0.00048
O34 0.00198 -0.00052 -0.00743
O35 0.00593 -0.00289 -0.00021
O36 0.00654 0.00277 -0.00019
K1 0.00048 -0.00070 -0.00001
K2 0.00144 0.00025 -0.00008
K3 0.00011 0.00001 -0.00035
K4 0.00155 0.00028 0.00020
K5 0.00200 -0.00069 0.00012
K6 -0.00097 -0.00015 -0.00055
K7 -0.00018 0.00000 -0.00041
K8 -0.00065 -0.00014 0.00112
K9 0.00541 -0.00173 0.00039
K10 -0.00070 -0.00015 0.00111
K11 -0.00036 -0.00001 -0.00027
K12 -0.00101 -0.00017 -0.00062
V1 -0.00164 0.00001 -0.00239
V2 -0.00130 0.00000 0.00300
V3 0.00152 -0.00031 -0.00170
Nb1 -0.01642 0.00404 0.00196
Nb2 0.03267 -0.00837 0.00187
Nb3 -0.00376 0.00019 0.00703
Sb1 -0.01431 0.00266 -0.00364
Sb2 -0.01283 0.00273 -0.00131
Sb3 -0.00004 -0.00033 0.00177
Ta1 -0.00392 0.00016 0.00105
Ta2 0.03041 -0.00769 0.00126
Ta3 -0.01552 0.00369 0.00401

O13 moved by 0.00000 0.00000 -0.01500
O1 -0.00028 0.00000 0.04471
O2 0.00269 -0.00308 0.00590
O3 0.00270 0.00306 0.00589
O4 -0.00660 0.00000 -0.01834
O5 0.00035 -0.00143 -0.00472
O6 0.00037 0.00144 -0.00472
O7 0.00122 0.00000 -0.03113
O8 -0.00175 0.00120 -0.01107
O9 -0.00177 -0.00118 -0.01107
O10 -0.00490 0.00000 -0.02072
O11 -0.03447 0.03171 -0.01087
O12 -0.03445 -0.03175 -0.01086
O13 0.00540 0.00000 0.39422
O14 0.03923 -0.03594 -0.01405
O15 0.03923 0.03594 -0.01405
O16 0.00312 0.00000 -0.01128
O17 0.00382 -0.00406 -0.00553
O18 0.00382 0.00407 -0.00552
O19 0.00102 0.00000 -0.03099
O20 0.00455 -0.00392 -0.01116
O21 0.00457 0.00390 -0.01116
O22 0.00094 0.00000 -0.07604
O23 0.03936 -0.03572 -0.01244
O24 0.03936 0.03572 -0.01244
O25 0.00030 0.00000 0.04415
O26 -0.03170 0.02936 -0.01174
O27 -0.03172 -0.02934 -0.01174
O28 0.00025 -0.00001 -0.08975
O29 -0.00312 0.00259 -0.00582
O30 -0.00311 -0.00258 -0.00581
O31 0.00410 0.00000 -0.02898
O32 0.00080 -0.00113 -0.00763
O33 0.00080 0.00113 -0.00763
O34 0.00544 0.00000 -0.02094
O35 0.00453 -0.00470 0.00550
O36 0.00452 0.00473 0.00550
K1 0.00035 0.00000 -0.01489
K2 -0.00080 0.00000 0.00456
K3 -0.00047 0.00000 0.00552
K4 -0.00025 0.00000 0.00613
K5 -0.00011 0.00000 -0.01462
K6 0.00312 0.00000 0.00295
K7 0.00081 0.00000 0.00497
K8 -0.00311 0.00000 0.00413
K9 -0.00004 0.00000 -0.02188
K10 -0.00285 0.00000 0.00328
K11 -0.00057 0.00000 0.00463
K12 0.00331 0.00000 0.00415
V1 0.00255 -0.00001 0.02874
V2 -0.00506 -0.00001 0.02763
V3 0.00042 -0.00001 0.04722
Nb1 -0.04424 0.00004 -0.02759
Nb2 -0.00649 0.00004 -0.05330
Nb3 -0.00662 0.00004 0.04131
Sb1 0.02765 0.00000 -0.02510
Sb2 0.03051 0.00000 -0.02357
Sb3 -0.00206 0.00000 0.05285
Ta1 0.00288 -0.00003 0.03988
Ta2 -0.01123 -0.00004 -0.06205
Ta3 -0.04625 -0.00004 -0.02270

O13 moved by 0.00000 0.00000 0.01500
O1 0.00066 0.00000 -0.04594
O2 -0.00236 0.00313 -0.00548
O3 -0.00235 -0.00315 -0.00549
O4 0.00681 0.00000 0.01934
O5 0.00063 -0.00097 0.00498
O6 0.00065 0.00098 0.00498
O7 -0.00149 0.00000 0.02760
O8 0.00596 -0.00536 0.00985
O9 0.00594 0.00538 0.00985
O10 0.00514 0.00000 0.02138
O11 0.03439 -0.03129 0.00978
O12 0.03441 0.03125 0.00978
O13 -0.00470 0.00001 -0.39259
O14 -0.03817 0.03500 0.01390
O15 -0.03817 -0.03500 0.01390
O16 -0.00254 0.00000 0.01566
O17 -0.00223 0.00153 0.00564
O18 -0.00223 -0.00152 0.00565
O19 -0.00086 0.00000 0.02600
O20 -0.00394 0.00331 0.00980
O21 -0.00392 -0.00333 0.00980
O22 -0.00064 0.00000 0.07449
O23 -0.03921 0.03606 0.01144
O24 -0.03921 -0.03606 0.01144
O25 0.00008 0.00000 -0.04228
O26 0.03490 -0.03225 0.01224
O27 0.03489 0.03227 0.01223
O28 -0.00030 -0.00001 0.09187
O29 0.00371 -0.00485 0.00625
O30 0.00373 0.00486 0.00626
O31 -0.00408 0.00000 0.02901
O32 0.00162 -0.00165 0.00682
O33 0.00162 0.00164 0.00681
O34 -0.00518 0.00000 0.01506
O35 -0.00175 0.00245 -0.00598
O36 -0.00176 -0.00243 -0.00597
K1 -0.00084 0.00000 0.01473
K2 0.00058 0.00000 -0.00430
K3 0.00016 0.00000 -0.00633
K4 0.00027 0.00000 -0.00541
K5 0.00035 0.00000 0.01460
K6 -0.00323 0.00000 -0.00257
K7 -0.00095 0.00000 -0.00579
K8 0.00301 0.00000 -0.00329
K9 -0.00012 0.00000 0.02201
K10 0.00245 0.00000 -0.00272
K11 0.00013 0.00000 -0.00526
K12 -0.00362 0.00000 -0.00361
V1 -0.00412 -0.00001 -0.03016
V2 0.00226 -0.00001 -0.02827
V3 -0.00068 -0.00001 -0.04898
Nb1 0.04071 0.00004 0.02464
Nb2 0.00389 0.00004 0.07314
Nb3 0.00162 0.00004 -0.03341
Sb1 -0.03150 0.00000 0.02116
Sb2 -0.03282 0.00000 0.02503
Sb3 -0.00199 0.00000 -0.04861
Ta1 -0.00781 -0.00003 -0.03391
Ta2 0.00826 -0.00004 0.04311
Ta3 0.04400 -0.00004 0.02609

O14 moved by 0.00000 -0.01500 0.00000
O1 0.00911 -0.00752 0.03075
O2 0.03259 -0.03378 -0.00037
O3 0.01562 0.01130 -0.00015
O4 0.00399 -0.00122 0.00042
O5 0.00259 -0.00361 -0.00100
O6 0.00203 0.00260 -0.00046
O7 0.00067 -0.00011 -0.00250
O8 0.00103 -0.00117 -0.00079
O9 0.00100 0.00119 -0.00074
O10 -0.00033 0.00007 0.00004
O11 -0.00527 0.00533 -0.00003
O12 -0.00436 -0.00432 0.00015
O13 0.01024 -0.00911 -0.03489
O14 -0.12164 0.20979 -0.00428
O15 -0.03814 -0.11420 -0.00023
O16 0.00872 -0.00801 -0.03510
O17 -0.00386 0.00409 -0.00113
O18 -0.00253 -0.00255 -0.00063
O19 0.00086 0.00013 -0.00738
O20 0.00104 -0.00096 -0.00068
O21 0.00102 0.00090 -0.00067
O22 -0.00006 -0.00004 -0.00407
O23 0.00384 -0.00368 -0.00193
O24 0.00262 0.00224 -0.00103
O25 0.00471 -0.00148 0.00154
O26 0.03752 -0.03974 -0.00012
O27 0.01745 0.01191 0.00015
O28 0.00968 -0.00839 0.03857
O29 0.00316 -0.00467 0.00254
O30 0.00228 0.00369 0.00108
O31 -0.00150 0.00000 0.00408
O32 0.00171 -0.00176 -0.00068
O33 0.00170 0.00175 -0.00066
O34 0.00112 -0.00022 -0.00271
O35 0.00437 -0.00437 0.00186
O36 0.00368 0.00353 0.00125
K1 -0.00410 -0.00035 -0.00022
K2 0.00191 -0.00283 -0.00188
K3 0.00055 0.00007 -0.00033
K4 0.00013 0.00001 0.00041
K5 0.00227 -0.00230 -0.00174
K6 -0.00394 -0.00034 0.00064
K7 -0.00081 -0.00004 -0.00058
K8 -0.00042 -0.00004 0.00032
K9 0.00193 -0.00301 0.00206
K10 0.00140 -0.00308 0.00258
K11 -0.00019 -0.00002 0.00009
K12 0.00011 0.00003 0.00012
V1 -0.00453 0.00056 0.00026
V2 0.00291 -0.00065 0.02036
V3 0.00034 -0.00082 -0.02024
Nb1 0.02415 -0.00369 0.00308
Nb2 0.00110 -0.00017 0.02137
Nb3 -0.00406 0.00007 0.00420
Sb1 -0.03665 0.00611 -0.00209
Sb2 0.00179 -0.00070 -0.01516
Sb3 -0.00169 -0.00006 0.00145
Ta1 -0.00174 0.00001 0.00585
Ta2 0.02099 0.00247 -0.00158
Ta3 -0.00807 0.00122 0.00073

O14 moved by 0.00000 0.01500 0.00000
O1 -0.00876 0.00770 -0.03176
O2 -0.03188 0.03334 0.00066
O3 -0.01557 -0.01122 0.00043
O4 -0.00377 0.00122 0.00036
O5 -0.00161 0.00120 0.00126
O6 -0.00101 -0.00016 0.00071
O7 -0.00091 0.00010 -0.00102
O8 0.00309 -0.00290 -0.00044
O9 0.00308 0.00294 -0.00049
O10 0.00055 -0.00007 0.00074
O11 0.00476 -0.00447 -0.00080
O12 0.00387 0.00337 -0.00096
O13 -0.00971 0.00896 0.03605
O14 0.12274 -0.21059 0.00399
O15 0.03871 0.11469 -0.00013
O16 -0.00818 0.00817 0.03895
O17 0.00539 -0.00656 0.00123
O18 0.00409 0.00506 0.00076
O19 -0.00070 -0.00012 0.00239
O20 -0.00035 0.00028 -0.00070
O21 -0.00028 -0.00026 -0.00071
O22 0.00036 0.00003 0.00125
O23 -0.00321 0.00357 0.00119
O24 -0.00200 -0.00212 0.00030
O25 -0.00435 0.00148 0.00047
O26 -0.03427 0.03693 0.00038
O27 -0.01354 -0.00872 0.00011
O28 -0.00980 0.00821 -0.03521
O29 -0.00249 0.00233 -0.00209
O30 -0.00158 -0.00132 -0.00062
O31 0.00149 0.00000 -0.00396
O32 0.00071 -0.00102 -0.00011
O33 0.00072 0.00103 -0.00015
O34 -0.00086 0.00022 -0.00297
O35 -0.00160 0.00210 -0.00223
O36 -0.00092 -0.00121 -0.00160
K1 0.00383 0.00036 0.00005
K2 -0.00227 0.00267 0.00198
K3 -0.00085 -0.00006 -0.00049
K4 -0.00012 -0.00001 0.00025
K5 -0.00210 0.00247 0.00195
K6 0.00380 0.00035 -0.00018
K7 0.00065 0.00005 -0.00025
K8 0.00029 0.00004 0.00046
K9 -0.00225 0.00284 -0.00168
K10 -0.00162 0.00326 -0.00224
K11 -0.00023 0.00002 -0.00071
K12 -0.00039 -0.00002 0.00037
V1 0.00289 -0.00058 -0.00159
V2 -0.00565 0.00062 -0.02085
V3 -0.00065 0.00080 0.01828
Nb1 -0.02218 -0.00077 -0.00557
Nb2 -0.00379 0.00026 -0.01818
Nb3 -0.00103 0.00000 0.00355
Sb1 0.03273 -0.00608 -0.00144
Sb2 -0.00402 0.00070 0.01627
Sb3 -0.00237 0.00007 0.00288
Ta1 -0.00312 -0.00007 0.00001
Ta2 -0.02944 0.00221 -0.00039
Ta3 0.00571 -0.00130 0.00221

O14 moved by -0.01424 0.00472 0.00000
O1 -0.00702 0.01287 -0.04240
O2 -0.04848 0.04011 0.00080
O3 -0.05323 -0.01327 0.00072
O4 -0.00812 0.00049 -0.00028
O5 -0.00362 0.00205 0.00239
O6 -0.00244 -0.00072 0.00135
O7 -0.00142 0.00014 -0.00037
O8 0.00360 -0.00328 -0.00037
O9 0.00360 0.00333 -0.00043
O10 0.00083 -0.00010 0.00075
O11 0.00786 -0.00571 -0.00097
O12 0.00698 0.00450 -0.00119
O13 -0.00784 0.01468 0.04859
O14 0.25654 -0.18287 0.00204
O15 0.05246 0.07272 0.00011
O16 -0.00658 0.01334 0.05201
O17 0.00825 -0.00789 0.00168
O18 0.00670 0.00603 0.00115
O19 -0.00100 -0.00015 0.00433
O20 -0.00073 0.00060 -0.00070
O21 -0.00065 -0.00057 -0.00072
O22 0.00055 0.00006 0.00255
O23 -0.00534 0.00436 0.00251
O24 -0.00365 -0.00278 0.00107
O25 -0.00907 0.00066 0.00045
O26 -0.05259 0.04498 0.00043
O27 -0.05382 -0.01058 0.00000
O28 -0.00794 0.01375 -0.04796
O29 -0.00399 0.00264 -0.00354
O30 -0.00287 -0.00195 -0.00142
O31 0.00227 -0.00001 -0.00573
O32 0.00051 -0.00089 0.00002
O33 0.00052 0.00090 -0.00003
O34 -0.00144 0.00029 -0.00299
O35 -0.00376 0.00297 -0.00379
O36 -0.00259 -0.00198 -0.00262
K1 0.00681 -0.00035 0.00006
K2 -0.00610 0.00174 0.00236
K3 -0.00119 -0.00008 -0.00026
K4 -0.00021 -0.00002 0.00004
K5 -0.00611 0.00120 0.00185
K6 0.00678 -0.00038 -0.00036
K7 0.00107 0.00006 -0.00016
K8 0.00054 0.00007 0.00049
K9 -0.00620 0.00158 -0.00154
K10 -0.00695 0.00054 0.00000
K11 -0.00031 0.00003 -0.00116
K12 -0.00056 -0.00004 0.00058
V1 0.00666 -0.00110 -0.00190
V2 -0.00824 0.00094 -0.02891
V3 -0.00162 0.00136 0.02602
Nb1 -0.04722 -0.01371 -0.00731
Nb2 -0.00627 0.00040 -0.02645
Nb3 -0.00025 -0.00001 0.00319
Sb1 0.06496 0.00639 -0.00116
Sb2 -0.00639 0.00107 0.02291
Sb3 -0.00254 0.00010 0.00324
Ta1 -0.00353 -0.00009 -0.00112
Ta2 -0.05718 -0.00648 -0.00020
Ta3 0.01162 -0.00192 0.00234

O14 moved by 0.01424 -0.00472 0.00000
O1 0.00719 -0.01282 0.04164
O2 0.04950 -0.04070 -0.00050
O3 0.05435 0.01362 -0.00044
O4 0.00835 -0.00049 0.00083
O5 0.00455 -0.00445 -0.00213
O6 0.00342 0.00313 -0.00109
O7 0.00119 -0.00014 -0.00318
O8 0.00052 -0.00079 -0.00086
O9 0.00048 0.00080 -0.00080
O10 -0.00062 0.00010 0.00002
O11 -0.00836 0.00657 0.00013
O12 -0.00747 -0.00545 0.00036
O13 0.00856 -0.01468 -0.04719
O14 -0.25522 0.18159 -0.00232
O15 -0.05188 -0.07221 -0.00046
O16 0.00695 -0.01332 -0.04842
O17 -0.00676 0.00546 -0.00158
O18 -0.00517 -0.00354 -0.00100
O19 0.00116 0.00015 -0.00931
O20 0.00143 -0.00129 -0.00068
O21 0.00139 0.00122 -0.00066
O22 -0.00024 -0.00007 -0.00536
O23 0.00599 -0.00447 -0.00324
O24 0.00431 0.00291 -0.00180
O25 0.00942 -0.00067 0.00177
O26 0.05544 -0.04759 -0.00017
O27 0.05661 0.01354 0.00025
O28 0.00802 -0.01379 0.05109
O29 0.00466 -0.00496 0.00399
O30 0.00358 0.00431 0.00189
O31 -0.00227 0.00001 0.00585
O32 0.00190 -0.00189 -0.00081
O33 0.00189 0.00187 -0.00078
O34 0.00171 -0.00029 -0.00268
O35 0.00650 -0.00524 0.00342
O36 0.00532 0.00429 0.00225
K1 -0.00708 0.00036 -0.00028
K2 0.00569 -0.00185 -0.00223
K3 0.00089 0.00009 -0.00056
K4 0.00022 0.00001 0.00063
K5 0.00633 -0.00107 -0.00166
K6 -0.00692 0.00039 0.00087
K7 -0.00123 -0.00006 -0.00067
K8 -0.00066 -0.00007 0.00030
K9 0.00584 -0.00171 0.00189
K10 0.00674 -0.00039 0.00040
K11 -0.00011 -0.00003 0.00054
K12 0.00028 0.00004 -0.00009
V1 -0.00826 0.00108 0.00067
V2 0.00559 -0.00098 0.02843
V3 0.00133 -0.00138 -0.02798
Nb1 0.05232 0.00481 0.00482
Nb2 0.00351 -0.00030 0.02963
Nb3 -0.00483 0.00008 0.00459
Sb1 -0.06887 -0.00639 -0.00236
Sb2 0.00420 -0.00107 -0.02179
Sb3 -0.00153 -0.00009 0.00110
Ta1 -0.00132 0.00002 0.00699
Ta2 0.04548 0.01597 -0.00181
Ta3 -0.01397 0.00184 0.00049

O14 moved by 0.00000 0.00000 -0.01500
O1 -0.01336 0.01285 -0.00920
O2 -0.00018 0.00035 0.00249
O3 -0.00037 -0.00037 0.00698
O4 -0.00029 0.00000 0.00406
O5 0.00249 -0.00260 -0.00159
O6 0.00159 0.00189 -0.00065
O7 -0.00014 0.00002 -0.00770
O8 0.00190 -0.00190 -0.00286
O9 0.00192 0.00196 -0.00283
O10 -0.00007 0.00003 -0.00610
O11 -0.00082 0.00093 -0.00340
O12 -0.00032 -0.00052 -0.00273
O13 0.01425 -0.01343 -0.01346
O14 0.00115 -0.00438 0.10185
O15 0.00058 0.00028 0.01151
O16 0.01271 -0.01239 -0.00788
O17 0.00107 -0.00140 -0.00131
O18 0.00115 0.00164 -0.00131
O19 0.00063 0.00014 -0.01037
O20 0.00032 -0.00035 -0.00291
O21 0.00034 0.00033 -0.00282
O22 0.00041 -0.00009 -0.00818
O23 0.00316 -0.00191 -0.00307
O24 0.00192 0.00102 -0.00175
O25 0.00030 -0.00009 0.00364
O26 0.00173 -0.00164 0.00189
O27 0.00200 0.00171 0.00705
O28 -0.01469 0.01357 -0.01157
O29 -0.00169 -0.00003 -0.00222
O30 -0.00096 0.00038 -0.00065
O31 0.00047 0.00012 -0.00620
O32 0.00144 -0.00161 -0.00234
O33 0.00143 0.00158 -0.00228
O34 0.00028 -0.00006 -0.01006
O35 -0.00039 -0.00031 -0.00290
O36 0.00038 0.00071 -0.00179
K1 -0.00007 -0.00002 -0.00131
K2 -0.00051 -0.00083 -0.00387
K3 -0.00001 0.00000 0.00107
K4 -0.00002 0.00000 0.00196
K5 0.00000 -0.00061 -0.00365
K6 0.00005 0.00006 -0.00116
K7 0.00012 0.00003 0.00072
K8 -0.00024 -0.00001 0.00180
K9 -0.00015 0.00073 -0.00369
K10 0.00118 0.00219 -0.00545
K11 -0.00051 -0.00002 0.00098
K12 0.00007 0.00001 0.00184
V1 -0.00159 0.00049 0.00193
V2 -0.00209 -0.00059 0.01137
V3 0.00151 0.00043 0.01134
Nb1 -0.00161 0.00019 -0.04376
Nb2 -0.00384 0.00020 0.01705
Nb3 -0.00269 0.00003 0.01368
Sb1 -0.00158 0.00003 -0.01276
Sb2 0.00073 0.00010 0.01154
Sb3 -0.00169 0.00001 0.01107
Ta1 -0.00251 -0.00002 0.01337
Ta2 -0.00269 0.00082 -0.03935
Ta3 -0.00218 0.00032 0.00592

O14 moved by 0.00000 0.00000 0.01500
O1 0.01408 -0.01314 0.00801
O2 0.00022 0.00001 -0.00219
O3 0.00059 0.00026 -0.00669
O4 0.00052 -0.00001 -0.00300
O5 -0.00146 0.00016 0.00184
O6 -0.00054 0.00056 0.00092
O7 -0.00011 -0.00003 0.00422
O8 0.00221 -0.00217 0.00162
O9 0.00216 0.00216 0.00160
O10 0.00030 -0.00003 0.00688
O11 0.00031 -0.00007 0.00258
O12 -0.00017 -0.00043 0.00193
O13 -0.01406 0.01375 0.01450
O14 -0.00068 0.00386 -0.10224
O15 0.00002 0.00019 -0.01187
O16 -0.01186 0.01211 0.01194
O17 0.00047 -0.00109 0.00144
O18 0.00042 0.00089 0.00143
O19 -0.00046 -0.00014 0.00538
O20 0.00037 -0.00033 0.00154
O21 0.00039 0.00031 0.00145
O22 -0.00012 0.00009 0.00537
O23 -0.00260 0.00182 0.00236
O24 -0.00133 -0.00091 0.00101
O25 0.00006 0.00008 -0.00192
O26 0.00230 -0.00210 -0.00163
O27 0.00179 0.00171 -0.00679
O28 0.01422 -0.01326 0.01506
O29 0.00232 -0.00231 0.00265
O30 0.00164 0.00199 0.00112
O31 -0.00048 -0.00012 0.00631
O32 0.00098 -0.00118 0.00155
O33 0.00099 0.00119 0.00148
O34 -0.00002 0.00006 0.00435
O35 0.00319 -0.00197 0.00254
O36 0.00239 0.00161 0.00142
K1 -0.00020 0.00002 0.00121
K2 0.00012 0.00065 0.00393
K3 -0.00028 0.00001 -0.00188
K4 0.00004 -0.00001 -0.00130
K5 0.00021 0.00080 0.00392
K6 -0.00019 -0.00006 0.00155
K7 -0.00028 -0.00002 -0.00155
K8 0.00011 0.00001 -0.00101
K9 -0.00021 -0.00093 0.00412
K10 -0.00131 -0.00193 0.00572
K11 0.00008 0.00002 -0.00160
K12 -0.00036 0.00000 -0.00136
V1 -0.00009 -0.00050 -0.00339
V2 -0.00069 0.00055 -0.01184
V3 -0.00178 -0.00045 -0.01326
Nb1 -0.00269 0.00079 0.04127
Nb2 0.00123 -0.00013 -0.01394
Nb3 -0.00239 0.00004 -0.00594
Sb1 -0.00236 -0.00001 0.00921
Sb2 -0.00301 -0.00011 -0.01044
Sb3 -0.00236 0.00000 -0.00673
Ta1 -0.00236 -0.00005 -0.00750
Ta2 0.00087 -0.00184 0.03745
Ta3 -0.00015 -0.00041 -0.00283

O16 moved by -0.01424 0.00472 0.00000
O1 0.00006 0.00028 -0.00184
O2 -0.00693 0.00978 -0.01710
O3 -0.00103 -0.00591 -0.00907
O4 -0.00304 0.00036 -0.00047
O5 -0.00821 0.01159 0.01378
O6 -0.00112 -0.00483 0.00763
O7 -0.00164 0.00016 0.00567
O8 0.00158 -0.00163 -0.00122
O9 0.00150 0.00158 -0.00126
O10 0.00053 -0.00001 -0.00244
O11 -0.00020 0.00054 -0.00041
O12 -0.00010 -0.00051 -0.00057
O13 -0.00129 0.00048 0.00312
O14 -0.00738 0.01036 0.01548
O15 -0.00015 -0.00519 0.00763
O16 0.11002 -0.03225 0.04624
O17 -0.00736 0.00795 -0.02531
O18 -0.00206 -0.00766 -0.01284
O19 0.00484 -0.00012 -0.01778
O20 -0.00056 0.00023 -0.00062
O21 -0.00046 -0.00018 -0.00065
O22 -0.00022 0.00001 -0.00191
O23 -0.00080 0.00076 -0.00066
O24 -0.00067 -0.00063 -0.00069
O25 -0.00182 0.00049 -0.00349
O26 -0.00245 -0.00007 -0.00011
O27 -0.00311 0.00019 -0.00012
O28 -0.00255 0.00022 0.00177
O29 -0.00320 0.00045 0.00079
O30 -0.00307 -0.00015 0.00079
O31 -0.00146 0.00015 -0.00064
O32 0.00317 -0.00302 -0.00070
O33 0.00321 0.00305 -0.00082
O34 0.00011 0.00004 -0.00377
O35 0.00165 -0.00123 -0.00108
O36 0.00174 0.00134 -0.00096
K1 0.00068 0.00016 0.00106
K2 0.00224 0.00052 -0.00052
K3 0.00142 0.00008 0.00056
K4 0.00022 0.00000 0.00052
K5 -0.00143 -0.00027 0.00048
K6 -0.00788 0.00052 -0.00107
K7 -0.00001 0.00006 -0.00141
K8 -0.00012 0.00001 0.00059
K9 0.00047 0.00014 -0.00033
K10 -0.00563 0.00164 -0.00062
K11 -0.00179 -0.00015 -0.00026
K12 -0.00030 -0.00001 0.00054
V1 0.00815 -0.00376 -0.00618
V2 -0.04660 0.01292 -0.01506
V3 0.00762 -0.00068 -0.00079
Nb1 -0.03396 0.00826 0.00518
Nb2 -0.00008 -0.00010 0.00049
Nb3 -0.00392 -0.00003 -0.00001
Sb1 0.00959 -0.00256 0.00075
Sb2 -0.00278 0.00028 0.00254
Sb3 -0.00025 0.00001 0.00352
Ta1 -0.00397 0.00008 0.01040
Ta2 0.01096 -0.00351 -0.00224
Ta3 -0.00014 -0.00021 0.00546

O16 moved by 0.01424 -0.00472 0.00000
O1 0.00036 -0.00028 0.00019
O2 0.00723 -0.00978 0.01768
O3 0.00121 0.00573 0.00934
O4 0.00323 -0.00037 0.00145
O5 0.00932 -0.01423 -0.01380
O6 0.00205 0.00724 -0.00738
O7 0.00142 -0.00017 -0.00929
O8 0.00254 -0.00245 -0.00002
O9 0.00259 0.00255 0.00003
O10 -0.00031 0.00002 0.00320
O11 -0.00030 0.00032 -0.00042
O12 -0.00037 -0.00043 -0.00025
O13 0.00182 -0.00047 -0.00225
O14 0.00799 -0.01077 -0.01554
O15 0.00092 0.00576 -0.00798
O16 -0.11053 0.03217 -0.04109
O17 0.00880 -0.01022 0.02476
O18 0.00372 0.01009 0.01289
O19 -0.00473 0.00012 0.01290
O20 0.00126 -0.00092 -0.00077
O21 0.00120 0.00083 -0.00074
O22 0.00052 -0.00002 -0.00094
O23 0.00141 -0.00088 -0.00008
O24 0.00128 0.00076 -0.00005
O25 0.00217 -0.00050 0.00540
O26 0.00612 -0.00329 0.00041
O27 0.00677 0.00323 0.00041
O28 0.00247 -0.00023 0.00202
O29 0.00389 -0.00283 -0.00036
O30 0.00379 0.00255 -0.00034
O31 0.00146 -0.00015 0.00073
O32 -0.00077 0.00026 -0.00010
O33 -0.00081 -0.00030 0.00001
O34 0.00015 -0.00004 -0.00198
O35 0.00111 -0.00102 0.00069
O36 0.00099 0.00095 0.00058
K1 -0.00094 -0.00016 -0.00121
K2 -0.00283 -0.00052 0.00080
K3 -0.00173 -0.00007 -0.00136
K4 -0.00021 0.00000 0.00014
K5 0.00145 0.00027 -0.00048
K6 0.00880 -0.00048 0.00150
K7 -0.00015 -0.00006 0.00060
K8 -0.00001 -0.00001 0.00020
K9 -0.00065 -0.00014 0.00048
K10 0.00527 -0.00159 0.00119
K11 0.00137 0.00015 -0.00035
K12 0.00002 0.00001 -0.00005
V1 -0.00985 0.00384 0.00490
V2 0.04434 -0.01291 0.01518
V3 -0.00797 0.00065 -0.00119
Nb1 0.03047 -0.00817 -0.00870
Nb2 -0.00261 0.00018 0.00274
Nb3 -0.00114 0.00010 0.00788
Sb1 -0.01339 0.00261 -0.00440
Sb2 0.00051 -0.00028 -0.00128
Sb3 -0.00382 0.00000 0.00086
Ta1 -0.00090 -0.00014 -0.00456
Ta2 -0.01382 0.00336 0.00017
Ta3 -0.00219 0.00013 -0.00245

O16 moved by 0.00000 0.00000 -0.01500
O1 0.00052 0.00000 -0.07439
O2 -0.03502 0.03226 -0.01032
O3 -0.03501 -0.03228 -0.01032
O4 0.00163 0.00000 0.04541
O5 0.02438 -0.02504 -0.00775
O6 0.02440 0.02505 -0.00775
O7 0.00124 0.00000 -0.01233
O8 -0.00243 0.00193 -0.00915
O9 -0.00245 -0.00191 -0.00915
O10 0.00072 0.00000 -0.02884
O11 0.00364 -0.00283 -0.00983
O12 0.00365 0.00280 -0.00982
O13 0.00550 0.00000 -0.01312
O14 0.04076 -0.03709 -0.01023
O15 0.04075 0.03708 -0.01023
O16 0.04833 0.00000 0.36485
O17 -0.03427 0.03789 -0.01911
O18 -0.03427 -0.03788 -0.01911
O19 0.01674 0.00000 -0.07940
O20 0.00035 -0.00087 -0.00697
O21 0.00037 0.00085 -0.00697
O22 -0.00008 0.00000 -0.02393
O23 0.00051 -0.00030 -0.00679
O24 0.00051 0.00030 -0.00679
O25 -0.00519 0.00000 -0.01729
O26 0.00369 -0.00445 0.00706
O27 0.00367 0.00447 0.00706
O28 -0.00033 -0.00001 0.05400
O29 -0.00141 -0.00148 0.00544
O30 -0.00139 0.00149 0.00544
O31 -0.00746 0.00000 -0.00397
O32 0.00743 -0.00665 -0.00870
O33 0.00743 0.00664 -0.00871
O34 0.00036 0.00000 -0.03236
O35 -0.00254 0.00223 -0.01011
O36 -0.00255 -0.00221 -0.01011
K1 0.00339 0.00000 0.00319
K2 0.00124 0.00000 -0.01502
K3 0.00575 0.00000 0.00427
K4 0.00046 0.00000 0.00587
K5 -0.00034 0.00000 0.00511
K6 0.00240 0.00000 -0.01293
K7 -0.00282 0.00000 0.00073
K8 -0.00067 0.00000 0.00576
K9 -0.00311 0.00000 0.00301
K10 -0.00394 0.00000 -0.02275
K11 -0.00340 0.00000 0.00474
K12 0.00007 0.00000 0.00642
V1 -0.02255 -0.00001 -0.02494
V2 -0.03843 -0.00001 -0.05321
V3 0.02468 -0.00001 -0.03227
Nb1 -0.00630 0.00004 -0.05734
Nb2 -0.00633 0.00004 0.03167
Nb3 -0.01035 0.00004 0.03284
Sb1 0.03171 0.00000 -0.02889
Sb2 -0.00105 0.00000 0.04760
Sb3 0.00374 0.00000 0.02517
Ta1 -0.00374 -0.00003 0.06529
Ta2 -0.04602 -0.00004 -0.03649
Ta3 0.00342 -0.00004 0.03638

O16 moved by 0.00000 0.00000 0.01500
O1 -0.00009 0.00000 0.07432
O2 0.03578 -0.03264 0.01035
O3 0.03580 0.03262 0.01034
O4 -0.00146 0.00000 -0.04457
O5 -0.02338 0.02262 0.00814
O6 -0.02336 -0.02261 0.00815
O7 -0.00154 0.00000 0.00914
O8 0.00650 -0.00596 0.00789
O9 0.00648 0.00598 0.00789
O10 -0.00048 0.00000 0.02954
O11 -0.00424 0.00378 0.00902
O12 -0.00423 -0.00382 0.00903
O13 -0.00499 0.00000 0.01381
O14 -0.04051 0.03697 0.00958
O15 -0.04051 -0.03698 0.00958
O16 -0.04376 0.00000 -0.36323
O17 0.03485 -0.03918 0.01940
O18 0.03486 0.03919 0.01941
O19 -0.01629 0.00000 0.07331
O20 0.00031 0.00020 0.00560
O21 0.00033 -0.00022 0.00560
O22 0.00036 0.00000 0.02107
O23 0.00010 0.00018 0.00604
O24 0.00010 -0.00018 0.00604
O25 0.00556 0.00000 0.01907
O26 -0.00006 0.00112 -0.00689
O27 -0.00008 -0.00109 -0.00690
O28 0.00016 -0.00001 -0.05004
O29 0.00192 -0.00077 -0.00488
O30 0.00194 0.00078 -0.00487
O31 0.00734 0.00000 0.00412
O32 -0.00492 0.00379 0.00791
O33 -0.00492 -0.00380 0.00790
O34 -0.00009 0.00000 0.02667
O35 0.00540 -0.00458 0.00976
O36 0.00539 0.00460 0.00976
K1 -0.00368 0.00000 -0.00329
K2 -0.00164 0.00000 0.01525
K3 -0.00596 0.00000 -0.00505
K4 -0.00043 0.00000 -0.00521
K5 0.00036 0.00000 -0.00507
K6 -0.00232 0.00000 0.01336
K7 0.00265 0.00000 -0.00161
K8 0.00054 0.00000 -0.00498
K9 0.00296 0.00000 -0.00281
K10 0.00345 0.00000 0.02326
K11 0.00289 0.00000 -0.00537
K12 -0.00035 0.00000 -0.00593
V1 0.02133 -0.00001 0.02322
V2 0.03313 -0.00001 0.03812
V3 -0.02438 -0.00001 0.02987
Nb1 0.00252 0.00004 0.07205
Nb2 0.00375 0.00004 -0.02832
Nb3 0.00519 0.00004 -0.02528
Sb1 -0.03562 0.00000 0.02574
Sb2 -0.00121 0.00000 -0.04658
Sb3 -0.00771 0.00000 -0.02080
Ta1 -0.00120 -0.00003 -0.05909
Ta2 0.04335 -0.00004 0.03470
Ta3 -0.00585 -0.00004 -0.03330

O17 moved by 0.00000 -0.01500 0.00000
O1 -0.00013 0.00011 0.00195
O2 0.00232 -0.00283 0.00088
O3 0.00208 0.00195 0.00062
O4 0.00173 -0.00054 0.00020
O5 0.02135 -0.02114 0.00049
O6 -0.00804 0.00017 0.00022
O7 0.00151 -0.00051 -0.00109
O8 -0.00190 0.00207 -0.00024
O9 -0.00116 -0.00125 -0.00013
O10 -0.00004 0.00007 -0.00230
O11 -0.00100 0.00104 -0.00045
O12 -0.00095 -0.00106 -0.00044
O13 -0.00016 -0.00002 -0.00237
O14 -0.00495 0.00507 -0.00034
O15 -0.00347 -0.00355 -0.00055
O16 0.00965 -0.00014 0.04072
O17 -0.19573 0.34737 -0.00004
O18 -0.01687 -0.08327 0.00034
O19 0.00976 -0.00010 -0.03985
O20 0.00278 -0.00255 0.00133
O21 0.00189 0.00181 0.00056
O22 -0.00027 0.00006 -0.00110
O23 0.00047 -0.00018 -0.00040
O24 0.00047 0.00019 -0.00040
O25 0.00092 -0.00013 0.00074
O26 0.00365 -0.00329 -0.00164
O27 0.00293 0.00260 -0.00090
O28 0.01006 -0.01099 -0.02121
O29 0.00822 -0.01981 -0.00028
O30 0.00779 0.00040 0.00010
O31 0.00897 -0.01018 0.02029
O32 0.00393 -0.00479 -0.00126
O33 0.00358 0.00381 -0.00099
O34 0.00081 -0.00011 -0.00217
O35 0.00195 -0.00161 -0.00015
O36 0.00196 0.00165 -0.00016
K1 -0.00052 -0.00004 0.00005
K2 -0.00143 -0.00657 0.00481
K3 -0.00142 -0.00645 -0.00496
K4 0.00023 0.00002 0.00009
K5 0.00017 0.00002 0.00007
K6 -0.00282 -0.00038 0.00107
K7 -0.00283 -0.00035 -0.00122
K8 -0.00033 -0.00003 0.00022
K9 0.00011 0.00002 0.00034
K10 -0.00017 0.00058 -0.00170
K11 0.00004 0.00056 0.00167
K12 -0.00008 0.00000 0.00012
V1 -0.01014 0.01454 -0.00093
V2 0.18853 -0.25586 -0.00232
V3 -0.02860 0.05360 0.00024
Nb1 0.00155 -0.00041 -0.02049
Nb2 -0.00062 0.00001 0.00241
Nb3 -0.00789 0.00086 0.00168
Sb1 -0.00587 0.00068 -0.00019
Sb2 -0.00099 0.00006 0.00047
Sb3 -0.00005 -0.00055 -0.00898
Ta1 -0.00056 -0.00013 0.02174
Ta2 0.00172 -0.00041 0.01454
Ta3 -0.00208 -0.00006 0.00125

O17 moved by 0.00000 0.01500 0.00000
O1 0.00053 -0.00010 -0.00327
O2 -0.00201 0.00292 -0.00060
O3 -0.00173 -0.00205 -0.00033
O4 -0.00150 0.00053 0.00072
O5 -0.02004 0.01841 -0.00023
O6 0.00863 0.00211 0.00003
O7 -0.00173 0.00050 -0.00247
O8 0.00601 -0.00616 -0.00099
O9 0.00524 0.00539 -0.00110
O10 0.00026 -0.00007 0.00308
O11 0.00048 -0.00017 -0.00037
O12 0.00047 0.00011 -0.00036
O13 0.00068 0.00002 0.00322
O14 0.00558 -0.00559 -0.00003
O15 0.00409 0.00406 0.00019
O16 -0.00927 0.00052 -0.03634
O17 0.18156 -0.33366 0.00023
O18 0.01830 0.08449 -0.00022
O19 -0.00978 0.00048 0.03466
O20 -0.00209 0.00189 -0.00271
O21 -0.00115 -0.00119 -0.00194
O22 0.00057 -0.00007 -0.00171
O23 0.00014 0.00006 -0.00033
O24 0.00014 -0.00006 -0.00033
O25 -0.00056 0.00013 0.00116
O26 0.00002 -0.00005 0.00190
O27 0.00071 0.00079 0.00116
O28 -0.01032 0.01095 0.02528
O29 -0.00779 0.01787 0.00073
O30 -0.00708 0.00176 0.00036
O31 -0.00906 0.01014 -0.02052
O32 -0.00153 0.00203 0.00048
O33 -0.00116 -0.00105 0.00018
O34 -0.00055 0.00011 -0.00353
O35 0.00082 -0.00066 -0.00021
O36 0.00080 0.00066 -0.00020
K1 0.00024 0.00004 -0.00019
K2 0.00104 0.00647 -0.00428
K3 0.00094 0.00635 0.00394
K4 -0.00022 -0.00002 0.00057
K5 -0.00015 -0.00003 -0.00008
K6 0.00269 0.00039 -0.00065
K7 0.00268 0.00035 0.00040
K8 0.00020 0.00003 0.00057
K9 -0.00028 -0.00002 -0.00019
K10 -0.00004 -0.00033 0.00258
K11 -0.00029 -0.00031 -0.00257
K12 -0.00020 0.00000 0.00037
V1 0.00858 -0.01432 -0.00043
V2 -0.17472 0.23974 0.00173
V3 0.02842 -0.05341 -0.00222
Nb1 -0.00496 0.00047 0.01810
Nb2 -0.00203 0.00007 0.00079
Nb3 0.00282 -0.00080 0.00611
Sb1 0.00195 -0.00069 -0.00336
Sb2 -0.00128 -0.00004 0.00064
Sb3 -0.00403 0.00058 0.01337
Ta1 -0.00428 0.00005 -0.01597
Ta2 -0.00447 0.00035 -0.01658
Ta3 -0.00027 -0.00002 0.00172

O17 moved by -0.01424 0.00472 0.00000
O1 0.00071 -0.00006 -0.00384
O2 -0.00307 0.00270 -0.00174
O3 -0.00233 -0.00180 -0.00098
O4 -0.00419 0.00031 -0.00101
O5 -0.01614 0.01271 -0.00016
O6 -0.01994 -0.00561 -0.00003
O7 -0.00424 0.00033 -0.00062
O8 0.00797 -0.00651 -0.00123
O9 0.00723 0.00565 -0.00127
O10 0.00036 -0.00003 0.00354
O11 0.00068 -0.00030 -0.00036
O12 0.00067 0.00024 -0.00035
O13 0.00090 0.00001 0.00419
O14 0.00805 -0.00633 0.00015
O15 0.00642 0.00460 0.00028
O16 -0.00828 0.00798 -0.04265
O17 0.29840 -0.27688 -0.00021
O18 0.04888 0.04428 -0.00034
O19 -0.00887 0.00803 0.04070
O20 -0.00380 0.00233 -0.00391
O21 -0.00247 -0.00169 -0.00262
O22 0.00069 -0.00008 -0.00186
O23 0.00000 0.00016 -0.00031
O24 0.00001 -0.00016 -0.00030
O25 -0.00093 0.00018 0.00117
O26 -0.00111 -0.00021 0.00299
O27 -0.00020 0.00072 0.00181
O28 -0.00853 0.01453 0.03168
O29 -0.01241 0.02391 0.00084
O30 -0.02451 0.00865 0.00034
O31 -0.00711 0.01346 -0.02591
O32 -0.00302 0.00231 0.00157
O33 -0.00208 -0.00116 0.00083
O34 -0.00090 0.00018 -0.00338
O35 0.00070 -0.00056 -0.00021
O36 0.00070 0.00059 -0.00021
K1 0.00045 0.00006 -0.00019
K2 -0.00355 0.00218 -0.00117
K3 -0.00337 0.00236 0.00125
K4 -0.00029 -0.00003 0.00075
K5 -0.00027 -0.00004 0.00010
K6 0.00429 0.00017 -0.00086
K7 0.00427 0.00014 0.00061
K8 0.00035 0.00005 0.00058
K9 -0.00036 -0.00002 -0.00039
K10 -0.00612 -0.00423 -0.00349
K11 -0.00626 -0.00417 0.00342
K12 -0.00028 -0.00001 0.00021
V1 0.02134 -0.00141 -0.00050
V2 -0.26035 0.22745 0.00217
V3 0.01924 -0.07496 -0.00257
Nb1 -0.00777 0.00069 0.02246
Nb2 -0.00212 0.00006 0.00050
Nb3 0.00712 -0.00134 0.00533
Sb1 0.00533 -0.00100 -0.00276
Sb2 -0.00144 -0.00002 0.00072
Sb3 -0.00525 0.00081 0.01712
Ta1 -0.00640 0.00020 -0.02014
Ta2 -0.00683 0.00064 -0.02144
Ta3 0.00006 -0.00003 0.00166

O17 moved by 0.01424 -0.00472 0.00000
O1 -0.00031 0.00007 0.00250
O2 0.00336 -0.00263 0.00201
O3 0.00267 0.00171 0.00125
O4 0.00436 -0.00032 0.00191
O5 0.01711 -0.01515 0.00041
O6 0.02104 0.00801 0.00029
O7 0.00396 -0.00034 -0.00292
O8 -0.00382 0.00243 0.00000
O9 -0.00311 -0.00150 0.00004
O10 -0.00013 0.00003 -0.00274
O11 -0.00119 0.00117 -0.00045
O12 -0.00115 -0.00119 -0.00045
O13 -0.00037 -0.00001 -0.00332
O14 -0.00737 0.00580 -0.00052
O15 -0.00575 -0.00408 -0.00065
O16 0.00865 -0.00786 0.04721
O17 -0.30925 0.29562 0.00044
O18 -0.04867 -0.04188 0.00046
O19 0.00884 -0.00791 -0.04606
O20 0.00446 -0.00298 0.00251
O21 0.00318 0.00230 0.00123
O22 -0.00039 0.00007 -0.00096
O23 0.00061 -0.00028 -0.00042
O24 0.00060 0.00028 -0.00042
O25 0.00128 -0.00018 0.00074
O26 0.00475 -0.00312 -0.00271
O27 0.00382 0.00267 -0.00154
O28 0.00838 -0.01438 -0.02736
O29 0.01259 -0.02558 -0.00039
O30 0.02426 -0.00635 0.00012
O31 0.00713 -0.01333 0.02546
O32 0.00539 -0.00507 -0.00233
O33 0.00447 0.00393 -0.00163
O34 0.00115 -0.00017 -0.00232
O35 0.00207 -0.00170 -0.00015
O36 0.00206 0.00172 -0.00015
K1 -0.00072 -0.00006 0.00005
K2 0.00316 -0.00227 0.00161
K3 0.00289 -0.00245 -0.00218
K4 0.00030 0.00003 -0.00009
K5 0.00028 0.00004 -0.00010
K6 -0.00439 -0.00017 0.00126
K7 -0.00439 -0.00014 -0.00141
K8 -0.00047 -0.00005 0.00021
K9 0.00019 0.00002 0.00054
K10 0.00574 0.00438 0.00423
K11 0.00584 0.00433 -0.00417
K12 0.00000 0.00001 0.00027
V1 -0.02259 0.00152 -0.00086
V2 0.27381 -0.24996 -0.00279
V3 -0.02026 0.07497 0.00058
Nb1 0.00431 -0.00062 -0.02483
Nb2 -0.00054 0.00002 0.00270
Nb3 -0.01211 0.00139 0.00245
Sb1 -0.00919 0.00099 -0.00078
Sb2 -0.00082 0.00003 0.00039
Sb3 0.00113 -0.00077 -0.01267
Ta1 0.00154 -0.00029 0.02590
Ta2 0.00401 -0.00070 0.01930
Ta3 -0.00241 -0.00004 0.00131

O17 moved by 0.00000 0.00000 -0.01500
O1 0.00008 0.00006 -0.00549
O2 -0.00305 0.00229 -0.00216
O3 -0.00139 -0.00094 -0.00061
O4 0.00087 0.00003 0.00575
O5 0.00074 -0.00146 0.00222
O6 0.00041 0.00121 0.00408
O7 -0.00071 0.00000 0.00326
O8 0.00076 -0.00089 -0.00229
O9 0.00147 0.00161 -0.00229
O10 0.00030 -0.00004 -0.00455
O11 -0.00030 0.00047 -0.00204
O12 -0.00028 -0.00050 -0.00197
O13 0.00061 -0.00015 -0.00516
O14 0.00165 -0.00143 -0.00157
O15 0.00122 0.00094 -0.00155
O16 -0.01948 0.01913 -0.01710
O17 0.00130 -0.00275 0.11717
O18 0.00051 0.00114 0.00816
O19 0.02046 -0.01965 -0.02194
O20 -0.00105 0.00019 -0.00243
O21 -0.00032 0.00006 -0.00158
O22 -0.00006 0.00001 -0.00591
O23 0.00045 -0.00020 -0.00178
O24 0.00042 0.00017 -0.00170
O25 -0.00001 0.00008 -0.00333
O26 0.00352 -0.00255 -0.00132
O27 0.00263 0.00211 -0.00050
O28 0.01126 -0.01000 -0.00439
O29 0.00026 -0.00122 0.00266
O30 0.00028 0.00111 0.00415
O31 -0.01105 0.00984 -0.00578
O32 0.00471 -0.00396 -0.00293
O33 0.00297 0.00249 -0.00138
O34 0.00033 -0.00008 -0.00786
O35 0.00132 -0.00107 -0.00183
O36 0.00133 0.00111 -0.00176
K1 0.00002 0.00003 0.00091
K2 0.00187 0.00324 -0.00493
K3 -0.00203 -0.00316 -0.00522
K4 0.00017 0.00000 0.00145
K5 0.00003 -0.00002 0.00116
K6 0.00047 0.00007 -0.00101
K7 -0.00059 -0.00006 -0.00144
K8 -0.00023 -0.00002 0.00138
K9 -0.00027 0.00000 0.00113
K10 -0.00340 -0.00348 -0.00690
K11 0.00300 0.00367 -0.00753
K12 -0.00012 0.00002 0.00144
V1 -0.00097 0.00010 -0.00988
V2 -0.00194 0.00120 -0.05374
V3 -0.00008 0.00036 -0.02633
Nb1 -0.00102 0.00029 0.01389
Nb2 -0.00145 0.00005 0.00886
Nb3 -0.00445 0.00069 0.00484
Sb1 -0.00066 -0.00045 -0.00165
Sb2 -0.00101 0.00000 0.00714
Sb3 -0.00024 0.00020 0.00809
Ta1 -0.00362 -0.00027 0.01875
Ta2 -0.00438 0.00040 0.00676
Ta3 -0.00126 -0.00003 0.00855

O17 moved by 0.00000 0.00000 0.01500
O1 0.00032 -0.00005 0.00415
O2 0.00341 -0.00225 0.00247
O3 0.00175 0.00083 0.00087
O4 -0.00067 -0.00003 -0.00495
O5 0.00008 -0.00079 -0.00196
O6 0.00045 0.00118 -0.00382
O7 0.00046 -0.00001 -0.00668
O8 0.00337 -0.00320 0.00110
O9 0.00263 0.00253 0.00106
O10 -0.00007 0.00004 0.00536
O11 -0.00022 0.00040 0.00123
O12 -0.00021 -0.00045 0.00117
O13 -0.00009 0.00016 0.00601
O14 -0.00100 0.00092 0.00118
O15 -0.00059 -0.00044 0.00119
O16 0.02045 -0.01954 0.02142
O17 0.00209 -0.00249 -0.11703
O18 0.00117 0.00170 -0.00804
O19 -0.01988 0.01923 0.01683
O20 0.00172 -0.00086 0.00104
O21 0.00104 0.00058 0.00021
O22 0.00036 -0.00002 0.00310
O23 0.00016 0.00008 0.00105
O24 0.00019 -0.00004 0.00097
O25 0.00036 -0.00009 0.00525
O26 0.00012 -0.00080 0.00160
O27 0.00100 0.00129 0.00076
O28 -0.01166 0.01028 0.00826
O29 0.00041 -0.00116 -0.00221
O30 0.00046 0.00125 -0.00368
O31 0.01078 -0.00955 0.00574
O32 -0.00227 0.00116 0.00213
O33 -0.00056 0.00027 0.00058
O34 -0.00007 0.00008 0.00217
O35 0.00145 -0.00119 0.00147
O36 0.00143 0.00120 0.00140
K1 -0.00030 -0.00002 -0.00106
K2 -0.00234 -0.00346 0.00550
K3 0.00147 0.00296 0.00417
K4 -0.00016 0.00000 -0.00079
K5 -0.00001 0.00002 -0.00118
K6 -0.00059 -0.00006 0.00147
K7 0.00045 0.00007 0.00059
K8 0.00010 0.00002 -0.00059
K9 0.00010 0.00000 -0.00098
K10 0.00329 0.00380 0.00783
K11 -0.00317 -0.00338 0.00659
K12 -0.00016 -0.00002 -0.00096
V1 -0.00060 -0.00013 0.00852
V2 -0.00287 0.00129 0.05322
V3 -0.00024 -0.00044 0.02433
Nb1 -0.00243 -0.00022 -0.01634
Nb2 -0.00122 0.00003 -0.00566
Nb3 -0.00061 -0.00061 0.00286
Sb1 -0.00325 0.00046 -0.00185
Sb2 -0.00125 0.00001 -0.00604
Sb3 -0.00383 -0.00017 -0.00371
Ta1 -0.00125 0.00019 -0.01295
Ta2 0.00165 -0.00048 -0.00881
Ta3 -0.00109 -0.00004 -0.00559

O19 moved by -0.01424 0.00472 0.00000
O1 0.00052 -0.00001 0.00226
O2 0.00195 -0.00140 0.00027
O3 0.00199 0.00141 0.00040
O4 -0.00183 0.00028 -0.00619
O5 -0.00793 0.01149 -0.01340
O6 -0.00087 -0.00475 -0.00727
O7 -0.00258 0.00022 -0.00148
O8 -0.00498 0.00754 -0.01633
O9 0.00123 -0.00326 -0.00844
O10 -0.00032 0.00039 -0.00058
O11 -0.00054 0.00079 -0.00038
O12 -0.00041 -0.00074 -0.00025
O13 -0.00017 0.00002 0.00133
O14 -0.00048 0.00045 0.00030
O15 -0.00056 -0.00053 0.00039
O16 0.00504 -0.00012 0.01773
O17 -0.00766 0.00823 0.02564
O18 -0.00234 -0.00797 0.01312
O19 0.11058 -0.03243 -0.04203
O20 -0.00432 0.00149 -0.00019
O21 -0.00490 -0.00139 -0.00026
O22 -0.00184 0.00050 -0.00290
O23 -0.00086 0.00082 0.00017
O24 -0.00073 -0.00070 0.00014
O25 0.00024 0.00002 0.00256
O26 0.00083 -0.00096 -0.00002
O27 0.00081 0.00098 -0.00003
O28 -0.00168 0.00015 0.00256
O29 -0.00328 0.00044 -0.00037
O30 -0.00318 -0.00016 -0.00034
O31 -0.00293 0.00031 -0.00059
O32 -0.00792 0.01101 0.01778
O33 -0.00029 -0.00554 0.00931
O34 -0.00157 0.00047 0.00386
O35 0.00204 -0.00155 0.00075
O36 0.00210 0.00162 0.00061
K1 -0.00022 0.00001 -0.00031
K2 0.00154 0.00009 -0.00077
K3 0.00320 0.00055 0.00026
K4 0.00092 0.00015 0.00073
K5 -0.00012 -0.00001 -0.00030
K6 0.00001 0.00007 0.00139
K7 -0.00911 0.00049 0.00068
K8 0.00044 0.00014 -0.00075
K9 0.00012 0.00000 -0.00013
K10 -0.00174 -0.00016 0.00028
K11 -0.00576 0.00166 0.00031
K12 -0.00163 -0.00025 -0.00005
V1 0.00816 -0.00380 0.00416
V2 -0.04724 0.01313 0.01398
V3 0.00814 -0.00074 -0.00076
Nb1 -0.00274 0.00014 -0.00881
Nb2 0.00050 -0.00014 0.00174
Nb3 0.01190 -0.00373 -0.00045
Sb1 -0.00285 -0.00009 0.00124
Sb2 -0.00278 0.00027 -0.00069
Sb3 0.00951 -0.00257 0.00271
Ta1 -0.03368 0.00777 -0.00587
Ta2 0.00100 0.00004 -0.00262
Ta3 -0.00066 -0.00015 -0.00413

O19 moved by 0.01424 -0.00472 0.00000
O1 -0.00012 0.00002 -0.00355
O2 -0.00164 0.00147 0.00003
O3 -0.00164 -0.00152 -0.00011
O4 0.00206 -0.00030 0.00714
O5 0.00901 -0.01412 0.01392
O6 0.00179 0.00716 0.00751
O7 0.00230 -0.00023 -0.00215
O8 0.00908 -0.01152 0.01481
O9 0.00299 0.00744 0.00720
O10 0.00055 -0.00040 0.00176
O11 0.00004 0.00006 -0.00042
O12 -0.00006 -0.00020 -0.00054
O13 0.00070 -0.00002 -0.00045
O14 0.00111 -0.00095 -0.00065
O15 0.00118 0.00102 -0.00074
O16 -0.00452 0.00012 -0.01361
O17 0.00912 -0.01051 -0.02489
O18 0.00400 0.01040 -0.01294
O19 -0.11156 0.03235 0.03599
O20 0.00503 -0.00218 -0.00123
O21 0.00563 0.00202 -0.00115
O22 0.00216 -0.00049 0.00008
O23 0.00148 -0.00094 -0.00090
O24 0.00135 0.00082 -0.00087
O25 0.00012 -0.00003 -0.00062
O26 0.00284 -0.00241 0.00029
O27 0.00283 0.00244 0.00030
O28 0.00154 -0.00016 0.00120
O29 0.00398 -0.00282 0.00083
O30 0.00389 0.00255 0.00082
O31 0.00298 -0.00032 0.00066
O32 0.01031 -0.01386 -0.01884
O33 0.00250 0.00819 -0.01008
O34 0.00182 -0.00048 -0.00959
O35 0.00072 -0.00070 -0.00109
O36 0.00064 0.00067 -0.00095
K1 -0.00005 -0.00001 0.00016
K2 -0.00174 -0.00008 0.00107
K3 -0.00384 -0.00054 -0.00104
K4 -0.00092 -0.00015 -0.00006
K5 0.00014 0.00001 0.00028
K6 -0.00015 -0.00006 -0.00097
K7 0.01008 -0.00044 -0.00151
K8 -0.00055 -0.00014 0.00154
K9 -0.00029 0.00000 0.00027
K10 0.00136 0.00016 0.00031
K11 0.00536 -0.00162 -0.00091
K12 0.00135 0.00026 0.00053
V1 -0.00985 0.00387 -0.00557
V2 0.04495 -0.01311 -0.01508
V3 -0.00849 0.00070 -0.00126
Nb1 -0.00069 -0.00006 0.00632
Nb2 -0.00318 0.00022 0.00144
Nb3 -0.01684 0.00388 0.00838
Sb1 -0.00107 0.00009 -0.00485
Sb2 0.00051 -0.00026 0.00165
Sb3 -0.01368 0.00254 0.00170
Ta1 0.02886 -0.00782 0.01271
Ta2 -0.00375 -0.00011 0.00060
Ta3 -0.00167 0.00008 0.00709

O19 moved by 0.00000 0.00000 -0.01500
O1 0.00004 0.00000 -0.02956
O2 -0.00499 0.00422 -0.00774
O3 -0.00498 -0.00423 -0.00775
O4 -0.00169 0.00000 -0.00336
O5 -0.02258 0.02199 -0.00659
O6 -0.02256 -0.02198 -0.00659
O7 -0.00060 0.00000 0.05070
O8 -0.03229 0.02966 -0.01092
O9 -0.03231 -0.02964 -0.01092
O10 0.00214 0.00000 -0.08081
O11 -0.00404 0.00364 -0.01000
O12 -0.00402 -0.00368 -0.00999
O13 0.00074 0.00000 -0.02807
O14 0.00584 -0.00510 -0.00805
O15 0.00584 0.00510 -0.00805
O16 -0.01574 0.00000 -0.07373
O17 0.03368 -0.03794 -0.01942
O18 0.03368 0.03795 -0.01942
O19 -0.03879 0.00001 0.38942
O20 0.00317 -0.00338 0.00596
O21 0.00319 0.00336 0.00596
O22 -0.00493 0.00000 -0.01906
O23 0.00052 -0.00030 -0.00649
O24 0.00052 0.00030 -0.00649
O25 -0.00012 0.00000 -0.02015
O26 0.00292 -0.00239 -0.00577
O27 0.00291 0.00241 -0.00577
O28 0.00798 -0.00001 -0.00694
O29 0.00230 -0.00123 0.00458
O30 0.00232 0.00124 0.00459
O31 -0.00061 0.00000 0.04207
O32 0.04274 -0.03975 -0.01317
O33 0.04274 0.03974 -0.01318
O34 0.00506 0.00000 -0.01643
O35 0.00502 -0.00423 -0.00968
O36 0.00501 0.00425 -0.00967
K1 0.00049 0.00000 0.00521
K2 -0.00545 0.00000 0.00454
K3 -0.00100 0.00000 -0.01524
K4 0.00340 0.00000 0.00344
K5 0.00007 0.00000 0.00598
K6 0.00264 0.00000 0.00107
K7 -0.00261 0.00000 -0.01237
K8 -0.00299 0.00000 0.00306
K9 -0.00076 0.00000 0.00535
K10 0.00242 0.00000 0.00492
K11 0.00331 0.00000 -0.02230
K12 -0.00039 0.00000 0.00506
V1 0.01974 -0.00001 -0.03232
V2 0.03500 -0.00001 -0.04713
V3 -0.02386 -0.00001 -0.02452
Nb1 -0.00268 0.00004 0.05955
Nb2 0.00307 0.00004 0.03493
Nb3 -0.04848 0.00004 -0.02917
Sb1 0.00371 0.00000 0.01744
Sb2 -0.00058 0.00000 0.04761
Sb3 0.02864 0.00000 -0.02441
Ta1 -0.01564 -0.00003 -0.07992
Ta2 -0.01045 -0.00004 0.02936
Ta3 -0.00569 -0.00004 0.03026

O19 moved by 0.00000 0.00000 0.01500
O1 0.00037 0.00000 0.02831
O2 0.00541 -0.00422 0.00803
O3 0.00543 0.00421 0.00802
O4 0.00183 0.00000 0.00395
O5 0.02355 -0.02439 0.00669
O6 0.02357 0.02439 0.00669
O7 0.00028 0.00000 -0.05407
O8 0.03603 -0.03335 0.00996
O9 0.03601 0.03337 0.00996
O10 -0.00187 0.00000 0.08018
O11 0.00343 -0.00269 0.00917
O12 0.00345 0.00265 0.00917
O13 -0.00023 0.00000 0.02892
O14 -0.00528 0.00467 0.00770
O15 -0.00529 -0.00467 0.00771
O16 0.01658 0.00000 0.07899
O17 -0.03303 0.03658 0.01933
O18 -0.03303 -0.03657 0.01934
O19 0.04350 0.00000 -0.39056
O20 -0.00253 0.00271 -0.00725
O21 -0.00251 -0.00273 -0.00725
O22 0.00521 0.00000 0.01638
O23 0.00009 0.00018 0.00578
O24 0.00009 -0.00018 0.00578
O25 0.00049 0.00000 0.02209
O26 0.00071 -0.00095 0.00601
O27 0.00069 0.00097 0.00600
O28 -0.00822 -0.00001 0.01060
O29 -0.00179 -0.00102 -0.00423
O30 -0.00177 0.00103 -0.00422
O31 0.00062 0.00000 -0.04217
O32 -0.03993 0.03655 0.01264
O33 -0.03993 -0.03656 0.01263
O34 -0.00479 0.00000 0.01093
O35 -0.00216 0.00188 0.00930
O36 -0.00216 -0.00186 0.00930
K1 -0.00077 0.00000 -0.00535
K2 0.00533 0.00000 -0.00425
K3 0.00050 0.00000 0.01450
K4 -0.00335 0.00000 -0.00282
K5 -0.00006 0.00000 -0.00599
K6 -0.00279 0.00000 -0.00058
K7 0.00265 0.00000 0.01154
K8 0.00284 0.00000 -0.00233
K9 0.00060 0.00000 -0.00520
K10 -0.00288 0.00000 -0.00430
K11 -0.00387 0.00000 0.02175
K12 0.00009 0.00000 -0.00463
V1 -0.02089 -0.00001 0.03121
V2 -0.04054 -0.00001 0.06169
V3 0.02410 -0.00001 0.02294
Nb1 -0.00081 0.00004 -0.06235
Nb2 -0.00563 0.00004 -0.03183
Nb3 0.04344 0.00004 0.03648
Sb1 -0.00768 0.00000 -0.02081
Sb2 -0.00169 0.00000 -0.04640
Sb3 -0.03264 0.00000 0.02853
Ta1 0.01010 -0.00003 0.06712
Ta2 0.00784 -0.00004 -0.03131
Ta3 0.00326 -0.00004 -0.02744

O20 moved by 0.00000 -0.01500 0.00000
O1 0.00100 -0.00013 -0.00077
O2 0.00068 -0.00045 0.00000
O3 0.00066 0.00040 0.00000
O4 -0.00123 -0.00001 -0.00333
O5 0.00244 -0.00420 -0.00202
O6 0.00175 0.00329 -0.00066
O7 0.00784 -0.00610 -0.03322
O8 0.00998 -0.01035 -0.00056
O9 0.01767 0.01427 -0.00051
O10 0.00196 -0.00018 0.00283
O11 0.00234 -0.00213 -0.00147
O12 0.00186 0.00146 -0.00100
O13 0.00017 -0.00014 -0.00320
O14 0.00110 -0.00087 -0.00019
O15 0.00105 0.00082 -0.00019
O16 0.00085 -0.00011 0.00156
O17 0.00283 -0.00347 0.00057
O18 0.00238 0.00276 0.00031
O19 0.00193 -0.00020 -0.00553
O20 -0.14808 0.23580 0.00328
O21 -0.02454 -0.09739 -0.00109
O22 0.01107 -0.00930 -0.02890
O23 -0.00449 0.00479 -0.00006
O24 -0.00364 -0.00376 -0.00050
O25 -0.00026 0.00000 0.00329
O26 0.00078 -0.00079 0.00010
O27 0.00076 0.00082 0.00005
O28 0.00071 0.00002 0.00511
O29 -0.00321 0.00345 0.00055
O30 -0.00234 -0.00229 0.00076
O31 0.00743 -0.00772 0.02719
O32 0.03228 -0.03481 -0.00031
O33 0.01157 0.01232 -0.00052
O34 0.00783 -0.00666 0.02683
O35 0.00299 -0.00337 0.00139
O36 0.00227 0.00233 0.00064
K1 0.00014 0.00002 -0.00011
K2 -0.00017 -0.00001 -0.00002
K3 -0.00090 -0.00434 -0.00320
K4 0.00021 -0.00320 0.00192
K5 -0.00042 -0.00004 -0.00001
K6 0.00058 0.00006 0.00017
K7 0.00182 -0.00164 0.00094
K8 0.00172 -0.00184 -0.00095
K9 0.00006 0.00002 0.00019
K10 -0.00080 -0.00004 0.00060
K11 -0.00286 -0.00004 0.00014
K12 -0.00292 -0.00009 -0.00053
V1 0.00000 -0.00074 0.01600
V2 -0.00471 0.00049 0.00170
V3 0.00451 -0.00128 -0.01731
Nb1 -0.00339 0.00010 -0.00067
Nb2 0.00106 -0.00039 0.01937
Nb3 0.03142 -0.01592 0.00583
Sb1 -0.00135 -0.00005 -0.00077
Sb2 -0.00501 0.00065 -0.00088
Sb3 0.05820 -0.05956 0.00071
Ta1 -0.02730 0.00019 0.00319
Ta2 -0.00101 -0.00002 -0.00156
Ta3 0.00275 -0.00042 -0.01525

O20 moved by 0.00000 0.01500 0.00000
O1 -0.00060 0.00013 -0.00056
O2 -0.00036 0.00052 0.00030
O3 -0.00030 -0.00051 0.00028
O4 0.00146 0.00000 0.00423
O5 -0.00146 0.00180 0.00227
O6 -0.00073 -0.00087 0.00092
O7 -0.00808 0.00595 0.03008
O8 -0.00594 0.00636 -0.00067
O9 -0.01378 -0.01009 -0.00072
O10 -0.00177 0.00019 -0.00205
O11 -0.00286 0.00299 0.00067
O12 -0.00235 -0.00240 0.00020
O13 0.00036 0.00014 0.00403
O14 -0.00048 0.00037 -0.00017
O15 -0.00044 -0.00034 -0.00017
O16 -0.00029 0.00011 0.00264
O17 -0.00129 0.00098 -0.00048
O18 -0.00082 -0.00024 -0.00020
O19 -0.00180 0.00021 0.00056
O20 0.14638 -0.23490 -0.00465
O21 0.02550 0.09768 -0.00029
O22 -0.01064 0.00934 0.02576
O23 0.00513 -0.00493 -0.00066
O24 0.00427 0.00390 -0.00022
O25 0.00063 0.00000 -0.00140
O26 0.00290 -0.00258 0.00016
O27 0.00289 0.00260 0.00021
O28 -0.00084 -0.00003 -0.00140
O29 0.00387 -0.00579 -0.00011
O30 0.00304 0.00466 -0.00031
O31 -0.00732 0.00777 -0.02676
O32 -0.03053 0.03288 -0.00048
O33 -0.00874 -0.00977 -0.00029
O34 -0.00758 0.00651 -0.03289
O35 -0.00023 0.00112 -0.00176
O36 0.00048 -0.00003 -0.00101
K1 -0.00042 -0.00001 -0.00004
K2 -0.00003 0.00002 0.00034
K3 0.00072 0.00447 0.00262
K4 -0.00010 0.00331 -0.00145
K5 0.00044 0.00004 -0.00001
K6 -0.00072 -0.00005 0.00026
K7 -0.00209 0.00150 -0.00161
K8 -0.00196 0.00169 0.00158
K9 -0.00022 -0.00002 -0.00004
K10 0.00042 0.00004 0.00000
K11 0.00246 0.00004 -0.00076
K12 0.00266 0.00010 0.00102
V1 -0.00167 0.00072 -0.01742
V2 0.00196 -0.00051 -0.00223
V3 -0.00481 0.00126 0.01537
Nb1 -0.00003 -0.00003 -0.00183
Nb2 -0.00375 0.00048 -0.01621
Nb3 -0.04175 0.02037 0.00193
Sb1 -0.00258 0.00006 -0.00277
Sb2 0.00277 -0.00064 0.00197
Sb3 -0.05475 0.05357 0.00360
Ta1 0.02269 -0.00044 0.00267
Ta2 -0.00173 -0.00005 -0.00038
Ta3 -0.00514 0.00035 0.01830

O20 moved by -0.01424 0.00472 0.00000
O1 -0.00112 0.00019 -0.00060
O2 -0.00070 0.00081 0.00035
O3 -0.00063 -0.00078 0.00033
O4 0.00222 -0.00001 0.00605
O5 -0.00278 0.00197 0.00373
O6 -0.00187 -0.00138 0.00176
O7 -0.00653 0.01056 0.04146
O8 -0.01418 0.00810 -0.00066
O9 -0.05627 -0.01674 -0.00073
O10 -0.00554 -0.00088 -0.00223
O11 -0.00433 0.00307 0.00191
O12 -0.00351 -0.00256 0.00091
O13 0.00061 0.00021 0.00557
O14 -0.00081 0.00061 -0.00020
O15 -0.00074 -0.00056 -0.00020
O16 -0.00077 0.00016 0.00230
O17 -0.00326 0.00177 -0.00143
O18 -0.00208 -0.00066 -0.00067
O19 -0.00548 -0.00082 0.00127
O20 0.27741 -0.21245 -0.00230
O21 0.03580 0.05464 -0.00048
O22 -0.00981 0.01461 0.03525
O23 0.00835 -0.00635 -0.00077
O24 0.00751 0.00519 -0.00019
O25 0.00095 0.00001 -0.00264
O26 0.00345 -0.00300 0.00018
O27 0.00344 0.00302 0.00024
O28 -0.00115 -0.00002 -0.00281
O29 0.00638 -0.00702 -0.00028
O30 0.00543 0.00544 -0.00054
O31 -0.00628 0.01218 -0.03668
O32 -0.04810 0.04063 -0.00053
O33 -0.05111 -0.01643 -0.00030
O34 -0.00567 0.01109 -0.04363
O35 -0.00150 0.00115 -0.00314
O36 -0.00053 -0.00012 -0.00184
K1 -0.00059 -0.00002 0.00017
K2 -0.00010 0.00002 0.00072
K3 -0.00430 0.00111 -0.00039
K4 -0.00362 0.00172 -0.00092
K5 0.00075 0.00006 0.00000
K6 -0.00105 -0.00008 -0.00001
K7 -0.00646 -0.00012 -0.00081
K8 -0.00639 -0.00018 0.00045
K9 -0.00034 -0.00004 -0.00027
K10 0.00082 0.00006 -0.00015
K11 0.00488 -0.00078 -0.00083
K12 0.00508 -0.00069 0.00127
V1 -0.00281 0.00124 -0.02457
V2 0.00559 -0.00104 -0.00242
V3 -0.00733 0.00201 0.02188
Nb1 0.00086 -0.00005 -0.00169
Nb2 -0.00670 0.00082 -0.02352
Nb3 -0.06539 0.01901 0.00144
Sb1 -0.00285 0.00008 -0.00329
Sb2 0.00696 -0.00104 0.00219
Sb3 -0.08744 0.04984 0.00416
Ta1 0.06429 0.02192 0.00258
Ta2 -0.00204 -0.00005 -0.00015
Ta3 -0.00857 0.00056 0.02566

O20 moved by 0.01424 -0.00472 0.00000
O1 0.00152 -0.00018 -0.00072
O2 0.00103 -0.00075 -0.00004
O3 0.00099 0.00068 -0.00005
O4 -0.00198 0.00001 -0.00515
O5 0.00377 -0.00435 -0.00347
O6 0.00290 0.00379 -0.00150
O7 0.00646 -0.01056 -0.04438
O8 0.01793 -0.01194 -0.00057
O9 0.06128 0.02108 -0.00051
O10 0.00574 0.00089 0.00286
O11 0.00378 -0.00219 -0.00271
O12 0.00299 0.00161 -0.00171
O13 -0.00008 -0.00022 -0.00476
O14 0.00142 -0.00110 -0.00016
O15 0.00135 0.00104 -0.00016
O16 0.00133 -0.00015 0.00192
O17 0.00477 -0.00425 0.00153
O18 0.00362 0.00317 0.00079
O19 0.00563 0.00083 -0.00606
O20 -0.27972 0.21539 0.00101
O21 -0.03488 -0.05420 -0.00090
O22 0.01009 -0.01474 -0.03856
O23 -0.00771 0.00621 0.00006
O24 -0.00689 -0.00506 -0.00052
O25 -0.00058 -0.00001 0.00453
O26 0.00023 -0.00037 0.00008
O27 0.00021 0.00039 0.00001
O28 0.00101 0.00001 0.00652
O29 -0.00575 0.00470 0.00070
O30 -0.00475 -0.00308 0.00098
O31 0.00628 -0.01229 0.03730
O32 0.04947 -0.04253 -0.00026
O33 0.05258 0.01875 -0.00051
O34 0.00611 -0.01108 0.03735
O35 0.00429 -0.00340 0.00278
O36 0.00330 0.00242 0.00148
K1 0.00031 0.00002 -0.00032
K2 -0.00009 -0.00002 -0.00041
K3 0.00412 -0.00103 -0.00029
K4 0.00377 -0.00166 0.00145
K5 -0.00073 -0.00007 -0.00001
K6 0.00090 0.00008 0.00045
K7 0.00617 0.00004 0.00012
K8 0.00615 0.00009 0.00020
K9 0.00018 0.00004 0.00041
K10 -0.00120 -0.00005 0.00075
K11 -0.00528 0.00078 0.00017
K12 -0.00534 0.00070 -0.00073
V1 0.00116 -0.00126 0.02313
V2 -0.00832 0.00101 0.00178
V3 0.00708 -0.00205 -0.02378
Nb1 -0.00427 0.00013 -0.00083
Nb2 0.00406 -0.00072 0.02665
Nb3 0.05244 -0.01067 0.00630
Sb1 -0.00108 -0.00007 -0.00026
Sb2 -0.00922 0.00104 -0.00102
Sb3 0.09479 -0.06213 0.00013
Ta1 -0.06872 -0.02207 0.00326
Ta2 -0.00070 -0.00002 -0.00179
Ta3 0.00615 -0.00062 -0.02261

O20 moved by 0.00000 0.00000 -0.01500
O1 0.00028 0.00002 -0.00728
O2 0.00024 0.00000 -0.00208
O3 0.00025 -0.00003 -0.00200
O4 -0.00020 -0.00014 -0.00594
O5 0.00255 -0.00230 -0.00219
O6 0.00181 0.00197 -0.00064
O7 0.01348 -0.01237 -0.01279
O8 0.00218 -0.00216 0.00347
O9 0.00228 0.00215 0.00605
O10 -0.00004 0.00007 0.00664
O11 0.00276 -0.00149 -0.00308
O12 0.00173 0.00083 -0.00197
O13 0.00069 -0.00031 -0.01007
O14 0.00030 -0.00024 -0.00241
O15 0.00028 0.00022 -0.00231
O16 0.00035 -0.00005 -0.00419
O17 -0.00191 0.00075 -0.00168
O18 -0.00082 0.00002 -0.00084
O19 0.00060 -0.00012 0.00407
O20 0.00008 0.00338 0.09520
O21 0.00043 0.00067 0.01056
O22 0.01418 -0.01339 -0.01801
O23 -0.00001 0.00020 -0.00336
O24 -0.00022 -0.00038 -0.00271
O25 -0.00011 0.00007 -0.00556
O26 0.00181 -0.00168 -0.00238
O27 0.00175 0.00166 -0.00236
O28 -0.00095 -0.00003 -0.00770
O29 0.00065 -0.00154 -0.00204
O30 0.00061 0.00155 -0.00154
O31 -0.01034 0.01085 -0.01445
O32 0.00102 -0.00116 0.00171
O33 0.00098 0.00130 0.00636
O34 -0.01322 0.01270 -0.01331
O35 -0.00125 0.00048 -0.00256
O36 -0.00015 0.00026 -0.00138
K1 0.00007 0.00000 0.00160
K2 0.00027 0.00002 0.00161
K3 -0.00139 -0.00248 -0.00653
K4 0.00018 0.00118 -0.00405
K5 -0.00001 0.00000 0.00147
K6 -0.00034 0.00000 0.00181
K7 0.00030 0.00089 -0.00488
K8 -0.00055 -0.00116 -0.00430
K9 -0.00028 0.00000 0.00177
K10 -0.00034 -0.00002 0.00147
K11 -0.00007 -0.00006 -0.00168
K12 -0.00034 0.00002 -0.00120
V1 -0.00313 -0.00039 0.01078
V2 -0.00001 -0.00036 0.00103
V3 0.00006 0.00016 0.01514
Nb1 -0.00193 0.00006 0.00853
Nb2 -0.00442 0.00072 0.02075
Nb3 -0.00187 -0.00068 -0.03344
Sb1 -0.00210 -0.00002 0.00717
Sb2 -0.00163 -0.00003 0.00247
Sb3 -0.00276 0.00054 -0.03397
Ta1 -0.00242 -0.00002 -0.01024
Ta2 -0.00131 -0.00003 0.01247
Ta3 0.00199 -0.00011 0.01496

O20 moved by 0.00000 0.00000 0.01500
O1 0.00013 -0.00001 0.00595
O2 0.00009 0.00006 0.00238
O3 0.00011 -0.00007 0.00228
O4 0.00041 0.00013 0.00679
O5 -0.00155 -0.00013 0.00242
O6 -0.00078 0.00048 0.00088
O7 -0.01389 0.01255 0.00914
O8 0.00194 -0.00189 -0.00470
O9 0.00176 0.00199 -0.00727
O10 0.00028 -0.00008 -0.00577
O11 -0.00324 0.00234 0.00224
O12 -0.00220 -0.00178 0.00117
O13 -0.00017 0.00031 0.01088
O14 0.00032 -0.00026 0.00205
O15 0.00033 0.00026 0.00195
O16 0.00022 0.00005 0.00838
O17 0.00351 -0.00328 0.00180
O18 0.00241 0.00252 0.00095
O19 -0.00042 0.00012 -0.00914
O20 0.00095 -0.00456 -0.09660
O21 0.00025 -0.00013 -0.01193
O22 -0.01353 0.01303 0.01482
O23 0.00058 -0.00028 0.00264
O24 0.00080 0.00048 0.00199
O25 0.00047 -0.00007 0.00749
O26 0.00185 -0.00168 0.00264
O27 0.00189 0.00175 0.00262
O28 0.00081 0.00002 0.01144
O29 -0.00003 -0.00077 0.00248
O30 0.00006 0.00081 0.00200
O31 0.01063 -0.01114 0.01492
O32 0.00152 -0.00175 -0.00250
O33 0.00165 0.00152 -0.00716
O34 0.01331 -0.01253 0.00774
O35 0.00403 -0.00276 0.00221
O36 0.00291 0.00206 0.00104
K1 -0.00034 0.00000 -0.00175
K2 -0.00047 -0.00001 -0.00131
K3 0.00138 0.00276 0.00606
K4 0.00005 -0.00099 0.00444
K5 0.00003 0.00000 -0.00148
K6 0.00021 0.00001 -0.00138
K7 -0.00065 -0.00108 0.00431
K8 0.00023 0.00095 0.00480
K9 0.00011 0.00000 -0.00162
K10 -0.00005 0.00002 -0.00086
K11 -0.00038 0.00005 0.00108
K12 0.00004 -0.00002 0.00165
V1 0.00149 0.00035 -0.01199
V2 -0.00282 0.00036 -0.00151
V3 -0.00033 -0.00018 -0.01726
Nb1 -0.00150 0.00001 -0.01102
Nb2 0.00174 -0.00062 -0.01739
Nb3 -0.00295 0.00039 0.04121
Sb1 -0.00183 0.00003 -0.01070
Sb2 -0.00067 0.00005 -0.00140
Sb3 -0.00238 0.00066 0.03831
Ta1 -0.00257 0.00002 0.01612
Ta2 -0.00143 -0.00004 -0.01442
Ta3 -0.00429 0.00002 -0.01213

O22 moved by -0.01424 0.00472 0.00000
O1 -0.00179 0.00050 0.00258
O2 -0.00084 0.00074 0.00005
O3 -0.00075 -0.00070 0.00005
O4 0.00018 0.00001 0.00113
O5 -0.00045 -0.00042 0.00036
O6 -0.00033 0.00052 0.00030
O7 -0.00207 0.00048 0.00357
O8 -0.00858 0.01132 -0.01739
O9 -0.00107 -0.00550 -0.00944
O10 -0.00361 0.00056 0.00103
O11 -0.00687 0.00975 0.01586
O12 -0.00103 -0.00588 0.00819
O13 -0.00001 0.00035 0.00126
O14 0.00061 -0.00042 0.00011
O15 0.00065 0.00045 0.00005
O16 -0.00008 0.00002 0.00193
O17 0.00121 -0.00167 -0.00015
O18 0.00117 0.00164 -0.00013
O19 -0.00192 0.00049 -0.00726
O20 -0.01017 0.01303 0.01682
O21 -0.00225 -0.00707 0.00833
O22 0.09005 -0.02892 -0.00312
O23 -0.00700 0.01051 -0.01730
O24 -0.00009 -0.00568 -0.00908
O25 -0.00147 0.00048 -0.00296
O26 0.00241 -0.00206 -0.00013
O27 0.00241 0.00209 -0.00009
O28 0.00013 -0.00001 0.00202
O29 0.00083 -0.00151 0.00036
O30 0.00079 0.00147 0.00037
O31 0.00142 -0.00019 -0.00006
O32 -0.00667 0.00338 -0.00037
O33 -0.00653 -0.00245 -0.00040
O34 -0.00302 0.00055 -0.00306
O35 -0.00318 0.00058 -0.00026
O36 -0.00378 -0.00042 -0.00021
K1 0.00045 0.00016 0.00075
K2 -0.00029 0.00000 0.00019
K3 -0.00192 -0.00025 -0.00051
K4 -0.00575 0.00237 0.00046
K5 0.00089 0.00016 -0.00085
K6 -0.00004 0.00000 0.00016
K7 0.00060 0.00016 -0.00126
K8 -0.00309 0.00068 0.00021
K9 -0.00161 -0.00029 -0.00005
K10 -0.00004 0.00001 0.00029
K11 0.00060 0.00018 0.00062
K12 -0.00136 0.00075 0.00057
V1 -0.00004 -0.00002 -0.00403
V2 -0.00132 0.00002 0.00248
V3 -0.00104 0.00001 -0.00099
Nb1 -0.00069 -0.00006 -0.00327
Nb2 -0.03328 0.00770 0.00240
Nb3 0.01644 -0.00455 -0.00022
Sb1 -0.00151 0.00000 0.00011
Sb2 0.01071 -0.00263 -0.00109
Sb3 -0.03239 0.00763 0.00198
Ta1 0.01722 -0.00448 0.00636
Ta2 -0.00309 0.00011 -0.00152
Ta3 0.01230 -0.00366 0.00422

O22 moved by 0.01424 -0.00472 0.00000
O1 0.00217 -0.00049 -0.00388
O2 0.00117 -0.00068 0.00026
O3 0.00110 0.00060 0.00024
O4 0.00005 -0.00001 -0.00020
O5 0.00145 -0.00199 -0.00009
O6 0.00137 0.00191 -0.00003
O7 0.00183 -0.00047 -0.00700
O8 0.01288 -0.01567 0.01655
O9 0.00511 0.00967 0.00826
O10 0.00379 -0.00057 -0.00033
O11 0.00627 -0.00886 -0.01688
O12 0.00041 0.00485 -0.00898
O13 0.00053 -0.00035 -0.00024
O14 -0.00001 -0.00005 -0.00045
O15 -0.00005 0.00003 -0.00039
O16 0.00065 -0.00002 0.00234
O17 0.00036 -0.00083 0.00027
O18 0.00039 0.00088 0.00026
O19 0.00208 -0.00050 0.00236
O20 0.01068 -0.01344 -0.01780
O21 0.00303 0.00767 -0.00966
O22 -0.08978 0.02894 0.00071
O23 0.00772 -0.01067 0.01636
O24 0.00087 0.00590 0.00836
O25 0.00186 -0.00048 0.00487
O26 0.00128 -0.00132 0.00041
O27 0.00124 0.00133 0.00036
O28 -0.00027 0.00000 0.00176
O29 -0.00016 -0.00086 0.00010
O30 -0.00009 0.00091 0.00010
O31 -0.00144 0.00019 0.00017
O32 0.00909 -0.00617 -0.00038
O33 0.00895 0.00523 -0.00038
O34 0.00333 -0.00055 -0.00275
O35 0.00596 -0.00286 -0.00015
O36 0.00655 0.00275 -0.00019
K1 -0.00074 -0.00015 -0.00089
K2 0.00009 0.00001 0.00011
K3 0.00162 0.00026 -0.00031
K4 0.00576 -0.00237 0.00025
K5 -0.00086 -0.00016 0.00083
K6 -0.00011 0.00000 0.00027
K7 -0.00076 -0.00015 0.00042
K8 0.00226 -0.00069 0.00061
K9 0.00145 0.00029 0.00018
K10 -0.00034 0.00000 0.00030
K11 -0.00102 -0.00018 -0.00125
K12 0.00175 -0.00073 -0.00005
V1 -0.00163 0.00001 0.00259
V2 -0.00146 -0.00003 -0.00310
V3 0.00073 -0.00002 -0.00106
Nb1 -0.00270 0.00013 0.00069
Nb2 0.03060 -0.00762 0.00139
Nb3 -0.02151 0.00451 0.00791
Sb1 -0.00243 0.00001 -0.00369
Sb2 -0.01282 0.00264 0.00231
Sb3 0.02836 -0.00762 0.00073
Ta1 -0.02210 0.00452 -0.00057
Ta2 0.00035 -0.00018 -0.00059
Ta3 -0.01485 0.00356 -0.00109

O22 moved by 0.00000 0.00000 -0.01500
O1 0.00473 0.00000 -0.01611
O2 0.00075 -0.00050 -0.00515
O3 0.00076 0.00048 -0.00515
O4 -0.00182 0.00000 -0.01656
O5 0.00098 -0.00167 -0.00413
O6 0.00100 0.00168 -0.00413
O7 0.00467 0.00000 -0.02057
O8 -0.02646 0.02441 -0.01723
O9 -0.02648 -0.02439 -0.01723
O10 0.00085 0.00000 0.03632
O11 0.02964 -0.02707 -0.00874
O12 0.02965 0.02703 -0.00873
O13 -0.00025 0.00000 -0.07572
O14 0.00363 -0.00294 -0.00698
O15 0.00363 0.00293 -0.00698
O16 -0.00023 0.00000 -0.02046
O17 0.00041 -0.00094 -0.00447
O18 0.00041 0.00095 -0.00446
O19 -0.00149 0.00000 -0.02027
O20 0.02998 -0.02749 -0.01705
O21 0.03000 0.02747 -0.01705
O22 -0.00192 0.00000 0.42763
O23 -0.03394 0.03151 -0.00920
O24 -0.03394 -0.03151 -0.00920
O25 -0.00423 0.00000 -0.00553
O26 -0.00112 0.00069 -0.00673
O27 -0.00113 -0.00067 -0.00673
O28 -0.00141 -0.00001 -0.02723
O29 0.00006 -0.00080 -0.00414
O30 0.00007 0.00081 -0.00413
O31 0.00174 0.00000 -0.02612
O32 0.00055 -0.00086 0.00229
O33 0.00055 0.00085 0.00228
O34 -0.00089 0.00000 0.04199
O35 -0.00088 0.00149 0.00609
O36 -0.00089 -0.00147 0.00609
K1 0.00251 0.00000 0.00232
K2 0.00009 0.00000 0.00421
K3 0.00001 0.00000 0.00547
K4 -0.00009 0.00000 -0.01783
K5 -0.00269 0.00000 0.00261
K6 0.00003 0.00000 0.00409
K7 -0.00118 0.00000 0.00354
K8 -0.00124 0.00000 -0.01183
K9 -0.00020 0.00000 0.00412
K10 -0.00061 0.00000 0.00410
K11 0.00102 0.00000 0.00394
K12 0.00095 0.00000 -0.01239
V1 -0.00121 -0.00001 0.02363
V2 -0.00172 -0.00001 0.02608
V3 0.00013 -0.00001 0.02839
Nb1 -0.00711 0.00004 0.02649
Nb2 0.00419 0.00004 -0.09488
Nb3 -0.03688 0.00004 -0.01581
Sb1 0.00081 0.00000 0.01758
Sb2 -0.02801 0.00000 -0.02129
Sb3 -0.00253 0.00000 -0.11441
Ta1 0.03241 -0.00003 -0.01287
Ta2 -0.00229 -0.00004 0.04864
Ta3 0.03666 -0.00004 -0.03045

O22 moved by 0.00000 0.00000 0.01500
O1 -0.00430 0.00000 0.01479
O2 -0.00041 0.00055 0.00543
O3 -0.00040 -0.00057 0.00542
O4 0.00203 0.00000 0.01734
O5 0.00000 -0.00074 0.00436
O6 0.00002 0.00074 0.00436
O7 -0.00488 0.00000 0.01693
O8 0.03095 -0.02887 0.01610
O9 0.03093 0.02890 0.01611
O10 -0.00064 0.00000 -0.03542
O11 -0.02967 0.02747 0.00811
O12 -0.02966 -0.02750 0.00811
O13 0.00078 0.00000 0.07481
O14 -0.00295 0.00239 0.00657
O15 -0.00295 -0.00239 0.00657
O16 0.00079 0.00000 0.02454
O17 0.00115 -0.00156 0.00455
O18 0.00116 0.00156 0.00455
O19 0.00164 0.00000 0.01517
O20 -0.02966 0.02719 0.01578
O21 -0.02964 -0.02720 0.01578
O22 0.00212 0.00000 -0.43529
O23 0.03404 -0.03113 0.00865
O24 0.03403 0.03113 0.00865
O25 0.00456 0.00000 0.00748
O26 0.00473 -0.00401 0.00695
O27 0.00472 0.00403 0.00695
O28 0.00127 -0.00001 0.03071
O29 0.00059 -0.00154 0.00456
O30 0.00060 0.00154 0.00457
O31 -0.00173 0.00000 0.02599
O32 0.00186 -0.00192 -0.00311
O33 0.00186 0.00191 -0.00312
O34 0.00117 0.00000 -0.04753
O35 0.00365 -0.00374 -0.00636
O36 0.00364 0.00376 -0.00636
K1 -0.00276 0.00000 -0.00248
K2 -0.00029 0.00000 -0.00387
K3 -0.00030 0.00000 -0.00624
K4 0.00011 0.00000 0.01847
K5 0.00267 0.00000 -0.00263
K6 -0.00016 0.00000 -0.00364
K7 0.00102 0.00000 -0.00434
K8 0.00101 0.00000 0.01260
K9 0.00004 0.00000 -0.00399
K10 0.00022 0.00000 -0.00348
K11 -0.00145 0.00000 -0.00453
K12 -0.00112 0.00000 0.01286
V1 -0.00043 -0.00001 -0.02484
V2 -0.00105 -0.00001 -0.02646
V3 -0.00042 -0.00001 -0.03021
Nb1 0.00359 0.00004 -0.02891
Nb2 -0.00671 0.00004 0.08262
Nb3 0.03173 0.00004 0.02362
Sb1 -0.00469 0.00000 -0.02107
Sb2 0.02558 0.00000 0.02210
Sb3 -0.00154 0.00000 0.13988
Ta1 -0.03718 -0.00003 0.01884
Ta2 -0.00046 -0.00004 -0.05010
Ta3 -0.03879 -0.00004 0.03308

O23 moved by 0.00000 -0.01500 0.00000
O1 0.00484 -0.00148 -0.00067
O2 0.00329 -0.00322 0.00216
O3 0.00251 0.00231 0.00144
O4 -0.00039 0.00006 -0.00004
O5 0.00072 -0.00145 -0.00006
O6 0.00072 0.00145 -0.00001
O7 -0.00036 -0.00004 -0.00527
O8 0.00509 -0.00533 0.00139
O9 0.00436 0.00446 0.00074
O10 0.00476 -0.00148 0.00070
O11 0.03267 -0.03405 -0.00061
O12 0.01552 0.01111 -0.00058
O13 0.00963 -0.00800 -0.03564
O14 0.00375 -0.00388 -0.00205
O15 0.00258 0.00242 -0.00115
O16 0.00108 -0.00020 0.00185
O17 0.00098 -0.00138 -0.00008
O18 0.00097 0.00139 -0.00005
O19 0.00095 -0.00020 -0.00272
O20 -0.00465 0.00451 -0.00046
O21 -0.00376 -0.00351 -0.00026
O22 0.00876 -0.00755 0.03007
O23 -0.12385 0.21070 -0.00198
O24 -0.03907 -0.11546 -0.00103
O25 0.00956 -0.00856 0.03248
O26 -0.00297 0.00306 0.00026
O27 -0.00217 -0.00207 0.00049
O28 -0.00012 -0.00005 -0.00179
O29 -0.00007 -0.00081 0.00000
O30 -0.00005 0.00083 0.00004
O31 -0.00022 0.00006 -0.00029
O32 0.00479 -0.00505 -0.00213
O33 0.00356 0.00358 -0.00124
O34 0.01025 -0.00911 -0.03973
O35 0.03751 -0.03934 -0.00063
O36 0.01743 0.01173 -0.00048
K1 0.00179 -0.00301 -0.00239
K2 0.00000 0.00000 0.00027
K3 0.00006 0.00003 -0.00044
K4 0.00235 -0.00239 -0.00141
K5 -0.00411 -0.00036 -0.00001
K6 0.00018 0.00003 0.00014
K7 0.00009 0.00002 -0.00023
K8 0.00204 -0.00288 0.00242
K9 0.00245 -0.00225 0.00153
K10 -0.00052 -0.00004 0.00035
K11 -0.00057 -0.00005 -0.00034
K12 -0.00424 -0.00037 0.00014
V1 -0.00067 -0.00003 0.00080
V2 -0.00172 -0.00004 0.00013
V3 0.00010 0.00000 0.00044
Nb1 -0.00862 0.00131 -0.00124
Nb2 0.02454 -0.00204 0.00428
Nb3 -0.00017 -0.00014 0.02482
Sb1 0.00065 -0.00077 -0.01695
Sb2 -0.03713 0.00629 0.00041
Sb3 0.00094 -0.00073 -0.01331
Ta1 -0.00934 0.00122 0.00265
Ta2 0.00090 -0.00025 0.02002
Ta3 0.02244 0.00097 0.00518

O23 moved by 0.00000 0.01500 0.00000
O1 -0.00444 0.00148 -0.00076
O2 -0.00295 0.00329 -0.00186
O3 -0.00215 -0.00242 -0.00116
O4 0.00062 -0.00007 0.00092
O5 0.00028 -0.00097 0.00031
O6 0.00031 0.00099 0.00027
O7 0.00013 0.00003 0.00177
O8 -0.00098 0.00125 -0.00263
O9 -0.00029 -0.00033 -0.00197
O10 -0.00453 0.00148 0.00019
O11 -0.03279 0.03441 -0.00020
O12 -0.01630 -0.01187 -0.00022
O13 -0.00913 0.00817 0.03613
O14 -0.00315 0.00338 0.00169
O15 -0.00198 -0.00193 0.00078
O16 -0.00052 0.00020 0.00233
O17 0.00059 -0.00113 0.00019
O18 0.00060 0.00114 0.00017
O19 -0.00078 0.00020 -0.00224
O20 0.00535 -0.00521 -0.00093
O21 0.00450 0.00416 -0.00112
O22 -0.00850 0.00771 -0.03256
O23 0.12511 -0.21126 0.00124
O24 0.03965 0.11563 0.00030
O25 -0.00917 0.00840 -0.03091
O26 0.00664 -0.00642 0.00001
O27 0.00581 0.00547 -0.00023
O28 -0.00002 0.00004 0.00548
O29 0.00074 -0.00155 0.00045
O30 0.00075 0.00155 0.00042
O31 0.00021 -0.00007 0.00042
O32 -0.00236 0.00227 0.00134
O33 -0.00113 -0.00082 0.00043
O34 -0.00998 0.00895 0.03437
O35 -0.03514 0.03762 0.00027
O36 -0.01440 -0.00963 0.00012
K1 -0.00223 0.00284 0.00202
K2 -0.00019 0.00000 0.00003
K3 -0.00035 -0.00002 -0.00037
K4 -0.00219 0.00256 0.00230
K5 0.00413 0.00035 0.00002
K6 -0.00033 -0.00003 0.00029
K7 -0.00025 -0.00001 -0.00059
K8 -0.00232 0.00271 -0.00141
K9 -0.00247 0.00242 -0.00160
K10 0.00014 0.00005 0.00025
K11 0.00014 0.00005 -0.00028
K12 0.00396 0.00037 0.00032
V1 -0.00100 0.00001 -0.00215
V2 -0.00107 0.00003 -0.00067
V3 -0.00041 -0.00001 -0.00242
Nb1 0.00520 -0.00123 -0.00122
Nb2 -0.02189 -0.00238 -0.00104
Nb3 -0.00495 0.00022 -0.01710
Sb1 -0.00462 0.00079 0.01342
Sb2 0.03485 -0.00626 0.00069
Sb3 -0.00496 0.00073 0.01763
Ta1 0.00448 -0.00129 0.00318
Ta2 -0.00360 0.00017 -0.02192
Ta3 -0.03065 0.00379 -0.00224

O23 moved by -0.01424 0.00472 0.00000
O1 -0.00920 0.00066 -0.00095
O2 -0.00513 0.00417 -0.00339
O3 -0.00381 -0.00318 -0.00213
O4 0.00090 -0.00009 0.00099
O5 0.00015 -0.00084 0.00038
O6 0.00019 0.00086 0.00033
O7 0.00036 0.00007 0.00338
O8 -0.00317 0.00214 -0.00419
O9 -0.00198 -0.00111 -0.00297
O10 -0.00930 0.00066 0.00034
O11 -0.04968 0.04143 -0.00012
O12 -0.05432 -0.01367 -0.00014
O13 -0.00742 0.01359 0.04870
O14 -0.00535 0.00425 0.00314
O15 -0.00369 -0.00264 0.00166
O16 -0.00101 0.00026 0.00235
O17 0.00047 -0.00105 0.00023
O18 0.00048 0.00106 0.00020
O19 -0.00129 0.00026 -0.00219
O20 0.00845 -0.00645 -0.00105
O21 0.00762 0.00529 -0.00132
O22 -0.00660 0.01281 -0.04323
O23 0.25830 -0.18523 0.00200
O24 0.05385 0.07376 0.00045
O25 -0.00714 0.01394 -0.04185
O26 0.00962 -0.00759 -0.00006
O27 0.00884 0.00656 -0.00040
O28 0.00010 0.00008 0.00713
O29 0.00098 -0.00175 0.00054
O30 0.00099 0.00175 0.00051
O31 0.00039 -0.00009 0.00041
O32 -0.00446 0.00305 0.00271
O33 -0.00277 -0.00148 0.00124
O34 -0.00808 0.01483 0.04753
O35 -0.05355 0.04570 0.00044
O36 -0.05494 -0.01182 0.00029
K1 -0.00615 0.00176 0.00218
K2 -0.00027 0.00000 -0.00019
K3 -0.00050 -0.00003 -0.00017
K4 -0.00631 0.00120 0.00205
K5 0.00717 -0.00036 0.00005
K6 -0.00049 -0.00004 0.00049
K7 -0.00036 -0.00002 -0.00085
K8 -0.00620 0.00162 -0.00152
K9 -0.00642 0.00113 -0.00147
K10 0.00036 0.00007 0.00023
K11 0.00038 0.00007 -0.00026
K12 0.00701 -0.00035 0.00031
V1 -0.00106 0.00002 -0.00279
V2 -0.00087 0.00004 -0.00075
V3 -0.00056 -0.00001 -0.00301
Nb1 0.01111 -0.00188 -0.00111
Nb2 -0.04680 -0.01608 -0.00204
Nb3 -0.00744 0.00034 -0.02582
Sb1 -0.00675 0.00120 0.01987
Sb2 0.06776 0.00635 0.00072
Sb3 -0.00731 0.00110 0.02423
Ta1 0.01035 -0.00191 0.00318
Ta2 -0.00585 0.00029 -0.03069
Ta3 -0.05956 -0.00465 -0.00366

O23 moved by 0.01424 -0.00472 0.00000
O1 0.00960 -0.00065 -0.00072
O2 0.00550 -0.00410 0.00369
O3 0.00420 0.00308 0.00241
O4 -0.00067 0.00008 -0.00010
O5 0.00085 -0.00158 -0.00013
O6 0.00084 0.00158 -0.00007
O7 -0.00058 -0.00008 -0.00688
O8 0.00725 -0.00621 0.00295
O9 0.00602 0.00523 0.00174
O10 0.00952 -0.00066 0.00078
O11 0.04988 -0.04122 -0.00069
O12 0.05462 0.01318 -0.00066
O13 0.00773 -0.01356 -0.04846
O14 0.00592 -0.00474 -0.00350
O15 0.00425 0.00311 -0.00202
O16 0.00157 -0.00026 0.00181
O17 0.00109 -0.00145 -0.00013
O18 0.00109 0.00146 -0.00008
O19 0.00146 -0.00026 -0.00275
O20 -0.00773 0.00575 -0.00035
O21 -0.00688 -0.00464 -0.00008
O22 0.00666 -0.01277 0.04099
O23 -0.25676 0.18407 -0.00272
O24 -0.05325 -0.07362 -0.00118
O25 0.00773 -0.01396 0.04317
O26 -0.00597 0.00424 0.00035
O27 -0.00520 -0.00315 0.00068
O28 -0.00024 -0.00009 -0.00345
O29 -0.00032 -0.00061 -0.00010
O30 -0.00029 0.00063 -0.00005
O31 -0.00040 0.00009 -0.00029
O32 0.00692 -0.00583 -0.00350
O33 0.00523 0.00426 -0.00205
O34 0.00855 -0.01484 -0.05264
O35 0.05552 -0.04723 -0.00080
O36 0.05687 0.01368 -0.00065
K1 0.00567 -0.00188 -0.00252
K2 0.00008 0.00000 0.00049
K3 0.00020 0.00004 -0.00063
K4 0.00652 -0.00107 -0.00119
K5 -0.00715 0.00036 0.00001
K6 0.00034 0.00005 -0.00007
K7 0.00019 0.00003 0.00002
K8 0.00587 -0.00174 0.00250
K9 0.00646 -0.00099 0.00142
K10 -0.00074 -0.00006 0.00038
K11 -0.00081 -0.00007 -0.00036
K12 -0.00729 0.00035 0.00009
V1 -0.00061 -0.00004 0.00143
V2 -0.00192 -0.00005 0.00021
V3 0.00026 0.00000 0.00103
Nb1 -0.01452 0.00195 -0.00123
Nb2 0.05253 0.00730 0.00530
Nb3 0.00225 -0.00026 0.03354
Sb1 0.00274 -0.00117 -0.02340
Sb2 -0.07003 -0.00634 0.00039
Sb3 0.00332 -0.00111 -0.01989
Ta1 -0.01521 0.00184 0.00254
Ta2 0.00322 -0.00038 0.02879
Ta3 0.04806 0.01433 0.00658

O23 moved by 0.00000 0.00000 -0.01500
O1 0.00017 -0.00004 0.00204
O2 -0.00188 0.00109 -0.00266
O3 -0.00102 -0.00068 -0.00150
O4 -0.00067 0.00002 -0.00545
O5 0.00070 -0.00142 -0.00128
O6 0.00070 0.00141 -0.00121
O7 0.00055 -0.00010 -0.00974
O8 0.00023 -0.00116 -0.00326
O9 0.00101 0.00158 -0.00213
O10 0.00013 -0.00006 0.00308
O11 -0.00067 0.00081 0.00175
O12 -0.00061 -0.00067 0.00644
O13 0.01431 -0.01337 -0.01162
O14 0.00285 -0.00182 -0.00290
O15 0.00161 0.00091 -0.00155
O16 -0.00004 -0.00005 -0.00431
O17 0.00083 -0.00129 -0.00136
O18 0.00084 0.00130 -0.00128
O19 0.00063 -0.00005 -0.00864
O20 0.00002 -0.00005 -0.00369
O21 0.00050 0.00046 -0.00304
O22 -0.01315 0.01273 -0.01027
O23 0.00220 -0.00163 0.10177
O24 0.00093 0.00072 0.01143
O25 -0.01386 0.01347 -0.00960
O26 0.00164 -0.00147 -0.00285
O27 0.00216 0.00198 -0.00233
O28 -0.00022 -0.00010 -0.00568
O29 0.00009 -0.00095 -0.00113
O30 0.00013 0.00098 -0.00106
O31 0.00034 0.00002 -0.00561
O32 0.00378 -0.00301 -0.00307
O33 0.00256 0.00214 -0.00176
O34 0.01437 -0.01362 -0.01637
O35 0.00113 -0.00093 0.00162
O36 0.00116 0.00095 0.00681
K1 -0.00035 -0.00079 -0.00391
K2 -0.00013 0.00000 0.00151
K3 -0.00001 0.00001 0.00098
K4 -0.00014 -0.00072 -0.00347
K5 0.00017 -0.00002 -0.00120
K6 0.00002 0.00001 0.00161
K7 -0.00006 0.00002 0.00094
K8 -0.00022 0.00064 -0.00327
K9 -0.00006 0.00086 -0.00385
K10 -0.00029 -0.00001 0.00150
K11 -0.00032 -0.00001 0.00086
K12 -0.00004 -0.00002 -0.00099
V1 -0.00077 -0.00004 0.00777
V2 -0.00165 0.00000 0.00780
V3 0.00002 -0.00001 0.00704
Nb1 -0.00209 0.00036 0.00290
Nb2 -0.00265 0.00085 -0.04044
Nb3 -0.00491 0.00020 0.01971
Sb1 -0.00049 0.00021 0.01012
Sb2 -0.00050 0.00000 -0.00974
Sb3 -0.00038 0.00011 0.01313
Ta1 -0.00298 0.00030 0.00687
Ta2 -0.00400 0.00006 0.01404
Ta3 -0.00159 -0.00011 -0.03951

O23 moved by 0.00000 0.00000 0.01500
O1 0.00023 0.00005 -0.00318
O2 0.00217 -0.00101 0.00295
O3 0.00135 0.00057 0.00179
O4 0.00089 -0.00003 0.00634
O5 0.00029 -0.00100 0.00153
O6 0.00033 0.00102 0.00146
O7 -0.00079 0.00009 0.00624
O8 0.00392 -0.00293 0.00205
O9 0.00308 0.00254 0.00090
O10 0.00009 0.00006 -0.00246
O11 -0.00014 0.00037 -0.00256
O12 -0.00001 -0.00029 -0.00725
O13 -0.01346 0.01306 0.01228
O14 -0.00218 0.00130 0.00252
O15 -0.00097 -0.00042 0.00120
O16 0.00060 0.00006 0.00853
O17 0.00074 -0.00122 0.00147
O18 0.00074 0.00123 0.00140
O19 -0.00047 0.00005 0.00364
O20 0.00069 -0.00065 0.00231
O21 0.00024 0.00018 0.00166
O22 0.01377 -0.01304 0.00759
O23 -0.00168 0.00158 -0.10252
O24 -0.00033 -0.00061 -0.01216
O25 0.01389 -0.01316 0.01132
O26 0.00203 -0.00189 0.00311
O27 0.00149 0.00144 0.00258
O28 0.00009 0.00009 0.00937
O29 0.00057 -0.00141 0.00158
O30 0.00057 0.00140 0.00153
O31 -0.00034 -0.00003 0.00574
O32 -0.00142 0.00026 0.00230
O33 -0.00016 0.00061 0.00095
O34 -0.01444 0.01395 0.01089
O35 0.00200 -0.00170 -0.00198
O36 0.00174 0.00136 -0.00717
K1 -0.00011 0.00060 0.00349
K2 -0.00007 0.00000 -0.00120
K3 -0.00029 0.00000 -0.00179
K4 0.00034 0.00091 0.00441
K5 -0.00015 0.00001 0.00114
K6 -0.00016 0.00000 -0.00118
K7 -0.00009 -0.00001 -0.00177
K8 -0.00009 -0.00083 0.00433
K9 0.00008 -0.00067 0.00373
K10 -0.00009 0.00001 -0.00089
K11 -0.00011 0.00001 -0.00148
K12 -0.00024 0.00002 0.00152
V1 -0.00089 0.00003 -0.00914
V2 -0.00113 -0.00001 -0.00834
V3 -0.00033 0.00000 -0.00902
Nb1 -0.00134 -0.00028 -0.00552
Nb2 -0.00091 0.00015 0.04365
Nb3 -0.00013 -0.00014 -0.01206
Sb1 -0.00343 -0.00018 -0.01361
Sb2 -0.00177 0.00002 0.01084
Sb3 -0.00369 -0.00012 -0.00881
Ta1 -0.00186 -0.00037 -0.00089
Ta2 0.00122 -0.00013 -0.01590
Ta3 0.00018 -0.00093 0.04248

O25 moved by -0.01424 0.00472 0.00000
O1 -0.00346 0.00058 0.00012
O2 -0.01047 0.01340 -0.01679
O3 -0.00262 -0.00749 -0.00863
O4 0.00155 -0.00019 0.00069
O5 0.00100 -0.00155 0.00001
O6 0.00097 0.00151 0.00001
O7 0.00008 -0.00001 -0.00174
O8 0.00107 -0.00133 -0.00077
O9 0.00112 0.00141 -0.00075
O10 -0.00195 0.00050 0.00349
O11 -0.00511 0.00235 -0.00047
O12 -0.00574 -0.00228 -0.00042
O13 -0.00299 0.00052 0.00058
O14 -0.00758 0.00452 -0.00006
O15 -0.00745 -0.00360 -0.00010
O16 -0.00172 0.00050 -0.00304
O17 -0.00013 -0.00051 -0.00016
O18 -0.00004 0.00060 -0.00009
O19 0.00015 0.00003 -0.00281
O20 0.00096 -0.00076 -0.00100
O21 0.00099 0.00074 -0.00095
O22 -0.00152 0.00047 -0.00558
O23 -0.00797 0.01151 -0.01762
O24 -0.00054 -0.00622 -0.00936
O25 0.08910 -0.02882 -0.00076
O26 -0.00842 0.01144 0.01746
O27 -0.00100 -0.00569 0.00922
O28 -0.00196 0.00046 0.00674
O29 0.00074 -0.00158 0.00045
O30 0.00073 0.00155 0.00044
O31 -0.00029 0.00000 0.00065
O32 0.00153 -0.00159 -0.00016
O33 0.00156 0.00159 -0.00021
O34 -0.00048 0.00048 -0.00194
O35 -0.00556 0.00861 0.01647
O36 0.00048 -0.00445 0.00849
K1 -0.00600 0.00237 0.00014
K2 0.00071 0.00018 -0.00081
K3 0.00000 0.00001 -0.00038
K4 0.00057 0.00015 0.00119
K5 -0.00141 0.00074 0.00024
K6 -0.00185 -0.00025 0.00031
K7 -0.00026 0.00000 -0.00045
K8 -0.00165 -0.00028 0.00026
K9 -0.00210 0.00070 -0.00019
K10 0.00049 0.00016 0.00111
K11 -0.00018 0.00000 -0.00023
K12 0.00080 0.00016 -0.00060
V1 -0.00173 0.00001 -0.00078
V2 -0.00072 -0.00001 0.00284
V3 -0.00006 0.00001 -0.00393
Nb1 0.01747 -0.00452 0.00214
Nb2 0.01313 -0.00377 0.00422
Nb3 -0.00425 0.00016 0.00345
Sb1 -0.03220 0.00756 -0.00189
Sb2 0.01140 -0.00270 -0.00103
Sb3 -0.00168 -0.00001 0.00435
Ta1 -0.00150 -0.00010 0.00114
Ta2 0.01802 -0.00445 -0.00508
Ta3 -0.03198 0.00714 0.00253

O25 moved by 0.01424 -0.00472 0.00000
O1 0.00390 -0.00056 -0.00137
O2 0.01061 -0.01306 0.01670
O3 0.00301 0.00733 0.00886
O4 -0.00134 0.00019 0.00020
O5 0.00000 -0.00088 0.00023
O6 0.00007 0.00093 0.00024
O7 -0.00032 0.00000 -0.00185
O8 0.00305 -0.00274 -0.00047
O9 0.00296 0.00271 -0.00049
O10 0.00220 -0.00050 -0.00273
O11 0.00459 -0.00147 -0.00030
O12 0.00524 0.00132 -0.00034
O13 0.00347 -0.00052 0.00037
O14 0.00819 -0.00501 -0.00034
O15 0.00806 0.00407 -0.00028
O16 0.00227 -0.00049 0.00716
O17 0.00170 -0.00200 0.00025
O18 0.00161 0.00192 0.00020
O19 0.00003 -0.00002 -0.00223
O20 -0.00028 0.00009 -0.00040
O21 -0.00027 -0.00011 -0.00044
O22 0.00180 -0.00048 0.00277
O23 0.00849 -0.01161 0.01709
O24 0.00096 0.00623 0.00860
O25 -0.08878 0.02880 0.00240
O26 0.01227 -0.01508 -0.01760
O27 0.00461 0.00916 -0.00901
O28 0.00182 -0.00049 -0.00311
O29 -0.00008 -0.00078 -0.00001
O30 -0.00003 0.00082 0.00001
O31 0.00029 -0.00001 -0.00057
O32 0.00091 -0.00122 -0.00065
O33 0.00088 0.00119 -0.00061
O34 0.00075 -0.00048 -0.00402
O35 0.00841 -0.01089 -0.01663
O36 0.00243 0.00684 -0.00887
K1 0.00572 -0.00236 -0.00033
K2 -0.00091 -0.00018 0.00113
K3 -0.00030 0.00000 -0.00042
K4 -0.00055 -0.00015 -0.00053
K5 0.00079 -0.00075 -0.00028
K6 0.00170 0.00026 0.00013
K7 0.00010 0.00001 -0.00037
K8 0.00152 0.00028 0.00053
K9 0.00263 -0.00069 0.00032
K10 -0.00088 -0.00015 -0.00050
K11 -0.00025 0.00000 -0.00038
K12 -0.00109 -0.00016 0.00109
V1 0.00006 -0.00002 -0.00050
V2 -0.00207 0.00000 -0.00329
V3 -0.00024 -0.00003 0.00202
Nb1 -0.02086 0.00449 -0.00456
Nb2 -0.01559 0.00388 -0.00117
Nb3 -0.00084 -0.00009 0.00449
Sb1 0.02828 -0.00756 -0.00007
Sb2 -0.01382 0.00270 0.00202
Sb3 -0.00237 0.00002 0.00002
Ta1 -0.00338 0.00004 0.00479
Ta2 -0.02077 0.00449 0.00320
Ta3 0.02967 -0.00721 -0.00017

O25 moved by 0.00000 0.00000 -0.01500
O1 0.00091 0.00000 0.03481
O2 -0.02890 0.02669 -0.01624
O3 -0.02889 -0.02671 -0.01625
O4 -0.00164 0.00000 -0.02530
O5 0.00070 -0.00154 -0.00434
O6 0.00072 0.00154 -0.00434
O7 0.00128 0.00000 -0.03092
O8 0.00257 -0.00253 -0.00567
O9 0.00255 0.00256 -0.00567
O10 0.00447 0.00000 -0.01381
O11 -0.00267 0.00324 0.00551
O12 -0.00266 -0.00328 0.00551
O13 -0.00052 0.00000 0.04355
O14 -0.00021 0.00029 0.00262
O15 -0.00021 -0.00030 0.00262
O16 -0.00439 0.00000 -0.01602
O17 0.00094 -0.00145 -0.00422
O18 0.00094 0.00146 -0.00422
O19 0.00175 0.00000 -0.02356
O20 -0.00262 0.00197 -0.00720
O21 -0.00260 -0.00200 -0.00720
O22 -0.00396 0.00000 -0.00794
O23 -0.03373 0.03140 -0.01091
O24 -0.03373 -0.03140 -0.01090
O25 -0.00135 0.00000 0.46290
O26 0.03060 -0.02849 -0.01613
O27 0.03058 0.02851 -0.01613
O28 0.00151 -0.00001 -0.01492
O29 0.00021 -0.00096 -0.00379
O30 0.00022 0.00097 -0.00378
O31 0.00109 0.00000 -0.01601
O32 0.00441 -0.00404 -0.00678
O33 0.00441 0.00403 -0.00679
O34 -0.00098 0.00000 -0.08469
O35 0.03035 -0.02809 -0.00944
O36 0.03034 0.02811 -0.00944
K1 -0.00026 0.00000 -0.01767
K2 -0.00132 0.00000 0.00420
K3 0.00015 0.00000 0.00332
K4 0.00238 0.00000 0.00251
K5 0.00078 0.00000 -0.01215
K6 -0.00020 0.00000 0.00589
K7 0.00012 0.00000 0.00353
K8 -0.00006 0.00000 0.00413
K9 -0.00079 0.00000 -0.01174
K10 0.00088 0.00000 0.00423
K11 -0.00055 0.00000 0.00334
K12 -0.00266 0.00000 0.00268
V1 -0.00055 -0.00001 0.02903
V2 -0.00162 -0.00001 0.02508
V3 -0.00005 -0.00001 0.02150
Nb1 0.03280 0.00004 -0.01652
Nb2 0.03538 0.00004 -0.02789
Nb3 -0.00233 0.00004 0.05319
Sb1 -0.00307 0.00000 -0.14369
Sb2 -0.02608 0.00000 -0.02186
Sb3 0.00107 0.00000 0.02053
Ta1 -0.00707 -0.00003 0.02883
Ta2 -0.03446 -0.00004 -0.02126
Ta3 0.00611 -0.00004 -0.09418

O25 moved by 0.00000 0.00000 0.01500
O1 -0.00050 0.00000 -0.03622
O2 0.02885 -0.02624 0.01643
O3 0.02886 0.02622 0.01642
O4 0.00188 0.00000 0.02644
O5 0.00028 -0.00085 0.00462
O6 0.00029 0.00086 0.00462
O7 -0.00152 0.00000 0.02762
O8 0.00154 -0.00153 0.00445
O9 0.00152 0.00155 0.00446
O10 -0.00428 0.00000 0.01458
O11 0.00216 -0.00239 -0.00641
O12 0.00218 0.00235 -0.00640
O13 0.00103 0.00000 -0.04288
O14 0.00082 -0.00078 -0.00295
O15 0.00082 0.00078 -0.00294
O16 0.00498 0.00000 0.02034
O17 0.00062 -0.00104 0.00436
O18 0.00062 0.00105 0.00436
O19 -0.00160 0.00000 0.01868
O20 0.00338 -0.00272 0.00586
O21 0.00340 0.00270 0.00586
O22 0.00429 0.00000 0.00507
O23 0.03483 -0.03200 0.01002
O24 0.03483 0.03200 0.01002
O25 0.00198 0.00000 -0.45834
O26 -0.02654 0.02472 0.01628
O27 -0.02655 -0.02470 0.01628
O28 -0.00166 -0.00001 0.01874
O29 0.00045 -0.00140 0.00426
O30 0.00047 0.00141 0.00427
O31 -0.00110 0.00000 0.01623
O32 -0.00206 0.00131 0.00604
O33 -0.00206 -0.00132 0.00603
O34 0.00127 0.00000 0.08090
O35 -0.02804 0.02628 0.00892
O36 -0.02805 -0.02626 0.00892
K1 -0.00001 0.00000 0.01755
K2 0.00112 0.00000 -0.00392
K3 -0.00045 0.00000 -0.00415
K4 -0.00240 0.00000 -0.00183
K5 -0.00087 0.00000 0.01215
K6 0.00006 0.00000 -0.00550
K7 -0.00028 0.00000 -0.00439
K8 -0.00007 0.00000 -0.00333
K9 0.00073 0.00000 0.01190
K10 -0.00126 0.00000 -0.00366
K11 0.00013 0.00000 -0.00398
K12 0.00242 0.00000 -0.00218
V1 -0.00110 -0.00001 -0.03056
V2 -0.00113 -0.00001 -0.02577
V3 -0.00025 -0.00001 -0.02363
Nb1 -0.03628 0.00004 0.01392
Nb2 -0.03823 0.00004 0.03144
Nb3 -0.00276 0.00004 -0.04592
Sb1 -0.00096 0.00000 0.11902
Sb2 0.02396 0.00000 0.02325
Sb3 -0.00519 0.00000 -0.01623
Ta1 0.00231 -0.00003 -0.02303
Ta2 0.03180 -0.00004 0.01925
Ta3 -0.00867 -0.00004 0.11465

O26 moved by 0.00000 -0.01500 0.00000
O1 0.00193 -0.00021 0.00167
O2 0.00807 -0.00839 0.00028
O3 0.01633 0.01224 0.00028
O4 0.01106 -0.00836 0.02885
O5 0.00299 -0.00411 0.00122
O6 0.00255 0.00375 0.00074
O7 -0.00197 -0.00006 0.00268
O8 0.00263 -0.00251 -0.00068
O9 0.00262 0.00254 -0.00071
O10 0.00089 -0.00011 0.00045
O11 0.00140 -0.00183 0.00106
O12 0.00071 0.00073 0.00034
O13 0.00876 -0.00655 0.03137
O14 0.03669 -0.03902 0.00006
O15 0.00935 0.01064 -0.00018
O16 0.00194 -0.00014 -0.00068
O17 0.00178 -0.00288 -0.00082
O18 0.00151 0.00218 -0.00035
O19 0.00085 0.00002 -0.00321
O20 -0.00075 0.00055 -0.00069
O21 -0.00072 -0.00057 -0.00064
O22 -0.00025 -0.00002 0.00094
O23 -0.00436 0.00468 -0.00016
O24 -0.00356 -0.00371 -0.00064
O25 0.01101 -0.00930 -0.02546
O26 -0.16193 0.25126 -0.00232
O27 -0.02237 -0.09486 0.00076
O28 0.00752 -0.00653 -0.02873
O29 -0.00305 0.00300 -0.00077
O30 -0.00235 -0.00220 -0.00007
O31 0.00036 0.00006 -0.00306
O32 0.00189 -0.00199 -0.00035
O33 0.00190 0.00200 -0.00034
O34 -0.00011 -0.00012 -0.00631
O35 0.00380 -0.00358 -0.00130
O36 0.00331 0.00299 -0.00085
K1 -0.00016 -0.00340 0.00174
K2 0.00079 -0.00249 0.00207
K3 -0.00001 -0.00002 -0.00020
K4 0.00026 0.00001 0.00024
K5 -0.00265 -0.00012 -0.00065
K6 0.00008 -0.00322 -0.00135
K7 0.00042 0.00003 -0.00037
K8 0.00010 0.00003 0.00044
K9 0.00176 -0.00157 -0.00096
K10 -0.00261 -0.00007 0.00116
K11 -0.00084 -0.00001 -0.00045
K12 -0.00057 -0.00004 0.00019
V1 -0.00047 -0.00101 -0.01679
V2 -0.00400 0.00026 0.00190
V3 0.00389 -0.00040 0.01463
Nb1 -0.02714 0.00180 -0.00075
Nb2 0.00226 -0.00023 -0.01497
Nb3 -0.00196 -0.00001 0.00287
Sb1 0.04749 -0.05142 -0.00359
Sb2 -0.00484 0.00063 -0.00088
Sb3 -0.00124 0.00004 0.00289
Ta1 -0.00408 -0.00004 0.00310
Ta2 0.05165 -0.03774 -0.00166
Ta3 0.00147 -0.00059 0.01894

O26 moved by 0.00000 0.01500 0.00000
O1 -0.00151 0.00020 -0.00299
O2 -0.00769 0.00838 0.00001
O3 -0.01583 -0.01242 0.00000
O4 -0.01093 0.00832 -0.02834
O5 -0.00199 0.00170 -0.00095
O6 -0.00152 -0.00133 -0.00048
O7 0.00174 0.00006 -0.00621
O8 0.00149 -0.00156 -0.00055
O9 0.00146 0.00158 -0.00052
O10 -0.00066 0.00011 0.00033
O11 -0.00191 0.00269 -0.00188
O12 -0.00120 -0.00167 -0.00114
O13 -0.00823 0.00671 -0.03024
O14 -0.03540 0.03765 -0.00041
O15 -0.00921 -0.00999 -0.00018
O16 -0.00136 0.00013 0.00488
O17 -0.00021 0.00037 0.00093
O18 0.00006 0.00036 0.00047
O19 -0.00068 -0.00002 -0.00177
O20 0.00144 -0.00124 -0.00069
O21 0.00146 0.00122 -0.00073
O22 0.00055 0.00001 -0.00375
O23 0.00496 -0.00480 -0.00058
O24 0.00416 0.00383 -0.00010
O25 -0.01079 0.00926 0.02774
O26 0.16645 -0.25503 0.00267
O27 0.02579 0.09850 -0.00051
O28 -0.00765 0.00666 0.03212
O29 0.00369 -0.00534 0.00121
O30 0.00304 0.00456 0.00054
O31 -0.00037 -0.00006 0.00318
O32 0.00053 -0.00079 -0.00044
O33 0.00052 0.00077 -0.00047
O34 0.00037 0.00012 0.00063
O35 -0.00102 0.00132 0.00092
O36 -0.00056 -0.00069 0.00048
K1 -0.00022 0.00329 -0.00171
K2 -0.00088 0.00265 -0.00195
K3 -0.00029 0.00002 -0.00061
K4 -0.00024 -0.00001 0.00042
K5 0.00266 0.00011 0.00064
K6 -0.00033 0.00312 0.00161
K7 -0.00058 -0.00002 -0.00046
K8 -0.00023 -0.00003 0.00035
K9 -0.00183 0.00172 0.00126
K10 0.00221 0.00007 -0.00056
K11 0.00042 0.00001 -0.00017
K12 0.00029 0.00004 0.00029
V1 -0.00120 0.00098 0.01541
V2 0.00121 -0.00027 -0.00245
V3 -0.00417 0.00038 -0.01656
Nb1 0.02354 -0.00152 -0.00176
Nb2 -0.00490 0.00030 0.01814
Nb3 -0.00313 0.00008 0.00490
Sb1 -0.05861 0.05724 0.00004
Sb2 0.00256 -0.00062 0.00200
Sb3 -0.00281 -0.00004 0.00145
Ta1 -0.00078 -0.00003 0.00277
Ta2 -0.04785 0.03240 -0.00034
Ta3 -0.00380 0.00050 -0.01595

O26 moved by -0.01424 0.00472 0.00000
O1 -0.00513 -0.00084 -0.00320
O2 -0.01572 0.01008 -0.00002
O3 -0.05953 -0.01916 -0.00016
O4 -0.01018 0.01293 -0.03759
O5 -0.00325 0.00170 -0.00208
O6 -0.00260 -0.00182 -0.00118
O7 0.00249 0.00008 -0.00804
O8 0.00123 -0.00137 -0.00051
O9 0.00120 0.00139 -0.00047
O10 -0.00116 0.00017 0.00036
O11 -0.00317 0.00269 -0.00319
O12 -0.00219 -0.00173 -0.00189
O13 -0.00676 0.01150 -0.04063
O14 -0.05321 0.04543 -0.00052
O15 -0.05251 -0.01753 -0.00009
O16 -0.00484 -0.00095 0.00465
O17 -0.00191 0.00098 0.00194
O18 -0.00112 -0.00008 0.00096
O19 -0.00116 -0.00001 -0.00123
O20 0.00197 -0.00163 -0.00071
O21 0.00199 0.00161 -0.00077
O22 0.00084 0.00004 -0.00492
O23 0.00805 -0.00610 -0.00063
O24 0.00728 0.00503 0.00003
O25 -0.00982 0.01436 0.03670
O26 0.30056 -0.23795 0.00007
O27 0.03598 0.05509 -0.00041
O28 -0.00624 0.01121 0.04257
O29 0.00606 -0.00629 0.00159
O30 0.00540 0.00535 0.00071
O31 -0.00051 -0.00006 0.00438
O32 0.00017 -0.00050 -0.00046
O33 0.00016 0.00048 -0.00050
O34 0.00066 0.00019 0.00212
O35 -0.00240 0.00133 0.00220
O36 -0.00162 -0.00079 0.00123
K1 -0.00390 0.00141 -0.00086
K2 -0.00620 -0.00044 0.00098
K3 -0.00040 0.00003 -0.00099
K4 -0.00040 -0.00001 0.00064
K5 0.00491 -0.00067 0.00077
K6 -0.00373 0.00167 0.00136
K7 -0.00085 -0.00003 -0.00023
K8 -0.00036 -0.00004 0.00015
K9 -0.00595 0.00005 0.00035
K10 0.00440 -0.00074 -0.00082
K11 0.00078 0.00001 -0.00008
K12 0.00059 0.00006 0.00030
V1 -0.00207 0.00182 0.02163
V2 0.00459 -0.00065 -0.00274
V3 -0.00661 0.00062 -0.02262
Nb1 0.06540 0.02151 -0.00174
Nb2 -0.00812 0.00046 0.02504
Nb3 -0.00340 0.00009 0.00538
Sb1 -0.09304 0.05953 0.00061
Sb2 0.00664 -0.00102 0.00211
Sb3 -0.00320 -0.00004 0.00126
Ta1 0.00005 -0.00003 0.00249
Ta2 -0.07135 0.03068 -0.00046
Ta3 -0.00681 0.00091 -0.02291

O26 moved by 0.01424 -0.00472 0.00000
O1 0.00555 0.00083 0.00205
O2 0.01639 -0.01024 0.00032
O3 0.05891 0.01882 0.00044
O4 0.01046 -0.01280 0.03797
O5 0.00425 -0.00411 0.00235
O6 0.00363 0.00424 0.00144
O7 -0.00272 -0.00008 0.00451
O8 0.00288 -0.00270 -0.00072
O9 0.00287 0.00273 -0.00076
O10 0.00139 -0.00017 0.00042
O11 0.00263 -0.00182 0.00237
O12 0.00168 0.00078 0.00108
O13 0.00711 -0.01151 0.04198
O14 0.05492 -0.04685 0.00017
O15 0.05401 0.01840 -0.00027
O16 0.00542 0.00094 -0.00065
O17 0.00344 -0.00348 -0.00183
O18 0.00266 0.00260 -0.00085
O19 0.00133 0.00001 -0.00378
O20 -0.00127 0.00094 -0.00067
O21 -0.00126 -0.00097 -0.00060
O22 -0.00055 -0.00004 0.00211
O23 -0.00745 0.00600 -0.00012
O24 -0.00667 -0.00491 -0.00078
O25 0.01019 -0.01422 -0.03427
O26 -0.29592 0.23330 0.00028
O27 -0.03254 -0.05143 0.00068
O28 0.00595 -0.01124 -0.03941
O29 -0.00545 0.00398 -0.00115
O30 -0.00473 -0.00300 -0.00024
O31 0.00050 0.00006 -0.00425
O32 0.00225 -0.00229 -0.00033
O33 0.00226 0.00229 -0.00030
O34 -0.00040 -0.00018 -0.00779
O35 0.00521 -0.00359 -0.00258
O36 0.00440 0.00310 -0.00159
K1 0.00349 -0.00147 0.00084
K2 0.00609 0.00053 -0.00078
K3 0.00010 -0.00002 0.00018
K4 0.00041 0.00001 0.00003
K5 -0.00491 0.00066 -0.00083
K6 0.00344 -0.00172 -0.00105
K7 0.00068 0.00004 -0.00061
K8 0.00023 0.00004 0.00064
K9 0.00590 0.00003 -0.00008
K10 -0.00480 0.00074 0.00147
K11 -0.00121 -0.00001 -0.00053
K12 -0.00087 -0.00006 0.00018
V1 0.00040 -0.00185 -0.02306
V2 -0.00734 0.00063 0.00230
V3 0.00639 -0.00065 0.02070
Nb1 -0.06916 -0.02132 -0.00075
Nb2 0.00552 -0.00039 -0.02187
Nb3 -0.00169 -0.00002 0.00239
Sb1 0.07821 -0.04769 -0.00418
Sb2 -0.00891 0.00103 -0.00108
Sb3 -0.00085 0.00005 0.00308
Ta1 -0.00490 -0.00004 0.00340
Ta2 0.07804 -0.04092 -0.00158
Ta3 0.00443 -0.00100 0.02594

O26 moved by 0.00000 0.00000 -0.01500
O1 0.00013 0.00007 0.00588
O2 0.00039 -0.00021 0.00425
O3 0.00062 0.00020 0.00684
O4 -0.01422 0.01288 -0.01716
O5 -0.00177 0.00002 -0.00226
O6 -0.00120 0.00002 -0.00111
O7 0.00071 0.00013 -0.01186
O8 0.00202 -0.00200 -0.00285
O9 0.00203 0.00205 -0.00282
O10 0.00015 0.00001 -0.00599
O11 -0.00304 0.00219 -0.00274
O12 -0.00191 -0.00149 -0.00156
O13 -0.01346 0.01297 -0.01163
O14 0.00046 -0.00041 0.00158
O15 0.00007 0.00019 0.00674
O16 0.00000 0.00000 0.00913
O17 0.00320 -0.00302 -0.00140
O18 0.00221 0.00229 -0.00057
O19 -0.00009 -0.00001 -0.00837
O20 0.00039 -0.00038 -0.00320
O21 0.00047 0.00041 -0.00318
O22 -0.00011 0.00007 -0.00826
O23 0.00015 0.00005 -0.00335
O24 -0.00013 -0.00029 -0.00282
O25 0.01404 -0.01319 -0.01507
O26 0.00081 -0.00416 0.09822
O27 0.00149 0.00113 0.01152
O28 0.01209 -0.01214 -0.00888
O29 0.00065 -0.00135 -0.00139
O30 0.00067 0.00146 -0.00136
O31 0.00095 0.00002 -0.00646
O32 0.00110 -0.00133 -0.00254
O33 0.00106 0.00128 -0.00251
O34 0.00060 -0.00029 -0.01348
O35 0.00428 -0.00296 -0.00287
O36 0.00326 0.00240 -0.00178
K1 0.00001 0.00120 -0.00446
K2 0.00127 0.00223 -0.00589
K3 -0.00044 -0.00001 0.00101
K4 0.00013 0.00000 0.00201
K5 -0.00019 0.00002 -0.00146
K6 -0.00033 -0.00117 -0.00425
K7 0.00013 0.00002 0.00118
K8 -0.00027 0.00000 0.00209
K9 -0.00010 -0.00076 -0.00409
K10 -0.00010 0.00002 -0.00106
K11 -0.00006 0.00000 0.00089
K12 -0.00007 0.00000 0.00172
V1 0.00106 0.00081 0.01564
V2 -0.00230 0.00048 0.00034
V3 -0.00127 -0.00044 0.01090
Nb1 -0.00186 0.00007 -0.01457
Nb2 0.00179 -0.00003 0.01606
Nb3 -0.00233 0.00001 0.01728
Sb1 -0.00244 0.00047 -0.03836
Sb2 -0.00133 -0.00006 0.00197
Sb3 -0.00218 0.00006 0.01147
Ta1 -0.00218 -0.00002 0.01243
Ta2 -0.00084 -0.00002 -0.03825
Ta3 -0.00415 0.00050 0.02070

O26 moved by 0.00000 0.00000 0.01500
O1 0.00025 -0.00006 -0.00729
O2 -0.00006 0.00025 -0.00395
O3 -0.00022 -0.00032 -0.00655
O4 0.01411 -0.01252 0.01764
O5 0.00272 -0.00241 0.00249
O6 0.00221 0.00240 0.00136
O7 -0.00093 -0.00013 0.00831
O8 0.00209 -0.00207 0.00163
O9 0.00204 0.00207 0.00159
O10 0.00006 -0.00001 0.00679
O11 0.00253 -0.00131 0.00192
O12 0.00142 0.00053 0.00075
O13 0.01417 -0.01314 0.01235
O14 -0.00001 0.00009 -0.00194
O15 0.00031 0.00023 -0.00710
O16 0.00055 0.00001 -0.00483
O17 -0.00163 0.00052 0.00151
O18 -0.00064 0.00023 0.00069
O19 0.00025 0.00001 0.00341
O20 0.00031 -0.00032 0.00182
O21 0.00028 0.00025 0.00180
O22 0.00041 -0.00008 0.00543
O23 0.00051 -0.00021 0.00261
O24 0.00077 0.00043 0.00209
O25 -0.01404 0.01355 0.01734
O26 0.00271 0.00081 -0.09792
O27 0.00222 0.00241 -0.01127
O28 -0.01206 0.01198 0.01270
O29 0.00005 -0.00105 0.00186
O30 0.00005 0.00094 0.00183
O31 -0.00095 -0.00003 0.00661
O32 0.00131 -0.00145 0.00175
O33 0.00135 0.00148 0.00171
O34 -0.00034 0.00029 0.00780
O35 -0.00155 0.00072 0.00253
O36 -0.00052 -0.00010 0.00142
K1 -0.00052 -0.00140 0.00459
K2 -0.00123 -0.00196 0.00588
K3 0.00015 0.00002 -0.00182
K4 -0.00012 0.00000 -0.00135
K5 0.00023 -0.00002 0.00147
K6 -0.00002 0.00101 0.00444
K7 -0.00030 -0.00002 -0.00201
K8 0.00014 0.00000 -0.00130
K9 0.00012 0.00096 0.00451
K10 -0.00026 -0.00001 0.00164
K11 -0.00036 0.00000 -0.00150
K12 -0.00021 0.00000 -0.00123
V1 -0.00271 -0.00082 -0.01686
V2 -0.00047 -0.00049 -0.00094
V3 0.00093 0.00041 -0.01300
Nb1 -0.00141 -0.00006 0.01205
Nb2 -0.00450 0.00012 -0.01272
Nb3 -0.00276 0.00006 -0.00951
Sb1 -0.00050 -0.00159 0.03485
Sb2 -0.00090 0.00006 -0.00082
Sb3 -0.00188 -0.00005 -0.00714
Ta1 -0.00266 -0.00005 -0.00658
Ta2 -0.00226 0.00042 0.03630
Ta3 0.00181 -0.00059 -0.01787

O28 moved by -0.01424 0.00472 0.00000
O1 -0.00148 0.00046 -0.00597
O2 -0.00453 0.00188 -0.00020
O3 -0.00514 -0.00181 -0.00015
O4 -0.00286 0.00032 0.00144
O5 -0.00323 0.00048 0.00077
O6 -0.00311 -0.00018 0.00075
O7 -0.00178 0.00017 -0.00271
O8 0.00400 -0.00372 -0.00133
O9 0.00401 0.00378 -0.00140
O10 0.00021 0.00001 -0.00006
O11 0.00044 -0.00005 -0.00114
O12 0.00046 0.00000 -0.00109
O13 -0.00110 0.00068 0.00048
O14 -0.00833 0.01158 -0.01799
O15 -0.00101 -0.00645 -0.00969
O16 -0.00225 0.00023 0.00192
O17 -0.00806 0.01176 0.01398
O18 -0.00087 -0.00497 0.00774
O19 -0.00153 0.00016 0.00515
O20 -0.00048 0.00038 -0.00152
O21 -0.00046 -0.00041 -0.00154
O22 0.00035 -0.00001 -0.00271
O23 0.00045 -0.00011 -0.00048
O24 0.00049 0.00014 -0.00054
O25 -0.00171 0.00048 0.00246
O26 -0.00491 0.00763 0.01553
O27 0.00121 -0.00339 0.00780
O28 0.11072 -0.03247 0.04373
O29 -0.00876 0.00892 -0.02575
O30 -0.00315 -0.00855 -0.01302
O31 0.00354 -0.00024 -0.01470
O32 0.00022 -0.00070 -0.00034
O33 0.00029 0.00075 -0.00036
O34 -0.00023 0.00003 -0.00422
O35 0.00045 -0.00046 -0.00077
O36 0.00051 0.00054 -0.00076
K1 0.00079 0.00016 -0.00052
K2 -0.00570 0.00167 -0.00057
K3 -0.00178 -0.00018 -0.00034
K4 -0.00008 -0.00001 0.00073
K5 0.00052 0.00014 0.00114
K6 0.00317 0.00056 -0.00058
K7 0.00162 0.00010 0.00056
K8 0.00004 0.00000 0.00072
K9 -0.00160 -0.00026 0.00035
K10 -0.00868 0.00049 -0.00091
K11 -0.00009 0.00006 -0.00149
K12 -0.00015 0.00001 0.00058
V1 0.00784 -0.00079 -0.00102
V2 0.00754 -0.00368 -0.00607
V3 -0.04615 0.01344 -0.01556
Nb1 0.01261 -0.00360 0.00228
Nb2 -0.00299 0.00019 0.00282
Nb3 -0.00014 0.00000 0.00614
Sb1 0.00948 -0.00257 -0.00266
Sb2 -0.00091 -0.00001 0.00449
Sb3 -0.00189 0.00011 0.00866
Ta1 -0.00374 -0.00010 -0.00123
Ta2 -0.03200 0.00754 0.00741
Ta3 -0.00008 -0.00013 0.00172

O28 moved by 0.01424 -0.00472 0.00000
O1 0.00186 -0.00046 0.00469
O2 0.00486 -0.00182 0.00054
O3 0.00549 0.00169 0.00047
O4 0.00313 -0.00033 -0.00051
O5 0.00425 -0.00291 -0.00054
O6 0.00416 0.00263 -0.00051
O7 0.00155 -0.00017 -0.00087
O8 0.00010 -0.00033 0.00009
O9 0.00005 0.00032 0.00016
O10 0.00001 -0.00001 0.00081
O11 -0.00098 0.00094 0.00032
O12 -0.00097 -0.00097 0.00028
O13 0.00164 -0.00069 -0.00004
O14 0.00890 -0.01213 0.01789
O15 0.00142 0.00681 0.00931
O16 0.00277 -0.00022 0.00239
O17 0.00973 -0.01449 -0.01415
O18 0.00233 0.00747 -0.00763
O19 0.00170 -0.00016 -0.01023
O20 0.00119 -0.00108 0.00013
O21 0.00121 0.00107 0.00015
O22 -0.00005 0.00000 -0.00017
O23 0.00019 -0.00004 -0.00026
O24 0.00014 0.00001 -0.00020
O25 0.00208 -0.00047 -0.00054
O26 0.00857 -0.01092 -0.01499
O27 0.00257 0.00686 -0.00753
O28 -0.11200 0.03239 -0.03894
O29 0.00930 -0.01104 0.02554
O30 0.00394 0.01084 0.01341
O31 -0.00359 0.00024 0.01492
O32 0.00220 -0.00209 -0.00046
O33 0.00214 0.00202 -0.00046
O34 0.00050 -0.00003 -0.00152
O35 0.00233 -0.00181 0.00040
O36 0.00225 0.00177 0.00039
K1 -0.00108 -0.00015 0.00036
K2 0.00552 -0.00162 0.00086
K3 0.00149 0.00018 -0.00046
K4 0.00010 0.00000 -0.00006
K5 -0.00049 -0.00015 -0.00116
K6 -0.00367 -0.00055 0.00099
K7 -0.00178 -0.00008 -0.00137
K8 -0.00017 0.00000 0.00008
K9 0.00144 0.00026 -0.00020
K10 0.00938 -0.00045 0.00152
K11 -0.00033 -0.00006 0.00088
K12 -0.00012 0.00000 -0.00009
V1 -0.00954 0.00075 -0.00029
V2 -0.01036 0.00376 0.00561
V3 0.04636 -0.01344 0.01417
Nb1 -0.01589 0.00376 -0.00495
Nb2 0.00032 -0.00011 0.00057
Nb3 -0.00497 0.00007 0.00169
Sb1 -0.01351 0.00254 -0.00096
Sb2 -0.00134 0.00002 -0.00338
Sb3 -0.00218 -0.00010 -0.00434
Ta1 -0.00110 0.00004 0.00719
Ta2 0.02928 -0.00759 -0.01031
Ta3 -0.00231 0.00005 0.00127

O28 moved by 0.00000 0.00000 -0.01500
O1 -0.00488 0.00000 -0.00836
O2 -0.00303 0.00326 0.00688
O3 -0.00302 -0.00328 0.00687
O4 0.00044 0.00000 0.04278
O5 -0.00190 -0.00088 0.00448
O6 -0.00188 0.00089 0.00448
O7 -0.00811 0.00000 -0.01178
O8 0.00653 -0.00593 -0.01010
O9 0.00651 0.00595 -0.01010
O10 0.00022 0.00000 -0.02022
O11 -0.00409 0.00352 -0.00800
O12 -0.00407 -0.00356 -0.00800
O13 -0.00144 0.00000 -0.08961
O14 -0.03943 0.03642 -0.01361
O15 -0.03943 -0.03642 -0.01361
O16 0.00011 0.00000 0.05402
O17 0.02415 -0.02448 -0.00619
O18 0.02416 0.02449 -0.00618
O19 0.00076 0.00000 -0.01109
O20 -0.00352 0.00294 -0.01027
O21 -0.00350 -0.00296 -0.01027
O22 0.00029 0.00000 -0.03037
O23 0.00465 -0.00367 -0.00789
O24 0.00464 0.00367 -0.00789
O25 0.00536 0.00000 -0.01593
O26 0.03475 -0.03192 -0.01077
O27 0.03473 0.03194 -0.01078
O28 0.04579 0.00000 0.38692
O29 -0.03491 0.03814 -0.01801
O30 -0.03490 -0.03813 -0.01800
O31 0.01432 0.00000 -0.06578
O32 0.00098 -0.00155 -0.00601
O33 0.00098 0.00155 -0.00602
O34 0.00018 0.00000 -0.03108
O35 0.00195 -0.00167 -0.00662
O36 0.00194 0.00170 -0.00662
K1 -0.00307 0.00000 0.00299
K2 -0.00412 0.00000 -0.02200
K3 -0.00303 0.00000 0.00465
K4 0.00014 0.00000 0.00622
K5 0.00278 0.00000 0.00281
K6 0.00076 0.00000 -0.01485
K7 0.00584 0.00000 0.00427
K8 -0.00059 0.00000 0.00562
K9 -0.00013 0.00000 0.00474
K10 0.00265 0.00000 -0.01176
K11 -0.00311 0.00000 0.00058
K12 0.00028 0.00000 0.00549
V1 0.02495 -0.00001 -0.02406
V2 -0.02079 -0.00001 -0.02963
V3 -0.03845 0.00000 -0.07081
Nb1 0.04345 0.00004 -0.03597
Nb2 -0.00198 0.00004 0.05636
Nb3 0.00379 0.00004 0.03500
Sb1 -0.03124 0.00000 -0.02868
Sb2 0.00293 0.00000 0.02295
Sb3 0.00006 0.00000 0.05352
Ta1 -0.00797 -0.00003 0.02665
Ta2 0.00914 -0.00004 -0.05562
Ta3 -0.00759 -0.00004 0.03426

O28 moved by 0.00000 0.00000 0.01500
O1 0.00529 0.00000 0.00691
O2 0.00331 -0.00319 -0.00666
O3 0.00333 0.00317 -0.00667
O4 -0.00020 0.00000 -0.04166
O5 0.00275 -0.00143 -0.00414
O6 0.00277 0.00144 -0.00413
O7 0.00778 0.00000 0.00830
O8 -0.00232 0.00177 0.00885
O9 -0.00234 -0.00174 0.00885
O10 0.00001 0.00000 0.02103
O11 0.00363 -0.00270 0.00718
O12 0.00365 0.00266 0.00719
O13 0.00201 0.00000 0.09200
O14 0.04047 -0.03736 0.01301
O15 0.04047 0.03735 0.01301
O16 0.00037 0.00000 -0.05001
O17 -0.02262 0.02201 0.00645
O18 -0.02262 -0.02200 0.00646
O19 -0.00067 0.00000 0.00644
O20 0.00415 -0.00357 0.00886
O21 0.00417 0.00355 0.00886
O22 0.00001 0.00000 0.02758
O23 -0.00409 0.00360 0.00716
O24 -0.00409 -0.00360 0.00716
O25 -0.00501 0.00000 0.01772
O26 -0.03144 0.02893 0.01079
O27 -0.03146 -0.02891 0.01079
O28 -0.04140 0.00000 -0.38638
O29 0.03466 -0.03935 0.01869
O30 0.03468 0.03936 0.01870
O31 -0.01409 0.00000 0.06493
O32 0.00140 -0.00120 0.00523
O33 0.00140 0.00119 0.00522
O34 0.00006 0.00000 0.02534
O35 0.00081 -0.00058 0.00623
O36 0.00080 0.00060 0.00623
K1 0.00282 0.00000 -0.00310
K2 0.00380 0.00000 0.02225
K3 0.00266 0.00000 -0.00548
K4 -0.00012 0.00000 -0.00555
K5 -0.00278 0.00000 -0.00277
K6 -0.00110 0.00000 0.01522
K7 -0.00591 0.00000 -0.00507
K8 0.00047 0.00000 -0.00482
K9 -0.00005 0.00000 -0.00454
K10 -0.00282 0.00000 0.01237
K11 0.00268 0.00000 -0.00125
K12 -0.00057 0.00000 -0.00500
V1 -0.02607 -0.00001 0.02230
V2 0.01852 -0.00001 0.02885
V3 0.03528 -0.00001 0.05350
Nb1 -0.04689 0.00004 0.03389
Nb2 -0.00068 0.00004 -0.05334
Nb3 -0.00875 0.00004 -0.02721
Sb1 0.02738 0.00000 0.02533
Sb2 -0.00525 0.00000 -0.02175
Sb3 -0.00414 0.00000 -0.04896
Ta1 0.00307 -0.00003 -0.02099
Ta2 -0.01248 -0.00004 0.07172
Ta3 0.00533 -0.00004 -0.03117

O29 moved by 0.00000 -0.01500 0.00000
O1 0.00086 -0.00011 -0.00073
O2 0.00261 -0.00221 -0.00170
O3 0.00170 0.00145 -0.00093
O4 0.00917 -0.01035 -0.01958
O5 0.00848 -0.01997 0.00083
O6 0.00801 0.00043 0.00030
O7 0.01020 -0.01124 0.02161
O8 0.00413 -0.00491 -0.00178
O9 0.00439 0.00460 -0.00177
O10 0.00074 -0.00009 0.00063
O11 -0.00002 0.00026 -0.00025
O12 -0.00001 -0.00030 -0.00026
O13 0.00008 0.00010 0.00414
O14 0.00314 -0.00373 0.00095
O15 0.00277 0.00274 0.00062
O16 0.00186 -0.00047 0.00176
O17 0.02075 -0.02023 0.00002
O18 -0.00710 0.00051 0.00013
O19 0.00166 -0.00045 -0.00261
O20 -0.00429 0.00427 -0.00107
O21 -0.00296 -0.00314 -0.00106
O22 -0.00017 0.00007 -0.00104
O23 -0.00017 0.00031 -0.00014
O24 -0.00016 -0.00030 -0.00016
O25 -0.00022 0.00006 0.00117
O26 -0.00219 0.00247 -0.00002
O27 -0.00145 -0.00167 -0.00014
O28 0.01020 -0.00026 0.04069
O29 -0.19493 0.34505 0.00189
O30 -0.01771 -0.08366 0.00087
O31 0.01119 -0.00089 -0.03506
O32 0.00376 -0.00372 0.00106
O33 0.00271 0.00269 0.00032
O34 -0.00008 -0.00012 -0.00035
O35 0.00152 -0.00122 -0.00003
O36 0.00149 0.00123 -0.00006
K1 0.00009 0.00002 0.00004
K2 0.00019 0.00067 -0.00184
K3 -0.00022 0.00046 0.00219
K4 0.00016 0.00001 0.00029
K5 -0.00027 -0.00003 0.00003
K6 -0.00123 -0.00656 0.00467
K7 -0.00134 -0.00651 -0.00478
K8 0.00007 0.00001 0.00020
K9 0.00000 0.00001 0.00004
K10 -0.00299 -0.00035 0.00103
K11 -0.00304 -0.00036 -0.00096
K12 -0.00042 -0.00002 0.00020
V1 -0.02937 0.05439 -0.00266
V2 -0.01085 0.01394 -0.00001
V3 0.18744 -0.25391 -0.00411
Nb1 -0.00725 0.00090 0.00018
Nb2 -0.00104 0.00004 -0.00002
Nb3 -0.00062 0.00020 -0.01087
Sb1 0.00016 -0.00059 0.00879
Sb2 -0.00154 -0.00001 0.00036
Sb3 0.00002 0.00014 0.01795
Ta1 -0.00767 0.00061 0.00191
Ta2 0.00052 -0.00022 -0.02123
Ta3 -0.00071 -0.00004 0.00029

O29 moved by 0.00000 0.01500 0.00000
O1 -0.00046 0.00012 -0.00061
O2 -0.00229 0.00230 0.00200
O3 -0.00134 -0.00157 0.00121
O4 -0.00903 0.01031 0.02083
O5 -0.00772 0.01799 -0.00058
O6 -0.00697 0.00179 -0.00005
O7 -0.01056 0.01121 -0.02548
O8 -0.00003 0.00086 0.00056
O9 -0.00031 -0.00048 0.00054
O10 -0.00052 0.00009 0.00015
O11 -0.00050 0.00061 -0.00056
O12 -0.00048 -0.00065 -0.00055
O13 0.00044 -0.00010 -0.00331
O14 -0.00255 0.00327 -0.00133
O15 -0.00217 -0.00227 -0.00098
O16 -0.00129 0.00047 0.00248
O17 -0.01890 0.01745 0.00008
O18 0.00825 0.00187 -0.00001
O19 -0.00149 0.00045 -0.00239
O20 0.00499 -0.00498 -0.00030
O21 0.00370 0.00381 -0.00031
O22 0.00047 -0.00008 -0.00178
O23 0.00079 -0.00043 -0.00060
O24 0.00077 0.00043 -0.00058
O25 0.00059 -0.00006 0.00073
O26 0.00586 -0.00586 0.00028
O27 0.00511 0.00510 0.00039
O28 -0.01052 0.00063 -0.03680
O29 0.17998 -0.33130 -0.00139
O30 0.01828 0.08475 -0.00041
O31 -0.01135 0.00125 0.03494
O32 -0.00136 0.00097 -0.00185
O33 -0.00029 0.00006 -0.00112
O34 0.00034 0.00012 -0.00538
O35 0.00126 -0.00105 -0.00033
O36 0.00127 0.00108 -0.00030
K1 -0.00036 -0.00002 -0.00018
K2 -0.00022 -0.00042 0.00243
K3 0.00011 -0.00019 -0.00330
K4 -0.00015 -0.00002 0.00037
K5 0.00029 0.00003 -0.00004
K6 0.00089 0.00646 -0.00402
K7 0.00098 0.00641 0.00372
K8 -0.00019 -0.00001 0.00058
K9 -0.00016 -0.00001 0.00011
K10 0.00262 0.00035 -0.00044
K11 0.00263 0.00035 0.00035
K12 0.00014 0.00002 0.00029
V1 0.02782 -0.05418 0.00131
V2 0.00819 -0.01374 -0.00054
V3 -0.17130 0.23782 0.00208
Nb1 0.00384 -0.00085 -0.00270
Nb2 -0.00162 0.00003 0.00325
Nb3 -0.00446 -0.00012 0.01872
Sb1 -0.00411 0.00061 -0.01237
Sb2 -0.00072 0.00002 0.00075
Sb3 -0.00408 -0.00012 -0.01369
Ta1 0.00282 -0.00069 0.00397
Ta2 -0.00324 0.00013 0.01940
Ta3 -0.00164 -0.00004 0.00270

O29 moved by -0.01424 0.00472 0.00000
O1 -0.00079 0.00017 -0.00084
O2 -0.00397 0.00271 0.00315
O3 -0.00263 -0.00205 0.00185
O4 -0.00693 0.01355 0.02600
O5 -0.01235 0.02404 -0.00074
O6 -0.02480 0.00878 -0.00002
O7 -0.00883 0.01479 -0.03198
O8 -0.00156 0.00123 0.00184
O9 -0.00118 -0.00066 0.00133
O10 -0.00087 0.00014 0.00038
O11 -0.00052 0.00062 -0.00061
O12 -0.00050 -0.00065 -0.00058
O13 0.00052 -0.00003 -0.00401
O14 -0.00405 0.00355 -0.00246
O15 -0.00310 -0.00238 -0.00167
O16 -0.00373 0.00032 0.00064
O17 -0.01546 0.01227 -0.00001
O18 -0.01882 -0.00561 -0.00005
O19 -0.00402 0.00028 -0.00052
O20 0.00678 -0.00518 -0.00023
O21 0.00569 0.00398 -0.00030
O22 0.00072 -0.00011 -0.00178
O23 0.00098 -0.00057 -0.00067
O24 0.00097 0.00056 -0.00065
O25 0.00071 -0.00007 0.00076
O26 0.00782 -0.00620 0.00046
O27 0.00710 0.00534 0.00050
O28 -0.00971 0.00846 -0.04317
O29 0.29711 -0.27502 -0.00225
O30 0.04888 0.04470 -0.00045
O31 -0.00979 0.00875 0.04067
O32 -0.00295 0.00128 -0.00282
O33 -0.00163 -0.00041 -0.00171
O34 0.00045 0.00013 -0.00638
O35 0.00113 -0.00096 -0.00038
O36 0.00114 0.00099 -0.00035
K1 -0.00044 -0.00003 -0.00034
K2 -0.00606 -0.00411 -0.00334
K3 -0.00615 -0.00419 0.00295
K4 -0.00030 -0.00003 0.00022
K5 0.00044 0.00005 -0.00002
K6 -0.00344 0.00240 -0.00124
K7 -0.00356 0.00223 0.00068
K8 -0.00023 -0.00001 0.00080
K9 -0.00025 -0.00001 0.00029
K10 0.00420 0.00014 -0.00065
K11 0.00431 0.00014 0.00054
K12 0.00032 0.00004 0.00029
V1 0.01828 -0.07587 0.00176
V2 0.02084 -0.00144 -0.00054
V3 -0.25764 0.22494 0.00275
Nb1 0.00812 -0.00137 -0.00183
Nb2 -0.00186 0.00003 0.00359
Nb3 -0.00593 0.00007 0.02320
Sb1 -0.00537 0.00084 -0.01590
Sb2 -0.00054 0.00002 0.00079
Sb3 -0.00664 0.00037 -0.01707
Ta1 0.00719 -0.00115 0.00302
Ta2 -0.00529 0.00024 0.02388
Ta3 -0.00173 -0.00004 0.00316

O29 moved by 0.01424 -0.00472 0.00000
O1 0.00118 -0.00016 -0.00049
O2 0.00426 -0.00261 -0.00283
O3 0.00296 0.00193 -0.00156
O4 0.00719 -0.01343 -0.02454
O5 0.01286 -0.02577 0.00098
O6 0.02487 -0.00643 0.00028
O7 0.00858 -0.01464 0.02785
O8 0.00565 -0.00529 -0.00304
O9 0.00524 0.00479 -0.00255
O10 0.00109 -0.00014 0.00040
O11 0.00000 0.00026 -0.00021
O12 0.00001 -0.00031 -0.00022
O13 0.00001 0.00003 0.00482
O14 0.00462 -0.00401 0.00207
O15 0.00369 0.00286 0.00130
O16 0.00424 -0.00031 0.00358
O17 0.01698 -0.01477 0.00011
O18 0.02043 0.00808 0.00017
O19 0.00414 -0.00029 -0.00446
O20 -0.00603 0.00446 -0.00112
O21 -0.00490 -0.00331 -0.00106
O22 -0.00041 0.00010 -0.00104
O23 -0.00036 0.00044 -0.00007
O24 -0.00035 -0.00043 -0.00009
O25 -0.00034 0.00007 0.00113
O26 -0.00411 0.00282 -0.00021
O27 -0.00341 -0.00190 -0.00026
O28 0.00938 -0.00836 0.04725
O29 -0.30872 0.29375 0.00278
O30 -0.04954 -0.04243 0.00092
O31 0.00959 -0.00865 -0.04099
O32 0.00533 -0.00402 0.00202
O33 0.00403 0.00315 0.00089
O34 -0.00018 -0.00013 0.00064
O35 0.00165 -0.00131 0.00001
O36 0.00161 0.00131 -0.00002
K1 0.00016 0.00003 0.00020
K2 0.00587 0.00427 0.00379
K3 0.00585 0.00436 -0.00390
K4 0.00031 0.00003 0.00044
K5 -0.00042 -0.00005 0.00001
K6 0.00310 -0.00248 0.00180
K7 0.00321 -0.00232 -0.00164
K8 0.00010 0.00001 -0.00001
K9 0.00008 0.00001 -0.00013
K10 -0.00454 -0.00014 0.00122
K11 -0.00469 -0.00015 -0.00114
K12 -0.00059 -0.00004 0.00020
V1 -0.02070 0.07591 -0.00310
V2 -0.02320 0.00154 -0.00001
V3 0.27352 -0.24732 -0.00483
Nb1 -0.01144 0.00143 -0.00068
Nb2 -0.00080 0.00005 -0.00035
Nb3 0.00079 0.00001 -0.01525
Sb1 0.00138 -0.00080 0.01225
Sb2 -0.00172 -0.00001 0.00032
Sb3 0.00258 -0.00037 0.02132
Ta1 -0.01196 0.00107 0.00284
Ta2 0.00256 -0.00033 -0.02569
Ta3 -0.00063 -0.00004 -0.00016

O29 moved by 0.00000 0.00000 -0.01500
O1 0.00000 0.00009 -0.00385
O2 0.00149 -0.00046 -0.00140
O3 0.00080 0.00018 -0.00058
O4 0.01073 -0.00955 -0.00512
O5 0.00072 -0.00151 0.00250
O6 0.00075 0.00133 0.00401
O7 -0.01169 0.01028 -0.00911
O8 0.00391 -0.00303 -0.00289
O9 0.00307 0.00256 -0.00172
O10 0.00011 0.00002 -0.00272
O11 -0.00035 0.00051 -0.00179
O12 -0.00031 -0.00052 -0.00174
O13 0.00014 0.00004 -0.00563
O14 -0.00288 0.00207 -0.00261
O15 -0.00116 -0.00061 -0.00107
O16 0.00087 -0.00001 0.00722
O17 0.00119 -0.00168 0.00249
O18 0.00078 0.00137 0.00397
O19 -0.00055 0.00003 0.00196
O20 -0.00004 -0.00003 -0.00295
O21 -0.00025 -0.00020 -0.00246
O22 0.00029 0.00000 -0.00576
O23 0.00057 -0.00029 -0.00172
O24 0.00054 0.00025 -0.00166
O25 0.00042 -0.00002 -0.00307
O26 0.00296 -0.00269 -0.00152
O27 0.00223 0.00202 -0.00147
O28 -0.02033 0.01954 -0.01644
O29 -0.00094 -0.00084 0.11934
O30 -0.00011 0.00071 0.00847
O31 0.02174 -0.02057 -0.01323
O32 -0.00053 -0.00048 -0.00204
O33 0.00039 0.00103 -0.00110
O34 -0.00014 0.00014 -0.00838
O35 0.00127 -0.00103 -0.00157
O36 0.00128 0.00107 -0.00152
K1 -0.00020 0.00000 0.00095
K2 -0.00303 -0.00328 -0.00675
K3 0.00343 0.00386 -0.00782
K4 -0.00004 0.00001 0.00143
K5 0.00011 0.00003 0.00091
K6 0.00168 0.00302 -0.00453
K7 -0.00219 -0.00338 -0.00547
K8 -0.00008 -0.00001 0.00144
K9 -0.00013 -0.00002 0.00115
K10 0.00027 0.00007 -0.00075
K11 -0.00084 -0.00003 -0.00130
K12 -0.00008 0.00001 0.00118
V1 -0.00070 -0.00011 -0.02540
V2 -0.00186 0.00025 -0.00912
V3 0.00006 0.00108 -0.05964
Nb1 -0.00010 -0.00063 -0.00132
Nb2 -0.00155 0.00005 0.00886
Nb3 0.00010 -0.00037 0.01266
Sb1 -0.00348 -0.00015 0.00358
Sb2 -0.00090 -0.00001 0.00543
Sb3 -0.00290 -0.00012 0.01309
Ta1 -0.00281 -0.00010 0.00346
Ta2 -0.00029 0.00015 0.01468
Ta3 -0.00139 -0.00001 0.00838

O29 moved by 0.00000 0.00000 0.01500
O1 0.00040 -0.00009 0.00252
O2 -0.00119 0.00053 0.00171
O3 -0.00046 -0.00028 0.00087
O4 -0.01077 0.00984 0.00617
O5 0.00028 -0.00091 -0.00226
O6 0.00034 0.00109 -0.00375
O7 0.01121 -0.01000 0.00541
O8 0.00021 -0.00104 0.00165
O9 0.00099 0.00154 0.00051
O10 0.00010 -0.00002 0.00352
O11 -0.00017 0.00037 0.00098
O12 -0.00017 -0.00043 0.00093
O13 0.00039 -0.00005 0.00644
O14 0.00352 -0.00257 0.00226
O15 0.00176 0.00109 0.00070
O16 -0.00032 0.00001 -0.00310
O17 0.00022 -0.00067 -0.00239
O18 0.00063 0.00111 -0.00386
O19 0.00070 -0.00003 -0.00686
O20 0.00078 -0.00069 0.00158
O21 0.00101 0.00087 0.00108
O22 0.00001 -0.00001 0.00294
O23 0.00005 0.00016 0.00099
O24 0.00008 -0.00013 0.00093
O25 -0.00005 0.00002 0.00498
O26 0.00073 -0.00070 0.00174
O27 0.00143 0.00141 0.00172
O28 0.02061 -0.01998 0.02027
O29 0.00331 -0.00414 -0.11896
O30 0.00092 0.00199 -0.00801
O31 -0.02132 0.02016 0.01328
O32 0.00291 -0.00228 0.00123
O33 0.00201 0.00174 0.00030
O34 0.00041 -0.00013 0.00266
O35 0.00150 -0.00123 0.00121
O36 0.00147 0.00124 0.00116
K1 -0.00007 0.00000 -0.00110
K2 0.00309 0.00358 0.00738
K3 -0.00346 -0.00355 0.00668
K4 0.00005 -0.00001 -0.00077
K5 -0.00009 -0.00003 -0.00092
K6 -0.00210 -0.00323 0.00522
K7 0.00175 0.00317 0.00439
K8 -0.00005 0.00001 -0.00066
K9 -0.00003 0.00002 -0.00100
K10 -0.00064 -0.00007 0.00137
K11 0.00043 0.00003 0.00067
K12 -0.00020 -0.00001 -0.00070
V1 -0.00098 0.00000 0.02407
V2 -0.00085 -0.00027 0.00858
V3 -0.00236 0.00136 0.05768
Nb1 -0.00330 0.00071 -0.00114
Nb2 -0.00111 0.00003 -0.00564
Nb3 -0.00517 0.00043 -0.00477
Sb1 -0.00047 0.00018 -0.00717
Sb2 -0.00136 0.00002 -0.00433
Sb3 -0.00117 0.00010 -0.00884
Ta1 -0.00200 0.00003 0.00236
Ta2 -0.00246 -0.00023 -0.01655
Ta3 -0.00097 -0.00007 -0.00540

O31 moved by -0.01424 0.00472 0.00000
O1 0.00026 0.00001 -0.00013
O2 -0.00078 0.00061 0.00027
O3 -0.00069 -0.00057 0.00027
O4 -0.00182 0.00028 0.00155
O5 -0.00333 0.00050 -0.00069
O6 -0.00323 -0.00017 -0.00069
O7 -0.00332 0.00036 -0.00326
O8 -0.00794 0.01079 0.01658
O9 -0.00127 -0.00561 0.00872
O10 -0.00182 0.00046 0.00538
O11 0.00035 -0.00002 0.00037
O12 0.00034 -0.00003 0.00037
O13 0.00069 -0.00002 0.00426
O14 0.00211 -0.00166 0.00022
O15 0.00210 0.00165 0.00030
O16 -0.00119 0.00015 -0.00492
O17 -0.00690 0.01050 -0.01327
O18 -0.00020 -0.00415 -0.00727
O19 -0.00290 0.00032 -0.00305
O20 -0.00695 0.00921 -0.01425
O21 -0.00036 -0.00428 -0.00720
O22 0.00158 -0.00019 0.00026
O23 0.00066 -0.00029 -0.00006
O24 0.00061 0.00025 -0.00004
O25 -0.00011 0.00000 0.00198
O26 0.00147 -0.00136 0.00102
O27 0.00142 0.00135 0.00103
O28 0.00350 -0.00025 0.01522
O29 -0.00858 0.00993 0.02731
O30 -0.00296 -0.00921 0.01426
O31 0.09944 -0.02843 -0.04603
O32 -0.00594 0.00278 -0.00017
O33 -0.00587 -0.00201 -0.00016
O34 -0.00141 0.00042 -0.00523
O35 0.00051 -0.00051 0.00033
O36 0.00058 0.00060 0.00034
K1 0.00001 0.00000 -0.00041
K2 -0.00189 -0.00020 -0.00018
K3 -0.00629 0.00192 0.00103
K4 -0.00155 -0.00022 -0.00014
K5 -0.00004 0.00000 -0.00031
K6 0.00164 0.00014 -0.00099
K7 0.00330 0.00059 0.00106
K8 0.00054 0.00014 0.00081
K9 -0.00017 0.00000 -0.00033
K10 -0.00007 0.00006 0.00125
K11 -0.01094 0.00052 0.00090
K12 0.00058 0.00016 -0.00098
V1 0.00852 -0.00095 0.00032
V2 0.00692 -0.00352 0.00603
V3 -0.03986 0.01155 0.01507
Nb1 -0.00277 -0.00001 0.00226
Nb2 -0.00260 0.00008 -0.00187
Nb3 0.01303 -0.00379 0.00689
Sb1 -0.00027 0.00001 -0.00400
Sb2 -0.00084 -0.00001 -0.00316
Sb3 -0.02745 0.00632 -0.00878
Ta1 0.01583 -0.00419 -0.00105
Ta2 -0.00318 0.00007 -0.00890
Ta3 -0.00049 -0.00005 0.00185

O31 moved by 0.01424 -0.00472 0.00000
O1 0.00013 0.00000 -0.00122
O2 0.00111 -0.00054 0.00003
O3 0.00105 0.00046 0.00001
O4 0.00205 -0.00028 -0.00063
O5 0.00433 -0.00291 0.00097
O6 0.00426 0.00261 0.00097
O7 0.00313 -0.00036 -0.00018
O8 0.01219 -0.01507 -0.01811
O9 0.00532 0.00977 -0.00994
O10 0.00203 -0.00047 -0.00462
O11 -0.00087 0.00090 -0.00119
O12 -0.00084 -0.00092 -0.00118
O13 -0.00017 0.00002 -0.00350
O14 -0.00151 0.00118 -0.00060
O15 -0.00150 -0.00118 -0.00068
O16 0.00174 -0.00015 0.00913
O17 0.00842 -0.01302 0.01354
O18 0.00161 0.00657 0.00734
O19 0.00302 -0.00032 -0.00188
O20 0.00747 -0.00967 0.01257
O21 0.00108 0.00485 0.00578
O22 -0.00128 0.00018 -0.00304
O23 -0.00004 0.00016 -0.00069
O24 0.00001 -0.00012 -0.00070
O25 0.00048 0.00000 -0.00009
O26 0.00222 -0.00202 -0.00077
O27 0.00223 0.00208 -0.00078
O28 -0.00364 0.00023 -0.01175
O29 0.00925 -0.01214 -0.02637
O30 0.00378 0.01151 -0.01379
O31 -0.10077 0.02839 0.04482
O32 0.00835 -0.00555 -0.00065
O33 0.00827 0.00476 -0.00066
O34 0.00167 -0.00041 -0.00052
O35 0.00226 -0.00175 -0.00070
O36 0.00218 0.00171 -0.00071
K1 -0.00029 0.00000 0.00027
K2 0.00169 0.00020 0.00050
K3 0.00602 -0.00185 -0.00188
K4 0.00156 0.00022 0.00081
K5 0.00006 0.00000 0.00031
K6 -0.00179 -0.00013 0.00142
K7 -0.00380 -0.00058 -0.00189
K8 -0.00067 -0.00014 -0.00001
K9 0.00001 0.00000 0.00049
K10 -0.00030 -0.00005 -0.00066
K11 0.01179 -0.00048 -0.00156
K12 -0.00086 -0.00016 0.00147
V1 -0.01025 0.00093 -0.00174
V2 -0.00960 0.00353 -0.00666
V3 0.03992 -0.01155 -0.01665
Nb1 -0.00062 0.00008 -0.00475
Nb2 -0.00007 0.00000 0.00513
Nb3 -0.01808 0.00379 0.00092
Sb1 -0.00367 0.00000 0.00046
Sb2 -0.00142 0.00002 0.00429
Sb3 0.02345 -0.00634 0.01427
Ta1 -0.02061 0.00420 0.00698
Ta2 0.00043 -0.00015 0.00710
Ta3 -0.00188 -0.00003 0.00118

O31 moved by 0.00000 0.00000 -0.01500
O1 -0.00044 0.00000 -0.01600
O2 0.00002 0.00060 -0.00373
O3 0.00003 -0.00062 -0.00374
O4 0.00665 0.00000 0.00007
O5 0.00239 -0.00117 0.00540
O6 0.00241 0.00118 0.00540
O7 0.00109 0.00000 0.04303
O8 0.03197 -0.03039 -0.01787
O9 0.03195 0.03042 -0.01786
O10 0.00387 0.00000 -0.01186
O11 -0.00003 0.00032 -0.00650
O12 -0.00001 -0.00036 -0.00650
O13 -0.00019 0.00000 -0.02845
O14 -0.00441 0.00373 -0.00642
O15 -0.00442 -0.00374 -0.00642
O16 -0.00046 0.00000 -0.00206
O17 -0.01947 0.01911 -0.00576
O18 -0.01947 -0.01910 -0.00575
O19 -0.00060 0.00000 0.03963
O20 -0.02982 0.02677 -0.01540
O21 -0.02980 -0.02679 -0.01540
O22 0.00003 0.00000 -0.02733
O23 0.00056 -0.00042 -0.00602
O24 0.00056 0.00042 -0.00602
O25 0.00081 0.00000 -0.01511
O26 0.00533 -0.00478 -0.00638
O27 0.00531 0.00480 -0.00638
O28 -0.01550 -0.00001 -0.06288
O29 0.03132 -0.03565 -0.01314
O30 0.03134 0.03565 -0.01313
O31 -0.04543 0.00000 0.41732
O32 0.00276 -0.00225 0.00336
O33 0.00276 0.00225 0.00335
O34 -0.00308 0.00000 -0.02003
O35 0.00100 -0.00076 -0.00591
O36 0.00099 0.00078 -0.00591
K1 -0.00026 0.00000 0.00389
K2 0.00268 0.00000 0.00358
K3 0.00371 0.00000 -0.01909
K4 0.00036 0.00000 0.00625
K5 0.00037 0.00000 0.00383
K6 -0.00523 0.00000 0.00353
K7 -0.00005 0.00000 -0.01302
K8 0.00092 0.00000 0.00442
K9 -0.00037 0.00000 0.00431
K10 0.00222 0.00000 0.00040
K11 -0.00352 0.00000 -0.01077
K12 -0.00144 0.00000 0.00460
V1 -0.02297 -0.00001 -0.03060
V2 0.01441 -0.00001 -0.02631
V3 0.04054 -0.00001 -0.09269
Nb1 0.00443 0.00004 0.01465
Nb2 -0.00193 0.00004 0.03592
Nb3 0.03081 0.00004 -0.02089
Sb1 -0.00628 0.00000 0.01300
Sb2 -0.00088 0.00000 0.02221
Sb3 -0.00555 0.00000 -0.12484
Ta1 -0.04030 -0.00003 -0.02157
Ta2 -0.00055 -0.00004 0.05140
Ta3 -0.00107 -0.00004 0.02814

O31 moved by 0.00000 0.00000 0.01500
O1 0.00085 0.00000 0.01475
O2 0.00029 -0.00053 0.00405
O3 0.00030 0.00051 0.00404
O4 -0.00652 0.00000 0.00081
O5 -0.00152 -0.00116 -0.00524
O6 -0.00151 0.00117 -0.00524
O7 -0.00136 0.00000 -0.04691
O8 -0.02744 0.02589 0.01649
O9 -0.02746 -0.02586 0.01649
O10 -0.00367 0.00000 0.01273
O11 -0.00048 0.00054 0.00573
O12 -0.00046 -0.00058 0.00573
O13 0.00073 0.00000 0.02955
O14 0.00513 -0.00430 0.00610
O15 0.00512 0.00430 0.00610
O16 0.00098 0.00000 0.00603
O17 0.02111 -0.02170 0.00577
O18 0.02111 0.02171 0.00577
O19 0.00071 0.00000 -0.04462
O20 0.03024 -0.02718 0.01397
O21 0.03026 0.02716 0.01397
O22 0.00027 0.00000 0.02478
O23 0.00005 0.00030 0.00533
O24 0.00005 -0.00030 0.00533
O25 -0.00047 0.00000 0.01713
O26 -0.00170 0.00146 0.00670
O27 -0.00172 -0.00144 0.00670
O28 0.01572 -0.00001 0.06784
O29 -0.03152 0.03437 0.01335
O30 -0.03150 -0.03436 0.01336
O31 0.05037 0.00000 -0.41238
O32 -0.00038 -0.00051 -0.00413
O33 -0.00038 0.00050 -0.00414
O34 0.00337 0.00000 0.01443
O35 0.00177 -0.00150 0.00558
O36 0.00176 0.00153 0.00559
K1 -0.00001 0.00000 -0.00406
K2 -0.00295 0.00000 -0.00328
K3 -0.00411 0.00000 0.01836
K4 -0.00034 0.00000 -0.00563
K5 -0.00036 0.00000 -0.00387
K6 0.00518 0.00000 -0.00315
K7 -0.00021 0.00000 0.01227
K8 -0.00105 0.00000 -0.00366
K9 0.00020 0.00000 -0.00419
K10 -0.00262 0.00000 0.00024
K11 0.00316 0.00000 0.01015
K12 0.00116 0.00000 -0.00415
V1 0.02185 -0.00001 0.02962
V2 -0.01686 -0.00001 0.02604
V3 -0.04428 -0.00001 0.10613
Nb1 -0.00793 0.00004 -0.01708
Nb2 -0.00073 0.00004 -0.03294
Nb3 -0.03599 0.00004 0.02881
Sb1 0.00244 0.00000 -0.01665
Sb2 -0.00139 0.00000 -0.02124
Sb3 0.00074 0.00000 0.10866
Ta1 0.03557 -0.00003 0.02733
Ta2 -0.00227 -0.00004 -0.05392
Ta3 -0.00126 -0.00004 -0.02535

O32 moved by 0.00000 -0.01500 0.00000
O1 -0.00025 0.00008 -0.00089
O2 -0.00088 0.00087 0.00009
O3 -0.00085 -0.00088 0.00004
O4 0.00068 0.00007 0.00413
O5 -0.00428 0.00434 0.00104
O6 -0.00289 -0.00275 0.00052
O7 0.00771 -0.00753 0.03416
O8 0.03759 -0.04005 -0.00098
O9 0.01844 0.01258 -0.00098
O10 0.00969 -0.00897 0.03158
O11 0.00287 -0.00281 0.00173
O12 0.00207 0.00186 0.00101
O13 0.00122 -0.00021 0.00067
O14 0.00071 -0.00061 -0.00039
O15 0.00070 0.00060 -0.00038
O16 -0.00146 -0.00005 -0.00310
O17 0.00354 -0.00465 -0.00250
O18 0.00266 0.00368 -0.00105
O19 0.01025 -0.00893 -0.04043
O20 0.03312 -0.03444 -0.00039
O21 0.01506 0.01145 -0.00058
O22 0.00468 -0.00149 -0.00093
O23 0.00376 -0.00372 -0.00200
O24 0.00259 0.00226 -0.00113
O25 -0.00002 -0.00003 -0.00172
O26 0.00258 -0.00228 0.00019
O27 0.00257 0.00232 0.00023
O28 0.00063 -0.00010 0.00168
O29 0.00234 -0.00352 0.00112
O30 0.00178 0.00250 0.00059
O31 0.00397 -0.00124 -0.00075
O32 -0.12186 0.20969 0.00170
O33 -0.03718 -0.11297 -0.00113
O34 0.00937 -0.00747 -0.03761
O35 -0.00334 0.00353 0.00009
O36 -0.00256 -0.00256 0.00033
K1 -0.00001 0.00000 -0.00006
K2 -0.00082 -0.00004 0.00048
K3 -0.00396 -0.00034 -0.00063
K4 -0.00398 -0.00035 0.00019
K5 0.00024 0.00003 -0.00016
K6 -0.00004 -0.00002 0.00000
K7 0.00165 -0.00285 -0.00234
K8 0.00252 -0.00198 0.00156
K9 -0.00041 -0.00004 -0.00001
K10 0.00050 0.00007 0.00039
K11 0.00162 -0.00303 0.00209
K12 0.00160 -0.00327 -0.00229
V1 0.00381 -0.00063 -0.02006
V2 -0.00073 -0.00076 0.02030
V3 -0.00367 0.00054 -0.00078
Nb1 -0.00082 -0.00001 0.00131
Nb2 -0.00827 0.00135 0.00079
Nb3 0.02878 -0.00937 0.00234
Sb1 -0.00146 0.00005 -0.00277
Sb2 0.00144 -0.00077 -0.01492
Sb3 -0.03680 0.00618 0.00250
Ta1 0.01559 0.00699 0.00760
Ta2 -0.00284 -0.00005 -0.00075
Ta3 0.00113 -0.00024 0.02126

O32 moved by 0.00000 0.01500 0.00000
O1 0.00065 -0.00007 -0.00043
O2 0.00121 -0.00082 0.00021
O3 0.00121 0.00078 0.00024
O4 -0.00046 -0.00007 -0.00326
O5 0.00525 -0.00673 -0.00079
O6 0.00392 0.00518 -0.00027
O7 -0.00799 0.00769 -0.03741
O8 -0.03391 0.03655 -0.00024
O9 -0.01413 -0.00869 -0.00024
O10 -0.00947 0.00884 -0.03119
O11 -0.00338 0.00370 -0.00255
O12 -0.00256 -0.00282 -0.00182
O13 -0.00070 0.00021 0.00015
O14 -0.00010 0.00012 0.00003
O15 -0.00009 -0.00012 0.00002
O16 0.00203 0.00006 0.00734
O17 -0.00197 0.00217 0.00261
O18 -0.00109 -0.00117 0.00117
O19 -0.01008 0.00878 0.03587
O20 -0.03204 0.03325 -0.00098
O21 -0.01466 -0.01064 -0.00080
O22 -0.00439 0.00148 -0.00199
O23 -0.00317 0.00360 0.00128
O24 -0.00199 -0.00214 0.00040
O25 0.00038 0.00003 0.00363
O26 0.00109 -0.00109 0.00007
O27 0.00107 0.00109 0.00003
O28 -0.00077 0.00009 0.00203
O29 -0.00169 0.00117 -0.00068
O30 -0.00110 -0.00012 -0.00013
O31 -0.00398 0.00124 0.00099
O32 0.12414 -0.21221 -0.00254
O33 0.03955 0.11574 0.00032
O34 -0.00915 0.00766 0.03166
O35 0.00612 -0.00580 -0.00044
O36 0.00532 0.00488 -0.00068
K1 -0.00027 0.00000 -0.00009
K2 0.00062 0.00005 -0.00017
K3 0.00367 0.00035 -0.00020
K4 0.00400 0.00035 0.00049
K5 -0.00022 -0.00003 0.00015
K6 -0.00010 0.00003 0.00044
K7 -0.00165 0.00304 0.00177
K8 -0.00251 0.00215 -0.00099
K9 0.00025 0.00004 0.00016
K10 -0.00088 -0.00006 0.00022
K11 -0.00221 0.00287 -0.00249
K12 -0.00204 0.00311 0.00255
V1 -0.00545 0.00061 0.01870
V2 -0.00206 0.00074 -0.02090
V3 0.00339 -0.00056 -0.00123
Nb1 -0.00260 0.00008 -0.00382
Nb2 0.00563 -0.00128 0.00246
Nb3 -0.02807 0.00461 0.00545
Sb1 -0.00247 -0.00004 -0.00076
Sb2 -0.00375 0.00079 0.01606
Sb3 0.03278 -0.00614 0.00182
Ta1 -0.02577 -0.00261 -0.00175
Ta2 0.00010 -0.00003 -0.00119
Ta3 -0.00345 0.00015 -0.01831

O32 moved by -0.01424 0.00472 0.00000
O1 0.00092 -0.00009 -0.00049
O2 0.00173 -0.00119 0.00025
O3 0.00172 0.00116 0.00030
O4 -0.00068 -0.00009 -0.00472
O5 0.00818 -0.00814 -0.00112
O6 0.00660 0.00622 -0.00054
O7 -0.00624 0.01270 -0.05002
O8 -0.05243 0.04485 -0.00007
O9 -0.05418 -0.01067 0.00005
O10 -0.00750 0.01431 -0.04196
O11 -0.00558 0.00457 -0.00414
O12 -0.00423 -0.00358 -0.00285
O13 -0.00127 0.00028 -0.00007
O14 -0.00036 0.00034 0.00011
O15 -0.00035 -0.00033 0.00009
O16 0.00282 0.00008 0.00962
O17 -0.00343 0.00243 0.00417
O18 -0.00234 -0.00176 0.00208
O19 -0.00827 0.01444 0.04908
O20 -0.04846 0.03979 -0.00102
O21 -0.05259 -0.01258 -0.00104
O22 -0.00910 0.00067 -0.00236
O23 -0.00537 0.00449 0.00262
O24 -0.00370 -0.00286 0.00117
O25 0.00057 0.00005 0.00487
O26 0.00077 -0.00085 0.00001
O27 0.00075 0.00085 -0.00004
O28 -0.00124 0.00012 0.00173
O29 -0.00367 0.00200 -0.00170
O30 -0.00249 -0.00066 -0.00066
O31 -0.00836 0.00050 0.00200
O32 0.25781 -0.18455 -0.00001
O33 0.05336 0.07382 0.00025
O34 -0.00754 0.01305 0.04375
O35 0.00908 -0.00694 -0.00057
O36 0.00832 0.00592 -0.00091
K1 -0.00036 -0.00001 -0.00027
K2 0.00104 0.00006 -0.00032
K3 0.00662 -0.00038 -0.00009
K4 0.00698 -0.00036 0.00057
K5 -0.00037 -0.00004 0.00038
K6 -0.00018 0.00003 0.00083
K7 -0.00694 0.00038 -0.00051
K8 -0.00642 0.00094 -0.00085
K9 0.00048 0.00006 0.00021
K10 -0.00123 -0.00008 -0.00006
K11 -0.00607 0.00186 -0.00291
K12 -0.00595 0.00191 0.00264
V1 -0.00822 0.00093 0.02625
V2 -0.00310 0.00127 -0.02920
V3 0.00705 -0.00107 -0.00142
Nb1 -0.00297 0.00009 -0.00500
Nb2 0.01158 -0.00193 0.00294
Nb3 -0.05469 -0.00759 0.00622
Sb1 -0.00276 -0.00004 -0.00039
Sb2 -0.00587 0.00120 0.02262
Sb3 0.06499 0.00632 0.00149
Ta1 -0.05200 -0.01210 -0.00351
Ta2 0.00087 -0.00002 -0.00095
Ta3 -0.00571 0.00027 -0.02657

O32 moved by 0.01424 -0.00472 0.00000
O1 -0.00051 0.00010 -0.00082
O2 -0.00139 0.00125 0.00005
O3 -0.00136 -0.00125 -0.00002
O4 0.00089 0.00008 0.00558
O5 -0.00725 0.00578 0.00137
O6 -0.00558 -0.00380 0.00077
O7 0.00579 -0.01266 0.04698
O8 0.05571 -0.04816 -0.00116
O9 0.05736 0.01433 -0.00127
O10 0.00792 -0.01430 0.04208
O11 0.00508 -0.00368 0.00332
O12 0.00377 0.00261 0.00204
O13 0.00179 -0.00028 0.00087
O14 0.00098 -0.00083 -0.00047
O15 0.00096 0.00082 -0.00045
O16 -0.00225 -0.00007 -0.00539
O17 0.00499 -0.00489 -0.00406
O18 0.00391 0.00426 -0.00196
O19 0.00863 -0.01443 -0.05339
O20 0.04984 -0.04113 -0.00035
O21 0.05406 0.01366 -0.00033
O22 0.00938 -0.00068 -0.00078
O23 0.00593 -0.00460 -0.00334
O24 0.00426 0.00297 -0.00189
O25 -0.00021 -0.00005 -0.00296
O26 0.00289 -0.00252 0.00025
O27 0.00289 0.00255 0.00030
O28 0.00111 -0.00013 0.00201
O29 0.00426 -0.00433 0.00213
O30 0.00313 0.00301 0.00111
O31 0.00835 -0.00051 -0.00153
O32 -0.25547 0.18193 -0.00081
O33 -0.05097 -0.07095 -0.00106
O34 0.00756 -0.01299 -0.04992
O35 -0.00630 0.00468 0.00024
O36 -0.00555 -0.00360 0.00057
K1 0.00009 0.00001 0.00011
K2 -0.00124 -0.00006 0.00063
K3 -0.00691 0.00039 -0.00079
K4 -0.00695 0.00036 0.00017
K5 0.00039 0.00004 -0.00040
K6 0.00004 -0.00002 -0.00038
K7 0.00694 -0.00023 -0.00012
K8 0.00648 -0.00080 0.00143
K9 -0.00064 -0.00006 -0.00005
K10 0.00084 0.00009 0.00067
K11 0.00542 -0.00197 0.00247
K12 0.00546 -0.00202 -0.00235
V1 0.00666 -0.00097 -0.02759
V2 0.00033 -0.00130 0.02858
V3 -0.00728 0.00105 -0.00070
Nb1 -0.00046 -0.00001 0.00247
Nb2 -0.01420 0.00201 0.00043
Nb3 0.05859 -0.00190 0.00160
Sb1 -0.00116 0.00005 -0.00314
Sb2 0.00351 -0.00116 -0.02148
Sb3 -0.06898 -0.00628 0.00283
Ta1 0.03867 0.02103 0.00935
Ta2 -0.00360 -0.00005 -0.00100
Ta3 0.00344 -0.00036 0.02950

O32 moved by 0.00000 0.00000 -0.01500
O1 0.00000 0.00002 -0.00736
O2 0.00006 0.00011 -0.00202
O3 0.00003 -0.00016 -0.00199
O4 -0.00068 -0.00006 -0.00559
O5 0.00055 -0.00143 -0.00121
O6 0.00045 0.00116 -0.00119
O7 -0.01183 0.01185 -0.01236
O8 0.00185 -0.00184 0.00140
O9 0.00162 0.00182 0.00644
O10 -0.01405 0.01357 -0.00998
O11 -0.00225 0.00141 -0.00331
O12 -0.00136 -0.00101 -0.00212
O13 0.00036 -0.00006 -0.00680
O14 0.00065 -0.00053 -0.00212
O15 0.00061 0.00049 -0.00206
O16 -0.00009 -0.00017 -0.00619
O17 0.00253 -0.00211 -0.00247
O18 0.00187 0.00184 -0.00092
O19 0.01467 -0.01353 -0.01528
O20 0.00009 -0.00011 0.00142
O21 0.00038 0.00043 0.00607
O22 0.00014 -0.00003 0.00138
O23 0.00303 -0.00181 -0.00306
O24 0.00177 0.00090 -0.00171
O25 0.00042 -0.00007 -0.00546
O26 0.00179 -0.00164 -0.00202
O27 0.00174 0.00164 -0.00198
O28 -0.00002 -0.00003 -0.00378
O29 -0.00172 0.00026 -0.00141
O30 -0.00078 0.00048 -0.00047
O31 0.00026 0.00001 0.00372
O32 0.00234 0.00065 0.10187
O33 0.00166 0.00210 0.01130
O34 0.01416 -0.01328 -0.01511
O35 0.00100 -0.00075 -0.00317
O36 0.00151 0.00124 -0.00265
K1 -0.00012 0.00001 0.00154
K2 -0.00017 -0.00002 0.00125
K3 -0.00015 -0.00006 -0.00175
K4 0.00012 -0.00002 -0.00089
K5 0.00015 0.00000 0.00160
K6 0.00015 0.00002 0.00154
K7 -0.00117 -0.00186 -0.00580
K8 -0.00012 0.00076 -0.00341
K9 -0.00024 -0.00001 0.00147
K10 -0.00039 0.00001 0.00171
K11 -0.00001 0.00074 -0.00420
K12 -0.00038 -0.00087 -0.00365
V1 -0.00044 0.00059 0.01055
V2 -0.00311 -0.00040 0.01261
V3 0.00089 -0.00051 0.00128
Nb1 -0.00206 0.00005 0.00938
Nb2 -0.00191 0.00035 0.00595
Nb3 -0.00442 0.00110 -0.03631
Sb1 -0.00165 -0.00006 0.00677
Sb2 0.00057 0.00023 0.01259
Sb3 -0.00166 -0.00003 -0.00886
Ta1 -0.00114 -0.00144 -0.03797
Ta2 -0.00176 0.00001 0.00873
Ta3 -0.00373 0.00006 0.01603

O32 moved by 0.00000 0.00000 0.01500
O1 0.00040 -0.00002 0.00604
O2 0.00027 -0.00005 0.00232
O3 0.00032 0.00006 0.00227
O4 0.00091 0.00006 0.00649
O5 0.00043 -0.00097 0.00145
O6 0.00059 0.00128 0.00144
O7 0.01187 -0.01213 0.00898
O8 0.00263 -0.00261 -0.00263
O9 0.00259 0.00231 -0.00766
O10 0.01394 -0.01325 0.01057
O11 0.00169 -0.00052 0.00248
O12 0.00085 0.00004 0.00132
O13 0.00016 0.00006 0.00765
O14 -0.00004 0.00004 0.00176
O15 -0.00001 -0.00001 0.00170
O16 0.00066 0.00018 0.01042
O17 -0.00101 -0.00037 0.00260
O18 -0.00033 0.00067 0.00104
O19 -0.01484 0.01387 0.01053
O20 0.00032 -0.00028 -0.00280
O21 0.00023 0.00021 -0.00745
O22 0.00015 0.00002 -0.00402
O23 -0.00236 0.00165 0.00231
O24 -0.00114 -0.00077 0.00099
O25 -0.00005 0.00006 0.00736
O26 0.00189 -0.00173 0.00227
O27 0.00191 0.00177 0.00224
O28 -0.00013 0.00002 0.00746
O29 0.00242 -0.00265 0.00186
O30 0.00149 0.00191 0.00093
O31 -0.00026 -0.00001 -0.00377
O32 0.00010 -0.00360 -0.10266
O33 0.00076 0.00066 -0.01211
O34 -0.01357 0.01297 0.00927
O35 0.00178 -0.00151 0.00282
O36 0.00126 0.00107 0.00228
K1 -0.00016 0.00000 -0.00169
K2 -0.00003 0.00002 -0.00094
K3 -0.00014 0.00007 0.00098
K4 -0.00011 0.00001 0.00150
K5 -0.00013 0.00000 -0.00161
K6 -0.00030 -0.00001 -0.00110
K7 0.00125 0.00213 0.00531
K8 0.00017 -0.00057 0.00393
K9 0.00008 0.00001 -0.00132
K10 0.00001 0.00000 -0.00111
K11 -0.00060 -0.00092 0.00383
K12 -0.00009 0.00067 0.00385
V1 -0.00122 -0.00063 -0.01197
V2 0.00036 0.00038 -0.01323
V3 -0.00121 0.00051 -0.00316
Nb1 -0.00135 0.00002 -0.01190
Nb2 -0.00075 -0.00026 -0.00285
Nb3 -0.00160 -0.00006 0.04405
Sb1 -0.00229 0.00007 -0.01031
Sb2 -0.00283 -0.00020 -0.01144
Sb3 -0.00240 0.00005 0.01320
Ta1 -0.00283 0.00046 0.04381
Ta2 -0.00097 -0.00008 -0.01066
Ta3 0.00133 -0.00013 -0.01301

O34 moved by -0.01424 0.00472 0.00000
O1 -0.00197 0.00054 -0.00388
O2 0.00016 0.00018 -0.00032
O3 0.00032 -0.00008 -0.00018
O4 0.00047 -0.00002 0.00083
O5 0.00091 -0.00159 0.00023
O6 0.00091 0.00152 0.00021
O7 -0.00103 0.00052 -0.00155
O8 -0.00241 -0.00031 -0.00061
O9 -0.00304 0.00048 -0.00063
O10 -0.00311 0.00052 -0.00018
O11 -0.00506 0.00236 -0.00033
O12 -0.00571 -0.00227 -0.00036
O13 -0.00159 0.00052 0.00540
O14 -0.00103 0.00076 -0.00003
O15 -0.00088 -0.00063 -0.00006
O16 0.00027 0.00004 0.00232
O17 -0.00008 -0.00057 0.00027
O18 0.00002 0.00065 0.00023
O19 -0.00162 0.00048 0.00223
O20 -0.00608 0.00897 -0.01708
O21 -0.00017 -0.00493 -0.00930
O22 -0.00304 0.00054 -0.00239
O23 -0.00876 0.01228 0.01745
O24 -0.00093 -0.00672 0.00896
O25 -0.00043 0.00048 0.00014
O26 0.00222 -0.00185 0.00067
O27 0.00231 0.00195 0.00048
O28 -0.00044 0.00002 0.00191
O29 0.00054 -0.00133 -0.00008
O30 0.00062 0.00142 0.00001
O31 -0.00155 0.00041 -0.00296
O32 -0.00699 0.00986 0.01708
O33 0.00017 -0.00501 0.00865
O34 0.09363 -0.03011 -0.00118
O35 -0.00615 0.00929 -0.01780
O36 0.00032 -0.00485 -0.00927
K1 -0.00173 -0.00027 0.00006
K2 0.00005 0.00001 0.00012
K3 0.00067 0.00016 0.00046
K4 -0.00171 0.00070 0.00034
K5 0.00095 0.00017 0.00080
K6 -0.00030 0.00000 0.00028
K7 -0.00159 -0.00026 -0.00045
K8 -0.00556 0.00173 0.00011
K9 0.00047 0.00014 -0.00073
K10 -0.00012 0.00000 0.00025
K11 0.00035 0.00014 -0.00105
K12 -0.00120 0.00070 0.00022
V1 -0.00258 0.00029 -0.00054
V2 -0.00080 0.00000 -0.00309
V3 0.00007 -0.00006 0.00088
Nb1 -0.00006 -0.00017 0.00078
Nb2 0.01372 -0.00394 -0.00110
Nb3 -0.03526 0.00812 0.00265
Sb1 -0.00395 0.00033 -0.00155
Sb2 0.01154 -0.00281 0.00216
Sb3 0.00929 -0.00262 0.00423
Ta1 0.01162 -0.00368 0.00008
Ta2 -0.00029 -0.00018 -0.00432
Ta3 -0.03434 0.00800 0.00047

O34 moved by 0.01424 -0.00472 0.00000
O1 0.00237 -0.00052 0.00248
O2 0.00020 -0.00015 0.00063
O3 0.00008 0.00002 0.00046
O4 -0.00025 0.00001 0.00002
O5 0.00011 -0.00086 0.00002
O6 0.00015 0.00095 0.00005
O7 0.00081 -0.00053 -0.00241
O8 0.00652 -0.00375 -0.00057
O9 0.00713 0.00365 -0.00056
O10 0.00338 -0.00051 0.00099
O11 0.00456 -0.00149 -0.00053
O12 0.00521 0.00131 -0.00048
O13 0.00211 -0.00054 -0.00468
O14 0.00165 -0.00126 -0.00035
O15 0.00150 0.00111 -0.00031
O16 0.00031 -0.00004 0.00189
O17 0.00164 -0.00193 -0.00016
O18 0.00155 0.00187 -0.00010
O19 0.00178 -0.00046 -0.00711
O20 0.00683 -0.00981 0.01605
O21 0.00079 0.00555 0.00795
O22 0.00330 -0.00056 -0.00043
O23 0.00946 -0.01260 -0.01856
O24 0.00138 0.00680 -0.00971
O25 0.00079 -0.00048 0.00228
O26 0.00141 -0.00148 -0.00040
O27 0.00130 0.00142 -0.00022
O28 0.00030 -0.00003 0.00180
O29 0.00010 -0.00101 0.00053
O30 0.00006 0.00094 0.00045
O31 0.00154 -0.00042 0.00316
O32 0.00934 -0.01248 -0.01750
O33 0.00239 0.00782 -0.00942
O34 -0.09345 0.03011 -0.00468
O35 0.00885 -0.01138 0.01706
O36 0.00257 0.00719 0.00887
K1 0.00146 0.00027 -0.00019
K2 -0.00025 -0.00001 0.00019
K3 -0.00095 -0.00016 -0.00129
K4 0.00241 -0.00069 0.00031
K5 -0.00095 -0.00017 -0.00079
K6 0.00016 0.00001 0.00016
K7 0.00143 0.00027 -0.00040
K8 0.00544 -0.00173 0.00068
K9 -0.00062 -0.00015 0.00090
K10 -0.00027 0.00000 0.00035
K11 -0.00079 -0.00014 0.00041
K12 0.00031 -0.00071 0.00026
V1 0.00089 -0.00030 -0.00068
V2 -0.00201 -0.00001 0.00248
V3 -0.00035 0.00004 -0.00291
Nb1 -0.00342 0.00024 -0.00324
Nb2 -0.01637 0.00415 0.00446
Nb3 0.03017 -0.00805 0.00375
Sb1 0.00001 -0.00032 -0.00211
Sb2 -0.01385 0.00275 -0.00098
Sb3 -0.01329 0.00269 0.00002
Ta1 -0.01650 0.00350 0.00564
Ta2 -0.00240 0.00011 0.00245
Ta3 0.03203 -0.00806 0.00397

O34 moved by 0.00000 0.00000 -0.01500
O1 -0.00488 0.00000 -0.02239
O2 -0.00391 0.00354 -0.01026
O3 -0.00389 -0.00356 -0.01026
O4 -0.00383 0.00000 -0.02856
O5 0.00417 -0.00506 -0.00596
O6 0.00419 0.00507 -0.00595
O7 0.00154 0.00000 -0.08449
O8 0.00535 -0.00560 0.00548
O9 0.00533 0.00563 0.00548
O10 -0.00004 0.00000 0.04394
O11 0.00279 -0.00308 0.00499
O12 0.00280 0.00304 0.00500
O13 0.00515 0.00000 -0.01750
O14 0.00019 -0.00011 -0.00738
O15 0.00018 0.00011 -0.00738
O16 -0.00068 0.00000 -0.02741
O17 0.00044 -0.00057 -0.00497
O18 0.00044 0.00057 -0.00496
O19 0.00716 0.00000 -0.01625
O20 -0.03219 0.02930 -0.01134
O21 -0.03217 -0.02932 -0.01134
O22 -0.00003 0.00000 0.04338
O23 0.04101 -0.03734 -0.01387
O24 0.04101 0.03734 -0.01387
O25 0.00128 0.00000 -0.08256
O26 0.00596 -0.00520 -0.01052
O27 0.00594 0.00522 -0.01052
O28 -0.00149 0.00000 -0.02636
O29 -0.00252 0.00133 -0.00530
O30 -0.00251 -0.00132 -0.00529
O31 -0.00247 0.00000 -0.01724
O32 0.03882 -0.03578 -0.01270
O33 0.03882 0.03577 -0.01271
O34 0.00211 0.00000 0.39386
O35 -0.03331 0.03089 -0.01195
O36 -0.03331 -0.03087 -0.01195
K1 -0.00030 0.00000 0.00559
K2 0.00040 0.00000 0.00512
K3 0.00288 0.00000 0.00283
K4 -0.00027 0.00000 -0.01427
K5 0.00339 0.00000 0.00392
K6 0.00000 0.00000 0.00618
K7 0.00022 0.00000 0.00409
K8 0.00013 0.00000 -0.02155
K9 -0.00312 0.00000 0.00365
K10 -0.00098 0.00000 0.00565
K11 -0.00315 0.00000 0.00233
K12 0.00018 0.00000 -0.01464
V1 -0.00176 -0.00001 0.04750
V2 -0.00458 -0.00001 0.02834
V3 0.00352 -0.00001 0.02749
Nb1 0.00286 0.00004 0.03655
Nb2 -0.04631 0.00004 -0.02321
Nb3 -0.00454 0.00004 -0.03819
Sb1 -0.00225 0.00000 0.04925
Sb2 0.02963 0.00000 -0.02182
Sb3 0.02776 0.00000 -0.02276
Ta1 -0.04570 -0.00003 -0.02324
Ta2 -0.00620 -0.00004 0.03556
Ta3 -0.00923 -0.00004 -0.07532

O34 moved by 0.00000 0.00000 0.01500
O1 0.00526 0.00000 0.02120
O2 0.00414 -0.00340 0.01053
O3 0.00416 0.00338 0.01052
O4 0.00408 0.00000 0.02953
O5 -0.00326 0.00274 0.00622
O6 -0.00324 -0.00273 0.00622
O7 -0.00171 0.00000 0.08238
O8 -0.00125 0.00155 -0.00682
O9 -0.00127 -0.00152 -0.00682
O10 0.00027 0.00000 -0.04324
O11 -0.00330 0.00394 -0.00570
O12 -0.00329 -0.00398 -0.00569
O13 -0.00462 0.00000 0.01850
O14 0.00042 -0.00037 0.00703
O15 0.00042 0.00037 0.00703
O16 0.00121 0.00000 0.03161
O17 0.00111 -0.00193 0.00506
O18 0.00111 0.00194 0.00507
O19 -0.00702 0.00000 0.01111
O20 0.03333 -0.03043 0.00972
O21 0.03335 0.03041 0.00972
O22 0.00030 0.00000 -0.04614
O23 -0.03995 0.03677 0.01338
O24 -0.03995 -0.03677 0.01338
O25 -0.00091 0.00000 0.08303
O26 -0.00219 0.00174 0.01076
O27 -0.00220 -0.00172 0.01076
O28 0.00135 -0.00001 0.03006
O29 0.00321 -0.00370 0.00574
O30 0.00322 0.00371 0.00575
O31 0.00249 0.00000 0.01723
O32 -0.03690 0.03350 0.01167
O33 -0.03690 -0.03351 0.01166
O34 -0.00156 0.00000 -0.39701
O35 0.03564 -0.03271 0.01184
O36 0.03563 0.03273 0.01185
K1 0.00001 0.00000 -0.00580
K2 -0.00061 0.00000 -0.00480
K3 -0.00320 0.00000 -0.00360
K4 0.00050 0.00000 0.01493
K5 -0.00333 0.00000 -0.00398
K6 -0.00015 0.00000 -0.00575
K7 -0.00038 0.00000 -0.00486
K8 -0.00027 0.00000 0.02234
K9 0.00293 0.00000 -0.00355
K10 0.00062 0.00000 -0.00505
K11 0.00275 0.00000 -0.00290
K12 -0.00068 0.00000 0.01512
V1 0.00014 -0.00001 -0.04905
V2 0.00188 -0.00001 -0.02878
V3 -0.00385 -0.00001 -0.02937
Nb1 -0.00618 0.00004 -0.03915
Nb2 0.04355 0.00004 0.02600
Nb3 -0.00066 0.00004 0.06162
Sb1 -0.00168 0.00000 -0.05268
Sb2 -0.03185 0.00000 0.02256
Sb3 -0.03186 0.00000 0.02748
Ta1 0.04102 -0.00003 0.02956
Ta2 0.00338 -0.00004 -0.03762
Ta3 0.00674 -0.00004 0.06019

O35 moved by 0.00000 -0.01500 0.00000
O1 0.01101 -0.00908 0.02569
O2 -0.00343 0.00372 -0.00033
O3 -0.00318 -0.00339 -0.00013
O4 -0.00014 0.00002 0.00050
O5 -0.00004 -0.00072 0.00028
O6 -0.00003 0.00072 0.00026
O7 -0.00035 -0.00004 0.00145
O8 0.00443 -0.00445 -0.00154
O9 0.00395 0.00389 -0.00110
O10 0.01065 -0.00897 -0.02556
O11 0.00806 -0.00826 -0.00045
O12 0.01586 0.01194 -0.00036
O13 0.00205 -0.00024 -0.00317
O14 0.00356 -0.00348 0.00065
O15 0.00282 0.00261 0.00027
O16 0.00012 -0.00013 0.00550
O17 0.00123 -0.00173 0.00011
O18 0.00122 0.00176 0.00010
O19 -0.00039 -0.00008 -0.00553
O20 0.00200 -0.00259 0.00094
O21 0.00132 0.00151 0.00022
O22 0.00190 -0.00022 0.00121
O23 0.03684 -0.03898 0.00002
O24 0.00996 0.01083 -0.00016
O25 0.00830 -0.00645 -0.02639
O26 0.00362 -0.00414 -0.00171
O27 0.00327 0.00355 -0.00112
O28 0.00061 -0.00009 0.00130
O29 0.00049 -0.00127 0.00032
O30 0.00049 0.00126 0.00031
O31 0.00062 -0.00010 0.00044
O32 -0.00338 0.00328 -0.00001
O33 -0.00258 -0.00234 -0.00049
O34 0.00876 -0.00679 0.02913
O35 -0.16315 0.25116 0.00077
O36 -0.02299 -0.09595 0.00025
K1 0.00159 -0.00184 0.00141
K2 -0.00045 -0.00002 0.00030
K3 -0.00057 -0.00003 -0.00060
K4 -0.00267 -0.00013 -0.00042
K5 0.00033 -0.00318 -0.00142
K6 0.00018 0.00001 0.00025
K7 0.00012 0.00001 -0.00057
K8 0.00171 -0.00171 -0.00081
K9 -0.00280 -0.00009 0.00090
K10 -0.00007 0.00001 0.00027
K11 0.00000 0.00002 -0.00037
K12 -0.00007 -0.00331 0.00192
V1 -0.00034 0.00001 -0.00196
V2 -0.00117 -0.00010 -0.00062
V3 -0.00070 0.00000 -0.00113
Nb1 -0.00066 -0.00003 -0.01806
Nb2 -0.02748 0.00193 0.00207
Nb3 0.00092 -0.00023 -0.01365
Sb1 0.00089 -0.00042 0.01079
Sb2 0.05081 -0.05399 0.00015
Sb3 -0.00564 0.00060 0.00023
Ta1 0.00026 -0.00062 0.01949
Ta2 -0.00653 0.00061 0.00202
Ta3 0.04891 -0.03425 -0.00192

O35 moved by 0.00000 0.01500 0.00000
O1 -0.01074 0.00904 -0.02737
O2 0.00374 -0.00366 0.00063
O3 0.00353 0.00329 0.00041
O4 0.00036 -0.00003 0.00038
O5 0.00104 -0.00170 -0.00003
O6 0.00106 0.00171 -0.00001
O7 0.00011 0.00003 -0.00495
O8 -0.00031 0.00039 0.00030
O9 0.00013 0.00022 -0.00013
O10 -0.01055 0.00893 0.02670
O11 -0.00853 0.00907 -0.00037
O12 -0.01618 -0.01295 -0.00044
O13 -0.00150 0.00023 0.00399
O14 -0.00294 0.00299 -0.00100
O15 -0.00221 -0.00213 -0.00063
O16 0.00044 0.00014 -0.00131
O17 0.00034 -0.00078 -0.00001
O18 0.00035 0.00077 0.00001
O19 0.00056 0.00008 0.00057
O20 -0.00130 0.00190 -0.00231
O21 -0.00058 -0.00085 -0.00159
O22 -0.00158 0.00021 -0.00402
O23 -0.03554 0.03798 -0.00075
O24 -0.00981 -0.01052 -0.00057
O25 -0.00792 0.00659 0.02797
O26 0.00006 0.00076 0.00197
O27 0.00039 -0.00013 0.00137
O28 -0.00075 0.00008 0.00240
O29 0.00018 -0.00110 0.00012
O30 0.00020 0.00112 0.00015
O31 -0.00062 0.00010 -0.00031
O32 0.00577 -0.00605 -0.00078
O33 0.00499 0.00510 -0.00032
O34 -0.00847 0.00694 -0.03447
O35 0.16712 -0.25410 -0.00111
O36 0.02553 0.09853 -0.00061
K1 -0.00176 0.00200 -0.00171
K2 0.00025 0.00003 0.00001
K3 0.00027 0.00004 -0.00021
K4 0.00267 0.00012 0.00108
K5 -0.00040 0.00306 0.00123
K6 -0.00032 -0.00001 0.00019
K7 -0.00028 0.00000 -0.00026
K8 -0.00174 0.00186 0.00175
K9 0.00262 0.00008 -0.00075
K10 -0.00031 0.00000 0.00033
K11 -0.00043 -0.00003 -0.00025
K12 -0.00031 0.00320 -0.00126
V1 -0.00133 -0.00003 0.00060
V2 -0.00162 0.00009 0.00009
V3 0.00039 -0.00001 -0.00086
Nb1 -0.00275 0.00010 0.01554
Nb2 0.02463 -0.00166 0.00115
Nb3 -0.00598 0.00029 0.02133
Sb1 -0.00480 0.00042 -0.01428
Sb2 -0.06043 0.05990 0.00095
Sb3 0.00156 -0.00059 0.00411
Ta1 -0.00509 0.00054 -0.01360
Ta2 0.00377 -0.00068 -0.00396
Ta3 -0.04496 0.02905 0.00483

O35 moved by -0.01424 0.00472 0.00000
O1 -0.00997 0.01419 -0.03651
O2 0.00629 -0.00450 0.00084
O3 0.00630 0.00416 0.00055
O4 0.00054 -0.00004 0.00048
O5 0.00134 -0.00195 -0.00010
O6 0.00136 0.00196 -0.00007
O7 0.00033 0.00006 -0.00649
O8 -0.00167 0.00040 0.00150
O9 -0.00093 0.00010 0.00054
O10 -0.00957 0.01399 0.03558
O11 -0.01666 0.01078 -0.00038
O12 -0.06019 -0.02000 -0.00046
O13 -0.00514 -0.00085 0.00442
O14 -0.00489 0.00360 -0.00213
O15 -0.00370 -0.00268 -0.00128
O16 0.00066 0.00021 -0.00275
O17 0.00014 -0.00057 -0.00003
O18 0.00015 0.00056 0.00000
O19 0.00093 0.00013 0.00189
O20 -0.00257 0.00188 -0.00370
O21 -0.00157 -0.00090 -0.00242
O22 -0.00525 -0.00084 -0.00429
O23 -0.05364 0.04607 -0.00090
O24 -0.05325 -0.01821 -0.00070
O25 -0.00643 0.01111 0.03694
O26 -0.00178 0.00137 0.00347
O27 -0.00104 -0.00070 0.00231
O28 -0.00118 0.00013 0.00255
O29 0.00006 -0.00103 0.00008
O30 0.00010 0.00106 0.00011
O31 -0.00104 0.00015 -0.00041
O32 0.00884 -0.00734 -0.00090
O33 0.00809 0.00629 -0.00027
O34 -0.00697 0.01177 -0.04529
O35 0.30037 -0.23840 -0.00183
O36 0.03588 0.05488 -0.00065
K1 -0.00598 0.00018 -0.00070
K2 0.00049 0.00005 -0.00005
K3 0.00057 0.00006 -0.00014
K4 0.00494 -0.00066 0.00127
K5 -0.00381 0.00143 0.00064
K6 -0.00048 -0.00001 -0.00001
K7 -0.00041 0.00000 -0.00001
K8 -0.00593 0.00009 0.00078
K9 0.00490 -0.00070 -0.00095
K10 -0.00041 -0.00001 0.00053
K11 -0.00058 -0.00004 -0.00042
K12 -0.00398 0.00140 -0.00048
V1 -0.00159 -0.00003 0.00117
V2 -0.00168 0.00013 0.00020
V3 0.00068 -0.00001 -0.00082
Nb1 -0.00474 0.00033 0.02234
Nb2 0.06710 0.02154 0.00113
Nb3 -0.00915 0.00045 0.02869
Sb1 -0.00704 0.00075 -0.01972
Sb2 -0.09587 0.06291 0.00112
Sb3 0.00561 -0.00098 0.00442
Ta1 -0.00809 0.00097 -0.02030
Ta2 0.00901 -0.00120 -0.00450
Ta3 -0.06748 0.02654 0.00604

O35 moved by 0.01424 -0.00472 0.00000
O1 0.01038 -0.01404 0.03467
O2 -0.00597 0.00457 -0.00052
O3 -0.00595 -0.00427 -0.00026
O4 -0.00032 0.00004 0.00040
O5 -0.00035 -0.00047 0.00035
O6 -0.00033 0.00047 0.00032
O7 -0.00057 -0.00007 0.00299
O8 0.00582 -0.00447 -0.00275
O9 0.00504 0.00402 -0.00177
O10 0.00981 -0.01385 -0.03428
O11 0.01649 -0.01014 -0.00043
O12 0.05876 0.01882 -0.00034
O13 0.00568 0.00084 -0.00380
O14 0.00554 -0.00410 0.00178
O15 0.00434 0.00317 0.00091
O16 -0.00009 -0.00020 0.00693
O17 0.00143 -0.00194 0.00013
O18 0.00142 0.00197 0.00012
O19 -0.00076 -0.00013 -0.00685
O20 0.00325 -0.00258 0.00233
O21 0.00229 0.00155 0.00105
O22 0.00557 0.00082 0.00166
O23 0.05535 -0.04712 0.00017
O24 0.05477 0.01873 -0.00003
O25 0.00663 -0.01112 -0.03558
O26 0.00544 -0.00475 -0.00322
O27 0.00467 0.00412 -0.00206
O28 0.00105 -0.00014 0.00113
O29 0.00060 -0.00133 0.00036
O30 0.00059 0.00131 0.00035
O31 0.00103 -0.00015 0.00054
O32 -0.00645 0.00458 0.00009
O33 -0.00568 -0.00353 -0.00056
O34 0.00707 -0.01179 0.04016
O35 -0.29613 0.23432 0.00151
O36 -0.03332 -0.05234 0.00029
K1 0.00582 -0.00009 0.00043
K2 -0.00069 -0.00004 0.00036
K3 -0.00087 -0.00005 -0.00067
K4 -0.00495 0.00066 -0.00066
K5 0.00370 -0.00150 -0.00078
K6 0.00034 0.00002 0.00044
K7 0.00025 0.00001 -0.00082
K8 0.00592 -0.00001 0.00013
K9 -0.00508 0.00070 0.00115
K10 0.00003 0.00001 0.00007
K11 0.00016 0.00004 -0.00019
K12 0.00357 -0.00146 0.00109
V1 -0.00008 0.00002 -0.00253
V2 -0.00111 -0.00014 -0.00074
V3 -0.00099 0.00000 -0.00116
Nb1 0.00128 -0.00027 -0.02490
Nb2 -0.07013 -0.02135 0.00209
Nb3 0.00412 -0.00039 -0.02100
Sb1 0.00316 -0.00075 0.01623
Sb2 0.08246 -0.05082 -0.00001
Sb3 -0.00967 0.00099 -0.00017
Ta1 0.00320 -0.00106 0.02623
Ta2 -0.01176 0.00114 0.00268
Ta3 0.07428 -0.03646 -0.00315

O35 moved by 0.00000 0.00000 -0.01500
O1 -0.01333 0.01279 -0.01756
O2 0.00067 -0.00039 -0.00314
O3 0.00038 0.00009 -0.00263
O4 -0.00026 -0.00001 -0.00586
O5 0.00070 -0.00141 -0.00143
O6 0.00072 0.00142 -0.00139
O7 0.00002 0.00011 -0.00996
O8 0.00488 -0.00381 -0.00318
O9 0.00388 0.00328 -0.00211
O10 0.01366 -0.01289 -0.01536
O11 -0.00011 0.00030 0.00356
O12 -0.00001 -0.00038 0.00623
O13 0.00030 -0.00003 0.00621
O14 -0.00284 0.00182 -0.00291
O15 -0.00180 -0.00119 -0.00178
O16 -0.00059 0.00018 -0.00784
O17 0.00076 -0.00123 -0.00160
O18 0.00076 0.00124 -0.00152
O19 0.00098 -0.00022 -0.01197
O20 -0.00224 0.00124 -0.00307
O21 -0.00111 -0.00051 -0.00190
O22 0.00011 0.00007 0.00478
O23 0.00073 -0.00042 0.00144
O24 0.00059 0.00033 0.00662
O25 0.01356 -0.01259 -0.00818
O26 0.00399 -0.00279 -0.00257
O27 0.00308 0.00236 -0.00147
O28 -0.00068 0.00001 -0.00457
O29 0.00018 -0.00103 -0.00117
O30 0.00021 0.00107 -0.00111
O31 0.00054 0.00001 -0.00568
O32 0.00090 -0.00114 -0.00339
O33 0.00061 0.00089 -0.00287
O34 -0.01373 0.01320 -0.01480
O35 -0.00017 -0.00008 0.09631
O36 0.00107 0.00079 0.01132
K1 0.00019 0.00103 -0.00457
K2 0.00002 0.00001 0.00143
K3 -0.00013 0.00001 0.00085
K4 -0.00018 0.00003 -0.00109
K5 0.00012 -0.00117 -0.00429
K6 -0.00026 0.00000 0.00174
K7 0.00008 0.00001 0.00100
K8 -0.00020 -0.00084 -0.00391
K9 -0.00004 0.00000 -0.00119
K10 -0.00018 0.00000 0.00183
K11 -0.00035 -0.00001 0.00113
K12 -0.00001 0.00114 -0.00410
V1 -0.00088 -0.00001 0.00830
V2 -0.00158 -0.00001 0.01038
V3 0.00003 -0.00002 0.00685
Nb1 0.00131 -0.00027 0.01823
Nb2 -0.00191 0.00001 -0.01077
Nb3 0.00062 -0.00005 0.01910
Sb1 -0.00408 -0.00029 0.01002
Sb2 -0.00049 -0.00043 -0.03579
Sb3 -0.00229 -0.00008 0.00364
Ta1 -0.00499 0.00043 0.02156
Ta2 -0.00040 -0.00015 0.00154
Ta3 -0.00070 -0.00039 -0.03738

O35 moved by 0.00000 0.00000 0.01500
O1 0.01339 -0.01244 0.01587
O2 -0.00030 0.00042 0.00344
O3 0.00000 -0.00016 0.00291
O4 0.00049 0.00000 0.00674
O5 0.00030 -0.00101 0.00168
O6 0.00032 0.00102 0.00164
O7 -0.00025 -0.00012 0.00643
O8 -0.00080 -0.00024 0.00197
O9 0.00018 0.00083 0.00089
O10 -0.01379 0.01324 0.01651
O11 -0.00041 0.00056 -0.00437
O12 -0.00044 -0.00060 -0.00703
O13 0.00021 0.00004 -0.00527
O14 0.00340 -0.00227 0.00253
O15 0.00238 0.00166 0.00143
O16 0.00115 -0.00017 0.01203
O17 0.00081 -0.00128 0.00170
O18 0.00081 0.00128 0.00163
O19 -0.00081 0.00022 0.00700
O20 0.00294 -0.00192 0.00169
O21 0.00184 0.00115 0.00051
O22 0.00018 -0.00007 -0.00768
O23 -0.00028 0.00047 -0.00217
O24 -0.00021 -0.00027 -0.00735
O25 -0.01302 0.01242 0.01019
O26 -0.00031 -0.00056 0.00283
O27 0.00055 0.00104 0.00174
O28 0.00054 -0.00003 0.00828
O29 0.00049 -0.00133 0.00161
O30 0.00048 0.00131 0.00157
O31 -0.00055 -0.00001 0.00581
O32 0.00157 -0.00168 0.00260
O33 0.00184 0.00190 0.00206
O34 0.01418 -0.01337 0.00899
O35 0.00275 -0.00197 -0.09668
O36 0.00177 0.00166 -0.01169
K1 -0.00028 -0.00082 0.00415
K2 -0.00022 0.00000 -0.00112
K3 -0.00016 0.00000 -0.00166
K4 0.00021 -0.00003 0.00178
K5 -0.00032 0.00098 0.00402
K6 0.00012 0.00000 -0.00130
K7 -0.00024 0.00000 -0.00183
K8 0.00026 0.00105 0.00497
K9 -0.00010 0.00000 0.00131
K10 -0.00020 0.00001 -0.00123
K11 -0.00007 0.00001 -0.00176
K12 -0.00049 -0.00134 0.00486
V1 -0.00078 -0.00001 -0.00965
V2 -0.00121 0.00000 -0.01092
V3 -0.00034 0.00001 -0.00884
Nb1 -0.00470 0.00033 -0.02060
Nb2 -0.00059 0.00001 0.01398
Nb3 -0.00575 0.00013 -0.01122
Sb1 0.00012 0.00030 -0.01366
Sb2 -0.00075 -0.00071 0.03690
Sb3 -0.00173 0.00008 0.00074
Ta1 0.00015 -0.00051 -0.01583
Ta2 -0.00228 0.00006 -0.00355
Ta3 -0.00197 0.00072 0.04036

K1 moved by -0.01424 0.00472 0.00000
O1 -0.00199 0.00075 0.00045
O2 -0.00378 0.00134 0.00059
O3 -0.00339 0.00080 -0.00018
O4 -0.00141 -0.00023 0.00055
O5 0.00024 -0.00105 0.00026
O6 0.00024 0.00105 0.00026
O7 -0.00025 -0.00001 -0.00141
O8 0.00253 -0.00236 -0.00045
O9 0.00254 0.00240 -0.00044
O10 0.00092 0.00018 -0.00067
O11 0.00441 -0.00226 -0.00060
O12 0.00392 0.00228 -0.00058
O13 -0.00034 0.00070 0.00097
O14 0.00616 -0.00390 -0.00011
O15 0.00585 0.00412 -0.00012
O16 0.00109 0.00016 0.00546
O17 0.00124 -0.00160 0.00020
O18 0.00127 0.00164 0.00022
O19 0.00000 0.00001 -0.00189
O20 -0.00001 -0.00008 -0.00049
O21 0.00000 0.00006 -0.00049
O22 0.00075 0.00015 0.00109
O23 -0.00523 0.00276 -0.00024
O24 -0.00457 -0.00098 -0.00059
O25 -0.00568 0.00236 0.00085
O26 -0.00194 -0.00061 -0.00005
O27 -0.00163 0.00267 0.00068
O28 0.00087 0.00015 -0.00093
O29 0.00011 -0.00098 0.00016
O30 0.00011 0.00097 0.00017
O31 0.00015 0.00000 -0.00005
O32 0.00103 -0.00127 -0.00037
O33 0.00102 0.00126 -0.00038
O34 -0.00146 -0.00027 -0.00298
O35 -0.00386 0.00105 -0.00023
O36 -0.00424 0.00024 0.00044
K1 0.07201 -0.02469 -0.00115
K2 -0.00055 0.00007 0.00063
K3 -0.00023 0.00001 -0.00047
K4 -0.00030 0.00006 -0.00015
K5 -0.00402 0.00104 0.00023
K6 0.00109 -0.00020 0.00006
K7 0.00002 0.00000 -0.00045
K8 0.00091 -0.00021 0.00042
K9 -0.00395 0.00098 0.00019
K10 -0.00056 0.00006 -0.00023
K11 -0.00023 0.00000 -0.00042
K12 -0.00059 0.00007 0.00067
V1 -0.00042 -0.00001 -0.00108
V2 -0.00173 -0.00001 -0.00228
V3 -0.00028 0.00000 0.00024
Nb1 -0.02275 -0.00244 -0.02049
Nb2 -0.01933 -0.00227 -0.01593
Nb3 -0.00182 0.00005 0.00365
Sb1 0.01430 0.00915 -0.00169
Sb2 -0.01809 -0.00187 0.01599
Sb3 -0.00218 0.00001 0.00085
Ta1 -0.00284 -0.00004 0.00323
Ta2 -0.02295 -0.00246 0.01708
Ta3 0.01985 0.01124 0.00198

K1 moved by 0.01424 -0.00472 0.00000
O1 0.00168 -0.00073 -0.00180
O2 0.00403 -0.00127 -0.00033
O3 0.00353 -0.00079 0.00026
O4 0.00163 0.00022 0.00034
O5 0.00076 -0.00137 -0.00001
O6 0.00079 0.00138 -0.00001
O7 0.00002 0.00000 -0.00210
O8 0.00158 -0.00171 -0.00078
O9 0.00154 0.00172 -0.00078
O10 -0.00071 -0.00018 0.00146
O11 -0.00492 0.00312 -0.00024
O12 -0.00441 -0.00322 -0.00025
O13 0.00153 -0.00071 -0.00015
O14 -0.00554 0.00341 -0.00024
O15 -0.00524 -0.00364 -0.00023
O16 -0.00053 -0.00015 -0.00125
O17 0.00033 -0.00091 -0.00009
O18 0.00030 0.00089 -0.00010
O19 0.00017 -0.00001 -0.00308
O20 0.00071 -0.00061 -0.00088
O21 0.00074 0.00059 -0.00088
O22 -0.00044 -0.00016 -0.00392
O23 0.00593 -0.00290 -0.00046
O24 0.00539 0.00100 0.00007
O25 0.00604 -0.00237 0.00109
O26 0.00569 -0.00277 0.00027
O27 0.00549 0.00062 -0.00064
O28 -0.00100 -0.00016 0.00465
O29 0.00056 -0.00139 0.00028
O30 0.00059 0.00141 0.00029
O31 -0.00016 0.00000 0.00019
O32 0.00139 -0.00151 -0.00041
O33 0.00139 0.00151 -0.00042
O34 0.00173 0.00027 -0.00269
O35 0.00657 -0.00333 -0.00009
O36 0.00682 0.00221 -0.00058
K1 -0.07229 0.02469 0.00106
K2 0.00035 -0.00007 -0.00032
K3 -0.00007 0.00000 -0.00034
K4 0.00031 -0.00006 0.00081
K5 0.00401 -0.00100 -0.00024
K6 -0.00123 0.00020 0.00039
K7 -0.00018 0.00001 -0.00038
K8 -0.00103 0.00021 0.00035
K9 0.00381 -0.00103 -0.00004
K10 0.00018 -0.00006 0.00083
K11 -0.00020 0.00000 -0.00021
K12 0.00031 -0.00007 -0.00019
V1 -0.00125 0.00000 -0.00028
V2 -0.00106 0.00000 0.00174
V3 -0.00003 -0.00001 -0.00223
Nb1 0.01915 0.00246 0.01768
Nb2 0.01683 0.00242 0.01947
Nb3 -0.00326 0.00002 0.00409
Sb1 -0.01822 -0.00914 -0.00173
Sb2 0.01567 0.00182 -0.01460
Sb3 -0.00188 0.00000 0.00349
Ta1 -0.00201 -0.00002 0.00263
Ta2 0.02040 0.00244 -0.01934
Ta3 -0.02223 -0.01131 0.00085

K1 moved by 0.00000 0.00000 -0.01500
O1 0.00049 0.00000 -0.01331
O2 0.00073 -0.00179 -0.00415
O3 0.00074 0.00177 -0.00416
O4 0.00063 0.00000 0.00650
O5 0.00066 -0.00120 0.00129
O6 0.00068 0.00121 0.00129
O7 -0.00053 0.00000 0.00436
O8 0.00197 -0.00195 0.00085
O9 0.00195 0.00198 0.00085
O10 -0.00089 0.00000 0.00520
O11 0.00058 -0.00039 -0.00183
O12 0.00059 0.00035 -0.00183
O13 0.00017 0.00000 -0.01439
O14 0.00044 -0.00038 -0.00145
O15 0.00043 0.00037 -0.00145
O16 0.00148 0.00000 0.00533
O17 0.00069 -0.00113 0.00104
O18 0.00070 0.00114 0.00104
O19 -0.00016 0.00000 0.00279
O20 0.00059 -0.00038 0.00099
O21 0.00061 0.00036 0.00099
O22 0.00101 0.00000 0.00100
O23 0.00215 -0.00218 -0.00392
O24 0.00214 0.00218 -0.00392
O25 0.00043 0.00000 -0.01664
O26 0.00163 0.00013 -0.00455
O27 0.00161 -0.00011 -0.00455
O28 -0.00054 -0.00001 0.00488
O29 0.00008 -0.00107 0.00125
O30 0.00010 0.00108 0.00126
O31 -0.00036 0.00000 0.00404
O32 0.00102 -0.00137 0.00122
O33 0.00101 0.00137 0.00121
O34 0.00027 0.00000 0.00286
O35 0.00122 0.00032 -0.00439
O36 0.00121 -0.00030 -0.00439
K1 -0.00132 0.00000 0.07995
K2 0.00037 0.00000 -0.00074
K3 -0.00014 0.00000 -0.00134
K4 -0.00042 0.00000 -0.00070
K5 0.00015 0.00000 0.00328
K6 -0.00018 0.00000 -0.00445
K7 -0.00012 0.00000 -0.00146
K8 -0.00008 0.00000 -0.00419
K9 -0.00029 0.00000 0.00330
K10 -0.00062 0.00000 -0.00055
K11 -0.00021 0.00000 -0.00125
K12 0.00034 0.00000 -0.00080
V1 -0.00091 -0.00001 -0.00813
V2 -0.00151 -0.00001 -0.00598
V3 0.00030 -0.00001 -0.00610
Nb1 -0.02092 0.00004 -0.00068
Nb2 -0.02114 0.00004 0.00395
Nb3 -0.00265 0.00004 -0.00524
Sb1 -0.00211 0.00000 -0.00514
Sb2 0.01488 0.00000 0.00102
Sb3 -0.00236 0.00000 -0.00321
Ta1 -0.00202 -0.00003 -0.00456
Ta2 0.01810 -0.00004 0.00053
Ta3 -0.00265 -0.00004 -0.00288

K1 moved by 0.00000 0.00000 0.01500
O1 -0.00007 0.00000 0.01196
O2 -0.00060 0.00167 0.00415
O3 -0.00059 -0.00169 0.00414
O4 -0.00040 0.00000 -0.00561
O5 0.00034 -0.00122 -0.00104
O6 0.00035 0.00123 -0.00103
O7 0.00030 0.00000 -0.00787
O8 0.00215 -0.00212 -0.00208
O9 0.00213 0.00214 -0.00208
O10 0.00112 0.00000 -0.00441
O11 -0.00110 0.00126 0.00103
O12 -0.00108 -0.00130 0.00104
O13 0.00032 0.00000 0.01523
O14 0.00018 -0.00011 0.00108
O15 0.00017 0.00011 0.00108
O16 -0.00091 0.00000 -0.00115
O17 0.00087 -0.00137 -0.00093
O18 0.00087 0.00138 -0.00093
O19 0.00033 0.00000 -0.00777
O20 0.00010 -0.00031 -0.00236
O21 0.00012 0.00029 -0.00236
O22 -0.00072 0.00000 -0.00380
O23 -0.00135 0.00223 0.00347
O24 -0.00135 -0.00223 0.00348
O25 -0.00007 0.00000 0.01858
O26 0.00226 -0.00332 0.00450
O27 0.00225 0.00334 0.00450
O28 0.00039 -0.00001 -0.00120
O29 0.00058 -0.00129 -0.00080
O30 0.00059 0.00130 -0.00080
O31 0.00036 0.00000 -0.00391
O32 0.00141 -0.00141 -0.00201
O33 0.00141 0.00140 -0.00202
O34 0.00000 0.00000 -0.00853
O35 0.00137 -0.00280 0.00433
O36 0.00136 0.00283 0.00433
K1 0.00102 0.00000 -0.08009
K2 -0.00056 0.00000 0.00105
K3 -0.00015 0.00000 0.00053
K4 0.00044 0.00000 0.00136
K5 -0.00011 0.00000 -0.00329
K6 0.00003 0.00000 0.00480
K7 -0.00004 0.00000 0.00063
K8 -0.00005 0.00000 0.00506
K9 0.00010 0.00000 -0.00315
K10 0.00024 0.00000 0.00115
K11 -0.00022 0.00000 0.00063
K12 -0.00063 0.00000 0.00128
V1 -0.00076 -0.00001 0.00676
V2 -0.00128 -0.00001 0.00545
V3 -0.00060 -0.00001 0.00413
Nb1 0.01733 0.00004 -0.00177
Nb2 0.01865 0.00004 -0.00077
Nb3 -0.00243 0.00004 0.01299
Sb1 -0.00183 0.00000 0.00167
Sb2 -0.01730 0.00000 0.00004
Sb3 -0.00169 0.00000 0.00753
Ta1 -0.00284 -0.00003 0.01043
Ta2 -0.02065 -0.00004 -0.00243
Ta3 0.00027 -0.00004 0.00578

K2 moved by -0.01424 0.00472 0.00000
O1 0.00076 0.00014 0.00166
O2 0.00468 -0.00252 -0.00005
O3 0.00416 0.00251 -0.00002
O4 -0.01156 0.00049 0.00355
O5 0.00411 -0.00379 0.00073
O6 0.00415 0.00402 0.00075
O7 0.00001 0.00006 0.00120
O8 0.00146 -0.00157 -0.00067
O9 0.00142 0.00158 -0.00068
O10 0.00018 0.00000 -0.00001
O11 -0.00064 0.00072 -0.00026
O12 -0.00064 -0.00077 -0.00026
O13 -0.00128 -0.00025 -0.00023
O14 -0.00519 0.00259 -0.00022
O15 -0.00452 -0.00093 -0.00061
O16 0.00301 0.00051 0.00347
O17 -0.00298 -0.00038 0.00096
O18 -0.00278 0.00440 0.00295
O19 0.00173 0.00008 -0.00760
O20 0.00031 -0.00040 -0.00034
O21 0.00034 0.00039 -0.00033
O22 -0.00004 -0.00001 -0.00123
O23 0.00016 0.00003 -0.00039
O24 0.00016 -0.00003 -0.00039
O25 0.00099 0.00018 -0.00020
O26 -0.00364 -0.00009 0.00067
O27 -0.00459 0.00181 0.00210
O28 -0.00568 0.00161 -0.00192
O29 -0.00424 -0.00116 -0.00161
O30 -0.00698 0.00091 -0.00389
O31 -0.00179 -0.00020 0.00273
O32 0.00211 -0.00206 -0.00045
O33 0.00214 0.00208 -0.00047
O34 0.00028 0.00001 -0.00236
O35 0.00186 -0.00146 -0.00007
O36 0.00187 0.00150 -0.00007
K1 -0.00059 0.00007 0.00037
K2 0.08221 -0.02486 -0.01077
K3 0.00132 -0.00022 -0.00029
K4 0.00010 0.00000 0.00027
K5 -0.00027 0.00005 -0.00044
K6 -0.00393 0.00097 0.00050
K7 -0.00059 0.00004 -0.00104
K8 -0.00012 0.00000 0.00032
K9 0.00087 -0.00021 0.00002
K10 -0.00388 0.00094 0.00041
K11 -0.00072 0.00003 0.00009
K12 -0.00017 0.00000 0.00021
V1 -0.01211 -0.00065 -0.01390
V2 -0.02364 -0.00324 0.02039
V3 0.01319 0.00972 -0.00138
Nb1 -0.01875 -0.00210 -0.01764
Nb2 -0.00062 0.00005 0.00173
Nb3 -0.00368 0.00001 0.00170
Sb1 -0.02043 -0.00200 0.01415
Sb2 -0.00126 0.00000 -0.00060
Sb3 -0.00112 0.00003 0.00061
Ta1 -0.00282 -0.00005 0.00611
Ta2 0.01938 0.01144 0.00070
Ta3 -0.00163 -0.00005 0.00201

K2 moved by 0.01424 -0.00472 0.00000
O1 -0.00035 -0.00013 -0.00300
O2 -0.00433 0.00256 0.00032
O3 -0.00379 -0.00261 0.00028
O4 0.01054 -0.00052 -0.00270
O5 -0.00312 0.00138 -0.00047
O6 -0.00312 -0.00159 -0.00048
O7 -0.00025 -0.00006 -0.00469
O8 0.00266 -0.00250 -0.00056
O9 0.00266 0.00255 -0.00054
O10 0.00004 0.00000 0.00081
O11 0.00013 0.00015 -0.00055
O12 0.00016 -0.00018 -0.00054
O13 0.00180 0.00025 0.00108
O14 0.00590 -0.00310 -0.00010
O15 0.00534 0.00130 0.00045
O16 -0.00206 -0.00052 0.00073
O17 0.00462 -0.00214 -0.00092
O18 0.00461 -0.00206 -0.00317
O19 -0.00156 -0.00008 0.00264
O20 0.00038 -0.00028 -0.00104
O21 0.00039 0.00025 -0.00104
O22 0.00034 0.00000 -0.00159
O23 0.00045 -0.00015 -0.00034
O24 0.00045 0.00015 -0.00034
O25 -0.00063 -0.00018 0.00211
O26 0.00726 -0.00329 -0.00038
O27 0.00803 0.00178 -0.00158
O28 0.00553 -0.00168 0.00561
O29 0.00489 -0.00121 0.00204
O30 0.00748 0.00164 0.00407
O31 0.00179 0.00019 -0.00261
O32 0.00031 -0.00072 -0.00034
O33 0.00028 0.00069 -0.00033
O34 -0.00002 -0.00001 -0.00332
O35 0.00092 -0.00080 -0.00029
O36 0.00089 0.00081 -0.00029
K1 0.00031 -0.00006 -0.00051
K2 -0.08185 0.02483 0.01128
K3 -0.00162 0.00022 -0.00049
K4 -0.00009 0.00000 0.00039
K5 0.00028 -0.00006 0.00043
K6 0.00377 -0.00092 -0.00007
K7 0.00044 -0.00003 0.00021
K8 0.00000 0.00000 0.00047
K9 -0.00104 0.00021 0.00011
K10 0.00353 -0.00099 0.00019
K11 0.00029 -0.00003 -0.00072
K12 -0.00011 0.00000 0.00028
V1 0.01032 0.00061 0.01239
V2 0.02114 0.00331 -0.02136
V3 -0.01348 -0.00964 -0.00053
Nb1 0.01548 0.00223 0.01544
Nb2 -0.00204 0.00003 0.00147
Nb3 -0.00139 0.00006 0.00604
Sb1 0.01631 0.00194 -0.01736
Sb2 -0.00101 0.00000 0.00170
Sb3 -0.00294 -0.00002 0.00373
Ta1 -0.00204 -0.00002 -0.00026
Ta2 -0.02214 -0.01153 -0.00275
Ta3 -0.00072 -0.00003 0.00096

K2 moved by 0.00000 0.00000 -0.01500
O1 0.00100 0.00000 0.00073
O2 0.00056 -0.00043 -0.00126
O3 0.00057 0.00041 -0.00126
O4 -0.00106 0.00000 -0.00999
O5 -0.00015 -0.00057 -0.00084
O6 -0.00013 0.00058 -0.00084
O7 0.00108 0.00000 -0.00076
O8 0.00190 -0.00214 0.00093
O9 0.00189 0.00216 0.00093
O10 0.00006 0.00000 0.00428
O11 0.00014 0.00027 0.00096
O12 0.00015 -0.00031 0.00097
O13 0.00052 0.00000 0.00486
O14 0.00217 -0.00210 -0.00395
O15 0.00216 0.00209 -0.00395
O16 -0.00043 0.00000 -0.01303
O17 0.00096 0.00338 -0.00530
O18 0.00096 -0.00338 -0.00530
O19 -0.00089 0.00000 0.00190
O20 0.00089 -0.00052 0.00077
O21 0.00091 0.00050 0.00077
O22 0.00019 0.00000 0.00263
O23 -0.00001 0.00006 0.00099
O24 -0.00001 -0.00006 0.00099
O25 -0.00083 0.00000 0.00501
O26 0.00332 0.00020 -0.00558
O27 0.00330 -0.00017 -0.00558
O28 -0.00083 -0.00001 -0.02027
O29 -0.00426 -0.00348 -0.00701
O30 -0.00425 0.00349 -0.00700
O31 -0.00036 0.00000 0.00348
O32 0.00082 -0.00107 0.00070
O33 0.00082 0.00106 0.00069
O34 0.00010 0.00000 0.00211
O35 0.00122 -0.00099 0.00109
O36 0.00121 0.00101 0.00109
K1 0.00036 0.00000 -0.00097
K2 -0.01176 0.00000 0.08832
K3 -0.00037 0.00000 -0.00623
K4 -0.00005 0.00000 -0.00070
K5 -0.00037 0.00000 -0.00084
K6 -0.00005 0.00000 0.00308
K7 -0.00057 0.00000 -0.00106
K8 0.00003 0.00000 -0.00051
K9 -0.00020 0.00000 -0.00439
K10 -0.00015 0.00000 0.00310
K11 0.00045 0.00000 -0.00093
K12 -0.00018 0.00000 -0.00069
V1 -0.00774 -0.00001 0.00331
V2 0.02195 -0.00001 -0.00199
V3 0.00416 -0.00001 0.00104
Nb1 -0.01964 0.00004 0.00293
Nb2 -0.00142 0.00004 -0.00542
Nb3 -0.00298 0.00004 -0.00108
Sb1 0.01534 0.00000 -0.00257
Sb2 -0.00156 0.00000 -0.00385
Sb3 -0.00239 0.00000 -0.00390
Ta1 -0.00154 -0.00003 -0.00354
Ta2 -0.00451 -0.00004 -0.00195
Ta3 -0.00046 -0.00004 -0.00513

K2 moved by 0.00000 0.00000 0.01500
O1 -0.00061 0.00000 -0.00204
O2 -0.00023 0.00049 0.00156
O3 -0.00022 -0.00051 0.00156
O4 0.00135 0.00000 0.01086
O5 0.00114 -0.00184 0.00108
O6 0.00116 0.00185 0.00109
O7 -0.00130 0.00000 -0.00278
O8 0.00220 -0.00193 -0.00215
O9 0.00218 0.00196 -0.00215
O10 0.00016 0.00000 -0.00349
O11 -0.00066 0.00060 -0.00178
O12 -0.00065 -0.00064 -0.00177
O13 0.00001 0.00000 -0.00401
O14 -0.00139 0.00177 0.00384
O15 -0.00139 -0.00177 0.00384
O16 0.00097 0.00000 0.01724
O17 0.00087 -0.00572 0.00513
O18 0.00086 0.00573 0.00514
O19 0.00105 0.00000 -0.00690
O20 -0.00018 -0.00016 -0.00215
O21 -0.00016 0.00014 -0.00215
O22 0.00011 0.00000 -0.00545
O23 0.00063 -0.00018 -0.00172
O24 0.00063 0.00018 -0.00172
O25 0.00121 0.00000 -0.00311
O26 0.00013 -0.00383 0.00619
O27 0.00011 0.00385 0.00619
O28 0.00067 -0.00001 0.02398
O29 0.00467 0.00079 0.00712
O30 0.00469 -0.00078 0.00713
O31 0.00036 0.00000 -0.00338
O32 0.00160 -0.00172 -0.00149
O33 0.00160 0.00171 -0.00150
O34 0.00017 0.00000 -0.00781
O35 0.00155 -0.00128 -0.00145
O36 0.00154 0.00130 -0.00145
K1 -0.00064 0.00000 0.00082
K2 0.01148 0.00001 -0.08792
K3 0.00006 0.00000 0.00531
K4 0.00006 0.00000 0.00136
K5 0.00039 0.00000 0.00082
K6 -0.00007 0.00000 -0.00265
K7 0.00041 0.00000 0.00023
K8 -0.00015 0.00000 0.00130
K9 0.00004 0.00000 0.00463
K10 -0.00026 0.00000 -0.00250
K11 -0.00087 0.00000 0.00031
K12 -0.00010 0.00000 0.00118
V1 0.00603 -0.00001 -0.00458
V2 -0.02443 -0.00001 0.00143
V3 -0.00452 -0.00001 -0.00298
Nb1 0.01639 0.00004 -0.00546
Nb2 -0.00123 0.00004 0.00864
Nb3 -0.00212 0.00004 0.00885
Sb1 -0.01945 0.00000 -0.00101
Sb2 -0.00070 0.00000 0.00496
Sb3 -0.00167 0.00000 0.00824
Ta1 -0.00331 -0.00003 0.00941
Ta2 0.00175 -0.00004 -0.00005
Ta3 -0.00191 -0.00004 0.00811

K3 moved by -0.01424 0.00472 0.00000
O1 0.00024 0.00000 -0.00004
O2 0.00097 -0.00054 0.00023
O3 0.00102 0.00055 0.00023
O4 0.00023 0.00005 -0.00204
O5 0.00405 -0.00380 -0.00030
O6 0.00410 0.00406 -0.00034
O7 -0.00869 0.00049 -0.00422
O8 -0.00163 -0.00076 -0.00081
O9 -0.00109 0.00270 -0.00024
O10 0.00103 0.00016 -0.00214
O11 -0.00065 0.00073 -0.00053
O12 -0.00065 -0.00078 -0.00053
O13 0.00001 -0.00001 0.00012
O14 -0.00049 0.00039 -0.00005
O15 -0.00053 -0.00044 -0.00005
O16 0.00186 0.00007 0.00765
O17 -0.00281 -0.00036 -0.00061
O18 -0.00246 0.00431 -0.00240
O19 0.00377 0.00054 -0.00321
O20 -0.00405 0.00027 -0.00119
O21 -0.00433 0.00256 -0.00297
O22 -0.00162 -0.00026 -0.00126
O23 0.00003 0.00012 -0.00023
O24 0.00001 -0.00014 -0.00023
O25 0.00033 0.00000 0.00124
O26 0.00162 -0.00154 -0.00015
O27 0.00162 0.00158 -0.00016
O28 -0.00170 -0.00018 -0.00084
O29 -0.00434 -0.00144 0.00234
O30 -0.00719 0.00134 0.00482
O31 -0.00616 0.00185 0.00380
O32 0.00694 -0.00491 -0.00037
O33 0.00661 0.00512 -0.00042
O34 0.00094 0.00016 0.00004
O35 0.00196 -0.00152 -0.00017
O36 0.00198 0.00157 -0.00016
K1 -0.00022 0.00000 -0.00007
K2 0.00137 -0.00022 -0.00006
K3 0.08103 -0.02463 0.01014
K4 0.00116 -0.00020 0.00043
K5 -0.00001 0.00000 -0.00003
K6 -0.00058 0.00004 0.00084
K7 -0.00391 0.00100 -0.00047
K8 -0.00045 0.00007 -0.00016
K9 0.00001 0.00000 0.00009
K10 -0.00070 0.00003 -0.00012
K11 -0.00403 0.00092 -0.00038
K12 -0.00056 0.00006 0.00072
V1 -0.01150 -0.00065 0.01177
V2 -0.02333 -0.00321 -0.02124
V3 0.01338 0.01022 -0.00083
Nb1 -0.00179 0.00004 -0.00481
Nb2 -0.00037 0.00006 0.00165
Nb3 -0.02582 -0.00266 -0.01508
Sb1 -0.00281 -0.00001 -0.00039
Sb2 -0.00139 0.00000 0.00156
Sb3 0.01434 0.00962 0.00155
Ta1 -0.02309 -0.00235 0.01973
Ta2 -0.00003 -0.00002 0.00062
Ta3 -0.00159 -0.00004 -0.00028

K3 moved by 0.01424 -0.00472 0.00000
O1 0.00015 0.00000 -0.00129
O2 -0.00064 0.00060 0.00007
O3 -0.00066 -0.00064 0.00005
O4 -0.00002 -0.00006 0.00290
O5 -0.00305 0.00139 0.00054
O6 -0.00307 -0.00162 0.00059
O7 0.00737 -0.00051 0.00071
O8 0.00583 -0.00331 -0.00047
O9 0.00538 0.00130 -0.00120
O10 -0.00080 -0.00016 0.00294
O11 0.00013 0.00014 -0.00028
O12 0.00016 -0.00017 -0.00028
O13 0.00052 0.00001 0.00071
O14 0.00111 -0.00089 -0.00031
O15 0.00115 0.00093 -0.00031
O16 -0.00129 -0.00007 -0.00346
O17 0.00446 -0.00215 0.00079
O18 0.00429 -0.00196 0.00284
O19 -0.00327 -0.00056 -0.00178
O20 0.00467 -0.00095 -0.00021
O21 0.00482 -0.00176 0.00131
O22 0.00192 0.00025 -0.00155
O23 0.00058 -0.00025 -0.00050
O24 0.00060 0.00027 -0.00050
O25 0.00003 -0.00001 0.00067
O26 0.00205 -0.00182 0.00040
O27 0.00202 0.00183 0.00041
O28 0.00157 0.00017 0.00457
O29 0.00499 -0.00093 -0.00187
O30 0.00768 0.00123 -0.00406
O31 0.00615 -0.00193 -0.00362
O32 -0.00452 0.00212 -0.00040
O33 -0.00419 -0.00235 -0.00037
O34 -0.00068 -0.00016 -0.00572
O35 0.00082 -0.00074 -0.00020
O36 0.00078 0.00074 -0.00020
K1 -0.00006 0.00000 -0.00008
K2 -0.00157 0.00022 0.00034
K3 -0.08081 0.02459 -0.01104
K4 -0.00115 0.00020 0.00025
K5 0.00002 0.00000 0.00002
K6 0.00044 -0.00003 -0.00041
K7 0.00373 -0.00094 -0.00037
K8 0.00033 -0.00006 0.00094
K9 -0.00017 0.00000 0.00006
K10 0.00031 -0.00003 0.00073
K11 0.00363 -0.00096 -0.00024
K12 0.00028 -0.00006 -0.00023
V1 0.00972 0.00061 -0.01296
V2 0.02083 0.00328 0.02114
V3 -0.01368 -0.01014 -0.00125
Nb1 -0.00163 0.00003 0.00233
Nb2 -0.00229 0.00002 0.00157
Nb3 0.02052 0.00267 0.02246
Sb1 -0.00111 0.00002 -0.00314
Sb2 -0.00088 0.00001 -0.00045
Sb3 -0.01841 -0.00963 0.00289
Ta1 0.01840 0.00234 -0.01418
Ta2 -0.00271 -0.00006 -0.00258
Ta3 -0.00077 -0.00003 0.00325

K3 moved by 0.00000 0.00000 -0.01500
O1 0.00023 0.00000 0.00339
O2 0.00059 -0.00032 0.00126
O3 0.00060 0.00030 0.00125
O4 -0.00100 0.00000 0.00037
O5 0.00125 -0.00199 -0.00109
O6 0.00127 0.00200 -0.00108
O7 0.00127 0.00000 -0.01488
O8 0.00144 -0.00067 -0.00501
O9 0.00143 0.00069 -0.00502
O10 -0.00074 0.00000 0.00195
O11 -0.00065 0.00060 0.00108
O12 -0.00063 -0.00064 0.00108
O13 0.00020 0.00000 0.00634
O14 0.00049 -0.00016 0.00129
O15 0.00049 0.00016 0.00129
O16 0.00129 0.00000 0.00678
O17 0.00124 -0.00562 -0.00451
O18 0.00124 0.00563 -0.00450
O19 0.00076 0.00000 -0.01736
O20 -0.00081 -0.00338 -0.00717
O21 -0.00079 0.00336 -0.00717
O22 0.00004 0.00000 0.00446
O23 0.00054 -0.00010 0.00102
O24 0.00054 0.00010 0.00102
O25 0.00020 0.00000 0.00469
O26 0.00129 -0.00148 0.00155
O27 0.00127 0.00150 0.00155
O28 0.00000 -0.00001 0.00694
O29 0.00472 0.00139 -0.00685
O30 0.00473 -0.00138 -0.00685
O31 0.00152 0.00000 -0.01865
O32 0.00150 -0.00160 -0.00176
O33 0.00150 0.00160 -0.00177
O34 0.00106 0.00000 0.00036
O35 0.00160 -0.00133 0.00108
O36 0.00159 0.00135 0.00108
K1 -0.00021 0.00000 -0.00101
K2 0.00000 0.00000 -0.00556
K3 0.01103 0.00000 0.08852
K4 0.00006 0.00000 -0.00431
K5 -0.00001 0.00000 -0.00095
K6 0.00045 0.00000 -0.00043
K7 0.00004 0.00000 0.00246
K8 -0.00050 0.00000 -0.00050
K9 0.00002 0.00000 -0.00097
K10 -0.00080 0.00000 -0.00030
K11 -0.00047 0.00000 0.00253
K12 0.00029 0.00000 -0.00061
V1 0.00615 -0.00001 0.00515
V2 -0.02435 -0.00001 -0.00225
V3 -0.00452 -0.00001 -0.00136
Nb1 -0.00257 0.00004 -0.00785
Nb2 -0.00114 0.00004 -0.00665
Nb3 -0.02398 0.00004 0.00406
Sb1 -0.00167 0.00000 -0.00528
Sb2 -0.00081 0.00000 -0.00416
Sb3 -0.00102 0.00000 0.00021
Ta1 0.01544 -0.00003 0.00673
Ta2 -0.00088 -0.00004 -0.00932
Ta3 -0.00183 -0.00004 -0.00436

K3 moved by 0.00000 0.00000 0.01500
O1 0.00016 0.00000 -0.00471
O2 -0.00026 0.00038 -0.00096
O3 -0.00024 -0.00040 -0.00097
O4 0.00124 0.00000 0.00054
O5 -0.00027 -0.00042 0.00134
O6 -0.00025 0.00043 0.00135
O7 -0.00145 0.00000 0.01136
O8 0.00286 -0.00325 0.00353
O9 0.00284 0.00328 0.00353
O10 0.00095 0.00000 -0.00117
O11 0.00012 0.00027 -0.00189
O12 0.00014 -0.00031 -0.00188
O13 0.00032 0.00000 -0.00550
O14 0.00012 -0.00033 -0.00166
O15 0.00012 0.00032 -0.00166
O16 -0.00074 0.00000 -0.00255
O17 0.00057 0.00328 0.00488
O18 0.00057 -0.00327 0.00488
O19 -0.00061 0.00000 0.01238
O20 0.00123 0.00244 0.00542
O21 0.00125 -0.00246 0.00542
O22 0.00026 0.00000 -0.00726
O23 0.00008 -0.00003 -0.00175
O24 0.00008 0.00003 -0.00175
O25 0.00016 0.00000 -0.00278
O26 0.00239 -0.00189 -0.00129
O27 0.00237 0.00191 -0.00129
O28 -0.00013 -0.00001 -0.00320
O29 -0.00433 -0.00410 0.00765
O30 -0.00431 0.00411 0.00766
O31 -0.00155 0.00000 0.01880
O32 0.00091 -0.00118 0.00097
O33 0.00091 0.00117 0.00096
O34 -0.00078 0.00000 -0.00607
O35 0.00118 -0.00094 -0.00144
O36 0.00117 0.00096 -0.00144
K1 -0.00007 0.00000 0.00086
K2 -0.00020 0.00000 0.00598
K3 -0.01128 0.00000 -0.08938
K4 -0.00005 0.00000 0.00488
K5 0.00003 0.00000 0.00094
K6 -0.00060 0.00000 0.00085
K7 -0.00017 0.00000 -0.00329
K8 0.00037 0.00000 0.00129
K9 -0.00018 0.00000 0.00112
K10 0.00042 0.00000 0.00090
K11 0.00002 0.00000 -0.00315
K12 -0.00056 0.00000 0.00110
V1 -0.00787 -0.00001 -0.00658
V2 0.02186 -0.00001 0.00172
V3 0.00416 -0.00001 -0.00070
Nb1 -0.00083 0.00004 0.00533
Nb2 -0.00152 0.00004 0.00984
Nb3 0.01869 0.00004 0.00374
Sb1 -0.00228 0.00000 0.00174
Sb2 -0.00145 0.00000 0.00527
Sb3 -0.00304 0.00000 0.00420
Ta1 -0.02013 -0.00003 -0.00083
Ta2 -0.00186 -0.00004 0.00737
Ta3 -0.00054 -0.00004 0.00733

K4 moved by -0.01424 0.00472 0.00000
O1 0.00093 0.00017 -0.00187
O2 0.00061 -0.00028 0.00024
O3 0.00065 0.00028 0.00024
O4 0.00006 0.00000 0.00017
O5 0.00097 -0.00157 0.00008
O6 0.00102 0.00161 0.00006
O7 0.00064 0.00015 -0.00474
O8 -0.00171 -0.00072 -0.00014
O9 -0.00138 0.00273 -0.00080
O10 -0.00042 0.00073 0.00116
O11 -0.00562 0.00277 -0.00053
O12 -0.00595 -0.00183 -0.00006
O13 -0.00128 -0.00028 0.00016
O14 0.00014 -0.00013 -0.00021
O15 0.00013 0.00012 -0.00021
O16 0.00050 0.00000 0.00252
O17 0.00057 -0.00105 0.00021
O18 0.00055 0.00105 0.00021
O19 0.00100 0.00015 0.00070
O20 -0.00356 0.00083 -0.00095
O21 -0.00316 0.00125 -0.00018
O22 -0.00561 0.00237 -0.00152
O23 -0.00556 0.00289 -0.00035
O24 -0.00539 -0.00126 -0.00095
O25 0.00074 0.00015 0.00323
O26 0.00151 -0.00145 0.00025
O27 0.00149 0.00146 0.00025
O28 -0.00016 -0.00001 0.00197
O29 0.00008 -0.00104 0.00018
O30 0.00008 0.00104 0.00019
O31 -0.00156 -0.00023 0.00039
O32 0.00707 -0.00507 -0.00029
O33 0.00676 0.00529 -0.00030
O34 -0.00229 0.00070 -0.00321
O35 0.00572 -0.00362 -0.00036
O36 0.00525 0.00372 -0.00035
K1 -0.00044 0.00006 -0.00048
K2 0.00000 0.00000 0.00011
K3 0.00101 -0.00019 -0.00037
K4 0.07274 -0.02425 0.00199
K5 -0.00039 0.00006 0.00043
K6 -0.00009 0.00000 0.00023
K7 -0.00044 0.00006 0.00003
K8 -0.00394 0.00106 0.00036
K9 0.00083 -0.00022 0.00017
K10 -0.00027 0.00000 0.00027
K11 -0.00067 0.00007 -0.00086
K12 -0.00414 0.00099 0.00037
V1 -0.00121 -0.00001 0.00081
V2 -0.00153 0.00000 -0.00202
V3 0.00025 -0.00001 -0.00117
Nb1 -0.00211 0.00002 -0.00071
Nb2 0.01992 0.01129 0.00244
Nb3 -0.02322 -0.00241 0.02215
Sb1 -0.00216 0.00001 -0.00272
Sb2 -0.01696 -0.00171 0.01568
Sb3 0.01417 0.00905 0.00175
Ta1 -0.02427 -0.00246 -0.01639
Ta2 -0.00071 -0.00002 -0.00092
Ta3 -0.01915 -0.00231 -0.01640

K4 moved by 0.01424 -0.00472 0.00000
O1 -0.00053 -0.00017 0.00054
O2 -0.00028 0.00034 0.00006
O3 -0.00029 -0.00037 0.00004
O4 0.00016 -0.00001 0.00070
O5 0.00003 -0.00084 0.00017
O6 0.00002 0.00083 0.00019
O7 -0.00088 -0.00015 0.00122
O8 0.00591 -0.00336 -0.00105
O9 0.00567 0.00128 -0.00021
O10 0.00129 -0.00074 -0.00034
O11 0.00517 -0.00188 -0.00033
O12 0.00565 0.00073 -0.00097
O13 0.00180 0.00028 0.00065
O14 0.00048 -0.00037 -0.00015
O15 0.00049 0.00037 -0.00016
O16 0.00007 0.00000 0.00168
O17 0.00100 -0.00146 -0.00010
O18 0.00102 0.00148 -0.00010
O19 -0.00083 -0.00015 -0.00570
O20 0.00418 -0.00151 -0.00039
O21 0.00369 -0.00050 -0.00099
O22 0.00591 -0.00237 -0.00133
O23 0.00609 -0.00299 -0.00041
O24 0.00579 0.00149 0.00002
O25 -0.00038 -0.00015 -0.00131
O26 0.00216 -0.00192 0.00001
O27 0.00215 0.00194 0.00001
O28 0.00002 0.00000 0.00172
O29 0.00058 -0.00133 0.00026
O30 0.00061 0.00134 0.00027
O31 0.00155 0.00022 -0.00027
O32 -0.00466 0.00229 -0.00052
O33 -0.00435 -0.00252 -0.00052
O34 0.00183 -0.00069 -0.00248
O35 -0.00295 0.00137 0.00002
O36 -0.00250 -0.00142 0.00001
K1 0.00016 -0.00006 0.00033
K2 -0.00020 0.00000 0.00021
K3 -0.00130 0.00020 -0.00047
K4 -0.07261 0.02426 -0.00136
K5 0.00041 -0.00007 -0.00045
K6 -0.00006 0.00000 0.00021
K7 0.00028 -0.00005 -0.00086
K8 0.00379 -0.00101 0.00043
K9 -0.00099 0.00022 0.00001
K10 -0.00011 0.00000 0.00033
K11 0.00025 -0.00007 0.00024
K12 0.00388 -0.00103 0.00011
V1 -0.00045 0.00000 -0.00216
V2 -0.00126 -0.00001 0.00149
V3 -0.00056 0.00000 -0.00081
Nb1 -0.00131 0.00005 -0.00179
Nb2 -0.02256 -0.01122 0.00091
Nb3 0.01797 0.00243 -0.01408
Sb1 -0.00177 0.00000 -0.00082
Sb2 0.01485 0.00178 -0.01485
Sb3 -0.01823 -0.00904 0.00247
Ta1 0.01961 0.00245 0.02258
Ta2 -0.00203 -0.00005 -0.00100
Ta3 0.01662 0.00217 0.01904

K4 moved by 0.00000 0.00000 -0.01500
O1 -0.00079 0.00000 0.00420
O2 0.00006 0.00012 0.00158
O3 0.00007 -0.00014 0.00157
O4 0.00045 0.00000 0.00437
O5 0.00041 -0.00114 0.00107
O6 0.00043 0.00115 0.00107
O7 -0.00128 0.00000 0.00159
O8 0.00232 -0.00333 -0.00477
O9 0.00230 0.00336 -0.00477
O10 0.00050 0.00000 -0.01183
O11 -0.00019 0.00193 -0.00479
O12 -0.00018 -0.00197 -0.00478
O13 0.00039 0.00000 0.00617
O14 0.00002 -0.00016 0.00145
O15 0.00002 0.00016 0.00145
O16 0.00048 0.00000 0.00764
O17 0.00115 -0.00150 0.00117
O18 0.00115 0.00150 0.00118
O19 0.00050 0.00000 0.00065
O20 -0.00044 0.00126 -0.00478
O21 -0.00042 -0.00128 -0.00478
O22 0.00026 0.00000 -0.01958
O23 0.00130 -0.00201 -0.00446
O24 0.00130 0.00201 -0.00446
O25 0.00109 0.00000 0.00312
O26 0.00213 -0.00177 0.00181
O27 0.00211 0.00179 0.00181
O28 0.00035 -0.00001 0.00773
O29 0.00021 -0.00122 0.00132
O30 0.00022 0.00122 0.00133
O31 -0.00050 0.00000 0.00600
O32 0.00137 -0.00155 -0.00159
O33 0.00137 0.00154 -0.00159
O34 0.00017 0.00000 -0.01744
O35 0.00216 -0.00188 -0.00162
O36 0.00215 0.00190 -0.00162
K1 -0.00065 0.00000 -0.00110
K2 -0.00016 0.00000 -0.00088
K3 -0.00006 0.00000 -0.00495
K4 0.00178 0.00000 0.07986
K5 0.00054 0.00000 -0.00103
K6 -0.00002 0.00000 -0.00074
K7 0.00034 0.00000 -0.00123
K8 -0.00029 0.00000 0.00362
K9 -0.00005 0.00000 -0.00466
K10 -0.00015 0.00000 -0.00061
K11 -0.00065 0.00000 -0.00122
K12 0.00008 0.00000 0.00352
V1 -0.00057 -0.00001 -0.00590
V2 -0.00176 -0.00001 -0.00614
V3 -0.00024 -0.00001 -0.00810
Nb1 -0.00103 0.00004 -0.00885
Nb2 -0.00210 0.00004 -0.00203
Nb3 0.01607 0.00004 0.00523
Sb1 -0.00230 0.00000 -0.00701
Sb2 0.01467 0.00000 0.00086
Sb3 -0.00161 0.00000 -0.00073
Ta1 -0.02176 -0.00003 0.00294
Ta2 -0.00132 -0.00004 -0.01008
Ta3 -0.02131 -0.00004 0.00380

K4 moved by 0.00000 0.00000 0.01500
O1 0.00118 0.00000 -0.00553
O2 0.00027 -0.00006 -0.00129
O3 0.00029 0.00004 -0.00129
O4 -0.00023 0.00000 -0.00349
O5 0.00058 -0.00127 -0.00082
O6 0.00060 0.00128 -0.00082
O7 0.00106 0.00000 -0.00508
O8 0.00200 -0.00056 0.00384
O9 0.00198 0.00059 0.00384
O10 -0.00030 0.00000 0.01265
O11 -0.00014 -0.00085 0.00368
O12 -0.00012 0.00081 0.00368
O13 0.00014 0.00000 -0.00536
O14 0.00059 -0.00033 -0.00181
O15 0.00059 0.00032 -0.00181
O16 0.00008 0.00000 -0.00344
O17 0.00041 -0.00101 -0.00107
O18 0.00042 0.00102 -0.00106
O19 -0.00034 0.00000 -0.00561
O20 0.00094 -0.00212 0.00371
O21 0.00096 0.00210 0.00371
O22 0.00004 0.00000 0.01673
O23 -0.00088 0.00170 0.00343
O24 -0.00088 -0.00170 0.00343
O25 -0.00072 0.00000 -0.00123
O26 0.00155 -0.00160 -0.00155
O27 0.00153 0.00162 -0.00155
O28 -0.00049 -0.00001 -0.00403
O29 0.00047 -0.00114 -0.00088
O30 0.00048 0.00115 -0.00087
O31 0.00050 0.00000 -0.00588
O32 0.00105 -0.00124 0.00081
O33 0.00105 0.00123 0.00080
O34 0.00014 0.00000 0.01175
O35 0.00062 -0.00038 0.00125
O36 0.00061 0.00041 0.00125
K1 0.00037 0.00000 0.00096
K2 -0.00003 0.00000 0.00119
K3 -0.00024 0.00000 0.00423
K4 -0.00176 0.00000 -0.07918
K5 -0.00052 0.00000 0.00102
K6 -0.00013 0.00000 0.00117
K7 -0.00050 0.00000 0.00040
K8 0.00019 0.00000 -0.00283
K9 -0.00012 0.00000 0.00473
K10 -0.00023 0.00000 0.00122
K11 0.00023 0.00000 0.00060
K12 -0.00039 0.00000 -0.00304
V1 -0.00111 -0.00001 0.00454
V2 -0.00102 0.00000 0.00560
V3 -0.00007 -0.00001 0.00613
Nb1 -0.00238 0.00004 0.00635
Nb2 -0.00054 0.00004 0.00531
Nb3 -0.02133 0.00004 0.00249
Sb1 -0.00164 0.00000 0.00348
Sb2 -0.01680 0.00000 0.00029
Sb3 -0.00245 0.00000 0.00500
Ta1 0.01709 -0.00003 0.00288
Ta2 -0.00142 -0.00004 0.00816
Ta3 0.01877 -0.00004 -0.00080

K5 moved by -0.01424 0.00472 0.00000
O1 -0.00555 0.00239 -0.00072
O2 -0.00517 0.00237 0.00003
O3 -0.00548 -0.00132 0.00052
O4 0.00071 0.00014 -0.00078
O5 0.00039 -0.00110 0.00007
O6 0.00041 0.00111 0.00008
O7 0.00002 0.00000 -0.00158
O8 0.00169 -0.00176 -0.00074
O9 0.00166 0.00178 -0.00074
O10 -0.00169 -0.00025 0.00056
O11 -0.00422 0.00165 -0.00056
O12 -0.00385 0.00053 0.00031
O13 -0.00175 0.00069 0.00020
O14 -0.00540 0.00259 -0.00007
O15 -0.00521 -0.00103 -0.00060
O16 -0.00116 -0.00027 0.00176
O17 0.00057 -0.00111 0.00008
O18 0.00055 0.00111 0.00007
O19 -0.00005 -0.00001 -0.00243
O20 0.00094 -0.00074 -0.00071
O21 0.00099 0.00075 -0.00070
O22 0.00102 0.00016 -0.00396
O23 0.00633 -0.00386 -0.00022
O24 0.00601 0.00408 -0.00023
O25 -0.00058 0.00074 0.00175
O26 0.00614 -0.00416 -0.00006
O27 0.00566 0.00426 -0.00005
O28 0.00043 0.00014 0.00450
O29 0.00066 -0.00144 0.00031
O30 0.00071 0.00147 0.00034
O31 -0.00005 0.00000 0.00041
O32 0.00091 -0.00118 -0.00026
O33 0.00089 0.00116 -0.00027
O34 0.00108 0.00016 0.00034
O35 -0.00237 0.00019 0.00038
O36 -0.00200 0.00174 -0.00021
K1 -0.00414 0.00100 0.00005
K2 -0.00037 0.00006 -0.00021
K3 -0.00016 0.00000 -0.00043
K4 -0.00039 0.00006 0.00083
K5 0.07249 -0.02424 0.00038
K6 -0.00049 0.00007 0.00070
K7 -0.00015 0.00001 -0.00045
K8 -0.00050 0.00006 -0.00014
K9 -0.00397 0.00105 0.00002
K10 0.00073 -0.00022 0.00029
K11 -0.00013 0.00000 -0.00030
K12 0.00103 -0.00019 0.00017
V1 -0.00093 0.00000 0.00003
V2 -0.00106 0.00000 -0.00012
V3 -0.00037 0.00000 -0.00231
Nb1 0.01915 0.01112 -0.00057
Nb2 -0.02262 -0.00247 0.01979
Nb3 -0.00298 0.00003 0.00213
Sb1 -0.01779 -0.00172 0.01356
Sb2 0.01536 0.00915 0.00019
Sb3 -0.00235 0.00000 0.00329
Ta1 -0.00149 -0.00001 0.00278
Ta2 -0.01896 -0.00226 -0.01879
Ta3 -0.02312 -0.00246 -0.01774

K5 moved by 0.01424 -0.00472 0.00000
O1 0.00595 -0.00238 -0.00065
O2 0.00556 -0.00230 0.00022
O3 0.00603 0.00107 -0.00046
O4 -0.00048 -0.00015 0.00166
O5 0.00060 -0.00132 0.00018
O6 0.00063 0.00133 0.00018
O7 -0.00026 -0.00001 -0.00193
O8 0.00243 -0.00231 -0.00049
O9 0.00242 0.00234 -0.00049
O10 0.00191 0.00025 0.00022
O11 0.00363 -0.00077 -0.00022
O12 0.00315 -0.00137 -0.00090
O13 0.00157 -0.00069 0.00064
O14 0.00593 -0.00306 -0.00032
O15 0.00561 0.00162 0.00004
O16 0.00172 0.00027 0.00242
O17 0.00100 -0.00140 0.00002
O18 0.00102 0.00142 0.00004
O19 0.00021 0.00001 -0.00255
O20 -0.00024 0.00005 -0.00067
O21 -0.00025 -0.00010 -0.00067
O22 -0.00073 -0.00016 0.00113
O23 -0.00572 0.00373 -0.00053
O24 -0.00540 -0.00396 -0.00052
O25 0.00161 -0.00075 0.00019
O26 -0.00248 0.00081 0.00034
O27 -0.00202 -0.00086 0.00033
O28 -0.00057 -0.00015 -0.00078
O29 0.00000 -0.00092 0.00014
O30 -0.00001 0.00091 0.00013
O31 0.00005 -0.00001 -0.00028
O32 0.00151 -0.00161 -0.00053
O33 0.00153 0.00162 -0.00054
O34 -0.00081 -0.00017 -0.00604
O35 0.00523 -0.00247 -0.00071
O36 0.00497 0.00047 0.00006
K1 0.00389 -0.00104 -0.00020
K2 0.00018 -0.00005 0.00052
K3 -0.00013 0.00000 -0.00038
K4 0.00041 -0.00006 -0.00017
K5 -0.07240 0.02425 -0.00044
K6 0.00034 -0.00007 -0.00026
K7 -0.00001 0.00000 -0.00038
K8 0.00038 -0.00006 0.00093
K9 0.00378 -0.00101 0.00013
K10 -0.00110 0.00023 0.00033
K11 -0.00029 0.00000 -0.00032
K12 -0.00131 0.00020 0.00029
V1 -0.00074 -0.00002 -0.00138
V2 -0.00173 -0.00001 -0.00040
V3 0.00006 -0.00001 0.00033
Nb1 -0.02256 -0.01105 -0.00180
Nb2 0.01979 0.00250 -0.01625
Nb3 -0.00210 0.00004 0.00563
Sb1 0.01401 0.00179 -0.01738
Sb2 -0.01763 -0.00915 0.00081
Sb3 -0.00170 0.00001 0.00105
Ta1 -0.00336 -0.00005 0.00309
Ta2 0.01605 0.00212 0.01653
Ta3 0.02096 0.00244 0.02104

K5 moved by 0.00000 0.00000 -0.01500
O1 0.00032 0.00000 -0.01884
O2 0.00036 0.00148 -0.00432
O3 0.00037 -0.00150 -0.00433
O4 -0.00032 0.00000 0.00464
O5 0.00017 -0.00105 0.00125
O6 0.00019 0.00106 0.00126
O7 -0.00043 0.00000 0.00375
O8 0.00183 -0.00199 0.00105
O9 0.00181 0.00202 0.00105
O10 0.00005 0.00000 0.00682
O11 -0.00090 0.00207 -0.00469
O12 -0.00088 -0.00211 -0.00468
O13 0.00014 0.00000 -0.01420
O14 0.00145 -0.00218 -0.00411
O15 0.00145 0.00217 -0.00411
O16 0.00079 0.00000 0.00718
O17 0.00091 -0.00118 0.00122
O18 0.00091 0.00119 0.00123
O19 -0.00022 0.00000 0.00350
O20 0.00035 -0.00034 0.00079
O21 0.00038 0.00032 0.00079
O22 -0.00073 0.00000 0.00122
O23 0.00032 -0.00008 -0.00153
O24 0.00032 0.00008 -0.00153
O25 0.00044 0.00000 -0.01119
O26 0.00247 -0.00233 -0.00134
O27 0.00245 0.00235 -0.00134
O28 0.00115 -0.00001 0.00463
O29 0.00032 -0.00115 0.00113
O30 0.00034 0.00116 0.00114
O31 -0.00033 0.00000 0.00392
O32 0.00156 -0.00155 0.00121
O33 0.00156 0.00154 0.00120
O34 0.00097 0.00000 0.00112
O35 0.00179 -0.00237 -0.00419
O36 0.00179 0.00240 -0.00419
K1 0.00009 0.00000 0.00321
K2 -0.00056 0.00000 -0.00067
K3 -0.00017 0.00000 -0.00135
K4 0.00047 0.00000 -0.00070
K5 0.00045 0.00000 0.07943
K6 0.00050 0.00000 -0.00069
K7 -0.00011 0.00000 -0.00133
K8 -0.00047 0.00000 -0.00065
K9 -0.00029 0.00000 0.00331
K10 -0.00035 0.00000 -0.00444
K11 -0.00019 0.00000 -0.00135
K12 -0.00021 0.00000 -0.00436
V1 -0.00045 -0.00001 -0.00678
V2 -0.00131 -0.00001 -0.00751
V3 -0.00030 -0.00001 -0.00588
Nb1 -0.00274 0.00004 -0.00483
Nb2 0.01787 0.00004 0.00326
Nb3 -0.00312 0.00004 -0.00358
Sb1 0.01405 0.00000 -0.00142
Sb2 -0.00083 0.00000 -0.00229
Sb3 -0.00167 0.00000 -0.00326
Ta1 -0.00264 -0.00003 -0.00611
Ta2 -0.02092 -0.00004 0.00116
Ta3 -0.02023 -0.00004 0.00130

K5 moved by 0.00000 0.00000 0.01500
O1 0.00008 0.00000 0.01748
O2 0.00016 -0.00121 0.00432
O3 0.00017 0.00119 0.00431
O4 0.00054 0.00000 -0.00376
O5 0.00082 -0.00137 -0.00100
O6 0.00084 0.00138 -0.00100
O7 0.00020 0.00000 -0.00726
O8 0.00229 -0.00208 -0.00228
O9 0.00227 0.00210 -0.00228
O10 0.00017 0.00000 -0.00604
O11 0.00017 -0.00138 0.00418
O12 0.00019 0.00134 0.00418
O13 0.00041 0.00000 0.01503
O14 -0.00103 0.00151 0.00346
O15 -0.00103 -0.00151 0.00346
O16 -0.00023 0.00000 -0.00300
O17 0.00066 -0.00133 -0.00112
O18 0.00066 0.00134 -0.00111
O19 0.00038 0.00000 -0.00848
O20 0.00034 -0.00034 -0.00216
O21 0.00036 0.00032 -0.00216
O22 0.00104 0.00000 -0.00402
O23 0.00030 -0.00004 0.00081
O24 0.00029 0.00004 0.00081
O25 -0.00011 0.00000 0.01311
O26 0.00120 -0.00104 0.00159
O27 0.00119 0.00106 0.00159
O28 -0.00128 -0.00001 -0.00095
O29 0.00034 -0.00121 -0.00069
O30 0.00036 0.00122 -0.00068
O31 0.00032 0.00000 -0.00378
O32 0.00085 -0.00124 -0.00200
O33 0.00085 0.00123 -0.00201
O34 -0.00071 0.00000 -0.00679
O35 0.00118 0.00028 0.00412
O36 0.00117 -0.00026 0.00412
K1 -0.00040 0.00000 -0.00336
K2 0.00036 0.00000 0.00099
K3 -0.00013 0.00000 0.00054
K4 -0.00046 0.00000 0.00135
K5 -0.00041 0.00000 -0.07943
K6 -0.00064 0.00000 0.00112
K7 -0.00004 0.00000 0.00051
K8 0.00035 0.00000 0.00144
K9 0.00015 0.00000 -0.00315
K10 -0.00004 0.00000 0.00495
K11 -0.00024 0.00000 0.00073
K12 -0.00007 0.00000 0.00493
V1 -0.00121 -0.00001 0.00543
V2 -0.00148 -0.00001 0.00698
V3 -0.00002 -0.00001 0.00391
Nb1 -0.00066 0.00004 0.00240
Nb2 -0.02072 0.00004 -0.00008
Nb3 -0.00195 0.00004 0.01133
Sb1 -0.01784 0.00000 -0.00207
Sb2 -0.00143 0.00000 0.00334
Sb3 -0.00240 0.00000 0.00759
Ta1 -0.00222 -0.00003 0.01199
Ta2 0.01801 -0.00004 -0.00306
Ta3 0.01805 -0.00004 0.00162

K6 moved by -0.01424 0.00472 0.00000
O1 0.00103 0.00016 -0.00315
O2 -0.00423 0.00079 0.00060
O3 -0.00446 0.00198 0.00229
O4 -0.00606 0.00187 -0.00300
O5 -0.00422 -0.00140 -0.00192
O6 -0.00701 0.00130 -0.00433
O7 -0.00176 -0.00018 0.00091
O8 0.00285 -0.00263 -0.00083
O9 0.00284 0.00266 -0.00083
O10 0.00024 0.00000 0.00058
O11 0.00031 0.00005 -0.00047
O12 0.00035 -0.00007 -0.00047
O13 0.00115 0.00015 0.00342
O14 0.00610 -0.00381 -0.00010
O15 0.00577 0.00402 -0.00006
O16 -0.00861 0.00050 0.00435
O17 0.00425 -0.00374 0.00054
O18 0.00428 0.00400 0.00059
O19 0.00015 0.00007 0.00010
O20 -0.00040 0.00025 -0.00095
O21 -0.00042 -0.00031 -0.00095
O22 0.00019 0.00000 -0.00132
O23 -0.00001 0.00017 -0.00028
O24 -0.00004 -0.00019 -0.00028
O25 -0.00160 -0.00026 0.00083
O26 -0.00187 -0.00049 0.00035
O27 -0.00136 0.00245 -0.00025
O28 0.00353 0.00054 0.00274
O29 -0.00336 -0.00015 0.00100
O30 -0.00300 0.00416 0.00285
O31 0.00171 0.00013 -0.00486
O32 0.00110 -0.00136 -0.00019
O33 0.00112 0.00137 -0.00019
O34 -0.00010 -0.00001 -0.00278
O35 0.00106 -0.00090 -0.00036
O36 0.00105 0.00091 -0.00036
K1 0.00102 -0.00020 -0.00019
K2 -0.00394 0.00093 0.00017
K3 -0.00066 0.00004 0.00009
K4 -0.00001 0.00000 0.00038
K5 -0.00040 0.00007 0.00054
K6 0.08174 -0.02458 -0.00998
K7 0.00137 -0.00021 -0.00019
K8 0.00001 0.00000 0.00042
K9 -0.00048 0.00006 -0.00040
K10 -0.00404 0.00099 0.00029
K11 -0.00072 0.00003 -0.00090
K12 -0.00020 0.00000 0.00028
V1 0.01285 0.01018 -0.00112
V2 -0.01208 -0.00068 -0.01271
V3 -0.02193 -0.00327 0.01970
Nb1 -0.02504 -0.00265 0.01764
Nb2 -0.00169 0.00004 0.00007
Nb3 -0.00132 0.00005 0.00253
Sb1 0.01447 0.00960 -0.00135
Sb2 -0.00147 0.00000 0.00190
Sb3 -0.00206 -0.00001 0.00500
Ta1 -0.00340 -0.00004 0.00128
Ta2 -0.02230 -0.00235 -0.01832
Ta3 -0.00026 -0.00002 0.00159

K6 moved by 0.01424 -0.00472 0.00000
O1 -0.00064 -0.00015 0.00182
O2 0.00449 -0.00072 -0.00027
O3 0.00457 -0.00194 -0.00174
O4 0.00627 -0.00196 0.00384
O5 0.00519 -0.00103 0.00214
O6 0.00784 0.00134 0.00428
O7 0.00154 0.00017 -0.00445
O8 0.00126 -0.00144 -0.00040
O9 0.00124 0.00146 -0.00040
O10 -0.00002 0.00000 0.00022
O11 -0.00082 0.00082 -0.00034
O12 -0.00084 -0.00088 -0.00034
O13 -0.00062 -0.00016 -0.00260
O14 -0.00549 0.00332 -0.00028
O15 -0.00516 -0.00355 -0.00032
O16 0.00807 -0.00051 -0.00014
O17 -0.00268 0.00124 -0.00042
O18 -0.00271 -0.00147 -0.00046
O19 0.00000 -0.00006 -0.00506
O20 0.00110 -0.00094 -0.00043
O21 0.00116 0.00096 -0.00042
O22 0.00011 0.00000 -0.00150
O23 0.00063 -0.00029 -0.00045
O24 0.00065 0.00031 -0.00045
O25 0.00196 0.00026 0.00108
O26 0.00563 -0.00288 -0.00005
O27 0.00522 0.00084 0.00073
O28 -0.00332 -0.00057 0.00098
O29 0.00411 -0.00222 -0.00062
O30 0.00395 -0.00196 -0.00271
O31 -0.00172 -0.00013 0.00501
O32 0.00131 -0.00142 -0.00060
O33 0.00130 0.00140 -0.00062
O34 0.00037 0.00001 -0.00292
O35 0.00171 -0.00137 0.00000
O36 0.00171 0.00140 0.00000
K1 -0.00130 0.00020 0.00002
K2 0.00376 -0.00097 0.00015
K3 0.00036 -0.00003 -0.00090
K4 0.00002 0.00000 0.00028
K5 0.00042 -0.00007 -0.00055
K6 -0.08136 0.02455 0.01051
K7 -0.00154 0.00022 -0.00061
K8 -0.00014 0.00000 0.00036
K9 0.00032 -0.00006 0.00056
K10 0.00363 -0.00095 0.00031
K11 0.00030 -0.00003 0.00028
K12 -0.00008 0.00000 0.00020
V1 -0.01450 -0.01010 -0.00014
V2 0.00918 0.00064 0.01201
V3 0.02190 0.00335 -0.02212
Nb1 0.02141 0.00266 -0.01977
Nb2 -0.00097 0.00004 0.00315
Nb3 -0.00376 0.00002 0.00524
Sb1 -0.01840 -0.00961 -0.00229
Sb2 -0.00080 0.00001 -0.00079
Sb3 -0.00200 0.00002 -0.00068
Ta1 -0.00145 -0.00002 0.00457
Ta2 0.01974 0.00234 0.01669
Ta3 -0.00209 -0.00006 0.00137

K6 moved by 0.00000 0.00000 -0.01500
O1 -0.00073 0.00000 0.00137
O2 0.00097 0.00267 -0.00585
O3 0.00098 -0.00269 -0.00586
O4 -0.00136 0.00000 -0.01824
O5 -0.00409 -0.00406 -0.00718
O6 -0.00407 0.00407 -0.00718
O7 -0.00014 0.00000 0.00346
O8 0.00195 -0.00197 0.00056
O9 0.00193 0.00199 0.00056
O10 0.00012 0.00000 0.00395
O11 -0.00020 0.00038 0.00082
O12 -0.00019 -0.00042 0.00082
O13 0.00107 0.00000 0.00318
O14 -0.00021 0.00017 -0.00153
O15 -0.00021 -0.00017 -0.00153
O16 -0.00105 0.00000 -0.01104
O17 -0.00005 -0.00039 -0.00119
O18 -0.00005 0.00040 -0.00118
O19 0.00133 0.00000 -0.00168
O20 0.00009 -0.00039 0.00091
O21 0.00011 0.00037 0.00091
O22 0.00009 0.00000 0.00245
O23 0.00058 -0.00013 0.00102
O24 0.00057 0.00014 0.00103
O25 0.00028 0.00000 0.00664
O26 0.00271 -0.00309 -0.00409
O27 0.00269 0.00311 -0.00409
O28 -0.00091 -0.00001 -0.01319
O29 0.00030 0.00325 -0.00478
O30 0.00031 -0.00324 -0.00478
O31 -0.00127 0.00000 0.00340
O32 0.00178 -0.00161 0.00093
O33 0.00178 0.00160 0.00092
O34 0.00020 0.00000 0.00311
O35 0.00116 -0.00110 0.00134
O36 0.00115 0.00112 0.00134
K1 -0.00031 0.00000 -0.00466
K2 0.00019 0.00000 0.00302
K3 0.00051 0.00000 -0.00104
K4 0.00001 0.00000 -0.00062
K5 0.00051 0.00000 -0.00091
K6 -0.01086 0.00000 0.08936
K7 -0.00031 0.00000 -0.00618
K8 -0.00001 0.00000 -0.00066
K9 -0.00047 0.00000 -0.00076
K10 -0.00024 0.00000 0.00318
K11 -0.00069 0.00000 -0.00094
K12 -0.00020 0.00000 -0.00070
V1 0.00318 -0.00001 -0.00122
V2 -0.00846 -0.00001 0.00530
V3 0.02329 -0.00001 -0.00252
Nb1 0.01983 0.00004 -0.00067
Nb2 -0.00180 0.00004 -0.00406
Nb3 -0.00299 0.00004 -0.00443
Sb1 -0.00324 0.00000 -0.00362
Sb2 -0.00079 0.00000 -0.00412
Sb3 -0.00133 0.00000 -0.00323
Ta1 -0.00318 -0.00003 -0.00140
Ta2 -0.01901 -0.00004 0.00237
Ta3 -0.00124 -0.00004 -0.00683

K6 moved by 0.00000 0.00000 0.01500
O1 0.00114 0.00000 -0.00268
O2 -0.00090 -0.00285 0.00652
O3 -0.00089 0.00283 0.00651
O4 0.00156 0.00000 0.01910
O5 0.00481 0.00130 0.00708
O6 0.00483 -0.00129 0.00708
O7 -0.00008 0.00000 -0.00700
O8 0.00216 -0.00210 -0.00179
O9 0.00215 0.00213 -0.00179
O10 0.00010 0.00000 -0.00317
O11 -0.00032 0.00050 -0.00163
O12 -0.00030 -0.00054 -0.00162
O13 -0.00056 0.00000 -0.00234
O14 0.00082 -0.00065 0.00118
O15 0.00082 0.00065 0.00118
O16 0.00167 0.00000 0.01526
O17 0.00161 -0.00211 0.00129
O18 0.00161 0.00212 0.00129
O19 -0.00115 0.00000 -0.00333
O20 0.00060 -0.00030 -0.00228
O21 0.00062 0.00028 -0.00228
O22 0.00021 0.00000 -0.00527
O23 0.00003 0.00001 -0.00176
O24 0.00003 -0.00001 -0.00176
O25 0.00009 0.00000 -0.00475
O26 0.00116 -0.00012 0.00461
O27 0.00114 0.00015 0.00461
O28 0.00075 -0.00001 0.01689
O29 0.00061 -0.00545 0.00496
O30 0.00063 0.00546 0.00497
O31 0.00126 0.00000 -0.00329
O32 0.00065 -0.00118 -0.00171
O33 0.00064 0.00117 -0.00172
O34 0.00007 0.00000 -0.00882
O35 0.00162 -0.00116 -0.00170
O36 0.00161 0.00119 -0.00170
K1 0.00004 0.00000 0.00460
K2 -0.00041 0.00000 -0.00271
K3 -0.00081 0.00000 0.00023
K4 0.00000 0.00000 0.00128
K5 -0.00050 0.00000 0.00090
K6 0.01074 0.00000 -0.08884
K7 0.00015 0.00000 0.00524
K8 -0.00012 0.00000 0.00145
K9 0.00032 0.00000 0.00091
K10 -0.00011 0.00000 -0.00258
K11 0.00026 0.00000 0.00032
K12 -0.00008 0.00000 0.00118
V1 -0.00490 -0.00001 -0.00006
V2 0.00562 -0.00001 -0.00577
V3 -0.02330 -0.00001 0.00052
Nb1 -0.02347 0.00004 -0.00188
Nb2 -0.00084 0.00004 0.00727
Nb3 -0.00210 0.00004 0.01220
Sb1 -0.00068 0.00000 0.00001
Sb2 -0.00148 0.00000 0.00523
Sb3 -0.00271 0.00000 0.00758
Ta1 -0.00169 -0.00003 0.00728
Ta2 0.01644 -0.00004 -0.00434
Ta3 -0.00111 -0.00004 0.00982

K7 moved by -0.01424 0.00472 0.00000
O1 0.00033 0.00001 -0.00080
O2 0.00012 -0.00002 -0.00007
O3 0.00014 0.00001 -0.00008
O4 -0.00161 -0.00020 -0.00179
O5 -0.00409 -0.00132 0.00210
O6 -0.00681 0.00107 0.00443
O7 -0.00566 0.00159 0.00174
O8 0.00615 -0.00431 -0.00072
O9 0.00563 0.00438 -0.00073
O10 0.00060 0.00014 0.00251
O11 0.00016 0.00015 -0.00029
O12 0.00020 -0.00017 -0.00028
O13 0.00036 0.00000 0.00124
O14 0.00121 -0.00092 0.00000
O15 0.00124 0.00095 0.00002
O16 0.00035 0.00006 -0.00051
O17 0.00424 -0.00376 -0.00043
O18 0.00426 0.00399 -0.00047
O19 -0.01009 0.00045 -0.00499
O20 -0.00513 0.00202 -0.00057
O21 -0.00543 -0.00111 -0.00004
O22 0.00083 0.00015 -0.00245
O23 0.00009 0.00009 -0.00036
O24 0.00008 -0.00010 -0.00035
O25 0.00000 -0.00001 0.00114
O26 0.00124 -0.00122 0.00033
O27 0.00121 0.00122 0.00034
O28 0.00163 0.00008 0.00742
O29 -0.00345 -0.00025 -0.00058
O30 -0.00319 0.00423 -0.00251
O31 0.00371 0.00058 0.00014
O32 -0.00504 0.00111 -0.00093
O33 -0.00554 0.00081 -0.00231
O34 -0.00138 -0.00027 -0.00257
O35 0.00112 -0.00095 -0.00003
O36 0.00111 0.00097 -0.00002
K1 -0.00004 0.00000 -0.00011
K2 -0.00062 0.00003 -0.00030
K3 -0.00396 0.00095 -0.00031
K4 -0.00035 0.00006 0.00073
K5 -0.00006 0.00000 -0.00004
K6 0.00138 -0.00021 -0.00002
K7 0.08133 -0.02447 0.01091
K8 0.00083 -0.00022 0.00056
K9 -0.00011 0.00000 0.00000
K10 -0.00069 0.00003 0.00086
K11 -0.00396 0.00099 -0.00036
K12 -0.00045 0.00006 -0.00018
V1 0.01242 0.00964 -0.00068
V2 -0.01212 -0.00066 0.01231
V3 -0.02232 -0.00327 -0.02262
Nb1 -0.00286 0.00001 0.00037
Nb2 -0.00164 0.00003 0.00192
Nb3 0.01863 0.01157 0.00347
Sb1 -0.00105 0.00003 -0.00077
Sb2 -0.00135 0.00000 -0.00049
Sb3 -0.01730 -0.00160 0.01625
Ta1 -0.02199 -0.00235 -0.01552
Ta2 -0.00177 -0.00005 -0.00478
Ta3 -0.00055 -0.00003 0.00122

K7 moved by 0.01424 -0.00472 0.00000
O1 0.00007 0.00000 -0.00053
O2 0.00020 0.00008 0.00036
O3 0.00021 -0.00011 0.00036
O4 0.00184 0.00019 0.00269
O5 0.00507 -0.00111 -0.00183
O6 0.00765 0.00155 -0.00390
O7 0.00541 -0.00165 -0.00524
O8 -0.00204 0.00025 -0.00049
O9 -0.00155 -0.00026 -0.00048
O10 -0.00039 -0.00014 -0.00170
O11 -0.00068 0.00073 -0.00053
O12 -0.00069 -0.00078 -0.00052
O13 0.00017 0.00000 -0.00042
O14 -0.00060 0.00043 -0.00037
O15 -0.00063 -0.00046 -0.00038
O16 0.00020 -0.00006 0.00469
O17 -0.00267 0.00125 0.00052
O18 -0.00269 -0.00147 0.00057
O19 0.00910 -0.00047 0.00000
O20 0.00589 -0.00269 -0.00085
O21 0.00636 0.00160 -0.00156
O22 -0.00053 -0.00016 -0.00036
O23 0.00053 -0.00022 -0.00038
O24 0.00054 0.00023 -0.00038
O25 0.00037 0.00000 0.00076
O26 0.00244 -0.00215 -0.00007
O27 0.00244 0.00219 -0.00008
O28 -0.00177 -0.00010 -0.00374
O29 0.00420 -0.00211 0.00110
O30 0.00415 -0.00204 0.00330
O31 -0.00339 -0.00060 -0.00001
O32 0.00739 -0.00388 0.00012
O33 0.00772 0.00209 0.00125
O34 0.00164 0.00027 -0.00314
O35 0.00165 -0.00132 -0.00034
O36 0.00164 0.00134 -0.00034
K1 -0.00023 0.00000 -0.00003
K2 0.00042 -0.00003 0.00062
K3 0.00368 -0.00099 -0.00051
K4 0.00036 -0.00006 -0.00007
K5 0.00008 0.00000 0.00003
K6 -0.00153 0.00022 0.00042
K7 -0.08085 0.02447 -0.01187
K8 -0.00096 0.00022 0.00025
K9 -0.00006 0.00000 0.00015
K10 0.00031 -0.00003 -0.00026
K11 0.00351 -0.00095 -0.00026
K12 0.00017 -0.00006 0.00066
V1 -0.01408 -0.00957 -0.00075
V2 0.00921 0.00062 -0.01268
V3 0.02230 0.00335 0.02107
Nb1 -0.00056 0.00006 -0.00285
Nb2 -0.00103 0.00005 0.00130
Nb3 -0.02371 -0.01151 0.00439
Sb1 -0.00288 -0.00002 -0.00277
Sb2 -0.00091 0.00001 0.00160
Sb3 0.01339 0.00166 -0.01217
Ta1 0.01692 0.00221 0.02100
Ta2 -0.00097 -0.00003 0.00286
Ta3 -0.00181 -0.00005 0.00177

K7 moved by 0.00000 0.00000 -0.01500
O1 0.00021 0.00000 0.00301
O2 -0.00029 0.00016 0.00153
O3 -0.00028 -0.00017 0.00153
O4 0.00042 0.00000 0.00367
O5 0.00491 0.00070 -0.00697
O6 0.00493 -0.00069 -0.00697
O7 0.00089 0.00000 -0.02489
O8 0.00306 -0.00297 -0.00202
O9 0.00304 0.00299 -0.00202
O10 0.00098 0.00000 0.00198
O11 -0.00037 0.00055 0.00084
O12 -0.00035 -0.00058 0.00085
O13 0.00026 0.00000 0.00580
O14 0.00052 -0.00041 0.00096
O15 0.00052 0.00040 0.00096
O16 -0.00077 0.00000 0.00328
O17 0.00157 -0.00206 -0.00096
O18 0.00158 0.00207 -0.00095
O19 0.00127 0.00000 -0.01445
O20 0.00037 0.00103 -0.00541
O21 0.00039 -0.00105 -0.00542
O22 -0.00074 0.00000 0.00253
O23 -0.00009 0.00012 0.00099
O24 -0.00010 -0.00012 0.00099
O25 0.00014 0.00000 0.00491
O26 0.00205 -0.00164 0.00172
O27 0.00203 0.00166 0.00172
O28 0.00095 -0.00001 0.00653
O29 0.00027 -0.00535 -0.00457
O30 0.00028 0.00536 -0.00456
O31 0.00155 0.00000 -0.01257
O32 0.00020 -0.00357 -0.00612
O33 0.00020 0.00357 -0.00613
O34 0.00011 0.00000 0.00162
O35 0.00177 -0.00129 0.00123
O36 0.00176 0.00131 0.00123
K1 -0.00018 0.00000 -0.00111
K2 -0.00076 0.00000 -0.00049
K3 -0.00021 0.00000 0.00247
K4 0.00048 0.00000 -0.00049
K5 -0.00002 0.00000 -0.00093
K6 0.00015 0.00000 -0.00544
K7 0.01190 0.00000 0.08818
K8 0.00005 0.00000 -0.00426
K9 -0.00001 0.00000 -0.00085
K10 0.00027 0.00000 -0.00032
K11 -0.00029 0.00000 0.00250
K12 -0.00063 0.00000 -0.00064
V1 -0.00510 -0.00001 0.00213
V2 0.00541 -0.00001 0.00407
V3 -0.02339 -0.00001 -0.00418
Nb1 -0.00115 0.00004 -0.00575
Nb2 -0.00057 0.00004 -0.00497
Nb3 -0.00122 0.00004 0.00388
Sb1 -0.00179 0.00000 -0.00763
Sb2 -0.00162 0.00000 -0.00396
Sb3 0.01214 0.00000 0.00420
Ta1 -0.02341 -0.00003 0.00359
Ta2 -0.00209 -0.00004 -0.00831
Ta3 -0.00114 -0.00004 -0.00561

K7 moved by 0.00000 0.00000 0.01500
O1 0.00019 0.00000 -0.00433
O2 0.00063 -0.00009 -0.00124
O3 0.00064 0.00007 -0.00125
O4 -0.00018 0.00000 -0.00276
O5 -0.00417 -0.00345 0.00756
O6 -0.00415 0.00346 0.00756
O7 -0.00115 0.00000 0.02137
O8 0.00105 -0.00110 0.00079
O9 0.00103 0.00113 0.00079
O10 -0.00075 0.00000 -0.00121
O11 -0.00015 0.00033 -0.00166
O12 -0.00014 -0.00037 -0.00165
O13 0.00027 0.00000 -0.00496
O14 0.00009 -0.00008 -0.00132
O15 0.00009 0.00008 -0.00131
O16 0.00135 0.00000 0.00094
O17 -0.00001 -0.00044 0.00107
O18 -0.00001 0.00045 0.00108
O19 -0.00104 0.00000 0.00947
O20 0.00050 -0.00153 0.00377
O21 0.00052 0.00151 0.00377
O22 0.00103 0.00000 -0.00534
O23 0.00071 -0.00024 -0.00172
O24 0.00071 0.00024 -0.00172
O25 0.00022 0.00000 -0.00300
O26 0.00162 -0.00173 -0.00147
O27 0.00160 0.00175 -0.00147
O28 -0.00109 -0.00001 -0.00281
O29 0.00065 0.00316 0.00529
O30 0.00066 -0.00315 0.00529
O31 -0.00156 0.00000 0.01272
O32 0.00198 0.00054 0.00499
O33 0.00198 -0.00055 0.00498
O34 0.00016 0.00000 -0.00733
O35 0.00101 -0.00098 -0.00159
O36 0.00100 0.00100 -0.00159
K1 -0.00010 0.00000 0.00097
K2 0.00057 0.00000 0.00080
K3 -0.00011 0.00000 -0.00328
K4 -0.00046 0.00000 0.00115
K5 0.00004 0.00000 0.00091
K6 -0.00030 0.00000 0.00599
K7 -0.01210 0.00000 -0.08907
K8 -0.00017 0.00000 0.00495
K9 -0.00015 0.00000 0.00101
K10 -0.00065 0.00000 0.00092
K11 -0.00010 0.00000 -0.00312
K12 0.00035 0.00000 0.00113
V1 0.00338 -0.00001 -0.00353
V2 -0.00825 -0.00001 -0.00468
V3 0.02338 0.00000 0.00221
Nb1 -0.00228 0.00004 0.00324
Nb2 -0.00208 0.00004 0.00817
Nb3 -0.00385 0.00004 0.00393
Sb1 -0.00214 0.00000 0.00409
Sb2 -0.00065 0.00000 0.00506
Sb3 -0.01607 0.00000 0.00017
Ta1 0.01834 -0.00003 0.00233
Ta2 -0.00063 -0.00004 0.00635
Ta3 -0.00122 -0.00004 0.00857

K8 moved by -0.01424 0.00472 0.00000
O1 0.00100 0.00017 0.00033
O2 0.00004 0.00010 0.00011
O3 0.00004 -0.00012 0.00009
O4 -0.00002 -0.00001 0.00011
O5 0.00030 -0.00109 0.00003
O6 0.00030 0.00108 0.00004
O7 -0.00153 -0.00027 -0.00188
O8 0.00640 -0.00458 -0.00055
O9 0.00591 0.00466 -0.00055
O10 -0.00276 0.00069 -0.00054
O11 0.00440 -0.00226 -0.00031
O12 0.00390 0.00225 -0.00030
O13 0.00084 0.00015 -0.00248
O14 0.00078 -0.00057 -0.00034
O15 0.00081 0.00059 -0.00035
O16 0.00023 0.00001 0.00153
O17 0.00110 -0.00150 -0.00010
O18 0.00112 0.00152 -0.00010
O19 0.00057 0.00014 -0.00527
O20 -0.00508 0.00196 -0.00071
O21 -0.00546 -0.00094 -0.00128
O22 -0.00216 0.00068 -0.00248
O23 -0.00527 0.00288 -0.00067
O24 -0.00468 -0.00118 -0.00029
O25 -0.00140 -0.00028 0.00096
O26 0.00161 -0.00154 -0.00007
O27 0.00157 0.00154 -0.00007
O28 0.00004 0.00000 0.00135
O29 0.00021 -0.00106 0.00021
O30 0.00022 0.00106 0.00021
O31 0.00060 0.00013 0.00100
O32 -0.00456 0.00165 -0.00073
O33 -0.00448 -0.00030 -0.00023
O34 -0.00536 0.00173 -0.00265
O35 -0.00385 0.00106 -0.00012
O36 -0.00426 0.00015 -0.00081
K1 0.00083 -0.00021 -0.00008
K2 -0.00016 0.00000 0.00024
K3 -0.00054 0.00007 -0.00082
K4 -0.00385 0.00101 0.00010
K5 -0.00043 0.00006 -0.00039
K6 0.00000 0.00000 0.00027
K7 0.00082 -0.00022 -0.00032
K8 0.07232 -0.02443 0.00058
K9 -0.00040 0.00006 0.00057
K10 -0.00021 0.00000 0.00039
K11 -0.00050 0.00005 0.00010
K12 -0.00404 0.00103 0.00006
V1 -0.00051 -0.00001 -0.00036
V2 -0.00160 -0.00001 0.00136
V3 -0.00022 0.00001 -0.00132
Nb1 -0.00221 0.00002 -0.00149
Nb2 -0.01951 -0.00223 0.02001
Nb3 0.01842 0.01103 0.00370
Sb1 -0.00150 0.00001 -0.00149
Sb2 -0.01794 -0.00182 -0.01487
Sb3 -0.01784 -0.00170 -0.01299
Ta1 -0.02003 -0.00214 0.02159
Ta2 -0.00171 -0.00004 0.00100
Ta3 0.01971 0.01091 0.00104

K8 moved by 0.01424 -0.00472 0.00000
O1 -0.00060 -0.00016 -0.00165
O2 0.00029 -0.00004 0.00019
O3 0.00031 0.00002 0.00019
O4 0.00024 0.00000 0.00077
O5 0.00069 -0.00133 0.00022
O6 0.00073 0.00135 0.00021
O7 0.00129 0.00026 -0.00162
O8 -0.00230 0.00052 -0.00070
O9 -0.00183 -0.00054 -0.00070
O10 0.00225 -0.00068 0.00136
O11 -0.00491 0.00312 -0.00049
O12 -0.00438 -0.00320 -0.00048
O13 -0.00031 -0.00015 0.00332
O14 -0.00017 0.00008 -0.00002
O15 -0.00020 -0.00011 -0.00001
O16 0.00034 -0.00001 0.00267
O17 0.00047 -0.00102 0.00020
O18 0.00045 0.00101 0.00022
O19 -0.00041 -0.00014 0.00027
O20 0.00584 -0.00264 -0.00063
O21 0.00638 0.00144 0.00013
O22 0.00320 -0.00069 -0.00035
O23 0.00597 -0.00303 -0.00009
O24 0.00549 0.00120 -0.00063
O25 0.00177 0.00028 0.00094
O26 0.00207 -0.00183 0.00032
O27 0.00208 0.00187 0.00032
O28 -0.00017 -0.00001 0.00236
O29 0.00046 -0.00130 0.00024
O30 0.00048 0.00132 0.00025
O31 -0.00060 -0.00014 -0.00087
O32 0.00690 -0.00442 -0.00003
O33 0.00669 0.00317 -0.00038
O34 0.00563 -0.00173 -0.00303
O35 0.00657 -0.00334 -0.00028
O36 0.00684 0.00230 0.00023
K1 -0.00111 0.00022 -0.00005
K2 -0.00004 0.00000 0.00007
K3 0.00024 -0.00006 0.00001
K4 0.00389 -0.00106 0.00056
K5 0.00045 -0.00007 0.00038
K6 -0.00015 0.00001 0.00016
K7 -0.00097 0.00023 -0.00053
K8 -0.07245 0.02443 0.00020
K9 0.00024 -0.00006 -0.00042
K10 -0.00017 0.00000 0.00021
K11 0.00007 -0.00005 -0.00072
K12 0.00374 -0.00098 0.00042
V1 -0.00116 -0.00001 -0.00100
V2 -0.00119 -0.00001 -0.00189
V3 -0.00010 -0.00002 -0.00066
Nb1 -0.00121 0.00006 -0.00101
Nb2 0.01702 0.00237 -0.01712
Nb3 -0.02348 -0.01096 0.00394
Sb1 -0.00243 0.00000 -0.00204
Sb2 0.01552 0.00177 0.01570
Sb3 0.01394 0.00176 0.01760
Ta1 0.01499 0.00201 -0.01540
Ta2 -0.00103 -0.00003 -0.00295
Ta3 -0.02209 -0.01099 0.00204

K8 moved by 0.00000 0.00000 -0.01500
O1 0.00111 0.00000 0.00426
O2 0.00035 0.00002 0.00182
O3 0.00036 -0.00004 0.00181
O4 0.00053 0.00000 0.00477
O5 0.00016 -0.00106 0.00123
O6 0.00018 0.00107 0.00123
O7 -0.00061 0.00000 0.00338
O8 0.00128 -0.00124 -0.00194
O9 0.00126 0.00126 -0.00194
O10 -0.00001 0.00000 -0.01143
O11 -0.00108 0.00124 -0.00158
O12 -0.00106 -0.00128 -0.00157
O13 -0.00052 0.00000 0.00412
O14 0.00038 -0.00032 0.00122
O15 0.00038 0.00031 0.00122
O16 0.00049 0.00000 0.00747
O17 0.00092 -0.00143 0.00104
O18 0.00092 0.00144 0.00105
O19 -0.00112 0.00000 0.00022
O20 0.00015 -0.00150 -0.00509
O21 0.00017 0.00148 -0.00509
O22 -0.00008 0.00000 -0.01363
O23 -0.00108 0.00195 -0.00431
O24 -0.00108 -0.00195 -0.00431
O25 0.00004 0.00000 0.00468
O26 0.00159 -0.00164 0.00182
O27 0.00158 0.00166 0.00182
O28 0.00027 -0.00001 0.00707
O29 0.00070 -0.00137 0.00127
O30 0.00071 0.00138 0.00128
O31 0.00043 0.00000 0.00411
O32 0.00034 -0.00021 -0.00393
O33 0.00034 0.00020 -0.00393
O34 -0.00017 0.00000 -0.02479
O35 0.00121 -0.00252 -0.00477
O36 0.00120 0.00255 -0.00477
K1 -0.00010 0.00000 -0.00474
K2 -0.00018 0.00000 -0.00075
K3 -0.00073 0.00000 -0.00130
K4 -0.00004 0.00000 0.00355
K5 -0.00056 0.00000 -0.00105
K6 -0.00004 0.00000 -0.00084
K7 0.00008 0.00000 -0.00498
K8 0.00012 0.00000 0.07975
K9 0.00040 0.00000 -0.00096
K10 -0.00011 0.00000 -0.00063
K11 0.00026 0.00000 -0.00114
K12 -0.00005 0.00000 0.00347
V1 -0.00072 -0.00001 -0.00730
V2 -0.00116 -0.00001 -0.00581
V3 -0.00070 -0.00001 -0.00673
Nb1 -0.00210 0.00004 -0.00882
Nb2 0.01832 0.00004 0.00200
Nb3 -0.00184 0.00004 0.00191
Sb1 -0.00188 0.00000 -0.00841
Sb2 -0.01690 0.00000 0.00033
Sb3 -0.01773 0.00000 0.00254
Ta1 0.01619 -0.00003 0.00371
Ta2 -0.00097 -0.00004 -0.00816
Ta3 0.00017 -0.00004 0.00048

K8 moved by 0.00000 0.00000 0.01500
O1 -0.00071 0.00000 -0.00559
O2 -0.00002 0.00004 -0.00152
O3 0.00000 -0.00006 -0.00153
O4 -0.00030 0.00000 -0.00389
O5 0.00083 -0.00136 -0.00098
O6 0.00085 0.00136 -0.00098
O7 0.00038 0.00000 -0.00687
O8 0.00284 -0.00283 0.00072
O9 0.00282 0.00285 0.00072
O10 0.00026 0.00000 0.01224
O11 0.00056 -0.00037 0.00075
O12 0.00057 0.00033 0.00076
O13 0.00104 0.00000 -0.00331
O14 0.00023 -0.00017 -0.00158
O15 0.00023 0.00017 -0.00158
O16 0.00008 0.00000 -0.00327
O17 0.00065 -0.00108 -0.00093
O18 0.00065 0.00109 -0.00093
O19 0.00129 0.00000 -0.00518
O20 0.00073 0.00103 0.00402
O21 0.00075 -0.00105 0.00402
O22 0.00034 0.00000 0.01079
O23 0.00187 -0.00189 0.00330
O24 0.00187 0.00189 0.00330
O25 0.00032 0.00000 -0.00279
O26 0.00208 -0.00173 -0.00157
O27 0.00206 0.00175 -0.00157
O28 -0.00041 -0.00001 -0.00337
O29 -0.00004 -0.00099 -0.00083
O30 -0.00002 0.00100 -0.00082
O31 -0.00044 0.00000 -0.00397
O32 0.00190 -0.00276 0.00342
O33 0.00190 0.00275 0.00341
O34 0.00043 0.00000 0.01910
O35 0.00138 0.00005 0.00411
O36 0.00137 -0.00002 0.00411
K1 -0.00018 0.00000 0.00451
K2 -0.00002 0.00000 0.00106
K3 0.00043 0.00000 0.00049
K4 0.00003 0.00000 -0.00289
K5 0.00057 0.00000 0.00104
K6 -0.00011 0.00000 0.00127
K7 -0.00025 0.00000 0.00423
K8 -0.00027 0.00000 -0.07897
K9 -0.00056 0.00000 0.00111
K10 -0.00027 0.00000 0.00123
K11 -0.00069 0.00000 0.00052
K12 -0.00021 0.00000 -0.00299
V1 -0.00095 -0.00001 0.00593
V2 -0.00163 -0.00001 0.00526
V3 0.00040 -0.00001 0.00475
Nb1 -0.00133 0.00004 0.00631
Nb2 -0.02080 0.00004 0.00127
Nb3 -0.00324 0.00004 0.00579
Sb1 -0.00205 0.00000 0.00488
Sb2 0.01448 0.00000 0.00082
Sb3 0.01382 0.00000 0.00176
Ta1 -0.02122 -0.00003 0.00210
Ta2 -0.00176 -0.00004 0.00623
Ta3 -0.00254 -0.00004 0.00253

K9 moved by -0.01424 0.00472 0.00000
O1 -0.00194 0.00069 -0.00181
O2 0.00475 -0.00262 0.00028
O3 0.00426 0.00264 0.00027
O4 0.00080 0.00015 0.00155
O5 0.00085 -0.00147 0.00005
O6 0.00088 0.00149 0.00005
O7 -0.00012 0.00000 -0.00225
O8 0.00193 -0.00196 -0.00067
O9 0.00190 0.00198 -0.00067
O10 0.00082 0.00016 0.00127
O11 -0.00574 0.00271 -0.00049
O12 -0.00615 -0.00177 -0.00106
O13 -0.00524 0.00173 0.00046
O14 -0.00526 0.00265 -0.00043
O15 -0.00471 -0.00088 0.00001
O16 0.00085 0.00014 -0.00077
O17 0.00058 -0.00108 -0.00012
O18 0.00056 0.00107 -0.00012
O19 0.00029 0.00000 -0.00313
O20 0.00014 -0.00022 -0.00087
O21 0.00014 0.00018 -0.00087
O22 -0.00138 -0.00029 -0.00151
O23 -0.00551 0.00302 -0.00066
O24 -0.00536 -0.00149 -0.00009
O25 -0.00255 0.00069 0.00024
O26 -0.00338 0.00053 0.00028
O27 -0.00380 0.00059 -0.00036
O28 -0.00159 -0.00027 0.00181
O29 0.00020 -0.00111 0.00018
O30 0.00021 0.00111 0.00018
O31 -0.00009 0.00000 -0.00020
O32 0.00165 -0.00170 -0.00054
O33 0.00168 0.00172 -0.00055
O34 0.00067 0.00015 -0.00573
O35 0.00576 -0.00367 -0.00016
O36 0.00527 0.00375 -0.00016
K1 -0.00403 0.00103 -0.00026
K2 0.00085 -0.00021 0.00005
K3 -0.00006 0.00000 -0.00031
K4 0.00092 -0.00022 0.00035
K5 -0.00386 0.00101 -0.00021
K6 -0.00047 0.00006 -0.00016
K7 -0.00010 0.00000 -0.00035
K8 -0.00038 0.00006 0.00085
K9 0.07223 -0.02446 -0.00065
K10 -0.00051 0.00006 0.00078
K11 -0.00028 0.00000 -0.00022
K12 -0.00053 0.00006 -0.00013
V1 -0.00116 -0.00001 -0.00101
V2 -0.00145 0.00001 0.00151
V3 0.00016 -0.00001 -0.00075
Nb1 -0.01982 -0.00222 0.01730
Nb2 0.01989 0.01115 0.00139
Nb3 -0.00283 0.00003 0.00572
Sb1 -0.01833 -0.00177 -0.01722
Sb2 -0.01702 -0.00171 -0.01437
Sb3 -0.00159 0.00001 0.00249
Ta1 -0.00287 -0.00005 0.00280
Ta2 0.01927 0.01079 -0.00142
Ta3 -0.01937 -0.00225 0.02044

K9 moved by 0.01424 -0.00472 0.00000
O1 0.00306 -0.00069 0.00046
O2 -0.00441 0.00267 0.00004
O3 -0.00390 -0.00272 0.00003
O4 -0.00058 -0.00016 -0.00066
O5 0.00015 -0.00095 0.00020
O6 0.00015 0.00095 0.00021
O7 -0.00011 -0.00001 -0.00126
O8 0.00219 -0.00211 -0.00056
O9 0.00218 0.00214 -0.00055
O10 -0.00059 -0.00016 -0.00048
O11 0.00528 -0.00182 -0.00029
O12 0.00585 0.00067 0.00048
O13 0.00576 -0.00173 0.00038
O14 0.00595 -0.00316 0.00004
O15 0.00553 0.00126 -0.00057
O16 -0.00028 -0.00014 0.00499
O17 0.00100 -0.00144 0.00023
O18 0.00101 0.00146 0.00023
O19 -0.00012 0.00000 -0.00184
O20 0.00056 -0.00047 -0.00050
O21 0.00060 0.00046 -0.00050
O22 0.00168 0.00028 -0.00129
O23 0.00604 -0.00312 -0.00004
O24 0.00576 0.00171 -0.00044
O25 0.00218 -0.00069 0.00169
O26 0.00700 -0.00391 -0.00006
O27 0.00726 0.00296 0.00040
O28 0.00145 0.00026 0.00189
O29 0.00047 -0.00125 0.00026
O30 0.00049 0.00126 0.00028
O31 0.00009 0.00000 0.00034
O32 0.00077 -0.00109 -0.00025
O33 0.00074 0.00106 -0.00025
O34 -0.00041 -0.00014 0.00002
O35 -0.00300 0.00142 -0.00022
O36 -0.00252 -0.00145 -0.00022
K1 0.00373 -0.00098 0.00011
K2 -0.00105 0.00022 0.00028
K3 -0.00024 0.00001 -0.00050
K4 -0.00091 0.00022 0.00028
K5 0.00390 -0.00106 0.00020
K6 0.00033 -0.00006 0.00059
K7 -0.00006 0.00000 -0.00048
K8 0.00026 -0.00006 -0.00006
K9 -0.07240 0.02446 0.00078
K10 0.00012 -0.00006 -0.00018
K11 -0.00015 0.00000 -0.00040
K12 0.00024 -0.00006 0.00062
V1 -0.00051 -0.00001 -0.00035
V2 -0.00134 -0.00002 -0.00206
V3 -0.00047 0.00000 -0.00123
Nb1 0.01658 0.00235 -0.02013
Nb2 -0.02252 -0.01107 0.00172
Nb3 -0.00225 0.00004 0.00204
Sb1 0.01424 0.00172 0.01341
Sb2 0.01491 0.00177 0.01576
Sb3 -0.00247 0.00000 0.00184
Ta1 -0.00199 -0.00002 0.00306
Ta2 -0.02203 -0.01085 -0.00041
Ta3 0.01683 0.00211 -0.01715

K9 moved by 0.00000 0.00000 -0.01500
O1 -0.00006 0.00000 -0.01298
O2 -0.00062 0.00080 -0.00109
O3 -0.00061 -0.00082 -0.00110
O4 0.00138 0.00000 0.00478
O5 0.00050 -0.00119 0.00110
O6 0.00052 0.00120 0.00111
O7 -0.00044 0.00000 0.00362
O8 0.00231 -0.00209 0.00109
O9 0.00229 0.00212 0.00109
O10 0.00102 0.00000 0.00510
O11 -0.00034 -0.00086 -0.00488
O12 -0.00033 0.00082 -0.00487
O13 -0.00007 0.00000 -0.02153
O14 -0.00079 0.00172 -0.00423
O15 -0.00079 -0.00172 -0.00423
O16 -0.00015 0.00000 0.00500
O17 0.00038 -0.00099 0.00111
O18 0.00038 0.00100 0.00112
O19 -0.00013 0.00000 0.00279
O20 0.00003 -0.00023 0.00101
O21 0.00005 0.00021 0.00101
O22 0.00003 0.00000 0.00266
O23 -0.00078 0.00142 -0.00402
O24 -0.00079 -0.00141 -0.00402
O25 -0.00007 0.00000 -0.01086
O26 0.00160 -0.00290 -0.00432
O27 0.00159 0.00292 -0.00432
O28 0.00022 -0.00001 0.00648
O29 0.00054 -0.00121 0.00130
O30 0.00056 0.00122 0.00131
O31 -0.00044 0.00000 0.00431
O32 0.00132 -0.00148 0.00100
O33 0.00132 0.00147 0.00099
O34 -0.00072 0.00000 0.00077
O35 0.00056 -0.00031 -0.00143
O36 0.00055 0.00033 -0.00142
K1 0.00000 0.00000 0.00315
K2 -0.00015 0.00000 -0.00440
K3 -0.00013 0.00000 -0.00145
K4 0.00009 0.00000 -0.00432
K5 -0.00006 0.00000 0.00322
K6 -0.00058 0.00000 -0.00061
K7 -0.00016 0.00000 -0.00135
K8 0.00046 0.00000 -0.00064
K9 -0.00085 0.00000 0.07979
K10 0.00025 0.00000 -0.00060
K11 -0.00019 0.00000 -0.00122
K12 -0.00076 0.00000 -0.00078
V1 -0.00110 -0.00001 -0.00672
V2 -0.00085 -0.00001 -0.00576
V3 -0.00007 -0.00001 -0.00732
Nb1 0.01779 0.00004 -0.00073
Nb2 -0.00044 0.00004 0.00039
Nb3 -0.00220 0.00004 -0.00329
Sb1 -0.01724 0.00000 -0.00169
Sb2 -0.01688 0.00000 0.00092
Sb3 -0.00197 0.00000 -0.00460
Ta1 -0.00307 -0.00003 -0.00449
Ta2 -0.00018 -0.00004 -0.00262
Ta3 0.01832 -0.00004 0.00163

K9 moved by 0.00000 0.00000 0.01500
O1 0.00043 0.00000 0.01163
O2 0.00095 -0.00074 0.00138
O3 0.00097 0.00072 0.00137
O4 -0.00115 0.00000 -0.00390
O5 0.00050 -0.00123 -0.00085
O6 0.00051 0.00124 -0.00085
O7 0.00021 0.00000 -0.00714
O8 0.00180 -0.00198 -0.00232
O9 0.00178 0.00201 -0.00232
O10 -0.00080 0.00000 -0.00431
O11 0.00001 0.00195 0.00437
O12 0.00003 -0.00198 0.00437
O13 0.00060 0.00000 0.02236
O14 0.00159 -0.00202 0.00358
O15 0.00159 0.00202 0.00358
O16 0.00071 0.00000 -0.00082
O17 0.00118 -0.00152 -0.00100
O18 0.00118 0.00153 -0.00100
O19 0.00030 0.00000 -0.00777
O20 0.00067 -0.00046 -0.00238
O21 0.00069 0.00044 -0.00238
O22 0.00027 0.00000 -0.00545
O23 0.00122 -0.00172 0.00357
O24 0.00121 0.00172 0.00357
O25 0.00046 0.00000 0.01278
O26 0.00190 -0.00068 0.00429
O27 0.00188 0.00070 0.00428
O28 -0.00036 -0.00001 -0.00280
O29 0.00012 -0.00114 -0.00085
O30 0.00014 0.00115 -0.00085
O31 0.00043 0.00000 -0.00418
O32 0.00110 -0.00131 -0.00179
O33 0.00110 0.00130 -0.00179
O34 0.00099 0.00000 -0.00644
O35 0.00222 -0.00196 0.00107
O36 0.00221 0.00198 0.00107
K1 -0.00025 0.00000 -0.00330
K2 -0.00006 0.00000 0.00463
K3 -0.00017 0.00000 0.00064
K4 -0.00008 0.00000 0.00507
K5 0.00005 0.00000 -0.00323
K6 0.00043 0.00000 0.00105
K7 0.00000 0.00000 0.00052
K8 -0.00058 0.00000 0.00143
K9 0.00067 0.00000 -0.07964
K10 -0.00062 0.00000 0.00120
K11 -0.00024 0.00000 0.00060
K12 0.00048 0.00000 0.00126
V1 -0.00057 -0.00001 0.00536
V2 -0.00193 -0.00001 0.00523
V3 -0.00024 -0.00001 0.00534
Nb1 -0.02103 0.00004 -0.00172
Nb2 -0.00221 0.00004 0.00277
Nb3 -0.00289 0.00004 0.01103
Sb1 0.01316 0.00000 -0.00180
Sb2 0.01476 0.00000 0.00015
Sb3 -0.00209 0.00000 0.00893
Ta1 -0.00178 -0.00003 0.01035
Ta2 -0.00257 -0.00004 0.00073
Ta3 -0.02085 -0.00004 0.00129

K10 moved by -0.01424 0.00472 0.00000
O1 -0.00129 -0.00027 -0.00083
O2 -0.00525 0.00237 0.00003
O3 -0.00553 -0.00149 -0.00051
O4 0.00359 0.00058 0.00015
O5 -0.00330 -0.00025 0.00089
O6 -0.00300 0.00422 0.00279
O7 0.00154 0.00008 -0.00747
O8 0.00185 -0.00190 -0.00039
O9 0.00184 0.00194 -0.00039
O10 -0.00008 0.00000 0.00050
O11 -0.00042 0.00052 -0.00052
O12 -0.00042 -0.00057 -0.00052
O13 0.00077 0.00015 -0.00211
O14 -0.00593 0.00219 0.00036
O15 -0.00636 -0.00012 0.00178
O16 -0.00517 0.00159 -0.00141
O17 -0.00380 -0.00147 -0.00198
O18 -0.00664 0.00128 -0.00440
O19 -0.00147 -0.00016 0.00002
O20 0.00115 -0.00091 -0.00082
O21 0.00120 0.00092 -0.00083
O22 0.00030 0.00000 -0.00180
O23 0.00074 -0.00036 -0.00046
O24 0.00077 0.00039 -0.00046
O25 0.00087 0.00015 0.00197
O26 0.00593 -0.00395 0.00019
O27 0.00541 0.00402 0.00020
O28 -0.00966 0.00045 0.00444
O29 0.00381 -0.00373 0.00064
O30 0.00384 0.00396 0.00069
O31 0.00011 0.00005 0.00238
O32 0.00042 -0.00076 -0.00058
O33 0.00038 0.00071 -0.00059
O34 0.00021 0.00000 -0.00360
O35 0.00121 -0.00102 -0.00017
O36 0.00120 0.00104 -0.00018
K1 -0.00051 0.00006 -0.00048
K2 -0.00382 0.00099 0.00021
K3 -0.00065 0.00003 -0.00099
K4 -0.00008 0.00000 0.00037
K5 0.00092 -0.00023 -0.00017
K6 -0.00389 0.00095 0.00016
K7 -0.00058 0.00003 0.00002
K8 -0.00008 0.00000 0.00047
K9 -0.00040 0.00006 0.00049
K10 0.08102 -0.02460 -0.01149
K11 0.00122 -0.00021 -0.00007
K12 -0.00004 0.00000 0.00027
V1 -0.02300 -0.00328 0.02133
V2 0.01176 0.00969 -0.00041
V3 -0.01058 -0.00061 -0.01329
Nb1 0.01930 0.01150 -0.00083
Nb2 -0.00169 0.00003 0.00313
Nb3 -0.00264 0.00004 0.00765
Sb1 -0.01731 -0.00160 -0.01570
Sb2 -0.00071 0.00002 0.00062
Sb3 -0.00289 -0.00001 0.00100
Ta1 -0.00109 -0.00002 0.00160
Ta2 -0.02150 -0.00244 0.01794
Ta3 -0.00157 -0.00006 0.00115

K10 moved by 0.01424 -0.00472 0.00000
O1 0.00169 0.00028 -0.00048
O2 0.00565 -0.00229 0.00032
O3 0.00608 0.00123 0.00102
O4 -0.00303 -0.00061 0.00072
O5 0.00437 -0.00218 -0.00071
O6 0.00429 -0.00196 -0.00287
O7 -0.00177 -0.00009 0.00398
O8 0.00226 -0.00217 -0.00083
O9 0.00223 0.00218 -0.00084
O10 0.00030 0.00000 0.00029
O11 -0.00010 0.00035 -0.00029
O12 -0.00007 -0.00038 -0.00028
O13 -0.00025 -0.00015 0.00292
O14 0.00647 -0.00267 -0.00070
O15 0.00674 0.00074 -0.00188
O16 0.00572 -0.00165 0.00561
O17 0.00535 -0.00106 0.00207
O18 0.00803 0.00144 0.00424
O19 0.00164 0.00016 -0.00501
O20 -0.00046 0.00022 -0.00055
O21 -0.00046 -0.00027 -0.00054
O22 0.00000 -0.00001 -0.00101
O23 -0.00013 0.00024 -0.00027
O24 -0.00016 -0.00026 -0.00027
O25 -0.00050 -0.00016 -0.00006
O26 -0.00226 0.00059 0.00005
O27 -0.00177 -0.00061 0.00004
O28 0.00840 -0.00048 -0.00075
O29 -0.00314 0.00138 -0.00018
O30 -0.00315 -0.00158 -0.00021
O31 -0.00013 -0.00006 -0.00222
O32 0.00201 -0.00203 -0.00021
O33 0.00205 0.00206 -0.00022
O34 0.00006 0.00000 -0.00208
O35 0.00157 -0.00125 -0.00019
O36 0.00156 0.00128 -0.00018
K1 0.00023 -0.00006 0.00033
K2 0.00359 -0.00094 0.00011
K3 0.00036 -0.00002 0.00017
K4 0.00009 0.00000 0.00029
K5 -0.00091 0.00022 0.00013
K6 0.00378 -0.00099 0.00028
K7 0.00042 -0.00003 -0.00085
K8 -0.00005 0.00000 0.00032
K9 0.00023 -0.00006 -0.00034
K10 -0.08080 0.02458 0.01221
K11 -0.00165 0.00021 -0.00051
K12 -0.00024 0.00000 0.00021
V1 0.02162 0.00336 -0.02313
V2 -0.01454 -0.00962 -0.00006
V3 0.01016 0.00058 0.01115
Nb1 -0.02271 -0.01145 -0.00177
Nb2 -0.00096 0.00005 0.00008
Nb3 -0.00245 0.00003 0.00009
Sb1 0.01353 0.00167 0.01242
Sb2 -0.00156 -0.00001 0.00047
Sb3 -0.00117 0.00002 0.00332
Ta1 -0.00377 -0.00005 0.00427
Ta2 0.01853 0.00230 -0.01949
Ta3 -0.00079 -0.00002 0.00181

K10 moved by 0.00000 0.00000 -0.01500
O1 0.00020 0.00000 0.00240
O2 0.00038 -0.00115 -0.00432
O3 0.00040 0.00114 -0.00433
O4 -0.00142 0.00000 -0.01218
O5 0.00077 0.00314 -0.00491
O6 0.00079 -0.00312 -0.00491
O7 -0.00114 0.00000 0.00289
O8 0.00268 -0.00231 0.00070
O9 0.00266 0.00233 0.00071
O10 0.00013 0.00000 0.00444
O11 -0.00045 0.00043 0.00103
O12 -0.00044 -0.00047 0.00104
O13 -0.00058 0.00000 0.00342
O14 0.00078 0.00205 -0.00559
O15 0.00078 -0.00205 -0.00559
O16 -0.00068 0.00000 -0.02090
O17 -0.00412 -0.00357 -0.00749
O18 -0.00412 0.00357 -0.00748
O19 0.00007 0.00000 0.00210
O20 -0.00002 -0.00004 0.00048
O21 0.00000 0.00002 0.00048
O22 0.00014 0.00000 0.00238
O23 0.00025 -0.00001 0.00083
O24 0.00024 0.00001 0.00083
O25 0.00103 0.00000 0.00490
O26 0.00091 -0.00083 -0.00122
O27 0.00090 0.00085 -0.00122
O28 -0.00132 -0.00001 -0.01021
O29 -0.00041 -0.00044 -0.00084
O30 -0.00040 0.00045 -0.00083
O31 0.00101 0.00000 0.00013
O32 0.00085 -0.00131 0.00102
O33 0.00085 0.00130 0.00101
O34 0.00008 0.00000 0.00250
O35 0.00162 -0.00116 0.00135
O36 0.00161 0.00118 0.00135
K1 -0.00069 0.00000 -0.00092
K2 0.00003 0.00000 0.00296
K3 -0.00060 0.00000 -0.00100
K4 -0.00003 0.00000 -0.00059
K5 -0.00001 0.00000 -0.00466
K6 -0.00009 0.00000 0.00309
K7 0.00051 0.00000 -0.00104
K8 0.00003 0.00000 -0.00053
K9 0.00042 0.00000 -0.00083
K10 -0.01269 0.00000 0.08945
K11 -0.00036 0.00000 -0.00597
K12 -0.00021 0.00000 -0.00079
V1 0.02271 -0.00001 -0.00407
V2 0.00291 -0.00001 0.00194
V3 -0.00677 -0.00001 0.00400
Nb1 -0.00262 0.00004 -0.00080
Nb2 -0.00086 0.00004 -0.00408
Nb3 -0.00149 0.00004 -0.00320
Sb1 -0.01620 0.00000 0.00026
Sb2 -0.00118 0.00000 -0.00526
Sb3 -0.00249 0.00000 -0.00145
Ta1 -0.00279 -0.00003 -0.00424
Ta2 0.02000 -0.00004 -0.00107
Ta3 -0.00155 -0.00004 -0.00523

K10 moved by 0.00000 0.00000 0.01500
O1 0.00020 0.00000 -0.00371
O2 0.00012 0.00141 0.00489
O3 0.00013 -0.00143 0.00488
O4 0.00163 0.00000 0.01304
O5 0.00047 -0.00538 0.00489
O6 0.00049 0.00539 0.00489
O7 0.00090 0.00000 -0.00643
O8 0.00144 -0.00176 -0.00193
O9 0.00142 0.00178 -0.00193
O10 0.00009 0.00000 -0.00365
O11 -0.00006 0.00045 -0.00185
O12 -0.00005 -0.00048 -0.00184
O13 0.00111 0.00000 -0.00258
O14 -0.00040 -0.00278 0.00558
O15 -0.00040 0.00278 0.00558
O16 0.00122 0.00000 0.02511
O17 0.00543 0.00072 0.00725
O18 0.00543 -0.00071 0.00726
O19 0.00010 0.00000 -0.00711
O20 0.00072 -0.00065 -0.00185
O21 0.00074 0.00063 -0.00185
O22 0.00016 0.00000 -0.00520
O23 0.00037 -0.00011 -0.00156
O24 0.00037 0.00011 -0.00156
O25 -0.00067 0.00000 -0.00299
O26 0.00276 -0.00254 0.00148
O27 0.00274 0.00256 0.00148
O28 0.00124 -0.00001 0.01392
O29 0.00107 -0.00191 0.00128
O30 0.00108 0.00192 0.00128
O31 -0.00100 0.00000 -0.00002
O32 0.00156 -0.00148 -0.00180
O33 0.00156 0.00147 -0.00181
O34 0.00018 0.00000 -0.00820
O35 0.00115 -0.00110 -0.00171
O36 0.00114 0.00113 -0.00171
K1 0.00042 0.00000 0.00077
K2 -0.00020 0.00000 -0.00265
K3 0.00030 0.00000 0.00020
K4 0.00004 0.00000 0.00125
K5 0.00003 0.00000 0.00474
K6 -0.00008 0.00000 -0.00266
K7 -0.00067 0.00000 0.00021
K8 -0.00016 0.00000 0.00132
K9 -0.00059 0.00000 0.00098
K10 0.01229 0.00000 -0.08878
K11 -0.00007 0.00000 0.00524
K12 -0.00007 0.00000 0.00128
V1 -0.02407 -0.00001 0.00271
V2 -0.00574 0.00000 -0.00243
V3 0.00641 -0.00001 -0.00591
Nb1 -0.00079 0.00004 -0.00176
Nb2 -0.00180 0.00004 0.00729
Nb3 -0.00358 0.00004 0.01097
Sb1 0.01240 0.00000 -0.00383
Sb2 -0.00108 0.00000 0.00636
Sb3 -0.00158 0.00000 0.00579
Ta1 -0.00206 -0.00003 0.01011
Ta2 -0.02295 -0.00004 -0.00091
Ta3 -0.00080 -0.00004 0.00821

K11 moved by -0.01424 0.00472 0.00000
O1 0.00003 0.00000 -0.00103
O2 -0.00058 0.00063 0.00033
O3 -0.00061 -0.00068 0.00032
O4 0.00181 0.00013 0.00513
O5 -0.00333 -0.00011 -0.00079
O6 -0.00306 0.00414 -0.00274
O7 0.00244 0.00052 -0.00275
O8 -0.00342 -0.00048 -0.00120
O9 -0.00438 0.00222 -0.00265
O10 -0.00141 -0.00026 0.00096
O11 -0.00032 0.00045 -0.00037
O12 -0.00031 -0.00049 -0.00037
O13 0.00041 0.00001 0.00008
O14 0.00020 -0.00022 -0.00045
O15 0.00022 0.00023 -0.00047
O16 -0.00129 -0.00015 -0.00088
O17 -0.00386 -0.00124 0.00188
O18 -0.00667 0.00106 0.00424
O19 -0.00548 0.00161 0.00092
O20 0.00486 -0.00286 -0.00051
O21 0.00435 0.00287 -0.00055
O22 0.00096 0.00018 -0.00024
O23 0.00077 -0.00038 -0.00046
O24 0.00081 0.00041 -0.00047
O25 0.00021 0.00000 0.00063
O26 0.00263 -0.00228 0.00027
O27 0.00262 0.00231 0.00027
O28 0.00005 0.00006 -0.00091
O29 0.00393 -0.00376 -0.00038
O30 0.00397 0.00399 -0.00039
O31 -0.01200 0.00049 -0.00308
O32 -0.00421 0.00135 -0.00040
O33 -0.00351 0.00044 0.00003
O34 0.00070 0.00014 -0.00564
O35 0.00110 -0.00093 -0.00031
O36 0.00107 0.00094 -0.00032
K1 -0.00016 0.00000 -0.00007
K2 -0.00060 0.00003 0.00078
K3 -0.00399 0.00097 -0.00064
K4 -0.00045 0.00007 -0.00009
K5 0.00009 0.00000 0.00002
K6 -0.00059 0.00004 -0.00023
K7 -0.00380 0.00095 -0.00051
K8 -0.00035 0.00005 0.00084
K9 -0.00014 0.00000 0.00010
K10 0.00124 -0.00021 0.00015
K11 0.08291 -0.02494 0.01019
K12 0.00083 -0.00022 0.00030
V1 -0.02294 -0.00329 -0.02149
V2 0.01204 0.00981 0.00046
V3 -0.01134 -0.00064 0.01215
Nb1 -0.00050 0.00005 0.00055
Nb2 -0.00190 0.00001 0.00098
Nb3 -0.02009 -0.00217 0.02055
Sb1 -0.00202 -0.00001 -0.00429
Sb2 -0.00068 0.00002 0.00049
Sb3 -0.02061 -0.00200 -0.01369
Ta1 0.01813 0.01130 0.00151
Ta2 -0.00234 -0.00005 0.00098
Ta3 -0.00143 -0.00005 0.00321

K11 moved by 0.01424 -0.00472 0.00000
O1 0.00037 0.00001 -0.00030
O2 0.00092 -0.00057 -0.00003
O3 0.00097 0.00059 -0.00004
O4 -0.00159 -0.00014 -0.00427
O5 0.00440 -0.00231 0.00111
O6 0.00435 -0.00188 0.00333
O7 -0.00228 -0.00054 -0.00076
O8 0.00748 -0.00360 -0.00006
O9 0.00825 0.00208 0.00116
O10 0.00164 0.00026 -0.00018
O11 -0.00020 0.00042 -0.00044
O12 -0.00018 -0.00046 -0.00044
O13 0.00011 -0.00001 0.00074
O14 0.00041 -0.00027 0.00009
O15 0.00039 0.00025 0.00010
O16 0.00186 0.00015 0.00510
O17 0.00541 -0.00128 -0.00176
O18 0.00805 0.00165 -0.00384
O19 0.00563 -0.00167 -0.00589
O20 -0.00415 0.00216 -0.00084
O21 -0.00361 -0.00221 -0.00081
O22 -0.00067 -0.00018 -0.00258
O23 -0.00016 0.00026 -0.00027
O24 -0.00020 -0.00029 -0.00026
O25 0.00015 0.00000 0.00128
O26 0.00104 -0.00109 -0.00001
O27 0.00102 0.00110 -0.00001
O28 -0.00020 -0.00007 0.00459
O29 -0.00326 0.00140 0.00081
O30 -0.00327 -0.00162 0.00084
O31 0.01073 -0.00052 0.00325
O32 0.00672 -0.00415 -0.00043
O33 0.00613 0.00221 -0.00105
O34 -0.00043 -0.00014 -0.00004
O35 0.00168 -0.00133 -0.00005
O36 0.00169 0.00137 -0.00005
K1 -0.00012 0.00000 -0.00008
K2 0.00041 -0.00003 -0.00047
K3 0.00367 -0.00092 -0.00017
K4 0.00047 -0.00007 0.00075
K5 -0.00007 0.00000 -0.00003
K6 0.00044 -0.00003 0.00067
K7 0.00366 -0.00099 -0.00033
K8 0.00022 -0.00005 -0.00006
K9 -0.00002 0.00000 0.00005
K10 -0.00163 0.00021 0.00042
K11 -0.08277 0.02490 -0.01098
K12 -0.00112 0.00022 0.00020
V1 0.02155 0.00336 0.02057
V2 -0.01481 -0.00973 -0.00108
V3 0.01091 0.00061 -0.01398
Nb1 -0.00292 0.00002 -0.00306
Nb2 -0.00075 0.00007 0.00224
Nb3 0.01516 0.00230 -0.01310
Sb1 -0.00192 0.00002 0.00076
Sb2 -0.00159 -0.00001 0.00062
Sb3 0.01636 0.00195 0.01769
Ta1 -0.02302 -0.01137 0.00446
Ta2 -0.00039 -0.00002 -0.00290
Ta3 -0.00093 -0.00003 -0.00025

K11 moved by 0.00000 0.00000 -0.01500
O1 0.00013 0.00000 0.00354
O2 0.00047 0.00002 0.00162
O3 0.00049 -0.00004 0.00161
O4 0.00131 0.00000 0.00354
O5 0.00056 -0.00556 -0.00498
O6 0.00057 0.00556 -0.00498
O7 0.00071 0.00000 -0.01709
O8 0.00046 -0.00433 -0.00675
O9 0.00044 0.00436 -0.00675
O10 -0.00016 0.00000 0.00326
O11 -0.00014 0.00051 0.00109
O12 -0.00013 -0.00055 0.00110
O13 0.00022 0.00000 0.00537
O14 -0.00045 0.00015 0.00111
O15 -0.00046 -0.00016 0.00111
O16 0.00033 0.00000 0.00717
O17 0.00536 0.00070 -0.00683
O18 0.00536 -0.00069 -0.00683
O19 0.00071 0.00000 -0.02452
O20 -0.00003 0.00011 -0.00207
O21 -0.00001 -0.00013 -0.00207
O22 0.00114 0.00000 0.00283
O23 0.00035 -0.00009 0.00080
O24 0.00035 0.00009 0.00080
O25 0.00026 0.00000 0.00462
O26 0.00203 -0.00182 0.00133
O27 0.00201 0.00184 0.00132
O28 -0.00131 -0.00001 0.00278
O29 0.00100 -0.00183 -0.00076
O30 0.00101 0.00184 -0.00075
O31 0.00132 0.00000 -0.01039
O32 -0.00078 0.00098 -0.00454
O33 -0.00077 -0.00099 -0.00455
O34 -0.00064 0.00000 -0.00023
O35 0.00124 -0.00119 0.00127
O36 0.00123 0.00121 0.00127
K1 -0.00025 0.00000 -0.00101
K2 0.00033 0.00000 -0.00047
K3 -0.00020 0.00000 0.00244
K4 -0.00058 0.00000 -0.00058
K5 0.00002 0.00000 -0.00104
K6 -0.00069 0.00000 -0.00041
K7 -0.00014 0.00000 0.00239
K8 0.00037 0.00000 -0.00044
K9 0.00001 0.00000 -0.00083
K10 0.00004 0.00000 -0.00524
K11 0.01089 0.00000 0.08845
K12 0.00001 0.00000 -0.00441
V1 -0.02408 -0.00001 -0.00193
V2 -0.00572 -0.00001 0.00084
V3 0.00651 -0.00001 0.00301
Nb1 -0.00107 0.00004 -0.00869
Nb2 -0.00168 0.00004 -0.00504
Nb3 0.01619 0.00004 0.00758
Sb1 -0.00284 0.00000 -0.00686
Sb2 -0.00112 0.00000 -0.00530
Sb3 -0.01972 0.00000 0.00130
Ta1 0.00095 -0.00003 0.00273
Ta2 -0.00048 -0.00004 -0.00597
Ta3 -0.00091 -0.00004 -0.00397

K11 moved by 0.00000 0.00000 0.01500
O1 0.00027 0.00000 -0.00487
O2 -0.00015 0.00004 -0.00132
O3 -0.00014 -0.00006 -0.00133
O4 -0.00109 0.00000 -0.00264
O5 0.00069 0.00331 0.00551
O6 0.00071 -0.00330 0.00552
O7 -0.00097 0.00000 0.01357
O8 0.00342 0.00000 0.00517
O9 0.00341 0.00003 0.00517
O10 0.00039 0.00000 -0.00249
O11 -0.00037 0.00037 -0.00190
O12 -0.00036 -0.00041 -0.00190
O13 0.00031 0.00000 -0.00453
O14 0.00108 -0.00064 -0.00147
O15 0.00107 0.00064 -0.00147
O16 0.00024 0.00000 -0.00293
O17 -0.00405 -0.00354 0.00728
O18 -0.00404 0.00355 0.00729
O19 -0.00057 0.00000 0.01953
O20 0.00073 -0.00079 0.00069
O21 0.00075 0.00077 0.00069
O22 -0.00083 0.00000 -0.00564
O23 0.00026 -0.00003 -0.00153
O24 0.00026 0.00003 -0.00153
O25 0.00010 0.00000 -0.00271
O26 0.00165 -0.00155 -0.00106
O27 0.00163 0.00157 -0.00107
O28 0.00119 -0.00001 0.00095
O29 -0.00034 -0.00053 0.00121
O30 -0.00033 0.00053 0.00122
O31 -0.00126 0.00000 0.01053
O32 0.00336 -0.00360 0.00349
O33 0.00336 0.00360 0.00349
O34 0.00090 0.00000 -0.00547
O35 0.00153 -0.00107 -0.00163
O36 0.00152 0.00110 -0.00162
K1 -0.00003 0.00000 0.00086
K2 -0.00053 0.00000 0.00077
K3 -0.00006 0.00000 -0.00325
K4 0.00059 0.00000 0.00124
K5 0.00000 0.00000 0.00103
K6 0.00055 0.00000 0.00085
K7 -0.00004 0.00000 -0.00322
K8 -0.00049 0.00000 0.00122
K9 -0.00018 0.00000 0.00098
K10 -0.00042 0.00000 0.00596
K11 -0.01140 0.00000 -0.08916
K12 -0.00029 0.00000 0.00481
V1 0.02272 -0.00001 0.00060
V2 0.00288 -0.00001 -0.00143
V3 -0.00686 -0.00001 -0.00508
Nb1 -0.00235 0.00004 0.00618
Nb2 -0.00099 0.00004 0.00825
Nb3 -0.02111 0.00004 0.00021
Sb1 -0.00108 0.00000 0.00332
Sb2 -0.00115 0.00000 0.00640
Sb3 0.01549 0.00000 0.00308
Ta1 -0.00583 -0.00003 0.00319
Ta2 -0.00227 -0.00004 0.00402
Ta3 -0.00144 -0.00004 0.00694

K12 moved by -0.01424 0.00472 0.00000
O1 -0.00161 -0.00025 -0.00041
O2 -0.00018 0.00029 0.00009
O3 -0.00018 -0.00032 0.00008
O4 0.00029 0.00000 0.00101
O5 0.00026 -0.00100 0.00027
O6 0.00026 0.00099 0.00028
O7 0.00047 0.00014 0.00118
O8 -0.00312 0.00013 -0.00074
O9 -0.00350 0.00108 -0.00012
O10 -0.00574 0.00237 0.00045
O11 -0.00427 0.00171 -0.00007
O12 -0.00392 0.00055 -0.00096
O13 0.00114 0.00017 0.00371
O14 -0.00002 -0.00002 0.00002
O15 -0.00005 0.00000 0.00002
O16 0.00013 -0.00001 0.00230
O17 0.00066 -0.00120 0.00007
O18 0.00066 0.00121 0.00008
O19 -0.00141 -0.00026 -0.00271
O20 0.00493 -0.00296 -0.00088
O21 0.00446 0.00300 -0.00087
O22 -0.00176 0.00074 -0.00044
O23 0.00632 -0.00384 -0.00026
O24 0.00601 0.00407 -0.00027
O25 0.00113 0.00016 -0.00145
O26 0.00241 -0.00208 0.00020
O27 0.00243 0.00212 0.00020
O28 -0.00008 0.00000 0.00225
O29 0.00069 -0.00144 0.00028
O30 0.00072 0.00147 0.00029
O31 0.00071 0.00016 -0.00117
O32 -0.00420 0.00133 -0.00027
O33 -0.00350 0.00061 -0.00068
O34 -0.00030 0.00070 -0.00244
O35 -0.00245 0.00000 -0.00037
O36 -0.00212 0.00201 0.00032
K1 -0.00059 0.00007 0.00039
K2 -0.00013 0.00000 0.00012
K3 -0.00056 0.00007 0.00000
K4 -0.00401 0.00103 0.00055
K5 0.00118 -0.00020 -0.00006
K6 -0.00014 0.00000 0.00016
K7 -0.00039 0.00007 -0.00088
K8 -0.00394 0.00098 0.00047
K9 -0.00047 0.00006 -0.00051
K10 -0.00009 0.00000 0.00024
K11 0.00076 -0.00022 -0.00018
K12 0.07184 -0.02471 0.00048
V1 -0.00084 0.00001 -0.00237
V2 -0.00108 -0.00001 -0.00031
V3 -0.00050 -0.00001 -0.00049
Nb1 -0.00073 0.00006 -0.00159
Nb2 -0.02305 -0.00251 -0.01776
Nb3 -0.02073 -0.00232 -0.01405
Sb1 -0.00226 0.00000 -0.00098
Sb2 0.01548 0.00930 0.00050
Sb3 -0.01849 -0.00181 0.01752
Ta1 0.01815 0.01102 0.00352
Ta2 -0.00171 -0.00004 -0.00309
Ta3 -0.02293 -0.00247 0.01930

K12 moved by 0.01424 -0.00472 0.00000
O1 0.00201 0.00026 -0.00091
O2 0.00052 -0.00023 0.00021
O3 0.00054 0.00022 0.00021
O4 -0.00007 0.00000 -0.00013
O5 0.00074 -0.00142 -0.00002
O6 0.00078 0.00145 -0.00002
O7 -0.00070 -0.00015 -0.00471
O8 0.00717 -0.00421 -0.00045
O9 0.00739 0.00318 -0.00089
O10 0.00596 -0.00238 0.00037
O11 0.00367 -0.00083 -0.00079
O12 0.00321 -0.00139 -0.00006
O13 -0.00062 -0.00016 -0.00287
O14 0.00064 -0.00047 -0.00038
O15 0.00066 0.00049 -0.00039
O16 0.00044 0.00001 0.00191
O17 0.00091 -0.00131 0.00004
O18 0.00091 0.00132 0.00004
O19 0.00158 0.00026 -0.00225
O20 -0.00422 0.00226 -0.00051
O21 -0.00372 -0.00235 -0.00052
O22 0.00136 -0.00074 -0.00240
O23 -0.00571 0.00372 -0.00046
O24 -0.00540 -0.00395 -0.00044
O25 -0.00076 -0.00016 0.00337
O26 0.00126 -0.00129 0.00006
O27 0.00121 0.00129 0.00006
O28 -0.00006 -0.00001 0.00145
O29 -0.00002 -0.00092 0.00017
O30 -0.00003 0.00091 0.00017
O31 -0.00073 -0.00016 0.00130
O32 0.00670 -0.00414 -0.00048
O33 0.00613 0.00206 0.00008
O34 0.00121 -0.00071 -0.00326
O35 0.00530 -0.00227 -0.00004
O36 0.00509 0.00018 -0.00091
K1 0.00031 -0.00007 -0.00053
K2 -0.00007 0.00000 0.00019
K3 0.00027 -0.00006 -0.00081
K4 0.00400 -0.00099 0.00011
K5 -0.00116 0.00019 0.00007
K6 -0.00001 0.00000 0.00027
K7 0.00023 -0.00006 0.00005
K8 0.00384 -0.00103 0.00032
K9 0.00030 -0.00006 0.00067
K10 -0.00029 0.00000 0.00036
K11 -0.00119 0.00022 -0.00046
K12 -0.07213 0.02471 0.00008
V1 -0.00083 -0.00002 0.00102
V2 -0.00171 0.00000 -0.00024
V3 0.00019 0.00000 -0.00150
Nb1 -0.00269 0.00001 -0.00092
Nb2 0.02020 0.00253 0.02065
Nb3 0.01581 0.00246 0.02213
Sb1 -0.00167 0.00001 -0.00256
Sb2 -0.01773 -0.00929 0.00072
Sb3 0.01428 0.00177 -0.01291
Ta1 -0.02303 -0.01108 0.00220
Ta2 -0.00103 -0.00003 0.00115
Ta3 0.02076 0.00245 -0.01666

K12 moved by 0.00000 0.00000 -0.01500
O1 0.00022 0.00000 0.00598
O2 -0.00012 0.00011 0.00180
O3 -0.00011 -0.00013 0.00179
O4 0.00046 0.00000 0.00443
O5 0.00071 -0.00127 0.00117
O6 0.00072 0.00128 0.00118
O7 0.00034 0.00000 0.00139
O8 0.00183 -0.00064 -0.00473
O9 0.00181 0.00067 -0.00473
O10 0.00042 0.00000 -0.01722
O11 0.00014 -0.00152 -0.00492
O12 0.00015 0.00148 -0.00491
O13 0.00116 0.00000 0.00428
O14 0.00063 -0.00037 0.00142
O15 0.00062 0.00037 0.00142
O16 0.00059 0.00000 0.00828
O17 0.00072 -0.00138 0.00126
O18 0.00072 0.00139 0.00126
O19 -0.00022 0.00000 0.00236
O20 0.00114 -0.00112 -0.00210
O21 0.00116 0.00110 -0.00210
O22 0.00049 0.00000 -0.01405
O23 0.00039 -0.00015 -0.00163
O24 0.00039 0.00015 -0.00163
O25 -0.00071 0.00000 0.00337
O26 0.00188 -0.00173 0.00160
O27 0.00187 0.00176 0.00160
O28 0.00029 -0.00001 0.00709
O29 0.00036 -0.00123 0.00117
O30 0.00038 0.00124 0.00117
O31 -0.00129 0.00000 0.00444
O32 0.00313 -0.00372 -0.00400
O33 0.00313 0.00371 -0.00401
O34 0.00009 0.00000 -0.01772
O35 0.00119 0.00055 -0.00482
O36 0.00119 -0.00053 -0.00481
K1 0.00032 0.00000 -0.00112
K2 -0.00014 0.00000 -0.00078
K3 0.00035 0.00000 -0.00126
K4 0.00016 0.00000 0.00361
K5 -0.00005 0.00000 -0.00469
K6 -0.00003 0.00000 -0.00072
K7 -0.00052 0.00000 -0.00130
K8 -0.00026 0.00000 0.00362
K9 -0.00048 0.00000 -0.00095
K10 -0.00016 0.00000 -0.00073
K11 -0.00016 0.00000 -0.00488
K12 0.00006 0.00000 0.08058
V1 -0.00119 -0.00001 -0.00582
V2 -0.00140 -0.00001 -0.00757
V3 -0.00008 -0.00001 -0.00687
Nb1 -0.00168 0.00004 -0.01046
Nb2 -0.02091 0.00004 0.00190
Nb3 -0.02269 0.00004 0.00549
Sb1 -0.00154 0.00000 -0.00719
Sb2 -0.00141 0.00000 -0.00288
Sb3 0.01360 0.00000 0.00275
Ta1 -0.00402 -0.00003 -0.00117
Ta2 -0.00185 -0.00004 -0.00827
Ta3 0.01826 -0.00004 0.00359

K12 moved by 0.00000 0.00000 0.01500
O1 0.00018 0.00000 -0.00730
O2 0.00045 -0.00005 -0.00150
O3 0.00046 0.00003 -0.00150
O4 -0.00024 0.00000 -0.00355
O5 0.00028 -0.00115 -0.00092
O6 0.00030 0.00115 -0.00092
O7 -0.00058 0.00000 -0.00488
O8 0.00211 -0.00364 0.00380
O9 0.00209 0.00366 0.00380
O10 -0.00020 0.00000 0.01804
O11 -0.00087 0.00221 0.00380
O12 -0.00085 -0.00225 0.00380
O13 -0.00063 0.00000 -0.00348
O14 0.00000 -0.00012 -0.00178
O15 0.00000 0.00012 -0.00178
O16 -0.00003 0.00000 -0.00407
O17 0.00085 -0.00113 -0.00115
O18 0.00086 0.00114 -0.00114
O19 0.00039 0.00000 -0.00732
O20 -0.00045 0.00043 0.00074
O21 -0.00043 -0.00045 0.00074
O22 -0.00017 0.00000 0.01121
O23 0.00022 0.00003 0.00089
O24 0.00022 -0.00003 0.00089
O25 0.00107 0.00000 -0.00148
O26 0.00179 -0.00163 -0.00135
O27 0.00178 0.00166 -0.00135
O28 -0.00042 -0.00001 -0.00339
O29 0.00030 -0.00114 -0.00072
O30 0.00032 0.00114 -0.00071
O31 0.00129 0.00000 -0.00431
O32 -0.00052 0.00112 0.00351
O33 -0.00052 -0.00112 0.00350
O34 0.00014 0.00000 0.01203
O35 0.00179 -0.00263 0.00415
O36 0.00178 0.00266 0.00415
K1 -0.00059 0.00000 0.00097
K2 -0.00006 0.00000 0.00109
K3 -0.00065 0.00000 0.00045
K4 -0.00012 0.00000 -0.00295
K5 0.00007 0.00000 0.00460
K6 -0.00012 0.00000 0.00116
K7 0.00036 0.00000 0.00047
K8 0.00011 0.00000 -0.00284
K9 0.00031 0.00000 0.00110
K10 -0.00022 0.00000 0.00133
K11 -0.00027 0.00000 0.00434
K12 -0.00037 0.00000 -0.08009
V1 -0.00047 -0.00001 0.00445
V2 -0.00139 -0.00001 0.00703
V3 -0.00024 -0.00001 0.00488
Nb1 -0.00174 0.00004 0.00794
Nb2 0.01807 0.00004 0.00137
Nb3 0.01779 0.00004 0.00223
Sb1 -0.00238 0.00000 0.00366
Sb2 -0.00086 0.00000 0.00406
Sb3 -0.01781 0.00000 0.00154
Ta1 -0.00086 -0.00003 0.00696
Ta2 -0.00090 -0.00004 0.00634
Ta3 -0.02043 -0.00004 -0.00059

V1 moved by -0.01424 0.00472 0.00000
O1 0.00036 -0.00002 -0.00323
O2 -0.00623 0.00494 0.00028
O3 -0.00510 -0.00414 0.00014
O4 -0.03958 0.01154 -0.03975
O5 -0.26310 0.25236 -0.00104
O6 -0.15329 -0.09099 -0.00103
O7 -0.04627 0.01347 0.03131
O8 0.00743 -0.00461 0.00033
O9 0.00703 0.00447 -0.00001
O10 -0.00004 0.00000 0.00292
O11 0.00048 -0.00014 -0.00039
O12 0.00049 0.00010 -0.00038
O13 0.00105 -0.00001 0.00354
O14 0.00685 -0.00389 -0.00108
O15 0.00625 0.00354 -0.00076
O16 0.00924 -0.00384 -0.01866
O17 0.01858 -0.01456 -0.00016
O18 0.02067 0.00540 -0.00008
O19 0.00904 -0.00387 0.01671
O20 -0.00165 0.00065 -0.00273
O21 -0.00094 -0.00020 -0.00299
O22 0.00094 -0.00002 -0.00177
O23 0.00013 0.00010 -0.00030
O24 0.00015 -0.00008 -0.00032
O25 -0.00071 0.00001 0.00121
O26 0.00026 -0.00104 0.00162
O27 0.00129 0.00172 0.00218
O28 0.00857 -0.00076 0.02583
O29 0.03041 -0.04525 0.00036
O30 -0.00865 0.01133 0.00034
O31 0.00933 -0.00092 -0.02101
O32 -0.00507 0.00322 -0.00022
O33 -0.00456 -0.00284 0.00015
O34 -0.00160 0.00030 -0.00383
O35 0.00079 -0.00067 -0.00023
O36 0.00077 0.00068 -0.00023
K1 0.00027 0.00000 -0.00014
K2 -0.01123 -0.00062 -0.00630
K3 -0.01068 -0.00061 0.00616
K4 -0.00038 -0.00001 0.00058
K5 -0.00008 0.00001 0.00035
K6 0.01355 0.01016 0.00405
K7 0.01312 0.00962 -0.00444
K8 0.00026 0.00000 0.00050
K9 -0.00041 0.00000 -0.00017
K10 -0.02260 -0.00337 0.02266
K11 -0.02256 -0.00338 -0.02268
K12 -0.00014 0.00001 -0.00010
V1 0.56851 -0.20572 0.00698
V2 -0.05863 0.02959 0.00107
V3 -0.05586 0.02786 -0.00175
Nb1 -0.00403 0.00019 0.01926
Nb2 -0.00205 0.00003 0.00076
Nb3 0.00836 -0.00058 0.01930
Sb1 0.00170 0.00074 -0.01506
Sb2 -0.00126 -0.00001 0.00074
Sb3 -0.00740 0.00016 0.01382
Ta1 -0.00271 -0.00009 -0.01671
Ta2 -0.00877 0.00005 -0.01721
Ta3 -0.00031 -0.00001 0.00158

V1 moved by 0.01424 -0.00472 0.00000
O1 0.00001 0.00003 0.00194
O2 0.00640 -0.00477 0.00010
O3 0.00537 0.00397 0.00018
O4 0.03913 -0.01116 0.04043
O5 0.24663 -0.23000 0.00108
O6 0.15213 0.08922 0.00124
O7 0.04522 -0.01294 -0.03450
O8 -0.00339 0.00061 -0.00150
O9 -0.00302 -0.00042 -0.00117
O10 0.00024 0.00000 -0.00214
O11 -0.00101 0.00103 -0.00042
O12 -0.00099 -0.00106 -0.00043
O13 -0.00053 0.00002 -0.00280
O14 -0.00634 0.00351 0.00066
O15 -0.00573 -0.00314 0.00036
O16 -0.00877 0.00377 0.02299
O17 -0.01742 0.01229 0.00026
O18 -0.01942 -0.00328 0.00020
O19 -0.00897 0.00380 -0.02186
O20 0.00246 -0.00140 0.00143
O21 0.00182 0.00094 0.00163
O22 -0.00064 0.00001 -0.00103
O23 0.00050 -0.00023 -0.00044
O24 0.00048 0.00022 -0.00042
O25 0.00108 -0.00001 0.00068
O26 0.00350 -0.00236 -0.00144
O27 0.00252 0.00180 -0.00191
O28 -0.00881 0.00079 -0.02261
O29 -0.02957 0.04319 0.00006
O30 0.00933 -0.00880 0.00012
O31 -0.00945 0.00096 0.02154
O32 0.00739 -0.00596 -0.00058
O33 0.00690 0.00556 -0.00097
O34 0.00187 -0.00029 -0.00202
O35 0.00198 -0.00159 -0.00014
O36 0.00198 0.00163 -0.00014
K1 -0.00056 0.00001 -0.00001
K2 0.01121 0.00065 0.00678
K3 0.01054 0.00065 -0.00715
K4 0.00038 0.00000 0.00007
K5 0.00011 -0.00001 -0.00036
K6 -0.01381 -0.01012 -0.00362
K7 -0.01338 -0.00959 0.00361
K8 -0.00039 0.00000 0.00028
K9 0.00024 0.00000 0.00033
K10 0.02201 0.00327 -0.02174
K11 0.02193 0.00328 0.02174
K12 -0.00013 -0.00001 0.00058
V1 -0.54983 0.18405 -0.00829
V2 0.05672 -0.02900 -0.00162
V3 0.05698 -0.02872 -0.00019
Nb1 0.00089 -0.00016 -0.02186
Nb2 -0.00062 0.00005 0.00249
Nb3 -0.01361 0.00071 -0.01121
Sb1 -0.00585 -0.00060 0.01139
Sb2 -0.00099 0.00002 0.00036
Sb3 0.00328 -0.00018 -0.00982
Ta1 -0.00194 0.00003 0.02265
Ta2 0.00603 -0.00019 0.01571
Ta3 -0.00207 -0.00006 0.00145

V1 moved by 0.00000 0.00000 -0.01500
O1 -0.00200 0.00000 0.02120
O2 -0.01830 0.01629 0.01632
O3 -0.01829 -0.01631 0.01631
O4 -0.01464 0.00000 -0.08848
O5 -0.00259 0.00245 -0.05797
O6 -0.00257 -0.00244 -0.05797
O7 0.01834 0.00000 -0.06971
O8 0.00450 -0.00463 -0.00094
O9 0.00448 0.00466 -0.00094
O10 0.00349 0.00000 0.01715
O11 -0.00054 0.00071 0.00771
O12 -0.00052 -0.00075 0.00771
O13 0.00208 0.00000 0.02989
O14 -0.00078 0.00070 0.00250
O15 -0.00078 -0.00070 0.00250
O16 -0.00564 0.00000 -0.02179
O17 0.00079 -0.00143 -0.00915
O18 0.00079 0.00144 -0.00915
O19 0.00513 0.00000 -0.03448
O20 -0.01925 0.01638 0.01077
O21 -0.01923 -0.01640 0.01077
O22 -0.00335 0.00000 0.02285
O23 -0.00144 0.00142 0.00809
O24 -0.00144 -0.00142 0.00809
O25 0.00004 0.00000 0.03074
O26 0.02006 -0.01780 0.01637
O27 0.02005 0.01783 0.01637
O28 -0.00049 -0.00001 -0.02135
O29 0.00188 -0.00274 -0.02450
O30 0.00189 0.00275 -0.02449
O31 0.00105 0.00000 -0.03006
O32 0.02320 -0.02081 0.01092
O33 0.02320 0.02081 0.01091
O34 0.00023 0.00000 0.04542
O35 0.00292 -0.00241 0.00880
O36 0.00291 0.00244 0.00880
K1 -0.00057 0.00000 -0.00751
K2 -0.01386 0.00000 0.00410
K3 0.01298 0.00000 0.00547
K4 0.00158 0.00000 -0.00489
K5 0.00075 0.00000 -0.00611
K6 -0.00064 0.00000 -0.00041
K7 -0.00010 0.00000 0.00248
K8 0.00027 0.00000 -0.00623
K9 -0.00043 0.00000 -0.00596
K10 0.02312 0.00000 -0.00313
K11 -0.02250 0.00000 -0.00153
K12 -0.00193 0.00000 -0.00490
V1 0.00191 -0.00001 0.45698
V2 0.00102 -0.00001 0.04624
V3 -0.00304 -0.00001 0.04468
Nb1 0.02424 0.00004 -0.00784
Nb2 0.00152 0.00004 -0.03833
Nb3 -0.00578 0.00004 -0.15524
Sb1 -0.00168 0.00000 -0.12378
Sb2 -0.00267 0.00000 -0.02956
Sb3 0.01938 0.00000 0.00557
Ta1 -0.03339 -0.00003 0.00966
Ta2 -0.02437 -0.00004 -0.00953
Ta3 -0.00095 -0.00004 -0.04948

V1 moved by 0.00000 0.00000 0.01500
O1 0.00241 0.00000 -0.02243
O2 0.01869 -0.01628 -0.01606
O3 0.01870 0.01626 -0.01607
O4 0.01840 0.00000 0.10669
O5 0.00614 -0.00708 0.05834
O6 0.00616 0.00709 0.05834
O7 -0.01552 0.00000 0.05016
O8 -0.00044 0.00060 -0.00032
O9 -0.00046 -0.00057 -0.00032
O10 -0.00325 0.00000 -0.01642
O11 0.00001 0.00017 -0.00851
O12 0.00003 -0.00021 -0.00851
O13 -0.00158 0.00000 -0.02902
O14 0.00132 -0.00115 -0.00282
O15 0.00132 0.00114 -0.00282
O16 0.00604 0.00000 0.02638
O17 0.00058 -0.00093 0.00924
O18 0.00058 0.00094 0.00925
O19 -0.00512 0.00000 0.02906
O20 0.01992 -0.01705 -0.01201
O21 0.01994 0.01703 -0.01200
O22 0.00362 0.00000 -0.02562
O23 0.00204 -0.00153 -0.00881
O24 0.00204 0.00153 -0.00881
O25 0.00033 0.00000 -0.02886
O26 -0.01636 0.01439 -0.01613
O27 -0.01637 -0.01437 -0.01613
O28 0.00028 -0.00001 0.02501
O29 -0.00192 0.00122 0.02498
O30 -0.00191 -0.00121 0.02499
O31 -0.00113 0.00000 0.03015
O32 -0.02068 0.01795 -0.01160
O33 -0.02068 -0.01796 -0.01161
O34 0.00008 0.00000 -0.05113
O35 -0.00013 0.00014 -0.00915
O36 -0.00014 -0.00012 -0.00915
K1 0.00028 0.00000 0.00737
K2 0.01383 0.00000 -0.00379
K3 -0.01307 0.00000 -0.00625
K4 -0.00155 0.00000 0.00554
K5 -0.00074 0.00000 0.00610
K6 0.00039 0.00000 0.00075
K7 -0.00018 0.00000 -0.00318
K8 -0.00040 0.00000 0.00700
K9 0.00027 0.00000 0.00611
K10 -0.02372 0.00000 0.00365
K11 0.02180 0.00000 0.00100
K12 0.00165 0.00000 0.00538
V1 -0.01413 -0.00001 -0.46000
V2 -0.00293 -0.00001 -0.04673
V3 0.00316 -0.00001 -0.04657
Nb1 -0.02776 0.00004 0.00491
Nb2 -0.00415 0.00004 0.04148
Nb3 0.00053 0.00004 0.16132
Sb1 -0.00221 0.00000 0.12169
Sb2 0.00039 0.00000 0.03064
Sb3 -0.02323 0.00000 -0.00127
Ta1 0.02843 -0.00003 -0.00341
Ta2 0.02184 -0.00004 0.00756
Ta3 -0.00141 -0.00004 0.05241

V2 moved by -0.01424 0.00472 0.00000
O1 -0.00121 0.00022 -0.00082
O2 -0.00204 0.00121 0.00184
O3 -0.00134 -0.00075 0.00210
O4 0.00952 -0.00100 0.02123
O5 0.03014 -0.04571 -0.00001
O6 -0.00975 0.01067 -0.00014
O7 0.00820 -0.00077 -0.02597
O8 -0.00331 0.00188 0.00015
O9 -0.00296 -0.00158 0.00044
O10 -0.00119 0.00020 -0.00024
O11 -0.00062 0.00072 -0.00060
O12 -0.00055 -0.00072 -0.00058
O13 0.00017 0.00000 -0.00306
O14 -0.00556 0.00405 -0.00067
O15 -0.00506 -0.00365 -0.00102
O16 -0.04558 0.01318 -0.03188
O17 -0.27136 0.26182 0.00056
O18 -0.15703 -0.09520 0.00049
O19 -0.04639 0.01338 0.03337
O20 0.00652 -0.00363 0.00079
O21 0.00596 0.00331 0.00055
O22 0.00020 0.00002 -0.00170
O23 0.00071 -0.00035 -0.00061
O24 0.00073 0.00038 -0.00061
O25 0.00086 0.00000 0.00071
O26 0.00713 -0.00420 -0.00093
O27 0.00675 0.00406 -0.00062
O28 0.00884 -0.00377 -0.01674
O29 0.01822 -0.01446 -0.00033
O30 0.02017 0.00567 -0.00016
O31 0.00822 -0.00357 0.01484
O32 -0.00058 -0.00056 -0.00188
O33 0.00014 0.00105 -0.00217
O34 0.00074 0.00001 -0.00586
O35 0.00116 -0.00091 -0.00035
O36 0.00122 0.00099 -0.00035
K1 -0.00048 0.00000 -0.00018
K2 -0.02259 -0.00332 0.02233
K3 -0.02232 -0.00329 -0.02249
K4 -0.00012 0.00001 -0.00003
K5 0.00034 0.00000 0.00007
K6 -0.01062 -0.00064 -0.00637
K7 -0.01067 -0.00062 0.00598
K8 -0.00027 0.00000 0.00061
K9 -0.00013 0.00001 0.00060
K10 0.01291 0.00967 0.00440
K11 0.01316 0.00978 -0.00439
K12 0.00017 0.00000 0.00023
V1 -0.05778 0.02885 0.00116
V2 0.58289 -0.20957 -0.00409
V3 -0.05523 0.02800 0.00046
Nb1 0.00859 -0.00054 -0.01383
Nb2 -0.00145 0.00000 0.00315
Nb3 -0.00876 0.00009 0.01928
Sb1 -0.00699 0.00016 -0.01284
Sb2 -0.00113 0.00012 0.00092
Sb3 -0.00381 -0.00005 -0.01286
Ta1 0.00680 -0.00045 0.01608
Ta2 -0.00213 -0.00005 0.01901
Ta3 -0.00142 -0.00010 0.00295

V2 moved by 0.01424 -0.00472 0.00000
O1 0.00161 -0.00021 -0.00033
O2 0.00249 -0.00122 -0.00162
O3 0.00185 0.00075 -0.00184
O4 -0.00941 0.00104 -0.02075
O5 -0.02891 0.04356 0.00029
O6 0.01074 -0.00806 0.00041
O7 -0.00853 0.00080 0.02296
O8 0.00735 -0.00591 -0.00139
O9 0.00696 0.00566 -0.00169
O10 0.00143 -0.00020 0.00086
O11 0.00006 0.00019 -0.00021
O12 0.00002 -0.00026 -0.00022
O13 0.00033 0.00000 0.00389
O14 0.00608 -0.00448 0.00030
O15 0.00558 0.00407 0.00067
O16 0.04535 -0.01265 0.03594
O17 0.25507 -0.23904 -0.00033
O18 0.15633 0.09344 -0.00034
O19 0.04579 -0.01286 -0.03821
O20 -0.00588 0.00300 -0.00210
O21 -0.00528 -0.00270 -0.00188
O22 0.00007 -0.00003 -0.00107
O23 -0.00011 0.00024 -0.00012
O24 -0.00013 -0.00026 -0.00012
O25 -0.00049 0.00001 0.00118
O26 -0.00353 0.00090 0.00112
O27 -0.00318 -0.00072 0.00082
O28 -0.00906 0.00367 0.02057
O29 -0.01794 0.01232 0.00078
O30 -0.01979 -0.00369 0.00063
O31 -0.00831 0.00348 -0.01484
O32 0.00312 -0.00229 0.00116
O33 0.00245 0.00184 0.00137
O34 -0.00047 0.00000 0.00028
O35 0.00166 -0.00139 -0.00001
O36 0.00158 0.00135 0.00000
K1 0.00019 0.00001 0.00004
K2 0.02219 0.00323 -0.02170
K3 0.02183 0.00320 0.02138
K4 0.00015 -0.00001 0.00068
K5 -0.00032 -0.00001 -0.00008
K6 0.01063 0.00068 0.00699
K7 0.01067 0.00066 -0.00699
K8 0.00013 0.00000 0.00016
K9 -0.00002 -0.00001 -0.00044
K10 -0.01339 -0.00964 -0.00381
K11 -0.01370 -0.00976 0.00378
K12 -0.00046 0.00000 0.00024
V1 0.05759 -0.02974 -0.00258
V2 -0.56490 0.18750 0.00343
V3 0.05575 -0.02738 -0.00244
Nb1 -0.01217 0.00067 0.01096
Nb2 -0.00115 0.00008 0.00004
Nb3 0.00358 -0.00006 -0.01197
Sb1 0.00299 -0.00018 0.00964
Sb2 -0.00115 -0.00010 0.00017
Sb3 -0.00011 0.00007 0.01719
Ta1 -0.01186 0.00045 -0.00985
Ta2 -0.00040 -0.00002 -0.02099
Ta3 -0.00097 0.00002 -0.00004

V2 moved by 0.00000 0.00000 -0.01500
O1 -0.00004 0.00000 0.03990
O2 0.02014 -0.01705 0.01151
O3 0.02016 0.01704 0.01150
O4 -0.00074 0.00000 -0.02840
O5 -0.00067 0.00012 -0.02365
O6 -0.00065 -0.00011 -0.02365
O7 -0.00025 0.00000 -0.03024
O8 0.02072 -0.01854 0.01205
O9 0.02070 0.01857 0.01205
O10 -0.00084 0.00000 0.04148
O11 -0.00040 0.00054 0.01014
O12 -0.00039 -0.00058 0.01015
O13 -0.00313 0.00000 0.02840
O14 -0.02300 0.02031 0.01137
O15 -0.02300 -0.02031 0.01137
O16 -0.01432 0.00000 -0.03605
O17 0.00405 -0.00442 -0.05347
O18 0.00405 0.00443 -0.05347
O19 0.01695 0.00000 -0.06487
O20 -0.00125 0.00164 0.00056
O21 -0.00123 -0.00166 0.00056
O22 0.00309 0.00000 0.02486
O23 -0.00007 0.00034 0.00770
O24 -0.00007 -0.00034 0.00770
O25 0.00339 0.00000 0.02636
O26 -0.00013 0.00051 0.00079
O27 -0.00014 -0.00049 0.00079
O28 -0.00630 -0.00001 -0.02716
O29 0.00003 -0.00085 -0.00862
O30 0.00005 0.00086 -0.00861
O31 0.00660 0.00000 -0.02630
O32 -0.02244 0.01924 0.01259
O33 -0.02244 -0.01925 0.01258
O34 -0.00281 0.00000 0.02569
O35 0.00177 -0.00150 0.01046
O36 0.00176 0.00152 0.01047
K1 -0.00225 0.00000 -0.00578
K2 0.02177 0.00000 -0.00161
K3 -0.02258 0.00000 -0.00233
K4 -0.00184 0.00000 -0.00554
K5 0.00015 0.00000 -0.00724
K6 -0.01299 0.00000 0.00573
K7 0.01319 0.00000 0.00398
K8 0.00166 0.00000 -0.00514
K9 0.00179 0.00000 -0.00542
K10 -0.00044 0.00000 0.00241
K11 0.00052 0.00000 0.00090
K12 -0.00017 0.00000 -0.00706
V1 0.00077 -0.00001 0.04578
V2 -0.01022 -0.00001 0.41936
V3 -0.00064 -0.00001 0.04577
Nb1 0.00275 0.00004 -0.15826
Nb2 -0.00074 0.00004 -0.03970
Nb3 0.02875 0.00004 0.00233
Sb1 -0.02435 0.00000 0.00030
Sb2 -0.00149 0.00000 -0.04599
Sb3 -0.02305 0.00000 0.00006
Ta1 0.00107 -0.00003 -0.15679
Ta2 0.03054 -0.00004 -0.00255
Ta3 -0.00130 -0.00004 -0.03980

V2 moved by 0.00000 0.00000 0.01500
O1 0.00047 0.00000 -0.04123
O2 -0.01986 0.01715 -0.01135
O3 -0.01984 -0.01717 -0.01136
O4 0.00089 0.00000 0.02933
O5 0.00103 -0.00177 0.02390
O6 0.00105 0.00178 0.02391
O7 -0.00006 0.00000 0.02672
O8 -0.01651 0.01440 -0.01321
O9 -0.01653 -0.01437 -0.01321
O10 0.00108 0.00000 -0.04068
O11 -0.00011 0.00034 -0.01096
O12 -0.00010 -0.00038 -0.01096
O13 0.00367 0.00000 -0.02750
O14 0.02375 -0.02091 -0.01183
O15 0.02374 0.02090 -0.01183
O16 0.01766 0.00000 0.05534
O17 0.00015 -0.00036 0.05352
O18 0.00015 0.00037 0.05352
O19 -0.01379 0.00000 0.04402
O20 0.00188 -0.00229 -0.00198
O21 0.00190 0.00227 -0.00198
O22 -0.00278 0.00000 -0.02767
O23 0.00068 -0.00046 -0.00844
O24 0.00068 0.00046 -0.00844
O25 -0.00307 0.00000 -0.02449
O26 0.00374 -0.00384 -0.00049
O27 0.00372 0.00386 -0.00049
O28 0.00599 -0.00001 0.03133
O29 0.00042 -0.00137 0.00908
O30 0.00043 0.00138 0.00909
O31 -0.00677 0.00000 0.02606
O32 0.02479 -0.02196 -0.01324
O33 0.02478 0.02195 -0.01325
O34 0.00305 0.00000 -0.03142
O35 0.00102 -0.00078 -0.01083
O36 0.00101 0.00081 -0.01083
K1 0.00199 0.00000 0.00564
K2 -0.02222 0.00000 0.00180
K3 0.02206 0.00000 0.00164
K4 0.00185 0.00000 0.00620
K5 -0.00014 0.00000 0.00725
K6 0.01305 0.00000 -0.00533
K7 -0.01315 0.00000 -0.00477
K8 -0.00177 0.00000 0.00592
K9 -0.00196 0.00000 0.00558
K10 -0.00007 0.00000 -0.00196
K11 -0.00110 0.00000 -0.00137
K12 -0.00011 0.00000 0.00754
V1 -0.00207 -0.00001 -0.04720
V2 -0.00225 -0.00001 -0.41907
V3 0.00125 -0.00001 -0.04783
Nb1 -0.00637 0.00004 0.15754
Nb2 -0.00193 0.00004 0.04290
Nb3 -0.03359 0.00004 0.00546
Sb1 0.02065 0.00000 -0.00384
Sb2 -0.00077 0.00000 0.04711
Sb3 0.01888 0.00000 0.00459
Ta1 -0.00603 -0.00003 0.16104
Ta2 -0.03341 -0.00004 0.00016
Ta3 -0.00103 -0.00004 0.04281

V3 moved by -0.01424 0.00472 0.00000
O1 0.00081 0.00001 0.00166
O2 0.00628 -0.00325 -0.00149
O3 0.00572 0.00294 -0.00123
O4 0.00858 -0.00371 -0.01444
O5 0.01846 -0.01450 0.00089
O6 0.02048 0.00565 0.00070
O7 0.00900 -0.00388 0.01869
O8 0.00055 -0.00143 -0.00181
O9 0.00161 0.00215 -0.00241
O10 0.00083 0.00000 -0.00176
O11 -0.00070 0.00083 -0.00036
O12 -0.00066 -0.00085 -0.00034
O13 -0.00142 0.00031 0.00102
O14 -0.00133 0.00045 0.00122
O15 -0.00057 0.00008 0.00152
O16 0.00803 -0.00065 0.02516
O17 0.03092 -0.04499 0.00001
O18 -0.00771 0.01156 0.00026
O19 0.00835 -0.00070 -0.02503
O20 -0.00601 0.00454 -0.00059
O21 -0.00488 -0.00374 -0.00047
O22 -0.00073 0.00001 -0.00114
O23 -0.00003 0.00018 -0.00020
O24 -0.00003 -0.00018 -0.00020
O25 0.00026 0.00002 0.00104
O26 -0.00360 0.00228 -0.00077
O27 -0.00327 -0.00201 -0.00103
O28 -0.04670 0.01369 -0.03320
O29 -0.27030 0.25906 0.00149
O30 -0.15731 -0.09375 0.00135
O31 -0.04021 0.01173 0.04032
O32 0.00751 -0.00486 0.00079
O33 0.00693 0.00452 0.00046
O34 0.00033 -0.00005 0.00063
O35 0.00204 -0.00164 -0.00001
O36 0.00203 0.00167 -0.00001
K1 -0.00025 0.00001 0.00036
K2 0.01318 0.00969 0.00427
K3 0.01333 0.01020 -0.00452
K4 0.00040 -0.00001 0.00025
K5 -0.00021 0.00000 -0.00013
K6 -0.02209 -0.00335 0.02248
K7 -0.02249 -0.00335 -0.02277
K8 -0.00012 0.00001 -0.00013
K9 0.00023 0.00000 0.00015
K10 -0.01048 -0.00058 -0.00587
K11 -0.01125 -0.00061 0.00595
K12 -0.00048 0.00000 0.00031
V1 -0.05683 0.02859 -0.00362
V2 -0.05620 0.02728 -0.00116
V3 0.57945 -0.20976 -0.00645
Nb1 -0.00812 0.00008 -0.01552
Nb2 -0.00040 0.00004 0.00147
Nb3 -0.00471 0.00021 -0.01716
Sb1 -0.00351 -0.00007 0.01358
Sb2 -0.00138 0.00000 0.00023
Sb3 0.00153 0.00077 0.01448
Ta1 -0.00965 0.00002 0.01751
Ta2 0.00831 -0.00059 -0.01443
Ta3 -0.00152 -0.00004 -0.00004

V3 moved by 0.01424 -0.00472 0.00000
O1 -0.00041 0.00001 -0.00305
O2 -0.00601 0.00337 0.00174
O3 -0.00542 -0.00308 0.00148
O4 -0.00844 0.00363 0.01547
O5 -0.01785 0.01230 -0.00065
O6 -0.01976 -0.00361 -0.00045
O7 -0.00933 0.00380 -0.02234
O8 0.00365 -0.00268 0.00065
O9 0.00263 0.00208 0.00116
O10 -0.00061 0.00001 0.00260
O11 0.00020 0.00003 -0.00045
O12 0.00020 -0.00008 -0.00046
O13 0.00195 -0.00031 -0.00002
O14 0.00206 -0.00100 -0.00163
O15 0.00134 0.00051 -0.00188
O16 -0.00755 0.00068 -0.02142
O17 -0.02918 0.04280 0.00011
O18 0.00925 -0.00890 -0.00015
O19 -0.00828 0.00074 0.02050
O20 0.00656 -0.00511 -0.00086
O21 0.00552 0.00431 -0.00095
O22 0.00104 -0.00002 -0.00167
O23 0.00063 -0.00029 -0.00054
O24 0.00063 0.00030 -0.00053
O25 0.00008 -0.00002 0.00085
O26 0.00720 -0.00561 0.00105
O27 0.00685 0.00539 0.00132
O28 0.04580 -0.01319 0.03666
O29 0.25324 -0.23630 -0.00087
O30 0.15577 0.09184 -0.00084
O31 0.03955 -0.01136 -0.04006
O32 -0.00520 0.00218 -0.00153
O33 -0.00460 -0.00183 -0.00122
O34 -0.00009 0.00006 -0.00637
O35 0.00072 -0.00061 -0.00036
O36 0.00071 0.00063 -0.00035
K1 -0.00001 -0.00001 -0.00050
K2 -0.01349 -0.00966 -0.00397
K3 -0.01373 -0.01016 0.00372
K4 -0.00040 0.00000 0.00042
K5 0.00022 0.00000 0.00013
K6 0.02174 0.00327 -0.02174
K7 0.02212 0.00327 0.02163
K8 0.00000 -0.00001 0.00092
K9 -0.00040 0.00000 0.00000
K10 0.01026 0.00061 0.00664
K11 0.01099 0.00064 -0.00674
K12 0.00020 0.00000 0.00016
V1 0.05599 -0.02799 0.00228
V2 0.05480 -0.02810 0.00064
V3 -0.55912 0.18785 0.00442
Nb1 0.00461 -0.00004 0.01341
Nb2 -0.00228 0.00004 0.00170
Nb3 -0.00010 -0.00018 0.02503
Sb1 -0.00028 0.00009 -0.01715
Sb2 -0.00090 0.00001 0.00089
Sb3 -0.00579 -0.00064 -0.00999
Ta1 0.00477 -0.00015 -0.01205
Ta2 -0.01124 0.00057 0.01213
Ta3 -0.00080 -0.00004 0.00305

V3 moved by 0.00000 0.00000 -0.01500
O1 0.00330 0.00000 0.01617
O2 0.00200 -0.00209 0.00010
O3 0.00201 0.00208 0.00009
O4 -0.00582 0.00000 -0.02766
O5 0.00055 -0.00127 -0.00880
O6 0.00057 0.00128 -0.00880
O7 0.00557 0.00000 -0.02721
O8 -0.01518 0.01326 0.01495
O9 -0.01520 -0.01323 0.01495
O10 -0.00199 0.00000 0.01985
O11 0.00084 -0.00043 0.00791
O12 0.00085 0.00039 0.00792
O13 0.00095 0.00000 0.04849
O14 0.02233 -0.01947 0.01205
O15 0.02233 0.01947 0.01205
O16 0.00045 0.00000 -0.02896
O17 -0.00083 0.00039 -0.02530
O18 -0.00082 -0.00038 -0.02530
O19 0.00031 0.00000 -0.02621
O20 0.01901 -0.01671 0.01553
O21 0.01904 0.01669 0.01553
O22 0.00019 0.00000 0.02790
O23 -0.00134 0.00136 0.00766
O24 -0.00134 -0.00136 0.00766
O25 -0.00295 0.00000 0.02350
O26 -0.01577 0.01387 0.01204
O27 -0.01578 -0.01385 0.01204
O28 -0.01424 -0.00001 -0.05235
O29 0.00463 -0.00542 -0.05850
O30 0.00464 0.00543 -0.05849
O31 0.01855 0.00000 -0.10805
O32 0.00087 -0.00114 0.00180
O33 0.00087 0.00113 0.00180
O34 0.00214 0.00000 0.02552
O35 0.00152 -0.00126 0.00766
O36 0.00151 0.00129 0.00766
K1 0.00116 0.00000 -0.00519
K2 -0.00061 0.00000 0.00210
K3 0.00001 0.00000 -0.00068
K4 -0.00018 0.00000 -0.00679
K5 -0.00138 0.00000 -0.00490
K6 0.02183 0.00000 -0.00135
K7 -0.02320 0.00000 -0.00357
K8 -0.00041 0.00000 -0.00534
K9 0.00017 0.00000 -0.00625
K10 -0.01297 0.00000 0.00524
K11 0.01363 0.00000 0.00374
K12 0.00040 0.00000 -0.00563
V1 -0.00123 -0.00001 0.04493
V2 0.00036 -0.00001 0.04651
V3 -0.01127 -0.00001 0.45997
Nb1 -0.03133 0.00004 0.00512
Nb2 -0.00069 0.00004 -0.04708
Nb3 -0.02688 0.00004 -0.00415
Sb1 0.01746 0.00000 0.00037
Sb2 -0.00267 0.00000 -0.02780
Sb3 -0.00401 0.00000 -0.11998
Ta1 0.02143 -0.00003 0.00011
Ta2 -0.00428 -0.00004 -0.15778
Ta3 0.00096 -0.00004 -0.03687

V3 moved by 0.00000 0.00000 0.01500
O1 -0.00293 0.00000 -0.01749
O2 -0.00173 0.00219 0.00024
O3 -0.00172 -0.00221 0.00023
O4 0.00591 0.00000 0.02891
O5 0.00025 -0.00100 0.00906
O6 0.00027 0.00101 0.00906
O7 -0.00598 0.00000 0.02331
O8 0.01933 -0.01736 -0.01616
O9 0.01931 0.01739 -0.01616
O10 0.00219 0.00000 -0.01910
O11 -0.00136 0.00130 -0.00873
O12 -0.00134 -0.00134 -0.00873
O13 -0.00040 0.00000 -0.04770
O14 -0.02179 0.01904 -0.01255
O15 -0.02179 -0.01905 -0.01255
O16 0.00004 0.00000 0.03318
O17 0.00169 -0.00207 0.02537
O18 0.00169 0.00207 0.02537
O19 -0.00022 0.00000 0.02125
O20 -0.01826 0.01597 -0.01687
O21 -0.01824 -0.01599 -0.01687
O22 0.00012 0.00000 -0.03069
O23 0.00197 -0.00149 -0.00840
O24 0.00197 0.00149 -0.00840
O25 0.00333 0.00000 -0.02163
O26 0.01954 -0.01732 -0.01186
O27 0.01952 0.01734 -0.01186
O28 0.01720 -0.00001 0.07201
O29 -0.00132 0.00078 0.05884
O30 -0.00131 -0.00077 0.05885
O31 -0.01502 0.00000 0.09085
O32 0.00148 -0.00160 -0.00264
O33 0.00148 0.00159 -0.00265
O34 -0.00186 0.00000 -0.03134
O35 0.00125 -0.00099 -0.00804
O36 0.00124 0.00102 -0.00803
K1 -0.00144 0.00000 0.00504
K2 0.00029 0.00000 -0.00192
K3 -0.00042 0.00000 -0.00003
K4 0.00019 0.00000 0.00745
K5 0.00141 0.00000 0.00490
K6 -0.02222 0.00000 0.00168
K7 0.02282 0.00000 0.00283
K8 0.00028 0.00000 0.00613
K9 -0.00033 0.00000 0.00642
K10 0.01278 0.00000 -0.00467
K11 -0.01389 0.00000 -0.00435
K12 -0.00067 0.00000 0.00612
V1 0.00040 -0.00001 -0.04630
V2 -0.00271 -0.00001 -0.04710
V3 0.00025 -0.00001 -0.46021
Nb1 0.02813 0.00004 -0.00764
Nb2 -0.00198 0.00004 0.05035
Nb3 0.02169 0.00004 0.01235
Sb1 -0.02151 0.00000 -0.00417
Sb2 0.00041 0.00000 0.02893
Sb3 -0.00001 0.00000 0.12286
Ta1 -0.02609 -0.00003 0.00578
Ta2 0.00145 -0.00004 0.15751
Ta3 -0.00333 -0.00004 0.03993

Nb1 moved by -0.01424 0.00472 0.00000
O1 -0.03117 0.00757 0.00194
O2 -0.04630 0.03668 -0.00045
O3 -0.04374 -0.02846 -0.00021
O4 0.01539 -0.00377 -0.03258
O5 -0.00226 0.00060 -0.00269
O6 -0.00216 -0.00065 -0.00246
O7 0.00240 -0.00003 -0.00898
O8 0.00077 -0.00101 -0.00060
O9 0.00074 0.00102 -0.00061
O10 -0.00147 0.00004 -0.00007
O11 -0.00515 0.00295 -0.00320
O12 -0.00467 -0.00268 -0.00281
O13 0.01499 -0.00399 -0.03994
O14 -0.04333 0.02679 0.00044
O15 -0.04588 -0.02223 0.00024
O16 -0.03192 0.00818 -0.00122
O17 -0.00447 0.00203 0.00059
O18 -0.00412 -0.00174 0.00079
O19 -0.00094 0.00010 -0.00343
O20 0.00241 -0.00196 -0.00091
O21 0.00238 0.00190 -0.00089
O22 0.00115 -0.00010 -0.00650
O23 0.01144 -0.00702 -0.00085
O24 0.01044 0.00622 -0.00064
O25 0.01935 -0.00448 0.03374
O26 0.05382 -0.02622 -0.00010
O27 0.06846 0.02526 -0.00006
O28 0.01420 -0.00373 0.04479
O29 0.00872 -0.00670 0.00198
O30 0.00799 0.00616 0.00157
O31 -0.00110 -0.00005 0.00593
O32 0.00023 -0.00054 -0.00074
O33 0.00025 0.00056 -0.00074
O34 0.00182 -0.00021 0.00142
O35 -0.00136 -0.00015 0.00277
O36 -0.00118 0.00020 0.00258
K1 -0.02098 -0.00241 -0.01808
K2 -0.01732 -0.00220 -0.01711
K3 -0.00022 0.00001 -0.00123
K4 -0.00039 -0.00001 0.00098
K5 0.02087 0.01109 -0.00098
K6 -0.02317 -0.00261 0.02058
K7 -0.00124 -0.00002 0.00012
K8 -0.00057 -0.00002 0.00004
K9 -0.01840 -0.00233 0.01866
K10 0.02082 0.01148 -0.00058
K11 0.00100 0.00002 0.00030
K12 0.00084 0.00002 0.00027
V1 -0.00331 0.00016 0.02389
V2 0.00903 -0.00058 0.00436
V3 -0.00644 0.00004 -0.02929
Nb1 0.41869 -0.10900 -0.00418
Nb2 -0.00991 0.00061 0.03278
Nb3 -0.00406 0.00004 0.00669
Sb1 -0.14666 0.03526 -0.00026
Sb2 0.01131 -0.00066 -0.00181
Sb3 -0.00317 -0.00001 0.00156
Ta1 0.00056 -0.00005 0.00374
Ta2 -0.17966 0.04974 -0.00448
Ta3 -0.01332 0.00087 -0.02411

Nb1 moved by 0.01424 -0.00472 0.00000
O1 0.03161 -0.00758 -0.00522
O2 0.05526 -0.04549 0.00074
O3 0.04495 0.02978 0.00052
O4 -0.01515 0.00383 0.03350
O5 0.00331 -0.00306 0.00295
O6 0.00323 0.00310 0.00273
O7 -0.00263 0.00003 0.00543
O8 0.00333 -0.00305 -0.00064
O9 0.00333 0.00309 -0.00063
O10 0.00169 -0.00004 0.00081
O11 0.00456 -0.00203 0.00240
O12 0.00412 0.00169 0.00202
O13 -0.01443 0.00390 0.04069
O14 0.03516 -0.01822 -0.00078
O15 0.04546 0.02075 -0.00059
O16 0.03253 -0.00825 0.00716
O17 0.00590 -0.00442 -0.00058
O18 0.00557 0.00416 -0.00071
O19 0.00111 -0.00010 -0.00166
O20 -0.00171 0.00127 -0.00048
O21 -0.00164 -0.00125 -0.00049
O22 -0.00086 0.00009 0.00365
O23 -0.01084 0.00690 0.00006
O24 -0.00983 -0.00610 -0.00014
O25 -0.01898 0.00453 -0.03182
O26 -0.05023 0.02293 0.00037
O27 -0.06468 -0.02181 0.00032
O28 -0.01430 0.00363 -0.04097
O29 -0.00810 0.00439 -0.00148
O30 -0.00734 -0.00382 -0.00106
O31 0.00106 0.00005 -0.00579
O32 0.00220 -0.00225 -0.00006
O33 0.00218 0.00222 -0.00008
O34 -0.00154 0.00020 -0.00716
O35 0.00420 -0.00217 -0.00312
O36 0.00399 0.00214 -0.00293
K1 0.02091 0.00249 0.01823
K2 0.01690 0.00212 0.01710
K3 -0.00006 0.00000 0.00042
K4 0.00041 0.00001 -0.00030
K5 -0.02084 -0.01109 0.00099
K6 0.02329 0.00271 -0.02051
K7 0.00107 0.00003 -0.00095
K8 0.00044 0.00002 0.00076
K9 0.01800 0.00224 -0.01818
K10 -0.02119 -0.01146 0.00115
K11 -0.00143 -0.00002 -0.00091
K12 -0.00112 -0.00002 0.00022
V1 0.00160 -0.00018 -0.02546
V2 -0.01172 0.00062 -0.00431
V3 0.00629 -0.00008 0.02715
Nb1 -0.42205 0.10942 0.00179
Nb2 0.00736 -0.00054 -0.02940
Nb3 -0.00104 0.00003 0.00113
Sb1 0.14334 -0.03627 -0.00332
Sb2 -0.01358 0.00067 0.00260
Sb3 -0.00088 0.00002 0.00279
Ta1 -0.00542 -0.00002 0.00222
Ta2 0.17637 -0.04879 0.00251
Ta3 0.01086 -0.00094 0.02729

Nb1 moved by 0.00000 0.00000 -0.01500
O1 0.00049 0.00000 -0.08183
O2 0.00398 -0.00347 -0.03913
O3 0.00400 0.00345 -0.03914
O4 -0.00275 0.00000 -0.02686
O5 -0.01496 0.01382 0.00889
O6 -0.01494 -0.01381 0.00889
O7 -0.00261 0.00000 0.02748
O8 0.00469 -0.00438 0.01043
O9 0.00467 0.00441 0.01043
O10 -0.00041 0.00000 0.03849
O11 -0.02024 0.01771 0.01821
O12 -0.02022 -0.01775 0.01821
O13 -0.00308 0.00000 -0.02555
O14 -0.00400 0.00344 -0.04268
O15 -0.00400 -0.00344 -0.04269
O16 0.00785 0.00000 -0.07135
O17 0.01920 -0.02041 0.01525
O18 0.01920 0.02042 0.01526
O19 -0.00788 0.00000 0.05838
O20 0.00009 0.00024 0.00908
O21 0.00011 -0.00026 0.00908
O22 -0.00193 0.00000 0.02629
O23 0.00036 -0.00006 0.00386
O24 0.00036 0.00006 0.00386
O25 0.00373 0.00000 -0.01420
O26 0.00147 -0.00117 -0.01318
O27 0.00145 0.00119 -0.01318
O28 0.00370 -0.00001 -0.03318
O29 0.00018 0.00028 0.00013
O30 0.00020 -0.00027 0.00014
O31 0.00370 0.00000 0.01589
O32 -0.00188 0.00117 0.01024
O33 -0.00188 -0.00118 0.01023
O34 0.00224 0.00000 0.03499
O35 0.02071 -0.01795 0.01920
O36 0.02070 0.01797 0.01920
K1 -0.02012 0.00000 0.00046
K2 -0.01764 0.00000 0.00435
K3 -0.00391 0.00000 -0.00699
K4 0.00057 0.00000 -0.00726
K5 0.00065 0.00000 -0.00363
K6 0.01979 0.00000 0.00082
K7 0.00162 0.00000 -0.00491
K8 -0.00031 0.00000 -0.00716
K9 0.01951 0.00000 0.00056
K10 0.00028 0.00000 0.00078
K11 0.00168 0.00000 -0.00774
K12 -0.00049 0.00000 -0.00894
V1 0.02099 -0.00001 -0.00699
V2 -0.01430 -0.00001 -0.15887
V3 -0.01533 -0.00001 0.00545
Nb1 -0.00503 0.00004 0.45386
Nb2 0.02528 0.00004 -0.00962
Nb3 0.00145 0.00004 -0.04507
Sb1 -0.00709 0.00000 0.04393
Sb2 -0.00044 0.00000 -0.13572
Sb3 -0.00514 0.00000 -0.03317
Ta1 -0.00207 -0.00003 -0.06401
Ta2 0.00522 -0.00004 0.06130
Ta3 -0.02741 -0.00004 -0.02061

Nb1 moved by 0.00000 0.00000 0.01500
O1 -0.00008 0.00000 0.09750
O2 -0.00510 0.00495 0.03949
O3 -0.00508 -0.00497 0.03948
O4 0.00300 0.00000 0.02757
O5 0.01573 -0.01601 -0.00853
O6 0.01575 0.01602 -0.00853
O7 0.00235 0.00000 -0.03103
O8 -0.00057 0.00032 -0.01168
O9 -0.00059 -0.00029 -0.01168
O10 0.00063 0.00000 -0.03781
O11 0.01973 -0.01683 -0.01909
O12 0.01974 0.01679 -0.01909
O13 0.00353 0.00000 0.02667
O14 0.00591 -0.00521 0.04236
O15 0.00590 0.00521 0.04236
O16 -0.00679 0.00000 0.05808
O17 -0.01782 0.01817 -0.01497
O18 -0.01782 -0.01816 -0.01497
O19 0.00806 0.00000 -0.06352
O20 0.00061 -0.00093 -0.01047
O21 0.00063 0.00091 -0.01047
O22 0.00225 0.00000 -0.02911
O23 0.00024 -0.00005 -0.00456
O24 0.00024 0.00005 -0.00456
O25 -0.00332 0.00000 0.01625
O26 0.00218 -0.00218 0.01344
O27 0.00217 0.00220 0.01344
O28 -0.00391 -0.00001 0.03669
O29 0.00043 -0.00260 0.00031
O30 0.00045 0.00260 0.00032
O31 -0.00370 0.00000 -0.01585
O32 0.00429 -0.00395 -0.01104
O33 0.00429 0.00395 -0.01105
O34 -0.00200 0.00000 -0.04071
O35 -0.01792 0.01566 -0.01963
O36 -0.01793 -0.01563 -0.01963
K1 0.02009 0.00000 -0.00063
K2 0.01720 0.00000 -0.00404
K3 0.00362 0.00000 0.00619
K4 -0.00057 0.00000 0.00794
K5 -0.00064 0.00000 0.00360
K6 -0.01961 0.00000 -0.00038
K7 -0.00177 0.00000 0.00408
K8 0.00020 0.00000 0.00796
K9 -0.01992 0.00000 -0.00043
K10 -0.00070 0.00000 -0.00017
K11 -0.00212 0.00000 0.00712
K12 0.00021 0.00000 0.00945
V1 -0.02233 -0.00001 0.00576
V2 0.01182 -0.00001 0.15694
V3 0.01515 -0.00001 -0.00732
Nb1 0.00131 0.00004 -0.45639
Nb2 -0.02811 0.00004 0.01262
Nb3 -0.00652 0.00003 0.05289
Sb1 0.00286 0.00000 -0.04749
Sb2 -0.00182 0.00000 0.13850
Sb3 0.00107 0.00000 0.03758
Ta1 -0.00278 -0.00003 0.06998
Ta2 -0.00732 -0.00004 -0.06328
Ta3 0.02526 -0.00004 0.02349

Nb2 moved by -0.01424 0.00472 0.00000
O1 0.01934 -0.00453 -0.03439
O2 0.00967 -0.00533 0.00127
O3 0.00898 0.00485 0.00118
O4 0.00044 -0.00002 0.00030
O5 0.00150 -0.00209 -0.00020
O6 0.00150 0.00209 -0.00017
O7 0.00065 -0.00009 -0.00826
O8 -0.00066 -0.00107 0.00227
O9 -0.00052 0.00110 0.00203
O10 0.01945 -0.00449 0.03328
O11 -0.05045 0.04010 -0.00017
O12 -0.04645 -0.02995 -0.00033
O13 -0.03373 0.00839 -0.00365
O14 -0.00385 0.00210 -0.00266
O15 -0.00368 -0.00198 -0.00255
O16 0.00156 -0.00015 -0.00269
O17 0.00021 -0.00057 -0.00006
O18 0.00022 0.00060 -0.00005
O19 0.00193 -0.00019 0.00163
O20 -0.00451 0.00210 -0.00381
O21 -0.00407 -0.00184 -0.00339
O22 -0.03176 0.00764 0.00277
O23 -0.04253 0.02649 -0.00131
O24 -0.04638 -0.02296 -0.00109
O25 0.01455 -0.00387 0.03590
O26 -0.00402 0.00184 0.00312
O27 -0.00380 -0.00164 0.00308
O28 -0.00172 0.00015 0.00125
O29 -0.00011 -0.00091 0.00001
O30 -0.00009 0.00091 0.00003
O31 -0.00127 0.00004 -0.00051
O32 0.01242 -0.00840 -0.00107
O33 0.01140 0.00757 -0.00088
O34 0.01520 -0.00409 -0.04552
O35 0.05447 -0.02639 -0.00080
O36 0.06917 0.02534 -0.00080
K1 -0.01833 -0.00238 -0.01912
K2 0.00061 0.00002 0.00007
K3 0.00081 0.00003 -0.00022
K4 0.02125 0.01126 -0.00041
K5 -0.02109 -0.00245 0.01816
K6 -0.00043 0.00000 -0.00024
K7 -0.00038 0.00000 0.00031
K8 -0.01844 -0.00234 0.01912
K9 0.02112 0.01111 0.00091
K10 -0.00056 -0.00001 0.00075
K11 -0.00079 -0.00003 -0.00063
K12 -0.02166 -0.00248 -0.01811
V1 -0.00155 -0.00002 0.00202
V2 -0.00154 -0.00005 0.00031
V3 0.00079 0.00000 -0.00038
Nb1 -0.01044 0.00062 0.02400
Nb2 0.42435 -0.10997 0.00105
Nb3 -0.01118 0.00064 0.03701
Sb1 -0.00675 0.00004 -0.02486
Sb2 -0.14878 0.03590 0.00119
Sb3 0.01065 -0.00075 0.00027
Ta1 -0.01461 0.00088 -0.02234
Ta2 0.01521 -0.00113 0.00189
Ta3 -0.18129 0.05037 0.00550

Nb2 moved by 0.01424 -0.00472 0.00000
O1 -0.01893 0.00459 0.03303
O2 -0.00931 0.00537 -0.00092
O3 -0.00860 -0.00493 -0.00086
O4 -0.00023 0.00001 0.00057
O5 -0.00051 -0.00033 0.00045
O6 -0.00047 0.00035 0.00043
O7 -0.00089 0.00009 0.00474
O8 0.00484 -0.00305 -0.00346
O9 0.00465 0.00305 -0.00323
O10 -0.01920 0.00454 -0.03243
O11 0.05890 -0.04846 -0.00065
O12 0.04687 0.03047 -0.00048
O13 0.03430 -0.00842 0.00620
O14 0.00458 -0.00268 0.00225
O15 0.00438 0.00253 0.00216
O16 -0.00097 0.00014 0.00688
O17 0.00136 -0.00193 0.00016
O18 0.00135 0.00192 0.00016
O19 -0.00175 0.00018 -0.00662
O20 0.00516 -0.00275 0.00246
O21 0.00476 0.00246 0.00203
O22 0.03212 -0.00768 -0.00757
O23 0.03445 -0.01760 0.00057
O24 0.04600 0.02114 0.00035
O25 -0.01417 0.00378 -0.03397
O26 0.00759 -0.00512 -0.00290
O27 0.00736 0.00499 -0.00285
O28 0.00159 -0.00016 0.00248
O29 0.00077 -0.00146 0.00043
O30 0.00079 0.00147 0.00043
O31 0.00126 -0.00004 0.00063
O32 -0.01002 0.00563 0.00023
O33 -0.00898 -0.00480 0.00003
O34 -0.01490 0.00400 0.03977
O35 -0.05177 0.02420 0.00044
O36 -0.06625 -0.02299 0.00044
K1 0.01783 0.00231 0.01865
K2 -0.00081 -0.00001 0.00025
K3 -0.00111 -0.00002 -0.00059
K4 -0.02123 -0.01125 0.00107
K5 0.02132 0.00252 -0.01847
K6 0.00029 0.00001 0.00067
K7 0.00023 0.00001 -0.00113
K8 0.01809 0.00226 -0.01801
K9 -0.02129 -0.01110 -0.00077
K10 0.00018 0.00001 -0.00015
K11 0.00036 0.00003 0.00002
K12 0.02159 0.00256 0.01889
V1 -0.00012 0.00001 -0.00336
V2 -0.00124 0.00003 -0.00083
V3 -0.00110 -0.00001 -0.00160
Nb1 0.00684 -0.00052 -0.02667
Nb2 -0.42744 0.11074 0.00232
Nb3 0.00618 -0.00058 -0.02913
Sb1 0.00292 -0.00004 0.02116
Sb2 0.14702 -0.03686 -0.00008
Sb3 -0.01469 0.00075 0.00372
Ta1 0.00965 -0.00094 0.02837
Ta2 -0.01794 0.00105 -0.00328
Ta3 0.17842 -0.04944 -0.00249

Nb2 moved by 0.00000 0.00000 -0.01500
O1 -0.00325 0.00000 -0.02277
O2 -0.00218 0.00262 0.00205
O3 -0.00216 -0.00264 0.00204
O4 0.00573 0.00000 0.02846
O5 0.00009 -0.00064 0.00694
O6 0.00011 0.00065 0.00694
O7 -0.00451 0.00000 0.03272
O8 0.02145 -0.01897 0.01863
O9 0.02143 0.01900 0.01863
O10 0.00353 0.00000 -0.01384
O11 0.00188 -0.00138 -0.04054
O12 0.00190 0.00135 -0.04054
O13 -0.00076 0.00000 -0.07135
O14 -0.02272 0.01956 0.01539
O15 -0.02272 -0.01956 0.01539
O16 -0.00092 0.00000 0.03209
O17 -0.00013 -0.00042 0.00731
O18 -0.00013 0.00043 0.00732
O19 0.00022 0.00000 0.03090
O20 -0.02018 0.01746 0.01835
O21 -0.02016 -0.01748 0.01835
O22 0.00064 0.00000 -0.08167
O23 -0.00204 0.00196 -0.04240
O24 -0.00204 -0.00195 -0.04240
O25 0.00299 0.00000 -0.02886
O26 0.02108 -0.01825 0.01459
O27 0.02106 0.01827 0.01459
O28 0.00112 -0.00001 0.05670
O29 0.00185 -0.00279 0.00747
O30 0.00187 0.00280 0.00748
O31 -0.00369 0.00000 0.03444
O32 0.00224 -0.00222 0.00403
O33 0.00224 0.00221 0.00402
O34 -0.00284 0.00000 -0.02731
O35 0.00102 -0.00066 -0.01256
O36 0.00101 0.00069 -0.01256
K1 -0.01891 0.00000 0.00230
K2 0.00004 0.00000 -0.00689
K3 -0.00010 0.00000 -0.00864
K4 0.00081 0.00000 -0.00336
K5 0.01912 0.00000 0.00168
K6 -0.00170 0.00000 -0.00546
K7 0.00024 0.00000 -0.00698
K8 0.01938 0.00000 0.00075
K9 -0.00026 0.00000 -0.00108
K10 0.00142 0.00000 -0.00539
K11 -0.00088 0.00000 -0.00695
K12 -0.02025 0.00000 0.00049
V1 -0.00171 -0.00001 -0.04061
V2 0.00029 -0.00001 -0.04158
V3 -0.00025 -0.00001 -0.04971
Nb1 0.03112 0.00004 -0.01232
Nb2 -0.00191 0.00004 0.46213
Nb3 0.02279 0.00004 -0.01231
Sb1 -0.02303 0.00000 -0.00549
Sb2 -0.00372 0.00000 0.04313
Sb3 -0.00089 0.00000 -0.13471
Ta1 -0.02992 -0.00003 -0.01811
Ta2 0.00292 -0.00004 -0.17714
Ta3 0.00239 -0.00004 0.05823

Nb2 moved by 0.00000 0.00000 0.01500
O1 0.00370 0.00000 0.02127
O2 0.00250 -0.00256 -0.00177
O3 0.00252 0.00254 -0.00178
O4 -0.00547 0.00000 -0.02751
O5 0.00088 -0.00174 -0.00668
O6 0.00090 0.00175 -0.00668
O7 0.00428 0.00000 -0.03620
O8 -0.01732 0.01488 -0.01991
O9 -0.01734 -0.01485 -0.01991
O10 -0.00325 0.00000 0.01480
O11 -0.00382 0.00367 0.03977
O12 -0.00381 -0.00371 0.03977
O13 0.00129 0.00000 0.05512
O14 0.02325 -0.01999 -0.01560
O15 0.02325 0.01999 -0.01560
O16 0.00145 0.00000 -0.02789
O17 0.00166 -0.00204 -0.00720
O18 0.00166 0.00205 -0.00719
O19 -0.00010 0.00000 -0.03586
O20 0.02087 -0.01813 -0.01978
O21 0.02090 0.01811 -0.01978
O22 -0.00042 0.00000 0.09587
O23 0.00392 -0.00336 0.04170
O24 0.00392 0.00336 0.04170
O25 -0.00269 0.00000 0.03047
O26 -0.01737 0.01486 -0.01419
O27 -0.01738 -0.01484 -0.01419
O28 -0.00125 -0.00001 -0.05300
O29 -0.00122 0.00048 -0.00702
O30 -0.00120 -0.00047 -0.00701
O31 0.00368 0.00000 -0.03442
O32 0.00016 -0.00055 -0.00477
O33 0.00016 0.00054 -0.00478
O34 0.00302 0.00000 0.02190
O35 0.00174 -0.00158 0.01219
O36 0.00173 0.00161 0.01219
K1 0.01838 0.00000 -0.00242
K2 -0.00024 0.00000 0.00717
K3 -0.00019 0.00000 0.00785
K4 -0.00080 0.00000 0.00398
K5 -0.01884 0.00000 -0.00166
K6 0.00155 0.00000 0.00587
K7 -0.00041 0.00000 0.00616
K8 -0.01974 0.00000 0.00002
K9 0.00009 0.00000 0.00129
K10 -0.00180 0.00000 0.00597
K11 0.00046 0.00000 0.00634
K12 0.02021 0.00000 -0.00004
V1 0.00011 -0.00001 0.03920
V2 -0.00299 -0.00001 0.04103
V3 0.00000 -0.00001 0.04772
Nb1 -0.03438 0.00004 0.00992
Nb2 -0.00054 0.00004 -0.45929
Nb3 -0.02803 0.00004 0.01983
Sb1 0.01893 0.00000 0.00204
Sb2 0.00108 0.00000 -0.04197
Sb3 -0.00316 0.00000 0.14067
Ta1 0.02525 -0.00003 0.02383
Ta2 -0.00560 -0.00004 0.17360
Ta3 -0.00410 -0.00004 -0.05520

Nb3 moved by -0.01424 0.00472 0.00000
O1 0.00088 -0.00001 -0.00066
O2 -0.00047 0.00042 -0.00014
O3 -0.00046 -0.00044 -0.00015
O4 -0.00133 0.00009 0.00014
O5 -0.00475 0.00211 -0.00065
O6 -0.00438 -0.00180 -0.00086
O7 -0.03123 0.00781 -0.00013
O8 0.05433 -0.02678 -0.00114
O9 0.06906 0.02585 -0.00118
O10 0.01433 -0.00387 0.03406
O11 0.00917 -0.00485 0.00081
O12 0.00849 0.00436 0.00074
O13 0.00146 -0.00016 -0.00348
O14 0.00213 -0.00169 -0.00032
O15 0.00210 0.00167 -0.00032
O16 -0.00113 -0.00006 -0.00528
O17 0.00905 -0.00657 -0.00200
O18 0.00833 0.00606 -0.00158
O19 0.01447 -0.00385 -0.04615
O20 -0.04577 0.03574 -0.00001
O21 -0.04358 -0.02796 -0.00036
O22 0.01913 -0.00450 -0.03396
O23 -0.00382 0.00222 -0.00271
O24 -0.00366 -0.00212 -0.00259
O25 -0.00152 0.00013 0.00120
O26 0.00115 -0.00111 0.00035
O27 0.00117 0.00117 0.00033
O28 0.00235 -0.00004 0.00782
O29 -0.00243 0.00058 0.00285
O30 -0.00237 -0.00068 0.00260
O31 0.01556 -0.00376 0.03175
O32 -0.04942 0.03268 -0.00194
O33 -0.04865 -0.02437 -0.00157
O34 -0.03258 0.00808 -0.00378
O35 -0.00432 0.00226 0.00286
O36 -0.00410 -0.00206 0.00281
K1 0.00058 0.00002 -0.00018
K2 -0.00125 -0.00002 -0.00025
K3 -0.02319 -0.00261 -0.02048
K4 -0.02047 -0.00238 0.01793
K5 -0.00043 -0.00001 -0.00056
K6 0.00115 0.00002 -0.00021
K7 0.02109 0.01155 0.00085
K8 0.02088 0.01099 0.00105
K9 -0.00038 -0.00001 0.00040
K10 -0.00028 0.00001 0.00129
K11 -0.01795 -0.00227 0.01755
K12 -0.01852 -0.00243 -0.01914
V1 0.01020 -0.00063 -0.00393
V2 -0.00748 0.00005 0.02938
V3 -0.00248 0.00019 -0.02393
Nb1 -0.00321 0.00004 0.00252
Nb2 -0.01009 0.00067 0.02561
Nb3 0.42561 -0.11132 0.00642
Sb1 -0.00022 0.00002 -0.00165
Sb2 -0.00601 0.00005 -0.02240
Sb3 -0.14694 0.03512 0.00175
Ta1 -0.18031 0.04964 0.00989
Ta2 -0.00284 -0.00004 -0.00291
Ta3 0.01537 -0.00113 0.00359

Nb3 moved by 0.01424 -0.00472 0.00000
O1 -0.00050 0.00002 -0.00064
O2 0.00079 -0.00035 0.00045
O3 0.00081 0.00034 0.00045
O4 0.00155 -0.00010 0.00080
O5 0.00562 -0.00441 0.00100
O6 0.00530 0.00413 0.00115
O7 0.03104 -0.00787 -0.00521
O8 -0.05033 0.02280 -0.00010
O9 -0.06488 -0.02170 -0.00006
O10 -0.01409 0.00379 -0.03328
O11 -0.00968 0.00571 -0.00157
O12 -0.00897 -0.00531 -0.00149
O13 -0.00092 0.00016 0.00434
O14 -0.00151 0.00120 -0.00004
O15 -0.00149 -0.00119 -0.00003
O16 0.00166 0.00007 0.00948
O17 -0.00754 0.00412 0.00205
O18 -0.00680 -0.00358 0.00165
O19 -0.01427 0.00377 0.04110
O20 0.05508 -0.04526 -0.00136
O21 0.04513 0.03000 -0.00104
O22 -0.01883 0.00455 0.03116
O23 0.00454 -0.00243 0.00194
O24 0.00436 0.00231 0.00185
O25 0.00189 -0.00013 0.00079
O26 0.00253 -0.00225 -0.00008
O27 0.00248 0.00224 -0.00006
O28 -0.00248 0.00003 -0.00408
O29 0.00314 -0.00297 -0.00240
O30 0.00310 0.00307 -0.00215
O31 -0.01555 0.00382 -0.03166
O32 0.04260 -0.02581 0.00110
O33 0.05003 0.02511 0.00075
O34 0.03286 -0.00809 -0.00009
O35 0.00700 -0.00445 -0.00325
O36 0.00678 0.00432 -0.00318
K1 -0.00086 -0.00001 0.00003
K2 0.00104 0.00003 0.00057
K3 0.02315 0.00271 0.02003
K4 0.02071 0.00245 -0.01757
K5 0.00045 0.00001 0.00054
K6 -0.00129 -0.00001 0.00064
K7 -0.02125 -0.01153 -0.00165
K8 -0.02102 -0.01100 -0.00028
K9 0.00021 0.00001 -0.00026
K10 -0.00009 0.00000 -0.00069
K11 0.01730 0.00220 -0.01785
K12 0.01801 0.00235 0.01929
V1 -0.01177 0.00067 0.00205
V2 0.00485 -0.00010 -0.02979
V3 0.00213 -0.00021 0.02216
Nb1 -0.00020 0.00003 -0.00505
Nb2 0.00727 -0.00056 -0.02262
Nb3 -0.43014 0.11124 0.00136
Sb1 -0.00371 -0.00001 -0.00195
Sb2 0.00383 -0.00005 0.02333
Sb3 0.14351 -0.03610 0.00262
Ta1 0.17506 -0.04880 -0.00396
Ta2 0.00010 -0.00003 0.00093
Ta3 -0.01775 0.00106 -0.00017

Nb3 moved by 0.00000 0.00000 -0.01500
O1 0.00313 0.00000 0.03281
O2 -0.00068 0.00074 0.01312
O3 -0.00067 -0.00076 0.01311
O4 0.00824 0.00000 0.05297
O5 -0.02004 0.02042 0.01501
O6 -0.02002 -0.02041 0.01502
O7 -0.00813 0.00000 -0.03875
O8 0.00220 -0.00222 -0.01384
O9 0.00218 0.00225 -0.01384
O10 0.00386 0.00000 -0.02893
O11 -0.00313 0.00354 0.00264
O12 -0.00312 -0.00358 0.00265
O13 -0.00310 0.00000 0.03777
O14 -0.00033 0.00008 0.00964
O15 -0.00033 -0.00009 0.00964
O16 -0.00387 0.00000 0.03123
O17 0.00154 -0.00344 0.00106
O18 0.00154 0.00345 0.00106
O19 -0.00462 0.00000 -0.03519
O20 -0.00225 0.00228 -0.03803
O21 -0.00223 -0.00230 -0.03803
O22 -0.00411 0.00000 -0.02122
O23 -0.02407 0.02094 0.01560
O24 -0.02407 -0.02094 0.01560
O25 -0.00037 0.00000 0.05053
O26 0.00308 -0.00271 0.01353
O27 0.00307 0.00273 0.01353
O28 0.00226 -0.00001 0.03298
O29 0.01556 -0.01585 0.00888
O30 0.01558 0.01586 0.00889
O31 0.00316 0.00000 -0.02468
O32 0.00375 -0.00358 -0.04058
O33 0.00375 0.00357 -0.04059
O34 -0.00037 0.00000 -0.06075
O35 0.02180 -0.01865 0.01505
O36 0.02179 0.01867 0.01505
K1 -0.00037 0.00000 -0.00920
K2 -0.00238 0.00000 -0.00481
K3 -0.01976 0.00000 -0.00026
K4 0.01922 0.00000 0.00173
K5 -0.00184 0.00000 -0.00747
K6 -0.00150 0.00000 -0.00810
K7 -0.00058 0.00000 -0.00046
K8 -0.00020 0.00000 -0.00151
K9 0.00186 0.00000 -0.00709
K10 0.00380 0.00000 -0.00679
K11 0.01739 0.00000 0.00337
K12 -0.01933 0.00000 0.00189
V1 0.01538 -0.00001 -0.15817
V2 0.01513 -0.00001 -0.00194
V3 -0.02221 -0.00001 -0.00933
Nb1 0.00121 0.00004 -0.05031
Nb2 0.03361 0.00004 -0.01440
Nb3 -0.00010 0.00004 0.42238
Sb1 -0.00186 0.00000 -0.06236
Sb2 -0.02349 0.00000 -0.00687
Sb3 0.00031 0.00000 0.04921
Ta1 -0.00554 -0.00003 0.06502
Ta2 -0.00209 -0.00004 -0.05243
Ta3 0.00242 -0.00004 -0.17511

Nb3 moved by 0.00000 0.00000 0.01500
O1 -0.00270 0.00000 -0.03406
O2 0.00101 -0.00067 -0.01280
O3 0.00102 0.00065 -0.01280
O4 -0.00802 0.00000 -0.05201
O5 0.02087 -0.02259 -0.01495
O6 0.02089 0.02260 -0.01494
O7 0.00835 0.00000 0.05117
O8 0.00188 -0.00181 0.01260
O9 0.00186 0.00184 0.01260
O10 -0.00371 0.00000 0.02937
O11 0.00261 -0.00266 -0.00349
O12 0.00262 0.00262 -0.00348
O13 0.00359 0.00000 -0.03694
O14 0.00093 -0.00057 -0.00998
O15 0.00093 0.00056 -0.00998
O16 0.00445 0.00000 -0.02689
O17 -0.00003 0.00099 -0.00093
O18 -0.00003 -0.00098 -0.00092
O19 0.00469 0.00000 0.03046
O20 0.00158 -0.00162 0.03663
O21 0.00160 0.00160 0.03663
O22 0.00445 0.00000 0.01821
O23 0.02458 -0.02098 -0.01617
O24 0.02457 0.02098 -0.01617
O25 0.00072 0.00000 -0.04858
O26 0.00061 -0.00068 -0.01325
O27 0.00059 0.00070 -0.01326
O28 -0.00243 -0.00001 -0.02923
O29 -0.01513 0.01373 -0.00855
O30 -0.01512 -0.01372 -0.00854
O31 -0.00313 0.00000 0.02502
O32 -0.00009 -0.00046 0.03979
O33 -0.00009 0.00045 0.03979
O34 0.00078 0.00000 0.03909
O35 -0.01896 0.01633 -0.01527
O36 -0.01897 -0.01631 -0.01527
K1 0.00010 0.00000 0.00902
K2 0.00219 0.00000 0.00512
K3 0.01978 0.00000 -0.00058
K4 -0.01894 0.00000 -0.00102
K5 0.00185 0.00000 0.00744
K6 0.00135 0.00000 0.00853
K7 0.00039 0.00000 -0.00041
K8 0.00006 0.00000 0.00237
K9 -0.00202 0.00000 0.00723
K10 -0.00417 0.00000 0.00737
K11 -0.01806 0.00000 -0.00400
K12 0.01879 0.00000 -0.00137
V1 -0.01676 -0.00001 0.15838
V2 -0.01778 -0.00001 0.00120
V3 0.02224 -0.00001 0.00718
Nb1 -0.00464 0.00004 0.04765
Nb2 -0.03607 0.00004 0.01774
Nb3 -0.00540 0.00004 -0.41451
Sb1 -0.00208 0.00000 0.05875
Sb2 0.02103 0.00000 0.00812
Sb3 -0.00476 0.00000 -0.04482
Ta1 0.00149 -0.00003 -0.05907
Ta2 -0.00061 -0.00004 0.05042
Ta3 -0.00471 -0.00004 0.17632

Sb1 moved by -0.01424 0.00472 0.00000
O1 0.01172 -0.00265 -0.02542
O2 -0.09225 0.07798 0.00088
O3 -0.06215 -0.03787 0.00070
O4 -0.02523 0.00635 0.00466
O5 -0.00360 0.00070 0.00121
O6 -0.00332 -0.00078 0.00125
O7 -0.00007 0.00011 -0.00277
O8 0.00321 -0.00294 -0.00044
O9 0.00318 0.00296 -0.00046
O10 0.00063 -0.00002 0.00060
O11 0.00686 -0.00346 -0.00100
O12 0.00631 0.00301 -0.00103
O13 0.01257 -0.00265 0.02849
O14 0.05353 -0.03507 0.00019
O15 0.05904 0.03124 0.00020
O16 0.01178 -0.00262 0.03403
O17 0.00704 -0.00516 0.00145
O18 0.00653 0.00474 0.00116
O19 -0.00082 -0.00009 0.00292
O20 -0.00036 0.00025 -0.00081
O21 -0.00030 -0.00024 -0.00083
O22 0.00062 -0.00001 0.00119
O23 -0.00389 0.00267 0.00096
O24 -0.00326 -0.00217 0.00109
O25 -0.03007 0.00757 -0.00077
O26 -0.07403 0.06028 -0.00111
O27 -0.05421 -0.03025 -0.00048
O28 0.01141 -0.00252 -0.02597
O29 -0.00258 0.00105 -0.00114
O30 -0.00213 -0.00064 -0.00124
O31 0.00170 0.00000 -0.00406
O32 0.00057 -0.00092 -0.00007
O33 0.00055 0.00089 -0.00012
O34 -0.00185 0.00032 -0.00309
O35 -0.00305 0.00171 -0.00209
O36 -0.00266 -0.00143 -0.00227
K1 0.01612 0.00915 -0.00022
K2 -0.01834 -0.00193 0.01651
K3 -0.00100 -0.00001 -0.00012
K4 -0.00019 0.00000 0.00002
K5 -0.01599 -0.00179 0.01527
K6 0.01636 0.00961 -0.00098
K7 0.00083 0.00003 -0.00025
K8 0.00040 0.00001 0.00048
K9 -0.01627 -0.00171 -0.01422
K10 -0.01571 -0.00166 -0.01340
K11 -0.00026 -0.00001 -0.00114
K12 -0.00043 0.00000 0.00064
V1 0.00298 0.00066 -0.00032
V2 -0.00632 0.00016 -0.02165
V3 -0.00176 -0.00010 0.01745
Nb1 -0.14685 0.03608 -0.00600
Nb2 -0.00621 0.00008 -0.01825
Nb3 -0.00080 0.00005 0.00401
Sb1 0.51093 -0.15308 -0.00537
Sb2 -0.00515 0.00006 0.01723
Sb3 -0.00258 -0.00001 0.00316
Ta1 -0.00311 -0.00002 -0.00014
Ta2 -0.14909 0.03480 0.00019
Ta3 0.01100 -0.00067 0.00128

Sb1 moved by 0.01424 -0.00472 0.00000
O1 -0.01130 0.00259 0.02418
O2 0.08182 -0.06636 -0.00058
O3 0.06095 0.03513 -0.00042
O4 0.02538 -0.00633 -0.00248
O5 0.00451 -0.00303 -0.00094
O6 0.00426 0.00312 -0.00100
O7 -0.00013 -0.00011 -0.00085
O8 0.00090 -0.00113 -0.00079
O9 0.00089 0.00116 -0.00077
O10 -0.00042 0.00002 0.00017
O11 -0.00737 0.00432 0.00015
O12 -0.00679 -0.00395 0.00019
O13 -0.01209 0.00273 -0.02765
O14 -0.05296 0.03462 -0.00055
O15 -0.05847 -0.03079 -0.00056
O16 -0.01119 0.00255 -0.02989
O17 -0.00553 0.00270 -0.00130
O18 -0.00501 -0.00225 -0.00101
O19 0.00096 0.00009 -0.00789
O20 0.00107 -0.00095 -0.00057
O21 0.00105 0.00089 -0.00056
O22 -0.00031 0.00001 -0.00403
O23 0.00456 -0.00283 -0.00171
O24 0.00395 0.00235 -0.00182
O25 0.03040 -0.00756 0.00123
O26 0.08800 -0.07475 0.00140
O27 0.05935 0.03618 0.00073
O28 -0.01158 0.00259 0.02968
O29 0.00324 -0.00339 0.00162
O30 0.00285 0.00303 0.00172
O31 -0.00171 0.00000 0.00421
O32 0.00183 -0.00185 -0.00072
O33 0.00185 0.00187 -0.00069
O34 0.00212 -0.00032 -0.00255
O35 0.00577 -0.00395 0.00171
O36 0.00535 0.00370 0.00191
K1 -0.01640 -0.00914 0.00004
K2 0.01839 0.00201 -0.01651
K3 0.00070 0.00002 -0.00070
K4 0.00020 0.00000 0.00065
K5 0.01580 0.00172 -0.01500
K6 -0.01651 -0.00959 0.00145
K7 -0.00100 -0.00002 -0.00058
K8 -0.00053 -0.00001 0.00032
K9 0.01631 0.00177 0.01464
K10 0.01512 0.00161 0.01374
K11 -0.00016 0.00001 0.00052
K12 0.00016 0.00001 -0.00015
V1 -0.00457 -0.00068 -0.00081
V2 0.00367 -0.00018 0.02106
V3 0.00147 0.00006 -0.01954
Nb1 0.14316 -0.03544 0.00346
Nb2 0.00345 -0.00001 0.02157
Nb3 -0.00429 0.00002 0.00380
Sb1 -0.51429 0.15276 0.00195
Sb2 0.00295 -0.00004 -0.01603
Sb3 -0.00150 0.00002 0.00118
Ta1 -0.00172 -0.00005 0.00602
Ta2 0.14676 -0.03549 -0.00214
Ta3 -0.01337 0.00059 0.00144

Sb1 moved by 0.00000 0.00000 -0.01500
O1 -0.00164 0.00000 -0.02388
O2 -0.00149 0.00136 -0.03556
O3 -0.00148 -0.00138 -0.03557
O4 0.01242 0.00000 -0.12398
O5 0.01569 -0.01723 0.01129
O6 0.01571 0.01724 0.01129
O7 -0.00687 0.00000 0.05016
O8 0.00260 -0.00236 0.00647
O9 0.00258 0.00238 0.00647
O10 -0.00207 0.00000 0.02365
O11 0.00158 -0.00154 0.00124
O12 0.00160 0.00150 0.00124
O13 0.00226 0.00000 -0.02262
O14 0.00083 -0.00057 -0.01117
O15 0.00082 0.00056 -0.01117
O16 0.00300 0.00000 -0.02530
O17 0.00025 0.00035 0.00015
O18 0.00025 -0.00034 0.00016
O19 0.00329 0.00000 0.01660
O20 -0.00090 0.00064 0.00825
O21 -0.00088 -0.00066 0.00825
O22 0.00215 0.00000 0.01792
O23 0.01804 -0.01524 0.01144
O24 0.01804 0.01524 0.01144
O25 -0.00073 0.00000 -0.12027
O26 0.00324 -0.00298 -0.03648
O27 0.00322 0.00300 -0.03648
O28 -0.00098 -0.00001 -0.02525
O29 -0.01106 0.00947 0.00564
O30 -0.01105 -0.00946 0.00565
O31 -0.00236 0.00000 0.01490
O32 0.00231 -0.00239 0.00814
O33 0.00231 0.00238 0.00813
O34 0.00043 0.00000 0.04820
O35 -0.01338 0.01139 0.01161
O36 -0.01339 -0.01137 0.01161
K1 -0.00012 0.00000 -0.00350
K2 0.01661 0.00000 -0.00061
K3 0.00130 0.00000 -0.00392
K4 -0.00100 0.00000 -0.00491
K5 0.01621 0.00000 0.00030
K6 0.00041 0.00000 -0.00158
K7 0.00097 0.00000 -0.00627
K8 0.00023 0.00000 -0.00624
K9 -0.01612 0.00000 0.00011
K10 -0.01509 0.00000 0.00236
K11 -0.00287 0.00000 -0.00540
K12 0.00070 0.00000 -0.00518
V1 -0.01468 -0.00001 -0.12392
V2 -0.01319 -0.00001 0.00184
V3 0.01614 -0.00001 0.00132
Nb1 0.00007 0.00004 0.04446
Nb2 -0.02552 0.00004 -0.00220
Nb3 -0.00239 0.00004 -0.05667
Sb1 -0.00628 0.00000 0.52765
Sb2 0.01511 0.00000 -0.00378
Sb3 -0.00089 0.00000 -0.02416
Ta1 -0.00488 -0.00003 -0.03085
Ta2 -0.00523 -0.00004 0.04484
Ta3 -0.00379 -0.00004 -0.13592

Sb1 moved by 0.00000 0.00000 0.01500
O1 0.00206 0.00000 0.02277
O2 0.00291 -0.00239 0.03585
O3 0.00292 0.00237 0.03585
O4 -0.01153 0.00000 0.10557
O5 -0.01478 0.01497 -0.01088
O6 -0.01477 -0.01496 -0.01088
O7 0.00667 0.00000 -0.05377
O8 0.00151 -0.00170 -0.00771
O9 0.00149 0.00173 -0.00771
O10 0.00231 0.00000 -0.02290
O11 -0.00210 0.00241 -0.00204
O12 -0.00209 -0.00245 -0.00203
O13 -0.00175 0.00000 0.02364
O14 -0.00022 0.00008 0.01080
O15 -0.00022 -0.00009 0.01080
O16 -0.00242 0.00000 0.02934
O17 0.00128 -0.00282 -0.00005
O18 0.00129 0.00283 -0.00005
O19 -0.00312 0.00000 -0.02165
O20 0.00162 -0.00135 -0.00963
O21 0.00164 0.00133 -0.00963
O22 -0.00186 0.00000 -0.02074
O23 -0.01747 0.01514 -0.01229
O24 -0.01748 -0.01514 -0.01229
O25 0.00120 0.00000 0.14244
O26 -0.00061 0.00066 0.03673
O27 -0.00062 -0.00064 0.03673
O28 0.00082 -0.00001 0.02875
O29 0.01158 -0.01169 -0.00511
O30 0.01160 0.01170 -0.00510
O31 0.00234 0.00000 -0.01476
O32 0.00009 -0.00038 -0.00893
O33 0.00009 0.00037 -0.00894
O34 -0.00016 0.00000 -0.05373
O35 0.01618 -0.01367 -0.01208
O36 0.01617 0.01369 -0.01208
K1 -0.00016 0.00000 0.00331
K2 -0.01659 0.00000 0.00095
K3 -0.00160 0.00000 0.00310
K4 0.00101 0.00000 0.00558
K5 -0.01638 0.00000 -0.00035
K6 -0.00057 0.00000 0.00205
K7 -0.00114 0.00000 0.00544
K8 -0.00035 0.00000 0.00705
K9 0.01615 0.00000 0.00000
K10 0.01453 0.00000 -0.00173
K11 0.00245 0.00000 0.00478
K12 -0.00098 0.00000 0.00567
V1 0.01318 -0.00001 0.12154
V2 0.01049 -0.00001 -0.00231
V3 -0.01623 -0.00001 -0.00322
Nb1 -0.00316 0.00004 -0.04698
Nb2 0.02297 0.00004 0.00534
Nb3 -0.00271 0.00004 0.06445
Sb1 0.00150 0.00000 -0.53224
Sb2 -0.01748 0.00000 0.00483
Sb3 -0.00318 0.00000 0.02851
Ta1 0.00004 -0.00003 0.03679
Ta2 0.00221 -0.00004 -0.04676
Ta3 0.00147 -0.00004 0.13986

Sb2 moved by -0.01424 0.00472 0.00000
O1 -0.03026 0.00760 -0.00113
O2 -0.00387 0.00261 -0.00173
O3 -0.00347 -0.00236 -0.00190
O4 0.00075 -0.00002 0.00076
O5 0.00028 -0.00094 0.00030
O6 0.00031 0.00098 0.00029
O7 0.00044 -0.00003 0.00183
O8 -0.00245 0.00084 -0.00243
O9 -0.00208 -0.00057 -0.00260
O10 -0.03017 0.00752 0.00016
O11 -0.08786 0.07384 0.00005
O12 -0.06066 -0.03644 -0.00010
O13 0.01200 -0.00273 0.03044
O14 -0.00439 0.00276 0.00157
O15 -0.00383 -0.00233 0.00163
O16 -0.00136 0.00028 0.00214
O17 0.00052 -0.00113 0.00017
O18 0.00051 0.00111 0.00017
O19 -0.00156 0.00027 -0.00193
O20 0.00750 -0.00424 -0.00115
O21 0.00696 0.00382 -0.00117
O22 0.01192 -0.00267 -0.02680
O23 0.05511 -0.03619 0.00024
O24 0.06062 0.03224 0.00024
O25 0.01278 -0.00266 -0.02283
O26 0.00872 -0.00538 -0.00004
O27 0.00815 0.00502 -0.00008
O28 0.00014 -0.00002 0.00574
O29 0.00079 -0.00156 0.00045
O30 0.00081 0.00158 0.00045
O31 0.00028 -0.00002 0.00030
O32 -0.00294 0.00130 0.00114
O33 -0.00232 -0.00081 0.00128
O34 0.01282 -0.00274 0.02635
O35 -0.07788 0.06396 -0.00011
O36 -0.05655 -0.03239 -0.00002
K1 -0.01691 -0.00181 0.01506
K2 -0.00022 0.00000 -0.00025
K3 -0.00040 0.00000 -0.00010
K4 -0.01600 -0.00178 0.01540
K5 0.01651 0.00915 0.00030
K6 -0.00041 0.00000 0.00054
K7 -0.00031 0.00000 -0.00087
K8 -0.01669 -0.00176 -0.01437
K9 -0.01615 -0.00177 -0.01508
K10 0.00023 0.00001 0.00025
K11 0.00024 0.00001 -0.00030
K12 0.01647 0.00929 -0.00004
V1 -0.00097 -0.00003 -0.00213
V2 -0.00139 0.00011 -0.00061
V3 -0.00039 -0.00001 -0.00245
Nb1 0.01074 -0.00063 -0.00045
Nb2 -0.14938 0.03670 -0.00068
Nb3 -0.00751 0.00008 -0.01721
Sb1 -0.00605 0.00005 0.01365
Sb2 0.51203 -0.15264 0.00157
Sb3 -0.00606 0.00008 0.01877
Ta1 0.00949 -0.00057 0.00170
Ta2 -0.00511 0.00000 -0.02321
Ta3 -0.15145 0.03507 -0.00124

Sb2 moved by 0.01424 -0.00472 0.00000
O1 0.03067 -0.00759 0.00117
O2 0.00426 -0.00259 0.00204
O3 0.00390 0.00232 0.00217
O4 -0.00051 0.00001 0.00013
O5 0.00073 -0.00148 -0.00005
O6 0.00073 0.00146 -0.00003
O7 -0.00066 0.00003 -0.00535
O8 0.00650 -0.00487 0.00118
O9 0.00609 0.00464 0.00138
O10 0.03039 -0.00752 -0.00077
O11 0.07687 -0.06172 -0.00085
O12 0.05865 0.03293 -0.00070
O13 -0.01145 0.00266 -0.02968
O14 0.00494 -0.00321 -0.00192
O15 0.00437 0.00275 -0.00199
O16 0.00193 -0.00028 0.00200
O17 0.00104 -0.00137 -0.00006
O18 0.00105 0.00141 -0.00005
O19 0.00173 -0.00026 -0.00299
O20 -0.00679 0.00354 -0.00027
O21 -0.00622 -0.00316 -0.00023
O22 -0.01160 0.00260 0.02407
O23 -0.05452 0.03609 -0.00097
O24 -0.06004 -0.03214 -0.00097
O25 -0.01243 0.00273 0.02467
O26 -0.00506 0.00203 0.00034
O27 -0.00453 -0.00162 0.00037
O28 -0.00029 0.00001 -0.00203
O29 -0.00012 -0.00080 0.00000
O30 -0.00011 0.00080 0.00002
O31 -0.00030 0.00001 -0.00018
O32 0.00542 -0.00412 -0.00194
O33 0.00481 0.00363 -0.00207
O34 -0.01258 0.00281 -0.03201
O35 0.09121 -0.07760 -0.00026
O36 0.06085 0.03728 -0.00035
K1 0.01685 0.00188 -0.01548
K2 0.00003 0.00000 0.00056
K3 0.00011 0.00001 -0.00071
K4 0.01581 0.00171 -0.01447
K5 -0.01649 -0.00915 -0.00027
K6 0.00026 0.00001 -0.00011
K7 0.00014 0.00001 0.00005
K8 0.01677 0.00183 0.01542
K9 0.01578 0.00171 0.01496
K10 -0.00061 -0.00001 0.00035
K11 -0.00067 -0.00001 -0.00032
K12 -0.01675 -0.00929 0.00048
V1 -0.00070 0.00001 0.00077
V2 -0.00140 -0.00012 0.00007
V3 0.00009 0.00000 0.00047
Nb1 -0.01416 0.00070 -0.00176
Nb2 0.14643 -0.03605 0.00389
Nb3 0.00233 -0.00002 0.02505
Sb1 0.00205 -0.00005 -0.01729
Sb2 -0.51435 0.15276 -0.00045
Sb3 0.00207 -0.00006 -0.01436
Ta1 -0.01436 0.00050 0.00389
Ta2 0.00248 -0.00006 0.02119
Ta3 0.14941 -0.03573 0.00423

Sb2 moved by 0.00000 0.00000 -0.01500
O1 0.00052 0.00000 -0.13371
O2 -0.01490 0.01262 0.01111
O3 -0.01488 -0.01264 0.01110
O4 0.00003 0.00000 0.02198
O5 0.00004 -0.00078 0.00588
O6 0.00006 0.00079 0.00588
O7 0.00013 0.00000 0.02250
O8 -0.01269 0.01055 0.01092
O9 -0.01271 -0.01053 0.01092
O10 -0.00054 0.00000 -0.11531
O11 -0.00021 0.00026 -0.03671
O12 -0.00019 -0.00030 -0.03671
O13 0.00219 0.00000 -0.02399
O14 0.01866 -0.01597 0.01087
O15 0.01865 0.01596 0.01087
O16 0.00231 0.00000 0.04911
O17 0.00091 -0.00131 0.00664
O18 0.00091 0.00132 0.00665
O19 -0.00114 0.00000 0.04457
O20 0.00157 -0.00177 0.00125
O21 0.00159 0.00175 0.00125
O22 -0.00163 -0.00001 -0.02301
O23 0.00043 -0.00020 -0.01066
O24 0.00043 0.00020 -0.01066
O25 -0.00144 0.00000 -0.02169
O26 0.00304 -0.00312 0.00152
O27 0.00302 0.00314 0.00152
O28 0.00408 -0.00001 0.02421
O29 0.00051 -0.00137 0.00511
O30 0.00052 0.00138 0.00511
O31 -0.00392 0.00000 0.02177
O32 0.01928 -0.01687 0.01156
O33 0.01928 0.01686 0.01155
O34 0.00178 0.00000 -0.02495
O35 0.00132 -0.00100 -0.03652
O36 0.00131 0.00102 -0.03652
K1 0.01608 0.00000 0.00044
K2 -0.00131 0.00000 -0.00426
K3 0.00091 0.00000 -0.00511
K4 0.01599 0.00000 0.00059
K5 -0.00032 0.00000 -0.00280
K6 0.00134 0.00000 -0.00446
K7 -0.00118 0.00000 -0.00492
K8 -0.01607 0.00000 0.00012
K9 -0.01605 0.00000 0.00048
K10 -0.00011 0.00000 -0.00552
K11 -0.00028 0.00000 -0.00614
K12 -0.00026 0.00000 -0.00325
V1 -0.00062 -0.00001 -0.03079
V2 -0.00097 -0.00001 -0.04682
V3 -0.00047 -0.00001 -0.02935
Nb1 -0.00405 0.00004 -0.13887
Nb2 -0.00049 0.00004 0.04416
Nb3 -0.02657 0.00004 -0.00365
Sb1 0.01560 0.00000 -0.00605
Sb2 -0.00009 0.00000 0.54141
Sb3 0.01443 0.00000 -0.00298
Ta1 -0.00603 -0.00003 -0.13359
Ta2 -0.02550 -0.00004 -0.00494
Ta3 -0.00225 -0.00004 0.04282

Sb2 moved by 0.00000 0.00000 0.01500
O1 -0.00016 0.00000 0.11254
O2 0.01521 -0.01256 -0.01069
O3 0.01523 0.01254 -0.01069
O4 0.00018 0.00000 -0.02105
O5 0.00095 -0.00162 -0.00563
O6 0.00097 0.00163 -0.00562
O7 -0.00039 0.00000 -0.02603
O8 0.01683 -0.01463 -0.01227
O9 0.01681 0.01466 -0.01227
O10 0.00084 0.00000 0.13603
O11 0.00073 -0.00045 0.03590
O12 0.00075 0.00041 0.03590
O13 -0.00165 0.00000 0.02463
O14 -0.01802 0.01547 -0.01111
O15 -0.01802 -0.01547 -0.01111
O16 -0.00172 0.00000 -0.04506
O17 0.00061 -0.00113 -0.00654
O18 0.00061 0.00114 -0.00653
O19 0.00133 0.00000 -0.04944
O20 -0.00087 0.00108 -0.00262
O21 -0.00085 -0.00110 -0.00262
O22 0.00195 0.00000 0.02039
O23 0.00018 0.00008 0.00993
O24 0.00018 -0.00008 0.00993
O25 0.00179 0.00000 0.02342
O26 0.00064 -0.00024 -0.00127
O27 0.00062 0.00027 -0.00127
O28 -0.00421 -0.00001 -0.02049
O29 0.00014 -0.00098 -0.00466
O30 0.00016 0.00098 -0.00465
O31 0.00393 0.00000 -0.02169
O32 -0.01691 0.01412 -0.01248
O33 -0.01691 -0.01413 -0.01249
O34 -0.00153 0.00000 0.01943
O35 0.00039 -0.00019 0.03616
O36 0.00038 0.00021 0.03616
K1 -0.01615 0.00000 -0.00054
K2 0.00111 0.00000 0.00455
K3 -0.00121 0.00000 0.00432
K4 -0.01617 0.00000 0.00002
K5 0.00033 0.00000 0.00283
K6 -0.00149 0.00000 0.00489
K7 0.00102 0.00000 0.00410
K8 0.01613 0.00000 0.00062
K9 0.01569 0.00000 -0.00029
K10 -0.00027 0.00000 0.00610
K11 -0.00015 0.00000 0.00555
K12 -0.00002 0.00000 0.00369
V1 -0.00102 -0.00001 0.02942
V2 -0.00177 -0.00001 0.04629
V3 0.00022 -0.00001 0.02738
Nb1 0.00060 0.00004 0.13534
Nb2 -0.00185 0.00004 -0.04095
Nb3 0.02161 0.00004 0.01135
Sb1 -0.01944 0.00000 0.00255
Sb2 -0.00218 0.00000 -0.54038
Sb3 -0.01859 0.00000 0.00728
Ta1 0.00119 -0.00003 0.14049
Ta2 0.02266 -0.00004 0.00306
Ta3 -0.00040 -0.00004 -0.03985

Sb3 moved by -0.01424 0.00472 0.00000
O1 0.00082 -0.00001 -0.00042
O2 0.00138 -0.00091 0.00026
O3 0.00139 0.00088 0.00026
O4 -0.00052 -0.00008 -0.00381
O5 0.00692 -0.00532 -0.00097
O6 0.00641 0.00488 -0.00068
O7 0.01126 -0.00255 -0.03269
O8 -0.07365 0.05955 0.00083
O9 -0.05433 -0.03014 0.00024
O10 0.01261 -0.00263 -0.02356
O11 -0.00431 0.00303 -0.00233
O12 -0.00390 -0.00281 -0.00249
O13 -0.00173 0.00033 0.00035
O14 -0.00011 0.00009 0.00014
O15 -0.00006 -0.00006 0.00014
O16 0.00207 0.00001 0.00753
O17 -0.00198 0.00082 0.00168
O18 -0.00156 -0.00044 0.00181
O19 0.01166 -0.00252 0.02659
O20 -0.09098 0.07689 -0.00084
O21 -0.06105 -0.03675 -0.00089
O22 -0.03024 0.00762 -0.00117
O23 -0.00440 0.00299 0.00118
O24 -0.00383 -0.00254 0.00124
O25 0.00052 -0.00001 0.00394
O26 0.00092 -0.00095 -0.00003
O27 0.00088 0.00094 0.00000
O28 0.00010 0.00010 0.00389
O29 -0.00381 0.00077 -0.00057
O30 -0.00353 -0.00084 -0.00062
O31 -0.02549 0.00634 -0.00356
O32 0.05449 -0.03632 -0.00003
O33 0.05995 0.03244 -0.00006
O34 0.01143 -0.00269 0.02542
O35 0.00816 -0.00473 -0.00040
O36 0.00762 0.00438 -0.00045
K1 -0.00029 0.00000 -0.00040
K2 0.00080 0.00003 -0.00019
K3 0.01623 0.00963 0.00054
K4 0.01621 0.00905 0.00074
K5 -0.00032 -0.00001 0.00034
K6 -0.00010 -0.00001 0.00087
K7 -0.01553 -0.00165 0.01311
K8 -0.01606 -0.00176 -0.01473
K9 0.00036 0.00001 0.00014
K10 -0.00105 -0.00001 -0.00013
K11 -0.01858 -0.00194 -0.01686
K12 -0.01642 -0.00176 0.01502
V1 -0.00610 0.00016 0.01958
V2 -0.00323 -0.00008 -0.02012
V3 0.00354 0.00069 -0.00300
Nb1 -0.00287 0.00002 -0.00420
Nb2 0.01135 -0.00071 0.00282
Nb3 -0.14790 0.03592 0.00629
Sb1 -0.00250 -0.00001 -0.00069
Sb2 -0.00523 0.00007 0.01617
Sb3 0.50908 -0.15234 0.00664
Ta1 -0.14996 0.03497 -0.00089
Ta2 0.00034 -0.00001 -0.00161
Ta3 -0.00481 -0.00003 -0.01943

Sb3 moved by 0.01424 -0.00472 0.00000
O1 -0.00041 0.00002 -0.00088
O2 -0.00105 0.00097 0.00004
O3 -0.00103 -0.00098 0.00002
O4 0.00073 0.00007 0.00467
O5 -0.00598 0.00295 0.00117
O6 -0.00541 -0.00248 0.00090
O7 -0.01147 0.00248 0.02921
O8 0.08803 -0.07466 -0.00212
O9 0.05991 0.03678 -0.00148
O10 -0.01241 0.00270 0.02430
O11 0.00385 -0.00220 0.00154
O12 0.00348 0.00191 0.00169
O13 0.00226 -0.00033 0.00043
O14 0.00074 -0.00060 -0.00050
O15 0.00069 0.00055 -0.00050
O16 -0.00151 0.00000 -0.00334
O17 0.00355 -0.00331 -0.00161
O18 0.00316 0.00297 -0.00171
O19 -0.01154 0.00260 -0.03157
O20 0.08098 -0.06606 -0.00051
O21 0.06023 0.03478 -0.00048
O22 0.03052 -0.00762 -0.00023
O23 0.00495 -0.00307 -0.00189
O24 0.00436 0.00260 -0.00197
O25 -0.00017 0.00001 -0.00201
O26 0.00275 -0.00241 0.00029
O27 0.00275 0.00246 0.00026
O28 -0.00020 -0.00011 -0.00009
O29 0.00439 -0.00304 0.00100
O30 0.00413 0.00313 0.00109
O31 0.02540 -0.00632 0.00238
O32 -0.05213 0.03359 -0.00076
O33 -0.05760 -0.02973 -0.00075
O34 -0.01114 0.00262 -0.03118
O35 -0.00539 0.00248 0.00008
O36 -0.00487 -0.00208 0.00013
K1 0.00002 0.00000 0.00024
K2 -0.00101 -0.00002 0.00050
K3 -0.01653 -0.00961 -0.00138
K4 -0.01619 -0.00905 -0.00005
K5 0.00033 0.00000 -0.00036
K6 -0.00003 0.00002 -0.00044
K7 0.01516 0.00160 -0.01367
K8 0.01572 0.00170 0.01523
K9 -0.00052 -0.00001 0.00001
K10 0.00067 0.00002 0.00074
K11 0.01840 0.00201 0.01656
K12 0.01635 0.00182 -0.01480
V1 0.00457 -0.00019 -0.02087
V2 0.00047 0.00004 0.01968
V3 -0.00378 -0.00072 0.00079
Nb1 -0.00057 0.00005 0.00169
Nb2 -0.01400 0.00079 0.00066
Nb3 0.14256 -0.03528 0.00150
Sb1 -0.00142 0.00002 -0.00286
Sb2 0.00289 -0.00007 -0.01517
Sb3 -0.51261 0.15197 -0.00239
Ta1 0.14553 -0.03566 0.00680
Ta2 -0.00308 -0.00006 -0.00038
Ta3 0.00256 -0.00003 0.02231

Sb3 moved by 0.00000 0.00000 -0.01500
O1 -0.00219 0.00000 0.02381
O2 0.00016 -0.00022 0.00733
O3 0.00017 0.00021 0.00732
O4 -0.00244 0.00000 0.01385
O5 0.00022 -0.00201 0.00029
O6 0.00024 0.00202 0.00030
O7 -0.00309 0.00000 -0.02768
O8 0.00038 -0.00040 -0.03613
O9 0.00036 0.00043 -0.03613
O10 -0.00174 0.00000 -0.02326
O11 -0.01589 0.01358 0.01090
O12 -0.01588 -0.01362 0.01091
O13 0.00074 0.00000 0.05104
O14 0.00121 -0.00097 0.00872
O15 0.00121 0.00097 0.00872
O16 0.00167 0.00000 0.02508
O17 0.01270 -0.01235 0.00592
O18 0.01270 0.01236 0.00592
O19 0.00060 0.00000 -0.02886
O20 0.00254 -0.00234 -0.03683
O21 0.00256 0.00232 -0.03683
O22 0.00082 0.00000 -0.13861
O23 0.01843 -0.01554 0.01066
O24 0.01843 0.01554 0.01067
O25 0.00247 0.00000 0.01934
O26 0.00111 -0.00095 0.00943
O27 0.00110 0.00098 0.00943
O28 0.00680 -0.00001 0.05314
O29 -0.01469 0.01472 0.01111
O30 -0.01467 -0.01471 0.01111
O31 -0.01178 0.00000 -0.10698
O32 0.00061 -0.00105 -0.01143
O33 0.00061 0.00104 -0.01144
O34 0.00236 0.00000 -0.02807
O35 0.00316 -0.00307 0.00126
O36 0.00315 0.00309 0.00126
K1 -0.00153 0.00000 -0.00545
K2 -0.00175 0.00000 -0.00591
K3 -0.00086 0.00000 -0.00242
K4 -0.00037 0.00000 -0.00252
K5 0.00119 0.00000 -0.00543
K6 0.00293 0.00000 -0.00519
K7 0.01480 0.00000 0.00158
K8 -0.01627 0.00000 0.00080
K9 0.00026 0.00000 -0.00670
K10 -0.00141 0.00000 -0.00332
K11 -0.01663 0.00000 -0.00122
K12 0.01598 0.00000 0.00087
V1 0.01166 -0.00001 0.00271
V2 -0.01711 -0.00001 -0.00259
V3 0.01283 -0.00001 -0.12190
Nb1 -0.00236 0.00004 -0.03664
Nb2 -0.00316 0.00004 -0.13656
Nb3 -0.00283 0.00004 0.05091
Sb1 -0.00092 0.00000 -0.02812
Sb2 0.01636 0.00000 -0.00455
Sb3 0.00229 0.00000 0.53089
Ta1 0.00043 -0.00003 0.04795
Ta2 -0.00141 -0.00004 -0.06283
Ta3 -0.02620 -0.00004 0.00033

Sb3 moved by 0.00000 0.00000 0.01500
O1 0.00258 0.00000 -0.02510
O2 0.00017 0.00029 -0.00702
O3 0.00018 -0.00030 -0.00702
O4 0.00267 0.00000 -0.01292
O5 0.00074 -0.00037 -0.00004
O6 0.00076 0.00038 -0.00004
O7 0.00287 0.00000 0.02432
O8 0.00270 -0.00262 0.03492
O9 0.00268 0.00265 0.03492
O10 0.00195 0.00000 0.02386
O11 0.01537 -0.01271 -0.01160
O12 0.01538 0.01267 -0.01160
O13 -0.00021 0.00000 -0.05041
O14 -0.00057 0.00046 -0.00908
O15 -0.00058 -0.00047 -0.00908
O16 -0.00113 0.00000 -0.02088
O17 -0.01128 0.00999 -0.00589
O18 -0.01128 -0.00999 -0.00588
O19 -0.00046 0.00000 0.02408
O20 -0.00075 0.00056 0.03545
O21 -0.00073 -0.00058 0.03545
O22 -0.00050 0.00000 0.11569
O23 -0.01780 0.01541 -0.01128
O24 -0.01780 -0.01540 -0.01127
O25 -0.00209 0.00000 -0.01742
O26 0.00255 -0.00240 -0.00917
O27 0.00253 0.00242 -0.00917
O28 -0.00690 -0.00001 -0.04934
O29 0.01527 -0.01692 -0.01082
O30 0.01528 0.01693 -0.01081
O31 0.01254 0.00000 0.12654
O32 0.00180 -0.00173 0.01064
O33 0.00180 0.00172 0.01063
O34 -0.00207 0.00000 0.02217
O35 -0.00039 0.00081 -0.00163
O36 -0.00040 -0.00078 -0.00163
K1 0.00125 0.00000 0.00529
K2 0.00154 0.00000 0.00623
K3 0.00055 0.00000 0.00157
K4 0.00038 0.00000 0.00321
K5 -0.00117 0.00000 0.00541
K6 -0.00306 0.00000 0.00562
K7 -0.01514 0.00000 -0.00244
K8 0.01595 0.00000 0.00002
K9 -0.00042 0.00000 0.00683
K10 0.00103 0.00000 0.00392
K11 0.01642 0.00000 0.00056
K12 -0.01607 0.00000 -0.00034
V1 -0.01324 -0.00001 -0.00413
V2 0.01454 -0.00001 0.00195
V3 -0.01295 -0.00001 0.12093
Nb1 -0.00107 0.00004 0.03411
Nb2 0.00048 0.00004 0.13881
Nb3 -0.00194 0.00004 -0.04313
Sb1 -0.00300 0.00000 0.02454
Sb2 -0.01854 0.00000 0.00571
Sb3 -0.00721 0.00000 -0.52580
Ta1 -0.00559 -0.00003 -0.04209
Ta2 -0.00133 -0.00004 0.06089
Ta3 0.02375 -0.00004 0.00272

Ta1 moved by -0.01424 0.00472 0.00000
O1 -0.00137 0.00004 -0.00027
O2 -0.00119 0.00117 0.00042
O3 -0.00114 -0.00116 0.00041
O4 0.00241 0.00003 0.00782
O5 -0.00437 0.00220 0.00278
O6 -0.00393 -0.00188 0.00253
O7 0.01166 -0.00324 0.04022
O8 -0.07115 0.06251 -0.00043
O9 -0.04948 -0.03499 -0.00068
O10 -0.03058 0.00721 0.01194
O11 -0.00310 0.00158 0.00259
O12 -0.00280 -0.00150 0.00241
O13 0.00177 -0.00020 0.00550
O14 -0.00057 0.00041 -0.00025
O15 -0.00060 -0.00043 -0.00025
O16 -0.00125 0.00011 0.00095
O17 -0.00274 0.00060 -0.00096
O18 -0.00259 -0.00053 -0.00112
O19 -0.03129 0.00782 -0.01564
O20 0.05170 -0.02422 -0.00062
O21 0.06624 0.02393 -0.00063
O22 0.01980 -0.00453 0.03159
O23 0.01139 -0.00701 -0.00097
O24 0.01042 0.00622 -0.00076
O25 0.00113 -0.00007 -0.00348
O26 0.00379 -0.00324 0.00035
O27 0.00378 0.00327 0.00036
O28 -0.00140 -0.00007 -0.00338
O29 0.00853 -0.00634 -0.00017
O30 0.00795 0.00594 -0.00020
O31 0.01824 -0.00423 -0.03592
O32 -0.02829 0.01238 0.00071
O33 -0.04210 -0.01879 0.00010
O34 0.01416 -0.00354 -0.04397
O35 -0.00366 0.00157 -0.00277
O36 -0.00312 -0.00118 -0.00248
K1 -0.00056 -0.00001 0.00031
K2 -0.00048 -0.00001 0.00099
K3 -0.02099 -0.00237 0.01662
K4 -0.02204 -0.00249 -0.01827
K5 0.00094 0.00002 -0.00021
K6 -0.00105 -0.00001 -0.00049
K7 -0.01939 -0.00223 -0.02004
K8 -0.01745 -0.00203 0.01798
K9 -0.00052 -0.00002 -0.00054
K10 0.00114 0.00002 -0.00005
K11 0.02035 0.01133 0.00292
K12 0.02044 0.01105 -0.00126
V1 -0.00122 -0.00007 -0.02992
V2 0.00797 -0.00043 0.00283
V3 -0.00730 0.00007 0.02163
Nb1 0.00128 0.00002 -0.00096
Nb2 -0.01339 0.00094 -0.02466
Nb3 -0.17980 0.04868 0.00056
Sb1 -0.00267 0.00002 -0.00412
Sb2 0.01077 -0.00052 -0.00271
Sb3 -0.15002 0.03581 0.00503
Ta1 0.44002 -0.11801 0.00635
Ta2 -0.00271 -0.00004 -0.00040
Ta3 -0.00954 0.00043 0.03261

Ta1 moved by 0.01424 -0.00472 0.00000
O1 0.00178 -0.00004 -0.00101
O2 0.00153 -0.00112 -0.00011
O3 0.00151 0.00107 -0.00012
O4 -0.00218 -0.00003 -0.00694
O5 0.00541 -0.00464 -0.00254
O6 0.00501 0.00433 -0.00229
O7 -0.01197 0.00335 -0.04387
O8 0.06501 -0.05594 -0.00081
O9 0.05246 0.03745 -0.00055
O10 0.03066 -0.00715 -0.00901
O11 0.00250 -0.00065 -0.00343
O12 0.00226 0.00050 -0.00323
O13 -0.00127 0.00020 -0.00464
O14 0.00117 -0.00089 -0.00010
O15 0.00120 0.00091 -0.00010
O16 0.00182 -0.00011 0.00336
O17 0.00418 -0.00299 0.00115
O18 0.00405 0.00295 0.00128
O19 0.03125 -0.00778 0.00877
O20 -0.05092 0.02343 -0.00077
O21 -0.06569 -0.02333 -0.00076
O22 -0.01952 0.00447 -0.03446
O23 -0.01080 0.00690 0.00030
O24 -0.00982 -0.00611 0.00008
O25 -0.00075 0.00007 0.00543
O26 -0.00012 -0.00012 -0.00009
O27 -0.00014 0.00014 -0.00010
O28 0.00124 0.00007 0.00710
O29 -0.00792 0.00403 0.00055
O30 -0.00731 -0.00361 0.00061
O31 -0.01819 0.00417 0.03609
O32 0.03937 -0.02399 -0.00149
O33 0.04548 0.02342 -0.00091
O34 -0.01396 0.00364 0.03834
O35 0.00650 -0.00387 0.00241
O36 0.00594 0.00353 0.00211
K1 0.00028 0.00001 -0.00047
K2 0.00030 0.00002 -0.00068
K3 0.02049 0.00231 -0.01713
K4 0.02184 0.00241 0.01862
K5 -0.00093 -0.00002 0.00019
K6 0.00090 0.00001 0.00093
K7 0.01952 0.00234 0.01960
K8 0.01757 0.00212 -0.01753
K9 0.00036 0.00002 0.00068
K10 -0.00153 -0.00002 0.00064
K11 -0.02080 -0.01133 -0.00352
K12 -0.02073 -0.01105 0.00174
V1 -0.00045 0.00005 0.02876
V2 -0.01068 0.00046 -0.00392
V3 0.00712 -0.00010 -0.02346
Nb1 -0.00471 0.00005 -0.00163
Nb2 0.01088 -0.00088 0.02771
Nb3 0.17556 -0.04976 0.00725
Sb1 -0.00128 -0.00001 0.00055
Sb2 -0.01308 0.00054 0.00413
Sb3 0.14546 -0.03483 -0.00067
Ta1 -0.44294 0.11596 -0.00068
Ta2 -0.00001 -0.00003 -0.00158
Ta3 0.00712 -0.00051 -0.02983

Ta1 moved by 0.00000 0.00000 -0.01500
O1 0.00029 0.00000 0.03793
O2 0.00287 -0.00212 0.01071
O3 0.00289 0.00210 0.01070
O4 0.00311 0.00000 0.01846
O5 0.01571 -0.01586 0.00709
O6 0.01573 0.01587 0.00709
O7 0.00141 0.00000 -0.03965
O8 0.00668 -0.00606 -0.04039
O9 0.00666 0.00608 -0.04039
O10 0.00247 0.00000 -0.11645
O11 0.01925 -0.01634 0.01903
O12 0.01927 0.01630 0.01903
O13 0.00223 0.00000 0.03730
O14 -0.00300 0.00268 0.01026
O15 -0.00300 -0.00268 0.01026
O16 0.00817 0.00000 0.06437
O17 -0.01731 0.01773 0.01582
O18 -0.01731 -0.01772 0.01582
O19 -0.00935 0.00000 -0.06663
O20 0.00007 -0.00008 -0.01386
O21 0.00008 0.00006 -0.01386
O22 0.00377 0.00000 -0.01735
O23 0.00055 -0.00032 0.00349
O24 0.00055 0.00032 0.00350
O25 -0.00175 0.00000 0.02688
O26 0.00140 -0.00151 0.00964
O27 0.00139 0.00153 0.00964
O28 -0.00450 -0.00001 0.02572
O29 0.00006 -0.00219 0.00078
O30 0.00008 0.00220 0.00078
O31 -0.00426 0.00000 -0.02432
O32 -0.00474 0.00401 -0.04131
O33 -0.00474 -0.00402 -0.04132
O34 -0.00277 0.00000 -0.02937
O35 -0.01763 0.01540 0.01855
O36 -0.01764 -0.01538 0.01855
K1 0.00019 0.00000 -0.00757
K2 0.00326 0.00000 -0.00632
K3 0.01760 0.00000 0.00337
K4 -0.02064 0.00000 0.00037
K5 -0.00016 0.00000 -0.00907
K6 -0.00180 0.00000 -0.00412
K7 -0.01916 0.00000 0.00021
K8 0.01954 0.00000 0.00121
K9 -0.00023 0.00000 -0.00735
K10 -0.00160 0.00000 -0.00687
K11 -0.00179 0.00000 -0.00055
K12 0.00054 0.00000 -0.00381
V1 -0.02141 -0.00001 0.00576
V2 0.01240 -0.00001 -0.15847
V3 0.01548 -0.00001 -0.00386
Nb1 -0.00092 0.00004 -0.06829
Nb2 -0.02812 0.00004 -0.01930
Nb3 0.00452 0.00004 0.06592
Sb1 -0.00520 0.00000 -0.03560
Sb2 -0.00229 0.00000 -0.13728
Sb3 -0.00587 0.00000 0.04719
Ta1 0.00069 -0.00003 0.48398
Ta2 0.00404 -0.00004 -0.04844
Ta3 0.02421 -0.00004 -0.00760

Ta1 moved by 0.00000 0.00000 0.01500
O1 0.00011 0.00000 -0.03915
O2 -0.00253 0.00217 -0.01040
O3 -0.00252 -0.00219 -0.01041
O4 -0.00291 0.00000 -0.01756
O5 -0.01494 0.01366 -0.00696
O6 -0.01492 -0.01365 -0.00695
O7 -0.00162 0.00000 0.03639
O8 -0.00093 0.00036 0.03911
O9 -0.00095 -0.00034 0.03911
O10 -0.00197 0.00000 0.09821
O11 -0.01978 0.01724 -0.01978
O12 -0.01976 -0.01728 -0.01977
O13 -0.00169 0.00000 -0.03648
O14 0.00361 -0.00316 -0.01061
O15 0.00361 0.00316 -0.01061
O16 -0.00759 0.00000 -0.06000
O17 0.01870 -0.01997 -0.01587
O18 0.01870 0.01998 -0.01587
O19 0.01026 0.00000 0.08046
O20 0.00062 -0.00061 0.01249
O21 0.00064 0.00059 0.01249
O22 -0.00352 0.00000 0.01438
O23 0.00006 0.00020 -0.00426
O24 0.00005 -0.00020 -0.00426
O25 0.00210 0.00000 -0.02497
O26 0.00225 -0.00184 -0.00937
O27 0.00224 0.00187 -0.00937
O28 0.00437 -0.00001 -0.02192
O29 0.00055 -0.00013 -0.00032
O30 0.00057 0.00014 -0.00031
O31 0.00421 0.00000 0.02458
O32 0.00570 -0.00534 0.04049
O33 0.00570 0.00533 0.04048
O34 0.00309 0.00000 0.02343
O35 0.02042 -0.01770 -0.01885
O36 0.02041 0.01772 -0.01885
K1 -0.00045 0.00000 0.00742
K2 -0.00345 0.00000 0.00662
K3 -0.01812 0.00000 -0.00419
K4 0.02041 0.00000 0.00032
K5 0.00018 0.00000 0.00904
K6 0.00167 0.00000 0.00456
K7 0.01931 0.00000 -0.00105
K8 -0.01943 0.00000 -0.00040
K9 0.00005 0.00000 0.00749
K10 0.00121 0.00000 0.00748
K11 0.00132 0.00000 -0.00008
K12 -0.00084 0.00000 0.00432
V1 0.02006 -0.00001 -0.00730
V2 -0.01491 0.00000 0.15935
V3 -0.01566 -0.00001 0.00181
Nb1 -0.00252 0.00004 0.06569
Nb2 0.02531 0.00004 0.02265
Nb3 -0.01009 0.00004 -0.05818
Sb1 0.00128 0.00000 0.03204
Sb2 0.00002 0.00000 0.13680
Sb3 0.00221 0.00000 -0.04284
Ta1 -0.00667 -0.00003 -0.47742
Ta2 -0.00677 -0.00004 0.04643
Ta3 -0.02639 -0.00004 0.01073

Ta2 moved by -0.01424 0.00472 0.00000
O1 0.01380 -0.00351 0.03421
O2 0.05193 -0.02409 -0.00011
O3 0.06669 0.02392 -0.00010
O4 0.01842 -0.00421 0.03584
O5 0.00881 -0.00643 0.00031
O6 0.00822 0.00603 0.00036
O7 -0.00138 -0.00007 0.00307
O8 0.00129 -0.00142 -0.00113
O9 0.00131 0.00147 -0.00110
O10 0.00071 -0.00001 -0.00021
O11 -0.00650 0.00429 0.00243
O12 -0.00618 -0.00410 0.00238
O13 -0.03156 0.00770 -0.00983
O14 -0.03480 0.01901 -0.00226
O15 -0.04627 -0.02273 -0.00144
O16 0.01264 -0.00338 -0.04028
O17 -0.00383 0.00180 -0.00294
O18 -0.00347 -0.00155 -0.00266
O19 0.00246 0.00007 -0.01118
O20 -0.00021 -0.00001 -0.00064
O21 -0.00019 -0.00002 -0.00064
O22 -0.00157 0.00014 -0.00231
O23 -0.00366 0.00219 -0.00286
O24 -0.00348 -0.00204 -0.00281
O25 0.01957 -0.00450 -0.03047
O26 -0.07049 0.06191 0.00092
O27 -0.04951 -0.03525 0.00075
O28 -0.03078 0.00757 0.01312
O29 -0.00314 0.00071 0.00115
O30 -0.00296 -0.00059 0.00130
O31 -0.00180 0.00010 0.00085
O32 0.00298 -0.00279 -0.00079
O33 0.00298 0.00279 -0.00077
O34 0.00117 -0.00014 -0.00741
O35 0.01046 -0.00622 0.00071
O36 0.00982 0.00583 0.00065
K1 -0.02193 -0.00249 0.01847
K2 0.02065 0.01149 -0.00282
K3 0.00119 0.00002 0.00007
K4 0.00066 0.00001 0.00038
K5 -0.01737 -0.00215 -0.01831
K6 -0.02120 -0.00238 -0.01676
K7 -0.00047 -0.00001 -0.00111
K8 -0.00040 -0.00001 0.00077
K9 0.02056 0.01082 0.00122
K10 -0.02006 -0.00232 0.02049
K11 -0.00119 -0.00001 0.00054
K12 -0.00048 0.00000 -0.00021
V1 -0.00817 0.00010 -0.02269
V2 -0.00225 -0.00003 0.03000
V3 0.00966 -0.00056 -0.00345
Nb1 -0.17939 0.04879 0.00466
Nb2 0.01524 -0.00105 0.00542
Nb3 -0.00401 0.00003 0.00319
Sb1 -0.15015 0.03563 -0.00532
Sb2 -0.00497 0.00004 -0.02222
Sb3 -0.00032 0.00003 0.00216
Ta1 -0.00378 -0.00004 0.00808
Ta2 0.44627 -0.11882 -0.00471
Ta3 -0.00952 0.00045 0.02599

Ta2 moved by 0.01424 -0.00472 0.00000
O1 -0.01344 0.00361 -0.03551
O2 -0.05149 0.02404 0.00042
O3 -0.06649 -0.02405 0.00041
O4 -0.01814 0.00415 -0.03499
O5 -0.00787 0.00406 -0.00001
O6 -0.00723 -0.00364 -0.00006
O7 0.00114 0.00007 -0.00659
O8 0.00283 -0.00265 -0.00011
O9 0.00278 0.00265 -0.00014
O10 -0.00048 0.00001 0.00098
O11 0.00608 -0.00349 -0.00322
O12 0.00577 0.00320 -0.00318
O13 0.03196 -0.00764 0.00866
O14 0.04456 -0.02891 0.00196
O15 0.04787 0.02514 0.00110
O16 -0.01214 0.00349 0.04455
O17 0.00543 -0.00432 0.00306
O18 0.00507 0.00408 0.00279
O19 -0.00229 -0.00007 0.00618
O20 0.00090 -0.00068 -0.00075
O21 0.00093 0.00067 -0.00075
O22 0.00187 -0.00015 -0.00057
O23 0.00417 -0.00222 0.00216
O24 0.00400 0.00210 0.00209
O25 -0.01922 0.00444 0.03242
O26 0.06400 -0.05475 -0.00056
O27 0.05211 0.03703 -0.00046
O28 0.03050 -0.00757 -0.00738
O29 0.00368 -0.00297 -0.00079
O30 0.00355 0.00287 -0.00088
O31 0.00180 -0.00011 -0.00078
O32 -0.00056 0.00000 -0.00001
O33 -0.00056 -0.00001 -0.00004
O34 -0.00093 0.00015 0.00169
O35 -0.00771 0.00397 -0.00114
O36 -0.00707 -0.00353 -0.00106
K1 0.02142 0.00241 -0.01830
K2 -0.02086 -0.01148 0.00311
K3 -0.00150 -0.00001 -0.00087
K4 -0.00065 -0.00001 0.00028
K5 0.01764 0.00223 0.01864
K6 0.02084 0.00231 0.01690
K7 0.00033 0.00002 0.00028
K8 0.00028 0.00001 0.00002
K9 -0.02073 -0.01082 -0.00105
K10 0.01997 0.00242 -0.02028
K11 0.00076 0.00001 -0.00116
K12 0.00020 0.00000 0.00070
V1 0.00662 -0.00013 0.02117
V2 -0.00052 0.00000 -0.03070
V3 -0.00989 0.00059 0.00198
Nb1 0.17664 -0.04974 -0.00723
Nb2 -0.01791 0.00114 -0.00267
Nb3 -0.00107 0.00004 0.00460
Sb1 0.14568 -0.03467 0.00176
Sb2 0.00261 -0.00002 0.02350
Sb3 -0.00374 -0.00002 0.00223
Ta1 -0.00108 -0.00003 -0.00219
Ta2 -0.44772 0.11733 0.00257
Ta3 0.00734 -0.00055 -0.02281

Ta2 moved by 0.00000 0.00000 -0.01500
O1 0.00380 0.00000 -0.03209
O2 0.00031 -0.00002 -0.01287
O3 0.00032 0.00000 -0.01287
O4 0.00525 0.00000 -0.02057
O5 0.00100 -0.00033 0.00166
O6 0.00102 0.00034 0.00166
O7 0.00384 0.00000 0.02732
O8 0.00138 -0.00150 0.01252
O9 0.00136 0.00152 0.01252
O10 0.00314 0.00000 0.03252
O11 0.02088 -0.01754 0.01352
O12 0.02089 0.01750 0.01353
O13 -0.00128 0.00000 -0.04370
O14 0.00028 -0.00015 -0.03862
O15 0.00028 0.00015 -0.03862
O16 -0.00096 0.00000 -0.03364
O17 -0.01563 0.01443 0.00789
O18 -0.01563 -0.01442 0.00789
O19 -0.00163 0.00000 0.02782
O20 0.00101 -0.00093 0.01274
O21 0.00103 0.00091 0.01274
O22 -0.00034 0.00000 0.04797
O23 -0.02404 0.02089 0.01452
O24 -0.02405 -0.02088 0.01452
O25 -0.00420 0.00000 -0.01920
O26 0.00298 -0.00312 -0.03717
O27 0.00296 0.00314 -0.03717
O28 0.00960 -0.00001 -0.07094
O29 0.01962 -0.02136 0.01592
O30 0.01964 0.02137 0.01593
O31 -0.00842 0.00000 0.05266
O32 0.00130 -0.00116 0.00928
O33 0.00130 0.00116 0.00928
O34 -0.00342 0.00000 0.03371
O35 -0.00140 0.00185 0.00238
O36 -0.00141 -0.00183 0.00238
K1 0.01891 0.00000 0.00138
K2 0.00170 0.00000 -0.00078
K3 0.00153 0.00000 -0.00875
K4 0.00004 0.00000 -0.00877
K5 -0.01846 0.00000 0.00208
K6 -0.01862 0.00000 0.00358
K7 -0.00410 0.00000 -0.00773
K8 0.00202 0.00000 -0.00679
K9 -0.00062 0.00000 -0.00163
K10 0.01968 0.00000 0.00023
K11 0.00184 0.00000 -0.00530
K12 -0.00237 0.00000 -0.00706
V1 -0.01810 -0.00001 -0.00915
V2 0.01985 -0.00001 -0.00150
V3 -0.01400 -0.00001 -0.15934
Nb1 -0.00572 0.00004 0.06100
Nb2 0.00137 0.00004 -0.17286
Nb3 -0.00456 0.00004 -0.04746
Sb1 -0.00049 0.00000 0.04397
Sb2 -0.02443 0.00000 -0.00350
Sb3 -0.00269 0.00000 -0.05964
Ta1 -0.00179 -0.00003 -0.04445
Ta2 -0.00566 -0.00004 0.44069
Ta3 0.03392 -0.00004 -0.01368

Ta2 moved by 0.00000 0.00000 0.01500
O1 -0.00336 0.00000 0.03108
O2 0.00002 0.00006 0.01318
O3 0.00004 -0.00008 0.01318
O4 -0.00509 0.00000 0.02130
O5 -0.00006 -0.00204 -0.00143
O6 -0.00004 0.00205 -0.00143
O7 -0.00406 0.00000 -0.03098
O8 0.00276 -0.00260 -0.01377
O9 0.00274 0.00263 -0.01377
O10 -0.00295 0.00000 -0.03180
O11 -0.02144 0.01844 -0.01450
O12 -0.02142 -0.01848 -0.01449
O13 0.00194 0.00000 0.06151
O14 -0.00104 0.00104 0.03820
O15 -0.00104 -0.00105 0.03820
O16 0.00158 0.00000 0.03755
O17 0.01697 -0.01669 -0.00767
O18 0.01697 0.01670 -0.00767
O19 0.00176 0.00000 -0.03285
O20 -0.00033 0.00026 -0.01415
O21 -0.00031 -0.00027 -0.01415
O22 0.00065 0.00000 -0.05077
O23 0.02472 -0.02105 -0.01542
O24 0.02472 0.02105 -0.01542
O25 0.00453 0.00000 0.02132
O26 0.00224 -0.00180 0.03740
O27 0.00223 0.00182 0.03740
O28 -0.00909 -0.00001 0.05646
O29 -0.01914 0.01927 -0.01531
O30 -0.01912 -0.01926 -0.01530
O31 0.00843 0.00000 -0.05265
O32 0.00110 -0.00160 -0.01010
O33 0.00110 0.00159 -0.01011
O34 0.00371 0.00000 -0.03947
O35 0.00418 -0.00413 -0.00272
O36 0.00417 0.00415 -0.00272
K1 -0.01945 0.00000 -0.00158
K2 -0.00194 0.00000 0.00112
K3 -0.00184 0.00000 0.00794
K4 -0.00003 0.00000 0.00947
K5 0.01875 0.00000 -0.00214
K6 0.01826 0.00000 -0.00312
K7 0.00395 0.00000 0.00692
K8 -0.00214 0.00000 0.00760
K9 0.00045 0.00000 0.00172
K10 -0.01975 0.00000 0.00039
K11 -0.00226 0.00000 0.00468
K12 0.00210 0.00000 0.00756
V1 0.01657 -0.00001 0.00793
V2 -0.02229 -0.00001 0.00121
V3 0.01398 -0.00001 0.15593
Nb1 0.00162 0.00004 -0.06358
Nb2 -0.00408 0.00004 0.17787
Nb3 -0.00051 0.00004 0.05538
Sb1 -0.00296 0.00000 -0.04762
Sb2 0.02235 0.00000 0.00449
Sb3 -0.00139 0.00000 0.06407
Ta1 -0.00303 -0.00003 0.05042
Ta2 0.00206 -0.00004 -0.44141
Ta3 -0.03646 -0.00004 0.01656

Ta3 moved by -0.01424 0.00472 0.00000
O1 0.02007 -0.00451 0.03208
O2 -0.00261 0.00109 0.00295
O3 -0.00237 -0.00103 0.00272
O4 -0.00121 0.00004 -0.00004
O5 -0.00001 -0.00087 0.00012
O6 0.00000 0.00086 0.00013
O7 -0.00179 0.00018 -0.00208
O8 0.01125 -0.00724 0.00056
O9 0.01058 0.00685 0.00048
O10 0.01965 -0.00449 -0.03145
O11 0.05273 -0.02473 -0.00062
O12 0.06757 0.02439 -0.00062
O13 0.01457 -0.00374 -0.04243
O14 0.01142 -0.00718 -0.00123
O15 0.01044 0.00638 -0.00101
O16 0.00130 -0.00017 0.00650
O17 0.00173 -0.00211 -0.00003
O18 0.00174 0.00213 -0.00002
O19 0.00058 -0.00011 -0.00673
O20 -0.00588 0.00348 0.00233
O21 -0.00555 -0.00327 0.00228
O22 0.01371 -0.00357 0.03442
O23 -0.03717 0.02084 -0.00132
O24 -0.04790 -0.02366 -0.00107
O25 -0.03069 0.00720 0.00908
O26 -0.00319 0.00097 -0.00288
O27 -0.00268 -0.00061 -0.00254
O28 0.00105 -0.00010 -0.00428
O29 -0.00007 -0.00074 0.00002
O30 -0.00005 0.00075 0.00004
O31 0.00070 -0.00001 0.00016
O32 -0.00279 0.00089 -0.00280
O33 -0.00261 -0.00076 -0.00276
O34 -0.03310 0.00806 -0.01139
O35 -0.06681 0.05856 0.00063
O36 -0.04808 -0.03419 0.00026
K1 0.02090 0.01127 -0.00146
K2 -0.00056 -0.00001 0.00084
K3 -0.00056 0.00000 -0.00101
K4 -0.01776 -0.00220 -0.01852
K5 -0.02214 -0.00249 -0.01833
K6 0.00084 0.00003 0.00015
K7 0.00055 0.00002 -0.00038
K8 0.02084 0.01095 0.00168
K9 -0.01806 -0.00214 0.01850
K10 -0.00058 -0.00002 -0.00006
K11 -0.00046 -0.00001 -0.00005
K12 -0.02210 -0.00250 0.01875
V1 0.00004 0.00002 -0.00046
V2 -0.00162 -0.00007 -0.00040
V3 -0.00052 -0.00001 0.00104
Nb1 -0.01374 0.00094 -0.02631
Nb2 -0.18089 0.04944 0.00467
Nb3 0.01401 -0.00106 0.00699
Sb1 0.01021 -0.00062 -0.00409
Sb2 -0.15181 0.03588 -0.00033
Sb3 -0.00577 0.00001 -0.02147
Ta1 -0.01067 0.00043 0.02702
Ta2 -0.00983 0.00046 0.03238
Ta3 0.44517 -0.11791 0.00134

Ta3 moved by 0.01424 -0.00472 0.00000
O1 -0.01969 0.00447 -0.03349
O2 0.00288 -0.00098 -0.00268
O3 0.00268 0.00089 -0.00246
O4 0.00143 -0.00004 0.00093
O5 0.00100 -0.00155 0.00013
O6 0.00103 0.00158 0.00013
O7 0.00156 -0.00019 -0.00145
O8 -0.00715 0.00319 -0.00184
O9 -0.00652 -0.00274 -0.00175
O10 -0.01944 0.00445 0.03231
O11 -0.05311 0.02548 -0.00018
O12 -0.06819 -0.02536 -0.00018
O13 -0.01409 0.00383 0.04324
O14 -0.01082 0.00669 0.00092
O15 -0.00984 -0.00590 0.00069
O16 -0.00075 0.00017 -0.00230
O17 -0.00017 -0.00040 0.00014
O18 -0.00017 0.00040 0.00014
O19 -0.00043 0.00012 0.00176
O20 0.00667 -0.00425 -0.00367
O21 0.00638 0.00397 -0.00364
O22 -0.01344 0.00365 -0.03720
O23 0.04714 -0.03057 0.00063
O24 0.04955 0.02576 0.00036
O25 0.03097 -0.00716 -0.00494
O26 0.00691 -0.00437 0.00312
O27 0.00638 0.00405 0.00278
O28 -0.00118 0.00008 0.00799
O29 0.00074 -0.00162 0.00043
O30 0.00075 0.00163 0.00042
O31 -0.00069 0.00001 -0.00002
O32 0.00509 -0.00358 0.00205
O33 0.00493 0.00346 0.00198
O34 0.03327 -0.00801 0.00376
O35 0.05969 -0.05060 -0.00092
O36 0.04982 0.03491 -0.00059
K1 -0.02119 -0.01128 0.00131
K2 0.00036 0.00002 -0.00054
K3 0.00026 0.00001 0.00021
K4 0.01802 0.00228 0.01952
K5 0.02194 0.00241 0.01801
K6 -0.00099 -0.00002 0.00028
K7 -0.00071 -0.00001 -0.00045
K8 -0.02097 -0.01095 -0.00089
K9 0.01814 0.00223 -0.01868
K10 0.00020 0.00002 0.00065
K11 0.00004 0.00001 -0.00056
K12 0.02159 0.00243 -0.01796
V1 -0.00171 -0.00003 -0.00091
V2 -0.00117 0.00006 -0.00015
V3 0.00021 -0.00001 -0.00304
Nb1 0.01043 -0.00088 0.02368
Nb2 0.17881 -0.05037 -0.00147
Nb3 -0.01911 0.00113 0.00022
Sb1 -0.01416 0.00064 0.00089
Sb2 0.14904 -0.03492 0.00144
Sb3 0.00161 0.00001 0.02595
Ta1 0.00599 -0.00052 -0.02100
Ta2 0.00703 -0.00054 -0.03443
Ta3 -0.44683 0.11683 0.00132

Ta3 moved by 0.00000 0.00000 -0.01500
O1 0.00360 0.00000 -0.01488
O2 0.02004 -0.01713 0.01962
O3 0.02006 0.01711 0.01961
O4 0.00382 0.00000 0.03558
O5 -0.00132 0.00068 0.00773
O6 -0.00130 -0.00067 0.00773
O7 -0.00218 0.00000 0.05376
O8 -0.00067 0.00086 0.00077
O9 -0.00069 -0.00084 0.00077
O10 -0.00340 0.00000 -0.02214
O11 -0.00057 0.00077 -0.01253
O12 -0.00056 -0.00081 -0.01252
O13 -0.00245 0.00000 -0.02412
O14 0.00103 -0.00098 0.00417
O15 0.00103 0.00098 0.00417
O16 0.00445 0.00000 0.03692
O17 0.00087 -0.00147 0.00712
O18 0.00087 0.00148 0.00713
O19 -0.00582 0.00000 0.02635
O20 0.02021 -0.01712 0.01278
O21 0.02023 0.01710 0.01278
O22 0.00297 0.00000 -0.03302
O23 -0.00457 0.00436 -0.04140
O24 -0.00457 -0.00436 -0.04140
O25 0.00169 0.00000 -0.11295
O26 -0.01810 0.01574 0.01944
O27 -0.01812 -0.01572 0.01944
O28 0.00015 -0.00001 0.03455
O29 0.00167 -0.00236 0.00711
O30 0.00168 0.00237 0.00712
O31 0.00034 0.00000 0.02678
O32 -0.02175 0.01839 0.01404
O33 -0.02175 -0.01840 0.01404
O34 -0.00166 0.00000 -0.06151
O35 0.00590 -0.00530 -0.03909
O36 0.00589 0.00533 -0.03909
K1 0.00046 0.00000 -0.00439
K2 0.00046 0.00000 -0.00647
K3 -0.00200 0.00000 -0.00624
K4 -0.01853 0.00000 0.00261
K5 -0.02053 0.00000 -0.00015
K6 0.00004 0.00000 -0.00812
K7 -0.00037 0.00000 -0.00749
K8 -0.00059 0.00000 -0.00065
K9 0.01984 0.00000 0.00026
K10 -0.00054 0.00000 -0.00642
K11 0.00161 0.00000 -0.00576
K12 0.01867 0.00000 0.00231
V1 -0.00074 -0.00001 -0.05162
V2 0.00022 -0.00001 -0.04156
V3 -0.00175 -0.00001 -0.03936
Nb1 -0.02886 0.00004 -0.02322
Nb2 0.00257 0.00004 0.05828
Nb3 -0.00058 0.00004 -0.17103
Sb1 -0.00205 0.00000 -0.14044
Sb2 -0.00382 0.00000 0.04185
Sb3 -0.02394 0.00000 0.00093
Ta1 0.03040 -0.00003 -0.00627
Ta2 0.02443 -0.00004 -0.01598
Ta3 -0.00139 -0.00004 0.48404

Ta3 moved by 0.00000 0.00000 0.01500
O1 -0.00325 0.00000 0.01340
O2 -0.01974 0.01723 -0.01927
O3 -0.01973 -0.01725 -0.01928
O4 -0.00359 0.00000 -0.03459
O5 0.00229 -0.00304 -0.00748
O6 0.00231 0.00306 -0.00748
O7 0.00197 0.00000 -0.05720
O8 0.00479 -0.00494 -0.00198
O9 0.00477 0.00496 -0.00198
O10 0.00358 0.00000 0.02311
O11 0.00007 0.00008 0.01173
O12 0.00009 -0.00012 0.01173
O13 0.00304 0.00000 0.02467
O14 -0.00042 0.00049 -0.00457
O15 -0.00043 -0.00050 -0.00457
O16 -0.00388 0.00000 -0.03276
O17 0.00066 -0.00100 -0.00702
O18 0.00066 0.00101 -0.00701
O19 0.00601 0.00000 -0.03135
O20 -0.01953 0.01644 -0.01431
O21 -0.01951 -0.01646 -0.01431
O22 -0.00262 -0.00001 0.03051
O23 0.00375 -0.00304 0.04061
O24 0.00375 0.00304 0.04061
O25 -0.00117 0.00000 0.09594
O26 0.02180 -0.01914 -0.01913
O27 0.02178 0.01917 -0.01914
O28 -0.00033 -0.00001 -0.03089
O29 -0.00104 0.00004 -0.00667
O30 -0.00102 -0.00003 -0.00667
O31 -0.00037 0.00000 -0.02671
O32 0.02419 -0.02118 -0.01499
O33 0.02419 0.02117 -0.01500
O34 0.00204 0.00000 0.07405
O35 -0.00154 0.00145 0.03867
O36 -0.00155 -0.00143 0.03867
K1 -0.00073 0.00000 0.00427
K2 -0.00065 0.00000 0.00677
K3 0.00171 0.00000 0.00545
K4 0.01881 0.00000 -0.00199
K5 0.02032 0.00000 0.00017
K6 -0.00019 0.00000 0.00854
K7 0.00021 0.00000 0.00669
K8 0.00046 0.00000 0.00139
K9 -0.01976 0.00000 -0.00009
K10 0.00016 0.00000 0.00702
K11 -0.00204 0.00000 0.00516
K12 -0.01922 0.00000 -0.00186
V1 -0.00087 -0.00001 0.05027
V2 -0.00293 -0.00001 0.04106
V3 0.00151 -0.00001 0.03744
Nb1 0.02530 0.00004 0.02088
Nb2 -0.00586 0.00004 -0.05514
Nb3 -0.00455 0.00004 0.18040
Sb1 -0.00189 0.00000 0.13535
Sb2 0.00192 0.00000 -0.04081
Sb3 0.02004 0.00000 0.00332
Ta1 -0.03538 -0.00003 0.01206
Ta2 -0.02699 -0.00004 0.01426
Ta3 -0.00138 -0.00004 -0.47995
```

### The stretched cell

Its vectors, as rows in Å, are:

```
  0.0000   -5.6383    0.0000
 -8.5057    2.8192    0.0000
  0.0006    0.0000  -15.6189
```

It returned this stress in GPa, positive in tension:

```
 2.0045   0.0001  -0.0001
 0.0001   2.0055   0.0000
-0.0001   0.0000   2.0127
```

So its pressure is -2.0077 GPa from the relaxed cell's 0.0001, at a volume +1.20% from it. The largest force left on an atom is 4.6 meV/Å. Its displaced cells returned these forces in eV/Å, with the shifts in Å:

```
at rest
O1 0.00020 0.00000 -0.00063
O2 0.00012 0.00005 0.00016
O3 0.00014 -0.00007 0.00015
O4 0.00022 0.00000 0.00036
O5 0.00041 -0.00107 0.00013
O6 0.00040 0.00107 0.00013
O7 0.00000 0.00000 -0.00162
O8 0.00203 -0.00199 -0.00061
O9 0.00201 0.00202 -0.00061
O10 0.00013 0.00000 0.00032
O11 -0.00028 0.00046 -0.00039
O12 -0.00026 -0.00048 -0.00039
O13 0.00027 0.00000 0.00052
O14 0.00033 -0.00028 -0.00016
O15 0.00033 0.00027 -0.00016
O16 0.00040 0.00000 0.00202
O17 0.00066 -0.00110 0.00007
O18 0.00067 0.00111 0.00007
O19 0.00021 0.00000 -0.00231
O20 0.00030 -0.00032 -0.00069
O21 0.00033 0.00029 -0.00069
O22 0.00015 0.00001 -0.00137
O23 0.00034 -0.00010 -0.00036
O24 0.00034 0.00010 -0.00036
O25 0.00019 -0.00001 0.00086
O26 0.00182 -0.00166 0.00014
O27 0.00179 0.00167 0.00014
O28 0.00005 0.00000 0.00170
O29 0.00023 -0.00104 0.00022
O30 0.00021 0.00104 0.00022
O31 0.00011 -0.00001 0.00016
O32 0.00123 -0.00138 -0.00040
O33 0.00122 0.00139 -0.00040
O34 0.00015 0.00000 -0.00278
O35 0.00138 -0.00112 -0.00018
O36 0.00136 0.00114 -0.00018
K1 -0.00014 0.00000 -0.00007
K2 -0.00007 0.00000 0.00014
K3 -0.00013 0.00000 -0.00039
K4 0.00001 0.00000 0.00033
K5 0.00000 0.00000 -0.00001
K6 -0.00007 0.00000 0.00021
K7 -0.00006 0.00000 -0.00039
K8 -0.00007 0.00000 0.00040
K9 -0.00009 0.00000 0.00008
K10 -0.00017 0.00000 0.00029
K11 -0.00019 0.00000 -0.00030
K12 -0.00014 0.00000 0.00024
V1 -0.00080 0.00000 -0.00068
V2 -0.00139 0.00000 -0.00029
V3 -0.00013 0.00000 -0.00101
Nb1 -0.00172 0.00004 -0.00132
Nb2 -0.00132 0.00004 0.00151
Nb3 -0.00255 0.00004 0.00386
Sb1 -0.00196 0.00001 -0.00176
Sb2 -0.00113 0.00000 0.00054
Sb3 -0.00201 0.00001 0.00215
Ta1 -0.00247 -0.00003 0.00292
Ta2 -0.00142 -0.00004 -0.00103
Ta3 -0.00121 -0.00004 0.00150

O1 moved by -0.01424 0.00472 0.00000
O1 0.08798 -0.02819 -0.00057
O2 -0.00636 0.00916 0.01553
O3 -0.00061 -0.00521 0.00824
O4 -0.00131 0.00040 0.00348
O5 0.00064 -0.00128 0.00039
O6 0.00065 0.00132 0.00034
O7 -0.00030 0.00001 -0.00138
O8 0.00263 -0.00243 -0.00035
O9 0.00259 0.00244 -0.00036
O10 0.00168 -0.00021 0.00024
O11 -0.01014 0.01305 0.01584
O12 -0.00260 -0.00729 0.00793
O13 -0.00281 0.00053 0.00003
O14 -0.00715 0.01027 -0.01664
O15 -0.00039 -0.00561 -0.00870
O16 0.00037 0.00024 0.00229
O17 0.00106 -0.00143 -0.00006
O18 0.00104 0.00138 -0.00002
O19 0.00052 -0.00001 -0.00244
O20 -0.00079 0.00047 -0.00061
O21 -0.00067 -0.00042 -0.00061
O22 -0.00176 0.00049 0.00285
O23 -0.00741 0.00463 -0.00035
O24 -0.00730 -0.00374 -0.00038
O25 -0.00337 0.00055 0.00149
O26 -0.00255 0.00002 0.00004
O27 -0.00316 0.00011 0.00008
O28 -0.00157 0.00045 -0.00296
O29 -0.00056 -0.00039 0.00001
O30 -0.00049 0.00046 0.00007
O31 0.00017 0.00000 -0.00044
O32 0.00181 -0.00183 -0.00058
O33 0.00176 0.00179 -0.00057
O34 -0.00195 0.00051 -0.00744
O35 -0.00858 0.01132 -0.01572
O36 -0.00157 -0.00593 -0.00839
K1 -0.00078 0.00074 0.00018
K2 0.00047 0.00014 0.00087
K3 -0.00009 0.00000 -0.00036
K4 0.00071 0.00017 -0.00057
K5 -0.00569 0.00171 0.00011
K6 0.00075 0.00015 -0.00064
K7 0.00007 0.00000 -0.00039
K8 0.00071 0.00016 0.00123
K9 -0.00199 0.00068 -0.00012
K10 -0.00164 -0.00027 0.00028
K11 -0.00036 0.00000 -0.00036
K12 -0.00190 -0.00024 0.00026
V1 -0.00066 -0.00002 -0.00273
V2 -0.00273 0.00020 -0.00053
V3 0.00046 0.00000 0.00182
Nb1 -0.03371 0.00791 -0.00080
Nb2 0.01725 -0.00447 -0.00168
Nb3 -0.00187 0.00002 0.00652
Sb1 0.00924 -0.00253 -0.00336
Sb2 -0.03218 0.00788 0.00017
Sb3 -0.00141 -0.00001 -0.00007
Ta1 -0.00400 0.00000 0.00300
Ta2 0.01168 -0.00348 0.00230
Ta3 0.01815 -0.00436 0.00456

O1 moved by 0.01424 -0.00472 0.00000
O1 -0.08758 0.02820 -0.00032
O2 0.00653 -0.00904 -0.01540
O3 0.00077 0.00498 -0.00793
O4 0.00173 -0.00041 -0.00273
O5 0.00017 -0.00085 -0.00011
O6 0.00013 0.00082 -0.00006
O7 0.00029 -0.00001 -0.00180
O8 0.00144 -0.00155 -0.00085
O9 0.00144 0.00160 -0.00084
O10 -0.00142 0.00020 0.00039
O11 0.00939 -0.01187 -0.01627
O12 0.00210 0.00627 -0.00867
O13 0.00339 -0.00053 0.00087
O14 0.00792 -0.01086 0.01613
O15 0.00122 0.00624 0.00840
O16 0.00044 -0.00023 0.00194
O17 0.00027 -0.00078 0.00022
O18 0.00030 0.00085 0.00018
O19 -0.00010 0.00001 -0.00211
O20 0.00140 -0.00111 -0.00075
O21 0.00133 0.00100 -0.00076
O22 0.00206 -0.00047 -0.00552
O23 0.00808 -0.00482 -0.00034
O24 0.00798 0.00393 -0.00032
O25 0.00370 -0.00056 0.00013
O26 0.00619 -0.00334 0.00019
O27 0.00676 0.00324 0.00015
O28 0.00168 -0.00044 0.00635
O29 0.00102 -0.00168 0.00044
O30 0.00092 0.00161 0.00039
O31 0.00005 -0.00001 0.00079
O32 0.00064 -0.00094 -0.00020
O33 0.00068 0.00099 -0.00021
O34 0.00226 -0.00052 0.00197
O35 0.01152 -0.01382 0.01571
O36 0.00427 0.00827 0.00808
K1 0.00112 -0.00073 -0.00029
K2 -0.00062 -0.00013 -0.00059
K3 -0.00018 0.00000 -0.00043
K4 -0.00070 -0.00017 0.00122
K5 0.00569 -0.00171 -0.00008
K6 -0.00087 -0.00015 0.00107
K7 -0.00019 0.00000 -0.00041
K8 -0.00084 -0.00017 -0.00045
K9 0.00119 -0.00069 0.00031
K10 0.00129 0.00027 0.00028
K11 -0.00002 0.00000 -0.00024
K12 0.00162 0.00025 0.00021
V1 -0.00092 0.00001 0.00131
V2 -0.00006 -0.00021 -0.00021
V3 -0.00072 -0.00001 -0.00388
Nb1 0.03026 -0.00784 -0.00145
Nb2 -0.01987 0.00444 0.00465
Nb3 -0.00322 0.00005 0.00111
Sb1 -0.01301 0.00255 -0.00006
Sb2 0.02993 -0.00787 -0.00050
Sb3 -0.00261 0.00002 0.00431
Ta1 -0.00094 -0.00007 0.00277
Ta2 -0.01472 0.00339 -0.00421
Ta3 -0.02058 0.00439 -0.00162

O1 moved by 0.00000 0.00000 -0.01500
O1 0.00005 0.00000 0.38513
O2 0.02854 -0.02607 -0.00739
O3 0.02856 0.02604 -0.00740
O4 0.00246 0.00000 -0.01174
O5 0.00283 -0.00327 -0.00421
O6 0.00282 0.00327 -0.00421
O7 0.00134 0.00000 -0.02371
O8 0.00187 -0.00171 -0.00735
O9 0.00184 0.00174 -0.00735
O10 0.00043 0.00000 -0.02759
O11 0.02828 -0.02567 -0.01574
O12 0.02831 0.02565 -0.01575
O13 -0.00044 0.00000 0.04538
O14 -0.03296 0.03045 -0.00831
O15 -0.03296 -0.03046 -0.00831
O16 -0.00065 0.00000 -0.07106
O17 -0.00176 0.00149 -0.00472
O18 -0.00176 -0.00148 -0.00472
O19 0.00319 0.00000 -0.03086
O20 0.00034 -0.00042 -0.00711
O21 0.00036 0.00040 -0.00711
O22 0.00351 0.00000 -0.01674
O23 0.00024 -0.00006 0.00221
O24 0.00024 0.00006 0.00221
O25 0.00095 -0.00001 0.03620
O26 -0.00016 0.00063 0.00659
O27 -0.00018 -0.00062 0.00659
O28 -0.00549 0.00000 -0.00580
O29 0.00007 -0.00115 -0.00289
O30 0.00005 0.00115 -0.00289
O31 0.00069 0.00000 -0.01500
O32 0.00135 -0.00163 -0.00692
O33 0.00135 0.00163 -0.00692
O34 -0.00312 0.00000 -0.02429
O35 -0.02618 0.02431 -0.01584
O36 -0.02620 -0.02429 -0.01584
K1 0.00106 0.00000 -0.01250
K2 0.00236 0.00000 0.00150
K3 0.00053 0.00000 0.00359
K4 -0.00121 0.00000 0.00511
K5 -0.00001 0.00000 -0.01785
K6 -0.00267 0.00000 0.00220
K7 -0.00021 0.00000 0.00320
K8 0.00093 0.00000 0.00523
K9 -0.00133 0.00000 -0.01202
K10 -0.00035 0.00000 0.00326
K11 -0.00056 0.00000 0.00384
K12 0.00012 0.00000 0.00675
V1 -0.00343 0.00000 0.02082
V2 -0.00161 0.00000 0.03962
V3 0.00218 0.00000 0.01555
Nb1 0.00168 0.00004 -0.08212
Nb2 -0.03635 0.00004 -0.02047
Nb3 -0.00262 0.00004 0.03663
Sb1 -0.02772 0.00000 -0.02482
Sb2 -0.00235 0.00000 -0.09584
Sb3 -0.00173 0.00001 0.02613
Ta1 -0.00210 -0.00004 0.04075
Ta2 0.03473 -0.00004 -0.03223
Ta3 0.03282 -0.00004 -0.01288

O1 moved by 0.00000 0.00000 0.01500
O1 0.00033 0.00000 -0.39065
O2 -0.02785 0.02574 0.00788
O3 -0.02783 -0.02576 0.00787
O4 -0.00200 0.00000 0.01250
O5 -0.00199 0.00110 0.00446
O6 -0.00200 -0.00110 0.00446
O7 -0.00133 0.00000 0.02033
O8 0.00219 -0.00225 0.00609
O9 0.00217 0.00228 0.00609
O10 -0.00018 0.00000 0.02797
O11 -0.02922 0.02696 0.01506
O12 -0.02919 -0.02698 0.01505
O13 0.00100 0.00000 -0.04420
O14 0.03314 -0.03053 0.00818
O15 0.03314 0.03052 0.00819
O16 0.00151 0.00000 0.07343
O17 0.00302 -0.00361 0.00481
O18 0.00302 0.00361 0.00481
O19 -0.00272 0.00000 0.02598
O20 0.00028 -0.00021 0.00569
O21 0.00030 0.00018 0.00568
O22 -0.00318 0.00001 0.01392
O23 0.00043 -0.00013 -0.00296
O24 0.00043 0.00013 -0.00296
O25 -0.00059 -0.00001 -0.03438
O26 0.00378 -0.00393 -0.00623
O27 0.00375 0.00394 -0.00623
O28 0.00554 0.00000 0.00925
O29 0.00037 -0.00092 0.00332
O30 0.00036 0.00092 0.00333
O31 -0.00049 0.00000 0.01523
O32 0.00111 -0.00115 0.00608
O33 0.00110 0.00115 0.00608
O34 0.00341 0.00000 0.01859
O35 0.02931 -0.02692 0.01558
O36 0.02928 0.02694 0.01558
K1 -0.00122 0.00000 0.01234
K2 -0.00248 0.00000 -0.00124
K3 -0.00078 0.00000 -0.00434
K4 0.00123 0.00000 -0.00441
K5 0.00001 0.00000 0.01782
K6 0.00251 0.00000 -0.00178
K7 0.00009 0.00000 -0.00397
K8 -0.00107 0.00000 -0.00440
K9 0.00104 0.00000 0.01216
K10 0.00000 0.00000 -0.00271
K11 0.00018 0.00000 -0.00440
K12 -0.00039 0.00000 -0.00622
V1 0.00181 0.00000 -0.02212
V2 -0.00115 0.00000 -0.03980
V3 -0.00236 0.00000 -0.01754
Nb1 -0.00515 0.00004 0.06498
Nb2 0.03365 0.00004 0.02352
Nb3 -0.00249 0.00004 -0.02870
Sb1 0.02367 0.00001 0.02099
Sb2 0.00014 0.00000 0.11643
Sb3 -0.00228 0.00001 -0.02167
Ta1 -0.00284 -0.00003 -0.03463
Ta2 -0.03736 -0.00004 0.02982
Ta3 -0.03516 -0.00004 0.01598

O2 moved by 0.00000 -0.01500 0.00000
O1 0.00767 -0.00643 -0.02635
O2 -0.12535 0.21218 -0.00322
O3 -0.02520 -0.09477 0.00053
O4 0.00713 -0.00740 -0.02571
O5 -0.00311 0.00358 -0.00016
O6 -0.00230 -0.00244 -0.00034
O7 0.00073 0.00003 -0.00485
O8 0.00214 -0.00209 -0.00041
O9 0.00211 0.00212 -0.00042
O10 -0.00033 0.00002 0.00053
O11 0.00165 -0.00206 -0.00213
O12 0.00128 0.00140 -0.00152
O13 0.00210 -0.00015 -0.00247
O14 0.03004 -0.03181 -0.00005
O15 0.01098 0.01112 0.00014
O16 0.00843 -0.00623 0.03338
O17 0.00248 -0.00391 0.00234
O18 0.00185 0.00309 0.00096
O19 -0.00129 -0.00002 0.00187
O20 0.00097 -0.00081 -0.00072
O21 0.00096 0.00075 -0.00072
O22 0.00086 -0.00009 -0.00191
O23 0.00356 -0.00331 0.00067
O24 0.00280 0.00244 0.00025
O25 0.01056 -0.00883 0.02657
O26 0.00945 -0.00970 -0.00008
O27 0.01732 0.01378 -0.00011
O28 0.00191 -0.00012 0.00482
O29 0.00221 -0.00322 -0.00024
O30 0.00175 0.00251 0.00001
O31 0.00066 -0.00009 0.00071
O32 0.00022 -0.00054 -0.00032
O33 0.00023 0.00056 -0.00029
O34 0.00025 -0.00017 0.00062
O35 -0.00211 0.00251 -0.00058
O36 -0.00195 -0.00217 -0.00030
K1 0.00038 -0.00303 -0.00136
K2 -0.00272 -0.00001 -0.00030
K3 -0.00074 -0.00004 -0.00073
K4 -0.00032 -0.00003 0.00042
K5 0.00197 -0.00170 0.00106
K6 -0.00039 -0.00399 0.00244
K7 -0.00012 -0.00002 -0.00026
K8 0.00001 0.00001 0.00040
K9 -0.00281 -0.00004 0.00082
K10 0.00191 -0.00146 -0.00075
K11 0.00046 0.00006 -0.00031
K12 0.00014 0.00001 0.00033
V1 0.00391 -0.00131 0.01520
V2 -0.00034 -0.00077 -0.01695
V3 -0.00330 0.00045 -0.00310
Nb1 0.02227 -0.00813 -0.00512
Nb2 -0.00666 0.00076 0.00402
Nb3 -0.00214 0.00004 0.00461
Sb1 0.04701 -0.04946 0.00003
Sb2 0.00143 -0.00041 0.01290
Sb3 -0.00300 0.00001 0.00193
Ta1 -0.00128 -0.00008 0.00078
Ta2 -0.02626 -0.00042 -0.00109
Ta3 -0.00007 -0.00019 -0.01547

O2 moved by 0.00000 0.01500 0.00000
O1 -0.00729 0.00629 0.02545
O2 0.12333 -0.21061 0.00352
O3 0.02572 0.09426 -0.00023
O4 -0.00658 0.00744 0.02614
O5 0.00392 -0.00570 0.00043
O6 0.00311 0.00458 0.00061
O7 -0.00073 -0.00003 0.00160
O8 0.00193 -0.00188 -0.00081
O9 0.00191 0.00191 -0.00080
O10 0.00058 -0.00003 0.00011
O11 -0.00223 0.00299 0.00136
O12 -0.00182 -0.00238 0.00074
O13 -0.00159 0.00016 0.00351
O14 -0.03001 0.03205 -0.00027
O15 -0.00991 -0.01078 -0.00046
O16 -0.00765 0.00609 -0.02974
O17 -0.00117 0.00173 -0.00221
O18 -0.00052 -0.00089 -0.00083
O19 0.00172 0.00003 -0.00652
O20 -0.00036 0.00017 -0.00066
O21 -0.00030 -0.00017 -0.00066
O22 -0.00056 0.00010 -0.00083
O23 -0.00291 0.00312 -0.00141
O24 -0.00214 -0.00224 -0.00098
O25 -0.01006 0.00887 -0.02456
O26 -0.00589 0.00646 0.00035
O27 -0.01392 -0.01038 0.00038
O28 -0.00185 0.00014 -0.00144
O29 -0.00177 0.00116 0.00070
O30 -0.00133 -0.00044 0.00045
O31 -0.00045 0.00008 -0.00039
O32 0.00224 -0.00224 -0.00047
O33 0.00222 0.00222 -0.00050
O34 0.00006 0.00017 -0.00616
O35 0.00490 -0.00476 0.00020
O36 0.00469 0.00446 -0.00007
K1 -0.00056 0.00315 0.00140
K2 0.00259 0.00002 0.00059
K3 0.00049 0.00004 -0.00004
K4 0.00034 0.00003 0.00024
K5 -0.00207 0.00155 -0.00092
K6 0.00037 0.00411 -0.00223
K7 -0.00001 0.00001 -0.00053
K8 -0.00014 -0.00001 0.00040
K9 0.00266 0.00004 -0.00066
K10 -0.00237 0.00131 0.00118
K11 -0.00084 -0.00005 -0.00028
K12 -0.00041 -0.00001 0.00016
V1 -0.00550 0.00130 -0.01660
V2 -0.00244 0.00076 0.01645
V3 0.00308 -0.00046 0.00107
Nb1 -0.03046 0.01234 0.00250
Nb2 0.00407 -0.00069 -0.00100
Nb3 -0.00296 0.00004 0.00312
Sb1 -0.04406 0.04387 -0.00355
Sb2 -0.00372 0.00042 -0.01188
Sb3 -0.00102 0.00000 0.00237
Ta1 -0.00366 0.00001 0.00509
Ta2 0.02365 0.00016 -0.00097
Ta3 -0.00237 0.00012 0.01852

O2 moved by -0.01424 0.00472 0.00000
O1 -0.00564 0.01069 0.03457
O2 0.24641 -0.18287 0.00149
O3 0.03558 0.05371 -0.00009
O4 -0.00549 0.01163 0.03560
O5 0.00636 -0.00694 0.00057
O6 0.00544 0.00538 0.00082
O7 -0.00102 -0.00003 0.00299
O8 0.00178 -0.00177 -0.00089
O9 0.00176 0.00180 -0.00088
O10 0.00084 -0.00004 0.00015
O11 -0.00410 0.00370 0.00279
O12 -0.00330 -0.00305 0.00165
O13 -0.00519 -0.00091 0.00386
O14 -0.04670 0.03960 -0.00032
O15 -0.05061 -0.01793 -0.00069
O16 -0.00607 0.01080 -0.04091
O17 -0.00237 0.00185 -0.00368
O18 -0.00156 -0.00132 -0.00170
O19 0.00246 0.00003 -0.00855
O20 -0.00061 0.00034 -0.00060
O21 -0.00054 -0.00032 -0.00061
O22 -0.00102 0.00016 -0.00062
O23 -0.00494 0.00386 -0.00257
O24 -0.00366 -0.00283 -0.00166
O25 -0.00941 0.01384 -0.03348
O26 -0.01393 0.00822 0.00040
O27 -0.05437 -0.01708 0.00061
O28 -0.00547 -0.00090 -0.00231
O29 -0.00364 0.00196 0.00157
O30 -0.00254 -0.00086 0.00087
O31 -0.00095 0.00013 -0.00015
O32 0.00277 -0.00265 -0.00051
O33 0.00275 0.00263 -0.00056
O34 0.00019 0.00025 -0.00756
O35 0.00741 -0.00563 0.00037
O36 0.00742 0.00536 0.00002
K1 -0.00368 0.00185 0.00130
K2 0.00494 -0.00078 0.00067
K3 0.00088 0.00005 0.00011
K4 0.00056 0.00005 0.00019
K5 -0.00593 0.00010 -0.00048
K6 -0.00411 0.00130 0.00003
K7 -0.00008 0.00002 -0.00087
K8 -0.00021 -0.00001 0.00056
K9 0.00498 -0.00073 -0.00090
K10 -0.00624 0.00008 0.00095
K11 -0.00116 -0.00007 0.00000
K12 -0.00058 -0.00002 -0.00005
V1 -0.00798 0.00206 -0.02286
V2 -0.00362 0.00127 0.02352
V3 0.00651 -0.00097 0.00143
Nb1 -0.05281 0.00657 0.00376
Nb2 0.00933 -0.00123 -0.00149
Nb3 -0.00331 0.00004 0.00278
Sb1 -0.07522 0.03646 -0.00427
Sb2 -0.00575 0.00071 -0.01744
Sb3 -0.00048 -0.00001 0.00219
Ta1 -0.00418 0.00002 0.00619
Ta2 0.06427 0.02208 -0.00085
Ta3 -0.00421 0.00038 0.02555

O2 moved by 0.01424 -0.00472 0.00000
O1 0.00620 -0.01067 -0.03526
O2 -0.24904 0.18641 -0.00123
O3 -0.03510 -0.05407 0.00039
O4 0.00593 -0.01173 -0.03532
O5 -0.00558 0.00484 -0.00028
O6 -0.00465 -0.00325 -0.00053
O7 0.00102 0.00003 -0.00624
O8 0.00229 -0.00220 -0.00034
O9 0.00226 0.00224 -0.00034
O10 -0.00058 0.00003 0.00049
O11 0.00354 -0.00277 -0.00357
O12 0.00280 0.00208 -0.00243
O13 0.00570 0.00092 -0.00265
O14 0.04640 -0.03933 0.00000
O15 0.05039 0.01803 0.00037
O16 0.00703 -0.01077 0.04431
O17 0.00368 -0.00401 0.00381
O18 0.00289 0.00352 0.00183
O19 -0.00203 -0.00002 0.00391
O20 0.00122 -0.00097 -0.00078
O21 0.00119 0.00089 -0.00077
O22 0.00132 -0.00014 -0.00210
O23 0.00557 -0.00403 0.00183
O24 0.00430 0.00302 0.00093
O25 0.00977 -0.01398 0.03566
O26 0.01722 -0.01132 -0.00012
O27 0.05883 0.02064 -0.00033
O28 0.00554 0.00091 0.00552
O29 0.00404 -0.00399 -0.00111
O30 0.00293 0.00292 -0.00042
O31 0.00116 -0.00013 0.00045
O32 -0.00032 -0.00012 -0.00028
O33 -0.00030 0.00015 -0.00024
O34 0.00012 -0.00026 0.00202
O35 -0.00462 0.00338 -0.00076
O36 -0.00469 -0.00307 -0.00040
K1 0.00353 -0.00178 -0.00131
K2 -0.00506 0.00079 -0.00034
K3 -0.00114 -0.00005 -0.00089
K4 -0.00055 -0.00005 0.00047
K5 0.00581 -0.00019 0.00059
K6 0.00410 -0.00124 0.00026
K7 -0.00004 -0.00002 0.00008
K8 0.00008 0.00002 0.00024
K9 -0.00513 0.00073 0.00101
K10 0.00576 -0.00017 -0.00051
K11 0.00078 0.00008 -0.00059
K12 0.00030 0.00002 0.00055
V1 0.00645 -0.00209 0.02141
V2 0.00086 -0.00128 -0.02401
V3 -0.00670 0.00095 -0.00335
Nb1 0.04209 0.00097 -0.00635
Nb2 -0.01194 0.00129 0.00441
Nb3 -0.00179 0.00004 0.00496
Sb1 0.08191 -0.04773 0.00078
Sb2 0.00344 -0.00068 0.01846
Sb3 -0.00353 0.00002 0.00212
Ta1 -0.00077 -0.00009 -0.00031
Ta2 -0.06671 -0.02222 -0.00120
Ta3 0.00183 -0.00045 -0.02246

O2 moved by 0.00000 0.00000 -0.01500
O1 0.01253 -0.01166 -0.00833
O2 0.00061 -0.00358 0.09515
O3 -0.00002 -0.00052 0.01086
O4 0.01019 -0.01054 -0.01343
O5 -0.00001 -0.00063 -0.00208
O6 0.00007 0.00068 -0.00160
O7 0.00085 0.00003 -0.01079
O8 0.00176 -0.00177 -0.00253
O9 0.00176 0.00181 -0.00250
O10 0.00041 -0.00001 -0.00607
O11 0.00160 -0.00047 -0.00280
O12 0.00075 -0.00002 -0.00178
O13 0.00034 -0.00006 0.00598
O14 0.00081 -0.00077 0.00230
O15 0.00091 0.00055 0.00640
O16 -0.01315 0.01254 -0.00759
O17 -0.00095 -0.00041 -0.00214
O18 -0.00029 0.00068 -0.00065
O19 0.00040 0.00018 -0.00990
O20 0.00046 -0.00046 -0.00280
O21 0.00049 0.00042 -0.00272
O22 0.00006 0.00002 -0.00647
O23 -0.00259 0.00183 -0.00302
O24 -0.00154 -0.00116 -0.00193
O25 -0.01232 0.01183 -0.01432
O26 0.00169 -0.00152 0.00406
O27 0.00152 0.00155 0.00645
O28 -0.00030 0.00009 0.00820
O29 0.00266 -0.00285 -0.00123
O30 0.00162 0.00210 -0.00047
O31 0.00025 0.00000 -0.00358
O32 0.00130 -0.00143 -0.00247
O33 0.00134 0.00147 -0.00243
O34 -0.00023 0.00023 -0.01278
O35 0.00190 -0.00157 -0.00335
O36 0.00168 0.00139 -0.00283
K1 0.00034 -0.00067 -0.00364
K2 -0.00026 0.00006 -0.00120
K3 -0.00005 0.00002 0.00067
K4 0.00010 0.00001 0.00170
K5 -0.00019 0.00051 -0.00368
K6 0.00103 0.00223 -0.00560
K7 -0.00029 -0.00001 0.00094
K8 -0.00011 0.00000 0.00199
K9 0.00002 0.00000 -0.00110
K10 -0.00039 -0.00074 -0.00394
K11 0.00000 0.00000 0.00112
K12 -0.00020 0.00000 0.00181
V1 -0.00076 -0.00017 0.01494
V2 0.00040 0.00042 0.01052
V3 -0.00168 0.00040 -0.00104
Nb1 -0.00217 0.00033 -0.04158
Nb2 -0.00028 -0.00007 0.00329
Nb3 -0.00286 0.00004 0.01634
Sb1 -0.00184 0.00030 -0.03821
Sb2 -0.00311 -0.00023 0.01102
Sb3 -0.00190 0.00001 0.00899
Ta1 -0.00219 -0.00004 0.01307
Ta2 -0.00172 0.00000 -0.01341
Ta3 0.00152 -0.00037 0.02016

O2 moved by 0.00000 0.00000 0.01500
O1 -0.01228 0.01180 0.00695
O2 -0.00001 0.00316 -0.09485
O3 0.00022 0.00023 -0.01056
O4 -0.00948 0.01027 0.01382
O5 0.00077 -0.00146 0.00235
O6 0.00070 0.00145 0.00186
O7 -0.00085 -0.00003 0.00750
O8 0.00230 -0.00220 0.00131
O9 0.00226 0.00222 0.00128
O10 -0.00016 0.00000 0.00672
O11 -0.00216 0.00136 0.00200
O12 -0.00127 -0.00092 0.00098
O13 0.00021 0.00005 -0.00503
O14 -0.00005 0.00012 -0.00262
O15 -0.00004 0.00004 -0.00672
O16 0.01378 -0.01236 0.01179
O17 0.00228 -0.00181 0.00230
O18 0.00163 0.00156 0.00080
O19 0.00001 -0.00017 0.00530
O20 0.00016 -0.00018 0.00142
O21 0.00018 0.00015 0.00134
O22 0.00025 -0.00001 0.00372
O23 0.00331 -0.00206 0.00232
O24 0.00224 0.00136 0.00121
O25 0.01302 -0.01216 0.01639
O26 0.00194 -0.00179 -0.00379
O27 0.00206 0.00183 -0.00618
O28 0.00041 -0.00009 -0.00472
O29 -0.00217 0.00076 0.00166
O30 -0.00118 -0.00002 0.00092
O31 -0.00003 -0.00001 0.00390
O32 0.00114 -0.00133 0.00167
O33 0.00110 0.00129 0.00163
O34 0.00054 -0.00024 0.00725
O35 0.00083 -0.00064 0.00298
O36 0.00102 0.00086 0.00246
K1 -0.00041 0.00085 0.00374
K2 0.00009 -0.00005 0.00147
K3 -0.00022 -0.00002 -0.00145
K4 -0.00009 -0.00001 -0.00103
K5 0.00002 -0.00070 0.00392
K6 -0.00090 -0.00198 0.00571
K7 0.00016 0.00001 -0.00173
K8 -0.00003 0.00001 -0.00120
K9 -0.00022 0.00000 0.00128
K10 -0.00012 0.00056 0.00428
K11 -0.00037 0.00000 -0.00171
K12 -0.00007 0.00000 -0.00133
V1 -0.00080 0.00015 -0.01617
V2 -0.00315 -0.00044 -0.01126
V3 0.00138 -0.00039 -0.00103
Nb1 -0.00114 -0.00045 0.03891
Nb2 -0.00242 0.00016 -0.00022
Nb3 -0.00224 0.00004 -0.00859
Sb1 -0.00300 0.00074 0.03469
Sb2 0.00088 0.00023 -0.00981
Sb3 -0.00212 0.00000 -0.00468
Ta1 -0.00274 -0.00003 -0.00723
Ta2 -0.00126 -0.00003 0.01135
Ta3 -0.00396 0.00032 -0.01730

O4 moved by -0.01424 0.00472 0.00000
O1 -0.00132 0.00041 0.00151
O2 -0.00661 0.00900 0.01291
O3 -0.00033 -0.00428 0.00623
O4 0.09645 -0.02779 0.04386
O5 -0.00830 0.00996 -0.02629
O6 -0.00282 -0.00932 -0.01354
O7 0.00321 -0.00022 -0.01478
O8 0.00097 -0.00123 -0.00067
O9 0.00095 0.00127 -0.00065
O10 -0.00015 0.00000 -0.00112
O11 -0.00117 0.00108 -0.00086
O12 -0.00107 -0.00104 -0.00085
O13 -0.00156 0.00044 -0.00574
O14 -0.00652 0.00369 -0.00051
O15 -0.00648 -0.00297 -0.00052
O16 -0.00262 0.00037 0.00351
O17 -0.00295 0.00051 0.00074
O18 -0.00286 -0.00017 0.00077
O19 -0.00164 0.00027 -0.00396
O20 0.00196 -0.00157 -0.00095
O21 0.00197 0.00154 -0.00102
O22 0.00021 0.00002 -0.00318
O23 0.00097 -0.00058 -0.00109
O24 0.00092 0.00054 -0.00108
O25 0.00158 -0.00018 -0.00081
O26 -0.00799 0.01077 -0.01623
O27 -0.00165 -0.00584 -0.00888
O28 -0.00287 0.00032 0.00201
O29 -0.00684 0.01010 0.01227
O30 -0.00055 -0.00400 0.00682
O31 -0.00173 0.00025 0.00620
O32 0.00065 -0.00087 -0.00114
O33 0.00061 0.00083 -0.00117
O34 0.00051 -0.00002 -0.00642
O35 0.00174 -0.00137 -0.00053
O36 0.00170 0.00137 -0.00053
K1 -0.00161 -0.00021 0.00041
K2 -0.00904 0.00055 -0.00094
K3 0.00000 0.00005 -0.00142
K4 -0.00004 0.00000 0.00064
K5 0.00058 0.00014 -0.00040
K6 -0.00617 0.00131 -0.00110
K7 -0.00174 -0.00019 -0.00010
K8 -0.00019 0.00000 0.00078
K9 0.00059 0.00015 0.00124
K10 0.00345 0.00058 -0.00113
K11 0.00147 0.00013 0.00082
K12 0.00004 0.00000 0.00057
V1 -0.03986 0.01173 -0.01329
V2 0.00750 -0.00096 -0.00102
V3 0.00793 -0.00350 -0.00643
Nb1 0.01314 -0.00370 -0.00403
Nb2 -0.00098 0.00002 0.00673
Nb3 -0.00396 0.00012 0.01151
Sb1 -0.02811 0.00662 0.00815
Sb2 -0.00052 -0.00001 0.00047
Sb3 -0.00263 -0.00006 -0.00018
Ta1 -0.00021 -0.00001 0.00573
Ta2 0.01649 -0.00405 0.00370
Ta3 -0.00249 0.00000 0.00497

O4 moved by 0.01424 -0.00472 0.00000
O1 0.00172 -0.00040 -0.00273
O2 0.00669 -0.00868 -0.01231
O3 0.00059 0.00406 -0.00589
O4 -0.09718 0.02776 -0.04185
O5 0.00912 -0.01197 0.02609
O6 0.00374 0.01140 0.01381
O7 -0.00321 0.00021 0.01176
O8 0.00310 -0.00274 -0.00055
O9 0.00307 0.00277 -0.00057
O10 0.00041 -0.00001 0.00178
O11 0.00060 -0.00017 0.00009
O12 0.00054 0.00008 0.00007
O13 0.00209 -0.00045 0.00681
O14 0.00717 -0.00423 0.00022
O15 0.00713 0.00349 0.00022
O16 0.00346 -0.00036 0.00046
O17 0.00428 -0.00271 -0.00064
O18 0.00419 0.00239 -0.00066
O19 0.00207 -0.00026 -0.00070
O20 -0.00136 0.00095 -0.00042
O21 -0.00132 -0.00098 -0.00035
O22 0.00009 -0.00001 0.00047
O23 -0.00030 0.00039 0.00038
O24 -0.00026 -0.00035 0.00036
O25 -0.00120 0.00017 0.00249
O26 0.01177 -0.01430 0.01679
O27 0.00522 0.00925 0.00916
O28 0.00292 -0.00032 0.00132
O29 0.00724 -0.01217 -0.01196
O30 0.00083 0.00597 -0.00633
O31 0.00194 -0.00026 -0.00589
O32 0.00182 -0.00191 0.00035
O33 0.00185 0.00196 0.00038
O34 -0.00020 0.00002 0.00093
O35 0.00103 -0.00088 0.00017
O36 0.00103 0.00091 0.00017
K1 0.00133 0.00022 -0.00056
K2 0.01005 -0.00051 0.00127
K3 -0.00024 -0.00005 0.00065
K4 0.00006 0.00000 0.00001
K5 -0.00057 -0.00014 0.00037
K6 0.00606 -0.00125 0.00158
K7 0.00162 0.00019 -0.00070
K8 0.00006 0.00000 0.00001
K9 -0.00076 -0.00015 -0.00110
K10 -0.00410 -0.00059 0.00171
K11 -0.00185 -0.00013 -0.00141
K12 -0.00031 0.00000 -0.00008
V1 0.03856 -0.01171 0.01143
V2 -0.01034 0.00095 0.00050
V3 -0.00808 0.00352 0.00451
Nb1 -0.01653 0.00370 0.00135
Nb2 -0.00165 0.00005 -0.00376
Nb3 -0.00116 -0.00005 -0.00391
Sb1 0.02422 -0.00664 -0.01266
Sb2 -0.00174 0.00002 0.00057
Sb3 -0.00137 0.00008 0.00448
Ta1 -0.00475 -0.00006 0.00013
Ta2 -0.01926 0.00404 -0.00582
Ta3 0.00007 -0.00007 -0.00202

O4 moved by 0.00000 0.00000 -0.01500
O1 0.00348 0.00000 -0.01279
O2 0.02875 -0.02574 -0.01344
O3 0.02877 0.02572 -0.01345
O4 0.04768 0.00000 0.37035
O5 -0.03097 0.03419 -0.01301
O6 -0.03098 -0.03419 -0.01301
O7 0.01536 0.00000 -0.06783
O8 0.00058 -0.00093 -0.00433
O9 0.00055 0.00096 -0.00433
O10 -0.00063 0.00000 -0.01465
O11 -0.00067 0.00078 -0.00598
O12 -0.00064 -0.00080 -0.00598
O13 -0.00329 0.00000 -0.01832
O14 -0.00024 -0.00023 0.00322
O15 -0.00025 0.00022 0.00322
O16 -0.00066 0.00000 0.04601
O17 -0.00093 -0.00143 0.00530
O18 -0.00093 0.00144 0.00530
O19 -0.00665 0.00000 -0.00586
O20 0.00499 -0.00412 -0.00687
O21 0.00501 0.00410 -0.00688
O22 0.00085 0.00001 -0.01816
O23 0.00079 -0.00060 -0.00610
O24 0.00079 0.00060 -0.00610
O25 0.00041 -0.00001 -0.02446
O26 -0.02711 0.02558 -0.01608
O27 -0.02713 -0.02557 -0.01608
O28 0.00097 0.00000 0.04281
O29 0.01914 -0.02037 -0.00467
O30 0.01913 0.02037 -0.00467
O31 0.00116 -0.00001 -0.00005
O32 -0.00299 0.00233 -0.00632
O33 -0.00299 -0.00232 -0.00632
O34 0.00061 0.00000 -0.03143
O35 0.00141 -0.00103 -0.00631
O36 0.00139 0.00105 -0.00630
K1 -0.00002 0.00000 0.00584
K2 0.00301 0.00000 -0.01010
K3 -0.00273 0.00000 -0.00048
K4 -0.00028 0.00000 0.00417
K5 -0.00123 0.00000 0.00412
K6 -0.00356 0.00000 -0.01815
K7 -0.00243 0.00000 0.00284
K8 -0.00040 0.00000 0.00463
K9 0.00102 0.00000 0.00434
K10 -0.00038 0.00000 -0.01208
K11 0.00476 0.00000 0.00279
K12 0.00046 0.00000 0.00414
V1 -0.04018 0.00000 -0.09026
V2 0.02012 0.00000 -0.02842
V3 -0.01500 0.00000 -0.02845
Nb1 -0.03574 0.00004 -0.02799
Nb2 -0.00152 0.00004 0.02912
Nb3 -0.00291 0.00004 0.05591
Sb1 0.00091 0.00001 -0.09018
Sb2 -0.00076 0.00000 0.02167
Sb3 -0.00650 0.00001 0.01513
Ta1 0.00528 -0.00003 0.02048
Ta2 0.03504 -0.00004 -0.02141
Ta3 -0.00172 -0.00004 0.03592

O4 moved by 0.00000 0.00000 0.01500
O1 -0.00305 0.00000 0.01146
O2 -0.02878 0.02612 0.01381
O3 -0.02876 -0.02614 0.01380
O4 -0.04269 0.00000 -0.37389
O5 0.03095 -0.03528 0.01350
O6 0.03094 0.03528 0.01350
O7 -0.01502 0.00000 0.06336
O8 0.00345 -0.00301 0.00310
O9 0.00343 0.00305 0.00310
O10 0.00088 0.00000 0.01520
O11 0.00010 0.00013 0.00516
O12 0.00012 -0.00016 0.00516
O13 0.00380 0.00000 0.01922
O14 0.00088 -0.00031 -0.00356
O15 0.00088 0.00030 -0.00356
O16 0.00143 0.00000 -0.04165
O17 0.00213 -0.00069 -0.00508
O18 0.00213 0.00069 -0.00508
O19 0.00698 0.00000 0.00122
O20 -0.00429 0.00342 0.00547
O21 -0.00426 -0.00345 0.00546
O22 -0.00054 0.00001 0.01530
O23 -0.00011 0.00040 0.00534
O24 -0.00011 -0.00040 0.00534
O25 -0.00003 -0.00001 0.02590
O26 0.03113 -0.02931 0.01649
O27 0.03111 0.02933 0.01649
O28 -0.00094 0.00000 -0.03941
O29 -0.01862 0.01824 0.00521
O30 -0.01864 -0.01824 0.00521
O31 -0.00101 0.00000 0.00056
O32 0.00538 -0.00504 0.00548
O33 0.00537 0.00504 0.00548
O34 -0.00029 0.00000 0.02562
O35 0.00135 -0.00120 0.00589
O36 0.00133 0.00122 0.00589
K1 -0.00026 0.00000 -0.00595
K2 -0.00308 0.00000 0.01039
K3 0.00245 0.00000 -0.00033
K4 0.00029 0.00000 -0.00349
K5 0.00123 0.00000 -0.00411
K6 0.00333 0.00000 0.01851
K7 0.00224 0.00000 -0.00363
K8 0.00027 0.00000 -0.00380
K9 -0.00119 0.00000 -0.00416
K10 -0.00008 0.00000 0.01258
K11 -0.00506 0.00000 -0.00334
K12 -0.00073 0.00000 -0.00363
V1 0.03541 0.00000 0.07453
V2 -0.02238 0.00000 0.02750
V3 0.01508 0.00000 0.02618
Nb1 0.03222 0.00004 0.02521
Nb2 -0.00113 0.00004 -0.02591
Nb3 -0.00225 0.00004 -0.04763
Sb1 -0.00543 0.00000 0.10556
Sb2 -0.00150 0.00000 -0.02044
Sb3 0.00243 0.00001 -0.01086
Ta1 -0.01009 -0.00003 -0.01450
Ta2 -0.03776 -0.00004 0.01947
Ta3 -0.00070 -0.00004 -0.03268

O5 moved by 0.00000 -0.01500 0.00000
O1 -0.00005 -0.00005 -0.00280
O2 -0.00454 0.00468 0.00056
O3 -0.00323 -0.00358 0.00053
O4 0.01137 -0.00079 0.03521
O5 -0.19068 0.33722 -0.00077
O6 -0.01730 -0.08138 -0.00061
O7 0.01006 -0.00018 -0.04204
O8 0.00380 -0.00355 0.00094
O9 0.00310 0.00292 0.00023
O10 -0.00032 0.00001 0.00214
O11 0.00015 0.00009 -0.00052
O12 0.00015 -0.00013 -0.00049
O13 0.00095 -0.00010 0.00029
O14 0.00288 -0.00257 -0.00152
O15 0.00187 0.00160 -0.00085
O16 0.00973 -0.01033 -0.02075
O17 0.00780 -0.01948 -0.00031
O18 0.00788 -0.00024 0.00005
O19 0.00946 -0.01031 0.01978
O20 0.00263 -0.00326 -0.00173
O21 0.00236 0.00237 -0.00141
O22 0.00092 -0.00013 -0.00183
O23 0.00064 -0.00033 -0.00057
O24 0.00063 0.00033 -0.00055
O25 -0.00013 0.00006 0.00050
O26 0.00393 -0.00453 0.00132
O27 0.00416 0.00422 0.00128
O28 0.00160 -0.00045 0.00173
O29 0.01866 -0.01875 -0.00005
O30 -0.00794 0.00004 0.00011
O31 0.00166 -0.00049 0.00030
O32 -0.00417 0.00404 -0.00063
O33 -0.00269 -0.00252 -0.00034
O34 -0.00016 0.00012 -0.00662
O35 0.00077 -0.00063 -0.00038
O36 0.00074 0.00064 -0.00038
K1 0.00003 0.00001 -0.00007
K2 -0.00284 -0.00034 0.00079
K3 -0.00292 -0.00037 -0.00117
K4 -0.00038 -0.00005 0.00039
K5 0.00012 0.00001 0.00014
K6 0.00031 0.00091 -0.00157
K7 0.00047 0.00112 0.00080
K8 0.00006 0.00002 0.00055
K9 -0.00036 -0.00002 0.00009
K10 -0.00112 -0.00613 0.00423
K11 -0.00102 -0.00618 -0.00440
K12 0.00010 0.00003 0.00018
V1 0.18454 -0.25310 0.00382
V2 -0.03039 0.05537 0.00070
V3 -0.00844 0.01357 -0.00110
Nb1 0.00032 0.00010 0.01331
Nb2 -0.00223 0.00006 0.00203
Nb3 0.00063 -0.00041 0.02508
Sb1 0.00001 0.00016 -0.01768
Sb2 -0.00087 -0.00003 0.00094
Sb3 -0.00610 0.00071 0.00124
Ta1 0.00096 -0.00052 -0.01150
Ta2 -0.00671 0.00059 -0.00003
Ta3 -0.00084 -0.00001 0.00336

O5 moved by 0.00000 0.01500 0.00000
O1 0.00044 0.00005 0.00156
O2 0.00479 -0.00461 -0.00026
O3 0.00353 0.00345 -0.00024
O4 -0.01109 0.00115 -0.03425
O5 0.17591 -0.32315 0.00097
O6 0.01799 0.08225 0.00088
O7 -0.01024 0.00057 0.03862
O8 0.00027 -0.00039 -0.00216
O9 0.00092 0.00110 -0.00144
O10 0.00057 -0.00002 -0.00151
O11 -0.00073 0.00083 -0.00026
O12 -0.00067 -0.00083 -0.00029
O13 -0.00042 0.00010 0.00075
O14 -0.00222 0.00206 0.00120
O15 -0.00121 -0.00108 0.00052
O16 -0.00904 0.01033 0.02514
O17 -0.00671 0.01771 0.00045
O18 -0.00654 0.00223 0.00008
O19 -0.00914 0.01031 -0.02477
O20 -0.00205 0.00266 0.00036
O21 -0.00171 -0.00180 0.00003
O22 -0.00062 0.00015 -0.00089
O23 0.00003 0.00015 -0.00015
O24 0.00004 -0.00014 -0.00017
O25 0.00051 -0.00007 0.00121
O26 -0.00031 0.00123 -0.00106
O27 -0.00057 -0.00088 -0.00101
O28 -0.00151 0.00046 0.00168
O29 -0.01794 0.01642 0.00049
O30 0.00797 0.00189 0.00034
O31 -0.00143 0.00048 -0.00002
O32 0.00664 -0.00684 -0.00015
O33 0.00515 0.00532 -0.00045
O34 0.00047 -0.00012 0.00108
O35 0.00200 -0.00161 0.00001
O36 0.00199 0.00164 0.00001
K1 -0.00030 -0.00001 -0.00008
K2 0.00271 0.00034 -0.00051
K3 0.00267 0.00037 0.00041
K4 0.00040 0.00004 0.00027
K5 -0.00011 -0.00001 -0.00016
K6 -0.00027 -0.00066 0.00228
K7 -0.00043 -0.00088 -0.00185
K8 -0.00020 -0.00002 0.00025
K9 0.00019 0.00002 0.00006
K10 0.00059 0.00602 -0.00345
K11 0.00046 0.00608 0.00360
K12 -0.00037 -0.00002 0.00030
V1 -0.16979 0.23694 -0.00513
V2 0.02780 -0.05521 -0.00129
V3 0.00830 -0.01336 -0.00091
Nb1 -0.00376 -0.00002 -0.01605
Nb2 -0.00040 0.00001 0.00097
Nb3 -0.00571 0.00048 -0.01748
Sb1 -0.00393 -0.00015 0.01422
Sb2 -0.00140 0.00004 0.00014
Sb3 0.00209 -0.00071 0.00307
Ta1 -0.00592 0.00047 0.01745
Ta2 0.00388 -0.00067 -0.00204
Ta3 -0.00158 -0.00006 -0.00037

O5 moved by -0.01424 0.00472 0.00000
O1 0.00053 0.00005 0.00236
O2 0.00648 -0.00477 -0.00035
O3 0.00543 0.00361 -0.00028
O4 -0.00941 0.00854 -0.03974
O5 0.28899 -0.26848 0.00198
O6 0.04856 0.04350 0.00100
O7 -0.00914 0.00829 0.04485
O8 -0.00080 -0.00054 -0.00310
O9 0.00004 0.00102 -0.00200
O10 0.00077 -0.00003 -0.00217
O11 -0.00093 0.00098 -0.00024
O12 -0.00087 -0.00098 -0.00027
O13 -0.00077 0.00015 0.00046
O14 -0.00377 0.00239 0.00207
O15 -0.00254 -0.00156 0.00105
O16 -0.00740 0.01344 0.03116
O17 -0.01073 0.02336 0.00054
O18 -0.02357 0.00963 0.00004
O19 -0.00728 0.01339 -0.03046
O20 -0.00305 0.00245 0.00149
O21 -0.00228 -0.00155 0.00071
O22 -0.00096 0.00019 -0.00075
O23 -0.00003 0.00018 -0.00010
O24 -0.00001 -0.00017 -0.00013
O25 0.00074 -0.00010 0.00118
O26 -0.00177 0.00158 -0.00228
O27 -0.00138 -0.00104 -0.00177
O28 -0.00398 0.00029 -0.00030
O29 -0.01432 0.01129 0.00050
O30 -0.01795 -0.00548 0.00044
O31 -0.00400 0.00027 0.00182
O32 0.00896 -0.00750 -0.00025
O33 0.00735 0.00580 -0.00046
O34 0.00062 -0.00007 0.00188
O35 0.00224 -0.00178 0.00006
O36 0.00223 0.00181 0.00006
K1 -0.00045 -0.00003 0.00008
K2 0.00430 0.00014 -0.00067
K3 0.00419 0.00017 0.00058
K4 0.00060 0.00006 0.00023
K5 -0.00014 -0.00001 -0.00035
K6 -0.00581 -0.00395 -0.00286
K7 -0.00569 -0.00392 0.00296
K8 -0.00030 -0.00003 0.00004
K9 0.00035 0.00003 0.00008
K10 -0.00326 0.00246 -0.00121
K11 -0.00334 0.00245 0.00134
K12 -0.00046 -0.00003 0.00045
V1 -0.25625 0.22253 -0.00593
V2 0.01803 -0.07653 -0.00144
V3 0.02012 -0.00130 -0.00088
Nb1 -0.00509 0.00015 -0.02017
Nb2 -0.00005 0.00000 0.00098
Nb3 -0.00836 0.00066 -0.02185
Sb1 -0.00638 0.00035 0.01744
Sb2 -0.00142 0.00004 0.00000
Sb3 0.00527 -0.00099 0.00225
Ta1 -0.00811 0.00072 0.02167
Ta2 0.00806 -0.00111 -0.00095
Ta3 -0.00184 -0.00006 -0.00078

O5 moved by 0.01424 -0.00472 0.00000
O1 -0.00012 -0.00005 -0.00359
O2 -0.00618 0.00483 0.00064
O3 -0.00509 -0.00373 0.00056
O4 0.00965 -0.00844 0.04088
O5 -0.30038 0.28735 -0.00181
O6 -0.04910 -0.04148 -0.00074
O7 0.00894 -0.00817 -0.04843
O8 0.00484 -0.00341 0.00186
O9 0.00396 0.00299 0.00077
O10 -0.00051 0.00002 0.00278
O11 0.00035 -0.00007 -0.00054
O12 0.00034 0.00002 -0.00051
O13 0.00130 -0.00015 0.00059
O14 0.00440 -0.00291 -0.00238
O15 0.00317 0.00207 -0.00137
O16 0.00818 -0.01328 -0.02654
O17 0.01159 -0.02489 -0.00040
O18 0.02396 -0.00748 0.00010
O19 0.00770 -0.01324 0.02526
O20 0.00362 -0.00307 -0.00284
O21 0.00292 0.00213 -0.00208
O22 0.00125 -0.00018 -0.00197
O23 0.00069 -0.00037 -0.00061
O24 0.00068 0.00036 -0.00059
O25 -0.00037 0.00009 0.00053
O26 0.00537 -0.00490 0.00253
O27 0.00495 0.00439 0.00204
O28 0.00402 -0.00029 0.00369
O29 0.01472 -0.01336 -0.00005
O30 0.01840 0.00751 0.00001
O31 0.00416 -0.00028 -0.00153
O32 -0.00645 0.00469 -0.00053
O33 -0.00485 -0.00299 -0.00032
O34 -0.00031 0.00007 -0.00741
O35 0.00053 -0.00046 -0.00043
O36 0.00051 0.00047 -0.00043
K1 0.00017 0.00003 -0.00022
K2 -0.00441 -0.00014 0.00094
K3 -0.00441 -0.00017 -0.00132
K4 -0.00058 -0.00006 0.00043
K5 0.00014 0.00001 0.00033
K6 0.00568 0.00410 0.00343
K7 0.00558 0.00407 -0.00388
K8 0.00017 0.00003 0.00075
K9 -0.00052 -0.00003 0.00008
K10 0.00273 -0.00255 0.00191
K11 0.00277 -0.00254 -0.00206
K12 0.00018 0.00003 0.00003
V1 0.27063 -0.24467 0.00466
V2 -0.02142 0.07647 0.00084
V3 -0.01998 0.00140 -0.00112
Nb1 0.00160 -0.00006 0.01734
Nb2 -0.00258 0.00007 0.00202
Nb3 0.00323 -0.00059 0.02941
Sb1 0.00245 -0.00034 -0.02088
Sb2 -0.00084 -0.00003 0.00107
Sb3 -0.00921 0.00098 0.00205
Ta1 0.00310 -0.00078 -0.01562
Ta2 -0.01082 0.00102 -0.00111
Ta3 -0.00059 -0.00001 0.00376

O5 moved by 0.00000 0.00000 -0.01500
O1 0.00044 -0.00008 -0.00496
O2 0.00049 -0.00026 -0.00206
O3 0.00071 0.00041 -0.00159
O4 -0.02057 0.01969 -0.01285
O5 0.00291 -0.00320 0.11353
O6 0.00113 0.00198 0.00807
O7 0.02021 -0.01976 -0.01970
O8 0.00030 -0.00105 -0.00192
O9 0.00109 0.00151 -0.00115
O10 -0.00013 0.00010 -0.00347
O11 -0.00023 0.00041 -0.00185
O12 -0.00022 -0.00044 -0.00177
O13 0.00030 -0.00003 -0.00422
O14 0.00221 -0.00134 -0.00177
O15 0.00138 0.00083 -0.00093
O16 0.01056 -0.00892 -0.00512
O17 0.00049 -0.00074 0.00208
O18 0.00056 0.00099 0.00385
O19 -0.01007 0.00919 -0.00834
O20 0.00334 -0.00245 -0.00290
O21 0.00176 0.00107 -0.00143
O22 0.00035 -0.00009 -0.00552
O23 0.00054 -0.00027 -0.00172
O24 0.00050 0.00023 -0.00165
O25 0.00007 -0.00001 -0.00352
O26 -0.00012 -0.00055 -0.00215
O27 0.00064 0.00105 -0.00107
O28 0.00068 -0.00003 0.00577
O29 -0.00049 -0.00029 0.00253
O30 0.00003 0.00083 0.00391
O31 -0.00074 -0.00001 0.00532
O32 0.00021 -0.00046 -0.00168
O33 0.00065 0.00099 -0.00168
O34 0.00026 -0.00005 -0.00873
O35 0.00120 -0.00096 -0.00167
O36 0.00120 0.00101 -0.00164
K1 0.00000 0.00000 0.00105
K2 0.00058 0.00004 -0.00077
K3 -0.00059 -0.00007 -0.00156
K4 -0.00005 -0.00003 0.00124
K5 -0.00005 0.00000 0.00108
K6 -0.00274 -0.00290 -0.00598
K7 0.00275 0.00307 -0.00703
K8 -0.00016 0.00002 0.00146
K9 -0.00017 0.00000 0.00102
K10 0.00109 0.00261 -0.00383
K11 -0.00187 -0.00286 -0.00497
K12 0.00001 0.00001 0.00125
V1 -0.00284 0.00104 -0.05867
V2 -0.00157 -0.00024 -0.02299
V3 0.00061 -0.00030 -0.00953
Nb1 -0.00448 0.00038 0.00699
Nb2 -0.00164 0.00008 0.00812
Nb3 -0.00348 -0.00024 0.01852
Sb1 -0.00086 0.00011 0.00912
Sb2 -0.00096 -0.00001 0.00611
Sb3 -0.00300 0.00046 0.00229
Ta1 0.00015 -0.00043 0.00967
Ta2 -0.00117 0.00001 0.00050
Ta3 -0.00121 -0.00003 0.00891

O5 moved by 0.00000 0.00000 0.01500
O1 -0.00004 0.00008 0.00371
O2 -0.00021 0.00032 0.00237
O3 -0.00040 -0.00054 0.00188
O4 0.02143 -0.02009 0.01366
O5 -0.00048 -0.00147 -0.11324
O6 -0.00021 0.00050 -0.00780
O7 -0.01980 0.01935 0.01634
O8 0.00374 -0.00291 0.00068
O9 0.00292 0.00252 -0.00006
O10 0.00039 -0.00011 0.00411
O11 -0.00034 0.00051 0.00107
O12 -0.00031 -0.00052 0.00098
O13 0.00023 0.00003 0.00525
O14 -0.00158 0.00081 0.00147
O15 -0.00073 -0.00031 0.00061
O16 -0.00999 0.00919 0.00934
O17 0.00084 -0.00147 -0.00194
O18 0.00082 0.00121 -0.00372
O19 0.01027 -0.00893 0.00356
O20 -0.00270 0.00180 0.00151
O21 -0.00111 -0.00050 0.00006
O22 -0.00005 0.00010 0.00278
O23 0.00013 0.00008 0.00099
O24 0.00017 -0.00004 0.00092
O25 0.00030 0.00000 0.00522
O26 0.00376 -0.00276 0.00243
O27 0.00293 0.00227 0.00133
O28 -0.00060 0.00003 -0.00246
O29 0.00079 -0.00163 -0.00209
O30 0.00025 0.00120 -0.00346
O31 0.00094 0.00000 -0.00493
O32 0.00227 -0.00233 0.00091
O33 0.00181 0.00181 0.00089
O34 0.00005 0.00004 0.00319
O35 0.00157 -0.00128 0.00130
O36 0.00153 0.00127 0.00127
K1 -0.00028 0.00001 -0.00119
K2 -0.00071 -0.00004 0.00108
K3 0.00035 0.00007 0.00077
K4 0.00007 0.00003 -0.00058
K5 0.00006 -0.00001 -0.00110
K6 0.00285 0.00318 0.00672
K7 -0.00263 -0.00279 0.00594
K8 0.00002 -0.00002 -0.00067
K9 0.00000 0.00000 -0.00087
K10 -0.00168 -0.00280 0.00464
K11 0.00125 0.00267 0.00414
K12 -0.00029 -0.00001 -0.00076
V1 -0.00073 0.00138 0.05729
V2 -0.00122 0.00014 0.02238
V3 -0.00078 0.00027 0.00752
Nb1 0.00106 -0.00031 -0.00975
Nb2 -0.00099 -0.00001 -0.00510
Nb3 -0.00164 0.00031 -0.01085
Sb1 -0.00308 -0.00012 -0.01256
Sb2 -0.00131 0.00002 -0.00502
Sb3 -0.00100 -0.00045 0.00198
Ta1 -0.00509 0.00035 -0.00372
Ta2 -0.00163 -0.00009 -0.00251
Ta3 -0.00121 -0.00004 -0.00590

O7 moved by -0.01424 0.00472 0.00000
O1 -0.00009 0.00001 0.00065
O2 -0.00065 0.00073 0.00096
O3 -0.00064 -0.00077 0.00097
O4 0.00341 -0.00022 0.01473
O5 -0.00820 0.00881 0.02560
O6 -0.00272 -0.00849 0.01300
O7 0.10820 -0.03198 -0.04438
O8 -0.00211 -0.00043 -0.00035
O9 -0.00278 0.00053 -0.00034
O10 -0.00127 0.00043 -0.00202
O11 -0.00114 0.00105 -0.00005
O12 -0.00105 -0.00102 -0.00004
O13 0.00028 0.00002 0.00183
O14 -0.00072 0.00048 -0.00017
O15 -0.00066 -0.00043 -0.00016
O16 -0.00106 0.00016 0.00333
O17 -0.00278 0.00051 -0.00044
O18 -0.00268 -0.00019 -0.00044
O19 -0.00211 0.00023 -0.00275
O20 -0.00639 0.00884 0.01533
O21 -0.00083 -0.00525 0.00801
O22 -0.00175 0.00046 0.00312
O23 0.00069 -0.00030 0.00030
O24 0.00073 0.00033 0.00024
O25 0.00039 -0.00001 0.00219
O26 0.00377 -0.00335 0.00085
O27 0.00377 0.00340 0.00091
O28 -0.00153 0.00016 -0.00556
O29 -0.00829 0.01149 -0.01252
O30 -0.00147 -0.00492 -0.00686
O31 -0.00304 0.00035 0.00130
O32 -0.00558 0.00831 -0.01517
O33 0.00116 -0.00356 -0.00768
O34 -0.00056 0.00044 -0.00108
O35 0.00175 -0.00134 -0.00009
O36 0.00176 0.00138 -0.00002
K1 -0.00027 0.00000 -0.00046
K2 0.00006 0.00006 0.00125
K3 -0.00621 0.00054 0.00080
K4 0.00075 0.00014 -0.00075
K5 0.00014 0.00000 -0.00030
K6 -0.00166 -0.00017 0.00019
K7 -0.00556 0.00103 0.00050
K8 -0.00145 -0.00026 -0.00006
K9 -0.00009 0.00000 -0.00023
K10 0.00143 0.00008 -0.00066
K11 0.00250 0.00053 0.00049
K12 0.00043 0.00015 0.00067
V1 -0.04627 0.01373 0.01189
V2 0.00645 -0.00075 -0.00041
V3 0.00857 -0.00364 0.00429
Nb1 0.00073 0.00001 -0.00363
Nb2 -0.00055 -0.00005 -0.00262
Nb3 -0.03496 0.00837 -0.00269
Sb1 -0.00192 0.00010 -0.00812
Sb2 -0.00060 -0.00002 0.00078
Sb3 0.00911 -0.00242 -0.00057
Ta1 0.00906 -0.00328 0.00440
Ta2 -0.00266 -0.00010 0.00257
Ta3 -0.00286 0.00015 -0.00052

O7 moved by 0.01424 -0.00472 0.00000
O1 0.00050 -0.00001 -0.00188
O2 0.00091 -0.00064 -0.00064
O3 0.00094 0.00063 -0.00067
O4 -0.00301 0.00021 -0.01409
O5 0.00888 -0.01071 -0.02469
O6 0.00360 0.01054 -0.01267
O7 -0.10914 0.03191 0.04032
O8 0.00619 -0.00354 -0.00091
O9 0.00682 0.00352 -0.00091
O10 0.00153 -0.00043 0.00262
O11 0.00057 -0.00013 -0.00073
O12 0.00052 0.00005 -0.00074
O13 0.00025 -0.00003 -0.00075
O14 0.00139 -0.00104 -0.00013
O15 0.00132 0.00097 -0.00014
O16 0.00185 -0.00014 0.00078
O17 0.00414 -0.00273 0.00059
O18 0.00403 0.00243 0.00060
O19 0.00259 -0.00022 -0.00194
O20 0.00698 -0.00952 -0.01696
O21 0.00133 0.00575 -0.00938
O22 0.00204 -0.00046 -0.00586
O23 -0.00004 0.00013 -0.00101
O24 -0.00008 -0.00015 -0.00095
O25 -0.00001 0.00000 -0.00042
O26 -0.00015 0.00005 -0.00057
O27 -0.00020 -0.00007 -0.00063
O28 0.00162 -0.00015 0.00906
O29 0.00885 -0.01377 0.01322
O30 0.00180 0.00697 0.00732
O31 0.00323 -0.00036 -0.00107
O32 0.00803 -0.01100 0.01410
O33 0.00142 0.00640 0.00687
O34 0.00090 -0.00045 -0.00419
O35 0.00104 -0.00092 -0.00027
O36 0.00098 0.00091 -0.00034
K1 -0.00001 0.00001 0.00031
K2 -0.00020 -0.00005 -0.00098
K3 0.00690 -0.00051 -0.00158
K4 -0.00073 -0.00015 0.00141
K5 -0.00013 0.00000 0.00028
K6 0.00153 0.00017 0.00023
K7 0.00547 -0.00098 -0.00127
K8 0.00131 0.00026 0.00085
K9 -0.00008 0.00000 0.00037
K10 -0.00178 -0.00008 0.00122
K11 -0.00323 -0.00052 -0.00105
K12 -0.00071 -0.00014 -0.00018
V1 0.04515 -0.01370 -0.01382
V2 -0.00926 0.00072 -0.00020
V3 -0.00886 0.00373 -0.00638
Nb1 -0.00418 0.00006 0.00091
Nb2 -0.00206 0.00013 0.00561
Nb3 0.02978 -0.00826 0.01123
Sb1 -0.00202 -0.00009 0.00462
Sb2 -0.00168 0.00003 0.00030
Sb3 -0.01302 0.00247 0.00499
Ta1 -0.01411 0.00314 0.00157
Ta2 -0.00016 0.00003 -0.00474
Ta3 0.00044 -0.00022 0.00336

O7 moved by 0.00000 0.00000 -0.01500
O1 0.00042 0.00000 -0.02264
O2 0.00389 -0.00315 -0.00898
O3 0.00391 0.00313 -0.00899
O4 -0.01365 0.00000 -0.06477
O5 0.03571 -0.04082 -0.01800
O6 0.03570 0.04082 -0.01800
O7 -0.04268 0.00000 0.32208
O8 -0.00039 0.00114 0.00613
O9 -0.00042 -0.00111 0.00614
O10 -0.00496 0.00000 -0.00707
O11 0.00066 -0.00046 -0.00688
O12 0.00069 0.00043 -0.00688
O13 0.00048 0.00000 -0.02826
O14 0.00152 -0.00097 -0.00588
O15 0.00151 0.00097 -0.00588
O16 0.00795 0.00000 -0.00840
O17 0.00195 -0.00023 0.00480
O18 0.00195 0.00024 0.00480
O19 0.00058 0.00000 0.04835
O20 0.03423 -0.03122 -0.01097
O21 0.03426 0.03119 -0.01098
O22 0.00551 0.00001 -0.01984
O23 0.00448 -0.00354 -0.00811
O24 0.00448 0.00355 -0.00811
O25 0.00023 -0.00001 -0.02776
O26 -0.00327 0.00273 -0.00959
O27 -0.00329 -0.00272 -0.00959
O28 -0.00087 0.00000 -0.00798
O29 -0.02226 0.02148 -0.00629
O30 -0.02227 -0.02147 -0.00628
O31 -0.00155 0.00000 0.04397
O32 -0.03698 0.03362 -0.01064
O33 -0.03699 -0.03361 -0.01064
O34 0.00082 0.00000 -0.08409
O35 -0.00250 0.00205 -0.00810
O36 -0.00252 -0.00203 -0.00810
K1 0.00022 0.00000 0.00586
K2 0.00303 0.00000 0.00113
K3 -0.00239 0.00000 -0.01318
K4 -0.00302 0.00000 0.00355
K5 0.00017 0.00000 0.00533
K6 0.00269 0.00000 0.00541
K7 0.00340 0.00000 -0.02298
K8 -0.00021 0.00000 0.00535
K9 -0.00058 0.00000 0.00529
K10 -0.00612 0.00000 0.00486
K11 -0.00144 0.00000 -0.01519
K12 0.00287 0.00000 0.00330
V1 0.02874 0.00000 -0.04008
V2 -0.02574 0.00000 -0.02745
V3 0.02084 0.00000 -0.02541
Nb1 -0.00921 0.00004 0.02694
Nb2 -0.00801 0.00004 0.03513
Nb3 -0.00040 0.00004 -0.03595
Sb1 -0.00301 0.00001 0.04921
Sb2 0.00256 0.00000 0.02412
Sb3 -0.03360 0.00001 -0.02311
Ta1 0.04065 -0.00003 -0.03381
Ta2 0.00373 -0.00004 0.02719
Ta3 -0.00149 -0.00004 0.05594

O7 moved by 0.00000 0.00000 0.01500
O1 -0.00003 0.00000 0.02139
O2 -0.00370 0.00330 0.00932
O3 -0.00368 -0.00333 0.00931
O4 0.01431 0.00000 0.06641
O5 -0.03582 0.03984 0.01803
O6 -0.03583 -0.03984 0.01803
O7 0.04667 0.00000 -0.32485
O8 0.00441 -0.00507 -0.00727
O9 0.00439 0.00510 -0.00726
O10 0.00519 0.00000 0.00778
O11 -0.00123 0.00136 0.00612
O12 -0.00121 -0.00139 0.00611
O13 0.00007 0.00000 0.02928
O14 -0.00090 0.00045 0.00555
O15 -0.00090 -0.00046 0.00555
O16 -0.00724 0.00000 0.01243
O17 -0.00077 -0.00186 -0.00476
O18 -0.00077 0.00187 -0.00476
O19 -0.00018 0.00000 -0.05315
O20 -0.03319 0.03015 0.00983
O21 -0.03317 -0.03018 0.00983
O22 -0.00520 0.00001 0.01722
O23 -0.00375 0.00331 0.00738
O24 -0.00375 -0.00331 0.00738
O25 0.00015 -0.00001 0.02944
O26 0.00700 -0.00614 0.00988
O27 0.00697 0.00615 0.00988
O28 0.00090 0.00000 0.01105
O29 0.02268 -0.02351 0.00657
O30 0.02267 0.02351 0.00658
O31 0.00171 0.00000 -0.04356
O32 0.03901 -0.03595 0.01009
O33 0.03901 0.03596 0.01009
O34 -0.00046 0.00000 0.07720
O35 0.00522 -0.00425 0.00774
O36 0.00520 0.00427 0.00774
K1 -0.00050 0.00000 -0.00601
K2 -0.00318 0.00000 -0.00078
K3 0.00235 0.00000 0.01240
K4 0.00302 0.00000 -0.00292
K5 -0.00015 0.00000 -0.00535
K6 -0.00289 0.00000 -0.00496
K7 -0.00363 0.00000 0.02224
K8 0.00008 0.00000 -0.00460
K9 0.00041 0.00000 -0.00514
K10 0.00586 0.00000 -0.00431
K11 0.00086 0.00000 0.01466
K12 -0.00312 0.00000 -0.00285
V1 -0.03288 0.00000 0.05327
V2 0.02353 0.00000 0.02721
V3 -0.02064 0.00000 0.02372
Nb1 0.00589 0.00004 -0.02961
Nb2 0.00530 0.00004 -0.03220
Nb3 -0.00500 0.00004 0.02893
Sb1 -0.00095 0.00000 -0.05294
Sb2 -0.00478 0.00000 -0.02309
Sb3 0.02958 0.00001 0.02702
Ta1 -0.04541 -0.00003 0.03950
Ta2 -0.00660 -0.00004 -0.02905
Ta3 -0.00094 -0.00004 -0.05276

O8 moved by 0.00000 -0.01500 0.00000
O1 -0.00025 0.00003 -0.00036
O2 0.00032 -0.00006 0.00038
O3 0.00034 0.00003 0.00035
O4 0.00101 -0.00001 0.00140
O5 0.00139 -0.00265 0.00106
O6 0.00113 0.00199 0.00064
O7 0.00162 -0.00011 0.00148
O8 -0.13761 0.22596 0.00320
O9 -0.02256 -0.09151 -0.00071
O10 0.00833 -0.00625 -0.02700
O11 -0.00396 0.00421 -0.00085
O12 -0.00368 -0.00386 -0.00064
O13 0.00026 -0.00018 0.00373
O14 -0.00070 0.00060 -0.00004
O15 -0.00072 -0.00062 -0.00006
O16 0.00087 0.00011 0.00598
O17 -0.00264 0.00299 0.00124
O18 -0.00197 -0.00220 0.00055
O19 0.00801 -0.00652 0.02882
O20 0.00783 -0.00842 -0.00081
O21 0.01607 0.01217 -0.00076
O22 0.01066 -0.00903 0.02420
O23 0.00361 -0.00334 0.00054
O24 0.00284 0.00246 0.00012
O25 0.00090 -0.00009 0.00034
O26 0.00237 -0.00214 0.00016
O27 0.00235 0.00216 0.00014
O28 -0.00171 -0.00004 -0.00213
O29 0.00267 -0.00388 -0.00081
O30 0.00221 0.00357 -0.00028
O31 0.01053 -0.00796 -0.02670
O32 0.03659 -0.03845 -0.00001
O33 0.01062 0.01189 -0.00017
O34 0.00190 -0.00019 -0.00626
O35 0.00317 -0.00353 -0.00194
O36 0.00284 0.00298 -0.00139
K1 -0.00049 -0.00003 0.00001
K2 0.00043 0.00003 0.00005
K3 0.00036 -0.00297 0.00064
K4 0.00050 -0.00306 -0.00076
K5 0.00029 0.00001 0.00004
K6 -0.00070 0.00000 0.00029
K7 -0.00246 -0.00006 -0.00129
K8 -0.00273 -0.00007 0.00115
K9 0.00000 0.00001 0.00003
K10 -0.00004 -0.00002 0.00000
K11 0.00085 -0.00230 -0.00200
K12 0.00178 -0.00148 0.00129
V1 -0.00338 0.00026 -0.00320
V2 0.00250 -0.00042 -0.01652
V3 0.00011 -0.00114 0.01403
Nb1 -0.00063 0.00006 -0.00368
Nb2 -0.00017 -0.00004 -0.01528
Nb3 -0.02792 0.00134 0.00366
Sb1 -0.00292 0.00001 -0.00206
Sb2 0.00174 -0.00039 0.01308
Sb3 0.03446 -0.03871 0.00335
Ta1 0.04103 -0.03169 -0.00013
Ta2 -0.00080 -0.00008 -0.00043
Ta3 -0.00651 0.00063 0.00432

O8 moved by 0.00000 0.01500 0.00000
O1 0.00066 -0.00003 -0.00090
O2 -0.00007 0.00015 -0.00006
O3 -0.00005 -0.00018 -0.00006
O4 -0.00057 0.00000 -0.00068
O5 -0.00058 0.00051 -0.00080
O6 -0.00033 0.00017 -0.00037
O7 -0.00159 0.00010 -0.00473
O8 0.14208 -0.22996 -0.00446
O9 0.02635 0.09575 -0.00051
O10 -0.00806 0.00639 0.02733
O11 0.00337 -0.00330 0.00007
O12 0.00315 0.00290 -0.00015
O13 0.00027 0.00017 -0.00271
O14 0.00137 -0.00115 -0.00028
O15 0.00138 0.00115 -0.00026
O16 -0.00007 -0.00010 -0.00191
O17 0.00394 -0.00517 -0.00110
O18 0.00329 0.00441 -0.00042
O19 -0.00758 0.00666 -0.03312
O20 -0.00718 0.00772 -0.00057
O21 -0.01528 -0.01167 -0.00062
O22 -0.01050 0.00901 -0.02730
O23 -0.00293 0.00315 -0.00124
O24 -0.00217 -0.00228 -0.00084
O25 -0.00052 0.00008 0.00137
O26 0.00126 -0.00118 0.00011
O27 0.00124 0.00118 0.00014
O28 0.00181 0.00005 0.00554
O29 -0.00221 0.00183 0.00123
O30 -0.00179 -0.00151 0.00073
O31 -0.01041 0.00792 0.02737
O32 -0.03350 0.03485 -0.00078
O33 -0.00865 -0.00896 -0.00063
O34 -0.00156 0.00017 0.00071
O35 -0.00040 0.00128 0.00157
O36 -0.00011 -0.00069 0.00101
K1 0.00021 0.00003 -0.00016
K2 -0.00058 -0.00002 0.00024
K3 -0.00072 0.00287 -0.00125
K4 -0.00058 0.00296 0.00126
K5 -0.00028 -0.00001 -0.00006
K6 0.00056 0.00000 0.00014
K7 0.00233 0.00005 0.00051
K8 0.00259 0.00006 -0.00036
K9 -0.00017 -0.00001 0.00012
K10 -0.00031 0.00002 0.00057
K11 -0.00112 0.00246 0.00160
K12 -0.00196 0.00163 -0.00095
V1 0.00178 -0.00026 0.00186
V2 -0.00526 0.00041 0.01587
V3 -0.00036 0.00112 -0.01601
Nb1 -0.00280 0.00001 0.00103
Nb2 -0.00245 0.00011 0.01828
Nb3 0.02267 -0.00106 0.00407
Sb1 -0.00100 0.00000 -0.00146
Sb2 -0.00399 0.00040 -0.01195
Sb3 -0.04486 0.04401 0.00097
Ta1 -0.03981 0.02646 0.00597
Ta2 -0.00204 0.00001 -0.00164
Ta3 0.00407 -0.00070 -0.00133

O8 moved by -0.01424 0.00472 0.00000
O1 0.00093 -0.00004 -0.00087
O2 -0.00016 0.00018 -0.00017
O3 -0.00014 -0.00020 -0.00016
O4 -0.00109 0.00001 -0.00132
O5 -0.00218 0.00111 -0.00179
O6 -0.00147 -0.00025 -0.00089
O7 -0.00497 -0.00095 -0.00479
O8 0.26817 -0.20690 -0.00250
O9 0.03622 0.05480 -0.00065
O10 -0.00668 0.01094 0.03611
O11 0.00587 -0.00414 0.00026
O12 0.00587 0.00377 -0.00004
O13 0.00043 0.00025 -0.00408
O14 0.00187 -0.00154 -0.00034
O15 0.00189 0.00154 -0.00030
O16 -0.00025 -0.00012 -0.00343
O17 0.00620 -0.00608 -0.00155
O18 0.00553 0.00515 -0.00068
O19 -0.00626 0.01126 -0.04350
O20 -0.01504 0.00947 -0.00056
O21 -0.05637 -0.01820 -0.00046
O22 -0.00980 0.01393 -0.03607
O23 -0.00485 0.00378 -0.00234
O24 -0.00364 -0.00283 -0.00147
O25 -0.00098 0.00013 0.00152
O26 0.00099 -0.00096 0.00011
O27 0.00096 0.00096 0.00014
O28 0.00252 0.00006 0.00709
O29 -0.00341 0.00186 0.00226
O30 -0.00283 -0.00201 0.00134
O31 -0.00965 0.01227 0.03597
O32 -0.05034 0.04228 -0.00088
O33 -0.05046 -0.01707 -0.00091
O34 -0.00502 -0.00088 0.00133
O35 -0.00214 0.00187 0.00298
O36 -0.00146 -0.00124 0.00190
K1 0.00045 0.00005 -0.00019
K2 -0.00085 -0.00003 0.00004
K3 -0.00359 0.00186 -0.00156
K4 -0.00361 0.00157 0.00106
K5 -0.00046 -0.00002 -0.00025
K6 0.00092 0.00000 0.00008
K7 0.00444 -0.00074 0.00079
K8 0.00474 -0.00069 -0.00053
K9 -0.00024 -0.00002 0.00031
K10 -0.00041 0.00003 0.00096
K11 -0.00607 -0.00029 -0.00079
K12 -0.00566 0.00028 -0.00057
V1 0.00504 -0.00063 0.00237
V2 -0.00756 0.00067 0.02205
V3 -0.00110 0.00198 -0.02171
Nb1 -0.00335 0.00000 0.00191
Nb2 -0.00437 0.00034 0.02495
Nb3 0.06330 0.02143 0.00408
Sb1 -0.00051 -0.00001 -0.00119
Sb2 -0.00621 0.00070 -0.01721
Sb3 -0.07712 0.04148 0.00066
Ta1 -0.06287 0.02097 0.00725
Ta2 -0.00235 0.00002 -0.00194
Ta3 0.00915 -0.00120 -0.00188

O8 moved by 0.01424 -0.00472 0.00000
O1 -0.00053 0.00004 -0.00039
O2 0.00040 -0.00008 0.00048
O3 0.00042 0.00005 0.00045
O4 0.00154 -0.00002 0.00207
O5 0.00296 -0.00324 0.00206
O6 0.00223 0.00239 0.00116
O7 0.00499 0.00094 0.00173
O8 -0.26357 0.20226 0.00126
O9 -0.03241 -0.05051 -0.00058
O10 0.00677 -0.01095 -0.03599
O11 -0.00644 0.00506 -0.00102
O12 -0.00639 -0.00474 -0.00074
O13 0.00011 -0.00026 0.00510
O14 -0.00121 0.00098 0.00001
O15 -0.00123 -0.00100 -0.00002
O16 0.00104 0.00013 0.00748
O17 -0.00493 0.00394 0.00169
O18 -0.00423 -0.00296 0.00080
O19 0.00654 -0.01128 0.03944
O20 0.01597 -0.01031 -0.00081
O21 0.05611 0.01854 -0.00091
O22 0.01010 -0.01377 0.03284
O23 0.00555 -0.00398 0.00164
O24 0.00434 0.00302 0.00075
O25 0.00135 -0.00014 0.00018
O26 0.00265 -0.00236 0.00017
O27 0.00263 0.00239 0.00013
O28 -0.00242 -0.00005 -0.00369
O29 0.00388 -0.00392 -0.00184
O30 0.00326 0.00407 -0.00090
O31 0.00992 -0.01216 -0.03519
O32 0.05380 -0.04590 0.00009
O33 0.05371 0.02021 0.00011
O34 0.00535 0.00086 -0.00706
O35 0.00489 -0.00412 -0.00335
O36 0.00417 0.00352 -0.00227
K1 -0.00073 -0.00005 0.00004
K2 0.00070 0.00004 0.00026
K3 0.00319 -0.00192 0.00091
K4 0.00349 -0.00164 -0.00053
K5 0.00046 0.00002 0.00023
K6 -0.00106 -0.00001 0.00034
K7 -0.00458 0.00073 -0.00162
K8 -0.00489 0.00069 0.00136
K9 0.00007 0.00002 -0.00017
K10 0.00007 -0.00003 -0.00038
K11 0.00578 0.00038 0.00032
K12 0.00549 -0.00019 0.00093
V1 -0.00659 0.00063 -0.00382
V2 0.00487 -0.00069 -0.02270
V3 0.00085 -0.00201 0.01977
Nb1 -0.00008 0.00007 -0.00456
Nb2 0.00170 -0.00028 -0.02199
Nb3 -0.06870 -0.02124 0.00363
Sb1 -0.00341 0.00002 -0.00235
Sb2 0.00399 -0.00070 0.01833
Sb3 0.06319 -0.03090 0.00369
Ta1 0.06691 -0.03061 -0.00142
Ta2 -0.00049 -0.00010 -0.00013
Ta3 -0.01158 0.00114 0.00498

O8 moved by 0.00000 0.00000 -0.01500
O1 0.00046 -0.00001 -0.00735
O2 -0.00010 0.00025 -0.00177
O3 -0.00008 -0.00026 -0.00174
O4 0.00016 0.00003 -0.00336
O5 -0.00169 0.00048 -0.00117
O6 -0.00079 0.00024 -0.00042
O7 0.00029 0.00001 0.00503
O8 0.00124 0.00185 0.09677
O9 0.00198 0.00220 0.01029
O10 0.01320 -0.01229 -0.00802
O11 0.00034 -0.00009 -0.00354
O12 0.00007 -0.00022 -0.00302
O13 -0.00015 0.00022 -0.00956
O14 0.00053 -0.00044 -0.00230
O15 0.00048 0.00039 -0.00227
O16 -0.00024 -0.00006 -0.00625
O17 0.00018 -0.00077 -0.00158
O18 0.00019 0.00067 -0.00156
O19 -0.01171 0.01192 -0.01246
O20 0.00029 -0.00027 0.00322
O21 0.00026 0.00017 0.00559
O22 -0.01283 0.01229 -0.01715
O23 -0.00265 0.00186 -0.00288
O24 -0.00163 -0.00122 -0.00180
O25 0.00005 0.00002 -0.00403
O26 0.00190 -0.00172 -0.00199
O27 0.00191 0.00177 -0.00196
O28 -0.00069 -0.00008 -0.00742
O29 0.00229 -0.00217 -0.00196
O30 0.00178 0.00214 -0.00086
O31 0.01330 -0.01180 -0.01571
O32 0.00159 -0.00167 0.00175
O33 0.00165 0.00170 0.00638
O34 0.00012 -0.00002 0.00322
O35 0.00326 -0.00203 -0.00262
O36 0.00240 0.00162 -0.00161
K1 0.00003 0.00001 0.00132
K2 -0.00015 -0.00002 0.00163
K3 -0.00041 0.00060 -0.00407
K4 0.00031 -0.00091 -0.00355
K5 -0.00013 0.00000 0.00158
K6 -0.00029 0.00000 0.00134
K7 -0.00016 -0.00001 -0.00172
K8 0.00001 0.00000 -0.00089
K9 -0.00014 -0.00001 0.00170
K10 0.00006 0.00001 0.00156
K11 -0.00106 -0.00166 -0.00560
K12 -0.00022 0.00063 -0.00363
V1 0.00002 -0.00050 -0.00091
V2 -0.00048 0.00044 0.01194
V3 -0.00167 -0.00091 0.01385
Nb1 -0.00169 0.00003 0.00934
Nb2 0.00148 -0.00033 0.02005
Nb3 -0.00302 -0.00005 -0.00869
Sb1 -0.00179 -0.00002 0.00500
Sb2 -0.00306 -0.00029 0.01167
Sb3 -0.00061 -0.00124 -0.03407
Ta1 -0.00244 -0.00032 -0.03809
Ta2 -0.00193 0.00001 0.01163
Ta3 -0.00003 -0.00016 0.00271

O8 moved by 0.00000 0.00000 0.01500
O1 -0.00005 0.00001 0.00609
O2 0.00035 -0.00015 0.00208
O3 0.00036 0.00012 0.00203
O4 0.00027 -0.00004 0.00407
O5 0.00251 -0.00262 0.00143
O6 0.00158 0.00190 0.00068
O7 -0.00030 0.00000 -0.00837
O8 0.00266 -0.00582 -0.09804
O9 0.00213 0.00200 -0.01151
O10 -0.01278 0.01213 0.00878
O11 -0.00087 0.00097 0.00276
O12 -0.00056 -0.00072 0.00224
O13 0.00068 -0.00023 0.01058
O14 0.00015 -0.00012 0.00198
O15 0.00019 0.00015 0.00195
O16 0.00103 0.00007 0.01027
O17 0.00118 -0.00147 0.00169
O18 0.00116 0.00157 0.00169
O19 0.01229 -0.01205 0.00770
O20 0.00032 -0.00038 -0.00460
O21 0.00040 0.00037 -0.00697
O22 0.01282 -0.01196 0.01406
O23 0.00327 -0.00202 0.00214
O24 0.00228 0.00140 0.00108
O25 0.00032 -0.00003 0.00575
O26 0.00172 -0.00159 0.00227
O27 0.00167 0.00158 0.00223
O28 0.00080 0.00009 0.01085
O29 -0.00187 0.00013 0.00242
O30 -0.00138 -0.00009 0.00131
O31 -0.01340 0.01213 0.01641
O32 0.00073 -0.00095 -0.00255
O33 0.00056 0.00100 -0.00718
O34 0.00018 0.00003 -0.00868
O35 -0.00050 -0.00019 0.00226
O36 0.00032 0.00064 0.00125
K1 -0.00031 -0.00001 -0.00147
K2 0.00000 0.00002 -0.00134
K3 -0.00005 -0.00075 0.00351
K4 -0.00050 0.00073 0.00397
K5 0.00013 0.00000 -0.00160
K6 0.00016 0.00000 -0.00092
K7 0.00006 0.00001 0.00096
K8 -0.00012 0.00000 0.00166
K9 -0.00003 0.00001 -0.00155
K10 -0.00041 -0.00001 -0.00098
K11 0.00091 0.00191 0.00532
K12 0.00011 -0.00044 0.00387
V1 -0.00159 0.00050 -0.00039
V2 -0.00233 -0.00045 -0.01240
V3 0.00142 0.00090 -0.01599
Nb1 -0.00175 0.00004 -0.01198
Nb2 -0.00410 0.00038 -0.01691
Nb3 -0.00193 0.00009 0.01643
Sb1 -0.00213 0.00003 -0.00852
Sb2 0.00077 0.00029 -0.01070
Sb3 -0.00260 0.00030 0.03836
Ta1 -0.00273 0.00057 0.04397
Ta2 -0.00091 -0.00008 -0.01370
Ta3 -0.00233 0.00008 0.00023

O10 moved by -0.01424 0.00472 0.00000
O1 0.00175 -0.00021 -0.00034
O2 0.00070 -0.00039 0.00042
O3 0.00070 0.00035 0.00041
O4 -0.00006 0.00000 -0.00038
O5 0.00090 -0.00149 -0.00015
O6 0.00088 0.00149 -0.00009
O7 -0.00141 0.00043 -0.00644
O8 -0.00504 0.00777 0.01566
O9 0.00090 -0.00373 0.00787
O10 0.08709 -0.02820 -0.00441
O11 -0.01023 0.01297 -0.01609
O12 -0.00283 -0.00731 -0.00851
O13 -0.00168 0.00049 -0.00414
O14 0.00093 -0.00071 -0.00035
O15 0.00088 0.00065 -0.00033
O16 0.00080 -0.00001 0.00256
O17 0.00086 -0.00126 0.00024
O18 0.00086 0.00122 0.00022
O19 -0.00009 0.00034 -0.00057
O20 -0.00431 0.00149 -0.00083
O21 -0.00490 -0.00142 -0.00079
O22 -0.00338 0.00056 -0.00065
O23 -0.00741 0.00464 -0.00032
O24 -0.00731 -0.00374 -0.00035
O25 -0.00182 0.00047 0.00489
O26 0.00076 -0.00089 0.00017
O27 0.00083 0.00098 0.00017
O28 0.00014 0.00001 0.00180
O29 -0.00056 -0.00042 0.00022
O30 -0.00050 0.00047 0.00024
O31 -0.00175 0.00044 0.00361
O32 -0.00710 0.01019 -0.01703
O33 0.00029 -0.00476 -0.00908
O34 -0.00298 0.00050 -0.00285
O35 -0.00812 0.01102 0.01582
O36 -0.00121 -0.00570 0.00823
K1 0.00065 0.00017 -0.00099
K2 -0.00001 0.00000 0.00010
K3 0.00076 0.00015 -0.00115
K4 -0.00027 0.00072 0.00067
K5 -0.00174 -0.00024 -0.00007
K6 0.00006 0.00000 0.00023
K7 0.00043 0.00014 0.00040
K8 -0.00131 0.00069 0.00028
K9 0.00059 0.00016 0.00091
K10 -0.00036 0.00000 0.00031
K11 -0.00168 -0.00026 -0.00055
K12 -0.00591 0.00170 0.00051
V1 -0.00093 0.00000 0.00242
V2 -0.00263 0.00019 -0.00114
V3 0.00056 0.00000 -0.00292
Nb1 -0.00325 0.00008 -0.00178
Nb2 0.01742 -0.00440 0.00459
Nb3 0.01130 -0.00368 0.00725
Sb1 -0.00145 -0.00001 -0.00376
Sb2 -0.03202 0.00781 0.00056
Sb3 0.01008 -0.00259 0.00046
Ta1 -0.03385 0.00750 0.00472
Ta2 -0.00084 -0.00004 0.00179
Ta3 0.01780 -0.00434 -0.00166

O10 moved by 0.01424 -0.00472 0.00000
O1 -0.00135 0.00021 -0.00092
O2 -0.00046 0.00049 -0.00012
O3 -0.00042 -0.00050 -0.00013
O4 0.00050 0.00000 0.00106
O5 -0.00010 -0.00064 0.00041
O6 -0.00010 0.00065 0.00034
O7 0.00139 -0.00043 0.00319
O8 0.00919 -0.01177 -0.01668
O9 0.00327 0.00785 -0.00910
O10 -0.08690 0.02820 0.00484
O11 0.00947 -0.01179 0.01495
O12 0.00232 0.00629 0.00767
O13 0.00221 -0.00049 0.00509
O14 -0.00026 0.00015 0.00001
O15 -0.00021 -0.00011 -0.00001
O16 -0.00001 0.00002 0.00142
O17 0.00047 -0.00095 -0.00013
O18 0.00048 0.00100 -0.00010
O19 0.00053 -0.00034 -0.00431
O20 0.00491 -0.00211 -0.00050
O21 0.00555 0.00198 -0.00054
O22 0.00372 -0.00054 -0.00199
O23 0.00808 -0.00483 -0.00043
O24 0.00797 0.00393 -0.00038
O25 0.00220 -0.00050 -0.00324
O26 0.00287 -0.00242 0.00009
O27 0.00276 0.00237 0.00008
O28 -0.00005 0.00000 0.00154
O29 0.00101 -0.00165 0.00021
O30 0.00093 0.00160 0.00020
O31 0.00199 -0.00045 -0.00333
O32 0.00945 -0.01293 0.01642
O33 0.00197 0.00743 0.00825
O34 0.00325 -0.00051 -0.00257
O35 0.01106 -0.01352 -0.01655
O36 0.00391 0.00804 -0.00864
K1 -0.00092 -0.00017 0.00085
K2 -0.00014 0.00000 0.00020
K3 -0.00104 -0.00015 0.00038
K4 -0.00027 -0.00073 -0.00005
K5 0.00175 0.00024 0.00006
K6 -0.00019 0.00000 0.00021
K7 -0.00054 -0.00014 -0.00119
K8 0.00181 -0.00068 0.00048
K9 -0.00076 -0.00016 -0.00075
K10 0.00001 0.00000 0.00028
K11 0.00131 0.00026 -0.00003
K12 0.00564 -0.00169 -0.00008
V1 -0.00064 -0.00001 -0.00373
V2 -0.00016 -0.00019 0.00071
V3 -0.00082 0.00000 0.00096
Nb1 -0.00018 0.00000 -0.00078
Nb2 -0.02003 0.00437 -0.00152
Nb3 -0.01621 0.00378 0.00033
Sb1 -0.00246 0.00002 0.00030
Sb2 0.02975 -0.00781 0.00188
Sb3 -0.01426 0.00259 0.00374
Ta1 0.02895 -0.00757 0.00070
Ta2 -0.00201 -0.00003 -0.00376
Ta3 -0.02022 0.00437 0.00470

O10 moved by 0.00000 0.00000 -0.01500
O1 0.00012 0.00000 -0.02828
O2 0.00002 0.00025 -0.00621
O3 0.00004 -0.00028 -0.00622
O4 -0.00130 0.00000 -0.01453
O5 -0.00158 0.00074 -0.00365
O6 -0.00159 -0.00074 -0.00365
O7 -0.00244 0.00000 -0.00909
O8 0.03078 -0.02892 -0.00910
O9 0.03075 0.02896 -0.00909
O10 -0.00456 0.00000 0.41717
O11 -0.02840 0.02616 -0.01618
O12 -0.02838 -0.02618 -0.01618
O13 -0.00295 0.00000 -0.02009
O14 0.00060 -0.00062 -0.00643
O15 0.00059 0.00061 -0.00643
O16 -0.00241 0.00000 -0.02651
O17 0.00297 -0.00372 -0.00481
O18 0.00298 0.00372 -0.00481
O19 -0.00087 0.00000 -0.07969
O20 -0.00151 0.00205 0.00530
O21 -0.00148 -0.00208 0.00529
O22 0.00090 0.00001 0.03426
O23 0.00020 0.00015 0.00245
O24 0.00020 -0.00015 0.00245
O25 0.00340 -0.00001 -0.01320
O26 0.00181 -0.00161 -0.00603
O27 0.00179 0.00162 -0.00603
O28 -0.00043 0.00000 -0.01851
O29 0.00031 -0.00082 -0.00283
O30 0.00030 0.00082 -0.00283
O31 0.00530 0.00000 -0.01214
O32 -0.03165 0.02906 -0.01031
O33 -0.03165 -0.02905 -0.01031
O34 -0.00048 0.00000 0.04029
O35 0.02878 -0.02655 -0.01522
O36 0.02875 0.02657 -0.01522
K1 -0.00121 0.00000 0.00462
K2 -0.00050 0.00000 0.00394
K3 -0.00277 0.00000 0.00117
K4 0.00075 0.00000 -0.01168
K5 0.00018 0.00000 0.00625
K6 0.00010 0.00000 0.00369
K7 0.00210 0.00000 0.00117
K8 -0.00104 0.00000 -0.01121
K9 0.00080 0.00000 0.00466
K10 -0.00006 0.00000 0.00424
K11 0.00043 0.00000 0.00252
K12 -0.00005 0.00000 -0.01706
V1 0.00176 0.00000 0.01579
V2 -0.00209 0.00000 0.03973
V3 -0.00233 0.00000 0.01817
Nb1 -0.00215 0.00004 0.03581
Nb2 0.03272 0.00004 -0.01321
Nb3 0.03213 0.00004 -0.02462
Sb1 -0.00173 0.00000 0.02093
Sb2 -0.00058 0.00000 -0.11591
Sb3 -0.02691 0.00001 -0.02084
Ta1 0.00783 -0.00003 -0.08099
Ta2 -0.00204 -0.00004 0.03033
Ta3 -0.03431 -0.00004 -0.02115

O10 moved by 0.00000 0.00000 0.01500
O1 0.00028 0.00000 0.02727
O2 0.00024 -0.00017 0.00657
O3 0.00026 0.00015 0.00656
O4 0.00175 0.00000 0.01532
O5 0.00243 -0.00291 0.00393
O6 0.00242 0.00291 0.00393
O7 0.00245 0.00000 0.00576
O8 -0.02717 0.02541 0.00770
O9 -0.02719 -0.02538 0.00770
O10 0.00521 0.00000 -0.41485
O11 0.02747 -0.02487 0.01529
O12 0.02749 0.02485 0.01529
O13 0.00351 0.00000 0.02124
O14 0.00006 0.00008 0.00615
O15 0.00005 -0.00009 0.00615
O16 0.00325 0.00000 0.03081
O17 -0.00172 0.00160 0.00499
O18 -0.00171 -0.00159 0.00499
O19 0.00139 0.00000 0.07687
O20 0.00211 -0.00270 -0.00676
O21 0.00214 0.00267 -0.00676
O22 -0.00059 0.00001 -0.03709
O23 0.00046 -0.00033 -0.00314
O24 0.00046 0.00033 -0.00314
O25 -0.00304 -0.00001 0.01500
O26 0.00182 -0.00171 0.00634
O27 0.00179 0.00172 0.00634
O28 0.00050 0.00000 0.02201
O29 0.00013 -0.00124 0.00328
O30 0.00011 0.00125 0.00328
O31 -0.00512 -0.00001 0.01242
O32 0.03451 -0.03223 0.00935
O33 0.03451 0.03224 0.00935
O34 0.00077 0.00000 -0.04598
O35 -0.02563 0.02393 0.01474
O36 -0.02566 -0.02391 0.01474
K1 0.00093 0.00000 -0.00479
K2 0.00036 0.00000 -0.00368
K3 0.00254 0.00000 -0.00192
K4 -0.00085 0.00000 0.01236
K5 -0.00017 0.00000 -0.00631
K6 -0.00024 0.00000 -0.00328
K7 -0.00224 0.00000 -0.00194
K8 0.00101 0.00000 0.01202
K9 -0.00097 0.00000 -0.00454
K10 -0.00029 0.00000 -0.00369
K11 -0.00082 0.00000 -0.00309
K12 -0.00023 0.00000 0.01757
V1 -0.00339 0.00000 -0.01716
V2 -0.00067 0.00000 -0.04072
V3 0.00215 0.00000 -0.02023
Nb1 -0.00129 0.00004 -0.03871
Nb2 -0.03541 0.00004 0.01615
Nb3 -0.03734 0.00004 0.03267
Sb1 -0.00221 0.00001 -0.02459
Sb2 -0.00173 0.00000 0.09770
Sb3 0.02305 0.00001 0.02545
Ta1 -0.01316 -0.00003 0.10356
Ta2 -0.00077 -0.00004 -0.03259
Ta3 0.03195 -0.00004 0.02410

O11 moved by 0.00000 -0.01500 0.00000
O1 0.01040 -0.00900 -0.02711
O2 0.00269 -0.00248 -0.00075
O3 0.00222 0.00182 -0.00030
O4 0.00085 -0.00011 0.00068
O5 0.00084 -0.00144 0.00008
O6 0.00081 0.00142 0.00009
O7 0.00059 -0.00009 -0.00254
O8 -0.00156 0.00176 -0.00114
O9 -0.00135 -0.00136 -0.00086
O10 0.01029 -0.00885 0.02600
O11 -0.12600 0.21224 0.00040
O12 -0.02605 -0.09568 -0.00042
O13 0.00806 -0.00639 0.03118
O14 -0.00442 0.00453 0.00033
O15 -0.00359 -0.00353 -0.00011
O16 0.00046 -0.00010 -0.00125
O17 0.00010 -0.00049 0.00010
O18 0.00011 0.00053 0.00009
O19 0.00053 -0.00014 0.00078
O20 0.00224 -0.00284 -0.00256
O21 0.00188 0.00219 -0.00196
O22 0.00764 -0.00615 -0.02786
O23 0.03088 -0.03232 -0.00028
O24 0.01086 0.01117 -0.00020
O25 0.00210 -0.00015 0.00360
O26 0.00344 -0.00387 0.00186
O27 0.00272 0.00286 0.00113
O28 -0.00046 0.00001 0.00475
O29 0.00035 -0.00122 0.00029
O30 0.00033 0.00122 0.00027
O31 -0.00036 0.00002 0.00006
O32 0.00444 -0.00459 0.00055
O33 0.00367 0.00370 0.00012
O34 0.00208 -0.00018 -0.00617
O35 0.00920 -0.00941 -0.00029
O36 0.01734 0.01336 -0.00028
K1 -0.00294 -0.00007 -0.00087
K2 0.00024 0.00002 -0.00002
K3 0.00019 0.00001 -0.00022
K4 0.00201 -0.00154 0.00145
K5 0.00040 -0.00314 0.00126
K6 -0.00048 -0.00004 0.00016
K7 -0.00037 -0.00002 -0.00028
K8 -0.00283 -0.00004 0.00117
K9 0.00186 -0.00155 -0.00106
K10 -0.00008 0.00002 0.00028
K11 -0.00018 0.00000 -0.00022
K12 0.00026 -0.00328 -0.00119
V1 -0.00139 0.00000 -0.00040
V2 -0.00112 -0.00007 -0.00017
V3 0.00027 -0.00003 -0.00186
Nb1 0.00075 -0.00046 0.01577
Nb2 0.02496 -0.01171 -0.00059
Nb3 -0.00783 0.00075 0.00687
Sb1 -0.00583 0.00065 -0.00370
Sb2 0.04400 -0.04469 0.00088
Sb3 0.00059 -0.00042 0.01505
Ta1 -0.00127 -0.00024 -0.01366
Ta2 0.00250 -0.00041 -0.01875
Ta3 -0.02706 -0.00020 0.00181

O11 moved by 0.00000 0.01500 0.00000
O1 -0.00987 0.00904 0.02552
O2 -0.00246 0.00257 0.00108
O3 -0.00193 -0.00196 0.00060
O4 -0.00041 0.00010 0.00004
O5 -0.00002 -0.00070 0.00018
O6 -0.00001 0.00072 0.00018
O7 -0.00060 0.00009 -0.00071
O8 0.00565 -0.00574 -0.00008
O9 0.00538 0.00540 -0.00036
O10 -0.00991 0.00888 -0.02503
O11 0.12361 -0.21023 -0.00118
O12 0.02577 0.09443 -0.00037
O13 -0.00753 0.00623 -0.03051
O14 0.00511 -0.00510 -0.00065
O15 0.00426 0.00408 -0.00021
O16 0.00034 0.00011 0.00528
O17 0.00122 -0.00171 0.00004
O18 0.00122 0.00169 0.00004
O19 -0.00010 0.00015 -0.00538
O20 -0.00164 0.00222 0.00119
O21 -0.00123 -0.00163 0.00058
O22 -0.00733 0.00602 0.02546
O23 -0.03084 0.03293 -0.00044
O24 -0.00977 -0.01117 -0.00052
O25 -0.00175 0.00015 -0.00190
O26 0.00019 0.00057 -0.00160
O27 0.00086 0.00047 -0.00087
O28 0.00055 -0.00001 -0.00138
O29 0.00010 -0.00086 0.00015
O30 0.00009 0.00086 0.00018
O31 0.00058 -0.00003 0.00024
O32 -0.00201 0.00182 -0.00135
O33 -0.00123 -0.00092 -0.00092
O34 -0.00180 0.00019 0.00062
O35 -0.00650 0.00724 -0.00008
O36 -0.01479 -0.01103 -0.00009
K1 0.00268 0.00008 0.00072
K2 -0.00038 -0.00002 0.00031
K3 -0.00045 -0.00001 -0.00055
K4 -0.00210 0.00139 -0.00064
K5 -0.00030 0.00324 -0.00146
K6 0.00035 0.00004 0.00027
K7 0.00025 0.00002 -0.00051
K8 0.00272 0.00005 -0.00037
K9 -0.00214 0.00140 0.00106
K10 -0.00027 -0.00002 0.00030
K11 -0.00020 0.00000 -0.00037
K12 -0.00043 0.00340 0.00187
V1 -0.00020 0.00000 -0.00096
V2 -0.00167 0.00007 -0.00042
V3 -0.00052 0.00002 -0.00015
Nb1 -0.00422 0.00055 -0.01845
Nb2 -0.03261 0.01609 0.00361
Nb3 0.00277 -0.00068 0.00086
Sb1 0.00194 -0.00064 0.00016
Sb2 -0.03964 0.03926 0.00021
Sb3 -0.00463 0.00043 -0.01079
Ta1 -0.00369 0.00018 0.01955
Ta2 -0.00536 0.00034 0.01676
Ta3 0.02486 -0.00007 0.00119

O11 moved by -0.01424 0.00472 0.00000
O1 -0.00905 0.01397 0.03469
O2 -0.00391 0.00269 0.00224
O3 -0.00308 -0.00214 0.00125
O4 -0.00082 0.00015 -0.00010
O5 -0.00023 -0.00053 0.00020
O6 -0.00021 0.00057 0.00019
O7 -0.00101 0.00013 -0.00043
O8 0.00818 -0.00665 0.00012
O9 0.00813 0.00633 -0.00024
O10 -0.00926 0.01370 -0.03398
O11 0.24624 -0.18319 -0.00097
O12 0.03599 0.05389 -0.00043
O13 -0.00568 0.01095 -0.04150
O14 0.00823 -0.00648 -0.00083
O15 0.00740 0.00534 -0.00025
O16 0.00049 0.00017 0.00672
O17 0.00153 -0.00200 0.00002
O18 0.00152 0.00197 0.00003
O19 -0.00010 0.00021 -0.00672
O20 -0.00349 0.00293 0.00266
O21 -0.00270 -0.00229 0.00153
O22 -0.00564 0.01052 0.03484
O23 -0.04762 0.04045 -0.00049
O24 -0.05112 -0.01848 -0.00064
O25 -0.00545 -0.00091 -0.00235
O26 -0.00104 0.00062 -0.00299
O27 -0.00010 0.00038 -0.00173
O28 0.00090 0.00001 -0.00288
O29 0.00001 -0.00075 0.00011
O30 0.00000 0.00075 0.00014
O31 0.00085 -0.00004 0.00036
O32 -0.00407 0.00258 -0.00250
O33 -0.00277 -0.00152 -0.00158
O34 -0.00547 -0.00091 0.00121
O35 -0.01475 0.00920 -0.00003
O36 -0.05522 -0.01759 0.00002
K1 0.00504 -0.00071 0.00097
K2 -0.00057 -0.00003 0.00057
K3 -0.00063 -0.00002 -0.00080
K4 -0.00598 0.00002 -0.00024
K5 -0.00350 0.00187 -0.00128
K6 0.00064 0.00006 0.00029
K7 0.00047 0.00004 -0.00054
K8 0.00507 -0.00075 -0.00061
K9 -0.00622 -0.00010 0.00046
K10 -0.00037 -0.00003 0.00011
K11 -0.00025 0.00000 -0.00022
K12 -0.00371 0.00188 0.00152
V1 0.00011 -0.00001 -0.00104
V2 -0.00180 0.00011 -0.00049
V3 -0.00067 0.00003 0.00029
Nb1 -0.00703 0.00092 -0.02550
Nb2 -0.05661 0.01050 0.00445
Nb3 0.00802 -0.00121 0.00022
Sb1 0.00597 -0.00103 0.00060
Sb2 -0.06975 0.03058 0.00001
Sb3 -0.00667 0.00074 -0.01650
Ta1 -0.00551 0.00046 0.02649
Ta2 -0.00869 0.00054 0.02438
Ta3 0.06597 0.02214 0.00112

O11 moved by 0.01424 -0.00472 0.00000
O1 0.00944 -0.01409 -0.03644
O2 0.00413 -0.00259 -0.00191
O3 0.00335 0.00199 -0.00095
O4 0.00126 -0.00016 0.00083
O5 0.00105 -0.00160 0.00007
O6 0.00100 0.00157 0.00008
O7 0.00100 -0.00013 -0.00280
O8 -0.00410 0.00267 -0.00136
O9 -0.00410 -0.00228 -0.00099
O10 0.00951 -0.01384 0.03511
O11 -0.24913 0.18688 0.00019
O12 -0.03630 -0.05507 -0.00036
O13 0.00639 -0.01094 0.04193
O14 -0.00755 0.00591 0.00053
O15 -0.00673 -0.00479 -0.00006
O16 0.00032 -0.00016 -0.00270
O17 -0.00020 -0.00020 0.00011
O18 -0.00019 0.00025 0.00010
O19 0.00053 -0.00021 0.00212
O20 0.00411 -0.00355 -0.00404
O21 0.00337 0.00286 -0.00290
O22 0.00611 -0.01050 -0.03702
O23 0.04732 -0.03982 -0.00022
O24 0.05093 0.01824 -0.00008
O25 0.00581 0.00091 0.00390
O26 0.00468 -0.00392 0.00325
O27 0.00371 0.00296 0.00200
O28 -0.00080 0.00000 0.00625
O29 0.00045 -0.00132 0.00033
O30 0.00042 0.00132 0.00031
O31 -0.00063 0.00003 -0.00006
O32 0.00648 -0.00533 0.00170
O33 0.00519 0.00428 0.00078
O34 0.00576 0.00093 -0.00657
O35 0.01718 -0.01122 -0.00034
O36 0.05882 0.02007 -0.00039
K1 -0.00530 0.00072 -0.00107
K2 0.00042 0.00003 -0.00028
K3 0.00037 0.00002 0.00003
K4 0.00588 -0.00011 0.00104
K5 0.00364 -0.00181 0.00113
K6 -0.00078 -0.00006 0.00014
K7 -0.00059 -0.00004 -0.00025
K8 -0.00518 0.00075 0.00137
K9 0.00593 0.00001 -0.00044
K10 0.00002 0.00003 0.00046
K11 -0.00012 0.00001 -0.00037
K12 0.00358 -0.00181 -0.00090
V1 -0.00170 0.00001 -0.00033
V2 -0.00098 -0.00011 -0.00010
V3 0.00042 -0.00004 -0.00230
Nb1 0.00361 -0.00082 0.02278
Nb2 0.04638 -0.00259 -0.00143
Nb3 -0.01309 0.00128 0.00740
Sb1 -0.00988 0.00104 -0.00406
Sb2 0.07778 -0.04149 0.00107
Sb3 0.00260 -0.00071 0.02075
Ta1 0.00061 -0.00052 -0.02057
Ta2 0.00579 -0.00061 -0.02635
Ta3 -0.06800 -0.02229 0.00187

O11 moved by 0.00000 0.00000 -0.01500
O1 0.01319 -0.01249 -0.01622
O2 0.00291 -0.00171 -0.00225
O3 0.00193 0.00106 -0.00123
O4 -0.00027 0.00001 -0.00521
O5 0.00053 -0.00120 -0.00133
O6 0.00049 0.00117 -0.00124
O7 0.00037 0.00001 -0.00813
O8 0.00254 -0.00243 -0.00376
O9 0.00229 0.00225 -0.00324
O10 -0.01215 0.01165 -0.01523
O11 -0.00050 0.00110 0.09511
O12 -0.00034 -0.00052 0.01051
O13 -0.01298 0.01258 -0.00923
O14 -0.00013 0.00013 -0.00304
O15 -0.00030 -0.00028 -0.00239
O16 0.00033 -0.00026 -0.00704
O17 0.00070 -0.00114 -0.00151
O18 0.00071 0.00115 -0.00145
O19 0.00029 0.00019 -0.01153
O20 0.00233 -0.00139 -0.00322
O21 0.00149 0.00089 -0.00219
O22 0.01261 -0.01172 -0.00957
O23 0.00050 -0.00024 0.00193
O24 0.00062 0.00027 0.00622
O25 0.00012 0.00006 0.00667
O26 -0.00054 -0.00023 -0.00206
O27 0.00051 0.00095 -0.00096
O28 -0.00068 0.00008 -0.00561
O29 0.00009 -0.00090 -0.00111
O30 0.00009 0.00091 -0.00105
O31 0.00091 -0.00001 -0.00575
O32 -0.00185 0.00068 -0.00313
O33 -0.00081 0.00002 -0.00204
O34 0.00023 -0.00007 0.00242
O35 0.00139 -0.00114 0.00361
O36 0.00125 0.00109 0.00607
K1 -0.00032 0.00003 -0.00146
K2 0.00008 0.00000 0.00146
K3 -0.00026 0.00000 0.00104
K4 -0.00019 0.00048 -0.00329
K5 0.00004 0.00098 -0.00406
K6 -0.00014 0.00000 0.00139
K7 0.00006 0.00001 0.00081
K8 0.00001 0.00000 -0.00072
K9 -0.00034 -0.00085 -0.00417
K10 -0.00030 -0.00001 0.00167
K11 -0.00015 0.00000 0.00114
K12 0.00018 -0.00087 -0.00353
V1 -0.00078 0.00001 0.00713
V2 -0.00159 0.00001 0.00986
V3 -0.00010 0.00002 0.00700
Nb1 -0.00439 0.00065 0.01669
Nb2 -0.00111 -0.00034 -0.03962
Nb3 -0.00141 -0.00006 0.00672
Sb1 -0.00259 -0.00004 -0.00027
Sb2 -0.00114 0.00019 -0.03639
Sb3 -0.00404 -0.00024 0.01301
Ta1 0.00049 -0.00033 0.02155
Ta2 0.00148 -0.00013 0.01232
Ta3 -0.00141 -0.00001 -0.01011

O11 moved by 0.00000 0.00000 0.01500
O1 -0.01247 0.01216 0.01459
O2 -0.00262 0.00178 0.00255
O3 -0.00162 -0.00120 0.00153
O4 0.00072 -0.00002 0.00593
O5 0.00029 -0.00094 0.00159
O6 0.00031 0.00098 0.00151
O7 -0.00036 -0.00001 0.00487
O8 0.00149 -0.00151 0.00254
O9 0.00171 0.00176 0.00202
O10 0.01273 -0.01198 0.01624
O11 0.00023 -0.00050 -0.09593
O12 -0.00026 -0.00057 -0.01129
O13 0.01335 -0.01243 0.01042
O14 0.00075 -0.00063 0.00273
O15 0.00093 0.00079 0.00207
O16 0.00047 0.00026 0.01107
O17 0.00062 -0.00106 0.00164
O18 0.00062 0.00107 0.00159
O19 0.00014 -0.00019 0.00693
O20 -0.00172 0.00074 0.00182
O21 -0.00082 -0.00030 0.00079
O22 -0.01246 0.01188 0.00671
O23 0.00026 -0.00005 -0.00265
O24 0.00026 -0.00002 -0.00694
O25 0.00027 -0.00007 -0.00488
O26 0.00417 -0.00310 0.00235
O27 0.00308 0.00240 0.00125
O28 0.00076 -0.00007 0.00902
O29 0.00037 -0.00117 0.00155
O30 0.00034 0.00117 0.00150
O31 -0.00069 0.00000 0.00606
O32 0.00435 -0.00348 0.00235
O33 0.00328 0.00277 0.00124
O34 0.00009 0.00006 -0.00807
O35 0.00138 -0.00108 -0.00398
O36 0.00145 0.00121 -0.00644
K1 0.00002 -0.00003 0.00128
K2 -0.00022 0.00001 -0.00117
K3 0.00000 0.00000 -0.00181
K4 0.00004 -0.00067 0.00420
K5 0.00017 -0.00080 0.00379
K6 0.00000 -0.00001 -0.00096
K7 -0.00018 -0.00001 -0.00159
K8 -0.00016 0.00000 0.00154
K9 -0.00001 0.00066 0.00406
K10 -0.00005 0.00001 -0.00110
K11 -0.00023 0.00000 -0.00174
K12 -0.00025 0.00105 0.00427
V1 -0.00082 -0.00002 -0.00849
V2 -0.00119 -0.00001 -0.01044
V3 -0.00015 -0.00003 -0.00902
Nb1 0.00094 -0.00056 -0.01919
Nb2 -0.00137 0.00018 0.04262
Nb3 -0.00375 0.00016 0.00107
Sb1 -0.00138 0.00006 -0.00330
Sb2 -0.00202 0.00083 0.03749
Sb3 0.00006 0.00025 -0.00858
Ta1 -0.00545 0.00027 -0.01584
Ta2 -0.00426 0.00005 -0.01452
Ta3 -0.00115 -0.00001 0.01312

O13 moved by -0.01424 0.00472 0.00000
O1 -0.00292 0.00053 -0.00131
O2 -0.00441 0.00184 0.00022
O3 -0.00504 -0.00178 0.00018
O4 -0.00160 0.00045 -0.00304
O5 -0.00045 -0.00039 0.00017
O6 -0.00038 0.00045 0.00015
O7 0.00002 0.00002 -0.00144
O8 0.00211 -0.00192 -0.00108
O9 0.00221 0.00207 -0.00094
O10 -0.00182 0.00048 -0.00271
O11 -0.00681 0.00977 -0.01665
O12 -0.00093 -0.00591 -0.00894
O13 0.09318 -0.03005 0.00496
O14 -0.00832 0.01154 0.01660
O15 -0.00084 -0.00617 0.00859
O16 -0.00114 0.00046 0.00676
O17 0.00113 -0.00147 0.00044
O18 0.00114 0.00149 0.00035
O19 -0.00022 0.00003 -0.00187
O20 0.00058 -0.00038 -0.00021
O21 0.00072 0.00043 -0.00039
O22 0.00007 0.00028 -0.00200
O23 -0.00779 0.01118 0.01655
O24 -0.00054 -0.00610 0.00836
O25 -0.00288 0.00051 0.00011
O26 -0.00536 0.00827 -0.01650
O27 0.00079 -0.00410 -0.00847
O28 -0.00112 0.00060 0.00049
O29 0.00043 -0.00124 0.00009
O30 0.00042 0.00118 0.00013
O31 0.00051 -0.00003 -0.00023
O32 -0.00005 -0.00042 -0.00028
O33 0.00009 0.00055 -0.00032
O34 -0.00165 0.00052 0.00180
O35 -0.00305 0.00063 -0.00011
O36 -0.00367 -0.00047 -0.00013
K1 -0.00053 0.00069 -0.00012
K2 -0.00158 -0.00025 0.00039
K3 -0.00038 -0.00001 -0.00045
K4 -0.00150 -0.00028 0.00044
K5 -0.00037 0.00069 -0.00014
K6 0.00079 0.00015 0.00097
K7 0.00003 0.00000 -0.00040
K8 0.00050 0.00015 -0.00033
K9 -0.00552 0.00110 -0.00023
K10 0.00034 0.00014 -0.00048
K11 -0.00004 0.00001 -0.00034
K12 0.00073 0.00016 0.00106
V1 -0.00006 -0.00001 0.00101
V2 -0.00144 -0.00001 -0.00336
V3 -0.00173 0.00030 -0.00048
Nb1 0.01252 -0.00371 -0.00424
Nb2 -0.03667 0.00896 -0.00017
Nb3 -0.00140 -0.00012 0.00075
Sb1 0.00994 -0.00264 0.00010
Sb2 0.01032 -0.00260 0.00223
Sb3 -0.00396 0.00033 0.00263
Ta1 -0.00097 -0.00023 0.00473
Ta2 -0.03415 0.00807 -0.00181
Ta3 0.01274 -0.00378 -0.00108

O13 moved by 0.01424 -0.00472 0.00000
O1 0.00328 -0.00054 0.00006
O2 0.00467 -0.00176 0.00006
O3 0.00533 0.00162 0.00008
O4 0.00205 -0.00044 0.00369
O5 0.00126 -0.00175 0.00009
O6 0.00118 0.00169 0.00011
O7 -0.00001 -0.00002 -0.00182
O8 0.00193 -0.00202 -0.00015
O9 0.00177 0.00194 -0.00029
O10 0.00207 -0.00050 0.00342
O11 0.00629 -0.00900 0.01620
O12 0.00029 0.00492 0.00818
O13 -0.09267 0.03005 -0.00393
O14 0.00907 -0.01228 -0.01727
O15 0.00137 0.00667 -0.00894
O16 0.00194 -0.00047 -0.00282
O17 0.00017 -0.00071 -0.00031
O18 0.00017 0.00071 -0.00022
O19 0.00064 -0.00002 -0.00277
O20 0.00007 -0.00028 -0.00118
O21 -0.00002 0.00017 -0.00099
O22 0.00024 -0.00027 -0.00114
O23 0.00840 -0.01121 -0.01692
O24 0.00135 0.00634 -0.00904
O25 0.00330 -0.00051 0.00162
O26 0.00892 -0.01143 0.01643
O27 0.00292 0.00747 0.00872
O28 0.00122 -0.00060 0.00339
O29 0.00005 -0.00086 0.00036
O30 0.00003 0.00092 0.00032
O31 -0.00030 0.00002 0.00057
O32 0.00250 -0.00235 -0.00050
O33 0.00236 0.00222 -0.00047
O34 0.00196 -0.00051 -0.00726
O35 0.00580 -0.00286 -0.00022
O36 0.00640 0.00275 -0.00020
K1 -0.00031 -0.00070 -0.00003
K2 0.00143 0.00025 -0.00008
K3 0.00012 0.00001 -0.00033
K4 0.00151 0.00027 0.00021
K5 0.00097 -0.00069 0.00012
K6 -0.00094 -0.00015 -0.00052
K7 -0.00015 0.00000 -0.00039
K8 -0.00064 -0.00014 0.00111
K9 0.00535 -0.00110 0.00037
K10 -0.00067 -0.00015 0.00107
K11 -0.00034 -0.00001 -0.00025
K12 -0.00099 -0.00016 -0.00059
V1 -0.00156 0.00000 -0.00232
V2 -0.00131 0.00000 0.00284
V3 0.00146 -0.00030 -0.00167
Nb1 -0.01596 0.00390 0.00173
Nb2 0.03401 -0.00890 0.00192
Nb3 -0.00374 0.00019 0.00693
Sb1 -0.01390 0.00258 -0.00356
Sb2 -0.01252 0.00267 -0.00122
Sb3 -0.00006 -0.00032 0.00180
Ta1 -0.00393 0.00016 0.00109
Ta2 0.03135 -0.00812 0.00096
Ta3 -0.01519 0.00360 0.00394

O13 moved by 0.00000 0.00000 -0.01500
O1 -0.00025 0.00000 0.04421
O2 0.00256 -0.00295 0.00572
O3 0.00258 0.00292 0.00571
O4 -0.00640 0.00000 -0.01835
O5 0.00025 -0.00129 -0.00460
O6 0.00024 0.00130 -0.00460
O7 0.00135 0.00000 -0.03041
O8 -0.00169 0.00119 -0.01068
O9 -0.00171 -0.00116 -0.01067
O10 -0.00473 0.00000 -0.02041
O11 -0.03380 0.03110 -0.01035
O12 -0.03378 -0.03112 -0.01035
O13 0.00502 0.00000 0.35702
O14 0.03829 -0.03509 -0.01359
O15 0.03829 0.03508 -0.01359
O16 0.00325 0.00000 -0.01107
O17 0.00361 -0.00387 -0.00538
O18 0.00362 0.00388 -0.00538
O19 0.00110 0.00000 -0.03022
O20 0.00444 -0.00384 -0.01078
O21 0.00447 0.00381 -0.01078
O22 0.00083 0.00000 -0.07377
O23 0.03841 -0.03490 -0.01188
O24 0.03841 0.03490 -0.01188
O25 0.00028 -0.00001 0.04361
O26 -0.03105 0.02881 -0.01145
O27 -0.03107 -0.02879 -0.01145
O28 0.00014 0.00000 -0.08697
O29 -0.00308 0.00262 -0.00569
O30 -0.00309 -0.00262 -0.00569
O31 0.00414 0.00000 -0.02835
O32 0.00078 -0.00110 -0.00736
O33 0.00078 0.00110 -0.00736
O34 0.00534 0.00000 -0.02021
O35 0.00444 -0.00458 0.00539
O36 0.00442 0.00460 0.00539
K1 0.00043 0.00000 -0.01454
K2 -0.00077 0.00000 0.00446
K3 -0.00045 0.00000 0.00541
K4 -0.00026 0.00000 0.00593
K5 -0.00020 0.00000 -0.01428
K6 0.00307 0.00000 0.00291
K7 0.00082 0.00000 0.00487
K8 -0.00301 0.00000 0.00399
K9 -0.00007 0.00000 -0.02139
K10 -0.00279 0.00000 0.00322
K11 -0.00053 0.00000 0.00453
K12 0.00323 0.00000 0.00400
V1 0.00242 0.00000 0.02828
V2 -0.00495 0.00000 0.02698
V3 0.00041 0.00000 0.04606
Nb1 -0.04328 0.00004 -0.02731
Nb2 -0.00598 0.00004 -0.04334
Nb3 -0.00657 0.00004 0.04005
Sb1 0.02718 0.00001 -0.02455
Sb2 0.02995 0.00000 -0.02324
Sb3 -0.00207 0.00001 0.05177
Ta1 0.00277 -0.00003 0.03890
Ta2 -0.01048 -0.00004 -0.04384
Ta3 -0.04531 -0.00004 -0.02261

O13 moved by 0.00000 0.00000 0.01500
O1 0.00063 0.00000 -0.04537
O2 -0.00232 0.00303 -0.00529
O3 -0.00230 -0.00306 -0.00530
O4 0.00682 0.00000 0.01919
O5 0.00054 -0.00083 0.00487
O6 0.00053 0.00083 0.00487
O7 -0.00138 0.00000 0.02713
O8 0.00585 -0.00525 0.00946
O9 0.00583 0.00528 0.00947
O10 0.00500 0.00000 0.02091
O11 0.03364 -0.03060 0.00929
O12 0.03367 0.03058 0.00929
O13 -0.00434 0.00000 -0.35573
O14 -0.03719 0.03409 0.01348
O15 -0.03719 -0.03410 0.01348
O16 -0.00244 0.00000 0.01528
O17 -0.00227 0.00165 0.00552
O18 -0.00226 -0.00165 0.00552
O19 -0.00068 0.00000 0.02559
O20 -0.00392 0.00329 0.00941
O21 -0.00390 -0.00332 0.00940
O22 -0.00052 0.00001 0.07224
O23 -0.03816 0.03514 0.01090
O24 -0.03816 -0.03514 0.01089
O25 0.00011 -0.00001 -0.04191
O26 0.03421 -0.03165 0.01195
O27 0.03419 0.03167 0.01195
O28 0.00002 0.00000 0.08884
O29 0.00345 -0.00459 0.00612
O30 0.00344 0.00459 0.00612
O31 -0.00389 -0.00001 0.02856
O32 0.00167 -0.00167 0.00655
O33 0.00166 0.00167 0.00654
O34 -0.00504 0.00000 0.01447
O35 -0.00168 0.00235 -0.00586
O36 -0.00170 -0.00233 -0.00586
K1 -0.00093 0.00000 0.01437
K2 0.00061 0.00000 -0.00422
K3 0.00018 0.00000 -0.00618
K4 0.00028 0.00000 -0.00521
K5 0.00043 0.00000 0.01425
K6 -0.00317 0.00000 -0.00253
K7 -0.00092 0.00000 -0.00565
K8 0.00290 0.00000 -0.00314
K9 -0.00010 0.00000 0.02152
K10 0.00242 0.00000 -0.00269
K11 0.00014 0.00000 -0.00513
K12 -0.00353 0.00000 -0.00346
V1 -0.00391 0.00000 -0.02970
V2 0.00216 0.00000 -0.02765
V3 -0.00062 0.00000 -0.04784
Nb1 0.03974 0.00004 0.02423
Nb2 0.00338 0.00004 0.06231
Nb3 0.00156 0.00004 -0.03217
Sb1 -0.03101 0.00001 0.02063
Sb2 -0.03225 0.00000 0.02466
Sb3 -0.00194 0.00001 -0.04753
Ta1 -0.00779 -0.00004 -0.03293
Ta2 0.00746 -0.00004 0.02609
Ta3 0.04297 -0.00004 0.02600

O14 moved by 0.00000 -0.01500 0.00000
O1 0.00886 -0.00729 0.03001
O2 0.03130 -0.03212 -0.00028
O3 0.01530 0.01096 -0.00011
O4 0.00401 -0.00117 0.00035
O5 0.00242 -0.00338 -0.00094
O6 0.00186 0.00241 -0.00044
O7 0.00077 -0.00009 -0.00234
O8 0.00100 -0.00112 -0.00077
O9 0.00096 0.00114 -0.00073
O10 -0.00030 0.00007 -0.00003
O11 -0.00521 0.00527 -0.00002
O12 -0.00433 -0.00428 0.00014
O13 0.00993 -0.00879 -0.03391
O14 -0.09957 0.18845 -0.00407
O15 -0.03728 -0.11033 -0.00021
O16 0.00880 -0.00793 -0.03410
O17 -0.00381 0.00412 -0.00115
O18 -0.00256 -0.00264 -0.00064
O19 0.00098 0.00011 -0.00715
O20 0.00100 -0.00094 -0.00067
O21 0.00098 0.00087 -0.00066
O22 -0.00006 -0.00003 -0.00394
O23 0.00380 -0.00364 -0.00187
O24 0.00261 0.00224 -0.00101
O25 0.00459 -0.00143 0.00140
O26 0.03621 -0.03817 -0.00014
O27 0.01724 0.01170 0.00012
O28 0.00955 -0.00813 0.03742
O29 0.00298 -0.00447 0.00253
O30 0.00212 0.00353 0.00108
O31 -0.00135 0.00001 0.00415
O32 0.00172 -0.00175 -0.00067
O33 0.00170 0.00174 -0.00064
O34 0.00113 -0.00022 -0.00260
O35 0.00434 -0.00431 0.00180
O36 0.00363 0.00349 0.00120
K1 -0.00397 -0.00034 -0.00021
K2 0.00213 -0.00260 -0.00152
K3 0.00056 0.00007 -0.00032
K4 0.00013 0.00001 0.00040
K5 0.00238 -0.00208 -0.00138
K6 -0.00387 -0.00033 0.00063
K7 -0.00079 -0.00005 -0.00056
K8 -0.00041 -0.00004 0.00032
K9 0.00207 -0.00278 0.00170
K10 0.00161 -0.00284 0.00217
K11 -0.00016 -0.00002 0.00010
K12 0.00011 0.00003 0.00012
V1 -0.00431 0.00052 0.00021
V2 0.00271 -0.00060 0.01975
V3 0.00033 -0.00085 -0.01972
Nb1 0.01386 0.00271 0.00256
Nb2 0.00112 -0.00017 0.02088
Nb3 -0.00406 0.00007 0.00415
Sb1 -0.03614 0.00606 -0.00207
Sb2 0.00176 -0.00070 -0.01487
Sb3 -0.00168 -0.00005 0.00139
Ta1 -0.00176 0.00000 0.00584
Ta2 0.01102 0.00897 -0.00145
Ta3 -0.00798 0.00119 0.00077

O14 moved by 0.00000 0.01500 0.00000
O1 -0.00850 0.00745 -0.03096
O2 -0.03068 0.03174 0.00060
O3 -0.01531 -0.01095 0.00040
O4 -0.00356 0.00116 0.00028
O5 -0.00162 0.00124 0.00121
O6 -0.00108 -0.00027 0.00071
O7 -0.00077 0.00009 -0.00091
O8 0.00307 -0.00286 -0.00045
O9 0.00306 0.00290 -0.00049
O10 0.00055 -0.00007 0.00067
O11 0.00465 -0.00436 -0.00078
O12 0.00381 0.00333 -0.00094
O13 -0.00939 0.00864 0.03526
O14 0.10070 -0.18929 0.00383
O15 0.03790 0.11088 -0.00011
O16 -0.00803 0.00809 0.03780
O17 0.00510 -0.00628 0.00127
O18 0.00388 0.00485 0.00079
O19 -0.00056 -0.00010 0.00253
O20 -0.00039 0.00031 -0.00071
O21 -0.00032 -0.00030 -0.00072
O22 0.00037 0.00004 0.00121
O23 -0.00312 0.00346 0.00115
O24 -0.00193 -0.00205 0.00029
O25 -0.00422 0.00142 0.00040
O26 -0.03299 0.03538 0.00042
O27 -0.01339 -0.00856 0.00016
O28 -0.00945 0.00797 -0.03437
O29 -0.00252 0.00242 -0.00208
O30 -0.00169 -0.00147 -0.00063
O31 0.00157 -0.00002 -0.00386
O32 0.00074 -0.00102 -0.00012
O33 0.00074 0.00103 -0.00015
O34 -0.00082 0.00022 -0.00295
O35 -0.00159 0.00207 -0.00217
O36 -0.00092 -0.00120 -0.00157
K1 0.00369 0.00034 0.00004
K2 -0.00244 0.00244 0.00160
K3 -0.00082 -0.00007 -0.00046
K4 -0.00012 -0.00001 0.00026
K5 -0.00222 0.00225 0.00157
K6 0.00373 0.00033 -0.00018
K7 0.00067 0.00004 -0.00023
K8 0.00028 0.00004 0.00048
K9 -0.00239 0.00262 -0.00133
K10 -0.00181 0.00302 -0.00185
K11 -0.00021 0.00003 -0.00070
K12 -0.00038 -0.00002 0.00038
V1 0.00274 -0.00053 -0.00155
V2 -0.00545 0.00058 -0.02030
V3 -0.00059 0.00083 0.01774
Nb1 -0.01238 -0.00695 -0.00520
Nb2 -0.00379 0.00025 -0.01789
Nb3 -0.00103 0.00000 0.00359
Sb1 0.03223 -0.00603 -0.00145
Sb2 -0.00399 0.00070 0.01596
Sb3 -0.00234 0.00007 0.00293
Ta1 -0.00318 -0.00007 0.00002
Ta2 -0.01909 -0.00451 -0.00065
Ta3 0.00556 -0.00126 0.00220

O14 moved by -0.01424 0.00472 0.00000
O1 -0.00681 0.01249 -0.04132
O2 -0.04641 0.03830 0.00070
O3 -0.05153 -0.01322 0.00067
O4 -0.00780 0.00043 -0.00034
O5 -0.00354 0.00208 0.00227
O6 -0.00246 -0.00082 0.00132
O7 -0.00126 0.00012 -0.00028
O8 0.00358 -0.00325 -0.00038
O9 0.00357 0.00330 -0.00043
O10 0.00083 -0.00010 0.00068
O11 0.00766 -0.00559 -0.00095
O12 0.00685 0.00444 -0.00116
O13 -0.00757 0.01419 0.04749
O14 0.22850 -0.15524 0.00194
O15 0.05095 0.07075 0.00012
O16 -0.00647 0.01321 0.05035
O17 0.00783 -0.00758 0.00174
O18 0.00638 0.00580 0.00119
O19 -0.00085 -0.00013 0.00444
O20 -0.00078 0.00063 -0.00072
O21 -0.00069 -0.00060 -0.00074
O22 0.00055 0.00007 0.00246
O23 -0.00516 0.00424 0.00240
O24 -0.00353 -0.00270 0.00103
O25 -0.00877 0.00061 0.00041
O26 -0.05047 0.04331 0.00049
O27 -0.05224 -0.01063 0.00006
O28 -0.00760 0.01342 -0.04670
O29 -0.00396 0.00275 -0.00348
O30 -0.00292 -0.00208 -0.00141
O31 0.00233 -0.00003 -0.00561
O32 0.00053 -0.00088 0.00001
O33 0.00054 0.00090 -0.00003
O34 -0.00139 0.00028 -0.00298
O35 -0.00367 0.00293 -0.00366
O36 -0.00254 -0.00195 -0.00254
K1 0.00656 -0.00035 0.00005
K2 -0.00583 0.00188 0.00246
K3 -0.00116 -0.00008 -0.00024
K4 -0.00020 -0.00002 0.00006
K5 -0.00582 0.00131 0.00197
K6 0.00664 -0.00039 -0.00036
K7 0.00108 0.00006 -0.00014
K8 0.00052 0.00007 0.00050
K9 -0.00594 0.00169 -0.00168
K10 -0.00671 0.00069 -0.00017
K11 -0.00029 0.00003 -0.00114
K12 -0.00055 -0.00004 0.00059
V1 0.00631 -0.00102 -0.00184
V2 -0.00789 0.00088 -0.02806
V3 -0.00150 0.00139 0.02519
Nb1 -0.03670 -0.02370 -0.00673
Nb2 -0.00620 0.00038 -0.02595
Nb3 -0.00027 -0.00001 0.00324
Sb1 0.06353 0.00612 -0.00118
Sb2 -0.00627 0.00105 0.02242
Sb3 -0.00251 0.00009 0.00330
Ta1 -0.00359 -0.00009 -0.00111
Ta2 -0.04619 -0.01753 -0.00056
Ta3 0.01125 -0.00185 0.00232

O14 moved by 0.01424 -0.00472 0.00000
O1 0.00699 -0.01245 0.04060
O2 0.04729 -0.03880 -0.00039
O3 0.05253 0.01351 -0.00038
O4 0.00824 -0.00043 0.00075
O5 0.00430 -0.00421 -0.00200
O6 0.00321 0.00295 -0.00104
O7 0.00127 -0.00012 -0.00301
O8 0.00050 -0.00073 -0.00084
O9 0.00045 0.00074 -0.00079
O10 -0.00058 0.00009 -0.00005
O11 -0.00822 0.00649 0.00013
O12 -0.00737 -0.00540 0.00034
O13 0.00830 -0.01419 -0.04592
O14 -0.22711 0.15391 -0.00216
O15 -0.05032 -0.07018 -0.00044
O16 0.00708 -0.01319 -0.04691
O17 -0.00658 0.00545 -0.00160
O18 -0.00509 -0.00361 -0.00103
O19 0.00127 0.00013 -0.00906
O20 0.00139 -0.00126 -0.00066
O21 0.00135 0.00118 -0.00065
O22 -0.00024 -0.00006 -0.00520
O23 0.00587 -0.00443 -0.00313
O24 0.00424 0.00290 -0.00176
O25 0.00914 -0.00062 0.00161
O26 0.05333 -0.04591 -0.00022
O27 0.05502 0.01353 0.00021
O28 0.00790 -0.01344 0.04953
O29 0.00441 -0.00478 0.00393
O30 0.00336 0.00414 0.00186
O31 -0.00211 0.00002 0.00591
O32 0.00191 -0.00188 -0.00080
O33 0.00189 0.00187 -0.00076
O34 0.00169 -0.00028 -0.00255
O35 0.00640 -0.00517 0.00329
O36 0.00523 0.00423 0.00218
K1 -0.00683 0.00036 -0.00026
K2 0.00548 -0.00199 -0.00236
K3 0.00089 0.00009 -0.00054
K4 0.00021 0.00001 0.00061
K5 0.00602 -0.00118 -0.00178
K6 -0.00677 0.00039 0.00085
K7 -0.00120 -0.00006 -0.00065
K8 -0.00065 -0.00006 0.00029
K9 0.00557 -0.00182 0.00203
K10 0.00653 -0.00056 0.00054
K11 -0.00008 -0.00003 0.00054
K12 0.00028 0.00004 -0.00009
V1 -0.00784 0.00101 0.00060
V2 0.00524 -0.00092 0.02752
V3 0.00126 -0.00141 -0.02718
Nb1 0.04121 0.01556 0.00409
Nb2 0.00346 -0.00029 0.02894
Nb3 -0.00482 0.00008 0.00451
Sb1 -0.06743 -0.00611 -0.00233
Sb2 0.00408 -0.00106 -0.02132
Sb3 -0.00152 -0.00008 0.00102
Ta1 -0.00134 0.00002 0.00697
Ta2 0.03497 0.02626 -0.00157
Ta3 -0.01367 0.00177 0.00055

O14 moved by 0.00000 0.00000 -0.01500
O1 -0.01278 0.01231 -0.00883
O2 -0.00014 0.00029 0.00262
O3 -0.00038 -0.00038 0.00670
O4 -0.00016 0.00000 0.00384
O5 0.00231 -0.00244 -0.00149
O6 0.00145 0.00176 -0.00063
O7 -0.00002 0.00002 -0.00733
O8 0.00189 -0.00187 -0.00275
O9 0.00190 0.00192 -0.00272
O10 -0.00005 0.00002 -0.00597
O11 -0.00083 0.00094 -0.00328
O12 -0.00034 -0.00053 -0.00263
O13 0.01365 -0.01283 -0.01293
O14 0.00111 -0.00423 0.10225
O15 0.00060 0.00031 0.01113
O16 0.01254 -0.01210 -0.00747
O17 0.00095 -0.00126 -0.00128
O18 0.00103 0.00148 -0.00126
O19 0.00075 0.00012 -0.00996
O20 0.00028 -0.00032 -0.00281
O21 0.00030 0.00029 -0.00272
O22 0.00040 -0.00008 -0.00795
O23 0.00311 -0.00191 -0.00293
O24 0.00192 0.00105 -0.00168
O25 0.00031 -0.00009 0.00359
O26 0.00164 -0.00155 0.00203
O27 0.00195 0.00166 0.00680
O28 -0.01408 0.01307 -0.01116
O29 -0.00170 0.00009 -0.00213
O30 -0.00104 0.00025 -0.00064
O31 0.00058 0.00010 -0.00595
O32 0.00146 -0.00159 -0.00225
O33 0.00144 0.00158 -0.00219
O34 0.00030 -0.00006 -0.00972
O35 -0.00035 -0.00029 -0.00276
O36 0.00038 0.00069 -0.00171
K1 -0.00007 -0.00002 -0.00128
K2 -0.00013 -0.00049 -0.00340
K3 0.00001 -0.00001 0.00104
K4 -0.00002 0.00000 0.00189
K5 0.00027 -0.00031 -0.00319
K6 0.00005 0.00005 -0.00109
K7 0.00014 0.00002 0.00070
K8 -0.00023 -0.00001 0.00174
K9 -0.00044 0.00043 -0.00322
K10 0.00084 0.00181 -0.00493
K11 -0.00048 -0.00002 0.00095
K12 0.00007 0.00001 0.00177
V1 -0.00156 0.00048 0.00184
V2 -0.00213 -0.00051 0.01090
V3 0.00140 0.00047 0.01090
Nb1 -0.00158 0.00014 -0.04550
Nb2 -0.00377 0.00021 0.01648
Nb3 -0.00270 0.00004 0.01324
Sb1 -0.00159 0.00004 -0.01221
Sb2 0.00069 0.00010 0.01111
Sb3 -0.00167 0.00000 0.01076
Ta1 -0.00257 -0.00002 0.01302
Ta2 -0.00275 0.00085 -0.04099
Ta3 -0.00219 0.00031 0.00563

O14 moved by 0.00000 0.00000 0.01500
O1 0.01348 -0.01259 0.00768
O2 0.00012 0.00007 -0.00230
O3 0.00054 0.00022 -0.00641
O4 0.00061 0.00000 -0.00294
O5 -0.00147 0.00028 0.00175
O6 -0.00064 0.00039 0.00091
O7 0.00001 -0.00002 0.00411
O8 0.00218 -0.00211 0.00153
O9 0.00213 0.00212 0.00150
O10 0.00031 -0.00003 0.00661
O11 0.00027 -0.00004 0.00249
O12 -0.00018 -0.00043 0.00184
O13 -0.01342 0.01312 0.01415
O14 -0.00058 0.00366 -0.10260
O15 0.00005 0.00021 -0.01145
O16 -0.01148 0.01185 0.01139
O17 0.00035 -0.00093 0.00143
O18 0.00030 0.00074 0.00140
O19 -0.00033 -0.00011 0.00533
O20 0.00033 -0.00031 0.00143
O21 0.00035 0.00028 0.00134
O22 -0.00010 0.00009 0.00522
O23 -0.00249 0.00176 0.00222
O24 -0.00127 -0.00087 0.00095
O25 0.00007 0.00008 -0.00205
O26 0.00231 -0.00211 -0.00176
O27 0.00178 0.00170 -0.00653
O28 0.01386 -0.01276 0.01437
O29 0.00212 -0.00213 0.00256
O30 0.00145 0.00181 0.00110
O31 -0.00037 -0.00011 0.00625
O32 0.00100 -0.00118 0.00146
O33 0.00101 0.00120 0.00140
O34 0.00000 0.00006 0.00415
O35 0.00314 -0.00196 0.00240
O36 0.00235 0.00159 0.00134
K1 -0.00020 0.00002 0.00118
K2 -0.00018 0.00033 0.00345
K3 -0.00027 0.00001 -0.00181
K4 0.00004 -0.00001 -0.00123
K5 -0.00009 0.00049 0.00343
K6 -0.00018 -0.00005 0.00148
K7 -0.00026 -0.00002 -0.00149
K8 0.00010 0.00001 -0.00094
K9 0.00009 -0.00061 0.00363
K10 -0.00096 -0.00157 0.00519
K11 0.00010 0.00002 -0.00154
K12 -0.00035 0.00000 -0.00129
V1 -0.00004 -0.00047 -0.00330
V2 -0.00064 0.00049 -0.01143
V3 -0.00163 -0.00048 -0.01286
Nb1 -0.00258 0.00069 0.04287
Nb2 0.00117 -0.00015 -0.01355
Nb3 -0.00240 0.00004 -0.00552
Sb1 -0.00234 -0.00002 0.00867
Sb2 -0.00296 -0.00011 -0.01003
Sb3 -0.00235 0.00001 -0.00645
Ta1 -0.00238 -0.00005 -0.00716
Ta2 0.00066 -0.00171 0.03897
Ta3 -0.00020 -0.00039 -0.00252

O16 moved by -0.01424 0.00472 0.00000
O1 0.00018 0.00023 -0.00181
O2 -0.00684 0.00959 -0.01641
O3 -0.00102 -0.00581 -0.00873
O4 -0.00283 0.00036 -0.00058
O5 -0.00773 0.01098 0.01261
O6 -0.00113 -0.00459 0.00704
O7 -0.00145 0.00015 0.00553
O8 0.00157 -0.00158 -0.00120
O9 0.00148 0.00155 -0.00123
O10 0.00053 -0.00002 -0.00238
O11 -0.00021 0.00054 -0.00039
O12 -0.00010 -0.00050 -0.00055
O13 -0.00126 0.00047 0.00323
O14 -0.00733 0.01027 0.01515
O15 -0.00018 -0.00516 0.00748
O16 0.10779 -0.03192 0.04320
O17 -0.00688 0.00754 -0.02471
O18 -0.00183 -0.00752 -0.01250
O19 0.00470 -0.00018 -0.01675
O20 -0.00058 0.00024 -0.00062
O21 -0.00048 -0.00021 -0.00065
O22 -0.00020 0.00002 -0.00182
O23 -0.00076 0.00072 -0.00063
O24 -0.00063 -0.00060 -0.00067
O25 -0.00177 0.00047 -0.00352
O26 -0.00240 -0.00004 -0.00009
O27 -0.00307 0.00014 -0.00010
O28 -0.00235 0.00023 0.00149
O29 -0.00311 0.00051 0.00073
O30 -0.00302 -0.00023 0.00073
O31 -0.00125 0.00013 -0.00051
O32 0.00313 -0.00297 -0.00069
O33 0.00315 0.00300 -0.00079
O34 0.00013 0.00003 -0.00368
O35 0.00163 -0.00121 -0.00104
O36 0.00171 0.00132 -0.00094
K1 0.00067 0.00015 0.00103
K2 0.00275 0.00051 -0.00047
K3 0.00138 0.00007 0.00054
K4 0.00021 0.00000 0.00051
K5 -0.00142 -0.00026 0.00045
K6 -0.00634 0.00054 -0.00098
K7 0.00002 0.00005 -0.00137
K8 -0.00011 0.00001 0.00059
K9 0.00046 0.00014 -0.00034
K10 -0.00557 0.00103 -0.00052
K11 -0.00170 -0.00014 -0.00025
K12 -0.00029 -0.00001 0.00053
V1 0.00773 -0.00361 -0.00598
V2 -0.04623 0.01337 -0.01164
V3 0.00707 -0.00062 -0.00070
Nb1 -0.03525 0.00874 0.00405
Nb2 -0.00010 -0.00010 0.00032
Nb3 -0.00387 -0.00002 0.00009
Sb1 0.00933 -0.00250 0.00068
Sb2 -0.00276 0.00028 0.00245
Sb3 -0.00029 0.00001 0.00342
Ta1 -0.00391 0.00006 0.01024
Ta2 0.01083 -0.00346 -0.00223
Ta3 -0.00017 -0.00020 0.00537

O16 moved by 0.01424 -0.00472 0.00000
O1 0.00024 -0.00024 0.00024
O2 0.00706 -0.00955 0.01699
O3 0.00115 0.00558 0.00900
O4 0.00325 -0.00037 0.00140
O5 0.00864 -0.01333 -0.01259
O6 0.00184 0.00672 -0.00677
O7 0.00146 -0.00015 -0.00889
O8 0.00251 -0.00240 -0.00004
O9 0.00254 0.00250 0.00001
O10 -0.00027 0.00001 0.00300
O11 -0.00034 0.00036 -0.00042
O12 -0.00040 -0.00045 -0.00026
O13 0.00181 -0.00046 -0.00217
O14 0.00800 -0.01075 -0.01519
O15 0.00100 0.00578 -0.00779
O16 -0.10792 0.03183 -0.03823
O17 0.00809 -0.00953 0.02423
O18 0.00325 0.00964 0.01257
O19 -0.00432 0.00018 0.01222
O20 0.00119 -0.00087 -0.00077
O21 0.00114 0.00078 -0.00075
O22 0.00051 -0.00001 -0.00095
O23 0.00143 -0.00091 -0.00009
O24 0.00130 0.00079 -0.00006
O25 0.00212 -0.00050 0.00523
O26 0.00604 -0.00328 0.00041
O27 0.00668 0.00322 0.00041
O28 0.00250 -0.00023 0.00199
O29 0.00359 -0.00260 -0.00030
O30 0.00347 0.00232 -0.00030
O31 0.00147 -0.00014 0.00079
O32 -0.00069 0.00022 -0.00011
O33 -0.00072 -0.00024 -0.00001
O34 0.00018 -0.00004 -0.00193
O35 0.00112 -0.00101 0.00065
O36 0.00099 0.00095 0.00055
K1 -0.00093 -0.00015 -0.00118
K2 -0.00324 -0.00051 0.00072
K3 -0.00164 -0.00007 -0.00130
K4 -0.00020 0.00000 0.00016
K5 0.00142 0.00026 -0.00046
K6 0.00717 -0.00051 0.00141
K7 -0.00014 -0.00006 0.00060
K8 -0.00002 -0.00001 0.00022
K9 -0.00065 -0.00014 0.00049
K10 0.00525 -0.00099 0.00107
K11 0.00133 0.00014 -0.00033
K12 0.00002 0.00001 -0.00003
V1 -0.00936 0.00369 0.00468
V2 0.04387 -0.01332 0.01157
V3 -0.00736 0.00060 -0.00131
Nb1 0.03173 -0.00864 -0.00759
Nb2 -0.00257 0.00018 0.00270
Nb3 -0.00121 0.00010 0.00774
Sb1 -0.01313 0.00255 -0.00432
Sb2 0.00050 -0.00027 -0.00121
Sb3 -0.00374 0.00000 0.00094
Ta1 -0.00103 -0.00013 -0.00440
Ta2 -0.01378 0.00332 0.00004
Ta3 -0.00221 0.00013 -0.00232

O16 moved by 0.00000 0.00000 -0.01500
O1 0.00040 0.00000 -0.07227
O2 -0.03411 0.03140 -0.00966
O3 -0.03409 -0.03143 -0.00968
O4 0.00180 0.00000 0.04417
O5 0.02319 -0.02401 -0.00703
O6 0.02318 0.02401 -0.00702
O7 0.00131 0.00000 -0.01188
O8 -0.00243 0.00198 -0.00888
O9 -0.00246 -0.00195 -0.00888
O10 0.00073 0.00000 -0.02838
O11 0.00356 -0.00277 -0.00945
O12 0.00358 0.00275 -0.00945
O13 0.00532 0.00000 -0.01273
O14 0.03948 -0.03606 -0.00973
O15 0.03948 0.03605 -0.00973
O16 0.04517 0.00001 0.33123
O17 -0.03344 0.03728 -0.01928
O18 -0.03344 -0.03728 -0.01928
O19 0.01612 0.00000 -0.07728
O20 0.00031 -0.00084 -0.00673
O21 0.00034 0.00081 -0.00673
O22 -0.00008 0.00000 -0.02348
O23 0.00051 -0.00031 -0.00655
O24 0.00051 0.00031 -0.00655
O25 -0.00498 0.00000 -0.01703
O26 0.00365 -0.00432 0.00679
O27 0.00363 0.00434 0.00679
O28 -0.00023 0.00000 0.05217
O29 -0.00137 -0.00150 0.00523
O30 -0.00138 0.00150 0.00523
O31 -0.00705 0.00000 -0.00374
O32 0.00736 -0.00658 -0.00846
O33 0.00736 0.00658 -0.00846
O34 0.00041 0.00000 -0.03171
O35 -0.00246 0.00219 -0.00975
O36 -0.00248 -0.00217 -0.00975
K1 0.00327 0.00000 0.00305
K2 0.00149 0.00000 -0.01460
K3 0.00568 0.00000 0.00422
K4 0.00045 0.00000 0.00571
K5 -0.00034 0.00000 0.00491
K6 0.00205 0.00000 -0.01260
K7 -0.00278 0.00000 0.00074
K8 -0.00065 0.00000 0.00560
K9 -0.00301 0.00000 0.00289
K10 -0.00373 0.00000 -0.02221
K11 -0.00331 0.00000 0.00475
K12 0.00005 0.00000 0.00624
V1 -0.02190 0.00000 -0.02412
V2 -0.03382 0.00000 -0.03623
V3 0.02336 0.00000 -0.03097
Nb1 -0.00597 0.00004 -0.04956
Nb2 -0.00624 0.00004 0.03065
Nb3 -0.01027 0.00004 0.03197
Sb1 0.03070 0.00001 -0.02808
Sb2 -0.00107 0.00000 0.04662
Sb3 0.00370 0.00001 0.02442
Ta1 -0.00368 -0.00003 0.06437
Ta2 -0.04474 -0.00004 -0.03534
Ta3 0.00332 -0.00004 0.03548

O16 moved by 0.00000 0.00000 0.01500
O1 0.00003 0.00000 0.07222
O2 0.03475 -0.03171 0.00971
O3 0.03477 0.03169 0.00970
O4 -0.00141 0.00000 -0.04348
O5 -0.02237 0.02187 0.00743
O6 -0.02238 -0.02187 0.00743
O7 -0.00137 0.00000 0.00894
O8 0.00646 -0.00591 0.00764
O9 0.00643 0.00594 0.00764
O10 -0.00047 0.00000 0.02893
O11 -0.00421 0.00376 0.00867
O12 -0.00418 -0.00378 0.00867
O13 -0.00478 0.00000 0.01362
O14 -0.03916 0.03585 0.00912
O15 -0.03916 -0.03586 0.00912
O16 -0.04070 0.00001 -0.33031
O17 0.03379 -0.03828 0.01957
O18 0.03380 0.03828 0.01957
O19 -0.01543 0.00000 0.07161
O20 0.00027 0.00022 0.00535
O21 0.00029 -0.00025 0.00535
O22 0.00037 0.00001 0.02070
O23 0.00015 0.00012 0.00581
O24 0.00015 -0.00012 0.00581
O25 0.00535 -0.00001 0.01860
O26 -0.00006 0.00104 -0.00660
O27 -0.00008 -0.00102 -0.00660
O28 0.00029 0.00000 -0.04852
O29 0.00168 -0.00047 -0.00468
O30 0.00166 0.00047 -0.00468
O31 0.00716 0.00000 0.00407
O32 -0.00482 0.00374 0.00766
O33 -0.00483 -0.00374 0.00766
O34 -0.00009 0.00000 0.02615
O35 0.00532 -0.00450 0.00939
O36 0.00529 0.00453 0.00940
K1 -0.00357 0.00000 -0.00315
K2 -0.00184 0.00000 0.01479
K3 -0.00586 0.00000 -0.00496
K4 -0.00043 0.00000 -0.00504
K5 0.00035 0.00000 -0.00486
K6 -0.00195 0.00000 0.01302
K7 0.00265 0.00000 -0.00158
K8 0.00051 0.00000 -0.00480
K9 0.00285 0.00000 -0.00269
K10 0.00327 0.00000 0.02268
K11 0.00286 0.00000 -0.00534
K12 -0.00033 0.00000 -0.00575
V1 0.02073 0.00000 0.02240
V2 0.02885 0.00000 0.02236
V3 -0.02303 0.00000 0.02855
Nb1 0.00219 0.00004 0.06351
Nb2 0.00368 0.00004 -0.02750
Nb3 0.00511 0.00004 -0.02443
Sb1 -0.03459 0.00001 0.02492
Sb2 -0.00118 0.00000 -0.04561
Sb3 -0.00763 0.00001 -0.02007
Ta1 -0.00134 -0.00004 -0.05820
Ta2 0.04196 -0.00004 0.03341
Ta3 -0.00581 -0.00004 -0.03236

O17 moved by 0.00000 -0.01500 0.00000
O1 -0.00011 0.00010 0.00192
O2 0.00226 -0.00276 0.00085
O3 0.00203 0.00191 0.00059
O4 0.00175 -0.00053 0.00001
O5 0.01981 -0.01981 0.00050
O6 -0.00841 -0.00023 0.00024
O7 0.00155 -0.00049 -0.00083
O8 -0.00189 0.00208 -0.00026
O9 -0.00116 -0.00128 -0.00016
O10 -0.00001 0.00007 -0.00234
O11 -0.00103 0.00107 -0.00043
O12 -0.00097 -0.00106 -0.00043
O13 -0.00014 -0.00002 -0.00223
O14 -0.00480 0.00491 -0.00033
O15 -0.00338 -0.00346 -0.00053
O16 0.00932 0.00026 0.03988
O17 -0.19702 0.34682 0.00018
O18 -0.01628 -0.08085 0.00041
O19 0.00951 0.00031 -0.03919
O20 0.00270 -0.00247 0.00127
O21 0.00183 0.00174 0.00054
O22 -0.00027 0.00007 -0.00107
O23 0.00049 -0.00021 -0.00040
O24 0.00049 0.00022 -0.00039
O25 0.00091 -0.00013 0.00063
O26 0.00358 -0.00320 -0.00159
O27 0.00288 0.00255 -0.00090
O28 0.00954 -0.01038 -0.02033
O29 0.00717 -0.01829 -0.00028
O30 0.00732 0.00000 0.00011
O31 0.00846 -0.00963 0.01950
O32 0.00392 -0.00472 -0.00125
O33 0.00357 0.00380 -0.00097
O34 0.00082 -0.00011 -0.00207
O35 0.00195 -0.00160 -0.00016
O36 0.00195 0.00164 -0.00016
K1 -0.00051 -0.00004 0.00005
K2 -0.00115 -0.00618 0.00434
K3 -0.00113 -0.00603 -0.00448
K4 0.00023 0.00002 0.00009
K5 0.00015 0.00002 0.00007
K6 -0.00271 -0.00037 0.00106
K7 -0.00273 -0.00034 -0.00119
K8 -0.00032 -0.00003 0.00022
K9 0.00011 0.00002 0.00034
K10 0.00021 0.00101 -0.00102
K11 0.00039 0.00098 0.00103
K12 -0.00008 0.00000 0.00012
V1 -0.00896 0.01418 -0.00094
V2 0.19200 -0.26192 -0.00246
V3 -0.02891 0.05233 0.00012
Nb1 0.00143 -0.00040 -0.02022
Nb2 -0.00060 0.00001 0.00232
Nb3 -0.00786 0.00085 0.00163
Sb1 -0.00582 0.00066 -0.00013
Sb2 -0.00099 0.00006 0.00047
Sb3 0.00000 -0.00055 -0.00872
Ta1 -0.00062 -0.00013 0.02162
Ta2 0.00164 -0.00040 0.01410
Ta3 -0.00211 -0.00006 0.00126

O17 moved by 0.00000 0.01500 0.00000
O1 0.00051 -0.00010 -0.00318
O2 -0.00204 0.00288 -0.00055
O3 -0.00175 -0.00207 -0.00029
O4 -0.00129 0.00052 0.00076
O5 -0.01869 0.01738 -0.00023
O6 0.00880 0.00223 0.00002
O7 -0.00154 0.00049 -0.00246
O8 0.00596 -0.00607 -0.00096
O9 0.00519 0.00533 -0.00106
O10 0.00027 -0.00007 0.00298
O11 0.00046 -0.00015 -0.00035
O12 0.00045 0.00010 -0.00036
O13 0.00068 0.00001 0.00329
O14 0.00548 -0.00549 0.00000
O15 0.00405 0.00403 0.00021
O16 -0.00871 0.00012 -0.03567
O17 0.18232 -0.33250 0.00005
O18 0.01749 0.08170 -0.00027
O19 -0.00927 0.00007 0.03437
O20 -0.00209 0.00186 -0.00266
O21 -0.00117 -0.00119 -0.00193
O22 0.00058 -0.00006 -0.00166
O23 0.00018 0.00003 -0.00032
O24 0.00018 -0.00003 -0.00033
O25 -0.00054 0.00012 0.00107
O26 0.00005 -0.00009 0.00187
O27 0.00070 0.00078 0.00117
O28 -0.00956 0.01036 0.02406
O29 -0.00693 0.01662 0.00073
O30 -0.00688 0.00187 0.00035
O31 -0.00832 0.00958 -0.01953
O32 -0.00150 0.00199 0.00047
O33 -0.00114 -0.00103 0.00017
O34 -0.00051 0.00011 -0.00349
O35 0.00081 -0.00064 -0.00021
O36 0.00077 0.00064 -0.00021
K1 0.00023 0.00004 -0.00020
K2 0.00082 0.00608 -0.00385
K3 0.00069 0.00593 0.00351
K4 -0.00022 -0.00002 0.00057
K5 -0.00015 -0.00003 -0.00009
K6 0.00259 0.00037 -0.00064
K7 0.00262 0.00034 0.00041
K8 0.00019 0.00003 0.00058
K9 -0.00028 -0.00002 -0.00019
K10 -0.00039 -0.00078 0.00185
K11 -0.00061 -0.00074 -0.00188
K12 -0.00019 0.00000 0.00037
V1 0.00747 -0.01395 -0.00042
V2 -0.17802 0.24562 0.00180
V3 0.02886 -0.05218 -0.00212
Nb1 -0.00485 0.00047 0.01769
Nb2 -0.00204 0.00007 0.00068
Nb3 0.00276 -0.00079 0.00613
Sb1 0.00190 -0.00067 -0.00341
Sb2 -0.00127 -0.00005 0.00062
Sb3 -0.00404 0.00058 0.01307
Ta1 -0.00430 0.00005 -0.01585
Ta2 -0.00449 0.00034 -0.01626
Ta3 -0.00031 -0.00001 0.00175

O17 moved by -0.01424 0.00472 0.00000
O1 0.00068 -0.00006 -0.00371
O2 -0.00302 0.00267 -0.00161
O3 -0.00231 -0.00182 -0.00091
O4 -0.00385 0.00029 -0.00096
O5 -0.01453 0.01165 -0.00015
O6 -0.01836 -0.00540 -0.00003
O7 -0.00392 0.00031 -0.00060
O8 0.00781 -0.00640 -0.00120
O9 0.00709 0.00557 -0.00121
O10 0.00036 -0.00003 0.00339
O11 0.00064 -0.00027 -0.00034
O12 0.00064 0.00023 -0.00034
O13 0.00088 0.00001 0.00420
O14 0.00779 -0.00617 0.00017
O15 0.00625 0.00452 0.00030
O16 -0.00755 0.00751 -0.04161
O17 0.29402 -0.27723 -0.00051
O18 0.04916 0.04264 -0.00041
O19 -0.00820 0.00755 0.04002
O20 -0.00371 0.00228 -0.00377
O21 -0.00243 -0.00166 -0.00258
O22 0.00069 -0.00007 -0.00179
O23 0.00004 0.00012 -0.00030
O24 0.00005 -0.00012 -0.00030
O25 -0.00088 0.00017 0.00108
O26 -0.00101 -0.00023 0.00287
O27 -0.00017 0.00071 0.00178
O28 -0.00786 0.01360 0.02999
O29 -0.01089 0.02204 0.00084
O30 -0.02271 0.00876 0.00032
O31 -0.00645 0.01260 -0.02455
O32 -0.00287 0.00223 0.00148
O33 -0.00198 -0.00112 0.00079
O34 -0.00084 0.00017 -0.00334
O35 0.00070 -0.00055 -0.00022
O36 0.00068 0.00057 -0.00021
K1 0.00043 0.00006 -0.00020
K2 -0.00308 0.00238 -0.00154
K3 -0.00291 0.00256 0.00163
K4 -0.00029 -0.00003 0.00074
K5 -0.00026 -0.00004 0.00008
K6 0.00409 0.00016 -0.00082
K7 0.00411 0.00013 0.00059
K8 0.00033 0.00005 0.00059
K9 -0.00036 -0.00002 -0.00038
K10 -0.00581 -0.00407 -0.00326
K11 -0.00595 -0.00403 0.00320
K12 -0.00027 0.00000 0.00023
V1 0.01927 -0.00133 -0.00051
V2 -0.26624 0.23239 0.00235
V3 0.02036 -0.07329 -0.00244
Nb1 -0.00750 0.00066 0.02173
Nb2 -0.00212 0.00006 0.00040
Nb3 0.00679 -0.00127 0.00530
Sb1 0.00506 -0.00094 -0.00279
Sb2 -0.00143 -0.00002 0.00071
Sb3 -0.00516 0.00078 0.01661
Ta1 -0.00635 0.00020 -0.01970
Ta2 -0.00668 0.00059 -0.02082
Ta3 0.00001 -0.00003 0.00169

O17 moved by 0.01424 -0.00472 0.00000
O1 -0.00028 0.00006 0.00243
O2 0.00323 -0.00256 0.00189
O3 0.00258 0.00168 0.00119
O4 0.00424 -0.00030 0.00171
O5 0.01533 -0.01382 0.00041
O6 0.01920 0.00751 0.00029
O7 0.00387 -0.00032 -0.00267
O8 -0.00371 0.00241 -0.00003
O9 -0.00302 -0.00151 -0.00001
O10 -0.00011 0.00003 -0.00274
O11 -0.00120 0.00118 -0.00044
O12 -0.00116 -0.00119 -0.00045
O13 -0.00034 -0.00001 -0.00312
O14 -0.00706 0.00557 -0.00050
O15 -0.00553 -0.00395 -0.00062
O16 0.00815 -0.00737 0.04598
O17 -0.30542 0.29667 0.00078
O18 -0.04923 -0.04055 0.00055
O19 0.00843 -0.00742 -0.04501
O20 0.00428 -0.00288 0.00237
O21 0.00307 0.00221 0.00118
O22 -0.00038 0.00008 -0.00094
O23 0.00062 -0.00031 -0.00042
O24 0.00062 0.00031 -0.00042
O25 0.00124 -0.00017 0.00063
O26 0.00462 -0.00306 -0.00258
O27 0.00374 0.00262 -0.00150
O28 0.00793 -0.01346 -0.02603
O29 0.01090 -0.02348 -0.00039
O30 0.02228 -0.00674 0.00013
O31 0.00670 -0.01250 0.02432
O32 0.00528 -0.00498 -0.00225
O33 0.00440 0.00389 -0.00158
O34 0.00114 -0.00016 -0.00222
O35 0.00207 -0.00169 -0.00015
O36 0.00204 0.00171 -0.00016
K1 -0.00070 -0.00006 0.00005
K2 0.00275 -0.00247 0.00194
K3 0.00247 -0.00265 -0.00252
K4 0.00030 0.00003 -0.00008
K5 0.00027 0.00004 -0.00009
K6 -0.00418 -0.00017 0.00122
K7 -0.00419 -0.00014 -0.00135
K8 -0.00046 -0.00004 0.00021
K9 0.00018 0.00002 0.00053
K10 0.00546 0.00422 0.00396
K11 0.00557 0.00418 -0.00392
K12 0.00000 0.00001 0.00026
V1 -0.02048 0.00145 -0.00086
V2 0.27979 -0.25508 -0.00304
V3 -0.02116 0.07318 0.00042
Nb1 0.00403 -0.00060 -0.02424
Nb2 -0.00053 0.00002 0.00260
Nb3 -0.01179 0.00133 0.00245
Sb1 -0.00891 0.00094 -0.00075
Sb2 -0.00083 0.00002 0.00038
Sb3 0.00109 -0.00074 -0.01218
Ta1 0.00140 -0.00029 0.02546
Ta2 0.00376 -0.00065 0.01856
Ta3 -0.00242 -0.00004 0.00132

O17 moved by 0.00000 0.00000 -0.01500
O1 0.00008 0.00006 -0.00540
O2 -0.00305 0.00232 -0.00206
O3 -0.00142 -0.00097 -0.00058
O4 0.00095 0.00004 0.00551
O5 0.00070 -0.00136 0.00214
O6 0.00029 0.00107 0.00392
O7 -0.00055 -0.00001 0.00320
O8 0.00073 -0.00082 -0.00223
O9 0.00140 0.00154 -0.00223
O10 0.00031 -0.00005 -0.00457
O11 -0.00032 0.00048 -0.00197
O12 -0.00029 -0.00050 -0.00191
O13 0.00062 -0.00015 -0.00492
O14 0.00170 -0.00150 -0.00152
O15 0.00127 0.00099 -0.00149
O16 -0.01890 0.01877 -0.01734
O17 0.00092 -0.00242 0.11214
O18 0.00034 0.00093 0.00801
O19 0.02019 -0.01932 -0.02179
O20 -0.00101 0.00018 -0.00232
O21 -0.00033 0.00004 -0.00156
O22 -0.00006 0.00002 -0.00578
O23 0.00047 -0.00022 -0.00172
O24 0.00044 0.00020 -0.00165
O25 0.00000 0.00008 -0.00336
O26 0.00342 -0.00251 -0.00121
O27 0.00258 0.00208 -0.00047
O28 0.01041 -0.00904 -0.00381
O29 0.00015 -0.00107 0.00258
O30 0.00014 0.00094 0.00394
O31 -0.00999 0.00892 -0.00498
O32 0.00465 -0.00393 -0.00284
O33 0.00296 0.00249 -0.00135
O34 0.00035 -0.00008 -0.00769
O35 0.00132 -0.00106 -0.00178
O36 0.00131 0.00109 -0.00170
K1 0.00003 0.00003 0.00088
K2 0.00135 0.00271 -0.00425
K3 -0.00144 -0.00260 -0.00448
K4 0.00017 0.00000 0.00141
K5 0.00002 -0.00002 0.00112
K6 0.00047 0.00007 -0.00097
K7 -0.00058 -0.00007 -0.00138
K8 -0.00022 -0.00002 0.00135
K9 -0.00027 0.00000 0.00110
K10 -0.00286 -0.00295 -0.00616
K11 0.00252 0.00316 -0.00679
K12 -0.00012 0.00002 0.00141
V1 -0.00095 0.00013 -0.00949
V2 -0.00175 0.00110 -0.05325
V3 -0.00006 0.00040 -0.02514
Nb1 -0.00104 0.00027 0.01368
Nb2 -0.00143 0.00005 0.00855
Nb3 -0.00447 0.00070 0.00480
Sb1 -0.00063 -0.00045 -0.00167
Sb2 -0.00101 0.00000 0.00699
Sb3 -0.00025 0.00018 0.00780
Ta1 -0.00358 -0.00028 0.01855
Ta2 -0.00441 0.00041 0.00634
Ta3 -0.00129 -0.00003 0.00839

O17 moved by 0.00000 0.00000 0.01500
O1 0.00033 -0.00006 0.00413
O2 0.00333 -0.00224 0.00238
O3 0.00170 0.00082 0.00086
O4 -0.00053 -0.00004 -0.00487
O5 -0.00005 -0.00061 -0.00187
O6 0.00036 0.00104 -0.00365
O7 0.00054 0.00001 -0.00636
O8 0.00336 -0.00316 0.00104
O9 0.00264 0.00251 0.00101
O10 -0.00006 0.00003 0.00523
O11 -0.00025 0.00042 0.00119
O12 -0.00023 -0.00046 0.00112
O13 -0.00008 0.00015 0.00598
O14 -0.00101 0.00092 0.00118
O15 -0.00059 -0.00044 0.00117
O16 0.02009 -0.01916 0.02152
O17 0.00225 -0.00256 -0.11200
O18 0.00113 0.00162 -0.00787
O19 -0.01936 0.01891 0.01702
O20 0.00159 -0.00080 0.00093
O21 0.00098 0.00053 0.00017
O22 0.00036 -0.00001 0.00304
O23 0.00020 0.00003 0.00100
O24 0.00023 -0.00001 0.00093
O25 0.00037 -0.00009 0.00507
O26 0.00018 -0.00079 0.00150
O27 0.00099 0.00126 0.00074
O28 -0.01055 0.00931 0.00735
O29 0.00030 -0.00101 -0.00213
O30 0.00033 0.00112 -0.00349
O31 0.00998 -0.00866 0.00514
O32 -0.00218 0.00115 0.00204
O33 -0.00052 0.00028 0.00057
O34 -0.00005 0.00008 0.00214
O35 0.00145 -0.00118 0.00141
O36 0.00141 0.00118 0.00134
K1 -0.00030 -0.00003 -0.00103
K2 -0.00174 -0.00290 0.00477
K3 0.00094 0.00242 0.00349
K4 -0.00015 0.00000 -0.00075
K5 -0.00001 0.00002 -0.00114
K6 -0.00059 -0.00007 0.00142
K7 0.00048 0.00007 0.00057
K8 0.00009 0.00002 -0.00056
K9 0.00009 0.00000 -0.00094
K10 0.00275 0.00323 0.00704
K11 -0.00267 -0.00288 0.00590
K12 -0.00015 -0.00001 -0.00092
V1 -0.00055 -0.00015 0.00813
V2 -0.00313 0.00145 0.05268
V3 -0.00023 -0.00046 0.02311
Nb1 -0.00242 -0.00020 -0.01628
Nb2 -0.00121 0.00003 -0.00556
Nb3 -0.00061 -0.00062 0.00288
Sb1 -0.00328 0.00047 -0.00181
Sb2 -0.00125 0.00001 -0.00591
Sb3 -0.00378 -0.00015 -0.00344
Ta1 -0.00137 0.00019 -0.01275
Ta2 0.00158 -0.00049 -0.00851
Ta3 -0.00113 -0.00004 -0.00540

O19 moved by -0.01424 0.00472 0.00000
O1 0.00051 -0.00001 0.00219
O2 0.00189 -0.00137 0.00029
O3 0.00192 0.00136 0.00039
O4 -0.00163 0.00026 -0.00607
O5 -0.00745 0.01091 -0.01225
O6 -0.00088 -0.00452 -0.00667
O7 -0.00237 0.00022 -0.00132
O8 -0.00497 0.00753 -0.01591
O9 0.00118 -0.00328 -0.00823
O10 -0.00018 0.00033 -0.00056
O11 -0.00055 0.00079 -0.00037
O12 -0.00041 -0.00073 -0.00025
O13 -0.00016 0.00002 0.00139
O14 -0.00045 0.00042 0.00032
O15 -0.00052 -0.00049 0.00039
O16 0.00489 -0.00017 0.01696
O17 -0.00724 0.00788 0.02516
O18 -0.00216 -0.00789 0.01286
O19 0.10852 -0.03212 -0.03926
O20 -0.00428 0.00150 -0.00020
O21 -0.00486 -0.00142 -0.00027
O22 -0.00181 0.00049 -0.00286
O23 -0.00081 0.00077 0.00016
O24 -0.00069 -0.00065 0.00013
O25 0.00024 0.00002 0.00243
O26 0.00083 -0.00095 -0.00001
O27 0.00080 0.00095 -0.00001
O28 -0.00147 0.00015 0.00236
O29 -0.00319 0.00050 -0.00033
O30 -0.00312 -0.00023 -0.00031
O31 -0.00272 0.00031 -0.00044
O32 -0.00768 0.01072 0.01707
O33 -0.00022 -0.00536 0.00896
O34 -0.00150 0.00045 0.00382
O35 0.00202 -0.00153 0.00071
O36 0.00206 0.00160 0.00058
K1 -0.00022 0.00001 -0.00030
K2 0.00152 0.00008 -0.00076
K3 0.00371 0.00054 0.00024
K4 0.00090 0.00015 0.00072
K5 -0.00013 -0.00001 -0.00029
K6 0.00001 0.00006 0.00136
K7 -0.00759 0.00050 0.00061
K8 0.00042 0.00013 -0.00071
K9 0.00011 0.00000 -0.00012
K10 -0.00167 -0.00015 0.00027
K11 -0.00572 0.00104 0.00025
K12 -0.00160 -0.00025 -0.00003
V1 0.00774 -0.00365 0.00402
V2 -0.04705 0.01363 0.01070
V3 0.00762 -0.00067 -0.00085
Nb1 -0.00272 0.00013 -0.00884
Nb2 0.00046 -0.00014 0.00169
Nb3 0.01154 -0.00363 -0.00043
Sb1 -0.00284 -0.00008 0.00117
Sb2 -0.00275 0.00026 -0.00067
Sb3 0.00936 -0.00253 0.00262
Ta1 -0.03491 0.00822 -0.00492
Ta2 0.00091 0.00003 -0.00260
Ta3 -0.00070 -0.00015 -0.00401

O19 moved by 0.01424 -0.00472 0.00000
O1 -0.00011 0.00001 -0.00342
O2 -0.00165 0.00147 0.00003
O3 -0.00164 -0.00152 -0.00009
O4 0.00208 -0.00028 0.00687
O5 0.00835 -0.01324 0.01276
O6 0.00157 0.00664 0.00693
O7 0.00233 -0.00022 -0.00204
O8 0.00903 -0.01142 0.01442
O9 0.00298 0.00738 0.00701
O10 0.00044 -0.00035 0.00158
O11 0.00000 0.00010 -0.00040
O12 -0.00009 -0.00022 -0.00052
O13 0.00070 -0.00003 -0.00031
O14 0.00113 -0.00098 -0.00063
O15 0.00119 0.00104 -0.00071
O16 -0.00413 0.00018 -0.01298
O17 0.00846 -0.00988 -0.02442
O18 0.00357 0.01002 -0.01266
O19 -0.10910 0.03202 0.03361
O20 0.00490 -0.00213 -0.00122
O21 0.00551 0.00199 -0.00115
O22 0.00212 -0.00048 0.00012
O23 0.00148 -0.00096 -0.00087
O24 0.00136 0.00085 -0.00085
O25 0.00013 -0.00003 -0.00070
O26 0.00280 -0.00237 0.00030
O27 0.00279 0.00240 0.00030
O28 0.00157 -0.00013 0.00108
O29 0.00367 -0.00259 0.00079
O30 0.00357 0.00232 0.00078
O31 0.00299 -0.00032 0.00069
O32 0.01009 -0.01354 -0.01812
O33 0.00246 0.00802 -0.00973
O34 0.00180 -0.00046 -0.00941
O35 0.00073 -0.00069 -0.00106
O36 0.00064 0.00067 -0.00093
K1 -0.00006 -0.00001 0.00015
K2 -0.00167 -0.00008 0.00103
K3 -0.00427 -0.00054 -0.00098
K4 -0.00090 -0.00015 -0.00006
K5 0.00013 0.00001 0.00026
K6 -0.00014 -0.00006 -0.00095
K7 0.00850 -0.00047 -0.00140
K8 -0.00054 -0.00013 0.00151
K9 -0.00029 0.00000 0.00026
K10 0.00133 0.00015 0.00030
K11 0.00536 -0.00100 -0.00082
K12 0.00132 0.00025 0.00051
V1 -0.00936 0.00373 -0.00543
V2 0.04466 -0.01359 -0.01173
V3 -0.00791 0.00064 -0.00120
Nb1 -0.00072 -0.00006 0.00620
Nb2 -0.00313 0.00022 0.00130
Nb3 -0.01650 0.00378 0.00833
Sb1 -0.00107 0.00009 -0.00477
Sb2 0.00049 -0.00025 0.00161
Sb3 -0.01349 0.00250 0.00176
Ta1 0.02999 -0.00827 0.01161
Ta2 -0.00377 -0.00010 0.00046
Ta3 -0.00170 0.00007 0.00700

O19 moved by 0.00000 0.00000 -0.01500
O1 0.00003 0.00000 -0.02902
O2 -0.00501 0.00421 -0.00745
O3 -0.00499 -0.00423 -0.00746
O4 -0.00153 0.00000 -0.00331
O5 -0.02157 0.02122 -0.00589
O6 -0.02158 -0.02121 -0.00589
O7 -0.00047 0.00000 0.04919
O8 -0.03157 0.02917 -0.01056
O9 -0.03159 -0.02914 -0.01056
O10 0.00211 0.00000 -0.07864
O11 -0.00396 0.00358 -0.00963
O12 -0.00393 -0.00360 -0.00963
O13 0.00074 0.00000 -0.02738
O14 0.00582 -0.00509 -0.00780
O15 0.00581 0.00509 -0.00780
O16 -0.01474 0.00000 -0.07193
O17 0.03281 -0.03731 -0.01942
O18 0.03281 0.03732 -0.01941
O19 -0.03609 0.00000 0.35530
O20 0.00303 -0.00325 0.00569
O21 0.00305 0.00322 0.00568
O22 -0.00478 0.00000 -0.01872
O23 0.00051 -0.00030 -0.00625
O24 0.00051 0.00030 -0.00625
O25 -0.00011 -0.00001 -0.01987
O26 0.00288 -0.00235 -0.00553
O27 0.00286 0.00237 -0.00553
O28 0.00783 0.00000 -0.00682
O29 0.00201 -0.00085 0.00436
O30 0.00199 0.00085 0.00436
O31 -0.00051 0.00000 0.04108
O32 0.04137 -0.03851 -0.01256
O33 0.04136 0.03851 -0.01256
O34 0.00487 0.00000 -0.01606
O35 0.00494 -0.00416 -0.00932
O36 0.00492 0.00418 -0.00932
K1 0.00049 0.00000 0.00505
K2 -0.00537 0.00000 0.00447
K3 -0.00115 0.00000 -0.01479
K4 0.00329 0.00000 0.00333
K5 0.00005 0.00000 0.00581
K6 0.00261 0.00000 0.00105
K7 -0.00228 0.00000 -0.01204
K8 -0.00287 0.00000 0.00294
K9 -0.00074 0.00000 0.00519
K10 0.00241 0.00000 0.00490
K11 0.00315 0.00000 -0.02179
K12 -0.00041 0.00000 0.00487
V1 0.01908 0.00000 -0.03112
V2 0.03048 0.00000 -0.03361
V3 -0.02253 0.00000 -0.02368
Nb1 -0.00265 0.00004 0.05858
Nb2 0.00301 0.00004 0.03394
Nb3 -0.04687 0.00004 -0.02801
Sb1 0.00369 0.00001 0.01682
Sb2 -0.00060 0.00000 0.04669
Sb3 0.02795 0.00001 -0.02353
Ta1 -0.01461 -0.00003 -0.06799
Ta2 -0.01038 -0.00004 0.02839
Ta3 -0.00562 -0.00004 0.02942

O19 moved by 0.00000 0.00000 0.01500
O1 0.00038 0.00000 0.02783
O2 0.00534 -0.00418 0.00775
O3 0.00536 0.00415 0.00774
O4 0.00190 0.00000 0.00377
O5 0.02236 -0.02333 0.00601
O6 0.02235 0.02333 0.00601
O7 0.00038 0.00000 -0.05230
O8 0.03528 -0.03277 0.00960
O9 0.03525 0.03280 0.00960
O10 -0.00182 0.00000 0.07792
O11 0.00331 -0.00259 0.00883
O12 0.00333 0.00256 0.00882
O13 -0.00021 0.00000 0.02844
O14 -0.00520 0.00459 0.00749
O15 -0.00521 -0.00460 0.00749
O16 0.01579 0.00000 0.07696
O17 -0.03239 0.03625 0.01937
O18 -0.03238 -0.03624 0.01938
O19 0.04078 0.00000 -0.35597
O20 -0.00247 0.00264 -0.00698
O21 -0.00245 -0.00266 -0.00698
O22 0.00507 0.00001 0.01612
O23 0.00015 0.00012 0.00555
O24 0.00015 -0.00011 0.00555
O25 0.00050 -0.00001 0.02162
O26 0.00071 -0.00094 0.00579
O27 0.00069 0.00095 0.00579
O28 -0.00783 0.00000 0.01017
O29 -0.00169 -0.00112 -0.00401
O30 -0.00170 0.00112 -0.00400
O31 0.00074 0.00000 -0.04099
O32 -0.03855 0.03536 0.01202
O33 -0.03856 -0.03536 0.01202
O34 -0.00457 0.00000 0.01069
O35 -0.00209 0.00183 0.00894
O36 -0.00211 -0.00182 0.00894
K1 -0.00077 0.00000 -0.00519
K2 0.00531 0.00000 -0.00421
K3 0.00069 0.00000 0.01409
K4 -0.00324 0.00000 -0.00271
K5 -0.00004 0.00000 -0.00582
K6 -0.00275 0.00000 -0.00056
K7 0.00237 0.00000 0.01125
K8 0.00271 0.00000 -0.00220
K9 0.00058 0.00000 -0.00504
K10 -0.00283 0.00000 -0.00432
K11 -0.00365 0.00000 0.02127
K12 0.00013 0.00000 -0.00444
V1 -0.02018 0.00000 0.03000
V2 -0.03572 0.00000 0.04706
V3 0.02279 0.00000 0.02205
Nb1 -0.00086 0.00004 -0.06149
Nb2 -0.00556 0.00004 -0.03103
Nb3 0.04183 0.00004 0.03532
Sb1 -0.00765 0.00000 -0.02020
Sb2 -0.00167 0.00000 -0.04550
Sb3 -0.03191 0.00001 0.02764
Ta1 0.00903 -0.00003 0.05607
Ta2 0.00766 -0.00004 -0.03047
Ta3 0.00313 -0.00004 -0.02657

O20 moved by 0.00000 -0.01500 0.00000
O1 0.00099 -0.00013 -0.00074
O2 0.00065 -0.00044 0.00001
O3 0.00063 0.00038 0.00001
O4 -0.00111 0.00000 -0.00340
O5 0.00233 -0.00402 -0.00200
O6 0.00164 0.00315 -0.00065
O7 0.00773 -0.00592 -0.03213
O8 0.00974 -0.01002 -0.00056
O9 0.01732 0.01396 -0.00051
O10 0.00196 -0.00016 0.00270
O11 0.00229 -0.00208 -0.00145
O12 0.00182 0.00144 -0.00098
O13 0.00018 -0.00014 -0.00305
O14 0.00112 -0.00090 -0.00017
O15 0.00108 0.00086 -0.00017
O16 0.00095 -0.00009 0.00149
O17 0.00265 -0.00326 0.00055
O18 0.00222 0.00257 0.00031
O19 0.00205 -0.00017 -0.00525
O20 -0.12405 0.21050 0.00322
O21 -0.02436 -0.09333 -0.00109
O22 0.01051 -0.00890 -0.02795
O23 -0.00437 0.00466 -0.00007
O24 -0.00357 -0.00368 -0.00049
O25 -0.00025 -0.00001 0.00316
O26 0.00074 -0.00075 0.00011
O27 0.00072 0.00077 0.00006
O28 0.00080 0.00003 0.00494
O29 -0.00320 0.00351 0.00057
O30 -0.00242 -0.00241 0.00076
O31 0.00713 -0.00741 0.02616
O32 0.03094 -0.03332 -0.00035
O33 0.01165 0.01203 -0.00050
O34 0.00760 -0.00649 0.02615
O35 0.00299 -0.00331 0.00136
O36 0.00226 0.00231 0.00063
K1 0.00014 0.00002 -0.00011
K2 -0.00014 -0.00001 -0.00004
K3 -0.00065 -0.00409 -0.00277
K4 0.00041 -0.00295 0.00156
K5 -0.00043 -0.00004 -0.00001
K6 0.00058 0.00006 0.00017
K7 0.00204 -0.00149 0.00065
K8 0.00189 -0.00166 -0.00059
K9 0.00005 0.00002 0.00019
K10 -0.00078 -0.00004 0.00059
K11 -0.00280 -0.00002 0.00014
K12 -0.00285 -0.00008 -0.00051
V1 0.00000 -0.00075 0.01556
V2 -0.00458 0.00047 0.00162
V3 0.00452 -0.00130 -0.01690
Nb1 -0.00340 0.00010 -0.00076
Nb2 0.00110 -0.00043 0.01907
Nb3 0.02071 -0.00699 0.00573
Sb1 -0.00135 -0.00005 -0.00076
Sb2 -0.00499 0.00065 -0.00086
Sb3 0.04653 -0.05003 0.00077
Ta1 -0.02699 -0.00019 0.00316
Ta2 -0.00104 -0.00003 -0.00164
Ta3 0.00267 -0.00041 -0.01499

O20 moved by 0.00000 0.01500 0.00000
O1 -0.00059 0.00013 -0.00053
O2 -0.00041 0.00054 0.00030
O3 -0.00035 -0.00054 0.00028
O4 0.00155 -0.00001 0.00414
O5 -0.00153 0.00190 0.00226
O6 -0.00085 -0.00102 0.00092
O7 -0.00774 0.00578 0.02923
O8 -0.00575 0.00612 -0.00066
O9 -0.01348 -0.00987 -0.00071
O10 -0.00173 0.00016 -0.00206
O11 -0.00287 0.00298 0.00068
O12 -0.00234 -0.00239 0.00020
O13 0.00037 0.00013 0.00408
O14 -0.00045 0.00035 -0.00015
O15 -0.00041 -0.00032 -0.00015
O16 -0.00016 0.00010 0.00254
O17 -0.00135 0.00107 -0.00043
O18 -0.00089 -0.00035 -0.00018
O19 -0.00166 0.00018 0.00064
O20 0.12234 -0.20959 -0.00458
O21 0.02524 0.09356 -0.00029
O22 -0.01008 0.00896 0.02490
O23 0.00507 -0.00487 -0.00065
O24 0.00425 0.00388 -0.00023
O25 0.00063 -0.00001 -0.00147
O26 0.00289 -0.00257 0.00017
O27 0.00287 0.00258 0.00021
O28 -0.00071 -0.00002 -0.00155
O29 0.00365 -0.00556 -0.00014
O30 0.00285 0.00447 -0.00032
O31 -0.00680 0.00745 -0.02555
O32 -0.02913 0.03137 -0.00044
O33 -0.00880 -0.00947 -0.00029
O34 -0.00731 0.00635 -0.03206
O35 -0.00023 0.00109 -0.00174
O36 0.00045 -0.00004 -0.00100
K1 -0.00042 -0.00001 -0.00004
K2 -0.00001 0.00002 0.00034
K3 0.00050 0.00421 0.00222
K4 -0.00030 0.00306 -0.00108
K5 0.00044 0.00004 -0.00001
K6 -0.00072 -0.00006 0.00025
K7 -0.00227 0.00134 -0.00129
K8 -0.00213 0.00151 0.00124
K9 -0.00023 -0.00002 -0.00004
K10 0.00044 0.00004 -0.00001
K11 0.00244 0.00003 -0.00073
K12 0.00259 0.00009 0.00100
V1 -0.00159 0.00074 -0.01699
V2 0.00184 -0.00048 -0.00220
V3 -0.00477 0.00129 0.01493
Nb1 -0.00003 -0.00003 -0.00189
Nb2 -0.00377 0.00052 -0.01611
Nb3 -0.03049 0.01113 0.00199
Sb1 -0.00257 0.00006 -0.00277
Sb2 0.00276 -0.00064 0.00193
Sb3 -0.04368 0.04442 0.00352
Ta1 0.02229 -0.00007 0.00269
Ta2 -0.00181 -0.00005 -0.00043
Ta3 -0.00512 0.00035 0.01807

O20 moved by -0.01424 0.00472 0.00000
O1 -0.00110 0.00018 -0.00057
O2 -0.00075 0.00084 0.00035
O3 -0.00068 -0.00082 0.00034
O4 0.00230 -0.00002 0.00596
O5 -0.00281 0.00210 0.00367
O6 -0.00196 -0.00153 0.00174
O7 -0.00623 0.01029 0.04032
O8 -0.01372 0.00779 -0.00064
O9 -0.05371 -0.01651 -0.00071
O10 -0.00538 -0.00088 -0.00222
O11 -0.00430 0.00309 0.00187
O12 -0.00348 -0.00256 0.00089
O13 0.00062 0.00020 0.00560
O14 -0.00078 0.00058 -0.00018
O15 -0.00072 -0.00054 -0.00018
O16 -0.00062 0.00015 0.00222
O17 -0.00324 0.00187 -0.00133
O18 -0.00212 -0.00078 -0.00063
O19 -0.00527 -0.00083 0.00132
O20 0.24550 -0.18171 -0.00232
O21 0.03497 0.05311 -0.00047
O22 -0.00930 0.01399 0.03413
O23 0.00820 -0.00627 -0.00076
O24 0.00742 0.00516 -0.00020
O25 0.00094 0.00001 -0.00269
O26 0.00345 -0.00300 0.00018
O27 0.00343 0.00301 0.00025
O28 -0.00100 -0.00002 -0.00297
O29 0.00607 -0.00678 -0.00031
O30 0.00517 0.00525 -0.00057
O31 -0.00581 0.01167 -0.03511
O32 -0.04595 0.03913 -0.00049
O33 -0.04946 -0.01595 -0.00030
O34 -0.00545 0.01082 -0.04262
O35 -0.00148 0.00115 -0.00307
O36 -0.00053 -0.00014 -0.00181
K1 -0.00058 -0.00002 0.00016
K2 -0.00008 0.00002 0.00071
K3 -0.00414 0.00124 -0.00025
K4 -0.00344 0.00181 -0.00105
K5 0.00074 0.00006 0.00000
K6 -0.00104 -0.00008 -0.00001
K7 -0.00621 0.00007 -0.00101
K8 -0.00612 -0.00001 0.00069
K9 -0.00034 -0.00004 -0.00026
K10 0.00084 0.00005 -0.00016
K11 0.00481 -0.00077 -0.00082
K12 0.00493 -0.00067 0.00125
V1 -0.00266 0.00126 -0.02396
V2 0.00532 -0.00098 -0.00240
V3 -0.00723 0.00206 0.02129
Nb1 0.00086 -0.00005 -0.00175
Nb2 -0.00662 0.00086 -0.02332
Nb3 -0.05283 0.00517 0.00155
Sb1 -0.00285 0.00008 -0.00329
Sb2 0.00682 -0.00102 0.00215
Sb3 -0.07440 0.03682 0.00400
Ta1 0.06258 0.02156 0.00259
Ta2 -0.00212 -0.00005 -0.00018
Ta3 -0.00845 0.00054 0.02534

O20 moved by 0.01424 -0.00472 0.00000
O1 0.00150 -0.00019 -0.00069
O2 0.00100 -0.00074 -0.00003
O3 0.00096 0.00067 -0.00004
O4 -0.00185 0.00002 -0.00522
O5 0.00361 -0.00420 -0.00340
O6 0.00275 0.00365 -0.00147
O7 0.00640 -0.01029 -0.04299
O8 0.01744 -0.01154 -0.00058
O9 0.05860 0.02075 -0.00051
O10 0.00561 0.00088 0.00271
O11 0.00370 -0.00218 -0.00264
O12 0.00293 0.00160 -0.00168
O13 -0.00007 -0.00022 -0.00458
O14 0.00145 -0.00113 -0.00014
O15 0.00138 0.00107 -0.00014
O16 0.00142 -0.00014 0.00185
O17 0.00451 -0.00404 0.00145
O18 0.00341 0.00299 0.00077
O19 0.00567 0.00085 -0.00575
O20 -0.24769 0.18455 0.00104
O21 -0.03413 -0.05274 -0.00092
O22 0.00959 -0.01410 -0.03734
O23 -0.00751 0.00606 0.00006
O24 -0.00673 -0.00496 -0.00050
O25 -0.00056 -0.00002 0.00438
O26 0.00019 -0.00032 0.00009
O27 0.00016 0.00034 0.00003
O28 0.00109 0.00002 0.00636
O29 -0.00565 0.00475 0.00073
O30 -0.00476 -0.00320 0.00100
O31 0.00602 -0.01178 0.03589
O32 0.04741 -0.04105 -0.00030
O33 0.05099 0.01828 -0.00050
O34 0.00593 -0.01080 0.03650
O35 0.00425 -0.00337 0.00269
O36 0.00327 0.00241 0.00145
K1 0.00031 0.00002 -0.00032
K2 -0.00007 -0.00002 -0.00042
K3 0.00400 -0.00117 -0.00039
K4 0.00359 -0.00175 0.00158
K5 -0.00073 -0.00007 -0.00002
K6 0.00090 0.00008 0.00044
K7 0.00596 -0.00016 0.00035
K8 0.00587 -0.00008 -0.00002
K9 0.00017 0.00004 0.00040
K10 -0.00118 -0.00005 0.00073
K11 -0.00517 0.00077 0.00018
K12 -0.00518 0.00068 -0.00071
V1 0.00109 -0.00127 0.02252
V2 -0.00804 0.00096 0.00172
V3 0.00704 -0.00210 -0.02322
Nb1 -0.00429 0.00012 -0.00092
Nb2 0.00400 -0.00076 0.02625
Nb3 0.04049 0.00230 0.00615
Sb1 -0.00108 -0.00007 -0.00024
Sb2 -0.00907 0.00102 -0.00100
Sb3 0.08095 -0.04807 0.00026
Ta1 -0.06710 -0.02170 0.00324
Ta2 -0.00072 -0.00003 -0.00188
Ta3 0.00598 -0.00060 -0.02225

O20 moved by 0.00000 0.00000 -0.01500
O1 0.00028 0.00001 -0.00703
O2 0.00021 0.00001 -0.00195
O3 0.00022 -0.00004 -0.00188
O4 -0.00010 -0.00012 -0.00582
O5 0.00234 -0.00212 -0.00208
O6 0.00163 0.00180 -0.00062
O7 0.01301 -0.01176 -0.01210
O8 0.00213 -0.00210 0.00330
O9 0.00222 0.00210 0.00567
O10 -0.00002 0.00006 0.00639
O11 0.00264 -0.00143 -0.00292
O12 0.00166 0.00080 -0.00188
O13 0.00069 -0.00030 -0.00958
O14 0.00031 -0.00026 -0.00228
O15 0.00030 0.00024 -0.00219
O16 0.00047 -0.00004 -0.00402
O17 -0.00190 0.00085 -0.00156
O18 -0.00090 -0.00012 -0.00080
O19 0.00072 -0.00011 0.00398
O20 -0.00002 0.00334 0.09382
O21 0.00039 0.00062 0.01005
O22 0.01342 -0.01267 -0.01700
O23 0.00003 0.00015 -0.00325
O24 -0.00017 -0.00032 -0.00261
O25 -0.00010 0.00006 -0.00545
O26 0.00179 -0.00165 -0.00225
O27 0.00172 0.00162 -0.00224
O28 -0.00081 -0.00002 -0.00754
O29 0.00052 -0.00137 -0.00199
O30 0.00047 0.00138 -0.00151
O31 -0.00973 0.01031 -0.01342
O32 0.00103 -0.00114 0.00184
O33 0.00101 0.00131 0.00611
O34 -0.01258 0.01210 -0.01279
O35 -0.00117 0.00046 -0.00243
O36 -0.00013 0.00026 -0.00133
K1 0.00006 0.00000 0.00153
K2 0.00029 0.00002 0.00155
K3 -0.00107 -0.00211 -0.00601
K4 -0.00010 0.00084 -0.00355
K5 -0.00002 0.00000 0.00140
K6 -0.00034 0.00000 0.00176
K7 -0.00002 0.00056 -0.00439
K8 -0.00022 -0.00081 -0.00374
K9 -0.00027 0.00000 0.00170
K10 -0.00032 -0.00002 0.00141
K11 -0.00004 -0.00005 -0.00160
K12 -0.00033 0.00002 -0.00113
V1 -0.00293 -0.00042 0.01031
V2 -0.00006 -0.00034 0.00098
V3 0.00008 0.00015 0.01449
Nb1 -0.00193 0.00006 0.00804
Nb2 -0.00430 0.00070 0.01994
Nb3 -0.00196 -0.00062 -0.03435
Sb1 -0.00211 -0.00001 0.00683
Sb2 -0.00162 -0.00003 0.00231
Sb3 -0.00254 0.00036 -0.03481
Ta1 -0.00244 -0.00003 -0.00965
Ta2 -0.00134 -0.00003 0.01192
Ta3 0.00188 -0.00012 0.01445

O20 moved by 0.00000 0.00000 0.01500
O1 0.00013 -0.00001 0.00576
O2 0.00004 0.00008 0.00227
O3 0.00007 -0.00010 0.00218
O4 0.00053 0.00011 0.00652
O5 -0.00152 -0.00004 0.00233
O6 -0.00083 0.00037 0.00087
O7 -0.01316 0.01191 0.00870
O8 0.00194 -0.00186 -0.00452
O9 0.00178 0.00197 -0.00689
O10 0.00029 -0.00008 -0.00567
O11 -0.00317 0.00232 0.00212
O12 -0.00216 -0.00174 0.00109
O13 -0.00014 0.00029 0.01060
O14 0.00036 -0.00030 0.00196
O15 0.00037 0.00030 0.00187
O16 0.00033 0.00004 0.00806
O17 0.00326 -0.00308 0.00170
O18 0.00225 0.00235 0.00093
O19 -0.00028 0.00011 -0.00869
O20 0.00095 -0.00446 -0.09523
O21 0.00019 -0.00018 -0.01143
O22 -0.01278 0.01235 0.01390
O23 0.00059 -0.00030 0.00253
O24 0.00081 0.00049 0.00189
O25 0.00046 -0.00007 0.00717
O26 0.00183 -0.00166 0.00253
O27 0.00186 0.00172 0.00251
O28 0.00090 0.00003 0.01096
O29 -0.00012 -0.00065 0.00244
O30 -0.00007 0.00067 0.00196
O31 0.01022 -0.01059 0.01406
O32 0.00152 -0.00173 -0.00263
O33 0.00164 0.00151 -0.00690
O34 0.01273 -0.01195 0.00738
O35 0.00394 -0.00271 0.00207
O36 0.00285 0.00203 0.00097
K1 -0.00034 0.00000 -0.00167
K2 -0.00044 -0.00001 -0.00127
K3 0.00107 0.00236 0.00556
K4 0.00031 -0.00067 0.00396
K5 0.00002 0.00000 -0.00141
K6 0.00021 0.00000 -0.00133
K7 -0.00026 -0.00074 0.00383
K8 -0.00009 0.00062 0.00428
K9 0.00010 0.00000 -0.00154
K10 -0.00004 0.00001 -0.00083
K11 -0.00036 0.00005 0.00103
K12 0.00004 -0.00002 0.00160
V1 0.00137 0.00039 -0.01152
V2 -0.00277 0.00034 -0.00152
V3 -0.00031 -0.00017 -0.01663
Nb1 -0.00152 0.00001 -0.01068
Nb2 0.00165 -0.00060 -0.01679
Nb3 -0.00301 0.00050 0.04209
Sb1 -0.00181 0.00003 -0.01034
Sb2 -0.00068 0.00005 -0.00126
Sb3 -0.00240 0.00069 0.03913
Ta1 -0.00264 0.00001 0.01551
Ta2 -0.00150 -0.00004 -0.01400
Ta3 -0.00424 0.00004 -0.01159

O22 moved by -0.01424 0.00472 0.00000
O1 -0.00172 0.00048 0.00255
O2 -0.00086 0.00075 0.00007
O3 -0.00076 -0.00071 0.00007
O4 0.00029 0.00001 0.00105
O5 -0.00051 -0.00030 0.00036
O6 -0.00042 0.00039 0.00030
O7 -0.00190 0.00047 0.00350
O8 -0.00814 0.01076 -0.01641
O9 -0.00097 -0.00516 -0.00894
O10 -0.00344 0.00055 0.00099
O11 -0.00669 0.00949 0.01512
O12 -0.00100 -0.00571 0.00780
O13 0.00018 0.00028 0.00124
O14 0.00064 -0.00046 0.00012
O15 0.00067 0.00048 0.00006
O16 0.00004 0.00002 0.00185
O17 0.00108 -0.00152 -0.00013
O18 0.00105 0.00149 -0.00012
O19 -0.00175 0.00048 -0.00695
O20 -0.00972 0.01240 0.01587
O21 -0.00214 -0.00670 0.00783
O22 0.08822 -0.02832 -0.00316
O23 -0.00676 0.01015 -0.01652
O24 -0.00005 -0.00547 -0.00868
O25 -0.00140 0.00045 -0.00295
O26 0.00237 -0.00203 -0.00011
O27 0.00237 0.00205 -0.00007
O28 0.00024 0.00000 0.00184
O29 0.00070 -0.00135 0.00035
O30 0.00063 0.00131 0.00036
O31 0.00149 -0.00018 0.00005
O32 -0.00640 0.00326 -0.00037
O33 -0.00629 -0.00235 -0.00040
O34 -0.00287 0.00054 -0.00300
O35 -0.00304 0.00056 -0.00026
O36 -0.00365 -0.00042 -0.00021
K1 0.00043 0.00015 0.00071
K2 -0.00026 0.00000 0.00018
K3 -0.00186 -0.00025 -0.00049
K4 -0.00569 0.00169 0.00046
K5 0.00085 0.00015 -0.00082
K6 -0.00003 0.00000 0.00016
K7 0.00060 0.00016 -0.00121
K8 -0.00210 0.00068 0.00025
K9 -0.00157 -0.00028 -0.00004
K10 -0.00002 0.00000 0.00028
K11 0.00060 0.00018 0.00060
K12 -0.00057 0.00074 0.00054
V1 -0.00004 -0.00001 -0.00391
V2 -0.00134 0.00003 0.00236
V3 -0.00096 0.00001 -0.00100
Nb1 -0.00074 -0.00005 -0.00329
Nb2 -0.03386 0.00800 0.00213
Nb3 0.01589 -0.00442 0.00001
Sb1 -0.00151 0.00000 0.00004
Sb2 0.01029 -0.00255 -0.00103
Sb3 -0.03297 0.00790 0.00223
Ta1 0.01666 -0.00438 0.00617
Ta2 -0.00310 0.00011 -0.00153
Ta3 0.01182 -0.00352 0.00414

O22 moved by 0.01424 -0.00472 0.00000
O1 0.00210 -0.00048 -0.00379
O2 0.00110 -0.00065 0.00026
O3 0.00105 0.00056 0.00024
O4 0.00016 -0.00001 -0.00027
O5 0.00132 -0.00184 -0.00008
O6 0.00122 0.00176 -0.00003
O7 0.00189 -0.00046 -0.00667
O8 0.01240 -0.01501 0.01556
O9 0.00497 0.00926 0.00777
O10 0.00366 -0.00056 -0.00043
O11 0.00604 -0.00855 -0.01609
O12 0.00034 0.00467 -0.00857
O13 0.00036 -0.00028 -0.00004
O14 0.00001 -0.00008 -0.00041
O15 -0.00002 0.00005 -0.00036
O16 0.00075 -0.00001 0.00227
O17 0.00025 -0.00068 0.00028
O18 0.00028 0.00073 0.00027
O19 0.00218 -0.00049 0.00241
O20 0.01014 -0.01276 -0.01688
O21 0.00282 0.00722 -0.00917
O22 -0.08794 0.02833 0.00085
O23 0.00753 -0.01037 0.01562
O24 0.00089 0.00576 0.00798
O25 0.00179 -0.00046 0.00466
O26 0.00128 -0.00130 0.00041
O27 0.00123 0.00130 0.00036
O28 -0.00015 0.00001 0.00163
O29 -0.00024 -0.00073 0.00011
O30 -0.00020 0.00077 0.00011
O31 -0.00128 0.00017 0.00025
O32 0.00885 -0.00603 -0.00039
O33 0.00874 0.00513 -0.00038
O34 0.00323 -0.00053 -0.00269
O35 0.00581 -0.00281 -0.00016
O36 0.00639 0.00272 -0.00020
K1 -0.00072 -0.00015 -0.00086
K2 0.00012 0.00001 0.00010
K3 0.00160 0.00025 -0.00029
K4 0.00571 -0.00169 0.00026
K5 -0.00083 -0.00016 0.00080
K6 -0.00011 0.00000 0.00026
K7 -0.00072 -0.00015 0.00041
K8 0.00133 -0.00069 0.00058
K9 0.00140 0.00028 0.00018
K10 -0.00032 -0.00001 0.00029
K11 -0.00098 -0.00018 -0.00121
K12 0.00091 -0.00073 -0.00001
V1 -0.00155 0.00001 0.00247
V2 -0.00144 -0.00003 -0.00304
V3 0.00070 -0.00001 -0.00108
Nb1 -0.00267 0.00012 0.00057
Nb2 0.03121 -0.00793 0.00129
Nb3 -0.02097 0.00439 0.00767
Sb1 -0.00242 0.00001 -0.00362
Sb2 -0.01239 0.00256 0.00223
Sb3 0.02898 -0.00790 0.00062
Ta1 -0.02163 0.00441 -0.00038
Ta2 0.00026 -0.00018 -0.00070
Ta3 -0.01443 0.00343 -0.00098

O22 moved by 0.00000 0.00000 -0.01500
O1 0.00462 0.00000 -0.01596
O2 0.00073 -0.00050 -0.00494
O3 0.00075 0.00047 -0.00495
O4 -0.00171 0.00000 -0.01642
O5 0.00089 -0.00153 -0.00403
O6 0.00088 0.00153 -0.00403
O7 0.00474 0.00000 -0.02021
O8 -0.02555 0.02358 -0.01617
O9 -0.02557 -0.02355 -0.01617
O10 0.00083 0.00000 0.03605
O11 0.02896 -0.02643 -0.00844
O12 0.02899 0.02641 -0.00844
O13 -0.00018 0.00000 -0.07332
O14 0.00354 -0.00288 -0.00677
O15 0.00354 0.00288 -0.00677
O16 -0.00006 0.00000 -0.02012
O17 0.00031 -0.00080 -0.00436
O18 0.00031 0.00081 -0.00436
O19 -0.00136 0.00000 -0.01979
O20 0.02902 -0.02656 -0.01609
O21 0.02904 0.02653 -0.01610
O22 -0.00200 0.00001 0.38654
O23 -0.03298 0.03062 -0.00886
O24 -0.03298 -0.03062 -0.00886
O25 -0.00410 -0.00001 -0.00552
O26 -0.00110 0.00070 -0.00651
O27 -0.00112 -0.00068 -0.00651
O28 -0.00129 0.00000 -0.02670
O29 -0.00003 -0.00067 -0.00403
O30 -0.00005 0.00068 -0.00403
O31 0.00180 -0.00001 -0.02528
O32 0.00062 -0.00090 0.00229
O33 0.00062 0.00090 0.00228
O34 -0.00089 0.00000 0.04155
O35 -0.00083 0.00142 0.00591
O36 -0.00085 -0.00140 0.00591
K1 0.00244 0.00000 0.00225
K2 0.00012 0.00000 0.00410
K3 0.00005 0.00000 0.00538
K4 -0.00007 0.00000 -0.01751
K5 -0.00263 0.00000 0.00253
K6 0.00002 0.00000 0.00400
K7 -0.00113 0.00000 0.00350
K8 -0.00122 0.00000 -0.01161
K9 -0.00018 0.00000 0.00402
K10 -0.00059 0.00000 0.00400
K11 0.00100 0.00000 0.00388
K12 0.00091 0.00000 -0.01217
V1 -0.00113 0.00000 0.02325
V2 -0.00174 0.00000 0.02552
V3 0.00011 0.00000 0.02757
Nb1 -0.00699 0.00004 0.02585
Nb2 0.00358 0.00004 -0.07654
Nb3 -0.03641 0.00004 -0.01590
Sb1 0.00073 0.00001 0.01708
Sb2 -0.02756 0.00000 -0.02093
Sb3 -0.00227 0.00001 -0.09947
Ta1 0.03179 -0.00003 -0.01322
Ta2 -0.00223 -0.00004 0.04758
Ta3 0.03585 -0.00004 -0.02991

O22 moved by 0.00000 0.00000 0.01500
O1 -0.00419 0.00000 0.01470
O2 -0.00048 0.00059 0.00524
O3 -0.00045 -0.00061 0.00523
O4 0.00213 0.00000 0.01704
O5 -0.00009 -0.00060 0.00427
O6 -0.00009 0.00060 0.00427
O7 -0.00471 0.00000 0.01685
O8 0.02998 -0.02792 0.01505
O9 0.02995 0.02795 0.01505
O10 -0.00058 0.00000 -0.03530
O11 -0.02907 0.02689 0.00783
O12 -0.02904 -0.02691 0.00783
O13 0.00072 0.00000 0.07268
O14 -0.00281 0.00227 0.00640
O15 -0.00282 -0.00228 0.00640
O16 0.00086 0.00000 0.02406
O17 0.00101 -0.00139 0.00446
O18 0.00101 0.00140 0.00447
O19 0.00177 0.00000 0.01505
O20 -0.02877 0.02629 0.01481
O21 -0.02874 -0.02632 0.01481
O22 0.00225 0.00001 -0.39409
O23 0.03316 -0.03033 0.00831
O24 0.03316 0.03033 0.00831
O25 0.00445 -0.00001 0.00727
O26 0.00468 -0.00397 0.00675
O27 0.00465 0.00398 0.00675
O28 0.00138 0.00000 0.02988
O29 0.00047 -0.00137 0.00445
O30 0.00046 0.00137 0.00445
O31 -0.00157 -0.00001 0.02532
O32 0.00182 -0.00186 -0.00311
O33 0.00181 0.00186 -0.00311
O34 0.00121 0.00000 -0.04695
O35 0.00359 -0.00364 -0.00619
O36 0.00356 0.00366 -0.00619
K1 -0.00269 0.00000 -0.00241
K2 -0.00026 0.00000 -0.00379
K3 -0.00031 0.00000 -0.00611
K4 0.00008 0.00000 0.01815
K5 0.00261 0.00000 -0.00256
K6 -0.00015 0.00000 -0.00355
K7 0.00101 0.00000 -0.00426
K8 0.00097 0.00000 0.01240
K9 0.00001 0.00000 -0.00388
K10 0.00023 0.00000 -0.00341
K11 -0.00138 0.00000 -0.00444
K12 -0.00106 0.00000 0.01264
V1 -0.00043 0.00000 -0.02447
V2 -0.00102 0.00000 -0.02595
V3 -0.00035 0.00000 -0.02941
Nb1 0.00347 0.00004 -0.02841
Nb2 -0.00612 0.00004 0.06528
Nb3 0.03125 0.00004 0.02367
Sb1 -0.00460 0.00000 -0.02055
Sb2 0.02514 0.00000 0.02173
Sb3 -0.00178 0.00001 0.12367
Ta1 -0.03664 -0.00004 0.01917
Ta2 -0.00063 -0.00004 -0.04917
Ta3 -0.03805 -0.00004 0.03259

O23 moved by 0.00000 -0.01500 0.00000
O1 0.00471 -0.00143 -0.00065
O2 0.00322 -0.00316 0.00210
O3 0.00245 0.00226 0.00140
O4 -0.00027 0.00006 -0.00014
O5 0.00062 -0.00131 -0.00005
O6 0.00060 0.00131 0.00000
O7 -0.00024 -0.00004 -0.00504
O8 0.00504 -0.00524 0.00133
O9 0.00431 0.00439 0.00070
O10 0.00464 -0.00143 0.00061
O11 0.03138 -0.03242 -0.00048
O12 0.01523 0.01078 -0.00054
O13 0.00943 -0.00782 -0.03467
O14 0.00372 -0.00383 -0.00200
O15 0.00257 0.00241 -0.00112
O16 0.00119 -0.00019 0.00180
O17 0.00085 -0.00122 -0.00006
O18 0.00085 0.00123 -0.00003
O19 0.00107 -0.00019 -0.00251
O20 -0.00461 0.00444 -0.00047
O21 -0.00375 -0.00349 -0.00029
O22 0.00849 -0.00729 0.02927
O23 -0.10135 0.18914 -0.00165
O24 -0.03817 -0.11151 -0.00090
O25 0.00929 -0.00831 0.03175
O26 -0.00291 0.00301 0.00025
O27 -0.00216 -0.00206 0.00047
O28 -0.00002 -0.00004 -0.00185
O29 -0.00016 -0.00068 0.00000
O30 -0.00017 0.00068 0.00004
O31 -0.00011 0.00006 -0.00023
O32 0.00475 -0.00497 -0.00210
O33 0.00354 0.00356 -0.00122
O34 0.01005 -0.00886 -0.03886
O35 0.03621 -0.03770 -0.00057
O36 0.01719 0.01150 -0.00047
K1 0.00196 -0.00276 -0.00200
K2 0.00002 0.00000 0.00026
K3 0.00007 0.00003 -0.00043
K4 0.00248 -0.00219 -0.00107
K5 -0.00399 -0.00034 -0.00001
K6 0.00018 0.00003 0.00014
K7 0.00011 0.00001 -0.00022
K8 0.00216 -0.00267 0.00208
K9 0.00257 -0.00204 0.00119
K10 -0.00050 -0.00004 0.00034
K11 -0.00054 -0.00005 -0.00033
K12 -0.00411 -0.00035 0.00015
V1 -0.00065 -0.00002 0.00077
V2 -0.00169 -0.00004 0.00007
V3 0.00011 0.00001 0.00039
Nb1 -0.00852 0.00128 -0.00129
Nb2 0.01398 0.00468 0.00373
Nb3 -0.00020 -0.00013 0.02442
Sb1 0.00064 -0.00077 -0.01667
Sb2 -0.03656 0.00624 0.00043
Sb3 0.00093 -0.00072 -0.01298
Ta1 -0.00928 0.00119 0.00266
Ta2 0.00084 -0.00025 0.01959
Ta3 0.01252 0.00728 0.00492

O23 moved by 0.00000 0.01500 0.00000
O1 -0.00431 0.00142 -0.00072
O2 -0.00296 0.00327 -0.00179
O3 -0.00216 -0.00242 -0.00112
O4 0.00071 -0.00007 0.00087
O5 0.00019 -0.00083 0.00031
O6 0.00020 0.00084 0.00027
O7 0.00024 0.00004 0.00181
O8 -0.00098 0.00125 -0.00255
O9 -0.00029 -0.00035 -0.00192
O10 -0.00439 0.00142 0.00013
O11 -0.03155 0.03284 -0.00030
O12 -0.01604 -0.01156 -0.00025
O13 -0.00891 0.00798 0.03536
O14 -0.00306 0.00327 0.00168
O15 -0.00192 -0.00187 0.00080
O16 -0.00040 0.00020 0.00223
O17 0.00048 -0.00098 0.00020
O18 0.00048 0.00099 0.00017
O19 -0.00064 0.00019 -0.00210
O20 0.00522 -0.00509 -0.00092
O21 0.00441 0.00407 -0.00110
O22 -0.00823 0.00747 -0.03168
O23 0.10269 -0.18977 0.00095
O24 0.03881 0.11176 0.00018
O25 -0.00889 0.00814 -0.03037
O26 0.00653 -0.00632 0.00004
O27 0.00574 0.00540 -0.00019
O28 0.00011 0.00005 0.00523
O29 0.00062 -0.00140 0.00044
O30 0.00060 0.00139 0.00041
O31 0.00032 -0.00007 0.00053
O32 -0.00228 0.00221 0.00130
O33 -0.00108 -0.00079 0.00043
O34 -0.00973 0.00870 0.03363
O35 -0.03383 0.03598 0.00020
O36 -0.01419 -0.00942 0.00010
K1 -0.00239 0.00260 0.00163
K2 -0.00017 0.00000 0.00003
K3 -0.00033 -0.00002 -0.00035
K4 -0.00232 0.00236 0.00194
K5 0.00400 0.00034 0.00001
K6 -0.00032 -0.00003 0.00029
K7 -0.00023 -0.00001 -0.00057
K8 -0.00244 0.00251 -0.00107
K9 -0.00260 0.00220 -0.00125
K10 0.00015 0.00004 0.00024
K11 0.00016 0.00005 -0.00027
K12 0.00384 0.00035 0.00032
V1 -0.00094 0.00002 -0.00213
V2 -0.00109 0.00004 -0.00066
V3 -0.00037 -0.00001 -0.00240
Nb1 0.00509 -0.00121 -0.00132
Nb2 -0.01180 -0.00887 -0.00070
Nb3 -0.00493 0.00022 -0.01673
Sb1 -0.00459 0.00079 0.01315
Sb2 0.03429 -0.00621 0.00066
Sb3 -0.00491 0.00073 0.01729
Ta1 0.00434 -0.00126 0.00316
Ta2 -0.00364 0.00017 -0.02162
Ta3 -0.02032 -0.00273 -0.00193

O23 moved by -0.01424 0.00472 0.00000
O1 -0.00891 0.00060 -0.00090
O2 -0.00507 0.00414 -0.00326
O3 -0.00377 -0.00316 -0.00205
O4 0.00099 -0.00009 0.00095
O5 0.00007 -0.00071 0.00038
O6 0.00008 0.00072 0.00033
O7 0.00046 0.00007 0.00336
O8 -0.00310 0.00213 -0.00404
O9 -0.00193 -0.00111 -0.00287
O10 -0.00898 0.00060 0.00028
O11 -0.04761 0.03971 -0.00025
O12 -0.05259 -0.01356 -0.00018
O13 -0.00724 0.01327 0.04758
O14 -0.00518 0.00412 0.00307
O15 -0.00357 -0.00256 0.00165
O16 -0.00088 0.00026 0.00225
O17 0.00036 -0.00091 0.00024
O18 0.00037 0.00092 0.00020
O19 -0.00114 0.00025 -0.00206
O20 0.00823 -0.00630 -0.00105
O21 0.00746 0.00519 -0.00130
O22 -0.00640 0.01241 -0.04207
O23 0.22985 -0.15717 0.00156
O24 0.05227 0.07175 0.00031
O25 -0.00690 0.01354 -0.04105
O26 0.00943 -0.00747 -0.00002
O27 0.00869 0.00648 -0.00034
O28 0.00023 0.00008 0.00683
O29 0.00085 -0.00159 0.00053
O30 0.00083 0.00158 0.00050
O31 0.00049 -0.00009 0.00054
O32 -0.00431 0.00298 0.00262
O33 -0.00267 -0.00144 0.00122
O34 -0.00789 0.01444 0.04646
O35 -0.05132 0.04387 0.00035
O36 -0.05329 -0.01184 0.00026
K1 -0.00589 0.00186 0.00229
K2 -0.00024 0.00000 -0.00018
K3 -0.00047 -0.00004 -0.00016
K4 -0.00605 0.00131 0.00217
K5 0.00694 -0.00036 0.00004
K6 -0.00048 -0.00004 0.00049
K7 -0.00033 -0.00002 -0.00081
K8 -0.00595 0.00172 -0.00161
K9 -0.00614 0.00125 -0.00162
K10 0.00037 0.00006 0.00022
K11 0.00040 0.00007 -0.00024
K12 0.00678 -0.00036 0.00032
V1 -0.00100 0.00003 -0.00276
V2 -0.00090 0.00004 -0.00073
V3 -0.00052 -0.00001 -0.00297
Nb1 0.01077 -0.00181 -0.00123
Nb2 -0.03596 -0.02640 -0.00157
Nb3 -0.00733 0.00034 -0.02523
Sb1 -0.00665 0.00119 0.01942
Sb2 0.06623 0.00608 0.00068
Sb3 -0.00718 0.00109 0.02371
Ta1 0.00999 -0.00185 0.00315
Ta2 -0.00582 0.00028 -0.03018
Ta3 -0.04850 -0.01555 -0.00325

O23 moved by 0.01424 -0.00472 0.00000
O1 0.00931 -0.00060 -0.00069
O2 0.00535 -0.00403 0.00357
O3 0.00409 0.00301 0.00234
O4 -0.00054 0.00008 -0.00022
O5 0.00074 -0.00144 -0.00012
O6 0.00072 0.00143 -0.00006
O7 -0.00045 -0.00007 -0.00660
O8 0.00713 -0.00612 0.00281
O9 0.00592 0.00514 0.00166
O10 0.00924 -0.00061 0.00068
O11 0.04770 -0.03941 -0.00053
O12 0.05281 0.01305 -0.00061
O13 0.00757 -0.01326 -0.04713
O14 0.00581 -0.00468 -0.00339
O15 0.00419 0.00309 -0.00197
O16 0.00168 -0.00025 0.00176
O17 0.00096 -0.00129 -0.00010
O18 0.00095 0.00130 -0.00007
O19 0.00157 -0.00025 -0.00253
O20 -0.00760 0.00565 -0.00036
O21 -0.00680 -0.00461 -0.00011
O22 0.00648 -0.01236 0.03988
O23 -0.22823 0.15592 -0.00223
O24 -0.05161 -0.07154 -0.00103
O25 0.00749 -0.01358 0.04219
O26 -0.00582 0.00417 0.00032
O27 -0.00511 -0.00314 0.00064
O28 -0.00014 -0.00008 -0.00345
O29 -0.00039 -0.00048 -0.00009
O30 -0.00040 0.00049 -0.00005
O31 -0.00028 0.00008 -0.00025
O32 0.00679 -0.00574 -0.00341
O33 0.00515 0.00422 -0.00201
O34 0.00840 -0.01446 -0.05144
O35 0.05334 -0.04541 -0.00072
O36 0.05522 0.01368 -0.00062
K1 0.00541 -0.00198 -0.00263
K2 0.00010 0.00000 0.00046
K3 0.00022 0.00004 -0.00061
K4 0.00626 -0.00118 -0.00130
K5 -0.00692 0.00036 0.00002
K6 0.00034 0.00004 -0.00006
K7 0.00021 0.00002 0.00003
K8 0.00561 -0.00184 0.00260
K9 0.00616 -0.00112 0.00157
K10 -0.00072 -0.00007 0.00036
K11 -0.00078 -0.00007 -0.00035
K12 -0.00705 0.00036 0.00010
V1 -0.00060 -0.00003 0.00139
V2 -0.00188 -0.00005 0.00014
V3 0.00027 0.00001 0.00096
Nb1 -0.01420 0.00189 -0.00127
Nb2 0.04113 0.01839 0.00460
Nb3 0.00214 -0.00025 0.03293
Sb1 0.00265 -0.00117 -0.02295
Sb2 -0.06849 -0.00607 0.00041
Sb3 0.00323 -0.00110 -0.01939
Ta1 -0.01493 0.00177 0.00256
Ta2 0.00307 -0.00037 0.02815
Ta3 0.03752 0.02448 0.00622

O23 moved by 0.00000 0.00000 -0.01500
O1 0.00018 -0.00005 0.00204
O2 -0.00187 0.00110 -0.00252
O3 -0.00103 -0.00070 -0.00142
O4 -0.00055 0.00002 -0.00536
O5 0.00061 -0.00128 -0.00122
O6 0.00058 0.00127 -0.00115
O7 0.00066 -0.00009 -0.00936
O8 0.00025 -0.00110 -0.00312
O9 0.00100 0.00154 -0.00205
O10 0.00016 -0.00007 0.00304
O11 -0.00053 0.00067 0.00189
O12 -0.00056 -0.00064 0.00618
O13 0.01382 -0.01292 -0.01095
O14 0.00277 -0.00180 -0.00274
O15 0.00159 0.00093 -0.00147
O16 0.00010 -0.00005 -0.00414
O17 0.00071 -0.00114 -0.00130
O18 0.00072 0.00115 -0.00122
O19 0.00074 -0.00004 -0.00822
O20 -0.00002 -0.00003 -0.00358
O21 0.00044 0.00042 -0.00294
O22 -0.01256 0.01217 -0.00989
O23 0.00184 -0.00135 0.10217
O24 0.00086 0.00062 0.01102
O25 -0.01327 0.01292 -0.00940
O26 0.00164 -0.00147 -0.00274
O27 0.00213 0.00194 -0.00222
O28 -0.00009 -0.00009 -0.00559
O29 0.00001 -0.00082 -0.00108
O30 0.00001 0.00084 -0.00102
O31 0.00044 0.00002 -0.00534
O32 0.00371 -0.00297 -0.00295
O33 0.00255 0.00214 -0.00170
O34 0.01389 -0.01313 -0.01581
O35 0.00118 -0.00097 0.00176
O36 0.00120 0.00096 0.00655
K1 -0.00003 -0.00046 -0.00341
K2 -0.00010 0.00000 0.00145
K3 0.00001 0.00001 0.00095
K4 0.00014 -0.00043 -0.00303
K5 0.00015 -0.00002 -0.00115
K6 0.00002 0.00000 0.00156
K7 -0.00005 0.00001 0.00092
K8 -0.00047 0.00036 -0.00283
K9 -0.00035 0.00054 -0.00336
K10 -0.00027 -0.00001 0.00144
K11 -0.00029 -0.00001 0.00083
K12 -0.00005 -0.00002 -0.00096
V1 -0.00073 -0.00004 0.00750
V2 -0.00165 0.00000 0.00746
V3 0.00002 -0.00001 0.00675
Nb1 -0.00206 0.00034 0.00257
Nb2 -0.00248 0.00078 -0.04207
Nb3 -0.00487 0.00021 0.01915
Sb1 -0.00054 0.00021 0.00974
Sb2 -0.00063 0.00002 -0.00928
Sb3 -0.00040 0.00011 0.01270
Ta1 -0.00300 0.00027 0.00658
Ta2 -0.00399 0.00008 0.01338
Ta3 -0.00171 0.00006 -0.04102

O23 moved by 0.00000 0.00000 0.01500
O1 0.00022 0.00005 -0.00313
O2 0.00208 -0.00099 0.00282
O3 0.00130 0.00054 0.00172
O4 0.00099 -0.00003 0.00609
O5 0.00020 -0.00086 0.00149
O6 0.00022 0.00088 0.00142
O7 -0.00066 0.00009 0.00613
O8 0.00385 -0.00289 0.00191
O9 0.00303 0.00250 0.00083
O10 0.00009 0.00006 -0.00255
O11 -0.00030 0.00051 -0.00268
O12 -0.00008 -0.00032 -0.00697
O13 -0.01298 0.01262 0.01184
O14 -0.00206 0.00122 0.00241
O15 -0.00091 -0.00038 0.00116
O16 0.00070 0.00006 0.00821
O17 0.00062 -0.00107 0.00143
O18 0.00062 0.00108 0.00136
O19 -0.00032 0.00005 0.00358
O20 0.00064 -0.00061 0.00220
O21 0.00021 0.00016 0.00157
O22 0.01315 -0.01244 0.00728
O23 -0.00127 0.00123 -0.10289
O24 -0.00020 -0.00045 -0.01174
O25 0.01334 -0.01264 0.01094
O26 0.00199 -0.00185 0.00301
O27 0.00146 0.00141 0.00249
O28 0.00019 0.00010 0.00898
O29 0.00045 -0.00125 0.00152
O30 0.00042 0.00123 0.00147
O31 -0.00023 -0.00003 0.00565
O32 -0.00132 0.00024 0.00217
O33 -0.00013 0.00062 0.00089
O34 -0.01390 0.01344 0.01045
O35 0.00190 -0.00160 -0.00213
O36 0.00167 0.00133 -0.00691
K1 -0.00041 0.00029 0.00301
K2 -0.00004 0.00000 -0.00116
K3 -0.00027 0.00000 -0.00172
K4 0.00005 0.00060 0.00395
K5 -0.00015 0.00001 0.00110
K6 -0.00015 0.00000 -0.00113
K7 -0.00007 -0.00001 -0.00171
K8 0.00017 -0.00053 0.00388
K9 0.00035 -0.00037 0.00326
K10 -0.00007 0.00001 -0.00087
K11 -0.00008 0.00001 -0.00142
K12 -0.00022 0.00002 0.00149
V1 -0.00085 0.00004 -0.00887
V2 -0.00113 0.00000 -0.00806
V3 -0.00028 0.00000 -0.00876
Nb1 -0.00138 -0.00026 -0.00533
Nb2 -0.00089 0.00006 0.04508
Nb3 -0.00019 -0.00015 -0.01152
Sb1 -0.00337 -0.00018 -0.01323
Sb2 -0.00164 0.00000 0.01037
Sb3 -0.00363 -0.00012 -0.00841
Ta1 -0.00192 -0.00035 -0.00062
Ta2 0.00111 -0.00014 -0.01538
Ta3 0.00008 -0.00094 0.04402

O25 moved by -0.01424 0.00472 0.00000
O1 -0.00331 0.00056 0.00014
O2 -0.01001 0.01275 -0.01582
O3 -0.00251 -0.00711 -0.00813
O4 0.00161 -0.00018 0.00057
O5 0.00089 -0.00140 0.00002
O6 0.00083 0.00136 0.00002
O7 0.00020 0.00000 -0.00163
O8 0.00106 -0.00129 -0.00076
O9 0.00111 0.00137 -0.00074
O10 -0.00187 0.00048 0.00336
O11 -0.00499 0.00233 -0.00046
O12 -0.00561 -0.00227 -0.00042
O13 -0.00284 0.00051 0.00066
O14 -0.00730 0.00435 -0.00004
O15 -0.00719 -0.00347 -0.00008
O16 -0.00155 0.00049 -0.00292
O17 -0.00021 -0.00038 -0.00015
O18 -0.00012 0.00046 -0.00009
O19 0.00028 0.00003 -0.00263
O20 0.00091 -0.00073 -0.00099
O21 0.00094 0.00070 -0.00094
O22 -0.00145 0.00046 -0.00542
O23 -0.00769 0.01114 -0.01692
O24 -0.00046 -0.00600 -0.00898
O25 0.08741 -0.02826 -0.00056
O26 -0.00795 0.01082 0.01650
O27 -0.00088 -0.00532 0.00873
O28 -0.00181 0.00046 0.00642
O29 0.00063 -0.00143 0.00044
O30 0.00058 0.00140 0.00043
O31 -0.00017 0.00000 0.00073
O32 0.00154 -0.00158 -0.00017
O33 0.00156 0.00160 -0.00021
O34 -0.00027 0.00041 -0.00193
O35 -0.00540 0.00837 0.01572
O36 0.00048 -0.00431 0.00810
K1 -0.00593 0.00168 0.00012
K2 0.00071 0.00018 -0.00078
K3 0.00002 0.00000 -0.00036
K4 0.00055 0.00015 0.00116
K5 -0.00051 0.00073 0.00021
K6 -0.00180 -0.00025 0.00031
K7 -0.00024 0.00000 -0.00043
K8 -0.00160 -0.00027 0.00027
K9 -0.00123 0.00070 -0.00017
K10 0.00050 0.00015 0.00107
K11 -0.00016 0.00000 -0.00022
K12 0.00077 0.00016 -0.00057
V1 -0.00163 0.00001 -0.00077
V2 -0.00076 0.00000 0.00270
V3 -0.00005 0.00002 -0.00384
Nb1 0.01689 -0.00440 0.00183
Nb2 0.01266 -0.00364 0.00403
Nb3 -0.00422 0.00017 0.00346
Sb1 -0.03281 0.00785 -0.00199
Sb2 0.01103 -0.00262 -0.00096
Sb3 -0.00166 0.00000 0.00427
Ta1 -0.00157 -0.00010 0.00118
Ta2 0.01742 -0.00435 -0.00496
Ta3 -0.03280 0.00750 0.00254

O25 moved by 0.01424 -0.00472 0.00000
O1 0.00375 -0.00056 -0.00132
O2 0.01006 -0.01239 0.01577
O3 0.00281 0.00689 0.00837
O4 -0.00117 0.00018 0.00016
O5 -0.00007 -0.00075 0.00023
O6 -0.00003 0.00079 0.00024
O7 -0.00020 0.00000 -0.00170
O8 0.00301 -0.00269 -0.00048
O9 0.00292 0.00267 -0.00049
O10 0.00214 -0.00049 -0.00275
O11 0.00442 -0.00141 -0.00028
O12 0.00507 0.00129 -0.00033
O13 0.00334 -0.00051 0.00050
O14 0.00796 -0.00490 -0.00032
O15 0.00785 0.00400 -0.00026
O16 0.00234 -0.00047 0.00689
O17 0.00154 -0.00183 0.00026
O18 0.00146 0.00176 0.00021
O19 0.00016 -0.00002 -0.00205
O20 -0.00031 0.00011 -0.00041
O21 -0.00029 -0.00013 -0.00046
O22 0.00174 -0.00045 0.00269
O23 0.00825 -0.01129 0.01638
O24 0.00095 0.00608 0.00824
O25 -0.08710 0.02825 0.00200
O26 0.01176 -0.01441 -0.01659
O27 0.00445 0.00873 -0.00850
O28 0.00190 -0.00047 -0.00310
O29 -0.00017 -0.00063 -0.00001
O30 -0.00016 0.00067 0.00001
O31 0.00039 -0.00001 -0.00047
O32 0.00092 -0.00120 -0.00064
O33 0.00089 0.00119 -0.00060
O34 0.00058 -0.00041 -0.00386
O35 0.00825 -0.01063 -0.01590
O36 0.00239 0.00667 -0.00849
K1 0.00566 -0.00168 -0.00032
K2 -0.00086 -0.00017 0.00108
K3 -0.00028 0.00000 -0.00040
K4 -0.00053 -0.00015 -0.00050
K5 -0.00005 -0.00075 -0.00026
K6 0.00167 0.00025 0.00013
K7 0.00012 0.00000 -0.00035
K8 0.00147 0.00027 0.00054
K9 0.00169 -0.00069 0.00029
K10 -0.00084 -0.00015 -0.00048
K11 -0.00022 0.00000 -0.00036
K12 -0.00106 -0.00016 0.00106
V1 0.00005 -0.00001 -0.00052
V2 -0.00202 0.00000 -0.00320
V3 -0.00020 -0.00002 0.00190
Nb1 -0.02029 0.00437 -0.00441
Nb2 -0.01510 0.00374 -0.00119
Nb3 -0.00088 -0.00009 0.00445
Sb1 0.02890 -0.00785 -0.00012
Sb2 -0.01344 0.00262 0.00193
Sb3 -0.00234 0.00002 0.00008
Ta1 -0.00340 0.00003 0.00475
Ta2 -0.02028 0.00438 0.00294
Ta3 0.03042 -0.00757 0.00002

O25 moved by 0.00000 0.00000 -0.01500
O1 0.00092 0.00000 0.03462
O2 -0.02801 0.02580 -0.01525
O3 -0.02799 -0.02583 -0.01526
O4 -0.00151 0.00000 -0.02469
O5 0.00062 -0.00141 -0.00422
O6 0.00061 0.00141 -0.00422
O7 0.00137 0.00000 -0.03012
O8 0.00257 -0.00250 -0.00550
O9 0.00254 0.00253 -0.00549
O10 0.00440 0.00000 -0.01378
O11 -0.00266 0.00319 0.00534
O12 -0.00264 -0.00322 0.00534
O13 -0.00053 0.00000 0.04320
O14 -0.00014 0.00022 0.00267
O15 -0.00014 -0.00023 0.00267
O16 -0.00420 0.00000 -0.01574
O17 0.00082 -0.00132 -0.00413
O18 0.00082 0.00132 -0.00413
O19 0.00185 0.00000 -0.02301
O20 -0.00262 0.00197 -0.00698
O21 -0.00260 -0.00200 -0.00698
O22 -0.00384 0.00000 -0.00779
O23 -0.03299 0.03073 -0.01061
O24 -0.03299 -0.03073 -0.01061
O25 -0.00104 -0.00001 0.42075
O26 0.02962 -0.02754 -0.01513
O27 0.02960 0.02755 -0.01513
O28 0.00164 0.00000 -0.01487
O29 0.00011 -0.00083 -0.00369
O30 0.00010 0.00083 -0.00369
O31 0.00121 -0.00001 -0.01569
O32 0.00433 -0.00396 -0.00661
O33 0.00433 0.00396 -0.00661
O34 -0.00079 0.00000 -0.08226
O35 0.02982 -0.02758 -0.00912
O36 0.02980 0.02760 -0.00912
K1 -0.00027 0.00000 -0.01737
K2 -0.00125 0.00000 0.00413
K3 0.00016 0.00000 0.00326
K4 0.00230 0.00000 0.00246
K5 0.00077 0.00000 -0.01194
K6 -0.00021 0.00000 0.00579
K7 0.00014 0.00000 0.00346
K8 -0.00004 0.00000 0.00404
K9 -0.00079 0.00000 -0.01154
K10 0.00086 0.00000 0.00417
K11 -0.00052 0.00000 0.00328
K12 -0.00260 0.00000 0.00261
V1 -0.00053 0.00000 0.02828
V2 -0.00168 0.00000 0.02455
V3 -0.00009 0.00000 0.02110
Nb1 0.03225 0.00004 -0.01700
Nb2 0.03467 0.00004 -0.02753
Nb3 -0.00230 0.00004 0.05213
Sb1 -0.00308 0.00001 -0.12567
Sb2 -0.02566 0.00000 -0.02152
Sb3 0.00101 0.00001 0.02002
Ta1 -0.00703 -0.00003 0.02833
Ta2 -0.03406 -0.00004 -0.02138
Ta3 0.00551 -0.00004 -0.07780

O25 moved by 0.00000 0.00000 0.01500
O1 -0.00050 0.00000 -0.03597
O2 0.02789 -0.02533 0.01546
O3 0.02791 0.02531 0.01545
O4 0.00196 0.00000 0.02567
O5 0.00017 -0.00070 0.00451
O6 0.00016 0.00071 0.00451
O7 -0.00137 0.00000 0.02708
O8 0.00149 -0.00147 0.00428
O9 0.00147 0.00150 0.00429
O10 -0.00417 0.00000 0.01442
O11 0.00210 -0.00230 -0.00621
O12 0.00213 0.00228 -0.00621
O13 0.00106 0.00000 -0.04233
O14 0.00080 -0.00078 -0.00296
O15 0.00080 0.00077 -0.00296
O16 0.00502 0.00000 0.01990
O17 0.00049 -0.00088 0.00429
O18 0.00049 0.00088 0.00429
O19 -0.00145 0.00000 0.01848
O20 0.00329 -0.00266 0.00564
O21 0.00332 0.00263 0.00564
O22 0.00417 0.00001 0.00500
O23 0.03412 -0.03138 0.00973
O24 0.03412 0.03138 0.00973
O25 0.00167 -0.00001 -0.41659
O26 -0.02562 0.02384 0.01530
O27 -0.02564 -0.02383 0.01530
O28 -0.00157 0.00000 0.01837
O29 0.00034 -0.00123 0.00415
O30 0.00032 0.00123 0.00416
O31 -0.00099 -0.00001 0.01609
O32 -0.00195 0.00125 0.00586
O33 -0.00195 -0.00125 0.00586
O34 0.00111 0.00000 0.07853
O35 -0.02750 0.02579 0.00860
O36 -0.02752 -0.02577 0.00860
K1 -0.00001 0.00000 0.01724
K2 0.00110 0.00000 -0.00387
K3 -0.00043 0.00000 -0.00405
K4 -0.00232 0.00000 -0.00178
K5 -0.00088 0.00000 0.01194
K6 0.00008 0.00000 -0.00539
K7 -0.00026 0.00000 -0.00427
K8 -0.00009 0.00000 -0.00322
K9 0.00073 0.00000 0.01170
K10 -0.00121 0.00000 -0.00362
K11 0.00015 0.00000 -0.00389
K12 0.00235 0.00000 -0.00210
V1 -0.00104 0.00000 -0.02981
V2 -0.00106 0.00000 -0.02528
V3 -0.00015 0.00000 -0.02325
Nb1 -0.03575 0.00004 0.01427
Nb2 -0.03749 0.00004 0.03086
Nb3 -0.00281 0.00004 -0.04487
Sb1 -0.00095 0.00001 0.10237
Sb2 0.02354 0.00000 0.02288
Sb3 -0.00509 0.00001 -0.01574
Ta1 0.00219 -0.00003 -0.02253
Ta2 0.03129 -0.00004 0.01926
Ta3 -0.00811 -0.00004 0.09719

O26 moved by 0.00000 -0.01500 0.00000
O1 0.00192 -0.00019 0.00165
O2 0.00776 -0.00806 0.00029
O3 0.01607 0.01197 0.00029
O4 0.01075 -0.00794 0.02763
O5 0.00287 -0.00394 0.00125
O6 0.00241 0.00361 0.00075
O7 -0.00181 -0.00005 0.00280
O8 0.00262 -0.00247 -0.00068
O9 0.00260 0.00251 -0.00070
O10 0.00090 -0.00012 0.00037
O11 0.00137 -0.00177 0.00104
O12 0.00071 0.00072 0.00033
O13 0.00851 -0.00638 0.03089
O14 0.03546 -0.03747 0.00013
O15 0.00946 0.01048 -0.00014
O16 0.00207 -0.00012 -0.00066
O17 0.00164 -0.00266 -0.00079
O18 0.00138 0.00200 -0.00034
O19 0.00097 0.00002 -0.00302
O20 -0.00081 0.00059 -0.00068
O21 -0.00078 -0.00062 -0.00064
O22 -0.00024 -0.00001 0.00097
O23 -0.00426 0.00457 -0.00017
O24 -0.00350 -0.00364 -0.00063
O25 0.01046 -0.00890 -0.02465
O26 -0.13714 0.22531 -0.00192
O27 -0.02232 -0.09120 0.00078
O28 0.00759 -0.00648 -0.02832
O29 -0.00308 0.00309 -0.00079
O30 -0.00244 -0.00232 -0.00010
O31 0.00048 0.00004 -0.00299
O32 0.00192 -0.00199 -0.00035
O33 0.00192 0.00201 -0.00033
O34 -0.00008 -0.00011 -0.00619
O35 0.00379 -0.00354 -0.00130
O36 0.00328 0.00296 -0.00084
K1 0.00006 -0.00314 0.00135
K2 0.00103 -0.00227 0.00168
K3 0.00001 -0.00002 -0.00017
K4 0.00026 0.00001 0.00025
K5 -0.00258 -0.00011 -0.00063
K6 0.00033 -0.00300 -0.00100
K7 0.00044 0.00003 -0.00035
K8 0.00010 0.00003 0.00044
K9 0.00192 -0.00138 -0.00062
K10 -0.00256 -0.00006 0.00111
K11 -0.00082 0.00000 -0.00043
K12 -0.00056 -0.00004 0.00019
V1 -0.00050 -0.00109 -0.01649
V2 -0.00392 0.00025 0.00181
V3 0.00381 -0.00038 0.01432
Nb1 -0.02685 0.00136 -0.00086
Nb2 0.00222 -0.00023 -0.01485
Nb3 -0.00196 -0.00001 0.00282
Sb1 0.03511 -0.04047 -0.00358
Sb2 -0.00484 0.00063 -0.00086
Sb3 -0.00121 0.00004 0.00289
Ta1 -0.00414 -0.00004 0.00310
Ta2 0.04076 -0.02936 -0.00184
Ta3 0.00146 -0.00062 0.01880

O26 moved by 0.00000 0.01500 0.00000
O1 -0.00150 0.00018 -0.00291
O2 -0.00747 0.00810 0.00002
O3 -0.01565 -0.01219 0.00000
O4 -0.01041 0.00791 -0.02727
O5 -0.00205 0.00182 -0.00096
O6 -0.00162 -0.00148 -0.00047
O7 0.00182 0.00005 -0.00607
O8 0.00146 -0.00150 -0.00055
O9 0.00142 0.00153 -0.00052
O10 -0.00064 0.00011 0.00027
O11 -0.00194 0.00267 -0.00183
O12 -0.00122 -0.00167 -0.00112
O13 -0.00796 0.00653 -0.02957
O14 -0.03414 0.03608 -0.00044
O15 -0.00927 -0.00978 -0.00018
O16 -0.00125 0.00012 0.00471
O17 -0.00031 0.00045 0.00092
O18 -0.00005 0.00023 0.00048
O19 -0.00054 -0.00001 -0.00160
O20 0.00141 -0.00123 -0.00069
O21 0.00144 0.00120 -0.00074
O22 0.00054 0.00002 -0.00370
O23 0.00492 -0.00475 -0.00055
O24 0.00416 0.00383 -0.00010
O25 -0.01023 0.00887 0.02672
O26 0.14141 -0.22882 0.00228
O27 0.02568 0.09476 -0.00050
O28 -0.00749 0.00663 0.03140
O29 0.00351 -0.00514 0.00122
O30 0.00286 0.00438 0.00056
O31 -0.00026 -0.00005 0.00328
O32 0.00054 -0.00078 -0.00045
O33 0.00052 0.00077 -0.00047
O34 0.00039 0.00011 0.00065
O35 -0.00101 0.00131 0.00092
O36 -0.00056 -0.00069 0.00047
K1 -0.00043 0.00303 -0.00133
K2 -0.00107 0.00243 -0.00157
K3 -0.00028 0.00002 -0.00060
K4 -0.00024 -0.00001 0.00042
K5 0.00258 0.00010 0.00061
K6 -0.00057 0.00290 0.00127
K7 -0.00056 -0.00003 -0.00044
K8 -0.00023 -0.00003 0.00036
K9 -0.00200 0.00153 0.00092
K10 0.00220 0.00005 -0.00054
K11 0.00045 0.00001 -0.00016
K12 0.00029 0.00004 0.00029
V1 -0.00109 0.00106 0.01511
V2 0.00114 -0.00026 -0.00241
V3 -0.00404 0.00037 -0.01627
Nb1 0.02326 -0.00108 -0.00179
Nb2 -0.00484 0.00030 0.01783
Nb3 -0.00314 0.00009 0.00492
Sb1 -0.04549 0.04584 0.00005
Sb2 0.00256 -0.00062 0.00196
Sb3 -0.00281 -0.00003 0.00142
Ta1 -0.00080 -0.00003 0.00276
Ta2 -0.03757 0.02426 -0.00028
Ta3 -0.00386 0.00054 -0.01578

O26 moved by -0.01424 0.00472 0.00000
O1 -0.00499 -0.00084 -0.00313
O2 -0.01527 0.00976 0.00000
O3 -0.05699 -0.01882 -0.00015
O4 -0.00974 0.01228 -0.03616
O5 -0.00326 0.00186 -0.00204
O6 -0.00266 -0.00198 -0.00114
O7 0.00255 0.00006 -0.00790
O8 0.00119 -0.00131 -0.00050
O9 0.00116 0.00133 -0.00047
O10 -0.00112 0.00016 0.00030
O11 -0.00316 0.00269 -0.00308
O12 -0.00219 -0.00174 -0.00184
O13 -0.00651 0.01120 -0.03972
O14 -0.05111 0.04370 -0.00056
O15 -0.05100 -0.01727 -0.00009
O16 -0.00466 -0.00095 0.00453
O17 -0.00192 0.00106 0.00188
O18 -0.00119 -0.00021 0.00095
O19 -0.00101 -0.00001 -0.00107
O20 0.00194 -0.00162 -0.00071
O21 0.00197 0.00159 -0.00077
O22 0.00083 0.00005 -0.00484
O23 0.00791 -0.00603 -0.00060
O24 0.00720 0.00502 0.00003
O25 -0.00933 0.01370 0.03541
O26 0.26774 -0.20588 -0.00023
O27 0.03535 0.05382 -0.00042
O28 -0.00610 0.01114 0.04155
O29 0.00579 -0.00608 0.00160
O30 0.00514 0.00516 0.00075
O31 -0.00041 -0.00006 0.00449
O32 0.00018 -0.00048 -0.00046
O33 0.00017 0.00047 -0.00050
O34 0.00067 0.00018 0.00211
O35 -0.00236 0.00135 0.00214
O36 -0.00160 -0.00081 0.00120
K1 -0.00368 0.00155 -0.00105
K2 -0.00596 -0.00026 0.00077
K3 -0.00038 0.00003 -0.00098
K4 -0.00039 -0.00001 0.00063
K5 0.00474 -0.00066 0.00075
K6 -0.00355 0.00181 0.00150
K7 -0.00083 -0.00004 -0.00021
K8 -0.00036 -0.00004 0.00017
K9 -0.00571 0.00019 0.00052
K10 0.00433 -0.00073 -0.00080
K11 0.00081 0.00001 -0.00007
K12 0.00058 0.00006 0.00030
V1 -0.00187 0.00191 0.02118
V2 0.00437 -0.00061 -0.00271
V3 -0.00637 0.00061 -0.02215
Nb1 0.06370 0.02126 -0.00178
Nb2 -0.00794 0.00044 0.02458
Nb3 -0.00341 0.00010 0.00541
Sb1 -0.07771 0.04349 0.00058
Sb2 0.00650 -0.00100 0.00208
Sb3 -0.00320 -0.00003 0.00123
Ta1 0.00002 -0.00003 0.00248
Ta2 -0.06019 0.01855 -0.00032
Ta3 -0.00675 0.00094 -0.02263

O26 moved by 0.01424 -0.00472 0.00000
O1 0.00541 0.00083 0.00204
O2 0.01584 -0.00989 0.00032
O3 0.05636 0.01844 0.00045
O4 0.01023 -0.01215 0.03640
O5 0.00409 -0.00399 0.00233
O6 0.00346 0.00411 0.00142
O7 -0.00254 -0.00006 0.00463
O8 0.00287 -0.00267 -0.00072
O9 0.00286 0.00270 -0.00075
O10 0.00138 -0.00017 0.00034
O11 0.00257 -0.00179 0.00229
O12 0.00164 0.00078 0.00105
O13 0.00688 -0.01121 0.04124
O14 0.05282 -0.04514 0.00025
O15 0.05251 0.01819 -0.00023
O16 0.00548 0.00095 -0.00068
O17 0.00321 -0.00326 -0.00174
O18 0.00249 0.00242 -0.00082
O19 0.00144 0.00002 -0.00358
O20 -0.00134 0.00099 -0.00067
O21 -0.00132 -0.00102 -0.00061
O22 -0.00053 -0.00003 0.00211
O23 -0.00726 0.00586 -0.00014
O24 -0.00653 -0.00483 -0.00077
O25 0.00970 -0.01357 -0.03319
O26 -0.26345 0.20162 0.00059
O27 -0.03196 -0.05022 0.00070
O28 0.00605 -0.01115 -0.03870
O29 -0.00539 0.00406 -0.00116
O30 -0.00474 -0.00311 -0.00028
O31 0.00062 0.00005 -0.00418
O32 0.00227 -0.00229 -0.00033
O33 0.00228 0.00230 -0.00030
O34 -0.00036 -0.00017 -0.00765
O35 0.00516 -0.00359 -0.00252
O36 0.00434 0.00309 -0.00157
K1 0.00327 -0.00161 0.00103
K2 0.00590 0.00035 -0.00060
K3 0.00012 -0.00003 0.00020
K4 0.00041 0.00001 0.00004
K5 -0.00475 0.00065 -0.00081
K6 0.00328 -0.00187 -0.00120
K7 0.00071 0.00003 -0.00058
K8 0.00023 0.00004 0.00063
K9 0.00564 -0.00011 -0.00025
K10 -0.00470 0.00073 0.00142
K11 -0.00119 -0.00001 -0.00052
K12 -0.00086 -0.00006 0.00019
V1 0.00028 -0.00193 -0.02260
V2 -0.00711 0.00061 0.00223
V3 0.00620 -0.00063 0.02021
Nb1 -0.06746 -0.02107 -0.00085
Nb2 0.00535 -0.00038 -0.02160
Nb3 -0.00169 -0.00002 0.00233
Sb1 0.06380 -0.03280 -0.00412
Sb2 -0.00876 0.00101 -0.00106
Sb3 -0.00082 0.00004 0.00308
Ta1 -0.00497 -0.00004 0.00339
Ta2 0.06621 -0.02801 -0.00184
Ta3 0.00430 -0.00103 0.02569

O26 moved by 0.00000 0.00000 -0.01500
O1 0.00014 0.00006 0.00574
O2 0.00032 -0.00017 0.00408
O3 0.00057 0.00016 0.00646
O4 -0.01338 0.01208 -0.01612
O5 -0.00175 0.00013 -0.00217
O6 -0.00124 -0.00008 -0.00107
O7 0.00079 0.00010 -0.01138
O8 0.00201 -0.00196 -0.00274
O9 0.00202 0.00202 -0.00270
O10 0.00017 0.00001 -0.00587
O11 -0.00300 0.00219 -0.00260
O12 -0.00190 -0.00148 -0.00150
O13 -0.01285 0.01241 -0.01125
O14 0.00055 -0.00049 0.00174
O15 0.00013 0.00026 0.00650
O16 0.00013 0.00000 0.00877
O17 0.00297 -0.00283 -0.00129
O18 0.00205 0.00214 -0.00053
O19 0.00004 0.00000 -0.00796
O20 0.00035 -0.00035 -0.00308
O21 0.00042 0.00037 -0.00307
O22 -0.00010 0.00008 -0.00801
O23 0.00021 -0.00001 -0.00324
O24 -0.00006 -0.00022 -0.00272
O25 0.01327 -0.01245 -0.01419
O26 0.00061 -0.00374 0.09701
O27 0.00145 0.00110 0.01103
O28 0.01188 -0.01180 -0.00862
O29 0.00055 -0.00120 -0.00133
O30 0.00051 0.00130 -0.00132
O31 0.00105 0.00001 -0.00621
O32 0.00111 -0.00131 -0.00244
O33 0.00107 0.00128 -0.00241
O34 0.00062 -0.00027 -0.01302
O35 0.00418 -0.00291 -0.00273
O36 0.00319 0.00235 -0.00170
K1 -0.00030 0.00083 -0.00392
K2 0.00094 0.00185 -0.00535
K3 -0.00042 -0.00001 0.00098
K4 0.00012 0.00000 0.00194
K5 -0.00018 0.00002 -0.00141
K6 0.00002 -0.00082 -0.00377
K7 0.00015 0.00002 0.00114
K8 -0.00026 0.00000 0.00202
K9 0.00018 -0.00046 -0.00361
K10 -0.00010 0.00001 -0.00101
K11 -0.00004 0.00000 0.00085
K12 -0.00006 0.00000 0.00165
V1 0.00102 0.00084 0.01500
V2 -0.00227 0.00045 0.00031
V3 -0.00123 -0.00040 0.01044
Nb1 -0.00191 0.00007 -0.01402
Nb2 0.00172 -0.00005 0.01552
Nb3 -0.00233 0.00001 0.01675
Sb1 -0.00238 0.00045 -0.03906
Sb2 -0.00130 -0.00006 0.00182
Sb3 -0.00217 0.00006 0.01112
Ta1 -0.00224 -0.00002 0.01204
Ta2 -0.00092 -0.00004 -0.03952
Ta3 -0.00413 0.00049 0.02001

O26 moved by 0.00000 0.00000 0.01500
O1 0.00025 -0.00006 -0.00708
O2 -0.00008 0.00025 -0.00376
O3 -0.00027 -0.00034 -0.00616
O4 0.01351 -0.01175 0.01645
O5 0.00253 -0.00224 0.00241
O6 0.00201 0.00221 0.00133
O7 -0.00077 -0.00010 0.00809
O8 0.00206 -0.00201 0.00152
O9 0.00200 0.00202 0.00148
O10 0.00008 -0.00001 0.00652
O11 0.00243 -0.00127 0.00181
O12 0.00137 0.00052 0.00070
O13 0.01355 -0.01258 0.01216
O14 -0.00002 0.00008 -0.00205
O15 0.00030 0.00022 -0.00682
O16 0.00066 0.00001 -0.00462
O17 -0.00164 0.00063 0.00143
O18 -0.00072 0.00007 0.00068
O19 0.00037 0.00001 0.00336
O20 0.00027 -0.00029 0.00170
O21 0.00024 0.00021 0.00168
O22 0.00041 -0.00007 0.00526
O23 0.00050 -0.00022 0.00251
O24 0.00076 0.00044 0.00200
O25 -0.01323 0.01277 0.01625
O26 0.00289 0.00045 -0.09669
O27 0.00221 0.00239 -0.01075
O28 -0.01164 0.01168 0.01214
O29 -0.00006 -0.00090 0.00180
O30 -0.00006 0.00080 0.00177
O31 -0.00083 -0.00002 0.00654
O32 0.00133 -0.00145 0.00165
O33 0.00137 0.00149 0.00162
O34 -0.00031 0.00028 0.00748
O35 -0.00146 0.00070 0.00238
O36 -0.00048 -0.00008 0.00134
K1 -0.00018 -0.00101 0.00403
K2 -0.00086 -0.00159 0.00534
K3 0.00016 0.00001 -0.00176
K4 -0.00011 0.00000 -0.00127
K5 0.00021 -0.00002 0.00142
K6 -0.00035 0.00066 0.00397
K7 -0.00028 -0.00002 -0.00193
K8 0.00013 0.00000 -0.00122
K9 -0.00019 0.00064 0.00401
K10 -0.00023 -0.00001 0.00156
K11 -0.00033 0.00000 -0.00144
K12 -0.00021 0.00000 -0.00116
V1 -0.00260 -0.00085 -0.01623
V2 -0.00048 -0.00046 -0.00096
V3 0.00094 0.00038 -0.01258
Nb1 -0.00138 -0.00005 0.01136
Nb2 -0.00441 0.00014 -0.01238
Nb3 -0.00278 0.00007 -0.00902
Sb1 -0.00071 -0.00140 0.03556
Sb2 -0.00093 0.00006 -0.00069
Sb3 -0.00186 -0.00005 -0.00681
Ta1 -0.00269 -0.00005 -0.00620
Ta2 -0.00215 0.00029 0.03744
Ta3 0.00172 -0.00058 -0.01715

O28 moved by -0.01424 0.00472 0.00000
O1 -0.00143 0.00044 -0.00585
O2 -0.00448 0.00187 -0.00019
O3 -0.00509 -0.00182 -0.00015
O4 -0.00265 0.00032 0.00130
O5 -0.00314 0.00054 0.00074
O6 -0.00305 -0.00025 0.00072
O7 -0.00157 0.00016 -0.00250
O8 0.00393 -0.00364 -0.00129
O9 0.00393 0.00369 -0.00135
O10 0.00022 0.00000 -0.00014
O11 0.00039 -0.00002 -0.00111
O12 0.00042 -0.00001 -0.00106
O13 -0.00089 0.00059 0.00039
O14 -0.00806 0.01125 -0.01736
O15 -0.00092 -0.00627 -0.00937
O16 -0.00204 0.00023 0.00183
O17 -0.00758 0.01113 0.01277
O18 -0.00087 -0.00471 0.00713
O19 -0.00130 0.00014 0.00508
O20 -0.00049 0.00038 -0.00150
O21 -0.00048 -0.00043 -0.00152
O22 0.00035 0.00000 -0.00266
O23 0.00049 -0.00015 -0.00047
O24 0.00053 0.00018 -0.00053
O25 -0.00166 0.00047 0.00238
O26 -0.00490 0.00760 0.01513
O27 0.00117 -0.00339 0.00761
O28 0.10876 -0.03215 0.04110
O29 -0.00831 0.00850 -0.02517
O30 -0.00298 -0.00843 -0.01270
O31 0.00349 -0.00028 -0.01397
O32 0.00029 -0.00072 -0.00034
O33 0.00034 0.00078 -0.00035
O34 -0.00020 0.00003 -0.00412
O35 0.00046 -0.00045 -0.00075
O36 0.00051 0.00052 -0.00074
K1 0.00077 0.00015 -0.00051
K2 -0.00565 0.00105 -0.00051
K3 -0.00170 -0.00017 -0.00032
K4 -0.00008 -0.00001 0.00072
K5 0.00051 0.00014 0.00111
K6 0.00367 0.00055 -0.00054
K7 0.00159 0.00009 0.00054
K8 0.00003 0.00000 0.00071
K9 -0.00158 -0.00026 0.00033
K10 -0.00718 0.00051 -0.00083
K11 -0.00007 0.00006 -0.00145
K12 -0.00015 0.00001 0.00058
V1 0.00731 -0.00072 -0.00097
V2 0.00708 -0.00354 -0.00597
V3 -0.04589 0.01389 -0.01216
Nb1 0.01225 -0.00350 0.00216
Nb2 -0.00297 0.00019 0.00272
Nb3 -0.00022 0.00001 0.00601
Sb1 0.00932 -0.00253 -0.00257
Sb2 -0.00090 -0.00001 0.00440
Sb3 -0.00185 0.00009 0.00860
Ta1 -0.00378 -0.00010 -0.00113
Ta2 -0.03354 0.00810 0.00639
Ta3 -0.00015 -0.00012 0.00169

O28 moved by 0.01424 -0.00472 0.00000
O1 0.00182 -0.00045 0.00462
O2 0.00473 -0.00177 0.00055
O3 0.00537 0.00166 0.00047
O4 0.00314 -0.00033 -0.00052
O5 0.00398 -0.00270 -0.00050
O6 0.00387 0.00241 -0.00047
O7 0.00158 -0.00015 -0.00081
O8 0.00013 -0.00032 0.00007
O9 0.00008 0.00033 0.00012
O10 0.00003 -0.00001 0.00075
O11 -0.00098 0.00095 0.00031
O12 -0.00096 -0.00097 0.00026
O13 0.00145 -0.00061 0.00028
O14 0.00869 -0.01185 0.01729
O15 0.00139 0.00670 0.00902
O16 0.00280 -0.00023 0.00233
O17 0.00900 -0.01353 -0.01289
O18 0.00210 0.00690 -0.00699
O19 0.00174 -0.00014 -0.00979
O20 0.00112 -0.00103 0.00011
O21 0.00115 0.00102 0.00013
O22 -0.00004 0.00001 -0.00013
O23 0.00021 -0.00006 -0.00026
O24 0.00016 0.00003 -0.00021
O25 0.00205 -0.00047 -0.00066
O26 0.00853 -0.01084 -0.01459
O27 0.00255 0.00680 -0.00733
O28 -0.10964 0.03205 -0.03667
O29 0.00865 -0.01035 0.02499
O30 0.00350 0.01041 0.01308
O31 -0.00331 0.00027 0.01435
O32 0.00217 -0.00205 -0.00047
O33 0.00211 0.00200 -0.00045
O34 0.00051 -0.00003 -0.00147
O35 0.00231 -0.00179 0.00038
O36 0.00222 0.00176 0.00037
K1 -0.00106 -0.00015 0.00036
K2 0.00553 -0.00100 0.00078
K3 0.00144 0.00017 -0.00045
K4 0.00009 0.00000 -0.00005
K5 -0.00049 -0.00015 -0.00113
K6 -0.00411 -0.00055 0.00095
K7 -0.00171 -0.00008 -0.00132
K8 -0.00017 0.00000 0.00009
K9 0.00141 0.00026 -0.00017
K10 0.00783 -0.00048 0.00142
K11 -0.00030 -0.00006 0.00088
K12 -0.00012 0.00000 -0.00008
V1 -0.00893 0.00069 -0.00035
V2 -0.00989 0.00361 0.00545
V3 0.04604 -0.01386 0.01062
Nb1 -0.01555 0.00365 -0.00497
Nb2 0.00032 -0.00012 0.00046
Nb3 -0.00490 0.00007 0.00179
Sb1 -0.01334 0.00251 -0.00103
Sb2 -0.00134 0.00002 -0.00330
Sb3 -0.00218 -0.00008 -0.00430
Ta1 -0.00114 0.00002 0.00707
Ta2 0.03070 -0.00814 -0.00929
Ta3 -0.00230 0.00005 0.00134

O28 moved by 0.00000 0.00000 -0.01500
O1 -0.00470 0.00000 -0.00822
O2 -0.00299 0.00318 0.00658
O3 -0.00297 -0.00321 0.00657
O4 0.00059 0.00000 0.04159
O5 -0.00176 -0.00100 0.00430
O6 -0.00176 0.00100 0.00430
O7 -0.00774 0.00000 -0.01113
O8 0.00649 -0.00586 -0.00975
O9 0.00647 0.00589 -0.00975
O10 0.00027 0.00000 -0.01993
O11 -0.00405 0.00349 -0.00771
O12 -0.00402 -0.00352 -0.00771
O13 -0.00124 0.00000 -0.08665
O14 -0.03826 0.03540 -0.01304
O15 -0.03826 -0.03541 -0.01304
O16 0.00010 0.00000 0.05227
O17 0.02279 -0.02327 -0.00544
O18 0.02279 0.02328 -0.00544
O19 0.00085 0.00000 -0.01066
O20 -0.00356 0.00296 -0.00996
O21 -0.00354 -0.00299 -0.00996
O22 0.00026 0.00001 -0.02965
O23 0.00455 -0.00361 -0.00765
O24 0.00455 0.00361 -0.00765
O25 0.00520 -0.00001 -0.01582
O26 0.03401 -0.03134 -0.01036
O27 0.03399 0.03135 -0.01036
O28 0.04315 0.00000 0.35201
O29 -0.03410 0.03755 -0.01794
O30 -0.03411 -0.03755 -0.01794
O31 0.01389 0.00000 -0.06396
O32 0.00103 -0.00157 -0.00578
O33 0.00103 0.00157 -0.00578
O34 0.00022 0.00000 -0.03042
O35 0.00195 -0.00166 -0.00639
O36 0.00192 0.00168 -0.00638
K1 -0.00296 0.00000 0.00290
K2 -0.00392 0.00000 -0.02153
K3 -0.00294 0.00000 0.00466
K4 0.00013 0.00000 0.00604
K5 0.00265 0.00000 0.00272
K6 0.00097 0.00000 -0.01443
K7 0.00579 0.00000 0.00421
K8 -0.00057 0.00000 0.00546
K9 -0.00011 0.00000 0.00459
K10 0.00236 0.00000 -0.01150
K11 -0.00310 0.00000 0.00056
K12 0.00026 0.00000 0.00533
V1 0.02354 0.00000 -0.02331
V2 -0.01997 0.00000 -0.02846
V3 -0.03391 0.00000 -0.05464
Nb1 0.04201 0.00004 -0.03482
Nb2 -0.00187 0.00004 0.05511
Nb3 0.00370 0.00004 0.03379
Sb1 -0.03051 0.00001 -0.02775
Sb2 0.00283 0.00000 0.02228
Sb3 0.00012 0.00001 0.05257
Ta1 -0.00809 -0.00003 0.02590
Ta2 0.00799 -0.00004 -0.04641
Ta3 -0.00747 -0.00004 0.03355

O28 moved by 0.00000 0.00000 0.01500
O1 0.00511 0.00000 0.00683
O2 0.00319 -0.00307 -0.00634
O3 0.00321 0.00305 -0.00635
O4 -0.00013 0.00000 -0.04063
O5 0.00243 -0.00105 -0.00394
O6 0.00243 0.00105 -0.00394
O7 0.00765 0.00000 0.00791
O8 -0.00232 0.00181 0.00851
O9 -0.00235 -0.00177 0.00851
O10 -0.00001 0.00000 0.02059
O11 0.00354 -0.00263 0.00692
O12 0.00356 0.00261 0.00692
O13 0.00182 0.00000 0.08917
O14 0.03934 -0.03639 0.01249
O15 0.03934 0.03638 0.01249
O16 0.00062 0.00000 -0.04841
O17 -0.02151 0.02111 0.00572
O18 -0.02151 -0.02110 0.00573
O19 -0.00050 0.00000 0.00634
O20 0.00411 -0.00353 0.00854
O21 0.00413 0.00351 0.00854
O22 0.00005 0.00001 0.02693
O23 -0.00393 0.00348 0.00692
O24 -0.00393 -0.00348 0.00692
O25 -0.00484 -0.00001 0.01741
O26 -0.03073 0.02839 0.01039
O27 -0.03076 -0.02837 0.01040
O28 -0.03885 0.00000 -0.35218
O29 0.03366 -0.03849 0.01859
O30 0.03364 0.03849 0.01860
O31 -0.01345 -0.00001 0.06336
O32 0.00138 -0.00118 0.00499
O33 0.00138 0.00118 0.00499
O34 0.00007 0.00000 0.02481
O35 0.00081 -0.00057 0.00599
O36 0.00078 0.00059 0.00599
K1 0.00270 0.00000 -0.00301
K2 0.00366 0.00000 0.02175
K3 0.00261 0.00000 -0.00545
K4 -0.00012 0.00000 -0.00537
K5 -0.00266 0.00000 -0.00269
K6 -0.00129 0.00000 0.01479
K7 -0.00583 0.00000 -0.00497
K8 0.00044 0.00000 -0.00465
K9 -0.00007 0.00000 -0.00439
K10 -0.00250 0.00000 0.01207
K11 0.00272 0.00000 -0.00121
K12 -0.00054 0.00000 -0.00483
V1 -0.02461 0.00000 0.02156
V2 0.01767 0.00000 0.02764
V3 0.03109 0.00000 0.03851
Nb1 -0.04545 0.00004 0.03259
Nb2 -0.00078 0.00004 -0.05228
Nb3 -0.00868 0.00004 -0.02602
Sb1 0.02664 0.00000 0.02440
Sb2 -0.00514 0.00000 -0.02110
Sb3 -0.00416 0.00001 -0.04804
Ta1 0.00311 -0.00004 -0.02024
Ta2 -0.01138 -0.00004 0.06164
Ta3 0.00514 -0.00004 -0.03042

O29 moved by 0.00000 -0.01500 0.00000
O1 0.00084 -0.00011 -0.00075
O2 0.00253 -0.00213 -0.00165
O3 0.00165 0.00139 -0.00091
O4 0.00867 -0.00981 -0.01877
O5 0.00746 -0.01846 0.00080
O6 0.00755 0.00004 0.00032
O7 0.00973 -0.01064 0.02071
O8 0.00413 -0.00483 -0.00176
O9 0.00437 0.00456 -0.00173
O10 0.00075 -0.00008 0.00053
O11 -0.00004 0.00028 -0.00026
O12 -0.00002 -0.00030 -0.00027
O13 0.00010 0.00009 0.00412
O14 0.00314 -0.00371 0.00094
O15 0.00278 0.00276 0.00062
O16 0.00189 -0.00045 0.00153
O17 0.01898 -0.01868 0.00003
O18 -0.00738 0.00010 0.00016
O19 0.00170 -0.00043 -0.00219
O20 -0.00427 0.00421 -0.00105
O21 -0.00298 -0.00314 -0.00105
O22 -0.00015 0.00007 -0.00102
O23 -0.00013 0.00026 -0.00015
O24 -0.00012 -0.00026 -0.00017
O25 -0.00021 0.00005 0.00105
O26 -0.00216 0.00244 -0.00002
O27 -0.00145 -0.00166 -0.00011
O28 0.00988 0.00019 0.03980
O29 -0.19624 0.34453 0.00201
O30 -0.01710 -0.08115 0.00087
O31 0.01097 -0.00046 -0.03463
O32 0.00368 -0.00360 0.00104
O33 0.00268 0.00264 0.00034
O34 -0.00007 -0.00011 -0.00038
O35 0.00150 -0.00120 -0.00006
O36 0.00146 0.00120 -0.00008
K1 0.00008 0.00002 0.00005
K2 0.00054 0.00109 -0.00119
K3 0.00016 0.00091 0.00148
K4 0.00016 0.00001 0.00031
K5 -0.00027 -0.00003 0.00004
K6 -0.00098 -0.00616 0.00422
K7 -0.00105 -0.00612 -0.00432
K8 0.00006 0.00001 0.00022
K9 -0.00001 0.00000 0.00005
K10 -0.00288 -0.00033 0.00100
K11 -0.00295 -0.00034 -0.00096
K12 -0.00041 -0.00002 0.00021
V1 -0.02979 0.05311 -0.00252
V2 -0.00970 0.01347 -0.00009
V3 0.19104 -0.26024 -0.00396
Nb1 -0.00720 0.00089 0.00019
Nb2 -0.00105 0.00004 -0.00005
Nb3 -0.00054 0.00018 -0.01047
Sb1 0.00019 -0.00058 0.00853
Sb2 -0.00153 -0.00001 0.00042
Sb3 0.00001 0.00016 0.01782
Ta1 -0.00768 0.00057 0.00177
Ta2 0.00044 -0.00021 -0.02100
Ta3 -0.00075 -0.00004 0.00039

O29 moved by 0.00000 0.01500 0.00000
O1 -0.00044 0.00011 -0.00052
O2 -0.00229 0.00226 0.00197
O3 -0.00136 -0.00156 0.00121
O4 -0.00831 0.00977 0.01984
O5 -0.00686 0.01672 -0.00054
O6 -0.00674 0.00190 -0.00005
O7 -0.00984 0.01062 -0.02429
O8 -0.00007 0.00088 0.00054
O9 -0.00035 -0.00052 0.00050
O10 -0.00049 0.00008 0.00011
O11 -0.00053 0.00063 -0.00053
O12 -0.00050 -0.00066 -0.00052
O13 0.00044 -0.00010 -0.00308
O14 -0.00251 0.00319 -0.00128
O15 -0.00212 -0.00223 -0.00094
O16 -0.00109 0.00045 0.00256
O17 -0.01739 0.01623 0.00010
O18 0.00833 0.00198 -0.00002
O19 -0.00127 0.00043 -0.00245
O20 0.00488 -0.00486 -0.00032
O21 0.00364 0.00374 -0.00033
O22 0.00046 -0.00006 -0.00172
O23 0.00080 -0.00046 -0.00057
O24 0.00079 0.00045 -0.00056
O25 0.00059 -0.00007 0.00065
O26 0.00580 -0.00578 0.00028
O27 0.00504 0.00503 0.00038
O28 -0.00997 0.00020 -0.03623
O29 0.18078 -0.33017 -0.00149
O30 0.01742 0.08188 -0.00042
O31 -0.01091 0.00081 0.03469
O32 -0.00124 0.00086 -0.00183
O33 -0.00024 0.00011 -0.00113
O34 0.00038 0.00011 -0.00520
O35 0.00126 -0.00104 -0.00032
O36 0.00126 0.00107 -0.00029
K1 -0.00036 -0.00002 -0.00019
K2 -0.00053 -0.00084 0.00174
K3 -0.00025 -0.00065 -0.00254
K4 -0.00014 -0.00002 0.00035
K5 0.00028 0.00003 -0.00005
K6 0.00066 0.00606 -0.00358
K7 0.00075 0.00601 0.00332
K8 -0.00019 -0.00001 0.00057
K9 -0.00016 0.00000 0.00011
K10 0.00254 0.00033 -0.00044
K11 0.00258 0.00034 0.00037
K12 0.00014 0.00002 0.00028
V1 0.02839 -0.05294 0.00116
V2 0.00702 -0.01326 -0.00051
V3 -0.17467 0.24396 0.00190
Nb1 0.00378 -0.00083 -0.00285
Nb2 -0.00160 0.00003 0.00307
Nb3 -0.00455 -0.00010 0.01829
Sb1 -0.00413 0.00061 -0.01210
Sb2 -0.00073 0.00002 0.00067
Sb3 -0.00402 -0.00014 -0.01357
Ta1 0.00274 -0.00065 0.00409
Ta2 -0.00326 0.00012 0.01905
Ta3 -0.00167 -0.00003 0.00263

O29 moved by -0.01424 0.00472 0.00000
O1 -0.00075 0.00016 -0.00074
O2 -0.00387 0.00265 0.00303
O3 -0.00259 -0.00202 0.00182
O4 -0.00629 0.01272 0.02463
O5 -0.01083 0.02215 -0.00069
O6 -0.02297 0.00889 -0.00003
O7 -0.00819 0.01388 -0.03032
O8 -0.00151 0.00123 0.00173
O9 -0.00115 -0.00068 0.00125
O10 -0.00082 0.00012 0.00034
O11 -0.00054 0.00063 -0.00057
O12 -0.00051 -0.00065 -0.00055
O13 0.00052 -0.00003 -0.00372
O14 -0.00389 0.00343 -0.00233
O15 -0.00300 -0.00232 -0.00159
O16 -0.00339 0.00030 0.00075
O17 -0.01376 0.01108 0.00001
O18 -0.01711 -0.00536 -0.00004
O19 -0.00367 0.00026 -0.00060
O20 0.00655 -0.00501 -0.00026
O21 0.00553 0.00388 -0.00031
O22 0.00069 -0.00009 -0.00172
O23 0.00098 -0.00058 -0.00064
O24 0.00097 0.00057 -0.00062
O25 0.00070 -0.00007 0.00068
O26 0.00764 -0.00609 0.00047
O27 0.00694 0.00526 0.00048
O28 -0.00903 0.00796 -0.04224
O29 0.29260 -0.27541 -0.00234
O30 0.04913 0.04300 -0.00048
O31 -0.00923 0.00827 0.04013
O32 -0.00274 0.00116 -0.00273
O33 -0.00152 -0.00033 -0.00169
O34 0.00048 0.00012 -0.00615
O35 0.00113 -0.00095 -0.00036
O36 0.00113 0.00098 -0.00033
K1 -0.00043 -0.00003 -0.00034
K2 -0.00574 -0.00396 -0.00312
K3 -0.00584 -0.00404 0.00275
K4 -0.00029 -0.00003 0.00021
K5 0.00042 0.00005 -0.00004
K6 -0.00301 0.00259 -0.00157
K7 -0.00312 0.00244 0.00107
K8 -0.00023 -0.00001 0.00078
K9 -0.00024 -0.00001 0.00027
K10 0.00402 0.00013 -0.00062
K11 0.00416 0.00014 0.00054
K12 0.00030 0.00004 0.00028
V1 0.01957 -0.07423 0.00154
V2 0.01871 -0.00135 -0.00052
V3 -0.26355 0.23007 0.00260
Nb1 0.00779 -0.00131 -0.00196
Nb2 -0.00183 0.00003 0.00339
Nb3 -0.00591 0.00006 0.02249
Sb1 -0.00529 0.00080 -0.01541
Sb2 -0.00057 0.00002 0.00070
Sb3 -0.00648 0.00036 -0.01671
Ta1 0.00685 -0.00108 0.00313
Ta2 -0.00523 0.00024 0.02321
Ta3 -0.00174 -0.00003 0.00308

O29 moved by 0.01424 -0.00472 0.00000
O1 0.00115 -0.00016 -0.00053
O2 0.00408 -0.00251 -0.00269
O3 0.00285 0.00184 -0.00151
O4 0.00677 -0.01261 -0.02337
O5 0.01121 -0.02366 0.00094
O6 0.02289 -0.00680 0.00030
O7 0.00817 -0.01374 0.02651
O8 0.00556 -0.00520 -0.00294
O9 0.00516 0.00472 -0.00246
O10 0.00107 -0.00013 0.00030
O11 -0.00003 0.00028 -0.00022
O12 -0.00002 -0.00031 -0.00024
O13 0.00002 0.00002 0.00474
O14 0.00452 -0.00396 0.00198
O15 0.00363 0.00286 0.00126
O16 0.00414 -0.00030 0.00331
O17 0.01504 -0.01329 0.00013
O18 0.01846 0.00753 0.00018
O19 0.00404 -0.00026 -0.00402
O20 -0.00589 0.00435 -0.00110
O21 -0.00483 -0.00329 -0.00106
O22 -0.00038 0.00010 -0.00102
O23 -0.00031 0.00039 -0.00009
O24 -0.00030 -0.00038 -0.00011
O25 -0.00032 0.00006 0.00102
O26 -0.00398 0.00276 -0.00020
O27 -0.00331 -0.00188 -0.00021
O28 0.00893 -0.00784 0.04599
O29 -0.30476 0.29484 0.00290
O30 -0.05009 -0.04105 0.00094
O31 0.00925 -0.00817 -0.04026
O32 0.00515 -0.00389 0.00193
O33 0.00394 0.00308 0.00088
O34 -0.00017 -0.00012 0.00055
O35 0.00163 -0.00129 -0.00002
O36 0.00159 0.00129 -0.00004
K1 0.00015 0.00003 0.00020
K2 0.00560 0.00412 0.00354
K3 0.00558 0.00419 -0.00366
K4 0.00030 0.00003 0.00045
K5 -0.00041 -0.00005 0.00002
K6 0.00269 -0.00267 0.00212
K7 0.00281 -0.00253 -0.00199
K8 0.00009 0.00001 0.00002
K9 0.00007 0.00001 -0.00011
K10 -0.00433 -0.00014 0.00117
K11 -0.00450 -0.00014 -0.00111
K12 -0.00057 -0.00004 0.00021
V1 -0.02174 0.07415 -0.00289
V2 -0.02111 0.00146 -0.00009
V3 0.27954 -0.25262 -0.00470
Nb1 -0.01113 0.00136 -0.00069
Nb2 -0.00082 0.00004 -0.00036
Nb3 0.00076 0.00002 -0.01457
Sb1 0.00131 -0.00077 0.01178
Sb2 -0.00169 -0.00001 0.00040
Sb3 0.00246 -0.00035 0.02095
Ta1 -0.01171 0.00099 0.00272
Ta2 0.00239 -0.00032 -0.02515
Ta3 -0.00068 -0.00004 -0.00004

O29 moved by 0.00000 0.00000 -0.01500
O1 0.00000 0.00009 -0.00374
O2 0.00137 -0.00041 -0.00128
O3 0.00074 0.00014 -0.00055
O4 0.00995 -0.00868 -0.00450
O5 0.00061 -0.00134 0.00244
O6 0.00061 0.00118 0.00382
O7 -0.01063 0.00932 -0.00813
O8 0.00386 -0.00301 -0.00281
O9 0.00302 0.00252 -0.00169
O10 0.00014 0.00001 -0.00273
O11 -0.00038 0.00052 -0.00172
O12 -0.00033 -0.00053 -0.00167
O13 0.00015 0.00005 -0.00539
O14 -0.00279 0.00202 -0.00250
O15 -0.00111 -0.00059 -0.00103
O16 0.00093 0.00000 0.00694
O17 0.00107 -0.00153 0.00242
O18 0.00066 0.00121 0.00379
O19 -0.00038 0.00002 0.00191
O20 -0.00011 0.00002 -0.00290
O21 -0.00031 -0.00025 -0.00242
O22 0.00028 0.00001 -0.00560
O23 0.00059 -0.00032 -0.00166
O24 0.00056 0.00028 -0.00161
O25 0.00042 -0.00003 -0.00307
O26 0.00295 -0.00267 -0.00144
O27 0.00224 0.00201 -0.00141
O28 -0.01975 0.01916 -0.01650
O29 -0.00110 -0.00061 0.11443
O30 -0.00025 0.00056 0.00830
O31 0.02148 -0.02020 -0.01311
O32 -0.00040 -0.00054 -0.00195
O33 0.00044 0.00104 -0.00108
O34 -0.00010 0.00012 -0.00817
O35 0.00127 -0.00102 -0.00152
O36 0.00127 0.00106 -0.00147
K1 -0.00020 0.00000 0.00091
K2 -0.00253 -0.00278 -0.00606
K3 0.00291 0.00330 -0.00703
K4 -0.00003 0.00001 0.00139
K5 0.00010 0.00003 0.00087
K6 0.00118 0.00251 -0.00387
K7 -0.00161 -0.00283 -0.00474
K8 -0.00008 -0.00001 0.00141
K9 -0.00013 -0.00002 0.00112
K10 0.00029 0.00007 -0.00073
K11 -0.00082 -0.00003 -0.00124
K12 -0.00008 0.00001 0.00115
V1 -0.00069 -0.00008 -0.02429
V2 -0.00181 0.00024 -0.00872
V3 0.00006 0.00111 -0.05935
Nb1 -0.00010 -0.00063 -0.00140
Nb2 -0.00153 0.00005 0.00855
Nb3 0.00001 -0.00035 0.01221
Sb1 -0.00345 -0.00013 0.00330
Sb2 -0.00090 -0.00001 0.00526
Sb3 -0.00282 -0.00014 0.01287
Ta1 -0.00290 -0.00006 0.00347
Ta2 -0.00040 0.00014 0.01433
Ta3 -0.00142 -0.00001 0.00820

O29 moved by 0.00000 0.00000 0.01500
O1 0.00040 -0.00009 0.00247
O2 -0.00115 0.00052 0.00161
O3 -0.00047 -0.00030 0.00084
O4 -0.00974 0.00894 0.00538
O5 0.00020 -0.00080 -0.00218
O6 0.00023 0.00095 -0.00355
O7 0.01040 -0.00906 0.00472
O8 0.00022 -0.00096 0.00158
O9 0.00099 0.00150 0.00049
O10 0.00011 -0.00002 0.00338
O11 -0.00019 0.00038 0.00094
O12 -0.00019 -0.00043 0.00089
O13 0.00039 -0.00006 0.00642
O14 0.00348 -0.00259 0.00219
O15 0.00177 0.00112 0.00070
O16 -0.00015 0.00000 -0.00297
O17 0.00011 -0.00052 -0.00229
O18 0.00053 0.00097 -0.00365
O19 0.00079 -0.00002 -0.00646
O20 0.00076 -0.00069 0.00153
O21 0.00099 0.00084 0.00104
O22 0.00002 0.00000 0.00287
O23 0.00008 0.00012 0.00094
O24 0.00011 -0.00009 0.00089
O25 -0.00004 0.00002 0.00478
O26 0.00070 -0.00066 0.00168
O27 0.00137 0.00135 0.00168
O28 0.02025 -0.01957 0.02004
O29 0.00328 -0.00412 -0.11405
O30 0.00081 0.00185 -0.00785
O31 -0.02084 0.01980 0.01333
O32 0.00281 -0.00221 0.00113
O33 0.00199 0.00172 0.00028
O34 0.00041 -0.00012 0.00259
O35 0.00150 -0.00121 0.00115
O36 0.00145 0.00122 0.00110
K1 -0.00008 0.00000 -0.00106
K2 0.00262 0.00306 0.00664
K3 -0.00293 -0.00302 0.00595
K4 0.00005 -0.00001 -0.00073
K5 -0.00009 -0.00003 -0.00089
K6 -0.00155 -0.00269 0.00453
K7 0.00124 0.00264 0.00373
K8 -0.00005 0.00001 -0.00061
K9 -0.00004 0.00002 -0.00096
K10 -0.00062 -0.00007 0.00132
K11 0.00046 0.00004 0.00064
K12 -0.00019 0.00000 -0.00067
V1 -0.00093 0.00000 0.02296
V2 -0.00089 -0.00027 0.00813
V3 -0.00238 0.00139 0.05736
Nb1 -0.00332 0.00071 -0.00120
Nb2 -0.00111 0.00003 -0.00554
Nb3 -0.00510 0.00042 -0.00436
Sb1 -0.00049 0.00016 -0.00688
Sb2 -0.00136 0.00001 -0.00418
Sb3 -0.00121 0.00013 -0.00864
Ta1 -0.00199 -0.00001 0.00234
Ta2 -0.00246 -0.00022 -0.01634
Ta3 -0.00100 -0.00006 -0.00519

O31 moved by -0.01424 0.00472 0.00000
O1 0.00026 0.00000 -0.00008
O2 -0.00079 0.00061 0.00028
O3 -0.00070 -0.00058 0.00028
O4 -0.00161 0.00025 0.00141
O5 -0.00323 0.00055 -0.00065
O6 -0.00316 -0.00024 -0.00065
O7 -0.00311 0.00035 -0.00313
O8 -0.00761 0.01034 0.01568
O9 -0.00127 -0.00539 0.00830
O10 -0.00175 0.00044 0.00526
O11 0.00031 0.00000 0.00036
O12 0.00032 -0.00004 0.00036
O13 0.00068 -0.00003 0.00430
O14 0.00209 -0.00166 0.00025
O15 0.00208 0.00165 0.00031
O16 -0.00097 0.00014 -0.00472
O17 -0.00646 0.00988 -0.01211
O18 -0.00019 -0.00388 -0.00666
O19 -0.00266 0.00031 -0.00287
O20 -0.00661 0.00874 -0.01359
O21 -0.00030 -0.00402 -0.00690
O22 0.00154 -0.00017 0.00025
O23 0.00068 -0.00032 -0.00005
O24 0.00064 0.00028 -0.00004
O25 -0.00010 0.00000 0.00189
O26 0.00144 -0.00133 0.00102
O27 0.00139 0.00131 0.00103
O28 0.00344 -0.00028 0.01456
O29 -0.00822 0.00962 0.02683
O30 -0.00286 -0.00919 0.01402
O31 0.09700 -0.02768 -0.04366
O32 -0.00573 0.00269 -0.00018
O33 -0.00568 -0.00194 -0.00016
O34 -0.00135 0.00041 -0.00508
O35 0.00052 -0.00050 0.00031
O36 0.00057 0.00058 0.00032
K1 0.00001 0.00000 -0.00041
K2 -0.00181 -0.00019 -0.00020
K3 -0.00623 0.00128 0.00099
K4 -0.00151 -0.00022 -0.00013
K5 -0.00004 0.00000 -0.00031
K6 0.00160 0.00013 -0.00096
K7 0.00380 0.00058 0.00104
K8 0.00052 0.00014 0.00080
K9 -0.00017 0.00000 -0.00033
K10 -0.00005 0.00005 0.00122
K11 -0.00953 0.00055 0.00086
K12 0.00056 0.00016 -0.00094
V1 0.00800 -0.00087 0.00027
V2 0.00642 -0.00337 0.00583
V3 -0.03976 0.01194 0.01192
Nb1 -0.00275 0.00000 0.00205
Nb2 -0.00255 0.00008 -0.00193
Nb3 0.01262 -0.00369 0.00678
Sb1 -0.00031 0.00001 -0.00392
Sb2 -0.00085 -0.00001 -0.00311
Sb3 -0.02829 0.00661 -0.00794
Ta1 0.01537 -0.00407 -0.00097
Ta2 -0.00315 0.00006 -0.00892
Ta3 -0.00053 -0.00004 0.00184

O31 moved by 0.01424 -0.00472 0.00000
O1 0.00014 -0.00001 -0.00120
O2 0.00103 -0.00051 0.00003
O3 0.00099 0.00043 0.00001
O4 0.00206 -0.00026 -0.00065
O5 0.00405 -0.00269 0.00094
O6 0.00396 0.00238 0.00094
O7 0.00316 -0.00035 -0.00004
O8 0.01181 -0.01453 -0.01719
O9 0.00527 0.00949 -0.00951
O10 0.00200 -0.00046 -0.00464
O11 -0.00088 0.00091 -0.00116
O12 -0.00084 -0.00092 -0.00115
O13 -0.00013 0.00002 -0.00333
O14 -0.00144 0.00112 -0.00058
O15 -0.00143 -0.00112 -0.00065
O16 0.00175 -0.00013 0.00877
O17 0.00773 -0.01209 0.01238
O18 0.00137 0.00600 0.00676
O19 0.00305 -0.00031 -0.00169
O20 0.00706 -0.00916 0.01193
O21 0.00093 0.00452 0.00547
O22 -0.00123 0.00018 -0.00295
O23 0.00000 0.00013 -0.00068
O24 0.00004 -0.00009 -0.00069
O25 0.00047 -0.00001 -0.00020
O26 0.00221 -0.00200 -0.00075
O27 0.00221 0.00205 -0.00076
O28 -0.00336 0.00027 -0.01140
O29 0.00869 -0.01155 -0.02592
O30 0.00341 0.01118 -0.01357
O31 -0.09803 0.02766 0.04267
O32 0.00817 -0.00544 -0.00064
O33 0.00811 0.00470 -0.00065
O34 0.00165 -0.00040 -0.00054
O35 0.00224 -0.00173 -0.00069
O36 0.00215 0.00169 -0.00070
K1 -0.00029 0.00000 0.00027
K2 0.00166 0.00019 0.00050
K3 0.00598 -0.00123 -0.00181
K4 0.00151 0.00021 0.00080
K5 0.00005 0.00000 0.00030
K6 -0.00174 -0.00013 0.00138
K7 -0.00421 -0.00058 -0.00184
K8 -0.00065 -0.00013 0.00001
K9 0.00000 0.00000 0.00049
K10 -0.00028 -0.00005 -0.00065
K11 0.01033 -0.00051 -0.00150
K12 -0.00083 -0.00016 0.00144
V1 -0.00965 0.00086 -0.00170
V2 -0.00910 0.00339 -0.00651
V3 0.03981 -0.01192 -0.01343
Nb1 -0.00066 0.00008 -0.00468
Nb2 -0.00009 0.00000 0.00499
Nb3 -0.01768 0.00370 0.00099
Sb1 -0.00363 0.00001 0.00040
Sb2 -0.00141 0.00002 0.00423
Sb3 0.02432 -0.00662 0.01324
Ta1 -0.02024 0.00407 0.00687
Ta2 0.00029 -0.00014 0.00699
Ta3 -0.00189 -0.00003 0.00123

O31 moved by 0.00000 0.00000 -0.01500
O1 -0.00044 0.00000 -0.01571
O2 -0.00002 0.00060 -0.00358
O3 0.00000 -0.00063 -0.00359
O4 0.00654 0.00000 0.00006
O5 0.00216 -0.00087 0.00522
O6 0.00216 0.00087 0.00522
O7 0.00123 0.00000 0.04197
O8 0.03076 -0.02923 -0.01674
O9 0.03073 0.02927 -0.01674
O10 0.00377 0.00000 -0.01192
O11 -0.00009 0.00036 -0.00628
O12 -0.00007 -0.00038 -0.00628
O13 -0.00015 0.00000 -0.02781
O14 -0.00436 0.00369 -0.00624
O15 -0.00436 -0.00370 -0.00624
O16 -0.00031 0.00000 -0.00198
O17 -0.01857 0.01838 -0.00504
O18 -0.01857 -0.01837 -0.00504
O19 -0.00041 0.00000 0.03872
O20 -0.02866 0.02567 -0.01446
O21 -0.02864 -0.02570 -0.01446
O22 0.00005 0.00001 -0.02654
O23 0.00062 -0.00047 -0.00584
O24 0.00062 0.00047 -0.00584
O25 0.00081 -0.00001 -0.01497
O26 0.00532 -0.00477 -0.00621
O27 0.00529 0.00479 -0.00621
O28 -0.01471 0.00000 -0.06138
O29 0.03066 -0.03516 -0.01311
O30 0.03065 0.03517 -0.01311
O31 -0.04309 0.00000 0.37762
O32 0.00272 -0.00222 0.00327
O33 0.00272 0.00222 0.00326
O34 -0.00297 0.00000 -0.01987
O35 0.00100 -0.00075 -0.00573
O36 0.00098 0.00077 -0.00573
K1 -0.00026 0.00000 0.00378
K2 0.00268 0.00000 0.00360
K3 0.00358 0.00000 -0.01876
K4 0.00033 0.00000 0.00609
K5 0.00035 0.00000 0.00372
K6 -0.00518 0.00000 0.00352
K7 -0.00019 0.00000 -0.01273
K8 0.00087 0.00000 0.00434
K9 -0.00036 0.00000 0.00419
K10 0.00223 0.00000 0.00039
K11 -0.00325 0.00000 -0.01057
K12 -0.00136 0.00000 0.00450
V1 -0.02191 0.00000 -0.02959
V2 0.01381 0.00000 -0.02548
V3 0.03615 0.00000 -0.07886
Nb1 0.00438 0.00004 0.01413
Nb2 -0.00192 0.00004 0.03495
Nb3 0.03000 0.00004 -0.02029
Sb1 -0.00624 0.00001 0.01255
Sb2 -0.00084 0.00000 0.02173
Sb3 -0.00503 0.00001 -0.10723
Ta1 -0.03939 -0.00004 -0.02106
Ta2 -0.00068 -0.00004 0.05067
Ta3 -0.00116 -0.00004 0.02771

O31 moved by 0.00000 0.00000 0.01500
O1 0.00085 0.00000 0.01452
O2 0.00024 -0.00049 0.00391
O3 0.00026 0.00047 0.00390
O4 -0.00619 0.00000 0.00067
O5 -0.00147 -0.00119 -0.00504
O6 -0.00148 0.00119 -0.00503
O7 -0.00127 0.00000 -0.04557
O8 -0.02629 0.02484 0.01538
O9 -0.02632 -0.02481 0.01538
O10 -0.00354 0.00000 0.01264
O11 -0.00047 0.00054 0.00553
O12 -0.00044 -0.00056 0.00553
O13 0.00070 0.00000 0.02910
O14 0.00512 -0.00432 0.00596
O15 0.00512 0.00431 0.00596
O16 0.00106 0.00000 0.00582
O17 0.01996 -0.02065 0.00508
O18 0.01997 0.02066 0.00508
O19 0.00078 0.00000 -0.04335
O20 0.02901 -0.02604 0.01302
O21 0.02903 0.02601 0.01302
O22 0.00026 0.00001 0.02406
O23 0.00004 0.00029 0.00515
O24 0.00004 -0.00029 0.00515
O25 -0.00046 -0.00001 0.01679
O26 -0.00173 0.00150 0.00654
O27 -0.00176 -0.00149 0.00654
O28 0.01513 0.00000 0.06595
O29 -0.03106 0.03417 0.01333
O30 -0.03107 -0.03416 0.01333
O31 0.04797 0.00000 -0.37295
O32 -0.00031 -0.00053 -0.00404
O33 -0.00031 0.00053 -0.00404
O34 0.00330 0.00000 0.01441
O35 0.00176 -0.00149 0.00540
O36 0.00174 0.00151 0.00540
K1 -0.00001 0.00000 -0.00395
K2 -0.00289 0.00000 -0.00333
K3 -0.00394 0.00000 0.01806
K4 -0.00032 0.00000 -0.00546
K5 -0.00035 0.00000 -0.00376
K6 0.00513 0.00000 -0.00314
K7 -0.00004 0.00000 0.01201
K8 -0.00100 0.00000 -0.00357
K9 0.00018 0.00000 -0.00407
K10 -0.00259 0.00000 0.00022
K11 0.00294 0.00000 0.00998
K12 0.00109 0.00000 -0.00404
V1 0.02084 0.00000 0.02858
V2 -0.01627 0.00000 0.02515
V3 -0.03957 0.00000 0.09128
Nb1 -0.00789 0.00004 -0.01671
Nb2 -0.00073 0.00004 -0.03215
Nb3 -0.03518 0.00004 0.02818
Sb1 0.00240 0.00000 -0.01618
Sb2 -0.00143 0.00000 -0.02077
Sb3 0.00030 0.00001 0.09250
Ta1 0.03457 -0.00003 0.02681
Ta2 -0.00223 -0.00004 -0.05328
Ta3 -0.00124 -0.00004 -0.02488

O32 moved by 0.00000 -0.01500 0.00000
O1 -0.00024 0.00007 -0.00087
O2 -0.00093 0.00090 0.00010
O3 -0.00088 -0.00091 0.00006
O4 0.00079 0.00006 0.00404
O5 -0.00423 0.00438 0.00107
O6 -0.00294 -0.00285 0.00054
O7 0.00769 -0.00734 0.03328
O8 0.03612 -0.03836 -0.00097
O9 0.01830 0.01233 -0.00096
O10 0.00942 -0.00875 0.03076
O11 0.00282 -0.00274 0.00168
O12 0.00203 0.00182 0.00098
O13 0.00121 -0.00021 0.00080
O14 0.00074 -0.00064 -0.00037
O15 0.00072 0.00063 -0.00035
O16 -0.00129 -0.00003 -0.00312
O17 0.00334 -0.00444 -0.00247
O18 0.00250 0.00352 -0.00104
O19 0.01013 -0.00870 -0.03904
O20 0.03200 -0.03290 -0.00040
O21 0.01462 0.01111 -0.00059
O22 0.00457 -0.00143 -0.00094
O23 0.00372 -0.00368 -0.00196
O24 0.00258 0.00227 -0.00112
O25 -0.00002 -0.00003 -0.00175
O26 0.00256 -0.00227 0.00021
O27 0.00255 0.00229 0.00024
O28 0.00071 -0.00008 0.00150
O29 0.00214 -0.00326 0.00105
O30 0.00158 0.00230 0.00056
O31 0.00399 -0.00119 -0.00064
O32 -0.09996 0.18852 0.00155
O33 -0.03627 -0.10904 -0.00106
O34 0.00912 -0.00717 -0.03677
O35 -0.00327 0.00347 0.00008
O36 -0.00253 -0.00254 0.00030
K1 -0.00001 0.00000 -0.00006
K2 -0.00079 -0.00004 0.00047
K3 -0.00385 -0.00033 -0.00061
K4 -0.00386 -0.00033 0.00020
K5 0.00023 0.00003 -0.00017
K6 -0.00004 -0.00002 0.00000
K7 0.00185 -0.00258 -0.00192
K8 0.00265 -0.00172 0.00121
K9 -0.00041 -0.00004 -0.00001
K10 0.00051 0.00006 0.00038
K11 0.00180 -0.00286 0.00176
K12 0.00176 -0.00304 -0.00189
V1 0.00373 -0.00060 -0.01953
V2 -0.00076 -0.00079 0.01965
V3 -0.00343 0.00048 -0.00077
Nb1 -0.00082 -0.00001 0.00124
Nb2 -0.00815 0.00132 0.00072
Nb3 0.01965 -0.00446 0.00240
Sb1 -0.00146 0.00004 -0.00280
Sb2 0.00141 -0.00077 -0.01463
Sb3 -0.03628 0.00616 0.00250
Ta1 0.00463 0.01468 0.00729
Ta2 -0.00290 -0.00005 -0.00083
Ta3 0.00108 -0.00024 0.02098

O32 moved by 0.00000 0.01500 0.00000
O1 0.00065 -0.00007 -0.00039
O2 0.00118 -0.00080 0.00021
O3 0.00118 0.00076 0.00024
O4 -0.00035 -0.00006 -0.00332
O5 0.00502 -0.00650 -0.00080
O6 0.00373 0.00499 -0.00028
O7 -0.00773 0.00751 -0.03628
O8 -0.03247 0.03493 -0.00025
O9 -0.01406 -0.00852 -0.00026
O10 -0.00917 0.00861 -0.03052
O11 -0.00339 0.00367 -0.00247
O12 -0.00255 -0.00280 -0.00178
O13 -0.00068 0.00021 0.00023
O14 -0.00007 0.00009 0.00005
O15 -0.00006 -0.00009 0.00003
O16 0.00210 0.00004 0.00720
O17 -0.00202 0.00227 0.00260
O18 -0.00117 -0.00132 0.00117
O19 -0.00971 0.00857 0.03483
O20 -0.03102 0.03179 -0.00098
O21 -0.01430 -0.01039 -0.00079
O22 -0.00427 0.00144 -0.00190
O23 -0.00308 0.00350 0.00125
O24 -0.00193 -0.00208 0.00040
O25 0.00039 0.00002 0.00346
O26 0.00107 -0.00105 0.00007
O27 0.00103 0.00105 0.00003
O28 -0.00063 0.00009 0.00189
O29 -0.00171 0.00120 -0.00062
O30 -0.00117 -0.00023 -0.00012
O31 -0.00378 0.00118 0.00105
O32 0.10206 -0.19088 -0.00239
O33 0.03867 0.11181 0.00027
O34 -0.00886 0.00735 0.03098
O35 0.00604 -0.00571 -0.00043
O36 0.00526 0.00483 -0.00066
K1 -0.00026 0.00000 -0.00009
K2 0.00065 0.00005 -0.00018
K3 0.00360 0.00033 -0.00019
K4 0.00388 0.00033 0.00048
K5 -0.00023 -0.00003 0.00015
K6 -0.00009 0.00002 0.00044
K7 -0.00182 0.00276 0.00138
K8 -0.00265 0.00189 -0.00062
K9 0.00024 0.00004 0.00017
K10 -0.00086 -0.00006 0.00020
K11 -0.00234 0.00271 -0.00215
K12 -0.00219 0.00289 0.00216
V1 -0.00529 0.00059 0.01817
V2 -0.00202 0.00078 -0.02031
V3 0.00320 -0.00050 -0.00127
Nb1 -0.00261 0.00008 -0.00390
Nb2 0.00553 -0.00125 0.00233
Nb3 -0.01933 -0.00017 0.00535
Sb1 -0.00246 -0.00003 -0.00072
Sb2 -0.00372 0.00079 0.01576
Sb3 0.03230 -0.00612 0.00180
Ta1 -0.01431 -0.01061 -0.00145
Ta2 0.00006 -0.00002 -0.00123
Ta3 -0.00347 0.00015 -0.01800

O32 moved by -0.01424 0.00472 0.00000
O1 0.00091 -0.00010 -0.00043
O2 0.00168 -0.00118 0.00025
O3 0.00168 0.00114 0.00029
O4 -0.00057 -0.00007 -0.00478
O5 0.00784 -0.00789 -0.00114
O6 0.00631 0.00602 -0.00056
O7 -0.00600 0.01243 -0.04841
O8 -0.05019 0.04317 -0.00009
O9 -0.05257 -0.01064 0.00002
O10 -0.00726 0.01395 -0.04105
O11 -0.00551 0.00453 -0.00399
O12 -0.00418 -0.00354 -0.00277
O13 -0.00123 0.00027 -0.00001
O14 -0.00032 0.00030 0.00012
O15 -0.00031 -0.00030 0.00011
O16 0.00286 0.00006 0.00944
O17 -0.00341 0.00255 0.00411
O18 -0.00237 -0.00190 0.00206
O19 -0.00793 0.01410 0.04758
O20 -0.04652 0.03807 -0.00101
O21 -0.05090 -0.01259 -0.00102
O22 -0.00881 0.00063 -0.00224
O23 -0.00521 0.00438 0.00254
O24 -0.00358 -0.00279 0.00115
O25 0.00057 0.00004 0.00466
O26 0.00075 -0.00081 0.00001
O27 0.00072 0.00081 -0.00004
O28 -0.00108 0.00011 0.00161
O29 -0.00358 0.00202 -0.00157
O30 -0.00252 -0.00076 -0.00062
O31 -0.00804 0.00045 0.00202
O32 0.22970 -0.15683 -0.00003
O33 0.05178 0.07174 0.00021
O34 -0.00727 0.01260 0.04274
O35 0.00892 -0.00684 -0.00055
O36 0.00819 0.00586 -0.00087
K1 -0.00035 -0.00001 -0.00025
K2 0.00106 0.00006 -0.00033
K3 0.00647 -0.00039 -0.00007
K4 0.00674 -0.00036 0.00055
K5 -0.00037 -0.00004 0.00037
K6 -0.00016 0.00003 0.00082
K7 -0.00670 0.00048 -0.00037
K8 -0.00615 0.00101 -0.00096
K9 0.00046 0.00006 0.00021
K10 -0.00120 -0.00008 -0.00006
K11 -0.00578 0.00203 -0.00302
K12 -0.00562 0.00205 0.00280
V1 -0.00794 0.00091 0.02545
V2 -0.00299 0.00131 -0.02831
V3 0.00667 -0.00098 -0.00147
Nb1 -0.00299 0.00008 -0.00507
Nb2 0.01125 -0.00187 0.00278
Nb3 -0.04573 -0.01602 0.00602
Sb1 -0.00275 -0.00004 -0.00034
Sb2 -0.00575 0.00118 0.02215
Sb3 0.06359 0.00601 0.00147
Ta1 -0.03944 -0.02467 -0.00304
Ta2 0.00081 -0.00002 -0.00099
Ta3 -0.00565 0.00027 -0.02606

O32 moved by 0.01424 -0.00472 0.00000
O1 -0.00049 0.00009 -0.00082
O2 -0.00143 0.00127 0.00007
O3 -0.00139 -0.00128 0.00000
O4 0.00100 0.00007 0.00548
O5 -0.00708 0.00580 0.00140
O6 -0.00553 -0.00389 0.00080
O7 0.00578 -0.01238 0.04561
O8 0.05347 -0.04642 -0.00113
O9 0.05572 0.01421 -0.00123
O10 0.00770 -0.01394 0.04103
O11 0.00496 -0.00360 0.00320
O12 0.00368 0.00257 0.00197
O13 0.00177 -0.00028 0.00101
O14 0.00099 -0.00086 -0.00044
O15 0.00098 0.00084 -0.00042
O16 -0.00205 -0.00004 -0.00536
O17 0.00472 -0.00471 -0.00397
O18 0.00370 0.00409 -0.00193
O19 0.00854 -0.01409 -0.05152
O20 0.04776 -0.03930 -0.00036
O21 0.05222 0.01359 -0.00036
O22 0.00910 -0.00062 -0.00081
O23 0.00582 -0.00455 -0.00325
O24 0.00420 0.00296 -0.00186
O25 -0.00020 -0.00005 -0.00294
O26 0.00288 -0.00250 0.00027
O27 0.00286 0.00253 0.00031
O28 0.00117 -0.00010 0.00182
O29 0.00397 -0.00406 0.00200
O30 0.00289 0.00281 0.00106
O31 0.00825 -0.00046 -0.00139
O32 -0.22752 0.15450 -0.00078
O33 -0.04937 -0.06885 -0.00101
O34 0.00734 -0.01254 -0.04873
O35 -0.00615 0.00460 0.00022
O36 -0.00545 -0.00358 0.00053
K1 0.00008 0.00001 0.00009
K2 -0.00120 -0.00005 0.00061
K3 -0.00671 0.00039 -0.00076
K4 -0.00671 0.00035 0.00018
K5 0.00037 0.00004 -0.00039
K6 0.00004 -0.00003 -0.00038
K7 0.00675 -0.00034 -0.00022
K8 0.00621 -0.00087 0.00156
K9 -0.00063 -0.00006 -0.00006
K10 0.00085 0.00008 0.00065
K11 0.00518 -0.00214 0.00261
K12 0.00514 -0.00216 -0.00250
V1 0.00646 -0.00094 -0.02678
V2 0.00023 -0.00133 0.02763
V3 -0.00685 0.00096 -0.00067
Nb1 -0.00046 -0.00001 0.00240
Nb2 -0.01385 0.00194 0.00038
Nb3 0.04915 0.00714 0.00175
Sb1 -0.00116 0.00005 -0.00318
Sb2 0.00340 -0.00115 -0.02101
Sb3 -0.06752 -0.00596 0.00282
Ta1 0.02672 0.03268 0.00886
Ta2 -0.00365 -0.00005 -0.00108
Ta3 0.00332 -0.00036 0.02901

O32 moved by 0.00000 0.00000 -0.01500
O1 0.00000 0.00001 -0.00713
O2 0.00003 0.00012 -0.00191
O3 0.00001 -0.00018 -0.00188
O4 -0.00058 -0.00005 -0.00553
O5 0.00047 -0.00130 -0.00117
O6 0.00034 0.00102 -0.00115
O7 -0.01141 0.01157 -0.01193
O8 0.00181 -0.00177 0.00154
O9 0.00162 0.00179 0.00617
O10 -0.01341 0.01296 -0.00960
O11 -0.00220 0.00142 -0.00314
O12 -0.00134 -0.00100 -0.00203
O13 0.00037 -0.00006 -0.00643
O14 0.00067 -0.00055 -0.00201
O15 0.00063 0.00051 -0.00196
O16 0.00004 -0.00015 -0.00602
O17 0.00233 -0.00195 -0.00236
O18 0.00171 0.00167 -0.00089
O19 0.01425 -0.01296 -0.01450
O20 0.00009 -0.00014 0.00155
O21 0.00033 0.00039 0.00581
O22 0.00015 -0.00002 0.00141
O23 0.00297 -0.00181 -0.00292
O24 0.00177 0.00093 -0.00165
O25 0.00041 -0.00007 -0.00538
O26 0.00176 -0.00161 -0.00191
O27 0.00171 0.00160 -0.00188
O28 0.00010 -0.00002 -0.00370
O29 -0.00173 0.00038 -0.00132
O30 -0.00089 0.00031 -0.00046
O31 0.00036 0.00001 0.00372
O32 0.00227 0.00050 0.10222
O33 0.00164 0.00205 0.01091
O34 0.01365 -0.01280 -0.01469
O35 0.00099 -0.00074 -0.00307
O36 0.00147 0.00121 -0.00255
K1 -0.00012 0.00001 0.00147
K2 -0.00014 -0.00002 0.00120
K3 -0.00013 -0.00006 -0.00167
K4 0.00011 -0.00002 -0.00084
K5 0.00014 0.00000 0.00153
K6 0.00015 0.00002 0.00149
K7 -0.00084 -0.00151 -0.00529
K8 -0.00039 0.00045 -0.00294
K9 -0.00024 -0.00001 0.00141
K10 -0.00037 0.00000 0.00165
K11 -0.00031 0.00043 -0.00373
K12 -0.00003 -0.00051 -0.00309
V1 -0.00039 0.00056 0.01022
V2 -0.00302 -0.00043 0.01210
V3 0.00090 -0.00048 0.00115
Nb1 -0.00206 0.00005 0.00895
Nb2 -0.00190 0.00033 0.00558
Nb3 -0.00420 0.00095 -0.03808
Sb1 -0.00165 -0.00006 0.00649
Sb2 0.00053 0.00021 0.01213
Sb3 -0.00166 -0.00002 -0.00834
Ta1 -0.00134 -0.00126 -0.03941
Ta2 -0.00180 0.00000 0.00825
Ta3 -0.00369 0.00007 0.01562

O32 moved by 0.00000 0.00000 0.01500
O1 0.00040 -0.00002 0.00587
O2 0.00022 -0.00003 0.00223
O3 0.00028 0.00003 0.00218
O4 0.00102 0.00005 0.00627
O5 0.00033 -0.00082 0.00142
O6 0.00046 0.00113 0.00141
O7 0.01167 -0.01182 0.00880
O8 0.00258 -0.00254 -0.00276
O9 0.00254 0.00225 -0.00739
O10 0.01335 -0.01267 0.01006
O11 0.00160 -0.00048 0.00234
O12 0.00080 0.00003 0.00125
O13 0.00017 0.00005 0.00748
O14 0.00000 0.00000 0.00169
O15 0.00002 0.00002 0.00164
O16 0.00076 0.00016 0.01010
O17 -0.00104 -0.00023 0.00252
O18 -0.00040 0.00053 0.00102
O19 -0.01414 0.01327 0.01009
O20 0.00026 -0.00022 -0.00293
O21 0.00019 0.00017 -0.00719
O22 0.00016 0.00003 -0.00398
O23 -0.00226 0.00159 0.00219
O24 -0.00109 -0.00072 0.00094
O25 -0.00004 0.00006 0.00709
O26 0.00187 -0.00171 0.00218
O27 0.00188 0.00174 0.00215
O28 -0.00002 0.00002 0.00707
O29 0.00222 -0.00248 0.00176
O30 0.00133 0.00177 0.00090
O31 -0.00014 -0.00002 -0.00358
O32 0.00019 -0.00346 -0.10301
O33 0.00080 0.00072 -0.01170
O34 -0.01305 0.01251 0.00901
O35 0.00177 -0.00150 0.00271
O36 0.00126 0.00107 0.00218
K1 -0.00016 0.00000 -0.00162
K2 -0.00001 0.00002 -0.00091
K3 -0.00013 0.00006 0.00094
K4 -0.00010 0.00001 0.00146
K5 -0.00013 0.00000 -0.00155
K6 -0.00029 -0.00002 -0.00106
K7 0.00094 0.00176 0.00482
K8 0.00042 -0.00028 0.00349
K9 0.00006 0.00001 -0.00126
K10 0.00003 -0.00001 -0.00108
K11 -0.00023 -0.00059 0.00338
K12 -0.00042 0.00034 0.00333
V1 -0.00119 -0.00059 -0.01163
V2 0.00027 0.00042 -0.01276
V3 -0.00117 0.00048 -0.00307
Nb1 -0.00137 0.00002 -0.01161
Nb2 -0.00074 -0.00025 -0.00268
Nb3 -0.00167 -0.00006 0.04579
Sb1 -0.00228 0.00007 -0.01002
Sb2 -0.00278 -0.00019 -0.01100
Sb3 -0.00236 0.00005 0.01266
Ta1 -0.00287 0.00044 0.04523
Ta2 -0.00104 -0.00008 -0.01031
Ta3 0.00123 -0.00014 -0.01256

O34 moved by -0.01424 0.00472 0.00000
O1 -0.00190 0.00052 -0.00377
O2 0.00014 0.00017 -0.00028
O3 0.00029 -0.00009 -0.00014
O4 0.00057 -0.00002 0.00078
O5 0.00079 -0.00142 0.00024
O6 0.00077 0.00135 0.00022
O7 -0.00072 0.00045 -0.00122
O8 -0.00231 -0.00028 -0.00061
O9 -0.00294 0.00043 -0.00063
O10 -0.00296 0.00050 -0.00026
O11 -0.00496 0.00235 -0.00033
O12 -0.00559 -0.00227 -0.00037
O13 -0.00153 0.00050 0.00539
O14 -0.00097 0.00071 -0.00001
O15 -0.00083 -0.00058 -0.00004
O16 0.00038 0.00004 0.00226
O17 -0.00016 -0.00043 0.00029
O18 -0.00007 0.00051 0.00024
O19 -0.00144 0.00046 0.00222
O20 -0.00593 0.00871 -0.01633
O21 -0.00016 -0.00478 -0.00890
O22 -0.00292 0.00054 -0.00237
O23 -0.00854 0.01197 0.01683
O24 -0.00090 -0.00656 0.00863
O25 -0.00024 0.00040 0.00019
O26 0.00219 -0.00183 0.00067
O27 0.00226 0.00191 0.00049
O28 -0.00031 0.00003 0.00177
O29 0.00045 -0.00121 -0.00006
O30 0.00049 0.00128 0.00002
O31 -0.00139 0.00039 -0.00279
O32 -0.00669 0.00952 0.01643
O33 0.00022 -0.00485 0.00831
O34 0.09331 -0.03005 -0.00152
O35 -0.00598 0.00907 -0.01711
O36 0.00036 -0.00471 -0.00890
K1 -0.00169 -0.00026 0.00005
K2 0.00008 0.00001 0.00011
K3 0.00066 0.00016 0.00045
K4 -0.00079 0.00069 0.00036
K5 0.00091 0.00016 0.00077
K6 -0.00030 -0.00001 0.00027
K7 -0.00154 -0.00026 -0.00043
K8 -0.00551 0.00110 0.00014
K9 0.00045 0.00014 -0.00071
K10 -0.00010 0.00000 0.00024
K11 0.00037 0.00014 -0.00101
K12 -0.00032 0.00070 0.00023
V1 -0.00244 0.00029 -0.00066
V2 -0.00081 0.00001 -0.00301
V3 0.00005 -0.00005 0.00079
Nb1 -0.00012 -0.00016 0.00062
Nb2 0.01334 -0.00382 -0.00109
Nb3 -0.03643 0.00861 0.00260
Sb1 -0.00389 0.00032 -0.00162
Sb2 0.01119 -0.00274 0.00208
Sb3 0.00893 -0.00255 0.00412
Ta1 0.01115 -0.00353 0.00022
Ta2 -0.00036 -0.00017 -0.00432
Ta3 -0.03561 0.00851 0.00045

O34 moved by 0.01424 -0.00472 0.00000
O1 0.00231 -0.00051 0.00243
O2 0.00015 -0.00011 0.00060
O3 0.00003 -0.00002 0.00044
O4 -0.00014 0.00001 -0.00008
O5 0.00004 -0.00074 0.00002
O6 0.00005 0.00082 0.00005
O7 0.00074 -0.00045 -0.00243
O8 0.00637 -0.00368 -0.00057
O9 0.00697 0.00361 -0.00055
O10 0.00326 -0.00051 0.00092
O11 0.00441 -0.00145 -0.00050
O12 0.00507 0.00130 -0.00046
O13 0.00208 -0.00053 -0.00446
O14 0.00164 -0.00127 -0.00033
O15 0.00149 0.00113 -0.00029
O16 0.00043 -0.00003 0.00179
O17 0.00149 -0.00177 -0.00014
O18 0.00140 0.00171 -0.00009
O19 0.00186 -0.00044 -0.00675
O20 0.00659 -0.00948 0.01526
O21 0.00070 0.00533 0.00755
O22 0.00318 -0.00054 -0.00037
O23 0.00928 -0.01234 -0.01791
O24 0.00142 0.00670 -0.00938
O25 0.00061 -0.00042 0.00200
O26 0.00140 -0.00145 -0.00039
O27 0.00129 0.00140 -0.00021
O28 0.00040 -0.00002 0.00162
O29 -0.00001 -0.00085 0.00050
O30 -0.00008 0.00078 0.00043
O31 0.00161 -0.00041 0.00317
O32 0.00908 -0.01213 -0.01687
O33 0.00235 0.00766 -0.00907
O34 -0.09309 0.03004 -0.00421
O35 0.00868 -0.01114 0.01640
O36 0.00249 0.00702 0.00851
K1 0.00142 0.00026 -0.00018
K2 -0.00022 -0.00001 0.00018
K3 -0.00091 -0.00016 -0.00124
K4 0.00142 -0.00069 0.00031
K5 -0.00092 -0.00016 -0.00077
K6 0.00016 0.00001 0.00016
K7 0.00142 0.00026 -0.00037
K8 0.00538 -0.00110 0.00065
K9 -0.00061 -0.00014 0.00088
K10 -0.00025 0.00000 0.00034
K11 -0.00076 -0.00013 0.00040
K12 -0.00051 -0.00070 0.00025
V1 0.00083 -0.00029 -0.00057
V2 -0.00199 -0.00001 0.00236
V3 -0.00028 0.00004 -0.00284
Nb1 -0.00337 0.00023 -0.00322
Nb2 -0.01597 0.00402 0.00424
Nb3 0.03133 -0.00853 0.00395
Sb1 -0.00003 -0.00031 -0.00202
Sb2 -0.01349 0.00269 -0.00093
Sb3 -0.01290 0.00262 0.00012
Ta1 -0.01612 0.00336 0.00549
Ta2 -0.00243 0.00010 0.00233
Ta3 0.03323 -0.00857 0.00386

O34 moved by 0.00000 0.00000 -0.01500
O1 -0.00476 0.00000 -0.02200
O2 -0.00385 0.00348 -0.00987
O3 -0.00383 -0.00351 -0.00988
O4 -0.00364 0.00000 -0.02812
O5 0.00399 -0.00487 -0.00582
O6 0.00398 0.00488 -0.00582
O7 0.00167 0.00000 -0.08161
O8 0.00529 -0.00546 0.00528
O9 0.00527 0.00549 0.00528
O10 -0.00001 0.00000 0.04341
O11 0.00269 -0.00295 0.00490
O12 0.00271 0.00293 0.00490
O13 0.00505 0.00000 -0.01674
O14 0.00016 -0.00010 -0.00708
O15 0.00016 0.00009 -0.00708
O16 -0.00054 0.00000 -0.02691
O17 0.00030 -0.00038 -0.00486
O18 0.00030 0.00039 -0.00485
O19 0.00717 0.00000 -0.01576
O20 -0.03152 0.02858 -0.01089
O21 -0.03149 -0.02861 -0.01090
O22 -0.00002 0.00001 0.04291
O23 0.04010 -0.03656 -0.01337
O24 0.04010 0.03656 -0.01337
O25 0.00121 -0.00001 -0.08022
O26 0.00587 -0.00513 -0.01012
O27 0.00585 0.00514 -0.01012
O28 -0.00135 0.00000 -0.02592
O29 -0.00250 0.00137 -0.00516
O30 -0.00251 -0.00137 -0.00516
O31 -0.00228 -0.00001 -0.01705
O32 0.03794 -0.03502 -0.01236
O33 0.03793 0.03502 -0.01236
O34 0.00171 0.00000 0.35738
O35 -0.03266 0.03034 -0.01153
O36 -0.03268 -0.03031 -0.01153
K1 -0.00030 0.00000 0.00540
K2 0.00044 0.00000 0.00499
K3 0.00285 0.00000 0.00279
K4 -0.00023 0.00000 -0.01394
K5 0.00328 0.00000 0.00378
K6 -0.00002 0.00000 0.00606
K7 0.00024 0.00000 0.00402
K8 0.00014 0.00000 -0.02108
K9 -0.00302 0.00000 0.00352
K10 -0.00096 0.00000 0.00552
K11 -0.00308 0.00000 0.00232
K12 0.00015 0.00000 -0.01430
V1 -0.00183 0.00000 0.04646
V2 -0.00444 0.00000 0.02772
V3 0.00331 0.00000 0.02692
Nb1 0.00282 0.00004 0.03547
Nb2 -0.04526 0.00004 -0.02317
Nb3 -0.00421 0.00004 -0.02422
Sb1 -0.00230 0.00001 0.04821
Sb2 0.02908 0.00000 -0.02149
Sb3 0.02723 0.00001 -0.02229
Ta1 -0.04492 -0.00003 -0.02293
Ta2 -0.00613 -0.00004 0.03433
Ta3 -0.00866 -0.00004 -0.06168

O34 moved by 0.00000 0.00000 0.01500
O1 0.00515 0.00000 0.02087
O2 0.00400 -0.00330 0.01016
O3 0.00402 0.00327 0.01015
O4 0.00411 0.00000 0.02893
O5 -0.00325 0.00283 0.00610
O6 -0.00326 -0.00282 0.00610
O7 -0.00160 0.00000 0.07969
O8 -0.00124 0.00151 -0.00662
O9 -0.00126 -0.00148 -0.00661
O10 0.00028 0.00000 -0.04285
O11 -0.00326 0.00385 -0.00558
O12 -0.00323 -0.00387 -0.00559
O13 -0.00450 0.00000 0.01794
O14 0.00050 -0.00045 0.00678
O15 0.00049 0.00044 0.00678
O16 0.00131 0.00000 0.03095
O17 0.00101 -0.00180 0.00498
O18 0.00101 0.00181 0.00498
O19 -0.00677 0.00000 0.01099
O20 0.03254 -0.02963 0.00927
O21 0.03256 0.02960 0.00927
O22 0.00030 0.00001 -0.04559
O23 -0.03901 0.03594 0.01289
O24 -0.03901 -0.03594 0.01289
O25 -0.00083 -0.00001 0.08056
O26 -0.00214 0.00172 0.01037
O27 -0.00217 -0.00171 0.01038
O28 0.00144 0.00000 0.02931
O29 0.00297 -0.00345 0.00560
O30 0.00296 0.00345 0.00560
O31 0.00251 -0.00001 0.01723
O32 -0.03597 0.03274 0.01133
O33 -0.03597 -0.03274 0.01133
O34 -0.00112 0.00000 -0.36030
O35 0.03500 -0.03214 0.01142
O36 0.03498 0.03216 0.01142
K1 0.00002 0.00000 -0.00560
K2 -0.00059 0.00000 -0.00470
K3 -0.00313 0.00000 -0.00353
K4 0.00047 0.00000 0.01460
K5 -0.00324 0.00000 -0.00384
K6 -0.00012 0.00000 -0.00563
K7 -0.00037 0.00000 -0.00475
K8 -0.00028 0.00000 0.02188
K9 0.00282 0.00000 -0.00341
K10 0.00063 0.00000 -0.00495
K11 0.00273 0.00000 -0.00287
K12 -0.00066 0.00000 0.01478
V1 0.00029 0.00000 -0.04801
V2 0.00175 0.00000 -0.02822
V3 -0.00358 0.00000 -0.02884
Nb1 -0.00616 0.00004 -0.03821
Nb2 0.04254 0.00004 0.02578
Nb3 -0.00102 0.00004 0.04660
Sb1 -0.00163 0.00001 -0.05163
Sb2 -0.03130 0.00000 0.02224
Sb3 -0.03128 0.00001 0.02697
Ta1 0.04016 -0.00003 0.02922
Ta2 0.00322 -0.00004 -0.03650
Ta3 0.00615 -0.00004 0.04749

O35 moved by 0.00000 -0.01500 0.00000
O1 0.01050 -0.00870 0.02480
O2 -0.00343 0.00369 -0.00031
O3 -0.00320 -0.00339 -0.00012
O4 -0.00003 0.00002 0.00045
O5 -0.00013 -0.00058 0.00029
O6 -0.00014 0.00057 0.00027
O7 -0.00023 -0.00003 0.00153
O8 0.00439 -0.00439 -0.00154
O9 0.00391 0.00385 -0.00110
O10 0.01015 -0.00860 -0.02474
O11 0.00774 -0.00790 -0.00042
O12 0.01561 0.01168 -0.00033
O13 0.00205 -0.00022 -0.00295
O14 0.00355 -0.00347 0.00068
O15 0.00281 0.00261 0.00029
O16 0.00024 -0.00013 0.00536
O17 0.00110 -0.00159 0.00013
O18 0.00110 0.00161 0.00011
O19 -0.00025 -0.00007 -0.00530
O20 0.00196 -0.00252 0.00090
O21 0.00129 0.00146 0.00019
O22 0.00188 -0.00019 0.00117
O23 0.03548 -0.03736 -0.00005
O24 0.01008 0.01064 -0.00017
O25 0.00809 -0.00630 -0.02599
O26 0.00362 -0.00409 -0.00167
O27 0.00325 0.00351 -0.00108
O28 0.00072 -0.00008 0.00115
O29 0.00038 -0.00112 0.00032
O30 0.00035 0.00110 0.00031
O31 0.00072 -0.00010 0.00052
O32 -0.00329 0.00322 -0.00002
O33 -0.00254 -0.00230 -0.00047
O34 0.00858 -0.00667 0.02863
O35 -0.13807 0.22506 0.00055
O36 -0.02290 -0.09214 0.00022
K1 0.00175 -0.00165 0.00105
K2 -0.00043 -0.00002 0.00029
K3 -0.00056 -0.00004 -0.00058
K4 -0.00260 -0.00011 -0.00039
K5 0.00052 -0.00295 -0.00108
K6 0.00018 0.00001 0.00025
K7 0.00014 0.00000 -0.00055
K8 0.00187 -0.00153 -0.00046
K9 -0.00274 -0.00008 0.00087
K10 -0.00005 0.00000 0.00026
K11 0.00003 0.00003 -0.00036
K12 0.00014 -0.00308 0.00157
V1 -0.00030 0.00002 -0.00196
V2 -0.00120 -0.00010 -0.00065
V3 -0.00065 0.00000 -0.00114
Nb1 -0.00060 -0.00006 -0.01797
Nb2 -0.02708 0.00144 0.00195
Nb3 0.00087 -0.00023 -0.01342
Sb1 0.00088 -0.00043 0.01061
Sb2 0.03874 -0.04353 0.00018
Sb3 -0.00562 0.00060 0.00028
Ta1 0.00021 -0.00064 0.01933
Ta2 -0.00658 0.00062 0.00186
Ta3 0.03770 -0.02536 -0.00161

O35 moved by 0.00000 0.01500 0.00000
O1 -0.01023 0.00867 -0.02642
O2 0.00366 -0.00359 0.00062
O3 0.00348 0.00324 0.00041
O4 0.00047 -0.00003 0.00028
O5 0.00094 -0.00156 -0.00003
O6 0.00094 0.00157 0.00000
O7 0.00023 0.00004 -0.00477
O8 -0.00032 0.00042 0.00031
O9 0.00011 0.00018 -0.00012
O10 -0.01002 0.00855 0.02573
O11 -0.00826 0.00875 -0.00036
O12 -0.01598 -0.01270 -0.00045
O13 -0.00148 0.00020 0.00398
O14 -0.00287 0.00292 -0.00099
O15 -0.00215 -0.00208 -0.00061
O16 0.00055 0.00014 -0.00133
O17 0.00022 -0.00062 0.00001
O18 0.00023 0.00061 0.00002
O19 0.00068 0.00008 0.00069
O20 -0.00135 0.00188 -0.00228
O21 -0.00062 -0.00088 -0.00157
O22 -0.00155 0.00019 -0.00390
O23 -0.03415 0.03633 -0.00067
O24 -0.00986 -0.01028 -0.00054
O25 -0.00770 0.00643 0.02738
O26 0.00002 0.00076 0.00194
O27 0.00035 -0.00015 0.00135
O28 -0.00063 0.00009 0.00224
O29 0.00008 -0.00095 0.00012
O30 0.00007 0.00097 0.00014
O31 -0.00051 0.00009 -0.00021
O32 0.00572 -0.00597 -0.00078
O33 0.00497 0.00507 -0.00033
O34 -0.00825 0.00682 -0.03384
O35 0.14187 -0.22782 -0.00089
O36 0.02540 0.09467 -0.00059
K1 -0.00193 0.00180 -0.00135
K2 0.00028 0.00003 0.00000
K3 0.00029 0.00004 -0.00020
K4 0.00260 0.00010 0.00105
K5 -0.00060 0.00284 0.00089
K6 -0.00032 -0.00001 0.00018
K7 -0.00026 0.00000 -0.00024
K8 -0.00190 0.00167 0.00140
K9 0.00255 0.00007 -0.00072
K10 -0.00030 -0.00001 0.00031
K11 -0.00041 -0.00002 -0.00023
K12 -0.00051 0.00298 -0.00091
V1 -0.00129 -0.00002 0.00059
V2 -0.00159 0.00010 0.00006
V3 0.00040 0.00000 -0.00088
Nb1 -0.00282 0.00013 0.01531
Nb2 0.02426 -0.00118 0.00106
Nb3 -0.00595 0.00029 0.02108
Sb1 -0.00478 0.00043 -0.01410
Sb2 -0.04765 0.04902 0.00090
Sb3 0.00158 -0.00059 0.00404
Ta1 -0.00513 0.00056 -0.01345
Ta2 0.00371 -0.00068 -0.00393
Ta3 -0.03434 0.02044 0.00456

O35 moved by -0.01424 0.00472 0.00000
O1 -0.00954 0.01356 -0.03527
O2 0.00615 -0.00442 0.00082
O3 0.00620 0.00411 0.00055
O4 0.00064 -0.00004 0.00037
O5 0.00124 -0.00181 -0.00010
O6 0.00123 0.00182 -0.00006
O7 0.00045 0.00007 -0.00627
O8 -0.00165 0.00046 0.00146
O9 -0.00093 0.00005 0.00053
O10 -0.00911 0.01336 0.03433
O11 -0.01613 0.01041 -0.00038
O12 -0.05764 -0.01968 -0.00051
O13 -0.00501 -0.00087 0.00442
O14 -0.00476 0.00354 -0.00207
O15 -0.00361 -0.00262 -0.00124
O16 0.00075 0.00020 -0.00273
O17 0.00002 -0.00041 -0.00001
O18 0.00003 0.00039 0.00001
O19 0.00104 0.00013 0.00198
O20 -0.00258 0.00190 -0.00361
O21 -0.00160 -0.00094 -0.00238
O22 -0.00510 -0.00084 -0.00417
O23 -0.05141 0.04430 -0.00080
O24 -0.05169 -0.01790 -0.00064
O25 -0.00626 0.01084 0.03619
O26 -0.00176 0.00138 0.00338
O27 -0.00104 -0.00072 0.00226
O28 -0.00106 0.00013 0.00240
O29 -0.00003 -0.00090 0.00008
O30 -0.00003 0.00092 0.00011
O31 -0.00091 0.00014 -0.00032
O32 0.00870 -0.00723 -0.00090
O33 0.00799 0.00624 -0.00028
O34 -0.00677 0.01156 -0.04444
O35 0.26728 -0.20610 -0.00153
O36 0.03516 0.05355 -0.00062
K1 -0.00574 0.00032 -0.00086
K2 0.00052 0.00005 -0.00006
K3 0.00059 0.00006 -0.00013
K4 0.00478 -0.00065 0.00124
K5 -0.00363 0.00155 0.00079
K6 -0.00047 -0.00002 -0.00001
K7 -0.00038 -0.00001 0.00001
K8 -0.00567 0.00024 0.00095
K9 0.00474 -0.00069 -0.00091
K10 -0.00039 -0.00001 0.00050
K11 -0.00056 -0.00004 -0.00040
K12 -0.00379 0.00153 -0.00064
V1 -0.00154 -0.00003 0.00116
V2 -0.00164 0.00014 0.00017
V3 0.00067 0.00000 -0.00084
Nb1 -0.00475 0.00036 0.02201
Nb2 0.06530 0.02131 0.00104
Nb3 -0.00901 0.00044 0.02827
Sb1 -0.00696 0.00075 -0.01942
Sb2 -0.08082 0.04738 0.00106
Sb3 0.00549 -0.00096 0.00435
Ta1 -0.00801 0.00099 -0.02004
Ta2 0.00878 -0.00118 -0.00446
Ta3 -0.05581 0.01390 0.00568

O35 moved by 0.01424 -0.00472 0.00000
O1 0.00995 -0.01343 0.03351
O2 -0.00591 0.00452 -0.00048
O3 -0.00592 -0.00427 -0.00024
O4 -0.00020 0.00003 0.00036
O5 -0.00042 -0.00033 0.00036
O6 -0.00044 0.00033 0.00033
O7 -0.00045 -0.00007 0.00304
O8 0.00575 -0.00444 -0.00269
O9 0.00497 0.00400 -0.00175
O10 0.00938 -0.01324 -0.03319
O11 0.01590 -0.00972 -0.00040
O12 0.05623 0.01850 -0.00028
O13 0.00557 0.00085 -0.00358
O14 0.00547 -0.00410 0.00176
O15 0.00430 0.00317 0.00092
O16 0.00004 -0.00019 0.00676
O17 0.00131 -0.00180 0.00015
O18 0.00130 0.00182 0.00013
O19 -0.00061 -0.00012 -0.00658
O20 0.00318 -0.00254 0.00224
O21 0.00224 0.00152 0.00100
O22 0.00542 0.00084 0.00161
O23 0.05312 -0.04537 0.00008
O24 0.05322 0.01848 -0.00008
O25 0.00648 -0.01086 -0.03501
O26 0.00538 -0.00471 -0.00311
O27 0.00461 0.00407 -0.00199
O28 0.00115 -0.00013 0.00097
O29 0.00049 -0.00118 0.00036
O30 0.00045 0.00115 0.00034
O31 0.00113 -0.00015 0.00063
O32 -0.00627 0.00449 0.00009
O33 -0.00555 -0.00348 -0.00053
O34 0.00692 -0.01158 0.03944
O35 -0.26333 0.20233 0.00121
O36 -0.03263 -0.05104 0.00025
K1 0.00557 -0.00024 0.00059
K2 -0.00066 -0.00004 0.00035
K3 -0.00085 -0.00006 -0.00065
K4 -0.00479 0.00065 -0.00062
K5 0.00351 -0.00161 -0.00094
K6 0.00034 0.00002 0.00044
K7 0.00026 0.00001 -0.00079
K8 0.00565 -0.00016 -0.00003
K9 -0.00493 0.00069 0.00111
K10 0.00004 0.00001 0.00007
K11 0.00018 0.00004 -0.00019
K12 0.00338 -0.00158 0.00126
V1 -0.00005 0.00002 -0.00252
V2 -0.00114 -0.00014 -0.00076
V3 -0.00093 0.00000 -0.00116
Nb1 0.00128 -0.00030 -0.02471
Nb2 -0.06830 -0.02113 0.00198
Nb3 0.00397 -0.00037 -0.02062
Sb1 0.00308 -0.00075 0.01594
Sb2 0.06832 -0.03641 0.00003
Sb3 -0.00952 0.00097 -0.00012
Ta1 0.00305 -0.00108 0.02596
Ta2 -0.01164 0.00111 0.00251
Ta3 0.06195 -0.02300 -0.00274

O35 moved by 0.00000 0.00000 -0.01500
O1 -0.01257 0.01205 -0.01652
O2 0.00060 -0.00036 -0.00301
O3 0.00034 0.00006 -0.00249
O4 -0.00015 -0.00001 -0.00574
O5 0.00060 -0.00127 -0.00136
O6 0.00059 0.00127 -0.00132
O7 0.00013 0.00011 -0.00955
O8 0.00476 -0.00373 -0.00304
O9 0.00380 0.00321 -0.00204
O10 0.01293 -0.01216 -0.01448
O11 -0.00015 0.00034 0.00340
O12 -0.00007 -0.00040 0.00586
O13 0.00031 -0.00004 0.00619
O14 -0.00270 0.00173 -0.00275
O15 -0.00171 -0.00112 -0.00168
O16 -0.00044 0.00017 -0.00756
O17 0.00063 -0.00107 -0.00153
O18 0.00064 0.00108 -0.00145
O19 0.00108 -0.00020 -0.01143
O20 -0.00221 0.00124 -0.00294
O21 -0.00112 -0.00053 -0.00185
O22 0.00011 0.00007 0.00464
O23 0.00070 -0.00040 0.00158
O24 0.00059 0.00035 0.00637
O25 0.01297 -0.01203 -0.00795
O26 0.00390 -0.00276 -0.00241
O27 0.00303 0.00233 -0.00138
O28 -0.00055 0.00002 -0.00449
O29 0.00009 -0.00091 -0.00111
O30 0.00009 0.00093 -0.00106
O31 0.00064 0.00000 -0.00541
O32 0.00093 -0.00114 -0.00329
O33 0.00066 0.00092 -0.00276
O34 -0.01317 0.01271 -0.01433
O35 0.00007 -0.00029 0.09507
O36 0.00108 0.00081 0.01079
K1 -0.00012 0.00071 -0.00407
K2 0.00004 0.00001 0.00137
K3 -0.00011 0.00001 0.00082
K4 -0.00016 0.00003 -0.00103
K5 0.00039 -0.00083 -0.00381
K6 -0.00026 0.00000 0.00168
K7 0.00010 0.00000 0.00096
K8 0.00009 -0.00054 -0.00342
K9 -0.00005 0.00000 -0.00114
K10 -0.00017 -0.00001 0.00176
K11 -0.00032 -0.00001 0.00109
K12 -0.00030 0.00081 -0.00363
V1 -0.00085 0.00000 0.00798
V2 -0.00158 0.00000 0.00997
V3 0.00002 -0.00002 0.00655
Nb1 0.00121 -0.00026 0.01741
Nb2 -0.00184 0.00001 -0.01036
Nb3 0.00052 -0.00007 0.01853
Sb1 -0.00402 -0.00028 0.00958
Sb2 -0.00059 -0.00035 -0.03648
Sb3 -0.00225 -0.00008 0.00350
Ta1 -0.00500 0.00042 0.02088
Ta2 -0.00049 -0.00014 0.00127
Ta3 -0.00073 -0.00039 -0.03838

O35 moved by 0.00000 0.00000 0.01500
O1 0.01266 -0.01173 0.01490
O2 -0.00032 0.00042 0.00333
O3 -0.00002 -0.00018 0.00279
O4 0.00059 0.00000 0.00646
O5 0.00022 -0.00087 0.00162
O6 0.00020 0.00088 0.00159
O7 -0.00013 -0.00011 0.00629
O8 -0.00073 -0.00022 0.00184
O9 0.00020 0.00081 0.00082
O10 -0.01301 0.01248 0.01548
O11 -0.00042 0.00056 -0.00418
O12 -0.00044 -0.00060 -0.00665
O13 0.00022 0.00004 -0.00506
O14 0.00331 -0.00224 0.00241
O15 0.00235 0.00165 0.00137
O16 0.00123 -0.00016 0.01159
O17 0.00069 -0.00113 0.00166
O18 0.00069 0.00113 0.00159
O19 -0.00065 0.00021 0.00683
O20 0.00283 -0.00186 0.00155
O21 0.00178 0.00110 0.00045
O22 0.00018 -0.00006 -0.00746
O23 -0.00017 0.00036 -0.00230
O24 -0.00015 -0.00022 -0.00709
O25 -0.01243 0.01186 0.00977
O26 -0.00027 -0.00054 0.00269
O27 0.00055 0.00101 0.00167
O28 0.00063 -0.00001 0.00789
O29 0.00036 -0.00116 0.00155
O30 0.00033 0.00114 0.00151
O31 -0.00043 -0.00001 0.00572
O32 0.00157 -0.00166 0.00249
O33 0.00182 0.00188 0.00197
O34 0.01365 -0.01287 0.00863
O35 0.00249 -0.00174 -0.09543
O36 0.00173 0.00162 -0.01116
K1 0.00002 -0.00051 0.00366
K2 -0.00019 0.00000 -0.00108
K3 -0.00015 0.00000 -0.00160
K4 0.00019 -0.00003 0.00172
K5 -0.00058 0.00066 0.00355
K6 0.00012 0.00000 -0.00125
K7 -0.00022 -0.00001 -0.00175
K8 -0.00005 0.00073 0.00447
K9 -0.00010 0.00000 0.00127
K10 -0.00018 0.00000 -0.00118
K11 -0.00006 0.00001 -0.00169
K12 -0.00018 -0.00099 0.00437
V1 -0.00074 0.00000 -0.00933
V2 -0.00120 0.00000 -0.01055
V3 -0.00027 0.00001 -0.00856
Nb1 -0.00462 0.00032 -0.01992
Nb2 -0.00064 0.00002 0.01337
Nb3 -0.00567 0.00016 -0.01067
Sb1 0.00006 0.00029 -0.01322
Sb2 -0.00081 -0.00063 0.03758
Sb3 -0.00173 0.00008 0.00086
Ta1 0.00007 -0.00050 -0.01516
Ta2 -0.00229 0.00006 -0.00340
Ta3 -0.00186 0.00058 0.04140

K1 moved by -0.01424 0.00472 0.00000
O1 -0.00107 0.00074 0.00044
O2 -0.00365 0.00147 0.00074
O3 -0.00314 0.00051 0.00017
O4 -0.00125 -0.00022 0.00048
O5 0.00016 -0.00092 0.00027
O6 0.00013 0.00091 0.00027
O7 -0.00013 -0.00001 -0.00128
O8 0.00250 -0.00231 -0.00045
O9 0.00250 0.00236 -0.00044
O10 0.00091 0.00017 -0.00069
O11 0.00426 -0.00219 -0.00057
O12 0.00379 0.00221 -0.00055
O13 0.00046 0.00069 0.00116
O14 0.00598 -0.00381 -0.00008
O15 0.00566 0.00401 -0.00010
O16 0.00119 0.00016 0.00527
O17 0.00110 -0.00144 0.00021
O18 0.00113 0.00148 0.00023
O19 0.00013 0.00001 -0.00171
O20 -0.00004 -0.00006 -0.00050
O21 -0.00003 0.00002 -0.00050
O22 0.00073 0.00015 0.00106
O23 -0.00494 0.00280 -0.00005
O24 -0.00417 -0.00117 -0.00021
O25 -0.00561 0.00167 0.00075
O26 -0.00174 -0.00046 -0.00023
O27 -0.00130 0.00236 0.00026
O28 0.00096 0.00016 -0.00099
O29 0.00001 -0.00083 0.00016
O30 -0.00002 0.00082 0.00016
O31 0.00026 0.00000 0.00004
O32 0.00105 -0.00127 -0.00038
O33 0.00104 0.00127 -0.00037
O34 -0.00140 -0.00026 -0.00292
O35 -0.00364 0.00116 -0.00042
O36 -0.00389 0.00000 0.00005
K1 0.06622 -0.02268 -0.00103
K2 -0.00052 0.00007 0.00060
K3 -0.00021 0.00000 -0.00045
K4 -0.00028 0.00006 -0.00013
K5 -0.00384 0.00100 0.00023
K6 0.00107 -0.00020 0.00006
K7 0.00003 0.00000 -0.00043
K8 0.00087 -0.00021 0.00042
K9 -0.00378 0.00093 0.00019
K10 -0.00053 0.00006 -0.00022
K11 -0.00021 0.00000 -0.00040
K12 -0.00057 0.00007 0.00066
V1 -0.00040 -0.00001 -0.00108
V2 -0.00171 0.00000 -0.00226
V3 -0.00024 0.00001 0.00017
Nb1 -0.02178 -0.00236 -0.01975
Nb2 -0.01860 -0.00220 -0.01542
Nb3 -0.00184 0.00005 0.00364
Sb1 0.01379 0.00877 -0.00166
Sb2 -0.01744 -0.00182 0.01539
Sb3 -0.00216 0.00001 0.00087
Ta1 -0.00288 -0.00004 0.00320
Ta2 -0.02207 -0.00238 0.01615
Ta3 0.01915 0.01071 0.00195

K1 moved by 0.01424 -0.00472 0.00000
O1 0.00083 -0.00073 -0.00173
O2 0.00382 -0.00136 -0.00046
O3 0.00322 -0.00055 -0.00007
O4 0.00169 0.00021 0.00025
O5 0.00066 -0.00122 0.00000
O6 0.00066 0.00123 0.00000
O7 0.00013 0.00000 -0.00197
O8 0.00157 -0.00166 -0.00077
O9 0.00152 0.00168 -0.00077
O10 -0.00066 -0.00018 0.00133
O11 -0.00481 0.00309 -0.00023
O12 -0.00430 -0.00317 -0.00025
O13 0.00067 -0.00071 -0.00013
O14 -0.00531 0.00325 -0.00022
O15 -0.00500 -0.00347 -0.00021
O16 -0.00040 -0.00015 -0.00122
O17 0.00023 -0.00076 -0.00008
O18 0.00020 0.00075 -0.00010
O19 0.00029 0.00000 -0.00291
O20 0.00066 -0.00058 -0.00088
O21 0.00069 0.00056 -0.00088
O22 -0.00042 -0.00014 -0.00381
O23 0.00570 -0.00301 -0.00064
O24 0.00504 0.00127 -0.00033
O25 0.00598 -0.00169 0.00100
O26 0.00545 -0.00287 0.00047
O27 0.00509 0.00088 -0.00020
O28 -0.00087 -0.00015 0.00439
O29 0.00044 -0.00124 0.00028
O30 0.00044 0.00126 0.00028
O31 -0.00004 -0.00001 0.00028
O32 0.00140 -0.00150 -0.00042
O33 0.00140 0.00151 -0.00042
O34 0.00171 0.00026 -0.00261
O35 0.00634 -0.00341 0.00009
O36 0.00644 0.00241 -0.00021
K1 -0.06649 0.02268 0.00093
K2 0.00037 -0.00006 -0.00031
K3 -0.00005 0.00000 -0.00032
K4 0.00029 -0.00006 0.00079
K5 0.00382 -0.00096 -0.00024
K6 -0.00121 0.00019 0.00039
K7 -0.00015 0.00000 -0.00036
K8 -0.00100 0.00021 0.00035
K9 0.00363 -0.00098 -0.00004
K10 0.00019 -0.00006 0.00079
K11 -0.00017 0.00000 -0.00019
K12 0.00030 -0.00006 -0.00017
V1 -0.00119 0.00000 -0.00028
V2 -0.00108 0.00000 0.00167
V3 -0.00002 -0.00001 -0.00219
Nb1 0.01818 0.00238 0.01680
Nb2 0.01612 0.00233 0.01874
Nb3 -0.00326 0.00002 0.00407
Sb1 -0.01771 -0.00876 -0.00176
Sb2 0.01503 0.00177 -0.01403
Sb3 -0.00186 0.00000 0.00345
Ta1 -0.00205 -0.00002 0.00264
Ta2 0.01940 0.00237 -0.01851
Ta3 -0.02159 -0.01078 0.00092

K1 moved by 0.00000 0.00000 -0.01500
O1 0.00046 0.00000 -0.01306
O2 0.00095 -0.00141 -0.00367
O3 0.00097 0.00139 -0.00368
O4 0.00073 0.00000 0.00626
O5 0.00057 -0.00107 0.00126
O6 0.00056 0.00107 0.00126
O7 -0.00041 0.00000 0.00432
O8 0.00194 -0.00190 0.00079
O9 0.00192 0.00193 0.00079
O10 -0.00084 0.00000 0.00503
O11 0.00053 -0.00034 -0.00176
O12 0.00055 0.00032 -0.00176
O13 0.00021 0.00000 -0.01393
O14 0.00045 -0.00040 -0.00139
O15 0.00045 0.00039 -0.00139
O16 0.00156 0.00000 0.00512
O17 0.00057 -0.00098 0.00102
O18 0.00058 0.00099 0.00102
O19 -0.00002 0.00000 0.00281
O20 0.00054 -0.00036 0.00091
O21 0.00057 0.00033 0.00091
O22 0.00098 0.00001 0.00097
O23 0.00241 -0.00183 -0.00344
O24 0.00241 0.00183 -0.00344
O25 0.00042 -0.00001 -0.01643
O26 0.00127 -0.00024 -0.00398
O27 0.00125 0.00025 -0.00398
O28 -0.00042 0.00000 0.00464
O29 -0.00002 -0.00092 0.00121
O30 -0.00004 0.00092 0.00121
O31 -0.00025 -0.00001 0.00402
O32 0.00105 -0.00137 0.00115
O33 0.00105 0.00138 0.00115
O34 0.00028 0.00000 0.00274
O35 0.00094 -0.00001 -0.00391
O36 0.00091 0.00003 -0.00390
K1 -0.00119 0.00000 0.07376
K2 0.00038 0.00000 -0.00073
K3 -0.00013 0.00000 -0.00129
K4 -0.00040 0.00000 -0.00066
K5 0.00014 0.00000 0.00316
K6 -0.00017 0.00000 -0.00432
K7 -0.00010 0.00000 -0.00140
K8 -0.00009 0.00000 -0.00404
K9 -0.00028 0.00000 0.00318
K10 -0.00059 0.00000 -0.00053
K11 -0.00019 0.00000 -0.00120
K12 0.00033 0.00000 -0.00076
V1 -0.00087 0.00000 -0.00791
V2 -0.00149 0.00000 -0.00580
V3 0.00033 0.00000 -0.00596
Nb1 -0.02009 0.00004 -0.00054
Nb2 -0.02035 0.00004 0.00390
Nb3 -0.00267 0.00004 -0.00493
Sb1 -0.00208 0.00001 -0.00480
Sb2 0.01429 0.00000 0.00109
Sb3 -0.00232 0.00001 -0.00301
Ta1 -0.00208 -0.00003 -0.00434
Ta2 0.01718 -0.00003 0.00061
Ta3 -0.00268 -0.00004 -0.00237

K1 moved by 0.00000 0.00000 0.01500
O1 -0.00004 0.00000 0.01177
O2 -0.00089 0.00135 0.00371
O3 -0.00087 -0.00137 0.00369
O4 -0.00029 0.00000 -0.00553
O5 0.00025 -0.00108 -0.00099
O6 0.00024 0.00108 -0.00099
O7 0.00041 0.00000 -0.00756
O8 0.00213 -0.00207 -0.00201
O9 0.00210 0.00210 -0.00201
O10 0.00110 0.00000 -0.00438
O11 -0.00110 0.00125 0.00098
O12 -0.00107 -0.00128 0.00098
O13 0.00031 0.00000 0.01497
O14 0.00021 -0.00015 0.00106
O15 0.00021 0.00014 0.00106
O16 -0.00076 0.00000 -0.00109
O17 0.00075 -0.00123 -0.00089
O18 0.00075 0.00123 -0.00088
O19 0.00045 0.00000 -0.00743
O20 0.00006 -0.00028 -0.00229
O21 0.00009 0.00025 -0.00229
O22 -0.00068 0.00001 -0.00369
O23 -0.00157 0.00180 0.00298
O24 -0.00157 -0.00180 0.00298
O25 -0.00005 -0.00001 0.01817
O26 0.00256 -0.00292 0.00397
O27 0.00254 0.00293 0.00397
O28 0.00050 0.00000 -0.00127
O29 0.00047 -0.00115 -0.00077
O30 0.00046 0.00115 -0.00076
O31 0.00046 -0.00001 -0.00371
O32 0.00141 -0.00139 -0.00194
O33 0.00140 0.00140 -0.00194
O34 0.00003 0.00000 -0.00827
O35 0.00166 -0.00242 0.00382
O36 0.00164 0.00244 0.00382
K1 0.00089 0.00000 -0.07391
K2 -0.00052 0.00000 0.00102
K3 -0.00014 0.00000 0.00051
K4 0.00042 0.00000 0.00132
K5 -0.00010 0.00000 -0.00318
K6 0.00003 0.00000 0.00467
K7 -0.00002 0.00000 0.00061
K8 -0.00004 0.00000 0.00491
K9 0.00008 0.00000 -0.00303
K10 0.00024 0.00000 0.00111
K11 -0.00019 0.00000 0.00061
K12 -0.00061 0.00000 0.00125
V1 -0.00072 0.00000 0.00653
V2 -0.00130 0.00000 0.00522
V3 -0.00058 0.00000 0.00395
Nb1 0.01649 0.00004 -0.00206
Nb2 0.01787 0.00004 -0.00093
Nb3 -0.00243 0.00004 0.01265
Sb1 -0.00185 0.00001 0.00134
Sb2 -0.01669 0.00000 -0.00004
Sb3 -0.00169 0.00001 0.00731
Ta1 -0.00287 -0.00003 0.01019
Ta2 -0.01984 -0.00004 -0.00265
Ta3 0.00025 -0.00004 0.00530

K2 moved by -0.01424 0.00472 0.00000
O1 0.00075 0.00013 0.00166
O2 0.00455 -0.00247 -0.00004
O3 0.00405 0.00246 -0.00001
O4 -0.00989 0.00052 0.00323
O5 0.00388 -0.00359 0.00074
O6 0.00389 0.00381 0.00076
O7 0.00012 0.00006 0.00133
O8 0.00143 -0.00152 -0.00067
O9 0.00139 0.00153 -0.00068
O10 0.00019 0.00000 -0.00008
O11 -0.00067 0.00074 -0.00025
O12 -0.00066 -0.00078 -0.00025
O13 -0.00123 -0.00025 -0.00013
O14 -0.00494 0.00268 0.00001
O15 -0.00413 -0.00116 -0.00017
O16 0.00356 0.00051 0.00361
O17 -0.00269 -0.00012 0.00062
O18 -0.00227 0.00389 0.00227
O19 0.00181 0.00008 -0.00737
O20 0.00027 -0.00037 -0.00034
O21 0.00031 0.00035 -0.00034
O22 -0.00004 0.00000 -0.00118
O23 0.00019 0.00000 -0.00039
O24 0.00019 0.00001 -0.00039
O25 0.00097 0.00017 -0.00026
O26 -0.00346 0.00007 0.00046
O27 -0.00425 0.00150 0.00165
O28 -0.00555 0.00100 -0.00191
O29 -0.00405 -0.00084 -0.00131
O30 -0.00662 0.00031 -0.00326
O31 -0.00162 -0.00020 0.00279
O32 0.00212 -0.00205 -0.00045
O33 0.00214 0.00208 -0.00046
O34 0.00030 0.00001 -0.00229
O35 0.00185 -0.00145 -0.00008
O36 0.00185 0.00148 -0.00007
K1 -0.00058 0.00007 0.00035
K2 0.07561 -0.02275 -0.01012
K3 0.00130 -0.00021 -0.00028
K4 0.00010 0.00000 0.00027
K5 -0.00026 0.00005 -0.00043
K6 -0.00377 0.00093 0.00051
K7 -0.00056 0.00003 -0.00101
K8 -0.00012 0.00000 0.00032
K9 0.00084 -0.00021 0.00003
K10 -0.00371 0.00089 0.00038
K11 -0.00069 0.00003 0.00010
K12 -0.00017 0.00000 0.00021
V1 -0.01153 -0.00061 -0.01341
V2 -0.02255 -0.00313 0.01922
V3 0.01259 0.00930 -0.00132
Nb1 -0.01814 -0.00204 -0.01725
Nb2 -0.00062 0.00005 0.00164
Nb3 -0.00368 0.00002 0.00169
Sb1 -0.01977 -0.00194 0.01365
Sb2 -0.00125 0.00000 -0.00059
Sb3 -0.00111 0.00003 0.00060
Ta1 -0.00285 -0.00005 0.00610
Ta2 0.01881 0.01100 0.00059
Ta3 -0.00166 -0.00005 0.00200

K2 moved by 0.01424 -0.00472 0.00000
O1 -0.00034 -0.00014 -0.00294
O2 -0.00429 0.00256 0.00033
O3 -0.00375 -0.00260 0.00028
O4 0.00919 -0.00054 -0.00254
O5 -0.00306 0.00146 -0.00046
O6 -0.00309 -0.00167 -0.00048
O7 -0.00013 -0.00006 -0.00456
O8 0.00264 -0.00246 -0.00055
O9 0.00264 0.00251 -0.00053
O10 0.00006 -0.00001 0.00073
O11 0.00010 0.00016 -0.00053
O12 0.00014 -0.00018 -0.00053
O13 0.00178 0.00024 0.00118
O14 0.00570 -0.00325 -0.00029
O15 0.00499 0.00159 0.00003
O16 -0.00242 -0.00052 0.00044
O17 0.00409 -0.00210 -0.00055
O18 0.00385 -0.00184 -0.00243
O19 -0.00138 -0.00008 0.00277
O20 0.00033 -0.00026 -0.00103
O21 0.00035 0.00022 -0.00104
O22 0.00034 0.00001 -0.00155
O23 0.00047 -0.00018 -0.00033
O24 0.00048 0.00018 -0.00033
O25 -0.00060 -0.00018 0.00197
O26 0.00704 -0.00340 -0.00016
O27 0.00764 0.00201 -0.00114
O28 0.00563 -0.00105 0.00529
O29 0.00448 -0.00125 0.00174
O30 0.00687 0.00193 0.00346
O31 0.00185 0.00018 -0.00249
O32 0.00033 -0.00072 -0.00034
O33 0.00030 0.00069 -0.00033
O34 0.00001 -0.00001 -0.00326
O35 0.00092 -0.00079 -0.00029
O36 0.00087 0.00079 -0.00030
K1 0.00031 -0.00006 -0.00050
K2 -0.07523 0.02271 0.01056
K3 -0.00156 0.00021 -0.00046
K4 -0.00009 0.00000 0.00039
K5 0.00027 -0.00005 0.00041
K6 0.00361 -0.00088 -0.00008
K7 0.00045 -0.00003 0.00021
K8 -0.00001 0.00000 0.00047
K9 -0.00101 0.00021 0.00011
K10 0.00339 -0.00094 0.00019
K11 0.00031 -0.00003 -0.00070
K12 -0.00010 0.00000 0.00028
V1 0.00982 0.00058 0.01190
V2 0.02005 0.00321 -0.02022
V3 -0.01284 -0.00921 -0.00062
Nb1 0.01485 0.00217 0.01490
Nb2 -0.00203 0.00002 0.00136
Nb3 -0.00141 0.00006 0.00602
Sb1 0.01568 0.00189 -0.01686
Sb2 -0.00101 0.00000 0.00168
Sb3 -0.00291 -0.00002 0.00371
Ta1 -0.00210 -0.00002 -0.00027
Ta2 -0.02168 -0.01108 -0.00276
Ta3 -0.00075 -0.00002 0.00100

K2 moved by 0.00000 0.00000 -0.01500
O1 0.00097 0.00000 0.00074
O2 0.00051 -0.00040 -0.00118
O3 0.00053 0.00037 -0.00119
O4 -0.00091 0.00000 -0.00989
O5 -0.00023 -0.00042 -0.00080
O6 -0.00024 0.00042 -0.00080
O7 0.00119 0.00000 -0.00068
O8 0.00188 -0.00208 0.00088
O9 0.00186 0.00212 0.00088
O10 0.00007 0.00000 0.00413
O11 0.00011 0.00028 0.00092
O12 0.00013 -0.00031 0.00092
O13 0.00052 0.00000 0.00487
O14 0.00243 -0.00177 -0.00347
O15 0.00242 0.00176 -0.00346
O16 -0.00024 0.00000 -0.01267
O17 0.00030 0.00307 -0.00457
O18 0.00031 -0.00306 -0.00457
O19 -0.00073 0.00000 0.00202
O20 0.00084 -0.00051 0.00072
O21 0.00087 0.00048 0.00072
O22 0.00020 0.00001 0.00258
O23 0.00003 0.00002 0.00094
O24 0.00003 -0.00002 0.00094
O25 -0.00079 -0.00001 0.00485
O26 0.00298 -0.00016 -0.00504
O27 0.00296 0.00017 -0.00504
O28 -0.00064 0.00000 -0.01994
O29 -0.00388 -0.00265 -0.00629
O30 -0.00390 0.00265 -0.00628
O31 -0.00025 0.00000 0.00361
O32 0.00084 -0.00106 0.00066
O33 0.00083 0.00106 0.00066
O34 0.00012 0.00000 0.00206
O35 0.00122 -0.00098 0.00104
O36 0.00120 0.00100 0.00104
K1 0.00034 0.00000 -0.00095
K2 -0.01100 0.00000 0.08124
K3 -0.00034 0.00000 -0.00596
K4 -0.00004 0.00000 -0.00067
K5 -0.00035 0.00000 -0.00081
K6 -0.00006 0.00000 0.00297
K7 -0.00054 0.00000 -0.00101
K8 0.00002 0.00000 -0.00048
K9 -0.00021 0.00000 -0.00426
K10 -0.00012 0.00000 0.00299
K11 0.00045 0.00000 -0.00089
K12 -0.00017 0.00000 -0.00066
V1 -0.00734 0.00000 0.00324
V2 0.02075 0.00000 -0.00179
V3 0.00427 0.00000 0.00114
Nb1 -0.01892 0.00004 0.00281
Nb2 -0.00142 0.00004 -0.00533
Nb3 -0.00298 0.00004 -0.00090
Sb1 0.01469 0.00001 -0.00249
Sb2 -0.00154 0.00000 -0.00373
Sb3 -0.00237 0.00001 -0.00378
Ta1 -0.00159 -0.00003 -0.00340
Ta2 -0.00451 -0.00004 -0.00166
Ta3 -0.00051 -0.00004 -0.00496

K2 moved by 0.00000 0.00000 0.01500
O1 -0.00057 0.00000 -0.00200
O2 -0.00026 0.00049 0.00150
O3 -0.00024 -0.00052 0.00149
O4 0.00141 0.00000 0.01060
O5 0.00103 -0.00172 0.00105
O6 0.00103 0.00172 0.00106
O7 -0.00117 0.00000 -0.00259
O8 0.00218 -0.00189 -0.00210
O9 0.00216 0.00192 -0.00209
O10 0.00018 -0.00001 -0.00349
O11 -0.00068 0.00062 -0.00171
O12 -0.00065 -0.00065 -0.00171
O13 0.00002 0.00000 -0.00381
O14 -0.00161 0.00136 0.00338
O15 -0.00161 -0.00137 0.00338
O16 0.00102 0.00000 0.01672
O17 0.00125 -0.00513 0.00446
O18 0.00125 0.00513 0.00446
O19 0.00115 0.00000 -0.00666
O20 -0.00023 -0.00012 -0.00210
O21 -0.00020 0.00010 -0.00210
O22 0.00011 0.00000 -0.00532
O23 0.00064 -0.00021 -0.00167
O24 0.00064 0.00021 -0.00167
O25 0.00117 -0.00001 -0.00315
O26 0.00045 -0.00341 0.00565
O27 0.00042 0.00342 0.00565
O28 0.00071 0.00000 0.02334
O29 0.00411 0.00028 0.00642
O30 0.00410 -0.00028 0.00642
O31 0.00048 -0.00001 -0.00332
O32 0.00162 -0.00171 -0.00145
O33 0.00161 0.00171 -0.00145
O34 0.00019 0.00000 -0.00762
O35 0.00155 -0.00126 -0.00141
O36 0.00153 0.00128 -0.00141
K1 -0.00062 0.00000 0.00080
K2 0.01080 0.00000 -0.08090
K3 0.00008 0.00000 0.00507
K4 0.00006 0.00000 0.00133
K5 0.00036 0.00000 0.00080
K6 -0.00004 0.00000 -0.00255
K7 0.00042 0.00000 0.00022
K8 -0.00015 0.00000 0.00127
K9 0.00004 0.00000 0.00450
K10 -0.00025 0.00000 -0.00241
K11 -0.00083 0.00000 0.00030
K12 -0.00010 0.00000 0.00115
V1 0.00571 0.00000 -0.00451
V2 -0.02324 0.00000 0.00118
V3 -0.00458 0.00000 -0.00310
Nb1 0.01564 0.00004 -0.00548
Nb2 -0.00122 0.00004 0.00834
Nb3 -0.00213 0.00004 0.00865
Sb1 -0.01878 0.00001 -0.00108
Sb2 -0.00072 0.00000 0.00482
Sb3 -0.00165 0.00001 0.00810
Ta1 -0.00334 -0.00003 0.00926
Ta2 0.00166 -0.00004 -0.00047
Ta3 -0.00192 -0.00004 0.00797

K3 moved by -0.01424 0.00472 0.00000
O1 0.00025 0.00000 -0.00001
O2 0.00093 -0.00052 0.00023
O3 0.00098 0.00052 0.00023
O4 0.00034 0.00005 -0.00211
O5 0.00381 -0.00360 -0.00030
O6 0.00384 0.00384 -0.00034
O7 -0.00705 0.00052 -0.00387
O8 -0.00147 -0.00056 -0.00102
O9 -0.00079 0.00237 -0.00066
O10 0.00103 0.00015 -0.00219
O11 -0.00068 0.00076 -0.00052
O12 -0.00067 -0.00079 -0.00052
O13 0.00002 -0.00001 0.00022
O14 -0.00045 0.00036 -0.00003
O15 -0.00050 -0.00041 -0.00003
O16 0.00191 0.00007 0.00749
O17 -0.00251 -0.00009 -0.00024
O18 -0.00196 0.00378 -0.00171
O19 0.00435 0.00053 -0.00319
O20 -0.00396 0.00045 -0.00102
O21 -0.00408 0.00221 -0.00254
O22 -0.00158 -0.00024 -0.00120
O23 0.00006 0.00009 -0.00023
O24 0.00004 -0.00010 -0.00023
O25 0.00033 0.00000 0.00114
O26 0.00160 -0.00152 -0.00013
O27 0.00159 0.00154 -0.00014
O28 -0.00153 -0.00017 -0.00093
O29 -0.00415 -0.00110 0.00201
O30 -0.00681 0.00069 0.00412
O31 -0.00600 0.00121 0.00375
O32 0.00681 -0.00482 -0.00037
O33 0.00647 0.00503 -0.00041
O34 0.00094 0.00016 0.00006
O35 0.00195 -0.00151 -0.00017
O36 0.00196 0.00155 -0.00017
K1 -0.00022 0.00000 -0.00007
K2 0.00136 -0.00021 -0.00007
K3 0.07430 -0.02252 0.00955
K4 0.00113 -0.00019 0.00043
K5 -0.00001 0.00000 -0.00003
K6 -0.00056 0.00003 0.00082
K7 -0.00373 0.00095 -0.00045
K8 -0.00045 0.00007 -0.00014
K9 0.00000 0.00000 0.00010
K10 -0.00067 0.00003 -0.00013
K11 -0.00385 0.00088 -0.00035
K12 -0.00055 0.00006 0.00070
V1 -0.01093 -0.00060 0.01131
V2 -0.02222 -0.00310 -0.02012
V3 0.01276 0.00977 -0.00099
Nb1 -0.00181 0.00004 -0.00487
Nb2 -0.00038 0.00006 0.00154
Nb3 -0.02493 -0.00258 -0.01442
Sb1 -0.00280 -0.00001 -0.00039
Sb2 -0.00138 0.00000 0.00154
Sb3 0.01395 0.00925 0.00158
Ta1 -0.02238 -0.00230 0.01917
Ta2 -0.00009 -0.00002 0.00053
Ta3 -0.00162 -0.00004 -0.00025

K3 moved by 0.01424 -0.00472 0.00000
O1 0.00015 0.00000 -0.00126
O2 -0.00068 0.00062 0.00008
O3 -0.00069 -0.00067 0.00006
O4 0.00009 -0.00005 0.00281
O5 -0.00300 0.00147 0.00055
O6 -0.00304 -0.00170 0.00060
O7 0.00606 -0.00053 0.00063
O8 0.00562 -0.00342 -0.00025
O9 0.00501 0.00156 -0.00075
O10 -0.00077 -0.00016 0.00285
O11 0.00011 0.00015 -0.00027
O12 0.00015 -0.00017 -0.00027
O13 0.00052 0.00000 0.00082
O14 0.00113 -0.00091 -0.00029
O15 0.00117 0.00095 -0.00029
O16 -0.00111 -0.00006 -0.00347
O17 0.00392 -0.00213 0.00044
O18 0.00353 -0.00171 0.00213
O19 -0.00363 -0.00055 -0.00144
O20 0.00449 -0.00107 -0.00040
O21 0.00450 -0.00150 0.00090
O22 0.00188 0.00026 -0.00153
O23 0.00061 -0.00028 -0.00049
O24 0.00063 0.00030 -0.00050
O25 0.00004 -0.00001 0.00058
O26 0.00203 -0.00180 0.00041
O27 0.00199 0.00180 0.00042
O28 0.00162 0.00017 0.00434
O29 0.00459 -0.00099 -0.00155
O30 0.00705 0.00156 -0.00341
O31 0.00621 -0.00130 -0.00340
O32 -0.00436 0.00205 -0.00041
O33 -0.00403 -0.00226 -0.00037
O34 -0.00064 -0.00016 -0.00561
O35 0.00081 -0.00073 -0.00020
O36 0.00076 0.00072 -0.00020
K1 -0.00006 0.00000 -0.00008
K2 -0.00151 0.00021 0.00033
K3 -0.07409 0.02248 -0.01038
K4 -0.00112 0.00019 0.00026
K5 0.00002 0.00000 0.00001
K6 0.00043 -0.00003 -0.00039
K7 0.00359 -0.00091 -0.00034
K8 0.00032 -0.00006 0.00093
K9 -0.00018 0.00000 0.00006
K10 0.00032 -0.00003 0.00071
K11 0.00350 -0.00091 -0.00025
K12 0.00027 -0.00006 -0.00021
V1 0.00924 0.00058 -0.01251
V2 0.01971 0.00317 0.01994
V3 -0.01301 -0.00969 -0.00112
Nb1 -0.00163 0.00003 0.00224
Nb2 -0.00227 0.00001 0.00147
Nb3 0.01963 0.00260 0.02179
Sb1 -0.00112 0.00002 -0.00313
Sb2 -0.00088 0.00001 -0.00045
Sb3 -0.01798 -0.00926 0.00284
Ta1 0.01760 0.00229 -0.01362
Ta2 -0.00276 -0.00005 -0.00262
Ta3 -0.00080 -0.00003 0.00325

K3 moved by 0.00000 0.00000 -0.01500
O1 0.00024 0.00000 0.00334
O2 0.00054 -0.00029 0.00122
O3 0.00056 0.00027 0.00121
O4 -0.00086 0.00000 0.00030
O5 0.00114 -0.00186 -0.00103
O6 0.00113 0.00186 -0.00103
O7 0.00128 0.00000 -0.01442
O8 0.00114 -0.00097 -0.00452
O9 0.00111 0.00101 -0.00452
O10 -0.00069 0.00000 0.00186
O11 -0.00066 0.00062 0.00104
O12 -0.00064 -0.00065 0.00103
O13 0.00021 0.00000 0.00632
O14 0.00051 -0.00020 0.00127
O15 0.00051 0.00020 0.00127
O16 0.00136 0.00000 0.00662
O17 0.00163 -0.00503 -0.00380
O18 0.00163 0.00504 -0.00380
O19 0.00085 0.00000 -0.01675
O20 -0.00057 -0.00292 -0.00665
O21 -0.00055 0.00290 -0.00665
O22 0.00005 0.00001 0.00439
O23 0.00056 -0.00013 0.00098
O24 0.00057 0.00014 0.00098
O25 0.00021 -0.00001 0.00451
O26 0.00127 -0.00144 0.00150
O27 0.00125 0.00146 0.00151
O28 0.00012 0.00000 0.00677
O29 0.00415 0.00082 -0.00611
O30 0.00414 -0.00082 -0.00610
O31 0.00157 -0.00001 -0.01824
O32 0.00152 -0.00159 -0.00171
O33 0.00151 0.00159 -0.00171
O34 0.00105 0.00000 0.00037
O35 0.00159 -0.00131 0.00102
O36 0.00157 0.00133 0.00102
K1 -0.00021 0.00000 -0.00097
K2 0.00002 0.00000 -0.00532
K3 0.01040 0.00000 0.08142
K4 0.00007 0.00000 -0.00417
K5 -0.00002 0.00000 -0.00092
K6 0.00045 0.00000 -0.00040
K7 0.00007 0.00000 0.00238
K8 -0.00049 0.00000 -0.00047
K9 0.00001 0.00000 -0.00093
K10 -0.00076 0.00000 -0.00029
K11 -0.00045 0.00000 0.00244
K12 0.00027 0.00000 -0.00058
V1 0.00585 0.00000 0.00493
V2 -0.02316 0.00000 -0.00202
V3 -0.00464 0.00000 -0.00112
Nb1 -0.00257 0.00004 -0.00776
Nb2 -0.00113 0.00004 -0.00654
Nb3 -0.02306 0.00004 0.00415
Sb1 -0.00167 0.00001 -0.00514
Sb2 -0.00081 0.00000 -0.00403
Sb3 -0.00098 0.00001 0.00053
Ta1 0.01459 -0.00003 0.00672
Ta2 -0.00094 -0.00004 -0.00922
Ta3 -0.00184 -0.00004 -0.00418

K3 moved by 0.00000 0.00000 0.01500
O1 0.00016 0.00000 -0.00460
O2 -0.00029 0.00039 -0.00090
O3 -0.00027 -0.00042 -0.00091
O4 0.00132 0.00000 0.00045
O5 -0.00034 -0.00028 0.00130
O6 -0.00034 0.00028 0.00130
O7 -0.00123 0.00000 0.01116
O8 0.00310 -0.00287 0.00306
O9 0.00308 0.00290 0.00306
O10 0.00093 0.00000 -0.00123
O11 0.00009 0.00029 -0.00182
O12 0.00011 -0.00031 -0.00182
O13 0.00033 0.00000 -0.00527
O14 0.00015 -0.00035 -0.00159
O15 0.00015 0.00034 -0.00159
O16 -0.00057 0.00000 -0.00255
O17 -0.00009 0.00296 0.00417
O18 -0.00008 -0.00296 0.00417
O19 -0.00044 0.00000 0.01213
O20 0.00093 0.00206 0.00492
O21 0.00095 -0.00209 0.00492
O22 0.00026 0.00001 -0.00710
O23 0.00011 -0.00006 -0.00169
O24 0.00011 0.00006 -0.00169
O25 0.00017 -0.00001 -0.00280
O26 0.00237 -0.00187 -0.00123
O27 0.00234 0.00189 -0.00123
O28 -0.00002 0.00000 -0.00334
O29 -0.00394 -0.00321 0.00688
O30 -0.00396 0.00321 0.00688
O31 -0.00138 0.00000 0.01857
O32 0.00093 -0.00117 0.00091
O33 0.00093 0.00118 0.00090
O34 -0.00073 0.00000 -0.00594
O35 0.00117 -0.00093 -0.00139
O36 0.00115 0.00095 -0.00139
K1 -0.00007 0.00000 0.00083
K2 -0.00017 0.00000 0.00571
K3 -0.01059 0.00000 -0.08222
K4 -0.00005 0.00000 0.00475
K5 0.00002 0.00000 0.00090
K6 -0.00058 0.00000 0.00083
K7 -0.00016 0.00000 -0.00317
K8 0.00035 0.00000 0.00126
K9 -0.00018 0.00000 0.00108
K10 0.00042 0.00000 0.00086
K11 0.00005 0.00000 -0.00303
K12 -0.00054 0.00000 0.00107
V1 -0.00749 0.00000 -0.00636
V2 0.02065 0.00000 0.00144
V3 0.00434 0.00000 -0.00096
Nb1 -0.00085 0.00004 0.00510
Nb2 -0.00151 0.00004 0.00953
Nb3 0.01776 0.00004 0.00363
Sb1 -0.00226 0.00001 0.00161
Sb2 -0.00144 0.00000 0.00511
Sb3 -0.00304 0.00001 0.00385
Ta1 -0.01937 -0.00004 -0.00084
Ta2 -0.00190 -0.00004 0.00715
Ta3 -0.00059 -0.00004 0.00719

K4 moved by -0.01424 0.00472 0.00000
O1 0.00091 0.00016 -0.00179
O2 0.00056 -0.00026 0.00024
O3 0.00061 0.00025 0.00024
O4 0.00017 0.00000 0.00009
O5 0.00086 -0.00143 0.00009
O6 0.00088 0.00146 0.00007
O7 0.00074 0.00015 -0.00449
O8 -0.00152 -0.00053 0.00005
O9 -0.00105 0.00240 -0.00039
O10 0.00042 0.00072 0.00110
O11 -0.00541 0.00288 -0.00070
O12 -0.00559 -0.00204 -0.00043
O13 -0.00124 -0.00028 0.00025
O14 0.00017 -0.00016 -0.00019
O15 0.00016 0.00015 -0.00019
O16 0.00060 0.00001 0.00244
O17 0.00045 -0.00090 0.00022
O18 0.00044 0.00089 0.00022
O19 0.00112 0.00015 0.00078
O20 -0.00342 0.00097 -0.00110
O21 -0.00290 0.00094 -0.00055
O22 -0.00554 0.00170 -0.00145
O23 -0.00528 0.00291 -0.00017
O24 -0.00499 -0.00142 -0.00058
O25 0.00072 0.00014 0.00305
O26 0.00150 -0.00142 0.00025
O27 0.00147 0.00143 0.00025
O28 -0.00004 0.00000 0.00181
O29 -0.00001 -0.00090 0.00018
O30 -0.00004 0.00089 0.00019
O31 -0.00140 -0.00022 0.00046
O32 0.00689 -0.00495 -0.00030
O33 0.00658 0.00516 -0.00031
O34 -0.00128 0.00070 -0.00311
O35 0.00557 -0.00354 -0.00035
O36 0.00510 0.00363 -0.00033
K1 -0.00042 0.00006 -0.00046
K2 0.00002 0.00000 0.00010
K3 0.00100 -0.00019 -0.00034
K4 0.06685 -0.02226 0.00199
K5 -0.00039 0.00006 0.00041
K6 -0.00008 0.00000 0.00022
K7 -0.00041 0.00006 0.00004
K8 -0.00377 0.00101 0.00036
K9 0.00080 -0.00021 0.00017
K10 -0.00026 0.00000 0.00026
K11 -0.00064 0.00007 -0.00082
K12 -0.00395 0.00095 0.00037
V1 -0.00116 -0.00001 0.00077
V2 -0.00151 0.00001 -0.00199
V3 0.00025 -0.00001 -0.00117
Nb1 -0.00211 0.00003 -0.00080
Nb2 0.01923 0.01075 0.00229
Nb3 -0.02227 -0.00232 0.02130
Sb1 -0.00215 0.00001 -0.00268
Sb2 -0.01629 -0.00166 0.01505
Sb3 0.01368 0.00867 0.00175
Ta1 -0.02339 -0.00239 -0.01562
Ta2 -0.00078 -0.00002 -0.00097
Ta3 -0.01844 -0.00224 -0.01574

K4 moved by 0.01424 -0.00472 0.00000
O1 -0.00050 -0.00017 0.00053
O2 -0.00031 0.00035 0.00007
O3 -0.00032 -0.00039 0.00005
O4 0.00027 -0.00001 0.00063
O5 -0.00005 -0.00071 0.00018
O6 -0.00008 0.00069 0.00020
O7 -0.00074 -0.00015 0.00124
O8 0.00567 -0.00345 -0.00123
O9 0.00527 0.00153 -0.00063
O10 0.00042 -0.00074 -0.00042
O11 0.00490 -0.00196 -0.00012
O12 0.00525 0.00095 -0.00056
O13 0.00178 0.00027 0.00077
O14 0.00050 -0.00039 -0.00013
O15 0.00051 0.00039 -0.00013
O16 0.00019 0.00000 0.00160
O17 0.00088 -0.00131 -0.00008
O18 0.00089 0.00133 -0.00009
O19 -0.00069 -0.00015 -0.00541
O20 0.00395 -0.00159 -0.00024
O21 0.00336 -0.00027 -0.00064
O22 0.00585 -0.00169 -0.00131
O23 0.00587 -0.00308 -0.00058
O24 0.00546 0.00170 -0.00033
O25 -0.00036 -0.00015 -0.00133
O26 0.00213 -0.00189 0.00002
O27 0.00212 0.00191 0.00002
O28 0.00013 0.00001 0.00157
O29 0.00047 -0.00118 0.00026
O30 0.00047 0.00119 0.00026
O31 0.00162 0.00021 -0.00015
O32 -0.00444 0.00218 -0.00051
O33 -0.00414 -0.00239 -0.00050
O34 0.00094 -0.00069 -0.00244
O35 -0.00282 0.00132 0.00000
O36 -0.00238 -0.00136 -0.00002
K1 0.00015 -0.00006 0.00031
K2 -0.00017 0.00000 0.00019
K3 -0.00126 0.00019 -0.00045
K4 -0.06673 0.02227 -0.00135
K5 0.00039 -0.00006 -0.00043
K6 -0.00005 0.00000 0.00021
K7 0.00029 -0.00006 -0.00082
K8 0.00361 -0.00097 0.00044
K9 -0.00097 0.00021 0.00000
K10 -0.00009 0.00000 0.00032
K11 0.00026 -0.00007 0.00023
K12 0.00370 -0.00099 0.00011
V1 -0.00043 0.00000 -0.00212
V2 -0.00127 -0.00001 0.00141
V3 -0.00051 0.00000 -0.00084
Nb1 -0.00132 0.00005 -0.00185
Nb2 -0.02186 -0.01068 0.00085
Nb3 0.01701 0.00235 -0.01328
Sb1 -0.00177 0.00000 -0.00085
Sb2 0.01417 0.00172 -0.01422
Sb3 -0.01769 -0.00867 0.00246
Ta1 0.01864 0.00238 0.02179
Ta2 -0.00206 -0.00005 -0.00108
Ta3 0.01586 0.00211 0.01842

K4 moved by 0.00000 0.00000 -0.01500
O1 -0.00075 0.00000 0.00412
O2 0.00001 0.00014 0.00152
O3 0.00003 -0.00017 0.00151
O4 0.00055 0.00000 0.00419
O5 0.00032 -0.00101 0.00104
O6 0.00031 0.00101 0.00105
O7 -0.00113 0.00000 0.00162
O8 0.00263 -0.00292 -0.00423
O9 0.00260 0.00295 -0.00423
O10 0.00050 0.00000 -0.01169
O11 -0.00053 0.00159 -0.00427
O12 -0.00050 -0.00162 -0.00427
O13 0.00039 0.00000 0.00607
O14 0.00007 -0.00021 0.00140
O15 0.00006 0.00020 0.00141
O16 0.00058 0.00000 0.00740
O17 0.00102 -0.00134 0.00114
O18 0.00102 0.00135 0.00115
O19 0.00062 0.00000 0.00072
O20 -0.00074 0.00092 -0.00431
O21 -0.00071 -0.00095 -0.00431
O22 0.00025 0.00001 -0.01921
O23 0.00158 -0.00169 -0.00399
O24 0.00158 0.00169 -0.00399
O25 0.00106 -0.00001 0.00296
O26 0.00210 -0.00175 0.00174
O27 0.00208 0.00176 0.00174
O28 0.00046 0.00000 0.00740
O29 0.00010 -0.00106 0.00128
O30 0.00008 0.00106 0.00128
O31 -0.00038 -0.00001 0.00593
O32 0.00137 -0.00152 -0.00154
O33 0.00137 0.00153 -0.00154
O34 0.00019 0.00000 -0.01704
O35 0.00213 -0.00184 -0.00157
O36 0.00211 0.00186 -0.00156
K1 -0.00063 0.00000 -0.00106
K2 -0.00014 0.00000 -0.00085
K3 -0.00004 0.00000 -0.00480
K4 0.00177 0.00000 0.07371
K5 0.00052 0.00000 -0.00099
K6 -0.00001 0.00000 -0.00071
K7 0.00035 0.00000 -0.00119
K8 -0.00028 0.00000 0.00351
K9 -0.00006 0.00000 -0.00451
K10 -0.00014 0.00000 -0.00060
K11 -0.00062 0.00000 -0.00118
K12 0.00008 0.00000 0.00340
V1 -0.00054 0.00000 -0.00574
V2 -0.00174 0.00000 -0.00597
V3 -0.00020 0.00000 -0.00789
Nb1 -0.00107 0.00004 -0.00868
Nb2 -0.00207 0.00004 -0.00164
Nb3 0.01520 0.00004 0.00536
Sb1 -0.00227 0.00001 -0.00681
Sb2 0.01403 0.00000 0.00095
Sb3 -0.00162 0.00001 -0.00042
Ta1 -0.02101 -0.00004 0.00314
Ta2 -0.00138 -0.00004 -0.00983
Ta3 -0.02058 -0.00004 0.00389

K4 moved by 0.00000 0.00000 0.01500
O1 0.00114 0.00000 -0.00539
O2 0.00024 -0.00004 -0.00121
O3 0.00026 0.00002 -0.00122
O4 -0.00011 0.00000 -0.00347
O5 0.00049 -0.00113 -0.00078
O6 0.00048 0.00114 -0.00078
O7 0.00114 0.00000 -0.00485
O8 0.00163 -0.00090 0.00328
O9 0.00161 0.00093 0.00329
O10 -0.00026 0.00000 0.01236
O11 0.00013 -0.00049 0.00321
O12 0.00015 0.00047 0.00321
O13 0.00015 0.00000 -0.00506
O14 0.00060 -0.00035 -0.00172
O15 0.00060 0.00034 -0.00172
O16 0.00021 0.00000 -0.00335
O17 0.00030 -0.00086 -0.00101
O18 0.00031 0.00087 -0.00101
O19 -0.00020 0.00000 -0.00532
O20 0.00117 -0.00172 0.00320
O21 0.00119 0.00169 0.00320
O22 0.00005 0.00001 0.01645
O23 -0.00108 0.00133 0.00299
O24 -0.00108 -0.00133 0.00299
O25 -0.00068 -0.00001 -0.00127
O26 0.00154 -0.00157 -0.00147
O27 0.00151 0.00159 -0.00147
O28 -0.00037 0.00000 -0.00401
O29 0.00036 -0.00101 -0.00084
O30 0.00035 0.00101 -0.00083
O31 0.00060 -0.00001 -0.00563
O32 0.00108 -0.00124 0.00076
O33 0.00108 0.00125 0.00076
O34 0.00014 0.00000 0.01149
O35 0.00064 -0.00040 0.00119
O36 0.00062 0.00042 0.00119
K1 0.00035 0.00000 0.00092
K2 -0.00001 0.00000 0.00114
K3 -0.00022 0.00000 0.00411
K4 -0.00175 0.00000 -0.07303
K5 -0.00051 0.00000 0.00098
K6 -0.00013 0.00000 0.00114
K7 -0.00047 0.00000 0.00039
K8 0.00017 0.00000 -0.00271
K9 -0.00012 0.00000 0.00458
K10 -0.00021 0.00000 0.00117
K11 0.00025 0.00000 0.00059
K12 -0.00038 0.00000 -0.00292
V1 -0.00105 0.00000 0.00437
V2 -0.00103 0.00000 0.00537
V3 -0.00006 0.00000 0.00589
Nb1 -0.00236 0.00004 0.00603
Nb2 -0.00056 0.00004 0.00472
Nb3 -0.02047 0.00004 0.00233
Sb1 -0.00166 0.00001 0.00329
Sb2 -0.01616 0.00000 0.00018
Sb3 -0.00240 0.00001 0.00467
Ta1 0.01624 -0.00003 0.00267
Ta2 -0.00146 -0.00004 0.00778
Ta3 0.01799 -0.00004 -0.00086

K5 moved by -0.01424 0.00472 0.00000
O1 -0.00549 0.00171 -0.00066
O2 -0.00496 0.00248 -0.00015
O3 -0.00512 -0.00155 0.00014
O4 0.00080 0.00013 -0.00080
O5 0.00031 -0.00097 0.00008
O6 0.00029 0.00096 0.00008
O7 0.00014 0.00000 -0.00148
O8 0.00167 -0.00172 -0.00074
O9 0.00164 0.00174 -0.00073
O10 -0.00162 -0.00025 0.00048
O11 -0.00406 0.00180 -0.00072
O12 -0.00355 0.00024 -0.00008
O13 -0.00071 0.00069 0.00022
O14 -0.00509 0.00260 0.00012
O15 -0.00477 -0.00118 -0.00021
O16 -0.00102 -0.00026 0.00169
O17 0.00046 -0.00097 0.00009
O18 0.00044 0.00096 0.00008
O19 0.00009 0.00000 -0.00227
O20 0.00089 -0.00071 -0.00071
O21 0.00094 0.00071 -0.00071
O22 0.00099 0.00016 -0.00386
O23 0.00616 -0.00378 -0.00022
O24 0.00585 0.00400 -0.00023
O25 0.00026 0.00073 0.00165
O26 0.00597 -0.00407 -0.00005
O27 0.00550 0.00415 -0.00003
O28 0.00054 0.00015 0.00423
O29 0.00054 -0.00129 0.00030
O30 0.00056 0.00131 0.00033
O31 0.00006 0.00000 0.00049
O32 0.00094 -0.00118 -0.00027
O33 0.00091 0.00116 -0.00027
O34 0.00108 0.00016 0.00031
O35 -0.00219 0.00032 0.00053
O36 -0.00171 0.00147 0.00014
K1 -0.00396 0.00096 0.00004
K2 -0.00034 0.00006 -0.00020
K3 -0.00015 0.00000 -0.00041
K4 -0.00038 0.00006 0.00082
K5 0.06654 -0.02226 0.00035
K6 -0.00047 0.00007 0.00068
K7 -0.00013 0.00000 -0.00042
K8 -0.00049 0.00006 -0.00011
K9 -0.00380 0.00100 0.00001
K10 0.00072 -0.00022 0.00028
K11 -0.00011 0.00000 -0.00028
K12 0.00100 -0.00019 0.00018
V1 -0.00088 0.00001 0.00001
V2 -0.00108 0.00000 -0.00014
V3 -0.00033 0.00000 -0.00227
Nb1 0.01842 0.01059 -0.00072
Nb2 -0.02174 -0.00240 0.01900
Nb3 -0.00298 0.00003 0.00217
Sb1 -0.01713 -0.00167 0.01297
Sb2 0.01486 0.00877 0.00020
Sb3 -0.00233 0.00000 0.00327
Ta1 -0.00156 -0.00002 0.00279
Ta2 -0.01819 -0.00217 -0.01803
Ta3 -0.02223 -0.00239 -0.01695

K5 moved by 0.01424 -0.00472 0.00000
O1 0.00589 -0.00171 -0.00064
O2 0.00527 -0.00238 0.00043
O3 0.00559 0.00127 -0.00004
O4 -0.00035 -0.00014 0.00153
O5 0.00051 -0.00118 0.00019
O6 0.00051 0.00119 0.00018
O7 -0.00014 0.00000 -0.00178
O8 0.00240 -0.00226 -0.00049
O9 0.00238 0.00229 -0.00049
O10 0.00187 0.00024 0.00016
O11 0.00342 -0.00088 -0.00003
O12 0.00283 -0.00110 -0.00051
O13 0.00063 -0.00069 0.00082
O14 0.00568 -0.00313 -0.00048
O15 0.00524 0.00182 -0.00030
O16 0.00182 0.00027 0.00234
O17 0.00087 -0.00124 0.00004
O18 0.00089 0.00126 0.00006
O19 0.00034 0.00001 -0.00236
O20 -0.00028 0.00008 -0.00067
O21 -0.00029 -0.00013 -0.00067
O22 -0.00069 -0.00015 0.00112
O23 -0.00550 0.00359 -0.00052
O24 -0.00518 -0.00380 -0.00051
O25 0.00072 -0.00075 0.00009
O26 -0.00235 0.00077 0.00034
O27 -0.00191 -0.00081 0.00033
O28 -0.00045 -0.00014 -0.00082
O29 -0.00009 -0.00078 0.00014
O30 -0.00013 0.00077 0.00012
O31 0.00015 -0.00001 -0.00018
O32 0.00152 -0.00159 -0.00053
O33 0.00153 0.00161 -0.00053
O34 -0.00076 -0.00016 -0.00587
O35 0.00504 -0.00256 -0.00086
O36 0.00464 0.00070 -0.00031
K1 0.00370 -0.00100 -0.00019
K2 0.00019 -0.00005 0.00048
K3 -0.00012 0.00000 -0.00037
K4 0.00040 -0.00006 -0.00015
K5 -0.06647 0.02227 -0.00042
K6 0.00033 -0.00007 -0.00025
K7 0.00001 0.00000 -0.00037
K8 0.00036 -0.00006 0.00091
K9 0.00360 -0.00096 0.00014
K10 -0.00106 0.00022 0.00032
K11 -0.00027 0.00000 -0.00031
K12 -0.00128 0.00019 0.00028
V1 -0.00072 -0.00001 -0.00137
V2 -0.00170 0.00000 -0.00044
V3 0.00007 0.00000 0.00025
Nb1 -0.02184 -0.01052 -0.00179
Nb2 0.01893 0.00242 -0.01568
Nb3 -0.00212 0.00005 0.00556
Sb1 0.01335 0.00173 -0.01676
Sb2 -0.01712 -0.00877 0.00078
Sb3 -0.00169 0.00001 0.00104
Ta1 -0.00339 -0.00005 0.00307
Ta2 0.01520 0.00205 0.01567
Ta3 0.01999 0.00237 0.02026

K5 moved by 0.00000 0.00000 -0.01500
O1 0.00030 0.00000 -0.01849
O2 -0.00003 0.00114 -0.00379
O3 0.00000 -0.00116 -0.00380
O4 -0.00019 0.00000 0.00448
O5 0.00009 -0.00092 0.00122
O6 0.00009 0.00092 0.00122
O7 -0.00031 0.00000 0.00372
O8 0.00180 -0.00193 0.00098
O9 0.00178 0.00197 0.00098
O10 0.00006 0.00000 0.00660
O11 -0.00120 0.00174 -0.00418
O12 -0.00117 -0.00176 -0.00418
O13 0.00014 0.00000 -0.01374
O14 0.00174 -0.00183 -0.00361
O15 0.00173 0.00182 -0.00361
O16 0.00088 0.00000 0.00690
O17 0.00078 -0.00102 0.00120
O18 0.00078 0.00103 0.00120
O19 -0.00008 0.00000 0.00350
O20 0.00031 -0.00032 0.00072
O21 0.00034 0.00029 0.00071
O22 -0.00069 0.00001 0.00119
O23 0.00034 -0.00011 -0.00148
O24 0.00034 0.00011 -0.00148
O25 0.00043 -0.00001 -0.01108
O26 0.00243 -0.00228 -0.00128
O27 0.00241 0.00229 -0.00128
O28 0.00123 0.00000 0.00439
O29 0.00021 -0.00099 0.00110
O30 0.00019 0.00099 0.00110
O31 -0.00022 0.00000 0.00390
O32 0.00157 -0.00154 0.00115
O33 0.00157 0.00155 0.00114
O34 0.00096 0.00000 0.00104
O35 0.00206 -0.00203 -0.00373
O36 0.00204 0.00205 -0.00373
K1 0.00009 0.00000 0.00310
K2 -0.00052 0.00000 -0.00066
K3 -0.00015 0.00000 -0.00130
K4 0.00045 0.00000 -0.00066
K5 0.00041 0.00000 0.07331
K6 0.00049 0.00000 -0.00066
K7 -0.00009 0.00000 -0.00128
K8 -0.00046 0.00000 -0.00061
K9 -0.00028 0.00000 0.00319
K10 -0.00033 0.00000 -0.00432
K11 -0.00016 0.00000 -0.00130
K12 -0.00019 0.00000 -0.00422
V1 -0.00044 0.00000 -0.00661
V2 -0.00129 0.00000 -0.00729
V3 -0.00023 0.00000 -0.00575
Nb1 -0.00272 0.00004 -0.00440
Nb2 0.01707 0.00004 0.00327
Nb3 -0.00311 0.00004 -0.00331
Sb1 0.01345 0.00001 -0.00134
Sb2 -0.00081 0.00000 -0.00198
Sb3 -0.00166 0.00001 -0.00306
Ta1 -0.00267 -0.00003 -0.00585
Ta2 -0.02014 -0.00004 0.00118
Ta3 -0.01944 -0.00004 0.00154

K5 moved by 0.00000 0.00000 0.01500
O1 0.00010 0.00000 0.01719
O2 0.00044 -0.00085 0.00382
O3 0.00046 0.00082 0.00381
O4 0.00062 0.00000 -0.00376
O5 0.00072 -0.00122 -0.00095
O6 0.00071 0.00123 -0.00095
O7 0.00031 0.00000 -0.00696
O8 0.00227 -0.00204 -0.00221
O9 0.00225 0.00207 -0.00220
O10 0.00020 0.00000 -0.00596
O11 0.00044 -0.00099 0.00367
O12 0.00047 0.00096 0.00367
O13 0.00043 0.00000 0.01479
O14 -0.00124 0.00112 0.00302
O15 -0.00124 -0.00112 0.00302
O16 -0.00008 0.00000 -0.00287
O17 0.00055 -0.00118 -0.00107
O18 0.00055 0.00119 -0.00106
O19 0.00050 0.00000 -0.00813
O20 0.00030 -0.00032 -0.00209
O21 0.00032 0.00029 -0.00210
O22 0.00101 0.00000 -0.00390
O23 0.00033 -0.00008 0.00077
O24 0.00033 0.00008 0.00077
O25 -0.00007 -0.00001 0.01281
O26 0.00120 -0.00104 0.00154
O27 0.00118 0.00105 0.00154
O28 -0.00113 0.00000 -0.00102
O29 0.00025 -0.00108 -0.00066
O30 0.00023 0.00108 -0.00066
O31 0.00043 0.00000 -0.00359
O32 0.00087 -0.00123 -0.00194
O33 0.00087 0.00123 -0.00194
O34 -0.00066 0.00000 -0.00658
O35 0.00089 -0.00005 0.00363
O36 0.00087 0.00007 0.00363
K1 -0.00040 0.00000 -0.00325
K2 0.00037 0.00000 0.00095
K3 -0.00011 0.00000 0.00053
K4 -0.00044 0.00000 0.00131
K5 -0.00039 0.00000 -0.07332
K6 -0.00062 0.00000 0.00109
K7 -0.00003 0.00000 0.00049
K8 0.00033 0.00000 0.00140
K9 0.00014 0.00000 -0.00303
K10 -0.00002 0.00000 0.00481
K11 -0.00021 0.00000 0.00071
K12 -0.00008 0.00000 0.00479
V1 -0.00114 0.00000 0.00525
V2 -0.00149 0.00000 0.00670
V3 -0.00003 0.00000 0.00374
Nb1 -0.00071 0.00004 0.00183
Nb2 -0.01988 0.00004 -0.00029
Nb3 -0.00198 0.00004 0.01103
Sb1 -0.01724 0.00000 -0.00215
Sb2 -0.00145 0.00000 0.00301
Sb3 -0.00237 0.00001 0.00737
Ta1 -0.00227 -0.00003 0.01172
Ta2 0.01714 -0.00004 -0.00321
Ta3 0.01720 -0.00004 0.00142

K6 moved by -0.01424 0.00472 0.00000
O1 0.00101 0.00015 -0.00309
O2 -0.00413 0.00097 0.00042
O3 -0.00420 0.00163 0.00185
O4 -0.00590 0.00124 -0.00292
O5 -0.00401 -0.00105 -0.00157
O6 -0.00660 0.00064 -0.00361
O7 -0.00159 -0.00017 0.00101
O8 0.00283 -0.00258 -0.00082
O9 0.00280 0.00262 -0.00082
O10 0.00025 0.00000 0.00049
O11 0.00028 0.00007 -0.00046
O12 0.00034 -0.00007 -0.00046
O13 0.00113 0.00015 0.00347
O14 0.00601 -0.00378 -0.00008
O15 0.00567 0.00398 -0.00004
O16 -0.00686 0.00053 0.00393
O17 0.00395 -0.00350 0.00055
O18 0.00399 0.00374 0.00060
O19 0.00028 0.00006 0.00025
O20 -0.00044 0.00028 -0.00095
O21 -0.00046 -0.00035 -0.00095
O22 0.00019 0.00001 -0.00129
O23 0.00002 0.00013 -0.00028
O24 -0.00001 -0.00015 -0.00028
O25 -0.00155 -0.00026 0.00071
O26 -0.00172 -0.00030 0.00057
O27 -0.00107 0.00212 0.00018
O28 0.00409 0.00055 0.00277
O29 -0.00307 0.00010 0.00067
O30 -0.00254 0.00366 0.00220
O31 0.00178 0.00012 -0.00473
O32 0.00112 -0.00135 -0.00019
O33 0.00113 0.00137 -0.00018
O34 -0.00007 -0.00001 -0.00273
O35 0.00106 -0.00088 -0.00036
O36 0.00103 0.00090 -0.00037
K1 0.00100 -0.00019 -0.00018
K2 -0.00375 0.00089 0.00014
K3 -0.00063 0.00003 0.00010
K4 -0.00001 0.00000 0.00039
K5 -0.00040 0.00007 0.00052
K6 0.07502 -0.02246 -0.00949
K7 0.00135 -0.00020 -0.00018
K8 0.00001 0.00000 0.00043
K9 -0.00048 0.00006 -0.00039
K10 -0.00386 0.00095 0.00028
K11 -0.00069 0.00003 -0.00087
K12 -0.00020 0.00000 0.00029
V1 0.01224 0.00972 -0.00104
V2 -0.01150 -0.00063 -0.01220
V3 -0.02082 -0.00317 0.01859
Nb1 -0.02422 -0.00258 0.01702
Nb2 -0.00168 0.00003 -0.00001
Nb3 -0.00134 0.00006 0.00253
Sb1 0.01407 0.00924 -0.00138
Sb2 -0.00146 0.00000 0.00189
Sb3 -0.00204 -0.00001 0.00499
Ta1 -0.00344 -0.00004 0.00130
Ta2 -0.02162 -0.00230 -0.01784
Ta3 -0.00031 -0.00001 0.00163

K6 moved by 0.01424 -0.00472 0.00000
O1 -0.00061 -0.00016 0.00182
O2 0.00431 -0.00086 -0.00008
O3 0.00425 -0.00164 -0.00130
O4 0.00633 -0.00132 0.00361
O5 0.00480 -0.00111 0.00182
O6 0.00722 0.00169 0.00361
O7 0.00160 0.00017 -0.00428
O8 0.00124 -0.00139 -0.00040
O9 0.00122 0.00142 -0.00040
O10 0.00000 -0.00001 0.00016
O11 -0.00085 0.00084 -0.00032
O12 -0.00086 -0.00089 -0.00033
O13 -0.00059 -0.00016 -0.00245
O14 -0.00534 0.00323 -0.00026
O15 -0.00501 -0.00344 -0.00029
O16 0.00666 -0.00053 0.00013
O17 -0.00262 0.00130 -0.00041
O18 -0.00265 -0.00152 -0.00045
O19 0.00013 -0.00006 -0.00484
O20 0.00106 -0.00092 -0.00043
O21 0.00112 0.00092 -0.00043
O22 0.00012 0.00001 -0.00145
O23 0.00065 -0.00032 -0.00044
O24 0.00068 0.00034 -0.00045
O25 0.00192 0.00024 0.00099
O26 0.00543 -0.00302 -0.00025
O27 0.00487 0.00112 0.00030
O28 -0.00369 -0.00056 0.00063
O29 0.00361 -0.00219 -0.00029
O30 0.00321 -0.00174 -0.00203
O31 -0.00156 -0.00013 0.00506
O32 0.00132 -0.00141 -0.00060
O33 0.00131 0.00140 -0.00061
O34 0.00038 0.00001 -0.00283
O35 0.00170 -0.00135 0.00000
O36 0.00169 0.00138 0.00000
K1 -0.00128 0.00020 0.00001
K2 0.00363 -0.00092 0.00016
K3 0.00036 -0.00003 -0.00088
K4 0.00002 0.00000 0.00027
K5 0.00041 -0.00007 -0.00054
K6 -0.07467 0.02242 0.00998
K7 -0.00147 0.00020 -0.00058
K8 -0.00014 0.00000 0.00036
K9 0.00031 -0.00006 0.00054
K10 0.00350 -0.00091 0.00029
K11 0.00032 -0.00003 0.00027
K12 -0.00007 0.00000 0.00020
V1 -0.01382 -0.00963 -0.00023
V2 0.00861 0.00060 0.01145
V3 0.02082 0.00325 -0.02101
Nb1 0.02058 0.00260 -0.01931
Nb2 -0.00096 0.00004 0.00302
Nb3 -0.00376 0.00002 0.00522
Sb1 -0.01800 -0.00924 -0.00225
Sb2 -0.00080 0.00001 -0.00080
Sb3 -0.00199 0.00002 -0.00069
Ta1 -0.00149 -0.00003 0.00454
Ta2 0.01895 0.00229 0.01607
Ta3 -0.00211 -0.00006 0.00137

K6 moved by 0.00000 0.00000 -0.01500
O1 -0.00070 0.00000 0.00137
O2 0.00065 0.00227 -0.00532
O3 0.00067 -0.00230 -0.00533
O4 -0.00120 0.00000 -0.01798
O5 -0.00367 -0.00315 -0.00638
O6 -0.00368 0.00315 -0.00638
O7 -0.00002 0.00000 0.00355
O8 0.00192 -0.00192 0.00052
O9 0.00190 0.00195 0.00052
O10 0.00014 0.00000 0.00381
O11 -0.00023 0.00040 0.00078
O12 -0.00021 -0.00042 0.00078
O13 0.00105 0.00000 0.00325
O14 -0.00017 0.00013 -0.00144
O15 -0.00018 -0.00014 -0.00144
O16 -0.00084 0.00000 -0.01078
O17 -0.00013 -0.00025 -0.00113
O18 -0.00013 0.00026 -0.00113
O19 0.00143 0.00000 -0.00151
O20 0.00006 -0.00036 0.00085
O21 0.00008 0.00033 0.00085
O22 0.00010 0.00001 0.00241
O23 0.00060 -0.00017 0.00098
O24 0.00060 0.00017 0.00098
O25 0.00028 -0.00001 0.00644
O26 0.00295 -0.00273 -0.00361
O27 0.00293 0.00274 -0.00361
O28 -0.00075 0.00000 -0.01292
O29 -0.00032 0.00294 -0.00410
O30 -0.00033 -0.00293 -0.00410
O31 -0.00113 0.00000 0.00347
O32 0.00179 -0.00160 0.00088
O33 0.00178 0.00161 0.00088
O34 0.00021 0.00000 0.00307
O35 0.00116 -0.00108 0.00128
O36 0.00114 0.00110 0.00128
K1 -0.00031 0.00000 -0.00453
K2 0.00023 0.00000 0.00290
K3 0.00051 0.00000 -0.00100
K4 0.00002 0.00000 -0.00059
K5 0.00049 0.00000 -0.00089
K6 -0.01031 0.00000 0.08225
K7 -0.00028 0.00000 -0.00590
K8 -0.00001 0.00000 -0.00062
K9 -0.00046 0.00000 -0.00073
K10 -0.00024 0.00000 0.00306
K11 -0.00065 0.00000 -0.00090
K12 -0.00019 0.00000 -0.00066
V1 0.00334 0.00000 -0.00097
V2 -0.00815 0.00000 0.00507
V3 0.02216 0.00000 -0.00237
Nb1 0.01894 0.00004 -0.00068
Nb2 -0.00178 0.00004 -0.00400
Nb3 -0.00299 0.00004 -0.00426
Sb1 -0.00323 0.00001 -0.00329
Sb2 -0.00080 0.00000 -0.00399
Sb3 -0.00133 0.00001 -0.00311
Ta1 -0.00319 -0.00003 -0.00126
Ta2 -0.01828 -0.00004 0.00233
Ta3 -0.00127 -0.00004 -0.00663

K6 moved by 0.00000 0.00000 0.01500
O1 0.00111 0.00000 -0.00261
O2 -0.00065 -0.00240 0.00598
O3 -0.00063 0.00237 0.00597
O4 0.00162 0.00000 0.01869
O5 0.00424 0.00070 0.00632
O6 0.00423 -0.00069 0.00632
O7 0.00003 0.00000 -0.00683
O8 0.00215 -0.00206 -0.00174
O9 0.00212 0.00209 -0.00174
O10 0.00012 0.00000 -0.00316
O11 -0.00034 0.00051 -0.00156
O12 -0.00032 -0.00054 -0.00157
O13 -0.00052 0.00000 -0.00220
O14 0.00084 -0.00068 0.00113
O15 0.00083 0.00067 0.00113
O16 0.00168 0.00000 0.01484
O17 0.00145 -0.00195 0.00126
O18 0.00145 0.00195 0.00126
O19 -0.00100 0.00000 -0.00313
O20 0.00055 -0.00028 -0.00223
O21 0.00057 0.00025 -0.00223
O22 0.00021 0.00001 -0.00515
O23 0.00007 -0.00002 -0.00171
O24 0.00007 0.00002 -0.00171
O25 0.00009 -0.00001 -0.00474
O26 0.00086 -0.00045 0.00413
O27 0.00083 0.00047 0.00413
O28 0.00083 0.00000 0.01631
O29 0.00099 -0.00486 0.00430
O30 0.00098 0.00487 0.00430
O31 0.00134 -0.00001 -0.00318
O32 0.00067 -0.00116 -0.00167
O33 0.00067 0.00117 -0.00167
O34 0.00010 0.00000 -0.00863
O35 0.00161 -0.00115 -0.00165
O36 0.00159 0.00117 -0.00165
K1 0.00003 0.00000 0.00447
K2 -0.00040 0.00000 -0.00262
K3 -0.00077 0.00000 0.00023
K4 0.00000 0.00000 0.00125
K5 -0.00049 0.00000 0.00087
K6 0.01021 0.00000 -0.08178
K7 0.00016 0.00000 0.00500
K8 -0.00012 0.00000 0.00142
K9 0.00030 0.00000 0.00088
K10 -0.00008 0.00000 -0.00249
K11 0.00027 0.00000 0.00031
K12 -0.00008 0.00000 0.00115
V1 -0.00498 0.00000 -0.00032
V2 0.00531 0.00000 -0.00559
V3 -0.02214 0.00000 0.00034
Nb1 -0.02258 0.00004 -0.00201
Nb2 -0.00084 0.00004 0.00701
Nb3 -0.00211 0.00004 0.01200
Sb1 -0.00068 0.00001 -0.00031
Sb2 -0.00147 0.00000 0.00507
Sb3 -0.00268 0.00001 0.00743
Ta1 -0.00176 -0.00003 0.00713
Ta2 0.01559 -0.00004 -0.00442
Ta3 -0.00115 -0.00004 0.00966

K7 moved by -0.01424 0.00472 0.00000
O1 0.00033 0.00000 -0.00078
O2 0.00008 0.00000 -0.00005
O3 0.00011 -0.00002 -0.00007
O4 -0.00146 -0.00020 -0.00185
O5 -0.00388 -0.00097 0.00177
O6 -0.00640 0.00042 0.00373
O7 -0.00552 0.00098 0.00172
O8 0.00604 -0.00424 -0.00070
O9 0.00552 0.00430 -0.00071
O10 0.00061 0.00013 0.00239
O11 0.00013 0.00017 -0.00028
O12 0.00018 -0.00018 -0.00028
O13 0.00036 0.00000 0.00134
O14 0.00123 -0.00095 0.00002
O15 0.00126 0.00097 0.00003
O16 0.00047 0.00006 -0.00056
O17 0.00396 -0.00353 -0.00042
O18 0.00399 0.00375 -0.00046
O19 -0.00836 0.00048 -0.00452
O20 -0.00496 0.00218 -0.00081
O21 -0.00509 -0.00138 -0.00048
O22 0.00082 0.00016 -0.00238
O23 0.00012 0.00006 -0.00035
O24 0.00011 -0.00007 -0.00034
O25 0.00001 -0.00001 0.00104
O26 0.00122 -0.00119 0.00033
O27 0.00118 0.00119 0.00035
O28 0.00169 0.00009 0.00720
O29 -0.00317 0.00002 -0.00024
O30 -0.00272 0.00372 -0.00184
O31 0.00425 0.00056 0.00009
O32 -0.00482 0.00121 -0.00074
O33 -0.00518 0.00054 -0.00187
O34 -0.00133 -0.00027 -0.00250
O35 0.00112 -0.00093 -0.00004
O36 0.00110 0.00095 -0.00003
K1 -0.00004 0.00000 -0.00011
K2 -0.00058 0.00003 -0.00031
K3 -0.00378 0.00091 -0.00028
K4 -0.00034 0.00005 0.00072
K5 -0.00006 0.00000 -0.00004
K6 0.00134 -0.00020 -0.00001
K7 0.07475 -0.02236 0.01038
K8 0.00081 -0.00022 0.00057
K9 -0.00011 0.00000 0.00000
K10 -0.00066 0.00003 0.00083
K11 -0.00378 0.00095 -0.00036
K12 -0.00043 0.00006 -0.00015
V1 0.01185 0.00921 -0.00074
V2 -0.01161 -0.00062 0.01180
V3 -0.02122 -0.00317 -0.02155
Nb1 -0.00285 0.00001 0.00029
Nb2 -0.00162 0.00003 0.00181
Nb3 0.01811 0.01113 0.00343
Sb1 -0.00105 0.00003 -0.00077
Sb2 -0.00135 0.00000 -0.00048
Sb3 -0.01672 -0.00156 0.01578
Ta1 -0.02127 -0.00226 -0.01493
Ta2 -0.00181 -0.00005 -0.00484
Ta3 -0.00059 -0.00002 0.00123

K7 moved by 0.01424 -0.00472 0.00000
O1 0.00007 0.00000 -0.00050
O2 0.00016 0.00010 0.00037
O3 0.00017 -0.00013 0.00036
O4 0.00191 0.00019 0.00259
O5 0.00468 -0.00119 -0.00149
O6 0.00703 0.00190 -0.00321
O7 0.00551 -0.00103 -0.00496
O8 -0.00198 0.00027 -0.00050
O9 -0.00150 -0.00027 -0.00049
O10 -0.00036 -0.00014 -0.00173
O11 -0.00070 0.00074 -0.00050
O12 -0.00070 -0.00078 -0.00051
O13 0.00018 -0.00001 -0.00031
O14 -0.00056 0.00040 -0.00034
O15 -0.00060 -0.00043 -0.00036
O16 0.00031 -0.00005 0.00459
O17 -0.00263 0.00133 0.00054
O18 -0.00265 -0.00153 0.00059
O19 0.00773 -0.00049 -0.00011
O20 0.00564 -0.00280 -0.00062
O21 0.00594 0.00181 -0.00111
O22 -0.00051 -0.00015 -0.00035
O23 0.00055 -0.00025 -0.00037
O24 0.00056 0.00026 -0.00038
O25 0.00037 0.00000 0.00066
O26 0.00242 -0.00213 -0.00006
O27 0.00241 0.00216 -0.00008
O28 -0.00160 -0.00008 -0.00383
O29 0.00371 -0.00209 0.00075
O30 0.00339 -0.00181 0.00259
O31 -0.00376 -0.00060 0.00023
O32 0.00719 -0.00396 -0.00008
O33 0.00740 0.00235 0.00084
O34 0.00163 0.00026 -0.00307
O35 0.00164 -0.00130 -0.00033
O36 0.00162 0.00132 -0.00034
K1 -0.00023 0.00000 -0.00003
K2 0.00043 -0.00003 0.00060
K3 0.00354 -0.00095 -0.00050
K4 0.00036 -0.00006 -0.00006
K5 0.00007 0.00000 0.00002
K6 -0.00148 0.00020 0.00041
K7 -0.07429 0.02235 -0.01127
K8 -0.00094 0.00022 0.00025
K9 -0.00006 0.00000 0.00015
K10 0.00032 -0.00003 -0.00025
K11 0.00338 -0.00090 -0.00023
K12 0.00016 -0.00006 0.00064
V1 -0.01343 -0.00913 -0.00069
V2 0.00872 0.00059 -0.01224
V3 0.02124 0.00325 0.01995
Nb1 -0.00057 0.00006 -0.00291
Nb2 -0.00102 0.00005 0.00121
Nb3 -0.02320 -0.01107 0.00440
Sb1 -0.00287 -0.00002 -0.00276
Sb2 -0.00091 0.00000 0.00156
Sb3 0.01284 0.00162 -0.01171
Ta1 0.01612 0.00213 0.02042
Ta2 -0.00103 -0.00002 0.00279
Ta3 -0.00183 -0.00005 0.00178

K7 moved by 0.00000 0.00000 -0.01500
O1 0.00021 0.00000 0.00296
O2 -0.00033 0.00018 0.00149
O3 -0.00031 -0.00021 0.00148
O4 0.00054 0.00000 0.00361
O5 0.00433 0.00011 -0.00619
O6 0.00433 -0.00010 -0.00619
O7 0.00092 0.00000 -0.02424
O8 0.00301 -0.00289 -0.00196
O9 0.00298 0.00292 -0.00195
O10 0.00097 0.00000 0.00187
O11 -0.00040 0.00057 0.00081
O12 -0.00037 -0.00059 0.00080
O13 0.00026 0.00000 0.00578
O14 0.00055 -0.00044 0.00094
O15 0.00054 0.00043 0.00094
O16 -0.00063 0.00000 0.00319
O17 0.00141 -0.00190 -0.00090
O18 0.00142 0.00191 -0.00090
O19 0.00130 0.00000 -0.01396
O20 -0.00001 0.00074 -0.00492
O21 0.00001 -0.00077 -0.00492
O22 -0.00070 0.00001 0.00251
O23 -0.00005 0.00008 0.00095
O24 -0.00005 -0.00008 0.00095
O25 0.00015 -0.00001 0.00473
O26 0.00202 -0.00162 0.00167
O27 0.00200 0.00163 0.00167
O28 0.00102 0.00000 0.00630
O29 0.00068 -0.00479 -0.00389
O30 0.00067 0.00479 -0.00389
O31 0.00162 -0.00001 -0.01221
O32 0.00049 -0.00315 -0.00562
O33 0.00049 0.00315 -0.00562
O34 0.00013 0.00000 0.00160
O35 0.00176 -0.00127 0.00117
O36 0.00173 0.00129 0.00117
K1 -0.00018 0.00000 -0.00108
K2 -0.00071 0.00000 -0.00047
K3 -0.00020 0.00000 0.00239
K4 0.00046 0.00000 -0.00046
K5 -0.00002 0.00000 -0.00090
K6 0.00014 0.00000 -0.00518
K7 0.01133 0.00000 0.08114
K8 0.00004 0.00000 -0.00412
K9 -0.00002 0.00000 -0.00082
K10 0.00028 0.00000 -0.00031
K11 -0.00025 0.00000 0.00241
K12 -0.00060 0.00000 -0.00061
V1 -0.00516 0.00000 0.00224
V2 0.00511 0.00000 0.00386
V3 -0.02229 0.00000 -0.00390
Nb1 -0.00117 0.00004 -0.00568
Nb2 -0.00058 0.00004 -0.00491
Nb3 -0.00120 0.00004 0.00418
Sb1 -0.00179 0.00001 -0.00748
Sb2 -0.00160 0.00000 -0.00382
Sb3 0.01160 0.00001 0.00420
Ta1 -0.02256 -0.00003 0.00368
Ta2 -0.00213 -0.00004 -0.00819
Ta3 -0.00118 -0.00004 -0.00540

K7 moved by 0.00000 0.00000 0.01500
O1 0.00019 0.00000 -0.00422
O2 0.00058 -0.00008 -0.00118
O3 0.00060 0.00006 -0.00119
O4 -0.00009 0.00000 -0.00286
O5 -0.00375 -0.00255 0.00677
O6 -0.00376 0.00255 0.00677
O7 -0.00094 0.00000 0.02099
O8 0.00106 -0.00109 0.00073
O9 0.00104 0.00112 0.00073
O10 -0.00071 0.00000 -0.00124
O11 -0.00017 0.00034 -0.00159
O12 -0.00015 -0.00037 -0.00159
O13 0.00028 0.00000 -0.00474
O14 0.00012 -0.00011 -0.00125
O15 0.00012 0.00010 -0.00125
O16 0.00144 0.00000 0.00088
O17 -0.00010 -0.00030 0.00104
O18 -0.00009 0.00031 0.00105
O19 -0.00082 0.00000 0.00933
O20 0.00078 -0.00120 0.00329
O21 0.00081 0.00117 0.00329
O22 0.00100 0.00001 -0.00525
O23 0.00072 -0.00027 -0.00167
O24 0.00072 0.00027 -0.00167
O25 0.00023 -0.00001 -0.00301
O26 0.00161 -0.00170 -0.00140
O27 0.00158 0.00172 -0.00140
O28 -0.00094 0.00000 -0.00289
O29 0.00000 0.00286 0.00458
O30 -0.00002 -0.00286 0.00458
O31 -0.00141 0.00000 0.01254
O32 0.00174 0.00015 0.00450
O33 0.00174 -0.00015 0.00450
O34 0.00018 0.00000 -0.00717
O35 0.00101 -0.00096 -0.00154
O36 0.00099 0.00098 -0.00154
K1 -0.00010 0.00000 0.00093
K2 0.00057 0.00000 0.00076
K3 -0.00008 0.00000 -0.00316
K4 -0.00044 0.00000 0.00112
K5 0.00003 0.00000 0.00088
K6 -0.00028 0.00000 0.00572
K7 -0.01147 0.00000 -0.08196
K8 -0.00017 0.00000 0.00483
K9 -0.00015 0.00000 0.00098
K10 -0.00062 0.00000 0.00088
K11 -0.00010 0.00000 -0.00300
K12 0.00033 0.00000 0.00110
V1 0.00352 0.00000 -0.00364
V2 -0.00795 0.00000 -0.00452
V3 0.02232 0.00000 0.00189
Nb1 -0.00227 0.00004 0.00302
Nb2 -0.00205 0.00004 0.00791
Nb3 -0.00389 0.00004 0.00361
Sb1 -0.00213 0.00001 0.00395
Sb2 -0.00067 0.00000 0.00490
Sb3 -0.01550 0.00001 0.00014
Ta1 0.01742 -0.00003 0.00222
Ta2 -0.00070 -0.00004 0.00612
Ta3 -0.00124 -0.00004 0.00840

K8 moved by -0.01424 0.00472 0.00000
O1 0.00097 0.00016 0.00032
O2 0.00000 0.00011 0.00012
O3 0.00001 -0.00015 0.00011
O4 0.00010 -0.00001 0.00005
O5 0.00022 -0.00095 0.00004
O6 0.00019 0.00094 0.00005
O7 -0.00138 -0.00026 -0.00176
O8 0.00625 -0.00448 -0.00056
O9 0.00576 0.00456 -0.00056
O10 -0.00176 0.00069 -0.00064
O11 0.00423 -0.00217 -0.00030
O12 0.00374 0.00217 -0.00030
O13 0.00084 0.00014 -0.00228
O14 0.00079 -0.00059 -0.00031
O15 0.00082 0.00061 -0.00032
O16 0.00035 0.00001 0.00147
O17 0.00096 -0.00134 -0.00008
O18 0.00099 0.00136 -0.00009
O19 0.00069 0.00014 -0.00497
O20 -0.00488 0.00209 -0.00050
O21 -0.00511 -0.00119 -0.00087
O22 -0.00123 0.00069 -0.00242
O23 -0.00500 0.00289 -0.00082
O24 -0.00430 -0.00132 -0.00062
O25 -0.00135 -0.00028 0.00088
O26 0.00159 -0.00151 -0.00005
O27 0.00154 0.00151 -0.00005
O28 0.00015 0.00001 0.00121
O29 0.00011 -0.00092 0.00021
O30 0.00009 0.00091 0.00021
O31 0.00069 0.00013 0.00104
O32 -0.00429 0.00170 -0.00089
O33 -0.00410 -0.00051 -0.00058
O34 -0.00529 0.00110 -0.00258
O35 -0.00362 0.00117 0.00006
O36 -0.00390 -0.00008 -0.00042
K1 0.00080 -0.00021 -0.00009
K2 -0.00013 0.00000 0.00023
K3 -0.00051 0.00006 -0.00078
K4 -0.00367 0.00097 0.00012
K5 -0.00042 0.00006 -0.00038
K6 0.00001 0.00000 0.00026
K7 0.00081 -0.00022 -0.00031
K8 0.06645 -0.02248 0.00055
K9 -0.00039 0.00006 0.00055
K10 -0.00019 0.00000 0.00038
K11 -0.00046 0.00005 0.00009
K12 -0.00386 0.00098 0.00007
V1 -0.00049 0.00000 -0.00037
V2 -0.00159 0.00000 0.00126
V3 -0.00018 0.00001 -0.00132
Nb1 -0.00220 0.00002 -0.00157
Nb2 -0.01868 -0.00216 0.01917
Nb3 0.01776 0.01055 0.00374
Sb1 -0.00151 0.00001 -0.00151
Sb2 -0.01728 -0.00176 -0.01425
Sb3 -0.01721 -0.00165 -0.01241
Ta1 -0.01923 -0.00204 0.02081
Ta2 -0.00175 -0.00004 0.00088
Ta3 0.01904 0.01044 0.00107

K8 moved by 0.01424 -0.00472 0.00000
O1 -0.00058 -0.00016 -0.00158
O2 0.00024 -0.00002 0.00019
O3 0.00027 0.00000 0.00019
O4 0.00035 0.00000 0.00068
O5 0.00059 -0.00119 0.00022
O6 0.00060 0.00120 0.00021
O7 0.00138 0.00026 -0.00148
O8 -0.00219 0.00052 -0.00068
O9 -0.00174 -0.00053 -0.00068
O10 0.00136 -0.00069 0.00131
O11 -0.00478 0.00307 -0.00047
O12 -0.00426 -0.00312 -0.00047
O13 -0.00030 -0.00015 0.00333
O14 -0.00013 0.00004 -0.00001
O15 -0.00016 -0.00007 0.00000
O16 0.00045 0.00000 0.00257
O17 0.00036 -0.00087 0.00021
O18 0.00034 0.00086 0.00023
O19 -0.00027 -0.00013 0.00033
O20 0.00555 -0.00272 -0.00084
O21 0.00594 0.00163 -0.00031
O22 0.00220 -0.00069 -0.00034
O23 0.00575 -0.00310 0.00007
O24 0.00517 0.00142 -0.00028
O25 0.00172 0.00027 0.00083
O26 0.00205 -0.00181 0.00032
O27 0.00205 0.00184 0.00032
O28 -0.00006 0.00000 0.00218
O29 0.00035 -0.00116 0.00023
O30 0.00034 0.00116 0.00024
O31 -0.00047 -0.00014 -0.00073
O32 0.00666 -0.00446 0.00012
O33 0.00635 0.00338 -0.00004
O34 0.00560 -0.00110 -0.00297
O35 0.00633 -0.00342 -0.00047
O36 0.00645 0.00249 -0.00015
K1 -0.00108 0.00021 -0.00004
K2 -0.00001 0.00000 0.00006
K3 0.00025 -0.00006 0.00001
K4 0.00371 -0.00101 0.00055
K5 0.00043 -0.00006 0.00037
K6 -0.00014 0.00000 0.00017
K7 -0.00093 0.00022 -0.00051
K8 -0.06659 0.02247 0.00024
K9 0.00022 -0.00006 -0.00040
K10 -0.00016 0.00000 0.00020
K11 0.00009 -0.00005 -0.00068
K12 0.00357 -0.00093 0.00041
V1 -0.00110 0.00000 -0.00099
V2 -0.00120 0.00000 -0.00185
V3 -0.00008 -0.00001 -0.00069
Nb1 -0.00123 0.00006 -0.00108
Nb2 0.01621 0.00229 -0.01646
Nb3 -0.02283 -0.01047 0.00388
Sb1 -0.00241 0.00000 -0.00201
Sb2 0.01487 0.00172 0.01508
Sb3 0.01334 0.00171 0.01699
Ta1 0.01413 0.00192 -0.01466
Ta2 -0.00110 -0.00003 -0.00295
Ta3 -0.02148 -0.01051 0.00204

K8 moved by 0.00000 0.00000 -0.01500
O1 0.00109 0.00000 0.00418
O2 0.00029 0.00005 0.00175
O3 0.00031 -0.00007 0.00174
O4 0.00063 0.00000 0.00458
O5 0.00008 -0.00092 0.00120
O6 0.00008 0.00092 0.00120
O7 -0.00048 0.00000 0.00336
O8 0.00129 -0.00123 -0.00188
O9 0.00127 0.00126 -0.00188
O10 0.00003 0.00000 -0.01128
O11 -0.00107 0.00122 -0.00153
O12 -0.00105 -0.00125 -0.00153
O13 -0.00049 0.00000 0.00408
O14 0.00042 -0.00036 0.00118
O15 0.00042 0.00035 0.00118
O16 0.00059 0.00000 0.00723
O17 0.00080 -0.00128 0.00102
O18 0.00081 0.00129 0.00102
O19 -0.00096 0.00000 0.00027
O20 0.00046 -0.00114 -0.00456
O21 0.00048 0.00111 -0.00456
O22 -0.00004 0.00001 -0.01339
O23 -0.00128 0.00156 -0.00385
O24 -0.00128 -0.00156 -0.00385
O25 0.00005 -0.00001 0.00448
O26 0.00158 -0.00162 0.00176
O27 0.00156 0.00163 0.00176
O28 0.00037 0.00000 0.00675
O29 0.00057 -0.00121 0.00123
O30 0.00056 0.00121 0.00123
O31 0.00052 -0.00001 0.00411
O32 0.00012 -0.00055 -0.00348
O33 0.00012 0.00055 -0.00348
O34 -0.00011 0.00000 -0.02426
O35 0.00151 -0.00215 -0.00426
O36 0.00149 0.00217 -0.00426
K1 -0.00010 0.00000 -0.00459
K2 -0.00015 0.00000 -0.00073
K3 -0.00069 0.00000 -0.00125
K4 -0.00005 0.00000 0.00344
K5 -0.00054 0.00000 -0.00101
K6 -0.00003 0.00000 -0.00081
K7 0.00011 0.00000 -0.00483
K8 0.00009 0.00000 0.07370
K9 0.00038 0.00000 -0.00092
K10 -0.00010 0.00000 -0.00061
K11 0.00027 0.00000 -0.00110
K12 -0.00005 0.00000 0.00335
V1 -0.00068 0.00000 -0.00709
V2 -0.00117 0.00000 -0.00563
V3 -0.00064 0.00000 -0.00657
Nb1 -0.00209 0.00004 -0.00864
Nb2 0.01753 0.00004 0.00208
Nb3 -0.00190 0.00004 0.00226
Sb1 -0.00187 0.00001 -0.00817
Sb2 -0.01627 0.00000 0.00042
Sb3 -0.01716 0.00001 0.00261
Ta1 0.01531 -0.00004 0.00391
Ta2 -0.00105 -0.00004 -0.00795
Ta3 0.00011 -0.00004 0.00086

K8 moved by 0.00000 0.00000 0.01500
O1 -0.00068 0.00000 -0.00545
O2 -0.00004 0.00005 -0.00144
O3 -0.00002 -0.00007 -0.00145
O4 -0.00019 0.00000 -0.00385
O5 0.00073 -0.00122 -0.00093
O6 0.00072 0.00122 -0.00093
O7 0.00048 0.00000 -0.00659
O8 0.00278 -0.00274 0.00067
O9 0.00275 0.00278 0.00067
O10 0.00025 -0.00001 0.01195
O11 0.00050 -0.00031 0.00073
O12 0.00053 0.00029 0.00073
O13 0.00102 0.00000 -0.00306
O14 0.00025 -0.00020 -0.00150
O15 0.00025 0.00019 -0.00150
O16 0.00020 0.00000 -0.00318
O17 0.00052 -0.00093 -0.00089
O18 0.00052 0.00093 -0.00088
O19 0.00139 0.00000 -0.00487
O20 0.00032 0.00070 0.00346
O21 0.00034 -0.00073 0.00346
O22 0.00032 0.00001 0.01063
O23 0.00211 -0.00159 0.00287
O24 0.00211 0.00159 0.00287
O25 0.00033 0.00000 -0.00278
O26 0.00205 -0.00170 -0.00148
O27 0.00202 0.00172 -0.00148
O28 -0.00029 0.00000 -0.00336
O29 -0.00012 -0.00086 -0.00079
O30 -0.00013 0.00086 -0.00079
O31 -0.00031 0.00000 -0.00380
O32 0.00217 -0.00238 0.00295
O33 0.00216 0.00239 0.00295
O34 0.00042 0.00000 0.01871
O35 0.00109 -0.00028 0.00362
O36 0.00107 0.00030 0.00362
K1 -0.00017 0.00000 0.00436
K2 0.00001 0.00000 0.00102
K3 0.00043 0.00000 0.00048
K4 0.00004 0.00000 -0.00278
K5 0.00054 0.00000 0.00100
K6 -0.00010 0.00000 0.00124
K7 -0.00023 0.00000 0.00412
K8 -0.00024 0.00000 -0.07290
K9 -0.00055 0.00000 0.00107
K10 -0.00025 0.00000 0.00118
K11 -0.00065 0.00000 0.00050
K12 -0.00019 0.00000 -0.00287
V1 -0.00090 0.00000 0.00573
V2 -0.00161 0.00000 0.00503
V3 0.00039 0.00000 0.00456
Nb1 -0.00136 0.00004 0.00599
Nb2 -0.02000 0.00004 0.00098
Nb3 -0.00320 0.00004 0.00541
Sb1 -0.00205 0.00001 0.00465
Sb2 0.01387 0.00000 0.00071
Sb3 0.01329 0.00001 0.00167
Ta1 -0.02041 -0.00003 0.00188
Ta2 -0.00178 -0.00004 0.00590
Ta3 -0.00254 -0.00004 0.00219

K9 moved by -0.01424 0.00472 0.00000
O1 -0.00106 0.00068 -0.00177
O2 0.00457 -0.00254 0.00028
O3 0.00410 0.00254 0.00027
O4 0.00089 0.00015 0.00141
O5 0.00074 -0.00133 0.00006
O6 0.00075 0.00134 0.00006
O7 -0.00001 0.00000 -0.00209
O8 0.00191 -0.00191 -0.00066
O9 0.00188 0.00194 -0.00066
O10 0.00081 0.00015 0.00116
O11 -0.00553 0.00282 -0.00029
O12 -0.00579 -0.00198 -0.00068
O13 -0.00517 0.00110 0.00053
O14 -0.00498 0.00268 -0.00059
O15 -0.00433 -0.00104 -0.00034
O16 0.00096 0.00014 -0.00075
O17 0.00046 -0.00093 -0.00010
O18 0.00045 0.00092 -0.00010
O19 0.00041 0.00000 -0.00294
O20 0.00010 -0.00019 -0.00086
O21 0.00010 0.00015 -0.00087
O22 -0.00133 -0.00027 -0.00145
O23 -0.00522 0.00304 -0.00082
O24 -0.00493 -0.00165 -0.00046
O25 -0.00160 0.00069 0.00015
O26 -0.00317 0.00066 0.00047
O27 -0.00345 0.00034 0.00004
O28 -0.00145 -0.00026 0.00167
O29 0.00010 -0.00097 0.00018
O30 0.00008 0.00097 0.00017
O31 0.00002 -0.00001 -0.00010
O32 0.00165 -0.00168 -0.00054
O33 0.00168 0.00171 -0.00054
O34 0.00068 0.00014 -0.00556
O35 0.00562 -0.00360 -0.00017
O36 0.00513 0.00367 -0.00017
K1 -0.00385 0.00098 -0.00025
K2 0.00086 -0.00021 0.00004
K3 -0.00004 0.00000 -0.00030
K4 0.00089 -0.00021 0.00035
K5 -0.00369 0.00096 -0.00021
K6 -0.00046 0.00006 -0.00015
K7 -0.00008 0.00000 -0.00033
K8 -0.00037 0.00006 0.00084
K9 0.06646 -0.02250 -0.00059
K10 -0.00048 0.00006 0.00074
K11 -0.00025 0.00000 -0.00021
K12 -0.00051 0.00006 -0.00012
V1 -0.00111 0.00000 -0.00100
V2 -0.00145 0.00001 0.00143
V3 0.00016 -0.00001 -0.00079
Nb1 -0.01905 -0.00215 0.01652
Nb2 0.01924 0.01069 0.00132
Nb3 -0.00283 0.00003 0.00564
Sb1 -0.01768 -0.00171 -0.01661
Sb2 -0.01636 -0.00165 -0.01377
Sb3 -0.00158 0.00001 0.00245
Ta1 -0.00290 -0.00005 0.00279
Ta2 0.01857 0.01027 -0.00145
Ta3 -0.01860 -0.00217 0.01972

K9 moved by 0.01424 -0.00472 0.00000
O1 0.00212 -0.00069 0.00048
O2 -0.00431 0.00263 0.00005
O3 -0.00380 -0.00268 0.00004
O4 -0.00045 -0.00015 -0.00068
O5 0.00007 -0.00082 0.00021
O6 0.00004 0.00081 0.00021
O7 0.00000 0.00000 -0.00115
O8 0.00216 -0.00206 -0.00056
O9 0.00215 0.00210 -0.00055
O10 -0.00055 -0.00016 -0.00051
O11 0.00502 -0.00190 -0.00046
O12 0.00544 0.00088 0.00010
O13 0.00571 -0.00110 0.00051
O14 0.00573 -0.00325 0.00024
O15 0.00519 0.00149 -0.00016
O16 -0.00015 -0.00013 0.00481
O17 0.00087 -0.00128 0.00024
O18 0.00088 0.00130 0.00024
O19 0.00001 0.00000 -0.00168
O20 0.00051 -0.00044 -0.00051
O21 0.00055 0.00043 -0.00051
O22 0.00163 0.00028 -0.00127
O23 0.00580 -0.00321 0.00013
O24 0.00540 0.00193 -0.00008
O25 0.00132 -0.00069 0.00159
O26 0.00674 -0.00399 -0.00023
O27 0.00687 0.00314 0.00004
O28 0.00154 0.00026 0.00171
O29 0.00035 -0.00110 0.00026
O30 0.00035 0.00111 0.00028
O31 0.00020 0.00000 0.00041
O32 0.00080 -0.00109 -0.00026
O33 0.00076 0.00107 -0.00025
O34 -0.00038 -0.00014 -0.00001
O35 -0.00286 0.00137 -0.00022
O36 -0.00241 -0.00140 -0.00022
K1 0.00355 -0.00093 0.00010
K2 -0.00100 0.00021 0.00027
K3 -0.00022 0.00000 -0.00048
K4 -0.00087 0.00021 0.00029
K5 0.00372 -0.00101 0.00019
K6 0.00033 -0.00006 0.00057
K7 -0.00004 0.00000 -0.00046
K8 0.00024 -0.00006 -0.00004
K9 -0.06663 0.02250 0.00071
K10 0.00013 -0.00006 -0.00017
K11 -0.00013 0.00000 -0.00038
K12 0.00024 -0.00006 0.00061
V1 -0.00048 0.00000 -0.00036
V2 -0.00134 -0.00001 -0.00202
V3 -0.00042 0.00000 -0.00122
Nb1 0.01578 0.00228 -0.01947
Nb2 -0.02186 -0.01061 0.00159
Nb3 -0.00226 0.00005 0.00209
Sb1 0.01361 0.00167 0.01282
Sb2 0.01425 0.00171 0.01513
Sb3 -0.00244 0.00000 0.00186
Ta1 -0.00204 -0.00002 0.00306
Ta2 -0.02144 -0.01034 -0.00051
Ta3 0.01601 0.00204 -0.01640

K9 moved by 0.00000 0.00000 -0.01500
O1 -0.00003 0.00000 -0.01274
O2 -0.00064 0.00079 -0.00104
O3 -0.00062 -0.00081 -0.00105
O4 0.00146 0.00000 0.00461
O5 0.00041 -0.00105 0.00108
O6 0.00040 0.00106 0.00108
O7 -0.00032 0.00000 0.00359
O8 0.00227 -0.00204 0.00101
O9 0.00225 0.00207 0.00102
O10 0.00100 0.00000 0.00493
O11 -0.00007 -0.00051 -0.00437
O12 -0.00005 0.00048 -0.00437
O13 -0.00005 0.00000 -0.02093
O14 -0.00104 0.00133 -0.00372
O15 -0.00104 -0.00133 -0.00372
O16 -0.00004 0.00000 0.00481
O17 0.00027 -0.00084 0.00109
O18 0.00027 0.00084 0.00109
O19 0.00001 0.00000 0.00281
O20 0.00000 -0.00020 0.00093
O21 0.00002 0.00017 0.00093
O22 0.00003 0.00000 0.00259
O23 -0.00102 0.00105 -0.00354
O24 -0.00102 -0.00105 -0.00354
O25 -0.00004 0.00000 -0.01076
O26 0.00189 -0.00253 -0.00381
O27 0.00186 0.00254 -0.00381
O28 0.00031 0.00000 0.00617
O29 0.00042 -0.00106 0.00126
O30 0.00041 0.00106 0.00126
O31 -0.00032 -0.00001 0.00429
O32 0.00134 -0.00147 0.00094
O33 0.00133 0.00148 0.00094
O34 -0.00067 0.00000 0.00070
O35 0.00058 -0.00033 -0.00138
O36 0.00056 0.00035 -0.00138
K1 -0.00001 0.00000 0.00303
K2 -0.00012 0.00000 -0.00427
K3 -0.00011 0.00000 -0.00139
K4 0.00010 0.00000 -0.00418
K5 -0.00008 0.00000 0.00310
K6 -0.00056 0.00000 -0.00059
K7 -0.00014 0.00000 -0.00129
K8 0.00043 0.00000 -0.00060
K9 -0.00079 0.00000 0.07372
K10 0.00025 0.00000 -0.00059
K11 -0.00016 0.00000 -0.00117
K12 -0.00073 0.00000 -0.00074
V1 -0.00105 0.00000 -0.00655
V2 -0.00086 0.00000 -0.00560
V3 -0.00002 0.00000 -0.00713
Nb1 0.01701 0.00004 -0.00062
Nb2 -0.00045 0.00004 0.00061
Nb3 -0.00223 0.00004 -0.00303
Sb1 -0.01664 0.00001 -0.00159
Sb2 -0.01626 0.00000 0.00101
Sb3 -0.00194 0.00001 -0.00437
Ta1 -0.00308 -0.00003 -0.00427
Ta2 -0.00024 -0.00004 -0.00230
Ta3 0.01752 -0.00004 0.00184

K9 moved by 0.00000 0.00000 0.01500
O1 0.00041 0.00000 0.01145
O2 0.00089 -0.00069 0.00134
O3 0.00091 0.00067 0.00133
O4 -0.00101 0.00000 -0.00388
O5 0.00040 -0.00109 -0.00081
O6 0.00039 0.00109 -0.00081
O7 0.00032 0.00000 -0.00684
O8 0.00180 -0.00194 -0.00224
O9 0.00177 0.00197 -0.00223
O10 -0.00075 0.00000 -0.00428
O11 -0.00032 0.00161 0.00386
O12 -0.00030 -0.00164 0.00386
O13 0.00059 0.00000 0.02198
O14 0.00187 -0.00171 0.00313
O15 0.00187 0.00170 0.00313
O16 0.00083 0.00000 -0.00078
O17 0.00105 -0.00137 -0.00095
O18 0.00105 0.00138 -0.00095
O19 0.00042 0.00000 -0.00743
O20 0.00062 -0.00043 -0.00231
O21 0.00064 0.00040 -0.00231
O22 0.00027 0.00001 -0.00531
O23 0.00152 -0.00140 0.00308
O24 0.00152 0.00140 0.00308
O25 0.00043 -0.00001 0.01248
O26 0.00159 -0.00098 0.00381
O27 0.00157 0.00100 0.00381
O28 -0.00022 0.00000 -0.00280
O29 0.00004 -0.00101 -0.00082
O30 0.00002 0.00101 -0.00081
O31 0.00054 0.00000 -0.00398
O32 0.00111 -0.00129 -0.00173
O33 0.00111 0.00130 -0.00173
O34 0.00099 0.00000 -0.00623
O35 0.00218 -0.00191 0.00102
O36 0.00216 0.00193 0.00103
K1 -0.00025 0.00000 -0.00318
K2 -0.00003 0.00000 0.00448
K3 -0.00015 0.00000 0.00062
K4 -0.00008 0.00000 0.00492
K5 0.00006 0.00000 -0.00312
K6 0.00042 0.00000 0.00102
K7 0.00002 0.00000 0.00050
K8 -0.00056 0.00000 0.00139
K9 0.00059 0.00000 -0.07357
K10 -0.00059 0.00000 0.00116
K11 -0.00021 0.00000 0.00058
K12 0.00046 0.00000 0.00123
V1 -0.00055 0.00000 0.00518
V2 -0.00192 0.00000 0.00502
V3 -0.00023 0.00000 0.00512
Nb1 -0.02028 0.00004 -0.00198
Nb2 -0.00219 0.00004 0.00235
Nb3 -0.00288 0.00004 0.01074
Sb1 0.01258 0.00001 -0.00189
Sb2 0.01414 0.00000 0.00004
Sb3 -0.00208 0.00001 0.00868
Ta1 -0.00185 -0.00003 0.01012
Ta2 -0.00262 -0.00004 0.00028
Ta3 -0.02010 -0.00004 0.00111

K10 moved by -0.01424 0.00472 0.00000
O1 -0.00126 -0.00027 -0.00079
O2 -0.00507 0.00252 0.00026
O3 -0.00520 -0.00174 -0.00008
O4 0.00415 0.00057 0.00022
O5 -0.00302 0.00002 0.00056
O6 -0.00255 0.00372 0.00215
O7 0.00161 0.00008 -0.00730
O8 0.00183 -0.00185 -0.00039
O9 0.00182 0.00189 -0.00038
O10 -0.00006 -0.00001 0.00043
O11 -0.00044 0.00054 -0.00051
O12 -0.00043 -0.00058 -0.00051
O13 0.00077 0.00014 -0.00196
O14 -0.00569 0.00228 0.00017
O15 -0.00596 -0.00037 0.00134
O16 -0.00502 0.00099 -0.00129
O17 -0.00360 -0.00111 -0.00163
O18 -0.00624 0.00063 -0.00369
O19 -0.00129 -0.00015 0.00017
O20 0.00111 -0.00089 -0.00082
O21 0.00116 0.00088 -0.00083
O22 0.00030 0.00001 -0.00176
O23 0.00076 -0.00039 -0.00045
O24 0.00080 0.00042 -0.00046
O25 0.00086 0.00015 0.00183
O26 0.00583 -0.00390 0.00018
O27 0.00531 0.00395 0.00019
O28 -0.00797 0.00049 0.00400
O29 0.00354 -0.00350 0.00064
O30 0.00354 0.00371 0.00069
O31 0.00021 0.00004 0.00246
O32 0.00044 -0.00075 -0.00059
O33 0.00040 0.00072 -0.00058
O34 0.00023 0.00000 -0.00353
O35 0.00121 -0.00100 -0.00017
O36 0.00118 0.00102 -0.00018
K1 -0.00050 0.00006 -0.00047
K2 -0.00363 0.00094 0.00020
K3 -0.00063 0.00003 -0.00095
K4 -0.00007 0.00000 0.00037
K5 0.00089 -0.00022 -0.00017
K6 -0.00374 0.00090 0.00014
K7 -0.00055 0.00003 0.00003
K8 -0.00008 0.00000 0.00047
K9 -0.00039 0.00006 0.00048
K10 0.07453 -0.02250 -0.01106
K11 0.00121 -0.00020 -0.00007
K12 -0.00004 0.00000 0.00027
V1 -0.02190 -0.00318 0.02030
V2 0.01114 0.00923 -0.00039
V3 -0.01001 -0.00057 -0.01280
Nb1 0.01878 0.01108 -0.00092
Nb2 -0.00168 0.00003 0.00301
Nb3 -0.00266 0.00004 0.00763
Sb1 -0.01675 -0.00156 -0.01522
Sb2 -0.00072 0.00001 0.00060
Sb3 -0.00287 -0.00001 0.00100
Ta1 -0.00114 -0.00002 0.00160
Ta2 -0.02088 -0.00237 0.01735
Ta3 -0.00159 -0.00006 0.00118

K10 moved by 0.01424 -0.00472 0.00000
O1 0.00166 0.00027 -0.00046
O2 0.00538 -0.00241 0.00010
O3 0.00567 0.00145 0.00058
O4 -0.00341 -0.00060 0.00050
O5 0.00391 -0.00217 -0.00036
O6 0.00359 -0.00173 -0.00218
O7 -0.00161 -0.00009 0.00407
O8 0.00224 -0.00212 -0.00083
O9 0.00220 0.00214 -0.00083
O10 0.00031 0.00000 0.00022
O11 -0.00013 0.00037 -0.00028
O12 -0.00009 -0.00038 -0.00027
O13 -0.00024 -0.00014 0.00298
O14 0.00628 -0.00282 -0.00047
O15 0.00640 0.00103 -0.00143
O16 0.00580 -0.00103 0.00534
O17 0.00492 -0.00111 0.00175
O18 0.00740 0.00176 0.00358
O19 0.00172 0.00015 -0.00480
O20 -0.00050 0.00025 -0.00056
O21 -0.00050 -0.00031 -0.00055
O22 0.00000 0.00000 -0.00098
O23 -0.00009 0.00020 -0.00027
O24 -0.00012 -0.00023 -0.00026
O25 -0.00048 -0.00016 -0.00013
O26 -0.00220 0.00059 0.00007
O27 -0.00173 -0.00061 0.00006
O28 0.00704 -0.00050 -0.00061
O29 -0.00308 0.00143 -0.00019
O30 -0.00312 -0.00164 -0.00023
O31 -0.00001 -0.00005 -0.00212
O32 0.00202 -0.00202 -0.00021
O33 0.00205 0.00206 -0.00021
O34 0.00008 0.00000 -0.00202
O35 0.00156 -0.00124 -0.00019
O36 0.00154 0.00126 -0.00019
K1 0.00022 -0.00006 0.00032
K2 0.00347 -0.00089 0.00009
K3 0.00037 -0.00003 0.00017
K4 0.00009 0.00000 0.00029
K5 -0.00089 0.00022 0.00013
K6 0.00362 -0.00095 0.00029
K7 0.00043 -0.00003 -0.00082
K8 -0.00005 0.00000 0.00032
K9 0.00022 -0.00006 -0.00032
K10 -0.07432 0.02248 0.01172
K11 -0.00159 0.00020 -0.00049
K12 -0.00023 0.00000 0.00022
V1 0.02058 0.00326 -0.02207
V2 -0.01392 -0.00916 -0.00013
V3 0.00965 0.00054 0.01064
Nb1 -0.02221 -0.01102 -0.00183
Nb2 -0.00096 0.00005 0.00000
Nb3 -0.00245 0.00003 0.00008
Sb1 0.01297 0.00163 0.01193
Sb2 -0.00154 -0.00001 0.00047
Sb3 -0.00115 0.00002 0.00330
Ta1 -0.00380 -0.00005 0.00427
Ta2 0.01782 0.00224 -0.01904
Ta3 -0.00084 -0.00002 0.00182

K10 moved by 0.00000 0.00000 -0.01500
O1 0.00021 0.00000 0.00236
O2 0.00065 -0.00083 -0.00383
O3 0.00067 0.00080 -0.00384
O4 -0.00128 0.00000 -0.01198
O5 0.00015 0.00285 -0.00423
O6 0.00014 -0.00284 -0.00423
O7 -0.00099 0.00000 0.00295
O8 0.00265 -0.00227 0.00066
O9 0.00263 0.00230 0.00066
O10 0.00014 0.00000 0.00429
O11 -0.00047 0.00045 0.00099
O12 -0.00044 -0.00047 0.00099
O13 -0.00054 0.00000 0.00348
O14 0.00051 0.00162 -0.00506
O15 0.00051 -0.00163 -0.00506
O16 -0.00045 0.00000 -0.02042
O17 -0.00373 -0.00269 -0.00670
O18 -0.00373 0.00270 -0.00669
O19 0.00020 0.00000 0.00229
O20 -0.00006 -0.00002 0.00043
O21 -0.00004 -0.00001 0.00043
O22 0.00015 0.00001 0.00234
O23 0.00028 -0.00005 0.00079
O24 0.00028 0.00005 0.00079
O25 0.00100 -0.00001 0.00475
O26 0.00092 -0.00083 -0.00114
O27 0.00090 0.00085 -0.00114
O28 -0.00111 0.00000 -0.01009
O29 -0.00048 -0.00031 -0.00081
O30 -0.00049 0.00031 -0.00080
O31 0.00110 0.00000 0.00023
O32 0.00088 -0.00130 0.00097
O33 0.00087 0.00130 0.00097
O34 0.00010 0.00000 0.00246
O35 0.00160 -0.00114 0.00129
O36 0.00158 0.00116 0.00129
K1 -0.00067 0.00000 -0.00090
K2 0.00004 0.00000 0.00284
K3 -0.00057 0.00000 -0.00096
K4 -0.00003 0.00000 -0.00055
K5 -0.00002 0.00000 -0.00453
K6 -0.00009 0.00000 0.00299
K7 0.00051 0.00000 -0.00099
K8 0.00003 0.00000 -0.00050
K9 0.00040 0.00000 -0.00080
K10 -0.01218 0.00000 0.08245
K11 -0.00033 0.00000 -0.00569
K12 -0.00020 0.00000 -0.00075
V1 0.02171 0.00000 -0.00381
V2 0.00298 0.00000 0.00203
V3 -0.00644 0.00000 0.00380
Nb1 -0.00262 0.00004 -0.00061
Nb2 -0.00088 0.00004 -0.00402
Nb3 -0.00152 0.00004 -0.00303
Sb1 -0.01561 0.00001 0.00029
Sb2 -0.00118 0.00000 -0.00509
Sb3 -0.00245 0.00001 -0.00133
Ta1 -0.00283 -0.00003 -0.00412
Ta2 0.01917 -0.00004 -0.00105
Ta3 -0.00156 -0.00004 -0.00506

K10 moved by 0.00000 0.00000 0.01500
O1 0.00020 0.00000 -0.00361
O2 -0.00024 0.00110 0.00440
O3 -0.00022 -0.00113 0.00439
O4 0.00171 0.00000 0.01269
O5 0.00089 -0.00484 0.00425
O6 0.00088 0.00484 0.00425
O7 0.00099 0.00000 -0.00622
O8 0.00142 -0.00170 -0.00188
O9 0.00140 0.00173 -0.00188
O10 0.00011 0.00000 -0.00365
O11 -0.00010 0.00047 -0.00178
O12 -0.00007 -0.00049 -0.00178
O13 0.00109 0.00000 -0.00243
O14 -0.00007 -0.00240 0.00507
O15 -0.00007 0.00239 0.00506
O16 0.00123 0.00000 0.02448
O17 0.00483 0.00018 0.00651
O18 0.00483 -0.00017 0.00651
O19 0.00023 0.00000 -0.00693
O20 0.00067 -0.00062 -0.00181
O21 0.00070 0.00059 -0.00181
O22 0.00016 0.00001 -0.00507
O23 0.00039 -0.00014 -0.00151
O24 0.00039 0.00014 -0.00151
O25 -0.00064 -0.00001 -0.00304
O26 0.00271 -0.00249 0.00142
O27 0.00269 0.00250 0.00142
O28 0.00125 0.00000 0.01348
O29 0.00093 -0.00175 0.00124
O30 0.00091 0.00176 0.00124
O31 -0.00087 0.00000 0.00006
O32 0.00157 -0.00147 -0.00176
O33 0.00156 0.00147 -0.00176
O34 0.00021 0.00000 -0.00801
O35 0.00116 -0.00110 -0.00166
O36 0.00114 0.00112 -0.00166
K1 0.00039 0.00000 0.00075
K2 -0.00016 0.00000 -0.00256
K3 0.00031 0.00000 0.00019
K4 0.00004 0.00000 0.00122
K5 0.00003 0.00000 0.00460
K6 -0.00007 0.00000 -0.00256
K7 -0.00063 0.00000 0.00020
K8 -0.00016 0.00000 0.00129
K9 -0.00057 0.00000 0.00095
K10 0.01182 0.00000 -0.08183
K11 -0.00005 0.00000 0.00499
K12 -0.00007 0.00000 0.00124
V1 -0.02301 0.00000 0.00245
V2 -0.00580 0.00000 -0.00257
V3 0.00613 0.00000 -0.00575
Nb1 -0.00080 0.00004 -0.00210
Nb2 -0.00177 0.00004 0.00703
Nb3 -0.00357 0.00004 0.01077
Sb1 0.01181 0.00001 -0.00385
Sb2 -0.00108 0.00000 0.00618
Sb3 -0.00158 0.00001 0.00565
Ta1 -0.00211 -0.00003 0.00997
Ta2 -0.02221 -0.00004 -0.00106
Ta3 -0.00085 -0.00004 0.00807

K11 moved by -0.01424 0.00472 0.00000
O1 0.00003 0.00000 -0.00099
O2 -0.00062 0.00065 0.00034
O3 -0.00064 -0.00071 0.00032
O4 0.00188 0.00012 0.00501
O5 -0.00303 0.00015 -0.00045
O6 -0.00258 0.00362 -0.00207
O7 0.00304 0.00052 -0.00272
O8 -0.00325 -0.00031 -0.00100
O9 -0.00406 0.00191 -0.00223
O10 -0.00137 -0.00026 0.00091
O11 -0.00034 0.00047 -0.00035
O12 -0.00032 -0.00049 -0.00035
O13 0.00042 0.00001 0.00020
O14 0.00023 -0.00024 -0.00043
O15 0.00024 0.00025 -0.00044
O16 -0.00112 -0.00014 -0.00090
O17 -0.00368 -0.00091 0.00159
O18 -0.00630 0.00045 0.00361
O19 -0.00533 0.00099 0.00092
O20 0.00474 -0.00281 -0.00051
O21 0.00424 0.00279 -0.00054
O22 0.00094 0.00018 -0.00023
O23 0.00079 -0.00041 -0.00045
O24 0.00083 0.00044 -0.00046
O25 0.00022 -0.00001 0.00054
O26 0.00261 -0.00226 0.00027
O27 0.00259 0.00228 0.00027
O28 0.00015 0.00006 -0.00108
O29 0.00368 -0.00355 -0.00038
O30 0.00368 0.00377 -0.00040
O31 -0.01040 0.00051 -0.00276
O32 -0.00396 0.00145 -0.00062
O33 -0.00311 0.00024 -0.00037
O34 0.00072 0.00013 -0.00553
O35 0.00109 -0.00092 -0.00031
O36 0.00105 0.00092 -0.00031
K1 -0.00016 0.00000 -0.00007
K2 -0.00057 0.00003 0.00075
K3 -0.00382 0.00092 -0.00063
K4 -0.00044 0.00007 -0.00008
K5 0.00008 0.00000 0.00002
K6 -0.00058 0.00003 -0.00022
K7 -0.00362 0.00090 -0.00047
K8 -0.00034 0.00005 0.00083
K9 -0.00015 0.00000 0.00010
K10 0.00122 -0.00020 0.00014
K11 0.07650 -0.02284 0.00965
K12 0.00081 -0.00021 0.00030
V1 -0.02186 -0.00319 -0.02046
V2 0.01143 0.00939 0.00033
V3 -0.01078 -0.00060 0.01168
Nb1 -0.00051 0.00005 0.00046
Nb2 -0.00189 0.00001 0.00088
Nb3 -0.01953 -0.00212 0.02001
Sb1 -0.00202 -0.00001 -0.00428
Sb2 -0.00068 0.00002 0.00046
Sb3 -0.01993 -0.00195 -0.01318
Ta1 0.01756 0.01084 0.00155
Ta2 -0.00239 -0.00005 0.00092
Ta3 -0.00145 -0.00004 0.00321

K11 moved by 0.01424 -0.00472 0.00000
O1 0.00037 0.00000 -0.00028
O2 0.00087 -0.00055 -0.00002
O3 0.00093 0.00056 -0.00003
O4 -0.00144 -0.00013 -0.00431
O5 0.00392 -0.00231 0.00078
O6 0.00362 -0.00163 0.00263
O7 -0.00269 -0.00053 -0.00053
O8 0.00726 -0.00368 -0.00026
O9 0.00789 0.00229 0.00076
O10 0.00162 0.00025 -0.00028
O11 -0.00023 0.00044 -0.00043
O12 -0.00020 -0.00047 -0.00044
O13 0.00012 -0.00001 0.00084
O14 0.00043 -0.00031 0.00011
O15 0.00042 0.00028 0.00012
O16 0.00192 0.00015 0.00496
O17 0.00499 -0.00131 -0.00144
O18 0.00745 0.00193 -0.00322
O19 0.00575 -0.00105 -0.00553
O20 -0.00411 0.00216 -0.00085
O21 -0.00357 -0.00221 -0.00082
O22 -0.00064 -0.00017 -0.00250
O23 -0.00012 0.00022 -0.00027
O24 -0.00016 -0.00025 -0.00026
O25 0.00016 -0.00001 0.00117
O26 0.00102 -0.00106 0.00000
O27 0.00099 0.00107 0.00000
O28 -0.00007 -0.00005 0.00445
O29 -0.00322 0.00148 0.00081
O30 -0.00325 -0.00170 0.00084
O31 0.00945 -0.00054 0.00311
O32 0.00650 -0.00424 -0.00022
O33 0.00575 0.00243 -0.00061
O34 -0.00041 -0.00014 -0.00001
O35 0.00168 -0.00132 -0.00006
O36 0.00168 0.00136 -0.00005
K1 -0.00012 0.00000 -0.00007
K2 0.00043 -0.00003 -0.00046
K3 0.00353 -0.00087 -0.00015
K4 0.00046 -0.00007 0.00074
K5 -0.00008 0.00000 -0.00003
K6 0.00044 -0.00003 0.00065
K7 0.00353 -0.00095 -0.00032
K8 0.00021 -0.00005 -0.00004
K9 -0.00002 0.00000 0.00005
K10 -0.00157 0.00020 0.00040
K11 -0.07635 0.02280 -0.01038
K12 -0.00109 0.00021 0.00021
V1 0.02054 0.00327 0.01952
V2 -0.01420 -0.00931 -0.00099
V3 0.01040 0.00057 -0.01355
Nb1 -0.00293 0.00002 -0.00311
Nb2 -0.00075 0.00006 0.00213
Nb3 0.01458 0.00226 -0.01258
Sb1 -0.00191 0.00002 0.00077
Sb2 -0.00158 -0.00001 0.00064
Sb3 0.01574 0.00190 0.01718
Ta1 -0.02252 -0.01092 0.00440
Ta2 -0.00044 -0.00002 -0.00297
Ta3 -0.00097 -0.00003 -0.00021

K11 moved by 0.00000 0.00000 -0.01500
O1 0.00014 0.00000 0.00349
O2 0.00043 0.00003 0.00157
O3 0.00045 -0.00006 0.00156
O4 0.00140 0.00000 0.00344
O5 0.00099 -0.00499 -0.00429
O6 0.00098 0.00500 -0.00429
O7 0.00080 0.00000 -0.01655
O8 0.00074 -0.00391 -0.00624
O9 0.00072 0.00395 -0.00623
O10 -0.00015 -0.00001 0.00312
O11 -0.00018 0.00053 0.00105
O12 -0.00016 -0.00056 0.00105
O13 0.00022 0.00000 0.00535
O14 -0.00042 0.00012 0.00109
O15 -0.00042 -0.00013 0.00109
O16 0.00044 0.00000 0.00708
O17 0.00478 0.00020 -0.00612
O18 0.00478 -0.00019 -0.00612
O19 0.00077 0.00000 -0.02385
O20 -0.00008 0.00012 -0.00201
O21 -0.00005 -0.00015 -0.00201
O22 0.00111 0.00001 0.00280
O23 0.00038 -0.00013 0.00076
O24 0.00038 0.00013 0.00076
O25 0.00026 -0.00001 0.00444
O26 0.00201 -0.00180 0.00129
O27 0.00198 0.00181 0.00129
O28 -0.00118 0.00000 0.00259
O29 0.00087 -0.00169 -0.00071
O30 0.00086 0.00170 -0.00071
O31 0.00138 0.00000 -0.01012
O32 -0.00102 0.00065 -0.00407
O33 -0.00102 -0.00064 -0.00407
O34 -0.00059 0.00000 -0.00019
O35 0.00125 -0.00118 0.00121
O36 0.00123 0.00120 0.00121
K1 -0.00025 0.00000 -0.00098
K2 0.00035 0.00000 -0.00045
K3 -0.00017 0.00000 0.00235
K4 -0.00055 0.00000 -0.00055
K5 0.00002 0.00000 -0.00101
K6 -0.00067 0.00000 -0.00039
K7 -0.00014 0.00000 0.00231
K8 0.00034 0.00000 -0.00040
K9 0.00001 0.00000 -0.00080
K10 0.00004 0.00000 -0.00500
K11 0.01032 0.00000 0.08160
K12 0.00001 0.00000 -0.00426
V1 -0.02299 0.00000 -0.00176
V2 -0.00581 0.00000 0.00096
V3 0.00620 0.00000 0.00289
Nb1 -0.00110 0.00004 -0.00861
Nb2 -0.00165 0.00004 -0.00497
Nb3 0.01549 0.00004 0.00752
Sb1 -0.00282 0.00001 -0.00672
Sb2 -0.00112 0.00000 -0.00513
Sb3 -0.01901 0.00001 0.00137
Ta1 0.00090 -0.00004 0.00305
Ta2 -0.00055 -0.00004 -0.00586
Ta3 -0.00096 -0.00004 -0.00382

K11 moved by 0.00000 0.00000 0.01500
O1 0.00026 0.00000 -0.00475
O2 -0.00019 0.00006 -0.00126
O3 -0.00016 -0.00009 -0.00127
O4 -0.00096 0.00000 -0.00269
O5 0.00006 0.00301 0.00481
O6 0.00005 -0.00300 0.00482
O7 -0.00082 0.00000 0.01330
O8 0.00312 -0.00031 0.00468
O9 0.00309 0.00034 0.00468
O10 0.00040 0.00000 -0.00249
O11 -0.00038 0.00038 -0.00183
O12 -0.00036 -0.00040 -0.00183
O13 0.00032 0.00000 -0.00431
O14 0.00109 -0.00068 -0.00141
O15 0.00109 0.00067 -0.00141
O16 0.00036 0.00000 -0.00301
O17 -0.00368 -0.00271 0.00657
O18 -0.00368 0.00272 0.00657
O19 -0.00036 0.00000 0.01922
O20 0.00068 -0.00075 0.00062
O21 0.00071 0.00073 0.00062
O22 -0.00079 0.00000 -0.00553
O23 0.00029 -0.00006 -0.00149
O24 0.00029 0.00007 -0.00149
O25 0.00011 -0.00001 -0.00273
O26 0.00163 -0.00152 -0.00101
O27 0.00160 0.00154 -0.00101
O28 0.00128 0.00000 0.00082
O29 -0.00043 -0.00037 0.00117
O30 -0.00044 0.00037 0.00117
O31 -0.00110 -0.00001 0.01044
O32 0.00362 -0.00327 0.00304
O33 0.00362 0.00327 0.00304
O34 0.00089 0.00000 -0.00538
O35 0.00151 -0.00105 -0.00157
O36 0.00149 0.00108 -0.00157
K1 -0.00003 0.00000 0.00083
K2 -0.00049 0.00000 0.00073
K3 -0.00006 0.00000 -0.00312
K4 0.00056 0.00000 0.00122
K5 -0.00001 0.00000 0.00100
K6 0.00054 0.00000 0.00082
K7 0.00000 0.00000 -0.00310
K8 -0.00047 0.00000 0.00120
K9 -0.00018 0.00000 0.00095
K10 -0.00039 0.00000 0.00568
K11 -0.01077 0.00000 -0.08225
K12 -0.00028 0.00000 0.00466
V1 0.02170 0.00000 0.00042
V2 0.00299 0.00000 -0.00160
V3 -0.00650 0.00000 -0.00499
Nb1 -0.00234 0.00004 0.00596
Nb2 -0.00100 0.00004 0.00798
Nb3 -0.02043 0.00004 0.00023
Sb1 -0.00109 0.00001 0.00318
Sb2 -0.00114 0.00000 0.00621
Sb3 0.01482 0.00001 0.00298
Ta1 -0.00586 -0.00003 0.00286
Ta2 -0.00230 -0.00004 0.00378
Ta3 -0.00145 -0.00004 0.00682

K12 moved by -0.01424 0.00472 0.00000
O1 -0.00156 -0.00025 -0.00039
O2 -0.00022 0.00031 0.00009
O3 -0.00021 -0.00034 0.00008
O4 0.00040 0.00000 0.00093
O5 0.00017 -0.00086 0.00027
O6 0.00015 0.00085 0.00028
O7 0.00057 0.00014 0.00121
O8 -0.00290 0.00027 -0.00092
O9 -0.00314 0.00080 -0.00050
O10 -0.00565 0.00169 0.00042
O11 -0.00412 0.00184 0.00010
O12 -0.00364 0.00029 -0.00059
O13 0.00112 0.00016 0.00373
O14 0.00001 -0.00005 0.00004
O15 -0.00001 0.00003 0.00004
O16 0.00024 0.00000 0.00221
O17 0.00055 -0.00105 0.00008
O18 0.00055 0.00106 0.00009
O19 -0.00125 -0.00025 -0.00256
O20 0.00475 -0.00288 -0.00088
O21 0.00430 0.00290 -0.00087
O22 -0.00091 0.00075 -0.00044
O23 0.00615 -0.00376 -0.00026
O24 0.00584 0.00398 -0.00028
O25 0.00110 0.00015 -0.00149
O26 0.00239 -0.00205 0.00020
O27 0.00240 0.00209 0.00021
O28 0.00003 0.00001 0.00208
O29 0.00057 -0.00129 0.00027
O30 0.00057 0.00131 0.00028
O31 0.00080 0.00015 -0.00101
O32 -0.00389 0.00141 -0.00006
O33 -0.00305 0.00040 -0.00026
O34 0.00054 0.00070 -0.00240
O35 -0.00226 0.00014 -0.00054
O36 -0.00182 0.00173 -0.00006
K1 -0.00058 0.00007 0.00037
K2 -0.00011 0.00000 0.00011
K3 -0.00054 0.00006 0.00000
K4 -0.00383 0.00099 0.00055
K5 0.00114 -0.00019 -0.00005
K6 -0.00013 0.00000 0.00016
K7 -0.00036 0.00006 -0.00084
K8 -0.00377 0.00094 0.00046
K9 -0.00046 0.00006 -0.00049
K10 -0.00008 0.00000 0.00023
K11 0.00076 -0.00021 -0.00017
K12 0.06610 -0.02271 0.00044
V1 -0.00079 0.00001 -0.00233
V2 -0.00110 0.00000 -0.00031
V3 -0.00046 0.00000 -0.00052
Nb1 -0.00076 0.00006 -0.00164
Nb2 -0.02210 -0.00244 -0.01706
Nb3 -0.01999 -0.00225 -0.01336
Sb1 -0.00225 0.00000 -0.00098
Sb2 0.01499 0.00893 0.00050
Sb3 -0.01779 -0.00175 0.01689
Ta1 0.01739 0.01047 0.00345
Ta2 -0.00176 -0.00004 -0.00311
Ta3 -0.02212 -0.00240 0.01859

K12 moved by 0.01424 -0.00472 0.00000
O1 0.00196 0.00024 -0.00087
O2 0.00047 -0.00021 0.00022
O3 0.00050 0.00019 0.00021
O4 0.00005 0.00000 -0.00020
O5 0.00065 -0.00129 -0.00001
O6 0.00065 0.00130 -0.00001
O7 -0.00057 -0.00014 -0.00448
O8 0.00691 -0.00426 -0.00027
O9 0.00699 0.00337 -0.00052
O10 0.00590 -0.00171 0.00026
O11 0.00347 -0.00092 -0.00092
O12 0.00291 -0.00115 -0.00040
O13 -0.00059 -0.00017 -0.00269
O14 0.00066 -0.00050 -0.00036
O15 0.00068 0.00051 -0.00036
O16 0.00055 0.00001 0.00185
O17 0.00078 -0.00115 0.00006
O18 0.00078 0.00116 0.00005
O19 0.00168 0.00025 -0.00204
O20 -0.00413 0.00223 -0.00052
O21 -0.00364 -0.00232 -0.00053
O22 0.00058 -0.00073 -0.00231
O23 -0.00548 0.00357 -0.00044
O24 -0.00517 -0.00379 -0.00043
O25 -0.00073 -0.00017 0.00321
O26 0.00125 -0.00127 0.00007
O27 0.00119 0.00125 0.00007
O28 0.00006 0.00000 0.00131
O29 -0.00011 -0.00078 0.00017
O30 -0.00015 0.00077 0.00017
O31 -0.00059 -0.00016 0.00132
O32 0.00642 -0.00420 -0.00070
O33 0.00569 0.00228 -0.00035
O34 0.00035 -0.00071 -0.00317
O35 0.00511 -0.00238 0.00013
O36 0.00475 0.00044 -0.00052
K1 0.00030 -0.00006 -0.00052
K2 -0.00004 0.00000 0.00018
K3 0.00028 -0.00006 -0.00077
K4 0.00382 -0.00095 0.00012
K5 -0.00114 0.00019 0.00006
K6 0.00000 0.00000 0.00027
K7 0.00024 -0.00006 0.00005
K8 0.00366 -0.00098 0.00033
K9 0.00029 -0.00006 0.00064
K10 -0.00027 0.00000 0.00035
K11 -0.00114 0.00021 -0.00045
K12 -0.06638 0.02271 0.00013
V1 -0.00080 -0.00001 0.00097
V2 -0.00168 0.00000 -0.00029
V3 0.00020 0.00000 -0.00149
Nb1 -0.00267 0.00002 -0.00101
Nb2 0.01929 0.00246 0.01977
Nb3 0.01504 0.00239 0.02140
Sb1 -0.00167 0.00001 -0.00255
Sb2 -0.01724 -0.00892 0.00069
Sb3 0.01363 0.00171 -0.01232
Ta1 -0.02235 -0.01053 0.00227
Ta2 -0.00108 -0.00003 0.00104
Ta3 0.01988 0.00238 -0.01590

K12 moved by 0.00000 0.00000 -0.01500
O1 0.00023 0.00000 0.00586
O2 -0.00017 0.00013 0.00173
O3 -0.00015 -0.00016 0.00172
O4 0.00056 0.00000 0.00425
O5 0.00060 -0.00113 0.00114
O6 0.00059 0.00113 0.00114
O7 0.00045 0.00000 0.00146
O8 0.00154 -0.00096 -0.00422
O9 0.00152 0.00099 -0.00422
O10 0.00044 0.00000 -0.01698
O11 0.00038 -0.00116 -0.00444
O12 0.00040 0.00113 -0.00444
O13 0.00115 0.00000 0.00424
O14 0.00065 -0.00041 0.00137
O15 0.00065 0.00040 0.00137
O16 0.00069 0.00000 0.00802
O17 0.00061 -0.00123 0.00123
O18 0.00061 0.00123 0.00123
O19 -0.00007 0.00000 0.00235
O20 0.00109 -0.00107 -0.00205
O21 0.00111 0.00104 -0.00205
O22 0.00045 0.00001 -0.01379
O23 0.00042 -0.00018 -0.00159
O24 0.00042 0.00018 -0.00159
O25 -0.00068 -0.00001 0.00320
O26 0.00186 -0.00171 0.00154
O27 0.00184 0.00172 0.00154
O28 0.00039 0.00000 0.00677
O29 0.00025 -0.00107 0.00113
O30 0.00024 0.00107 0.00113
O31 -0.00114 -0.00001 0.00443
O32 0.00343 -0.00333 -0.00347
O33 0.00343 0.00333 -0.00347
O34 0.00013 0.00000 -0.01732
O35 0.00089 0.00021 -0.00432
O36 0.00087 -0.00019 -0.00432
K1 0.00030 0.00000 -0.00108
K2 -0.00011 0.00000 -0.00076
K3 0.00035 0.00000 -0.00122
K4 0.00016 0.00000 0.00349
K5 -0.00005 0.00000 -0.00456
K6 -0.00002 0.00000 -0.00069
K7 -0.00048 0.00000 -0.00125
K8 -0.00026 0.00000 0.00351
K9 -0.00047 0.00000 -0.00091
K10 -0.00015 0.00000 -0.00071
K11 -0.00014 0.00000 -0.00472
K12 0.00002 0.00000 0.07441
V1 -0.00113 0.00000 -0.00567
V2 -0.00140 0.00000 -0.00734
V3 -0.00005 0.00000 -0.00671
Nb1 -0.00169 0.00004 -0.01024
Nb2 -0.02007 0.00004 0.00202
Nb3 -0.02195 0.00004 0.00553
Sb1 -0.00155 0.00001 -0.00698
Sb2 -0.00139 0.00000 -0.00255
Sb3 0.01300 0.00001 0.00282
Ta1 -0.00412 -0.00003 -0.00068
Ta2 -0.00190 -0.00004 -0.00806
Ta3 0.01739 -0.00004 0.00375

K12 moved by 0.00000 0.00000 0.01500
O1 0.00018 0.00000 -0.00711
O2 0.00041 -0.00004 -0.00141
O3 0.00043 0.00001 -0.00142
O4 -0.00012 0.00000 -0.00352
O5 0.00021 -0.00101 -0.00087
O6 0.00020 0.00101 -0.00087
O7 -0.00045 0.00000 -0.00469
O8 0.00237 -0.00321 0.00328
O9 0.00234 0.00324 0.00328
O10 -0.00019 -0.00001 0.01766
O11 -0.00114 0.00190 0.00337
O12 -0.00112 -0.00193 0.00337
O13 -0.00060 0.00000 -0.00322
O14 0.00002 -0.00015 -0.00169
O15 0.00002 0.00014 -0.00169
O16 0.00010 0.00000 -0.00397
O17 0.00072 -0.00098 -0.00110
O18 0.00072 0.00098 -0.00110
O19 0.00050 0.00000 -0.00695
O20 -0.00048 0.00044 0.00068
O21 -0.00045 -0.00047 0.00068
O22 -0.00013 0.00001 0.01103
O23 0.00025 -0.00001 0.00086
O24 0.00025 0.00001 0.00086
O25 0.00104 -0.00001 -0.00151
O26 0.00177 -0.00161 -0.00127
O27 0.00175 0.00162 -0.00127
O28 -0.00030 0.00000 -0.00338
O29 0.00021 -0.00100 -0.00069
O30 0.00019 0.00100 -0.00068
O31 0.00137 -0.00001 -0.00412
O32 -0.00081 0.00072 0.00295
O33 -0.00082 -0.00072 0.00295
O34 0.00015 0.00000 0.01177
O35 0.00207 -0.00228 0.00367
O36 0.00204 0.00230 0.00367
K1 -0.00057 0.00000 0.00093
K2 -0.00003 0.00000 0.00105
K3 -0.00061 0.00000 0.00044
K4 -0.00012 0.00000 -0.00283
K5 0.00006 0.00000 0.00446
K6 -0.00011 0.00000 0.00112
K7 0.00036 0.00000 0.00046
K8 0.00010 0.00000 -0.00271
K9 0.00029 0.00000 0.00106
K10 -0.00020 0.00000 0.00129
K11 -0.00024 0.00000 0.00421
K12 -0.00031 0.00000 -0.07391
V1 -0.00045 0.00000 0.00430
V2 -0.00138 0.00000 0.00674
V3 -0.00021 0.00000 0.00469
Nb1 -0.00174 0.00004 0.00758
Nb2 0.01727 0.00004 0.00104
Nb3 0.01702 0.00004 0.00216
Sb1 -0.00237 0.00001 0.00346
Sb2 -0.00087 0.00000 0.00371
Sb3 -0.01715 0.00001 0.00145
Ta1 -0.00085 -0.00003 0.00646
Ta2 -0.00095 -0.00004 0.00601
Ta3 -0.01963 -0.00004 -0.00072

V1 moved by -0.01424 0.00472 0.00000
O1 0.00032 -0.00001 -0.00311
O2 -0.00624 0.00497 0.00026
O3 -0.00508 -0.00416 0.00013
O4 -0.03927 0.01188 -0.03550
O5 -0.26789 0.25670 -0.00093
O6 -0.15654 -0.09201 -0.00095
O7 -0.04606 0.01396 0.02768
O8 0.00719 -0.00448 0.00033
O9 0.00680 0.00435 0.00002
O10 -0.00003 0.00000 0.00277
O11 0.00043 -0.00011 -0.00038
O12 0.00045 0.00008 -0.00037
O13 0.00102 0.00000 0.00348
O14 0.00654 -0.00374 -0.00105
O15 0.00598 0.00342 -0.00075
O16 0.00890 -0.00368 -0.01816
O17 0.01677 -0.01322 -0.00017
O18 0.01882 0.00429 -0.00007
O19 0.00872 -0.00372 0.01625
O20 -0.00161 0.00064 -0.00256
O21 -0.00088 -0.00019 -0.00285
O22 0.00091 0.00000 -0.00170
O23 0.00018 0.00005 -0.00029
O24 0.00020 -0.00003 -0.00032
O25 -0.00065 0.00000 0.00108
O26 0.00035 -0.00106 0.00156
O27 0.00142 0.00179 0.00213
O28 0.00812 -0.00068 0.02432
O29 0.03082 -0.04512 0.00033
O30 -0.00734 0.01202 0.00032
O31 0.00888 -0.00085 -0.01995
O32 -0.00485 0.00311 -0.00020
O33 -0.00436 -0.00273 0.00015
O34 -0.00148 0.00029 -0.00386
O35 0.00079 -0.00065 -0.00023
O36 0.00076 0.00066 -0.00023
K1 0.00025 -0.00001 -0.00015
K2 -0.01066 -0.00058 -0.00597
K3 -0.01014 -0.00058 0.00586
K4 -0.00037 -0.00001 0.00057
K5 -0.00007 0.00001 0.00033
K6 0.01292 0.00969 0.00416
K7 0.01253 0.00918 -0.00451
K8 0.00024 0.00000 0.00050
K9 -0.00040 0.00000 -0.00016
K10 -0.02151 -0.00327 0.02166
K11 -0.02149 -0.00327 -0.02166
K12 -0.00013 0.00001 -0.00008
V1 0.56860 -0.20841 0.00644
V2 -0.05412 0.02842 0.00106
V3 -0.05108 0.02650 -0.00154
Nb1 -0.00366 0.00015 0.01856
Nb2 -0.00204 0.00002 0.00068
Nb3 0.00771 -0.00050 0.01872
Sb1 0.00130 0.00084 -0.01477
Sb2 -0.00124 -0.00002 0.00072
Sb3 -0.00714 0.00014 0.01323
Ta1 -0.00269 -0.00009 -0.01606
Ta2 -0.00854 0.00000 -0.01640
Ta3 -0.00038 -0.00001 0.00163

V1 moved by 0.01424 -0.00472 0.00000
O1 0.00006 0.00002 0.00187
O2 0.00634 -0.00477 0.00012
O3 0.00528 0.00395 0.00020
O4 0.03914 -0.01155 0.03613
O5 0.25126 -0.23394 0.00100
O6 0.15515 0.08992 0.00117
O7 0.04536 -0.01347 -0.03070
O8 -0.00318 0.00058 -0.00151
O9 -0.00284 -0.00038 -0.00119
O10 0.00026 -0.00001 -0.00213
O11 -0.00101 0.00103 -0.00041
O12 -0.00098 -0.00105 -0.00042
O13 -0.00048 0.00001 -0.00253
O14 -0.00597 0.00328 0.00068
O15 -0.00540 -0.00295 0.00039
O16 -0.00819 0.00362 0.02232
O17 -0.01580 0.01123 0.00030
O18 -0.01777 -0.00245 0.00021
O19 -0.00838 0.00365 -0.02102
O20 0.00232 -0.00134 0.00126
O21 0.00168 0.00085 0.00148
O22 -0.00060 0.00002 -0.00103
O23 0.00050 -0.00025 -0.00043
O24 0.00049 0.00024 -0.00041
O25 0.00103 -0.00002 0.00061
O26 0.00336 -0.00229 -0.00135
O27 0.00233 0.00167 -0.00185
O28 -0.00812 0.00073 -0.02138
O29 -0.03032 0.04347 0.00008
O30 0.00776 -0.00984 0.00012
O31 -0.00876 0.00088 0.02063
O32 0.00721 -0.00583 -0.00060
O33 0.00672 0.00546 -0.00097
O34 0.00180 -0.00029 -0.00185
O35 0.00197 -0.00158 -0.00014
O36 0.00196 0.00161 -0.00014
K1 -0.00054 0.00001 0.00000
K2 0.01068 0.00061 0.00642
K3 0.01003 0.00060 -0.00680
K4 0.00037 0.00000 0.00009
K5 0.00009 -0.00001 -0.00034
K6 -0.01315 -0.00966 -0.00374
K7 -0.01275 -0.00916 0.00372
K8 -0.00038 0.00000 0.00029
K9 0.00023 0.00000 0.00032
K10 0.02097 0.00317 -0.02078
K11 0.02091 0.00318 0.02076
K12 -0.00014 -0.00001 0.00056
V1 -0.54988 0.18663 -0.00779
V2 0.05213 -0.02782 -0.00165
V3 0.05211 -0.02728 -0.00044
Nb1 0.00048 -0.00012 -0.02128
Nb2 -0.00061 0.00005 0.00236
Nb3 -0.01297 0.00063 -0.01067
Sb1 -0.00542 -0.00070 0.01113
Sb2 -0.00101 0.00002 0.00036
Sb3 0.00306 -0.00016 -0.00922
Ta1 -0.00206 0.00002 0.02197
Ta2 0.00568 -0.00013 0.01475
Ta3 -0.00206 -0.00006 0.00143

V1 moved by 0.00000 0.00000 -0.01500
O1 -0.00192 0.00000 0.02089
O2 -0.01791 0.01593 0.01569
O3 -0.01788 -0.01595 0.01568
O4 -0.01124 0.00000 -0.07397
O5 -0.00238 0.00229 -0.05780
O6 -0.00239 -0.00228 -0.05780
O7 0.01500 0.00000 -0.05582
O8 0.00443 -0.00450 -0.00089
O9 0.00440 0.00453 -0.00089
O10 0.00338 0.00000 0.01677
O11 -0.00057 0.00073 0.00742
O12 -0.00055 -0.00076 0.00742
O13 0.00201 0.00000 0.02952
O14 -0.00070 0.00062 0.00243
O15 -0.00070 -0.00063 0.00243
O16 -0.00529 0.00000 -0.02106
O17 0.00067 -0.00129 -0.00875
O18 0.00067 0.00130 -0.00875
O19 0.00512 0.00000 -0.03308
O20 -0.01879 0.01597 0.01029
O21 -0.01877 -0.01600 0.01029
O22 -0.00322 0.00001 0.02251
O23 -0.00137 0.00136 0.00783
O24 -0.00137 -0.00136 0.00783
O25 0.00006 -0.00001 0.02988
O26 0.01966 -0.01748 0.01574
O27 0.01964 0.01750 0.01574
O28 -0.00032 0.00000 -0.02077
O29 0.00164 -0.00249 -0.02339
O30 0.00162 0.00249 -0.02339
O31 0.00111 0.00000 -0.02894
O32 0.02254 -0.02027 0.01058
O33 0.02253 0.02027 0.01058
O34 0.00012 0.00000 0.04445
O35 0.00291 -0.00240 0.00848
O36 0.00288 0.00242 0.00848
K1 -0.00056 0.00000 -0.00729
K2 -0.01332 0.00000 0.00401
K3 0.01251 0.00000 0.00527
K4 0.00153 0.00000 -0.00473
K5 0.00072 0.00000 -0.00594
K6 -0.00055 0.00000 -0.00016
K7 -0.00015 0.00000 0.00260
K8 0.00026 0.00000 -0.00602
K9 -0.00042 0.00000 -0.00579
K10 0.02204 0.00000 -0.00288
K11 -0.02138 0.00000 -0.00134
K12 -0.00188 0.00000 -0.00475
V1 0.00158 0.00000 0.42146
V2 0.00080 0.00000 0.04428
V3 -0.00289 0.00000 0.04294
Nb1 0.02350 0.00004 -0.00761
Nb2 0.00147 0.00004 -0.03751
Nb3 -0.00554 0.00004 -0.15049
Sb1 -0.00159 0.00000 -0.11993
Sb2 -0.00264 0.00000 -0.02873
Sb3 0.01876 0.00001 0.00531
Ta1 -0.03245 -0.00004 0.00927
Ta2 -0.02386 -0.00004 -0.00929
Ta3 -0.00099 -0.00004 -0.04834

V1 moved by 0.00000 0.00000 0.01500
O1 0.00234 0.00000 -0.02206
O2 0.01820 -0.01587 -0.01542
O3 0.01822 0.01584 -0.01543
O4 0.01492 0.00000 0.09088
O5 0.00578 -0.00664 0.05818
O6 0.00577 0.00665 0.05818
O7 -0.01222 0.00000 0.03758
O8 -0.00041 0.00056 -0.00036
O9 -0.00043 -0.00053 -0.00036
O10 -0.00310 0.00000 -0.01618
O11 0.00000 0.00018 -0.00820
O12 0.00002 -0.00021 -0.00820
O13 -0.00150 0.00000 -0.02845
O14 0.00130 -0.00113 -0.00271
O15 0.00130 0.00113 -0.00271
O16 0.00594 0.00000 0.02547
O17 0.00047 -0.00077 0.00887
O18 0.00047 0.00078 0.00887
O19 -0.00484 0.00000 0.02804
O20 0.01938 -0.01658 -0.01154
O21 0.01940 0.01656 -0.01154
O22 0.00350 0.00001 -0.02521
O23 0.00203 -0.00154 -0.00854
O24 0.00203 0.00154 -0.00854
O25 0.00032 -0.00001 -0.02820
O26 -0.01599 0.01411 -0.01549
O27 -0.01601 -0.01410 -0.01549
O28 0.00034 0.00000 0.02411
O29 -0.00181 0.00119 0.02386
O30 -0.00182 -0.00118 0.02387
O31 -0.00096 -0.00001 0.02922
O32 -0.01999 0.01743 -0.01127
O33 -0.02000 -0.01743 -0.01127
O34 0.00023 0.00000 -0.05001
O35 -0.00013 0.00015 -0.00883
O36 -0.00015 -0.00013 -0.00883
K1 0.00028 0.00000 0.00715
K2 0.01334 0.00000 -0.00373
K3 -0.01258 0.00000 -0.00602
K4 -0.00151 0.00000 0.00538
K5 -0.00072 0.00000 0.00592
K6 0.00031 0.00000 0.00049
K7 -0.00009 0.00000 -0.00327
K8 -0.00039 0.00000 0.00680
K9 0.00026 0.00000 0.00594
K10 -0.02260 0.00000 0.00338
K11 0.02074 0.00000 0.00084
K12 0.00160 0.00000 0.00523
V1 -0.01338 0.00000 -0.42437
V2 -0.00276 0.00000 -0.04482
V3 0.00305 0.00000 -0.04486
Nb1 -0.02703 0.00004 0.00457
Nb2 -0.00409 0.00004 0.04046
Nb3 0.00028 0.00004 0.15659
Sb1 -0.00229 0.00001 0.11780
Sb2 0.00037 0.00000 0.02979
Sb3 -0.02258 0.00001 -0.00103
Ta1 0.02742 -0.00003 -0.00305
Ta2 0.02120 -0.00004 0.00720
Ta3 -0.00143 -0.00004 0.05130

V2 moved by -0.01424 0.00472 0.00000
O1 -0.00113 0.00021 -0.00077
O2 -0.00207 0.00125 0.00166
O3 -0.00135 -0.00078 0.00196
O4 0.00909 -0.00093 0.02034
O5 0.03062 -0.04590 0.00004
O6 -0.00863 0.01137 -0.00009
O7 0.00781 -0.00072 -0.02477
O8 -0.00318 0.00185 0.00012
O9 -0.00284 -0.00156 0.00040
O10 -0.00110 0.00019 -0.00043
O11 -0.00066 0.00075 -0.00058
O12 -0.00057 -0.00073 -0.00058
O13 0.00019 -0.00001 -0.00286
O14 -0.00523 0.00381 -0.00071
O15 -0.00475 -0.00345 -0.00102
O16 -0.04497 0.01358 -0.02771
O17 -0.27742 0.26716 0.00084
O18 -0.16098 -0.09672 0.00068
O19 -0.04596 0.01384 0.02909
O20 0.00622 -0.00349 0.00073
O21 0.00571 0.00317 0.00051
O22 0.00019 0.00003 -0.00169
O23 0.00071 -0.00037 -0.00060
O24 0.00074 0.00040 -0.00060
O25 0.00082 0.00000 0.00056
O26 0.00690 -0.00411 -0.00088
O27 0.00653 0.00397 -0.00059
O28 0.00849 -0.00362 -0.01612
O29 0.01640 -0.01308 -0.00030
O30 0.01829 0.00459 -0.00013
O31 0.00783 -0.00342 0.01437
O32 -0.00049 -0.00057 -0.00179
O33 0.00024 0.00109 -0.00209
O34 0.00075 0.00001 -0.00566
O35 0.00118 -0.00092 -0.00036
O36 0.00123 0.00100 -0.00036
K1 -0.00046 0.00000 -0.00016
K2 -0.02147 -0.00322 0.02117
K3 -0.02119 -0.00318 -0.02133
K4 -0.00011 0.00001 -0.00001
K5 0.00031 0.00000 0.00009
K6 -0.01005 -0.00060 -0.00609
K7 -0.01015 -0.00059 0.00572
K8 -0.00026 0.00000 0.00060
K9 -0.00013 0.00001 0.00058
K10 0.01231 0.00921 0.00445
K11 0.01257 0.00936 -0.00447
K12 0.00015 0.00000 0.00023
V1 -0.05326 0.02771 0.00097
V2 0.58450 -0.21253 -0.00463
V3 -0.05050 0.02666 0.00032
Nb1 0.00799 -0.00048 -0.01290
Nb2 -0.00140 -0.00001 0.00305
Nb3 -0.00853 0.00007 0.01863
Sb1 -0.00667 0.00013 -0.01237
Sb2 -0.00115 0.00013 0.00095
Sb3 -0.00364 -0.00005 -0.01223
Ta1 0.00620 -0.00037 0.01569
Ta2 -0.00226 -0.00003 0.01814
Ta3 -0.00144 -0.00010 0.00296

V2 moved by 0.01424 -0.00472 0.00000
O1 0.00153 -0.00021 -0.00033
O2 0.00243 -0.00123 -0.00143
O3 0.00178 0.00073 -0.00168
O4 -0.00875 0.00097 -0.01999
O5 -0.02971 0.04413 0.00026
O6 0.00939 -0.00909 0.00037
O7 -0.00790 0.00075 0.02200
O8 0.00717 -0.00578 -0.00136
O9 0.00679 0.00555 -0.00163
O10 0.00137 -0.00019 0.00092
O11 0.00005 0.00019 -0.00020
O12 0.00002 -0.00025 -0.00021
O13 0.00033 0.00000 0.00389
O14 0.00580 -0.00431 0.00039
O15 0.00533 0.00393 0.00071
O16 0.04511 -0.01311 0.03169
O17 0.26083 -0.24388 -0.00056
O18 0.16004 0.09460 -0.00051
O19 0.04574 -0.01338 -0.03365
O20 -0.00566 0.00290 -0.00205
O21 -0.00510 -0.00263 -0.00185
O22 0.00009 -0.00002 -0.00100
O23 -0.00005 0.00019 -0.00011
O24 -0.00007 -0.00021 -0.00011
O25 -0.00044 0.00000 0.00114
O26 -0.00333 0.00086 0.00110
O27 -0.00300 -0.00068 0.00082
O28 -0.00848 0.00354 0.01962
O29 -0.01630 0.01121 0.00074
O30 -0.01813 -0.00287 0.00059
O31 -0.00769 0.00333 -0.01418
O32 0.00305 -0.00226 0.00106
O33 0.00236 0.00179 0.00130
O34 -0.00043 -0.00001 0.00021
O35 0.00162 -0.00135 0.00000
O36 0.00153 0.00131 0.00000
K1 0.00017 0.00000 0.00002
K2 0.02112 0.00312 -0.02058
K3 0.02074 0.00309 0.02026
K4 0.00014 -0.00001 0.00066
K5 -0.00031 0.00000 -0.00010
K6 0.01006 0.00063 0.00669
K7 0.01018 0.00062 -0.00667
K8 0.00013 0.00000 0.00018
K9 -0.00003 -0.00001 -0.00042
K10 -0.01275 -0.00918 -0.00388
K11 -0.01305 -0.00933 0.00388
K12 -0.00043 0.00000 0.00025
V1 0.05302 -0.02853 -0.00240
V2 -0.56646 0.19031 0.00387
V3 0.05098 -0.02604 -0.00232
Nb1 -0.01158 0.00061 0.00991
Nb2 -0.00119 0.00008 -0.00006
Nb3 0.00333 -0.00002 -0.01133
Sb1 0.00269 -0.00015 0.00916
Sb2 -0.00112 -0.00011 0.00012
Sb3 -0.00024 0.00007 0.01653
Ta1 -0.01132 0.00036 -0.00950
Ta2 -0.00039 -0.00003 -0.02024
Ta3 -0.00101 0.00003 -0.00001

V2 moved by 0.00000 0.00000 -0.01500
O1 0.00005 0.00000 0.03907
O2 0.01960 -0.01663 0.01098
O3 0.01962 0.01660 0.01097
O4 -0.00062 0.00000 -0.02756
O5 -0.00074 0.00027 -0.02256
O6 -0.00075 -0.00026 -0.02256
O7 -0.00015 0.00000 -0.02896
O8 0.02028 -0.01822 0.01159
O9 0.02026 0.01825 0.01159
O10 -0.00084 0.00000 0.04055
O11 -0.00045 0.00058 0.00975
O12 -0.00043 -0.00061 0.00975
O13 -0.00299 0.00000 0.02786
O14 -0.02224 0.01969 0.01095
O15 -0.02224 -0.01970 0.01095
O16 -0.01067 0.00000 -0.02042
O17 0.00414 -0.00439 -0.05296
O18 0.00414 0.00440 -0.05295
O19 0.01344 0.00000 -0.05007
O20 -0.00127 0.00162 0.00054
O21 -0.00125 -0.00165 0.00054
O22 0.00301 0.00001 0.02437
O23 -0.00001 0.00028 0.00740
O24 -0.00001 -0.00027 0.00740
O25 0.00328 -0.00001 0.02575
O26 -0.00011 0.00047 0.00079
O27 -0.00014 -0.00046 0.00079
O28 -0.00605 0.00000 -0.02613
O29 -0.00003 -0.00076 -0.00820
O30 -0.00005 0.00076 -0.00819
O31 0.00653 0.00000 -0.02534
O32 -0.02165 0.01863 0.01210
O33 -0.02166 -0.01863 0.01210
O34 -0.00269 0.00000 0.02517
O35 0.00176 -0.00148 0.01007
O36 0.00174 0.00150 0.01007
K1 -0.00220 0.00000 -0.00558
K2 0.02058 0.00000 -0.00140
K3 -0.02133 0.00000 -0.00206
K4 -0.00178 0.00000 -0.00534
K5 0.00016 0.00000 -0.00699
K6 -0.01242 0.00000 0.00552
K7 0.01270 0.00000 0.00381
K8 0.00158 0.00000 -0.00494
K9 0.00173 0.00000 -0.00523
K10 -0.00038 0.00000 0.00251
K11 0.00043 0.00000 0.00106
K12 -0.00015 0.00000 -0.00680
V1 0.00080 0.00000 0.04384
V2 -0.01053 0.00000 0.38095
V3 -0.00057 0.00000 0.04382
Nb1 0.00235 0.00004 -0.15370
Nb2 -0.00075 0.00004 -0.03859
Nb3 0.02769 0.00004 0.00215
Sb1 -0.02367 0.00001 0.00025
Sb2 -0.00145 0.00000 -0.04486
Sb3 -0.02241 0.00001 0.00008
Ta1 0.00063 -0.00004 -0.15238
Ta2 0.02951 -0.00004 -0.00272
Ta3 -0.00135 -0.00004 -0.03863

V2 moved by 0.00000 0.00000 0.01500
O1 0.00038 0.00000 -0.04034
O2 -0.01940 0.01677 -0.01081
O3 -0.01938 -0.01680 -0.01082
O4 0.00098 0.00000 0.02834
O5 0.00100 -0.00172 0.02282
O6 0.00100 0.00173 0.02282
O7 0.00008 0.00000 0.02571
O8 -0.01612 0.01417 -0.01275
O9 -0.01615 -0.01414 -0.01274
O10 0.00111 0.00000 -0.03990
O11 -0.00012 0.00034 -0.01054
O12 -0.00009 -0.00036 -0.01055
O13 0.00355 0.00000 -0.02677
O14 0.02304 -0.02036 -0.01137
O15 0.02304 0.02035 -0.01137
O16 0.01389 0.00000 0.03822
O17 -0.00015 -0.00011 0.05301
O18 -0.00014 0.00012 0.05301
O19 -0.01032 0.00000 0.03067
O20 0.00181 -0.00221 -0.00197
O21 0.00183 0.00218 -0.00197
O22 -0.00269 0.00000 -0.02711
O23 0.00067 -0.00046 -0.00812
O24 0.00067 0.00046 -0.00812
O25 -0.00294 -0.00001 -0.02408
O26 0.00369 -0.00376 -0.00048
O27 0.00367 0.00377 -0.00048
O28 0.00598 0.00000 0.02997
O29 0.00029 -0.00117 0.00865
O30 0.00027 0.00117 0.00866
O31 -0.00647 -0.00001 0.02529
O32 0.02403 -0.02133 -0.01276
O33 0.02403 0.02134 -0.01276
O34 0.00297 0.00000 -0.03076
O35 0.00102 -0.00077 -0.01045
O36 0.00100 0.00079 -0.01045
K1 0.00193 0.00000 0.00544
K2 -0.02096 0.00000 0.00157
K3 0.02086 0.00000 0.00140
K4 0.00180 0.00000 0.00600
K5 -0.00016 0.00000 0.00699
K6 0.01249 0.00000 -0.00513
K7 -0.01263 0.00000 -0.00457
K8 -0.00170 0.00000 0.00573
K9 -0.00191 0.00000 0.00539
K10 -0.00010 0.00000 -0.00209
K11 -0.00096 0.00000 -0.00150
K12 -0.00013 0.00000 0.00728
V1 -0.00206 0.00000 -0.04527
V2 -0.00152 0.00000 -0.38044
V3 0.00118 0.00000 -0.04591
Nb1 -0.00598 0.00004 0.15284
Nb2 -0.00190 0.00004 0.04159
Nb3 -0.03256 0.00004 0.00562
Sb1 0.01997 0.00001 -0.00379
Sb2 -0.00080 0.00000 0.04598
Sb3 0.01830 0.00001 0.00454
Ta1 -0.00566 -0.00004 0.15668
Ta2 -0.03248 -0.00004 0.00023
Ta3 -0.00105 -0.00004 0.04169

V3 moved by -0.01424 0.00472 0.00000
O1 0.00079 0.00000 0.00149
O2 0.00597 -0.00310 -0.00144
O3 0.00545 0.00279 -0.00120
O4 0.00818 -0.00355 -0.01384
O5 0.01669 -0.01315 0.00088
O6 0.01864 0.00460 0.00070
O7 0.00867 -0.00373 0.01801
O8 0.00063 -0.00143 -0.00176
O9 0.00174 0.00220 -0.00237
O10 0.00081 0.00000 -0.00177
O11 -0.00070 0.00083 -0.00037
O12 -0.00066 -0.00084 -0.00036
O13 -0.00132 0.00030 0.00109
O14 -0.00122 0.00040 0.00111
O15 -0.00045 0.00014 0.00143
O16 0.00758 -0.00059 0.02382
O17 0.03118 -0.04474 0.00002
O18 -0.00648 0.01214 0.00028
O19 0.00793 -0.00064 -0.02360
O20 -0.00599 0.00455 -0.00059
O21 -0.00483 -0.00375 -0.00048
O22 -0.00067 0.00002 -0.00115
O23 0.00001 0.00014 -0.00022
O24 0.00001 -0.00014 -0.00022
O25 0.00025 0.00001 0.00088
O26 -0.00344 0.00220 -0.00076
O27 -0.00312 -0.00195 -0.00100
O28 -0.04623 0.01411 -0.02917
O29 -0.27637 0.26457 0.00150
O30 -0.16124 -0.09527 0.00136
O31 -0.03995 0.01209 0.03605
O32 0.00716 -0.00464 0.00076
O33 0.00663 0.00435 0.00045
O34 0.00030 -0.00004 0.00047
O35 0.00201 -0.00161 -0.00004
O36 0.00199 0.00163 -0.00005
K1 -0.00024 0.00001 0.00036
K2 0.01259 0.00927 0.00434
K3 0.01271 0.00975 -0.00464
K4 0.00038 -0.00001 0.00027
K5 -0.00020 0.00000 -0.00010
K6 -0.02098 -0.00325 0.02139
K7 -0.02139 -0.00326 -0.02172
K8 -0.00011 0.00001 -0.00009
K9 0.00020 -0.00001 0.00018
K10 -0.00993 -0.00055 -0.00560
K11 -0.01070 -0.00057 0.00565
K12 -0.00047 0.00000 0.00032
V1 -0.05201 0.02720 -0.00349
V2 -0.05151 0.02598 -0.00112
V3 0.58118 -0.21297 -0.00659
Nb1 -0.00787 0.00005 -0.01481
Nb2 -0.00044 0.00004 0.00147
Nb3 -0.00435 0.00018 -0.01626
Sb1 -0.00338 -0.00007 0.01294
Sb2 -0.00136 0.00000 0.00034
Sb3 0.00117 0.00088 0.01423
Ta1 -0.00936 -0.00004 0.01677
Ta2 0.00766 -0.00051 -0.01386
Ta3 -0.00154 -0.00004 0.00015

V3 moved by 0.01424 -0.00472 0.00000
O1 -0.00038 0.00000 -0.00282
O2 -0.00577 0.00324 0.00171
O3 -0.00521 -0.00298 0.00146
O4 -0.00782 0.00347 0.01471
O5 -0.01623 0.01121 -0.00062
O6 -0.01811 -0.00282 -0.00044
O7 -0.00876 0.00364 -0.02137
O8 0.00352 -0.00259 0.00060
O9 0.00245 0.00194 0.00113
O10 -0.00056 0.00000 0.00247
O11 0.00016 0.00006 -0.00041
O12 0.00016 -0.00010 -0.00043
O13 0.00187 -0.00030 0.00011
O14 0.00200 -0.00101 -0.00147
O15 0.00126 0.00049 -0.00175
O16 -0.00685 0.00063 -0.02021
O17 -0.02982 0.04297 0.00012
O18 0.00780 -0.00982 -0.00015
O19 -0.00759 0.00067 0.01941
O20 0.00646 -0.00508 -0.00086
O21 0.00540 0.00426 -0.00095
O22 0.00099 -0.00001 -0.00158
O23 0.00065 -0.00032 -0.00050
O24 0.00065 0.00033 -0.00050
O25 0.00011 -0.00003 0.00081
O26 0.00700 -0.00548 0.00106
O27 0.00665 0.00526 0.00130
O28 0.04569 -0.01364 0.03241
O29 0.25907 -0.24133 -0.00088
O30 0.15943 0.09301 -0.00086
O31 0.03961 -0.01177 -0.03570
O32 -0.00481 0.00197 -0.00151
O33 -0.00426 -0.00164 -0.00121
O34 -0.00002 0.00005 -0.00607
O35 0.00074 -0.00061 -0.00033
O36 0.00072 0.00063 -0.00032
K1 -0.00002 -0.00001 -0.00051
K2 -0.01284 -0.00924 -0.00406
K3 -0.01306 -0.00971 0.00388
K4 -0.00037 0.00000 0.00040
K5 0.00020 0.00000 0.00009
K6 0.02065 0.00316 -0.02066
K7 0.02107 0.00316 0.02063
K8 -0.00001 -0.00001 0.00088
K9 -0.00038 0.00000 -0.00002
K10 0.00973 0.00057 0.00633
K11 0.01048 0.00060 -0.00640
K12 0.00019 0.00000 0.00016
V1 0.05117 -0.02659 0.00215
V2 0.04998 -0.02673 0.00055
V3 -0.56078 0.19090 0.00452
Nb1 0.00435 -0.00001 0.01253
Nb2 -0.00223 0.00003 0.00149
Nb3 -0.00049 -0.00013 0.02409
Sb1 -0.00042 0.00009 -0.01649
Sb2 -0.00091 0.00001 0.00076
Sb3 -0.00536 -0.00075 -0.00977
Ta1 0.00440 -0.00009 -0.01130
Ta2 -0.01068 0.00049 0.01146
Ta3 -0.00085 -0.00004 0.00290

V3 moved by 0.00000 0.00000 -0.01500
O1 0.00319 0.00000 0.01592
O2 0.00192 -0.00202 0.00017
O3 0.00194 0.00199 0.00016
O4 -0.00560 0.00000 -0.02678
O5 0.00041 -0.00110 -0.00839
O6 0.00040 0.00110 -0.00839
O7 0.00554 0.00000 -0.02638
O8 -0.01482 0.01301 0.01432
O9 -0.01484 -0.01298 0.01432
O10 -0.00192 0.00000 0.01951
O11 0.00080 -0.00040 0.00761
O12 0.00082 0.00038 0.00761
O13 0.00091 0.00000 0.04745
O14 0.02168 -0.01898 0.01165
O15 0.02168 0.01897 0.01165
O16 0.00068 0.00000 -0.02773
O17 -0.00078 0.00039 -0.02409
O18 -0.00078 -0.00038 -0.02408
O19 0.00036 0.00000 -0.02516
O20 0.01850 -0.01625 0.01489
O21 0.01853 0.01623 0.01489
O22 0.00020 0.00001 0.02713
O23 -0.00127 0.00130 0.00738
O24 -0.00127 -0.00129 0.00738
O25 -0.00283 -0.00001 0.02302
O26 -0.01538 0.01360 0.01161
O27 -0.01540 -0.01358 0.01161
O28 -0.01063 0.00000 -0.03756
O29 0.00445 -0.00511 -0.05820
O30 0.00443 0.00511 -0.05819
O31 0.01515 0.00000 -0.09308
O32 0.00086 -0.00111 0.00169
O33 0.00085 0.00111 0.00169
O34 0.00207 0.00000 0.02504
O35 0.00150 -0.00124 0.00736
O36 0.00148 0.00126 0.00736
K1 0.00110 0.00000 -0.00502
K2 -0.00051 0.00000 0.00220
K3 -0.00012 0.00000 -0.00042
K4 -0.00017 0.00000 -0.00656
K5 -0.00131 0.00000 -0.00475
K6 0.02068 0.00000 -0.00119
K7 -0.02202 0.00000 -0.00325
K8 -0.00040 0.00000 -0.00516
K9 0.00014 0.00000 -0.00604
K10 -0.01242 0.00000 0.00504
K11 0.01318 0.00000 0.00365
K12 0.00038 0.00000 -0.00546
V1 -0.00098 0.00000 0.04320
V2 0.00020 0.00000 0.04455
V3 -0.01119 0.00000 0.42271
Nb1 -0.03034 0.00004 0.00458
Nb2 -0.00074 0.00004 -0.04595
Nb3 -0.02611 0.00004 -0.00371
Sb1 0.01685 0.00001 0.00021
Sb2 -0.00263 0.00000 -0.02700
Sb3 -0.00410 0.00001 -0.11606
Ta1 0.02080 -0.00003 0.00020
Ta2 -0.00406 -0.00004 -0.15323
Ta3 0.00089 -0.00004 -0.03595

V3 moved by 0.00000 0.00000 0.01500
O1 -0.00281 0.00000 -0.01717
O2 -0.00174 0.00215 0.00018
O3 -0.00171 -0.00218 0.00017
O4 0.00592 0.00000 0.02786
O5 0.00022 -0.00091 0.00866
O6 0.00021 0.00091 0.00866
O7 -0.00570 0.00000 0.02277
O8 0.01892 -0.01703 -0.01552
O9 0.01890 0.01706 -0.01551
O10 0.00216 0.00000 -0.01890
O11 -0.00137 0.00131 -0.00841
O12 -0.00134 -0.00134 -0.00841
O13 -0.00035 0.00000 -0.04645
O14 -0.02108 0.01848 -0.01211
O15 -0.02108 -0.01849 -0.01211
O16 0.00004 0.00000 0.03179
O17 0.00149 -0.00185 0.02418
O18 0.00149 0.00186 0.02418
O19 -0.00001 0.00000 0.02057
O20 -0.01784 0.01558 -0.01623
O21 -0.01782 -0.01561 -0.01624
O22 0.00011 0.00001 -0.02985
O23 0.00195 -0.00149 -0.00812
O24 0.00195 0.00149 -0.00812
O25 0.00322 -0.00001 -0.02134
O26 0.01911 -0.01699 -0.01142
O27 0.01909 0.01701 -0.01142
O28 0.01349 0.00000 0.05564
O29 -0.00132 0.00075 0.05853
O30 -0.00133 -0.00075 0.05853
O31 -0.01169 0.00000 0.07714
O32 0.00153 -0.00162 -0.00253
O33 0.00153 0.00162 -0.00253
O34 -0.00175 0.00000 -0.03072
O35 0.00126 -0.00099 -0.00775
O36 0.00123 0.00101 -0.00775
K1 -0.00139 0.00000 0.00488
K2 0.00024 0.00000 -0.00204
K3 -0.00026 0.00000 -0.00025
K4 0.00018 0.00000 0.00722
K5 0.00133 0.00000 0.00474
K6 -0.02105 0.00000 0.00152
K7 0.02169 0.00000 0.00254
K8 0.00026 0.00000 0.00596
K9 -0.00032 0.00000 0.00621
K10 0.01226 0.00000 -0.00450
K11 -0.01339 0.00000 -0.00423
K12 -0.00064 0.00000 0.00595
V1 0.00017 0.00000 -0.04458
V2 -0.00257 0.00000 -0.04519
V3 0.00057 0.00000 -0.42280
Nb1 0.02712 0.00004 -0.00723
Nb2 -0.00192 0.00004 0.04902
Nb3 0.02092 0.00004 0.01185
Sb1 -0.02089 0.00001 -0.00398
Sb2 0.00038 0.00000 0.02813
Sb3 0.00013 0.00001 0.11899
Ta1 -0.02556 -0.00003 0.00568
Ta2 0.00113 -0.00004 0.15282
Ta3 -0.00332 -0.00004 0.03904

Nb1 moved by -0.01424 0.00472 0.00000
O1 -0.03177 0.00786 0.00171
O2 -0.03491 0.02436 -0.00045
O3 -0.03869 -0.02122 -0.00021
O4 0.01506 -0.00367 -0.03188
O5 -0.00231 0.00083 -0.00260
O6 -0.00224 -0.00087 -0.00238
O7 0.00246 -0.00003 -0.00881
O8 0.00075 -0.00096 -0.00059
O9 0.00071 0.00098 -0.00059
O10 -0.00141 0.00003 -0.00011
O11 -0.00509 0.00300 -0.00310
O12 -0.00459 -0.00270 -0.00273
O13 0.01453 -0.00385 -0.03893
O14 -0.03256 0.01485 0.00041
O15 -0.04101 -0.01455 0.00023
O16 -0.03307 0.00866 -0.00105
O17 -0.00435 0.00207 0.00060
O18 -0.00401 -0.00179 0.00078
O19 -0.00078 0.00009 -0.00321
O20 0.00237 -0.00194 -0.00090
O21 0.00235 0.00187 -0.00088
O22 0.00111 -0.00008 -0.00634
O23 0.01116 -0.00694 -0.00080
O24 0.01019 0.00616 -0.00061
O25 0.01878 -0.00436 0.03314
O26 0.05232 -0.02579 -0.00013
O27 0.06670 0.02509 -0.00009
O28 0.01397 -0.00361 0.04326
O29 0.00828 -0.00649 0.00199
O30 0.00757 0.00596 0.00157
O31 -0.00095 -0.00004 0.00598
O32 0.00024 -0.00052 -0.00074
O33 0.00026 0.00055 -0.00073
O34 0.00179 -0.00020 0.00146
O35 -0.00135 -0.00006 0.00268
O36 -0.00118 0.00013 0.00250
K1 -0.02001 -0.00234 -0.01729
K2 -0.01667 -0.00214 -0.01641
K3 -0.00022 0.00001 -0.00120
K4 -0.00039 -0.00001 0.00095
K5 0.02014 0.01055 -0.00095
K6 -0.02234 -0.00255 0.01975
K7 -0.00121 -0.00002 0.00013
K8 -0.00056 -0.00002 0.00006
K9 -0.01761 -0.00226 0.01793
K10 0.02032 0.01105 -0.00060
K11 0.00102 0.00002 0.00030
K12 0.00082 0.00002 0.00027
V1 -0.00288 0.00013 0.02320
V2 0.00844 -0.00052 0.00393
V3 -0.00616 0.00002 -0.02835
Nb1 0.38305 -0.09818 -0.00391
Nb2 -0.00962 0.00059 0.03194
Nb3 -0.00406 0.00005 0.00666
Sb1 -0.14291 0.03440 -0.00050
Sb2 0.01082 -0.00061 -0.00170
Sb3 -0.00317 -0.00001 0.00150
Ta1 0.00054 -0.00005 0.00369
Ta2 -0.17483 0.04823 -0.00421
Ta3 -0.01288 0.00083 -0.02366

Nb1 moved by 0.01424 -0.00472 0.00000
O1 0.03221 -0.00789 -0.00477
O2 0.04311 -0.03224 0.00077
O3 0.03986 0.02232 0.00052
O4 -0.01460 0.00373 0.03263
O5 0.00317 -0.00300 0.00288
O6 0.00307 0.00303 0.00266
O7 -0.00245 0.00003 0.00552
O8 0.00331 -0.00301 -0.00065
O9 0.00331 0.00306 -0.00064
O10 0.00166 -0.00004 0.00071
O11 0.00446 -0.00204 0.00233
O12 0.00402 0.00170 0.00195
O13 -0.01395 0.00376 0.03988
O14 0.02507 -0.00713 -0.00070
O15 0.04060 0.01332 -0.00054
O16 0.03392 -0.00873 0.00671
O17 0.00554 -0.00416 -0.00056
O18 0.00522 0.00390 -0.00068
O19 0.00121 -0.00009 -0.00151
O20 -0.00176 0.00130 -0.00049
O21 -0.00169 -0.00129 -0.00051
O22 -0.00082 0.00009 0.00358
O23 -0.01050 0.00676 0.00003
O24 -0.00953 -0.00598 -0.00016
O25 -0.01840 0.00440 -0.03140
O26 -0.04877 0.02254 0.00041
O27 -0.06297 -0.02170 0.00037
O28 -0.01383 0.00353 -0.03976
O29 -0.00788 0.00447 -0.00149
O30 -0.00718 -0.00392 -0.00107
O31 0.00114 0.00004 -0.00566
O32 0.00222 -0.00225 -0.00007
O33 0.00220 0.00223 -0.00008
O34 -0.00146 0.00020 -0.00707
O35 0.00418 -0.00223 -0.00304
O36 0.00395 0.00218 -0.00286
K1 0.01994 0.00241 0.01743
K2 0.01631 0.00207 0.01639
K3 -0.00003 0.00000 0.00043
K4 0.00040 0.00001 -0.00027
K5 -0.02013 -0.01055 0.00096
K6 0.02246 0.00263 -0.01967
K7 0.00108 0.00002 -0.00092
K8 0.00042 0.00002 0.00075
K9 0.01721 0.00217 -0.01746
K10 -0.02066 -0.01104 0.00113
K11 -0.00140 -0.00002 -0.00088
K12 -0.00109 -0.00002 0.00022
V1 0.00126 -0.00014 -0.02476
V2 -0.01112 0.00057 -0.00398
V3 0.00606 -0.00005 0.02619
Nb1 -0.38639 0.09850 0.00132
Nb2 0.00708 -0.00052 -0.02876
Nb3 -0.00105 0.00003 0.00113
Sb1 0.13962 -0.03537 -0.00307
Sb2 -0.01308 0.00061 0.00251
Sb3 -0.00084 0.00002 0.00283
Ta1 -0.00548 -0.00002 0.00226
Ta2 0.17143 -0.04732 0.00212
Ta3 0.01037 -0.00089 0.02687

Nb1 moved by 0.00000 0.00000 -0.01500
O1 0.00055 0.00000 -0.06629
O2 0.00355 -0.00313 -0.04006
O3 0.00357 0.00310 -0.04008
O4 -0.00260 0.00000 -0.02632
O5 -0.01459 0.01372 0.00856
O6 -0.01460 -0.01372 0.00856
O7 -0.00241 0.00000 0.02663
O8 0.00467 -0.00434 0.01004
O9 0.00464 0.00437 0.01004
O10 -0.00040 0.00000 0.03753
O11 -0.02004 0.01757 0.01751
O12 -0.02002 -0.01760 0.01751
O13 -0.00291 0.00000 -0.02512
O14 -0.00351 0.00304 -0.04434
O15 -0.00351 -0.00304 -0.04434
O16 0.00677 0.00000 -0.06295
O17 0.01850 -0.01992 0.01513
O18 0.01850 0.01993 0.01513
O19 -0.00771 0.00000 0.05763
O20 0.00006 0.00025 0.00866
O21 0.00008 -0.00028 0.00866
O22 -0.00187 0.00001 0.02576
O23 0.00036 -0.00007 0.00360
O24 0.00036 0.00007 0.00361
O25 0.00349 -0.00001 -0.01472
O26 0.00146 -0.00119 -0.01255
O27 0.00144 0.00120 -0.01255
O28 0.00377 0.00000 -0.03210
O29 0.00004 0.00051 0.00011
O30 0.00002 -0.00051 0.00012
O31 0.00366 0.00000 0.01553
O32 -0.00186 0.00119 0.00987
O33 -0.00186 -0.00118 0.00987
O34 0.00217 0.00000 0.03405
O35 0.02048 -0.01778 0.01845
O36 0.02046 0.01780 0.01845
K1 -0.01927 0.00000 0.00068
K2 -0.01712 0.00000 0.00428
K3 -0.00387 0.00000 -0.00681
K4 0.00056 0.00000 -0.00702
K5 0.00057 0.00000 -0.00314
K6 0.01922 0.00000 0.00088
K7 0.00163 0.00000 -0.00474
K8 -0.00032 0.00000 -0.00691
K9 0.01875 0.00000 0.00075
K10 0.00029 0.00000 0.00103
K11 0.00168 0.00000 -0.00758
K12 -0.00047 0.00000 -0.00866
V1 0.02035 0.00000 -0.00671
V2 -0.01325 0.00000 -0.15423
V3 -0.01446 0.00000 0.00495
Nb1 -0.00465 0.00004 0.43193
Nb2 0.02490 0.00004 -0.00880
Nb3 0.00147 0.00004 -0.04341
Sb1 -0.00665 0.00001 0.04150
Sb2 -0.00048 0.00000 -0.13239
Sb3 -0.00513 0.00001 -0.03200
Ta1 -0.00212 -0.00003 -0.06279
Ta2 0.00463 -0.00004 0.05869
Ta3 -0.02697 -0.00004 -0.01911

Nb1 moved by 0.00000 0.00000 0.01500
O1 -0.00013 0.00000 0.08086
O2 -0.00458 0.00449 0.04043
O3 -0.00456 -0.00451 0.04042
O4 0.00307 0.00000 0.02688
O5 0.01519 -0.01564 -0.00818
O6 0.01518 0.01564 -0.00818
O7 0.00238 0.00000 -0.02992
O8 -0.00060 0.00037 -0.01128
O9 -0.00062 -0.00034 -0.01128
O10 0.00066 -0.00001 -0.03699
O11 0.01948 -0.01665 -0.01837
O12 0.01950 0.01662 -0.01837
O13 0.00338 0.00000 0.02643
O14 0.00531 -0.00472 0.04404
O15 0.00531 0.00471 0.04404
O16 -0.00552 0.00000 0.05016
O17 -0.01736 0.01799 -0.01483
O18 -0.01736 -0.01799 -0.01483
O19 0.00814 0.00000 -0.06242
O20 0.00055 -0.00088 -0.01006
O21 0.00058 0.00085 -0.01006
O22 0.00220 0.00001 -0.02850
O23 0.00030 -0.00011 -0.00430
O24 0.00030 0.00011 -0.00430
O25 -0.00309 -0.00001 0.01657
O26 0.00215 -0.00211 0.01283
O27 0.00213 0.00213 0.01283
O28 -0.00375 0.00000 0.03532
O29 0.00037 -0.00254 0.00032
O30 0.00035 0.00254 0.00032
O31 -0.00343 0.00000 -0.01531
O32 0.00430 -0.00395 -0.01068
O33 0.00430 0.00395 -0.01068
O34 -0.00188 0.00000 -0.03963
O35 -0.01770 0.01551 -0.01888
O36 -0.01772 -0.01549 -0.01888
K1 0.01923 0.00000 -0.00084
K2 0.01674 0.00000 -0.00400
K3 0.00362 0.00000 0.00605
K4 -0.00055 0.00000 0.00769
K5 -0.00056 0.00000 0.00310
K6 -0.01905 0.00000 -0.00044
K7 -0.00174 0.00000 0.00395
K8 0.00020 0.00000 0.00772
K9 -0.01916 0.00000 -0.00061
K10 -0.00067 0.00000 -0.00045
K11 -0.00207 0.00000 0.00699
K12 0.00020 0.00000 0.00917
V1 -0.02162 0.00000 0.00547
V2 0.01079 0.00000 0.15232
V3 0.01433 0.00000 -0.00687
Nb1 0.00091 0.00004 -0.43408
Nb2 -0.02770 0.00004 0.01162
Nb3 -0.00656 0.00004 0.05119
Sb1 0.00247 0.00000 -0.04506
Sb2 -0.00177 0.00000 0.13515
Sb3 0.00110 0.00001 0.03639
Ta1 -0.00281 -0.00003 0.06875
Ta2 -0.00690 -0.00004 -0.06080
Ta3 0.02474 -0.00004 0.02203

Nb2 moved by -0.01424 0.00472 0.00000
O1 0.01877 -0.00443 -0.03388
O2 0.00943 -0.00528 0.00124
O3 0.00876 0.00480 0.00115
O4 0.00055 -0.00002 0.00018
O5 0.00139 -0.00195 -0.00019
O6 0.00136 0.00194 -0.00016
O7 0.00075 -0.00009 -0.00794
O8 -0.00071 -0.00090 0.00216
O9 -0.00054 0.00097 0.00194
O10 0.01886 -0.00437 0.03269
O11 -0.03928 0.02801 -0.00019
O12 -0.04149 -0.02273 -0.00036
O13 -0.03505 0.00892 -0.00314
O14 -0.00376 0.00208 -0.00258
O15 -0.00359 -0.00197 -0.00246
O16 0.00165 -0.00014 -0.00269
O17 0.00009 -0.00041 -0.00004
O18 0.00010 0.00043 -0.00003
O19 0.00202 -0.00018 0.00176
O20 -0.00448 0.00216 -0.00371
O21 -0.00402 -0.00189 -0.00330
O22 -0.03236 0.00796 0.00233
O23 -0.03146 0.01416 -0.00122
O24 -0.04136 -0.01512 -0.00100
O25 0.01408 -0.00374 0.03511
O26 -0.00388 0.00181 0.00306
O27 -0.00367 -0.00162 0.00301
O28 -0.00160 0.00016 0.00119
O29 -0.00019 -0.00078 0.00002
O30 -0.00021 0.00077 0.00003
O31 -0.00112 0.00003 -0.00041
O32 0.01211 -0.00827 -0.00106
O33 0.01112 0.00747 -0.00088
O34 0.01483 -0.00396 -0.04448
O35 0.05289 -0.02586 -0.00075
O36 0.06733 0.02512 -0.00076
K1 -0.01761 -0.00230 -0.01837
K2 0.00063 0.00002 0.00005
K3 0.00081 0.00002 -0.00020
K4 0.02055 0.01072 -0.00038
K5 -0.02022 -0.00238 0.01738
K6 -0.00042 0.00000 -0.00023
K7 -0.00036 -0.00001 0.00030
K8 -0.01762 -0.00227 0.01836
K9 0.02046 0.01065 0.00089
K10 -0.00054 -0.00001 0.00071
K11 -0.00076 -0.00002 -0.00060
K12 -0.02073 -0.00241 -0.01733
V1 -0.00151 -0.00002 0.00196
V2 -0.00149 -0.00005 0.00026
V3 0.00077 0.00000 -0.00044
Nb1 -0.01016 0.00060 0.02356
Nb2 0.38909 -0.09929 0.00099
Nb3 -0.01091 0.00062 0.03617
Sb1 -0.00664 0.00004 -0.02431
Sb2 -0.14499 0.03507 0.00116
Sb3 0.01014 -0.00067 0.00039
Ta1 -0.01416 0.00083 -0.02192
Ta2 0.01470 -0.00109 0.00159
Ta3 -0.17640 0.04884 0.00537

Nb2 moved by 0.01424 -0.00472 0.00000
O1 -0.01835 0.00447 0.03256
O2 -0.00916 0.00536 -0.00087
O3 -0.00846 -0.00493 -0.00081
O4 -0.00012 0.00001 0.00054
O5 -0.00058 -0.00019 0.00045
O6 -0.00057 0.00021 0.00043
O7 -0.00076 0.00009 0.00468
O8 0.00483 -0.00312 -0.00336
O9 0.00461 0.00310 -0.00313
O10 -0.01859 0.00441 -0.03197
O11 0.04703 -0.03549 -0.00059
O12 0.04190 0.02308 -0.00044
O13 0.03564 -0.00895 0.00574
O14 0.00453 -0.00272 0.00222
O15 0.00434 0.00257 0.00212
O16 -0.00083 0.00014 0.00672
O17 0.00123 -0.00179 0.00017
O18 0.00123 0.00178 0.00017
O19 -0.00158 0.00018 -0.00638
O20 0.00504 -0.00276 0.00235
O21 0.00463 0.00243 0.00194
O22 0.03272 -0.00798 -0.00686
O23 0.02407 -0.00616 0.00051
O24 0.04100 0.01355 0.00028
O25 -0.01368 0.00364 -0.03339
O26 0.00741 -0.00505 -0.00282
O27 0.00718 0.00491 -0.00275
O28 0.00169 -0.00015 0.00222
O29 0.00064 -0.00129 0.00042
O30 0.00063 0.00130 0.00042
O31 0.00134 -0.00004 0.00071
O32 -0.00967 0.00552 0.00022
O33 -0.00868 -0.00470 0.00004
O34 -0.01448 0.00387 0.03887
O35 -0.05020 0.02370 0.00038
O36 -0.06445 -0.02279 0.00039
K1 0.01711 0.00223 0.01791
K2 -0.00078 -0.00001 0.00025
K3 -0.00108 -0.00002 -0.00057
K4 -0.02053 -0.01071 0.00105
K5 0.02044 0.00245 -0.01769
K6 0.00029 0.00001 0.00066
K7 0.00024 0.00001 -0.00109
K8 0.01727 0.00219 -0.01726
K9 -0.02064 -0.01065 -0.00076
K10 0.00018 0.00001 -0.00014
K11 0.00038 0.00003 0.00001
K12 0.02066 0.00249 0.01811
V1 -0.00008 0.00001 -0.00331
V2 -0.00128 0.00004 -0.00083
V3 -0.00102 -0.00001 -0.00156
Nb1 0.00654 -0.00050 -0.02636
Nb2 -0.39216 0.10000 0.00208
Nb3 0.00590 -0.00055 -0.02832
Sb1 0.00281 -0.00004 0.02063
Sb2 0.14325 -0.03600 -0.00007
Sb3 -0.01414 0.00068 0.00361
Ta1 0.00913 -0.00090 0.02793
Ta2 -0.01753 0.00102 -0.00313
Ta3 0.17345 -0.04795 -0.00234

Nb2 moved by 0.00000 0.00000 -0.01500
O1 -0.00310 0.00000 -0.02272
O2 -0.00215 0.00256 0.00190
O3 -0.00213 -0.00259 0.00189
O4 0.00576 0.00000 0.02791
O5 0.00002 -0.00052 0.00674
O6 0.00001 0.00053 0.00674
O7 -0.00433 0.00000 0.03205
O8 0.02121 -0.01879 0.01784
O9 0.02119 0.01882 0.01784
O10 0.00337 0.00000 -0.01428
O11 0.00149 -0.00102 -0.04150
O12 0.00151 0.00100 -0.04151
O13 -0.00083 0.00000 -0.06049
O14 -0.02220 0.01913 0.01493
O15 -0.02220 -0.01914 0.01493
O16 -0.00087 0.00000 0.03110
O17 -0.00024 -0.00026 0.00712
O18 -0.00024 0.00027 0.00712
O19 0.00040 0.00000 0.03018
O20 -0.01998 0.01729 0.01765
O21 -0.01996 -0.01732 0.01765
O22 0.00057 0.00001 -0.06446
O23 -0.00163 0.00156 -0.04393
O24 -0.00163 -0.00156 -0.04393
O25 0.00291 -0.00001 -0.02847
O26 0.02074 -0.01801 0.01415
O27 0.02072 0.01802 0.01415
O28 0.00124 0.00000 0.05538
O29 0.00167 -0.00257 0.00727
O30 0.00165 0.00258 0.00727
O31 -0.00354 -0.00001 0.03365
O32 0.00222 -0.00218 0.00375
O33 0.00221 0.00218 0.00375
O34 -0.00269 0.00000 -0.02712
O35 0.00103 -0.00067 -0.01205
O36 0.00100 0.00069 -0.01205
K1 -0.01826 0.00000 0.00236
K2 0.00007 0.00000 -0.00670
K3 -0.00009 0.00000 -0.00842
K4 0.00077 0.00000 -0.00286
K5 0.01840 0.00000 0.00179
K6 -0.00167 0.00000 -0.00530
K7 0.00025 0.00000 -0.00680
K8 0.01858 0.00000 0.00094
K9 -0.00023 0.00000 -0.00077
K10 0.00142 0.00000 -0.00525
K11 -0.00084 0.00000 -0.00677
K12 -0.01942 0.00000 0.00072
V1 -0.00165 0.00000 -0.03969
V2 0.00029 0.00000 -0.04039
V3 -0.00011 0.00000 -0.04849
Nb1 0.03034 0.00004 -0.01148
Nb2 -0.00183 0.00004 0.43662
Nb3 0.02237 0.00004 -0.01116
Sb1 -0.02264 0.00001 -0.00511
Sb2 -0.00360 0.00000 0.04110
Sb3 -0.00092 0.00001 -0.13121
Ta1 -0.02948 -0.00003 -0.01667
Ta2 0.00275 -0.00004 -0.17330
Ta3 0.00227 -0.00004 0.05638

Nb2 moved by 0.00000 0.00000 0.01500
O1 0.00355 0.00000 0.02128
O2 0.00240 -0.00246 -0.00160
O3 0.00242 0.00244 -0.00161
O4 -0.00529 0.00000 -0.02712
O5 0.00077 -0.00158 -0.00647
O6 0.00076 0.00159 -0.00647
O7 0.00434 0.00000 -0.03528
O8 -0.01712 0.01478 -0.01912
O9 -0.01714 -0.01475 -0.01912
O10 -0.00307 0.00000 0.01509
O11 -0.00332 0.00319 0.04075
O12 -0.00329 -0.00321 0.04075
O13 0.00138 0.00000 0.04519
O14 0.02279 -0.01964 -0.01510
O15 0.02279 0.01963 -0.01510
O16 0.00164 0.00000 -0.02706
O17 0.00152 -0.00190 -0.00698
O18 0.00153 0.00190 -0.00698
O19 -0.00001 0.00000 -0.03479
O20 0.02058 -0.01789 -0.01908
O21 0.02060 0.01787 -0.01908
O22 -0.00032 0.00000 0.07741
O23 0.00341 -0.00287 0.04323
O24 0.00341 0.00287 0.04323
O25 -0.00259 -0.00001 0.02991
O26 -0.01708 0.01467 -0.01374
O27 -0.01710 -0.01466 -0.01374
O28 -0.00114 0.00000 -0.05201
O29 -0.00124 0.00055 -0.00682
O30 -0.00126 -0.00055 -0.00682
O31 0.00376 -0.00001 -0.03345
O32 0.00022 -0.00057 -0.00450
O33 0.00022 0.00058 -0.00450
O34 0.00293 0.00000 0.02183
O35 0.00173 -0.00155 0.01167
O36 0.00171 0.00157 0.01167
K1 0.01773 0.00000 -0.00248
K2 -0.00022 0.00000 0.00697
K3 -0.00017 0.00000 0.00766
K4 -0.00075 0.00000 0.00349
K5 -0.01814 0.00000 -0.00177
K6 0.00152 0.00000 0.00571
K7 -0.00038 0.00000 0.00602
K8 -0.01895 0.00000 -0.00016
K9 0.00006 0.00000 0.00097
K10 -0.00176 0.00000 0.00581
K11 0.00048 0.00000 0.00618
K12 0.01938 0.00000 -0.00026
V1 0.00012 0.00000 0.03828
V2 -0.00298 0.00000 0.03979
V3 -0.00009 0.00000 0.04647
Nb1 -0.03362 0.00004 0.00893
Nb2 -0.00065 0.00004 -0.43335
Nb3 -0.02762 0.00004 0.01867
Sb1 0.01855 0.00001 0.00166
Sb2 0.00100 0.00000 -0.03997
Sb3 -0.00309 0.00001 0.13715
Ta1 0.02473 -0.00003 0.02240
Ta2 -0.00554 -0.00004 0.16971
Ta3 -0.00411 -0.00004 -0.05333

Nb3 moved by -0.01424 0.00472 0.00000
O1 0.00087 -0.00002 -0.00068
O2 -0.00051 0.00044 -0.00013
O3 -0.00049 -0.00047 -0.00014
O4 -0.00118 0.00008 0.00008
O5 -0.00462 0.00213 -0.00061
O6 -0.00430 -0.00185 -0.00081
O7 -0.03235 0.00829 -0.00028
O8 0.05281 -0.02633 -0.00111
O9 0.06730 0.02566 -0.00115
O10 0.01390 -0.00377 0.03328
O11 0.00895 -0.00481 0.00078
O12 0.00829 0.00433 0.00070
O13 0.00145 -0.00016 -0.00333
O14 0.00215 -0.00173 -0.00030
O15 0.00212 0.00170 -0.00030
O16 -0.00095 -0.00005 -0.00528
O17 0.00860 -0.00637 -0.00199
O18 0.00792 0.00587 -0.00158
O19 0.01425 -0.00374 -0.04443
O20 -0.03388 0.02294 -0.00002
O21 -0.03831 -0.02052 -0.00038
O22 0.01858 -0.00438 -0.03348
O23 -0.00369 0.00216 -0.00265
O24 -0.00354 -0.00206 -0.00253
O25 -0.00148 0.00012 0.00113
O26 0.00113 -0.00109 0.00037
O27 0.00113 0.00113 0.00035
O28 0.00239 -0.00002 0.00759
O29 -0.00248 0.00081 0.00276
O30 -0.00246 -0.00090 0.00252
O31 0.01527 -0.00367 0.03108
O32 -0.04038 0.02235 -0.00178
O33 -0.04466 -0.01734 -0.00145
O34 -0.03372 0.00857 -0.00347
O35 -0.00419 0.00224 0.00278
O36 -0.00398 -0.00204 0.00272
K1 0.00057 0.00001 -0.00019
K2 -0.00121 -0.00002 -0.00025
K3 -0.02228 -0.00255 -0.01959
K4 -0.01953 -0.00230 0.01711
K5 -0.00043 -0.00001 -0.00055
K6 0.00114 0.00002 -0.00021
K7 0.02060 0.01111 0.00090
K8 0.02022 0.01051 0.00100
K9 -0.00037 -0.00001 0.00038
K10 -0.00027 0.00000 0.00126
K11 -0.01735 -0.00223 0.01690
K12 -0.01776 -0.00236 -0.01841
V1 0.00959 -0.00054 -0.00368
V2 -0.00724 0.00003 0.02836
V3 -0.00207 0.00015 -0.02322
Nb1 -0.00322 0.00004 0.00248
Nb2 -0.00980 0.00064 0.02512
Nb3 0.39208 -0.10126 0.00597
Sb1 -0.00022 0.00002 -0.00166
Sb2 -0.00588 0.00004 -0.02188
Sb3 -0.14318 0.03422 0.00201
Ta1 -0.17534 0.04809 0.00927
Ta2 -0.00287 -0.00005 -0.00298
Ta3 0.01487 -0.00109 0.00358

Nb3 moved by 0.01424 -0.00472 0.00000
O1 -0.00048 0.00001 -0.00056
O2 0.00075 -0.00034 0.00046
O3 0.00077 0.00031 0.00045
O4 0.00162 -0.00009 0.00071
O5 0.00531 -0.00416 0.00097
O6 0.00499 0.00389 0.00111
O7 0.03240 -0.00835 -0.00465
O8 -0.04886 0.02245 -0.00012
O9 -0.06317 -0.02160 -0.00008
O10 -0.01362 0.00368 -0.03266
O11 -0.00950 0.00571 -0.00151
O12 -0.00880 -0.00529 -0.00144
O13 -0.00089 0.00015 0.00439
O14 -0.00148 0.00117 -0.00002
O15 -0.00146 -0.00116 -0.00002
O16 0.00172 0.00007 0.00933
O17 -0.00733 0.00422 0.00208
O18 -0.00664 -0.00369 0.00167
O19 -0.01379 0.00367 0.03976
O20 0.04239 -0.03147 -0.00136
O21 0.03980 0.02231 -0.00102
O22 -0.01828 0.00444 0.03074
O23 0.00446 -0.00243 0.00190
O24 0.00429 0.00231 0.00180
O25 0.00186 -0.00013 0.00065
O26 0.00251 -0.00223 -0.00008
O27 0.00246 0.00222 -0.00006
O28 -0.00229 0.00003 -0.00417
O29 0.00297 -0.00290 -0.00233
O30 0.00291 0.00298 -0.00209
O31 -0.01503 0.00372 -0.03079
O32 0.03409 -0.01612 0.00094
O33 0.04602 0.01825 0.00064
O34 0.03404 -0.00858 -0.00043
O35 0.00686 -0.00440 -0.00317
O36 0.00664 0.00427 -0.00309
K1 -0.00085 -0.00001 0.00004
K2 0.00106 0.00003 0.00055
K3 0.02228 0.00263 0.01916
K4 0.01976 0.00237 -0.01675
K5 0.00044 0.00001 0.00053
K6 -0.00128 -0.00002 0.00062
K7 -0.02072 -0.01110 -0.00165
K8 -0.02036 -0.01051 -0.00024
K9 0.00020 0.00001 -0.00024
K10 -0.00006 -0.00001 -0.00068
K11 0.01675 0.00216 -0.01719
K12 0.01727 0.00229 0.01858
V1 -0.01109 0.00058 0.00185
V2 0.00462 -0.00006 -0.02883
V3 0.00179 -0.00016 0.02142
Nb1 -0.00021 0.00003 -0.00514
Nb2 0.00701 -0.00054 -0.02232
Nb3 -0.39642 0.10093 0.00176
Sb1 -0.00371 -0.00001 -0.00193
Sb2 0.00371 -0.00005 0.02280
Sb3 0.13983 -0.03517 0.00233
Ta1 0.17005 -0.04731 -0.00336
Ta2 0.00002 -0.00003 0.00088
Ta3 -0.01731 0.00102 -0.00016

Nb3 moved by 0.00000 0.00000 -0.01500
O1 0.00306 0.00000 0.03207
O2 -0.00078 0.00080 0.01263
O3 -0.00076 -0.00082 0.01262
O4 0.00834 0.00000 0.05216
O5 -0.01962 0.02033 0.01473
O6 -0.01962 -0.02033 0.01473
O7 -0.00712 0.00000 -0.02664
O8 0.00218 -0.00217 -0.01317
O9 0.00216 0.00220 -0.01317
O10 0.00374 0.00000 -0.02850
O11 -0.00308 0.00346 0.00242
O12 -0.00305 -0.00348 0.00242
O13 -0.00300 0.00000 0.03663
O14 -0.00025 0.00001 0.00923
O15 -0.00025 -0.00001 0.00923
O16 -0.00363 0.00000 0.03029
O17 0.00139 -0.00333 0.00104
O18 0.00139 0.00333 0.00104
O19 -0.00445 0.00000 -0.03385
O20 -0.00209 0.00215 -0.03893
O21 -0.00207 -0.00218 -0.03893
O22 -0.00387 0.00001 -0.02126
O23 -0.02353 0.02052 0.01505
O24 -0.02353 -0.02052 0.01505
O25 -0.00034 -0.00001 0.04938
O26 0.00310 -0.00272 0.01303
O27 0.00308 0.00273 0.01303
O28 0.00225 0.00000 0.03162
O29 0.01487 -0.01530 0.00846
O30 0.01485 0.01530 0.00846
O31 0.00317 -0.00001 -0.02398
O32 0.00353 -0.00341 -0.04233
O33 0.00353 0.00341 -0.04234
O34 -0.00047 0.00000 -0.04565
O35 0.02145 -0.01839 0.01449
O36 0.02143 0.01842 0.01449
K1 -0.00036 0.00000 -0.00888
K2 -0.00235 0.00000 -0.00463
K3 -0.01905 0.00000 -0.00014
K4 0.01835 0.00000 0.00187
K5 -0.00178 0.00000 -0.00719
K6 -0.00149 0.00000 -0.00791
K7 -0.00059 0.00000 -0.00013
K8 -0.00015 0.00000 -0.00114
K9 0.00179 0.00000 -0.00682
K10 0.00381 0.00000 -0.00662
K11 0.01686 0.00000 0.00334
K12 -0.01857 0.00000 0.00195
V1 0.01482 0.00000 -0.15345
V2 0.01446 0.00000 -0.00213
V3 -0.02122 0.00000 -0.00886
Nb1 0.00119 0.00004 -0.04870
Nb2 0.03275 0.00004 -0.01334
Nb3 -0.00057 0.00004 0.39709
Sb1 -0.00178 0.00000 -0.06104
Sb2 -0.02305 0.00000 -0.00628
Sb3 0.00005 0.00001 0.04670
Ta1 -0.00521 -0.00003 0.06248
Ta2 -0.00230 -0.00004 -0.05046
Ta3 0.00235 -0.00004 -0.17125

Nb3 moved by 0.00000 0.00000 0.01500
O1 -0.00263 0.00000 -0.03326
O2 0.00102 -0.00069 -0.01229
O3 0.00104 0.00066 -0.01230
O4 -0.00790 0.00000 -0.05137
O5 0.02027 -0.02223 -0.01464
O6 0.02026 0.02223 -0.01464
O7 0.00755 0.00000 0.03828
O8 0.00185 -0.00177 0.01194
O9 0.00182 0.00180 0.01194
O10 -0.00355 0.00000 0.02880
O11 0.00250 -0.00254 -0.00323
O12 0.00252 0.00252 -0.00323
O13 0.00351 0.00000 -0.03559
O14 0.00091 -0.00055 -0.00953
O15 0.00090 0.00055 -0.00953
O16 0.00444 0.00000 -0.02611
O17 -0.00012 0.00117 -0.00088
O18 -0.00012 -0.00117 -0.00088
O19 0.00478 0.00000 0.02948
O20 0.00150 -0.00160 0.03752
O21 0.00152 0.00157 0.03752
O22 0.00421 0.00001 0.01832
O23 0.02410 -0.02063 -0.01562
O24 0.02410 0.02063 -0.01562
O25 0.00071 -0.00001 -0.04763
O26 0.00055 -0.00062 -0.01274
O27 0.00053 0.00064 -0.01274
O28 -0.00219 0.00000 -0.02819
O29 -0.01464 0.01347 -0.00812
O30 -0.01465 -0.01346 -0.00812
O31 -0.00293 -0.00001 0.02450
O32 0.00000 -0.00046 0.04154
O33 0.00000 0.00046 0.04154
O34 0.00094 0.00000 0.02521
O35 -0.01862 0.01610 -0.01471
O36 -0.01864 -0.01608 -0.01471
K1 0.00009 0.00000 0.00870
K2 0.00222 0.00000 0.00492
K3 0.01910 0.00000 -0.00066
K4 -0.01808 0.00000 -0.00116
K5 0.00179 0.00000 0.00715
K6 0.00135 0.00000 0.00834
K7 0.00044 0.00000 -0.00070
K8 0.00001 0.00000 0.00200
K9 -0.00195 0.00000 0.00695
K10 -0.00415 0.00000 0.00718
K11 -0.01747 0.00000 -0.00395
K12 0.01805 0.00000 -0.00142
V1 -0.01614 0.00000 0.15362
V2 -0.01711 0.00000 0.00135
V3 0.02130 0.00000 0.00669
Nb1 -0.00464 0.00004 0.04590
Nb2 -0.03520 0.00004 0.01648
Nb3 -0.00498 0.00004 -0.38927
Sb1 -0.00215 0.00001 0.05745
Sb2 0.02059 0.00000 0.00751
Sb3 -0.00441 0.00001 -0.04233
Ta1 0.00103 -0.00003 -0.05654
Ta2 -0.00051 -0.00004 0.04834
Ta3 -0.00471 -0.00004 0.17252

Sb1 moved by -0.01424 0.00472 0.00000
O1 0.01134 -0.00258 -0.02498
O2 -0.07814 0.06328 0.00077
O3 -0.05573 -0.02977 0.00063
O4 -0.02597 0.00664 0.00393
O5 -0.00356 0.00079 0.00116
O6 -0.00331 -0.00089 0.00122
O7 0.00007 0.00009 -0.00265
O8 0.00319 -0.00290 -0.00044
O9 0.00316 0.00293 -0.00046
O10 0.00063 -0.00002 0.00054
O11 0.00670 -0.00344 -0.00097
O12 0.00617 0.00301 -0.00101
O13 0.01217 -0.00258 0.02814
O14 0.05238 -0.03461 0.00019
O15 0.05769 0.03080 0.00021
O16 0.01165 -0.00255 0.03299
O17 0.00665 -0.00495 0.00149
O18 0.00617 0.00454 0.00120
O19 -0.00068 -0.00008 0.00307
O20 -0.00040 0.00027 -0.00083
O21 -0.00034 -0.00027 -0.00084
O22 0.00061 0.00000 0.00115
O23 -0.00377 0.00261 0.00091
O24 -0.00314 -0.00211 0.00104
O25 -0.03068 0.00785 -0.00080
O26 -0.05968 0.04524 -0.00094
O27 -0.04736 -0.02183 -0.00037
O28 0.01135 -0.00248 -0.02543
O29 -0.00260 0.00121 -0.00112
O30 -0.00220 -0.00082 -0.00122
O31 0.00177 0.00000 -0.00394
O32 0.00059 -0.00091 -0.00008
O33 0.00057 0.00089 -0.00012
O34 -0.00178 0.00031 -0.00307
O35 -0.00297 0.00172 -0.00204
O36 -0.00260 -0.00144 -0.00221
K1 0.01561 0.00877 -0.00019
K2 -0.01768 -0.00188 0.01587
K3 -0.00098 -0.00002 -0.00011
K4 -0.00018 0.00000 0.00004
K5 -0.01534 -0.00173 0.01469
K6 0.01596 0.00925 -0.00099
K7 0.00085 0.00002 -0.00023
K8 0.00038 0.00001 0.00049
K9 -0.01563 -0.00166 -0.01366
K10 -0.01514 -0.00162 -0.01286
K11 -0.00024 -0.00001 -0.00111
K12 -0.00042 0.00000 0.00064
V1 0.00260 0.00076 -0.00024
V2 -0.00600 0.00013 -0.02103
V3 -0.00160 -0.00010 0.01686
Nb1 -0.14312 0.03519 -0.00568
Nb2 -0.00609 0.00007 -0.01799
Nb3 -0.00080 0.00005 0.00407
Sb1 0.46589 -0.13871 -0.00482
Sb2 -0.00500 0.00005 0.01689
Sb3 -0.00255 -0.00001 0.00318
Ta1 -0.00317 -0.00002 -0.00016
Ta2 -0.14580 0.03408 -0.00007
Ta3 0.01047 -0.00060 0.00129

Sb1 moved by 0.01424 -0.00472 0.00000
O1 -0.01092 0.00251 0.02380
O2 0.06846 -0.05266 -0.00046
O3 0.05448 0.02722 -0.00033
O4 0.02635 -0.00663 -0.00206
O5 0.00429 -0.00285 -0.00088
O6 0.00402 0.00295 -0.00096
O7 -0.00003 -0.00010 -0.00069
O8 0.00088 -0.00107 -0.00078
O9 0.00086 0.00111 -0.00076
O10 -0.00038 0.00001 0.00008
O11 -0.00726 0.00434 0.00015
O12 -0.00668 -0.00396 0.00018
O13 -0.01167 0.00264 -0.02710
O14 -0.05175 0.03409 -0.00050
O15 -0.05708 -0.03029 -0.00052
O16 -0.01082 0.00249 -0.02900
O17 -0.00538 0.00279 -0.00132
O18 -0.00488 -0.00236 -0.00103
O19 0.00108 0.00008 -0.00769
O20 0.00102 -0.00092 -0.00056
O21 0.00101 0.00085 -0.00055
O22 -0.00030 0.00001 -0.00391
O23 0.00450 -0.00284 -0.00165
O24 0.00389 0.00236 -0.00176
O25 0.03103 -0.00785 0.00122
O26 0.07272 -0.05854 0.00123
O27 0.05242 0.02744 0.00064
O28 -0.01130 0.00256 0.02882
O29 0.00305 -0.00326 0.00160
O30 0.00265 0.00290 0.00168
O31 -0.00155 0.00000 0.00426
O32 0.00185 -0.00184 -0.00072
O33 0.00186 0.00187 -0.00068
O34 0.00209 -0.00031 -0.00244
O35 0.00569 -0.00393 0.00165
O36 0.00525 0.00367 0.00185
K1 -0.01589 -0.00877 0.00003
K2 0.01777 0.00195 -0.01589
K3 0.00071 0.00002 -0.00067
K4 0.00019 0.00000 0.00063
K5 0.01514 0.00167 -0.01444
K6 -0.01610 -0.00923 0.00143
K7 -0.00097 -0.00002 -0.00055
K8 -0.00052 -0.00001 0.00031
K9 0.01566 0.00172 0.01407
K10 0.01459 0.00156 0.01318
K11 -0.00013 0.00001 0.00052
K12 0.00016 0.00001 -0.00014
V1 -0.00412 -0.00078 -0.00091
V2 0.00335 -0.00015 0.02039
V3 0.00137 0.00006 -0.01897
Nb1 0.13941 -0.03457 0.00299
Nb2 0.00336 -0.00001 0.02111
Nb3 -0.00430 0.00003 0.00372
Sb1 -0.46921 0.13832 0.00144
Sb2 0.00280 -0.00004 -0.01571
Sb3 -0.00148 0.00002 0.00114
Ta1 -0.00175 -0.00005 0.00603
Ta2 0.14338 -0.03475 -0.00200
Ta3 -0.01289 0.00052 0.00148

Sb1 moved by 0.00000 0.00000 -0.01500
O1 -0.00153 0.00000 -0.02343
O2 -0.00147 0.00136 -0.03630
O3 -0.00145 -0.00139 -0.03631
O4 0.01150 0.00000 -0.10646
O5 0.01526 -0.01695 0.01105
O6 0.01525 0.01695 0.01105
O7 -0.00669 0.00000 0.04941
O8 0.00254 -0.00228 0.00614
O9 0.00252 0.00232 0.00615
O10 -0.00201 0.00000 0.02306
O11 0.00153 -0.00147 0.00113
O12 0.00155 0.00145 0.00113
O13 0.00219 0.00000 -0.02198
O14 0.00083 -0.00058 -0.01060
O15 0.00083 0.00058 -0.01060
O16 0.00303 0.00000 -0.02456
O17 0.00011 0.00055 0.00013
O18 0.00012 -0.00055 0.00014
O19 0.00334 0.00000 0.01617
O20 -0.00096 0.00068 0.00789
O21 -0.00093 -0.00071 0.00789
O22 0.00208 0.00001 0.01745
O23 0.01769 -0.01499 0.01106
O24 0.01769 0.01499 0.01106
O25 -0.00074 -0.00001 -0.10370
O26 0.00325 -0.00303 -0.03718
O27 0.00323 0.00304 -0.03718
O28 -0.00078 0.00000 -0.02448
O29 -0.01074 0.00935 0.00535
O30 -0.01076 -0.00935 0.00535
O31 -0.00218 0.00000 0.01452
O32 0.00237 -0.00241 0.00785
O33 0.00237 0.00242 0.00785
O34 0.00037 0.00000 0.04722
O35 -0.01314 0.01123 0.01116
O36 -0.01316 -0.01121 0.01116
K1 -0.00008 0.00000 -0.00316
K2 0.01610 0.00000 -0.00054
K3 0.00132 0.00000 -0.00377
K4 -0.00096 0.00000 -0.00471
K5 0.01557 0.00000 0.00037
K6 0.00038 0.00000 -0.00125
K7 0.00099 0.00000 -0.00611
K8 0.00020 0.00000 -0.00600
K9 -0.01549 0.00000 0.00020
K10 -0.01456 0.00000 0.00237
K11 -0.00285 0.00000 -0.00525
K12 0.00069 0.00000 -0.00497
V1 -0.01435 0.00000 -0.12004
V2 -0.01269 0.00000 0.00176
V3 0.01548 0.00000 0.00113
Nb1 -0.00021 0.00004 0.04196
Nb2 -0.02494 0.00004 -0.00191
Nb3 -0.00242 0.00004 -0.05538
Sb1 -0.00570 0.00001 0.49334
Sb2 0.01476 0.00000 -0.00329
Sb3 -0.00082 0.00001 -0.02316
Ta1 -0.00490 -0.00003 -0.02975
Ta2 -0.00501 -0.00004 0.04237
Ta3 -0.00364 -0.00004 -0.13283

Sb1 moved by 0.00000 0.00000 0.01500
O1 0.00195 0.00000 0.02237
O2 0.00265 -0.00221 0.03661
O3 0.00267 0.00218 0.03660
O4 -0.01045 0.00000 0.08929
O5 -0.01453 0.01496 -0.01063
O6 -0.01454 -0.01495 -0.01063
O7 0.00673 0.00000 -0.05274
O8 0.00152 -0.00168 -0.00737
O9 0.00150 0.00171 -0.00737
O10 0.00228 0.00000 -0.02246
O11 -0.00209 0.00238 -0.00190
O12 -0.00207 -0.00241 -0.00191
O13 -0.00166 0.00000 0.02320
O14 -0.00017 0.00004 0.01028
O15 -0.00018 -0.00004 0.01028
O16 -0.00222 0.00000 0.02845
O17 0.00118 -0.00273 0.00000
O18 0.00118 0.00273 0.00000
O19 -0.00291 0.00000 -0.02085
O20 0.00159 -0.00133 -0.00928
O21 0.00161 0.00130 -0.00928
O22 -0.00178 0.00000 -0.02018
O23 -0.01706 0.01483 -0.01190
O24 -0.01706 -0.01483 -0.01190
O25 0.00123 -0.00001 0.12435
O26 -0.00050 0.00060 0.03745
O27 -0.00053 -0.00059 0.03745
O28 0.00084 0.00000 0.02767
O29 0.01106 -0.01128 -0.00483
O30 0.01104 0.01128 -0.00482
O31 0.00238 -0.00001 -0.01421
O32 0.00006 -0.00033 -0.00865
O33 0.00006 0.00034 -0.00865
O34 -0.00006 0.00000 -0.05261
O35 0.01593 -0.01348 -0.01164
O36 0.01591 0.01350 -0.01164
K1 -0.00019 0.00000 0.00298
K2 -0.01604 0.00000 0.00086
K3 -0.00157 0.00000 0.00299
K4 0.00097 0.00000 0.00539
K5 -0.01575 0.00000 -0.00043
K6 -0.00053 0.00000 0.00172
K7 -0.00111 0.00000 0.00532
K8 -0.00033 0.00000 0.00682
K9 0.01550 0.00000 -0.00010
K10 0.01404 0.00000 -0.00177
K11 0.00247 0.00000 0.00466
K12 -0.00096 0.00000 0.00547
V1 0.01293 0.00000 0.11768
V2 0.00998 0.00000 -0.00228
V3 -0.01553 0.00000 -0.00306
Nb1 -0.00292 0.00004 -0.04462
Nb2 0.02240 0.00004 0.00485
Nb3 -0.00270 0.00004 0.06312
Sb1 0.00096 0.00001 -0.49800
Sb2 -0.01712 0.00000 0.00433
Sb3 -0.00321 0.00001 0.02749
Ta1 -0.00002 -0.00003 0.03567
Ta2 0.00190 -0.00004 -0.04442
Ta3 0.00126 -0.00004 0.13678

Sb2 moved by -0.01424 0.00472 0.00000
O1 -0.03085 0.00787 -0.00121
O2 -0.00382 0.00260 -0.00165
O3 -0.00342 -0.00236 -0.00182
O4 0.00084 -0.00002 0.00072
O5 0.00019 -0.00081 0.00030
O6 0.00020 0.00084 0.00029
O7 0.00054 -0.00003 0.00185
O8 -0.00238 0.00087 -0.00235
O9 -0.00203 -0.00060 -0.00252
O10 -0.03076 0.00780 0.00026
O11 -0.07324 0.05851 0.00013
O12 -0.05401 -0.02809 -0.00008
O13 0.01170 -0.00267 0.03000
O14 -0.00424 0.00269 0.00155
O15 -0.00370 -0.00227 0.00160
O16 -0.00123 0.00028 0.00204
O17 0.00040 -0.00098 0.00018
O18 0.00040 0.00096 0.00018
O19 -0.00140 0.00026 -0.00177
O20 0.00731 -0.00420 -0.00114
O21 0.00679 0.00377 -0.00117
O22 0.01150 -0.00258 -0.02634
O23 0.05387 -0.03567 0.00012
O24 0.05920 0.03176 0.00013
O25 0.01241 -0.00259 -0.02253
O26 0.00854 -0.00536 0.00000
O27 0.00798 0.00498 -0.00004
O28 0.00026 -0.00001 0.00548
O29 0.00066 -0.00141 0.00044
O30 0.00065 0.00142 0.00044
O31 0.00038 -0.00002 0.00043
O32 -0.00282 0.00128 0.00110
O33 -0.00220 -0.00078 0.00124
O34 0.01248 -0.00268 0.02590
O35 -0.06379 0.04936 -0.00012
O36 -0.04975 -0.02409 -0.00004
K1 -0.01627 -0.00176 0.01450
K2 -0.00019 0.00000 -0.00025
K3 -0.00038 -0.00001 -0.00009
K4 -0.01532 -0.00172 0.01479
K5 0.01599 0.00877 0.00031
K6 -0.00040 0.00000 0.00053
K7 -0.00028 0.00000 -0.00083
K8 -0.01604 -0.00171 -0.01378
K9 -0.01550 -0.00171 -0.01448
K10 0.00024 0.00001 0.00024
K11 0.00026 0.00001 -0.00028
K12 0.01598 0.00893 -0.00002
V1 -0.00092 -0.00002 -0.00211
V2 -0.00141 0.00012 -0.00060
V3 -0.00035 -0.00001 -0.00244
Nb1 0.01024 -0.00057 -0.00057
Nb2 -0.14559 0.03585 -0.00069
Nb3 -0.00739 0.00008 -0.01681
Sb1 -0.00590 0.00005 0.01332
Sb2 0.46656 -0.13818 0.00157
Sb3 -0.00589 0.00007 0.01841
Ta1 0.00898 -0.00051 0.00167
Ta2 -0.00505 -0.00001 -0.02286
Ta3 -0.14806 0.03431 -0.00116

Sb2 moved by 0.01424 -0.00472 0.00000
O1 0.03126 -0.00788 0.00116
O2 0.00413 -0.00254 0.00199
O3 0.00378 0.00226 0.00211
O4 -0.00039 0.00001 0.00002
O5 0.00063 -0.00134 -0.00004
O6 0.00060 0.00132 -0.00003
O7 -0.00053 0.00003 -0.00511
O8 0.00640 -0.00481 0.00111
O9 0.00598 0.00459 0.00131
O10 0.03101 -0.00781 -0.00083
O11 0.06306 -0.04743 -0.00090
O12 0.05198 0.02481 -0.00071
O13 -0.01114 0.00260 -0.02904
O14 0.00485 -0.00320 -0.00185
O15 0.00428 0.00275 -0.00193
O16 0.00203 -0.00027 0.00194
O17 0.00091 -0.00121 -0.00004
O18 0.00092 0.00125 -0.00004
O19 0.00184 -0.00025 -0.00278
O20 -0.00669 0.00356 -0.00028
O21 -0.00612 -0.00318 -0.00025
O22 -0.01118 0.00252 0.02369
O23 -0.05323 0.03550 -0.00084
O24 -0.05855 -0.03159 -0.00085
O25 -0.01206 0.00265 0.02418
O26 -0.00492 0.00205 0.00032
O27 -0.00441 -0.00165 0.00035
O28 -0.00018 0.00002 -0.00208
O29 -0.00021 -0.00066 0.00000
O30 -0.00023 0.00066 0.00001
O31 -0.00018 0.00001 -0.00013
O32 0.00532 -0.00408 -0.00191
O33 0.00472 0.00360 -0.00203
O34 -0.01220 0.00275 -0.03142
O35 0.07625 -0.06188 -0.00024
O36 0.05400 0.02870 -0.00033
K1 0.01620 0.00182 -0.01491
K2 0.00005 0.00000 0.00053
K3 0.00012 0.00001 -0.00068
K4 0.01514 0.00166 -0.01387
K5 -0.01598 -0.00877 -0.00030
K6 0.00026 0.00000 -0.00011
K7 0.00016 0.00000 0.00005
K8 0.01611 0.00177 0.01483
K9 0.01512 0.00165 0.01437
K10 -0.00059 -0.00001 0.00033
K11 -0.00064 -0.00001 -0.00031
K12 -0.01625 -0.00892 0.00048
V1 -0.00068 0.00002 0.00075
V2 -0.00137 -0.00012 0.00002
V3 0.00010 0.00000 0.00042
Nb1 -0.01367 0.00065 -0.00180
Nb2 0.14266 -0.03522 0.00369
Nb3 0.00220 -0.00001 0.02462
Sb1 0.00191 -0.00004 -0.01694
Sb2 -0.46887 0.13829 -0.00049
Sb3 0.00193 -0.00005 -0.01402
Ta1 -0.01393 0.00044 0.00392
Ta2 0.00231 -0.00005 0.02073
Ta3 0.14597 -0.03495 0.00418

Sb2 moved by 0.00000 0.00000 -0.01500
O1 0.00053 0.00000 -0.11603
O2 -0.01469 0.01244 0.01063
O3 -0.01467 -0.01246 0.01062
O4 0.00016 0.00000 0.02144
O5 -0.00003 -0.00066 0.00570
O6 -0.00004 0.00067 0.00570
O7 0.00024 0.00000 0.02197
O8 -0.01253 0.01052 0.01051
O9 -0.01255 -0.01049 0.01052
O10 -0.00053 0.00000 -0.09725
O11 -0.00029 0.00034 -0.03734
O12 -0.00026 -0.00036 -0.03734
O13 0.00210 0.00000 -0.02353
O14 0.01828 -0.01570 0.01047
O15 0.01828 0.01569 0.01047
O16 0.00234 0.00000 0.04806
O17 0.00079 -0.00115 0.00652
O18 0.00079 0.00115 0.00652
O19 -0.00098 0.00000 0.04384
O20 0.00150 -0.00171 0.00110
O21 0.00153 0.00168 0.00110
O22 -0.00156 0.00001 -0.02260
O23 0.00044 -0.00021 -0.01019
O24 0.00044 0.00021 -0.01019
O25 -0.00134 -0.00001 -0.02144
O26 0.00300 -0.00307 0.00139
O27 0.00298 0.00308 0.00139
O28 0.00410 0.00000 0.02339
O29 0.00034 -0.00115 0.00494
O30 0.00032 0.00115 0.00494
O31 -0.00375 0.00000 0.02138
O32 0.01890 -0.01656 0.01110
O33 0.01889 0.01656 0.01110
O34 0.00173 0.00000 -0.02456
O35 0.00136 -0.00102 -0.03721
O36 0.00134 0.00104 -0.03721
K1 0.01546 0.00000 0.00052
K2 -0.00127 0.00000 -0.00414
K3 0.00092 0.00000 -0.00495
K4 0.01533 0.00000 0.00070
K5 -0.00030 0.00000 -0.00248
K6 0.00135 0.00000 -0.00432
K7 -0.00113 0.00000 -0.00475
K8 -0.01542 0.00000 0.00023
K9 -0.01540 0.00000 0.00058
K10 -0.00011 0.00000 -0.00536
K11 -0.00028 0.00000 -0.00595
K12 -0.00024 0.00000 -0.00291
V1 -0.00059 0.00000 -0.02995
V2 -0.00093 0.00000 -0.04571
V3 -0.00032 0.00000 -0.02856
Nb1 -0.00395 0.00004 -0.13560
Nb2 -0.00052 0.00004 0.04205
Nb3 -0.02602 0.00004 -0.00306
Sb1 0.01526 0.00001 -0.00556
Sb2 -0.00006 0.00000 0.50597
Sb3 0.01416 0.00001 -0.00250
Ta1 -0.00576 -0.00003 -0.13065
Ta2 -0.02505 -0.00004 -0.00446
Ta3 -0.00229 -0.00004 0.04091

Sb2 moved by 0.00000 0.00000 0.01500
O1 -0.00017 0.00000 0.09625
O2 0.01492 -0.01234 -0.01019
O3 0.01494 0.01231 -0.01021
O4 0.00027 0.00000 -0.02067
O5 0.00083 -0.00146 -0.00544
O6 0.00083 0.00146 -0.00543
O7 -0.00027 0.00000 -0.02524
O8 0.01662 -0.01451 -0.01185
O9 0.01660 0.01454 -0.01185
O10 0.00086 0.00000 0.11637
O11 0.00060 -0.00032 0.03655
O12 0.00063 0.00030 0.03655
O13 -0.00154 0.00000 0.02437
O14 -0.01759 0.01514 -0.01067
O15 -0.01759 -0.01514 -0.01067
O16 -0.00152 0.00000 -0.04416
O17 0.00049 -0.00099 -0.00639
O18 0.00050 0.00100 -0.00638
O19 0.00142 0.00000 -0.04834
O20 -0.00089 0.00108 -0.00247
O21 -0.00087 -0.00111 -0.00248
O22 0.00189 0.00001 0.02006
O23 0.00023 0.00002 0.00946
O24 0.00023 -0.00002 0.00946
O25 0.00170 -0.00001 0.02297
O26 0.00063 -0.00025 -0.00112
O27 0.00060 0.00026 -0.00112
O28 -0.00401 0.00000 -0.01999
O29 0.00010 -0.00090 -0.00450
O30 0.00009 0.00090 -0.00449
O31 0.00398 -0.00001 -0.02112
O32 -0.01650 0.01383 -0.01202
O33 -0.01651 -0.01383 -0.01202
O34 -0.00144 0.00000 0.01918
O35 0.00051 -0.00030 0.03685
O36 0.00048 0.00032 0.03685
K1 -0.01554 0.00000 -0.00062
K2 0.00113 0.00000 0.00441
K3 -0.00118 0.00000 0.00419
K4 -0.01550 0.00000 -0.00008
K5 0.00031 0.00000 0.00250
K6 -0.00148 0.00000 0.00474
K7 0.00101 0.00000 0.00397
K8 0.01548 0.00000 0.00052
K9 0.01504 0.00000 -0.00039
K10 -0.00024 0.00000 0.00591
K11 -0.00010 0.00000 0.00538
K12 -0.00004 0.00000 0.00335
V1 -0.00097 0.00000 0.02857
V2 -0.00180 0.00000 0.04513
V3 0.00013 0.00000 0.02657
Nb1 0.00048 0.00004 0.13194
Nb2 -0.00183 0.00004 -0.03903
Nb3 0.02105 0.00004 0.01073
Sb1 -0.01909 0.00001 0.00206
Sb2 -0.00220 0.00000 -0.50482
Sb3 -0.01828 0.00001 0.00677
Ta1 0.00085 -0.00003 0.13754
Ta2 0.02212 -0.00004 0.00245
Ta3 -0.00040 -0.00004 -0.03791

Sb3 moved by -0.01424 0.00472 0.00000
O1 0.00081 -0.00002 -0.00036
O2 0.00134 -0.00089 0.00026
O3 0.00136 0.00086 0.00026
O4 -0.00042 -0.00007 -0.00388
O5 0.00659 -0.00516 -0.00098
O6 0.00608 0.00472 -0.00068
O7 0.01108 -0.00248 -0.03159
O8 -0.05864 0.04380 0.00056
O9 -0.04720 -0.02144 0.00009
O10 0.01228 -0.00256 -0.02341
O11 -0.00427 0.00305 -0.00225
O12 -0.00385 -0.00280 -0.00242
O13 -0.00168 0.00032 0.00043
O14 -0.00007 0.00005 0.00016
O15 -0.00003 -0.00002 0.00016
O16 0.00213 0.00001 0.00740
O17 -0.00202 0.00101 0.00168
O18 -0.00162 -0.00063 0.00179
O19 0.01162 -0.00248 0.02610
O20 -0.07724 0.06268 -0.00069
O21 -0.05473 -0.02882 -0.00081
O22 -0.03084 0.00791 -0.00097
O23 -0.00427 0.00293 0.00114
O24 -0.00370 -0.00248 0.00121
O25 0.00052 -0.00002 0.00376
O26 0.00088 -0.00091 -0.00002
O27 0.00084 0.00090 0.00001
O28 0.00023 0.00009 0.00377
O29 -0.00379 0.00087 -0.00051
O30 -0.00354 -0.00097 -0.00058
O31 -0.02623 0.00662 -0.00294
O32 0.05333 -0.03584 -0.00005
O33 0.05858 0.03198 -0.00008
O34 0.01108 -0.00262 0.02496
O35 0.00801 -0.00472 -0.00038
O36 0.00747 0.00436 -0.00043
K1 -0.00028 0.00000 -0.00038
K2 0.00082 0.00003 -0.00019
K3 0.01583 0.00926 0.00058
K4 0.01569 0.00867 0.00071
K5 -0.00032 0.00000 0.00033
K6 -0.00009 -0.00001 0.00086
K7 -0.01494 -0.00162 0.01260
K8 -0.01544 -0.00171 -0.01419
K9 0.00034 0.00001 0.00014
K10 -0.00104 -0.00002 -0.00012
K11 -0.01790 -0.00189 -0.01620
K12 -0.01575 -0.00170 0.01442
V1 -0.00583 0.00014 0.01897
V2 -0.00308 -0.00008 -0.01956
V3 0.00317 0.00080 -0.00312
Nb1 -0.00289 0.00002 -0.00428
Nb2 0.01082 -0.00064 0.00266
Nb3 -0.14418 0.03500 0.00599
Sb1 -0.00249 -0.00001 -0.00063
Sb2 -0.00507 0.00006 0.01588
Sb3 0.46358 -0.13784 0.00614
Ta1 -0.14665 0.03432 -0.00054
Ta2 0.00029 -0.00001 -0.00171
Ta3 -0.00474 -0.00004 -0.01906

Sb3 moved by 0.01424 -0.00472 0.00000
O1 -0.00040 0.00001 -0.00088
O2 -0.00110 0.00099 0.00006
O3 -0.00107 -0.00101 0.00004
O4 0.00084 0.00007 0.00460
O5 -0.00582 0.00306 0.00120
O6 -0.00532 -0.00261 0.00092
O7 -0.01105 0.00241 0.02838
O8 0.07204 -0.05764 -0.00182
O9 0.05270 0.02774 -0.00131
O10 -0.01206 0.00262 0.02401
O11 0.00376 -0.00218 0.00149
O12 0.00340 0.00189 0.00163
O13 0.00222 -0.00033 0.00056
O14 0.00075 -0.00062 -0.00048
O15 0.00070 0.00057 -0.00048
O16 -0.00133 0.00000 -0.00336
O17 0.00335 -0.00319 -0.00158
O18 0.00298 0.00285 -0.00167
O19 -0.01124 0.00255 -0.03073
O20 0.06797 -0.05279 -0.00066
O21 0.05386 0.02702 -0.00057
O22 0.03112 -0.00789 -0.00050
O23 0.00488 -0.00308 -0.00184
O24 0.00429 0.00261 -0.00193
O25 -0.00016 0.00000 -0.00203
O26 0.00274 -0.00240 0.00030
O27 0.00274 0.00244 0.00027
O28 -0.00011 -0.00008 -0.00029
O29 0.00416 -0.00286 0.00093
O30 0.00387 0.00295 0.00104
O31 0.02638 -0.00661 0.00209
O32 -0.05094 0.03313 -0.00074
O33 -0.05620 -0.02926 -0.00072
O34 -0.01075 0.00255 -0.03058
O35 -0.00526 0.00249 0.00006
O36 -0.00476 -0.00210 0.00010
K1 0.00001 0.00000 0.00022
K2 -0.00098 -0.00002 0.00048
K3 -0.01609 -0.00925 -0.00137
K4 -0.01568 -0.00867 -0.00003
K5 0.00032 0.00000 -0.00035
K6 -0.00004 0.00001 -0.00043
K7 0.01462 0.00156 -0.01313
K8 0.01510 0.00165 0.01472
K9 -0.00051 -0.00001 0.00001
K10 0.00068 0.00002 0.00071
K11 0.01777 0.00196 0.01591
K12 0.01567 0.00176 -0.01419
V1 0.00437 -0.00016 -0.02027
V2 0.00032 0.00005 0.01908
V3 -0.00336 -0.00082 0.00090
Nb1 -0.00056 0.00005 0.00163
Nb2 -0.01346 0.00072 0.00060
Nb3 0.13884 -0.03438 0.00177
Sb1 -0.00142 0.00002 -0.00290
Sb2 0.00274 -0.00006 -0.01491
Sb3 -0.46699 0.13733 -0.00197
Ta1 0.14216 -0.03499 0.00643
Ta2 -0.00314 -0.00006 -0.00040
Ta3 0.00242 -0.00003 0.02197

Sb3 moved by 0.00000 0.00000 -0.01500
O1 -0.00211 0.00000 0.02328
O2 0.00008 -0.00017 0.00699
O3 0.00011 0.00015 0.00698
O4 -0.00223 0.00000 0.01338
O5 0.00019 -0.00197 0.00029
O6 0.00018 0.00198 0.00029
O7 -0.00292 0.00000 -0.02661
O8 0.00040 -0.00036 -0.03682
O9 0.00038 0.00039 -0.03682
O10 -0.00160 0.00000 -0.02292
O11 -0.01563 0.01337 0.01046
O12 -0.01560 -0.01340 0.01045
O13 0.00071 0.00000 0.05006
O14 0.00129 -0.00106 0.00844
O15 0.00129 0.00105 0.00844
O16 0.00169 0.00000 0.02427
O17 0.01215 -0.01193 0.00565
O18 0.01215 0.01193 0.00565
O19 0.00066 0.00000 -0.02780
O20 0.00229 -0.00216 -0.03767
O21 0.00232 0.00213 -0.03767
O22 0.00102 0.00001 -0.12239
O23 0.01803 -0.01524 0.01026
O24 0.01803 0.01524 0.01026
O25 0.00240 -0.00001 0.01874
O26 0.00108 -0.00092 0.00911
O27 0.00105 0.00093 0.00911
O28 0.00686 0.00000 0.05204
O29 -0.01445 0.01473 0.01090
O30 -0.01446 -0.01473 0.01090
O31 -0.01071 0.00000 -0.09070
O32 0.00062 -0.00103 -0.01089
O33 0.00062 0.00103 -0.01089
O34 0.00227 0.00000 -0.02751
O35 0.00312 -0.00300 0.00113
O36 0.00309 0.00302 0.00113
K1 -0.00150 0.00000 -0.00524
K2 -0.00172 0.00000 -0.00579
K3 -0.00080 0.00000 -0.00207
K4 -0.00037 0.00000 -0.00220
K5 0.00118 0.00000 -0.00523
K6 0.00293 0.00000 -0.00506
K7 0.01433 0.00000 0.00162
K8 -0.01565 0.00000 0.00089
K9 0.00022 0.00000 -0.00646
K10 -0.00138 0.00000 -0.00320
K11 -0.01607 0.00000 -0.00112
K12 0.01534 0.00000 0.00095
V1 0.01107 0.00000 0.00246
V2 -0.01644 0.00000 -0.00257
V3 0.01261 0.00000 -0.11803
Nb1 -0.00242 0.00004 -0.03553
Nb2 -0.00303 0.00004 -0.13313
Nb3 -0.00256 0.00004 0.04840
Sb1 -0.00088 0.00000 -0.02711
Sb2 0.01600 0.00000 -0.00406
Sb3 0.00183 0.00001 0.49823
Ta1 0.00010 -0.00003 0.04565
Ta2 -0.00150 -0.00004 -0.06166
Ta3 -0.02566 -0.00004 0.00075

Sb3 moved by 0.00000 0.00000 0.01500
O1 0.00250 0.00000 -0.02452
O2 0.00016 0.00027 -0.00667
O3 0.00018 -0.00030 -0.00668
O4 0.00268 0.00000 -0.01261
O5 0.00059 -0.00014 -0.00002
O6 0.00058 0.00014 -0.00002
O7 0.00294 0.00000 0.02351
O8 0.00280 -0.00273 0.03561
O9 0.00277 0.00277 0.03561
O10 0.00185 0.00000 0.02337
O11 0.01505 -0.01246 -0.01113
O12 0.01507 0.01244 -0.01113
O13 -0.00017 0.00000 -0.04923
O14 -0.00060 0.00048 -0.00876
O15 -0.00061 -0.00049 -0.00876
O16 -0.00092 0.00000 -0.02022
O17 -0.01096 0.00987 -0.00559
O18 -0.01096 -0.00986 -0.00559
O19 -0.00025 0.00000 0.02337
O20 -0.00075 0.00059 0.03628
O21 -0.00072 -0.00062 0.03628
O22 -0.00068 0.00000 0.10076
O23 -0.01734 0.01504 -0.01086
O24 -0.01734 -0.01504 -0.01086
O25 -0.00201 -0.00001 -0.01702
O26 0.00254 -0.00238 -0.00883
O27 0.00252 0.00240 -0.00882
O28 -0.00673 0.00000 -0.04857
O29 0.01482 -0.01665 -0.01061
O30 0.01480 0.01665 -0.01061
O31 0.01163 0.00000 0.10905
O32 0.00182 -0.00173 0.01010
O33 0.00182 0.00174 0.01010
O34 -0.00194 0.00000 0.02176
O35 -0.00035 0.00076 -0.00151
O36 -0.00037 -0.00074 -0.00151
K1 0.00122 0.00000 0.00509
K2 0.00156 0.00000 0.00609
K3 0.00052 0.00000 0.00126
K4 0.00038 0.00000 0.00289
K5 -0.00117 0.00000 0.00520
K6 -0.00306 0.00000 0.00549
K7 -0.01462 0.00000 -0.00244
K8 0.01532 0.00000 -0.00005
K9 -0.00040 0.00000 0.00659
K10 0.00104 0.00000 0.00378
K11 0.01590 0.00000 0.00049
K12 -0.01543 0.00000 -0.00042
V1 -0.01258 0.00000 -0.00388
V2 0.01387 0.00000 0.00189
V3 -0.01268 0.00000 0.11701
Nb1 -0.00102 0.00004 0.03286
Nb2 0.00037 0.00004 0.13522
Nb3 -0.00224 0.00004 -0.04064
Sb1 -0.00303 0.00001 0.02354
Sb2 -0.01817 0.00000 0.00520
Sb3 -0.00671 0.00001 -0.49296
Ta1 -0.00531 -0.00003 -0.03980
Ta2 -0.00134 -0.00004 0.05960
Ta3 0.02315 -0.00004 0.00233

Ta1 moved by -0.01424 0.00472 0.00000
O1 -0.00133 0.00003 -0.00026
O2 -0.00122 0.00119 0.00043
O3 -0.00117 -0.00118 0.00041
O4 0.00249 0.00002 0.00766
O5 -0.00429 0.00234 0.00274
O6 -0.00391 -0.00202 0.00249
O7 0.01154 -0.00315 0.03915
O8 -0.06050 0.05055 -0.00034
O9 -0.04520 -0.02792 -0.00061
O10 -0.03135 0.00757 0.01126
O11 -0.00314 0.00170 0.00251
O12 -0.00283 -0.00159 0.00232
O13 0.00174 -0.00019 0.00554
O14 -0.00056 0.00039 -0.00024
O15 -0.00059 -0.00042 -0.00024
O16 -0.00104 0.00010 0.00097
O17 -0.00276 0.00073 -0.00087
O18 -0.00261 -0.00066 -0.00104
O19 -0.03233 0.00827 -0.01438
O20 0.05025 -0.02373 -0.00059
O21 0.06447 0.02366 -0.00061
O22 0.01929 -0.00442 0.03108
O23 0.01112 -0.00693 -0.00094
O24 0.01018 0.00617 -0.00075
O25 0.00110 -0.00007 -0.00350
O26 0.00378 -0.00324 0.00035
O27 0.00376 0.00326 0.00035
O28 -0.00128 -0.00005 -0.00361
O29 0.00811 -0.00614 -0.00023
O30 0.00754 0.00576 -0.00024
O31 0.01794 -0.00411 -0.03491
O32 -0.01673 -0.00026 0.00060
O33 -0.03654 -0.01071 0.00006
O34 0.01376 -0.00340 -0.04312
O35 -0.00355 0.00158 -0.00274
O36 -0.00302 -0.00118 -0.00245
K1 -0.00056 -0.00001 0.00029
K2 -0.00044 -0.00001 0.00097
K3 -0.02022 -0.00233 0.01588
K4 -0.02111 -0.00243 -0.01750
K5 0.00092 0.00002 -0.00020
K6 -0.00105 -0.00001 -0.00046
K7 -0.01861 -0.00215 -0.01918
K8 -0.01663 -0.00194 0.01719
K9 -0.00051 -0.00002 -0.00051
K10 0.00115 0.00002 -0.00006
K11 0.01984 0.01088 0.00293
K12 0.01972 0.01050 -0.00132
V1 -0.00111 -0.00007 -0.02899
V2 0.00740 -0.00034 0.00243
V3 -0.00695 0.00002 0.02107
Nb1 0.00129 0.00002 -0.00104
Nb2 -0.01290 0.00089 -0.02430
Nb3 -0.17479 0.04718 0.00092
Sb1 -0.00267 0.00002 -0.00409
Sb2 0.01030 -0.00046 -0.00244
Sb3 -0.14665 0.03513 0.00473
Ta1 0.40456 -0.10722 0.00578
Ta2 -0.00277 -0.00004 -0.00034
Ta3 -0.00936 0.00041 0.03202

Ta1 moved by 0.01424 -0.00472 0.00000
O1 0.00173 -0.00004 -0.00096
O2 0.00148 -0.00110 -0.00010
O3 0.00147 0.00104 -0.00011
O4 -0.00204 -0.00003 -0.00693
O5 0.00514 -0.00450 -0.00249
O6 0.00474 0.00419 -0.00224
O7 -0.01162 0.00326 -0.04254
O8 0.05488 -0.04462 -0.00088
O9 0.04808 0.03043 -0.00061
O10 0.03146 -0.00751 -0.00865
O11 0.00250 -0.00073 -0.00332
O12 0.00225 0.00058 -0.00313
O13 -0.00122 0.00019 -0.00448
O14 0.00122 -0.00094 -0.00006
O15 0.00124 0.00096 -0.00007
O16 0.00185 -0.00010 0.00319
O17 0.00397 -0.00282 0.00108
O18 0.00384 0.00278 0.00121
O19 0.03258 -0.00822 0.00803
O20 -0.04958 0.02301 -0.00079
O21 -0.06402 -0.02315 -0.00079
O22 -0.01900 0.00438 -0.03388
O23 -0.01047 0.00676 0.00028
O24 -0.00952 -0.00599 0.00008
O25 -0.00072 0.00006 0.00525
O26 -0.00016 -0.00008 -0.00007
O27 -0.00018 0.00009 -0.00007
O28 0.00136 0.00007 0.00702
O29 -0.00772 0.00413 0.00062
O30 -0.00717 -0.00374 0.00064
O31 -0.01767 0.00404 0.03529
O32 0.02709 -0.01039 -0.00139
O33 0.03997 0.01515 -0.00085
O34 -0.01351 0.00350 0.03763
O35 0.00638 -0.00386 0.00237
O36 0.00580 0.00350 0.00208
K1 0.00027 0.00001 -0.00045
K2 0.00031 0.00002 -0.00069
K3 0.01976 0.00226 -0.01636
K4 0.02092 0.00235 0.01786
K5 -0.00091 -0.00002 0.00018
K6 0.00091 0.00001 0.00090
K7 0.01877 0.00225 0.01877
K8 0.01673 0.00202 -0.01671
K9 0.00035 0.00002 0.00065
K10 -0.00151 -0.00002 0.00062
K11 -0.02024 -0.01087 -0.00349
K12 -0.02001 -0.01050 0.00178
V1 -0.00048 0.00005 0.02783
V2 -0.01011 0.00038 -0.00353
V3 0.00681 -0.00004 -0.02294
Nb1 -0.00473 0.00005 -0.00170
Nb2 0.01040 -0.00084 0.02716
Nb3 0.17059 -0.04822 0.00686
Sb1 -0.00126 -0.00001 0.00054
Sb2 -0.01261 0.00049 0.00383
Sb3 0.14215 -0.03418 -0.00040
Ta1 -0.40736 0.10502 -0.00012
Ta2 -0.00005 -0.00003 -0.00176
Ta3 0.00688 -0.00049 -0.02922

Ta1 moved by 0.00000 0.00000 -0.01500
O1 0.00033 0.00000 0.03710
O2 0.00284 -0.00211 0.01031
O3 0.00286 0.00209 0.01030
O4 0.00316 0.00000 0.01786
O5 0.01515 -0.01543 0.00677
O6 0.01514 0.01544 0.00678
O7 0.00150 0.00000 -0.03816
O8 0.00633 -0.00577 -0.04167
O9 0.00630 0.00580 -0.04167
O10 0.00239 0.00000 -0.10097
O11 0.01899 -0.01613 0.01834
O12 0.01902 0.01611 0.01833
O13 0.00220 0.00000 0.03643
O14 -0.00295 0.00263 0.00993
O15 -0.00296 -0.00264 0.00993
O16 0.00812 0.00000 0.06338
O17 -0.01700 0.01776 0.01563
O18 -0.01700 -0.01775 0.01563
O19 -0.00816 0.00000 -0.05543
O20 0.00004 -0.00008 -0.01327
O21 0.00006 0.00005 -0.01327
O22 0.00357 0.00001 -0.01765
O23 0.00056 -0.00034 0.00323
O24 0.00056 0.00034 0.00323
O25 -0.00170 -0.00001 0.02629
O26 0.00138 -0.00148 0.00926
O27 0.00136 0.00150 0.00926
O28 -0.00427 0.00000 0.02481
O29 0.00004 -0.00218 0.00079
O30 0.00002 0.00218 0.00079
O31 -0.00404 0.00000 -0.02372
O32 -0.00424 0.00363 -0.04274
O33 -0.00424 -0.00363 -0.04274
O34 -0.00260 0.00000 -0.02897
O35 -0.01740 0.01525 0.01787
O36 -0.01742 -0.01523 0.01787
K1 0.00016 0.00000 -0.00735
K2 0.00329 0.00000 -0.00619
K3 0.01703 0.00000 0.00339
K4 -0.01981 0.00000 0.00058
K5 -0.00014 0.00000 -0.00880
K6 -0.00177 0.00000 -0.00398
K7 -0.01853 0.00000 0.00033
K8 0.01873 0.00000 0.00142
K9 -0.00023 0.00000 -0.00712
K10 -0.00159 0.00000 -0.00676
K11 -0.00172 0.00000 -0.00020
K12 0.00048 0.00000 -0.00332
V1 -0.02067 0.00000 0.00540
V2 0.01203 0.00000 -0.15413
V3 0.01472 0.00000 -0.00378
Nb1 -0.00098 0.00004 -0.06714
Nb2 -0.02765 0.00004 -0.01796
Nb3 0.00390 0.00004 0.06337
Sb1 -0.00521 0.00001 -0.03449
Sb2 -0.00232 0.00000 -0.13434
Sb3 -0.00549 0.00001 0.04489
Ta1 0.00008 -0.00003 0.46002
Ta2 0.00395 -0.00004 -0.04698
Ta3 0.02381 -0.00004 -0.00673

Ta1 moved by 0.00000 0.00000 0.01500
O1 0.00008 0.00000 -0.03827
O2 -0.00258 0.00220 -0.00999
O3 -0.00256 -0.00222 -0.01000
O4 -0.00274 0.00000 -0.01713
O5 -0.01455 0.01351 -0.00662
O6 -0.01455 -0.01351 -0.00662
O7 -0.00148 0.00000 0.03515
O8 -0.00079 0.00033 0.04040
O9 -0.00082 -0.00030 0.04040
O10 -0.00186 -0.00001 0.08363
O11 -0.01958 0.01708 -0.01906
O12 -0.01955 -0.01710 -0.01906
O13 -0.00164 0.00000 -0.03540
O14 0.00363 -0.00319 -0.01024
O15 0.00362 0.00318 -0.01024
O16 -0.00731 0.00000 -0.05918
O17 0.01815 -0.01970 -0.01566
O18 0.01815 0.01970 -0.01566
O19 0.00928 0.00000 0.06868
O20 0.00056 -0.00056 0.01189
O21 0.00058 0.00053 0.01189
O22 -0.00332 0.00001 0.01476
O23 0.00010 0.00016 -0.00398
O24 0.00011 -0.00015 -0.00398
O25 0.00206 -0.00001 -0.02457
O26 0.00223 -0.00182 -0.00897
O27 0.00221 0.00184 -0.00897
O28 0.00436 0.00000 -0.02133
O29 0.00037 0.00015 -0.00034
O30 0.00035 -0.00014 -0.00034
O31 0.00422 0.00000 0.02416
O32 0.00540 -0.00511 0.04191
O33 0.00540 0.00511 0.04191
O34 0.00295 0.00000 0.02318
O35 0.02019 -0.01753 -0.01818
O36 0.02017 0.01755 -0.01818
K1 -0.00043 0.00000 0.00719
K2 -0.00343 0.00000 0.00646
K3 -0.01751 0.00000 -0.00417
K4 0.01960 0.00000 0.00011
K5 0.00015 0.00000 0.00877
K6 0.00165 0.00000 0.00441
K7 0.01871 0.00000 -0.00112
K8 -0.01863 0.00000 -0.00061
K9 0.00005 0.00000 0.00726
K10 0.00123 0.00000 0.00733
K11 0.00129 0.00000 -0.00040
K12 -0.00076 0.00000 0.00383
V1 0.01939 0.00000 -0.00692
V2 -0.01452 0.00000 0.15492
V3 -0.01485 0.00000 0.00170
Nb1 -0.00248 0.00004 0.06441
Nb2 0.02486 0.00004 0.02111
Nb3 -0.00942 0.00004 -0.05566
Sb1 0.00130 0.00000 0.03093
Sb2 0.00006 0.00000 0.13386
Sb3 0.00183 0.00001 -0.04056
Ta1 -0.00611 -0.00003 -0.45357
Ta2 -0.00678 -0.00004 0.04485
Ta3 -0.02606 -0.00004 0.00987

Ta2 moved by -0.01424 0.00472 0.00000
O1 0.01338 -0.00339 0.03360
O2 0.05050 -0.02360 -0.00005
O3 0.06501 0.02368 -0.00005
O4 0.01812 -0.00408 0.03488
O5 0.00844 -0.00627 0.00036
O6 0.00786 0.00588 0.00039
O7 -0.00126 -0.00006 0.00327
O8 0.00129 -0.00138 -0.00112
O9 0.00130 0.00144 -0.00109
O10 0.00072 -0.00001 -0.00029
O11 -0.00639 0.00427 0.00237
O12 -0.00607 -0.00407 0.00230
O13 -0.03254 0.00812 -0.00890
O14 -0.02469 0.00765 -0.00215
O15 -0.04153 -0.01522 -0.00137
O16 0.01267 -0.00334 -0.03910
O17 -0.00375 0.00192 -0.00291
O18 -0.00341 -0.00168 -0.00262
O19 0.00255 0.00007 -0.01088
O20 -0.00028 0.00005 -0.00062
O21 -0.00026 -0.00008 -0.00062
O22 -0.00153 0.00015 -0.00216
O23 -0.00354 0.00214 -0.00280
O24 -0.00336 -0.00200 -0.00274
O25 0.01903 -0.00439 -0.03013
O26 -0.05874 0.04886 0.00082
O27 -0.04468 -0.02776 0.00069
O28 -0.03214 0.00813 0.01182
O29 -0.00313 0.00082 0.00110
O30 -0.00299 -0.00071 0.00124
O31 -0.00161 0.00009 0.00086
O32 0.00299 -0.00278 -0.00077
O33 0.00299 0.00279 -0.00074
O34 0.00118 -0.00014 -0.00722
O35 0.01028 -0.00620 0.00067
O36 0.00964 0.00582 0.00061
K1 -0.02098 -0.00241 0.01764
K2 0.02017 0.01105 -0.00280
K3 0.00120 0.00002 0.00008
K4 0.00065 0.00001 0.00037
K5 -0.01657 -0.00207 -0.01754
K6 -0.02045 -0.00233 -0.01601
K7 -0.00044 -0.00001 -0.00107
K8 -0.00039 0.00000 0.00075
K9 0.01991 0.01030 0.00122
K10 -0.01938 -0.00226 0.01974
K11 -0.00116 -0.00001 0.00053
K12 -0.00048 0.00000 -0.00020
V1 -0.00785 0.00005 -0.02214
V2 -0.00231 -0.00001 0.02905
V3 0.00907 -0.00048 -0.00323
Nb1 -0.17451 0.04731 0.00411
Nb2 0.01479 -0.00101 0.00523
Nb3 -0.00399 0.00003 0.00303
Sb1 -0.14681 0.03488 -0.00506
Sb2 -0.00485 0.00003 -0.02176
Sb3 -0.00030 0.00003 0.00211
Ta1 -0.00383 -0.00004 0.00803
Ta2 0.41176 -0.10821 -0.00438
Ta3 -0.00930 0.00043 0.02564

Ta2 moved by 0.01424 -0.00472 0.00000
O1 -0.01302 0.00348 -0.03483
O2 -0.05015 0.02359 0.00038
O3 -0.06488 -0.02387 0.00037
O4 -0.01763 0.00401 -0.03421
O5 -0.00768 0.00418 -0.00004
O6 -0.00711 -0.00378 -0.00008
O7 0.00125 0.00007 -0.00653
O8 0.00279 -0.00259 -0.00012
O9 0.00273 0.00260 -0.00014
O10 -0.00045 0.00000 0.00091
O11 0.00591 -0.00343 -0.00314
O12 0.00563 0.00316 -0.00309
O13 0.03297 -0.00808 0.00812
O14 0.03388 -0.01681 0.00190
O15 0.04321 0.01752 0.00107
O16 -0.01194 0.00345 0.04320
O17 0.00510 -0.00413 0.00306
O18 0.00477 0.00390 0.00278
O19 -0.00213 -0.00006 0.00624
O20 0.00088 -0.00067 -0.00077
O21 0.00091 0.00065 -0.00078
O22 0.00184 -0.00014 -0.00064
O23 0.00411 -0.00225 0.00211
O24 0.00395 0.00213 0.00203
O25 -0.01867 0.00433 0.03190
O26 0.05286 -0.04249 -0.00045
O27 0.04720 0.02964 -0.00038
O28 0.03211 -0.00811 -0.00654
O29 0.00347 -0.00279 -0.00074
O30 0.00331 0.00269 -0.00083
O31 0.00183 -0.00011 -0.00062
O32 -0.00054 0.00001 -0.00003
O33 -0.00055 -0.00002 -0.00006
O34 -0.00089 0.00014 0.00164
O35 -0.00753 0.00398 -0.00110
O36 -0.00693 -0.00355 -0.00103
K1 0.02048 0.00234 -0.01749
K2 -0.02032 -0.01104 0.00306
K3 -0.00147 -0.00002 -0.00084
K4 -0.00064 -0.00001 0.00030
K5 0.01682 0.00215 0.01785
K6 0.02011 0.00226 0.01614
K7 0.00034 0.00001 0.00029
K8 0.00026 0.00001 0.00006
K9 -0.02009 -0.01031 -0.00104
K10 0.01932 0.00235 -0.01955
K11 0.00078 0.00001 -0.00113
K12 0.00020 0.00000 0.00070
V1 0.00637 -0.00007 0.02063
V2 -0.00044 -0.00001 -0.02979
V3 -0.00926 0.00052 0.00169
Nb1 0.17175 -0.04823 -0.00682
Nb2 -0.01745 0.00109 -0.00264
Nb3 -0.00110 0.00005 0.00473
Sb1 0.14235 -0.03395 0.00150
Sb2 0.00251 -0.00002 0.02301
Sb3 -0.00372 -0.00002 0.00226
Ta1 -0.00111 -0.00003 -0.00215
Ta2 -0.41336 0.10676 0.00210
Ta3 0.00705 -0.00052 -0.02244

Ta2 moved by 0.00000 0.00000 -0.01500
O1 0.00365 0.00000 -0.03150
O2 0.00029 -0.00002 -0.01221
O3 0.00031 0.00000 -0.01222
O4 0.00520 0.00000 -0.02016
O5 0.00080 -0.00004 0.00162
O6 0.00079 0.00004 0.00163
O7 0.00385 0.00000 0.02642
O8 0.00130 -0.00140 0.01204
O9 0.00128 0.00143 0.01204
O10 0.00304 0.00000 0.03174
O11 0.02053 -0.01728 0.01295
O12 0.02056 0.01726 0.01294
O13 -0.00113 0.00000 -0.02668
O14 0.00014 -0.00007 -0.04018
O15 0.00013 0.00006 -0.04018
O16 -0.00077 0.00000 -0.03249
O17 -0.01516 0.01419 0.00754
O18 -0.01516 -0.01418 0.00754
O19 -0.00142 0.00000 0.02709
O20 0.00099 -0.00091 0.01225
O21 0.00102 0.00088 0.01225
O22 -0.00028 0.00001 0.04700
O23 -0.02352 0.02049 0.01394
O24 -0.02352 -0.02049 0.01394
O25 -0.00399 -0.00001 -0.01936
O26 0.00305 -0.00312 -0.03837
O27 0.00302 0.00314 -0.03837
O28 0.00862 0.00000 -0.06106
O29 0.01897 -0.02092 0.01564
O30 0.01896 0.02092 0.01564
O31 -0.00827 -0.00001 0.05206
O32 0.00133 -0.00117 0.00887
O33 0.00132 0.00118 0.00887
O34 -0.00333 0.00000 0.03260
O35 -0.00133 0.00178 0.00216
O36 -0.00135 -0.00176 0.00216
K1 0.01799 0.00000 0.00153
K2 0.00166 0.00000 -0.00044
K3 0.00152 0.00000 -0.00857
K4 0.00006 0.00000 -0.00846
K5 -0.01761 0.00000 0.00217
K6 -0.01803 0.00000 0.00360
K7 -0.00407 0.00000 -0.00754
K8 0.00195 0.00000 -0.00652
K9 -0.00058 0.00000 -0.00125
K10 0.01915 0.00000 0.00030
K11 0.00186 0.00000 -0.00512
K12 -0.00232 0.00000 -0.00678
V1 -0.01713 0.00000 -0.00886
V2 0.01899 0.00000 -0.00166
V3 -0.01332 0.00000 -0.15470
Nb1 -0.00535 0.00004 0.05837
Nb2 0.00114 0.00004 -0.16908
Nb3 -0.00458 0.00004 -0.04545
Sb1 -0.00072 0.00001 0.04156
Sb2 -0.02399 0.00000 -0.00296
Sb3 -0.00271 0.00001 -0.05842
Ta1 -0.00171 -0.00003 -0.04293
Ta2 -0.00525 -0.00004 0.41557
Ta3 0.03314 -0.00004 -0.01257

Ta2 moved by 0.00000 0.00000 0.01500
O1 -0.00321 0.00000 0.03055
O2 -0.00004 0.00010 0.01255
O3 -0.00002 -0.00012 0.01254
O4 -0.00482 0.00000 0.02073
O5 -0.00003 -0.00206 -0.00138
O6 -0.00004 0.00206 -0.00138
O7 -0.00385 0.00000 -0.02981
O8 0.00280 -0.00261 -0.01329
O9 0.00278 0.00264 -0.01329
O10 -0.00281 0.00000 -0.03118
O11 -0.02115 0.01823 -0.01389
O12 -0.02112 -0.01825 -0.01390
O13 0.00178 0.00000 0.04330
O14 -0.00067 0.00073 0.03980
O15 -0.00067 -0.00074 0.03980
O16 0.00162 0.00000 0.03626
O17 0.01626 -0.01616 -0.00731
O18 0.01627 0.01617 -0.00731
O19 0.00181 0.00000 -0.03177
O20 -0.00040 0.00029 -0.01366
O21 -0.00037 -0.00032 -0.01367
O22 0.00059 0.00001 -0.04973
O23 0.02426 -0.02073 -0.01483
O24 0.02426 0.02073 -0.01483
O25 0.00433 -0.00001 0.02129
O26 0.00196 -0.00157 0.03861
O27 0.00194 0.00159 0.03861
O28 -0.00794 0.00000 0.04704
O29 -0.01870 0.01913 -0.01503
O30 -0.01871 -0.01913 -0.01503
O31 0.00850 0.00000 -0.05188
O32 0.00110 -0.00157 -0.00969
O33 0.00110 0.00158 -0.00969
O34 0.00367 0.00000 -0.03823
O35 0.00410 -0.00402 -0.00251
O36 0.00408 0.00404 -0.00251
K1 -0.01853 0.00000 -0.00173
K2 -0.00185 0.00000 0.00076
K3 -0.00180 0.00000 0.00780
K4 -0.00005 0.00000 0.00915
K5 0.01788 0.00000 -0.00223
K6 0.01768 0.00000 -0.00315
K7 0.00397 0.00000 0.00677
K8 -0.00209 0.00000 0.00733
K9 0.00040 0.00000 0.00134
K10 -0.01919 0.00000 0.00029
K11 -0.00223 0.00000 0.00453
K12 0.00205 0.00000 0.00729
V1 0.01568 0.00000 0.00763
V2 -0.02144 0.00000 0.00130
V3 0.01336 0.00000 0.15133
Nb1 0.00130 0.00004 -0.06111
Nb2 -0.00383 0.00004 0.17392
Nb3 -0.00051 0.00004 0.05335
Sb1 -0.00277 0.00001 -0.04522
Sb2 0.02192 0.00000 0.00395
Sb3 -0.00133 0.00001 0.06284
Ta1 -0.00320 -0.00004 0.04890
Ta2 0.00163 -0.00004 -0.41581
Ta3 -0.03574 -0.00004 0.01548

Ta3 moved by -0.01424 0.00472 0.00000
O1 0.01956 -0.00440 0.03159
O2 -0.00268 0.00121 0.00285
O3 -0.00241 -0.00113 0.00263
O4 -0.00106 0.00003 -0.00012
O5 -0.00009 -0.00073 0.00013
O6 -0.00011 0.00071 0.00014
O7 -0.00165 0.00018 -0.00189
O8 0.01105 -0.00721 0.00049
O9 0.01039 0.00683 0.00042
O10 0.01913 -0.00438 -0.03108
O11 0.05123 -0.02422 -0.00051
O12 0.06584 0.02417 -0.00051
O13 0.01421 -0.00364 -0.04139
O14 0.01113 -0.00709 -0.00119
O15 0.01019 0.00631 -0.00098
O16 0.00141 -0.00016 0.00636
O17 0.00159 -0.00195 -0.00001
O18 0.00159 0.00197 -0.00001
O19 0.00070 -0.00011 -0.00646
O20 -0.00579 0.00347 0.00225
O21 -0.00547 -0.00326 0.00220
O22 0.01326 -0.00342 0.03372
O23 -0.02702 0.00957 -0.00135
O24 -0.04305 -0.01613 -0.00105
O25 -0.03147 0.00755 0.00833
O26 -0.00311 0.00103 -0.00282
O27 -0.00261 -0.00065 -0.00248
O28 0.00113 -0.00008 -0.00429
O29 -0.00016 -0.00060 0.00002
O30 -0.00017 0.00060 0.00004
O31 0.00079 -0.00001 0.00019
O32 -0.00268 0.00089 -0.00275
O33 -0.00251 -0.00075 -0.00269
O34 -0.03431 0.00856 -0.01069
O35 -0.05450 0.04502 0.00053
O36 -0.04295 -0.02652 0.00021
K1 0.02022 0.01074 -0.00147
K2 -0.00053 -0.00001 0.00081
K3 -0.00054 0.00000 -0.00098
K4 -0.01702 -0.00213 -0.01781
K5 -0.02121 -0.00242 -0.01755
K6 0.00083 0.00002 0.00016
K7 0.00056 0.00001 -0.00037
K8 0.02019 0.01048 0.00167
K9 -0.01728 -0.00207 0.01777
K10 -0.00055 -0.00002 -0.00005
K11 -0.00042 -0.00001 -0.00006
K12 -0.02124 -0.00243 0.01796
V1 0.00004 0.00003 -0.00047
V2 -0.00160 -0.00007 -0.00044
V3 -0.00047 0.00000 0.00098
Nb1 -0.01329 0.00089 -0.02593
Nb2 -0.17595 0.04795 0.00452
Nb3 0.01354 -0.00101 0.00696
Sb1 0.00971 -0.00055 -0.00394
Sb2 -0.14840 0.03510 -0.00036
Sb3 -0.00563 0.00000 -0.02094
Ta1 -0.01050 0.00041 0.02667
Ta2 -0.00963 0.00044 0.03160
Ta3 0.40978 -0.10699 0.00143

Ta3 moved by 0.01424 -0.00472 0.00000
O1 -0.01917 0.00435 -0.03294
O2 0.00287 -0.00107 -0.00256
O3 0.00265 0.00095 -0.00235
O4 0.00150 -0.00004 0.00085
O5 0.00091 -0.00141 0.00014
O6 0.00091 0.00144 0.00013
O7 0.00165 -0.00018 -0.00136
O8 -0.00700 0.00325 -0.00176
O9 -0.00638 -0.00280 -0.00168
O10 -0.01889 0.00433 0.03181
O11 -0.05167 0.02501 -0.00027
O12 -0.06649 -0.02515 -0.00027
O13 -0.01371 0.00373 0.04240
O14 -0.01048 0.00654 0.00092
O15 -0.00953 -0.00577 0.00069
O16 -0.00063 0.00017 -0.00231
O17 -0.00027 -0.00025 0.00015
O18 -0.00026 0.00024 0.00015
O19 -0.00029 0.00011 0.00185
O20 0.00649 -0.00417 -0.00361
O21 0.00621 0.00390 -0.00356
O22 -0.01299 0.00353 -0.03643
O23 0.03643 -0.01858 0.00066
O24 0.04481 0.01812 0.00034
O25 0.03176 -0.00753 -0.00459
O26 0.00680 -0.00438 0.00308
O27 0.00624 0.00403 0.00274
O28 -0.00103 0.00009 0.00769
O29 0.00061 -0.00147 0.00043
O30 0.00060 0.00147 0.00041
O31 -0.00057 0.00000 0.00012
O32 0.00502 -0.00356 0.00199
O33 0.00486 0.00345 0.00191
O34 0.03453 -0.00852 0.00337
O35 0.04805 -0.03790 -0.00084
O36 0.04464 0.02737 -0.00055
K1 -0.02051 -0.01075 0.00131
K2 0.00038 0.00001 -0.00053
K3 0.00027 0.00000 0.00021
K4 0.01727 0.00221 0.01880
K5 0.02100 0.00234 0.01724
K6 -0.00097 -0.00002 0.00027
K7 -0.00068 -0.00001 -0.00042
K8 -0.02033 -0.01048 -0.00086
K9 0.01734 0.00215 -0.01793
K10 0.00020 0.00002 0.00062
K11 0.00005 0.00001 -0.00053
K12 0.02075 0.00236 -0.01718
V1 -0.00163 -0.00003 -0.00090
V2 -0.00118 0.00006 -0.00016
V3 0.00022 0.00000 -0.00301
Nb1 0.00996 -0.00083 0.02316
Nb2 0.17389 -0.04884 -0.00152
Nb3 -0.01864 0.00110 0.00026
Sb1 -0.01365 0.00057 0.00072
Sb2 0.14562 -0.03417 0.00144
Sb3 0.00152 0.00001 0.02539
Ta1 0.00573 -0.00050 -0.02066
Ta2 0.00672 -0.00051 -0.03378
Ta3 -0.41157 0.10600 0.00131

Ta3 moved by 0.00000 0.00000 -0.01500
O1 0.00343 0.00000 -0.01515
O2 0.01977 -0.01692 0.01892
O3 0.01979 0.01690 0.01891
O4 0.00390 0.00000 0.03471
O5 -0.00139 0.00082 0.00753
O6 -0.00140 -0.00082 0.00754
O7 -0.00203 0.00000 0.05277
O8 -0.00065 0.00084 0.00064
O9 -0.00067 -0.00081 0.00064
O10 -0.00324 0.00000 -0.02221
O11 -0.00057 0.00075 -0.01200
O12 -0.00054 -0.00078 -0.01201
O13 -0.00235 0.00000 -0.02392
O14 0.00103 -0.00099 0.00389
O15 0.00102 0.00098 0.00389
O16 0.00445 0.00000 0.03592
O17 0.00076 -0.00132 0.00696
O18 0.00076 0.00133 0.00696
O19 -0.00557 0.00000 0.02567
O20 0.01988 -0.01684 0.01226
O21 0.01991 0.01681 0.01225
O22 0.00287 0.00001 -0.03248
O23 -0.00415 0.00397 -0.04292
O24 -0.00415 -0.00397 -0.04292
O25 0.00159 0.00000 -0.09551
O26 -0.01789 0.01561 0.01874
O27 -0.01792 -0.01560 0.01874
O28 0.00021 0.00000 0.03367
O29 0.00148 -0.00214 0.00691
O30 0.00147 0.00214 0.00692
O31 0.00042 0.00000 0.02642
O32 -0.02131 0.01811 0.01361
O33 -0.02132 -0.01810 0.01361
O34 -0.00160 0.00000 -0.04876
O35 0.00551 -0.00491 -0.04011
O36 0.00548 0.00493 -0.04011
K1 0.00040 0.00000 -0.00389
K2 0.00046 0.00000 -0.00633
K3 -0.00197 0.00000 -0.00606
K4 -0.01785 0.00000 0.00269
K5 -0.01971 0.00000 0.00007
K6 0.00007 0.00000 -0.00794
K7 -0.00035 0.00000 -0.00728
K8 -0.00057 0.00000 -0.00029
K9 0.01906 0.00000 0.00045
K10 -0.00051 0.00000 -0.00628
K11 0.00161 0.00000 -0.00561
K12 0.01790 0.00000 0.00246
V1 -0.00066 0.00000 -0.05050
V2 0.00022 0.00000 -0.04044
V3 -0.00154 0.00000 -0.03847
Nb1 -0.02841 0.00004 -0.02182
Nb2 0.00246 0.00004 0.05632
Nb3 -0.00060 0.00004 -0.16722
Sb1 -0.00207 0.00000 -0.13734
Sb2 -0.00377 0.00000 0.03992
Sb3 -0.02355 0.00001 0.00133
Ta1 0.02973 -0.00003 -0.00541
Ta2 0.02399 -0.00004 -0.01495
Ta3 -0.00135 -0.00004 0.45660

Ta3 moved by 0.00000 0.00000 0.01500
O1 -0.00307 0.00000 0.01372
O2 -0.01955 0.01707 -0.01855
O3 -0.01953 -0.01709 -0.01856
O4 -0.00346 0.00000 -0.03388
O5 0.00217 -0.00291 -0.00728
O6 0.00216 0.00291 -0.00728
O7 0.00205 0.00000 -0.05593
O8 0.00472 -0.00482 -0.00185
O9 0.00469 0.00485 -0.00184
O10 0.00346 0.00000 0.02304
O11 0.00002 0.00013 0.01123
O12 0.00004 -0.00016 0.01123
O13 0.00295 0.00000 0.02469
O14 -0.00036 0.00044 -0.00425
O15 -0.00037 -0.00045 -0.00425
O16 -0.00365 0.00001 -0.03192
O17 0.00053 -0.00084 -0.00683
O18 0.00053 0.00085 -0.00683
O19 0.00602 0.00000 -0.03031
O20 -0.01929 0.01622 -0.01379
O21 -0.01927 -0.01624 -0.01379
O22 -0.00252 0.00001 0.03003
O23 0.00355 -0.00288 0.04214
O24 0.00355 0.00288 0.04214
O25 -0.00107 -0.00001 0.07952
O26 0.02156 -0.01897 -0.01842
O27 0.02153 0.01898 -0.01842
O28 -0.00016 0.00000 -0.03031
O29 -0.00106 0.00011 -0.00648
O30 -0.00108 -0.00011 -0.00647
O31 -0.00022 -0.00001 -0.02617
O32 0.02378 -0.02087 -0.01456
O33 0.02378 0.02088 -0.01456
O34 0.00199 0.00000 0.06046
O35 -0.00132 0.00126 0.03969
O36 -0.00134 -0.00124 0.03969
K1 -0.00068 0.00000 0.00378
K2 -0.00060 0.00000 0.00661
K3 0.00171 0.00000 0.00530
K4 0.01813 0.00000 -0.00206
K5 0.01949 0.00000 -0.00005
K6 -0.00020 0.00000 0.00835
K7 0.00023 0.00000 0.00652
K8 0.00044 0.00000 0.00104
K9 -0.01900 0.00000 -0.00028
K10 0.00016 0.00000 0.00685
K11 -0.00199 0.00000 0.00503
K12 -0.01843 0.00000 -0.00201
V1 -0.00087 0.00000 0.04914
V2 -0.00292 0.00000 0.03989
V3 0.00136 0.00000 0.03652
Nb1 0.02484 0.00004 0.01933
Nb2 -0.00567 0.00004 -0.05338
Nb3 -0.00454 0.00004 0.17655
Sb1 -0.00187 0.00000 0.13227
Sb2 0.00184 0.00000 -0.03889
Sb3 0.01968 0.00001 0.00290
Ta1 -0.03479 -0.00004 0.01119
Ta2 -0.02666 -0.00004 0.01310
Ta3 -0.00143 -0.00004 -0.45276
```

### The modes' shifts

Each relaxed mode's eigenvector was applied to the two cells' dynamical matrices, which gives its frequency in each to first order and keeps the modes paired. The bulk modulus from the two cells is 4.1418/0.02400 = 172.6 GPa. For the highest mode the slope is (935.17 − 930.05)/4.1418 = 1.24 cm⁻¹ per GPa, and its Grüneisen parameter, the modulus times the slope over the frequency, is 172.6 × 1.24/932.5 = 0.23. An error bar is half the difference between the slopes from squeezing and from stretching, so it holds both the noise and the curvature.

| cm⁻¹ | Symmetry | Squeezed | Stretched | Slope (cm⁻¹ per GPa) | Grüneisen parameter | Kinetic energy and motion |
| --- | --- | --- | --- | --- | --- | --- |
| 73.51 | A″ | 75.53 | 71.50 | 0.97 ± 0.03 | 2.29 | Ta 41%, Nb 19%, Sb 18% |
| 75.37 | A′ | 76.85 | 73.91 | 0.71 ± 0.02 | 1.63 | Ta 38%, Sb 19%, Nb 18% |
| 81.46 | A″ | 83.70 | 79.22 | 1.08 ± 0.04 | 2.29 | Ta 39%, Nb 17% |
| 83.46 | A′ | 85.27 | 81.66 | 0.87 ± 0.03 | 1.80 | Ta 36%, Sb 16%, Nb 16% |
| 98.20 | A′ | 103.02 | 93.26 | 2.36 ± 0.11 | 4.14 | Ta 46%, Nb 19% |
| 102.58 | A″ | 107.98 | 97.38 | 2.56 ± 0.04 | 4.31 | V 39%, O 32%, K 24%; shifts VO₄ groups |
| 103.19 | A′ | 106.78 | 99.52 | 1.75 ± 0.08 | 2.93 | Ta 50%, Nb 20% |
| 103.45 | A″ | 108.69 | 98.44 | 2.48 ± 0.03 | 4.13 | V 39%, O 33%, K 25%; shifts VO₄ groups |
| 117.86 | A″ | 121.63 | 114.12 | 1.81 ± 0.05 | 2.65 | Ta 28%, V 22%, O 21% |
| 122.63 | A′ | 125.51 | 119.78 | 1.38 ± 0.04 | 1.95 | Ta 30%, V 19%, O 19% |
| 134.54 | A′ | 143.49 | 125.21 | 4.41 ± 0.23 | 5.66 | O 36%, Ta 28%, K 24% |
| 149.26 | A″ | 153.44 | 145.09 | 2.02 ± 0.06 | 2.33 | K 49%, O 22%, Ta 16% |
| 150.91 | A″ | 154.35 | 147.51 | 1.65 ± 0.05 | 1.89 | K 53%, O 21% |
| 151.74 | A′ | 154.83 | 148.71 | 1.48 ± 0.04 | 1.68 | K 41%, O 22%, Sb 15% |
| 154.26 | A′ | 157.00 | 151.58 | 1.31 ± 0.03 | 1.46 | K 46%, O 33% |
| 156.58 | A′ | 158.70 | 154.49 | 1.02 ± 0.03 | 1.12 | K 56%, O 32% |
| 157.92 | A′ | 161.48 | 154.46 | 1.70 ± 0.04 | 1.85 | K 51%, O 25% |
| 158.78 | A″ | 161.64 | 155.95 | 1.37 ± 0.04 | 1.49 | K 55%, O 22% |
| 159.87 | A′ | 162.69 | 157.10 | 1.35 ± 0.03 | 1.46 | K 58%, O 25% |
| 160.71 | A″ | 163.76 | 157.69 | 1.46 ± 0.04 | 1.57 | K 55%, O 24% |
| 163.27 | A′ | 167.15 | 159.45 | 1.86 ± 0.05 | 1.97 | K 67% |
| 164.66 | A′ | 168.73 | 160.64 | 1.95 ± 0.05 | 2.05 | K 61%, O 19% |
| 166.28 | A′ | 170.42 | 162.19 | 1.99 ± 0.05 | 2.06 | K 71% |
| 168.05 | A′ | 171.78 | 164.38 | 1.79 ± 0.05 | 1.84 | K 71% |
| 169.89 | A′ | 173.35 | 166.48 | 1.66 ± 0.04 | 1.69 | K 82% |
| 170.53 | A′ | 174.32 | 166.80 | 1.82 ± 0.05 | 1.84 | K 79% |
| 171.56 | A′ | 175.02 | 168.16 | 1.66 ± 0.04 | 1.66 | K 70% |
| 172.30 | A′ | 176.13 | 168.53 | 1.84 ± 0.04 | 1.84 | K 77% |
| 173.55 | A″ | 178.74 | 168.36 | 2.51 ± 0.08 | 2.49 | K 44%, O 31% |
| 173.95 | A′ | 177.99 | 170.00 | 1.93 ± 0.04 | 1.91 | K 77% |
| 175.66 | A″ | 179.39 | 171.99 | 1.79 ± 0.05 | 1.76 | K 95% |
| 175.76 | A′ | 179.41 | 172.19 | 1.74 ± 0.04 | 1.71 | K 87% |
| 176.10 | A′ | 179.96 | 172.31 | 1.85 ± 0.05 | 1.81 | K 83% |
| 177.77 | A″ | 181.84 | 173.73 | 1.96 ± 0.06 | 1.90 | K 59%, O 23% |
| 179.43 | A′ | 182.98 | 175.94 | 1.70 ± 0.04 | 1.63 | K 82% |
| 180.25 | A′ | 183.76 | 176.80 | 1.68 ± 0.04 | 1.61 | K 82% |
| 182.17 | A′ | 186.15 | 178.25 | 1.91 ± 0.05 | 1.81 | K 84% |
| 182.94 | A″ | 183.72 | 182.14 | 0.38 ± 0.02 | 0.36 | O 61%, K 37% |
| 184.39 | A″ | 185.34 | 183.42 | 0.46 ± 0.02 | 0.43 | O 57%, K 41% |
| 185.32 | A′ | 189.33 | 181.37 | 1.92 ± 0.05 | 1.79 | K 82% |
| 186.37 | A″ | 188.66 | 184.09 | 1.10 ± 0.03 | 1.02 | K 74%, O 24% |
| 187.65 | A″ | 189.06 | 186.22 | 0.69 ± 0.03 | 0.63 | K 59%, O 39% |
| 188.21 | A′ | 192.68 | 183.79 | 2.15 ± 0.06 | 1.97 | K 79% |
| 189.59 | A″ | 190.89 | 188.28 | 0.63 ± 0.03 | 0.57 | O 52%, K 36% |
| 190.38 | A″ | 192.52 | 188.27 | 1.03 ± 0.03 | 0.93 | K 44%, O 41% |
| 196.95 | A′ | 198.28 | 195.59 | 0.65 ± 0.03 | 0.57 | O 55%, K 40% |
| 198.35 | A′ | 200.00 | 196.71 | 0.79 ± 0.03 | 0.69 | O 50%, K 42% |
| 199.25 | A′ | 203.25 | 195.32 | 1.91 ± 0.05 | 1.66 | K 81% |
| 200.63 | A″ | 202.45 | 198.81 | 0.88 ± 0.03 | 0.76 | O 56%, K 39% |
| 202.29 | A″ | 204.24 | 200.34 | 0.94 ± 0.03 | 0.80 | O 62%, K 32% |
| 205.14 | A′ | 210.02 | 200.32 | 2.34 ± 0.06 | 1.97 | K 67% |
| 205.46 | A″ | 207.85 | 203.08 | 1.15 ± 0.04 | 0.97 | K 46%, O 46% |
| 206.53 | A″ | 208.33 | 204.72 | 0.87 ± 0.03 | 0.73 | O 53%, K 39% |
| 207.40 | A′ | 211.80 | 203.07 | 2.11 ± 0.06 | 1.75 | K 65% |
| 209.21 | A″ | 209.37 | 208.96 | 0.10 ± 0.03 | 0.08 | O 73%, K 23% |
| 209.95 | A″ | 210.06 | 209.75 | 0.08 ± 0.03 | 0.06 | O 76%, K 20% |
| 210.26 | A′ | 214.43 | 206.15 | 2.00 ± 0.05 | 1.64 | K 42%, O 31% |
| 211.19 | A″ | 214.36 | 208.03 | 1.53 ± 0.05 | 1.25 | O 61%, K 32% |
| 211.22 | A′ | 214.82 | 207.65 | 1.73 ± 0.05 | 1.41 | K 47%, O 42% |
| 213.30 | A″ | 218.20 | 208.41 | 2.36 ± 0.08 | 1.91 | O 69%, K 25% |
| 217.64 | A″ | 220.02 | 215.25 | 1.15 ± 0.04 | 0.91 | O 81% |
| 219.19 | A″ | 221.04 | 217.33 | 0.90 ± 0.04 | 0.71 | O 83% |
| 220.06 | A′ | 225.58 | 214.61 | 2.65 ± 0.07 | 2.08 | O 37%, K 35% |
| 221.20 | A′ | 225.06 | 217.38 | 1.86 ± 0.05 | 1.45 | K 43%, O 41% |
| 221.34 | A″ | 223.32 | 219.37 | 0.95 ± 0.03 | 0.74 | O 84% |
| 221.99 | A″ | 224.63 | 219.36 | 1.27 ± 0.04 | 0.99 | O 87% |
| 224.70 | A′ | 228.93 | 220.53 | 2.03 ± 0.05 | 1.56 | K 46%, O 36% |
| 225.30 | A″ | 231.06 | 219.56 | 2.78 ± 0.09 | 2.13 | O 73%, K 21% |
| 227.87 | A′ | 232.54 | 223.29 | 2.23 ± 0.06 | 1.69 | K 61%, O 21% |
| 229.26 | A′ | 233.98 | 224.61 | 2.26 ± 0.06 | 1.70 | O 53%, K 23% |
| 230.38 | A′ | 235.24 | 225.60 | 2.33 ± 0.06 | 1.74 | K 33%, O 23%, Sb 20% |
| 231.25 | A″ | 236.89 | 225.62 | 2.72 ± 0.09 | 2.03 | O 74% |
| 232.87 | A′ | 239.00 | 226.75 | 2.96 ± 0.09 | 2.19 | O 57%, K 25% |
| 241.62 | A″ | 245.44 | 237.88 | 1.83 ± 0.04 | 1.30 | O 69% |
| 242.79 | A′ | 247.09 | 238.53 | 2.07 ± 0.06 | 1.47 | O 33%, K 18%, Ta 17% |
| 246.71 | A″ | 250.12 | 243.34 | 1.64 ± 0.04 | 1.15 | O 81% |
| 248.50 | A′ | 255.09 | 241.96 | 3.17 ± 0.09 | 2.20 | O 50%, K 18% |
| 254.71 | A′ | 260.52 | 248.93 | 2.80 ± 0.09 | 1.90 | O 59% |
| 260.32 | A′ | 265.32 | 255.38 | 2.40 ± 0.06 | 1.59 | O 44%, K 17% |
| 267.79 | A′ | 272.60 | 263.02 | 2.31 ± 0.07 | 1.49 | O 43% |
| 270.59 | A′ | 275.07 | 266.15 | 2.15 ± 0.06 | 1.37 | O 41%, Nb 18% |
| 275.40 | A″ | 279.20 | 271.65 | 1.82 ± 0.05 | 1.14 | O 41%, Ta 18%, Nb 18% |
| 277.78 | A′ | 282.69 | 272.91 | 2.36 ± 0.07 | 1.47 | O 26%, Sb 24%, Nb 20% |
| 279.69 | A′ | 285.05 | 274.41 | 2.57 ± 0.06 | 1.58 | O 34%, Nb 15%, K 15% |
| 280.70 | A″ | 284.29 | 277.14 | 1.73 ± 0.05 | 1.06 | O 43%, Nb 18%, Ta 16% |
| 283.24 | A″ | 285.60 | 280.86 | 1.14 ± 0.04 | 0.70 | O 75% |
| 284.50 | A″ | 286.69 | 282.27 | 1.07 ± 0.05 | 0.65 | O 65% |
| 285.57 | A′ | 289.80 | 281.38 | 2.03 ± 0.06 | 1.23 | O 49% |
| 287.21 | A″ | 288.29 | 286.08 | 0.53 ± 0.04 | 0.32 | O 97% |
| 291.92 | A′ | 296.12 | 287.76 | 2.02 ± 0.06 | 1.19 | Nb 29%, O 27%, Sb 25% |
| 292.77 | A′ | 293.20 | 292.25 | 0.23 ± 0.03 | 0.14 | O 96% |
| 294.19 | A′ | 298.96 | 289.46 | 2.29 ± 0.07 | 1.34 | O 48%, Sb 24%, Nb 16% |
| 295.99 | A″ | 296.92 | 294.98 | 0.47 ± 0.04 | 0.27 | O 99% |
| 298.68 | A″ | 300.19 | 297.12 | 0.74 ± 0.04 | 0.43 | O 97% |
| 299.33 | A′ | 304.40 | 294.32 | 2.43 ± 0.06 | 1.40 | O 39%, Nb 25%, Sb 23% |
| 300.94 | A″ | 303.90 | 297.98 | 1.43 ± 0.05 | 0.82 | O 54%, Sb 21%, Nb 17% |
| 302.20 | A″ | 303.78 | 300.55 | 0.78 ± 0.05 | 0.45 | O 79% |
| 304.96 | A″ | 308.36 | 301.59 | 1.64 ± 0.05 | 0.93 | O 46%, Sb 25%, Nb 20% |
| 305.79 | A′ | 310.53 | 301.09 | 2.28 ± 0.06 | 1.29 | O 44%, Nb 27%, Sb 22% |
| 306.30 | A′ | 310.35 | 302.27 | 1.95 ± 0.06 | 1.10 | O 66%, Sb 18% |
| 307.97 | A″ | 308.07 | 307.71 | 0.09 ± 0.05 | 0.05 | O 99% |
| 310.83 | A′ | 314.18 | 307.47 | 1.62 ± 0.06 | 0.90 | O 70%, Sb 15% |
| 313.56 | A″ | 317.73 | 309.43 | 2.00 ± 0.06 | 1.10 | Sb 33%, Nb 33%, O 30% |
| 314.11 | A′ | 316.11 | 312.08 | 0.97 ± 0.04 | 0.53 | O 90% |
| 320.56 | A″ | 322.85 | 318.28 | 1.10 ± 0.04 | 0.59 | O 98% |
| 329.88 | A″ | 331.13 | 328.55 | 0.62 ± 0.04 | 0.33 | O 99% |
| 331.07 | A″ | 332.52 | 329.55 | 0.72 ± 0.04 | 0.37 | O 97% |
| 335.46 | A′ | 337.61 | 333.33 | 1.03 ± 0.03 | 0.53 | O 96%; bends VO₄ groups |
| 344.86 | A′ | 347.80 | 341.96 | 1.41 ± 0.04 | 0.71 | O 92% |
| 358.20 | A″ | 361.22 | 355.19 | 1.45 ± 0.05 | 0.70 | O 69% |
| 359.17 | A″ | 362.17 | 356.18 | 1.45 ± 0.05 | 0.70 | O 69% |
| 361.25 | A′ | 363.85 | 358.67 | 1.25 ± 0.04 | 0.60 | O 80% |
| 362.21 | A′ | 364.83 | 359.60 | 1.26 ± 0.04 | 0.60 | O 81% |
| 368.73 | A″ | 370.80 | 366.65 | 1.00 ± 0.04 | 0.47 | O 100%; bends VO₄ groups |
| 377.35 | A′ | 384.18 | 370.60 | 3.28 ± 0.08 | 1.50 | O 42%, V 38% |
| 386.31 | A′ | 391.70 | 381.00 | 2.58 ± 0.07 | 1.15 | O 53%, V 31% |
| 392.21 | A″ | 394.27 | 390.13 | 1.00 ± 0.04 | 0.44 | O 76%, V 24%; bends VO₄ groups |
| 394.82 | A″ | 397.51 | 392.10 | 1.31 ± 0.05 | 0.57 | O 96% |
| 395.43 | A′ | 398.61 | 392.23 | 1.54 ± 0.06 | 0.67 | O 97% |
| 400.03 | A″ | 402.20 | 397.81 | 1.06 ± 0.05 | 0.46 | O 96% |
| 400.88 | A′ | 403.63 | 398.09 | 1.34 ± 0.05 | 0.57 | O 97% |
| 401.25 | A″ | 404.28 | 398.21 | 1.47 ± 0.05 | 0.63 | O 97% |
| 402.53 | A′ | 406.83 | 398.22 | 2.08 ± 0.07 | 0.89 | O 88% |
| 406.33 | A′ | 409.83 | 402.83 | 1.69 ± 0.06 | 0.72 | O 96% |
| 406.51 | A″ | 409.26 | 403.74 | 1.33 ± 0.05 | 0.57 | O 97% |
| 418.04 | A′ | 420.69 | 415.33 | 1.29 ± 0.06 | 0.53 | O 94% |
| 419.02 | A′ | 421.65 | 416.34 | 1.28 ± 0.06 | 0.53 | O 94% |
| 427.81 | A′ | 428.54 | 427.03 | 0.36 ± 0.03 | 0.15 | O 75%, V 22%; bends VO₄ groups |
| 429.48 | A″ | 433.09 | 425.90 | 1.74 ± 0.05 | 0.70 | O 99%; bends VO₄ groups |
| 430.97 | A″ | 434.45 | 427.53 | 1.67 ± 0.04 | 0.67 | O 99%; bends VO₄ groups |
| 435.22 | A′ | 437.95 | 432.43 | 1.33 ± 0.06 | 0.53 | O 91% |
| 439.78 | A′ | 443.06 | 436.48 | 1.59 ± 0.06 | 0.62 | O 85% |
| 442.47 | A′ | 445.51 | 439.40 | 1.47 ± 0.06 | 0.57 | O 85% |
| 443.50 | A′ | 446.00 | 440.95 | 1.22 ± 0.05 | 0.47 | O 87% |
| 446.49 | A′ | 449.69 | 443.33 | 1.54 ± 0.04 | 0.59 | O 90% |
| 448.36 | A′ | 452.14 | 444.61 | 1.82 ± 0.05 | 0.70 | O 83% |
| 450.11 | A′ | 454.34 | 445.95 | 2.03 ± 0.05 | 0.78 | O 88%; bends VO₄ groups |
| 453.56 | A′ | 455.56 | 451.44 | 1.00 ± 0.06 | 0.38 | O 74% |
| 456.33 | A′ | 461.58 | 451.14 | 2.52 ± 0.07 | 0.95 | O 77% |
| 464.93 | A′ | 469.79 | 460.11 | 2.34 ± 0.07 | 0.87 | O 71%, V 19% |
| 501.22 | A′ | 509.22 | 493.31 | 3.84 ± 0.10 | 1.32 | O 76%, V 20%; bends VO₄ groups |
| 511.28 | A″ | 530.10 | 492.45 | 9.09 ± 0.28 | 3.07 | O 99%; stretches Ta–O and Nb–O |
| 512.14 | A′ | 520.67 | 503.70 | 4.10 ± 0.11 | 1.38 | O 75%, V 20% |
| 514.36 | A″ | 532.84 | 495.90 | 8.92 ± 0.27 | 2.99 | O 100%; stretches Ta–O and Nb–O |
| 517.09 | A″ | 535.32 | 498.90 | 8.79 ± 0.27 | 2.93 | O 100%; stretches Ta–O and Nb–O |
| 519.40 | A′ | 537.42 | 501.36 | 8.71 ± 0.28 | 2.89 | O 100%; stretches Ta–O and Nb–O |
| 522.84 | A′ | 539.34 | 506.37 | 7.96 ± 0.24 | 2.63 | O 98% |
| 525.77 | A′ | 540.68 | 510.90 | 7.19 ± 0.21 | 2.36 | O 99%; stretches Ta–O and Nb–O |
| 545.74 | A″ | 569.25 | 522.19 | 11.36 ± 0.36 | 3.59 | O 100%; stretches Nb–O |
| 547.54 | A″ | 570.74 | 524.33 | 11.21 ± 0.35 | 3.53 | O 100%; stretches Nb–O |
| 548.76 | A″ | 572.10 | 525.40 | 11.28 ± 0.35 | 3.55 | O 100%; stretches Nb–O |
| 564.03 | A′ | 582.61 | 545.47 | 8.97 ± 0.27 | 2.74 | O 97%; stretches Nb–O and Ta–O |
| 572.91 | A′ | 592.26 | 553.58 | 9.34 ± 0.28 | 2.81 | O 98%; stretches Ta–O and Nb–O |
| 577.73 | A′ | 595.74 | 559.80 | 8.68 ± 0.25 | 2.59 | O 97% |
| 598.50 | A′ | 618.24 | 578.83 | 9.52 ± 0.28 | 2.74 | O 98% |
| 612.40 | A′ | 631.85 | 593.05 | 9.37 ± 0.27 | 2.64 | O 96% |
| 628.23 | A′ | 647.68 | 608.85 | 9.38 ± 0.27 | 2.58 | O 97%; stretches Ta–O and Nb–O |
| 637.63 | A″ | 660.34 | 615.04 | 10.94 ± 0.31 | 2.96 | O 98%; stretches Ta–O |
| 638.22 | A″ | 660.93 | 615.63 | 10.94 ± 0.31 | 2.96 | O 98%; stretches Ta–O |
| 638.53 | A″ | 661.44 | 615.72 | 11.04 ± 0.32 | 2.98 | O 98%; stretches Ta–O |
| 642.07 | A′ | 656.45 | 627.89 | 6.90 ± 0.17 | 1.85 | O 86%; stretches V–O |
| 666.32 | A′ | 681.94 | 650.88 | 7.50 ± 0.19 | 1.94 | O 89%; stretches V–O out of phase |
| 716.64 | A″ | 713.76 | 719.65 | -1.42 ± 0.08 | -0.34 | O 79%, V 21%; stretches V–O out of phase |
| 784.99 | A′ | 793.74 | 776.53 | 4.16 ± 0.06 | 0.91 | O 88%; stretches V–O out of phase |
| 817.75 | A′ | 834.33 | 801.34 | 7.97 ± 0.21 | 1.68 | O 97%; stretches Ta–O and Nb–O |
| 823.19 | A′ | 839.79 | 806.78 | 7.97 ± 0.21 | 1.67 | O 91% |
| 828.52 | A′ | 833.22 | 824.01 | 2.22 ± 0.03 | 0.46 | O 92%; stretches V–O symmetrically |
| 836.33 | A″ | 835.38 | 837.34 | -0.47 ± 0.04 | -0.10 | O 67%, V 33%; stretches V–O out of phase |
| 842.56 | A″ | 841.27 | 843.93 | -0.64 ± 0.04 | -0.13 | O 67%, V 33%; stretches V–O out of phase |
| 847.85 | A′ | 865.92 | 830.03 | 8.66 ± 0.21 | 1.76 | O 97%; stretches Nb–O and Ta–O |
| 848.56 | A′ | 866.46 | 830.90 | 8.59 ± 0.21 | 1.75 | O 97%; stretches Nb–O and Ta–O |
| 852.78 | A′ | 871.29 | 834.52 | 8.88 ± 0.22 | 1.80 | O 97%; stretches Nb–O and Ta–O |
| 883.56 | A′ | 901.53 | 865.83 | 8.62 ± 0.21 | 1.68 | O 97%; stretches Ta–O and Nb–O |
| 888.43 | A′ | 905.90 | 871.21 | 8.37 ± 0.20 | 1.63 | O 97%; stretches Ta–O and Nb–O |
| 895.15 | A′ | 912.71 | 877.81 | 8.43 ± 0.21 | 1.62 | O 98%; stretches Ta–O and Nb–O |
| 928.39 | A′ | 931.44 | 925.56 | 1.42 ± 0.02 | 0.26 | O 86%; stretches V–O |
| 932.49 | A′ | 935.17 | 930.05 | 1.24 ± 0.02 | 0.23 | O 86%; stretches V–O |

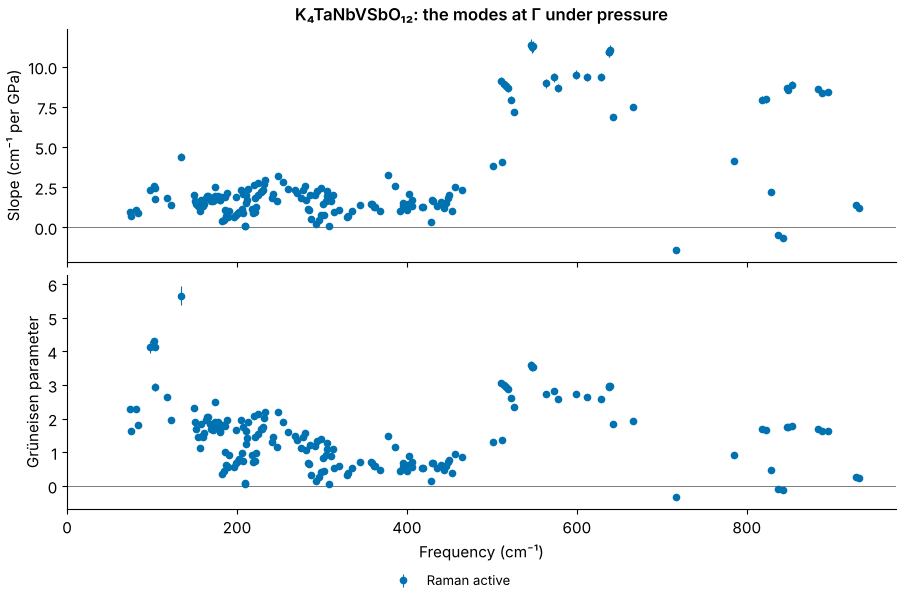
The slope with pressure (top) and the Grüneisen parameter (bottom) of each mode at Γ of polymorph S14 of K4TaNbVSbO12. An error bar is half the difference between the slopes from squeezing and from stretching.

The error bars are numerical, and rounded up. They leave out the functional's own error, which is usually the larger, and all effects of temperature.

```
Our DFT code, r²SCAN+rVV10, the forces in the squeezed cell: 60 atoms (Cm at rest), 5×3×2 k-points, 500 eV, 5 s (median of 217 runs) on one NVIDIA H100 GPU
Our DFT code, r²SCAN+rVV10, the forces in the stretched cell: 60 atoms (Cm at rest), 5×3×2 k-points, 500 eV, 5 s (median of 217 runs) on one NVIDIA H100 GPU
```
